# Simulated properties of Na4MnSiPt2Pb4CSeF36, polymorph F1 (part 2 of 3)

The nominal charges in Na4MnSiPt2Pb4CSeF36 are Na +1, Mn +4, Si +4, Pt +4, Pb +2, C +4, Se +4 and F -1. A structure search gave the polymorphs and their orderings their names. “The learned potential” is the interatomic potential of that search. PET-MAD and PET-OMat are open learned potentials, and are named wherever they're used. Our DFT code, like VASP, is a plane-wave DFT code. These logs supplement a report on the compound, whose other calculations supply the inputs that aren't derived here.

F1-1, one ordering of polymorph F1, as relaxed in r²SCAN+rVV10 with no U, in fractional coordinates:
P1; a 7.785, b 9.739, c 10.555, α 110.5, β 104.4, γ 105.7
Na 0.025 0.934 0.816
Na 0.731 0.855 0.118
Na 0.561 0.737 0.362
Na 0.483 0.152 0.549
Mn 0.880 0.084 0.528
Si 0.665 0.533 0.605
Pt 0.402 0.405 0.999
Pt 0.247 0.880 0.113
Pb 0.866 0.427 0.939
Pb 0.191 0.486 0.685
Pb 0.744 0.313 0.288
Pb 0.159 0.252 0.227
C 0.127 0.735 0.433
Se 0.570 0.005 0.861
F 0.301 0.032 0.311
F 0.863 0.497 0.583
F 0.450 0.480 0.207
F 0.544 0.834 0.902
F 0.840 0.113 0.179
F 0.749 0.167 0.425
F 0.650 0.984 0.528
F 0.121 0.715 0.549
F 0.619 0.588 0.030
F 0.802 0.697 0.758
F 0.310 0.959 0.803
F 0.434 0.056 0.109
F 0.677 0.631 0.502
F 0.829 0.914 0.361
F 0.246 0.675 0.384
F 0.451 0.813 0.180
F 0.975 0.374 0.135
F 0.598 0.319 0.033
F 0.932 0.263 0.694
F 0.512 0.869 0.686
F 0.078 0.406 0.423
F 0.649 0.421 0.698
F 0.212 0.496 0.967
F 0.043 0.950 0.050
F 0.054 0.714 0.124
F 0.195 0.220 0.972
F 0.951 0.658 0.330
F 0.824 0.041 0.881
F 0.523 0.356 0.448
F 0.106 0.194 0.521
F 0.594 0.156 0.775
F 0.176 0.733 0.910
F 0.353 0.333 0.794
F 0.992 0.003 0.632
F 0.460 0.555 0.615
F 0.189 0.888 0.466
Na has 5 or 6 F at 2.21–2.62 Å (uncounted ones from 2.71); Mn has 6 F at 1.76–1.84 Å; Si has 6 F at 1.65–1.73 Å; Pt has 6 F at 1.93–1.95 Å; Pb has 5 or 7 F at 2.31–2.78 Å (uncounted ones from 2.78); Se has 5 F at 1.71–1.97 Å; C has 4 F at 1.32–1.34 Å.
By those neighbours, the Na polyhedra share corners and edges with one another and form isolated groups; no two Mn share an anion; no two Si share an anion; no two Pt share an anion; the Pb polyhedra share corners and edges with one another and form chains; no two Se share an anion; no two C share an anion. All the bonds between cations and anions together form a three-dimensional network.

A calculation below may use another cell or other axes, or relax the structure again.

## Vibrations at the zone centre, in DFT: polymorph F1 of Na4MnSiPt2Pb4CSeF36

The state of this polymorph that was run is F1-1.

### The relaxed cell

A calculation with spin can converge on a state that isn't the lowest. With a U, here 5.5 eV on Mn and 3.36 eV on Pt, several fillings of a partly filled shell can each be self-consistent too. So a single point in r²SCAN+rVV10+U came before the relaxation, on a coarse k-mesh and with scf.lower_state_search set to standard. At that setting our DFT code can try other magnetic orders of the same cell and keep a lower one. It doesn't always try any, and no setting proves that a state is the lowest.

That run ended at an energy of -225.7035 eV, with a net moment of 3.00 μB in its cell. The relaxed cell has a net moment of 3.00 μB, with only one atom with 0.3 μB or more (2.80 μB on Mn). The table has each atom that was given a starting moment or ended either run with at least 0.3 μB. These moments needn't add up to the cell's.

| Atom | Start (μB) | After the single point (μB) | Relaxed (μB) |
|---|---:|---:|---:|
| Mn1 | 2.73 | 2.77 | 2.80 |

Frequencies are curvatures of the energy at its minimum, and a low one moves a lot with a small error in the structure. So the cell and the atoms were relaxed again with the settings that give the forces: r²SCAN+rVV10 with a Hubbard U of 5.5 eV on Mn and 3.36 eV on Pt in our DFT code, with projector-augmented waves up to 627 eV and a mesh of 4×3×3 k-points through Γ. All the runs here are without spin–orbit coupling. Our DFT code's steps follow, between which the energy can also shift slightly as the basis follows the cell. The aim was forces under 0.004 eV/Å and stresses under 0.01 GPa.

| Step | Energy above the lowest (meV/atom) | Largest force component (eV/Å) | Pressure (GPa) |
| --- | --- | --- | --- |
| 1 | 0.219 | 0.2328 | 0.078 |
| 2 | 0.070 | 0.0988 | 0.144 |
| 3 | 0.032 | 0.0398 | -0.075 |
| 4 | 0.016 | 0.0258 | -0.005 |
| 5 | 0.005 | 0.0215 | -0.006 |
| 6 | 0.001 | 0.0108 | -0.004 |
| 7 | 0.000 | 0.0034 | 0.000 |

The volume went from 13.353 to 13.348 Å³ per atom. The total energy at rest is -4.5143 eV per atom, which compares only with runs of the same build and settings and the same U. The space group is P1 and the point group 1. The gap on this mesh is 2.41 eV. The primitive cell that it returned, averaged over that symmetry, has these vectors, as rows in Å. They fix the Cartesian axes x, y and z of every tensor below:

```
 7.7699   0.0082   0.0001
-2.6124   9.3964   0.0026
-2.6165  -4.5849   9.1374
```

| Atom | Fractional coordinates in the primitive cell | Moment (μB) |
| --- | --- | --- |
| C1 | 0.12633 0.73267 0.43307 | 0.00 |
| F1 | 0.30024 0.03152 0.31189 | 0.00 |
| F2 | 0.86214 0.49593 0.58294 | 0.00 |
| F3 | 0.44924 0.48088 0.20746 | 0.00 |
| F4 | 0.54413 0.83390 0.90152 | 0.00 |
| F5 | 0.83978 0.11378 0.17749 | 0.00 |
| F6 | 0.75096 0.16813 0.42372 | -0.01 |
| F7 | 0.64797 0.98583 0.52725 | -0.02 |
| F8 | 0.12097 0.71390 0.54977 | 0.00 |
| F9 | 0.61838 0.58831 0.03130 | 0.00 |
| F10 | 0.80067 0.69430 0.75889 | 0.00 |
| F11 | 0.31182 0.96094 0.80190 | 0.00 |
| F12 | 0.43306 0.05638 0.10892 | 0.00 |
| F13 | 0.67917 0.63210 0.50390 | 0.00 |
| F14 | 0.82969 0.91324 0.36091 | -0.02 |
| F15 | 0.24572 0.67287 0.38430 | 0.00 |
| F16 | 0.45205 0.81371 0.18076 | 0.00 |
| F17 | 0.97519 0.37420 0.13299 | 0.00 |
| F18 | 0.59760 0.31883 0.03332 | 0.00 |
| F19 | 0.93346 0.26486 0.69483 | -0.02 |
| F20 | 0.51439 0.87053 0.68638 | 0.00 |
| F21 | 0.07691 0.40453 0.42184 | 0.00 |
| F22 | 0.64579 0.41920 0.69604 | 0.00 |
| F23 | 0.21223 0.49697 0.96734 | 0.00 |
| F24 | 0.04250 0.95023 0.05065 | 0.00 |
| F25 | 0.05519 0.71443 0.12501 | 0.00 |
| F26 | 0.19536 0.22046 0.97116 | 0.00 |
| F27 | 0.94997 0.65591 0.33000 | 0.00 |
| F28 | 0.82558 0.03952 0.88164 | 0.00 |
| F29 | 0.52217 0.35757 0.44656 | 0.00 |
| F30 | 0.10974 0.19361 0.52204 | -0.01 |
| F31 | 0.59839 0.15705 0.77655 | 0.00 |
| F32 | 0.17704 0.73536 0.91050 | 0.00 |
| F33 | 0.35395 0.33292 0.79370 | 0.00 |
| F34 | 0.99225 0.00209 0.63295 | -0.01 |
| F35 | 0.45956 0.55519 0.61474 | 0.00 |
| F36 | 0.18846 0.88492 0.46554 | 0.00 |
| Na1 | 0.02458 0.92993 0.81508 | 0.00 |
| Na2 | 0.73305 0.85602 0.11743 | 0.00 |
| Na3 | 0.56151 0.73753 0.36262 | 0.00 |
| Na4 | 0.46954 0.15087 0.55281 | 0.00 |
| Si1 | 0.66424 0.53227 0.60420 | 0.00 |
| Mn1 | 0.88078 0.08505 0.52795 | 2.80 |
| Se1 | 0.57197 0.00598 0.86182 | 0.00 |
| Pt1 | 0.40214 0.40537 0.99952 | 0.00 |
| Pt2 | 0.24716 0.88072 0.11409 | 0.00 |
| Pb1 | 0.86645 0.42902 0.93954 | 0.00 |
| Pb2 | 0.19067 0.48519 0.68409 | 0.00 |
| Pb3 | 0.74245 0.31259 0.28733 | 0.00 |
| Pb4 | 0.15821 0.25151 0.22411 | 0.00 |

The spins are collinear and parallel, with 3.0 μB in the cell: only one atom with 0.3 μB or more (2.80 μB on Mn); the magnetic calculations found this polymorph's lowest order in another arrangement of its atoms, so it isn't used here.

The U is the same as in the magnetic calculations, where it is calculated by linear response. A U belongs to its program's projectors, so this one is our DFT code's alone.

### Displaced cells and force constants

Each atom that symmetry doesn't relate to an earlier one was moved by 0.015 Å, in as many directions as its site's symmetry needs, and in both senses unless symmetry turns one into the other. That takes 300 cells, where there would be 300 without symmetry. Our DFT code returned these energies in eV (at zero smearing) and forces along x, y and z in eV/Å, with the shifts in Å:

```
at rest; energy -225.714498
C1 0.00338 -0.00113 0.00098
F1 0.00062 0.00026 0.00006
F2 -0.00082 0.00041 -0.00017
F3 -0.00015 -0.00011 0.00013
F4 -0.00021 0.00078 0.00042
F5 0.00040 0.00026 -0.00030
F6 -0.00037 -0.00038 -0.00009
F7 -0.00030 -0.00013 0.00029
F8 -0.00144 -0.00072 0.00055
F9 -0.00045 0.00037 0.00014
F10 0.00062 0.00018 -0.00078
F11 -0.00054 -0.00049 -0.00004
F12 -0.00016 -0.00098 0.00006
F13 0.00010 -0.00011 0.00026
F14 -0.00018 -0.00046 -0.00020
F15 0.00019 -0.00009 -0.00064
F16 0.00038 0.00030 0.00002
F17 0.00012 0.00043 -0.00041
F18 -0.00036 0.00033 -0.00098
F19 -0.00011 -0.00033 -0.00005
F20 -0.00042 0.00046 -0.00061
F21 -0.00020 -0.00018 0.00038
F22 -0.00025 -0.00020 -0.00021
F23 -0.00064 -0.00017 0.00023
F24 -0.00026 0.00012 -0.00069
F25 -0.00029 -0.00067 -0.00003
F26 0.00021 0.00124 -0.00017
F27 -0.00085 0.00108 0.00009
F28 0.00144 0.00044 0.00020
F29 -0.00008 -0.00015 -0.00003
F30 0.00020 -0.00023 0.00011
F31 0.00047 0.00123 -0.00040
F32 0.00039 -0.00020 0.00014
F33 0.00023 0.00000 -0.00024
F34 0.00015 -0.00052 0.00050
F35 0.00006 0.00017 -0.00044
F36 -0.00119 0.00137 -0.00190
Na1 -0.00038 -0.00005 0.00010
Na2 0.00093 -0.00042 0.00015
Na3 0.00016 0.00015 -0.00042
Na4 0.00029 0.00121 0.00024
Si1 -0.00030 -0.00074 0.00172
Mn1 -0.00061 0.00164 0.00026
Se1 0.00081 -0.00248 0.00187
Pt1 0.00013 -0.00093 0.00062
Pt2 -0.00076 0.00123 0.00043
Pb1 0.00009 -0.00031 -0.00050
Pb2 0.00009 -0.00008 -0.00071
Pb3 0.00037 -0.00035 -0.00031
Pb4 -0.00053 -0.00110 0.00045

C1 moved by 0.01500 0.00002 0.00000; energy -225.708816
C1 -0.76512 -0.01213 0.01637
F1 0.00103 -0.00013 0.00057
F2 -0.00199 -0.00092 0.00086
F3 -0.00527 0.00083 0.00321
F4 0.00002 0.00192 -0.00099
F5 0.00455 -0.00020 -0.00158
F6 -0.00070 -0.00145 0.00086
F7 -0.00820 -0.00543 -0.00158
F8 0.12165 0.02935 -0.04987
F9 -0.00255 -0.00056 -0.00228
F10 -0.00089 -0.00024 -0.00008
F11 0.00406 0.00062 0.00189
F12 -0.00127 -0.00248 -0.00077
F13 -0.00800 -0.00251 0.00173
F14 -0.00495 0.00580 0.00342
F15 0.30397 -0.05910 -0.07566
F16 -0.00068 -0.00321 0.00281
F17 0.00644 0.00099 0.00250
F18 -0.00132 0.00016 -0.00254
F19 -0.00095 0.00078 0.00165
F20 0.00229 -0.00160 -0.00944
F21 0.00657 0.00420 -0.00099
F22 -0.00144 -0.00028 -0.00012
F23 -0.00149 0.00030 0.00133
F24 0.00074 0.00034 0.00021
F25 0.00471 -0.00047 0.00168
F26 -0.00073 0.00021 0.00043
F27 0.21097 0.02332 0.11017
F28 0.00069 -0.00003 -0.00096
F29 -0.00234 -0.00060 0.00012
F30 0.00016 0.00005 0.00006
F31 0.00055 -0.00038 -0.00140
F32 0.00036 -0.00013 0.00146
F33 0.00042 -0.00061 0.00112
F34 -0.00259 0.00421 0.00102
F35 -0.00286 0.00245 -0.00203
F36 0.10782 0.00041 -0.00091
Na1 0.00114 -0.00017 -0.00308
Na2 0.00248 -0.00236 0.00217
Na3 0.02728 0.00410 -0.00214
Na4 -0.00029 0.00338 0.00092
Si1 0.01081 0.00180 -0.00024
Mn1 0.01011 -0.00341 -0.00404
Se1 -0.00609 -0.00009 0.01150
Pt1 0.00621 0.00083 -0.00130
Pt2 -0.00301 0.00549 -0.00543
Pb1 -0.00392 0.00097 0.00064
Pb2 -0.00524 0.00105 0.00001
Pb3 -0.00265 0.01491 0.00281
Pb4 -0.00050 -0.01004 -0.00400

C1 moved by -0.01500 -0.00002 0.00000; energy -225.708832
C1 0.74830 0.02822 0.01755
F1 0.00024 0.00068 -0.00050
F2 0.00028 0.00175 -0.00120
F3 0.00498 -0.00103 -0.00292
F4 -0.00044 -0.00037 0.00183
F5 -0.00375 0.00072 0.00097
F6 -0.00002 0.00065 -0.00102
F7 0.00754 0.00509 0.00212
F8 -0.12349 -0.03093 0.05038
F9 0.00165 0.00130 0.00256
F10 0.00212 0.00060 -0.00152
F11 -0.00507 -0.00158 -0.00189
F12 0.00096 0.00053 0.00090
F13 0.00824 0.00242 -0.00129
F14 0.00464 -0.00685 -0.00385
F15 -0.26819 0.04857 0.06054
F16 0.00146 0.00377 -0.00273
F17 -0.00618 -0.00012 -0.00330
F18 0.00060 0.00050 0.00059
F19 0.00072 -0.00147 -0.00178
F20 -0.00307 0.00247 0.00808
F21 -0.00693 -0.00456 0.00173
F22 0.00094 -0.00009 -0.00031
F23 0.00020 -0.00065 -0.00085
F24 -0.00125 -0.00011 -0.00158
F25 -0.00527 -0.00090 -0.00172
F26 0.00115 0.00228 -0.00077
F27 -0.22599 -0.02561 -0.12623
F28 0.00222 0.00090 0.00135
F29 0.00218 0.00034 -0.00017
F30 0.00018 -0.00053 0.00016
F31 0.00041 0.00284 0.00060
F32 0.00043 -0.00027 -0.00119
F33 0.00005 0.00060 -0.00159
F34 0.00287 -0.00530 -0.00005
F35 0.00301 -0.00208 0.00112
F36 -0.10989 -0.00110 -0.00401
Na1 -0.00186 0.00007 0.00330
Na2 -0.00061 0.00153 -0.00188
Na3 -0.02686 -0.00379 0.00121
Na4 0.00080 -0.00101 -0.00045
Si1 -0.01137 -0.00345 0.00377
Mn1 -0.01126 0.00685 0.00464
Se1 0.00752 -0.00483 -0.00773
Pt1 -0.00592 -0.00270 0.00250
Pt2 0.00143 -0.00301 0.00630
Pb1 0.00409 -0.00158 -0.00162
Pb2 0.00538 -0.00111 -0.00146
Pb3 0.00342 -0.01553 -0.00343
Pb4 -0.00056 0.00783 0.00491

C1 moved by -0.00402 0.01445 0.00000; energy -225.708345
C1 0.18247 -0.80550 -0.00135
F1 -0.00266 -0.00663 0.01109
F2 -0.00382 -0.00289 0.00078
F3 0.00163 -0.00031 -0.00310
F4 -0.00037 0.00252 0.00118
F5 0.00043 -0.00297 -0.00118
F6 0.00154 -0.00675 0.00286
F7 -0.00204 0.00067 0.00023
F8 -0.00443 0.17031 -0.10312
F9 0.00003 0.00126 0.00057
F10 0.00047 0.00016 0.00129
F11 -0.00020 0.00372 0.00133
F12 -0.00193 -0.00431 -0.00038
F13 0.00012 -0.00034 0.00052
F14 0.00762 -0.00361 -0.00124
F15 -0.11909 0.13381 0.03469
F16 0.00060 0.00179 0.00033
F17 -0.00063 -0.00128 -0.00588
F18 -0.00029 0.00083 -0.00194
F19 0.00042 -0.00556 -0.00429
F20 -0.00100 0.00381 0.00137
F21 -0.00012 -0.01378 -0.00199
F22 -0.00058 -0.00387 0.00044
F23 -0.00110 -0.00028 0.00023
F24 0.00034 -0.00217 -0.00069
F25 -0.00260 0.00072 0.00408
F26 0.00073 0.00153 -0.00140
F27 -0.02859 0.10815 0.00103
F28 0.00197 0.00089 0.00001
F29 -0.00064 -0.00321 -0.00092
F30 0.00243 -0.00816 -0.00214
F31 -0.00117 0.00380 -0.00538
F32 -0.00079 0.00125 0.00616
F33 0.00161 -0.00193 -0.00230
F34 0.00777 -0.00326 -0.00236
F35 0.00232 -0.00232 0.00129
F36 -0.03629 0.38502 0.06330
Na1 0.00049 -0.00313 -0.00078
Na2 -0.00056 0.00056 -0.00301
Na3 -0.00883 -0.00758 -0.00067
Na4 0.00864 0.01700 0.00601
Si1 0.00077 0.00621 -0.00103
Mn1 -0.01408 0.01853 0.00535
Se1 0.00232 -0.01108 0.00318
Pt1 -0.00147 -0.00207 0.00540
Pt2 0.00530 0.00307 -0.01438
Pb1 0.00158 -0.00238 0.00382
Pb2 -0.00059 0.01756 -0.01011
Pb3 0.00893 0.01106 0.00683
Pb4 -0.00665 0.01110 0.00640

C1 moved by 0.00402 -0.01445 0.00000; energy -225.708596
C1 -0.18500 0.76102 -0.01498
F1 0.00384 0.00706 -0.01087
F2 0.00219 0.00367 -0.00113
F3 -0.00192 0.00007 0.00331
F4 -0.00005 -0.00098 -0.00032
F5 0.00039 0.00348 0.00058
F6 -0.00225 0.00596 -0.00302
F7 0.00146 -0.00089 0.00035
F8 -0.00087 -0.17512 0.11216
F9 -0.00093 -0.00053 -0.00032
F10 0.00077 0.00017 -0.00285
F11 -0.00088 -0.00467 -0.00140
F12 0.00162 0.00237 0.00053
F13 0.00004 0.00004 0.00003
F14 -0.00784 0.00266 0.00083
F15 0.12828 -0.13510 -0.03905
F16 0.00017 -0.00116 -0.00029
F17 0.00090 0.00208 0.00509
F18 -0.00043 -0.00018 -0.00001
F19 -0.00063 0.00488 0.00416
F20 0.00016 -0.00288 -0.00258
F21 -0.00028 0.01364 0.00279
F22 0.00008 0.00347 -0.00087
F23 -0.00018 -0.00006 0.00022
F24 -0.00087 0.00242 -0.00067
F25 0.00203 -0.00198 -0.00411
F26 -0.00032 0.00094 0.00107
F27 0.02879 -0.10504 0.00122
F28 0.00093 0.00000 0.00040
F29 0.00047 0.00288 0.00084
F30 -0.00201 0.00770 0.00234
F31 0.00210 -0.00132 0.00455
F32 0.00157 -0.00164 -0.00584
F33 -0.00114 0.00194 0.00178
F34 -0.00736 0.00222 0.00331
F35 -0.00224 0.00264 -0.00217
F36 0.03487 -0.33677 -0.05578
Na1 -0.00123 0.00301 0.00096
Na2 0.00241 -0.00141 0.00328
Na3 0.00912 0.00781 -0.00019
Na4 -0.00801 -0.01449 -0.00547
Si1 -0.00131 -0.00756 0.00446
Mn1 0.01269 -0.01517 -0.00476
Se1 -0.00073 0.00608 0.00050
Pt1 0.00176 0.00022 -0.00407
Pt2 -0.00678 -0.00068 0.01511
Pb1 -0.00141 0.00178 -0.00472
Pb2 0.00076 -0.01769 0.00882
Pb3 -0.00833 -0.01166 -0.00754
Pb4 0.00565 -0.01326 -0.00559

C1 moved by -0.00372 -0.00652 0.01299; energy -225.708374
C1 0.20411 0.38255 -0.70368
F1 0.00158 0.00215 -0.00305
F2 0.00611 0.00676 0.00026
F3 0.00106 -0.00169 -0.00319
F4 -0.00089 0.00156 -0.00224
F5 -0.00054 0.00067 -0.00072
F6 0.00082 -0.00087 0.00217
F7 0.00301 0.00173 0.00269
F8 -0.09680 -0.20818 0.34255
F9 -0.00200 -0.00081 -0.00194
F10 0.00240 0.00155 -0.00228
F11 -0.01017 -0.00582 -0.01125
F12 0.00291 0.00392 -0.00078
F13 0.00486 -0.00086 0.00429
F14 -0.00321 0.00334 0.00495
F15 -0.10457 -0.02387 0.12130
F16 0.00057 0.00273 -0.00221
F17 0.00040 -0.00462 -0.00457
F18 -0.00036 -0.00125 -0.00141
F19 0.00116 0.00301 0.00130
F20 -0.00389 -0.00306 -0.00653
F21 -0.00429 0.00595 0.01050
F22 0.00042 0.00358 -0.00236
F23 0.00059 0.00037 -0.00205
F24 -0.00171 0.00206 -0.00249
F25 0.00273 0.00538 -0.00873
F26 -0.00016 -0.00067 -0.00109
F27 0.03189 -0.03477 0.15800
F28 -0.00363 -0.00088 -0.00139
F29 0.00119 0.00224 0.00362
F30 -0.00007 0.00374 0.00227
F31 -0.00066 -0.00458 -0.00012
F32 0.00193 -0.00005 -0.00678
F33 -0.00110 0.00290 -0.00408
F34 0.00275 -0.00763 0.00461
F35 -0.00198 0.00113 0.00073
F36 -0.02545 -0.10667 0.07656
Na1 -0.00529 0.00254 0.00777
Na2 0.00246 -0.00275 0.00290
Na3 -0.00782 -0.00035 -0.00279
Na4 -0.00144 -0.00304 -0.00305
Si1 -0.01049 -0.00764 -0.00090
Mn1 -0.00354 -0.00050 -0.01153
Se1 0.01700 0.00723 0.01599
Pt1 0.00038 0.00173 0.00825
Pt2 -0.00718 -0.01201 0.01266
Pb1 0.00193 0.00307 0.01325
Pb2 0.00629 -0.02445 0.00849
Pb3 -0.00187 0.00224 -0.01148
Pb4 0.00056 0.00283 -0.00232

C1 moved by 0.00372 0.00652 -0.01299; energy -225.708621
C1 -0.18706 -0.35124 0.66479
F1 -0.00035 -0.00167 0.00312
F2 -0.00772 -0.00589 -0.00060
F3 -0.00135 0.00146 0.00340
F4 0.00046 -0.00001 0.00308
F5 0.00135 -0.00016 0.00010
F6 -0.00155 0.00010 -0.00233
F7 -0.00357 -0.00196 -0.00210
F8 0.08213 0.17770 -0.29883
F9 0.00111 0.00156 0.00220
F10 -0.00113 -0.00119 0.00072
F11 0.00896 0.00477 0.01100
F12 -0.00327 -0.00593 0.00088
F13 -0.00461 0.00062 -0.00372
F14 0.00283 -0.00422 -0.00535
F15 0.11024 0.02151 -0.12355
F16 0.00017 -0.00213 0.00225
F17 -0.00015 0.00548 0.00371
F18 -0.00036 0.00191 -0.00056
F19 -0.00139 -0.00364 -0.00136
F20 0.00299 0.00394 0.00527
F21 0.00385 -0.00626 -0.00964
F22 -0.00090 -0.00395 0.00194
F23 -0.00189 -0.00070 0.00251
F24 0.00119 -0.00184 0.00110
F25 -0.00334 -0.00682 0.00885
F26 0.00058 0.00314 0.00074
F27 -0.03703 0.03529 -0.15984
F28 0.00647 0.00175 0.00179
F29 -0.00134 -0.00253 -0.00365
F30 0.00045 -0.00414 -0.00203
F31 0.00161 0.00701 -0.00064
F32 -0.00115 -0.00034 0.00704
F33 0.00156 -0.00288 0.00357
F34 -0.00242 0.00651 -0.00355
F35 0.00211 -0.00080 -0.00159
F36 0.02281 0.10876 -0.07928
Na1 0.00449 -0.00261 -0.00751
Na2 -0.00062 0.00191 -0.00258
Na3 0.00813 0.00061 0.00197
Na4 0.00198 0.00537 0.00352
Si1 0.00979 0.00611 0.00429
Mn1 0.00235 0.00371 0.01194
Se1 -0.01519 -0.01209 -0.01218
Pt1 -0.00009 -0.00360 -0.00694
Pt2 0.00575 0.01462 -0.01177
Pb1 -0.00176 -0.00377 -0.01426
Pb2 -0.00607 0.02420 -0.00990
Pb3 0.00262 -0.00279 0.01084
Pb4 -0.00164 -0.00494 0.00326

F1 moved by 0.01500 0.00002 0.00000; energy -225.714110
C1 0.00378 -0.00440 0.00056
F1 -0.05224 0.01178 0.05847
F2 -0.00099 0.00042 -0.00052
F3 -0.00102 -0.00113 0.00048
F4 0.00016 0.00137 0.00030
F5 0.00206 0.00027 -0.00013
F6 0.00334 -0.00009 0.00153
F7 0.00181 -0.00014 0.00135
F8 -0.00125 0.00035 -0.00007
F9 -0.00045 0.00004 0.00011
F10 0.00008 0.00012 -0.00119
F11 -0.00004 -0.00005 -0.00018
F12 0.00142 -0.00119 -0.00615
F13 0.00007 0.00002 -0.00004
F14 0.00122 -0.00045 -0.00103
F15 -0.00033 0.00026 -0.00044
F16 0.00001 0.00017 -0.00482
F17 0.00345 -0.00228 0.00166
F18 -0.00019 0.00035 -0.00093
F19 0.00016 -0.00055 -0.00012
F20 -0.00035 0.00052 -0.00076
F21 0.00121 -0.00010 -0.00101
F22 -0.00035 -0.00047 -0.00012
F23 -0.00037 -0.00074 0.00031
F24 -0.00450 0.00309 0.00828
F25 -0.00261 -0.00150 0.00398
F26 -0.00053 0.00073 0.00096
F27 -0.00071 0.00145 0.00029
F28 0.00205 0.00058 0.00040
F29 -0.00102 0.00085 0.00042
F30 0.00316 -0.00038 -0.00170
F31 0.00046 0.00155 -0.00055
F32 -0.01362 -0.00336 -0.00971
F33 0.00030 -0.00023 0.00004
F34 0.00066 -0.00079 0.00064
F35 0.00017 0.00022 -0.00070
F36 -0.00095 0.00597 -0.00323
Na1 0.00014 -0.00075 0.00006
Na2 -0.00099 -0.00082 -0.00085
Na3 -0.00031 0.00104 -0.00050
Na4 0.00195 0.00090 0.00452
Si1 0.00042 -0.00033 0.00270
Mn1 -0.00626 0.00208 0.00012
Se1 -0.00070 -0.00379 0.00210
Pt1 0.00024 0.00008 -0.00003
Pt2 0.06851 -0.01377 -0.05280
Pb1 0.00023 0.00115 -0.00180
Pb2 -0.00148 0.00131 0.00175
Pb3 -0.00233 -0.00273 0.00037
Pb4 -0.00344 0.00335 -0.00195

F1 moved by -0.01500 -0.00002 0.00000; energy -225.714089
C1 0.00298 0.00213 0.00138
F1 0.05396 -0.01117 -0.05763
F2 -0.00066 0.00041 0.00019
F3 0.00073 0.00092 -0.00023
F4 -0.00059 0.00017 0.00054
F5 -0.00126 0.00027 -0.00048
F6 -0.00398 -0.00065 -0.00165
F7 -0.00241 -0.00013 -0.00076
F8 -0.00163 -0.00179 0.00117
F9 -0.00043 0.00070 0.00016
F10 0.00117 0.00023 -0.00037
F11 -0.00104 -0.00094 0.00010
F12 -0.00170 -0.00072 0.00604
F13 0.00012 -0.00025 0.00056
F14 -0.00159 -0.00049 0.00064
F15 0.00070 -0.00043 -0.00083
F16 0.00083 0.00034 0.00467
F17 -0.00323 0.00315 -0.00250
F18 -0.00053 0.00032 -0.00102
F19 -0.00038 -0.00010 0.00004
F20 -0.00049 0.00040 -0.00047
F21 -0.00162 -0.00025 0.00179
F22 -0.00014 0.00008 -0.00030
F23 -0.00092 0.00040 0.00015
F24 0.00398 -0.00279 -0.00987
F25 0.00207 0.00011 -0.00405
F26 0.00096 0.00176 -0.00131
F27 -0.00098 0.00072 -0.00010
F28 0.00083 0.00030 0.00000
F29 0.00085 -0.00117 -0.00049
F30 -0.00280 -0.00005 0.00198
F31 0.00048 0.00092 -0.00026
F32 0.01419 0.00298 0.00996
F33 0.00016 0.00024 -0.00053
F34 -0.00035 -0.00025 0.00037
F35 -0.00005 0.00011 -0.00017
F36 -0.00140 -0.00324 -0.00056
Na1 -0.00090 0.00068 0.00014
Na2 0.00287 -0.00001 0.00118
Na3 0.00063 -0.00072 -0.00034
Na4 -0.00147 0.00153 -0.00416
Si1 -0.00102 -0.00116 0.00073
Mn1 0.00506 0.00121 0.00035
Se1 0.00233 -0.00115 0.00163
Pt1 0.00003 -0.00196 0.00128
Pt2 -0.07043 0.01621 0.05366
Pb1 -0.00006 -0.00180 0.00082
Pb2 0.00169 -0.00152 -0.00322
Pb3 0.00308 0.00201 -0.00100
Pb4 0.00237 -0.00560 0.00287

F1 moved by -0.00402 0.01445 0.00000; energy -225.713998
C1 0.00290 -0.00721 -0.00040
F1 0.02598 -0.06207 -0.07122
F2 0.00024 0.00081 0.00085
F3 0.00115 0.00169 -0.00056
F4 -0.00065 -0.00013 0.00040
F5 -0.00177 -0.00145 -0.00087
F6 -0.00010 -0.00162 0.00039
F7 -0.00248 -0.00075 -0.00080
F8 -0.00127 0.00081 -0.00005
F9 -0.00012 0.00126 0.00040
F10 0.00135 0.00064 0.00025
F11 -0.00146 -0.00118 -0.00044
F12 0.00161 -0.00501 -0.00801
F13 0.00033 0.00115 0.00074
F14 -0.00033 -0.00093 -0.00048
F15 -0.00025 0.00072 -0.00035
F16 0.00066 0.00041 0.00377
F17 -0.00569 0.00620 -0.00454
F18 -0.00075 0.00066 -0.00143
F19 -0.00008 -0.00033 -0.00007
F20 -0.00057 0.00031 -0.00091
F21 -0.00214 -0.00008 0.00370
F22 -0.00008 -0.00007 0.00067
F23 -0.00125 0.00072 0.00014
F24 0.00335 -0.00377 -0.00794
F25 -0.00139 0.00027 0.00372
F26 0.00147 0.00228 -0.00203
F27 -0.00024 0.00191 0.00088
F28 0.00074 0.00013 -0.00018
F29 0.00195 0.00690 0.00571
F30 -0.00193 -0.00063 0.00140
F31 0.00053 0.00104 -0.00030
F32 0.00093 -0.01076 0.01651
F33 0.00014 0.00031 -0.00086
F34 0.00028 -0.00094 0.00055
F35 -0.00098 0.00049 0.00058
F36 0.00197 0.00977 -0.00548
Na1 -0.00110 0.00107 0.00019
Na2 0.00152 0.00033 0.00044
Na3 0.00111 -0.00125 -0.00027
Na4 -0.00049 0.00250 -0.00071
Si1 -0.00173 -0.00420 -0.00388
Mn1 0.00163 0.00466 0.00018
Se1 0.00275 -0.00077 0.00299
Pt1 -0.00013 -0.00326 0.00188
Pt2 -0.03442 0.06981 0.06521
Pb1 -0.00028 -0.00369 0.00048
Pb2 0.00207 -0.00197 -0.00461
Pb3 -0.00008 -0.00077 -0.00020
Pb4 0.00713 -0.00406 0.00466

F1 moved by 0.00402 -0.01445 0.00000; energy -225.713999
C1 0.00388 0.00494 0.00233
F1 -0.02474 0.06191 0.07299
F2 -0.00187 0.00002 -0.00117
F3 -0.00141 -0.00188 0.00080
F4 0.00022 0.00166 0.00044
F5 0.00253 0.00193 0.00025
F6 -0.00066 0.00085 -0.00057
F7 0.00189 0.00050 0.00139
F8 -0.00161 -0.00226 0.00116
F9 -0.00076 -0.00051 -0.00012
F10 -0.00010 -0.00029 -0.00180
F11 0.00037 0.00019 0.00037
F12 -0.00184 0.00304 0.00811
F13 -0.00013 -0.00136 -0.00022
F14 -0.00002 0.00001 0.00007
F15 0.00061 -0.00088 -0.00091
F16 0.00017 0.00018 -0.00389
F17 0.00579 -0.00522 0.00362
F18 0.00003 0.00000 -0.00053
F19 -0.00014 -0.00032 -0.00003
F20 -0.00027 0.00061 -0.00031
F21 0.00169 -0.00028 -0.00287
F22 -0.00041 -0.00032 -0.00109
F23 -0.00004 -0.00106 0.00032
F24 -0.00393 0.00395 0.00649
F25 0.00082 -0.00165 -0.00392
F26 -0.00102 0.00022 0.00165
F27 -0.00146 0.00026 -0.00069
F28 0.00213 0.00074 0.00058
F29 -0.00205 -0.00700 -0.00561
F30 0.00231 0.00017 -0.00116
F31 0.00041 0.00142 -0.00051
F32 -0.00020 0.01062 -0.01630
F33 0.00033 -0.00030 0.00036
F34 0.00002 -0.00009 0.00045
F35 0.00110 -0.00016 -0.00144
F36 -0.00449 -0.00718 0.00185
Na1 0.00034 -0.00115 0.00001
Na2 0.00033 -0.00116 -0.00014
Na3 -0.00080 0.00155 -0.00058
Na4 0.00104 -0.00004 0.00104
Si1 0.00111 0.00269 0.00726
Mn1 -0.00284 -0.00139 0.00036
Se1 -0.00110 -0.00416 0.00074
Pt1 0.00039 0.00136 -0.00061
Pt2 0.03310 -0.06715 -0.06559
Pb1 0.00046 0.00301 -0.00142
Pb2 -0.00185 0.00179 0.00313
Pb3 0.00084 0.00011 -0.00044
Pb4 -0.00815 0.00202 -0.00376

F1 moved by -0.00372 -0.00652 0.01299; energy -225.712804
C1 0.00390 0.01287 0.00385
F1 0.05729 -0.02430 -0.25471
F2 0.00029 0.00079 0.00086
F3 -0.00042 -0.00043 -0.00003
F4 -0.00092 -0.00148 0.00097
F5 0.00072 0.00062 -0.00103
F6 0.00053 0.00110 -0.00088
F7 0.00271 -0.00052 0.00133
F8 -0.00201 -0.00451 0.00251
F9 -0.00059 0.00047 -0.00004
F10 0.00179 0.00090 0.00118
F11 -0.00152 -0.00163 0.00080
F12 -0.00302 -0.00157 0.00502
F13 0.00016 -0.00013 0.00114
F14 -0.00118 -0.00059 -0.00052
F15 0.00137 -0.00190 -0.00139
F16 -0.00124 0.00119 -0.00616
F17 0.00122 -0.00043 -0.00008
F18 -0.00088 0.00064 -0.00128
F19 -0.00012 0.00140 0.00185
F20 -0.00067 0.00035 0.00102
F21 0.00041 -0.00027 0.00064
F22 0.00026 0.00142 0.00125
F23 -0.00137 0.00096 0.00012
F24 0.00028 -0.00022 0.00099
F25 0.00307 0.00095 -0.00549
F26 0.00026 0.00113 -0.00009
F27 -0.00204 -0.00076 -0.00167
F28 0.00148 0.00006 0.00068
F29 0.00121 0.00375 0.00058
F30 -0.00304 0.00236 0.00305
F31 0.00084 -0.00032 0.00225
F32 -0.00582 0.01935 0.02402
F33 -0.00021 0.00060 0.00027
F34 0.00011 -0.00108 0.00151
F35 -0.00141 0.00018 0.00052
F36 -0.00486 -0.01411 0.00082
Na1 -0.00137 0.00226 -0.00174
Na2 0.00183 -0.00051 0.00188
Na3 -0.00053 0.00112 0.00078
Na4 0.00290 0.00083 0.01687
Si1 -0.00159 -0.00457 -0.00350
Mn1 -0.00083 0.00038 -0.00222
Se1 0.00257 0.00217 -0.00179
Pt1 0.00148 -0.00134 0.00029
Pt2 -0.05303 0.01659 0.20802
Pb1 -0.00144 -0.00296 -0.00209
Pb2 0.00355 -0.00494 -0.00789
Pb3 0.00029 -0.00089 0.00260
Pb4 -0.00041 -0.00504 0.00500

F1 moved by 0.00372 0.00652 -0.01299; energy -225.712766
C1 0.00284 -0.01500 -0.00180
F1 -0.05973 0.02994 0.26648
F2 -0.00196 0.00003 -0.00121
F3 0.00011 0.00020 0.00029
F4 0.00050 0.00302 -0.00012
F5 0.00010 -0.00011 0.00042
F6 -0.00131 -0.00185 0.00067
F7 -0.00328 0.00027 -0.00076
F8 -0.00087 0.00302 -0.00140
F9 -0.00030 0.00026 0.00033
F10 -0.00056 -0.00055 -0.00275
F11 0.00045 0.00065 -0.00087
F12 0.00287 -0.00038 -0.00519
F13 0.00003 -0.00010 -0.00063
F14 0.00083 -0.00034 0.00009
F15 -0.00097 0.00172 0.00010
F16 0.00197 -0.00051 0.00636
F17 -0.00095 0.00125 -0.00072
F18 0.00017 0.00002 -0.00066
F19 -0.00011 -0.00206 -0.00195
F20 -0.00016 0.00057 -0.00224
F21 -0.00082 -0.00008 0.00009
F22 -0.00075 -0.00180 -0.00167
F23 0.00009 -0.00131 0.00035
F24 -0.00083 0.00043 -0.00245
F25 -0.00370 -0.00221 0.00560
F26 0.00016 0.00134 -0.00024
F27 0.00033 0.00291 0.00181
F28 0.00141 0.00082 -0.00027
F29 -0.00138 -0.00412 -0.00073
F30 0.00337 -0.00281 -0.00280
F31 0.00011 0.00278 -0.00304
F32 0.00671 -0.02036 -0.02436
F33 0.00068 -0.00060 -0.00074
F34 0.00018 0.00005 -0.00051
F35 0.00156 0.00015 -0.00141
F36 0.00231 0.01636 -0.00447
Na1 0.00063 -0.00237 0.00193
Na2 0.00001 -0.00033 -0.00160
Na3 0.00085 -0.00082 -0.00160
Na4 -0.00196 0.00174 -0.01478
Si1 0.00100 0.00309 0.00702
Mn1 -0.00035 0.00288 0.00280
Se1 -0.00100 -0.00713 0.00549
Pt1 -0.00121 -0.00052 0.00092
Pt2 0.05503 -0.01864 -0.21996
Pb1 0.00163 0.00234 0.00105
Pb2 -0.00340 0.00480 0.00653
Pb3 0.00048 0.00025 -0.00321
Pb4 -0.00081 0.00306 -0.00411

F2 moved by 0.01500 0.00002 0.00000; energy -225.712504
C1 0.00228 -0.00455 0.00692
F1 0.00045 0.00130 0.00184
F2 -0.26173 0.02474 0.01248
F3 -0.00084 -0.00009 0.00327
F4 0.00075 0.00230 0.00064
F5 0.00186 0.00073 -0.00076
F6 -0.00164 -0.00358 -0.00190
F7 -0.00148 -0.00143 0.00016
F8 0.00206 0.00588 -0.00363
F9 0.00021 0.00057 0.00029
F10 0.01928 -0.01692 -0.02596
F11 0.00023 -0.00025 0.00035
F12 -0.00089 -0.00199 -0.00025
F13 0.02734 -0.03285 0.01511
F14 -0.00024 -0.00147 -0.00094
F15 0.00153 0.00011 -0.00165
F16 0.00009 0.00040 0.00012
F17 0.00058 0.00068 -0.00161
F18 0.00018 0.00075 -0.00166
F19 -0.00112 -0.00375 0.00001
F20 0.00019 0.00035 -0.00110
F21 0.01088 -0.00113 -0.01081
F22 0.03013 0.02701 -0.02309
F23 -0.00207 -0.00143 0.00214
F24 -0.00092 0.00002 -0.00155
F25 -0.00067 -0.00109 -0.00028
F26 -0.00004 0.00089 -0.00001
F27 -0.00144 0.00117 -0.00103
F28 0.00266 -0.00009 -0.00016
F29 0.03991 0.01572 0.03175
F30 -0.00028 -0.00368 -0.00191
F31 0.00074 0.00221 -0.00101
F32 -0.00133 0.00080 0.00234
F33 0.00446 -0.00707 0.00466
F34 0.00017 -0.00215 0.00091
F35 0.02135 0.00401 -0.00549
F36 -0.00096 0.00306 -0.00256
Na1 0.00181 0.00216 0.00089
Na2 0.00041 -0.00053 0.00062
Na3 -0.00087 0.00258 -0.00245
Na4 -0.00018 -0.00237 -0.00032
Si1 0.10571 -0.01559 -0.00661
Mn1 0.00096 0.00778 0.00157
Se1 -0.00222 -0.00371 0.00292
Pt1 0.00038 0.00031 -0.00483
Pt2 0.00134 0.00073 -0.00147
Pb1 0.00353 -0.00277 0.00378
Pb2 -0.00483 0.00228 0.00421
Pb3 0.00917 0.00024 0.00588
Pb4 -0.00688 -0.00032 0.00028

F2 moved by -0.01500 -0.00002 0.00000; energy -225.712427
C1 0.00454 0.00233 -0.00496
F1 0.00079 -0.00079 -0.00172
F2 0.28051 -0.02677 -0.01512
F3 0.00054 -0.00013 -0.00296
F4 -0.00117 -0.00070 0.00022
F5 -0.00117 -0.00016 0.00017
F6 0.00082 0.00293 0.00174
F7 0.00088 0.00118 0.00041
F8 -0.00490 -0.00719 0.00470
F9 -0.00109 0.00016 0.00000
F10 -0.01804 0.01752 0.02474
F11 -0.00131 -0.00073 -0.00042
F12 0.00060 0.00008 0.00040
F13 -0.02736 0.03330 -0.01487
F14 -0.00012 0.00055 0.00053
F15 -0.00117 -0.00027 0.00039
F16 0.00067 0.00020 -0.00007
F17 -0.00038 0.00016 0.00080
F18 -0.00085 -0.00013 -0.00023
F19 0.00084 0.00308 -0.00013
F20 -0.00103 0.00057 -0.00013
F21 -0.01093 0.00076 0.01120
F22 -0.03115 -0.02806 0.02324
F23 0.00078 0.00105 -0.00164
F24 0.00040 0.00020 0.00016
F25 0.00010 -0.00023 0.00023
F26 0.00046 0.00158 -0.00033
F27 -0.00027 0.00099 0.00120
F28 0.00023 0.00097 0.00056
F29 -0.04104 -0.01653 -0.03278
F30 0.00063 0.00316 0.00210
F31 0.00021 0.00025 0.00020
F32 0.00210 -0.00118 -0.00206
F33 -0.00392 0.00689 -0.00503
F34 0.00011 0.00112 0.00008
F35 -0.02105 -0.00359 0.00454
F36 -0.00143 -0.00033 -0.00125
Na1 -0.00256 -0.00221 -0.00065
Na2 0.00144 -0.00032 -0.00034
Na3 0.00118 -0.00227 0.00159
Na4 0.00073 0.00479 0.00082
Si1 -0.12663 0.01731 0.01263
Mn1 -0.00206 -0.00452 -0.00100
Se1 0.00383 -0.00129 0.00080
Pt1 -0.00013 -0.00212 0.00593
Pt2 -0.00289 0.00170 0.00234
Pb1 -0.00335 0.00213 -0.00476
Pb2 0.00605 -0.00260 -0.00512
Pb3 -0.00824 -0.00101 -0.00676
Pb4 0.00585 -0.00184 0.00070

F2 moved by -0.00402 0.01445 0.00000; energy -225.713609
C1 0.00241 -0.00384 0.00423
F1 0.00067 0.00038 0.00021
F2 0.09846 -0.09658 -0.00603
F3 0.00023 -0.00036 -0.00233
F4 -0.00087 0.00041 0.00051
F5 0.00036 0.00011 0.00002
F6 -0.00245 0.00784 0.00469
F7 0.00044 0.00162 0.00047
F8 0.00253 0.00428 -0.00218
F9 -0.00056 0.00017 -0.00022
F10 -0.02352 0.00836 0.02488
F11 -0.00015 -0.00016 0.00036
F12 0.00002 -0.00066 0.00030
F13 -0.04189 0.03321 -0.01880
F14 -0.00056 0.00107 0.00084
F15 0.00071 0.00003 -0.00126
F16 0.00065 0.00036 0.00003
F17 -0.00028 0.00057 -0.00061
F18 -0.00033 0.00022 -0.00049
F19 -0.00204 0.00434 -0.00042
F20 -0.00073 0.00096 0.00033
F21 -0.00395 -0.00113 0.00417
F22 0.01630 0.00102 -0.00842
F23 -0.00037 0.00020 -0.00062
F24 0.00011 0.00038 0.00020
F25 -0.00018 -0.00083 -0.00022
F26 0.00025 0.00154 -0.00014
F27 -0.00090 0.00115 -0.00047
F28 0.00088 0.00112 0.00062
F29 0.00368 -0.00797 0.00093
F30 0.00033 0.00091 0.00071
F31 0.00048 0.00241 -0.00064
F32 0.00126 -0.00078 0.00029
F33 -0.00065 0.00294 -0.00289
F34 -0.00059 0.00212 -0.00035
F35 -0.01067 -0.00470 0.00214
F36 -0.00115 0.00274 -0.00207
Na1 -0.00139 -0.00300 -0.00178
Na2 0.00129 -0.00039 -0.00039
Na3 0.00105 -0.00249 0.00164
Na4 -0.00047 0.00027 -0.00021
Si1 -0.03947 0.04856 0.00563
Mn1 0.00194 -0.00684 -0.00031
Se1 0.00165 -0.00426 0.00035
Pt1 -0.00024 -0.00181 0.00441
Pt2 -0.00160 0.00109 -0.00043
Pb1 -0.00046 -0.00028 0.00163
Pb2 0.00110 0.00319 -0.00404
Pb3 -0.00231 0.00370 -0.00377
Pb4 0.00100 -0.00122 -0.00037

F2 moved by 0.00402 -0.01445 0.00000; energy -225.713600
C1 0.00437 0.00159 -0.00228
F1 0.00057 0.00015 -0.00008
F2 -0.09638 0.09646 0.00547
F3 -0.00052 0.00014 0.00259
F4 0.00044 0.00116 0.00034
F5 0.00043 0.00044 -0.00063
F6 0.00177 -0.00890 -0.00507
F7 -0.00104 -0.00188 0.00011
F8 -0.00529 -0.00562 0.00325
F9 -0.00032 0.00056 0.00050
F10 0.02438 -0.00804 -0.02591
F11 -0.00093 -0.00082 -0.00043
F12 -0.00033 -0.00128 -0.00016
F13 0.04067 -0.03238 0.01859
F14 0.00022 -0.00201 -0.00126
F15 -0.00034 -0.00020 -0.00001
F16 0.00011 0.00024 0.00001
F17 0.00052 0.00027 -0.00022
F18 -0.00037 0.00044 -0.00145
F19 0.00188 -0.00519 0.00038
F20 -0.00010 -0.00004 -0.00155
F21 0.00359 0.00081 -0.00348
F22 -0.01670 -0.00111 0.00789
F23 -0.00092 -0.00056 0.00110
F24 -0.00064 -0.00013 -0.00157
F25 -0.00039 -0.00050 0.00017
F26 0.00018 0.00094 -0.00019
F27 -0.00081 0.00102 0.00064
F28 0.00200 -0.00024 -0.00021
F29 -0.00341 0.00783 -0.00068
F30 0.00008 -0.00135 -0.00048
F31 0.00046 0.00007 -0.00017
F32 -0.00049 0.00039 -0.00001
F33 0.00114 -0.00297 0.00241
F34 0.00090 -0.00316 0.00136
F35 0.01091 0.00502 -0.00305
F36 -0.00124 -0.00001 -0.00173
Na1 0.00064 0.00291 0.00197
Na2 0.00056 -0.00045 0.00070
Na3 -0.00073 0.00280 -0.00247
Na4 0.00107 0.00212 0.00069
Si1 0.03598 -0.05024 -0.00184
Mn1 -0.00321 0.01017 0.00085
Se1 -0.00004 -0.00073 0.00337
Pt1 0.00049 -0.00004 -0.00319
Pt2 0.00008 0.00135 0.00129
Pb1 0.00068 -0.00036 -0.00260
Pb2 -0.00095 -0.00332 0.00267
Pb3 0.00314 -0.00444 0.00319
Pb4 -0.00211 -0.00097 0.00126

F2 moved by -0.00372 -0.00652 0.01299; energy -225.713732
C1 0.00512 0.00246 -0.00143
F1 0.00035 0.00065 0.00071
F2 0.06810 0.03246 -0.08205
F3 0.00000 -0.00076 0.00173
F4 -0.00060 0.00164 0.00076
F5 -0.00446 0.00344 0.00124
F6 -0.00086 0.00264 -0.00176
F7 -0.00020 -0.00043 -0.00013
F8 -0.00540 -0.00635 0.00252
F9 -0.00092 -0.00015 0.00071
F10 -0.02101 0.02065 0.01471
F11 -0.00062 -0.00045 -0.00014
F12 0.00194 0.00239 0.00154
F13 0.02228 -0.01523 0.00012
F14 -0.00002 -0.00087 -0.00095
F15 -0.00054 -0.00032 -0.00020
F16 0.00052 0.00026 0.00026
F17 -0.00056 -0.00220 0.00275
F18 0.00060 -0.00224 0.00213
F19 0.00184 -0.00357 -0.00123
F20 -0.00066 0.00053 -0.00077
F21 -0.00784 0.00118 0.00248
F22 -0.03931 -0.02566 0.01589
F23 0.00060 -0.00055 0.00051
F24 -0.00019 0.00078 0.00034
F25 0.00046 0.00056 0.00051
F26 0.00001 0.00077 0.00039
F27 -0.00108 0.00075 0.00015
F28 0.00082 0.00079 0.00067
F29 0.00958 0.00567 -0.00352
F30 -0.00021 -0.00084 -0.00080
F31 0.00028 -0.00025 0.00018
F32 0.00079 0.00045 0.00250
F33 -0.00071 -0.00096 0.00168
F34 0.00007 -0.00047 -0.00013
F35 -0.00065 0.00223 -0.00384
F36 -0.00138 -0.00033 -0.00183
Na1 -0.00140 -0.00193 0.00002
Na2 0.00118 -0.00107 -0.00081
Na3 -0.00013 0.00103 -0.00083
Na4 0.00063 0.00317 0.00227
Si1 -0.03413 -0.01500 0.04791
Mn1 -0.00033 0.00232 0.00460
Se1 0.00210 -0.00256 0.00074
Pt1 -0.00081 0.00140 -0.00270
Pt2 -0.00186 -0.00128 -0.00175
Pb1 -0.00156 0.00423 -0.00842
Pb2 0.00533 -0.00267 0.00678
Pb3 0.00336 -0.00515 -0.00215
Pb4 0.00149 -0.00118 -0.00127

F2 moved by 0.00372 0.00652 -0.01299; energy -225.713737
C1 0.00162 -0.00474 0.00340
F1 0.00089 -0.00013 -0.00058
F2 -0.06763 -0.03190 0.08191
F3 -0.00030 0.00055 -0.00147
F4 0.00017 -0.00011 0.00008
F5 0.00540 -0.00299 -0.00187
F6 0.00011 -0.00339 0.00164
F7 -0.00040 0.00017 0.00070
F8 0.00264 0.00507 -0.00140
F9 0.00003 0.00089 -0.00044
F10 0.02201 -0.01990 -0.01622
F11 -0.00046 -0.00053 0.00006
F12 -0.00231 -0.00442 -0.00144
F13 -0.02221 0.01496 0.00063
F14 -0.00034 -0.00006 0.00055
F15 0.00093 0.00015 -0.00107
F16 0.00025 0.00034 -0.00021
F17 0.00084 0.00306 -0.00359
F18 -0.00134 0.00295 -0.00414
F19 -0.00203 0.00287 0.00112
F20 -0.00017 0.00039 -0.00047
F21 0.00765 -0.00157 -0.00182
F22 0.03759 0.02457 -0.01600
F23 -0.00189 0.00021 -0.00005
F24 -0.00034 -0.00054 -0.00172
F25 -0.00104 -0.00192 -0.00056
F26 0.00041 0.00172 -0.00073
F27 -0.00062 0.00142 0.00003
F28 0.00207 0.00008 -0.00028
F29 -0.00940 -0.00586 0.00381
F30 0.00061 0.00040 0.00104
F31 0.00066 0.00271 -0.00100
F32 0.00000 -0.00084 -0.00222
F33 0.00116 0.00099 -0.00218
F34 0.00023 -0.00058 0.00114
F35 0.00082 -0.00189 0.00295
F36 -0.00101 0.00307 -0.00198
Na1 0.00065 0.00187 0.00021
Na2 0.00067 0.00025 0.00112
Na3 0.00044 -0.00069 -0.00003
Na4 -0.00004 -0.00077 -0.00178
Si1 0.03231 0.01389 -0.04486
Mn1 -0.00089 0.00096 -0.00408
Se1 -0.00050 -0.00238 0.00303
Pt1 0.00111 -0.00329 0.00395
Pt2 0.00037 0.00378 0.00260
Pb1 0.00173 -0.00485 0.00744
Pb2 -0.00520 0.00254 -0.00836
Pb3 -0.00261 0.00447 0.00110
Pb4 -0.00264 -0.00102 0.00215

F3 moved by 0.01500 0.00002 0.00000; energy -225.714133
C1 -0.00173 -0.00072 0.00108
F1 -0.00025 0.00134 0.00005
F2 -0.00151 0.00061 -0.00008
F3 -0.04839 -0.00648 0.04813
F4 -0.00014 0.00062 0.00054
F5 0.00776 0.00020 -0.00050
F6 -0.00004 -0.00188 0.00070
F7 -0.00073 -0.00058 0.00005
F8 -0.00069 -0.00050 0.00010
F9 -0.00036 -0.00044 -0.00268
F10 0.00064 0.00037 -0.00059
F11 -0.00038 -0.00062 0.00004
F12 -0.00071 -0.00151 -0.00006
F13 -0.00091 -0.00029 0.00106
F14 -0.00025 -0.00032 -0.00031
F15 0.00323 -0.00067 -0.00144
F16 -0.00001 -0.00040 0.00019
F17 0.00338 0.00061 0.00082
F18 0.00129 0.00156 -0.00959
F19 -0.00033 -0.00036 -0.00005
F20 -0.00032 0.00035 -0.00077
F21 0.00298 -0.00039 -0.00059
F22 -0.00006 0.00003 -0.00035
F23 -0.00449 0.00097 0.00548
F24 -0.00076 0.00184 0.00086
F25 -0.00004 -0.00064 0.00030
F26 -0.00256 -0.00065 0.00681
F27 0.00050 0.00119 0.00102
F28 0.00195 0.00043 0.00047
F29 -0.00082 -0.00029 -0.00081
F30 -0.00006 -0.00022 -0.00108
F31 0.00088 0.00070 -0.00040
F32 0.00019 0.00003 0.00086
F33 -0.01588 0.00342 -0.01061
F34 0.00017 -0.00085 0.00058
F35 0.00023 0.00033 -0.00076
F36 -0.00055 0.00104 -0.00201
Na1 -0.00026 0.00013 -0.00027
Na2 0.00084 -0.00134 -0.00001
Na3 0.00173 -0.00120 -0.00165
Na4 0.00014 0.00129 0.00095
Si1 0.00048 -0.00105 0.00259
Mn1 -0.00025 0.00248 0.00056
Se1 -0.00038 -0.00133 0.00159
Pt1 0.06567 0.00444 -0.03643
Pt2 0.00017 0.00096 -0.00067
Pb1 -0.00276 0.00003 -0.00252
Pb2 0.00143 -0.00226 0.00076
Pb3 -0.00382 0.00319 -0.00045
Pb4 -0.00424 -0.00321 -0.00081

F3 moved by -0.01500 -0.00002 0.00000; energy -225.714137
C1 0.00851 -0.00156 0.00083
F1 0.00150 -0.00084 0.00007
F2 -0.00013 0.00021 -0.00023
F3 0.04833 0.00674 -0.04784
F4 -0.00028 0.00093 0.00030
F5 -0.00697 0.00030 -0.00013
F6 -0.00068 0.00107 -0.00084
F7 0.00014 0.00032 0.00052
F8 -0.00219 -0.00095 0.00102
F9 -0.00053 0.00120 0.00285
F10 0.00061 -0.00002 -0.00097
F11 -0.00071 -0.00036 -0.00012
F12 0.00038 -0.00045 0.00018
F13 0.00111 0.00008 -0.00056
F14 -0.00011 -0.00061 -0.00009
F15 -0.00290 0.00052 0.00019
F16 0.00080 0.00099 -0.00015
F17 -0.00322 0.00021 -0.00168
F18 -0.00181 -0.00095 0.00721
F19 0.00012 -0.00029 -0.00004
F20 -0.00052 0.00057 -0.00046
F21 -0.00337 0.00004 0.00140
F22 -0.00045 -0.00043 -0.00006
F23 0.00322 -0.00125 -0.00513
F24 0.00026 -0.00162 -0.00226
F25 -0.00054 -0.00070 -0.00035
F26 0.00303 0.00307 -0.00723
F27 -0.00219 0.00098 -0.00083
F28 0.00093 0.00045 -0.00007
F29 0.00066 -0.00001 0.00078
F30 0.00047 -0.00023 0.00134
F31 0.00006 0.00178 -0.00042
F32 0.00060 -0.00044 -0.00059
F33 0.01618 -0.00348 0.01016
F34 0.00013 -0.00018 0.00043
F35 -0.00011 0.00000 -0.00010
F36 -0.00184 0.00171 -0.00179
Na1 -0.00049 -0.00023 0.00048
Na2 0.00102 0.00053 0.00032
Na3 -0.00137 0.00136 0.00070
Na4 0.00046 0.00113 -0.00048
Si1 -0.00108 -0.00043 0.00082
Mn1 -0.00100 0.00080 -0.00008
Se1 0.00200 -0.00364 0.00216
Pt1 -0.06568 -0.00643 0.03842
Pt2 -0.00172 0.00151 0.00155
Pb1 0.00296 -0.00068 0.00160
Pb2 -0.00129 0.00216 -0.00224
Pb3 0.00460 -0.00389 -0.00020
Pb4 0.00312 0.00096 0.00173

F3 moved by -0.00402 0.01445 0.00000; energy -225.714046
C1 0.00566 -0.00119 -0.00053
F1 -0.00013 0.00147 0.00019
F2 -0.00061 0.00011 -0.00102
F3 0.00668 -0.06073 -0.00355
F4 -0.00016 0.00101 0.00057
F5 0.00459 0.00313 0.00195
F6 -0.00090 0.00189 -0.00163
F7 0.00011 0.00099 0.00089
F8 -0.00189 -0.00119 0.00132
F9 -0.00088 -0.00107 -0.00409
F10 0.00069 0.00009 -0.00074
F11 -0.00034 -0.00045 0.00025
F12 0.00043 0.00033 0.00043
F13 0.00036 -0.00209 0.00050
F14 0.00015 0.00101 0.00069
F15 -0.00151 0.00021 0.00000
F16 -0.00181 0.00371 -0.00128
F17 0.00006 -0.00229 0.00086
F18 -0.00068 -0.00195 0.00634
F19 -0.00021 -0.00009 -0.00009
F20 -0.00045 0.00056 -0.00012
F21 -0.00057 -0.00134 -0.00329
F22 -0.00009 0.00020 -0.00086
F23 0.00215 -0.00073 -0.00409
F24 -0.00209 0.00235 0.00018
F25 -0.00011 0.00017 -0.00025
F26 -0.00169 -0.00123 0.00825
F27 -0.00119 0.00095 0.00015
F28 0.00166 0.00042 0.00058
F29 -0.00029 -0.00038 -0.00177
F30 0.00045 0.00047 -0.00053
F31 0.00047 0.00067 -0.00001
F32 0.00028 0.00007 0.00027
F33 0.00626 -0.01586 -0.00703
F34 -0.00007 -0.00015 0.00042
F35 0.00010 -0.00011 -0.00072
F36 -0.00145 0.00171 -0.00167
Na1 -0.00036 -0.00012 -0.00029
Na2 0.00037 -0.00229 0.00022
Na3 -0.00205 0.01769 0.01299
Na4 0.00011 0.00071 0.00070
Si1 -0.00056 0.00124 0.00342
Mn1 -0.00044 -0.00125 0.00019
Se1 0.00031 -0.00229 0.00026
Pt1 -0.01205 0.05632 -0.00971
Pt2 0.00214 -0.00293 0.00106
Pb1 0.00063 0.00086 -0.00035
Pb2 0.00047 -0.00135 0.00196
Pb3 0.00205 -0.00081 0.00096
Pb4 -0.00356 0.00353 -0.00185

F3 moved by 0.00402 -0.01445 0.00000; energy -225.714050
C1 0.00112 -0.00108 0.00247
F1 0.00137 -0.00096 -0.00007
F2 -0.00103 0.00071 0.00071
F3 -0.00664 0.06009 0.00160
F4 -0.00027 0.00055 0.00027
F5 -0.00383 -0.00266 -0.00259
F6 0.00017 -0.00268 0.00148
F7 -0.00070 -0.00123 -0.00030
F8 -0.00099 -0.00025 -0.00021
F9 0.00004 0.00179 0.00425
F10 0.00055 0.00025 -0.00082
F11 -0.00075 -0.00053 -0.00033
F12 -0.00076 -0.00230 -0.00030
F13 -0.00016 0.00187 0.00002
F14 -0.00050 -0.00192 -0.00107
F15 0.00186 -0.00037 -0.00126
F16 0.00254 -0.00304 0.00131
F17 0.00019 0.00317 -0.00171
F18 0.00010 0.00268 -0.00847
F19 -0.00001 -0.00056 0.00001
F20 -0.00038 0.00036 -0.00110
F21 0.00018 0.00100 0.00413
F22 -0.00042 -0.00061 0.00046
F23 -0.00343 0.00037 0.00440
F24 0.00156 -0.00210 -0.00157
F25 -0.00047 -0.00152 0.00019
F26 0.00203 0.00372 -0.00883
F27 -0.00051 0.00122 0.00003
F28 0.00121 0.00047 -0.00018
F29 0.00013 0.00007 0.00174
F30 -0.00003 -0.00091 0.00079
F31 0.00046 0.00181 -0.00081
F32 0.00051 -0.00047 -0.00001
F33 -0.00577 0.01573 0.00665
F34 0.00038 -0.00089 0.00059
F35 0.00002 0.00043 -0.00014
F36 -0.00094 0.00103 -0.00214
Na1 -0.00040 0.00002 0.00050
Na2 0.00148 0.00147 0.00010
Na3 0.00230 -0.01642 -0.01276
Na4 0.00050 0.00171 -0.00024
Si1 -0.00003 -0.00270 -0.00002
Mn1 -0.00082 0.00450 0.00027
Se1 0.00132 -0.00271 0.00350
Pt1 0.01209 -0.05853 0.01258
Pt2 -0.00362 0.00539 -0.00016
Pb1 -0.00043 -0.00148 -0.00061
Pb2 -0.00034 0.00127 -0.00345
Pb3 -0.00130 0.00009 -0.00160
Pb4 0.00239 -0.00590 0.00280

F3 moved by -0.00372 -0.00652 0.01299; energy -225.712471
C1 0.00691 -0.00339 -0.00197
F1 0.00160 -0.00123 -0.00033
F2 0.00203 -0.00099 0.00183
F3 0.05415 0.03792 -0.27386
F4 -0.00047 0.00111 0.00019
F5 -0.00578 -0.00276 -0.00236
F6 0.00045 -0.00203 0.00167
F7 0.00054 0.00111 0.00114
F8 -0.00202 -0.00103 0.00173
F9 -0.00099 -0.00078 -0.00145
F10 0.00056 -0.00082 0.00094
F11 -0.00122 0.00005 -0.00015
F12 -0.00047 -0.00181 -0.00062
F13 0.00247 -0.00275 0.01145
F14 -0.00007 0.00051 0.00094
F15 -0.00260 0.00065 0.00052
F16 0.00112 -0.00006 -0.00042
F17 -0.00202 0.00313 -0.00388
F18 -0.00285 0.00276 -0.00426
F19 0.00060 0.00035 0.00168
F20 -0.00073 0.00097 0.00021
F21 -0.00077 -0.00003 0.00542
F22 -0.00173 -0.00286 0.00201
F23 0.00153 -0.00091 -0.00119
F24 0.00095 -0.00255 -0.00279
F25 -0.00078 -0.00175 -0.00079
F26 0.00320 0.00541 -0.00586
F27 -0.00126 0.00138 0.00040
F28 0.00087 0.00082 -0.00021
F29 0.00054 -0.00213 0.00356
F30 0.00258 0.00050 0.00356
F31 -0.00065 0.00364 -0.00107
F32 0.00099 -0.00112 -0.00132
F33 -0.00198 -0.00598 0.03376
F34 0.00096 0.00000 0.00164
F35 -0.00233 -0.00121 0.00157
F36 -0.00167 0.00283 -0.00119
Na1 -0.00086 -0.00123 -0.00012
Na2 0.00113 0.00156 0.00116
Na3 -0.00071 0.00139 0.00285
Na4 0.00193 0.00107 -0.00253
Si1 -0.00018 0.00703 -0.00865
Mn1 -0.00449 -0.00067 -0.00481
Se1 0.00321 -0.00617 0.00274
Pt1 -0.05128 -0.04652 0.23739
Pt2 -0.00214 0.00407 0.00232
Pb1 0.00255 -0.00104 0.00291
Pb2 -0.00567 0.00936 -0.00944
Pb3 -0.00267 0.00147 0.00000
Pb4 0.00754 0.00269 0.00580

F3 moved by 0.00372 0.00652 -0.01299; energy -225.712362
C1 -0.00013 0.00116 0.00399
F1 -0.00035 0.00173 0.00044
F2 -0.00369 0.00182 -0.00218
F3 -0.05871 -0.04006 0.29592
F4 0.00005 0.00044 0.00067
F5 0.00649 0.00327 0.00175
F6 -0.00119 0.00129 -0.00186
F7 -0.00115 -0.00138 -0.00058
F8 -0.00086 -0.00041 -0.00065
F9 0.00005 0.00149 0.00184
F10 0.00069 0.00118 -0.00249
F11 0.00014 -0.00103 0.00008
F12 0.00014 -0.00015 0.00075
F13 -0.00218 0.00257 -0.01069
F14 -0.00029 -0.00147 -0.00138
F15 0.00296 -0.00082 -0.00179
F16 -0.00032 0.00061 0.00049
F17 0.00228 -0.00225 0.00306
F18 0.00203 -0.00210 0.00256
F19 -0.00084 -0.00102 -0.00178
F20 -0.00010 -0.00005 -0.00143
F21 0.00034 -0.00032 -0.00469
F22 0.00127 0.00248 -0.00241
F23 -0.00282 0.00054 0.00183
F24 -0.00144 0.00275 0.00140
F25 0.00021 0.00041 0.00074
F26 -0.00278 -0.00288 0.00588
F27 -0.00046 0.00078 -0.00025
F28 0.00202 0.00006 0.00061
F29 -0.00068 0.00177 -0.00356
F30 -0.00223 -0.00098 -0.00337
F31 0.00161 -0.00119 0.00029
F32 -0.00020 0.00072 0.00161
F33 0.00254 0.00605 -0.03542
F34 -0.00067 -0.00104 -0.00065
F35 0.00246 0.00155 -0.00244
F36 -0.00073 -0.00011 -0.00263
Na1 0.00011 0.00113 0.00032
Na2 0.00074 -0.00236 -0.00086
Na3 0.00103 -0.00101 -0.00366
Na4 -0.00138 0.00138 0.00305
Si1 -0.00046 -0.00855 0.01206
Mn1 0.00334 0.00400 0.00541
Se1 -0.00160 0.00122 0.00096
Pt1 0.05577 0.04676 -0.25810
Pt2 0.00056 -0.00156 -0.00147
Pb1 -0.00240 0.00043 -0.00400
Pb2 0.00600 -0.00966 0.00808
Pb3 0.00345 -0.00224 -0.00054
Pb4 -0.00861 -0.00499 -0.00477

F4 moved by 0.01500 0.00002 0.00000; energy -225.714148
C1 0.00360 -0.00124 0.00021
F1 0.00100 -0.00008 -0.00082
F2 0.00014 -0.00001 -0.00055
F3 -0.00007 -0.00003 -0.00011
F4 -0.04640 0.01208 -0.00388
F5 0.00007 0.00249 0.00191
F6 -0.00042 -0.00048 0.00007
F7 -0.00041 0.00000 0.00039
F8 -0.00157 -0.00081 0.00077
F9 -0.00075 -0.00095 0.00018
F10 0.00327 -0.00129 -0.00353
F11 -0.00187 -0.01298 -0.00032
F12 0.00193 -0.00227 -0.00240
F13 0.00021 0.00003 -0.00039
F14 -0.00030 -0.00037 0.00045
F15 -0.00002 -0.00003 -0.00054
F16 0.00064 0.00031 -0.00020
F17 -0.00009 0.00073 -0.00046
F18 0.00000 -0.00016 -0.00133
F19 0.00000 0.00007 0.00008
F20 -0.00721 0.00569 -0.00483
F21 -0.00044 -0.00017 0.00100
F22 -0.00013 -0.00122 -0.00023
F23 -0.00068 -0.00010 0.00019
F24 0.00165 -0.00002 -0.00011
F25 0.00035 -0.00035 -0.00014
F26 0.00041 0.00100 -0.00031
F27 -0.00072 0.00114 0.00032
F28 -0.00679 0.01665 -0.00028
F29 0.00007 -0.00045 -0.00024
F30 0.00023 0.00021 0.00048
F31 -0.00064 -0.00408 0.00309
F32 0.00852 0.00310 -0.00136
F33 0.00021 -0.00006 -0.00060
F34 0.00048 -0.00055 0.00061
F35 -0.00052 -0.00067 -0.00159
F36 -0.00123 0.00150 -0.00178
Na1 -0.00300 -0.00057 0.00029
Na2 0.00425 -0.00200 0.00514
Na3 0.00030 0.00002 -0.00033
Na4 0.00033 0.00156 -0.00012
Si1 -0.00126 0.00159 0.00502
Mn1 -0.00070 0.00125 -0.00047
Se1 0.05057 -0.01675 0.00409
Pt1 0.00032 0.00008 0.00127
Pt2 -0.00493 0.00113 0.00354
Pb1 0.00024 0.00044 0.00013
Pb2 0.00151 -0.00102 -0.00194
Pb3 0.00135 -0.00053 0.00000
Pb4 -0.00150 -0.00187 -0.00029

F4 moved by -0.01500 -0.00002 0.00000; energy -225.714153
C1 0.00314 -0.00103 0.00173
F1 0.00024 0.00060 0.00096
F2 -0.00178 0.00082 0.00020
F3 -0.00022 -0.00018 0.00036
F4 0.04621 -0.00979 0.00447
F5 0.00071 -0.00194 -0.00250
F6 -0.00032 -0.00029 -0.00023
F7 -0.00021 -0.00026 0.00020
F8 -0.00131 -0.00063 0.00033
F9 -0.00014 0.00165 0.00010
F10 -0.00195 0.00159 0.00188
F11 0.00067 0.01260 0.00010
F12 -0.00231 0.00037 0.00261
F13 -0.00002 -0.00024 0.00089
F14 -0.00005 -0.00055 -0.00084
F15 0.00039 -0.00014 -0.00073
F16 0.00014 0.00027 0.00026
F17 0.00032 0.00013 -0.00037
F18 -0.00067 0.00077 -0.00065
F19 -0.00024 -0.00075 -0.00017
F20 0.00629 -0.00494 0.00378
F21 0.00002 -0.00018 -0.00024
F22 -0.00036 0.00079 -0.00019
F23 -0.00060 -0.00026 0.00029
F24 -0.00214 0.00027 -0.00125
F25 -0.00093 -0.00101 0.00008
F26 0.00001 0.00148 -0.00004
F27 -0.00098 0.00103 -0.00014
F28 0.00978 -0.01521 0.00063
F29 -0.00022 0.00015 0.00018
F30 0.00015 -0.00068 -0.00026
F31 0.00152 0.00614 -0.00365
F32 -0.00808 -0.00366 0.00169
F33 0.00027 0.00004 0.00011
F34 -0.00018 -0.00048 0.00039
F35 0.00064 0.00099 0.00070
F36 -0.00116 0.00124 -0.00202
Na1 0.00223 0.00046 -0.00007
Na2 -0.00245 0.00112 -0.00476
Na3 0.00003 0.00029 -0.00052
Na4 0.00024 0.00089 0.00056
Si1 0.00067 -0.00303 -0.00151
Mn1 -0.00048 0.00204 0.00097
Se1 -0.04870 0.01061 -0.00054
Pt1 -0.00010 -0.00191 -0.00003
Pt2 0.00340 0.00135 -0.00276
Pb1 -0.00001 -0.00095 -0.00105
Pb2 -0.00130 0.00090 0.00056
Pb3 -0.00061 -0.00018 -0.00060
Pb4 0.00044 -0.00036 0.00119

F4 moved by -0.00402 0.01445 0.00000; energy -225.713019
C1 0.00442 0.00096 0.00339
F1 0.00110 -0.00039 -0.00243
F2 0.00035 0.00056 0.00133
F3 -0.00032 0.00005 0.00063
F4 0.02324 -0.20167 0.04001
F5 0.00111 -0.00338 0.00040
F6 -0.00046 0.00026 -0.00079
F7 0.00252 0.00091 -0.00146
F8 -0.00167 -0.00120 -0.00007
F9 -0.00031 0.00805 -0.00039
F10 -0.00241 0.00074 0.00283
F11 -0.01724 -0.00786 -0.00705
F12 -0.00126 -0.00283 0.00131
F13 -0.00016 -0.00161 0.00172
F14 0.00024 -0.00072 -0.00287
F15 0.00028 -0.00039 -0.00111
F16 0.00337 0.00130 -0.00251
F17 0.00137 0.00000 0.00167
F18 -0.00529 0.00595 0.00188
F19 0.00239 0.00285 -0.00080
F20 0.00341 0.00398 -0.01963
F21 0.00020 -0.00073 0.00356
F22 -0.00101 0.00407 -0.00113
F23 -0.00134 0.00187 -0.00059
F24 -0.00066 -0.00191 -0.00080
F25 -0.00016 0.00180 0.00119
F26 0.00146 0.00361 0.00103
F27 -0.00143 0.00074 -0.00057
F28 0.02250 -0.00709 0.00022
F29 -0.00067 0.00071 0.00099
F30 0.00085 0.00284 0.00102
F31 0.00616 0.04635 -0.02649
F32 0.00565 -0.00041 -0.00151
F33 -0.00136 0.00241 -0.00043
F34 -0.00035 0.00067 -0.00093
F35 -0.00212 0.00151 0.00347
F36 -0.00145 0.00030 -0.00262
Na1 0.00086 0.00332 -0.00046
Na2 0.00147 0.00077 0.00297
Na3 -0.00029 -0.00011 0.00109
Na4 0.00115 -0.00158 0.00489
Si1 0.00386 -0.00490 -0.00399
Mn1 -0.00420 -0.00220 0.00423
Se1 -0.02823 0.17049 0.01691
Pt1 0.00265 -0.01057 0.00006
Pt2 -0.00613 0.00386 0.00602
Pb1 -0.00453 -0.01381 -0.00774
Pb2 -0.00614 -0.01048 -0.01019
Pb3 -0.00014 0.00139 -0.00422
Pb4 -0.00124 0.00148 -0.00195

F4 moved by 0.00402 -0.01445 0.00000; energy -225.713067
C1 0.00234 -0.00320 -0.00145
F1 0.00015 0.00090 0.00251
F2 -0.00202 0.00028 -0.00167
F3 0.00001 -0.00028 -0.00034
F4 -0.02307 0.18839 -0.03613
F5 -0.00034 0.00379 -0.00111
F6 -0.00028 -0.00101 0.00060
F7 -0.00310 -0.00117 0.00202
F8 -0.00121 -0.00025 0.00117
F9 -0.00057 -0.00740 0.00071
F10 0.00368 -0.00034 -0.00439
F11 0.01601 0.00695 0.00694
F12 0.00099 0.00086 -0.00121
F13 0.00035 0.00138 -0.00120
F14 -0.00059 -0.00021 0.00244
F15 0.00009 0.00022 -0.00016
F16 -0.00260 -0.00066 0.00255
F17 -0.00110 0.00082 -0.00246
F18 0.00455 -0.00527 -0.00380
F19 -0.00260 -0.00353 0.00068
F20 -0.00411 -0.00322 0.01808
F21 -0.00060 0.00038 -0.00285
F22 0.00052 -0.00442 0.00069
F23 0.00004 -0.00220 0.00105
F24 0.00012 0.00215 -0.00059
F25 -0.00038 -0.00307 -0.00122
F26 -0.00106 -0.00117 -0.00137
F27 -0.00027 0.00143 0.00076
F28 -0.01946 0.00779 0.00023
F29 0.00051 -0.00101 -0.00107
F30 -0.00045 -0.00331 -0.00081
F31 -0.00513 -0.04293 0.02514
F32 -0.00477 0.00010 0.00177
F33 0.00181 -0.00240 -0.00005
F34 0.00064 -0.00171 0.00193
F35 0.00228 -0.00117 -0.00441
F36 -0.00094 0.00242 -0.00119
Na1 -0.00160 -0.00338 0.00064
Na2 0.00055 -0.00181 -0.00229
Na3 0.00062 0.00041 -0.00193
Na4 -0.00056 0.00399 -0.00435
Si1 -0.00447 0.00334 0.00745
Mn1 0.00297 0.00549 -0.00365
Se1 0.02879 -0.16107 -0.01569
Pt1 -0.00230 0.00877 0.00115
Pt2 0.00448 -0.00151 -0.00505
Pb1 0.00463 0.01309 0.00664
Pb2 0.00642 0.01028 0.00889
Pb3 0.00085 -0.00200 0.00363
Pb4 0.00021 -0.00359 0.00287

F4 moved by -0.00372 -0.00652 0.01299; energy -225.713563
C1 0.00162 -0.00169 -0.00268
F1 0.00016 0.00063 0.00199
F2 -0.00153 0.00063 -0.00024
F3 0.00001 -0.00005 -0.00014
F4 0.00269 0.11510 -0.08479
F5 0.00162 0.00587 0.00260
F6 -0.00011 -0.00111 0.00103
F7 -0.00256 -0.00167 0.00161
F8 -0.00123 -0.00077 0.00158
F9 -0.00051 -0.00454 0.00019
F10 -0.00003 0.00097 -0.00166
F11 0.00781 0.00119 0.00154
F12 -0.00305 0.00213 0.00209
F13 -0.00025 0.00077 0.00023
F14 -0.00051 -0.00029 0.00237
F15 0.00038 0.00003 0.00004
F16 -0.00260 -0.00111 0.00259
F17 -0.00051 0.00094 -0.00161
F18 0.00209 -0.00248 -0.00228
F19 -0.00097 -0.00128 0.00039
F20 -0.00178 -0.03528 0.03435
F21 -0.00015 0.00038 0.00013
F22 -0.00018 -0.00125 -0.00008
F23 -0.00027 -0.00127 0.00032
F24 -0.00049 0.00170 -0.00096
F25 -0.00084 -0.00282 -0.00063
F26 -0.00077 -0.00032 -0.00108
F27 -0.00006 0.00136 0.00113
F28 -0.00626 -0.00293 -0.00144
F29 -0.00013 0.00009 0.00063
F30 -0.00040 -0.00151 0.00009
F31 -0.00150 -0.01611 0.00704
F32 -0.00566 -0.00153 -0.00008
F33 0.00079 -0.00085 -0.00067
F34 0.00045 -0.00156 0.00155
F35 -0.00014 0.00159 0.00006
F36 -0.00085 0.00174 -0.00119
Na1 -0.00009 -0.00167 0.00118
Na2 0.00478 -0.00426 0.00978
Na3 0.00065 0.00078 -0.00245
Na4 -0.00013 0.00289 -0.00219
Si1 0.00053 -0.00153 0.00230
Mn1 0.00169 0.00434 -0.00355
Se1 -0.00109 -0.06319 0.02463
Pt1 -0.00067 0.00470 0.00161
Pt2 0.00670 0.00122 -0.00371
Pb1 0.00218 0.00654 0.00384
Pb2 0.00111 0.00230 0.00442
Pb3 0.00097 -0.00295 -0.00067
Pb4 -0.00089 -0.00386 0.00088

F4 moved by 0.00372 0.00652 -0.01299; energy -225.713544
C1 0.00517 -0.00055 0.00462
F1 0.00107 -0.00011 -0.00186
F2 -0.00012 0.00019 -0.00008
F3 -0.00030 -0.00017 0.00038
F4 -0.00327 -0.11885 0.08687
F5 -0.00078 -0.00528 -0.00317
F6 -0.00062 0.00035 -0.00119
F7 0.00197 0.00144 -0.00102
F8 -0.00165 -0.00068 -0.00046
F9 -0.00036 0.00519 0.00008
F10 0.00126 -0.00062 0.00011
F11 -0.00880 -0.00204 -0.00151
F12 0.00265 -0.00403 -0.00191
F13 0.00044 -0.00100 0.00029
F14 0.00015 -0.00063 -0.00273
F15 -0.00002 -0.00020 -0.00131
F16 0.00330 0.00170 -0.00251
F17 0.00074 -0.00008 0.00077
F18 -0.00276 0.00310 0.00030
F19 0.00073 0.00064 -0.00046
F20 0.00106 0.03804 -0.03774
F21 -0.00026 -0.00073 0.00065
F22 -0.00032 0.00085 -0.00033
F23 -0.00101 0.00091 0.00015
F24 -0.00006 -0.00143 -0.00043
F25 0.00026 0.00145 0.00056
F26 0.00119 0.00279 0.00073
F27 -0.00164 0.00081 -0.00095
F28 0.00901 0.00406 0.00191
F29 -0.00003 -0.00038 -0.00067
F30 0.00080 0.00107 0.00015
F31 0.00239 0.01830 -0.00760
F32 0.00638 0.00113 0.00030
F33 -0.00032 0.00085 0.00017
F34 -0.00014 0.00052 -0.00053
F35 0.00027 -0.00127 -0.00093
F36 -0.00155 0.00099 -0.00261
Na1 -0.00066 0.00158 -0.00097
Na2 -0.00238 0.00301 -0.00846
Na3 -0.00034 -0.00046 0.00160
Na4 0.00072 -0.00046 0.00262
Si1 -0.00109 0.00004 0.00108
Mn1 -0.00292 -0.00109 0.00400
Se1 0.00234 0.06202 -0.02158
Pt1 0.00092 -0.00648 -0.00035
Pt2 -0.00808 0.00122 0.00457
Pb1 -0.00196 -0.00706 -0.00474
Pb2 -0.00096 -0.00251 -0.00582
Pb3 -0.00023 0.00222 0.00003
Pb4 -0.00018 0.00163 0.00002

F5 moved by 0.01500 0.00002 0.00000; energy -225.713837
C1 0.00753 0.00003 0.00165
F1 0.00228 -0.00152 0.00000
F2 0.00070 0.00079 -0.00520
F3 0.00726 0.00637 -0.00167
F4 -0.00050 0.00143 0.00208
F5 -0.08884 -0.00729 0.01119
F6 0.00069 0.00402 -0.00921
F7 -0.00037 0.00031 0.00020
F8 -0.00202 -0.00093 0.00075
F9 0.00044 0.00142 0.00042
F10 0.00104 -0.00014 -0.00186
F11 0.00125 -0.00025 0.00045
F12 0.01040 0.00138 0.00159
F13 0.00199 -0.00018 -0.00076
F14 -0.00102 -0.00025 0.00035
F15 -0.00138 0.00017 -0.00021
F16 0.00314 0.00009 0.00110
F17 -0.00659 0.00523 -0.00262
F18 0.00055 -0.00096 0.00146
F19 -0.00037 -0.00051 -0.00117
F20 -0.00098 0.00056 0.00019
F21 -0.00866 0.00176 0.00374
F22 0.00022 0.00015 -0.00051
F23 -0.00024 -0.00019 0.00001
F24 0.01047 -0.00493 -0.00373
F25 0.00057 0.00051 -0.00008
F26 0.00194 0.00340 -0.00480
F27 -0.00276 -0.00057 -0.00097
F28 -0.00250 0.00073 -0.00345
F29 0.01029 0.00190 0.00278
F30 -0.00145 -0.00112 0.00095
F31 -0.00004 -0.00129 0.00057
F32 0.00088 -0.00033 -0.00072
F33 0.00032 0.00035 -0.00189
F34 -0.00055 0.00041 -0.00052
F35 0.00048 0.00027 -0.00012
F36 -0.00176 0.00077 -0.00213
Na1 -0.00092 0.00011 0.00167
Na2 0.00365 -0.00110 0.00008
Na3 -0.00048 -0.00049 -0.00130
Na4 -0.00060 0.00146 -0.00016
Si1 -0.00572 -0.00255 0.00302
Mn1 0.00460 -0.00140 0.00338
Se1 0.00549 0.00008 -0.00120
Pt1 -0.00472 -0.00294 0.00344
Pt2 -0.00968 0.00108 -0.00044
Pb1 0.00160 -0.00070 0.00181
Pb2 0.00211 -0.00062 -0.00059
Pb3 0.02189 -0.01716 -0.00580
Pb4 0.04041 0.01253 0.00835

F5 moved by -0.01500 -0.00002 0.00000; energy -225.713834
C1 -0.00078 -0.00232 0.00027
F1 -0.00105 0.00202 0.00012
F2 -0.00233 0.00002 0.00493
F3 -0.00747 -0.00647 0.00185
F4 0.00012 0.00011 -0.00119
F5 0.08782 0.00429 -0.01362
F6 -0.00138 -0.00484 0.00914
F7 -0.00022 -0.00056 0.00038
F8 -0.00086 -0.00052 0.00036
F9 -0.00131 -0.00066 -0.00014
F10 0.00020 0.00050 0.00032
F11 -0.00227 -0.00072 -0.00050
F12 -0.01101 -0.00342 -0.00154
F13 -0.00181 -0.00003 0.00130
F14 0.00068 -0.00064 -0.00081
F15 0.00174 -0.00034 -0.00106
F16 -0.00233 0.00050 -0.00104
F17 0.00673 -0.00453 0.00179
F18 -0.00125 0.00161 -0.00342
F19 0.00015 -0.00017 0.00105
F20 0.00015 0.00036 -0.00139
F21 0.00822 -0.00222 -0.00306
F22 -0.00071 -0.00056 0.00012
F23 -0.00105 -0.00016 0.00045
F24 -0.01072 0.00503 0.00221
F25 -0.00116 -0.00188 0.00002
F26 -0.00151 -0.00091 0.00441
F27 0.00108 0.00276 0.00117
F28 0.00538 0.00014 0.00390
F29 -0.01039 -0.00222 -0.00277
F30 0.00184 0.00066 -0.00074
F31 0.00098 0.00371 -0.00135
F32 -0.00008 -0.00007 0.00099
F33 0.00015 -0.00034 0.00136
F34 0.00085 -0.00144 0.00152
F35 -0.00037 0.00006 -0.00073
F36 -0.00063 0.00198 -0.00167
Na1 0.00018 -0.00021 -0.00145
Na2 -0.00180 0.00033 0.00024
Na3 0.00080 0.00076 0.00044
Na4 0.00118 0.00098 0.00063
Si1 0.00514 0.00105 0.00031
Mn1 -0.00586 0.00466 -0.00275
Se1 -0.00404 -0.00495 0.00474
Pt1 0.00494 0.00101 -0.00210
Pt2 0.00814 0.00148 0.00127
Pb1 -0.00142 0.00012 -0.00281
Pb2 -0.00192 0.00046 -0.00080
Pb3 -0.02283 0.01815 0.00630
Pb4 -0.03789 -0.01264 -0.00656

F5 moved by -0.00402 0.01445 0.00000; energy -225.713743
C1 0.00181 -0.00479 -0.00056
F1 0.00018 -0.00095 -0.00036
F2 -0.00080 0.00026 0.00490
F3 -0.00221 0.00102 -0.00132
F4 0.00200 -0.00238 0.00529
F5 0.01954 -0.09915 -0.03679
F6 0.00315 -0.00419 -0.00192
F7 0.00016 -0.00004 -0.00007
F8 -0.00118 -0.00010 0.00054
F9 -0.00018 0.00270 0.00079
F10 0.00035 0.00115 0.00134
F11 -0.00065 -0.00079 0.00005
F12 -0.00008 -0.00424 -0.00105
F13 -0.00105 0.00123 0.00185
F14 0.00128 0.00186 -0.00596
F15 0.00047 0.00041 -0.00045
F16 0.00091 0.00215 -0.00077
F17 0.00578 0.01450 -0.00394
F18 -0.00070 0.00099 -0.00307
F19 0.00040 -0.00168 -0.00169
F20 -0.00033 0.00006 0.00016
F21 0.00371 0.00083 0.00609
F22 -0.00059 -0.00073 0.00093
F23 -0.00106 0.00044 0.00018
F24 -0.00976 0.00092 0.00133
F25 -0.00073 0.00037 0.00047
F26 0.00035 0.00133 -0.00034
F27 0.00029 0.00271 0.00109
F28 0.00261 -0.00092 0.00061
F29 -0.00547 -0.00128 0.00577
F30 0.00007 -0.00108 -0.00173
F31 0.00059 -0.00008 -0.00008
F32 0.00028 0.00044 0.00114
F33 0.00042 -0.00012 -0.00085
F34 0.00021 -0.00048 0.00019
F35 -0.00103 0.00061 0.00079
F36 -0.00100 0.00298 -0.00141
Na1 0.00000 0.00016 -0.00100
Na2 -0.00023 0.02096 0.00496
Na3 0.00012 -0.00201 0.00007
Na4 0.00037 0.00226 0.00057
Si1 0.00257 -0.00311 -0.00614
Mn1 -0.00360 0.00339 0.00773
Se1 -0.00251 0.00610 -0.00337
Pt1 0.00063 -0.00360 0.00282
Pt2 0.00169 0.00031 0.00131
Pb1 0.00054 -0.00303 0.00218
Pb2 -0.00068 0.00155 -0.00349
Pb3 -0.03300 0.04168 0.01665
Pb4 0.01637 0.02136 0.00665

F5 moved by 0.00402 -0.01445 0.00000; energy -225.713739
C1 0.00492 0.00254 0.00249
F1 0.00106 0.00148 0.00048
F2 -0.00085 0.00056 -0.00517
F3 0.00185 -0.00130 0.00159
F4 -0.00244 0.00396 -0.00446
F5 -0.01687 0.10023 0.03543
F6 -0.00383 0.00347 0.00166
F7 -0.00076 -0.00021 0.00065
F8 -0.00169 -0.00135 0.00057
F9 -0.00073 -0.00201 -0.00052
F10 0.00088 -0.00080 -0.00290
F11 -0.00039 -0.00019 -0.00011
F12 -0.00020 0.00231 0.00119
F13 0.00122 -0.00145 -0.00133
F14 -0.00166 -0.00284 0.00564
F15 -0.00009 -0.00058 -0.00082
F16 -0.00015 -0.00156 0.00082
F17 -0.00534 -0.01315 0.00301
F18 -0.00001 -0.00034 0.00113
F19 -0.00063 0.00103 0.00160
F20 -0.00050 0.00087 -0.00137
F21 -0.00406 -0.00119 -0.00528
F22 0.00009 0.00034 -0.00135
F23 -0.00021 -0.00079 0.00028
F24 0.00940 -0.00067 -0.00280
F25 0.00017 -0.00170 -0.00052
F26 0.00006 0.00112 0.00004
F27 -0.00198 -0.00053 -0.00090
F28 0.00028 0.00179 -0.00014
F29 0.00516 0.00096 -0.00582
F30 0.00033 0.00065 0.00196
F31 0.00035 0.00251 -0.00071
F32 0.00051 -0.00083 -0.00086
F33 0.00005 0.00012 0.00038
F34 0.00009 -0.00056 0.00083
F35 0.00114 -0.00028 -0.00166
F36 -0.00139 -0.00025 -0.00239
Na1 -0.00075 -0.00026 0.00119
Na2 0.00201 -0.02421 -0.00535
Na3 0.00021 0.00234 -0.00091
Na4 0.00022 0.00017 -0.00009
Si1 -0.00312 0.00162 0.00955
Mn1 0.00242 -0.00019 -0.00726
Se1 0.00404 -0.01108 0.00697
Pt1 -0.00033 0.00180 -0.00161
Pt2 -0.00325 0.00211 -0.00046
Pb1 -0.00035 0.00244 -0.00314
Pb2 0.00085 -0.00171 0.00209
Pb3 0.03145 -0.04071 -0.01579
Pb4 -0.01719 -0.02370 -0.00571

F5 moved by -0.00372 -0.00652 0.01299; energy -225.714153
C1 0.00145 -0.00100 0.00014
F1 0.00035 0.00100 -0.00065
F2 -0.00180 0.00052 0.00094
F3 -0.00213 -0.00103 0.00035
F4 0.00081 0.00314 0.00167
F5 0.03561 0.01773 -0.03337
F6 -0.00707 -0.00372 0.01221
F7 -0.00146 -0.00132 0.00088
F8 -0.00127 -0.00065 0.00089
F9 -0.00061 -0.00019 -0.00021
F10 0.00040 0.00067 0.00012
F11 0.00398 0.00034 0.00206
F12 -0.00195 -0.00106 -0.00127
F13 -0.00060 -0.00028 0.00099
F14 -0.00071 -0.00296 0.00226
F15 0.00085 -0.00022 -0.00080
F16 -0.00161 0.00051 -0.00101
F17 -0.00125 -0.01092 -0.00028
F18 -0.00002 0.00074 -0.00306
F19 -0.00057 0.00036 0.00226
F20 -0.00038 0.00114 0.00194
F21 0.00331 0.00466 0.00388
F22 -0.00029 -0.00042 0.00043
F23 -0.00096 -0.00038 0.00058
F24 -0.00511 0.00275 -0.00116
F25 -0.00038 -0.00123 -0.00040
F26 -0.00004 0.00079 -0.00032
F27 0.00007 0.00157 0.00057
F28 0.00152 -0.00067 0.00750
F29 -0.00339 -0.00071 -0.00160
F30 0.00078 -0.00007 0.00225
F31 0.00034 -0.00242 0.00143
F32 0.00034 0.00001 0.00007
F33 0.00052 -0.00029 0.00031
F34 0.00088 -0.00227 0.00230
F35 0.00045 0.00039 -0.00027
F36 -0.00089 0.00133 -0.00175
Na1 0.00029 -0.00012 -0.00085
Na2 0.00061 -0.00639 0.00138
Na3 0.00084 0.00096 -0.00026
Na4 0.00075 0.00139 -0.00058
Si1 0.00152 -0.00032 0.00024
Mn1 -0.00139 0.00735 -0.00905
Se1 -0.00742 -0.00225 -0.00519
Pt1 0.00099 0.00004 0.00026
Pt2 0.00255 0.00016 0.00292
Pb1 -0.00031 0.00268 -0.00250
Pb2 -0.00089 -0.00153 -0.00382
Pb3 -0.00602 0.00138 0.01084
Pb4 -0.01068 -0.00924 0.00687

F5 moved by 0.00372 0.00652 -0.01299; energy -225.714168
C1 0.00531 -0.00124 0.00183
F1 0.00088 -0.00047 0.00076
F2 0.00015 0.00031 -0.00132
F3 0.00181 0.00076 -0.00006
F4 -0.00124 -0.00165 -0.00081
F5 -0.03462 -0.01747 0.03270
F6 0.00603 0.00284 -0.01193
F7 0.00086 0.00106 -0.00031
F8 -0.00161 -0.00080 0.00021
F9 -0.00029 0.00093 0.00049
F10 0.00085 -0.00033 -0.00169
F11 -0.00514 -0.00134 -0.00216
F12 0.00165 -0.00087 0.00141
F13 0.00080 0.00004 -0.00049
F14 0.00036 0.00197 -0.00264
F15 -0.00048 0.00004 -0.00048
F16 0.00238 0.00009 0.00105
F17 0.00154 0.01200 -0.00049
F18 -0.00071 -0.00008 0.00112
F19 0.00035 -0.00101 -0.00233
F20 -0.00046 -0.00024 -0.00320
F21 -0.00371 -0.00493 -0.00312
F22 -0.00020 0.00004 -0.00086
F23 -0.00032 0.00003 -0.00011
F24 0.00462 -0.00254 -0.00019
F25 -0.00019 -0.00009 0.00036
F26 0.00046 0.00168 0.00003
F27 -0.00177 0.00059 -0.00039
F28 0.00140 0.00160 -0.00741
F29 0.00327 0.00043 0.00148
F30 -0.00037 -0.00037 -0.00198
F31 0.00060 0.00493 -0.00225
F32 0.00044 -0.00040 0.00021
F33 -0.00005 0.00029 -0.00078
F34 -0.00058 0.00123 -0.00129
F35 -0.00031 -0.00006 -0.00062
F36 -0.00150 0.00139 -0.00207
Na1 -0.00105 0.00004 0.00105
Na2 0.00127 0.00566 -0.00114
Na3 -0.00052 -0.00063 -0.00058
Na4 -0.00015 0.00102 0.00107
Si1 -0.00214 -0.00115 0.00328
Mn1 0.00013 -0.00402 0.00951
Se1 0.00915 -0.00265 0.00891
Pt1 -0.00071 -0.00189 0.00093
Pt2 -0.00408 0.00226 -0.00206
Pb1 0.00049 -0.00333 0.00150
Pb2 0.00108 0.00135 0.00241
Pb3 0.00676 -0.00204 -0.01151
Pb4 0.00954 0.00700 -0.00589

F6 moved by 0.01500 0.00002 0.00000; energy -225.713793
C1 0.00304 0.00076 0.00319
F1 0.00423 0.00155 0.00278
F2 -0.00203 -0.00213 -0.00235
F3 0.00018 -0.00058 0.00093
F4 -0.00026 0.00067 0.00065
F5 0.00141 0.00417 -0.00564
F6 -0.09387 0.05950 -0.04480
F7 -0.00799 0.01241 -0.00675
F8 -0.00133 -0.00085 0.00015
F9 -0.00036 0.00035 0.00010
F10 0.00074 -0.00076 -0.00131
F11 0.00066 -0.00070 0.00070
F12 0.00076 -0.00070 0.00184
F13 0.00020 -0.00210 -0.00003
F14 0.00297 -0.00936 -0.00242
F15 0.00056 -0.00032 -0.00102
F16 0.00014 0.00126 0.00063
F17 -0.00160 -0.00034 0.00094
F18 0.00071 -0.00096 0.00140
F19 -0.00423 0.00190 0.00462
F20 -0.00041 0.00048 -0.00034
F21 0.00031 0.00409 -0.00195
F22 0.00030 -0.00067 -0.00171
F23 -0.00028 -0.00035 0.00067
F24 0.00025 -0.00014 -0.00037
F25 0.00040 0.00026 0.00007
F26 0.00033 0.00146 0.00056
F27 -0.00136 0.00007 -0.00076
F28 0.00087 0.00034 0.00053
F29 0.00454 -0.00606 -0.00135
F30 0.01637 -0.00302 0.00914
F31 0.00044 0.00184 -0.00033
F32 -0.00003 0.00014 0.00171
F33 0.00045 0.00017 0.00099
F34 0.00042 -0.01023 0.00780
F35 0.00182 -0.00031 -0.00125
F36 -0.00099 0.00046 -0.00247
Na1 -0.00029 0.00187 -0.00201
Na2 0.00133 -0.00049 0.00139
Na3 0.00118 0.00090 0.00037
Na4 -0.00504 -0.00173 0.00356
Si1 -0.00226 0.00491 0.00633
Mn1 0.07527 -0.05220 0.04108
Se1 0.00083 -0.00275 0.00082
Pt1 -0.00121 -0.00038 -0.00149
Pt2 -0.00278 -0.00133 -0.00387
Pb1 0.00091 -0.00061 -0.00182
Pb2 0.00032 -0.00460 -0.00322
Pb3 0.00752 0.00594 -0.00624
Pb4 -0.00312 -0.00187 0.00065

F6 moved by -0.01500 -0.00002 0.00000; energy -225.713813
C1 0.00372 -0.00298 -0.00122
F1 -0.00310 -0.00107 -0.00275
F2 0.00044 0.00291 0.00200
F3 -0.00046 0.00035 -0.00067
F4 -0.00016 0.00088 0.00020
F5 -0.00065 -0.00365 0.00497
F6 0.09150 -0.05683 0.04203
F7 0.00739 -0.01258 0.00724
F8 -0.00155 -0.00061 0.00095
F9 -0.00053 0.00038 0.00018
F10 0.00051 0.00112 -0.00026
F11 -0.00173 -0.00028 -0.00078
F12 -0.00108 -0.00124 -0.00173
F13 0.00000 0.00188 0.00054
F14 -0.00331 0.00824 0.00194
F15 -0.00018 0.00015 -0.00025
F16 0.00064 -0.00066 -0.00058
F17 0.00184 0.00119 -0.00177
F18 -0.00142 0.00159 -0.00331
F19 0.00391 -0.00248 -0.00484
F20 -0.00042 0.00044 -0.00088
F21 -0.00069 -0.00438 0.00272
F22 -0.00079 0.00030 0.00131
F23 -0.00099 0.00000 -0.00020
F24 -0.00077 0.00038 -0.00101
F25 -0.00097 -0.00159 -0.00012
F26 0.00009 0.00103 -0.00090
F27 -0.00034 0.00209 0.00093
F28 0.00201 0.00054 -0.00013
F29 -0.00486 0.00596 0.00131
F30 -0.01525 0.00245 -0.00853
F31 0.00051 0.00061 -0.00046
F32 0.00082 -0.00054 -0.00145
F33 0.00001 -0.00017 -0.00145
F34 -0.00010 0.00897 -0.00662
F35 -0.00171 0.00065 0.00038
F36 -0.00140 0.00225 -0.00134
Na1 -0.00047 -0.00197 0.00221
Na2 0.00053 -0.00037 -0.00111
Na3 -0.00086 -0.00059 -0.00121
Na4 0.00559 0.00416 -0.00309
Si1 0.00161 -0.00646 -0.00292
Mn1 -0.07510 0.05245 -0.03823
Se1 0.00078 -0.00221 0.00289
Pt1 0.00146 -0.00147 0.00270
Pt2 0.00124 0.00381 0.00480
Pb1 -0.00074 0.00000 0.00082
Pb2 -0.00008 0.00442 0.00183
Pb3 -0.00700 -0.00681 0.00570
Pb4 0.00211 -0.00034 0.00027

F6 moved by -0.00402 0.01445 0.00000; energy -225.713017
C1 0.00243 -0.00826 -0.00378
F1 -0.00006 -0.00125 0.00049
F2 -0.00367 0.00870 0.00673
F3 -0.00167 0.00190 -0.00140
F4 -0.00029 0.00141 -0.00016
F5 0.00434 -0.00349 -0.00256
F6 0.07783 -0.18182 0.09377
F7 0.00619 0.02226 -0.01099
F8 -0.00143 0.00036 0.00100
F9 -0.00049 0.00098 0.00036
F10 0.00003 0.00184 0.00068
F11 -0.00289 -0.00018 -0.00160
F12 -0.00198 -0.00378 -0.00194
F13 -0.00089 0.00375 0.00080
F14 -0.00965 0.01253 0.00401
F15 0.00004 0.00105 0.00008
F16 0.00221 -0.00003 0.00201
F17 0.00433 0.00297 -0.00425
F18 -0.00324 0.00487 -0.00950
F19 0.00207 -0.00941 -0.00686
F20 0.00003 0.00058 -0.00233
F21 0.00617 0.00156 0.00308
F22 -0.00099 -0.00117 0.00141
F23 -0.00232 0.00061 -0.00038
F24 0.00047 -0.00093 -0.00115
F25 -0.00127 -0.00187 0.00018
F26 0.00010 0.00092 -0.00199
F27 0.00092 0.00391 0.00237
F28 0.00237 0.00067 -0.00117
F29 -0.00564 0.00443 0.00252
F30 -0.00691 -0.00891 -0.00162
F31 0.00090 0.00110 -0.00243
F32 0.00054 0.00001 -0.00011
F33 0.00015 -0.00067 -0.00236
F34 -0.00907 0.01236 -0.01305
F35 -0.00131 0.00082 0.00080
F36 -0.00132 0.00465 -0.00049
Na1 -0.00047 -0.00350 0.00400
Na2 0.00121 0.00072 -0.00246
Na3 -0.00093 -0.00431 -0.00307
Na4 0.00063 0.00533 -0.00061
Si1 0.00569 -0.00666 -0.00506
Mn1 -0.05462 0.10624 -0.04897
Se1 0.00100 -0.00308 0.00697
Pt1 0.00442 -0.00361 0.00518
Pt2 -0.00078 0.00545 -0.00051
Pb1 -0.00141 -0.00102 0.00434
Pb2 -0.00215 0.00580 -0.00414
Pb3 -0.00611 0.02507 -0.00791
Pb4 -0.00249 0.00104 0.00217

F6 moved by 0.00402 -0.01445 0.00000; energy -225.712988
C1 0.00426 0.00601 0.00572
F1 0.00135 0.00178 -0.00031
F2 0.00196 -0.00763 -0.00686
F3 0.00135 -0.00212 0.00165
F4 -0.00013 0.00013 0.00102
F5 -0.00364 0.00389 0.00210
F6 -0.08437 0.18706 -0.09953
F7 -0.00721 -0.02322 0.01200
F8 -0.00144 -0.00181 0.00011
F9 -0.00040 -0.00023 -0.00009
F10 0.00121 -0.00151 -0.00223
F11 0.00184 -0.00081 0.00155
F12 0.00168 0.00182 0.00210
F13 0.00107 -0.00400 -0.00028
F14 0.00972 -0.01399 -0.00466
F15 0.00036 -0.00123 -0.00135
F16 -0.00143 0.00066 -0.00195
F17 -0.00402 -0.00212 0.00340
F18 0.00249 -0.00416 0.00745
F19 -0.00250 0.00904 0.00654
F20 -0.00087 0.00034 0.00113
F21 -0.00655 -0.00191 -0.00233
F22 0.00050 0.00075 -0.00184
F23 0.00101 -0.00095 0.00084
F24 -0.00098 0.00117 -0.00022
F25 0.00071 0.00055 -0.00023
F26 0.00031 0.00156 0.00166
F27 -0.00259 -0.00173 -0.00218
F28 0.00050 0.00021 0.00159
F29 0.00533 -0.00465 -0.00257
F30 0.00724 0.00872 0.00173
F31 0.00004 0.00138 0.00163
F32 0.00024 -0.00040 0.00042
F33 0.00032 0.00068 0.00186
F34 0.00979 -0.01393 0.01463
F35 0.00142 -0.00050 -0.00167
F36 -0.00105 -0.00191 -0.00331
Na1 -0.00028 0.00344 -0.00384
Na2 0.00068 -0.00161 0.00273
Na3 0.00129 0.00461 0.00226
Na4 -0.00018 -0.00297 0.00117
Si1 -0.00627 0.00528 0.00850
Mn1 0.05944 -0.11047 0.05587
Se1 0.00060 -0.00186 -0.00329
Pt1 -0.00410 0.00170 -0.00393
Pt2 -0.00082 -0.00305 0.00125
Pb1 0.00157 0.00037 -0.00530
Pb2 0.00239 -0.00592 0.00279
Pb3 0.00671 -0.02333 0.00567
Pb4 0.00147 -0.00315 -0.00128

F6 moved by -0.00372 -0.00652 0.01299; energy -225.713306
C1 0.00471 0.00425 0.00620
F1 0.00098 0.00127 -0.00109
F2 -0.00066 0.00156 -0.00262
F3 0.00108 -0.00204 0.00186
F4 -0.00003 -0.00007 0.00146
F5 -0.00955 -0.00327 0.01038
F6 -0.04239 0.13923 -0.12646
F7 -0.00347 -0.02670 0.00831
F8 -0.00133 -0.00130 -0.00034
F9 -0.00052 0.00016 0.00030
F10 0.00071 -0.00029 -0.00105
F11 0.00151 -0.00073 0.00148
F12 0.00215 0.00105 0.00253
F13 0.00064 -0.00202 -0.00092
F14 -0.00057 0.00239 -0.00880
F15 0.00022 -0.00096 -0.00137
F16 0.00014 0.00173 -0.00041
F17 -0.00308 -0.00257 0.00339
F18 0.00191 -0.00350 0.00631
F19 0.00683 -0.00109 0.02423
F20 -0.00088 0.00038 0.00125
F21 -0.00517 -0.00207 -0.00368
F22 -0.00048 0.00121 -0.00038
F23 0.00101 -0.00074 0.00128
F24 -0.00076 0.00071 -0.00006
F25 0.00078 0.00103 0.00013
F26 0.00036 0.00132 0.00162
F27 -0.00278 -0.00131 -0.00224
F28 0.00070 0.00009 0.00183
F29 0.00122 -0.00059 -0.00359
F30 0.00378 0.00707 -0.00288
F31 -0.00004 0.00021 0.00210
F32 0.00027 -0.00013 0.00096
F33 0.00043 0.00021 0.00209
F34 0.01041 -0.01295 0.00713
F35 0.00096 0.00013 -0.00152
F36 -0.00123 -0.00125 -0.00327
Na1 -0.00039 0.00255 -0.00348
Na2 0.00168 -0.00286 -0.00002
Na3 0.00066 0.00294 0.00237
Na4 0.00342 -0.00016 0.00081
Si1 -0.00115 -0.00002 0.00646
Mn1 0.02743 -0.07263 0.07353
Se1 0.00041 -0.00044 -0.00428
Pt1 -0.00374 0.00151 -0.00466
Pt2 -0.00311 -0.00279 0.00002
Pb1 0.00168 0.00043 -0.00762
Pb2 -0.00173 -0.00650 0.00119
Pb3 0.00277 -0.02189 0.01136
Pb4 0.00420 -0.00059 0.00023

F6 moved by 0.00372 0.00652 -0.01299; energy -225.713313
C1 0.00202 -0.00654 -0.00429
F1 0.00029 -0.00075 0.00126
F2 -0.00094 -0.00084 0.00224
F3 -0.00139 0.00184 -0.00162
F4 -0.00040 0.00161 -0.00061
F5 0.01069 0.00392 -0.01140
F6 0.03770 -0.13682 0.12395
F7 0.00270 0.02550 -0.00757
F8 -0.00154 -0.00015 0.00145
F9 -0.00037 0.00058 -0.00003
F10 0.00054 0.00062 -0.00052
F11 -0.00260 -0.00025 -0.00155
F12 -0.00251 -0.00301 -0.00244
F13 -0.00045 0.00176 0.00145
F14 0.00007 -0.00314 0.00823
F15 0.00016 0.00080 0.00010
F16 0.00065 -0.00112 0.00048
F17 0.00336 0.00343 -0.00423
F18 -0.00264 0.00418 -0.00834
F19 -0.00677 0.00040 -0.02349
F20 0.00004 0.00054 -0.00248
F21 0.00478 0.00173 0.00450
F22 -0.00001 -0.00160 -0.00006
F23 -0.00230 0.00040 -0.00081
F24 0.00026 -0.00048 -0.00131
F25 -0.00136 -0.00236 -0.00018
F26 0.00006 0.00116 -0.00196
F27 0.00111 0.00351 0.00245
F28 0.00218 0.00079 -0.00144
F29 -0.00133 0.00022 0.00355
F30 -0.00353 -0.00735 0.00297
F31 0.00098 0.00226 -0.00292
F32 0.00052 -0.00026 -0.00067
F33 0.00004 -0.00019 -0.00260
F34 -0.00979 0.01158 -0.00595
F35 -0.00082 0.00019 0.00064
F36 -0.00115 0.00400 -0.00053
Na1 -0.00037 -0.00263 0.00368
Na2 0.00019 0.00204 0.00029
Na3 -0.00034 -0.00265 -0.00321
Na4 -0.00294 0.00252 -0.00024
Si1 0.00047 -0.00137 -0.00298
Mn1 -0.02493 0.07136 -0.06998
Se1 0.00122 -0.00451 0.00802
Pt1 0.00403 -0.00341 0.00594
Pt2 0.00156 0.00527 0.00077
Pb1 -0.00149 -0.00109 0.00666
Pb2 0.00198 0.00636 -0.00252
Pb3 -0.00230 0.02350 -0.01320
Pb4 -0.00532 -0.00160 0.00061

F7 moved by 0.01500 0.00002 0.00000; energy -225.712746
C1 -0.00450 -0.00507 0.00053
F1 0.00273 -0.00142 0.00325
F2 -0.00202 0.00086 -0.00017
F3 -0.00058 0.00020 0.00115
F4 -0.00032 0.00367 -0.00077
F5 0.00032 0.00072 -0.00145
F6 -0.00823 0.00434 -0.00344
F7 -0.23550 -0.10239 0.01969
F8 -0.00046 0.00034 -0.00037
F9 -0.00042 0.00049 0.00010
F10 0.00041 0.00026 -0.00052
F11 0.00192 -0.00054 -0.00012
F12 -0.00033 -0.00151 -0.00029
F13 -0.00058 0.00044 0.00008
F14 0.01289 0.00132 -0.01227
F15 0.00339 0.00083 -0.00078
F16 -0.00017 -0.00027 0.00226
F17 0.00029 0.00079 -0.00067
F18 0.00007 0.00004 -0.00180
F19 -0.00366 0.00434 0.00579
F20 0.00315 0.00515 -0.00993
F21 -0.00056 0.00159 -0.00087
F22 -0.00025 -0.00127 -0.00031
F23 -0.00081 -0.00010 0.00090
F24 0.00040 -0.00041 -0.00066
F25 0.00007 -0.00069 0.00023
F26 0.00028 0.00117 0.00004
F27 0.00122 0.00182 0.00142
F28 -0.00018 0.00026 -0.00068
F29 -0.00011 -0.00044 0.00014
F30 0.01402 0.01636 0.00241
F31 0.00331 0.00142 -0.01045
F32 -0.00005 0.00049 0.00194
F33 0.00078 -0.00026 0.00132
F34 0.01678 -0.00105 0.00762
F35 0.00126 0.00097 -0.00051
F36 0.00105 0.00335 -0.00136
Na1 -0.00016 0.00120 -0.00124
Na2 0.00143 -0.00072 0.00210
Na3 0.00603 -0.00625 -0.00736
Na4 0.00049 0.00289 0.00045
Si1 0.00025 -0.00101 0.00103
Mn1 0.18756 0.08351 -0.00158
Se1 -0.00122 -0.00663 0.01131
Pt1 -0.00026 -0.00067 -0.00136
Pt2 -0.00187 0.00199 -0.00387
Pb1 0.00184 0.00114 0.00005
Pb2 0.00058 -0.00781 -0.00517
Pb3 0.00157 -0.00171 0.00184
Pb4 -0.00186 -0.00177 0.00244

F7 moved by -0.01500 -0.00002 0.00000; energy -225.712824
C1 0.01124 0.00294 0.00146
F1 -0.00149 0.00194 -0.00318
F2 0.00035 -0.00002 -0.00016
F3 0.00028 -0.00040 -0.00085
F4 -0.00010 -0.00211 0.00162
F5 0.00047 -0.00019 0.00083
F6 0.00714 -0.00534 0.00329
F7 0.22110 0.09227 -0.01945
F8 -0.00242 -0.00180 0.00147
F9 -0.00047 0.00024 0.00018
F10 0.00083 0.00010 -0.00105
F11 -0.00295 -0.00044 0.00006
F12 0.00001 -0.00045 0.00041
F13 0.00076 -0.00058 0.00041
F14 -0.01290 -0.00229 0.01134
F15 -0.00300 -0.00104 -0.00052
F16 0.00096 0.00085 -0.00216
F17 -0.00005 0.00006 -0.00016
F18 -0.00078 0.00062 -0.00015
F19 0.00318 -0.00503 -0.00576
F20 -0.00394 -0.00433 0.00874
F21 0.00013 -0.00192 0.00161
F22 -0.00023 0.00089 -0.00011
F23 -0.00047 -0.00025 -0.00043
F24 -0.00091 0.00064 -0.00072
F25 -0.00063 -0.00064 -0.00028
F26 0.00014 0.00131 -0.00038
F27 -0.00292 0.00033 -0.00125
F28 0.00309 0.00062 0.00105
F29 -0.00004 0.00017 -0.00019
F30 -0.01301 -0.01615 -0.00217
F31 -0.00236 0.00106 0.00975
F32 0.00084 -0.00088 -0.00166
F33 -0.00032 0.00026 -0.00177
F34 -0.01580 -0.00018 -0.00620
F35 -0.00111 -0.00062 -0.00036
F36 -0.00348 -0.00069 -0.00247
Na1 -0.00055 -0.00128 0.00145
Na2 0.00045 -0.00011 -0.00179
Na3 -0.00582 0.00651 0.00645
Na4 -0.00064 0.00010 0.00011
Si1 -0.00087 -0.00058 0.00244
Mn1 -0.17517 -0.07096 0.00218
Se1 0.00271 0.00166 -0.00751
Pt1 0.00053 -0.00119 0.00254
Pt2 0.00028 0.00049 0.00474
Pb1 -0.00165 -0.00175 -0.00103
Pb2 -0.00035 0.00754 0.00368
Pb3 -0.00082 0.00102 -0.00247
Pb4 0.00078 -0.00045 -0.00149

F7 moved by -0.00402 0.01445 0.00000; energy -225.713749
C1 0.00044 -0.00070 0.00139
F1 0.00005 0.00008 -0.00156
F2 -0.00176 0.00169 -0.00015
F3 -0.00046 0.00079 0.00161
F4 -0.00006 0.00107 -0.00041
F5 0.00085 0.00034 -0.00110
F6 0.01395 0.02486 -0.01197
F7 -0.03300 -0.11272 -0.00789
F8 -0.00110 -0.00052 0.00022
F9 -0.00057 0.00050 0.00040
F10 0.00049 0.00122 -0.00107
F11 0.00015 -0.00070 -0.00048
F12 -0.00026 -0.00117 -0.00027
F13 -0.00067 0.00406 -0.00084
F14 -0.00797 -0.00789 0.00234
F15 0.00210 0.00003 -0.00088
F16 0.00099 -0.00086 0.00088
F17 0.00034 0.00055 -0.00036
F18 -0.00051 0.00039 -0.00131
F19 0.00816 0.00613 0.00462
F20 0.00455 0.00367 -0.00871
F21 0.00026 0.00074 0.00011
F22 -0.00039 0.00115 0.00009
F23 -0.00052 -0.00013 0.00062
F24 -0.00002 -0.00008 -0.00084
F25 -0.00031 -0.00071 0.00027
F26 0.00027 0.00117 -0.00033
F27 -0.00022 0.00120 0.00041
F28 0.00171 0.00023 -0.00071
F29 -0.00016 0.00145 0.00024
F30 0.00722 -0.00125 0.00041
F31 -0.00101 -0.00159 0.00307
F32 0.00043 -0.00013 -0.00012
F33 0.00022 -0.00028 0.00077
F34 -0.01234 -0.00826 -0.00171
F35 0.00097 0.00132 -0.00078
F36 -0.00079 0.00095 -0.00198
Na1 0.00038 -0.00026 0.00116
Na2 0.00099 -0.00009 0.00022
Na3 -0.00425 0.01441 0.01204
Na4 -0.00615 0.00883 0.00113
Si1 0.00021 -0.00736 0.00292
Mn1 0.03093 0.07487 0.00224
Se1 -0.00117 0.00123 0.00667
Pt1 0.00040 -0.00075 -0.00129
Pt2 -0.00157 0.00254 0.00151
Pb1 0.00029 -0.00042 -0.00223
Pb2 -0.00104 -0.00345 -0.00187
Pb3 0.00097 -0.00418 0.00226
Pb4 -0.00100 -0.00202 0.00139

F7 moved by 0.00402 -0.01445 0.00000; energy -225.713749
C1 0.00635 -0.00159 0.00056
F1 0.00118 0.00044 0.00168
F2 0.00012 -0.00087 -0.00017
F3 0.00017 -0.00102 -0.00138
F4 -0.00037 0.00047 0.00127
F5 -0.00003 0.00018 0.00049
F6 -0.01420 -0.02472 0.01126
F7 0.03182 0.11255 0.00962
F8 -0.00178 -0.00093 0.00088
F9 -0.00032 0.00023 -0.00012
F10 0.00075 -0.00087 -0.00048
F11 -0.00124 -0.00027 0.00041
F12 -0.00006 -0.00080 0.00040
F13 0.00088 -0.00436 0.00137
F14 0.00751 0.00700 -0.00276
F15 -0.00175 -0.00020 -0.00039
F16 -0.00022 0.00146 -0.00081
F17 -0.00009 0.00030 -0.00047
F18 -0.00021 0.00027 -0.00065
F19 -0.00819 -0.00668 -0.00456
F20 -0.00551 -0.00282 0.00764
F21 -0.00065 -0.00110 0.00066
F22 -0.00011 -0.00154 -0.00051
F23 -0.00077 -0.00021 -0.00015
F24 -0.00050 0.00031 -0.00054
F25 -0.00026 -0.00062 -0.00032
F26 0.00015 0.00131 -0.00002
F27 -0.00148 0.00098 -0.00023
F28 0.00117 0.00066 0.00111
F29 -0.00001 -0.00177 -0.00031
F30 -0.00681 0.00072 -0.00020
F31 0.00197 0.00404 -0.00390
F32 0.00036 -0.00026 0.00040
F33 0.00025 0.00029 -0.00128
F34 0.01273 0.00728 0.00281
F35 -0.00086 -0.00100 -0.00009
F36 -0.00160 0.00180 -0.00182
Na1 -0.00114 0.00015 -0.00096
Na2 0.00087 -0.00074 0.00007
Na3 0.00479 -0.01504 -0.01402
Na4 0.00607 -0.00599 -0.00055
Si1 -0.00080 0.00593 0.00049
Mn1 -0.03168 -0.07203 -0.00167
Se1 0.00279 -0.00622 -0.00297
Pt1 -0.00014 -0.00112 0.00256
Pt2 0.00003 -0.00008 -0.00066
Pb1 -0.00011 -0.00020 0.00125
Pb2 0.00122 0.00333 0.00048
Pb3 -0.00023 0.00348 -0.00286
Pb4 -0.00007 -0.00016 -0.00049

F7 moved by -0.00372 -0.00652 0.01299; energy -225.713594
C1 0.00600 -0.00035 0.00266
F1 0.00102 0.00023 0.00055
F2 -0.00008 -0.00019 -0.00055
F3 -0.00005 -0.00014 0.00013
F4 -0.00015 -0.00198 0.00181
F5 0.00016 -0.00028 0.00088
F6 -0.00981 -0.02486 0.00647
F7 0.11386 0.08254 -0.06547
F8 -0.00168 -0.00083 0.00028
F9 -0.00045 0.00066 0.00040
F10 0.00087 -0.00039 -0.00092
F11 -0.00248 -0.00060 0.00019
F12 -0.00021 -0.00108 0.00060
F13 0.00059 -0.00150 0.00004
F14 -0.01670 -0.00284 0.00588
F15 -0.00075 -0.00033 -0.00086
F16 0.00139 0.00012 0.00238
F17 0.00015 0.00000 0.00026
F18 -0.00068 0.00047 -0.00001
F19 0.00551 0.00380 -0.00212
F20 -0.00782 -0.00766 0.01016
F21 -0.00051 -0.00116 0.00049
F22 -0.00022 0.00002 -0.00050
F23 -0.00052 -0.00001 0.00018
F24 0.00037 -0.00036 -0.00020
F25 -0.00018 -0.00010 0.00032
F26 0.00033 0.00151 0.00021
F27 -0.00174 0.00084 -0.00067
F28 0.00157 0.00012 0.00186
F29 0.00004 -0.00078 -0.00060
F30 -0.00609 -0.00460 -0.00558
F31 -0.00442 0.00223 0.00890
F32 0.00037 -0.00030 0.00053
F33 -0.00003 0.00031 -0.00064
F34 0.00932 0.00452 -0.00168
F35 -0.00032 -0.00054 -0.00061
F36 -0.00194 0.00089 -0.00237
Na1 -0.00130 0.00036 -0.00053
Na2 0.00108 -0.00017 -0.00165
Na3 -0.00337 0.00688 0.00879
Na4 0.00229 -0.00178 0.00214
Si1 -0.00106 0.00154 0.00283
Mn1 -0.08334 -0.05896 0.03856
Se1 0.00449 0.00132 -0.00686
Pt1 0.00030 -0.00171 0.00038
Pt2 -0.00239 0.00177 -0.00142
Pb1 -0.00085 -0.00251 -0.00254
Pb2 -0.00010 0.00291 0.00188
Pb3 -0.00021 0.00296 -0.00292
Pb4 -0.00021 -0.00001 -0.00097

F7 moved by 0.00372 0.00652 -0.01299; energy -225.713580
C1 0.00073 -0.00191 -0.00069
F1 0.00023 0.00028 -0.00041
F2 -0.00158 0.00102 0.00022
F3 -0.00025 -0.00006 0.00013
F4 -0.00027 0.00350 -0.00096
F5 0.00065 0.00081 -0.00149
F6 0.00930 0.02508 -0.00685
F7 -0.11749 -0.08436 0.06495
F8 -0.00119 -0.00061 0.00082
F9 -0.00044 0.00007 -0.00013
F10 0.00037 0.00073 -0.00064
F11 0.00139 -0.00038 -0.00027
F12 -0.00011 -0.00089 -0.00046
F13 -0.00040 0.00129 0.00046
F14 0.01693 0.00184 -0.00656
F15 0.00114 0.00016 -0.00042
F16 -0.00063 0.00046 -0.00237
F17 0.00010 0.00085 -0.00108
F18 -0.00004 0.00020 -0.00195
F19 -0.00586 -0.00448 0.00203
F20 0.00668 0.00816 -0.01108
F21 0.00010 0.00082 0.00027
F22 -0.00027 -0.00042 0.00008
F23 -0.00076 -0.00033 0.00029
F24 -0.00088 0.00060 -0.00117
F25 -0.00039 -0.00124 -0.00037
F26 0.00009 0.00098 -0.00055
F27 0.00004 0.00133 0.00086
F28 0.00130 0.00075 -0.00144
F29 -0.00020 0.00048 0.00055
F30 0.00672 0.00430 0.00589
F31 0.00519 0.00031 -0.00948
F32 0.00041 -0.00010 -0.00024
F33 0.00050 -0.00031 0.00016
F34 -0.00909 -0.00567 0.00265
F35 0.00045 0.00087 -0.00027
F36 -0.00045 0.00184 -0.00143
Na1 0.00054 -0.00045 0.00073
Na2 0.00078 -0.00066 0.00195
Na3 0.00369 -0.00679 -0.00962
Na4 -0.00170 0.00418 -0.00163
Si1 0.00046 -0.00303 0.00062
Mn1 0.08480 0.06351 -0.03707
Se1 -0.00285 -0.00626 0.01056
Pt1 -0.00003 -0.00016 0.00085
Pt2 0.00086 0.00069 0.00224
Pb1 0.00103 0.00187 0.00154
Pb2 0.00030 -0.00308 -0.00331
Pb3 0.00096 -0.00368 0.00232
Pb4 -0.00087 -0.00218 0.00187

F8 moved by 0.01500 0.00002 0.00000; energy -225.713362
C1 0.12537 0.03145 -0.05102
F1 0.00080 0.00048 -0.00041
F2 0.00261 0.00536 -0.00128
F3 0.00061 -0.00036 -0.00045
F4 -0.00034 0.00050 0.00049
F5 -0.00018 0.00037 -0.00022
F6 -0.00026 -0.00035 0.00008
F7 0.00068 0.00050 0.00060
F8 -0.14994 -0.06043 0.08715
F9 -0.00026 0.00041 0.00029
F10 0.00093 0.00022 -0.00113
F11 -0.00328 -0.00102 -0.00060
F12 0.00006 -0.00065 0.00010
F13 0.00248 0.00065 0.00041
F14 -0.00015 -0.00064 -0.00012
F15 0.05161 0.02572 -0.08045
F16 0.00048 0.00091 -0.00044
F17 -0.00062 0.00016 -0.00096
F18 -0.00024 0.00028 -0.00081
F19 0.00001 -0.00025 -0.00012
F20 0.00383 0.00318 0.00481
F21 -0.00105 -0.00320 -0.00067
F22 0.00018 0.00022 -0.00050
F23 -0.00050 -0.00020 -0.00003
F24 -0.00045 0.00018 -0.00092
F25 -0.00080 -0.00055 -0.00051
F26 0.00031 0.00127 -0.00032
F27 -0.01248 -0.01353 0.05078
F28 0.00137 0.00052 0.00058
F29 0.00042 0.00023 0.00038
F30 0.00007 -0.00004 0.00034
F31 0.00040 0.00132 -0.00017
F32 0.00049 -0.00022 -0.00046
F33 0.00014 0.00026 -0.00066
F34 0.00113 -0.00246 0.00089
F35 0.00066 -0.00001 -0.00028
F36 -0.02044 0.01773 -0.00884
Na1 -0.00099 0.00018 0.00136
Na2 0.00084 -0.00032 0.00013
Na3 -0.00349 -0.00034 -0.00076
Na4 0.00007 0.00054 -0.00007
Si1 -0.00359 -0.00192 0.00241
Mn1 -0.00178 0.00219 -0.00070
Se1 0.00382 -0.00242 -0.00021
Pt1 -0.00056 -0.00101 0.00138
Pt2 -0.00069 0.00035 0.00193
Pb1 0.00064 -0.00050 0.00007
Pb2 0.00176 -0.00288 -0.00018
Pb3 0.00102 -0.00197 -0.00170
Pb4 -0.00068 0.00005 0.00093

F8 moved by -0.01500 -0.00002 0.00000; energy -225.713406
C1 -0.11977 -0.03335 0.05283
F1 0.00042 0.00001 0.00057
F2 -0.00435 -0.00470 0.00097
F3 -0.00090 0.00015 0.00071
F4 -0.00008 0.00105 0.00035
F5 0.00098 0.00015 -0.00038
F6 -0.00048 -0.00041 -0.00026
F7 -0.00128 -0.00075 -0.00003
F8 0.14683 0.05895 -0.08407
F9 -0.00062 0.00033 0.00000
F10 0.00030 0.00012 -0.00043
F11 0.00226 0.00004 0.00050
F12 -0.00039 -0.00132 0.00004
F13 -0.00238 -0.00090 0.00009
F14 -0.00019 -0.00031 -0.00030
F15 -0.04999 -0.02525 0.07659
F16 0.00029 -0.00032 0.00049
F17 0.00086 0.00070 0.00015
F18 -0.00047 0.00039 -0.00114
F19 -0.00023 -0.00042 0.00001
F20 -0.00446 -0.00215 -0.00586
F21 0.00062 0.00286 0.00142
F22 -0.00069 -0.00063 0.00009
F23 -0.00078 -0.00015 0.00050
F24 -0.00007 0.00006 -0.00045
F25 0.00021 -0.00080 0.00048
F26 0.00011 0.00122 -0.00002
F27 0.01134 0.01552 -0.05032
F28 0.00153 0.00037 -0.00018
F29 -0.00060 -0.00054 -0.00045
F30 0.00033 -0.00043 -0.00012
F31 0.00054 0.00116 -0.00064
F32 0.00029 -0.00017 0.00078
F33 0.00033 -0.00027 0.00018
F34 -0.00087 0.00149 0.00010
F35 -0.00053 0.00034 -0.00060
F36 0.01764 -0.01581 0.00536
Na1 0.00027 -0.00029 -0.00119
Na2 0.00101 -0.00050 0.00016
Na3 0.00382 0.00064 -0.00008
Na4 0.00054 0.00192 0.00058
Si1 0.00306 0.00047 0.00103
Mn1 0.00057 0.00108 0.00128
Se1 -0.00224 -0.00255 0.00394
Pt1 0.00082 -0.00087 -0.00016
Pt2 -0.00081 0.00212 -0.00113
Pb1 -0.00046 -0.00013 -0.00110
Pb2 -0.00166 0.00279 -0.00124
Pb3 -0.00029 0.00126 0.00111
Pb4 -0.00038 -0.00225 -0.00003

F8 moved by -0.00402 0.01445 0.00000; energy -225.712700
C1 0.00086 0.17265 -0.10433
F1 0.00160 0.00202 -0.00279
F2 0.00443 0.00568 -0.00104
F3 -0.00013 -0.00044 -0.00019
F4 -0.00026 0.00036 0.00008
F5 0.00036 0.00079 -0.00002
F6 -0.00051 0.00066 -0.00028
F7 0.00047 0.00019 0.00062
F8 -0.02088 -0.25506 0.18609
F9 -0.00083 0.00010 -0.00039
F10 0.00096 0.00020 -0.00127
F11 -0.00054 -0.00064 0.00414
F12 0.00039 0.00000 0.00007
F13 0.00044 -0.00085 0.00103
F14 -0.00142 0.00045 0.00057
F15 0.00032 -0.02410 0.00878
F16 0.00031 0.00048 -0.00036
F17 0.00038 -0.00032 -0.00053
F18 -0.00047 0.00006 -0.00091
F19 0.00019 0.00140 0.00086
F20 -0.00050 -0.00083 -0.00116
F21 -0.00385 0.01068 0.00762
F22 0.00004 0.00100 -0.00076
F23 -0.00039 0.00008 -0.00032
F24 -0.00055 0.00072 -0.00090
F25 0.00040 -0.00006 -0.00123
F26 0.00004 0.00090 -0.00001
F27 -0.00550 -0.01219 -0.04037
F28 0.00105 0.00023 0.00006
F29 0.00027 0.00054 0.00072
F30 -0.00011 0.00199 0.00091
F31 0.00055 0.00034 0.00029
F32 0.00079 -0.00053 -0.00180
F33 -0.00042 0.00117 -0.00091
F34 -0.00124 0.00041 0.00116
F35 -0.00084 0.00037 -0.00037
F36 0.02756 0.10366 -0.05969
Na1 -0.00125 0.00104 0.00108
Na2 0.00128 -0.00090 0.00092
Na3 0.00011 0.00084 -0.00059
Na4 -0.00134 -0.00185 -0.00134
Si1 -0.00255 -0.00154 0.00134
Mn1 0.00088 -0.00205 -0.00150
Se1 0.00186 0.00006 0.00312
Pt1 0.00058 -0.00054 0.00163
Pt2 -0.00210 -0.00006 0.00441
Pb1 -0.00006 -0.00003 0.00114
Pb2 0.00033 -0.00432 0.00145
Pb3 -0.00154 -0.00094 -0.00339
Pb4 0.00086 -0.00189 -0.00152

F8 moved by 0.00402 -0.01445 0.00000; energy -225.712731
C1 0.00876 -0.17157 0.09798
F1 -0.00036 -0.00150 0.00291
F2 -0.00628 -0.00503 0.00074
F3 -0.00017 0.00024 0.00047
F4 -0.00016 0.00121 0.00077
F5 0.00045 -0.00028 -0.00060
F6 -0.00022 -0.00144 0.00011
F7 -0.00107 -0.00046 -0.00005
F8 0.01417 0.24800 -0.17548
F9 -0.00005 0.00063 0.00068
F10 0.00028 0.00015 -0.00029
F11 -0.00056 -0.00036 -0.00419
F12 -0.00072 -0.00197 0.00006
F13 -0.00025 0.00067 -0.00054
F14 0.00107 -0.00141 -0.00100
F15 -0.00068 0.02362 -0.00917
F16 0.00046 0.00010 0.00042
F17 -0.00013 0.00119 -0.00028
F18 -0.00024 0.00060 -0.00104
F19 -0.00042 -0.00210 -0.00097
F20 -0.00037 0.00174 -0.00011
F21 0.00361 -0.01150 -0.00718
F22 -0.00054 -0.00141 0.00036
F23 -0.00089 -0.00043 0.00080
F24 0.00004 -0.00049 -0.00048
F25 -0.00099 -0.00131 0.00120
F26 0.00039 0.00159 -0.00034
F27 0.00411 0.01368 0.04101
F28 0.00182 0.00066 0.00034
F29 -0.00044 -0.00084 -0.00080
F30 0.00049 -0.00248 -0.00070
F31 0.00039 0.00213 -0.00110
F32 -0.00001 0.00014 0.00211
F33 0.00091 -0.00120 0.00046
F34 0.00153 -0.00144 -0.00014
F35 0.00101 -0.00004 -0.00051
F36 -0.02857 -0.09694 0.05350
Na1 0.00049 -0.00115 -0.00085
Na2 0.00057 0.00008 -0.00063
Na3 0.00024 -0.00052 -0.00025
Na4 0.00192 0.00428 0.00182
Si1 0.00201 0.00001 0.00213
Mn1 -0.00210 0.00541 0.00205
Se1 -0.00023 -0.00506 0.00064
Pt1 -0.00032 -0.00133 -0.00045
Pt2 0.00058 0.00256 -0.00357
Pb1 0.00025 -0.00059 -0.00218
Pb2 -0.00014 0.00420 -0.00286
Pb3 0.00230 0.00023 0.00282
Pb4 -0.00194 -0.00033 0.00247

F8 moved by -0.00372 -0.00652 0.01299; energy -225.710023
C1 -0.07770 -0.18558 0.29835
F1 -0.00043 -0.00131 0.00298
F2 -0.00820 -0.00738 -0.00017
F3 -0.00083 0.00071 0.00186
F4 0.00005 0.00057 0.00137
F5 0.00080 0.00002 -0.00006
F6 -0.00068 -0.00056 -0.00090
F7 -0.00180 -0.00102 -0.00073
F8 0.12879 0.30190 -0.49099
F9 0.00041 0.00088 0.00139
F10 -0.00020 -0.00025 -0.00012
F11 0.00580 0.00720 0.01253
F12 -0.00121 -0.00265 0.00054
F13 -0.00200 0.00068 -0.00179
F14 0.00139 -0.00235 -0.00238
F15 -0.07448 -0.01621 0.06533
F16 0.00047 -0.00084 0.00108
F17 0.00001 0.00229 0.00125
F18 -0.00026 0.00100 -0.00067
F19 -0.00082 -0.00263 -0.00108
F20 0.00185 0.00236 0.00073
F21 0.00133 -0.00180 -0.00452
F22 -0.00078 -0.00210 0.00083
F23 -0.00112 -0.00058 0.00143
F24 0.00036 -0.00064 0.00012
F25 -0.00152 -0.00276 0.00251
F26 0.00039 0.00211 0.00022
F27 0.03461 -0.01822 0.09881
F28 0.00386 0.00097 0.00063
F29 -0.00083 -0.00129 -0.00189
F30 0.00049 -0.00276 -0.00134
F31 0.00083 0.00361 -0.00095
F32 -0.00025 0.00000 0.00321
F33 0.00121 -0.00194 0.00186
F34 -0.00037 0.00180 -0.00132
F35 0.00109 -0.00002 -0.00106
F36 -0.01326 -0.08499 0.02116
Na1 0.00190 -0.00152 -0.00319
Na2 0.00032 0.00066 -0.00120
Na3 0.00365 0.00044 0.00075
Na4 0.00178 0.00422 0.00230
Si1 0.00541 0.00164 0.00314
Mn1 -0.00030 0.00429 0.00556
Se1 -0.00754 -0.00662 -0.00237
Pt1 -0.00030 -0.00208 -0.00336
Pt2 0.00117 0.00517 -0.00544
Pb1 -0.00018 -0.00114 -0.00603
Pb2 -0.00283 0.01095 -0.00405
Pb3 0.00100 -0.00174 0.00430
Pb4 -0.00107 -0.00249 0.00146

F8 moved by 0.00372 0.00652 -0.01299; energy -225.709692
C1 0.09614 0.21219 -0.33851
F1 0.00166 0.00183 -0.00286
F2 0.00640 0.00803 -0.00021
F3 0.00054 -0.00094 -0.00160
F4 -0.00048 0.00099 -0.00053
F5 0.00000 0.00051 -0.00054
F6 -0.00004 -0.00020 0.00073
F7 0.00121 0.00077 0.00131
F8 -0.14471 -0.33615 0.54045
F9 -0.00131 -0.00015 -0.00112
F10 0.00143 0.00060 -0.00146
F11 -0.00681 -0.00798 -0.01245
F12 0.00090 0.00071 -0.00040
F13 0.00222 -0.00088 0.00229
F14 -0.00174 0.00143 0.00198
F15 0.07796 0.01649 -0.06903
F16 0.00029 0.00145 -0.00104
F17 0.00023 -0.00146 -0.00207
F18 -0.00045 -0.00035 -0.00128
F19 0.00059 0.00194 0.00097
F20 -0.00274 -0.00147 -0.00208
F21 -0.00180 0.00163 0.00535
F22 0.00029 0.00171 -0.00125
F23 -0.00016 0.00023 -0.00096
F24 -0.00088 0.00089 -0.00150
F25 0.00095 0.00143 -0.00255
F26 0.00003 0.00037 -0.00056
F27 -0.03802 0.02099 -0.10227
F28 -0.00099 -0.00009 -0.00025
F29 0.00067 0.00100 0.00182
F30 -0.00010 0.00229 0.00155
F31 0.00011 -0.00116 0.00014
F32 0.00104 -0.00039 -0.00292
F33 -0.00072 0.00192 -0.00233
F34 0.00069 -0.00288 0.00233
F35 -0.00095 0.00037 0.00017
F36 0.01109 0.09048 -0.02523
Na1 -0.00264 0.00140 0.00340
Na2 0.00154 -0.00151 0.00150
Na3 -0.00336 -0.00014 -0.00162
Na4 -0.00120 -0.00180 -0.00182
Si1 -0.00598 -0.00317 0.00034
Mn1 -0.00093 -0.00097 -0.00505
Se1 0.00913 0.00168 0.00620
Pt1 0.00057 0.00023 0.00460
Pt2 -0.00270 -0.00274 0.00631
Pb1 0.00037 0.00054 0.00506
Pb2 0.00297 -0.01103 0.00269
Pb3 -0.00033 0.00101 -0.00500
Pb4 0.00003 0.00031 -0.00060

F9 moved by 0.01500 0.00002 0.00000; energy -225.713648
C1 0.00128 -0.00121 -0.00147
F1 0.00061 0.00059 0.00005
F2 -0.00017 0.00047 -0.00050
F3 -0.00005 -0.00054 -0.00069
F4 -0.00052 0.00080 0.00027
F5 0.00128 0.00079 0.00003
F6 -0.00028 -0.00040 -0.00016
F7 -0.00027 -0.00025 0.00023
F8 -0.00126 -0.00108 0.00142
F9 -0.11222 -0.10964 -0.02120
F10 0.00088 0.00084 -0.00154
F11 -0.00159 -0.00023 0.00023
F12 0.00025 0.00080 -0.00020
F13 -0.00005 0.00008 -0.00029
F14 -0.00057 -0.00034 0.00036
F15 0.00090 -0.00020 -0.00050
F16 0.00350 -0.00179 -0.00102
F17 0.00142 -0.00261 0.00273
F18 -0.00744 -0.01033 -0.00226
F19 0.00166 -0.00105 -0.00216
F20 -0.00040 0.00037 -0.00027
F21 0.00073 -0.00064 -0.00004
F22 -0.00058 0.00048 -0.00179
F23 0.00491 0.00229 0.00135
F24 0.00067 0.00125 -0.00065
F25 0.00420 0.00244 0.00081
F26 0.00232 0.02645 0.00155
F27 0.00040 0.00132 0.00129
F28 0.00360 0.00079 0.00064
F29 -0.00045 -0.00010 -0.00095
F30 0.00064 0.00011 0.00029
F31 -0.00098 -0.00144 -0.00089
F32 0.00091 -0.00001 0.00017
F33 -0.00157 -0.00224 0.00165
F34 0.00053 -0.00100 0.00156
F35 -0.00048 0.00030 -0.00077
F36 -0.00095 0.00162 -0.00156
Na1 -0.00072 -0.00258 -0.00164
Na2 0.00277 -0.00248 -0.00066
Na3 0.00030 0.00044 0.00053
Na4 0.00060 0.00130 0.00049
Si1 -0.00020 -0.00218 0.00469
Mn1 -0.00148 0.00241 -0.00020
Se1 0.00067 -0.00115 0.00097
Pt1 0.11688 0.09488 0.01776
Pt2 -0.00446 -0.00247 -0.00014
Pb1 -0.01006 0.00680 0.00033
Pb2 -0.00103 0.00056 -0.00208
Pb3 0.00075 0.00028 -0.00033
Pb4 -0.00488 -0.00257 0.00465

F9 moved by -0.01500 -0.00002 0.00000; energy -225.713645
C1 0.00548 -0.00104 0.00341
F1 0.00063 -0.00007 0.00007
F2 -0.00147 0.00036 0.00017
F3 -0.00022 0.00037 0.00092
F4 0.00010 0.00070 0.00059
F5 -0.00047 -0.00028 -0.00064
F6 -0.00045 -0.00036 -0.00002
F7 -0.00032 -0.00001 0.00034
F8 -0.00162 -0.00037 -0.00032
F9 0.11446 0.11718 0.02271
F10 0.00037 -0.00048 -0.00004
F11 0.00051 -0.00075 -0.00030
F12 -0.00056 -0.00273 0.00033
F13 0.00024 -0.00030 0.00079
F14 0.00023 -0.00061 -0.00080
F15 -0.00053 0.00003 -0.00077
F16 -0.00277 0.00243 0.00111
F17 -0.00118 0.00342 -0.00349
F18 0.00679 0.01102 0.00036
F19 -0.00184 0.00038 0.00199
F20 -0.00044 0.00054 -0.00095
F21 -0.00115 0.00028 0.00081
F22 0.00007 -0.00086 0.00135
F23 -0.00616 -0.00276 -0.00089
F24 -0.00119 -0.00101 -0.00072
F25 -0.00464 -0.00371 -0.00082
F26 -0.00173 -0.02444 -0.00194
F27 -0.00209 0.00084 -0.00110
F28 -0.00072 0.00009 -0.00024
F29 0.00029 -0.00020 0.00089
F30 -0.00024 -0.00056 -0.00006
F31 0.00189 0.00385 0.00007
F32 -0.00011 -0.00038 0.00011
F33 0.00209 0.00235 -0.00206
F34 -0.00023 -0.00003 -0.00056
F35 0.00060 0.00003 -0.00010
F36 -0.00144 0.00111 -0.00224
Na1 -0.00004 0.00248 0.00186
Na2 -0.00086 0.00154 0.00091
Na3 0.00000 -0.00012 -0.00134
Na4 -0.00001 0.00112 -0.00001
Si1 -0.00039 0.00067 -0.00122
Mn1 0.00024 0.00089 0.00078
Se1 0.00095 -0.00373 0.00273
Pt1 -0.12022 -0.10305 -0.01778
Pt2 0.00290 0.00488 0.00101
Pb1 0.01030 -0.00739 -0.00135
Pb2 0.00117 -0.00072 0.00064
Pb3 -0.00001 -0.00098 -0.00030
Pb4 0.00380 0.00038 -0.00377

F9 moved by -0.00402 0.01445 0.00000; energy -225.713220
C1 0.00305 -0.00045 0.00039
F1 0.00030 0.00097 0.00049
F2 -0.00080 0.00026 -0.00067
F3 -0.00093 -0.00161 -0.00197
F4 -0.00140 0.00819 -0.00163
F5 0.00117 0.00277 0.00060
F6 -0.00040 0.00023 0.00000
F7 -0.00018 0.00008 0.00075
F8 -0.00145 -0.00088 0.00076
F9 -0.07627 -0.19786 -0.03526
F10 0.00108 0.00028 -0.00203
F11 -0.00149 0.00023 0.00018
F12 0.00007 0.00105 0.00002
F13 0.00010 -0.00009 -0.00036
F14 -0.00077 0.00100 0.00372
F15 0.00031 -0.00025 -0.00062
F16 -0.00533 0.00265 0.00130
F17 0.00084 0.00072 -0.00157
F18 0.00322 0.01199 0.00017
F19 -0.00090 0.00007 0.00236
F20 -0.00038 0.00129 -0.00060
F21 0.00044 -0.00035 -0.00109
F22 0.00023 -0.00115 -0.00019
F23 -0.00193 -0.00727 -0.00011
F24 -0.00090 0.00277 -0.00122
F25 0.00222 -0.00094 -0.00027
F26 0.02384 0.01123 0.00063
F27 -0.00080 0.00097 0.00017
F28 0.00423 0.00184 0.00072
F29 -0.00025 -0.00029 -0.00078
F30 0.00055 -0.00012 0.00039
F31 0.00058 0.00313 -0.00089
F32 0.00016 -0.00061 -0.00029
F33 -0.00009 -0.00238 0.00198
F34 0.00046 -0.00083 0.00173
F35 -0.00002 -0.00003 -0.00103
F36 -0.00116 0.00113 -0.00185
Na1 -0.00065 -0.00295 -0.00122
Na2 0.00034 0.01483 0.00546
Na3 0.00090 0.00167 -0.00190
Na4 0.00044 0.00110 -0.00029
Si1 -0.00095 0.00033 0.00444
Mn1 -0.00042 -0.00012 -0.00453
Se1 0.00057 -0.01153 0.00323
Pt1 0.05357 0.16178 0.02104
Pt2 0.00147 -0.00307 0.00184
Pb1 -0.00161 0.00567 -0.00005
Pb2 0.00168 0.00216 0.00159
Pb3 0.00103 -0.00257 0.00137
Pb4 -0.00377 -0.00508 0.00516

F9 moved by 0.00402 -0.01445 0.00000; energy -225.713187
C1 0.00373 -0.00179 0.00159
F1 0.00093 -0.00045 -0.00037
F2 -0.00085 0.00056 0.00034
F3 0.00070 0.00145 0.00224
F4 0.00095 -0.00653 0.00244
F5 -0.00036 -0.00221 -0.00119
F6 -0.00033 -0.00099 -0.00017
F7 -0.00041 -0.00033 -0.00017
F8 -0.00143 -0.00056 0.00032
F9 0.08114 0.20417 0.03636
F10 0.00016 0.00006 0.00045
F11 0.00040 -0.00121 -0.00026
F12 -0.00040 -0.00301 0.00011
F13 0.00009 -0.00013 0.00086
F14 0.00041 -0.00194 -0.00411
F15 0.00005 0.00008 -0.00066
F16 0.00601 -0.00203 -0.00121
F17 -0.00061 0.00016 0.00073
F18 -0.00407 -0.01215 -0.00216
F19 0.00067 -0.00073 -0.00244
F20 -0.00046 -0.00036 -0.00065
F21 -0.00085 0.00000 0.00186
F22 -0.00073 0.00075 -0.00022
F23 0.00067 0.00699 0.00059
F24 0.00039 -0.00251 -0.00016
F25 -0.00281 -0.00044 0.00021
F26 -0.02400 -0.00886 -0.00103
F27 -0.00091 0.00119 0.00000
F28 -0.00135 -0.00095 -0.00032
F29 0.00010 0.00000 0.00072
F30 -0.00015 -0.00033 -0.00016
F31 0.00036 -0.00061 0.00007
F32 0.00063 0.00021 0.00057
F33 0.00063 0.00247 -0.00242
F34 -0.00016 -0.00020 -0.00073
F35 0.00015 0.00036 0.00015
F36 -0.00123 0.00159 -0.00197
Na1 -0.00011 0.00285 0.00143
Na2 0.00158 -0.01404 -0.00449
Na3 -0.00059 -0.00134 0.00107
Na4 0.00016 0.00132 0.00077
Si1 0.00035 -0.00180 -0.00098
Mn1 -0.00080 0.00338 0.00503
Se1 0.00104 0.00646 0.00055
Pt1 -0.05865 -0.17013 -0.02123
Pt2 -0.00297 0.00554 -0.00098
Pb1 0.00201 -0.00639 -0.00103
Pb2 -0.00150 -0.00229 -0.00301
Pb3 -0.00029 0.00184 -0.00200
Pb4 0.00269 0.00285 -0.00429

F9 moved by -0.00372 -0.00652 0.01299; energy -225.713977
C1 0.00221 -0.00158 -0.00061
F1 0.00075 0.00005 -0.00021
F2 -0.00095 0.00017 0.00065
F3 -0.00228 -0.00377 -0.00319
F4 0.00046 -0.00303 0.00121
F5 -0.00002 -0.00040 -0.00078
F6 -0.00042 -0.00045 0.00016
F7 -0.00039 0.00005 0.00047
F8 -0.00138 -0.00097 0.00120
F9 0.05840 0.09618 -0.01532
F10 0.00008 -0.00054 0.00024
F11 0.00032 -0.00075 -0.00010
F12 -0.00026 -0.00189 0.00008
F13 0.00000 -0.00090 0.00133
F14 -0.00027 0.00062 0.00085
F15 0.00049 -0.00007 -0.00051
F16 -0.00108 0.00166 -0.00048
F17 -0.00045 0.00204 -0.00249
F18 -0.00061 -0.00256 -0.00262
F19 -0.00074 0.00071 0.00119
F20 -0.00044 0.00020 -0.00049
F21 -0.00045 -0.00011 0.00171
F22 -0.00100 -0.00032 0.00136
F23 -0.00328 0.00201 0.00014
F24 -0.00093 -0.00059 -0.00093
F25 -0.00171 -0.00140 -0.00071
F26 -0.00794 -0.00896 -0.01637
F27 0.00001 0.00138 0.00102
F28 -0.00035 -0.00010 -0.00014
F29 -0.00002 -0.00018 0.00118
F30 0.00028 0.00022 0.00046
F31 0.00099 0.00172 0.00004
F32 0.00049 -0.00041 -0.00034
F33 0.00717 0.01035 -0.00103
F34 0.00002 -0.00023 0.00011
F35 0.00018 -0.00007 0.00038
F36 -0.00105 0.00170 -0.00166
Na1 -0.00011 0.00187 0.00108
Na2 0.00039 -0.00160 0.00135
Na3 0.00150 -0.00014 -0.00232
Na4 0.00022 0.00081 -0.00024
Si1 0.00070 0.00120 -0.00272
Mn1 -0.00012 0.00001 -0.00100
Se1 0.00073 0.00063 0.00145
Pt1 -0.05463 -0.09042 0.03887
Pt2 0.00057 0.00272 0.00177
Pb1 0.00523 -0.00542 0.00329
Pb2 -0.00198 -0.00082 -0.00354
Pb3 -0.00042 0.00083 -0.00139
Pb4 0.00211 0.00056 -0.00225

F9 moved by 0.00372 0.00652 -0.01299; energy -225.713974
C1 0.00455 -0.00068 0.00257
F1 0.00049 0.00047 0.00032
F2 -0.00070 0.00065 -0.00099
F3 0.00183 0.00334 0.00342
F4 -0.00089 0.00462 -0.00037
F5 0.00083 0.00092 0.00018
F6 -0.00031 -0.00031 -0.00033
F7 -0.00020 -0.00030 0.00011
F8 -0.00150 -0.00047 -0.00009
F9 -0.05809 -0.09360 0.01698
F10 0.00118 0.00090 -0.00181
F11 -0.00140 -0.00023 0.00003
F12 -0.00007 -0.00006 0.00005
F13 0.00019 0.00068 -0.00082
F14 -0.00008 -0.00154 -0.00125
F15 -0.00011 -0.00010 -0.00077
F16 0.00184 -0.00106 0.00052
F17 0.00070 -0.00120 0.00168
F18 -0.00009 0.00319 0.00062
F19 0.00051 -0.00137 -0.00129
F20 -0.00040 0.00072 -0.00073
F21 0.00005 -0.00025 -0.00096
F22 0.00054 -0.00008 -0.00181
F23 0.00201 -0.00235 0.00036
F24 0.00042 0.00084 -0.00045
F25 0.00114 0.00006 0.00067
F26 0.00830 0.01133 0.01569
F27 -0.00170 0.00079 -0.00083
F28 0.00325 0.00099 0.00055
F29 -0.00015 -0.00012 -0.00125
F30 0.00011 -0.00067 -0.00023
F31 -0.00005 0.00075 -0.00084
F32 0.00030 0.00001 0.00063
F33 -0.00677 -0.01049 0.00039
F34 0.00028 -0.00081 0.00090
F35 -0.00006 0.00040 -0.00126
F36 -0.00134 0.00103 -0.00215
Na1 -0.00064 -0.00198 -0.00089
Na2 0.00147 0.00066 -0.00108
Na3 -0.00116 0.00044 0.00146
Na4 0.00037 0.00162 0.00073
Si1 -0.00131 -0.00270 0.00621
Mn1 -0.00110 0.00327 0.00152
Se1 0.00088 -0.00562 0.00228
Pt1 0.05391 0.08727 -0.03842
Pt2 -0.00210 -0.00025 -0.00091
Pb1 -0.00507 0.00484 -0.00434
Pb2 0.00221 0.00067 0.00215
Pb3 0.00115 -0.00152 0.00078
Pb4 -0.00319 -0.00276 0.00320

F10 moved by 0.01500 0.00002 0.00000; energy -225.713816
C1 0.00187 -0.00171 0.00231
F1 0.00007 0.00087 0.00158
F2 0.01792 -0.01943 -0.02980
F3 -0.00013 -0.00003 0.00011
F4 0.00236 -0.00163 -0.00077
F5 0.00082 0.00011 -0.00052
F6 -0.00025 -0.00096 -0.00024
F7 -0.00051 -0.00032 0.00042
F8 -0.00113 -0.00028 -0.00008
F9 -0.00019 0.00091 -0.00015
F10 -0.09156 -0.02984 -0.04099
F11 0.00190 -0.00005 0.00035
F12 0.00004 -0.00082 0.00006
F13 -0.00930 -0.00091 0.00363
F14 -0.00019 -0.00048 -0.00017
F15 0.00101 -0.00021 -0.00095
F16 0.00085 0.00005 0.00023
F17 0.00027 0.00047 -0.00055
F18 -0.00039 0.00043 -0.00124
F19 0.00013 0.00020 0.00025
F20 0.00072 -0.00072 -0.00164
F21 0.00176 0.00003 0.00101
F22 -0.00833 0.01026 0.00238
F23 -0.00054 -0.00030 0.00007
F24 -0.00073 0.00071 0.00068
F25 -0.00051 -0.00117 -0.00006
F26 0.00036 0.00170 0.00000
F27 -0.00075 0.00113 -0.00006
F28 0.00129 -0.00052 -0.00049
F29 -0.00284 0.00061 0.00166
F30 0.00054 0.00004 0.00016
F31 0.00041 0.00047 -0.00046
F32 0.00713 -0.00106 0.00648
F33 0.00054 -0.00001 -0.00036
F34 -0.00013 0.00016 0.00009
F35 0.03881 0.01776 0.02818
F36 -0.00103 0.00156 -0.00201
Na1 0.00512 0.00802 0.00206
Na2 0.00086 -0.00036 0.00117
Na3 0.00023 0.00066 -0.00084
Na4 0.00039 0.00068 -0.00038
Si1 0.04899 0.01507 0.02604
Mn1 -0.00047 0.00147 0.00002
Se1 -0.00294 0.00157 0.00329
Pt1 -0.00050 -0.00171 0.00090
Pt2 -0.00024 0.00040 -0.00378
Pb1 0.00135 0.00088 0.00038
Pb2 -0.01236 -0.00166 0.00065
Pb3 -0.00014 -0.00013 0.00225
Pb4 -0.00058 -0.00196 -0.00075

F10 moved by -0.01500 -0.00002 0.00000; energy -225.713798
C1 0.00489 -0.00055 -0.00033
F1 0.00116 -0.00034 -0.00143
F2 -0.01942 0.01987 0.02886
F3 -0.00016 -0.00018 0.00017
F4 -0.00286 0.00323 0.00166
F5 -0.00002 0.00042 -0.00008
F6 -0.00049 0.00020 0.00007
F7 -0.00008 0.00006 0.00016
F8 -0.00175 -0.00116 0.00118
F9 -0.00070 -0.00018 0.00043
F10 0.09260 0.02995 0.03918
F11 -0.00297 -0.00092 -0.00042
F12 -0.00036 -0.00113 0.00007
F13 0.00955 0.00060 -0.00265
F14 -0.00017 -0.00046 -0.00023
F15 -0.00063 0.00004 -0.00033
F16 -0.00007 0.00054 -0.00018
F17 -0.00003 0.00039 -0.00028
F18 -0.00032 0.00024 -0.00071
F19 -0.00036 -0.00086 -0.00035
F20 -0.00158 0.00165 0.00041
F21 -0.00218 -0.00038 -0.00026
F22 0.00798 -0.01026 -0.00269
F23 -0.00075 -0.00005 0.00040
F24 0.00021 -0.00046 -0.00204
F25 -0.00007 -0.00018 0.00001
F26 0.00007 0.00080 -0.00034
F27 -0.00095 0.00103 0.00024
F28 0.00159 0.00141 0.00089
F29 0.00270 -0.00087 -0.00167
F30 -0.00014 -0.00050 0.00006
F31 0.00053 0.00202 -0.00037
F32 -0.00611 0.00063 -0.00597
F33 -0.00006 0.00001 -0.00012
F34 0.00042 -0.00119 0.00091
F35 -0.03974 -0.01795 -0.03007
F36 -0.00136 0.00117 -0.00180
Na1 -0.00587 -0.00781 -0.00175
Na2 0.00100 -0.00047 -0.00088
Na3 0.00007 -0.00032 -0.00002
Na4 0.00020 0.00172 0.00085
Si1 -0.04890 -0.01607 -0.02168
Mn1 -0.00073 0.00180 0.00051
Se1 0.00453 -0.00659 0.00046
Pt1 0.00076 -0.00016 0.00033
Pt2 -0.00127 0.00205 0.00457
Pb1 -0.00114 -0.00151 -0.00133
Pb2 0.01258 0.00154 -0.00206
Pb3 0.00090 -0.00058 -0.00290
Pb4 -0.00050 -0.00025 0.00164

F10 moved by -0.00402 0.01445 0.00000; energy -225.713355
C1 0.00338 -0.00108 0.00197
F1 0.00072 0.00055 0.00067
F2 -0.02226 0.00928 0.02706
F3 0.00004 -0.00015 -0.00093
F4 -0.00231 0.00157 0.00132
F5 -0.00002 0.00119 0.00068
F6 -0.00131 0.00120 -0.00010
F7 -0.00016 0.00099 0.00018
F8 -0.00148 -0.00080 0.00028
F9 0.00012 0.00051 -0.00026
F10 -0.00315 -0.15873 -0.11642
F11 -0.00053 -0.00021 -0.00011
F12 -0.00015 -0.00080 0.00066
F13 0.00129 -0.00538 -0.02075
F14 -0.00025 0.00007 0.00012
F15 0.00021 -0.00014 -0.00081
F16 0.00101 -0.00019 0.00025
F17 -0.00059 0.00192 -0.00169
F18 -0.00019 0.00077 -0.00072
F19 -0.00102 0.00113 0.00073
F20 -0.00199 0.00172 -0.00006
F21 -0.00112 -0.00012 0.00145
F22 0.00993 0.05335 0.01662
F23 -0.00121 -0.00016 -0.00004
F24 0.00110 0.00051 0.00305
F25 -0.00048 -0.00146 -0.00037
F26 0.00055 0.00237 0.00037
F27 -0.00094 0.00101 -0.00018
F28 -0.00281 0.00419 0.00242
F29 0.00105 -0.00142 0.00443
F30 0.00091 0.00070 0.00033
F31 0.00047 0.00531 -0.00144
F32 -0.00106 -0.00194 -0.00131
F33 0.00087 0.00090 -0.00152
F34 -0.00037 0.00233 -0.00120
F35 0.00302 -0.00773 0.00159
F36 -0.00121 0.00134 -0.00202
Na1 0.00514 0.01332 0.00312
Na2 0.00124 0.00021 -0.00078
Na3 0.00050 -0.00038 0.00069
Na4 -0.00003 -0.00168 -0.00127
Si1 0.00263 0.09558 0.08139
Mn1 0.00066 -0.00374 0.00080
Se1 0.00719 -0.00837 0.00069
Pt1 -0.00068 -0.00257 0.00238
Pt2 -0.00264 0.00310 -0.00108
Pb1 0.00241 -0.00493 0.00553
Pb2 0.00283 0.00015 0.00068
Pb3 0.00111 -0.00088 -0.00440
Pb4 -0.00042 -0.00243 -0.00189

F10 moved by 0.00402 -0.01445 0.00000; energy -225.713346
C1 0.00338 -0.00115 -0.00001
F1 0.00053 -0.00003 -0.00056
F2 0.02096 -0.00842 -0.02789
F3 -0.00033 -0.00006 0.00120
F4 0.00186 -0.00005 -0.00046
F5 0.00082 -0.00067 -0.00127
F6 0.00057 -0.00195 -0.00008
F7 -0.00043 -0.00124 0.00039
F8 -0.00140 -0.00065 0.00083
F9 -0.00101 0.00023 0.00054
F10 0.00485 0.16093 0.11961
F11 -0.00056 -0.00078 0.00003
F12 -0.00018 -0.00116 -0.00053
F13 -0.00103 0.00491 0.02157
F14 -0.00010 -0.00100 -0.00053
F15 0.00017 -0.00004 -0.00046
F16 -0.00024 0.00078 -0.00020
F17 0.00084 -0.00108 0.00088
F18 -0.00053 -0.00010 -0.00122
F19 0.00081 -0.00177 -0.00083
F20 0.00111 -0.00078 -0.00118
F21 0.00072 -0.00023 -0.00067
F22 -0.01096 -0.05572 -0.01770
F23 -0.00007 -0.00018 0.00050
F24 -0.00160 -0.00028 -0.00438
F25 -0.00009 0.00013 0.00032
F26 -0.00013 0.00013 -0.00070
F27 -0.00076 0.00115 0.00036
F28 0.00559 -0.00319 -0.00195
F29 -0.00122 0.00118 -0.00447
F30 -0.00051 -0.00114 -0.00010
F31 0.00047 -0.00284 0.00064
F32 0.00184 0.00155 0.00157
F33 -0.00042 -0.00089 0.00104
F34 0.00066 -0.00334 0.00218
F35 -0.00245 0.00827 -0.00221
F36 -0.00118 0.00138 -0.00179
Na1 -0.00528 -0.01248 -0.00257
Na2 0.00061 -0.00103 0.00108
Na3 -0.00019 0.00072 -0.00155
Na4 0.00062 0.00410 0.00177
Si1 -0.00450 -0.09804 -0.08252
Mn1 -0.00187 0.00698 -0.00025
Se1 -0.00546 0.00342 0.00303
Pt1 0.00095 0.00068 -0.00117
Pt2 0.00110 -0.00061 0.00196
Pb1 -0.00225 0.00427 -0.00656
Pb2 -0.00270 -0.00038 -0.00206
Pb3 -0.00036 0.00017 0.00374
Pb4 -0.00066 0.00022 0.00275

F10 moved by -0.00372 -0.00652 0.01299; energy -225.713323
C1 0.00455 0.00111 -0.00027
F1 0.00042 0.00073 0.00151
F2 -0.01983 0.02020 0.01581
F3 -0.00007 -0.00003 0.00242
F4 -0.00260 0.00393 0.00021
F5 -0.00051 0.00155 0.00080
F6 -0.00044 0.00030 0.00018
F7 -0.00005 -0.00076 0.00011
F8 -0.00184 -0.00138 0.00124
F9 -0.00145 -0.00121 0.00061
F10 0.00237 -0.03041 -0.19379
F11 -0.00140 -0.00048 -0.00083
F12 0.00056 0.00031 0.00067
F13 0.00660 -0.00803 0.05581
F14 -0.00030 -0.00096 0.00028
F15 0.00000 -0.00031 -0.00039
F16 0.00141 -0.00055 0.00087
F17 0.00027 -0.00081 0.00147
F18 -0.00043 -0.00022 -0.00023
F19 0.00039 -0.00028 -0.00097
F20 -0.00018 0.00017 -0.00237
F21 -0.00112 0.00017 0.00113
F22 -0.00086 -0.01795 -0.01411
F23 0.00012 -0.00027 0.00005
F24 0.00161 0.00253 0.00395
F25 0.00040 -0.00075 0.00080
F26 -0.00010 0.00078 -0.00007
F27 -0.00116 0.00080 0.00035
F28 0.00069 0.00142 -0.00008
F29 0.00139 0.00427 0.00137
F30 -0.00008 -0.00038 0.00005
F31 0.00019 0.00107 -0.00124
F32 0.00450 -0.00010 0.00175
F33 -0.00049 0.00011 0.00017
F34 0.00018 -0.00153 0.00042
F35 0.00802 0.00712 -0.00429
F36 -0.00131 0.00045 -0.00194
Na1 -0.00463 -0.00825 0.00081
Na2 0.00228 -0.00063 -0.00261
Na3 -0.00122 0.00297 -0.00281
Na4 0.00023 0.00141 0.00096
Si1 0.00243 0.02705 0.13951
Mn1 -0.00055 0.00283 0.00052
Se1 0.00295 -0.00581 0.00502
Pt1 0.00117 0.00104 -0.00095
Pt2 -0.00436 0.00050 -0.00428
Pb1 -0.00182 0.00505 -0.00294
Pb2 0.00246 -0.00135 0.00362
Pb3 0.00249 -0.00257 -0.00568
Pb4 -0.00088 -0.00287 -0.00248

F10 moved by 0.00372 0.00652 -0.01299; energy -225.713334
C1 0.00220 -0.00336 0.00219
F1 0.00082 -0.00021 -0.00138
F2 0.01841 -0.01974 -0.01618
F3 -0.00022 -0.00018 -0.00218
F4 0.00213 -0.00232 0.00063
F5 0.00131 -0.00102 -0.00140
F6 -0.00029 -0.00107 -0.00034
F7 -0.00054 0.00051 0.00047
F8 -0.00104 -0.00008 -0.00012
F9 0.00054 0.00191 -0.00033
F10 0.00012 0.03479 0.19841
F11 0.00031 -0.00051 0.00075
F12 -0.00088 -0.00226 -0.00054
F13 -0.00672 0.00817 -0.05749
F14 -0.00006 0.00004 -0.00067
F15 0.00037 0.00014 -0.00088
F16 -0.00063 0.00114 -0.00082
F17 -0.00003 0.00165 -0.00228
F18 -0.00029 0.00088 -0.00172
F19 -0.00062 -0.00037 0.00087
F20 -0.00065 0.00074 0.00113
F21 0.00072 -0.00051 -0.00033
F22 0.00044 0.01791 0.01358
F23 -0.00140 -0.00007 0.00041
F24 -0.00209 -0.00223 -0.00523
F25 -0.00096 -0.00058 -0.00083
F26 0.00052 0.00169 -0.00027
F27 -0.00053 0.00137 -0.00016
F28 0.00220 -0.00054 0.00046
F29 -0.00156 -0.00457 -0.00137
F30 0.00048 -0.00006 0.00018
F31 0.00075 0.00140 0.00042
F32 -0.00367 -0.00028 -0.00150
F33 0.00096 -0.00010 -0.00068
F34 0.00012 0.00049 0.00059
F35 -0.00753 -0.00668 0.00371
F36 -0.00108 0.00228 -0.00186
Na1 0.00387 0.00815 -0.00043
Na2 -0.00040 -0.00021 0.00287
Na3 0.00156 -0.00268 0.00196
Na4 0.00035 0.00099 -0.00049
Si1 -0.00460 -0.03305 -0.14044
Mn1 -0.00067 0.00043 -0.00002
Se1 -0.00134 0.00082 -0.00123
Pt1 -0.00089 -0.00288 0.00223
Pt2 0.00277 0.00194 0.00511
Pb1 0.00199 -0.00559 0.00199
Pb2 -0.00231 0.00113 -0.00498
Pb3 -0.00176 0.00189 0.00501
Pb4 -0.00018 0.00066 0.00336

F11 moved by 0.01500 0.00002 0.00000; energy -225.712715
C1 0.00796 0.00050 -0.00803
F1 0.00112 -0.00056 -0.00135
F2 -0.00005 0.00103 0.00027
F3 0.00002 0.00015 -0.00048
F4 -0.00145 -0.01687 0.00084
F5 0.00217 0.00061 0.00566
F6 0.00082 -0.00248 0.00155
F7 0.00213 0.00128 -0.00055
F8 -0.00420 -0.00147 0.00675
F9 -0.00149 -0.00090 0.00019
F10 0.00305 0.00085 -0.00073
F11 -0.23926 -0.02015 -0.04723
F12 -0.00259 -0.00064 -0.00332
F13 0.00122 -0.00003 0.00016
F14 0.00011 -0.00069 0.00054
F15 -0.00273 0.00014 0.00088
F16 0.00000 0.00024 0.00019
F17 0.00091 0.00167 0.00134
F18 -0.00400 0.00214 -0.00074
F19 0.00108 -0.00055 -0.00126
F20 0.03631 -0.00452 -0.01908
F21 -0.00032 0.00026 0.00127
F22 -0.00010 0.00059 -0.00071
F23 -0.00088 0.00021 -0.00015
F24 0.00209 -0.00020 -0.00146
F25 0.00048 0.00090 0.00079
F26 0.00394 -0.00282 -0.00392
F27 -0.00010 0.00119 0.00227
F28 0.05521 0.00142 -0.00734
F29 0.00019 -0.00023 0.00020
F30 0.00049 -0.00063 0.00036
F31 -0.00009 0.01653 -0.00758
F32 0.00043 0.00511 -0.00388
F33 -0.00007 -0.00073 -0.00099
F34 0.00703 -0.00680 0.00607
F35 0.00022 -0.00080 -0.00073
F36 -0.00181 0.00132 -0.00080
Na1 0.01100 0.00412 0.00060
Na2 0.00036 0.00171 -0.00230
Na3 -0.00034 -0.00003 0.00027
Na4 0.00166 0.00134 0.00158
Si1 -0.00390 -0.00158 0.00191
Mn1 -0.00717 0.00626 -0.00256
Se1 0.13109 0.02109 0.08027
Pt1 0.00362 0.00401 0.00452
Pt2 -0.00299 -0.00107 0.00700
Pb1 -0.00167 -0.00740 -0.00297
Pb2 0.00282 -0.00075 -0.00082
Pb3 0.00341 -0.00119 -0.00457
Pb4 -0.00572 -0.00162 -0.00183

F11 moved by -0.01500 -0.00002 0.00000; energy -225.712794
C1 -0.00117 -0.00276 0.00981
F1 0.00012 0.00106 0.00146
F2 -0.00159 -0.00020 -0.00060
F3 -0.00031 -0.00037 0.00073
F4 0.00108 0.01837 0.00007
F5 -0.00135 -0.00009 -0.00624
F6 -0.00158 0.00176 -0.00175
F7 -0.00274 -0.00152 0.00112
F8 0.00134 0.00005 -0.00548
F9 0.00061 0.00165 0.00008
F10 -0.00182 -0.00054 -0.00085
F11 0.22574 0.01829 0.04288
F12 0.00229 -0.00130 0.00334
F13 -0.00103 -0.00021 0.00034
F14 -0.00046 -0.00025 -0.00096
F15 0.00307 -0.00030 -0.00214
F16 0.00078 0.00036 -0.00014
F17 -0.00067 -0.00080 -0.00216
F18 0.00327 -0.00150 -0.00124
F19 -0.00130 -0.00009 0.00118
F20 -0.03544 0.00517 0.01695
F21 -0.00009 -0.00060 -0.00049
F22 -0.00040 -0.00099 0.00029
F23 -0.00041 -0.00055 0.00061
F24 -0.00260 0.00042 0.00012
F25 -0.00104 -0.00223 -0.00084
F26 -0.00354 0.00537 0.00363
F27 -0.00158 0.00099 -0.00204
F28 -0.05167 -0.00045 0.00770
F29 -0.00035 -0.00008 -0.00026
F30 -0.00007 0.00020 -0.00012
F31 0.00105 -0.01403 0.00681
F32 0.00041 -0.00548 0.00414
F33 0.00055 0.00073 0.00049
F34 -0.00679 0.00587 -0.00517
F35 -0.00011 0.00112 -0.00014
F36 -0.00058 0.00142 -0.00298
Na1 -0.01448 -0.00468 -0.00027
Na2 0.00151 -0.00253 0.00260
Na3 0.00066 0.00034 -0.00109
Na4 -0.00104 0.00112 -0.00112
Si1 0.00330 0.00015 0.00157
Mn1 0.00596 -0.00305 0.00312
Se1 -0.11674 -0.02468 -0.07149
Pt1 -0.00342 -0.00587 -0.00324
Pt2 0.00139 0.00352 -0.00612
Pb1 0.00188 0.00677 0.00199
Pb2 -0.00263 0.00051 -0.00063
Pb3 -0.00265 0.00047 0.00394
Pb4 0.00464 -0.00058 0.00270

F11 moved by -0.00402 0.01445 0.00000; energy -225.714193
C1 0.00320 0.00293 0.00003
F1 0.00091 -0.00009 -0.00100
F2 -0.00080 0.00064 0.00002
F3 -0.00032 -0.00017 0.00087
F4 -0.01186 -0.00537 -0.00667
F5 0.00015 -0.00007 -0.00104
F6 -0.00090 0.00045 -0.00073
F7 -0.00100 -0.00073 0.00026
F8 -0.00122 -0.00079 0.00703
F9 0.00009 0.00150 0.00030
F10 0.00039 0.00040 -0.00046
F11 0.04322 -0.02988 0.00013
F12 0.00016 -0.00189 -0.00117
F13 -0.00010 -0.00013 0.00058
F14 -0.00019 -0.00056 -0.00073
F15 0.00029 -0.00049 -0.00043
F16 0.00028 0.00053 -0.00021
F17 0.00007 0.00012 -0.00029
F18 0.00083 0.00054 -0.00014
F19 -0.00001 0.00035 0.00002
F20 -0.01917 -0.00443 0.00539
F21 -0.00023 0.00000 0.00076
F22 -0.00024 0.00040 -0.00039
F23 -0.00103 0.00039 0.00012
F24 -0.00045 -0.00015 -0.00075
F25 -0.00010 -0.00018 0.00008
F26 -0.00208 0.00350 0.00237
F27 -0.00057 0.00060 0.00078
F28 -0.00294 0.00034 0.00012
F29 -0.00012 0.00006 0.00015
F30 0.00015 0.00051 0.00018
F31 0.01145 -0.00119 0.00703
F32 0.00239 0.00429 -0.00298
F33 -0.00027 0.00134 -0.00006
F34 -0.00304 0.00161 -0.00228
F35 -0.00018 0.00062 -0.00024
F36 -0.00114 -0.00002 -0.00254
Na1 -0.00101 -0.00001 0.00004
Na2 0.00121 -0.00101 0.00116
Na3 0.00045 0.00023 -0.00071
Na4 -0.00028 0.00057 0.00105
Si1 0.00021 -0.00200 0.00102
Mn1 0.00124 -0.00039 0.00218
Se1 -0.01616 0.03702 -0.00677
Pt1 0.00040 -0.00545 -0.00224
Pt2 -0.00174 0.00165 0.00345
Pb1 -0.00062 -0.00144 -0.00123
Pb2 0.00037 -0.00382 -0.00143
Pb3 -0.00007 -0.00004 -0.00045
Pb4 0.00041 -0.00032 -0.00007

F11 moved by 0.00402 -0.01445 0.00000; energy -225.714203
C1 0.00353 -0.00517 0.00193
F1 0.00033 0.00062 0.00112
F2 -0.00085 0.00019 -0.00036
F3 0.00002 -0.00005 -0.00059
F4 0.01209 0.00685 0.00787
F5 0.00064 0.00059 0.00038
F6 0.00016 -0.00120 0.00054
F7 0.00040 0.00047 0.00032
F8 -0.00167 -0.00063 -0.00601
F9 -0.00098 -0.00076 -0.00002
F10 0.00085 -0.00003 -0.00110
F11 -0.04426 0.02880 0.00017
F12 -0.00047 -0.00005 0.00128
F13 0.00029 -0.00009 -0.00006
F14 -0.00017 -0.00037 0.00032
F15 0.00009 0.00031 -0.00084
F16 0.00048 0.00007 0.00025
F17 0.00018 0.00071 -0.00055
F18 -0.00150 0.00014 -0.00177
F19 -0.00022 -0.00102 -0.00011
F20 0.01850 0.00557 -0.00673
F21 -0.00018 -0.00035 -0.00002
F22 -0.00025 -0.00078 -0.00003
F23 -0.00026 -0.00074 0.00035
F24 -0.00009 0.00040 -0.00064
F25 -0.00047 -0.00115 -0.00013
F26 0.00242 -0.00098 -0.00265
F27 -0.00113 0.00156 -0.00061
F28 0.00525 0.00054 0.00040
F29 -0.00004 -0.00035 -0.00022
F30 0.00025 -0.00096 0.00005
F31 -0.01016 0.00375 -0.00778
F32 -0.00168 -0.00484 0.00336
F33 0.00073 -0.00131 -0.00041
F34 0.00326 -0.00261 0.00322
F35 0.00031 -0.00028 -0.00063
F36 -0.00124 0.00274 -0.00127
Na1 0.00055 -0.00009 0.00013
Na2 0.00065 0.00016 -0.00086
Na3 -0.00012 0.00008 -0.00013
Na4 0.00086 0.00185 -0.00056
Si1 -0.00081 0.00050 0.00242
Mn1 -0.00242 0.00365 -0.00163
Se1 0.01709 -0.04213 0.00979
Pt1 -0.00012 0.00353 0.00341
Pt2 0.00024 0.00077 -0.00262
Pb1 0.00079 0.00086 0.00023
Pb2 -0.00018 0.00366 0.00004
Pb3 0.00078 -0.00064 -0.00014
Pb4 -0.00144 -0.00186 0.00101

F11 moved by -0.00372 -0.00652 0.01299; energy -225.714098
C1 0.00340 -0.00185 -0.00508
F1 0.00018 0.00032 0.00165
F2 -0.00079 0.00053 -0.00020
F3 -0.00006 0.00010 0.00007
F4 0.00557 0.00375 0.00187
F5 0.00026 0.00046 0.00011
F6 0.00007 -0.00120 0.00067
F7 -0.00096 -0.00080 0.00061
F8 -0.00102 0.00312 0.00943
F9 -0.00007 0.00059 0.00017
F10 0.00016 -0.00014 -0.00162
F11 0.02660 0.00919 -0.04951
F12 0.00009 -0.00254 0.00853
F13 -0.00011 0.00050 0.00015
F14 -0.00010 -0.00055 0.00030
F15 -0.00061 0.00016 0.00017
F16 0.00090 -0.00026 0.00053
F17 -0.00006 0.00096 -0.00034
F18 0.00007 0.00054 -0.00102
F19 -0.00015 -0.00073 -0.00037
F20 -0.03390 0.00528 0.00128
F21 -0.00019 0.00021 0.00097
F22 -0.00038 -0.00039 -0.00034
F23 -0.00072 -0.00028 0.00011
F24 -0.00040 -0.00004 -0.00002
F25 -0.00120 -0.00237 -0.00009
F26 -0.00049 0.00304 0.00040
F27 0.00013 0.00138 0.00175
F28 0.00919 -0.00005 -0.00213
F29 -0.00007 0.00009 0.00043
F30 -0.00002 -0.00090 0.00010
F31 -0.00994 0.00176 -0.00983
F32 -0.00102 -0.00564 0.00232
F33 0.00046 -0.00034 -0.00081
F34 0.00216 -0.00170 0.00147
F35 -0.00010 0.00070 -0.00052
F36 -0.00111 0.00202 -0.00020
Na1 -0.01125 -0.00176 0.00116
Na2 0.00080 -0.00009 -0.00035
Na3 0.00040 0.00026 -0.00132
Na4 0.00074 0.00270 -0.00073
Si1 0.00050 -0.00133 0.00241
Mn1 -0.00064 0.00381 -0.00082
Se1 0.01284 -0.01938 0.04258
Pt1 -0.00081 -0.00222 0.00157
Pt2 0.00158 0.00518 -0.00418
Pb1 0.00099 0.00105 0.00129
Pb2 -0.00064 0.00024 0.00064
Pb3 -0.00050 -0.00140 -0.00210
Pb4 0.00023 -0.00201 -0.00104

F11 moved by 0.00372 0.00652 -0.01299; energy -225.714087
C1 0.00335 -0.00036 0.00711
F1 0.00105 0.00020 -0.00153
F2 -0.00086 0.00029 -0.00014
F3 -0.00023 -0.00032 0.00018
F4 -0.00581 -0.00208 -0.00098
F5 0.00052 0.00005 -0.00078
F6 -0.00080 0.00045 -0.00085
F7 0.00036 0.00054 -0.00003
F8 -0.00190 -0.00473 -0.00851
F9 -0.00082 0.00015 0.00010
F10 0.00108 0.00050 0.00007
F11 -0.02734 -0.00973 0.05032
F12 -0.00041 0.00053 -0.00801
F13 0.00029 -0.00072 0.00037
F14 -0.00026 -0.00037 -0.00071
F15 0.00100 -0.00034 -0.00145
F16 -0.00013 0.00086 -0.00048
F17 0.00030 -0.00013 -0.00050
F18 -0.00075 0.00010 -0.00093
F19 -0.00007 0.00007 0.00028
F20 0.03382 -0.00472 -0.00263
F21 -0.00021 -0.00056 -0.00022
F22 -0.00011 0.00000 -0.00008
F23 -0.00055 -0.00008 0.00036
F24 -0.00014 0.00029 -0.00136
F25 0.00061 0.00102 0.00003
F26 0.00089 -0.00054 -0.00074
F27 -0.00184 0.00078 -0.00159
F28 -0.00682 0.00093 0.00266
F29 -0.00010 -0.00038 -0.00049
F30 0.00041 0.00045 0.00013
F31 0.01119 0.00092 0.00918
F32 0.00177 0.00507 -0.00200
F33 0.00001 0.00035 0.00033
F34 -0.00191 0.00069 -0.00049
F35 0.00022 -0.00037 -0.00035
F36 -0.00128 0.00069 -0.00368
Na1 0.01045 0.00171 -0.00112
Na2 0.00105 -0.00076 0.00067
Na3 -0.00008 0.00005 0.00048
Na4 -0.00017 -0.00029 0.00122
Si1 -0.00109 -0.00017 0.00102
Mn1 -0.00056 -0.00055 0.00134
Se1 -0.01209 0.01431 -0.03993
Pt1 0.00106 0.00036 -0.00035
Pt2 -0.00305 -0.00267 0.00500
Pb1 -0.00081 -0.00162 -0.00229
Pb2 0.00082 -0.00041 -0.00206
Pb3 0.00119 0.00071 0.00151
Pb4 -0.00125 -0.00018 0.00199

F12 moved by 0.01500 0.00002 0.00000; energy -225.713659
C1 0.00226 -0.00329 0.00315
F1 0.00218 0.00244 -0.00176
F2 -0.00157 0.00039 0.00208
F3 -0.00069 0.00036 -0.00015
F4 0.00193 0.00018 -0.00259
F5 0.01127 0.00333 0.00225
F6 0.00055 -0.00203 0.00205
F7 -0.00047 -0.00028 0.00010
F8 -0.00121 -0.00008 -0.00028
F9 -0.00004 0.00072 0.00032
F10 0.00083 0.00025 0.00015
F11 -0.00301 -0.00085 -0.00060
F12 -0.11122 -0.11577 0.00590
F13 -0.00031 -0.00001 0.00067
F14 0.00003 -0.00092 -0.00072
F15 0.00054 0.00020 -0.00118
F16 -0.00735 -0.00494 -0.00075
F17 0.00205 0.00143 -0.00122
F18 -0.00069 0.00286 -0.00215
F19 -0.00039 -0.00013 0.00091
F20 -0.00017 0.00036 -0.00227
F21 0.00593 -0.00083 0.00176
F22 -0.00019 -0.00078 0.00065
F23 -0.00209 0.00037 0.00039
F24 0.00249 0.00382 -0.00168
F25 -0.00053 0.02753 0.00255
F26 0.00070 0.00001 0.00022
F27 -0.00023 0.00229 -0.00039
F28 0.00534 0.00061 0.00026
F29 -0.00113 -0.00083 0.00021
F30 0.00063 -0.00025 0.00022
F31 0.00150 0.00644 -0.00158
F32 -0.00146 -0.00185 0.00329
F33 0.00025 -0.00001 -0.00013
F34 0.00044 -0.00086 0.00075
F35 0.00016 -0.00005 -0.00026
F36 -0.00102 0.00207 -0.00210
Na1 -0.00086 0.00048 -0.00146
Na2 -0.00236 0.00246 -0.00003
Na3 0.00062 -0.00025 0.00025
Na4 0.00070 0.00128 0.00105
Si1 0.00094 -0.00024 -0.00012
Mn1 -0.00203 0.00330 -0.00095
Se1 -0.00137 -0.00748 0.00739
Pt1 0.00275 -0.00237 0.00121
Pt2 0.10786 0.08829 -0.00530
Pb1 -0.00185 -0.00708 -0.00559
Pb2 0.00038 0.00036 -0.00277
Pb3 -0.00227 -0.00075 -0.00384
Pb4 -0.00781 0.00008 0.00223

F12 moved by -0.01500 -0.00002 0.00000; energy -225.713655
C1 0.00449 0.00102 -0.00120
F1 -0.00094 -0.00200 0.00192
F2 -0.00009 0.00044 -0.00239
F3 0.00040 -0.00057 0.00040
F4 -0.00231 0.00134 0.00335
F5 -0.01015 -0.00274 -0.00276
F6 -0.00129 0.00126 -0.00221
F7 -0.00013 0.00003 0.00047
F8 -0.00167 -0.00136 0.00138
F9 -0.00085 0.00001 -0.00004
F10 0.00042 0.00010 -0.00170
F11 0.00186 -0.00015 0.00058
F12 0.11276 0.11920 -0.00604
F13 0.00050 -0.00021 -0.00015
F14 -0.00039 -0.00001 0.00031
F15 -0.00016 -0.00036 -0.00010
F16 0.00816 0.00553 0.00084
F17 -0.00182 -0.00055 0.00038
F18 -0.00004 -0.00217 0.00019
F19 0.00016 -0.00053 -0.00100
F20 -0.00067 0.00055 0.00102
F21 -0.00634 0.00048 -0.00096
F22 -0.00030 0.00038 -0.00106
F23 0.00080 -0.00071 0.00008
F24 -0.00324 -0.00387 0.00028
F25 0.00010 -0.02931 -0.00259
F26 -0.00027 0.00249 -0.00057
F27 -0.00146 -0.00011 0.00058
F28 -0.00242 0.00027 0.00014
F29 0.00096 0.00052 -0.00026
F30 -0.00024 -0.00020 0.00001
F31 -0.00056 -0.00392 0.00075
F32 0.00225 0.00153 -0.00300
F33 0.00022 0.00001 -0.00035
F34 -0.00014 -0.00017 0.00026
F35 -0.00003 0.00038 -0.00061
F36 -0.00137 0.00067 -0.00170
Na1 0.00009 -0.00057 0.00166
Na2 0.00420 -0.00325 0.00033
Na3 -0.00030 0.00055 -0.00108
Na4 -0.00011 0.00114 -0.00055
Si1 -0.00153 -0.00124 0.00356
Mn1 0.00081 -0.00002 0.00147
Se1 0.00308 0.00250 -0.00364
Pt1 -0.00247 0.00052 0.00003
Pt2 -0.11157 -0.09070 0.00625
Pb1 0.00202 0.00643 0.00460
Pb2 -0.00018 -0.00052 0.00133
Pb3 0.00310 0.00017 0.00325
Pb4 0.00666 -0.00228 -0.00131

F12 moved by -0.00402 0.01445 0.00000; energy -225.713333
C1 0.00222 -0.00430 0.00356
F1 0.00005 -0.00434 -0.00224
F2 -0.00163 0.00045 0.00277
F3 -0.00052 0.00094 -0.00028
F4 -0.00204 -0.00128 0.00316
F5 -0.00020 -0.00321 -0.00177
F6 -0.00036 -0.00268 0.00030
F7 -0.00076 -0.00041 -0.00008
F8 -0.00118 0.00018 -0.00047
F9 0.00114 0.00278 0.00081
F10 0.00072 0.00038 0.00056
F11 0.00042 -0.00124 -0.00189
F12 -0.07980 -0.18128 0.00712
F13 -0.00033 0.00039 0.00090
F14 -0.00008 -0.00094 -0.00149
F15 0.00053 0.00044 -0.00120
F16 0.00205 0.00376 -0.00032
F17 0.00017 0.00373 -0.00347
F18 0.00013 0.00473 -0.00260
F19 -0.00048 -0.00033 0.00044
F20 -0.00011 0.00010 -0.00123
F21 0.00565 -0.00064 0.00579
F22 -0.00019 -0.00095 0.00098
F23 -0.00290 0.00118 0.00045
F24 -0.00041 -0.00881 0.00009
F25 0.02291 0.01768 0.00329
F26 -0.00093 0.00508 -0.00140
F27 -0.00021 0.00266 -0.00056
F28 0.00323 0.00023 0.00014
F29 -0.00059 -0.00035 0.00110
F30 0.00007 -0.00074 0.00026
F31 0.00152 0.00407 -0.00028
F32 -0.00065 0.00000 0.00245
F33 0.00037 0.00019 -0.00067
F34 0.00022 -0.00061 0.00035
F35 -0.00002 0.00019 0.00028
F36 -0.00103 0.00232 -0.00209
Na1 0.00036 0.00126 0.00063
Na2 0.00123 0.00028 0.00012
Na3 0.00087 -0.00118 0.00052
Na4 0.00039 0.00174 0.00090
Si1 0.00097 -0.00126 -0.00217
Mn1 -0.00069 0.00325 0.00091
Se1 -0.00283 0.00054 0.00355
Pt1 0.00140 -0.00869 0.00210
Pt2 0.05552 0.16862 -0.00612
Pb1 -0.00178 -0.00949 -0.00534
Pb2 0.00058 0.00007 -0.00480
Pb3 -0.00630 0.00521 -0.00421
Pb4 0.00329 0.00026 0.00123

F12 moved by 0.00402 -0.01445 0.00000; energy -225.713326
C1 0.00452 0.00202 -0.00165
F1 0.00133 0.00502 0.00233
F2 -0.00003 0.00038 -0.00308
F3 0.00022 -0.00116 0.00053
F4 0.00165 0.00281 -0.00235
F5 0.00090 0.00368 0.00111
F6 -0.00039 0.00190 -0.00048
F7 0.00016 0.00016 0.00065
F8 -0.00170 -0.00162 0.00158
F9 -0.00204 -0.00203 -0.00054
F10 0.00053 -0.00002 -0.00212
F11 -0.00152 0.00023 0.00186
F12 0.08629 0.18821 -0.00724
F13 0.00052 -0.00062 -0.00037
F14 -0.00028 0.00002 0.00108
F15 -0.00016 -0.00060 -0.00007
F16 -0.00138 -0.00337 0.00039
F17 0.00008 -0.00288 0.00263
F18 -0.00080 -0.00394 0.00062
F19 0.00026 -0.00033 -0.00055
F20 -0.00073 0.00082 0.00001
F21 -0.00598 0.00029 -0.00496
F22 -0.00031 0.00056 -0.00140
F23 0.00161 -0.00151 0.00001
F24 -0.00005 0.00918 -0.00151
F25 -0.02410 -0.01922 -0.00335
F26 0.00129 -0.00255 0.00101
F27 -0.00148 -0.00048 0.00076
F28 -0.00039 0.00064 0.00027
F29 0.00043 0.00005 -0.00116
F30 0.00033 0.00028 -0.00003
F31 -0.00059 -0.00165 -0.00051
F32 0.00147 -0.00035 -0.00215
F33 0.00010 -0.00018 0.00018
F34 0.00008 -0.00042 0.00066
F35 0.00016 0.00015 -0.00115
F36 -0.00136 0.00043 -0.00171
Na1 -0.00113 -0.00134 -0.00045
Na2 0.00064 -0.00114 0.00018
Na3 -0.00055 0.00148 -0.00137
Na4 0.00020 0.00069 -0.00041
Si1 -0.00156 -0.00024 0.00560
Mn1 -0.00051 0.00002 -0.00038
Se1 0.00452 -0.00541 0.00013
Pt1 -0.00111 0.00677 -0.00084
Pt2 -0.06341 -0.17537 0.00723
Pb1 0.00196 0.00892 0.00442
Pb2 -0.00038 -0.00025 0.00336
Pb3 0.00704 -0.00567 0.00364
Pb4 -0.00431 -0.00239 -0.00031

F12 moved by -0.00372 -0.00652 0.01299; energy -225.713569
C1 0.00359 0.00049 -0.00232
F1 -0.00513 -0.00736 0.00110
F2 -0.00047 0.00054 -0.00084
F3 0.00012 -0.00045 -0.00015
F4 -0.00231 0.00241 0.00192
F5 -0.00195 0.00006 -0.00184
F6 0.00085 -0.00013 0.00120
F7 -0.00033 -0.00033 0.00076
F8 -0.00161 -0.00136 0.00179
F9 -0.00154 -0.00095 -0.00033
F10 0.00050 0.00059 -0.00086
F11 -0.00294 -0.00191 0.00735
F12 0.08523 0.13600 -0.05136
F13 0.00015 0.00000 0.00034
F14 -0.00026 -0.00029 0.00046
F15 -0.00002 -0.00032 -0.00006
F16 0.00066 -0.00071 -0.00007
F17 -0.00009 -0.00026 -0.00043
F18 -0.00096 -0.00289 -0.00080
F19 0.00015 -0.00044 -0.00016
F20 -0.00140 0.00086 0.00174
F21 -0.00172 -0.00027 0.00013
F22 -0.00042 0.00024 -0.00054
F23 0.00078 -0.00087 0.00016
F24 -0.00021 0.00479 -0.00147
F25 -0.01010 -0.01858 -0.01726
F26 0.00120 -0.00144 -0.00013
F27 -0.00069 0.00072 0.00097
F28 -0.00369 0.00022 0.00023
F29 0.00040 0.00066 0.00024
F30 0.00012 -0.00011 0.00035
F31 -0.00084 -0.00481 0.00107
F32 0.00438 0.00367 -0.00471
F33 0.00033 -0.00028 -0.00017
F34 0.00048 -0.00125 0.00132
F35 -0.00010 0.00052 -0.00027
F36 -0.00124 0.00087 -0.00145
Na1 -0.00202 -0.00089 -0.00111
Na2 0.00207 -0.00172 0.00131
Na3 -0.00019 0.00079 -0.00106
Na4 0.00031 0.00146 -0.00119
Si1 -0.00054 -0.00191 0.00128
Mn1 -0.00110 0.00283 -0.00154
Se1 0.01061 0.00193 -0.00283
Pt1 -0.00097 0.00396 0.00066
Pt2 -0.07460 -0.11903 0.05496
Pb1 0.00195 0.00615 0.00433
Pb2 -0.00049 -0.00080 -0.00058
Pb3 0.00383 0.00149 0.00792
Pb4 0.00022 -0.00195 0.00206

F12 moved by 0.00372 0.00652 -0.01299; energy -225.713562
C1 0.00318 -0.00272 0.00432
F1 0.00599 0.00749 -0.00077
F2 -0.00117 0.00029 0.00049
F3 -0.00041 0.00023 0.00042
F4 0.00193 -0.00092 -0.00108
F5 0.00273 0.00045 0.00125
F6 -0.00156 -0.00063 -0.00134
F7 -0.00026 0.00008 -0.00020
F8 -0.00127 -0.00009 -0.00071
F9 0.00065 0.00169 0.00061
F10 0.00075 -0.00024 -0.00071
F11 0.00191 0.00098 -0.00776
F12 -0.08245 -0.13285 0.05283
F13 0.00004 -0.00022 0.00016
F14 -0.00010 -0.00064 -0.00088
F15 0.00040 0.00014 -0.00122
F16 0.00011 0.00127 0.00011
F17 0.00032 0.00110 -0.00036
F18 0.00027 0.00366 -0.00115
F19 -0.00037 -0.00022 0.00006
F20 0.00059 0.00003 -0.00303
F21 0.00124 -0.00007 0.00058
F22 -0.00007 -0.00063 0.00012
F23 -0.00207 0.00053 0.00031
F24 -0.00028 -0.00447 0.00012
F25 0.00932 0.01697 0.01686
F26 -0.00080 0.00394 -0.00020
F27 -0.00102 0.00143 -0.00081
F28 0.00669 0.00066 0.00017
F29 -0.00056 -0.00095 -0.00029
F30 0.00028 -0.00034 -0.00012
F31 0.00179 0.00737 -0.00191
F32 -0.00357 -0.00408 0.00497
F33 0.00013 0.00029 -0.00031
F34 -0.00019 0.00023 -0.00033
F35 0.00022 -0.00019 -0.00061
F36 -0.00115 0.00184 -0.00237
Na1 0.00128 0.00081 0.00132
Na2 -0.00021 0.00088 -0.00102
Na3 0.00051 -0.00048 0.00022
Na4 0.00028 0.00095 0.00169
Si1 -0.00008 0.00043 0.00220
Mn1 -0.00012 0.00043 0.00209
Se1 -0.00912 -0.00690 0.00654
Pt1 0.00126 -0.00586 0.00056
Pt2 0.07035 0.11686 -0.05477
Pb1 -0.00179 -0.00679 -0.00533
Pb2 0.00069 0.00063 -0.00081
Pb3 -0.00302 -0.00218 -0.00863
Pb4 -0.00131 -0.00022 -0.00116

F13 moved by 0.01500 0.00002 0.00000; energy -225.713870
C1 -0.00476 -0.00337 0.00301
F1 0.00059 0.00050 0.00025
F2 0.02673 -0.03522 0.01589
F3 -0.00115 -0.00013 0.00251
F4 -0.00010 0.00053 -0.00005
F5 0.00231 -0.00039 -0.00090
F6 -0.00028 -0.00137 0.00007
F7 -0.00097 -0.00111 0.00018
F8 0.00103 0.00032 -0.00067
F9 -0.00059 0.00033 -0.00004
F10 -0.00884 -0.00117 0.00326
F11 0.00059 -0.00038 0.00011
F12 -0.00057 -0.00153 -0.00027
F13 -0.08383 -0.00627 0.00167
F14 -0.00045 -0.00025 -0.00017
F15 0.00363 -0.00053 -0.00172
F16 0.00049 0.00003 0.00018
F17 0.00070 0.00039 -0.00055
F18 -0.00065 0.00065 -0.00145
F19 0.00032 0.00014 0.00037
F20 0.00033 -0.00034 -0.00257
F21 0.00179 -0.00009 0.00083
F22 -0.00313 0.00014 -0.00064
F23 -0.00070 -0.00006 0.00012
F24 -0.00022 0.00029 -0.00051
F25 -0.00025 -0.00076 -0.00009
F26 0.00018 0.00128 -0.00008
F27 0.00214 0.00203 0.00010
F28 0.00124 0.00035 -0.00007
F29 -0.00759 0.00973 0.00208
F30 0.00046 0.00008 0.00020
F31 0.00047 0.00075 -0.00054
F32 0.00050 -0.00030 0.00024
F33 0.00036 -0.00037 0.00036
F34 -0.00017 0.00077 0.00051
F35 0.03364 0.02940 -0.02356
F36 -0.00045 0.00204 -0.00197
Na1 0.00000 -0.00089 -0.00157
Na2 0.00104 -0.00037 0.00043
Na3 0.00491 -0.00532 0.00414
Na4 0.00042 0.00089 0.00023
Si1 0.04593 0.00998 -0.00450
Mn1 0.00036 0.00154 0.00008
Se1 -0.00051 -0.00122 0.00419
Pt1 0.00078 -0.00090 -0.00019
Pt2 -0.00075 0.00142 -0.00003
Pb1 0.00016 -0.00006 -0.00026
Pb2 -0.01143 -0.00187 -0.00107
Pb3 -0.00145 0.00310 0.00376
Pb4 -0.00225 -0.00244 -0.00122

F13 moved by -0.01500 -0.00002 0.00000; energy -225.713868
C1 0.01148 0.00106 -0.00105
F1 0.00065 0.00003 -0.00013
F2 -0.02798 0.03519 -0.01582
F3 0.00087 -0.00010 -0.00226
F4 -0.00032 0.00101 0.00090
F5 -0.00149 0.00091 0.00029
F6 -0.00047 0.00061 -0.00025
F7 0.00037 0.00087 0.00040
F8 -0.00383 -0.00175 0.00177
F9 -0.00030 0.00041 0.00031
F10 0.01001 0.00167 -0.00527
F11 -0.00166 -0.00060 -0.00018
F12 0.00024 -0.00043 0.00039
F13 0.08375 0.00611 -0.00113
F14 0.00010 -0.00067 -0.00024
F15 -0.00326 0.00036 0.00044
F16 0.00027 0.00057 -0.00014
F17 -0.00045 0.00045 -0.00028
F18 -0.00007 0.00002 -0.00050
F19 -0.00055 -0.00081 -0.00046
F20 -0.00117 0.00127 0.00137
F21 -0.00219 -0.00026 -0.00007
F22 0.00263 -0.00047 0.00019
F23 -0.00058 -0.00029 0.00035
F24 -0.00031 -0.00005 -0.00088
F25 -0.00033 -0.00057 0.00003
F26 0.00024 0.00120 -0.00026
F27 -0.00379 0.00017 0.00005
F28 0.00166 0.00053 0.00047
F29 0.00757 -0.00963 -0.00204
F30 -0.00005 -0.00052 0.00003
F31 0.00047 0.00172 -0.00027
F32 0.00027 -0.00009 0.00004
F33 0.00011 0.00037 -0.00084
F34 0.00047 -0.00179 0.00049
F35 -0.03427 -0.02989 0.02336
F36 -0.00194 0.00072 -0.00183
Na1 -0.00073 0.00083 0.00177
Na2 0.00081 -0.00047 -0.00012
Na3 -0.00451 0.00575 -0.00508
Na4 0.00017 0.00151 0.00026
Si1 -0.04620 -0.01064 0.00732
Mn1 -0.00157 0.00170 0.00044
Se1 0.00210 -0.00373 -0.00048
Pt1 -0.00050 -0.00097 0.00144
Pt2 -0.00076 0.00103 0.00090
Pb1 0.00003 -0.00058 -0.00071
Pb2 0.01164 0.00172 -0.00035
Pb3 0.00222 -0.00375 -0.00440
Pb4 0.00114 0.00026 0.00212

F13 moved by -0.00402 0.01445 0.00000; energy -225.712653
C1 0.00321 -0.00136 -0.00151
F1 0.00075 0.00148 0.00066
F2 -0.03939 0.03329 -0.01800
F3 -0.00005 -0.00214 -0.00449
F4 -0.00011 -0.00063 0.00084
F5 -0.00019 0.00176 0.00032
F6 -0.00232 0.00325 -0.00112
F7 0.00037 0.00452 0.00109
F8 -0.00135 -0.00156 0.00169
F9 -0.00022 0.00045 -0.00061
F10 0.00239 -0.00467 -0.01403
F11 -0.00075 -0.00052 0.00063
F12 0.00004 -0.00029 0.00057
F13 0.01760 -0.24819 0.11420
F14 0.00016 0.00274 0.00040
F15 -0.00109 0.00006 0.00001
F16 -0.00082 0.00170 -0.00122
F17 0.00007 -0.00045 -0.00036
F18 0.00007 -0.00002 -0.00044
F19 -0.00066 0.00275 0.00149
F20 -0.00134 0.00127 0.00260
F21 -0.00109 -0.00051 0.00113
F22 0.00050 0.00393 -0.00481
F23 -0.00088 0.00012 -0.00036
F24 -0.00093 0.00056 -0.00086
F25 -0.00006 -0.00019 -0.00052
F26 -0.00008 0.00096 0.00032
F27 0.00008 0.00109 0.00023
F28 0.00134 0.00049 0.00109
F29 0.01026 0.04963 0.01292
F30 0.00206 0.00249 0.00052
F31 0.00044 0.00242 -0.00002
F32 0.00020 -0.00051 -0.00058
F33 0.00033 0.00172 -0.00260
F34 0.00023 0.00439 0.00040
F35 0.01503 0.00188 -0.00770
F36 -0.00125 0.00188 -0.00149
Na1 -0.00132 0.00106 -0.00320
Na2 0.00066 -0.00110 0.00101
Na3 -0.00508 0.01148 -0.00814
Na4 0.00033 -0.00255 0.00067
Si1 -0.00405 0.14829 -0.06750
Mn1 -0.00085 -0.01150 -0.00041
Se1 0.00164 -0.00262 -0.00279
Pt1 -0.00067 -0.00171 0.00505
Pt2 0.00057 -0.00059 0.00133
Pb1 0.00061 -0.00200 0.00176
Pb2 0.00329 -0.00328 0.00152
Pb3 0.00472 0.00022 -0.00678
Pb4 -0.00236 0.00049 -0.00284

F13 moved by 0.00402 -0.01445 0.00000; energy -225.712593
C1 0.00361 -0.00084 0.00344
F1 0.00048 -0.00098 -0.00057
F2 0.03907 -0.03344 0.01837
F3 -0.00023 0.00190 0.00484
F4 -0.00031 0.00216 0.00001
F5 0.00097 -0.00123 -0.00092
F6 0.00158 -0.00398 0.00092
F7 -0.00096 -0.00470 -0.00050
F8 -0.00155 0.00010 -0.00057
F9 -0.00067 0.00028 0.00088
F10 -0.00122 0.00527 0.01201
F11 -0.00033 -0.00047 -0.00070
F12 -0.00036 -0.00166 -0.00044
F13 -0.01584 0.26156 -0.12212
F14 -0.00050 -0.00364 -0.00081
F15 0.00143 -0.00023 -0.00127
F16 0.00157 -0.00108 0.00125
F17 0.00017 0.00130 -0.00047
F18 -0.00078 0.00068 -0.00150
F19 0.00044 -0.00338 -0.00156
F20 0.00049 -0.00035 -0.00379
F21 0.00069 0.00017 -0.00036
F22 -0.00101 -0.00428 0.00442
F23 -0.00040 -0.00046 0.00083
F24 0.00040 -0.00032 -0.00053
F25 -0.00052 -0.00115 0.00046
F26 0.00051 0.00153 -0.00066
F27 -0.00179 0.00107 -0.00006
F28 0.00154 0.00038 -0.00069
F29 -0.01093 -0.05170 -0.01347
F30 -0.00164 -0.00291 -0.00028
F31 0.00050 0.00004 -0.00078
F32 0.00058 0.00012 0.00084
F33 0.00013 -0.00172 0.00213
F34 0.00009 -0.00537 0.00062
F35 -0.01460 -0.00119 0.00668
F36 -0.00114 0.00083 -0.00232
Na1 0.00057 -0.00111 0.00340
Na2 0.00119 0.00027 -0.00069
Na3 0.00484 -0.01008 0.00628
Na4 0.00027 0.00498 -0.00020
Si1 0.00151 -0.16231 0.08070
Mn1 -0.00041 0.01464 0.00092
Se1 -0.00002 -0.00231 0.00648
Pt1 0.00095 -0.00016 -0.00385
Pt2 -0.00207 0.00304 -0.00042
Pb1 -0.00041 0.00136 -0.00275
Pb2 -0.00323 0.00306 -0.00294
Pb3 -0.00394 -0.00104 0.00612
Pb4 0.00130 -0.00271 0.00374

F13 moved by -0.00372 -0.00652 0.01299; energy -225.712409
C1 0.00773 0.00040 0.00596
F1 0.00031 -0.00001 0.00071
F2 0.01974 -0.01476 -0.00109
F3 0.00085 0.00120 0.01269
F4 -0.00085 0.00266 0.00080
F5 -0.00092 0.00101 0.00071
F6 0.00022 -0.00123 -0.00072
F7 -0.00050 -0.00287 -0.00079
F8 -0.00224 0.00001 -0.00112
F9 -0.00096 -0.00033 0.00113
F10 0.00616 -0.01557 0.05279
F11 -0.00093 -0.00025 -0.00040
F12 0.00025 -0.00041 0.00049
F13 0.02550 0.23163 -0.20161
F14 -0.00030 -0.00358 -0.00133
F15 -0.00003 -0.00008 -0.00135
F16 0.00174 -0.00119 0.00131
F17 0.00012 0.00018 0.00084
F18 -0.00076 0.00036 -0.00066
F19 0.00012 -0.00339 -0.00171
F20 -0.00083 0.00095 -0.00092
F21 -0.00105 0.00000 -0.00211
F22 0.00026 -0.00717 0.00170
F23 0.00015 -0.00083 0.00121
F24 0.00065 0.00032 0.00081
F25 -0.00023 -0.00091 0.00072
F26 0.00051 0.00175 -0.00005
F27 -0.00422 0.00013 -0.00096
F28 0.00093 0.00113 0.00039
F29 -0.00002 -0.01193 -0.01184
F30 -0.00103 -0.00240 -0.00054
F31 0.00038 0.00135 -0.00069
F32 0.00108 0.00008 0.00228
F33 -0.00037 -0.00204 0.00397
F34 0.00012 -0.00256 -0.00038
F35 -0.03933 -0.02561 0.01450
F36 -0.00152 0.00023 -0.00275
Na1 -0.00184 -0.00369 0.00065
Na2 0.00140 0.00014 -0.00163
Na3 0.00348 -0.00829 0.00741
Na4 0.00031 0.00347 0.00080
Si1 -0.02070 -0.14376 0.12916
Mn1 -0.00027 0.00990 0.00366
Se1 0.00244 -0.00534 0.00229
Pt1 0.00188 0.00095 -0.00778
Pt2 -0.00282 0.00200 -0.00295
Pb1 -0.00081 0.00240 -0.00464
Pb2 0.00388 0.00533 -0.00192
Pb3 0.00314 -0.00599 0.00149
Pb4 -0.00080 -0.00341 0.00154

F13 moved by 0.00372 0.00652 -0.01299; energy -225.712484
C1 -0.00106 -0.00263 -0.00412
F1 0.00093 0.00054 -0.00057
F2 -0.02142 0.01571 0.00052
F3 -0.00122 -0.00145 -0.01271
F4 0.00043 -0.00109 0.00004
F5 0.00174 -0.00049 -0.00132
F6 -0.00096 0.00046 0.00057
F7 -0.00011 0.00261 0.00138
F8 -0.00064 -0.00147 0.00226
F9 0.00007 0.00107 -0.00086
F10 -0.00464 0.01545 -0.05235
F11 -0.00014 -0.00073 0.00031
F12 -0.00057 -0.00154 -0.00036
F13 -0.02337 -0.21580 0.19174
F14 -0.00005 0.00269 0.00094
F15 0.00043 -0.00010 0.00009
F16 -0.00099 0.00180 -0.00127
F17 0.00013 0.00065 -0.00166
F18 0.00006 0.00029 -0.00129
F19 -0.00034 0.00273 0.00161
F20 0.00001 -0.00004 -0.00035
F21 0.00064 -0.00034 0.00288
F22 -0.00075 0.00677 -0.00216
F23 -0.00143 0.00048 -0.00075
F24 -0.00118 -0.00007 -0.00218
F25 -0.00034 -0.00042 -0.00078
F26 -0.00010 0.00072 -0.00029
F27 0.00263 0.00207 0.00115
F28 0.00195 -0.00025 0.00000
F29 -0.00005 0.01211 0.01177
F30 0.00143 0.00196 0.00076
F31 0.00056 0.00110 -0.00012
F32 -0.00028 -0.00047 -0.00199
F33 0.00085 0.00206 -0.00451
F34 0.00018 0.00150 0.00140
F35 0.03841 0.02530 -0.01512
F36 -0.00086 0.00250 -0.00104
Na1 0.00111 0.00360 -0.00037
Na2 0.00046 -0.00098 0.00193
Na3 -0.00371 0.00959 -0.00896
Na4 0.00028 -0.00107 -0.00031
Si1 0.01937 0.12575 -0.11633
Mn1 -0.00094 -0.00664 -0.00319
Se1 -0.00085 0.00039 0.00150
Pt1 -0.00165 -0.00282 0.00910
Pt2 0.00129 0.00044 0.00379
Pb1 0.00099 -0.00300 0.00366
Pb2 -0.00360 -0.00551 0.00053
Pb3 -0.00239 0.00535 -0.00219
Pb4 -0.00029 0.00122 -0.00069

F14 moved by 0.01500 0.00002 0.00000; energy -225.713868
C1 -0.00142 0.00562 -0.00052
F1 0.00203 0.00049 -0.00059
F2 -0.00088 -0.00001 -0.00021
F3 -0.00022 0.00021 0.00039
F4 -0.00034 0.00117 0.00021
F5 -0.00045 0.00154 -0.00052
F6 0.00276 -0.00943 -0.00412
F7 0.01233 -0.00457 -0.01734
F8 -0.00142 -0.00202 0.00173
F9 -0.00085 -0.00036 -0.00045
F10 0.00061 0.00009 -0.00096
F11 -0.00025 -0.00042 0.00017
F12 0.00005 -0.00081 0.00011
F13 -0.00018 0.00016 0.00016
F14 -0.08375 0.02350 0.04834
F15 0.00250 -0.00111 -0.00125
F16 0.00778 -0.00106 0.00557
F17 -0.00010 0.00066 -0.00089
F18 -0.00033 0.00034 -0.00099
F19 -0.00414 -0.00426 -0.00455
F20 -0.00016 0.00060 -0.00083
F21 -0.00045 -0.00033 0.00059
F22 -0.00008 -0.00041 -0.00026
F23 -0.00083 -0.00016 -0.00003
F24 0.00147 -0.00055 -0.00074
F25 0.00076 -0.00066 -0.00087
F26 0.00006 0.00111 -0.00034
F27 0.00196 -0.00224 0.00046
F28 0.00159 0.00055 0.00001
F29 0.00012 -0.00020 0.00022
F30 -0.00288 0.00749 0.00992
F31 0.00087 0.00161 -0.00108
F32 0.00051 -0.00031 -0.00009
F33 0.00010 -0.00005 -0.00011
F34 -0.00401 0.00098 0.00669
F35 -0.00009 0.00008 -0.00034
F36 0.00361 -0.00264 -0.00030
Na1 -0.00019 -0.00016 0.00019
Na2 0.00283 -0.00093 0.00216
Na3 0.00913 0.00551 -0.00178
Na4 -0.00171 0.00106 -0.00014
Si1 -0.00053 -0.00048 0.00180
Mn1 0.05758 -0.01849 -0.04286
Se1 0.00011 -0.00350 0.00249
Pt1 0.00108 -0.00054 0.00071
Pt2 -0.00565 0.00276 0.00126
Pb1 -0.00062 0.00025 0.00157
Pb2 0.00166 0.00086 -0.00166
Pb3 0.00118 0.00150 -0.00166
Pb4 -0.00116 -0.00249 0.00085

F14 moved by -0.01500 -0.00002 0.00000; energy -225.713871
C1 0.00817 -0.00775 0.00248
F1 -0.00078 0.00004 0.00070
F2 -0.00077 0.00083 -0.00012
F3 -0.00007 -0.00042 -0.00014
F4 -0.00009 0.00037 0.00064
F5 0.00125 -0.00104 -0.00008
F6 -0.00352 0.00889 0.00401
F7 -0.01348 0.00433 0.01859
F8 -0.00147 0.00055 -0.00061
F9 -0.00005 0.00109 0.00072
F10 0.00063 0.00026 -0.00060
F11 -0.00082 -0.00056 -0.00024
F12 -0.00037 -0.00114 0.00002
F13 0.00037 -0.00038 0.00035
F14 0.08378 -0.02407 -0.04981
F15 -0.00210 0.00092 -0.00004
F16 -0.00719 0.00165 -0.00570
F17 0.00034 0.00020 0.00006
F18 -0.00038 0.00033 -0.00096
F19 0.00395 0.00361 0.00449
F20 -0.00068 0.00032 -0.00038
F21 0.00004 -0.00003 0.00018
F22 -0.00041 0.00001 -0.00016
F23 -0.00046 -0.00019 0.00049
F24 -0.00200 0.00080 -0.00064
F25 -0.00133 -0.00068 0.00081
F26 0.00036 0.00137 -0.00001
F27 -0.00362 0.00431 -0.00029
F28 0.00130 0.00034 0.00039
F29 -0.00028 -0.00010 -0.00027
F30 0.00329 -0.00781 -0.00964
F31 0.00007 0.00085 0.00028
F32 0.00028 -0.00008 0.00036
F33 0.00036 0.00005 -0.00038
F34 0.00428 -0.00208 -0.00579
F35 0.00022 0.00025 -0.00053
F36 -0.00578 0.00524 -0.00342
Na1 -0.00056 0.00006 0.00003
Na2 -0.00093 0.00005 -0.00175
Na3 -0.00929 -0.00583 0.00096
Na4 0.00230 0.00134 0.00062
Si1 -0.00007 -0.00101 0.00165
Mn1 -0.05825 0.02193 0.04368
Se1 0.00150 -0.00146 0.00122
Pt1 -0.00081 -0.00132 0.00053
Pt2 0.00410 -0.00032 -0.00038
Pb1 0.00079 -0.00087 -0.00253
Pb2 -0.00146 -0.00100 0.00024
Pb3 -0.00045 -0.00218 0.00103
Pb4 0.00010 0.00027 0.00006

F14 moved by -0.00402 0.01445 0.00000; energy -225.713645
C1 0.01071 -0.00438 0.00657
F1 0.00026 -0.00027 -0.00014
F2 -0.00178 0.00179 -0.00025
F3 0.00001 0.00131 0.00195
F4 -0.00009 0.00043 0.00059
F5 0.00082 0.00231 -0.00175
F6 -0.00995 0.01328 0.00725
F7 -0.00197 -0.00595 -0.00059
F8 -0.00161 0.00051 -0.00146
F9 -0.00021 0.00207 0.00228
F10 0.00061 0.00073 -0.00102
F11 -0.00082 -0.00066 -0.00033
F12 -0.00066 -0.00163 -0.00018
F13 0.00037 0.00305 -0.00151
F14 0.04601 -0.10504 -0.08955
F15 -0.00188 0.00045 -0.00075
F16 0.00095 -0.00191 -0.00015
F17 0.00039 0.00065 0.00016
F18 -0.00069 0.00045 -0.00106
F19 -0.00209 0.00330 0.01180
F20 -0.00053 0.00017 -0.00095
F21 -0.00001 0.00091 -0.00022
F22 -0.00053 0.00046 -0.00012
F23 -0.00023 -0.00004 0.00116
F24 0.00033 -0.00060 -0.00050
F25 -0.00106 -0.00059 0.00109
F26 0.00083 0.00192 -0.00006
F27 -0.00672 0.00531 -0.00158
F28 0.00130 0.00021 0.00017
F29 -0.00028 0.00086 0.00004
F30 0.00404 0.00645 0.00817
F31 0.00017 0.00059 -0.00003
F32 0.00018 0.00004 0.00077
F33 0.00045 -0.00032 0.00134
F34 0.00251 -0.00793 -0.01027
F35 0.00142 0.00099 -0.00093
F36 -0.00449 0.00246 -0.00350
Na1 -0.00040 0.00031 0.00024
Na2 0.00041 0.00429 -0.00680
Na3 0.00093 0.00425 0.00002
Na4 0.00141 0.00207 0.00050
Si1 -0.00013 -0.00537 0.00314
Mn1 -0.03673 0.08761 0.08076
Se1 0.00151 -0.00125 0.00241
Pt1 -0.00122 -0.00267 -0.00314
Pt2 -0.00069 0.00345 -0.00025
Pb1 0.00175 -0.00132 -0.00454
Pb2 -0.00198 -0.00499 -0.00181
Pb3 0.00160 -0.00547 0.00182
Pb4 -0.00221 -0.00233 0.00127

F14 moved by 0.00402 -0.01445 0.00000; energy -225.713667
C1 -0.00405 0.00208 -0.00469
F1 0.00097 0.00078 0.00025
F2 0.00014 -0.00097 -0.00008
F3 -0.00031 -0.00153 -0.00171
F4 -0.00033 0.00111 0.00027
F5 0.00000 -0.00180 0.00111
F6 0.00873 -0.01343 -0.00715
F7 0.00145 0.00558 0.00098
F8 -0.00127 -0.00195 0.00258
F9 -0.00068 -0.00133 -0.00202
F10 0.00063 -0.00038 -0.00053
F11 -0.00025 -0.00032 0.00026
F12 0.00033 -0.00034 0.00031
F13 -0.00018 -0.00330 0.00204
F14 -0.04497 0.10256 0.08411
F15 0.00228 -0.00061 -0.00052
F16 -0.00010 0.00249 0.00024
F17 -0.00014 0.00020 -0.00099
F18 -0.00003 0.00022 -0.00090
F19 0.00179 -0.00387 -0.01159
F20 -0.00031 0.00075 -0.00027
F21 -0.00039 -0.00127 0.00097
F22 0.00003 -0.00086 -0.00029
F23 -0.00105 -0.00030 -0.00069
F24 -0.00084 0.00082 -0.00087
F25 0.00049 -0.00073 -0.00114
F26 -0.00041 0.00056 -0.00028
F27 0.00524 -0.00334 0.00176
F28 0.00158 0.00067 0.00023
F29 0.00011 -0.00116 -0.00011
F30 -0.00347 -0.00678 -0.00778
F31 0.00077 0.00187 -0.00078
F32 0.00061 -0.00043 -0.00048
F33 0.00002 0.00032 -0.00183
F34 -0.00213 0.00683 0.01117
F35 -0.00130 -0.00066 0.00006
F36 0.00217 0.00030 -0.00028
Na1 -0.00035 -0.00041 -0.00005
Na2 0.00147 -0.00523 0.00703
Na3 -0.00093 -0.00422 -0.00086
Na4 -0.00081 0.00037 -0.00002
Si1 -0.00045 0.00390 0.00027
Mn1 0.03436 -0.08284 -0.07562
Se1 0.00010 -0.00370 0.00131
Pt1 0.00150 0.00080 0.00439
Pt2 -0.00086 -0.00096 0.00109
Pb1 -0.00157 0.00069 0.00354
Pb2 0.00216 0.00481 0.00038
Pb3 -0.00088 0.00478 -0.00239
Pb4 0.00115 0.00017 -0.00035

F14 moved by -0.00372 -0.00652 0.01299; energy -225.713363
C1 0.00500 -0.00222 0.00503
F1 -0.00046 -0.00004 -0.00035
F2 -0.00101 0.00072 -0.00066
F3 -0.00029 -0.00009 0.00073
F4 0.00034 -0.00144 0.00202
F5 0.00103 -0.00615 0.00046
F6 0.00081 0.00031 -0.00928
F7 -0.01477 0.00360 0.01040
F8 -0.00130 -0.00007 -0.00077
F9 0.00009 0.00351 0.00240
F10 0.00066 0.00025 0.00002
F11 0.00014 -0.00073 0.00056
F12 -0.00046 -0.00202 0.00006
F13 0.00010 -0.00107 0.00023
F14 0.05398 -0.03079 -0.17538
F15 -0.00045 0.00001 -0.00094
F16 0.00660 -0.00001 0.00202
F17 0.00082 -0.00082 0.00059
F18 -0.00066 0.00029 -0.00084
F19 -0.00237 0.01306 0.00944
F20 -0.00075 0.00024 0.00065
F21 -0.00005 -0.00015 -0.00119
F22 -0.00053 0.00029 -0.00012
F23 -0.00024 0.00017 0.00134
F24 -0.00006 -0.00166 0.00018
F25 -0.00113 0.00059 0.00130
F26 0.00092 0.00204 0.00081
F27 -0.00176 0.00126 -0.00165
F28 0.00107 -0.00006 0.00113
F29 -0.00024 -0.00047 -0.00115
F30 0.00451 0.00120 -0.00545
F31 0.00003 0.00005 0.00124
F32 0.00014 0.00022 0.00165
F33 0.00059 0.00011 0.00104
F34 0.00144 0.00144 0.02235
F35 0.00084 0.00032 -0.00070
F36 -0.00101 0.00151 -0.00259
Na1 -0.00055 0.00149 -0.00205
Na2 -0.00005 -0.00377 0.01007
Na3 -0.00732 -0.00625 0.00434
Na4 0.00171 0.00078 0.00126
Si1 -0.00012 -0.00046 0.00173
Mn1 -0.04180 0.02594 0.12895
Se1 0.00082 0.00147 -0.00194
Pt1 -0.00196 -0.00363 -0.00248
Pt2 -0.00111 0.00375 -0.00178
Pb1 0.00179 -0.00202 -0.00594
Pb2 -0.00259 -0.00460 -0.00088
Pb3 -0.00145 0.00112 0.00285
Pb4 0.00105 0.00275 0.00138

F14 moved by 0.00372 0.00652 -0.01299; energy -225.713374
C1 0.00182 -0.00009 -0.00305
F1 0.00171 0.00055 0.00047
F2 -0.00064 0.00011 0.00033
F3 0.00000 -0.00011 -0.00045
F4 -0.00077 0.00301 -0.00119
F5 -0.00024 0.00679 -0.00109
F6 -0.00151 -0.00116 0.00895
F7 0.01365 -0.00377 -0.00959
F8 -0.00158 -0.00136 0.00186
F9 -0.00099 -0.00281 -0.00214
F10 0.00059 0.00010 -0.00159
F11 -0.00122 -0.00025 -0.00064
F12 0.00014 0.00007 0.00007
F13 0.00009 0.00088 0.00026
F14 -0.05196 0.02555 0.17039
F15 0.00080 -0.00017 -0.00033
F16 -0.00582 0.00057 -0.00193
F17 -0.00058 0.00168 -0.00141
F18 -0.00006 0.00037 -0.00111
F19 0.00207 -0.01344 -0.00932
F20 -0.00009 0.00068 -0.00189
F21 -0.00037 -0.00020 0.00196
F22 0.00004 -0.00068 -0.00030
F23 -0.00103 -0.00052 -0.00087
F24 -0.00043 0.00190 -0.00155
F25 0.00057 -0.00193 -0.00136
F26 -0.00050 0.00045 -0.00115
F27 0.00002 0.00094 0.00182
F28 0.00180 0.00094 -0.00074
F29 0.00008 0.00018 0.00110
F30 -0.00405 -0.00177 0.00552
F31 0.00091 0.00242 -0.00205
F32 0.00065 -0.00061 -0.00138
F33 -0.00013 -0.00010 -0.00153
F34 -0.00096 -0.00249 -0.02040
F35 -0.00071 0.00001 -0.00018
F36 -0.00141 0.00125 -0.00123
Na1 -0.00020 -0.00157 0.00226
Na2 0.00190 0.00332 -0.01142
Na3 0.00734 0.00628 -0.00529
Na4 -0.00111 0.00165 -0.00077
Si1 -0.00048 -0.00106 0.00175
Mn1 0.03887 -0.01868 -0.12314
Se1 0.00081 -0.00645 0.00570
Pt1 0.00224 0.00177 0.00369
Pt2 -0.00047 -0.00128 0.00264
Pb1 -0.00160 0.00140 0.00493
Pb2 0.00276 0.00443 -0.00051
Pb3 0.00221 -0.00184 -0.00351
Pb4 -0.00214 -0.00500 -0.00049

F15 moved by 0.01500 0.00002 0.00000; energy -225.710981
C1 0.27216 -0.04485 -0.05908
F1 0.00010 -0.00033 0.00097
F2 0.00053 0.00133 -0.00017
F3 0.00294 -0.00102 -0.00270
F4 -0.00042 0.00082 0.00062
F5 -0.00116 0.00012 -0.00005
F6 0.00001 -0.00044 0.00003
F7 0.00290 0.00278 0.00156
F8 0.04893 0.01373 -0.06459
F9 0.00027 0.00070 0.00085
F10 0.00144 0.00042 -0.00063
F11 -0.00344 -0.00119 -0.00215
F12 0.00018 -0.00053 0.00015
F13 0.00356 -0.00049 0.00083
F14 0.00213 -0.00197 -0.00102
F15 -0.46276 0.09363 0.12585
F16 0.00062 0.00262 -0.00168
F17 -0.00223 0.00009 -0.00149
F18 0.00008 0.00021 -0.00065
F19 0.00031 -0.00069 -0.00073
F20 -0.00173 0.00133 0.00234
F21 -0.00283 -0.00014 0.00127
F22 0.00026 -0.00032 -0.00030
F23 -0.00035 -0.00027 -0.00046
F24 -0.00084 -0.00001 -0.00127
F25 -0.00179 -0.00056 -0.00003
F26 0.00053 0.00137 -0.00059
F27 0.11609 -0.00539 0.02393
F28 0.00092 0.00049 0.00039
F29 0.00079 -0.00041 0.00012
F30 0.00117 -0.00069 -0.00004
F31 0.00003 0.00140 -0.00074
F32 0.00041 0.00001 -0.00035
F33 0.00025 0.00040 -0.00174
F34 0.00232 -0.00226 0.00047
F35 0.00085 -0.00117 0.00081
F36 0.02328 -0.05745 -0.02996
Na1 -0.00160 0.00017 0.00178
Na2 0.00026 0.00006 -0.00045
Na3 -0.00354 0.00031 -0.00045
Na4 0.00197 0.00253 0.00044
Si1 -0.00558 -0.00005 0.00064
Mn1 -0.00686 0.00312 0.00090
Se1 0.00562 -0.00327 0.00107
Pt1 -0.00244 -0.00152 0.00357
Pt2 0.00119 -0.00119 0.00194
Pb1 0.00181 -0.00066 0.00071
Pb2 0.00269 -0.00135 -0.00051
Pb3 0.00125 -0.00389 -0.00172
Pb4 -0.00029 0.00447 0.00242

F15 moved by -0.01500 -0.00002 0.00000; energy -225.710776
C1 -0.29999 0.05313 0.07504
F1 0.00113 0.00084 -0.00085
F2 -0.00217 -0.00051 -0.00016
F3 -0.00318 0.00077 0.00287
F4 -0.00001 0.00073 0.00023
F5 0.00196 0.00040 -0.00055
F6 -0.00074 -0.00032 -0.00020
F7 -0.00347 -0.00299 -0.00097
F8 -0.05268 -0.01554 0.06769
F9 -0.00116 0.00003 -0.00059
F10 -0.00019 -0.00007 -0.00092
F11 0.00236 0.00021 0.00207
F12 -0.00051 -0.00144 -0.00002
F13 -0.00333 0.00021 -0.00027
F14 -0.00247 0.00106 0.00063
F15 0.50302 -0.10578 -0.14232
F16 0.00013 -0.00199 0.00170
F17 0.00248 0.00082 0.00075
F18 -0.00079 0.00045 -0.00130
F19 -0.00053 0.00004 0.00064
F20 0.00089 -0.00042 -0.00358
F21 0.00246 -0.00008 -0.00053
F22 -0.00075 -0.00007 -0.00011
F23 -0.00094 -0.00008 0.00092
F24 0.00031 0.00025 -0.00011
F25 0.00123 -0.00082 0.00003
F26 -0.00011 0.00111 0.00025
F27 -0.12331 0.00800 -0.02505
F28 0.00196 0.00039 0.00001
F29 -0.00095 0.00010 -0.00019
F30 -0.00076 0.00025 0.00026
F31 0.00091 0.00107 -0.00007
F32 0.00037 -0.00041 0.00064
F33 0.00022 -0.00039 0.00123
F34 -0.00200 0.00122 0.00053
F35 -0.00074 0.00148 -0.00167
F36 -0.02541 0.06121 0.02666
Na1 0.00084 -0.00027 -0.00158
Na2 0.00159 -0.00090 0.00075
Na3 0.00453 0.00018 -0.00046
Na4 -0.00138 -0.00009 0.00005
Si1 0.00497 -0.00136 0.00276
Mn1 0.00560 0.00012 -0.00040
Se1 -0.00401 -0.00169 0.00268
Pt1 0.00271 -0.00034 -0.00225
Pt2 -0.00266 0.00368 -0.00109
Pb1 -0.00164 0.00005 -0.00176
Pb2 -0.00249 0.00116 -0.00087
Pb3 -0.00060 0.00321 0.00108
Pb4 -0.00070 -0.00666 -0.00152

F15 moved by -0.00402 0.01445 0.00000; energy -225.712728
C1 -0.12952 0.13237 0.04078
F1 0.00109 0.00129 -0.00166
F2 -0.00100 0.00034 -0.00029
F3 -0.00152 0.00026 0.00157
F4 -0.00011 0.00047 0.00037
F5 0.00106 0.00086 -0.00017
F6 -0.00069 0.00071 -0.00062
F7 -0.00026 -0.00054 0.00011
F8 0.00998 -0.02165 -0.00178
F9 -0.00074 0.00009 -0.00016
F10 0.00028 0.00003 -0.00114
F11 0.00044 -0.00065 0.00069
F12 0.00001 -0.00052 0.00016
F13 -0.00124 0.00001 0.00002
F14 -0.00177 0.00019 -0.00004
F15 0.23120 -0.18150 -0.07958
F16 0.00047 -0.00037 0.00018
F17 0.00173 0.00208 0.00323
F18 -0.00047 0.00031 -0.00088
F19 -0.00032 0.00053 0.00078
F20 0.00013 0.00002 -0.00094
F21 0.00339 0.00825 -0.00098
F22 -0.00043 0.00033 -0.00022
F23 -0.00067 -0.00017 0.00047
F24 -0.00029 0.00067 -0.00043
F25 -0.00021 -0.00016 -0.00190
F26 -0.00003 0.00114 0.00023
F27 -0.03338 -0.01733 -0.00760
F28 0.00170 0.00045 0.00030
F29 -0.00035 0.00031 -0.00006
F30 -0.00042 0.00141 0.00041
F31 0.00083 0.00096 0.00041
F32 0.00055 -0.00050 -0.00052
F33 0.00004 0.00012 0.00062
F34 -0.00176 0.00035 0.00095
F35 -0.00075 0.00116 -0.00135
F36 -0.08225 0.07941 0.04821
Na1 -0.00003 0.00024 -0.00041
Na2 0.00126 -0.00070 0.00070
Na3 0.00534 0.00225 -0.00033
Na4 -0.00144 -0.00149 -0.00065
Si1 0.00198 -0.00172 0.00253
Mn1 0.00276 -0.00149 -0.00023
Se1 -0.00116 -0.00148 0.00126
Pt1 0.00123 -0.00047 -0.00116
Pt2 -0.00196 0.00099 0.00228
Pb1 -0.00079 0.00053 -0.00192
Pb2 -0.00100 -0.00171 0.00101
Pb3 -0.00179 -0.00058 -0.00070
Pb4 0.00086 -0.00516 -0.00142

F15 moved by 0.00402 -0.01445 0.00000; energy -225.712761
C1 0.12719 -0.13395 -0.03544
F1 0.00016 -0.00080 0.00177
F2 -0.00064 0.00050 -0.00004
F3 0.00127 -0.00048 -0.00136
F4 -0.00032 0.00108 0.00048
F5 -0.00027 -0.00035 -0.00045
F6 -0.00004 -0.00148 0.00045
F7 -0.00035 0.00027 0.00046
F8 -0.01192 0.02026 0.00218
F9 -0.00014 0.00065 0.00045
F10 0.00097 0.00032 -0.00042
F11 -0.00154 -0.00034 -0.00078
F12 -0.00034 -0.00146 -0.00003
F13 0.00147 -0.00024 0.00051
F14 0.00142 -0.00114 -0.00038
F15 -0.21949 0.17848 0.07329
F16 0.00029 0.00096 -0.00012
F17 -0.00153 -0.00125 -0.00415
F18 -0.00024 0.00036 -0.00107
F19 0.00009 -0.00119 -0.00088
F20 -0.00097 0.00089 -0.00032
F21 -0.00395 -0.00894 0.00180
F22 -0.00005 -0.00072 -0.00020
F23 -0.00062 -0.00018 -0.00001
F24 -0.00022 -0.00045 -0.00095
F25 -0.00038 -0.00117 0.00184
F26 0.00045 0.00135 -0.00058
F27 0.03213 0.01898 0.00785
F28 0.00116 0.00043 0.00010
F29 0.00020 -0.00061 0.00000
F30 0.00079 -0.00188 -0.00017
F31 0.00011 0.00150 -0.00121
F32 0.00023 0.00011 0.00080
F33 0.00043 -0.00011 -0.00112
F34 0.00206 -0.00139 0.00005
F35 0.00090 -0.00085 0.00051
F36 0.07644 -0.07352 -0.04969
Na1 -0.00073 -0.00032 0.00063
Na2 0.00060 -0.00013 -0.00040
Na3 -0.00511 -0.00207 -0.00052
Na4 0.00201 0.00392 0.00115
Si1 -0.00265 0.00023 0.00090
Mn1 -0.00394 0.00480 0.00076
Se1 0.00280 -0.00346 0.00251
Pt1 -0.00098 -0.00142 0.00243
Pt2 0.00043 0.00152 -0.00144
Pb1 0.00099 -0.00118 0.00093
Pb2 0.00123 0.00152 -0.00246
Pb3 0.00255 -0.00012 0.00008
Pb4 -0.00194 0.00304 0.00237

F15 moved by -0.00372 -0.00652 0.01299; energy -225.713059
C1 -0.10561 -0.02521 0.12286
F1 0.00076 0.00030 -0.00004
F2 -0.00213 -0.00070 -0.00033
F3 -0.00133 0.00042 0.00161
F4 -0.00010 0.00049 0.00087
F5 0.00104 0.00031 -0.00037
F6 -0.00069 -0.00030 -0.00044
F7 -0.00160 -0.00125 -0.00047
F8 -0.09501 -0.00763 0.06944
F9 -0.00046 0.00042 0.00020
F10 0.00020 -0.00008 -0.00063
F11 0.00140 0.00039 0.00187
F12 -0.00083 -0.00199 0.00012
F13 -0.00150 0.00027 -0.00066
F14 -0.00082 -0.00046 -0.00056
F15 0.19621 0.00722 -0.16183
F16 0.00005 -0.00111 0.00115
F17 0.00145 0.00275 0.00209
F18 -0.00052 0.00064 -0.00104
F19 -0.00043 -0.00058 0.00012
F20 0.00017 0.00123 0.00192
F21 -0.00044 -0.00435 -0.00097
F22 -0.00038 -0.00073 0.00020
F23 -0.00093 -0.00020 0.00076
F24 0.00024 -0.00022 -0.00024
F25 0.00107 -0.00322 0.00332
F26 0.00017 0.00150 0.00007
F27 0.00573 0.00865 -0.01905
F28 0.00242 0.00069 0.00055
F29 -0.00048 -0.00034 -0.00061
F30 -0.00014 -0.00054 -0.00002
F31 0.00081 0.00214 -0.00017
F32 0.00016 -0.00031 0.00123
F33 0.00037 -0.00049 0.00081
F34 -0.00078 0.00075 0.00005
F35 0.00049 0.00005 -0.00071
F36 -0.00137 0.02074 -0.01678
Na1 0.00062 -0.00050 -0.00148
Na2 0.00100 -0.00023 0.00004
Na3 0.00135 0.00009 -0.00032
Na4 -0.00018 0.00102 0.00055
Si1 0.00209 -0.00013 0.00263
Mn1 0.00186 0.00146 0.00128
Se1 -0.00209 -0.00367 -0.00042
Pt1 0.00102 -0.00117 -0.00148
Pt2 -0.00054 0.00484 -0.00177
Pb1 -0.00096 -0.00079 -0.00334
Pb2 -0.00116 0.00321 -0.00227
Pb3 0.00060 0.00024 0.00175
Pb4 -0.00079 -0.00365 0.00059

F15 moved by 0.00372 0.00652 -0.01299; energy -225.713094
C1 0.10680 0.02530 -0.12012
F1 0.00047 0.00021 0.00017
F2 0.00048 0.00152 0.00000
F3 0.00108 -0.00065 -0.00140
F4 -0.00032 0.00106 -0.00003
F5 -0.00025 0.00021 -0.00023
F6 -0.00004 -0.00046 0.00027
F7 0.00102 0.00101 0.00106
F8 0.08832 0.00596 -0.06568
F9 -0.00043 0.00032 0.00008
F10 0.00104 0.00043 -0.00095
F11 -0.00247 -0.00136 -0.00195
F12 0.00052 0.00005 0.00002
F13 0.00169 -0.00050 0.00119
F14 0.00049 -0.00048 0.00015
F15 -0.18828 -0.00879 0.15769
F16 0.00073 0.00175 -0.00113
F17 -0.00124 -0.00195 -0.00293
F18 -0.00019 0.00002 -0.00091
F19 0.00022 -0.00008 -0.00023
F20 -0.00098 -0.00029 -0.00311
F21 0.00002 0.00394 0.00173
F22 -0.00012 0.00034 -0.00063
F23 -0.00034 -0.00015 -0.00031
F24 -0.00077 0.00047 -0.00114
F25 -0.00172 0.00198 -0.00351
F26 0.00025 0.00099 -0.00042
F27 -0.00629 -0.00653 0.01932
F28 0.00046 0.00019 -0.00015
F29 0.00032 0.00005 0.00056
F30 0.00054 0.00008 0.00024
F31 0.00013 0.00031 -0.00065
F32 0.00063 -0.00008 -0.00095
F33 0.00010 0.00050 -0.00132
F34 0.00110 -0.00179 0.00094
F35 -0.00037 0.00029 -0.00017
F36 -0.00032 -0.01867 0.01241
Na1 -0.00137 0.00039 0.00169
Na2 0.00085 -0.00060 0.00025
Na3 -0.00105 0.00019 -0.00052
Na4 0.00079 0.00143 -0.00007
Si1 -0.00266 -0.00136 0.00081
Mn1 -0.00313 0.00184 -0.00075
Se1 0.00371 -0.00129 0.00419
Pt1 -0.00079 -0.00071 0.00276
Pt2 -0.00098 -0.00246 0.00265
Pb1 0.00117 0.00019 0.00239
Pb2 0.00133 -0.00338 0.00088
Pb3 0.00012 -0.00097 -0.00240
Pb4 -0.00026 0.00150 0.00029

F16 moved by 0.01500 0.00002 0.00000; energy -225.712786
C1 0.00227 -0.00121 0.00088
F1 0.00024 0.00037 -0.00183
F2 -0.00112 0.00061 0.00001
F3 -0.00056 -0.00247 -0.00034
F4 0.00003 0.00395 -0.00134
F5 0.00313 0.00159 -0.00116
F6 -0.00063 0.00144 0.00046
F7 -0.00088 0.00033 0.00151
F8 -0.00134 -0.00077 0.00065
F9 0.00274 -0.00469 -0.00320
F10 0.00108 0.00095 0.00090
F11 -0.00093 -0.00071 0.00034
F12 -0.00782 -0.00140 -0.00198
F13 0.00020 -0.00131 0.00126
F14 0.00741 0.00217 0.01057
F15 0.00045 0.00007 -0.00088
F16 -0.22670 0.10300 -0.07098
F17 0.00109 -0.00038 0.00031
F18 0.00017 -0.00028 -0.00097
F19 -0.00062 0.00107 0.00180
F20 -0.00032 0.00089 -0.00039
F21 0.00091 -0.00003 -0.00086
F22 -0.00012 0.00024 -0.00024
F23 -0.00177 -0.00004 0.00045
F24 0.01754 -0.02308 0.00949
F25 0.00119 0.00016 0.00076
F26 -0.00122 -0.00140 -0.00006
F27 -0.00041 0.00113 0.00023
F28 0.00450 -0.00053 0.00148
F29 -0.00058 -0.00056 -0.00069
F30 0.00140 0.00117 0.00042
F31 0.00076 0.00141 -0.00016
F32 -0.00392 0.00289 0.00275
F33 0.00020 0.00022 -0.00094
F34 0.00057 -0.00129 0.00175
F35 0.00032 0.00010 -0.00041
F36 -0.00097 0.00148 -0.00188
Na1 0.00032 0.00184 -0.00333
Na2 0.00059 -0.00199 0.00082
Na3 0.00243 0.00141 -0.00170
Na4 0.00081 0.00100 0.00093
Si1 -0.00051 -0.00064 0.00019
Mn1 -0.00086 -0.00266 -0.00779
Se1 -0.00119 -0.00540 0.00155
Pt1 0.00194 0.00594 0.00362
Pt2 0.20309 -0.08553 0.05486
Pb1 -0.00092 -0.00170 -0.00204
Pb2 0.00077 -0.00190 -0.00026
Pb3 0.00063 -0.00130 0.00066
Pb4 -0.00340 0.00585 0.00486

F16 moved by -0.01500 -0.00002 0.00000; energy -225.712713
C1 0.00442 -0.00106 0.00109
F1 0.00107 0.00009 0.00198
F2 -0.00053 0.00022 -0.00034
F3 0.00025 0.00227 0.00060
F4 -0.00046 -0.00239 0.00217
F5 -0.00235 -0.00103 0.00057
F6 -0.00013 -0.00220 -0.00064
F7 0.00025 -0.00061 -0.00097
F8 -0.00153 -0.00067 0.00044
F9 -0.00355 0.00533 0.00340
F10 0.00017 -0.00061 -0.00249
F11 -0.00015 -0.00028 -0.00042
F12 0.00770 -0.00066 0.00221
F13 -0.00001 0.00109 -0.00075
F14 -0.00755 -0.00306 -0.01068
F15 -0.00005 -0.00025 -0.00039
F16 0.23979 -0.11188 0.07712
F17 -0.00085 0.00124 -0.00113
F18 -0.00089 0.00094 -0.00098
F19 0.00039 -0.00171 -0.00188
F20 -0.00052 0.00003 -0.00085
F21 -0.00134 -0.00032 0.00164
F22 -0.00038 -0.00064 -0.00018
F23 0.00049 -0.00025 0.00006
F24 -0.01852 0.02405 -0.01123
F25 -0.00180 -0.00148 -0.00082
F26 0.00164 0.00389 -0.00028
F27 -0.00127 0.00104 -0.00004
F28 -0.00165 0.00143 -0.00110
F29 0.00043 0.00026 0.00064
F30 -0.00102 -0.00162 -0.00018
F31 0.00018 0.00107 -0.00065
F32 0.00485 -0.00340 -0.00241
F33 0.00026 -0.00022 0.00045
F34 -0.00027 0.00026 -0.00074
F35 -0.00019 0.00023 -0.00046
F36 -0.00142 0.00125 -0.00193
Na1 -0.00109 -0.00194 0.00357
Na2 0.00217 0.00143 -0.00076
Na3 -0.00207 -0.00115 0.00090
Na4 -0.00024 0.00144 -0.00043
Si1 -0.00009 -0.00085 0.00328
Mn1 -0.00026 0.00591 0.00828
Se1 0.00285 0.00043 0.00221
Pt1 -0.00158 -0.00780 -0.00238
Pt2 -0.21807 0.09684 -0.05985
Pb1 0.00106 0.00106 0.00104
Pb2 -0.00057 0.00173 -0.00117
Pb3 0.00013 0.00062 -0.00130
Pb4 0.00234 -0.00815 -0.00404

F16 moved by -0.00402 0.01445 0.00000; energy -225.713173
C1 0.00031 -0.00059 0.00301
F1 0.00066 0.00031 0.00154
F2 -0.00065 0.00044 -0.00019
F3 -0.00070 0.00368 0.00128
F4 -0.00026 0.00089 -0.00017
F5 -0.00054 0.00170 0.00101
F6 0.00063 -0.00096 0.00158
F7 -0.00069 -0.00156 -0.00106
F8 -0.00087 -0.00035 -0.00040
F9 -0.00329 0.00347 0.00281
F10 0.00027 -0.00059 -0.00252
F11 -0.00049 -0.00022 -0.00068
F12 -0.00322 0.00136 -0.00088
F13 -0.00019 0.00152 -0.00108
F14 -0.00350 -0.00370 -0.00503
F15 0.00233 -0.00017 -0.00155
F16 0.17140 -0.13705 0.06539
F17 -0.00047 0.00209 -0.00120
F18 -0.00181 0.00172 -0.00136
F19 0.00017 -0.00109 -0.00056
F20 -0.00041 0.00031 -0.00166
F21 -0.00083 0.00009 0.00174
F22 -0.00037 -0.00071 0.00006
F23 0.00028 0.00441 0.00559
F24 -0.02578 0.00294 -0.00915
F25 0.00231 -0.00847 0.00203
F26 0.00135 0.00393 -0.00032
F27 -0.00049 0.00113 0.00015
F28 -0.00061 0.00152 -0.00091
F29 0.00025 0.00045 0.00076
F30 -0.00059 -0.00127 0.00017
F31 0.00037 0.00237 -0.00095
F32 0.00451 -0.00323 -0.00219
F33 0.00011 -0.00039 0.00117
F34 0.00003 -0.00030 -0.00011
F35 -0.00017 0.00027 -0.00059
F36 -0.00095 0.00083 -0.00222
Na1 -0.00091 -0.00172 0.00315
Na2 0.00572 0.00505 -0.00199
Na3 -0.00089 0.00379 -0.00241
Na4 0.00011 0.00170 -0.00043
Si1 0.00003 -0.00137 0.00336
Mn1 -0.00054 0.00618 0.00301
Se1 0.00244 -0.00418 0.00449
Pt1 0.00275 -0.00903 -0.00393
Pt2 -0.14676 0.13535 -0.05113
Pb1 -0.00072 -0.00011 -0.00070
Pb2 -0.00050 0.00180 -0.00181
Pb3 0.00046 -0.00318 -0.00164
Pb4 0.00079 -0.00921 -0.00328

F16 moved by 0.00402 -0.01445 0.00000; energy -225.713200
C1 0.00646 -0.00170 -0.00107
F1 0.00060 0.00019 -0.00142
F2 -0.00100 0.00038 -0.00014
F3 0.00043 -0.00397 -0.00104
F4 -0.00017 0.00062 0.00103
F5 0.00133 -0.00120 -0.00162
F6 -0.00136 0.00020 -0.00174
F7 0.00008 0.00131 0.00160
F8 -0.00201 -0.00109 0.00150
F9 0.00247 -0.00276 -0.00259
F10 0.00098 0.00093 0.00096
F11 -0.00058 -0.00076 0.00060
F12 0.00272 -0.00316 0.00092
F13 0.00039 -0.00176 0.00161
F14 0.00310 0.00283 0.00461
F15 -0.00197 0.00001 0.00028
F16 -0.16071 0.13367 -0.06166
F17 0.00071 -0.00125 0.00038
F18 0.00111 -0.00106 -0.00059
F19 -0.00039 0.00042 0.00045
F20 -0.00043 0.00060 0.00044
F21 0.00042 -0.00045 -0.00097
F22 -0.00012 0.00032 -0.00048
F23 -0.00161 -0.00483 -0.00526
F24 0.02463 -0.00280 0.00751
F25 -0.00280 0.00707 -0.00202
F26 -0.00093 -0.00146 -0.00002
F27 -0.00121 0.00104 0.00004
F28 0.00347 -0.00063 0.00130
F29 -0.00041 -0.00076 -0.00081
F30 0.00098 0.00081 0.00005
F31 0.00058 0.00009 0.00014
F32 -0.00359 0.00279 0.00250
F33 0.00036 0.00040 -0.00168
F34 0.00026 -0.00072 0.00110
F35 0.00030 0.00006 -0.00029
F36 -0.00144 0.00192 -0.00158
Na1 0.00015 0.00163 -0.00293
Na2 -0.00385 -0.00593 0.00229
Na3 0.00141 -0.00394 0.00213
Na4 0.00047 0.00073 0.00093
Si1 -0.00063 -0.00010 0.00008
Mn1 -0.00063 -0.00290 -0.00244
Se1 -0.00082 -0.00074 -0.00077
Pt1 -0.00251 0.00720 0.00525
Pt2 0.13570 -0.12828 0.04818
Pb1 0.00091 -0.00053 -0.00028
Pb2 0.00070 -0.00199 0.00039
Pb3 0.00027 0.00253 0.00101
Pb4 -0.00183 0.00702 0.00415

F16 moved by -0.00372 -0.00652 0.01299; energy -225.713953
C1 0.00760 -0.00040 -0.00098
F1 -0.00339 0.00253 -0.00621
F2 -0.00071 0.00035 0.00005
F3 0.00041 -0.00209 -0.00120
F4 -0.00045 -0.00273 0.00262
F5 0.00075 -0.00134 -0.00158
F6 -0.00020 0.00114 -0.00037
F7 0.00202 0.00165 0.00404
F8 -0.00214 -0.00134 0.00166
F9 -0.00123 0.00168 -0.00019
F10 0.00079 0.00049 0.00041
F11 -0.00028 -0.00070 0.00058
F12 0.00329 -0.00232 0.00070
F13 0.00033 -0.00149 0.00129
F14 0.00345 0.00124 0.00202
F15 -0.00237 -0.00038 0.00046
F16 -0.05243 0.06117 -0.06819
F17 0.00026 -0.00027 -0.00053
F18 -0.00031 0.00018 -0.00113
F19 -0.00023 0.00071 0.00116
F20 -0.00061 0.00031 0.00102
F21 0.00009 -0.00044 -0.00007
F22 -0.00024 0.00004 0.00000
F23 0.00001 0.00162 0.00045
F24 0.01547 0.00029 -0.01282
F25 -0.00247 0.00440 -0.00179
F26 0.00019 0.00085 -0.00015
F27 -0.00160 0.00084 -0.00022
F28 0.00172 -0.00009 0.00077
F29 -0.00025 -0.00031 -0.00033
F30 0.00123 0.00111 0.00039
F31 0.00037 -0.00002 0.00071
F32 0.00398 -0.00233 -0.00046
F33 0.00036 0.00023 -0.00068
F34 0.00051 -0.00083 0.00123
F35 -0.00002 0.00004 -0.00009
F36 -0.00161 0.00130 -0.00167
Na1 -0.00038 0.00088 -0.00160
Na2 -0.00349 -0.00385 0.00414
Na3 0.00069 -0.00533 0.00663
Na4 0.00092 0.00028 -0.00055
Si1 -0.00030 -0.00006 -0.00018
Mn1 -0.00416 -0.00250 -0.00306
Se1 0.00036 0.00212 -0.00168
Pt1 -0.00058 -0.00110 0.00302
Pt2 0.03468 -0.05635 0.07063
Pb1 0.00045 -0.00066 -0.00040
Pb2 0.00004 -0.00145 -0.00241
Pb3 0.00005 0.00057 0.00163
Pb4 -0.00060 0.00239 0.00295

F16 moved by 0.00372 0.00652 -0.01299; energy -225.713965
C1 -0.00076 -0.00185 0.00291
F1 0.00456 -0.00191 0.00630
F2 -0.00093 0.00047 -0.00038
F3 -0.00070 0.00185 0.00144
F4 0.00008 0.00438 -0.00187
F5 0.00007 0.00185 0.00096
F6 -0.00054 -0.00189 0.00018
F7 -0.00257 -0.00187 -0.00338
F8 -0.00075 -0.00012 -0.00054
F9 0.00034 -0.00094 0.00047
F10 0.00045 -0.00013 -0.00195
F11 -0.00081 -0.00028 -0.00065
F12 -0.00374 0.00046 -0.00058
F13 -0.00013 0.00124 -0.00077
F14 -0.00377 -0.00213 -0.00242
F15 0.00269 0.00020 -0.00171
F16 0.05346 -0.06017 0.06717
F17 -0.00001 0.00111 -0.00029
F18 -0.00041 0.00049 -0.00082
F19 0.00001 -0.00136 -0.00124
F20 -0.00023 0.00062 -0.00224
F21 -0.00049 0.00008 0.00082
F22 -0.00026 -0.00043 -0.00041
F23 -0.00130 -0.00195 0.00005
F24 -0.01612 -0.00014 0.01160
F25 0.00187 -0.00573 0.00169
F26 0.00023 0.00163 -0.00020
F27 -0.00011 0.00133 0.00039
F28 0.00119 0.00097 -0.00035
F29 0.00009 0.00000 0.00026
F30 -0.00082 -0.00155 -0.00016
F31 0.00057 0.00249 -0.00152
F32 -0.00340 0.00202 0.00067
F33 0.00010 -0.00022 0.00019
F34 -0.00021 -0.00020 -0.00023
F35 0.00015 0.00028 -0.00078
F36 -0.00078 0.00143 -0.00213
Na1 -0.00037 -0.00096 0.00178
Na2 0.00560 0.00306 -0.00385
Na3 -0.00005 0.00496 -0.00680
Na4 -0.00033 0.00213 0.00103
Si1 -0.00030 -0.00141 0.00361
Mn1 0.00290 0.00571 0.00358
Se1 0.00124 -0.00714 0.00539
Pt1 0.00085 -0.00078 -0.00177
Pt2 -0.03657 0.05875 -0.06943
Pb1 -0.00028 0.00002 -0.00061
Pb2 0.00016 0.00129 0.00099
Pb3 0.00068 -0.00124 -0.00224
Pb4 -0.00048 -0.00453 -0.00200

F17 moved by 0.01500 0.00002 0.00000; energy -225.714143
C1 0.00966 -0.00015 0.00360
F1 0.00398 -0.00479 -0.00026
F2 -0.00034 0.00013 -0.00096
F3 0.00318 0.00075 -0.00098
F4 -0.00042 0.00200 0.00025
F5 -0.00625 0.00424 -0.00189
F6 -0.00208 0.00344 -0.00234
F7 -0.00014 0.00014 0.00050
F8 -0.00217 -0.00066 0.00024
F9 0.00088 0.00149 0.00040
F10 0.00077 -0.00053 -0.00091
F11 0.00026 -0.00033 0.00007
F12 0.00177 -0.00041 0.00067
F13 0.00067 0.00000 0.00048
F14 -0.00040 -0.00025 0.00065
F15 -0.00217 0.00094 0.00075
F16 0.00136 -0.00005 0.00028
F17 -0.04751 0.02780 -0.02022
F18 0.01508 -0.00256 0.00409
F19 -0.00169 0.00056 0.00189
F20 -0.00065 0.00075 -0.00043
F21 -0.00517 0.00095 0.00183
F22 0.00170 -0.00225 0.00349
F23 0.00160 0.00042 -0.00199
F24 0.00054 -0.00385 -0.00414
F25 -0.00102 -0.00218 -0.00146
F26 0.00626 0.00213 -0.00317
F27 -0.00187 -0.00119 -0.00383
F28 -0.00077 0.00015 -0.00061
F29 0.00610 0.00129 0.00296
F30 -0.00132 -0.00112 0.00094
F31 0.00085 0.00282 -0.00018
F32 0.00040 -0.00118 -0.00161
F33 0.00069 0.00015 -0.00109
F34 -0.00036 0.00017 -0.00014
F35 0.00047 -0.00014 0.00016
F36 -0.00212 0.00075 -0.00225
Na1 -0.00048 0.00023 0.00121
Na2 0.00128 0.00009 0.00034
Na3 -0.00062 -0.00037 -0.00113
Na4 -0.00041 0.00133 -0.00120
Si1 -0.00226 0.00066 -0.00147
Mn1 0.00209 0.00021 -0.00027
Se1 0.00223 -0.00629 0.00116
Pt1 -0.01136 -0.00118 0.00273
Pt2 -0.00378 0.00548 0.00428
Pb1 0.00756 -0.00476 0.00424
Pb2 0.00146 0.00034 -0.00172
Pb3 -0.00079 -0.00921 0.00696
Pb4 0.02533 -0.01601 0.01020

F17 moved by -0.01500 -0.00002 0.00000; energy -225.714142
C1 -0.00296 -0.00207 -0.00160
F1 -0.00270 0.00526 0.00037
F2 -0.00131 0.00070 0.00067
F3 -0.00342 -0.00095 0.00124
F4 0.00000 -0.00044 0.00059
F5 0.00706 -0.00363 0.00122
F6 0.00138 -0.00427 0.00222
F7 -0.00047 -0.00040 0.00008
F8 -0.00070 -0.00078 0.00086
F9 -0.00171 -0.00073 -0.00014
F10 0.00047 0.00087 -0.00064
F11 -0.00132 -0.00065 -0.00014
F12 -0.00211 -0.00159 -0.00056
F13 -0.00048 -0.00021 0.00005
F14 0.00004 -0.00068 -0.00105
F15 0.00254 -0.00113 -0.00205
F16 -0.00059 0.00064 -0.00023
F17 0.04730 -0.02557 0.01886
F18 -0.01637 0.00327 -0.00628
F19 0.00144 -0.00120 -0.00196
F20 -0.00018 0.00017 -0.00079
F21 0.00475 -0.00125 -0.00113
F22 -0.00215 0.00177 -0.00376
F23 -0.00294 -0.00068 0.00241
F24 -0.00105 0.00406 0.00273
F25 0.00042 0.00077 0.00138
F26 -0.00571 0.00033 0.00274
F27 0.00018 0.00340 0.00406
F28 0.00367 0.00078 0.00104
F29 -0.00628 -0.00157 -0.00293
F30 0.00170 0.00067 -0.00070
F31 0.00011 -0.00029 -0.00062
F32 0.00038 0.00077 0.00187
F33 -0.00021 -0.00014 0.00057
F34 0.00066 -0.00122 0.00115
F35 -0.00033 0.00047 -0.00102
F36 -0.00026 0.00197 -0.00156
Na1 -0.00027 -0.00032 -0.00100
Na2 0.00058 -0.00093 -0.00003
Na3 0.00095 0.00067 0.00028
Na4 0.00100 0.00109 0.00166
Si1 0.00168 -0.00209 0.00479
Mn1 -0.00331 0.00309 0.00074
Se1 -0.00071 0.00126 0.00257
Pt1 0.01162 -0.00086 -0.00144
Pt2 0.00227 -0.00293 -0.00337
Pb1 -0.00735 0.00418 -0.00534
Pb2 -0.00127 -0.00052 0.00031
Pb3 0.00122 0.00847 -0.00752
Pb4 -0.02528 0.01242 -0.00850

F17 moved by -0.00402 0.01445 0.00000; energy -225.713872
C1 0.00219 -0.00288 -0.00594
F1 -0.00288 0.00655 0.00095
F2 -0.00069 0.00071 -0.00270
F3 -0.00084 -0.00300 0.00213
F4 0.00013 0.00013 0.00095
F5 0.00679 0.01408 -0.00365
F6 -0.00066 0.00096 -0.00187
F7 0.00000 0.00002 -0.00003
F8 -0.00150 -0.00157 0.00223
F9 -0.00369 -0.00046 0.00077
F10 0.00062 0.00188 -0.00134
F11 0.00044 -0.00050 0.00090
F12 0.00029 0.00245 0.00121
F13 -0.00008 -0.00101 -0.00051
F14 0.00010 -0.00024 -0.00162
F15 0.00048 0.00120 0.00230
F16 -0.00065 0.00184 -0.00030
F17 0.03783 -0.07613 0.03994
F18 -0.00493 -0.00255 -0.00135
F19 0.00324 -0.00246 -0.00542
F20 0.00000 0.00003 0.00022
F21 0.00307 -0.00078 -0.00722
F22 -0.00470 0.00741 -0.01282
F23 0.00345 0.00045 -0.00054
F24 -0.00184 0.00482 0.00276
F25 0.00211 0.00595 0.00183
F26 -0.00335 -0.00230 0.00233
F27 -0.00135 0.00359 0.00526
F28 0.00383 0.00225 0.00387
F29 -0.00403 -0.00199 -0.00990
F30 0.00167 0.00089 -0.00141
F31 -0.00113 -0.00702 -0.00040
F32 0.00073 0.00175 0.00233
F33 -0.00073 0.00009 0.00018
F34 0.00004 -0.00046 0.00038
F35 -0.00048 0.00083 -0.00219
F36 -0.00087 0.00290 -0.00106
Na1 -0.00001 -0.00039 -0.00102
Na2 0.00092 -0.00349 -0.00077
Na3 -0.00020 0.00011 -0.00075
Na4 0.00095 0.00096 0.00298
Si1 0.00039 -0.00471 0.01323
Mn1 -0.00218 0.00127 0.00539
Se1 -0.00473 0.00287 -0.00390
Pt1 0.00272 0.00486 -0.00150
Pt2 -0.00016 -0.01040 -0.00435
Pb1 -0.00410 0.02389 -0.01527
Pb2 -0.00145 -0.00210 0.00485
Pb3 -0.00510 0.00586 0.00187
Pb4 -0.01966 0.02380 -0.01090

F17 moved by 0.00402 -0.01445 0.00000; energy -225.713852
C1 0.00449 0.00069 0.00792
F1 0.00415 -0.00610 -0.00084
F2 -0.00093 0.00012 0.00235
F3 0.00053 0.00280 -0.00188
F4 -0.00056 0.00144 -0.00011
F5 -0.00616 -0.01407 0.00316
F6 -0.00010 -0.00166 0.00166
F7 -0.00060 -0.00028 0.00061
F8 -0.00137 0.00012 -0.00113
F9 0.00281 0.00118 -0.00050
F10 0.00062 -0.00152 -0.00022
F11 -0.00151 -0.00048 -0.00097
F12 -0.00057 -0.00438 -0.00107
F13 0.00028 0.00080 0.00102
F14 -0.00045 -0.00070 0.00120
F15 -0.00007 -0.00138 -0.00356
F16 0.00143 -0.00125 0.00035
F17 -0.03916 0.07849 -0.04058
F18 0.00429 0.00313 -0.00058
F19 -0.00343 0.00178 0.00529
F20 -0.00083 0.00089 -0.00144
F21 -0.00352 0.00049 0.00797
F22 0.00417 -0.00777 0.01236
F23 -0.00470 -0.00083 0.00102
F24 0.00131 -0.00457 -0.00415
F25 -0.00268 -0.00724 -0.00193
F26 0.00375 0.00481 -0.00268
F27 -0.00039 -0.00137 -0.00497
F28 -0.00095 -0.00137 -0.00351
F29 0.00397 0.00172 0.00989
F30 -0.00129 -0.00134 0.00165
F31 0.00205 0.00943 -0.00040
F32 0.00007 -0.00215 -0.00206
F33 0.00119 -0.00009 -0.00065
F34 0.00025 -0.00058 0.00063
F35 0.00059 -0.00049 0.00132
F36 -0.00151 -0.00019 -0.00275
Na1 -0.00074 0.00029 0.00123
Na2 0.00094 0.00267 0.00108
Na3 0.00053 0.00021 -0.00008
Na4 -0.00037 0.00147 -0.00250
Si1 -0.00101 0.00316 -0.00979
Mn1 0.00099 0.00202 -0.00485
Se1 0.00631 -0.00787 0.00759
Pt1 -0.00243 -0.00666 0.00269
Pt2 -0.00142 0.01289 0.00526
Pb1 0.00392 -0.02334 0.01255
Pb2 0.00163 0.00192 -0.00625
Pb3 0.00567 -0.00678 -0.00234
Pb4 0.02081 -0.02810 0.01310

F17 moved by -0.00372 -0.00652 0.01299; energy -225.713911
C1 0.00406 -0.00490 -0.00235
F1 0.00276 -0.00388 -0.00097
F2 -0.00209 -0.00008 0.00391
F3 0.00000 0.00234 -0.00278
F4 -0.00033 0.00248 -0.00003
F5 -0.00195 -0.01129 -0.00050
F6 0.00158 -0.00551 0.00414
F7 -0.00072 -0.00032 0.00095
F8 -0.00161 -0.00060 0.00129
F9 0.00320 0.00003 -0.00169
F10 0.00045 -0.00150 0.00077
F11 0.00026 -0.00001 0.00029
F12 -0.00176 -0.00567 -0.00239
F13 -0.00015 0.00029 0.00174
F14 -0.00062 -0.00025 0.00119
F15 -0.00003 0.00200 0.00127
F16 0.00112 -0.00081 -0.00014
F17 -0.01642 0.05615 -0.06577
F18 0.00022 0.00362 -0.00372
F19 -0.00341 0.00174 0.00573
F20 -0.00038 0.00141 0.00029
F21 -0.00062 -0.00552 0.01494
F22 0.00462 -0.00905 0.01511
F23 -0.00607 -0.00166 0.00188
F24 0.00076 -0.00402 -0.00401
F25 -0.00309 -0.00701 -0.00444
F26 -0.00221 0.00498 -0.00110
F27 -0.00148 0.00339 0.00203
F28 0.00214 0.00311 0.00090
F29 -0.00073 0.00073 0.00983
F30 -0.00055 -0.00118 0.00155
F31 0.00207 0.00855 -0.00013
F32 -0.00024 -0.00227 -0.00169
F33 0.00156 -0.00044 -0.00046
F34 0.00053 -0.00127 0.00177
F35 0.00107 -0.00073 0.00181
F36 -0.00126 0.00274 -0.00127
Na1 -0.00006 -0.00034 0.00022
Na2 0.00081 0.00224 0.00171
Na3 -0.00003 -0.00019 0.00003
Na4 -0.00025 0.00095 -0.00291
Si1 0.00028 0.00542 -0.01255
Mn1 -0.00030 0.00295 -0.00713
Se1 -0.00141 -0.01062 0.00391
Pt1 0.00253 -0.00519 0.00397
Pt2 -0.00022 0.01146 0.00453
Pb1 0.00406 -0.02909 0.03018
Pb2 0.00099 0.00309 -0.00972
Pb3 0.00994 0.00460 -0.00405
Pb4 0.00298 -0.01093 0.01396

F17 moved by 0.00372 0.00652 -0.01299; energy -225.713916
C1 0.00265 0.00267 0.00441
F1 -0.00156 0.00444 0.00110
F2 0.00045 0.00091 -0.00425
F3 -0.00035 -0.00256 0.00307
F4 -0.00009 -0.00090 0.00087
F5 0.00279 0.01160 -0.00017
F6 -0.00230 0.00473 -0.00431
F7 0.00012 0.00005 -0.00038
F8 -0.00125 -0.00083 -0.00022
F9 -0.00416 0.00068 0.00200
F10 0.00079 0.00189 -0.00234
F11 -0.00131 -0.00097 -0.00035
F12 0.00143 0.00371 0.00250
F13 0.00034 -0.00049 -0.00125
F14 0.00028 -0.00069 -0.00162
F15 0.00044 -0.00216 -0.00257
F16 -0.00035 0.00141 0.00018
F17 0.01724 -0.05681 0.06718
F18 -0.00079 -0.00302 0.00184
F19 0.00320 -0.00242 -0.00584
F20 -0.00046 -0.00049 -0.00150
F21 0.00026 0.00498 -0.01375
F22 -0.00518 0.00874 -0.01573
F23 0.00488 0.00134 -0.00143
F24 -0.00130 0.00428 0.00265
F25 0.00253 0.00568 0.00444
F26 0.00264 -0.00254 0.00076
F27 -0.00023 -0.00121 -0.00188
F28 0.00077 -0.00222 -0.00046
F29 0.00048 -0.00104 -0.00994
F30 0.00096 0.00072 -0.00134
F31 -0.00113 -0.00615 -0.00067
F32 0.00103 0.00190 0.00200
F33 -0.00110 0.00043 0.00000
F34 -0.00022 0.00021 -0.00075
F35 -0.00096 0.00108 -0.00269
F36 -0.00113 -0.00004 -0.00255
Na1 -0.00069 0.00023 -0.00002
Na2 0.00105 -0.00308 -0.00142
Na3 0.00037 0.00051 -0.00086
Na4 0.00085 0.00150 0.00342
Si1 -0.00087 -0.00702 0.01610
Mn1 -0.00094 0.00037 0.00768
Se1 0.00293 0.00564 -0.00026
Pt1 -0.00226 0.00347 -0.00283
Pt2 -0.00129 -0.00903 -0.00372
Pb1 -0.00495 0.03116 -0.03426
Pb2 -0.00083 -0.00326 0.00829
Pb3 -0.00943 -0.00545 0.00367
Pb4 -0.00335 0.00802 -0.01273

F18 moved by 0.01500 0.00002 0.00000; energy -225.712726
C1 0.00244 -0.00132 0.00060
F1 0.00079 -0.00010 -0.00068
F2 -0.00030 0.00058 0.00116
F3 0.00143 -0.00009 -0.00222
F4 0.00013 -0.00423 0.00081
F5 0.00129 0.00015 0.00031
F6 0.00069 -0.00301 0.00147
F7 0.00012 -0.00017 0.00001
F8 -0.00133 -0.00081 0.00065
F9 -0.00744 0.00204 -0.00126
F10 0.00059 0.00034 -0.00080
F11 -0.00420 -0.00029 -0.00051
F12 -0.00047 -0.00055 -0.00054
F13 -0.00019 0.00025 -0.00012
F14 -0.00015 -0.00080 -0.00072
F15 0.00061 -0.00008 -0.00070
F16 0.00092 -0.00106 -0.00045
F17 0.01617 -0.00001 0.00462
F18 -0.23358 0.11242 -0.02470
F19 0.00149 -0.00039 -0.00049
F20 -0.00014 -0.00049 -0.00232
F21 0.00097 -0.00044 0.00194
F22 -0.00160 0.00016 -0.00104
F23 0.03342 -0.02218 0.01290
F24 0.00045 -0.00022 -0.00067
F25 0.00028 0.00041 0.00154
F26 0.00176 0.00257 -0.00073
F27 -0.00041 0.00117 0.00040
F28 0.00469 0.00093 0.00069
F29 -0.00131 0.00006 0.00091
F30 0.00091 0.00039 0.00077
F31 0.00287 0.00016 -0.00839
F32 0.00140 -0.00207 0.00000
F33 -0.00270 0.00079 0.00300
F34 0.00058 -0.00079 0.00107
F35 -0.00108 0.00004 -0.00023
F36 -0.00108 0.00147 -0.00186
Na1 -0.00074 -0.00057 -0.00056
Na2 0.00112 0.00086 0.00024
Na3 0.00022 0.00074 0.00108
Na4 0.00091 0.00096 0.00062
Si1 0.00069 -0.00209 0.00160
Mn1 -0.00265 0.00221 -0.00060
Se1 0.00207 0.00240 0.00193
Pt1 0.20052 -0.09077 0.02229
Pt2 -0.00304 0.00352 0.00182
Pb1 -0.01218 -0.00722 -0.00190
Pb2 -0.00038 0.00285 -0.00688
Pb3 0.00054 0.00312 -0.00497
Pb4 -0.00510 -0.00089 0.00103

F18 moved by -0.01500 -0.00002 0.00000; energy -225.712664
C1 0.00435 -0.00093 0.00135
F1 0.00045 0.00062 0.00080
F2 -0.00134 0.00025 -0.00153
F3 -0.00167 -0.00014 0.00250
F4 -0.00055 0.00577 0.00005
F5 -0.00051 0.00037 -0.00089
F6 -0.00144 0.00233 -0.00170
F7 -0.00072 -0.00009 0.00056
F8 -0.00156 -0.00064 0.00045
F9 0.00682 -0.00159 0.00161
F10 0.00065 0.00001 -0.00078
F11 0.00306 -0.00068 0.00043
F12 0.00018 -0.00135 0.00068
F13 0.00039 -0.00047 0.00063
F14 -0.00020 -0.00013 0.00030
F15 -0.00025 -0.00008 -0.00057
F16 -0.00015 0.00167 0.00050
F17 -0.01528 0.00083 -0.00515
F18 0.24746 -0.12223 0.02611
F19 -0.00169 -0.00030 0.00032
F20 -0.00070 0.00140 0.00108
F21 -0.00147 0.00008 -0.00122
F22 0.00108 -0.00054 0.00059
F23 -0.03535 0.02253 -0.01274
F24 -0.00098 0.00047 -0.00071
F25 -0.00086 -0.00170 -0.00155
F26 -0.00133 -0.00007 0.00039
F27 -0.00130 0.00099 -0.00022
F28 -0.00185 -0.00004 -0.00027
F29 0.00117 -0.00036 -0.00098
F30 -0.00052 -0.00085 -0.00055
F31 -0.00200 0.00227 0.00744
F32 -0.00061 0.00173 0.00029
F33 0.00332 -0.00091 -0.00347
F34 -0.00029 -0.00024 -0.00007
F35 0.00122 0.00029 -0.00066
F36 -0.00131 0.00125 -0.00195
Na1 -0.00002 0.00047 0.00077
Na2 0.00074 -0.00169 0.00006
Na3 0.00009 -0.00043 -0.00193
Na4 -0.00032 0.00146 -0.00014
Si1 -0.00131 0.00059 0.00190
Mn1 0.00144 0.00107 0.00118
Se1 -0.00035 -0.00739 0.00178
Pt1 -0.21575 0.09882 -0.02415
Pt2 0.00149 -0.00116 -0.00099
Pb1 0.01290 0.00687 0.00081
Pb2 0.00053 -0.00304 0.00556
Pb3 0.00033 -0.00387 0.00435
Pb4 0.00400 -0.00126 -0.00016

F18 moved by -0.00402 0.01445 0.00000; energy -225.713033
C1 0.00348 -0.00061 -0.00048
F1 0.00059 0.00069 0.00078
F2 -0.00054 0.00038 -0.00327
F3 0.00071 -0.00212 0.00282
F4 -0.00076 0.00753 -0.00015
F5 -0.00108 0.00062 -0.00018
F6 -0.00188 0.00451 -0.00305
F7 -0.00069 -0.00013 0.00042
F8 -0.00153 -0.00098 0.00111
F9 -0.00903 0.00939 -0.00104
F10 0.00072 0.00058 -0.00114
F11 0.00215 0.00014 0.00117
F12 0.00231 0.00386 -0.00020
F13 0.00048 -0.00047 0.00035
F14 -0.00018 -0.00026 -0.00005
F15 -0.00005 -0.00014 -0.00034
F16 -0.00035 0.00189 0.00043
F17 -0.00690 -0.00303 -0.00064
F18 0.18275 -0.15379 0.03218
F19 0.00041 -0.00160 -0.00321
F20 -0.00110 0.00138 0.00223
F21 -0.00479 -0.00027 -0.00278
F22 -0.00026 0.00110 -0.00208
F23 -0.03005 -0.00017 -0.00830
F24 -0.00094 0.00073 -0.00083
F25 0.00039 0.00185 0.00078
F26 0.00254 -0.00668 0.00042
F27 -0.00070 0.00077 0.00043
F28 -0.00444 -0.00060 -0.00008
F29 0.00168 -0.00018 -0.00179
F30 -0.00031 -0.00060 -0.00063
F31 -0.00208 -0.00330 0.00414
F32 0.00011 0.00201 0.00051
F33 0.00186 0.00008 -0.00201
F34 -0.00024 -0.00033 0.00004
F35 0.00082 0.00062 -0.00100
F36 -0.00118 0.00138 -0.00169
Na1 -0.00053 -0.00006 0.00036
Na2 0.00101 -0.00256 -0.00001
Na3 0.00024 -0.00019 -0.00195
Na4 -0.00009 0.00157 0.00041
Si1 -0.00191 -0.00146 0.00448
Mn1 0.00141 0.00152 0.00331
Se1 0.00352 -0.00321 0.00111
Pt1 -0.15009 0.14011 -0.02393
Pt2 -0.00172 -0.00537 -0.00127
Pb1 0.01075 0.01166 -0.00276
Pb2 -0.00003 -0.00378 0.00638
Pb3 0.00353 -0.00258 0.00180
Pb4 0.00195 0.00004 -0.00066

F18 moved by 0.00402 -0.01445 0.00000; energy -225.713063
C1 0.00329 -0.00164 0.00247
F1 0.00065 -0.00017 -0.00066
F2 -0.00112 0.00045 0.00297
F3 -0.00088 0.00185 -0.00256
F4 0.00034 -0.00612 0.00102
F5 0.00188 -0.00009 -0.00039
F6 0.00115 -0.00527 0.00287
F7 0.00009 -0.00012 0.00016
F8 -0.00135 -0.00046 -0.00002
F9 0.00776 -0.00805 0.00126
F10 0.00052 -0.00024 -0.00043
F11 -0.00330 -0.00112 -0.00126
F12 -0.00270 -0.00594 0.00035
F13 -0.00029 0.00025 0.00016
F14 -0.00018 -0.00067 -0.00035
F15 0.00042 -0.00003 -0.00093
F16 0.00111 -0.00129 -0.00038
F17 0.00713 0.00399 -0.00018
F18 -0.17235 0.14881 -0.03178
F19 -0.00065 0.00095 0.00313
F20 0.00029 -0.00049 -0.00356
F21 0.00441 -0.00008 0.00353
F22 -0.00023 -0.00151 0.00169
F23 0.02794 -0.00027 0.00857
F24 0.00041 -0.00049 -0.00054
F25 -0.00098 -0.00322 -0.00085
F26 -0.00201 0.00909 -0.00075
F27 -0.00101 0.00141 -0.00026
F28 0.00744 0.00152 0.00051
F29 -0.00186 -0.00012 0.00174
F30 0.00071 0.00014 0.00086
F31 0.00296 0.00590 -0.00490
F32 0.00067 -0.00242 -0.00022
F33 -0.00130 -0.00012 0.00155
F34 0.00054 -0.00071 0.00097
F35 -0.00068 -0.00030 0.00013
F36 -0.00121 0.00135 -0.00212
Na1 -0.00022 -0.00004 -0.00015
Na2 0.00083 0.00174 0.00030
Na3 0.00007 0.00051 0.00112
Na4 0.00068 0.00085 0.00007
Si1 0.00133 0.00000 -0.00105
Mn1 -0.00264 0.00174 -0.00280
Se1 -0.00186 -0.00193 0.00254
Pt1 0.13976 -0.13657 0.02311
Pt2 0.00024 0.00787 0.00214
Pb1 -0.01018 -0.01218 0.00167
Pb2 0.00021 0.00364 -0.00779
Pb3 -0.00279 0.00185 -0.00239
Pb4 -0.00304 -0.00227 0.00157

F18 moved by -0.00372 -0.00652 0.01299; energy -225.713904
C1 0.00234 -0.00254 0.00035
F1 0.00061 -0.00020 -0.00050
F2 -0.00177 0.00063 0.00386
F3 -0.00851 0.00551 -0.00333
F4 -0.00039 0.00203 0.00041
F5 0.00287 -0.00117 -0.00273
F6 0.00199 -0.00872 0.00508
F7 -0.00099 -0.00061 0.00085
F8 -0.00130 -0.00047 0.00066
F9 0.00479 -0.00345 -0.00036
F10 0.00036 0.00009 0.00015
F11 -0.00022 -0.00005 0.00001
F12 -0.00220 -0.00510 -0.00056
F13 -0.00039 0.00028 0.00073
F14 -0.00020 -0.00052 0.00000
F15 0.00041 0.00010 -0.00065
F16 0.00052 -0.00027 -0.00032
F17 0.00197 0.00309 -0.00317
F18 -0.01432 0.04822 -0.07034
F19 -0.00152 0.00074 0.00348
F20 -0.00050 0.00130 -0.00029
F21 0.00653 0.00044 0.00401
F22 0.00025 -0.00194 0.00233
F23 0.00640 0.00434 -0.01352
F24 -0.00007 -0.00035 -0.00097
F25 -0.00103 -0.00395 -0.00215
F26 -0.00094 0.00471 -0.00042
F27 -0.00036 0.00149 0.00042
F28 0.00111 0.00085 -0.00009
F29 -0.00233 -0.00011 0.00223
F30 0.00048 -0.00028 0.00079
F31 -0.00678 0.00866 0.01196
F32 0.00027 -0.00115 -0.00027
F33 0.00471 -0.00258 -0.00229
F34 0.00092 -0.00162 0.00171
F35 -0.00015 0.00009 0.00042
F36 -0.00104 0.00196 -0.00168
Na1 -0.00031 -0.00017 -0.00010
Na2 0.00087 0.00058 0.00093
Na3 0.00036 -0.00009 -0.00015
Na4 0.00040 0.00178 -0.00127
Si1 0.00196 -0.00002 -0.00307
Mn1 -0.00257 0.00388 -0.00459
Se1 0.00061 -0.00895 0.00505
Pt1 0.01223 -0.04696 0.05345
Pt2 0.00110 0.00589 0.00191
Pb1 -0.00084 -0.00456 0.00596
Pb2 -0.00041 0.00182 -0.00588
Pb3 -0.00361 -0.00106 0.00940
Pb4 -0.00130 -0.00161 0.00265

F18 moved by 0.00372 0.00652 -0.01299; energy -225.713935
C1 0.00442 0.00027 0.00161
F1 0.00063 0.00071 0.00060
F2 0.00011 0.00021 -0.00413
F3 0.00791 -0.00553 0.00369
F4 -0.00004 -0.00045 0.00043
F5 -0.00202 0.00167 0.00209
F6 -0.00269 0.00782 -0.00517
F7 0.00039 0.00034 -0.00027
F8 -0.00158 -0.00097 0.00044
F9 -0.00576 0.00428 0.00070
F10 0.00088 0.00027 -0.00170
F11 -0.00087 -0.00093 -0.00007
F12 0.00184 0.00306 0.00069
F13 0.00057 -0.00050 -0.00022
F14 -0.00015 -0.00042 -0.00042
F15 -0.00004 -0.00027 -0.00062
F16 0.00025 0.00085 0.00036
F17 -0.00173 -0.00219 0.00231
F18 0.01232 -0.04696 0.06757
F19 0.00130 -0.00139 -0.00356
F20 -0.00034 -0.00039 -0.00092
F21 -0.00680 -0.00077 -0.00318
F22 -0.00076 0.00153 -0.00273
F23 -0.00749 -0.00478 0.01418
F24 -0.00045 0.00059 -0.00041
F25 0.00045 0.00261 0.00211
F26 0.00136 -0.00219 0.00003
F27 -0.00134 0.00069 -0.00024
F28 0.00175 0.00003 0.00049
F29 0.00214 -0.00018 -0.00228
F30 -0.00007 -0.00016 -0.00055
F31 0.00802 -0.00638 -0.01322
F32 0.00053 0.00074 0.00054
F33 -0.00443 0.00267 0.00176
F34 -0.00060 0.00056 -0.00068
F35 0.00027 0.00024 -0.00129
F36 -0.00135 0.00077 -0.00213
Na1 -0.00044 0.00007 0.00029
Na2 0.00099 -0.00140 -0.00061
Na3 -0.00003 0.00040 -0.00068
Na4 0.00020 0.00065 0.00175
Si1 -0.00252 -0.00147 0.00648
Mn1 0.00130 -0.00056 0.00506
Se1 0.00105 0.00397 -0.00135
Pt1 -0.01120 0.04455 -0.05186
Pt2 -0.00262 -0.00338 -0.00102
Pb1 0.00137 0.00427 -0.00718
Pb2 0.00058 -0.00197 0.00436
Pb3 0.00450 0.00000 -0.00927
Pb4 0.00021 -0.00061 -0.00170

F19 moved by 0.01500 0.00002 0.00000; energy -225.713945
C1 0.00255 -0.00083 0.00237
F1 0.00089 0.00036 0.00019
F2 -0.00180 -0.00189 0.00062
F3 -0.00037 -0.00027 0.00082
F4 -0.00009 0.00339 0.00079
F5 0.00013 0.00071 -0.00067
F6 -0.00439 0.00085 0.00728
F7 -0.00371 0.00735 0.00963
F8 -0.00132 -0.00037 -0.00006
F9 0.00129 0.00004 -0.00024
F10 0.00087 -0.00069 -0.00057
F11 0.00064 -0.00005 0.00048
F12 -0.00043 -0.00144 0.00005
F13 0.00053 -0.00055 0.00042
F14 -0.00425 -0.00360 -0.00548
F15 0.00061 -0.00018 -0.00094
F16 -0.00011 0.00045 -0.00017
F17 -0.00144 0.00343 -0.00314
F18 0.00122 0.00132 -0.00164
F19 -0.07363 0.01436 0.04214
F20 -0.00039 0.00116 0.00002
F21 -0.00076 -0.00004 -0.00197
F22 0.00399 -0.00492 0.00071
F23 -0.00164 0.00026 0.00196
F24 -0.00037 0.00014 -0.00080
F25 -0.00139 -0.00350 -0.00163
F26 0.00025 0.00141 0.00016
F27 -0.00086 0.00092 -0.00032
F28 0.00164 0.00115 0.00004
F29 0.00044 -0.00073 0.00048
F30 0.01317 -0.00259 -0.01693
F31 0.00448 0.00687 -0.00307
F32 -0.00036 -0.00007 0.00135
F33 0.00479 0.00033 0.00257
F34 0.00185 -0.00867 -0.00392
F35 0.00570 0.00004 -0.00132
F36 -0.00100 0.00120 -0.00210
Na1 -0.00002 0.00033 -0.00050
Na2 0.00085 -0.00061 0.00126
Na3 0.00094 0.00056 -0.00041
Na4 -0.00412 0.00030 -0.00221
Si1 -0.00396 0.00477 -0.00111
Mn1 0.05283 -0.01519 -0.03317
Se1 -0.00068 -0.00971 0.00251
Pt1 -0.00116 -0.00092 -0.00279
Pt2 0.00027 0.00209 -0.00014
Pb1 0.00074 -0.00003 0.00732
Pb2 0.00685 0.00549 -0.00023
Pb3 0.00112 -0.00028 0.00032
Pb4 -0.00035 -0.00222 0.00214

F19 moved by -0.01500 -0.00002 0.00000; energy -225.713950
C1 0.00422 -0.00144 -0.00041
F1 0.00035 0.00015 -0.00007
F2 0.00017 0.00272 -0.00097
F3 0.00008 0.00006 -0.00055
F4 -0.00033 -0.00187 0.00005
F5 0.00066 -0.00020 0.00007
F6 0.00374 -0.00160 -0.00731
F7 0.00312 -0.00773 -0.00912
F8 -0.00156 -0.00107 0.00116
F9 -0.00220 0.00070 0.00052
F10 0.00038 0.00106 -0.00100
F11 -0.00173 -0.00094 -0.00055
F12 0.00011 -0.00051 0.00008
F13 -0.00034 0.00034 0.00009
F14 0.00384 0.00267 0.00509
F15 -0.00024 0.00001 -0.00033
F16 0.00089 0.00015 0.00023
F17 0.00170 -0.00262 0.00235
F18 -0.00196 -0.00067 -0.00029
F19 0.07303 -0.01500 -0.04128
F20 -0.00044 -0.00025 -0.00125
F21 0.00035 -0.00032 0.00273
F22 -0.00462 0.00467 -0.00114
F23 0.00035 -0.00061 -0.00152
F24 -0.00015 0.00010 -0.00058
F25 0.00083 0.00220 0.00160
F26 0.00017 0.00107 -0.00051
F27 -0.00084 0.00126 0.00050
F28 0.00126 -0.00027 0.00035
F29 -0.00060 0.00044 -0.00056
F30 -0.01228 0.00211 0.01651
F31 -0.00367 -0.00457 0.00235
F32 0.00115 -0.00032 -0.00106
F33 -0.00416 -0.00031 -0.00298
F34 -0.00156 0.00746 0.00487
F35 -0.00560 0.00030 0.00045
F36 -0.00139 0.00154 -0.00171
Na1 -0.00073 -0.00044 0.00071
Na2 0.00101 -0.00021 -0.00100
Na3 -0.00063 -0.00028 -0.00044
Na4 0.00475 0.00215 0.00274
Si1 0.00335 -0.00635 0.00462
Mn1 -0.05426 0.01821 0.03321
Se1 0.00227 0.00484 0.00121
Pt1 0.00149 -0.00094 0.00401
Pt2 -0.00182 0.00036 0.00099
Pb1 -0.00061 -0.00058 -0.00836
Pb2 -0.00644 -0.00516 -0.00118
Pb3 -0.00039 -0.00038 -0.00098
Pb4 -0.00071 0.00003 -0.00124

F19 moved by -0.00402 0.01445 0.00000; energy -225.713741
C1 0.00469 -0.00614 0.00217
F1 0.00033 0.00017 0.00186
F2 -0.00390 0.00497 -0.00302
F3 -0.00012 0.00016 0.00080
F4 0.00015 0.00339 0.00103
F5 0.00031 -0.00126 -0.00019
F6 0.00282 -0.00934 -0.00650
F7 0.00506 0.00548 0.00745
F8 -0.00139 0.00096 -0.00092
F9 -0.00160 0.00066 0.00131
F10 0.00107 0.00200 0.00016
F11 -0.00108 0.00002 -0.00036
F12 0.00010 -0.00080 0.00003
F13 0.00043 0.00321 -0.00147
F14 -0.00287 0.00290 0.01601
F15 -0.00028 0.00070 -0.00055
F16 0.00186 -0.00013 0.00142
F17 0.00140 -0.00228 0.00194
F18 -0.00083 -0.00123 -0.00027
F19 0.03299 -0.09488 -0.07050
F20 -0.00007 0.00098 -0.00125
F21 -0.00074 -0.00113 -0.00370
F22 -0.00316 0.00121 -0.00030
F23 0.00154 -0.00048 0.00391
F24 -0.00004 -0.00027 -0.00054
F25 0.00010 0.00101 0.00114
F26 -0.00039 0.00060 -0.00141
F27 -0.00138 0.00181 -0.00022
F28 0.00296 0.00117 -0.00052
F29 0.00005 -0.00093 -0.00230
F30 -0.00397 -0.00935 -0.00071
F31 0.00166 0.00074 -0.00207
F32 -0.00034 0.00087 0.00265
F33 -0.00032 -0.00237 -0.00019
F34 -0.00865 0.01382 0.00850
F35 0.00994 0.00256 -0.00382
F36 -0.00158 0.00341 -0.00163
Na1 0.00000 -0.00265 0.00175
Na2 0.00083 0.00017 -0.00338
Na3 -0.00156 -0.00316 -0.00170
Na4 0.00040 0.00388 0.00145
Si1 -0.00095 -0.00525 0.00501
Mn1 -0.02548 0.07175 0.04588
Se1 -0.00091 -0.00544 0.00345
Pt1 -0.00027 0.00191 0.00000
Pt2 -0.00179 0.00054 -0.00312
Pb1 0.00118 0.00426 -0.00590
Pb2 -0.00601 0.00863 0.00680
Pb3 0.00053 0.00216 0.00060
Pb4 -0.00073 0.00094 0.00134

F19 moved by 0.00402 -0.01445 0.00000; energy -225.713739
C1 0.00206 0.00386 -0.00018
F1 0.00091 0.00035 -0.00173
F2 0.00217 -0.00397 0.00260
F3 -0.00017 -0.00038 -0.00056
F4 -0.00057 -0.00180 -0.00017
F5 0.00049 0.00178 -0.00042
F6 -0.00360 0.00860 0.00651
F7 -0.00579 -0.00580 -0.00702
F8 -0.00148 -0.00239 0.00201
F9 0.00071 0.00006 -0.00103
F10 0.00018 -0.00165 -0.00171
F11 0.00001 -0.00099 0.00030
F12 -0.00042 -0.00116 0.00010
F13 -0.00024 -0.00342 0.00197
F14 0.00256 -0.00383 -0.01668
F15 0.00065 -0.00087 -0.00073
F16 -0.00109 0.00072 -0.00138
F17 -0.00114 0.00312 -0.00275
F18 0.00011 0.00189 -0.00169
F19 -0.03483 0.09600 0.07493
F20 -0.00076 -0.00004 0.00004
F21 0.00032 0.00076 0.00443
F22 0.00258 -0.00160 -0.00011
F23 -0.00281 0.00008 -0.00344
F24 -0.00048 0.00052 -0.00083
F25 -0.00068 -0.00236 -0.00121
F26 0.00081 0.00188 0.00106
F27 -0.00032 0.00036 0.00039
F28 -0.00007 -0.00029 0.00093
F29 -0.00021 0.00062 0.00221
F30 0.00426 0.00899 0.00110
F31 -0.00069 0.00179 0.00123
F32 0.00112 -0.00126 -0.00236
F33 0.00075 0.00235 -0.00031
F34 0.00941 -0.01553 -0.00783
F35 -0.00967 -0.00219 0.00290
F36 -0.00081 -0.00067 -0.00218
Na1 -0.00075 0.00255 -0.00156
Na2 0.00102 -0.00100 0.00367
Na3 0.00188 0.00346 0.00086
Na4 0.00015 -0.00146 -0.00099
Si1 0.00036 0.00378 -0.00155
Mn1 0.02546 -0.07047 -0.04944
Se1 0.00250 0.00038 0.00028
Pt1 0.00058 -0.00377 0.00129
Pt2 0.00026 0.00192 0.00396
Pb1 -0.00104 -0.00477 0.00496
Pb2 0.00647 -0.00823 -0.00815
Pb3 0.00020 -0.00282 -0.00121
Pb4 -0.00034 -0.00313 -0.00042

F19 moved by -0.00372 -0.00652 0.01299; energy -225.713606
C1 0.00458 -0.00236 -0.00003
F1 0.00058 0.00022 0.00107
F2 0.00097 -0.00109 -0.00051
F3 -0.00008 -0.00022 0.00127
F4 -0.00031 -0.00201 0.00015
F5 -0.00042 -0.00097 0.00093
F6 0.00367 -0.00168 0.02232
F7 0.00349 0.00012 -0.00423
F8 -0.00156 -0.00081 0.00081
F9 -0.00239 0.00202 0.00131
F10 0.00059 0.00044 -0.00175
F11 -0.00180 -0.00112 -0.00083
F12 0.00065 -0.00020 0.00055
F13 0.00014 0.00002 0.00015
F14 -0.00136 0.00848 0.00728
F15 -0.00035 0.00018 -0.00027
F16 0.00150 0.00043 0.00112
F17 0.00181 -0.00384 0.00364
F18 -0.00109 -0.00230 0.00091
F19 0.04688 -0.01661 -0.13167
F20 -0.00035 -0.00040 -0.00203
F21 -0.00043 -0.00066 0.00137
F22 -0.00124 0.00228 -0.00280
F23 0.00324 0.00260 0.00596
F24 -0.00003 -0.00019 -0.00037
F25 0.00139 0.00380 0.00255
F26 0.00109 0.00014 0.00163
F27 -0.00111 0.00142 0.00042
F28 -0.00007 -0.00120 0.00049
F29 0.00006 -0.00002 -0.00012
F30 -0.01404 0.00138 0.01077
F31 -0.00346 -0.00407 0.00080
F32 0.00097 0.00017 -0.00048
F33 0.00079 0.00131 -0.00117
F34 0.00247 -0.00158 -0.00811
F35 -0.00386 0.00002 0.00029
F36 -0.00140 0.00197 -0.00175
Na1 -0.00089 0.00073 0.00113
Na2 0.00114 -0.00049 -0.00276
Na3 -0.00121 -0.00174 -0.00131
Na4 0.00109 0.00132 0.00269
Si1 -0.00008 -0.00348 0.00528
Mn1 -0.03529 0.01886 0.09887
Se1 0.00358 0.00578 0.00208
Pt1 -0.00367 -0.00063 -0.00208
Pt2 -0.00277 -0.00084 -0.00083
Pb1 0.00397 -0.00213 -0.00985
Pb2 -0.00528 -0.00932 0.00586
Pb3 -0.00013 0.00440 -0.00545
Pb4 0.00000 0.00180 -0.00321

F19 moved by 0.00372 0.00652 -0.01299; energy -225.713586
C1 0.00217 0.00012 0.00194
F1 0.00066 0.00029 -0.00095
F2 -0.00261 0.00192 0.00020
F3 -0.00021 0.00000 -0.00102
F4 -0.00011 0.00354 0.00069
F5 0.00122 0.00149 -0.00153
F6 -0.00464 0.00091 -0.02334
F7 -0.00414 -0.00026 0.00496
F8 -0.00132 -0.00065 0.00031
F9 0.00145 -0.00127 -0.00103
F10 0.00065 -0.00011 0.00017
F11 0.00070 0.00013 0.00074
F12 -0.00096 -0.00174 -0.00042
F13 0.00005 -0.00026 0.00037
F14 0.00106 -0.00963 -0.00785
F15 0.00072 -0.00035 -0.00100
F16 -0.00073 0.00017 -0.00107
F17 -0.00155 0.00465 -0.00443
F18 0.00035 0.00293 -0.00284
F19 -0.04900 0.01876 0.13633
F20 -0.00049 0.00131 0.00078
F21 0.00002 0.00030 -0.00054
F22 0.00077 -0.00269 0.00235
F23 -0.00443 -0.00287 -0.00538
F24 -0.00049 0.00043 -0.00101
F25 -0.00193 -0.00507 -0.00257
F26 -0.00065 0.00232 -0.00194
F27 -0.00058 0.00075 -0.00022
F28 0.00292 0.00205 -0.00009
F29 -0.00021 -0.00027 0.00009
F30 0.01498 -0.00193 -0.01084
F31 0.00430 0.00647 -0.00160
F32 -0.00018 -0.00056 0.00075
F33 -0.00038 -0.00130 0.00062
F34 -0.00220 0.00066 0.00928
F35 0.00391 0.00029 -0.00115
F36 -0.00099 0.00076 -0.00205
Na1 0.00013 -0.00082 -0.00090
Na2 0.00072 -0.00034 0.00306
Na3 0.00153 0.00204 0.00045
Na4 -0.00055 0.00108 -0.00222
Si1 -0.00053 0.00203 -0.00184
Mn1 0.03548 -0.01879 -0.10243
Se1 -0.00193 -0.01066 0.00167
Pt1 0.00392 -0.00124 0.00337
Pt2 0.00123 0.00327 0.00171
Pb1 -0.00383 0.00150 0.00892
Pb2 0.00590 0.00969 -0.00721
Pb3 0.00087 -0.00511 0.00476
Pb4 -0.00107 -0.00399 0.00408

F20 moved by 0.01500 0.00002 0.00000; energy -225.713672
C1 0.00607 -0.00099 -0.00218
F1 0.00069 0.00012 -0.00029
F2 -0.00021 0.00025 -0.00035
F3 -0.00005 -0.00012 -0.00022
F4 -0.00692 0.00288 -0.00229
F5 -0.00017 0.00018 -0.00047
F6 -0.00036 0.00010 -0.00038
F7 0.00326 0.00615 -0.00401
F8 0.00261 0.00032 0.00486
F9 -0.00042 0.00042 0.00014
F10 0.00179 -0.00113 -0.00082
F11 0.03439 -0.00987 -0.03301
F12 0.00010 -0.00059 -0.00082
F13 0.00086 -0.00087 -0.00040
F14 0.00008 -0.00051 -0.00054
F15 -0.00114 0.00012 -0.00024
F16 0.00049 0.00034 -0.00015
F17 -0.00012 0.00079 -0.00025
F18 -0.00007 -0.00032 -0.00132
F19 -0.00009 0.00004 0.00023
F20 -0.10964 0.01368 0.06434
F21 -0.00052 -0.00012 0.00037
F22 -0.00012 -0.00088 -0.00002
F23 -0.00052 -0.00023 0.00032
F24 0.00036 -0.00019 -0.00052
F25 -0.00012 -0.00052 -0.00010
F26 0.00115 0.00122 -0.00047
F27 -0.00078 0.00109 0.00087
F28 0.00875 0.01298 0.03570
F29 0.00012 -0.00050 -0.00036
F30 0.00096 0.00037 0.00028
F31 -0.00427 -0.00341 -0.00259
F32 0.00062 0.00034 -0.00024
F33 0.00034 -0.00021 -0.00031
F34 0.00108 -0.00084 0.00088
F35 -0.00025 -0.00233 -0.00090
F36 -0.00083 0.00135 -0.00081
Na1 -0.00535 -0.00030 -0.00027
Na2 0.00118 -0.00041 0.00038
Na3 -0.00007 0.00010 0.00065
Na4 0.00075 0.00150 -0.00010
Si1 -0.00196 0.00195 0.00274
Mn1 -0.00348 0.00016 0.00011
Se1 0.07292 -0.01996 -0.05837
Pt1 -0.00062 -0.00038 0.00105
Pt2 -0.00180 0.00059 0.00139
Pb1 0.00093 -0.00026 -0.00032
Pb2 0.00081 -0.00068 -0.00157
Pb3 0.00056 -0.00041 0.00072
Pb4 -0.00096 -0.00107 -0.00025

F20 moved by -0.01500 -0.00002 0.00000; energy -225.713682
C1 0.00071 -0.00129 0.00409
F1 0.00055 0.00039 0.00040
F2 -0.00143 0.00056 0.00002
F3 -0.00024 -0.00010 0.00046
F4 0.00657 -0.00118 0.00289
F5 0.00096 0.00033 -0.00016
F6 -0.00037 -0.00084 0.00020
F7 -0.00382 -0.00627 0.00450
F8 -0.00568 -0.00185 -0.00391
F9 -0.00046 0.00032 0.00013
F10 -0.00051 0.00144 -0.00073
F11 -0.03737 0.00928 0.03427
F12 -0.00040 -0.00137 0.00094
F13 -0.00064 0.00062 0.00089
F14 -0.00043 -0.00042 0.00012
F15 0.00148 -0.00029 -0.00103
F16 0.00028 0.00026 0.00019
F17 0.00036 0.00006 -0.00058
F18 -0.00062 0.00096 -0.00064
F19 -0.00014 -0.00069 -0.00031
F20 0.10933 -0.01325 -0.06652
F21 0.00010 -0.00023 0.00038
F22 -0.00037 0.00046 -0.00039
F23 -0.00076 -0.00012 0.00015
F24 -0.00088 0.00043 -0.00086
F25 -0.00045 -0.00082 0.00005
F26 -0.00073 0.00127 0.00013
F27 -0.00093 0.00107 -0.00070
F28 -0.00550 -0.01176 -0.03447
F29 -0.00028 0.00019 0.00029
F30 -0.00055 -0.00081 -0.00004
F31 0.00528 0.00566 0.00171
F32 0.00018 -0.00074 0.00052
F33 0.00014 0.00021 -0.00017
F34 -0.00078 -0.00018 0.00012
F35 0.00036 0.00262 0.00004
F36 -0.00158 0.00140 -0.00302
Na1 0.00460 0.00020 0.00045
Na2 0.00069 -0.00043 -0.00006
Na3 0.00037 0.00019 -0.00145
Na4 -0.00015 0.00093 0.00056
Si1 0.00132 -0.00336 0.00072
Mn1 0.00223 0.00306 0.00041
Se1 -0.07025 0.01484 0.06152
Pt1 0.00086 -0.00149 0.00018
Pt2 0.00026 0.00186 -0.00053
Pb1 -0.00072 -0.00032 -0.00065
Pb2 -0.00061 0.00051 0.00013
Pb3 0.00017 -0.00028 -0.00130
Pb4 -0.00009 -0.00112 0.00117

F20 moved by -0.00402 0.01445 0.00000; energy -225.713615
C1 0.00073 0.00161 -0.00124
F1 0.00066 0.00016 -0.00003
F2 -0.00109 0.00092 0.00016
F3 -0.00028 -0.00004 0.00079
F4 0.00663 0.00517 -0.03540
F5 0.00065 -0.00010 0.00034
F6 -0.00034 -0.00039 -0.00003
F7 0.00335 0.00275 -0.00385
F8 0.00003 -0.00157 0.00197
F9 -0.00053 0.00115 0.00022
F10 -0.00081 0.00144 -0.00094
F11 -0.01485 -0.00432 0.01010
F12 -0.00032 -0.00146 0.00053
F13 -0.00087 0.00067 0.00105
F14 -0.00011 -0.00071 -0.00045
F15 0.00136 -0.00033 0.00024
F16 0.00077 0.00026 0.00000
F17 0.00047 -0.00004 0.00050
F18 -0.00134 0.00117 0.00014
F19 0.00056 0.00027 -0.00053
F20 0.04220 -0.11107 -0.09057
F21 0.00008 0.00016 0.00121
F22 -0.00075 0.00194 -0.00113
F23 -0.00037 0.00019 -0.00002
F24 -0.00025 -0.00014 -0.00063
F25 -0.00016 0.00020 0.00079
F26 0.00014 0.00154 0.00016
F27 -0.00026 0.00092 0.00081
F28 0.00629 -0.00532 -0.00003
F29 -0.00054 0.00071 0.00088
F30 0.00024 0.00024 0.00025
F31 -0.00287 0.03568 0.02256
F32 0.00078 -0.00029 -0.00024
F33 -0.00054 0.00081 -0.00030
F34 -0.00012 -0.00074 0.00022
F35 -0.00240 0.00803 0.00165
F36 -0.00157 0.00044 -0.00266
Na1 0.00135 0.00101 0.00104
Na2 0.00142 -0.00065 0.00120
Na3 0.00084 0.00061 -0.00197
Na4 0.00041 0.00042 0.00204
Si1 0.00367 -0.00531 0.00076
Mn1 -0.00090 0.00204 0.00060
Se1 -0.03606 0.07281 0.09671
Pt1 0.00130 -0.00223 -0.00016
Pt2 -0.00147 0.00173 0.00085
Pb1 -0.00257 -0.00460 -0.00388
Pb2 -0.00213 -0.00409 -0.00024
Pb3 0.00041 -0.00058 -0.00234
Pb4 -0.00084 -0.00111 -0.00103

F20 moved by 0.00402 -0.01445 0.00000; energy -225.713599
C1 0.00609 -0.00392 0.00318
F1 0.00058 0.00036 0.00014
F2 -0.00055 -0.00010 -0.00050
F3 -0.00001 -0.00018 -0.00054
F4 -0.00721 -0.00380 0.03679
F5 0.00015 0.00061 -0.00097
F6 -0.00039 -0.00038 -0.00014
F7 -0.00387 -0.00294 0.00433
F8 -0.00289 0.00016 -0.00085
F9 -0.00036 -0.00042 0.00005
F10 0.00209 -0.00111 -0.00060
F11 0.01369 0.00314 -0.01006
F12 0.00001 -0.00048 -0.00042
F13 0.00109 -0.00092 -0.00055
F14 -0.00024 -0.00022 0.00004
F15 -0.00103 0.00018 -0.00152
F16 0.00000 0.00034 0.00004
F17 -0.00022 0.00087 -0.00133
F18 0.00063 -0.00053 -0.00208
F19 -0.00078 -0.00094 0.00042
F20 -0.04266 0.11183 0.08663
F21 -0.00050 -0.00052 -0.00046
F22 0.00027 -0.00233 0.00071
F23 -0.00090 -0.00054 0.00049
F24 -0.00028 0.00039 -0.00076
F25 -0.00041 -0.00151 -0.00083
F26 0.00027 0.00093 -0.00051
F27 -0.00145 0.00125 -0.00064
F28 -0.00355 0.00609 0.00021
F29 0.00038 -0.00102 -0.00096
F30 0.00015 -0.00070 -0.00003
F31 0.00367 -0.03140 -0.02245
F32 0.00001 -0.00009 0.00052
F33 0.00100 -0.00081 -0.00018
F34 0.00042 -0.00030 0.00079
F35 0.00263 -0.00805 -0.00264
F36 -0.00084 0.00231 -0.00116
Na1 -0.00211 -0.00112 -0.00085
Na2 0.00045 -0.00020 -0.00088
Na3 -0.00054 -0.00032 0.00116
Na4 0.00018 0.00202 -0.00154
Si1 -0.00433 0.00385 0.00270
Mn1 -0.00031 0.00126 -0.00009
Se1 0.03761 -0.07860 -0.09135
Pt1 -0.00103 0.00039 0.00139
Pt2 -0.00006 0.00070 0.00002
Pb1 0.00270 0.00395 0.00281
Pb2 0.00235 0.00396 -0.00119
Pb3 0.00032 -0.00009 0.00175
Pb4 -0.00022 -0.00106 0.00199

F20 moved by -0.00372 -0.00652 0.01299; energy -225.712424
C1 -0.00391 -0.00272 -0.00513
F1 0.00045 0.00005 0.00166
F2 -0.00135 0.00097 -0.00014
F3 -0.00026 0.00027 0.00093
F4 -0.00465 -0.02066 0.04475
F5 0.00119 0.00133 0.00267
F6 -0.00015 -0.00203 0.00117
F7 -0.01111 -0.01304 0.00705
F8 0.00100 0.00006 0.00148
F9 -0.00012 0.00009 0.00035
F10 -0.00005 0.00034 -0.00256
F11 -0.02315 0.00596 0.00590
F12 -0.00161 -0.00185 0.00167
F13 -0.00144 0.00218 0.00057
F14 -0.00050 -0.00070 0.00106
F15 0.00265 0.00038 0.00224
F16 0.00036 -0.00059 0.00134
F17 0.00021 0.00129 0.00045
F18 -0.00148 0.00238 -0.00036
F19 0.00012 -0.00115 -0.00138
F20 0.07947 -0.02111 -0.30906
F21 0.00008 0.00062 0.00144
F22 -0.00063 0.00053 -0.00100
F23 -0.00136 0.00010 -0.00021
F24 0.00033 -0.00011 -0.00007
F25 -0.00080 -0.00182 0.00035
F26 0.00027 0.00215 0.00033
F27 0.00095 0.00179 0.00190
F28 0.01346 0.00652 0.00302
F29 -0.00025 0.00066 0.00112
F30 -0.00172 -0.00220 -0.00021
F31 0.00313 -0.00297 -0.01513
F32 -0.00050 -0.00082 0.00043
F33 0.00008 0.00032 -0.00079
F34 -0.00051 -0.00023 -0.00060
F35 -0.00010 0.00264 -0.00151
F36 0.00065 0.00167 -0.00009
Na1 0.00147 0.00074 0.00253
Na2 -0.00037 0.00104 -0.00303
Na3 0.00166 0.00048 -0.00406
Na4 -0.00015 0.00359 0.00027
Si1 0.00292 -0.00547 0.00338
Mn1 0.00541 0.00643 0.00107
Se1 -0.06050 0.03734 0.26206
Pt1 0.00145 -0.00229 0.00084
Pt2 0.00087 0.00375 -0.00243
Pb1 -0.00011 -0.00139 0.00085
Pb2 -0.00076 -0.00046 0.00291
Pb3 0.00084 -0.00158 -0.00486
Pb4 -0.00148 -0.00252 -0.00305

F20 moved by 0.00372 0.00652 -0.01299; energy -225.712510
C1 0.01082 0.00054 0.00703
F1 0.00079 0.00047 -0.00155
F2 -0.00030 -0.00014 -0.00017
F3 -0.00003 -0.00048 -0.00069
F4 0.00403 0.02089 -0.04161
F5 -0.00037 -0.00080 -0.00327
F6 -0.00059 0.00129 -0.00136
F7 0.01090 0.01330 -0.00676
F8 -0.00386 -0.00153 -0.00029
F9 -0.00077 0.00063 -0.00008
F10 0.00127 0.00003 0.00101
F11 0.02162 -0.00669 -0.00591
F12 0.00128 -0.00010 -0.00154
F13 0.00165 -0.00245 -0.00004
F14 0.00014 -0.00023 -0.00147
F15 -0.00237 -0.00058 -0.00361
F16 0.00038 0.00119 -0.00129
F17 0.00003 -0.00043 -0.00129
F18 0.00077 -0.00171 -0.00160
F19 -0.00036 0.00052 0.00132
F20 -0.07656 0.01612 0.29039
F21 -0.00049 -0.00098 -0.00067
F22 0.00014 -0.00091 0.00058
F23 0.00007 -0.00045 0.00068
F24 -0.00086 0.00036 -0.00131
F25 0.00023 0.00048 -0.00041
F26 0.00015 0.00032 -0.00068
F27 -0.00266 0.00037 -0.00172
F28 -0.01054 -0.00557 -0.00279
F29 0.00008 -0.00095 -0.00117
F30 0.00217 0.00180 0.00045
F31 -0.00216 0.00513 0.01414
F32 0.00128 0.00042 -0.00017
F33 0.00040 -0.00032 0.00030
F34 0.00081 -0.00082 0.00163
F35 0.00020 -0.00224 0.00067
F36 -0.00310 0.00105 -0.00376
Na1 -0.00221 -0.00083 -0.00233
Na2 0.00221 -0.00187 0.00332
Na3 -0.00137 -0.00017 0.00325
Na4 0.00075 -0.00119 0.00019
Si1 -0.00347 0.00399 -0.00001
Mn1 -0.00671 -0.00321 -0.00062
Se1 0.05863 -0.03563 -0.24252
Pt1 -0.00119 0.00044 0.00042
Pt2 -0.00236 -0.00130 0.00332
Pb1 0.00033 0.00082 -0.00178
Pb2 0.00092 0.00021 -0.00433
Pb3 -0.00011 0.00087 0.00424
Pb4 0.00042 0.00032 0.00398

F21 moved by 0.01500 0.00002 0.00000; energy -225.713987
C1 0.01011 0.00088 -0.00084
F1 0.00203 -0.00135 0.00037
F2 0.00993 -0.00046 -0.00630
F3 0.00302 0.00041 0.00063
F4 -0.00044 0.00111 0.00059
F5 -0.00803 0.00195 0.00223
F6 0.00013 0.00631 -0.00230
F7 -0.00063 0.00025 0.00003
F8 -0.00225 -0.00483 0.00008
F9 0.00050 0.00130 0.00059
F10 0.00259 -0.00023 -0.00148
F11 -0.00066 -0.00055 -0.00009
F12 0.00594 0.00669 0.00396
F13 0.00209 -0.00047 -0.00033
F14 -0.00042 -0.00033 -0.00002
F15 -0.00247 0.00298 -0.00011
F16 0.00152 -0.00004 0.00052
F17 -0.00485 0.00247 -0.00128
F18 0.00086 -0.00406 0.00481
F19 -0.00065 -0.00101 -0.00081
F20 -0.00073 0.00067 -0.00028
F21 -0.06756 -0.00059 -0.00567
F22 0.00138 -0.00017 -0.00082
F23 0.00050 -0.00071 0.00047
F24 0.00150 -0.00722 -0.00408
F25 0.00092 0.00089 -0.00026
F26 0.00372 0.00589 -0.00546
F27 -0.00212 0.00021 -0.00047
F28 -0.00035 0.00028 -0.00028
F29 0.00539 0.00012 -0.00313
F30 -0.00393 -0.00579 0.00186
F31 0.00025 0.00135 -0.00018
F32 0.00050 -0.00008 0.00031
F33 0.00001 0.00080 -0.00059
F34 -0.00060 0.00038 -0.00048
F35 0.00920 0.00080 0.00686
F36 -0.00206 0.00091 -0.00161
Na1 -0.00075 0.00022 0.00128
Na2 0.00157 -0.00047 -0.00017
Na3 -0.00061 -0.00022 -0.00043
Na4 -0.00057 0.00123 0.00018
Si1 -0.01407 0.00117 0.00421
Mn1 0.00499 -0.00147 0.00367
Se1 0.00335 -0.00314 0.00079
Pt1 -0.00578 -0.00228 -0.00064
Pt2 -0.00727 0.00087 0.00148
Pb1 0.00145 -0.00057 0.00009
Pb2 0.01071 0.00081 -0.00465
Pb3 0.02925 -0.00322 0.00754
Pb4 0.01342 -0.00172 0.00033

F21 moved by -0.01500 -0.00002 0.00000; energy -225.713983
C1 -0.00339 -0.00300 0.00272
F1 -0.00080 0.00185 -0.00026
F2 -0.01189 0.00131 0.00623
F3 -0.00333 -0.00058 -0.00041
F4 0.00002 0.00041 0.00024
F5 0.00885 -0.00141 -0.00274
F6 -0.00087 -0.00717 0.00215
F7 0.00005 -0.00050 0.00055
F8 -0.00059 0.00334 0.00105
F9 -0.00138 -0.00055 -0.00031
F10 -0.00135 0.00059 -0.00007
F11 -0.00043 -0.00044 0.00000
F12 -0.00632 -0.00879 -0.00390
F13 -0.00190 0.00026 0.00084
F14 0.00007 -0.00059 -0.00037
F15 0.00282 -0.00319 -0.00115
F16 -0.00073 0.00062 -0.00046
F17 0.00507 -0.00161 0.00054
F18 -0.00159 0.00480 -0.00685
F19 0.00046 0.00040 0.00074
F20 -0.00011 0.00024 -0.00097
F21 0.06917 0.00072 0.00839
F22 -0.00188 -0.00025 0.00043
F23 -0.00179 0.00042 -0.00007
F24 -0.00200 0.00738 0.00267
F25 -0.00152 -0.00228 0.00021
F26 -0.00326 -0.00335 0.00507
F27 0.00044 0.00197 0.00067
F28 0.00321 0.00060 0.00067
F29 -0.00554 -0.00041 0.00311
F30 0.00428 0.00549 -0.00166
F31 0.00069 0.00111 -0.00064
F32 0.00032 -0.00035 -0.00011
F33 0.00041 -0.00071 0.00004
F34 0.00092 -0.00142 0.00148
F35 -0.00893 -0.00040 -0.00748
F36 -0.00033 0.00179 -0.00219
Na1 0.00000 -0.00031 -0.00105
Na2 0.00028 -0.00036 0.00047
Na3 0.00094 0.00052 -0.00042
Na4 0.00117 0.00120 0.00030
Si1 0.01348 -0.00268 -0.00082
Mn1 -0.00632 0.00468 -0.00319
Se1 -0.00172 -0.00178 0.00299
Pt1 0.00609 0.00029 0.00198
Pt2 0.00576 0.00172 -0.00060
Pb1 -0.00131 -0.00005 -0.00107
Pb2 -0.01049 -0.00109 0.00342
Pb3 -0.03103 0.00225 -0.00983
Pb4 -0.01369 -0.00072 -0.00027

F21 moved by -0.00402 0.01445 0.00000; energy -225.714121
C1 0.00580 -0.01427 0.00320
F1 0.00031 0.00082 -0.00006
F2 -0.00466 -0.00060 0.00217
F3 -0.00119 -0.00147 -0.00053
F4 -0.00015 0.00012 0.00071
F5 0.00457 0.00135 0.00563
F6 0.00355 0.00068 0.00100
F7 0.00147 0.00116 0.00044
F8 -0.00421 0.01088 0.00319
F9 -0.00114 -0.00018 -0.00018
F10 0.00029 0.00039 -0.00010
F11 -0.00009 -0.00018 0.00068
F12 -0.00243 -0.00367 -0.00159
F13 -0.00036 -0.00034 0.00047
F14 -0.00026 0.00055 0.00025
F15 0.00090 0.00782 -0.00111
F16 0.00022 0.00070 -0.00021
F17 0.00251 -0.00046 -0.00589
F18 -0.00093 0.00134 -0.00199
F19 0.00018 -0.00103 -0.00078
F20 -0.00028 0.00076 0.00039
F21 0.01737 -0.04723 -0.00300
F22 -0.00075 -0.00086 -0.00002
F23 -0.00067 0.00018 -0.00015
F24 -0.00095 0.00245 0.00016
F25 -0.00053 -0.00066 -0.00028
F26 -0.00151 -0.00111 0.00291
F27 -0.00198 0.00257 -0.00081
F28 0.00244 0.00050 0.00061
F29 -0.00192 -0.00073 0.00028
F30 0.00093 0.01681 -0.00721
F31 0.00053 0.00121 -0.00040
F32 0.00087 -0.00062 -0.00072
F33 0.00046 -0.00045 -0.00025
F34 0.00010 0.00066 0.00024
F35 -0.00045 -0.00130 -0.00029
F36 -0.00129 0.00531 -0.00151
Na1 -0.00008 -0.00059 -0.00069
Na2 0.00083 -0.00108 -0.00014
Na3 -0.00065 -0.00071 -0.00017
Na4 0.00055 0.00075 0.00038
Si1 0.00263 0.00026 0.00096
Mn1 -0.00681 -0.00395 0.00130
Se1 -0.00088 -0.00225 -0.00008
Pt1 0.00235 0.00016 0.00159
Pt2 0.00099 0.00049 0.00034
Pb1 -0.00013 -0.00074 0.00109
Pb2 -0.00281 0.00835 -0.00530
Pb3 -0.00380 0.00982 0.00036
Pb4 -0.00894 0.00838 0.00523

F21 moved by 0.00402 -0.01445 0.00000; energy -225.714124
C1 0.00096 0.01185 -0.00120
F1 0.00092 -0.00028 0.00016
F2 0.00301 0.00139 -0.00249
F3 0.00092 0.00125 0.00078
F4 -0.00028 0.00141 0.00013
F5 -0.00379 -0.00084 -0.00636
F6 -0.00434 -0.00146 -0.00118
F7 -0.00209 -0.00142 0.00014
F8 0.00121 -0.01187 -0.00189
F9 0.00025 0.00091 0.00045
F10 0.00095 -0.00005 -0.00146
F11 -0.00098 -0.00079 -0.00074
F12 0.00211 0.00175 0.00173
F13 0.00054 0.00010 0.00005
F14 -0.00010 -0.00148 -0.00066
F15 -0.00044 -0.00770 -0.00020
F16 0.00054 -0.00010 0.00025
F17 -0.00227 0.00131 0.00502
F18 0.00022 -0.00070 0.00008
F19 -0.00040 0.00041 0.00071
F20 -0.00055 0.00016 -0.00160
F21 -0.01809 0.04676 0.00358
F22 0.00025 0.00048 -0.00040
F23 -0.00060 -0.00051 0.00059
F24 0.00042 -0.00218 -0.00152
F25 -0.00004 -0.00066 0.00022
F26 0.00194 0.00360 -0.00326
F27 0.00025 -0.00033 0.00097
F28 0.00044 0.00038 -0.00021
F29 0.00177 0.00044 -0.00037
F30 -0.00048 -0.01793 0.00775
F31 0.00041 0.00126 -0.00040
F32 -0.00007 0.00022 0.00098
F33 -0.00001 0.00049 -0.00024
F34 0.00019 -0.00170 0.00077
F35 0.00053 0.00162 -0.00060
F36 -0.00109 -0.00253 -0.00229
Na1 -0.00067 0.00050 0.00088
Na2 0.00102 0.00024 0.00045
Na3 0.00097 0.00102 -0.00066
Na4 0.00004 0.00166 0.00010
Si1 -0.00321 -0.00173 0.00248
Mn1 0.00571 0.00722 -0.00079
Se1 0.00249 -0.00270 0.00377
Pt1 -0.00209 -0.00204 -0.00034
Pt2 -0.00252 0.00193 0.00055
Pb1 0.00031 0.00011 -0.00207
Pb2 0.00298 -0.00847 0.00381
Pb3 0.00477 -0.01050 -0.00087
Pb4 0.00799 -0.01053 -0.00451

F21 moved by -0.00372 -0.00652 0.01299; energy -225.713996
C1 -0.00137 0.00164 0.00911
F1 -0.00097 0.00321 0.00126
F2 -0.01276 0.00199 0.00093
F3 -0.00170 -0.00327 0.00328
F4 0.00038 0.00400 0.00165
F5 0.00453 0.00506 0.00343
F6 -0.00437 -0.00146 -0.00352
F7 -0.00205 -0.00139 -0.00016
F8 -0.00082 0.00200 -0.00242
F9 -0.00084 -0.00116 0.00064
F10 0.00059 0.00133 0.00061
F11 0.00006 -0.00005 0.00075
F12 -0.00018 0.00261 0.00209
F13 -0.00004 0.00091 -0.00163
F14 0.00013 -0.00146 -0.00225
F15 0.00165 -0.00571 -0.00225
F16 -0.00104 0.00116 -0.00035
F17 0.00216 -0.00633 0.01364
F18 0.00084 -0.00100 0.00015
F19 -0.00207 -0.00399 -0.00120
F20 -0.00037 0.00100 0.00023
F21 0.01059 0.01706 -0.06639
F22 -0.00003 -0.00144 0.00047
F23 -0.00143 -0.00423 0.00581
F24 -0.00201 0.00732 0.00319
F25 0.00015 0.00035 0.00022
F26 -0.00274 -0.00354 0.00501
F27 -0.00071 0.00012 -0.00135
F28 0.00300 0.00084 0.00143
F29 0.00043 -0.00158 -0.00682
F30 0.00083 -0.01501 0.00187
F31 0.00076 0.00098 0.00022
F32 -0.00262 0.00288 0.00731
F33 0.00370 -0.00680 0.00493
F34 0.00004 -0.00147 0.00084
F35 0.00715 0.00165 -0.00209
F36 -0.00054 0.00043 -0.00315
Na1 -0.00011 -0.00069 -0.00175
Na2 0.00025 -0.00193 -0.00033
Na3 0.00088 0.00096 0.00040
Na4 0.00009 0.00144 0.00120
Si1 0.00175 0.00005 0.00717
Mn1 0.00434 0.00861 0.00370
Se1 -0.00148 -0.00525 -0.00108
Pt1 0.00034 0.00736 -0.00821
Pt2 0.00277 -0.00530 -0.00417
Pb1 0.00012 0.00392 -0.00800
Pb2 -0.00178 0.00198 0.01398
Pb3 0.00227 -0.00448 0.01386
Pb4 -0.00778 -0.00337 0.00786

F21 moved by 0.00372 0.00652 -0.01299; energy -225.713988
C1 0.00815 -0.00373 -0.00720
F1 0.00221 -0.00270 -0.00109
F2 0.01089 -0.00112 -0.00122
F3 0.00141 0.00302 -0.00296
F4 -0.00080 -0.00238 -0.00079
F5 -0.00380 -0.00457 -0.00397
F6 0.00360 0.00072 0.00328
F7 0.00145 0.00114 0.00073
F8 -0.00204 -0.00355 0.00349
F9 -0.00004 0.00188 -0.00035
F10 0.00065 -0.00098 -0.00218
F11 -0.00114 -0.00093 -0.00083
F12 -0.00006 -0.00444 -0.00190
F13 0.00024 -0.00112 0.00212
F14 -0.00048 0.00052 0.00183
F15 -0.00126 0.00562 0.00101
F16 0.00181 -0.00056 0.00040
F17 -0.00192 0.00732 -0.01489
F18 -0.00151 0.00157 -0.00199
F19 0.00184 0.00329 0.00105
F20 -0.00047 -0.00008 -0.00147
F21 -0.01169 -0.01651 0.06618
F22 -0.00047 0.00106 -0.00092
F23 0.00015 0.00381 -0.00525
F24 0.00148 -0.00712 -0.00460
F25 -0.00071 -0.00166 -0.00026
F26 0.00316 0.00601 -0.00534
F27 -0.00100 0.00204 0.00153
F28 -0.00012 0.00004 -0.00103
F29 -0.00057 0.00128 0.00670
F30 -0.00034 0.01425 -0.00167
F31 0.00018 0.00147 -0.00102
F32 0.00336 -0.00322 -0.00694
F33 -0.00318 0.00670 -0.00537
F34 0.00025 0.00044 0.00015
F35 -0.00701 -0.00130 0.00112
F36 -0.00186 0.00226 -0.00066
Na1 -0.00064 0.00060 0.00197
Na2 0.00160 0.00107 0.00061
Na3 -0.00055 -0.00064 -0.00126
Na4 0.00049 0.00098 -0.00070
Si1 -0.00231 -0.00155 -0.00361
Mn1 -0.00551 -0.00535 -0.00308
Se1 0.00310 0.00025 0.00481
Pt1 -0.00017 -0.00911 0.00931
Pt2 -0.00434 0.00771 0.00497
Pb1 0.00012 -0.00453 0.00700
Pb2 0.00198 -0.00244 -0.01291
Pb3 -0.00181 0.00366 -0.01465
Pb4 0.00770 0.00085 -0.00803

F22 moved by 0.01500 0.00002 0.00000; energy -225.713858
C1 0.00219 -0.00180 0.00106
F1 0.00051 0.00040 0.00069
F2 0.03016 0.02648 -0.02331
F3 0.00004 0.00011 -0.00141
F4 -0.00010 0.00001 0.00015
F5 0.00087 0.00004 -0.00033
F6 0.00017 -0.00100 -0.00052
F7 -0.00031 -0.00028 0.00024
F8 -0.00100 -0.00029 0.00027
F9 -0.00077 0.00078 -0.00063
F10 -0.00761 0.00860 0.00040
F11 -0.00039 -0.00045 -0.00013
F12 -0.00011 -0.00090 -0.00008
F13 -0.00279 -0.00015 0.00002
F14 -0.00001 -0.00071 -0.00061
F15 0.00069 -0.00014 -0.00067
F16 0.00051 0.00021 0.00002
F17 0.00206 -0.00366 0.00377
F18 -0.00170 -0.00006 -0.00097
F19 0.00426 -0.00215 -0.00088
F20 -0.00029 -0.00004 -0.00127
F21 0.00142 -0.00024 0.00106
F22 -0.08496 -0.01374 -0.00044
F23 0.00031 0.00008 0.00000
F24 -0.00029 0.00020 -0.00063
F25 0.00007 0.00054 0.00042
F26 0.00059 0.00156 -0.00023
F27 -0.00056 0.00124 0.00031
F28 0.00102 0.00029 0.00005
F29 -0.00984 -0.00206 0.00781
F30 0.00195 0.00061 0.00030
F31 -0.00034 0.00086 -0.00119
F32 0.00061 -0.00013 0.00030
F33 0.00691 0.00375 -0.00535
F34 0.00047 -0.00076 0.00063
F35 0.02488 -0.03053 0.01355
F36 -0.00106 0.00174 -0.00188
Na1 -0.00047 -0.00049 -0.00009
Na2 0.00098 -0.00020 0.00055
Na3 0.00029 0.00055 -0.00050
Na4 0.00250 0.00182 0.00093
Si1 0.04515 0.01103 -0.00278
Mn1 -0.00326 0.00301 0.00179
Se1 0.00105 -0.00108 0.00289
Pt1 -0.00017 -0.00197 0.00458
Pt2 -0.00106 0.00063 -0.00010
Pb1 0.00355 -0.00066 0.00270
Pb2 -0.01478 -0.00078 -0.00119
Pb3 0.00096 0.00022 0.00201
Pb4 -0.00232 -0.00050 -0.00119

F22 moved by -0.01500 -0.00002 0.00000; energy -225.713865
C1 0.00457 -0.00045 0.00089
F1 0.00073 0.00012 -0.00056
F2 -0.03112 -0.02484 0.02227
F3 -0.00034 -0.00034 0.00172
F4 -0.00032 0.00153 0.00069
F5 -0.00006 0.00049 -0.00027
F6 -0.00091 0.00025 0.00033
F7 -0.00029 0.00002 0.00033
F8 -0.00187 -0.00115 0.00083
F9 -0.00012 -0.00004 0.00092
F10 0.00870 -0.00866 -0.00203
F11 -0.00069 -0.00054 0.00005
F12 -0.00022 -0.00106 0.00021
F13 0.00297 -0.00012 0.00053
F14 -0.00034 -0.00022 0.00020
F15 -0.00032 -0.00003 -0.00061
F16 0.00025 0.00040 0.00002
F17 -0.00179 0.00447 -0.00455
F18 0.00098 0.00071 -0.00097
F19 -0.00435 0.00140 0.00075
F20 -0.00054 0.00095 0.00004
F21 -0.00183 -0.00011 -0.00032
F22 0.08460 0.01311 0.00006
F23 -0.00160 -0.00043 0.00047
F24 -0.00024 0.00004 -0.00075
F25 -0.00064 -0.00186 -0.00047
F26 -0.00017 0.00091 -0.00011
F27 -0.00113 0.00092 -0.00013
F28 0.00188 0.00058 0.00035
F29 0.00977 0.00162 -0.00732
F30 -0.00157 -0.00106 -0.00008
F31 0.00128 0.00157 0.00039
F32 0.00017 -0.00026 -0.00002
F33 -0.00666 -0.00391 0.00503
F34 -0.00018 -0.00029 0.00037
F35 -0.02511 0.03171 -0.01481
F36 -0.00133 0.00099 -0.00192
Na1 -0.00027 0.00043 0.00030
Na2 0.00088 -0.00064 -0.00025
Na3 0.00003 -0.00024 -0.00035
Na4 -0.00188 0.00066 -0.00036
Si1 -0.04603 -0.01310 0.00652
Mn1 0.00206 0.00029 -0.00122
Se1 0.00055 -0.00384 0.00083
Pt1 0.00044 0.00011 -0.00342
Pt2 -0.00045 0.00181 0.00097
Pb1 -0.00347 0.00002 -0.00367
Pb2 0.01501 0.00057 -0.00021
Pb3 -0.00018 -0.00090 -0.00266
Pb4 0.00121 -0.00168 0.00207

F22 moved by -0.00402 0.01445 0.00000; energy -225.712781
C1 0.00362 -0.00463 0.00326
F1 0.00038 0.00028 0.00163
F2 0.01737 0.00182 -0.01011
F3 0.00002 0.00029 -0.00213
F4 -0.00121 0.00493 0.00105
F5 0.00062 -0.00011 -0.00066
F6 -0.00098 -0.00129 0.00090
F7 -0.00133 0.00097 0.00078
F8 -0.00115 0.00048 -0.00071
F9 0.00029 -0.00051 0.00000
F10 0.01289 0.05607 0.01073
F11 0.00017 0.00030 0.00039
F12 -0.00073 -0.00190 -0.00002
F13 0.00117 0.00406 -0.00526
F14 -0.00042 0.00021 0.00069
F15 -0.00007 0.00042 -0.00101
F16 0.00077 -0.00008 0.00020
F17 -0.00234 0.00854 -0.00844
F18 0.00034 0.00183 -0.00210
F19 -0.00582 0.00025 0.00167
F20 -0.00110 0.00254 0.00116
F21 -0.00061 -0.00082 -0.00152
F22 0.00949 -0.23711 0.08021
F23 -0.00364 -0.00097 0.00067
F24 0.00044 0.00001 0.00052
F25 -0.00119 -0.00449 -0.00157
F26 0.00039 0.00217 -0.00052
F27 -0.00102 0.00142 -0.00053
F28 0.00014 0.00202 0.00074
F29 0.00168 -0.00562 -0.02081
F30 0.00020 -0.00142 0.00011
F31 0.00039 0.01223 -0.00507
F32 0.00082 -0.00045 0.00223
F33 0.00464 -0.00045 -0.00245
F34 -0.00017 0.00105 0.00010
F35 -0.03924 0.02937 -0.01824
F36 -0.00120 0.00284 -0.00184
Na1 -0.00212 -0.00391 -0.00125
Na2 0.00119 0.00002 -0.00067
Na3 0.00045 -0.00140 0.00079
Na4 0.00078 0.01066 0.00380
Si1 -0.00717 0.12939 -0.03954
Mn1 0.00246 -0.00089 -0.00277
Se1 0.00246 -0.01539 0.00177
Pt1 -0.00033 -0.00217 0.00416
Pt2 -0.00039 0.00316 -0.00295
Pb1 0.00363 -0.00119 0.00882
Pb2 0.00558 0.00939 -0.00482
Pb3 -0.00211 0.00075 0.00468
Pb4 0.00195 -0.00267 0.00408

F22 moved by 0.00402 -0.01445 0.00000; energy -225.712849
C1 0.00316 0.00240 -0.00131
F1 0.00085 0.00025 -0.00152
F2 -0.01925 -0.00131 0.00991
F3 -0.00031 -0.00051 0.00238
F4 0.00079 -0.00343 -0.00020
F5 0.00018 0.00065 0.00007
F6 0.00024 0.00055 -0.00109
F7 0.00075 -0.00122 -0.00021
F8 -0.00173 -0.00193 0.00182
F9 -0.00117 0.00125 0.00026
F10 -0.01114 -0.05387 -0.01179
F11 -0.00127 -0.00128 -0.00046
F12 0.00041 -0.00004 0.00016
F13 -0.00096 -0.00432 0.00574
F14 0.00007 -0.00114 -0.00110
F15 0.00044 -0.00059 -0.00026
F16 -0.00001 0.00067 -0.00016
F17 0.00259 -0.00773 0.00762
F18 -0.00105 -0.00117 0.00016
F19 0.00573 -0.00094 -0.00178
F20 0.00026 -0.00164 -0.00239
F21 0.00018 0.00046 0.00228
F22 -0.01049 0.22325 -0.07250
F23 0.00237 0.00062 -0.00020
F24 -0.00096 0.00023 -0.00188
F25 0.00062 0.00319 0.00154
F26 0.00004 0.00032 0.00019
F27 -0.00068 0.00074 0.00071
F28 0.00275 -0.00113 -0.00033
F29 -0.00176 0.00505 0.02123
F30 0.00021 0.00099 0.00012
F31 0.00056 -0.01006 0.00440
F32 -0.00003 0.00005 -0.00196
F33 -0.00416 0.00051 0.00193
F34 0.00046 -0.00208 0.00090
F35 0.03818 -0.02818 0.01674
F36 -0.00119 -0.00013 -0.00197
Na1 0.00135 0.00381 0.00145
Na2 0.00066 -0.00085 0.00097
Na3 -0.00014 0.00172 -0.00163
Na4 -0.00037 -0.00909 -0.00396
Si1 0.00788 -0.11839 0.03504
Mn1 -0.00372 0.00414 0.00335
Se1 -0.00085 0.01056 0.00192
Pt1 0.00058 0.00029 -0.00290
Pt2 -0.00115 -0.00071 0.00381
Pb1 -0.00344 0.00048 -0.00980
Pb2 -0.00537 -0.00953 0.00341
Pb3 0.00289 -0.00146 -0.00537
Pb4 -0.00305 0.00047 -0.00321

F22 moved by -0.00372 -0.00652 0.01299; energy -225.712824
C1 0.00379 0.00131 -0.00193
F1 0.00084 0.00101 0.00102
F2 -0.03989 -0.02234 0.01634
F3 -0.00042 -0.00100 0.00358
F4 0.00018 -0.00167 -0.00006
F5 -0.00015 0.00144 0.00091
F6 -0.00161 0.00136 -0.00034
F7 0.00008 -0.00031 -0.00010
F8 -0.00198 -0.00200 0.00191
F9 -0.00202 0.00025 0.00152
F10 0.00033 -0.01202 -0.01149
F11 -0.00136 -0.00115 -0.00060
F12 0.00082 0.00069 0.00068
F13 0.00031 -0.00624 0.00256
F14 -0.00017 -0.00061 -0.00034
F15 0.00003 -0.00032 -0.00008
F16 0.00013 0.00074 0.00026
F17 0.00369 -0.01228 0.01286
F18 -0.00087 -0.00210 0.00092
F19 0.00168 0.00021 -0.00281
F20 0.00001 -0.00109 -0.00233
F21 -0.00116 0.00016 0.00156
F22 0.02572 0.17034 -0.16241
F23 0.00409 0.00079 -0.00023
F24 -0.00068 0.00070 -0.00088
F25 0.00102 0.00409 0.00199
F26 -0.00046 -0.00057 0.00050
F27 -0.00070 0.00084 0.00090
F28 0.00199 -0.00072 -0.00012
F29 0.00577 -0.01523 0.06672
F30 0.00028 0.00062 -0.00025
F31 0.00004 -0.00737 0.00147
F32 0.00027 0.00033 -0.00060
F33 -0.00842 -0.00235 0.00298
F34 -0.00006 -0.00086 0.00004
F35 0.02136 -0.01355 0.00033
F36 -0.00124 0.00048 -0.00176
Na1 0.00026 0.00196 0.00132
Na2 0.00104 -0.00151 -0.00043
Na3 -0.00021 0.00127 -0.00190
Na4 0.00038 0.00163 0.00592
Si1 -0.01362 -0.08977 0.07872
Mn1 -0.00031 0.00069 0.00326
Se1 0.00060 0.00687 0.00235
Pt1 0.00141 0.00274 -0.00471
Pt2 -0.00194 -0.00239 0.00038
Pb1 -0.00276 0.00243 -0.00673
Pb2 0.00289 -0.00744 0.00650
Pb3 0.00704 -0.00007 -0.01063
Pb4 -0.00603 0.00195 -0.00664

F22 moved by 0.00372 0.00652 -0.01299; energy -225.712758
C1 0.00296 -0.00359 0.00383
F1 0.00040 -0.00050 -0.00087
F2 0.03931 0.02381 -0.01694
F3 0.00013 0.00079 -0.00332
F4 -0.00060 0.00319 0.00090
F5 0.00094 -0.00095 -0.00152
F6 0.00086 -0.00213 0.00020
F7 -0.00069 0.00007 0.00068
F8 -0.00089 0.00055 -0.00080
F9 0.00111 0.00049 -0.00120
F10 0.00078 0.01180 0.00991
F11 0.00027 0.00016 0.00051
F12 -0.00113 -0.00264 -0.00055
F13 -0.00014 0.00601 -0.00199
F14 -0.00018 -0.00031 -0.00005
F15 0.00034 0.00016 -0.00119
F16 0.00063 -0.00014 -0.00021
F17 -0.00341 0.01294 -0.01348
F18 0.00017 0.00274 -0.00286
F19 -0.00195 -0.00083 0.00269
F20 -0.00084 0.00199 0.00107
F21 0.00077 -0.00051 -0.00075
F22 -0.02717 -0.18416 0.17028
F23 -0.00528 -0.00112 0.00069
F24 0.00016 -0.00047 -0.00052
F25 -0.00159 -0.00536 -0.00201
F26 0.00088 0.00303 -0.00085
F27 -0.00098 0.00134 -0.00070
F28 0.00090 0.00158 0.00051
F29 -0.00631 0.01539 -0.06922
F30 0.00013 -0.00106 0.00048
F31 0.00090 0.00969 -0.00227
F32 0.00052 -0.00072 0.00085
F33 0.00866 0.00227 -0.00348
F34 0.00035 -0.00017 0.00096
F35 -0.02116 0.01374 -0.00098
F36 -0.00115 0.00226 -0.00204
Na1 -0.00100 -0.00201 -0.00109
Na2 0.00081 0.00067 0.00073
Na3 0.00053 -0.00097 0.00103
Na4 0.00020 0.00074 -0.00538
Si1 0.01341 0.10171 -0.08171
Mn1 -0.00088 0.00254 -0.00277
Se1 0.00100 -0.01173 0.00142
Pt1 -0.00114 -0.00457 0.00595
Pt2 0.00040 0.00481 0.00050
Pb1 0.00313 -0.00319 0.00606
Pb2 -0.00279 0.00725 -0.00788
Pb3 -0.00632 -0.00057 0.00994
Pb4 0.00497 -0.00408 0.00751

F23 moved by 0.01500 0.00002 0.00000; energy -225.712610
C1 0.00252 -0.00183 0.00180
F1 0.00090 -0.00029 -0.00098
F2 -0.00224 0.00030 0.00081
F3 -0.00409 0.00179 0.00244
F4 -0.00025 0.00002 0.00047
F5 0.00082 -0.00007 -0.00072
F6 -0.00001 -0.00202 0.00111
F7 -0.00046 -0.00005 0.00042
F8 -0.00130 -0.00043 0.00019
F9 0.00503 0.00056 -0.00122
F10 0.00073 -0.00038 -0.00016
F11 -0.00079 -0.00096 -0.00043
F12 -0.00160 -0.00371 -0.00008
F13 0.00003 -0.00038 0.00102
F14 -0.00036 -0.00009 0.00039
F15 0.00049 -0.00003 -0.00086
F16 -0.00074 0.00093 0.00078
F17 0.00242 0.00524 -0.00360
F18 0.03424 -0.02062 0.00678
F19 -0.00108 0.00165 0.00510
F20 -0.00029 0.00075 -0.00126
F21 0.00095 0.00010 -0.00003
F22 0.00070 -0.00301 0.00400
F23 -0.25348 0.12450 -0.03342
F24 0.00010 -0.00069 -0.00081
F25 0.00145 -0.00516 -0.00212
F26 -0.00760 0.00279 -0.00126
F27 -0.00060 0.00127 0.00002
F28 0.00226 0.00067 0.00002
F29 -0.00052 -0.00048 0.00130
F30 -0.00028 -0.00053 -0.00015
F31 0.00302 0.00836 0.00088
F32 0.00075 -0.00749 0.00039
F33 0.00277 -0.00036 -0.00235
F34 -0.00004 -0.00041 0.00031
F35 0.00036 -0.00029 0.00001
F36 -0.00109 0.00163 -0.00195
Na1 -0.00027 0.00094 0.00027
Na2 0.00049 -0.00060 -0.00012
Na3 0.00071 -0.00065 -0.00062
Na4 -0.00019 0.00107 0.00006
Si1 0.00009 0.00185 -0.00160
Mn1 0.00082 0.00081 -0.00210
Se1 -0.00151 -0.00331 0.00508
Pt1 0.21167 -0.10351 0.02498
Pt2 0.00102 0.00804 0.00333
Pb1 0.00141 -0.00897 0.00139
Pb2 0.00392 0.00061 -0.00254
Pb3 -0.00208 0.00341 -0.00543
Pb4 0.00120 -0.00099 0.00060

F23 moved by -0.01500 -0.00002 0.00000; energy -225.712698
C1 0.00421 -0.00041 0.00013
F1 0.00034 0.00081 0.00109
F2 0.00061 0.00053 -0.00114
F3 0.00363 -0.00186 -0.00221
F4 -0.00017 0.00147 0.00038
F5 0.00000 0.00059 0.00012
F6 -0.00072 0.00124 -0.00127
F7 -0.00012 -0.00021 0.00015
F8 -0.00158 -0.00102 0.00092
F9 -0.00605 0.00018 0.00152
F10 0.00051 0.00074 -0.00142
F11 -0.00031 -0.00003 0.00036
F12 0.00128 0.00177 0.00021
F13 0.00015 0.00015 -0.00051
F14 0.00000 -0.00084 -0.00080
F15 -0.00010 -0.00015 -0.00041
F16 0.00152 -0.00042 -0.00077
F17 -0.00211 -0.00447 0.00287
F18 -0.03453 0.02045 -0.00836
F19 0.00091 -0.00230 -0.00518
F20 -0.00054 0.00014 0.00001
F21 -0.00134 -0.00046 0.00087
F22 -0.00121 0.00269 -0.00451
F23 0.23853 -0.11390 0.03107
F24 -0.00060 0.00093 -0.00056
F25 -0.00211 0.00396 0.00217
F26 0.00774 -0.00013 0.00084
F27 -0.00109 0.00090 0.00018
F28 0.00065 0.00021 0.00038
F29 0.00035 0.00019 -0.00137
F30 0.00068 0.00011 0.00040
F31 -0.00209 -0.00607 -0.00176
F32 0.00014 0.00711 -0.00012
F33 -0.00236 0.00034 0.00188
F34 0.00034 -0.00062 0.00070
F35 -0.00029 0.00062 -0.00088
F36 -0.00129 0.00110 -0.00185
Na1 -0.00049 -0.00104 -0.00007
Na2 0.00139 -0.00022 0.00042
Na3 -0.00038 0.00096 -0.00018
Na4 0.00078 0.00136 0.00045
Si1 -0.00067 -0.00340 0.00510
Mn1 -0.00206 0.00245 0.00260
Se1 0.00311 -0.00146 -0.00135
Pt1 -0.19583 0.09139 -0.02093
Pt2 -0.00268 -0.00557 -0.00245
Pb1 -0.00291 0.00813 -0.00250
Pb2 -0.00372 -0.00068 0.00089
Pb3 0.00279 -0.00404 0.00468
Pb4 -0.00231 -0.00122 0.00030

F23 moved by -0.00402 0.01445 0.00000; energy -225.713019
C1 0.00406 -0.00092 0.00149
F1 -0.00001 0.00114 0.00182
F2 -0.00164 0.00049 -0.00116
F3 0.00191 -0.00083 -0.00113
F4 -0.00012 0.00302 0.00025
F5 0.00028 0.00096 -0.00011
F6 -0.00063 0.00078 -0.00072
F7 -0.00018 -0.00009 0.00048
F8 -0.00150 -0.00055 0.00031
F9 0.00049 -0.00609 0.00038
F10 0.00047 0.00029 -0.00111
F11 -0.00011 0.00030 0.00039
F12 0.00075 0.00124 0.00022
F13 0.00022 0.00028 -0.00049
F14 -0.00011 -0.00043 0.00010
F15 0.00002 -0.00012 -0.00064
F16 0.00080 0.00479 0.00421
F17 0.00006 -0.00008 -0.00065
F18 -0.03067 -0.00007 -0.00698
F19 0.00057 -0.00101 0.00168
F20 -0.00051 0.00072 0.00002
F21 -0.00106 -0.00005 -0.00403
F22 -0.00026 -0.00017 -0.00056
F23 0.17429 -0.15481 0.02312
F24 -0.00147 0.00149 -0.00073
F25 -0.00297 0.00109 0.00085
F26 -0.00440 0.00513 -0.00147
F27 -0.00122 0.00090 -0.00024
F28 0.00120 0.00073 0.00035
F29 0.00025 -0.00020 -0.00099
F30 0.00021 -0.00141 -0.00012
F31 -0.00094 -0.00110 -0.00089
F32 -0.00483 0.01418 -0.00091
F33 0.00082 -0.00216 0.00233
F34 0.00021 -0.00053 0.00080
F35 0.00234 0.00069 -0.00101
F36 -0.00128 0.00122 -0.00197
Na1 -0.00027 -0.00150 -0.00004
Na2 0.00037 -0.00057 0.00009
Na3 -0.00040 0.00108 -0.00071
Na4 0.00040 0.00123 -0.00020
Si1 -0.00088 -0.00063 0.00336
Mn1 -0.00026 0.00178 -0.00010
Se1 0.00174 -0.00599 -0.00004
Pt1 -0.14722 0.13698 -0.02270
Pt2 0.00218 -0.00609 -0.00401
Pb1 0.01120 0.01096 -0.00199
Pb2 -0.00280 0.00138 0.00588
Pb3 0.00223 -0.00402 0.00511
Pb4 -0.00136 -0.00348 0.00258

F23 moved by 0.00402 -0.01445 0.00000; energy -225.712979
C1 0.00269 -0.00133 0.00047
F1 0.00124 -0.00062 -0.00168
F2 -0.00001 0.00034 0.00084
F3 -0.00230 0.00065 0.00138
F4 -0.00030 -0.00148 0.00060
F5 0.00053 -0.00044 -0.00049
F6 -0.00010 -0.00156 0.00056
F7 -0.00041 -0.00017 0.00009
F8 -0.00138 -0.00089 0.00079
F9 -0.00142 0.00693 -0.00012
F10 0.00077 0.00005 -0.00046
F11 -0.00096 -0.00128 -0.00047
F12 -0.00107 -0.00320 -0.00009
F13 -0.00003 -0.00050 0.00100
F14 -0.00024 -0.00050 -0.00050
F15 0.00036 -0.00005 -0.00063
F16 0.00000 -0.00413 -0.00406
F17 0.00021 0.00094 -0.00015
F18 0.03082 0.00080 0.00522
F19 -0.00080 0.00038 -0.00174
F20 -0.00033 0.00019 -0.00125
F21 0.00065 -0.00029 0.00479
F22 -0.00023 -0.00024 0.00018
F23 -0.18739 0.15955 -0.02508
F24 0.00095 -0.00125 -0.00064
F25 0.00230 -0.00240 -0.00084
F26 0.00507 -0.00295 0.00117
F27 -0.00047 0.00127 0.00043
F28 0.00169 0.00016 0.00005
F29 -0.00041 -0.00010 0.00094
F30 0.00018 0.00095 0.00035
F31 0.00188 0.00359 0.00007
F32 0.00540 -0.01395 0.00110
F33 -0.00047 0.00224 -0.00283
F34 0.00009 -0.00050 0.00020
F35 -0.00221 -0.00036 0.00014
F36 -0.00111 0.00151 -0.00183
Na1 -0.00048 0.00140 0.00026
Na2 0.00148 -0.00026 0.00022
Na3 0.00072 -0.00077 -0.00012
Na4 0.00019 0.00119 0.00068
Si1 0.00028 -0.00083 0.00007
Mn1 -0.00095 0.00148 0.00059
Se1 -0.00016 0.00105 0.00380
Pt1 0.15867 -0.14479 0.02606
Pt2 -0.00370 0.00856 0.00482
Pb1 -0.01099 -0.01153 0.00103
Pb2 0.00297 -0.00151 -0.00731
Pb3 -0.00152 0.00335 -0.00580
Pb4 0.00030 0.00127 -0.00167

F23 moved by -0.00372 -0.00652 0.01299; energy -225.714122
C1 0.00433 -0.00070 -0.00142
F1 0.00087 0.00000 -0.00047
F2 0.00167 0.00010 0.00051
F3 0.00504 -0.00304 -0.00160
F4 -0.00028 -0.00070 0.00018
F5 0.00012 -0.00003 0.00001
F6 0.00000 -0.00075 0.00068
F7 0.00028 0.00033 0.00052
F8 -0.00169 -0.00147 0.00163
F9 -0.00193 0.00317 0.00069
F10 0.00051 0.00004 -0.00122
F11 -0.00097 -0.00086 -0.00040
F12 0.00009 -0.00074 0.00013
F13 -0.00004 -0.00075 0.00098
F14 -0.00036 0.00015 0.00086
F15 -0.00045 -0.00004 -0.00016
F16 0.00079 0.00296 0.00057
F17 -0.00265 -0.00241 0.00140
F18 0.01190 0.00365 -0.01402
F19 0.00142 0.00294 0.00522
F20 -0.00035 0.00002 -0.00119
F21 -0.00002 -0.00060 0.00790
F22 -0.00080 0.00116 -0.00194
F23 -0.01918 0.04028 -0.04338
F24 -0.00042 0.00019 -0.00089
F25 -0.00136 0.00116 0.00038
F26 0.00379 -0.00113 0.00018
F27 -0.00072 0.00113 0.00069
F28 0.00135 0.00019 -0.00004
F29 -0.00008 0.00020 0.00071
F30 0.00016 0.00139 0.00079
F31 0.00028 -0.00003 -0.00114
F32 0.00355 -0.00646 -0.00080
F33 -0.00965 0.00714 -0.00429
F34 0.00005 -0.00015 0.00031
F35 -0.00443 -0.00057 0.00029
F36 -0.00131 0.00139 -0.00161
Na1 -0.00046 0.00044 0.00058
Na2 0.00110 -0.00057 0.00021
Na3 -0.00037 -0.00030 -0.00175
Na4 0.00036 0.00105 0.00030
Si1 0.00053 -0.00155 0.00164
Mn1 -0.00064 -0.00088 -0.00223
Se1 0.00104 0.00054 0.00282
Pt1 0.01291 -0.04392 0.05438
Pt2 -0.00120 -0.00014 0.00312
Pb1 -0.00404 -0.00382 0.00400
Pb2 0.00188 -0.00050 -0.00630
Pb3 -0.00069 0.00106 -0.00400
Pb4 0.00005 0.00137 -0.00271

F23 moved by 0.00372 0.00652 -0.01299; energy -225.714103
C1 0.00244 -0.00158 0.00340
F1 0.00037 0.00051 0.00059
F2 -0.00338 0.00073 -0.00086
F3 -0.00511 0.00270 0.00192
F4 -0.00014 0.00229 0.00067
F5 0.00068 0.00055 -0.00062
F6 -0.00074 -0.00001 -0.00087
F7 -0.00089 -0.00059 0.00006
F8 -0.00119 0.00004 -0.00054
F9 0.00108 -0.00247 -0.00039
F10 0.00074 0.00031 -0.00033
F11 -0.00010 -0.00011 0.00034
F12 -0.00042 -0.00122 0.00000
F13 0.00023 0.00054 -0.00047
F14 0.00001 -0.00108 -0.00128
F15 0.00082 -0.00013 -0.00111
F16 -0.00001 -0.00236 -0.00056
F17 0.00276 0.00318 -0.00219
F18 -0.01266 -0.00290 0.01191
F19 -0.00169 -0.00367 -0.00538
F20 -0.00049 0.00091 -0.00002
F21 -0.00041 0.00025 -0.00734
F22 0.00031 -0.00158 0.00156
F23 0.01821 -0.04132 0.04506
F24 -0.00010 0.00004 -0.00049
F25 0.00078 -0.00250 -0.00044
F26 -0.00328 0.00356 -0.00057
F27 -0.00099 0.00104 -0.00052
F28 0.00152 0.00070 0.00044
F29 -0.00007 -0.00050 -0.00078
F30 0.00023 -0.00189 -0.00058
F31 0.00066 0.00252 0.00035
F32 -0.00282 0.00617 0.00111
F33 0.01046 -0.00737 0.00368
F34 0.00025 -0.00089 0.00070
F35 0.00467 0.00092 -0.00117
F36 -0.00108 0.00135 -0.00220
Na1 -0.00029 -0.00055 -0.00038
Na2 0.00075 -0.00025 0.00010
Na3 0.00068 0.00060 0.00091
Na4 0.00023 0.00138 0.00018
Si1 -0.00116 0.00009 0.00179
Mn1 -0.00056 0.00419 0.00276
Se1 0.00059 -0.00558 0.00088
Pt1 -0.01357 0.04288 -0.05369
Pt2 -0.00033 0.00262 -0.00227
Pb1 0.00431 0.00327 -0.00509
Pb2 -0.00164 0.00051 0.00470
Pb3 0.00149 -0.00178 0.00348
Pb4 -0.00116 -0.00354 0.00367

F24 moved by 0.01500 0.00002 0.00000; energy -225.712774
C1 0.00438 -0.00022 0.00004
F1 -0.00371 0.00292 0.00072
F2 -0.00149 0.00062 -0.00016
F3 -0.00066 -0.00216 0.00034
F4 0.00166 0.00091 0.00076
F5 0.01084 -0.00662 -0.00629
F6 0.00014 0.00052 -0.00007
F7 0.00036 0.00031 0.00142
F8 -0.00163 -0.00108 0.00103
F9 0.00048 -0.00006 -0.00059
F10 0.00016 0.00146 0.00188
F11 0.00178 -0.00003 0.00071
F12 0.00274 -0.00040 0.00125
F13 0.00014 -0.00080 0.00100
F14 0.00156 0.00063 0.00108
F15 -0.00039 -0.00028 -0.00032
F16 0.01865 -0.02119 0.01304
F17 0.00094 -0.00100 0.00031
F18 0.00036 -0.00017 -0.00080
F19 -0.00022 -0.00012 0.00030
F20 0.00020 0.00065 0.00034
F21 0.00157 -0.00040 -0.00126
F22 -0.00027 0.00053 -0.00034
F23 -0.00029 -0.00134 -0.00043
F24 -0.23190 0.11123 -0.07352
F25 -0.00810 0.00020 -0.00235
F26 -0.00046 0.00094 0.00014
F27 -0.00104 0.00086 0.00013
F28 0.01017 -0.00473 0.00559
F29 -0.00080 0.00012 -0.00107
F30 0.00064 0.00018 -0.00012
F31 0.00075 -0.00021 0.00007
F32 0.00123 -0.00099 -0.00206
F33 0.00034 -0.00001 -0.00029
F34 0.00026 -0.00088 0.00102
F35 0.00077 0.00041 -0.00043
F36 -0.00131 0.00104 -0.00181
Na1 0.00303 0.00182 -0.00441
Na2 -0.00780 -0.00525 0.00276
Na3 -0.00088 0.00330 -0.00367
Na4 0.00045 0.00079 -0.00070
Si1 -0.00012 -0.00154 0.00017
Mn1 -0.00204 0.00029 -0.00173
Se1 -0.00854 -0.00186 -0.00092
Pt1 -0.00122 0.00181 0.00108
Pt2 0.21087 -0.08973 0.05911
Pb1 0.00115 0.00159 0.00029
Pb2 -0.00091 -0.00039 0.00139
Pb3 -0.00349 -0.00011 0.00037
Pb4 0.00163 0.00840 0.00709

F24 moved by -0.01500 -0.00002 0.00000; energy -225.712844
C1 0.00239 -0.00203 0.00190
F1 0.00477 -0.00228 -0.00075
F2 -0.00017 0.00021 -0.00016
F3 0.00035 0.00191 -0.00008
F4 -0.00212 0.00068 0.00005
F5 -0.01036 0.00737 0.00589
F6 -0.00087 -0.00127 -0.00009
F7 -0.00095 -0.00055 -0.00083
F8 -0.00125 -0.00037 0.00007
F9 -0.00138 0.00075 0.00085
F10 0.00110 -0.00109 -0.00341
F11 -0.00290 -0.00096 -0.00079
F12 -0.00299 -0.00159 -0.00109
F13 0.00005 0.00056 -0.00047
F14 -0.00190 -0.00155 -0.00143
F15 0.00076 0.00011 -0.00095
F16 -0.01741 0.02111 -0.01254
F17 -0.00065 0.00182 -0.00110
F18 -0.00107 0.00083 -0.00115
F19 0.00000 -0.00052 -0.00038
F20 -0.00104 0.00027 -0.00158
F21 -0.00191 0.00005 0.00197
F22 -0.00022 -0.00091 -0.00009
F23 -0.00099 0.00098 0.00089
F24 0.21876 -0.10214 0.06671
F25 0.00733 -0.00138 0.00221
F26 0.00086 0.00150 -0.00049
F27 -0.00066 0.00131 0.00005
F28 -0.00735 0.00575 -0.00532
F29 0.00062 -0.00042 0.00100
F30 -0.00023 -0.00062 0.00035
F31 0.00019 0.00270 -0.00088
F32 -0.00051 0.00064 0.00235
F33 0.00013 0.00001 -0.00020
F34 0.00005 -0.00017 -0.00001
F35 -0.00063 -0.00008 -0.00045
F36 -0.00108 0.00169 -0.00200
Na1 -0.00384 -0.00188 0.00453
Na2 0.00946 0.00436 -0.00242
Na3 0.00119 -0.00294 0.00279
Na4 0.00015 0.00162 0.00119
Si1 -0.00048 0.00005 0.00326
Mn1 0.00080 0.00296 0.00219
Se1 0.01022 -0.00316 0.00470
Pt1 0.00151 -0.00360 0.00018
Pt2 -0.19919 0.08354 -0.05300
Pb1 -0.00097 -0.00223 -0.00130
Pb2 0.00111 0.00021 -0.00279
Pb3 0.00424 -0.00063 -0.00104
Pb4 -0.00292 -0.01064 -0.00623

F24 moved by -0.00402 0.01445 0.00000; energy -225.713170
C1 0.00334 -0.00362 0.00233
F1 0.00452 -0.00349 -0.00129
F2 -0.00074 0.00059 0.00067
F3 0.00166 0.00314 -0.00106
F4 -0.00085 -0.00134 0.00100
F5 -0.00731 0.00159 0.00267
F6 -0.00075 -0.00175 -0.00005
F7 -0.00098 -0.00058 -0.00086
F8 -0.00134 0.00000 -0.00010
F9 0.00040 0.00344 0.00133
F10 0.00131 0.00041 0.00162
F11 -0.00148 -0.00098 -0.00069
F12 0.00272 -0.00908 0.00193
F13 0.00025 0.00055 0.00058
F14 -0.00128 -0.00164 -0.00315
F15 0.00021 0.00050 -0.00087
F16 -0.02686 0.00260 -0.01126
F17 -0.00392 0.00445 -0.00451
F18 -0.00088 0.00098 -0.00138
F19 -0.00006 -0.00077 -0.00068
F20 -0.00089 0.00006 -0.00140
F21 -0.00778 0.00024 0.00707
F22 -0.00016 -0.00047 0.00046
F23 -0.00152 0.00129 0.00085
F24 0.15817 -0.13892 0.04750
F25 -0.00447 0.00405 -0.00086
F26 0.00269 0.00598 -0.00048
F27 -0.00088 0.00155 -0.00016
F28 -0.00852 0.00490 -0.00573
F29 0.00222 -0.00030 0.00286
F30 -0.00050 -0.00120 0.00028
F31 0.00042 0.00247 -0.00049
F32 -0.00157 0.00106 0.00268
F33 0.00032 0.00017 -0.00085
F34 -0.00007 0.00001 -0.00040
F35 0.00006 0.00019 0.00040
F36 -0.00120 0.00226 -0.00197
Na1 -0.00090 0.00236 -0.00036
Na2 0.00379 0.00340 -0.00119
Na3 0.00091 -0.00348 0.00246
Na4 0.00012 0.00190 0.00126
Si1 -0.00141 -0.00227 -0.00177
Mn1 0.00066 0.00397 0.00379
Se1 0.00775 0.00004 0.00351
Pt1 -0.00155 -0.00722 0.00098
Pt2 -0.12461 0.12451 -0.04074
Pb1 -0.00031 -0.00569 -0.00099
Pb2 0.00132 0.00024 -0.00498
Pb3 0.00427 0.00063 -0.00005
Pb4 0.00566 0.00324 0.00222

F24 moved by 0.00402 -0.01445 0.00000; energy -225.713133
C1 0.00344 0.00133 -0.00039
F1 -0.00344 0.00405 0.00129
F2 -0.00092 0.00024 -0.00098
F3 -0.00193 -0.00333 0.00129
F4 0.00044 0.00286 -0.00014
F5 0.00796 -0.00108 -0.00321
F6 0.00002 0.00097 -0.00012
F7 0.00038 0.00033 0.00143
F8 -0.00155 -0.00144 0.00120
F9 -0.00127 -0.00267 -0.00105
F10 -0.00006 -0.00001 -0.00313
F11 0.00037 -0.00001 0.00061
F12 -0.00316 0.00717 -0.00188
F13 -0.00005 -0.00078 -0.00004
F14 0.00094 0.00071 0.00274
F15 0.00015 -0.00066 -0.00040
F16 0.02820 -0.00185 0.01157
F17 0.00413 -0.00358 0.00364
F18 0.00017 -0.00032 -0.00057
F19 -0.00016 0.00011 0.00057
F20 0.00004 0.00085 0.00017
F21 0.00723 -0.00059 -0.00620
F22 -0.00033 0.00009 -0.00087
F23 0.00023 -0.00163 -0.00038
F24 -0.16827 0.14304 -0.05296
F25 0.00411 -0.00562 0.00094
F26 -0.00222 -0.00340 0.00013
F27 -0.00082 0.00063 0.00035
F28 0.01118 -0.00389 0.00592
F29 -0.00233 0.00000 -0.00286
F30 0.00089 0.00074 -0.00005
F31 0.00051 -0.00001 -0.00031
F32 0.00235 -0.00143 -0.00239
F33 0.00015 -0.00016 0.00035
F34 0.00037 -0.00105 0.00141
F35 0.00009 0.00014 -0.00125
F36 -0.00119 0.00048 -0.00183
Na1 0.00017 -0.00241 0.00045
Na2 -0.00203 -0.00427 0.00153
Na3 -0.00060 0.00378 -0.00331
Na4 0.00047 0.00053 -0.00077
Si1 0.00078 0.00073 0.00510
Mn1 -0.00188 -0.00068 -0.00327
Se1 -0.00608 -0.00493 0.00022
Pt1 0.00178 0.00532 0.00027
Pt2 0.13254 -0.12686 0.04515
Pb1 0.00050 0.00502 0.00002
Pb2 -0.00111 -0.00041 0.00351
Pb3 -0.00350 -0.00130 -0.00055
Pb4 -0.00670 -0.00482 -0.00085

F24 moved by -0.00372 -0.00652 0.01299; energy -225.713919
C1 0.00380 -0.00014 -0.00076
F1 0.00842 -0.00335 0.00233
F2 -0.00136 0.00084 0.00057
F3 0.00057 0.00034 -0.00054
F4 -0.00013 0.00171 -0.00007
F5 -0.00264 0.00338 -0.00004
F6 -0.00011 -0.00044 0.00042
F7 -0.00021 -0.00021 0.00082
F8 -0.00162 -0.00116 0.00129
F9 -0.00113 -0.00131 -0.00059
F10 0.00165 0.00325 0.00390
F11 -0.00165 -0.00068 0.00033
F12 -0.00337 0.00295 -0.00199
F13 0.00017 -0.00027 0.00133
F14 -0.00037 -0.00019 0.00158
F15 -0.00011 -0.00018 -0.00030
F16 0.01519 0.00213 -0.01176
F17 -0.00132 0.00141 -0.00186
F18 -0.00037 0.00010 -0.00120
F19 -0.00019 -0.00010 0.00045
F20 -0.00029 0.00067 0.00009
F21 -0.00037 -0.00034 0.00100
F22 -0.00023 0.00075 -0.00008
F23 -0.00048 -0.00047 -0.00006
F24 -0.05191 0.05242 -0.07667
F25 0.00449 -0.00325 0.00062
F26 -0.00104 -0.00272 -0.00138
F27 -0.00077 0.00099 0.00045
F28 0.00881 -0.00320 0.00328
F29 0.00004 0.00021 0.00074
F30 0.00011 -0.00001 0.00056
F31 0.00052 0.00005 -0.00017
F32 -0.00511 0.00347 -0.00449
F33 0.00029 -0.00007 -0.00051
F34 0.00054 -0.00177 0.00182
F35 0.00077 0.00052 0.00007
F36 -0.00126 0.00104 -0.00170
Na1 -0.00228 -0.00249 0.00633
Na2 0.00146 -0.00107 0.00237
Na3 -0.00012 0.00110 -0.00161
Na4 0.00027 0.00114 -0.00065
Si1 -0.00086 -0.00336 -0.00233
Mn1 -0.00084 0.00201 -0.00286
Se1 -0.00180 -0.00300 0.00139
Pt1 0.00165 0.00208 0.00234
Pt2 0.03291 -0.05268 0.07022
Pb1 0.00051 0.00053 0.00133
Pb2 0.00009 -0.00082 -0.00132
Pb3 0.00121 -0.00090 -0.00058
Pb4 -0.00154 0.00104 0.00801

F24 moved by 0.00372 0.00652 -0.01299; energy -225.713927
C1 0.00294 -0.00211 0.00273
F1 -0.00685 0.00377 -0.00193
F2 -0.00028 -0.00002 -0.00091
F3 -0.00088 -0.00056 0.00081
F4 -0.00030 -0.00018 0.00092
F5 0.00344 -0.00285 -0.00058
F6 -0.00063 -0.00032 -0.00061
F7 -0.00039 -0.00005 -0.00025
F8 -0.00126 -0.00028 -0.00020
F9 0.00025 0.00207 0.00088
F10 -0.00043 -0.00296 -0.00554
F11 0.00061 -0.00030 -0.00041
F12 0.00308 -0.00489 0.00218
F13 0.00002 0.00004 -0.00083
F14 0.00000 -0.00075 -0.00200
F15 0.00050 0.00001 -0.00098
F16 -0.01428 -0.00148 0.01167
F17 0.00158 -0.00057 0.00106
F18 -0.00035 0.00057 -0.00075
F19 -0.00003 -0.00056 -0.00055
F20 -0.00055 0.00025 -0.00133
F21 0.00000 -0.00002 -0.00027
F22 -0.00027 -0.00115 -0.00034
F23 -0.00080 0.00013 0.00054
F24 0.05043 -0.05256 0.07695
F25 -0.00492 0.00175 -0.00066
F26 0.00150 0.00529 0.00105
F27 -0.00093 0.00118 -0.00027
F28 -0.00608 0.00418 -0.00296
F29 -0.00022 -0.00050 -0.00081
F30 0.00029 -0.00043 -0.00033
F31 0.00042 0.00243 -0.00064
F32 0.00598 -0.00399 0.00476
F33 0.00018 0.00007 0.00003
F34 -0.00025 0.00076 -0.00083
F35 -0.00065 -0.00019 -0.00095
F36 -0.00113 0.00168 -0.00211
Na1 0.00180 0.00282 -0.00720
Na2 0.00035 0.00020 -0.00206
Na3 0.00045 -0.00081 0.00080
Na4 0.00032 0.00128 0.00114
Si1 0.00027 0.00190 0.00583
Mn1 -0.00035 0.00124 0.00342
Se1 0.00341 -0.00194 0.00234
Pt1 -0.00140 -0.00399 -0.00113
Pt2 -0.03431 0.05535 -0.06987
Pb1 -0.00033 -0.00116 -0.00234
Pb2 0.00010 0.00065 -0.00008
Pb3 -0.00049 0.00021 -0.00005
Pb4 0.00045 -0.00324 -0.00721

F25 moved by 0.01500 0.00002 0.00000; energy -225.713618
C1 0.00833 -0.00216 0.00541
F1 -0.00173 -0.00159 0.00241
F2 -0.00121 0.00042 0.00060
F3 0.00010 0.00015 -0.00024
F4 0.00042 0.00108 0.00011
F5 0.00127 0.00004 -0.00028
F6 0.00032 -0.00122 0.00093
F7 0.00005 -0.00006 0.00054
F8 -0.00194 -0.00014 -0.00073
F9 0.00390 0.00416 0.00166
F10 0.00040 -0.00009 -0.00019
F11 0.00022 -0.00008 -0.00067
F12 -0.00056 0.02359 0.00096
F13 0.00014 0.00014 0.00046
F14 0.00087 -0.00097 -0.00112
F15 -0.00131 -0.00042 0.00037
F16 0.00194 0.00345 -0.00051
F17 -0.00060 0.00273 -0.00272
F18 0.00024 0.00120 -0.00124
F19 -0.00123 -0.00023 0.00160
F20 -0.00025 0.00064 -0.00107
F21 0.00101 -0.00009 0.00128
F22 0.00011 -0.00105 0.00099
F23 0.00118 -0.00244 -0.00164
F24 -0.00799 -0.00647 -0.00079
F25 -0.11739 -0.12542 0.01458
F26 0.00069 0.00333 -0.00040
F27 -0.00067 0.00440 -0.00580
F28 0.00237 0.00087 0.00004
F29 -0.00019 0.00009 0.00079
F30 -0.00001 -0.00072 0.00012
F31 0.00215 0.00512 0.00002
F32 0.00076 0.00008 -0.00140
F33 0.00054 -0.00008 -0.00025
F34 0.00024 -0.00057 0.00045
F35 0.00041 0.00015 -0.00017
F36 -0.00174 0.00129 -0.00246
Na1 0.00032 -0.00025 0.00083
Na2 -0.00469 0.00291 0.00008
Na3 -0.00082 0.00045 -0.00099
Na4 0.00029 0.00136 -0.00064
Si1 -0.00008 -0.00051 -0.00042
Mn1 -0.00154 0.00262 -0.00032
Se1 -0.00232 -0.00605 0.00467
Pt1 -0.00278 -0.00469 0.00034
Pt2 0.12175 0.10616 -0.00697
Pb1 0.00164 -0.00590 -0.00456
Pb2 -0.00025 0.00093 -0.00061
Pb3 -0.00363 -0.00363 -0.00378
Pb4 0.00128 -0.00258 0.00083

F25 moved by -0.01500 -0.00002 0.00000; energy -225.713641
C1 -0.00165 -0.00013 -0.00345
F1 0.00295 0.00201 -0.00227
F2 -0.00044 0.00041 -0.00093
F3 -0.00040 -0.00037 0.00050
F4 -0.00085 0.00049 0.00073
F5 -0.00047 0.00049 -0.00033
F6 -0.00105 0.00046 -0.00110
F7 -0.00065 -0.00020 0.00004
F8 -0.00093 -0.00130 0.00184
F9 -0.00493 -0.00352 -0.00143
F10 0.00084 0.00044 -0.00137
F11 -0.00130 -0.00090 0.00059
F12 0.00007 -0.02508 -0.00081
F13 0.00005 -0.00036 0.00006
F14 -0.00123 0.00005 0.00075
F15 0.00170 0.00025 -0.00165
F16 -0.00105 -0.00267 0.00055
F17 0.00084 -0.00186 0.00189
F18 -0.00091 -0.00054 -0.00072
F19 0.00100 -0.00042 -0.00169
F20 -0.00059 0.00028 -0.00016
F21 -0.00143 -0.00026 -0.00051
F22 -0.00060 0.00064 -0.00139
F23 -0.00237 0.00203 0.00205
F24 0.00742 0.00670 -0.00063
F25 0.11395 0.11759 -0.01438
F26 -0.00029 -0.00088 0.00006
F27 -0.00101 -0.00229 0.00609
F28 0.00051 0.00002 0.00036
F29 0.00003 -0.00039 -0.00085
F30 0.00040 0.00027 0.00011
F31 -0.00118 -0.00258 -0.00080
F32 0.00001 -0.00047 0.00169
F33 -0.00007 0.00008 -0.00025
F34 0.00006 -0.00046 0.00056
F35 -0.00028 0.00018 -0.00071
F36 -0.00064 0.00145 -0.00135
Na1 -0.00108 0.00017 -0.00062
Na2 0.00659 -0.00378 0.00022
Na3 0.00115 -0.00014 0.00014
Na4 0.00029 0.00106 0.00113
Si1 -0.00052 -0.00097 0.00386
Mn1 0.00034 0.00064 0.00081
Se1 0.00392 0.00103 -0.00091
Pt1 0.00306 0.00290 0.00089
Pt2 -0.12018 -0.09771 0.00743
Pb1 -0.00157 0.00539 0.00369
Pb2 0.00045 -0.00111 -0.00080
Pb3 0.00435 0.00293 0.00313
Pb4 -0.00234 0.00038 0.00007

F25 moved by -0.00402 0.01445 0.00000; energy -225.713278
C1 0.00224 0.00051 0.00735
F1 0.00048 0.00148 0.00134
F2 -0.00114 0.00014 0.00075
F3 -0.00019 0.00068 -0.00054
F4 -0.00007 0.00320 -0.00051
F5 0.00132 0.00167 0.00007
F6 0.00034 -0.00112 0.00130
F7 -0.00042 -0.00020 0.00081
F8 -0.00118 -0.00021 -0.00107
F9 0.00134 -0.00006 0.00006
F10 0.00021 -0.00067 -0.00163
F11 0.00075 0.00030 -0.00087
F12 0.02759 0.01869 0.00095
F13 -0.00001 0.00028 0.00013
F14 -0.00045 -0.00027 0.00147
F15 0.00071 0.00054 -0.00347
F16 0.00076 -0.00812 0.00226
F17 -0.00111 0.00596 -0.00416
F18 0.00050 0.00291 -0.00285
F19 -0.00254 0.00056 0.00410
F20 -0.00032 0.00130 -0.00129
F21 0.00099 0.00023 0.00192
F22 0.00081 -0.00347 0.00328
F23 -0.00547 0.00093 0.00174
F24 0.00263 0.00711 -0.00074
F25 -0.08944 -0.19402 0.00210
F26 0.00017 0.00314 -0.00063
F27 0.00107 0.00337 -0.00529
F28 0.00184 0.00159 -0.00023
F29 -0.00008 0.00024 0.00152
F30 -0.00024 -0.00056 0.00064
F31 0.00456 0.01277 0.00190
F32 -0.00096 -0.00520 -0.00293
F33 0.00069 -0.00027 -0.00007
F34 0.00021 -0.00052 0.00068
F35 0.00019 -0.00010 -0.00017
F36 -0.00114 -0.00004 -0.00237
Na1 0.00021 -0.00102 0.00180
Na2 0.00220 0.00063 0.00033
Na3 0.00082 0.00094 -0.00037
Na4 -0.00002 0.00143 -0.00199
Si1 0.00041 0.00166 -0.00006
Mn1 -0.00016 0.00115 -0.00406
Se1 -0.00250 -0.01276 0.00745
Pt1 0.00124 -0.00415 0.00229
Pt2 0.05842 0.16941 -0.00589
Pb1 -0.00366 0.00186 0.00078
Pb2 -0.00001 0.00187 -0.00171
Pb3 -0.00453 -0.00611 -0.00441
Pb4 0.00295 -0.00771 0.00036

F25 moved by 0.00402 -0.01445 0.00000; energy -225.713322
C1 0.00451 -0.00285 -0.00538
F1 0.00077 -0.00097 -0.00123
F2 -0.00051 0.00070 -0.00108
F3 -0.00011 -0.00089 0.00080
F4 -0.00036 -0.00169 0.00136
F5 -0.00051 -0.00116 -0.00067
F6 -0.00108 0.00036 -0.00147
F7 -0.00018 -0.00006 -0.00025
F8 -0.00169 -0.00122 0.00217
F9 -0.00222 0.00085 0.00024
F10 0.00104 0.00103 0.00008
F11 -0.00185 -0.00129 0.00079
F12 -0.02730 -0.02040 -0.00081
F13 0.00020 -0.00050 0.00039
F14 0.00010 -0.00068 -0.00191
F15 -0.00034 -0.00071 0.00225
F16 -0.00004 0.00862 -0.00218
F17 0.00136 -0.00520 0.00333
F18 -0.00122 -0.00226 0.00091
F19 0.00235 -0.00123 -0.00425
F20 -0.00051 -0.00040 0.00005
F21 -0.00141 -0.00058 -0.00115
F22 -0.00132 0.00313 -0.00374
F23 0.00428 -0.00131 -0.00133
F24 -0.00302 -0.00651 -0.00072
F25 0.08236 0.18525 -0.00113
F26 0.00027 -0.00064 0.00029
F27 -0.00282 -0.00119 0.00556
F28 0.00104 -0.00072 0.00063
F29 -0.00008 -0.00054 -0.00158
F30 0.00064 0.00011 -0.00041
F31 -0.00367 -0.01043 -0.00274
F32 0.00162 0.00468 0.00326
F33 -0.00023 0.00028 -0.00042
F34 0.00009 -0.00052 0.00031
F35 -0.00006 0.00043 -0.00070
F36 -0.00125 0.00280 -0.00145
Na1 -0.00096 0.00095 -0.00160
Na2 -0.00037 -0.00143 -0.00004
Na3 -0.00050 -0.00065 -0.00046
Na4 0.00061 0.00100 0.00250
Si1 -0.00102 -0.00319 0.00351
Mn1 -0.00107 0.00216 0.00465
Se1 0.00411 0.00791 -0.00372
Pt1 -0.00099 0.00226 -0.00108
Pt2 -0.05392 -0.15927 0.00624
Pb1 0.00378 -0.00296 -0.00221
Pb2 0.00021 -0.00206 0.00028
Pb3 0.00526 0.00540 0.00373
Pb4 -0.00403 0.00556 0.00053

F25 moved by -0.00372 -0.00652 0.01299; energy -225.713531
C1 0.00351 0.00260 -0.00991
F1 0.00499 0.00476 -0.00372
F2 -0.00077 0.00030 -0.00051
F3 0.00006 -0.00067 -0.00018
F4 -0.00061 0.00063 0.00086
F5 -0.00037 0.00014 -0.00066
F6 -0.00085 0.00046 -0.00080
F7 -0.00015 0.00021 0.00053
F8 -0.00180 -0.00239 0.00358
F9 -0.00217 -0.00086 -0.00090
F10 0.00086 0.00034 0.00003
F11 -0.00069 -0.00071 0.00086
F12 -0.01009 -0.01498 -0.01508
F13 0.00008 -0.00084 0.00075
F14 -0.00117 0.00043 0.00091
F15 0.00050 -0.00197 0.00290
F16 0.00033 0.00491 -0.00133
F17 -0.00028 -0.00161 -0.00202
F18 0.00038 -0.00004 -0.00123
F19 -0.00001 -0.00010 -0.00002
F20 -0.00059 0.00073 0.00058
F21 -0.00140 -0.00067 -0.00060
F22 -0.00047 0.00029 -0.00076
F23 -0.00096 0.00038 0.00022
F24 -0.00067 -0.00184 -0.00126
F25 0.09181 0.13198 -0.05644
F26 0.00001 0.00004 -0.00010
F27 -0.00447 -0.00553 0.00936
F28 0.00099 0.00030 0.00042
F29 0.00003 -0.00026 -0.00044
F30 0.00030 0.00042 0.00030
F31 0.00082 0.00129 0.00101
F32 -0.00334 -0.00552 0.00001
F33 0.00026 0.00004 -0.00039
F34 -0.00013 -0.00033 0.00079
F35 0.00011 0.00005 -0.00029
F36 -0.00126 0.00115 0.00042
Na1 -0.00071 0.00046 -0.00101
Na2 0.00285 -0.00228 0.00150
Na3 -0.00065 0.00005 -0.00059
Na4 0.00001 0.00050 -0.00003
Si1 -0.00074 -0.00058 0.00095
Mn1 0.00032 -0.00040 -0.00066
Se1 0.00247 -0.00161 -0.00095
Pt1 0.00040 0.00165 0.00135
Pt2 -0.07978 -0.12304 0.05607
Pb1 0.00051 0.00884 0.01346
Pb2 0.00046 -0.00068 -0.00145
Pb3 0.00398 0.00300 0.00335
Pb4 -0.00191 0.00090 0.00121

F25 moved by 0.00372 0.00652 -0.01299; energy -225.713511
C1 0.00324 -0.00482 0.01173
F1 -0.00381 -0.00425 0.00386
F2 -0.00088 0.00052 0.00018
F3 -0.00035 0.00046 0.00043
F4 0.00019 0.00094 -0.00002
F5 0.00118 0.00038 0.00005
F6 0.00012 -0.00123 0.00064
F7 -0.00044 -0.00045 0.00005
F8 -0.00108 0.00092 -0.00243
F9 0.00128 0.00160 0.00116
F10 0.00038 0.00001 -0.00159
F11 -0.00037 -0.00026 -0.00092
F12 0.00996 0.01335 0.01560
F13 0.00011 0.00061 -0.00023
F14 0.00081 -0.00135 -0.00130
F15 -0.00009 0.00173 -0.00406
F16 0.00042 -0.00439 0.00135
F17 0.00053 0.00242 0.00115
F18 -0.00109 0.00071 -0.00073
F19 -0.00024 -0.00055 -0.00003
F20 -0.00025 0.00020 -0.00179
F21 0.00099 0.00031 0.00137
F22 -0.00002 -0.00071 0.00036
F23 -0.00033 -0.00074 0.00025
F24 0.00014 0.00215 -0.00012
F25 -0.09593 -0.13837 0.05493
F26 0.00041 0.00245 -0.00024
F27 0.00255 0.00740 -0.00879
F28 0.00189 0.00059 -0.00002
F29 -0.00020 -0.00004 0.00039
F30 0.00010 -0.00087 -0.00007
F31 0.00017 0.00129 -0.00178
F32 0.00441 0.00543 0.00013
F33 0.00021 -0.00004 -0.00010
F34 0.00042 -0.00069 0.00021
F35 0.00002 0.00027 -0.00057
F36 -0.00114 0.00158 -0.00415
Na1 -0.00004 -0.00055 0.00121
Na2 -0.00101 0.00145 -0.00119
Na3 0.00096 0.00025 -0.00025
Na4 0.00057 0.00191 0.00050
Si1 0.00015 -0.00087 0.00247
Mn1 -0.00152 0.00364 0.00114
Se1 -0.00088 -0.00344 0.00469
Pt1 -0.00012 -0.00353 -0.00009
Pt2 0.08169 0.13044 -0.05470
Pb1 -0.00042 -0.00962 -0.01431
Pb2 -0.00027 0.00054 0.00002
Pb3 -0.00326 -0.00369 -0.00400
Pb4 0.00084 -0.00309 -0.00029

F26 moved by 0.01500 0.00002 0.00000; energy -225.713558
C1 0.00244 -0.00084 0.00042
F1 -0.00012 0.00134 0.00044
F2 -0.00108 0.00038 -0.00049
F3 -0.00296 -0.00287 0.00141
F4 -0.00002 0.00213 0.00003
F5 0.00215 0.00089 0.00023
F6 -0.00025 -0.00046 0.00009
F7 -0.00023 -0.00005 0.00048
F8 -0.00134 -0.00088 0.00071
F9 0.00157 0.02605 0.00413
F10 0.00077 0.00057 -0.00091
F11 0.00319 -0.00181 -0.00044
F12 0.00032 -0.00200 0.00085
F13 0.00007 -0.00043 0.00045
F14 -0.00033 0.00014 0.00088
F15 0.00051 -0.00024 -0.00067
F16 -0.00105 0.00108 -0.00001
F17 0.00604 -0.00158 -0.00245
F18 0.00124 0.00319 -0.00045
F19 -0.00007 -0.00095 0.00065
F20 0.00052 0.00065 -0.00018
F21 0.00330 -0.00100 -0.00244
F22 0.00013 0.00010 -0.00074
F23 -0.00833 -0.00720 -0.00143
F24 -0.00091 0.00249 -0.00116
F25 0.00021 -0.00058 -0.00007
F26 -0.12572 -0.12991 -0.02187
F27 -0.00042 0.00106 0.00036
F28 0.01371 0.00583 0.00313
F29 -0.00133 -0.00061 -0.00165
F30 0.00024 -0.00005 -0.00048
F31 0.00097 0.00048 -0.00061
F32 0.00024 0.00000 0.00041
F33 -0.00009 -0.00019 -0.00145
F34 -0.00009 -0.00080 0.00131
F35 0.00011 0.00018 -0.00088
F36 -0.00109 0.00137 -0.00182
Na1 0.00104 -0.00132 -0.00107
Na2 0.00094 -0.00377 -0.00107
Na3 0.00068 0.00002 -0.00146
Na4 0.00012 0.00109 0.00073
Si1 -0.00021 -0.00047 0.00338
Mn1 -0.00049 0.00130 -0.00153
Se1 -0.00876 -0.00335 0.00061
Pt1 0.12320 0.10918 0.02001
Pt2 0.00180 -0.00064 0.00017
Pb1 -0.00735 0.00525 -0.00091
Pb2 0.00132 -0.00091 0.00221
Pb3 -0.00239 0.00038 -0.00162
Pb4 -0.00217 -0.00230 0.00486

F26 moved by -0.01500 -0.00002 0.00000; energy -225.713563
C1 0.00432 -0.00142 0.00152
F1 0.00136 -0.00083 -0.00033
F2 -0.00057 0.00045 0.00016
F3 0.00262 0.00255 -0.00119
F4 -0.00041 -0.00059 0.00082
F5 -0.00131 -0.00037 -0.00082
F6 -0.00048 -0.00031 -0.00026
F7 -0.00036 -0.00021 0.00009
F8 -0.00154 -0.00057 0.00039
F9 -0.00248 -0.02474 -0.00375
F10 0.00048 -0.00022 -0.00066
F11 -0.00428 0.00078 0.00031
F12 -0.00065 0.00003 -0.00072
F13 0.00012 0.00021 0.00007
F14 -0.00003 -0.00106 -0.00128
F15 -0.00013 0.00008 -0.00060
F16 0.00182 -0.00048 0.00006
F17 -0.00594 0.00247 0.00175
F18 -0.00184 -0.00237 -0.00147
F19 -0.00015 0.00029 -0.00076
F20 -0.00136 0.00026 -0.00106
F21 -0.00370 0.00064 0.00320
F22 -0.00063 -0.00048 0.00031
F23 0.00699 0.00687 0.00186
F24 0.00041 -0.00226 -0.00022
F25 -0.00078 -0.00075 0.00002
F26 0.12395 0.12610 0.02054
F27 -0.00127 0.00111 -0.00018
F28 -0.01114 -0.00516 -0.00285
F29 0.00118 0.00032 0.00160
F30 0.00015 -0.00040 0.00071
F31 -0.00003 0.00198 -0.00020
F32 0.00055 -0.00039 -0.00013
F33 0.00055 0.00016 0.00096
F34 0.00040 -0.00024 -0.00027
F35 0.00002 0.00015 0.00000
F36 -0.00130 0.00136 -0.00198
Na1 -0.00183 0.00122 0.00128
Na2 0.00091 0.00293 0.00136
Na3 -0.00036 0.00029 0.00062
Na4 0.00047 0.00133 -0.00024
Si1 -0.00040 -0.00103 0.00007
Mn1 -0.00074 0.00199 0.00203
Se1 0.01044 -0.00160 0.00314
Pt1 -0.12029 -0.10508 -0.01782
Pt2 -0.00333 0.00307 0.00071
Pb1 0.00756 -0.00592 -0.00005
Pb2 -0.00113 0.00076 -0.00363
Pb3 0.00313 -0.00105 0.00098
Pb4 0.00104 0.00011 -0.00398

F26 moved by -0.00402 0.01445 0.00000; energy -225.713271
C1 0.00263 -0.00119 -0.00127
F1 0.00032 0.00086 0.00015
F2 -0.00109 0.00063 -0.00060
F3 -0.00121 -0.00240 0.00238
F4 -0.00050 0.00274 -0.00010
F5 0.00203 0.00078 0.00001
F6 -0.00019 -0.00063 -0.00011
F7 -0.00038 -0.00024 0.00046
F8 -0.00144 -0.00102 0.00131
F9 0.02382 0.01045 0.00331
F10 0.00101 0.00130 -0.00052
F11 -0.00544 0.00099 0.00148
F12 -0.00146 0.00275 -0.00171
F13 0.00014 -0.00030 0.00065
F14 -0.00026 0.00002 0.00069
F15 0.00023 -0.00011 -0.00034
F16 -0.00178 0.00207 -0.00013
F17 -0.00062 -0.00235 0.00292
F18 0.00050 -0.00799 -0.00069
F19 0.00004 -0.00076 -0.00170
F20 -0.00069 0.00071 0.00042
F21 0.00332 -0.00108 -0.00347
F22 -0.00004 0.00073 -0.00148
F23 0.00289 0.00637 0.00071
F24 -0.00037 0.00404 -0.00276
F25 0.00161 0.00175 0.00046
F26 -0.09292 -0.19780 -0.03589
F27 -0.00023 0.00119 0.00087
F28 0.00818 0.00181 0.00185
F29 -0.00109 -0.00045 -0.00145
F30 0.00017 -0.00025 -0.00062
F31 0.00019 -0.00134 -0.00047
F32 0.00007 0.00106 0.00040
F33 -0.00111 -0.00059 -0.00294
F34 0.00079 -0.00206 0.00239
F35 0.00031 0.00047 -0.00089
F36 -0.00109 0.00163 -0.00157
Na1 -0.00135 -0.00003 -0.00075
Na2 0.00109 -0.00479 -0.00106
Na3 0.00072 -0.00022 -0.00194
Na4 0.00024 0.00143 0.00079
Si1 -0.00046 -0.00183 0.00311
Mn1 -0.00129 0.00337 -0.00019
Se1 0.00207 -0.00209 0.00116
Pt1 0.06915 0.18465 0.02619
Pt2 0.00062 -0.00651 0.00155
Pb1 -0.00144 0.00208 0.00098
Pb2 0.00111 -0.00253 0.00348
Pb3 0.00003 0.00190 -0.00048
Pb4 -0.00680 0.00272 0.00552

F26 moved by 0.00402 -0.01445 0.00000; energy -225.713266
C1 0.00412 -0.00107 0.00323
F1 0.00091 -0.00033 -0.00002
F2 -0.00056 0.00020 0.00027
F3 0.00086 0.00208 -0.00215
F4 0.00007 -0.00118 0.00095
F5 -0.00120 -0.00024 -0.00060
F6 -0.00054 -0.00014 -0.00006
F7 -0.00021 -0.00001 0.00011
F8 -0.00144 -0.00042 -0.00021
F9 -0.02411 -0.00966 -0.00294
F10 0.00022 -0.00096 -0.00106
F11 0.00445 -0.00199 -0.00160
F12 0.00120 -0.00476 0.00189
F13 0.00005 0.00008 -0.00014
F14 -0.00009 -0.00094 -0.00108
F15 0.00015 -0.00006 -0.00093
F16 0.00256 -0.00148 0.00019
F17 0.00085 0.00319 -0.00375
F18 -0.00124 0.00855 -0.00127
F19 -0.00026 0.00010 0.00160
F20 -0.00014 0.00021 -0.00166
F21 -0.00372 0.00072 0.00422
F22 -0.00045 -0.00113 0.00106
F23 -0.00402 -0.00626 -0.00021
F24 -0.00018 -0.00392 0.00143
F25 -0.00218 -0.00310 -0.00051
F26 0.08652 0.19236 0.03431
F27 -0.00146 0.00097 -0.00069
F28 -0.00532 -0.00088 -0.00146
F29 0.00093 0.00015 0.00139
F30 0.00023 -0.00020 0.00085
F31 0.00075 0.00382 -0.00034
F32 0.00072 -0.00145 -0.00012
F33 0.00152 0.00055 0.00244
F34 -0.00049 0.00103 -0.00137
F35 -0.00019 -0.00014 0.00001
F36 -0.00130 0.00110 -0.00224
Na1 0.00055 -0.00039 0.00073
Na2 0.00077 0.00394 0.00135
Na3 -0.00040 0.00054 0.00109
Na4 0.00036 0.00099 -0.00031
Si1 -0.00013 0.00036 0.00037
Mn1 0.00006 -0.00011 0.00068
Se1 -0.00051 -0.00290 0.00258
Pt1 -0.06264 -0.17840 -0.02353
Pt2 -0.00217 0.00902 -0.00073
Pb1 0.00159 -0.00264 -0.00197
Pb2 -0.00092 0.00239 -0.00488
Pb3 0.00069 -0.00261 -0.00015
Pb4 0.00574 -0.00500 -0.00467

F26 moved by -0.00372 -0.00652 0.01299; energy -225.713826
C1 0.00459 -0.00218 0.00095
F1 0.00203 -0.00181 -0.00047
F2 -0.00047 0.00039 0.00079
F3 0.00745 0.01134 -0.00074
F4 -0.00027 0.00044 0.00039
F5 -0.00501 -0.00149 -0.00262
F6 0.00014 -0.00172 0.00110
F7 -0.00010 -0.00020 0.00053
F8 -0.00161 -0.00042 0.00055
F9 -0.01047 -0.01237 -0.01757
F10 0.00054 0.00004 -0.00045
F11 -0.00297 0.00066 -0.00028
F12 0.00061 -0.00330 0.00022
F13 0.00017 0.00056 0.00039
F14 -0.00023 -0.00084 -0.00003
F15 -0.00031 0.00025 -0.00048
F16 0.00199 -0.00091 0.00010
F17 -0.00434 0.00400 -0.00206
F18 -0.00182 0.00342 -0.00148
F19 0.00009 -0.00093 0.00179
F20 -0.00090 0.00050 -0.00070
F21 -0.00773 0.00207 0.00786
F22 -0.00053 -0.00106 0.00106
F23 -0.00028 -0.00186 0.00004
F24 0.00030 -0.00278 -0.00081
F25 -0.00153 -0.00227 -0.00045
F26 0.06781 0.09869 -0.03383
F27 -0.00121 0.00126 -0.00005
F28 -0.00261 -0.00039 -0.00168
F29 0.00218 0.00068 0.00302
F30 -0.00074 -0.00135 0.00141
F31 0.00024 0.00237 -0.00050
F32 0.00073 -0.00084 -0.00076
F33 -0.00069 -0.00389 -0.00188
F34 0.00109 -0.00089 0.00364
F35 -0.00018 0.00016 0.00052
F36 -0.00137 0.00166 -0.00181
Na1 -0.00110 -0.00042 0.00238
Na2 0.00099 0.00316 0.00131
Na3 -0.00039 -0.00010 0.00017
Na4 0.00028 0.00169 -0.00096
Si1 -0.00069 -0.00141 -0.00195
Mn1 -0.00129 0.00425 -0.00366
Se1 0.00510 -0.00359 0.00357
Pt1 -0.05537 -0.09089 0.04003
Pt2 -0.00259 0.00648 0.00165
Pb1 0.00251 -0.00243 0.00135
Pb2 -0.00065 0.00309 -0.00643
Pb3 0.00306 -0.00154 0.00020
Pb4 0.00558 -0.00530 0.00674

F26 moved by 0.00372 0.00652 -0.01299; energy -225.713852
C1 0.00219 -0.00009 0.00101
F1 -0.00076 0.00229 0.00056
F2 -0.00118 0.00044 -0.00110
F3 -0.00768 -0.01140 0.00114
F4 -0.00015 0.00112 0.00046
F5 0.00570 0.00198 0.00196
F6 -0.00088 0.00094 -0.00126
F7 -0.00050 -0.00006 0.00005
F8 -0.00127 -0.00102 0.00055
F9 0.00959 0.01307 0.01817
F10 0.00071 0.00031 -0.00110
F11 0.00187 -0.00164 0.00021
F12 -0.00092 0.00132 -0.00010
F13 0.00002 -0.00077 0.00013
F14 -0.00013 -0.00009 -0.00038
F15 0.00068 -0.00042 -0.00079
F16 -0.00120 0.00149 -0.00006
F17 0.00453 -0.00307 0.00119
F18 0.00107 -0.00277 -0.00051
F19 -0.00033 0.00028 -0.00189
F20 0.00006 0.00042 -0.00052
F21 0.00714 -0.00236 -0.00693
F22 0.00004 0.00066 -0.00145
F23 -0.00099 0.00152 0.00046
F24 -0.00082 0.00295 -0.00057
F25 0.00094 0.00092 0.00039
F26 -0.06838 -0.09816 0.03121
F27 -0.00049 0.00091 0.00023
F28 0.00549 0.00130 0.00206
F29 -0.00229 -0.00096 -0.00303
F30 0.00111 0.00088 -0.00116
F31 0.00070 0.00011 -0.00030
F32 0.00006 0.00043 0.00103
F33 0.00129 0.00407 0.00146
F34 -0.00080 -0.00017 -0.00267
F35 0.00031 0.00018 -0.00137
F36 -0.00102 0.00107 -0.00200
Na1 0.00033 0.00029 -0.00214
Na2 0.00087 -0.00394 -0.00098
Na3 0.00070 0.00041 -0.00100
Na4 0.00031 0.00074 0.00142
Si1 0.00008 -0.00010 0.00533
Mn1 0.00010 -0.00094 0.00417
Se1 -0.00344 -0.00140 0.00016
Pt1 0.05690 0.09107 -0.03794
Pt2 0.00102 -0.00397 -0.00075
Pb1 -0.00232 0.00181 -0.00235
Pb2 0.00083 -0.00323 0.00491
Pb3 -0.00225 0.00082 -0.00079
Pb4 -0.00685 0.00272 -0.00497

F27 moved by 0.01500 0.00002 0.00000; energy -225.711964
C1 0.22831 0.03222 0.12743
F1 0.00075 0.00092 -0.00094
F2 -0.00140 0.00020 -0.00070
F3 0.00119 -0.00010 0.00004
F4 -0.00008 0.00021 0.00109
F5 -0.00151 0.00090 0.00052
F6 -0.00088 0.00130 -0.00163
F7 0.00177 0.00111 0.00047
F8 -0.01377 -0.00899 0.03455
F9 0.00079 0.00077 0.00167
F10 0.00072 0.00011 -0.00115
F11 0.00019 0.00000 0.00155
F12 0.00045 -0.00016 0.00084
F13 0.00302 0.00164 -0.00190
F14 0.00259 -0.00581 -0.00312
F15 0.12275 -0.00094 0.04124
F16 0.00080 0.00080 -0.00047
F17 -0.00092 -0.00034 -0.00180
F18 0.00009 0.00061 -0.00014
F19 -0.00012 -0.00087 -0.00063
F20 -0.00035 0.00109 0.00180
F21 -0.00148 -0.00167 -0.00057
F22 0.00004 -0.00030 -0.00001
F23 -0.00040 -0.00049 0.00029
F24 -0.00045 0.00004 -0.00069
F25 -0.00013 0.00139 -0.00300
F26 0.00063 0.00199 -0.00009
F27 -0.33973 -0.05588 -0.22827
F28 0.00235 0.00065 0.00064
F29 0.00066 0.00005 -0.00069
F30 -0.00029 -0.00028 -0.00005
F31 0.00087 0.00212 0.00047
F32 0.00034 -0.00040 0.00016
F33 0.00028 -0.00015 0.00035
F34 -0.00072 -0.00004 -0.00016
F35 0.00128 -0.00027 -0.00039
F36 0.00319 0.03991 0.03082
Na1 0.00008 -0.00018 -0.00018
Na2 0.00037 0.00060 -0.00070
Na3 -0.00750 -0.00055 0.00063
Na4 -0.00071 -0.00102 -0.00022
Si1 -0.00209 -0.00181 0.00360
Mn1 -0.00130 0.00163 0.00434
Se1 -0.00073 -0.00344 -0.00241
Pt1 -0.00230 -0.00200 -0.00102
Pt2 -0.00063 0.00089 0.00153
Pb1 0.00156 -0.00091 -0.00353
Pb2 0.00058 0.00224 -0.00160
Pb3 0.00206 -0.00685 0.00038
Pb4 -0.00020 0.00004 0.00173

F27 moved by -0.01500 -0.00002 0.00000; energy -225.712074
C1 -0.20865 -0.02997 -0.10875
F1 0.00048 -0.00041 0.00106
F2 -0.00023 0.00062 0.00038
F3 -0.00150 -0.00013 0.00018
F4 -0.00035 0.00135 -0.00024
F5 0.00233 -0.00038 -0.00114
F6 0.00014 -0.00206 0.00147
F7 -0.00237 -0.00135 0.00011
F8 0.01006 0.00766 -0.03405
F9 -0.00170 -0.00003 -0.00143
F10 0.00053 0.00024 -0.00040
F11 -0.00129 -0.00099 -0.00165
F12 -0.00078 -0.00182 -0.00072
F13 -0.00290 -0.00195 0.00251
F14 -0.00300 0.00503 0.00276
F15 -0.11665 0.00061 -0.04045
F16 -0.00005 -0.00019 0.00051
F17 0.00113 0.00122 0.00100
F18 -0.00080 0.00004 -0.00182
F19 -0.00010 0.00023 0.00055
F20 -0.00050 -0.00018 -0.00304
F21 0.00107 0.00134 0.00134
F22 -0.00053 -0.00010 -0.00040
F23 -0.00089 0.00015 0.00017
F24 -0.00007 0.00020 -0.00069
F25 -0.00048 -0.00274 0.00294
F26 -0.00022 0.00048 -0.00026
F27 0.32112 0.05326 0.21004
F28 0.00051 0.00023 -0.00024
F29 -0.00082 -0.00036 0.00062
F30 0.00070 -0.00015 0.00028
F31 0.00007 0.00034 -0.00128
F32 0.00045 0.00001 0.00012
F33 0.00018 0.00015 -0.00086
F34 0.00102 -0.00099 0.00117
F35 -0.00117 0.00058 -0.00048
F36 -0.00622 -0.03697 -0.03443
Na1 -0.00084 0.00009 0.00038
Na2 0.00148 -0.00145 0.00101
Na3 0.00785 0.00082 -0.00147
Na4 0.00132 0.00347 0.00071
Si1 0.00148 0.00040 -0.00021
Mn1 0.00008 0.00161 -0.00387
Se1 0.00238 -0.00151 0.00617
Pt1 0.00261 0.00016 0.00232
Pt2 -0.00085 0.00161 -0.00066
Pb1 -0.00140 0.00029 0.00247
Pb2 -0.00038 -0.00245 0.00019
Pb3 -0.00140 0.00623 -0.00101
Pb4 -0.00083 -0.00224 -0.00082

F27 moved by -0.00402 0.01445 0.00000; energy -225.713555
C1 -0.03246 0.10344 -0.00686
F1 0.00093 0.00100 -0.00114
F2 -0.00058 0.00057 -0.00032
F3 -0.00042 -0.00022 0.00045
F4 -0.00020 0.00060 0.00040
F5 -0.00068 0.00125 0.00014
F6 -0.00120 0.00170 -0.00134
F7 -0.00014 -0.00015 0.00032
F8 -0.01236 -0.01500 -0.04300
F9 -0.00055 0.00021 0.00008
F10 0.00064 0.00014 -0.00101
F11 -0.00065 -0.00109 -0.00035
F12 0.00082 0.00068 0.00073
F13 0.00019 -0.00033 0.00017
F14 -0.00417 0.00454 0.00162
F15 -0.03845 -0.01956 -0.01502
F16 0.00031 0.00022 -0.00007
F17 -0.00177 0.00246 0.00278
F18 -0.00039 -0.00005 -0.00089
F19 -0.00027 0.00050 0.00078
F20 -0.00043 0.00012 -0.00057
F21 -0.00069 0.00143 -0.00004
F22 -0.00017 0.00022 -0.00031
F23 -0.00053 -0.00022 0.00025
F24 -0.00043 0.00054 -0.00066
F25 0.00291 0.00196 -0.00394
F26 0.00007 0.00114 0.00004
F27 0.03571 -0.12216 0.00897
F28 0.00139 0.00044 0.00035
F29 0.00033 0.00005 -0.00051
F30 0.00001 0.00084 0.00037
F31 0.00067 0.00082 0.00032
F32 0.00057 -0.00031 -0.00054
F33 0.00008 0.00022 0.00003
F34 -0.00060 -0.00016 0.00076
F35 -0.00005 0.00031 -0.00066
F36 0.05019 0.04295 0.05640
Na1 -0.00049 0.00025 0.00008
Na2 0.00123 -0.00077 0.00069
Na3 0.00152 0.00112 -0.00034
Na4 -0.00087 -0.00101 -0.00038
Si1 -0.00056 -0.00107 0.00245
Mn1 0.00142 -0.00147 -0.00159
Se1 0.00078 -0.00144 0.00116
Pt1 0.00035 -0.00059 0.00007
Pt2 -0.00204 -0.00052 0.00173
Pb1 -0.00019 0.00054 -0.00126
Pb2 0.00023 -0.00192 0.00039
Pb3 0.00027 0.00033 -0.00065
Pb4 0.00071 -0.00258 0.00006

F27 moved by 0.00402 -0.01445 0.00000; energy -225.713523
C1 0.03769 -0.10620 0.00724
F1 0.00030 -0.00050 0.00128
F2 -0.00106 0.00027 0.00000
F3 0.00010 0.00000 -0.00020
F4 -0.00023 0.00096 0.00044
F5 0.00151 -0.00075 -0.00076
F6 0.00048 -0.00250 0.00120
F7 -0.00048 -0.00012 0.00025
F8 0.00918 0.01419 0.04383
F9 -0.00035 0.00053 0.00017
F10 0.00060 0.00022 -0.00055
F11 -0.00045 0.00009 0.00024
F12 -0.00116 -0.00266 -0.00062
F13 -0.00002 0.00011 0.00036
F14 0.00365 -0.00526 -0.00196
F15 0.03848 0.01992 0.01366
F16 0.00045 0.00037 0.00013
F17 0.00211 -0.00169 -0.00370
F18 -0.00033 0.00070 -0.00108
F19 0.00005 -0.00115 -0.00087
F20 -0.00041 0.00078 -0.00070
F21 0.00032 -0.00181 0.00085
F22 -0.00033 -0.00060 -0.00012
F23 -0.00076 -0.00012 0.00022
F24 -0.00009 -0.00030 -0.00072
F25 -0.00343 -0.00328 0.00383
F26 0.00035 0.00134 -0.00039
F27 -0.03633 0.12316 -0.00794
F28 0.00147 0.00044 0.00004
F29 -0.00050 -0.00035 0.00047
F30 0.00039 -0.00129 -0.00013
F31 0.00027 0.00162 -0.00114
F32 0.00022 -0.00008 0.00082
F33 0.00038 -0.00021 -0.00054
F34 0.00092 -0.00090 0.00025
F35 0.00016 0.00003 -0.00021
F36 -0.05146 -0.03961 -0.05901
Na1 -0.00027 -0.00034 0.00014
Na2 0.00063 -0.00006 -0.00039
Na3 -0.00112 -0.00081 -0.00052
Na4 0.00147 0.00346 0.00088
Si1 -0.00003 -0.00044 0.00098
Mn1 -0.00265 0.00477 0.00205
Se1 0.00087 -0.00349 0.00264
Pt1 -0.00004 -0.00127 0.00121
Pt2 0.00051 0.00298 -0.00089
Pb1 0.00035 -0.00116 0.00033
Pb2 -0.00004 0.00170 -0.00179
Pb3 0.00040 -0.00112 -0.00001
Pb4 -0.00179 0.00039 0.00083

F27 moved by -0.00372 -0.00652 0.01299; energy -225.712985
C1 0.04282 -0.03061 0.16415
F1 0.00059 0.00042 -0.00033
F2 -0.00168 -0.00033 -0.00050
F3 0.00026 0.00021 0.00071
F4 -0.00007 0.00053 0.00101
F5 0.00067 0.00021 -0.00028
F6 -0.00053 -0.00011 -0.00057
F7 0.00001 0.00003 0.00007
F8 0.05277 -0.01577 0.11045
F9 0.00017 0.00065 0.00097
F10 0.00044 -0.00007 -0.00047
F11 0.00110 0.00074 0.00228
F12 -0.00124 -0.00272 -0.00011
F13 -0.00103 -0.00053 0.00014
F14 0.00088 -0.00208 -0.00225
F15 -0.00592 0.00801 -0.02302
F16 0.00038 0.00023 0.00002
F17 -0.00202 0.00339 0.00145
F18 -0.00024 0.00077 -0.00074
F19 -0.00039 -0.00088 -0.00018
F20 0.00024 0.00121 0.00087
F21 0.00001 -0.00128 -0.00111
F22 -0.00020 -0.00084 0.00035
F23 -0.00085 -0.00035 0.00062
F24 -0.00008 -0.00026 -0.00044
F25 -0.00676 -0.00872 0.00707
F26 0.00035 0.00176 0.00001
F27 -0.08743 0.03098 -0.24264
F28 0.00247 0.00073 0.00059
F29 -0.00020 -0.00051 -0.00066
F30 0.00007 -0.00064 -0.00019
F31 0.00085 0.00245 -0.00001
F32 0.00007 -0.00039 0.00115
F33 0.00045 -0.00049 0.00063
F34 -0.00043 0.00043 -0.00006
F35 0.00046 -0.00018 -0.00048
F36 0.00580 0.01516 -0.01718
Na1 0.00041 -0.00043 -0.00111
Na2 0.00043 0.00035 -0.00042
Na3 -0.00095 0.00022 0.00053
Na4 0.00008 0.00072 0.00032
Si1 0.00058 0.00070 0.00188
Mn1 -0.00033 0.00166 0.00270
Se1 -0.00217 -0.00428 -0.00140
Pt1 -0.00054 -0.00165 -0.00124
Pt2 0.00137 0.00479 0.00078
Pb1 -0.00001 -0.00110 -0.00435
Pb2 -0.00060 0.00401 -0.00229
Pb3 0.00034 -0.00438 0.00170
Pb4 -0.00039 -0.00182 0.00166

F27 moved by 0.00372 0.00652 -0.01299; energy -225.713004
C1 -0.03205 0.03016 -0.16007
F1 0.00064 0.00008 0.00048
F2 0.00003 0.00117 0.00016
F3 -0.00058 -0.00043 -0.00045
F4 -0.00036 0.00103 -0.00017
F5 0.00013 0.00031 -0.00033
F6 -0.00019 -0.00066 0.00040
F7 -0.00063 -0.00030 0.00050
F8 -0.05338 0.01380 -0.10507
F9 -0.00108 0.00008 -0.00073
F10 0.00080 0.00042 -0.00111
F11 -0.00218 -0.00171 -0.00236
F12 0.00095 0.00081 0.00025
F13 0.00120 0.00032 0.00038
F14 -0.00123 0.00115 0.00189
F15 0.00523 -0.00824 0.02144
F16 0.00039 0.00036 0.00004
F17 0.00232 -0.00261 -0.00228
F18 -0.00048 -0.00012 -0.00123
F19 0.00017 0.00021 0.00007
F20 -0.00107 -0.00029 -0.00213
F21 -0.00041 0.00094 0.00188
F22 -0.00030 0.00046 -0.00079
F23 -0.00043 0.00001 -0.00016
F24 -0.00045 0.00050 -0.00093
F25 0.00651 0.00778 -0.00749
F26 0.00007 0.00071 -0.00035
F27 0.08064 -0.02971 0.23792
F28 0.00041 0.00015 -0.00019
F29 0.00004 0.00022 0.00061
F30 0.00033 0.00018 0.00041
F31 0.00008 0.00000 -0.00082
F32 0.00072 0.00000 -0.00087
F33 0.00002 0.00049 -0.00112
F34 0.00074 -0.00148 0.00106
F35 -0.00032 0.00052 -0.00040
F36 -0.00867 -0.01307 0.01262
Na1 -0.00116 0.00034 0.00134
Na2 0.00143 -0.00121 0.00073
Na3 0.00133 0.00010 -0.00141
Na4 0.00052 0.00174 0.00018
Si1 -0.00119 -0.00222 0.00160
Mn1 -0.00089 0.00164 -0.00220
Se1 0.00378 -0.00068 0.00518
Pt1 0.00086 -0.00019 0.00251
Pt2 -0.00295 -0.00242 0.00000
Pb1 0.00019 0.00050 0.00343
Pb2 0.00079 -0.00416 0.00090
Pb3 0.00039 0.00368 -0.00242
Pb4 -0.00068 -0.00038 -0.00079

F28 moved by 0.01500 0.00002 0.00000; energy -225.712783
C1 0.00261 -0.00080 -0.00488
F1 0.00122 -0.00029 0.00000
F2 0.00038 0.00017 -0.00066
F3 0.00036 0.00026 -0.00019
F4 -0.00842 0.02014 -0.00100
F5 -0.00351 0.00037 -0.00137
F6 -0.00094 0.00044 -0.00071
F7 -0.00194 -0.00031 -0.00010
F8 -0.00152 -0.00114 0.00310
F9 0.00174 0.00391 0.00044
F10 0.00046 -0.00421 -0.00389
F11 0.05232 0.01002 0.02950
F12 0.00370 0.00197 -0.00331
F13 -0.00012 -0.00027 -0.00047
F14 -0.00003 -0.00056 -0.00063
F15 -0.00033 0.00005 0.00041
F16 0.00347 -0.00097 0.00058
F17 -0.00210 0.00225 0.00064
F18 0.00293 -0.00491 -0.00303
F19 0.00007 0.00129 -0.00090
F20 0.00671 0.00745 0.01861
F21 -0.00198 0.00037 0.00194
F22 -0.00067 -0.00167 -0.00044
F23 0.00014 -0.00020 0.00034
F24 0.00850 -0.00772 0.00655
F25 0.00063 -0.00001 0.00005
F26 0.01276 0.01185 0.00402
F27 0.00007 0.00130 0.00164
F28 -0.22801 -0.00229 -0.00904
F29 0.00046 -0.00013 0.00075
F30 0.00052 0.00035 0.00038
F31 -0.00119 -0.01692 0.00716
F32 0.00194 0.00071 -0.00127
F33 0.00099 -0.00021 -0.00134
F34 0.00279 0.00175 -0.00349
F35 -0.00148 0.00063 -0.00027
F36 -0.00096 0.00152 -0.00104
Na1 0.00958 -0.00692 -0.00436
Na2 0.00302 -0.00039 0.00117
Na3 0.00084 0.00032 -0.00069
Na4 0.00065 0.00277 -0.00161
Si1 0.00138 0.00198 0.00464
Mn1 0.00048 -0.00149 0.00464
Se1 0.14606 -0.00740 -0.03517
Pt1 -0.00813 -0.00595 0.00133
Pt2 -0.01076 0.00102 0.00088
Pb1 0.00576 -0.00146 0.00200
Pb2 -0.00108 -0.00380 -0.00230
Pb3 0.00193 -0.00027 0.00275
Pb4 -0.00132 -0.00264 -0.01129

F28 moved by -0.01500 -0.00002 0.00000; energy -225.712676
C1 0.00414 -0.00146 0.00689
F1 0.00000 0.00082 0.00013
F2 -0.00205 0.00065 0.00033
F3 -0.00066 -0.00049 0.00047
F4 0.00816 -0.01878 0.00186
F5 0.00437 0.00014 0.00064
F6 0.00020 -0.00119 0.00052
F7 0.00133 0.00004 0.00070
F8 -0.00136 -0.00030 -0.00203
F9 -0.00257 -0.00309 -0.00015
F10 0.00075 0.00457 0.00234
F11 -0.05454 -0.01116 -0.03022
F12 -0.00405 -0.00395 0.00348
F13 0.00030 0.00005 0.00099
F14 -0.00032 -0.00036 0.00022
F15 0.00071 -0.00022 -0.00169
F16 -0.00267 0.00156 -0.00053
F17 0.00234 -0.00148 -0.00155
F18 -0.00362 0.00560 0.00110
F19 -0.00031 -0.00196 0.00082
F20 -0.00756 -0.00671 -0.02031
F21 0.00157 -0.00072 -0.00119
F22 0.00019 0.00128 0.00003
F23 -0.00147 -0.00014 0.00011
F24 -0.00902 0.00785 -0.00783
F25 -0.00123 -0.00136 -0.00012
F26 -0.01209 -0.00907 -0.00423
F27 -0.00177 0.00087 -0.00148
F28 0.24360 0.00562 0.01166
F29 -0.00062 -0.00016 -0.00081
F30 -0.00013 -0.00081 -0.00016
F31 0.00208 0.01956 -0.00805
F32 -0.00116 -0.00113 0.00156
F33 -0.00052 0.00022 0.00084
F34 -0.00251 -0.00275 0.00443
F35 0.00163 -0.00029 -0.00060
F36 -0.00143 0.00120 -0.00278
Na1 -0.00815 0.00599 0.00387
Na2 -0.00119 -0.00050 -0.00084
Na3 -0.00052 -0.00001 -0.00016
Na4 -0.00008 -0.00034 0.00209
Si1 -0.00197 -0.00348 -0.00123
Mn1 -0.00161 0.00475 -0.00413
Se1 -0.15865 0.00091 0.03842
Pt1 0.00840 0.00397 -0.00009
Pt2 0.00926 0.00146 -0.00004
Pb1 -0.00562 0.00106 -0.00297
Pb2 0.00127 0.00365 0.00091
Pb3 -0.00129 -0.00041 -0.00337
Pb4 0.00043 0.00045 0.01224

F28 moved by -0.00402 0.01445 0.00000; energy -225.714091
C1 0.00313 -0.00089 0.00109
F1 0.00060 0.00014 -0.00044
F2 -0.00165 0.00101 0.00048
F3 -0.00029 -0.00024 0.00062
F4 0.01717 -0.00773 -0.00027
F5 0.00174 -0.00104 -0.00187
F6 -0.00031 -0.00040 -0.00024
F7 -0.00004 -0.00035 -0.00014
F8 -0.00135 -0.00081 0.00039
F9 -0.00069 0.00092 0.00030
F10 -0.00025 0.00472 0.00255
F11 -0.01375 -0.00312 -0.00813
F12 -0.00102 -0.00191 0.00069
F13 0.00007 -0.00003 0.00120
F14 -0.00011 -0.00064 -0.00072
F15 0.00037 -0.00009 -0.00061
F16 -0.00137 0.00144 -0.00057
F17 0.00041 0.00167 0.00309
F18 -0.00075 0.00078 -0.00031
F19 0.00052 0.00016 -0.00098
F20 0.00968 -0.00376 0.00318
F21 0.00011 -0.00030 0.00037
F22 -0.00028 0.00173 -0.00071
F23 -0.00063 0.00018 0.00016
F24 -0.00756 0.00512 -0.00657
F25 -0.00012 0.00043 0.00055
F26 0.00219 0.00125 0.00072
F27 -0.00089 0.00108 0.00009
F28 0.06036 -0.03945 -0.00225
F29 -0.00019 0.00022 0.00016
F30 0.00026 -0.00008 0.00000
F31 -0.01565 0.00412 -0.00318
F32 0.00030 0.00002 0.00027
F33 -0.00021 0.00048 -0.00011
F34 0.00008 -0.00133 0.00072
F35 0.00092 0.00072 -0.00014
F36 -0.00116 0.00121 -0.00198
Na1 -0.01134 0.00598 0.00408
Na2 0.00025 -0.00159 0.00133
Na3 0.00011 0.00018 -0.00060
Na4 0.00034 0.00063 0.00148
Si1 -0.00065 -0.00486 -0.00205
Mn1 -0.00153 0.00229 0.00171
Se1 -0.04034 0.03997 0.00807
Pt1 0.00123 -0.00184 -0.00015
Pt2 0.00311 -0.00033 0.00153
Pb1 0.00029 -0.00686 -0.00210
Pb2 -0.00024 -0.00132 -0.00051
Pb3 0.00033 0.00045 -0.00157
Pb4 -0.00122 0.00203 0.00148

F28 moved by 0.00402 -0.01445 0.00000; energy -225.714087
C1 0.00362 -0.00136 0.00080
F1 0.00064 0.00038 0.00056
F2 0.00002 -0.00019 -0.00083
F3 0.00000 0.00002 -0.00036
F4 -0.01798 0.00903 0.00113
F5 -0.00095 0.00157 0.00123
F6 -0.00042 -0.00037 0.00007
F7 -0.00056 0.00009 0.00072
F8 -0.00153 -0.00064 0.00074
F9 -0.00021 -0.00019 -0.00002
F10 0.00154 -0.00449 -0.00421
F11 0.01307 0.00226 0.00829
F12 0.00073 -0.00001 -0.00058
F13 0.00012 -0.00018 -0.00071
F14 -0.00024 -0.00029 0.00032
F15 0.00000 -0.00007 -0.00065
F16 0.00217 -0.00086 0.00063
F17 -0.00017 -0.00078 -0.00382
F18 0.00007 -0.00018 -0.00166
F19 -0.00074 -0.00081 0.00086
F20 -0.01036 0.00482 -0.00428
F21 -0.00053 -0.00005 0.00039
F22 -0.00022 -0.00213 0.00028
F23 -0.00064 -0.00053 0.00031
F24 0.00725 -0.00503 0.00538
F25 -0.00044 -0.00175 -0.00059
F26 -0.00175 0.00121 -0.00106
F27 -0.00080 0.00109 0.00011
F28 -0.05835 0.04068 0.00293
F29 0.00003 -0.00051 -0.00022
F30 0.00013 -0.00038 0.00023
F31 0.01580 -0.00149 0.00209
F32 0.00050 -0.00041 0.00000
F33 0.00067 -0.00048 -0.00038
F34 0.00022 0.00029 0.00029
F35 -0.00081 -0.00038 -0.00074
F36 -0.00123 0.00152 -0.00181
Na1 0.01113 -0.00609 -0.00405
Na2 0.00162 0.00076 -0.00105
Na3 0.00021 0.00013 -0.00025
Na4 0.00025 0.00180 -0.00099
Si1 0.00006 0.00339 0.00558
Mn1 0.00031 0.00101 -0.00118
Se1 0.04255 -0.04519 -0.00468
Pt1 -0.00100 0.00000 0.00138
Pt2 -0.00472 0.00279 -0.00066
Pb1 -0.00009 0.00619 0.00110
Pb2 0.00042 0.00114 -0.00090
Pb3 0.00042 -0.00113 0.00097
Pb4 0.00015 -0.00423 -0.00060

F28 moved by -0.00372 -0.00652 0.01299; energy -225.714072
C1 0.00277 -0.00180 0.00096
F1 0.00058 0.00022 0.00068
F2 -0.00121 0.00052 0.00025
F3 -0.00003 0.00022 -0.00011
F4 -0.00562 -0.00272 -0.00060
F5 -0.00199 0.00024 0.00719
F6 0.00010 -0.00183 0.00134
F7 -0.00057 -0.00099 0.00153
F8 -0.00112 -0.00057 0.00021
F9 -0.00075 -0.00059 0.00001
F10 0.00047 0.00152 -0.00069
F11 -0.02062 -0.00510 -0.01249
F12 -0.00113 -0.00167 0.00104
F13 -0.00005 0.00065 0.00059
F14 -0.00043 -0.00043 0.00103
F15 0.00046 0.00000 -0.00057
F16 0.00117 -0.00044 0.00063
F17 0.00009 0.00231 -0.00033
F18 -0.00095 0.00188 -0.00077
F19 -0.00059 -0.00182 0.00058
F20 0.02276 0.00800 0.00630
F21 -0.00011 -0.00007 0.00105
F22 -0.00021 -0.00008 -0.00003
F23 -0.00109 -0.00023 -0.00001
F24 0.00464 -0.00326 0.00189
F25 -0.00084 -0.00182 -0.00034
F26 -0.00266 -0.00041 -0.00210
F27 -0.00079 0.00125 0.00015
F28 0.05270 0.01520 -0.04241
F29 -0.00004 0.00010 0.00077
F30 -0.00058 -0.00121 0.00027
F31 0.01650 0.00586 -0.00458
F32 -0.00009 -0.00075 0.00010
F33 0.00030 -0.00012 -0.00047
F34 -0.00184 -0.00248 0.00352
F35 0.00031 0.00048 -0.00036
F36 -0.00115 0.00161 -0.00183
Na1 -0.00388 0.00206 0.00251
Na2 0.00081 0.00111 -0.00091
Na3 0.00004 0.00001 -0.00146
Na4 -0.00013 0.00161 -0.00026
Si1 -0.00016 -0.00250 0.00045
Mn1 0.00059 0.00601 -0.00488
Se1 -0.05481 -0.02272 0.04279
Pt1 0.00209 -0.00002 0.00141
Pt2 -0.00089 0.00333 -0.00051
Pb1 -0.00110 0.00229 0.00231
Pb2 0.00034 0.00158 -0.00015
Pb3 0.00162 -0.00146 -0.00290
Pb4 -0.00293 -0.00303 -0.00071

F28 moved by 0.00372 0.00652 -0.01299; energy -225.714082
C1 0.00398 -0.00045 0.00096
F1 0.00066 0.00029 -0.00057
F2 -0.00044 0.00031 -0.00058
F3 -0.00026 -0.00043 0.00037
F4 0.00489 0.00429 0.00140
F5 0.00268 0.00024 -0.00749
F6 -0.00084 0.00108 -0.00152
F7 -0.00003 0.00074 -0.00099
F8 -0.00176 -0.00088 0.00091
F9 -0.00013 0.00134 0.00027
F10 0.00076 -0.00116 -0.00086
F11 0.01970 0.00415 0.01258
F12 0.00084 -0.00026 -0.00094
F13 0.00024 -0.00088 -0.00008
F14 0.00008 -0.00051 -0.00145
F15 -0.00009 -0.00018 -0.00070
F16 -0.00039 0.00103 -0.00058
F17 0.00015 -0.00144 -0.00049
F18 0.00027 -0.00126 -0.00119
F19 0.00038 0.00120 -0.00069
F20 -0.02370 -0.00731 -0.00756
F21 -0.00031 -0.00028 -0.00029
F22 -0.00029 -0.00031 -0.00039
F23 -0.00018 -0.00012 0.00048
F24 -0.00503 0.00341 -0.00321
F25 0.00027 0.00050 0.00029
F26 0.00309 0.00290 0.00178
F27 -0.00091 0.00091 0.00004
F28 -0.04961 -0.01419 0.04310
F29 -0.00012 -0.00040 -0.00083
F30 0.00098 0.00078 -0.00004
F31 -0.01577 -0.00322 0.00376
F32 0.00088 0.00036 0.00017
F33 0.00017 0.00013 -0.00001
F34 0.00221 0.00148 -0.00260
F35 -0.00018 -0.00015 -0.00051
F36 -0.00124 0.00111 -0.00197
Na1 0.00312 -0.00220 -0.00222
Na2 0.00105 -0.00194 0.00123
Na3 0.00029 0.00030 0.00062
Na4 0.00073 0.00082 0.00074
Si1 -0.00044 0.00100 0.00298
Mn1 -0.00182 -0.00280 0.00548
Se1 0.05653 0.01781 -0.03984
Pt1 -0.00187 -0.00185 -0.00018
Pt2 -0.00066 -0.00090 0.00139
Pb1 0.00131 -0.00292 -0.00334
Pb2 -0.00017 -0.00178 -0.00127
Pb3 -0.00085 0.00074 0.00231
Pb4 0.00184 0.00083 0.00163

F29 moved by 0.01500 0.00002 0.00000; energy -225.713735
C1 0.00112 -0.00234 0.00117
F1 -0.00031 0.00208 0.00221
F2 0.04020 0.01561 0.03042
F3 -0.00088 -0.00053 0.00041
F4 -0.00007 0.00020 0.00011
F5 0.01075 -0.00243 -0.00252
F6 0.00439 -0.00482 0.00054
F7 -0.00034 -0.00022 0.00037
F8 -0.00093 -0.00021 0.00009
F9 -0.00081 0.00009 -0.00004
F10 -0.00216 0.00056 0.00030
F11 -0.00028 -0.00046 0.00007
F12 -0.00121 -0.00181 -0.00010
F13 -0.00756 0.00859 0.00252
F14 0.00002 -0.00062 -0.00040
F15 0.00105 -0.00013 -0.00087
F16 -0.00012 0.00050 -0.00021
F17 0.00631 -0.00195 -0.00060
F18 -0.00161 0.00184 -0.00319
F19 0.00040 -0.00005 0.00040
F20 -0.00022 0.00004 -0.00097
F21 0.00526 -0.00057 0.00235
F22 -0.01011 -0.00105 0.00311
F23 -0.00109 0.00005 0.00022
F24 -0.00096 0.00226 0.00033
F25 -0.00040 -0.00071 0.00006
F26 -0.00103 -0.00014 0.00133
F27 -0.00011 0.00172 0.00049
F28 0.00198 0.00048 0.00041
F29 -0.10172 -0.01341 -0.01776
F30 0.00229 0.00070 -0.00006
F31 0.00048 0.00099 -0.00051
F32 0.00026 0.00002 0.00119
F33 0.00042 -0.00050 0.00003
F34 0.00053 -0.00096 0.00107
F35 0.02341 -0.01973 -0.03303
F36 -0.00090 0.00197 -0.00184
Na1 -0.00023 -0.00037 -0.00069
Na2 0.00076 -0.00038 0.00043
Na3 0.00069 0.00032 -0.00011
Na4 0.00270 -0.00023 0.00096
Si1 0.04781 0.00894 0.01433
Mn1 -0.00354 0.00331 -0.00175
Se1 -0.00023 -0.00143 0.00254
Pt1 0.00235 -0.00049 0.00051
Pt2 0.00121 0.00074 -0.00110
Pb1 -0.00023 -0.00017 -0.00102
Pb2 -0.01160 -0.00074 -0.00063
Pb3 0.00159 0.00605 0.00054
Pb4 -0.00736 -0.00064 -0.00102

F29 moved by -0.01500 -0.00002 0.00000; energy -225.713743
C1 0.00564 0.00008 0.00076
F1 0.00157 -0.00157 -0.00208
F2 -0.04076 -0.01423 -0.02967
F3 0.00060 0.00033 -0.00014
F4 -0.00036 0.00135 0.00072
F5 -0.00994 0.00285 0.00190
F6 -0.00500 0.00394 -0.00070
F7 -0.00027 -0.00004 0.00021
F8 -0.00195 -0.00123 0.00102
F9 -0.00007 0.00066 0.00031
F10 0.00338 -0.00025 -0.00193
F11 -0.00081 -0.00052 -0.00015
F12 0.00089 -0.00017 0.00022
F13 0.00759 -0.00929 -0.00211
F14 -0.00038 -0.00032 0.00001
F15 -0.00068 -0.00004 -0.00040
F16 0.00089 0.00009 0.00027
F17 -0.00608 0.00292 -0.00031
F18 0.00087 -0.00114 0.00120
F19 -0.00063 -0.00060 -0.00049
F20 -0.00062 0.00088 -0.00027
F21 -0.00567 0.00022 -0.00153
F22 0.00951 0.00085 -0.00422
F23 -0.00022 -0.00040 0.00025
F24 0.00046 -0.00206 -0.00173
F25 -0.00018 -0.00064 -0.00011
F26 0.00148 0.00265 -0.00171
F27 -0.00159 0.00045 -0.00030
F28 0.00089 0.00040 -0.00003
F29 0.10050 0.01226 0.01721
F30 -0.00192 -0.00117 0.00030
F31 0.00046 0.00150 -0.00032
F32 0.00053 -0.00042 -0.00092
F33 0.00006 0.00050 -0.00052
F34 -0.00023 -0.00009 -0.00006
F35 -0.02338 0.02054 0.03280
F36 -0.00149 0.00077 -0.00197
Na1 -0.00051 0.00030 0.00092
Na2 0.00110 -0.00044 -0.00012
Na3 -0.00038 0.00002 -0.00077
Na4 -0.00214 0.00259 -0.00049
Si1 -0.04865 -0.01023 -0.01059
Mn1 0.00235 0.00001 0.00222
Se1 0.00185 -0.00353 0.00124
Pt1 -0.00208 -0.00142 0.00073
Pt2 -0.00274 0.00175 0.00196
Pb1 0.00046 -0.00053 0.00017
Pb2 0.01173 0.00057 -0.00081
Pb3 -0.00029 -0.00658 -0.00165
Pb4 0.00623 -0.00158 0.00180

F29 moved by -0.00402 0.01445 0.00000; energy -225.713536
C1 0.00354 -0.00395 0.00186
F1 0.00181 0.00687 0.00765
F2 0.00367 -0.00724 0.00074
F3 -0.00008 -0.00025 -0.00230
F4 -0.00054 0.00171 0.00108
F5 -0.00039 0.00043 -0.00006
F6 -0.00730 0.00367 -0.00088
F7 -0.00058 0.00143 0.00025
F8 -0.00120 -0.00007 -0.00009
F9 -0.00030 0.00031 0.00009
F10 0.00208 -0.00106 0.00349
F11 -0.00068 -0.00031 0.00027
F12 -0.00053 -0.00114 0.00062
F13 0.01167 0.05169 0.01592
F14 -0.00028 0.00057 -0.00003
F15 -0.00029 0.00032 -0.00066
F16 0.00013 0.00074 0.00005
F17 -0.00015 -0.00040 0.00027
F18 0.00018 -0.00004 -0.00028
F19 -0.00082 -0.00133 -0.00065
F20 -0.00080 0.00135 0.00068
F21 -0.00142 -0.00058 -0.00192
F22 0.00057 -0.00562 -0.02180
F23 -0.00085 -0.00038 0.00047
F24 0.00018 -0.00053 -0.00053
F25 -0.00002 -0.00021 0.00012
F26 0.00010 0.00119 0.00000
F27 -0.00085 0.00117 -0.00024
F28 0.00131 0.00080 0.00062
F29 0.01451 -0.12939 -0.06871
F30 0.00097 -0.00038 -0.00060
F31 0.00045 0.00267 -0.00105
F32 -0.00012 0.00029 0.00297
F33 0.00076 -0.00023 -0.00098
F34 -0.00033 0.00162 -0.00042
F35 -0.02762 0.00912 0.03012
F36 -0.00121 0.00270 -0.00178
Na1 -0.00105 -0.00094 -0.00120
Na2 0.00097 -0.00059 -0.00038
Na3 0.00133 -0.00307 0.00179
Na4 -0.00056 -0.00296 0.00282
Si1 -0.00569 0.07093 0.03758
Mn1 0.00153 -0.00352 0.00355
Se1 0.00171 -0.00533 0.00005
Pt1 -0.00069 -0.00065 0.00229
Pt2 0.00009 0.00000 -0.00536
Pb1 0.00052 -0.00052 0.00013
Pb2 0.00448 0.00464 -0.00119
Pb3 0.00545 0.00421 -0.00196
Pb4 -0.00367 0.00224 -0.00231

F29 moved by 0.00402 -0.01445 0.00000; energy -225.713552
C1 0.00322 0.00174 0.00009
F1 -0.00063 -0.00659 -0.00775
F2 -0.00575 0.00791 -0.00132
F3 -0.00021 0.00005 0.00253
F4 0.00011 -0.00016 -0.00023
F5 0.00119 0.00015 -0.00054
F6 0.00680 -0.00455 0.00072
F7 0.00000 -0.00168 0.00033
F8 -0.00168 -0.00139 0.00120
F9 -0.00059 0.00042 0.00018
F10 -0.00083 0.00137 -0.00505
F11 -0.00039 -0.00067 -0.00034
F12 0.00022 -0.00082 -0.00050
F13 -0.01095 -0.05004 -0.01482
F14 -0.00007 -0.00150 -0.00038
F15 0.00066 -0.00050 -0.00061
F16 0.00064 -0.00014 -0.00001
F17 0.00040 0.00124 -0.00110
F18 -0.00089 0.00070 -0.00167
F19 0.00059 0.00069 0.00058
F20 -0.00003 -0.00043 -0.00189
F21 0.00100 0.00023 0.00268
F22 -0.00115 0.00553 0.02106
F23 -0.00044 0.00003 0.00000
F24 -0.00072 0.00079 -0.00084
F25 -0.00055 -0.00114 -0.00018
F26 0.00032 0.00129 -0.00033
F27 -0.00085 0.00100 0.00042
F28 0.00157 0.00008 -0.00021
F29 -0.01515 0.12631 0.06427
F30 -0.00057 -0.00005 0.00084
F31 0.00049 -0.00021 0.00026
F32 0.00092 -0.00070 -0.00275
F33 -0.00029 0.00025 0.00048
F34 0.00063 -0.00266 0.00144
F35 0.02724 -0.00877 -0.03036
F36 -0.00118 0.00001 -0.00203
Na1 0.00030 0.00085 0.00139
Na2 0.00088 -0.00024 0.00069
Na3 -0.00100 0.00338 -0.00261
Na4 0.00114 0.00517 -0.00229
Si1 0.00596 -0.07090 -0.03041
Mn1 -0.00279 0.00680 -0.00309
Se1 -0.00011 0.00037 0.00366
Pt1 0.00095 -0.00121 -0.00104
Pt2 -0.00162 0.00247 0.00633
Pb1 -0.00031 -0.00011 -0.00109
Pb2 -0.00425 -0.00484 -0.00020
Pb3 -0.00483 -0.00505 0.00139
Pb4 0.00264 -0.00452 0.00323

F29 moved by -0.00372 -0.00652 0.01299; energy -225.713502
C1 0.00426 -0.00015 0.00377
F1 0.00081 0.00175 -0.00080
F2 0.00982 0.00677 -0.00328
F3 -0.00059 -0.00162 0.00356
F4 -0.00030 0.00143 0.00127
F5 -0.00064 0.00698 0.00247
F6 -0.00010 0.00135 -0.00285
F7 -0.00001 -0.00051 -0.00011
F8 -0.00138 -0.00043 -0.00033
F9 -0.00117 -0.00040 0.00076
F10 0.00243 0.00498 0.00083
F11 -0.00038 -0.00037 0.00041
F12 0.00060 0.00046 0.00072
F13 -0.00048 -0.01418 -0.01257
F14 0.00001 -0.00075 -0.00120
F15 0.00022 -0.00024 -0.00108
F16 0.00011 0.00057 -0.00009
F17 0.00054 -0.00648 0.00583
F18 0.00067 -0.00141 0.00132
F19 0.00047 -0.00187 -0.00087
F20 -0.00060 0.00096 0.00036
F21 -0.00434 -0.00030 -0.00699
F22 0.00977 -0.01466 0.07067
F23 0.00077 -0.00071 0.00093
F24 -0.00109 0.00194 0.00054
F25 0.00034 0.00072 0.00047
F26 -0.00068 0.00011 0.00098
F27 -0.00168 0.00022 -0.00099
F28 0.00197 0.00062 0.00109
F29 0.01500 -0.00272 -0.15116
F30 -0.00107 -0.00103 -0.00064
F31 0.00045 -0.00071 0.00093
F32 0.00038 0.00020 0.00143
F33 -0.00078 -0.00114 0.00258
F34 -0.00001 -0.00049 0.00020
F35 -0.02481 0.02154 0.01879
F36 -0.00131 0.00077 -0.00241
Na1 -0.00062 -0.00087 -0.00058
Na2 0.00094 -0.00162 -0.00063
Na3 -0.00011 0.00098 0.00001
Na4 0.00006 0.00538 0.00289
Si1 -0.00849 -0.00535 0.06983
Mn1 -0.00031 0.00271 0.00349
Se1 0.00042 -0.00207 -0.00160
Pt1 0.00049 0.00213 -0.00458
Pt2 -0.00092 -0.00167 -0.00056
Pb1 -0.00358 0.00500 -0.01123
Pb2 0.00499 0.00207 -0.00040
Pb3 0.00139 -0.00675 0.00637
Pb4 -0.00143 -0.00118 0.00257

F29 moved by 0.00372 0.00652 -0.01299; energy -225.713516
C1 0.00249 -0.00209 -0.00186
F1 0.00043 -0.00122 0.00098
F2 -0.01195 -0.00603 0.00262
F3 0.00030 0.00147 -0.00337
F4 -0.00012 0.00010 -0.00043
F5 0.00149 -0.00659 -0.00313
F6 -0.00068 -0.00211 0.00271
F7 -0.00058 0.00025 0.00069
F8 -0.00151 -0.00103 0.00146
F9 0.00028 0.00114 -0.00048
F10 -0.00118 -0.00462 -0.00247
F11 -0.00071 -0.00062 -0.00050
F12 -0.00092 -0.00243 -0.00061
F13 0.00057 0.01352 0.01319
F14 -0.00036 -0.00018 0.00081
F15 0.00016 0.00007 -0.00019
F16 0.00066 0.00002 0.00014
F17 -0.00025 0.00736 -0.00668
F18 -0.00140 0.00208 -0.00328
F19 -0.00068 0.00122 0.00076
F20 -0.00023 -0.00005 -0.00161
F21 0.00401 -0.00004 0.00790
F22 -0.00983 0.01380 -0.06851
F23 -0.00205 0.00037 -0.00048
F24 0.00058 -0.00170 -0.00193
F25 -0.00092 -0.00206 -0.00051
F26 0.00110 0.00237 -0.00132
F27 -0.00001 0.00196 0.00119
F28 0.00091 0.00026 -0.00071
F29 -0.01600 0.00041 0.14604
F30 0.00147 0.00058 0.00087
F31 0.00049 0.00316 -0.00174
F32 0.00040 -0.00059 -0.00116
F33 0.00124 0.00115 -0.00310
F34 0.00031 -0.00056 0.00080
F35 0.02476 -0.02077 -0.01966
F36 -0.00108 0.00196 -0.00139
Na1 -0.00013 0.00079 0.00082
Na2 0.00092 0.00080 0.00093
Na3 0.00041 -0.00064 -0.00090
Na4 0.00051 -0.00317 -0.00231
Si1 0.00869 0.00647 -0.06326
Mn1 -0.00090 0.00057 -0.00297
Se1 0.00121 -0.00285 0.00539
Pt1 -0.00022 -0.00400 0.00586
Pt2 -0.00060 0.00416 0.00142
Pb1 0.00372 -0.00561 0.01022
Pb2 -0.00477 -0.00229 -0.00099
Pb3 -0.00031 0.00619 -0.00737
Pb4 0.00029 -0.00101 -0.00176

F30 moved by 0.01500 0.00002 0.00000; energy -225.713186
C1 0.00338 0.00120 0.00182
F1 0.00361 -0.00113 -0.00353
F2 -0.00124 0.00041 -0.00076
F3 -0.00041 0.00006 0.00291
F4 -0.00018 0.00144 0.00009
F5 -0.00124 -0.00034 -0.00040
F6 0.01514 -0.00329 0.00703
F7 0.01294 0.01069 0.00228
F8 -0.00157 -0.00108 0.00069
F9 -0.00001 0.00085 0.00061
F10 0.00096 0.00101 -0.00058
F11 -0.00026 -0.00047 -0.00019
F12 0.00028 -0.00099 0.00009
F13 0.00035 0.00188 -0.00009
F14 -0.00315 0.00262 0.00534
F15 0.00115 -0.00045 -0.00093
F16 0.00159 -0.00018 0.00130
F17 -0.00139 0.00154 -0.00114
F18 0.00036 0.00000 -0.00062
F19 0.01245 -0.00106 -0.01329
F20 0.00034 0.00071 -0.00250
F21 -0.00428 -0.00066 -0.00027
F22 0.00152 0.00030 0.00064
F23 -0.00112 -0.00029 -0.00001
F24 0.00017 -0.00048 -0.00097
F25 -0.00049 -0.00118 -0.00023
F26 0.00026 0.00122 -0.00124
F27 -0.00134 0.00075 -0.00037
F28 0.00176 0.00060 -0.00052
F29 0.00204 0.00126 -0.00020
F30 -0.17317 -0.07327 0.01054
F31 0.00174 0.00066 -0.00111
F32 0.00043 -0.00023 -0.00052
F33 -0.00087 -0.00070 0.00908
F34 -0.00544 0.00183 -0.00214
F35 0.00004 0.00164 0.00045
F36 -0.00136 -0.00045 -0.00232
Na1 -0.00002 -0.00110 0.00150
Na2 0.00153 -0.00007 -0.00096
Na3 0.00006 -0.00316 -0.00306
Na4 -0.01145 0.00520 -0.00024
Si1 -0.00393 -0.00501 0.00109
Mn1 0.13872 0.06852 -0.00607
Se1 -0.00091 -0.00273 0.00433
Pt1 0.00138 0.00001 -0.00356
Pt2 -0.00281 0.00289 0.00210
Pb1 -0.00133 0.00074 0.00179
Pb2 0.01412 -0.00876 -0.01025
Pb3 0.00084 0.00365 -0.00235
Pb4 0.00078 -0.00469 0.00679

F30 moved by -0.01500 -0.00002 0.00000; energy -225.713126
C1 0.00340 -0.00338 0.00011
F1 -0.00235 0.00162 0.00353
F2 -0.00033 0.00041 0.00045
F3 0.00012 -0.00028 -0.00266
F4 -0.00025 0.00006 0.00076
F5 0.00205 0.00084 -0.00018
F6 -0.01648 0.00263 -0.00751
F7 -0.01411 -0.01139 -0.00174
F8 -0.00131 -0.00040 0.00043
F9 -0.00089 -0.00012 -0.00034
F10 0.00028 -0.00066 -0.00098
F11 -0.00082 -0.00052 0.00012
F12 -0.00060 -0.00096 0.00004
F13 -0.00015 -0.00211 0.00061
F14 0.00301 -0.00348 -0.00585
F15 -0.00078 0.00026 -0.00034
F16 -0.00083 0.00078 -0.00128
F17 0.00163 -0.00070 0.00034
F18 -0.00108 0.00066 -0.00133
F19 -0.01300 0.00042 0.01367
F20 -0.00118 0.00020 0.00130
F21 0.00393 0.00012 0.00115
F22 -0.00200 -0.00066 -0.00104
F23 -0.00016 -0.00004 0.00046
F24 -0.00070 0.00073 -0.00041
F25 -0.00008 -0.00015 0.00018
F26 0.00017 0.00126 0.00090
F27 -0.00036 0.00141 0.00055
F28 0.00111 0.00028 0.00093
F29 -0.00217 -0.00151 0.00014
F30 0.18443 0.08085 -0.01116
F31 -0.00081 0.00178 0.00035
F32 0.00039 -0.00020 0.00070
F33 0.00126 0.00071 -0.00965
F34 0.00602 -0.00277 0.00319
F35 0.00003 -0.00129 -0.00130
F36 -0.00103 0.00313 -0.00150
Na1 -0.00074 0.00102 -0.00130
Na2 0.00032 -0.00077 0.00126
Na3 0.00025 0.00350 0.00225
Na4 0.01208 -0.00278 0.00071
Si1 0.00330 0.00346 0.00233
Mn1 -0.14992 -0.07320 0.00706
Se1 0.00254 -0.00215 -0.00066
Pt1 -0.00112 -0.00189 0.00484
Pt2 0.00130 -0.00043 -0.00111
Pb1 0.00150 -0.00138 -0.00283
Pb2 -0.01389 0.00895 0.00914
Pb3 -0.00021 -0.00439 0.00171
Pb4 -0.00175 0.00248 -0.00592

F30 moved by -0.00402 0.01445 0.00000; energy -225.713888
C1 0.00367 -0.00961 0.00129
F1 -0.00035 0.00019 0.00365
F2 -0.00401 0.00062 -0.00154
F3 -0.00007 0.00054 0.00055
F4 0.00020 0.00381 0.00080
F5 -0.00001 -0.00070 -0.00090
F6 -0.00722 -0.00915 0.00042
F7 0.01173 0.00033 0.00097
F8 -0.00122 0.00167 -0.00110
F9 -0.00024 0.00043 0.00070
F10 0.00079 0.00095 -0.00044
F11 -0.00101 0.00013 -0.00055
F12 -0.00030 -0.00149 -0.00008
F13 0.00031 0.00214 -0.00061
F14 0.00791 0.00732 0.00631
F15 -0.00052 0.00153 -0.00028
F16 0.00141 -0.00024 0.00122
F17 -0.00034 0.00100 -0.00108
F18 0.00005 0.00022 -0.00107
F19 -0.00571 -0.00996 -0.00018
F20 -0.00005 0.00102 -0.00186
F21 -0.00462 0.01611 -0.00950
F22 0.00009 -0.00132 0.00024
F23 -0.00082 -0.00142 0.00141
F24 0.00001 -0.00058 -0.00070
F25 -0.00071 -0.00100 0.00037
F26 0.00037 0.00127 -0.00106
F27 -0.00078 0.00222 0.00025
F28 0.00191 0.00071 -0.00040
F29 0.00026 -0.00044 -0.00059
F30 -0.02512 -0.09130 0.00027
F31 0.00050 0.00182 -0.00221
F32 -0.00171 0.00186 0.00595
F33 0.00063 -0.00251 -0.00046
F34 0.00927 0.01165 -0.00489
F35 0.00363 0.00080 -0.00125
F36 -0.00105 0.00567 -0.00111
Na1 -0.00008 -0.00177 0.00162
Na2 0.00070 0.00006 -0.00191
Na3 -0.00044 -0.00249 -0.00210
Na4 0.00086 0.00451 0.00077
Si1 -0.00174 -0.00231 0.00207
Mn1 0.01246 0.06453 0.00227
Se1 0.00039 -0.00651 0.00472
Pt1 -0.00059 -0.00035 -0.00021
Pt2 -0.00094 0.00155 -0.00526
Pb1 0.00066 0.00066 -0.00005
Pb2 0.00056 0.00713 -0.00135
Pb3 0.00382 0.00105 0.00202
Pb4 -0.00253 -0.00040 0.00498

F30 moved by 0.00402 -0.01445 0.00000; energy -225.713901
C1 0.00309 0.00732 0.00070
F1 0.00157 0.00034 -0.00347
F2 0.00233 0.00020 0.00119
F3 -0.00022 -0.00075 -0.00031
F4 -0.00062 -0.00221 0.00005
F5 0.00082 0.00120 0.00031
F6 0.00650 0.00835 -0.00064
F7 -0.01234 -0.00049 -0.00038
F8 -0.00166 -0.00309 0.00219
F9 -0.00065 0.00030 -0.00042
F10 0.00045 -0.00059 -0.00112
F11 -0.00006 -0.00110 0.00048
F12 -0.00002 -0.00047 0.00021
F13 -0.00012 -0.00235 0.00111
F14 -0.00848 -0.00838 -0.00691
F15 0.00091 -0.00170 -0.00100
F16 -0.00064 0.00083 -0.00116
F17 0.00058 -0.00015 0.00025
F18 -0.00076 0.00045 -0.00088
F19 0.00562 0.00925 0.00004
F20 -0.00078 -0.00009 0.00062
F21 0.00408 -0.01581 0.00990
F22 -0.00058 0.00090 -0.00065
F23 -0.00046 0.00105 -0.00092
F24 -0.00053 0.00082 -0.00068
F25 0.00014 -0.00034 -0.00042
F26 0.00005 0.00121 0.00072
F27 -0.00092 -0.00005 -0.00008
F28 0.00097 0.00018 0.00080
F29 -0.00042 0.00013 0.00051
F30 0.02724 0.09032 -0.00032
F31 0.00045 0.00067 0.00138
F32 0.00246 -0.00222 -0.00557
F33 -0.00017 0.00250 -0.00013
F34 -0.00930 -0.01312 0.00613
F35 -0.00346 -0.00047 0.00036
F36 -0.00132 -0.00299 -0.00271
Na1 -0.00067 0.00166 -0.00141
Na2 0.00115 -0.00090 0.00218
Na3 0.00076 0.00277 0.00124
Na4 -0.00024 -0.00208 -0.00027
Si1 0.00113 0.00084 0.00139
Mn1 -0.01468 -0.06170 -0.00165
Se1 0.00119 0.00147 -0.00096
Pt1 0.00082 -0.00151 0.00147
Pt2 -0.00058 0.00090 0.00602
Pb1 -0.00048 -0.00126 -0.00091
Pb2 -0.00054 -0.00643 0.00056
Pb3 -0.00306 -0.00168 -0.00264
Pb4 0.00146 -0.00174 -0.00406

F30 moved by -0.00372 -0.00652 0.01299; energy -225.713705
C1 0.00321 -0.00020 0.00164
F1 -0.00161 0.00149 0.00256
F2 -0.00094 0.00037 -0.00070
F3 -0.00112 -0.00134 0.00162
F4 -0.00010 0.00007 0.00090
F5 0.00191 -0.00054 0.00158
F6 0.00460 0.00531 -0.00341
F7 -0.00882 -0.00359 -0.00556
F8 -0.00129 -0.00089 0.00025
F9 -0.00055 0.00045 0.00024
F10 0.00047 -0.00027 -0.00095
F11 -0.00022 -0.00066 0.00035
F12 -0.00017 -0.00059 0.00046
F13 -0.00002 -0.00148 0.00034
F14 0.00578 0.00441 -0.00352
F15 0.00002 -0.00045 -0.00074
F16 -0.00026 0.00084 -0.00057
F17 0.00159 -0.00141 0.00121
F18 -0.00024 0.00000 -0.00049
F19 -0.01702 -0.00054 0.00936
F20 -0.00072 0.00028 0.00044
F21 0.00473 -0.01335 0.00405
F22 -0.00088 0.00017 -0.00101
F23 -0.00062 0.00016 0.00027
F24 -0.00075 0.00075 -0.00015
F25 -0.00002 0.00014 0.00029
F26 -0.00039 0.00044 0.00135
F27 -0.00084 0.00088 -0.00006
F28 0.00133 0.00022 0.00094
F29 -0.00115 -0.00121 -0.00086
F30 0.08904 0.07279 -0.06050
F31 0.00007 0.00079 0.00062
F32 0.00019 0.00007 0.00136
F33 0.00288 0.00106 0.01076
F34 -0.00654 -0.01245 0.00288
F35 0.00023 -0.00062 -0.00137
F36 -0.00116 0.00113 -0.00199
Na1 -0.00053 0.00107 -0.00121
Na2 0.00040 -0.00148 -0.00036
Na3 0.00013 0.00166 0.00112
Na4 0.00459 -0.00154 0.00197
Si1 0.00148 0.00151 0.00353
Mn1 -0.07283 -0.05805 0.03902
Se1 0.00085 -0.00094 -0.00073
Pt1 0.00174 0.00035 -0.00238
Pt2 0.00046 -0.00069 -0.00166
Pb1 0.00061 -0.00091 -0.00347
Pb2 -0.00607 0.00252 0.01138
Pb3 -0.00348 0.00018 -0.00140
Pb4 0.00199 0.00406 -0.00737

F30 moved by 0.00372 0.00652 -0.01299; energy -225.713708
C1 0.00355 -0.00208 0.00029
F1 0.00290 -0.00100 -0.00249
F2 -0.00067 0.00045 0.00039
F3 0.00084 0.00114 -0.00138
F4 -0.00033 0.00146 -0.00006
F5 -0.00114 0.00108 -0.00224
F6 -0.00523 -0.00600 0.00328
F7 0.00803 0.00326 0.00604
F8 -0.00159 -0.00055 0.00086
F9 -0.00034 0.00029 0.00003
F10 0.00078 0.00062 -0.00061
F11 -0.00086 -0.00032 -0.00043
F12 -0.00015 -0.00137 -0.00033
F13 0.00021 0.00126 0.00018
F14 -0.00602 -0.00530 0.00314
F15 0.00035 0.00029 -0.00053
F16 0.00104 -0.00025 0.00062
F17 -0.00137 0.00229 -0.00205
F18 -0.00048 0.00067 -0.00147
F19 0.01620 -0.00007 -0.00915
F20 -0.00011 0.00064 -0.00167
F21 -0.00528 0.01333 -0.00330
F22 0.00038 -0.00056 0.00060
F23 -0.00066 -0.00049 0.00019
F24 0.00023 -0.00052 -0.00123
F25 -0.00056 -0.00148 -0.00034
F26 0.00082 0.00206 -0.00171
F27 -0.00085 0.00129 0.00025
F28 0.00153 0.00066 -0.00055
F29 0.00101 0.00093 0.00081
F30 -0.08511 -0.07157 0.06082
F31 0.00087 0.00167 -0.00143
F32 0.00062 -0.00048 -0.00114
F33 -0.00228 -0.00100 -0.01104
F34 0.00667 0.01091 -0.00178
F35 -0.00012 0.00096 0.00052
F36 -0.00123 0.00162 -0.00181
Na1 -0.00023 -0.00116 0.00141
Na2 0.00147 0.00066 0.00067
Na3 0.00019 -0.00136 -0.00197
Na4 -0.00398 0.00398 -0.00151
Si1 -0.00210 -0.00301 -0.00011
Mn1 0.06873 0.05951 -0.03921
Se1 0.00078 -0.00401 0.00448
Pt1 -0.00147 -0.00224 0.00368
Pt2 -0.00200 0.00318 0.00258
Pb1 -0.00042 0.00028 0.00248
Pb2 0.00624 -0.00248 -0.01281
Pb3 0.00425 -0.00088 0.00076
Pb4 -0.00309 -0.00635 0.00838

F31 moved by 0.01500 0.00002 0.00000; energy -225.714156
C1 0.00344 -0.00279 -0.00117
F1 0.00061 0.00032 0.00050
F2 -0.00056 0.00050 -0.00027
F3 0.00026 0.00001 -0.00099
F4 -0.00133 0.00658 0.00068
F5 -0.00012 0.00023 -0.00064
F6 -0.00040 0.00006 -0.00048
F7 0.00254 -0.00090 -0.00489
F8 -0.00151 -0.00066 0.00099
F9 -0.00189 0.00009 0.00019
F10 0.00055 0.00016 -0.00113
F11 -0.00115 0.01032 -0.00676
F12 0.00089 0.00042 -0.00048
F13 0.00009 -0.00014 0.00014
F14 0.00023 -0.00066 -0.00070
F15 -0.00025 0.00017 -0.00024
F16 0.00067 0.00027 -0.00003
F17 0.00050 -0.00114 0.00077
F18 0.00210 -0.00160 -0.00971
F19 0.00403 0.00207 -0.00223
F20 -0.00523 -0.00414 -0.00127
F21 -0.00042 -0.00018 0.00066
F22 -0.00106 -0.00049 -0.00112
F23 0.00191 -0.00092 0.00037
F24 0.00001 0.00015 -0.00054
F25 0.00139 0.00410 0.00322
F26 0.00071 0.00109 -0.00037
F27 -0.00045 0.00140 0.00081
F28 -0.00007 -0.01663 0.01012
F29 -0.00007 -0.00016 -0.00006
F30 0.00147 0.00016 0.00021
F31 -0.04601 0.00792 0.00106
F32 0.00097 0.00052 -0.00032
F33 0.00570 -0.00436 -0.00173
F34 0.00117 -0.00099 0.00084
F35 -0.00001 0.00026 -0.00045
F36 -0.00109 0.00242 -0.00131
Na1 -0.00240 -0.00011 0.00037
Na2 0.00137 -0.00071 0.00058
Na3 0.00019 0.00055 -0.00030
Na4 0.00222 0.00094 0.00215
Si1 0.00003 -0.00087 0.00235
Mn1 -0.00476 0.00158 0.00261
Se1 0.04101 -0.00616 0.00447
Pt1 -0.00403 0.00193 0.00437
Pt2 -0.00305 -0.00146 0.00116
Pb1 0.00382 0.00312 -0.00008
Pb2 -0.00172 -0.00067 -0.00132
Pb3 0.00088 -0.00078 0.00044
Pb4 -0.00119 -0.00086 -0.00036

F31 moved by -0.01500 -0.00002 0.00000; energy -225.714142
C1 0.00330 0.00056 0.00311
F1 0.00063 0.00020 -0.00039
F2 -0.00109 0.00033 -0.00007
F3 -0.00056 -0.00023 0.00126
F4 0.00084 -0.00463 0.00020
F5 0.00090 0.00027 -0.00001
F6 -0.00033 -0.00081 0.00029
F7 -0.00312 0.00062 0.00535
F8 -0.00137 -0.00079 0.00012
F9 0.00098 0.00066 0.00009
F10 0.00068 0.00020 -0.00043
F11 -0.00002 -0.01181 0.00687
F12 -0.00118 -0.00235 0.00059
F13 0.00010 -0.00008 0.00038
F14 -0.00058 -0.00027 0.00028
F15 0.00063 -0.00034 -0.00103
F16 0.00010 0.00033 0.00007
F17 -0.00024 0.00198 -0.00158
F18 -0.00278 0.00227 0.00790
F19 -0.00412 -0.00263 0.00206
F20 0.00433 0.00523 0.00007
F21 0.00001 -0.00018 0.00010
F22 0.00056 0.00012 0.00068
F23 -0.00321 0.00058 0.00010
F24 -0.00053 0.00009 -0.00084
F25 -0.00194 -0.00539 -0.00324
F26 -0.00029 0.00140 0.00003
F27 -0.00125 0.00076 -0.00063
F28 0.00320 0.01692 -0.00939
F29 -0.00009 -0.00013 0.00000
F30 -0.00108 -0.00061 0.00002
F31 0.04696 -0.00550 -0.00195
F32 -0.00017 -0.00091 0.00060
F33 -0.00541 0.00452 0.00127
F34 -0.00088 -0.00004 0.00016
F35 0.00014 0.00009 -0.00041
F36 -0.00130 0.00029 -0.00251
Na1 0.00165 0.00003 -0.00017
Na2 0.00050 -0.00015 -0.00024
Na3 0.00014 -0.00024 -0.00054
Na4 -0.00157 0.00146 -0.00157
Si1 -0.00061 -0.00066 0.00110
Mn1 0.00354 0.00170 -0.00202
Se1 -0.03944 0.00155 -0.00127
Pt1 0.00432 -0.00382 -0.00321
Pt2 0.00149 0.00387 -0.00027
Pb1 -0.00373 -0.00375 -0.00094
Pb2 0.00189 0.00043 -0.00010
Pb3 -0.00015 0.00011 -0.00104
Pb4 0.00013 -0.00131 0.00126

F31 moved by -0.00402 0.01445 0.00000; energy -225.713686
C1 0.00181 0.00140 -0.00429
F1 0.00092 0.00013 -0.00174
F2 0.00006 0.00182 -0.00080
F3 -0.00077 -0.00085 0.00261
F4 -0.00487 0.04229 0.00150
F5 -0.00186 -0.00170 -0.00597
F6 0.00024 -0.00049 -0.00093
F7 -0.00095 -0.00268 0.00144
F8 -0.00134 -0.00160 0.00267
F9 -0.00260 0.00159 0.00051
F10 -0.00010 0.00405 0.00085
F11 0.01430 -0.00180 0.00727
F12 0.00455 0.00290 -0.00300
F13 -0.00037 0.00096 0.00082
F14 0.00008 -0.00095 -0.00154
F15 0.00046 -0.00037 0.00021
F16 0.00047 0.00149 -0.00071
F17 0.00153 -0.00699 0.00398
F18 -0.00199 -0.00408 0.00698
F19 0.00429 0.00001 -0.00326
F20 -0.00347 0.03319 0.00972
F21 -0.00003 -0.00017 0.00007
F22 -0.00038 0.01107 -0.00406
F23 0.00565 -0.00039 0.00056
F24 -0.00174 0.00096 -0.00203
F25 0.00296 0.01071 0.00651
F26 -0.00065 -0.00150 -0.00047
F27 -0.00010 0.00084 0.00143
F28 -0.01558 0.00272 -0.00331
F29 -0.00033 0.00123 -0.00156
F30 -0.00070 0.00008 -0.00035
F31 0.01937 -0.10701 0.02336
F32 0.00240 0.00216 -0.00110
F33 -0.00756 0.00442 0.00176
F34 0.00051 -0.00264 0.00177
F35 -0.00145 0.00332 -0.00004
F36 -0.00098 0.00035 -0.00135
Na1 0.00018 -0.00022 -0.00038
Na2 0.00285 -0.00380 0.00426
Na3 0.00057 0.00024 -0.00164
Na4 -0.00003 0.00496 -0.00032
Si1 0.00184 -0.01296 0.00385
Mn1 -0.00249 0.00626 0.00389
Se1 -0.00142 0.01845 -0.03499
Pt1 0.00294 0.00260 -0.00600
Pt2 -0.00620 -0.00748 0.00438
Pb1 -0.00799 -0.00001 -0.01492
Pb2 -0.00204 -0.00838 -0.00061
Pb3 -0.00140 0.00303 0.00261
Pb4 0.00141 0.00280 0.00243

F31 moved by 0.00402 -0.01445 0.00000; energy -225.713625
C1 0.00496 -0.00375 0.00622
F1 0.00031 0.00038 0.00188
F2 -0.00169 -0.00099 0.00046
F3 0.00048 0.00064 -0.00235
F4 0.00449 -0.04123 -0.00063
F5 0.00268 0.00221 0.00539
F6 -0.00096 -0.00030 0.00078
F7 0.00023 0.00244 -0.00077
F8 -0.00154 0.00018 -0.00157
F9 0.00172 -0.00087 -0.00024
F10 0.00136 -0.00368 -0.00241
F11 -0.01544 0.00089 -0.00736
F12 -0.00487 -0.00485 0.00313
F13 0.00056 -0.00117 -0.00032
F14 -0.00044 0.00002 0.00116
F15 -0.00010 0.00021 -0.00148
F16 0.00030 -0.00090 0.00077
F17 -0.00129 0.00779 -0.00478
F18 0.00135 0.00465 -0.00900
F19 -0.00454 -0.00074 0.00316
F20 0.00278 -0.03398 -0.01153
F21 -0.00038 -0.00019 0.00069
F22 -0.00010 -0.01119 0.00356
F23 -0.00687 0.00003 -0.00010
F24 0.00122 -0.00072 0.00065
F25 -0.00354 -0.01202 -0.00655
F26 0.00106 0.00398 0.00011
F27 -0.00160 0.00134 -0.00124
F28 0.01869 -0.00210 0.00398
F29 0.00017 -0.00153 0.00148
F30 0.00107 -0.00057 0.00057
F31 -0.01868 0.11552 -0.02618
F32 -0.00162 -0.00254 0.00138
F33 0.00786 -0.00436 -0.00224
F34 -0.00021 0.00160 -0.00076
F35 0.00156 -0.00300 -0.00085
F36 -0.00141 0.00243 -0.00244
Na1 -0.00094 0.00010 0.00061
Na2 -0.00100 0.00297 -0.00398
Na3 -0.00025 0.00005 0.00079
Na4 0.00056 -0.00235 0.00040
Si1 -0.00248 0.01142 -0.00034
Mn1 0.00140 -0.00289 -0.00343
Se1 0.00296 -0.02796 0.04118
Pt1 -0.00271 -0.00438 0.00721
Pt2 0.00467 0.00993 -0.00355
Pb1 0.00832 -0.00011 0.01419
Pb2 0.00227 0.00827 -0.00077
Pb3 0.00214 -0.00372 -0.00326
Pb4 -0.00248 -0.00500 -0.00153

F31 moved by -0.00372 -0.00652 0.01299; energy -225.713591
C1 0.00320 -0.00636 0.00179
F1 0.00036 0.00035 0.00333
F2 -0.00184 -0.00061 0.00041
F3 -0.00001 0.00055 -0.00109
F4 0.00529 -0.04297 -0.00323
F5 0.00246 0.00167 0.00472
F6 -0.00056 -0.00230 0.00205
F7 -0.00971 0.00196 0.00860
F8 -0.00125 0.00034 -0.00071
F9 0.00066 -0.00064 0.00000
F10 0.00094 -0.00250 -0.00270
F11 -0.01333 0.00099 -0.00969
F12 -0.00370 -0.00343 0.00276
F13 0.00019 -0.00026 -0.00012
F14 -0.00103 0.00000 0.00215
F15 -0.00007 0.00060 -0.00069
F16 0.00044 -0.00066 0.00133
F17 -0.00046 0.00441 -0.00249
F18 -0.00749 0.00526 0.01059
F19 -0.00590 -0.00348 0.00165
F20 0.00086 0.00698 -0.01048
F21 0.00000 -0.00012 0.00112
F22 -0.00057 -0.00945 0.00128
F23 -0.00331 0.00009 -0.00044
F24 0.00072 -0.00024 0.00023
F25 -0.00203 -0.00542 -0.00162
F26 0.00024 0.00243 -0.00018
F27 -0.00058 0.00194 0.00028
F28 0.01641 0.00510 -0.00436
F29 -0.00005 -0.00137 0.00167
F30 -0.00050 -0.00230 0.00023
F31 0.01044 0.07324 -0.09922
F32 -0.00111 -0.00124 0.00126
F33 0.00295 -0.00106 -0.00311
F34 -0.00054 0.00106 -0.00061
F35 0.00117 -0.00157 -0.00087
F36 -0.00102 0.00402 -0.00138
Na1 -0.00009 -0.00039 0.00144
Na2 -0.00070 0.00213 -0.00423
Na3 0.00016 -0.00079 -0.00126
Na4 0.00131 -0.00302 0.00726
Si1 -0.00110 0.00797 0.00080
Mn1 0.00763 0.00301 -0.00442
Se1 -0.01290 -0.04807 0.08299
Pt1 0.00214 -0.00421 0.00609
Pt2 0.00277 0.00595 -0.00420
Pb1 0.00846 0.00993 0.01974
Pb2 0.00195 0.00682 0.00183
Pb3 0.00138 -0.00120 -0.00618
Pb4 -0.00229 -0.00315 -0.00224

F31 moved by 0.00372 0.00652 -0.01299; energy -225.713631
C1 0.00356 0.00413 0.00017
F1 0.00088 0.00016 -0.00325
F2 0.00020 0.00144 -0.00075
F3 -0.00028 -0.00076 0.00132
F4 -0.00561 0.04357 0.00405
F5 -0.00162 -0.00113 -0.00529
F6 -0.00016 0.00155 -0.00224
F7 0.00934 -0.00230 -0.00826
F8 -0.00162 -0.00178 0.00181
F9 -0.00152 0.00135 0.00028
F10 0.00031 0.00287 0.00115
F11 0.01213 -0.00192 0.00952
F12 0.00333 0.00144 -0.00262
F13 0.00000 0.00005 0.00063
F14 0.00068 -0.00093 -0.00256
F15 0.00044 -0.00077 -0.00059
F16 0.00031 0.00125 -0.00129
F17 0.00070 -0.00350 0.00162
F18 0.00652 -0.00442 -0.01212
F19 0.00577 0.00286 -0.00174
F20 -0.00171 -0.00562 0.00917
F21 -0.00040 -0.00022 -0.00036
F22 0.00007 0.00923 -0.00170
F23 0.00194 -0.00043 0.00090
F24 -0.00124 0.00048 -0.00161
F25 0.00141 0.00394 0.00147
F26 0.00019 0.00007 -0.00017
F27 -0.00112 0.00022 -0.00011
F28 -0.01341 -0.00403 0.00465
F29 -0.00011 0.00108 -0.00174
F30 0.00091 0.00186 0.00000
F31 -0.00923 -0.06733 0.09775
F32 0.00188 0.00082 -0.00098
F33 -0.00241 0.00100 0.00263
F34 0.00085 -0.00211 0.00163
F35 -0.00106 0.00191 -0.00001
F36 -0.00137 -0.00130 -0.00244
Na1 -0.00066 0.00028 -0.00124
Na2 0.00253 -0.00293 0.00449
Na3 0.00017 0.00111 0.00042
Na4 -0.00106 0.00614 -0.00815
Si1 0.00048 -0.00952 0.00266
Mn1 -0.00894 0.00025 0.00492
Se1 0.01437 0.03884 -0.07701
Pt1 -0.00192 0.00235 -0.00475
Pt2 -0.00422 -0.00340 0.00507
Pb1 -0.00811 -0.01029 -0.02075
Pb2 -0.00175 -0.00695 -0.00325
Pb3 -0.00065 0.00045 0.00557
Pb4 0.00123 0.00090 0.00318

F32 moved by 0.01500 0.00002 0.00000; energy -225.714060
C1 0.00334 -0.00238 0.00213
F1 -0.01323 -0.00302 -0.01275
F2 -0.00254 0.00084 0.00002
F3 -0.00035 -0.00028 0.00067
F4 0.00827 0.00863 -0.00030
F5 0.00088 0.00028 -0.00021
F6 -0.00080 -0.00035 -0.00034
F7 -0.00074 -0.00022 0.00009
F8 -0.00134 -0.00028 0.00005
F9 0.00007 0.00026 0.00034
F10 0.00714 0.00051 0.00589
F11 -0.00055 0.00162 -0.00058
F12 -0.00203 -0.00257 0.00334
F13 0.00021 -0.00028 0.00098
F14 -0.00006 -0.00065 -0.00056
F15 0.00020 0.00009 -0.00081
F16 -0.00401 0.00327 0.00460
F17 0.00013 0.00077 -0.00097
F18 0.00064 0.00032 -0.00085
F19 -0.00087 -0.00130 -0.00008
F20 -0.00020 0.00093 -0.00135
F21 -0.00012 0.00034 -0.00280
F22 -0.00003 0.00030 -0.00004
F23 -0.00037 -0.00539 0.00138
F24 0.00055 -0.00159 -0.00760
F25 0.00008 -0.00192 -0.00491
F26 0.00005 0.00086 -0.00002
F27 -0.00090 0.00125 -0.00021
F28 0.00299 0.00078 0.00025
F29 -0.00021 -0.00073 -0.00037
F30 0.00022 -0.00240 -0.00122
F31 0.00104 0.00349 -0.00085
F32 -0.05884 0.01396 0.05196
F33 0.00062 -0.00059 0.00044
F34 0.00012 -0.00074 0.00050
F35 0.00296 0.00093 -0.00045
F36 -0.00115 0.00189 -0.00202
Na1 -0.00007 0.00234 -0.00076
Na2 -0.00056 -0.00043 -0.00075
Na3 0.00022 0.00009 -0.00041
Na4 0.00034 0.00105 0.00144
Si1 -0.00156 -0.00243 -0.00190
Mn1 0.00041 0.00274 0.00117
Se1 -0.00126 -0.01019 0.00370
Pt1 -0.00132 0.00015 -0.00055
Pt2 0.06254 -0.00758 -0.03829
Pb1 0.00003 -0.00401 -0.00063
Pb2 0.00075 0.00090 0.00267
Pb3 0.00118 -0.00006 -0.00003
Pb4 -0.00191 0.00077 0.00109

F32 moved by -0.01500 -0.00002 0.00000; energy -225.714051
C1 0.00341 0.00009 -0.00017
F1 0.01458 0.00355 0.01293
F2 0.00089 -0.00002 -0.00035
F3 0.00005 0.00007 -0.00041
F4 -0.00833 -0.00681 0.00111
F5 -0.00008 0.00025 -0.00039
F6 0.00005 -0.00042 0.00016
F7 0.00014 -0.00004 0.00048
F8 -0.00153 -0.00116 0.00104
F9 -0.00095 0.00046 -0.00006
F10 -0.00609 -0.00015 -0.00766
F11 -0.00058 -0.00262 0.00051
F12 0.00167 0.00065 -0.00318
F13 -0.00002 0.00006 -0.00048
F14 -0.00029 -0.00028 0.00015
F15 0.00017 -0.00025 -0.00046
F16 0.00476 -0.00270 -0.00439
F17 0.00012 0.00007 0.00015
F18 -0.00136 0.00035 -0.00110
F19 0.00064 0.00063 -0.00002
F20 -0.00064 0.00000 0.00011
F21 -0.00030 -0.00068 0.00353
F22 -0.00046 -0.00070 -0.00038
F23 -0.00098 0.00502 -0.00091
F24 -0.00120 0.00199 0.00649
F25 -0.00067 0.00056 0.00508
F26 0.00037 0.00162 -0.00032
F27 -0.00079 0.00092 0.00039
F28 -0.00011 0.00012 0.00015
F29 0.00005 0.00042 0.00030
F30 0.00018 0.00192 0.00143
F31 -0.00010 -0.00100 0.00002
F32 0.05910 -0.01448 -0.05128
F33 -0.00015 0.00058 -0.00091
F34 0.00018 -0.00029 0.00049
F35 -0.00282 -0.00060 -0.00044
F36 -0.00124 0.00086 -0.00179
Na1 -0.00073 -0.00240 0.00096
Na2 0.00240 -0.00041 0.00103
Na3 0.00010 0.00021 -0.00043
Na4 0.00026 0.00137 -0.00091
Si1 0.00093 0.00098 0.00538
Mn1 -0.00161 0.00054 -0.00063
Se1 0.00293 0.00510 0.00008
Pt1 0.00161 -0.00200 0.00178
Pt2 -0.06347 0.00979 0.03826
Pb1 0.00013 0.00338 -0.00038
Pb2 -0.00058 -0.00106 -0.00409
Pb3 -0.00042 -0.00062 -0.00059
Pb4 0.00081 -0.00293 -0.00020

F32 moved by -0.00402 0.01445 0.00000; energy -225.713998
C1 0.00345 0.00066 0.00158
F1 0.00131 -0.01050 0.01899
F2 0.00058 -0.00002 0.00061
F3 0.00013 0.00027 -0.00080
F4 0.00080 -0.00068 0.00039
F5 0.00015 0.00085 0.00017
F6 0.00007 -0.00010 0.00029
F7 0.00048 0.00015 0.00054
F8 -0.00149 -0.00118 0.00072
F9 -0.00040 0.00004 -0.00028
F10 -0.00195 -0.00189 -0.00371
F11 0.00461 0.00500 -0.00143
F12 -0.00130 -0.00082 0.00297
F13 -0.00003 -0.00041 0.00017
F14 -0.00032 -0.00021 0.00042
F15 0.00038 -0.00038 -0.00078
F16 0.00460 -0.00265 -0.00379
F17 -0.00082 0.00201 -0.00199
F18 -0.00242 0.00203 -0.00172
F19 0.00021 0.00102 0.00095
F20 0.00005 0.00038 -0.00093
F21 -0.00010 -0.00069 0.00445
F22 -0.00025 -0.00056 0.00023
F23 -0.00763 0.01301 -0.00297
F24 -0.00135 0.00164 0.00576
F25 -0.00016 -0.00519 -0.00711
F26 0.00044 0.00265 -0.00021
F27 -0.00103 0.00088 -0.00018
F28 0.00191 0.00081 0.00006
F29 0.00017 0.00055 0.00083
F30 0.00018 0.00238 0.00179
F31 0.00101 0.00317 0.00004
F32 0.02989 -0.06035 -0.06482
F33 -0.00013 0.00071 -0.00069
F34 -0.00006 0.00015 0.00021
F35 -0.00300 -0.00098 -0.00002
F36 -0.00130 0.00033 -0.00209
Na1 0.00188 -0.00281 0.00185
Na2 0.00142 0.00034 0.00049
Na3 -0.00003 0.00062 -0.00028
Na4 0.00000 0.00079 -0.00168
Si1 -0.00009 0.00082 0.00193
Mn1 -0.00154 -0.00062 -0.00142
Se1 -0.00430 -0.00412 0.00161
Pt1 0.00492 -0.00330 0.00219
Pt2 -0.02771 0.06649 0.05394
Pb1 -0.00301 -0.00405 0.00079
Pb2 0.00120 0.00076 -0.00533
Pb3 -0.00091 -0.00208 -0.00130
Pb4 0.00150 -0.00495 -0.00033

F32 moved by 0.00402 -0.01445 0.00000; energy -225.714002
C1 0.00330 -0.00294 0.00037
F1 -0.00005 0.01082 -0.01877
F2 -0.00225 0.00085 -0.00095
F3 -0.00043 -0.00049 0.00107
F4 -0.00127 0.00216 0.00046
F5 0.00066 -0.00034 -0.00077
F6 -0.00082 -0.00067 -0.00047
F7 -0.00108 -0.00040 0.00003
F8 -0.00139 -0.00026 0.00037
F9 -0.00048 0.00071 0.00056
F10 0.00321 0.00223 0.00217
F11 -0.00558 -0.00583 0.00128
F12 0.00096 -0.00113 -0.00270
F13 0.00022 0.00018 0.00034
F14 -0.00003 -0.00072 -0.00084
F15 -0.00001 0.00022 -0.00049
F16 -0.00381 0.00329 0.00390
F17 0.00107 -0.00118 0.00119
F18 0.00178 -0.00140 -0.00021
F19 -0.00044 -0.00169 -0.00106
F20 -0.00088 0.00054 -0.00029
F21 -0.00031 0.00035 -0.00373
F22 -0.00025 0.00017 -0.00066
F23 0.00663 -0.01400 0.00359
F24 0.00069 -0.00137 -0.00689
F25 -0.00049 0.00388 0.00712
F26 -0.00002 -0.00017 -0.00013
F27 -0.00067 0.00130 0.00037
F28 0.00097 0.00007 0.00034
F29 -0.00033 -0.00086 -0.00091
F30 0.00022 -0.00286 -0.00158
F31 -0.00006 -0.00071 -0.00085
F32 -0.02927 0.06090 0.06430
F33 0.00060 -0.00071 0.00020
F34 0.00035 -0.00118 0.00078
F35 0.00316 0.00133 -0.00086
F36 -0.00109 0.00242 -0.00172
Na1 -0.00266 0.00279 -0.00164
Na2 0.00044 -0.00117 -0.00019
Na3 0.00035 -0.00032 -0.00056
Na4 0.00060 0.00164 0.00222
Si1 -0.00052 -0.00232 0.00151
Mn1 0.00035 0.00391 0.00198
Se1 0.00586 -0.00076 0.00210
Pt1 -0.00478 0.00142 -0.00097
Pt2 0.02624 -0.06438 -0.05286
Pb1 0.00322 0.00342 -0.00180
Pb2 -0.00099 -0.00096 0.00386
Pb3 0.00166 0.00142 0.00067
Pb4 -0.00260 0.00280 0.00121

F32 moved by -0.00372 -0.00652 0.01299; energy -225.712943
C1 0.00449 0.00423 -0.00342
F1 -0.00315 0.01894 0.02448
F2 0.00106 0.00111 0.00264
F3 0.00043 0.00009 -0.00078
F4 -0.00503 -0.00329 -0.00076
F5 -0.00040 0.00067 -0.00049
F6 0.00096 -0.00038 0.00110
F7 0.00107 -0.00002 0.00118
F8 -0.00199 -0.00258 0.00260
F9 -0.00062 0.00018 -0.00041
F10 0.00474 0.00118 0.00135
F11 -0.00627 -0.00744 0.00003
F12 0.00378 0.00235 -0.00513
F13 0.00020 -0.00053 0.00189
F14 -0.00036 0.00000 0.00135
F15 -0.00033 -0.00073 0.00010
F16 0.00234 -0.00095 -0.00062
F17 -0.00097 0.00114 -0.00100
F18 0.00009 -0.00014 -0.00098
F19 0.00105 0.00195 0.00048
F20 -0.00103 -0.00011 -0.00020
F21 -0.00011 -0.00084 0.00650
F22 -0.00019 0.00171 -0.00018
F23 0.00269 -0.00520 -0.00004
F24 -0.00202 0.00181 -0.00534
F25 -0.00189 -0.00132 0.00311
F26 0.00040 0.00105 -0.00089
F27 -0.00073 0.00051 0.00103
F28 -0.00056 -0.00007 -0.00024
F29 0.00076 0.00257 0.00267
F30 -0.00034 0.00439 0.00344
F31 -0.00038 -0.00169 -0.00004
F32 0.05497 -0.02610 -0.23912
F33 -0.00069 0.00202 -0.00266
F34 0.00057 -0.00136 0.00145
F35 -0.00318 -0.00063 0.00117
F36 -0.00148 -0.00097 -0.00159
Na1 -0.00368 0.00403 0.00087
Na2 0.00152 -0.00067 0.00164
Na3 -0.00050 0.00132 -0.00157
Na4 -0.00045 0.00109 -0.00473
Si1 -0.00211 -0.00499 -0.00481
Mn1 -0.00313 0.00006 -0.00386
Se1 0.00815 0.00490 0.00296
Pt1 -0.00148 -0.00086 0.00313
Pt2 -0.05385 0.01760 0.22126
Pb1 0.00106 0.00167 0.00357
Pb2 0.00468 -0.00719 -0.00857
Pb3 -0.00162 -0.00231 -0.00300
Pb4 0.00355 -0.00627 0.00049

F32 moved by 0.00372 0.00652 -0.01299; energy -225.712995
C1 0.00225 -0.00648 0.00542
F1 0.00427 -0.01783 -0.02389
F2 -0.00275 -0.00029 -0.00300
F3 -0.00072 -0.00030 0.00104
F4 0.00465 0.00480 0.00167
F5 0.00120 -0.00016 -0.00013
F6 -0.00169 -0.00038 -0.00129
F7 -0.00167 -0.00024 -0.00061
F8 -0.00089 0.00114 -0.00151
F9 -0.00027 0.00056 0.00069
F10 -0.00349 -0.00084 -0.00284
F11 0.00527 0.00663 -0.00010
F12 -0.00405 -0.00435 0.00510
F13 -0.00001 0.00031 -0.00136
F14 0.00000 -0.00093 -0.00177
F15 0.00071 0.00055 -0.00139
F16 -0.00157 0.00154 0.00058
F17 0.00120 -0.00027 0.00015
F18 -0.00081 0.00081 -0.00098
F19 -0.00129 -0.00262 -0.00056
F20 0.00020 0.00103 -0.00101
F21 -0.00031 0.00050 -0.00578
F22 -0.00030 -0.00210 -0.00022
F23 -0.00395 0.00481 0.00048
F24 0.00153 -0.00165 0.00375
F25 0.00121 -0.00001 -0.00293
F26 0.00003 0.00144 0.00055
F27 -0.00097 0.00165 -0.00087
F28 0.00346 0.00095 0.00065
F29 -0.00092 -0.00285 -0.00273
F30 0.00072 -0.00490 -0.00325
F31 0.00133 0.00416 -0.00075
F32 -0.05142 0.02095 0.22490
F33 0.00118 -0.00205 0.00221
F34 -0.00028 0.00033 -0.00045
F35 0.00334 0.00098 -0.00204
F36 -0.00090 0.00369 -0.00222
Na1 0.00292 -0.00407 -0.00073
Na2 0.00036 -0.00016 -0.00131
Na3 0.00082 -0.00102 0.00075
Na4 0.00103 0.00133 0.00517
Si1 0.00152 0.00347 0.00819
Mn1 0.00195 0.00324 0.00439
Se1 -0.00659 -0.00982 0.00072
Pt1 0.00179 -0.00105 -0.00193
Pt2 0.04958 -0.01092 -0.20607
Pb1 -0.00093 -0.00240 -0.00457
Pb2 -0.00450 0.00708 0.00709
Pb3 0.00236 0.00162 0.00243
Pb4 -0.00459 0.00405 0.00048

F33 moved by 0.01500 0.00002 0.00000; energy -225.714005
C1 0.00356 0.00035 0.00025
F1 0.00069 0.00018 -0.00048
F2 0.00337 0.00065 0.00007
F3 -0.01610 0.00168 -0.00618
F4 -0.00024 -0.00088 0.00023
F5 0.00049 0.00048 0.00016
F6 -0.00014 -0.00041 0.00018
F7 0.00025 0.00001 0.00020
F8 -0.00153 -0.00144 0.00127
F9 -0.00230 -0.00048 0.00727
F10 0.00092 0.00093 -0.00116
F11 -0.00085 -0.00110 -0.00017
F12 -0.00014 -0.00083 0.00026
F13 0.00022 0.00004 -0.00035
F14 -0.00030 -0.00028 0.00026
F15 0.00021 -0.00028 -0.00058
F16 0.00036 0.00016 0.00010
F17 0.00058 -0.00046 0.00083
F18 -0.00338 0.00111 0.00391
F19 0.00427 0.00035 0.00219
F20 -0.00032 -0.00031 -0.00116
F21 -0.00041 0.00001 0.00437
F22 0.00664 0.00635 -0.00497
F23 0.00181 0.00125 -0.00971
F24 -0.00015 0.00024 -0.00053
F25 0.00002 -0.00010 0.00037
F26 -0.00011 -0.00022 -0.00209
F27 -0.00080 0.00094 0.00028
F28 0.00220 0.00019 0.00038
F29 0.00009 0.00045 -0.00085
F30 -0.00087 -0.00011 0.00286
F31 0.00612 -0.00533 0.00105
F32 0.00078 -0.00047 -0.00096
F33 -0.06606 0.00294 0.05359
F34 0.00027 0.00013 0.00094
F35 -0.00255 0.00069 -0.00065
F36 -0.00127 0.00068 -0.00193
Na1 -0.00041 -0.00002 0.00028
Na2 0.00099 -0.00070 -0.00025
Na3 0.00006 0.00068 -0.00019
Na4 -0.00106 0.00167 0.00297
Si1 -0.00181 -0.00555 0.00556
Mn1 -0.00067 0.00025 -0.00223
Se1 0.00023 0.00348 0.00067
Pt1 0.06688 0.00279 -0.04964
Pt2 -0.00118 0.00128 0.00109
Pb1 -0.00643 -0.00081 -0.00412
Pb2 0.00898 -0.00801 -0.00108
Pb3 -0.00020 -0.00044 -0.00184
Pb4 -0.00071 -0.00177 -0.00042

F33 moved by -0.01500 -0.00002 0.00000; energy -225.714000
C1 0.00320 -0.00260 0.00172
F1 0.00055 0.00034 0.00059
F2 -0.00499 0.00018 -0.00041
F3 0.01596 -0.00186 0.00646
F4 -0.00018 0.00241 0.00062
F5 0.00032 0.00005 -0.00076
F6 -0.00059 -0.00035 -0.00037
F7 -0.00084 -0.00027 0.00036
F8 -0.00134 0.00000 -0.00018
F9 0.00136 0.00129 -0.00690
F10 0.00032 -0.00057 -0.00040
F11 -0.00024 0.00011 0.00010
F12 -0.00018 -0.00112 -0.00013
F13 -0.00003 -0.00025 0.00084
F14 -0.00005 -0.00066 -0.00068
F15 0.00017 0.00011 -0.00070
F16 0.00041 0.00044 -0.00005
F17 -0.00032 0.00129 -0.00162
F18 0.00264 -0.00050 -0.00573
F19 -0.00468 -0.00102 -0.00241
F20 -0.00052 0.00122 -0.00007
F21 0.00000 -0.00036 -0.00363
F22 -0.00693 -0.00656 0.00440
F23 -0.00332 -0.00151 0.01064
F24 -0.00037 0.00000 -0.00084
F25 -0.00059 -0.00122 -0.00041
F26 0.00053 0.00268 0.00184
F27 -0.00090 0.00123 -0.00010
F28 0.00069 0.00068 0.00003
F29 -0.00026 -0.00074 0.00077
F30 0.00126 -0.00034 -0.00261
F31 -0.00499 0.00758 -0.00184
F32 0.00001 0.00008 0.00124
F33 0.06608 -0.00347 -0.05341
F34 0.00003 -0.00118 0.00006
F35 0.00269 -0.00035 -0.00024
F36 -0.00112 0.00204 -0.00188
Na1 -0.00034 -0.00008 -0.00007
Na2 0.00087 -0.00013 0.00055
Na3 0.00026 -0.00034 -0.00063
Na4 0.00165 0.00075 -0.00246
Si1 0.00120 0.00400 -0.00206
Mn1 -0.00060 0.00304 0.00279
Se1 0.00139 -0.00835 0.00303
Pt1 -0.06599 -0.00457 0.04983
Pt2 -0.00036 0.00117 -0.00023
Pb1 0.00653 0.00018 0.00305
Pb2 -0.00894 0.00822 -0.00051
Pb3 0.00096 -0.00027 0.00122
Pb4 -0.00040 -0.00046 0.00132

F33 moved by -0.00402 0.01445 0.00000; energy -225.714074
C1 0.00274 -0.00363 0.00321
F1 0.00037 0.00052 0.00093
F2 -0.00875 0.00144 -0.00272
F3 0.00749 -0.01538 -0.01142
F4 -0.00025 0.00361 0.00072
F5 0.00072 0.00018 -0.00067
F6 -0.00027 -0.00100 -0.00021
F7 -0.00070 -0.00052 0.00040
F8 -0.00115 0.00074 -0.00111
F9 -0.00213 -0.00245 0.00777
F10 0.00053 0.00087 -0.00011
F11 -0.00115 0.00079 -0.00001
F12 -0.00018 -0.00083 -0.00021
F13 -0.00031 0.00149 -0.00117
F14 -0.00019 -0.00085 -0.00040
F15 0.00057 0.00019 -0.00099
F16 0.00061 -0.00001 0.00015
F17 0.00015 0.00079 -0.00113
F18 0.00126 0.00045 -0.00472
F19 -0.00099 -0.00280 -0.00026
F20 -0.00064 0.00142 0.00021
F21 0.00059 -0.00049 -0.00821
F22 0.00162 -0.00141 -0.00018
F23 -0.00176 -0.00287 0.00989
F24 -0.00030 0.00025 -0.00072
F25 -0.00045 -0.00112 -0.00026
F26 0.00011 0.00103 -0.00438
F27 -0.00101 0.00130 -0.00047
F28 0.00104 0.00093 0.00017
F29 -0.00062 -0.00069 -0.00142
F30 -0.00019 -0.00297 -0.00101
F31 -0.00521 0.00612 -0.00156
F32 -0.00028 0.00043 0.00283
F33 0.02132 -0.05289 0.01661
F34 0.00171 -0.00050 0.00237
F35 0.00297 0.00035 -0.00104
F36 -0.00106 0.00235 -0.00203
Na1 -0.00066 -0.00166 -0.00023
Na2 0.00089 -0.00021 0.00009
Na3 0.00006 0.00093 0.00037
Na4 0.00115 0.00224 -0.00140
Si1 0.00138 -0.00181 0.00242
Mn1 -0.00135 0.00562 -0.00080
Se1 0.00267 -0.00979 0.00273
Pt1 -0.01529 0.05530 -0.00906
Pt2 -0.00069 0.00091 -0.00131
Pb1 0.00247 0.00232 -0.00048
Pb2 -0.00623 0.01483 0.00145
Pb3 0.00236 -0.00098 0.00380
Pb4 -0.00297 -0.00257 0.00369

F33 moved by 0.00402 -0.01445 0.00000; energy -225.714081
C1 0.00400 0.00136 -0.00118
F1 0.00086 0.00000 -0.00080
F2 0.00694 -0.00060 0.00234
F3 -0.00777 0.01531 0.01157
F4 -0.00017 -0.00206 0.00014
F5 0.00010 0.00035 0.00007
F6 -0.00047 0.00024 0.00003
F7 0.00010 0.00026 0.00017
F8 -0.00172 -0.00216 0.00217
F9 0.00131 0.00315 -0.00732
F10 0.00071 -0.00052 -0.00145
F11 0.00009 -0.00179 -0.00005
F12 -0.00015 -0.00113 0.00035
F13 0.00048 -0.00168 0.00164
F14 -0.00017 -0.00009 -0.00002
F15 -0.00018 -0.00036 -0.00029
F16 0.00016 0.00059 -0.00010
F17 0.00011 0.00007 0.00029
F18 -0.00200 0.00023 0.00291
F19 0.00079 0.00212 0.00018
F20 -0.00019 -0.00050 -0.00143
F21 -0.00098 0.00013 0.00881
F22 -0.00212 0.00096 -0.00021
F23 0.00029 0.00247 -0.00921
F24 -0.00022 -0.00001 -0.00065
F25 -0.00013 -0.00022 0.00020
F26 0.00027 0.00148 0.00415
F27 -0.00070 0.00087 0.00063
F28 0.00186 -0.00004 0.00024
F29 0.00044 0.00039 0.00134
F30 0.00058 0.00247 0.00125
F31 0.00634 -0.00373 0.00075
F32 0.00106 -0.00083 -0.00252
F33 -0.02040 0.05188 -0.01547
F34 -0.00143 -0.00054 -0.00139
F35 -0.00280 -0.00002 0.00016
F36 -0.00133 0.00039 -0.00178
Na1 -0.00008 0.00156 0.00043
Na2 0.00096 -0.00060 0.00020
Na3 0.00025 -0.00058 -0.00118
Na4 -0.00056 0.00018 0.00188
Si1 -0.00193 0.00032 0.00104
Mn1 0.00015 -0.00233 0.00132
Se1 -0.00112 0.00484 0.00096
Pt1 0.01584 -0.05699 0.00869
Pt2 -0.00084 0.00156 0.00215
Pb1 -0.00227 -0.00294 -0.00054
Pb2 0.00575 -0.01406 -0.00327
Pb3 -0.00158 0.00026 -0.00436
Pb4 0.00183 0.00031 -0.00275

F33 moved by -0.00372 -0.00652 0.01299; energy -225.712148
C1 0.00478 -0.00207 -0.00400
F1 0.00096 -0.00031 0.00020
F2 0.00535 -0.00135 0.00339
F3 -0.00675 -0.00248 0.03587
F4 -0.00049 -0.00014 -0.00027
F5 -0.00118 -0.00073 -0.00065
F6 0.00056 -0.00171 0.00172
F7 0.00101 0.00129 0.00090
F8 -0.00190 -0.00182 0.00266
F9 0.00263 0.00438 -0.00511
F10 0.00045 -0.00159 -0.00113
F11 -0.00080 -0.00086 -0.00076
F12 -0.00007 -0.00145 0.00003
F13 0.00075 -0.00286 0.00453
F14 -0.00001 0.00110 0.00176
F15 -0.00129 0.00029 0.00041
F16 -0.00031 0.00160 -0.00011
F17 -0.00078 0.00077 -0.00091
F18 0.00282 -0.00083 -0.00276
F19 0.00106 0.00125 -0.00061
F20 -0.00042 0.00025 -0.00137
F21 -0.00075 -0.00018 0.00780
F22 -0.00797 -0.00522 0.00184
F23 -0.00291 0.00233 -0.00406
F24 -0.00032 -0.00053 -0.00129
F25 -0.00033 -0.00052 -0.00014
F26 -0.00066 -0.00081 -0.00091
F27 -0.00027 0.00144 0.00149
F28 0.00040 0.00018 -0.00042
F29 0.00034 -0.00072 0.00351
F30 0.00874 0.00300 0.01366
F31 -0.00031 0.00287 -0.00295
F32 0.00114 -0.00062 -0.00304
F33 0.06379 0.05091 -0.32224
F34 0.00053 0.00034 0.00023
F35 -0.00230 -0.00124 0.00111
F36 -0.00135 0.00225 -0.00111
Na1 -0.00044 0.00096 0.00135
Na2 0.00089 -0.00133 0.00006
Na3 0.00056 -0.00443 -0.00441
Na4 0.00330 -0.00040 -0.00302
Si1 -0.00023 0.00725 -0.00485
Mn1 -0.00697 -0.00403 -0.00297
Se1 0.00151 -0.00206 0.00456
Pt1 -0.06106 -0.05222 0.28745
Pt2 -0.00011 0.00099 0.00201
Pb1 0.00213 -0.00187 0.00647
Pb2 -0.00656 0.00191 -0.00443
Pb3 -0.00333 0.00343 -0.00618
Pb4 0.00614 0.00557 -0.00336

F33 moved by 0.00372 0.00652 -0.01299; energy -225.712270
C1 0.00200 -0.00022 0.00593
F1 0.00028 0.00082 -0.00009
F2 -0.00703 0.00218 -0.00374
F3 0.00628 0.00230 -0.03451
F4 0.00006 0.00172 0.00112
F5 0.00197 0.00124 0.00002
F6 -0.00129 0.00092 -0.00188
F7 -0.00161 -0.00155 -0.00032
F8 -0.00098 0.00038 -0.00156
F9 -0.00348 -0.00365 0.00498
F10 0.00080 0.00195 -0.00042
F11 -0.00030 -0.00010 0.00069
F12 -0.00026 -0.00051 0.00009
F13 -0.00055 0.00263 -0.00397
F14 -0.00035 -0.00202 -0.00216
F15 0.00164 -0.00045 -0.00168
F16 0.00107 -0.00099 0.00015
F17 0.00101 0.00010 0.00005
F18 -0.00353 0.00151 0.00063
F19 -0.00124 -0.00191 0.00057
F20 -0.00043 0.00069 0.00016
F21 0.00035 -0.00017 -0.00699
F22 0.00770 0.00491 -0.00225
F23 0.00172 -0.00267 0.00426
F24 -0.00020 0.00077 -0.00010
F25 -0.00025 -0.00083 0.00007
F26 0.00112 0.00332 0.00045
F27 -0.00142 0.00073 -0.00131
F28 0.00247 0.00071 0.00082
F29 -0.00049 0.00042 -0.00356
F30 -0.00863 -0.00357 -0.01391
F31 0.00119 -0.00033 0.00212
F32 -0.00035 0.00022 0.00333
F33 -0.05886 -0.04870 0.29778
F34 -0.00020 -0.00137 0.00082
F35 0.00242 0.00159 -0.00198
F36 -0.00104 0.00050 -0.00269
Na1 -0.00032 -0.00108 -0.00115
Na2 0.00097 0.00051 0.00026
Na3 -0.00024 0.00467 0.00353
Na4 -0.00272 0.00285 0.00348
Si1 -0.00038 -0.00873 0.00824
Mn1 0.00577 0.00734 0.00334
Se1 0.00016 -0.00302 -0.00081
Pt1 0.05691 0.04765 -0.26184
Pt2 -0.00142 0.00148 -0.00114
Pb1 -0.00187 0.00128 -0.00741
Pb2 0.00670 -0.00179 0.00279
Pb3 0.00400 -0.00409 0.00558
Pb4 -0.00712 -0.00768 0.00432

F34 moved by 0.01500 0.00002 0.00000; energy -225.713709
C1 0.00066 0.00602 0.00674
F1 0.00112 0.00054 0.00029
F2 -0.00080 -0.00035 -0.00063
F3 -0.00013 -0.00034 0.00096
F4 0.00012 0.00036 0.00065
F5 -0.00030 0.00013 0.00027
F6 -0.00016 -0.00994 0.00666
F7 0.01557 -0.00852 0.01109
F8 -0.00043 -0.00190 -0.00036
F9 -0.00007 0.00079 0.00031
F10 0.00035 -0.00042 -0.00113
F11 0.00641 -0.00187 0.00365
F12 0.00013 -0.00082 0.00061
F13 -0.00022 -0.00011 0.00012
F14 -0.00427 0.00071 0.00067
F15 0.00236 -0.00148 -0.00180
F16 0.00080 0.00030 0.00055
F17 -0.00039 0.00017 -0.00025
F18 0.00008 0.00005 -0.00011
F19 0.00160 -0.00912 -0.00126
F20 0.00051 0.00044 -0.00111
F21 -0.00097 -0.00043 -0.00009
F22 0.00008 -0.00043 -0.00047
F23 -0.00083 -0.00016 0.00007
F24 -0.00016 -0.00008 -0.00031
F25 -0.00020 -0.00058 -0.00028
F26 -0.00004 0.00183 0.00114
F27 -0.00173 0.00005 -0.00136
F28 0.00411 0.00110 -0.00105
F29 0.00030 -0.00053 -0.00030
F30 -0.00550 0.00785 -0.00511
F31 0.00150 0.00188 -0.00058
F32 0.00037 -0.00042 0.00051
F33 0.00035 0.00168 0.00106
F34 -0.10521 0.08552 -0.06315
F35 -0.00010 -0.00008 -0.00050
F36 0.00485 -0.00294 -0.00747
Na1 0.00086 0.00227 -0.00270
Na2 0.00115 -0.00057 -0.00056
Na3 -0.00013 -0.00131 -0.00165
Na4 -0.00280 0.00029 0.00107
Si1 -0.00052 0.00066 0.00295
Mn1 0.08855 -0.06971 0.05720
Se1 -0.00729 -0.00312 0.00087
Pt1 -0.00026 -0.00202 -0.00196
Pt2 -0.00166 0.00113 -0.00063
Pb1 -0.00060 -0.00015 0.00050
Pb2 0.00185 0.00110 -0.00010
Pb3 0.00090 0.00322 -0.00287
Pb4 0.00018 -0.00073 -0.00006

F34 moved by -0.01500 -0.00002 0.00000; energy -225.713700
C1 0.00612 -0.00816 -0.00476
F1 0.00011 -0.00002 -0.00019
F2 -0.00086 0.00118 0.00030
F3 -0.00016 0.00012 -0.00070
F4 -0.00054 0.00119 0.00020
F5 0.00110 0.00039 -0.00088
F6 -0.00068 0.00947 -0.00705
F7 -0.01703 0.00848 -0.01101
F8 -0.00243 0.00042 0.00146
F9 -0.00082 -0.00006 -0.00003
F10 0.00090 0.00080 -0.00043
F11 -0.00740 0.00084 -0.00365
F12 -0.00045 -0.00113 -0.00048
F13 0.00042 -0.00008 0.00039
F14 0.00401 -0.00179 -0.00098
F15 -0.00196 0.00128 0.00052
F16 -0.00003 0.00030 -0.00052
F17 0.00063 0.00067 -0.00058
F18 -0.00079 0.00061 -0.00183
F19 -0.00181 0.00864 0.00127
F20 -0.00134 0.00048 -0.00010
F21 0.00055 0.00008 0.00085
F22 -0.00057 0.00004 0.00005
F23 -0.00045 -0.00019 0.00039
F24 -0.00037 0.00032 -0.00107
F25 -0.00037 -0.00075 0.00022
F26 0.00045 0.00064 -0.00150
F27 0.00001 0.00210 0.00152
F28 -0.00119 -0.00022 0.00146
F29 -0.00046 0.00024 0.00024
F30 0.00597 -0.00826 0.00538
F31 -0.00055 0.00057 -0.00021
F32 0.00042 0.00002 -0.00023
F33 0.00011 -0.00166 -0.00153
F34 0.10647 -0.09024 0.06726
F35 0.00024 0.00042 -0.00037
F36 -0.00700 0.00556 0.00344
Na1 -0.00155 -0.00229 0.00282
Na2 0.00071 -0.00026 0.00086
Na3 0.00042 0.00163 0.00079
Na4 0.00338 0.00211 -0.00058
Si1 -0.00009 -0.00220 0.00050
Mn1 -0.09033 0.07617 -0.05910
Se1 0.00883 -0.00184 0.00283
Pt1 0.00054 0.00017 0.00319
Pt2 0.00014 0.00132 0.00152
Pb1 0.00077 -0.00047 -0.00150
Pb2 -0.00167 -0.00128 -0.00132
Pb3 -0.00015 -0.00395 0.00227
Pb4 -0.00124 -0.00147 0.00098

F34 moved by -0.00402 0.01445 0.00000; energy -225.712787
C1 0.00868 -0.00456 -0.00784
F1 0.00022 -0.00031 -0.00096
F2 -0.00241 0.00282 0.00067
F3 -0.00047 0.00023 0.00051
F4 -0.00033 0.00208 -0.00022
F5 0.00148 0.00059 -0.00201
F6 -0.00995 0.01315 -0.01323
F7 -0.00509 -0.00590 -0.00101
F8 -0.00358 -0.00003 0.00303
F9 -0.00102 -0.00021 0.00006
F10 0.00134 0.00336 -0.00010
F11 -0.00847 0.00029 -0.00386
F12 -0.00057 -0.00120 -0.00110
F13 0.00140 0.00510 0.00099
F14 0.00252 -0.00795 -0.00125
F15 -0.00207 0.00070 0.00081
F16 -0.00047 0.00030 -0.00069
F17 0.00093 0.00074 -0.00097
F18 -0.00074 0.00052 -0.00244
F19 -0.00857 0.01488 0.00324
F20 -0.00099 0.00016 -0.00039
F21 0.00086 0.00132 0.00040
F22 -0.00057 0.00136 0.00018
F23 -0.00048 -0.00017 0.00073
F24 -0.00063 0.00061 -0.00207
F25 -0.00037 -0.00071 0.00022
F26 0.00000 -0.00055 -0.00185
F27 -0.00015 0.00186 0.00192
F28 0.00293 0.00007 -0.00117
F29 -0.00061 0.00199 0.00098
F30 0.00409 0.01080 -0.00439
F31 -0.00026 -0.00120 0.00015
F32 0.00019 0.00047 -0.00066
F33 0.00084 -0.00027 0.00063
F34 0.11740 -0.20575 0.13336
F35 0.00205 0.00164 -0.00053
F36 -0.00504 0.00273 0.00157
Na1 -0.00042 0.00612 -0.00476
Na2 0.00061 -0.00036 0.00190
Na3 -0.00138 0.00192 -0.00277
Na4 0.00249 0.00259 -0.00079
Si1 -0.00075 -0.01063 -0.00021
Mn1 -0.09752 0.17631 -0.10576
Se1 0.00535 -0.00118 0.00399
Pt1 0.00118 0.00135 0.00031
Pt2 0.00080 0.00115 0.00332
Pb1 0.00130 0.00005 -0.00199
Pb2 -0.00195 -0.00682 -0.00323
Pb3 0.00021 -0.00759 0.00455
Pb4 -0.00201 -0.00196 0.00283

F34 moved by 0.00402 -0.01445 0.00000; energy -225.712866
C1 -0.00196 0.00217 0.00981
F1 0.00101 0.00082 0.00107
F2 0.00076 -0.00199 -0.00100
F3 0.00018 -0.00045 -0.00029
F4 -0.00009 -0.00050 0.00106
F5 -0.00067 -0.00006 0.00138
F6 0.00870 -0.01319 0.01243
F7 0.00446 0.00532 0.00171
F8 0.00076 -0.00144 -0.00197
F9 0.00011 0.00091 0.00021
F10 -0.00010 -0.00300 -0.00144
F11 0.00744 -0.00126 0.00383
F12 0.00024 -0.00075 0.00122
F13 -0.00123 -0.00534 -0.00050
F14 -0.00267 0.00667 0.00096
F15 0.00244 -0.00085 -0.00208
F16 0.00124 0.00029 0.00073
F17 -0.00068 0.00011 0.00013
F18 0.00002 0.00014 0.00048
F19 0.00792 -0.01489 -0.00303
F20 0.00015 0.00077 -0.00082
F21 -0.00127 -0.00165 0.00035
F22 0.00006 -0.00176 -0.00058
F23 -0.00079 -0.00019 -0.00025
F24 0.00011 -0.00037 0.00069
F25 -0.00021 -0.00063 -0.00027
F26 0.00041 0.00301 0.00143
F27 -0.00154 0.00032 -0.00174
F28 0.00002 0.00084 0.00153
F29 0.00044 -0.00227 -0.00104
F30 -0.00338 -0.01089 0.00448
F31 0.00120 0.00365 -0.00096
F32 0.00060 -0.00086 0.00094
F33 -0.00036 0.00023 -0.00113
F34 -0.10918 0.19386 -0.12306
F35 -0.00192 -0.00131 -0.00035
F36 0.00267 0.00009 -0.00538
Na1 -0.00038 -0.00687 0.00583
Na2 0.00125 -0.00047 -0.00158
Na3 0.00169 -0.00161 0.00191
Na4 -0.00185 -0.00014 0.00125
Si1 0.00018 0.00913 0.00363
Mn1 0.08877 -0.16238 0.09639
Se1 -0.00379 -0.00384 -0.00026
Pt1 -0.00088 -0.00314 0.00101
Pt2 -0.00231 0.00131 -0.00244
Pb1 -0.00110 -0.00063 0.00097
Pb2 0.00208 0.00661 0.00175
Pb3 0.00053 0.00671 -0.00504
Pb4 0.00092 -0.00026 -0.00187

F34 moved by -0.00372 -0.00652 0.01299; energy -225.713113
C1 0.00250 -0.00471 0.00580
F1 0.00073 0.00049 0.00151
F2 0.00024 -0.00106 -0.00124
F3 0.00006 -0.00023 0.00077
F4 -0.00018 -0.00091 0.00106
F5 -0.00071 -0.00036 0.00152
F6 0.00981 -0.01320 0.00600
F7 0.00186 0.00503 -0.00374
F8 -0.00050 0.00008 -0.00162
F9 0.00059 0.00183 0.00066
F10 0.00004 -0.00266 -0.00196
F11 0.00538 -0.00146 0.00216
F12 0.00013 -0.00101 0.00123
F13 -0.00036 -0.00253 -0.00098
F14 0.00549 -0.00574 0.01837
F15 0.00037 0.00048 -0.00110
F16 0.00169 0.00005 0.00106
F17 -0.00061 0.00011 0.00074
F18 0.00015 0.00007 0.00056
F19 -0.00078 0.00245 -0.00754
F20 -0.00018 0.00044 -0.00163
F21 -0.00126 -0.00122 0.00041
F22 -0.00011 -0.00115 -0.00088
F23 -0.00081 0.00004 -0.00006
F24 0.00032 -0.00072 0.00091
F25 -0.00033 -0.00053 0.00031
F26 0.00108 0.00372 0.00441
F27 -0.00142 0.00119 -0.00089
F28 -0.00368 -0.00040 0.00299
F29 0.00050 -0.00166 -0.00089
F30 -0.00159 -0.01343 0.00287
F31 0.00071 0.00331 -0.00102
F32 0.00050 -0.00067 0.00119
F33 0.00029 0.00128 -0.00041
F34 -0.06556 0.15333 -0.15491
F35 -0.00103 -0.00077 -0.00080
F36 -0.00450 0.00366 -0.00025
Na1 -0.00116 -0.01161 0.01279
Na2 0.00117 -0.00027 -0.00253
Na3 -0.00018 -0.00195 0.00040
Na4 -0.00064 0.00070 0.00179
Si1 -0.00023 0.00563 0.00531
Mn1 0.05353 -0.11798 0.11757
Se1 0.00099 -0.00206 0.00130
Pt1 -0.00246 -0.00509 -0.00164
Pt2 -0.00227 0.00204 -0.00322
Pb1 -0.00015 -0.00171 -0.00098
Pb2 0.00094 0.00370 0.00298
Pb3 0.00048 0.00531 -0.00519
Pb4 0.00117 0.00012 -0.00307

F34 moved by 0.00372 0.00652 -0.01299; energy -225.713069
C1 0.00435 0.00232 -0.00392
F1 0.00051 0.00002 -0.00139
F2 -0.00189 0.00189 0.00091
F3 -0.00035 0.00002 -0.00052
F4 -0.00024 0.00247 -0.00022
F5 0.00151 0.00090 -0.00213
F6 -0.01092 0.01291 -0.00643
F7 -0.00238 -0.00554 0.00446
F8 -0.00240 -0.00150 0.00273
F9 -0.00147 -0.00109 -0.00039
F10 0.00120 0.00299 0.00039
F11 -0.00643 0.00048 -0.00224
F12 -0.00045 -0.00094 -0.00110
F13 0.00057 0.00235 0.00147
F14 -0.00606 0.00487 -0.01971
F15 -0.00002 -0.00064 -0.00016
F16 -0.00093 0.00054 -0.00102
F17 0.00085 0.00075 -0.00156
F18 -0.00086 0.00059 -0.00251
F19 0.00067 -0.00325 0.00762
F20 -0.00066 0.00048 0.00039
F21 0.00084 0.00089 0.00035
F22 -0.00038 0.00075 0.00046
F23 -0.00047 -0.00039 0.00053
F24 -0.00084 0.00096 -0.00227
F25 -0.00024 -0.00081 -0.00036
F26 -0.00064 -0.00120 -0.00469
F27 -0.00028 0.00099 0.00109
F28 0.00645 0.00126 -0.00254
F29 -0.00066 0.00138 0.00084
F30 0.00215 0.01347 -0.00271
F31 0.00022 -0.00083 0.00020
F32 0.00029 0.00028 -0.00090
F33 0.00017 -0.00130 -0.00010
F34 0.07167 -0.16087 0.15996
F35 0.00116 0.00111 -0.00008
F36 0.00218 -0.00092 -0.00356
Na1 0.00046 0.01008 -0.01111
Na2 0.00068 -0.00056 0.00284
Na3 0.00047 0.00226 -0.00129
Na4 0.00125 0.00175 -0.00132
Si1 -0.00036 -0.00714 -0.00182
Mn1 -0.06045 0.12873 -0.12169
Se1 0.00071 -0.00292 0.00248
Pt1 0.00270 0.00320 0.00291
Pt2 0.00074 0.00043 0.00407
Pb1 0.00035 0.00109 -0.00001
Pb2 -0.00075 -0.00388 -0.00442
Pb3 0.00027 -0.00612 0.00461
Pb4 -0.00224 -0.00234 0.00396

F35 moved by 0.01500 0.00002 0.00000; energy -225.712040
C1 0.00041 0.00041 -0.00143
F1 0.00073 -0.00078 -0.00213
F2 0.02033 -0.00488 0.00237
F3 0.00002 -0.00002 -0.00253
F4 -0.00077 -0.00168 -0.00121
F5 0.00083 -0.00075 -0.00025
F6 0.00139 -0.00130 0.00097
F7 0.00087 0.00114 0.00082
F8 -0.00085 -0.00151 0.00149
F9 -0.00098 0.00013 -0.00001
F10 0.04029 0.01411 0.02675
F11 -0.00036 -0.00070 -0.00028
F12 -0.00006 -0.00104 -0.00013
F13 0.03434 0.02505 -0.02278
F14 -0.00033 0.00090 0.00132
F15 0.00100 -0.00072 -0.00024
F16 0.00064 0.00013 -0.00009
F17 0.00053 -0.00002 0.00066
F18 -0.00150 0.00078 -0.00131
F19 0.00548 0.01129 0.00294
F20 -0.00070 -0.00226 -0.00226
F21 0.00877 0.00180 0.01203
F22 0.02482 -0.03366 0.01495
F23 -0.00031 0.00225 -0.00366
F24 0.00043 0.00030 0.00042
F25 0.00006 -0.00044 0.00024
F26 0.00026 0.00151 -0.00030
F27 0.00039 0.00132 0.00101
F28 -0.00012 0.00090 0.00026
F29 0.02332 -0.02226 -0.03316
F30 0.00022 0.00344 0.00214
F31 0.00039 -0.00037 0.00007
F32 0.00328 -0.00258 -0.00397
F33 -0.00236 0.00225 -0.00258
F34 -0.00002 0.00149 0.00020
F35 -0.33181 0.01425 0.02256
F36 -0.00100 0.00100 -0.00170
Na1 -0.00235 -0.00341 -0.00134
Na2 0.00152 -0.00033 -0.00014
Na3 0.00195 -0.00239 0.00144
Na4 0.00107 0.00435 0.00074
Si1 0.16667 -0.00608 -0.00254
Mn1 -0.00233 -0.00474 -0.00552
Se1 0.00262 0.00096 0.00319
Pt1 0.00224 -0.00281 0.00500
Pt2 -0.00261 0.00205 0.00270
Pb1 -0.00440 0.00223 -0.00403
Pb2 0.01276 0.00177 -0.01034
Pb3 -0.00868 0.00082 0.00088
Pb4 0.00393 -0.00197 -0.00110

F35 moved by -0.01500 -0.00002 0.00000; energy -225.712156
C1 0.00627 -0.00267 0.00341
F1 0.00050 0.00131 0.00229
F2 -0.02209 0.00573 -0.00276
F3 -0.00032 -0.00020 0.00281
F4 0.00038 0.00320 0.00204
F5 -0.00002 0.00127 -0.00036
F6 -0.00214 0.00055 -0.00116
F7 -0.00149 -0.00142 -0.00026
F8 -0.00203 0.00008 -0.00041
F9 0.00010 0.00061 0.00028
F10 -0.03827 -0.01338 -0.02752
F11 -0.00068 -0.00028 0.00021
F12 -0.00026 -0.00091 0.00025
F13 -0.03357 -0.02461 0.02271
F14 -0.00002 -0.00185 -0.00176
F15 -0.00059 0.00055 -0.00104
F16 0.00013 0.00047 0.00014
F17 -0.00027 0.00086 -0.00147
F18 0.00080 -0.00014 -0.00063
F19 -0.00580 -0.01219 -0.00311
F20 -0.00009 0.00312 0.00096
F21 -0.00935 -0.00222 -0.01154
F22 -0.02518 0.03273 -0.01514
F23 -0.00096 -0.00265 0.00421
F24 -0.00096 -0.00005 -0.00180
F25 -0.00064 -0.00090 -0.00029
F26 0.00017 0.00097 -0.00004
F27 -0.00207 0.00085 -0.00083
F28 0.00299 -0.00003 0.00013
F29 -0.02348 0.02163 0.03266
F30 0.00021 -0.00392 -0.00195
F31 0.00054 0.00279 -0.00088
F32 -0.00250 0.00221 0.00431
F33 0.00288 -0.00228 0.00211
F34 0.00032 -0.00254 0.00081
F35 0.30840 -0.01028 -0.02236
F36 -0.00138 0.00173 -0.00211
Na1 0.00162 0.00332 0.00155
Na2 0.00033 -0.00051 0.00046
Na3 -0.00160 0.00273 -0.00231
Na4 -0.00046 -0.00197 -0.00026
Si1 -0.14273 0.00209 0.00445
Mn1 0.00110 0.00810 0.00615
Se1 -0.00106 -0.00582 0.00062
Pt1 -0.00202 0.00098 -0.00380
Pt2 0.00110 0.00039 -0.00189
Pb1 0.00465 -0.00283 0.00302
Pb2 -0.01486 -0.00292 0.00976
Pb3 0.00945 -0.00151 -0.00148
Pb4 -0.00505 -0.00026 0.00192

F35 moved by -0.00402 0.01445 0.00000; energy -225.713647
C1 0.00638 -0.00343 0.00239
F1 0.00064 0.00088 0.00085
F2 -0.00285 -0.00199 0.00058
F3 -0.00003 -0.00036 -0.00075
F4 -0.00086 0.00255 0.00281
F5 0.00039 0.00100 0.00020
F6 -0.00131 0.00040 -0.00027
F7 0.00016 0.00091 0.00026
F8 -0.00177 -0.00035 0.00011
F9 -0.00017 0.00028 -0.00013
F10 0.00713 -0.00681 0.00283
F11 -0.00152 -0.00024 0.00046
F12 -0.00040 -0.00100 0.00044
F13 0.01953 0.00259 -0.00901
F14 -0.00022 -0.00003 -0.00006
F15 -0.00132 0.00075 -0.00092
F16 0.00025 0.00044 -0.00005
F17 -0.00028 0.00111 -0.00149
F18 -0.00017 0.00063 -0.00079
F19 -0.00174 -0.00113 0.00013
F20 -0.00278 0.00874 0.00565
F21 -0.00204 -0.00202 -0.00162
F22 -0.03632 0.02868 -0.01744
F23 -0.00116 -0.00042 0.00053
F24 -0.00021 0.00016 -0.00048
F25 -0.00039 -0.00099 -0.00036
F26 0.00022 0.00148 0.00001
F27 -0.00160 0.00104 -0.00065
F28 0.00231 0.00099 0.00100
F29 -0.02552 0.00927 0.02826
F30 0.00160 -0.00019 -0.00039
F31 0.00057 0.00485 -0.00084
F32 0.00035 -0.00051 0.00007
F33 0.00144 -0.00028 -0.00087
F34 -0.00005 0.00035 0.00017
F35 0.09578 -0.09110 -0.00665
F36 -0.00148 0.00226 -0.00184
Na1 -0.00068 -0.00018 -0.00042
Na2 0.00075 -0.00025 -0.00026
Na3 -0.00031 -0.00121 0.00105
Na4 0.00030 -0.00234 -0.00053
Si1 -0.07073 0.04773 0.00318
Mn1 -0.00069 -0.00091 0.00078
Se1 0.00226 -0.00850 -0.00393
Pt1 -0.00021 -0.00134 0.00190
Pt2 -0.00025 0.00105 -0.00038
Pb1 0.00201 -0.00283 0.00389
Pb2 0.01339 0.01010 -0.00514
Pb3 0.00397 0.00032 -0.00184
Pb4 -0.00235 -0.00020 -0.00031

F35 moved by 0.00402 -0.01445 0.00000; energy -225.713639
C1 0.00044 0.00115 -0.00042
F1 0.00060 -0.00036 -0.00074
F2 0.00119 0.00284 -0.00089
F3 -0.00026 0.00014 0.00102
F4 0.00043 -0.00100 -0.00191
F5 0.00042 -0.00048 -0.00080
F6 0.00057 -0.00116 0.00010
F7 -0.00074 -0.00116 0.00031
F8 -0.00112 -0.00109 0.00099
F9 -0.00072 0.00046 0.00040
F10 -0.00626 0.00699 -0.00462
F11 0.00041 -0.00074 -0.00053
F12 0.00007 -0.00096 -0.00030
F13 -0.01937 -0.00306 0.00959
F14 -0.00014 -0.00090 -0.00034
F15 0.00166 -0.00089 -0.00037
F16 0.00051 0.00016 0.00010
F17 0.00053 -0.00027 0.00068
F18 -0.00055 0.00003 -0.00116
F19 0.00153 0.00048 -0.00023
F20 0.00185 -0.00745 -0.00668
F21 0.00165 0.00165 0.00239
F22 0.03710 -0.02998 0.01768
F23 -0.00012 0.00008 -0.00007
F24 -0.00031 0.00007 -0.00090
F25 -0.00018 -0.00033 0.00031
F26 0.00021 0.00101 -0.00035
F27 -0.00012 0.00112 0.00082
F28 0.00060 -0.00011 -0.00059
F29 0.02585 -0.00959 -0.02893
F30 -0.00122 -0.00027 0.00062
F31 0.00037 -0.00236 0.00004
F32 0.00043 0.00011 0.00018
F33 -0.00097 0.00028 0.00040
F34 0.00035 -0.00139 0.00083
F35 -0.09930 0.09112 0.00605
F36 -0.00092 0.00048 -0.00197
Na1 -0.00006 0.00012 0.00064
Na2 0.00110 -0.00058 0.00056
Na3 0.00061 0.00153 -0.00189
Na4 0.00029 0.00476 0.00103
Si1 0.07235 -0.04837 0.00008
Mn1 -0.00053 0.00419 -0.00025
Se1 -0.00064 0.00352 0.00755
Pt1 0.00049 -0.00053 -0.00068
Pt2 -0.00127 0.00141 0.00126
Pb1 -0.00185 0.00220 -0.00493
Pb2 -0.01299 -0.00989 0.00363
Pb3 -0.00322 -0.00102 0.00119
Pb4 0.00126 -0.00199 0.00120

F35 moved by -0.00372 -0.00652 0.01299; energy -225.713715
C1 0.00176 0.00051 0.00260
F1 0.00034 0.00121 0.00185
F2 -0.01218 0.00460 -0.00552
F3 -0.00055 -0.00037 0.00327
F4 -0.00070 0.00417 0.00183
F5 0.00051 0.00147 0.00029
F6 -0.00130 0.00052 -0.00122
F7 -0.00101 -0.00140 -0.00026
F8 -0.00137 -0.00049 -0.00012
F9 -0.00066 -0.00011 0.00074
F10 0.00812 0.00688 -0.00502
F11 -0.00042 -0.00042 -0.00028
F12 0.00006 -0.00026 0.00052
F13 -0.04087 -0.02229 0.01559
F14 -0.00001 -0.00159 -0.00129
F15 0.00163 -0.00075 -0.00089
F16 0.00037 0.00017 0.00038
F17 0.00067 -0.00116 0.00135
F18 0.00018 -0.00043 -0.00025
F19 -0.00224 -0.00758 -0.00237
F20 0.00034 -0.00040 -0.00310
F21 0.00351 0.00178 -0.00197
F22 0.01939 -0.01340 0.00005
F23 -0.00014 -0.00138 0.00219
F24 -0.00053 0.00078 -0.00031
F25 -0.00014 -0.00030 0.00038
F26 -0.00019 0.00052 0.00038
F27 -0.00093 0.00083 -0.00004
F28 0.00178 0.00033 0.00008
F29 -0.02553 0.02271 0.01992
F30 0.00032 -0.00212 -0.00140
F31 0.00044 0.00055 -0.00064
F32 -0.00067 0.00121 0.00350
F33 0.00048 -0.00131 0.00212
F34 0.00025 -0.00175 0.00034
F35 0.09293 0.03659 -0.07491
F36 -0.00098 0.00056 -0.00233
Na1 0.00010 0.00016 0.00094
Na2 0.00079 -0.00077 -0.00058
Na3 -0.00037 0.00338 -0.00272
Na4 0.00021 0.00096 0.00176
Si1 -0.02419 -0.02301 0.04059
Mn1 -0.00005 0.00616 0.00508
Se1 0.00000 -0.00426 0.00422
Pt1 -0.00016 0.00159 -0.00428
Pt2 -0.00026 -0.00001 -0.00259
Pb1 0.00024 0.00140 -0.00408
Pb2 -0.02003 -0.00911 0.01249
Pb3 0.00450 -0.00187 -0.00235
Pb4 -0.00341 -0.00254 -0.00383

F35 moved by 0.00372 0.00652 -0.01299; energy -225.713726
C1 0.00500 -0.00277 -0.00064
F1 0.00090 -0.00069 -0.00172
F2 0.01033 -0.00374 0.00518
F3 0.00025 0.00015 -0.00300
F4 0.00027 -0.00256 -0.00094
F5 0.00029 -0.00095 -0.00090
F6 0.00056 -0.00128 0.00104
F7 0.00040 0.00114 0.00083
F8 -0.00151 -0.00095 0.00122
F9 -0.00023 0.00085 -0.00046
F10 -0.00730 -0.00663 0.00316
F11 -0.00066 -0.00056 0.00021
F12 -0.00038 -0.00170 -0.00039
F13 0.04230 0.02278 -0.01540
F14 -0.00034 0.00066 0.00087
F15 -0.00127 0.00059 -0.00039
F16 0.00039 0.00043 -0.00034
F17 -0.00043 0.00201 -0.00219
F18 -0.00088 0.00109 -0.00170
F19 0.00197 0.00682 0.00226
F20 -0.00116 0.00128 0.00185
F21 -0.00390 -0.00213 0.00270
F22 -0.01984 0.01314 -0.00069
F23 -0.00114 0.00102 -0.00171
F24 0.00001 -0.00054 -0.00108
F25 -0.00044 -0.00104 -0.00044
F26 0.00061 0.00195 -0.00072
F27 -0.00077 0.00134 0.00022
F28 0.00112 0.00055 0.00031
F29 0.02562 -0.02346 -0.02001
F30 0.00008 0.00165 0.00161
F31 0.00051 0.00192 -0.00017
F32 0.00144 -0.00159 -0.00320
F33 -0.00001 0.00129 -0.00258
F34 0.00005 0.00071 0.00067
F35 -0.09376 -0.03591 0.07456
F36 -0.00141 0.00218 -0.00147
Na1 -0.00083 -0.00022 -0.00073
Na2 0.00106 -0.00006 0.00088
Na3 0.00069 -0.00308 0.00188
Na4 0.00038 0.00143 -0.00129
Si1 0.02462 0.02124 -0.03694
Mn1 -0.00116 -0.00285 -0.00451
Se1 0.00158 -0.00071 -0.00045
Pt1 0.00042 -0.00344 0.00549
Pt2 -0.00125 0.00246 0.00345
Pb1 -0.00002 -0.00205 0.00313
Pb2 0.01923 0.00865 -0.01382
Pb3 -0.00374 0.00118 0.00173
Pb4 0.00233 0.00036 0.00474

F36 moved by 0.01500 0.00002 0.00000; energy -225.713513
C1 0.11213 -0.00614 0.00133
F1 0.00085 0.00370 -0.00235
F2 -0.00057 0.00054 -0.00026
F3 0.00050 -0.00019 -0.00026
F4 -0.00024 0.00050 0.00068
F5 -0.00017 0.00031 -0.00009
F6 -0.00016 -0.00045 -0.00013
F7 0.00200 0.00093 0.00061
F8 -0.02028 0.02362 -0.00720
F9 -0.00020 0.00047 0.00043
F10 0.00079 0.00021 -0.00086
F11 -0.00116 -0.00062 -0.00018
F12 0.00002 -0.00075 0.00018
F13 0.00085 0.00005 0.00016
F14 0.00441 -0.00258 0.00026
F15 0.02463 -0.07634 -0.03250
F16 0.00061 0.00061 -0.00024
F17 -0.00081 0.00051 -0.00071
F18 -0.00024 0.00038 -0.00073
F19 0.00009 -0.00066 -0.00040
F20 -0.00003 0.00017 0.00155
F21 -0.00107 -0.00050 0.00073
F22 -0.00011 -0.00015 -0.00021
F23 -0.00054 -0.00023 0.00010
F24 -0.00037 0.00009 -0.00081
F25 -0.00084 -0.00077 -0.00030
F26 0.00032 0.00138 -0.00028
F27 0.00407 0.05495 0.03671
F28 0.00167 0.00054 0.00037
F29 0.00022 -0.00007 -0.00004
F30 0.00002 -0.00012 0.00016
F31 0.00058 0.00148 -0.00003
F32 0.00045 -0.00029 -0.00024
F33 0.00016 0.00012 -0.00038
F34 0.00595 -0.00284 -0.00276
F35 0.00025 -0.00007 -0.00026
F36 -0.13020 0.00414 0.00267
Na1 -0.00054 -0.00015 0.00057
Na2 0.00074 -0.00015 -0.00024
Na3 -0.00297 -0.00031 -0.00017
Na4 0.00137 0.00236 0.00082
Si1 -0.00146 -0.00090 0.00184
Mn1 -0.00258 0.00345 0.00084
Se1 0.00159 -0.00268 -0.00007
Pt1 -0.00057 -0.00115 0.00080
Pt2 -0.00066 0.00097 0.00196
Pb1 0.00046 -0.00050 -0.00081
Pb2 0.00077 -0.00049 -0.00061
Pb3 0.00060 -0.00225 -0.00060
Pb4 -0.00028 -0.00018 0.00104

F36 moved by -0.01500 -0.00002 0.00000; energy -225.713550
C1 -0.10559 0.00656 0.00136
F1 0.00039 -0.00315 0.00239
F2 -0.00105 0.00031 -0.00007
F3 -0.00079 -0.00002 0.00053
F4 -0.00018 0.00104 0.00017
F5 0.00096 0.00022 -0.00051
F6 -0.00058 -0.00029 -0.00006
F7 -0.00254 -0.00117 -0.00003
F8 0.01781 -0.02424 0.00803
F9 -0.00069 0.00026 -0.00015
F10 0.00046 0.00015 -0.00071
F11 0.00007 -0.00038 0.00010
F12 -0.00034 -0.00120 -0.00004
F13 -0.00065 -0.00026 0.00034
F14 -0.00498 0.00172 -0.00074
F15 -0.02410 0.07458 0.03045
F16 0.00016 -0.00002 0.00028
F17 0.00105 0.00035 -0.00010
F18 -0.00047 0.00028 -0.00121
F19 -0.00031 0.00002 0.00031
F20 -0.00078 0.00072 -0.00273
F21 0.00065 0.00018 0.00005
F22 -0.00038 -0.00023 -0.00021
F23 -0.00074 -0.00012 0.00037
F24 -0.00015 0.00016 -0.00056
F25 0.00027 -0.00057 0.00025
F26 0.00010 0.00111 -0.00006
F27 -0.00531 -0.05322 -0.03700
F28 0.00121 0.00034 0.00004
F29 -0.00038 -0.00021 -0.00001
F30 0.00035 -0.00031 0.00008
F31 0.00037 0.00098 -0.00075
F32 0.00035 -0.00011 0.00050
F33 0.00030 -0.00011 -0.00010
F34 -0.00589 0.00188 0.00393
F35 -0.00012 0.00041 -0.00062
F36 0.12751 -0.00309 -0.00584
Na1 -0.00022 0.00007 -0.00036
Na2 0.00111 -0.00068 0.00055
Na3 0.00330 0.00065 -0.00067
Na4 -0.00087 0.00006 -0.00034
Si1 0.00084 -0.00063 0.00162
Mn1 0.00136 -0.00022 -0.00031
Se1 0.00003 -0.00225 0.00378
Pt1 0.00083 -0.00072 0.00041
Pt2 -0.00088 0.00151 -0.00103
Pb1 -0.00028 -0.00013 -0.00021
Pb2 -0.00057 0.00025 -0.00078
Pb3 0.00012 0.00150 -0.00005
Pb4 -0.00077 -0.00206 -0.00014

F36 moved by -0.00402 0.01445 0.00000; energy -225.710360
C1 -0.02605 0.33917 0.05650
F1 0.00506 0.00913 -0.01022
F2 0.00074 0.00221 -0.00064
F3 -0.00064 0.00016 0.00190
F4 -0.00008 -0.00016 0.00029
F5 -0.00003 0.00169 0.00016
F6 -0.00129 0.00268 -0.00172
F7 0.00102 -0.00031 0.00029
F8 0.01916 0.09578 -0.03707
F9 -0.00026 0.00018 0.00042
F10 0.00076 0.00020 -0.00171
F11 -0.00042 -0.00185 0.00001
F12 0.00047 0.00009 0.00026
F13 0.00053 0.00055 -0.00044
F14 -0.00527 0.00013 -0.00128
F15 -0.06224 0.07914 0.04269
F16 0.00043 -0.00030 -0.00020
F17 -0.00022 0.00179 0.00174
F18 -0.00028 0.00036 -0.00033
F19 -0.00033 0.00175 0.00167
F20 -0.00054 -0.00041 -0.00134
F21 -0.00040 0.00372 0.00106
F22 0.00008 0.00138 -0.00030
F23 -0.00041 -0.00023 0.00033
F24 -0.00054 0.00093 -0.00070
F25 -0.00022 -0.00208 -0.00092
F26 0.00019 0.00147 0.00032
F27 0.03446 0.03813 0.04198
F28 0.00152 0.00030 0.00042
F29 0.00042 0.00134 0.00023
F30 -0.00153 0.00362 0.00127
F31 0.00147 0.00040 0.00238
F32 0.00088 -0.00108 -0.00267
F33 -0.00040 0.00077 0.00098
F34 -0.00553 0.00027 0.00288
F35 -0.00033 0.00102 -0.00109
F36 0.03763 -0.55560 -0.10051
Na1 -0.00058 0.00117 0.00037
Na2 0.00127 -0.00036 0.00120
Na3 0.00240 0.00373 -0.00002
Na4 -0.00215 -0.00442 -0.00149
Si1 -0.00167 -0.00418 0.00340
Mn1 0.00491 -0.00481 -0.00080
Se1 -0.00032 0.00124 0.00018
Pt1 0.00005 -0.00086 -0.00248
Pt2 -0.00270 0.00254 0.00791
Pb1 -0.00023 -0.00007 -0.00392
Pb2 0.00105 -0.00702 0.00197
Pb3 -0.00145 -0.00684 -0.00185
Pb4 0.00165 -0.00648 -0.00097

F36 moved by 0.00402 -0.01445 0.00000; energy -225.710063
C1 0.03144 -0.38642 -0.06596
F1 -0.00368 -0.00845 0.01014
F2 -0.00240 -0.00140 0.00031
F3 0.00035 -0.00038 -0.00165
F4 -0.00035 0.00173 0.00055
F5 0.00083 -0.00118 -0.00077
F6 0.00056 -0.00345 0.00155
F7 -0.00166 0.00002 0.00028
F8 -0.02317 -0.10096 0.03982
F9 -0.00063 0.00055 -0.00015
F10 0.00048 0.00015 0.00015
F11 -0.00067 0.00088 -0.00012
F12 -0.00079 -0.00205 -0.00013
F13 -0.00034 -0.00077 0.00096
F14 0.00484 -0.00107 0.00085
F15 0.06536 -0.08244 -0.04605
F16 0.00034 0.00090 0.00026
F17 0.00046 -0.00094 -0.00257
F18 -0.00043 0.00030 -0.00162
F19 0.00011 -0.00242 -0.00177
F20 -0.00030 0.00132 0.00005
F21 -0.00001 -0.00407 -0.00030
F22 -0.00057 -0.00177 -0.00011
F23 -0.00087 -0.00012 0.00014
F24 0.00002 -0.00070 -0.00068
F25 -0.00036 0.00074 0.00090
F26 0.00024 0.00101 -0.00066
F27 -0.03703 -0.03605 -0.04265
F28 0.00134 0.00058 -0.00003
F29 -0.00058 -0.00163 -0.00029
F30 0.00185 -0.00403 -0.00103
F31 -0.00053 0.00204 -0.00319
F32 -0.00009 0.00069 0.00295
F33 0.00087 -0.00077 -0.00146
F34 0.00583 -0.00136 -0.00185
F35 0.00047 -0.00069 0.00022
F36 -0.03943 0.60990 0.10958
Na1 -0.00018 -0.00127 -0.00016
Na2 0.00059 -0.00047 -0.00089
Na3 -0.00208 -0.00346 -0.00084
Na4 0.00280 0.00700 0.00203
Si1 0.00108 0.00269 0.00003
Mn1 -0.00606 0.00816 0.00130
Se1 0.00197 -0.00618 0.00366
Pt1 0.00022 -0.00100 0.00372
Pt2 0.00118 -0.00002 -0.00705
Pb1 0.00042 -0.00055 0.00294
Pb2 -0.00087 0.00689 -0.00342
Pb3 0.00219 0.00616 0.00125
Pb4 -0.00272 0.00431 0.00190

F36 moved by -0.00372 -0.00652 0.01299; energy -225.713341
C1 -0.02234 -0.10815 0.07811
F1 -0.00252 -0.00839 0.00591
F2 -0.00219 -0.00075 -0.00016
F3 -0.00026 -0.00001 0.00027
F4 -0.00016 0.00069 0.00082
F5 0.00060 -0.00001 -0.00029
F6 -0.00052 -0.00059 -0.00029
F7 -0.00125 -0.00038 -0.00013
F8 -0.01017 -0.10823 0.01594
F9 -0.00032 0.00055 0.00030
F10 0.00040 0.00003 -0.00047
F11 0.00057 -0.00015 0.00185
F12 -0.00068 -0.00175 0.00024
F13 -0.00044 -0.00010 -0.00009
F14 0.00171 -0.00102 -0.00073
F15 -0.00488 0.02883 -0.01174
F16 0.00030 0.00017 0.00032
F17 0.00031 0.00047 -0.00036
F18 -0.00039 0.00050 -0.00102
F19 -0.00026 -0.00094 -0.00049
F20 0.00046 0.00053 0.00082
F21 0.00045 -0.00137 -0.00102
F22 -0.00042 -0.00085 0.00001
F23 -0.00082 -0.00020 0.00048
F24 -0.00001 -0.00027 -0.00043
F25 -0.00059 -0.00055 0.00231
F26 0.00025 0.00141 -0.00008
F27 0.00965 0.02447 -0.00913
F28 0.00206 0.00060 0.00039
F29 -0.00036 -0.00071 -0.00057
F30 0.00064 -0.00135 -0.00029
F31 0.00050 0.00214 -0.00078
F32 0.00006 0.00004 0.00172
F33 0.00053 -0.00051 0.00000
F34 -0.00425 0.00181 0.00191
F35 0.00035 -0.00002 -0.00054
F36 0.03282 0.16999 -0.08129
Na1 0.00017 -0.00035 -0.00083
Na2 0.00067 -0.00019 -0.00036
Na3 0.00086 -0.00040 -0.00018
Na4 0.00071 0.00232 0.00050
Si1 0.00129 0.00045 0.00190
Mn1 -0.00091 0.00208 0.00278
Se1 -0.00116 -0.00402 0.00001
Pt1 0.00017 -0.00127 0.00019
Pt2 0.00071 0.00250 -0.00373
Pb1 -0.00010 -0.00098 -0.00139
Pb2 -0.00100 0.00387 -0.00216
Pb3 0.00100 0.00046 0.00111
Pb4 -0.00128 -0.00041 0.00075

F36 moved by 0.00372 0.00652 -0.01299; energy -225.713404
C1 0.02936 0.10608 -0.07735
F1 0.00389 0.00929 -0.00601
F2 0.00054 0.00158 -0.00018
F3 -0.00004 -0.00020 0.00000
F4 -0.00027 0.00086 0.00003
F5 0.00020 0.00055 -0.00031
F6 -0.00022 -0.00015 0.00010
F7 0.00067 0.00012 0.00071
F8 0.00704 0.10317 -0.01448
F9 -0.00056 0.00019 -0.00002
F10 0.00084 0.00033 -0.00110
F11 -0.00166 -0.00085 -0.00190
F12 0.00036 -0.00019 -0.00011
F13 0.00063 -0.00010 0.00059
F14 -0.00209 0.00008 0.00034
F15 0.00472 -0.02832 0.01100
F16 0.00047 0.00042 -0.00027
F17 -0.00008 0.00040 -0.00044
F18 -0.00032 0.00016 -0.00093
F19 0.00003 0.00029 0.00040
F20 -0.00128 0.00037 -0.00204
F21 -0.00086 0.00104 0.00177
F22 -0.00007 0.00047 -0.00043
F23 -0.00046 -0.00015 -0.00001
F24 -0.00052 0.00051 -0.00095
F25 0.00002 -0.00080 -0.00246
F26 0.00017 0.00108 -0.00026
F27 -0.01105 -0.02160 0.00994
F28 0.00081 0.00028 0.00001
F29 0.00020 0.00043 0.00051
F30 -0.00028 0.00093 0.00054
F31 0.00044 0.00031 -0.00001
F32 0.00073 -0.00044 -0.00146
F33 -0.00006 0.00050 -0.00047
F34 0.00444 -0.00281 -0.00085
F35 -0.00023 0.00036 -0.00034
F36 -0.03495 -0.16551 0.07733
Na1 -0.00093 0.00026 0.00104
Na2 0.00119 -0.00064 0.00067
Na3 -0.00053 0.00075 -0.00066
Na4 -0.00019 0.00001 -0.00006
Si1 -0.00189 -0.00197 0.00156
Mn1 -0.00026 0.00120 -0.00228
Se1 0.00278 -0.00093 0.00373
Pt1 0.00009 -0.00059 0.00101
Pt2 -0.00227 -0.00006 0.00467
Pb1 0.00028 0.00038 0.00037
Pb2 0.00119 -0.00405 0.00074
Pb3 -0.00027 -0.00122 -0.00173
Pb4 0.00024 -0.00184 0.00015

Na1 moved by 0.01500 0.00002 0.00000; energy -225.713986
C1 0.00487 0.00018 -0.00361
F1 0.00114 -0.00034 -0.00125
F2 0.00137 -0.00004 -0.00095
F3 -0.00003 -0.00005 -0.00038
F4 -0.00282 0.00133 0.00028
F5 -0.00015 0.00049 0.00042
F6 -0.00028 -0.00045 -0.00012
F7 -0.00011 0.00071 -0.00029
F8 -0.00207 -0.00180 0.00246
F9 -0.00078 0.00000 0.00016
F10 0.00609 0.00695 -0.00070
F11 0.01350 0.00247 -0.00764
F12 -0.00063 -0.00033 -0.00167
F13 0.00045 -0.00099 -0.00180
F14 0.00000 -0.00044 -0.00034
F15 -0.00103 -0.00006 0.00018
F16 0.00110 -0.00006 0.00005
F17 0.00002 0.00078 0.00010
F18 -0.00071 0.00007 -0.00113
F19 0.00024 0.00016 -0.00029
F20 -0.00537 0.00087 0.00029
F21 -0.00058 0.00003 0.00069
F22 -0.00035 -0.00204 -0.00043
F23 -0.00053 -0.00003 0.00023
F24 0.00319 0.00052 -0.00185
F25 0.00041 0.00013 0.00019
F26 0.00166 0.00065 -0.00089
F27 -0.00038 0.00110 0.00114
F28 0.00931 -0.00837 -0.00560
F29 0.00006 -0.00081 -0.00061
F30 0.00056 0.00018 0.00025
F31 -0.00156 0.00123 -0.00065
F32 0.00075 0.00225 -0.00235
F33 0.00020 -0.00031 -0.00048
F34 0.00134 -0.00023 0.00011
F35 -0.00193 -0.00071 -0.00091
F36 -0.00135 0.00111 -0.00143
Na1 -0.06793 -0.00717 0.00860
Na2 0.00163 0.00010 -0.00060
Na3 0.00048 -0.00008 0.00057
Na4 0.00081 0.00165 0.00041
Si1 -0.00070 0.00616 0.00823
Mn1 -0.00229 0.00015 0.00154
Se1 0.04636 -0.00067 0.00641
Pt1 0.00046 0.00080 0.00189
Pt2 -0.00537 -0.00030 0.00616
Pb1 0.00013 -0.00123 -0.00153
Pb2 0.00153 -0.00145 -0.00194
Pb3 0.00102 -0.00026 0.00045
Pb4 -0.00167 -0.00188 -0.00126

Na1 moved by -0.01500 -0.00002 0.00000; energy -225.714001
C1 0.00188 -0.00243 0.00551
F1 0.00010 0.00086 0.00136
F2 -0.00301 0.00085 0.00061
F3 -0.00026 -0.00016 0.00063
F4 0.00241 0.00022 0.00055
F5 0.00095 0.00003 -0.00104
F6 -0.00047 -0.00029 -0.00007
F7 -0.00050 -0.00098 0.00087
F8 -0.00081 0.00035 -0.00134
F9 -0.00010 0.00075 0.00012
F10 -0.00490 -0.00694 -0.00098
F11 -0.01198 -0.00298 0.00742
F12 0.00032 -0.00162 0.00177
F13 -0.00028 0.00077 0.00230
F14 -0.00036 -0.00049 -0.00007
F15 0.00140 -0.00011 -0.00144
F16 -0.00032 0.00065 0.00000
F17 0.00022 0.00007 -0.00092
F18 0.00000 0.00058 -0.00082
F19 -0.00047 -0.00081 0.00020
F20 0.00458 0.00004 -0.00153
F21 0.00017 -0.00038 0.00008
F22 -0.00015 0.00162 0.00001
F23 -0.00075 -0.00031 0.00023
F24 -0.00369 -0.00028 0.00049
F25 -0.00098 -0.00146 -0.00024
F26 -0.00121 0.00183 0.00053
F27 -0.00131 0.00107 -0.00095
F28 -0.00842 0.01004 0.00666
F29 -0.00022 0.00051 0.00055
F30 -0.00016 -0.00062 -0.00002
F31 0.00250 0.00119 -0.00016
F32 0.00009 -0.00264 0.00263
F33 0.00027 0.00032 -0.00001
F34 -0.00108 -0.00087 0.00099
F35 0.00204 0.00105 0.00004
F36 -0.00103 0.00162 -0.00237
Na1 0.06656 0.00621 -0.00897
Na2 0.00023 -0.00095 0.00092
Na3 -0.00015 0.00039 -0.00142
Na4 -0.00022 0.00078 0.00007
Si1 0.00015 -0.00762 -0.00474
Mn1 0.00115 0.00307 -0.00097
Se1 -0.04476 -0.00415 -0.00258
Pt1 -0.00024 -0.00269 -0.00064
Pt2 0.00376 0.00276 -0.00532
Pb1 0.00006 0.00063 0.00055
Pb2 -0.00135 0.00125 0.00051
Pb3 -0.00028 -0.00043 -0.00106
Pb4 0.00063 -0.00033 0.00215

Na1 moved by -0.00402 0.01445 0.00000; energy -225.714176
C1 0.00286 -0.00458 0.00349
F1 -0.00021 0.00133 0.00323
F2 0.00071 -0.00183 -0.00264
F3 0.00000 -0.00014 -0.00102
F4 -0.00001 0.00383 0.00013
F5 0.00070 0.00045 -0.00041
F6 0.00146 -0.00330 0.00185
F7 0.00084 -0.00023 0.00130
F8 -0.00104 0.00072 -0.00094
F9 -0.00279 -0.00312 -0.00022
F10 0.00645 0.01284 -0.00042
F11 0.00023 0.00001 0.00189
F12 0.00047 0.00028 0.00045
F13 -0.00083 0.00097 -0.00306
F14 -0.00033 -0.00013 0.00168
F15 0.00072 0.00024 -0.00112
F16 0.00202 -0.00078 0.00097
F17 0.00042 0.00007 -0.00093
F18 -0.00077 0.00026 -0.00129
F19 0.00017 -0.00296 -0.00025
F20 0.00068 0.00134 0.00044
F21 0.00015 -0.00071 -0.00058
F22 -0.00066 -0.00370 -0.00007
F23 0.00029 -0.00139 0.00046
F24 0.00060 0.00288 -0.00133
F25 -0.00068 -0.00193 -0.00010
F26 -0.00138 0.00141 -0.00070
F27 -0.00110 0.00134 -0.00053
F28 -0.00749 0.00724 0.00470
F29 -0.00044 -0.00096 -0.00138
F30 -0.00092 -0.00232 0.00003
F31 0.00095 0.00107 -0.00082
F32 0.00260 -0.00305 0.00486
F33 0.00027 -0.00152 0.00016
F34 0.00202 0.00677 -0.00762
F35 -0.00266 -0.00065 -0.00155
F36 -0.00126 0.00262 -0.00180
Na1 0.01195 -0.04137 0.00361
Na2 0.00143 -0.00009 -0.00067
Na3 -0.00018 -0.00051 -0.00073
Na4 0.00014 0.00199 -0.00040
Si1 0.00504 0.00902 0.01363
Mn1 -0.00437 0.01095 -0.00805
Se1 -0.01338 -0.00882 -0.00004
Pt1 0.00437 0.00705 0.00261
Pt2 -0.00329 0.00250 -0.01205
Pb1 -0.00055 0.00451 -0.00032
Pb2 -0.00193 0.00568 0.00041
Pb3 -0.00047 0.00027 0.00108
Pb4 -0.00081 -0.00359 0.00417

Na1 moved by 0.00402 -0.01445 0.00000; energy -225.714175
C1 0.00389 0.00232 -0.00151
F1 0.00145 -0.00083 -0.00314
F2 -0.00234 0.00267 0.00233
F3 -0.00029 -0.00007 0.00126
F4 -0.00041 -0.00230 0.00072
F5 0.00010 0.00007 -0.00018
F6 -0.00220 0.00256 -0.00203
F7 -0.00144 -0.00002 -0.00072
F8 -0.00183 -0.00217 0.00204
F9 0.00190 0.00384 0.00049
F10 -0.00585 -0.01348 -0.00151
F11 -0.00142 -0.00097 -0.00193
F12 -0.00079 -0.00226 -0.00031
F13 0.00102 -0.00122 0.00357
F14 -0.00003 -0.00079 -0.00208
F15 -0.00035 -0.00042 -0.00015
F16 -0.00124 0.00137 -0.00093
F17 -0.00017 0.00079 0.00010
F18 0.00004 0.00042 -0.00066
F19 -0.00039 0.00229 0.00018
F20 -0.00150 -0.00043 -0.00168
F21 -0.00056 0.00035 0.00135
F22 0.00017 0.00329 -0.00035
F23 -0.00157 0.00105 0.00000
F24 -0.00112 -0.00266 0.00003
F25 0.00010 0.00058 0.00005
F26 0.00184 0.00141 0.00057
F27 -0.00059 0.00083 0.00070
F28 0.00969 -0.00630 -0.00409
F29 0.00028 0.00066 0.00133
F30 0.00131 0.00188 0.00020
F31 0.00000 0.00143 0.00001
F32 -0.00180 0.00259 -0.00462
F33 0.00019 0.00152 -0.00065
F34 -0.00170 -0.00727 0.00787
F35 0.00277 0.00097 0.00068
F36 -0.00113 0.00010 -0.00201
Na1 -0.01122 0.04140 -0.00285
Na2 0.00043 -0.00073 0.00097
Na3 0.00050 0.00082 -0.00010
Na4 0.00045 0.00043 0.00088
Si1 -0.00572 -0.01050 -0.01020
Mn1 0.00319 -0.00770 0.00850
Se1 0.01489 0.00385 0.00378
Pt1 -0.00408 -0.00888 -0.00132
Pt2 0.00172 0.00005 0.01303
Pb1 0.00071 -0.00515 -0.00067
Pb2 0.00216 -0.00585 -0.00185
Pb3 0.00121 -0.00097 -0.00172
Pb4 -0.00026 0.00136 -0.00328

Na1 moved by -0.00372 -0.00652 0.01299; energy -225.714119
C1 0.00031 -0.00162 0.00758
F1 0.00076 0.00007 -0.00270
F2 -0.00164 0.00009 0.00058
F3 -0.00058 -0.00055 0.00029
F4 0.00082 -0.00128 0.00150
F5 0.00182 -0.00052 -0.00138
F6 -0.00306 0.00398 -0.00354
F7 -0.00205 0.00023 -0.00060
F8 -0.00029 0.00020 -0.00186
F9 -0.00077 0.00047 0.00003
F10 -0.00253 -0.00532 0.00147
F11 -0.00512 -0.00166 0.00322
F12 -0.00163 -0.00168 -0.00101
F13 -0.00106 -0.00363 0.00090
F14 -0.00010 -0.00047 -0.00306
F15 0.00184 -0.00030 -0.00191
F16 -0.00361 0.00283 -0.00201
F17 0.00099 -0.00029 -0.00034
F18 -0.00062 0.00054 -0.00110
F19 -0.00089 0.00200 0.00167
F20 0.00062 0.00067 0.00129
F21 0.00079 -0.00044 -0.00108
F22 -0.00019 0.00078 0.00033
F23 -0.00096 0.00023 0.00060
F24 -0.00594 -0.00295 0.00554
F25 0.00026 0.00131 -0.00014
F26 -0.00060 0.00052 0.00186
F27 -0.00115 0.00087 -0.00136
F28 -0.00156 0.00348 0.00312
F29 -0.00067 -0.00090 -0.00079
F30 0.00177 0.00227 -0.00001
F31 0.00124 0.00094 0.00108
F32 -0.00147 0.00152 0.00021
F33 0.00038 0.00054 0.00082
F34 -0.00355 -0.00852 0.01198
F35 0.00076 0.00003 0.00030
F36 -0.00071 0.00125 -0.00276
Na1 0.02687 0.02560 -0.03795
Na2 -0.00023 -0.00128 0.00174
Na3 0.00117 0.00022 0.00187
Na4 0.00036 0.00032 0.00077
Si1 0.00078 0.00163 -0.00467
Mn1 0.00591 -0.01193 0.01021
Se1 -0.01387 -0.00033 -0.00473
Pt1 0.00132 -0.00116 -0.00122
Pt2 0.00889 -0.00716 0.01149
Pb1 -0.00005 -0.00245 -0.00254
Pb2 -0.00017 -0.00200 -0.00282
Pb3 0.00040 0.00012 0.00284
Pb4 -0.00299 0.00372 0.00641

Na1 moved by 0.00372 0.00652 -0.01299; energy -225.714109
C1 0.00648 -0.00066 -0.00567
F1 0.00047 0.00045 0.00282
F2 0.00001 0.00073 -0.00093
F3 0.00028 0.00034 -0.00003
F4 -0.00124 0.00280 -0.00064
F5 -0.00101 0.00103 0.00078
F6 0.00232 -0.00475 0.00337
F7 0.00146 -0.00049 0.00118
F8 -0.00260 -0.00164 0.00298
F9 -0.00010 0.00029 0.00025
F10 0.00376 0.00563 -0.00315
F11 0.00424 0.00066 -0.00317
F12 0.00129 -0.00029 0.00115
F13 0.00126 0.00344 -0.00041
F14 -0.00025 -0.00046 0.00265
F15 -0.00148 0.00014 0.00065
F16 0.00435 -0.00221 0.00205
F17 -0.00074 0.00113 -0.00047
F18 -0.00009 0.00013 -0.00085
F19 0.00068 -0.00268 -0.00178
F20 -0.00145 0.00025 -0.00254
F21 -0.00119 0.00009 0.00184
F22 -0.00030 -0.00120 -0.00075
F23 -0.00033 -0.00057 -0.00013
F24 0.00512 0.00274 -0.00581
F25 -0.00083 -0.00264 0.00010
F26 0.00103 0.00199 -0.00221
F27 -0.00055 0.00130 0.00154
F28 0.00434 -0.00252 -0.00280
F29 0.00051 0.00060 0.00072
F30 -0.00138 -0.00273 0.00023
F31 -0.00030 0.00155 -0.00190
F32 0.00226 -0.00194 0.00012
F33 0.00009 -0.00055 -0.00132
F34 0.00378 0.00891 -0.01241
F35 -0.00065 0.00030 -0.00119
F36 -0.00169 0.00149 -0.00104
Na1 -0.02742 -0.02672 0.03844
Na2 0.00207 0.00044 -0.00145
Na3 -0.00086 0.00008 -0.00272
Na4 0.00024 0.00211 -0.00028
Si1 -0.00136 -0.00306 0.00824
Mn1 -0.00714 0.01531 -0.00974
Se1 0.01547 -0.00461 0.00847
Pt1 -0.00108 -0.00077 0.00245
Pt2 -0.01029 0.00952 -0.01055
Pb1 0.00023 0.00180 0.00153
Pb2 0.00036 0.00186 0.00143
Pb3 0.00033 -0.00080 -0.00347
Pb4 0.00191 -0.00586 -0.00548

Na2 moved by 0.01500 0.00002 0.00000; energy -225.714404
C1 0.00491 -0.00225 0.00264
F1 -0.00132 0.00033 0.00058
F2 -0.00134 0.00065 0.00010
F3 -0.00024 -0.00071 0.00003
F4 0.00314 0.00225 0.00612
F5 0.00313 -0.00020 -0.00012
F6 0.00002 0.00001 0.00108
F7 0.00018 0.00007 0.00069
F8 -0.00153 -0.00038 -0.00001
F9 0.00135 0.00030 -0.00001
F10 0.00055 0.00048 0.00091
F11 -0.00113 -0.00036 -0.00028
F12 -0.00343 -0.00161 0.00014
F13 0.00021 -0.00036 0.00071
F14 0.00169 -0.00046 -0.00084
F15 -0.00047 0.00007 -0.00066
F16 -0.00085 0.00492 -0.00297
F17 0.00048 0.00051 -0.00041
F18 -0.00017 0.00047 -0.00092
F19 -0.00020 -0.00044 0.00012
F20 -0.00017 0.00104 -0.00175
F21 0.00044 -0.00009 -0.00018
F22 -0.00019 0.00009 0.00008
F23 -0.00109 -0.00087 -0.00004
F24 -0.00882 0.00076 -0.00223
F25 -0.00594 -0.00088 0.00048
F26 0.00021 0.00139 -0.00001
F27 -0.00140 0.00124 -0.00057
F28 0.00355 0.00031 0.00060
F29 -0.00025 -0.00015 -0.00007
F30 0.00081 -0.00029 -0.00036
F31 0.00091 0.00336 -0.00108
F32 -0.00108 -0.00009 0.00045
F33 0.00029 -0.00002 -0.00029
F34 0.00037 -0.00079 0.00071
F35 0.00066 0.00015 -0.00043
F36 -0.00138 0.00167 -0.00211
Na1 0.00032 0.00067 -0.00068
Na2 -0.01330 -0.00060 -0.00588
Na3 0.00019 0.00203 -0.00230
Na4 0.00072 0.00109 0.00040
Si1 -0.00062 -0.00130 -0.00011
Mn1 -0.00294 0.00222 -0.00100
Se1 -0.00137 -0.01060 0.00545
Pt1 -0.00066 0.00029 0.00112
Pt2 0.02538 -0.00157 0.00348
Pb1 0.00081 -0.00318 -0.00225
Pb2 0.00027 0.00048 0.00088
Pb3 -0.00029 -0.00297 -0.00105
Pb4 -0.00040 0.00324 0.00191

Na2 moved by -0.01500 -0.00002 0.00000; energy -225.714373
C1 0.00183 -0.00002 -0.00067
F1 0.00255 0.00017 -0.00049
F2 -0.00031 0.00017 -0.00043
F3 -0.00006 0.00049 0.00023
F4 -0.00356 -0.00057 -0.00546
F5 -0.00232 0.00056 -0.00052
F6 -0.00078 -0.00077 -0.00126
F7 -0.00080 -0.00032 -0.00012
F8 -0.00135 -0.00106 0.00110
F9 -0.00227 0.00054 0.00033
F10 0.00070 -0.00013 -0.00245
F11 0.00002 -0.00062 0.00020
F12 0.00312 -0.00040 -0.00001
F13 -0.00002 0.00013 -0.00019
F14 -0.00207 -0.00042 0.00037
F15 0.00085 -0.00024 -0.00062
F16 0.00075 -0.00459 0.00324
F17 -0.00022 0.00035 -0.00041
F18 -0.00055 0.00019 -0.00103
F19 -0.00004 -0.00020 -0.00019
F20 -0.00066 -0.00011 0.00051
F21 -0.00085 -0.00025 0.00094
F22 -0.00030 -0.00048 -0.00050
F23 -0.00020 0.00054 0.00051
F24 0.00845 -0.00048 0.00082
F25 0.00533 -0.00042 -0.00052
F26 0.00019 0.00106 -0.00033
F27 -0.00029 0.00093 0.00074
F28 -0.00066 0.00057 -0.00020
F29 0.00008 -0.00015 0.00001
F30 -0.00040 -0.00016 0.00059
F31 0.00004 -0.00087 0.00027
F32 0.00187 -0.00030 -0.00014
F33 0.00018 0.00002 -0.00020
F34 -0.00007 -0.00025 0.00030
F35 -0.00053 0.00018 -0.00045
F36 -0.00101 0.00107 -0.00170
Na1 -0.00107 -0.00075 0.00087
Na2 0.01587 -0.00008 0.00626
Na3 0.00016 -0.00174 0.00147
Na4 -0.00013 0.00133 0.00010
Si1 0.00001 -0.00019 0.00355
Mn1 0.00176 0.00101 0.00144
Se1 0.00304 0.00554 -0.00168
Pt1 0.00101 -0.00212 0.00012
Pt2 -0.02692 0.00405 -0.00262
Pb1 -0.00066 0.00250 0.00122
Pb2 -0.00006 -0.00066 -0.00231
Pb3 0.00109 0.00227 0.00041
Pb4 -0.00074 -0.00539 -0.00100

Na2 moved by -0.00402 0.01445 0.00000; energy -225.714001
C1 0.00111 -0.00035 -0.00235
F1 0.00075 0.00088 0.00003
F2 -0.00078 0.00035 -0.00100
F3 -0.00102 -0.00208 0.00102
F4 -0.00266 0.00132 -0.00529
F5 -0.00100 0.02398 0.00432
F6 -0.00053 0.00068 -0.00258
F7 -0.00073 0.00006 0.00048
F8 -0.00133 -0.00128 0.00169
F9 -0.00293 0.01346 0.00500
F10 0.00070 0.00073 -0.00114
F11 0.00166 -0.00054 0.00098
F12 0.00349 0.00066 0.00013
F13 0.00011 -0.00072 0.00043
F14 -0.00117 0.00420 -0.00177
F15 0.00082 -0.00029 -0.00038
F16 -0.00105 0.00407 -0.00094
F17 0.00052 -0.00254 0.00121
F18 0.00082 -0.00151 -0.00044
F19 -0.00029 0.00024 0.00005
F20 -0.00047 0.00009 0.00120
F21 -0.00043 -0.00087 -0.00149
F22 -0.00005 0.00021 -0.00119
F23 -0.00070 -0.00019 -0.00003
F24 -0.00257 0.00252 -0.00104
F25 0.00443 0.00131 -0.00035
F26 -0.00301 -0.00406 0.00018
F27 0.00028 0.00096 0.00137
F28 0.00093 -0.00069 0.00123
F29 0.00000 -0.00031 -0.00144
F30 0.00037 0.00037 -0.00056
F31 0.00009 -0.00279 0.00078
F32 0.00078 0.00053 0.00015
F33 -0.00006 0.00012 -0.00127
F34 -0.00006 -0.00043 0.00058
F35 -0.00001 0.00036 -0.00071
F36 -0.00089 0.00140 -0.00147
Na1 -0.00006 0.00022 -0.00027
Na2 0.00468 -0.06692 -0.00112
Na3 0.00212 0.00087 -0.00280
Na4 0.00002 0.00112 0.00045
Si1 -0.00045 -0.00064 0.00365
Mn1 0.00147 -0.00283 0.00029
Se1 -0.00366 0.00921 -0.00781
Pt1 0.00606 0.01116 0.00241
Pt2 -0.00561 -0.00815 0.00168
Pb1 -0.00258 0.00444 0.00139
Pb2 0.00063 -0.00183 0.00168
Pb3 -0.00481 0.00749 0.00365
Pb4 0.00708 0.00596 0.00154

Na2 moved by 0.00402 -0.01445 0.00000; energy -225.714025
C1 0.00568 -0.00188 0.00434
F1 0.00049 -0.00036 0.00009
F2 -0.00086 0.00048 0.00067
F3 0.00073 0.00187 -0.00075
F4 0.00214 0.00033 0.00587
F5 0.00188 -0.02101 -0.00422
F6 -0.00020 -0.00142 0.00238
F7 0.00013 -0.00031 0.00010
F8 -0.00155 -0.00017 -0.00060
F9 0.00194 -0.01440 -0.00540
F10 0.00055 -0.00038 -0.00044
F11 -0.00273 -0.00044 -0.00105
F12 -0.00376 -0.00261 0.00000
F13 0.00008 0.00050 0.00007
F14 0.00079 -0.00507 0.00141
F15 -0.00046 0.00011 -0.00090
F16 0.00183 -0.00346 0.00098
F17 -0.00028 0.00340 -0.00204
F18 -0.00154 0.00218 -0.00151
F19 0.00006 -0.00089 -0.00012
F20 -0.00036 0.00084 -0.00243
F21 0.00001 0.00052 0.00225
F22 -0.00045 -0.00061 0.00077
F23 -0.00058 -0.00016 0.00049
F24 0.00207 -0.00224 -0.00034
F25 -0.00503 -0.00266 0.00030
F26 0.00343 0.00656 -0.00051
F27 -0.00200 0.00120 -0.00121
F28 0.00195 0.00157 -0.00082
F29 -0.00016 0.00002 0.00138
F30 0.00002 -0.00081 0.00079
F31 0.00085 0.00526 -0.00158
F32 0.00001 -0.00092 0.00012
F33 0.00053 -0.00012 0.00079
F34 0.00036 -0.00061 0.00043
F35 0.00013 -0.00003 -0.00016
F36 -0.00150 0.00132 -0.00235
Na1 -0.00070 -0.00032 0.00048
Na2 -0.00277 0.06519 0.00175
Na3 -0.00182 -0.00054 0.00197
Na4 0.00057 0.00130 0.00002
Si1 -0.00016 -0.00084 -0.00018
Mn1 -0.00266 0.00604 0.00016
Se1 0.00523 -0.01422 0.01145
Pt1 -0.00578 -0.01310 -0.00123
Pt2 0.00408 0.01058 -0.00081
Pb1 0.00280 -0.00508 -0.00241
Pb2 -0.00045 0.00167 -0.00308
Pb3 0.00554 -0.00814 -0.00423
Pb4 -0.00811 -0.00816 -0.00062

Na2 moved by -0.00372 -0.00652 0.01299; energy -225.714157
C1 0.00560 -0.00341 0.00394
F1 0.00040 -0.00004 0.00138
F2 -0.00024 -0.00002 -0.00092
F3 0.00014 0.00102 0.00075
F4 0.00363 0.00381 0.01239
F5 -0.00004 -0.00515 0.00128
F6 0.00065 -0.00304 -0.00026
F7 0.00140 0.00025 -0.00101
F8 -0.00147 0.00009 -0.00076
F9 -0.00070 -0.00154 0.00103
F10 0.00150 -0.00077 -0.00400
F11 -0.00343 -0.00020 -0.00136
F12 -0.00075 -0.00155 0.00110
F13 0.00028 0.00109 -0.00128
F14 0.00126 -0.00848 0.00991
F15 -0.00038 0.00029 -0.00083
F16 0.00188 -0.00492 0.00496
F17 -0.00003 0.00095 0.00007
F18 -0.00088 0.00099 -0.00050
F19 0.00098 -0.00344 -0.00424
F20 -0.00029 0.00141 -0.00365
F21 -0.00062 -0.00023 0.00072
F22 -0.00001 -0.00113 -0.00068
F23 -0.00068 -0.00003 0.00038
F24 0.00625 -0.00175 0.00256
F25 -0.00039 -0.00133 0.00134
F26 0.00060 0.00218 -0.00023
F27 -0.00190 0.00137 -0.00089
F28 0.00178 0.00229 -0.00056
F29 0.00019 -0.00048 -0.00028
F30 -0.00107 -0.00258 -0.00126
F31 0.00084 0.00606 -0.00304
F32 -0.00001 -0.00047 0.00132
F33 0.00000 -0.00019 -0.00004
F34 -0.00046 0.00094 -0.00177
F35 -0.00038 -0.00036 -0.00134
F36 -0.00161 0.00208 -0.00221
Na1 -0.00142 -0.00135 0.00150
Na2 -0.00018 0.02668 -0.03940
Na3 -0.00266 -0.00367 0.00217
Na4 0.00008 0.00156 0.00129
Si1 -0.00131 0.00079 0.00694
Mn1 -0.00387 0.00819 0.01645
Se1 0.00658 -0.02157 0.01232
Pt1 0.00021 -0.00333 -0.00069
Pt2 -0.00992 0.00851 -0.00722
Pb1 -0.00100 -0.00066 -0.00141
Pb2 0.00191 0.00378 0.00161
Pb3 0.00144 0.00056 -0.00292
Pb4 -0.00191 -0.00328 -0.00254

Na2 moved by 0.00372 0.00652 -0.01299; energy -225.714159
C1 0.00117 0.00114 -0.00199
F1 0.00084 0.00055 -0.00126
F2 -0.00142 0.00085 0.00060
F3 -0.00043 -0.00122 -0.00048
F4 -0.00464 -0.00180 -0.01263
F5 0.00082 0.00561 -0.00183
F6 -0.00138 0.00225 0.00009
F7 -0.00199 -0.00051 0.00157
F8 -0.00141 -0.00154 0.00187
F9 -0.00020 0.00236 -0.00074
F10 -0.00027 0.00113 0.00248
F11 0.00237 -0.00078 0.00129
F12 0.00042 -0.00039 -0.00097
F13 -0.00009 -0.00130 0.00180
F14 -0.00164 0.00718 -0.00868
F15 0.00075 -0.00046 -0.00044
F16 -0.00139 0.00544 -0.00485
F17 0.00027 -0.00009 -0.00089
F18 0.00017 -0.00034 -0.00145
F19 -0.00120 0.00277 0.00412
F20 -0.00054 -0.00048 0.00241
F21 0.00021 -0.00012 0.00006
F22 -0.00049 0.00075 0.00026
F23 -0.00060 -0.00032 0.00008
F24 -0.00670 0.00205 -0.00399
F25 -0.00016 -0.00001 -0.00140
F26 -0.00020 0.00027 -0.00012
F27 0.00019 0.00081 0.00107
F28 0.00113 -0.00144 0.00097
F29 -0.00035 0.00019 0.00024
F30 0.00145 0.00212 0.00148
F31 0.00011 -0.00362 0.00223
F32 0.00079 0.00008 -0.00105
F33 0.00047 0.00020 -0.00045
F34 0.00075 -0.00197 0.00277
F35 0.00052 0.00069 0.00047
F36 -0.00079 0.00065 -0.00159
Na1 0.00069 0.00126 -0.00129
Na2 0.00297 -0.02755 0.03895
Na3 0.00293 0.00392 -0.00298
Na4 0.00050 0.00087 -0.00081
Si1 0.00071 -0.00233 -0.00355
Mn1 0.00265 -0.00489 -0.01580
Se1 -0.00510 0.01668 -0.00865
Pt1 0.00010 0.00153 0.00193
Pt2 0.00840 -0.00608 0.00810
Pb1 0.00117 0.00006 0.00045
Pb2 -0.00172 -0.00395 -0.00301
Pb3 -0.00068 -0.00128 0.00224
Pb4 0.00081 0.00105 0.00344

Na3 moved by 0.01500 0.00002 0.00000; energy -225.714297
C1 0.03039 -0.00293 -0.00131
F1 0.00015 0.00111 -0.00043
F2 -0.00183 0.00105 -0.00046
F3 0.00138 -0.00185 -0.00129
F4 -0.00008 0.00034 0.00081
F5 -0.00024 0.00003 0.00019
F6 0.00065 -0.00125 0.00035
F7 0.00569 -0.00317 -0.00364
F8 -0.00508 -0.00179 0.00298
F9 -0.00029 0.00118 0.00213
F10 0.00070 0.00055 -0.00216
F11 -0.00104 -0.00033 0.00017
F12 0.00029 -0.00012 0.00023
F13 0.00479 -0.00404 0.00389
F14 0.00930 0.00339 -0.00427
F15 -0.00417 0.00412 0.00178
F16 0.00263 -0.00024 0.00078
F17 -0.00066 -0.00016 -0.00116
F18 -0.00029 0.00044 -0.00068
F19 0.00068 -0.00190 -0.00219
F20 -0.00064 0.00111 0.00140
F21 -0.00098 -0.00122 0.00046
F22 -0.00011 0.00014 -0.00042
F23 -0.00010 -0.00060 -0.00044
F24 -0.00130 0.00062 -0.00106
F25 -0.00127 -0.00027 -0.00102
F26 0.00073 0.00197 -0.00029
F27 -0.00854 0.00033 -0.00382
F28 0.00211 0.00058 0.00032
F29 0.00045 0.00120 0.00050
F30 0.00011 -0.00087 -0.00028
F31 0.00049 0.00166 -0.00019
F32 0.00045 -0.00037 -0.00069
F33 0.00013 -0.00012 0.00010
F34 -0.00012 -0.00220 -0.00080
F35 0.00183 0.00018 -0.00053
F36 -0.00433 0.00280 -0.00129
Na1 -0.00007 -0.00031 0.00123
Na2 0.00094 0.00164 -0.00206
Na3 -0.02687 0.00174 -0.00239
Na4 0.00048 -0.00025 -0.00062
Si1 -0.00243 -0.00596 0.00497
Mn1 -0.00740 0.01166 0.00954
Se1 0.00089 -0.00326 -0.00072
Pt1 -0.00231 -0.00237 -0.00134
Pt2 0.00158 -0.00238 0.00385
Pb1 0.00134 -0.00023 0.00109
Pb2 0.00057 0.00155 -0.00076
Pb3 0.00206 -0.00154 -0.00133
Pb4 -0.00068 0.00038 0.00094

Na3 moved by -0.01500 -0.00002 0.00000; energy -225.714291
C1 -0.02376 0.00065 0.00340
F1 0.00109 -0.00060 0.00056
F2 0.00021 -0.00023 0.00013
F3 -0.00172 0.00176 0.00163
F4 -0.00035 0.00121 0.00003
F5 0.00104 0.00049 -0.00079
F6 -0.00138 0.00050 -0.00052
F7 -0.00616 0.00288 0.00415
F8 0.00222 0.00037 -0.00193
F9 -0.00059 -0.00044 -0.00184
F10 0.00054 -0.00020 0.00062
F11 -0.00004 -0.00065 -0.00026
F12 -0.00062 -0.00184 -0.00010
F13 -0.00462 0.00361 -0.00323
F14 -0.00912 -0.00367 0.00386
F15 0.00391 -0.00448 -0.00299
F16 -0.00187 0.00087 -0.00076
F17 0.00091 0.00103 0.00035
F18 -0.00042 0.00022 -0.00127
F19 -0.00090 0.00124 0.00209
F20 -0.00020 -0.00020 -0.00264
F21 0.00057 0.00089 0.00031
F22 -0.00038 -0.00054 0.00001
F23 -0.00119 0.00025 0.00090
F24 0.00076 -0.00037 -0.00032
F25 0.00069 -0.00109 0.00099
F26 -0.00030 0.00051 -0.00006
F27 0.00681 0.00185 0.00398
F28 0.00076 0.00030 0.00008
F29 -0.00061 -0.00151 -0.00057
F30 0.00030 0.00044 0.00051
F31 0.00045 0.00080 -0.00062
F32 0.00033 -0.00002 0.00098
F33 0.00034 0.00013 -0.00062
F34 0.00043 0.00114 0.00179
F35 -0.00172 0.00015 -0.00034
F36 0.00196 -0.00010 -0.00255
Na1 -0.00069 0.00022 -0.00102
Na2 0.00090 -0.00246 0.00235
Na3 0.02745 -0.00183 0.00133
Na4 0.00012 0.00270 0.00111
Si1 0.00182 0.00454 -0.00157
Mn1 0.00604 -0.00840 -0.00904
Se1 0.00074 -0.00170 0.00447
Pt1 0.00253 0.00050 0.00266
Pt2 -0.00303 0.00486 -0.00301
Pb1 -0.00116 -0.00039 -0.00212
Pb2 -0.00037 -0.00174 -0.00064
Pb3 -0.00134 0.00081 0.00070
Pb4 -0.00035 -0.00258 -0.00004

Na3 moved by -0.00402 0.01445 0.00000; energy -225.713940
C1 -0.00002 -0.00732 -0.00119
F1 0.00160 -0.00114 0.00094
F2 0.00179 -0.00176 0.00054
F3 -0.00177 0.01658 0.00934
F4 -0.00038 0.00059 0.00083
F5 -0.00003 -0.00202 -0.00090
F6 0.00007 -0.00440 0.00097
F7 -0.00814 0.01418 0.01427
F8 -0.00095 0.00011 0.00037
F9 -0.00021 0.00172 0.00014
F10 0.00107 -0.00034 0.00265
F11 -0.00059 -0.00051 -0.00001
F12 -0.00067 -0.00264 -0.00010
F13 -0.00625 0.00966 -0.00702
F14 0.00293 0.00445 -0.00162
F15 0.00133 0.00097 -0.00021
F16 0.00091 0.00487 -0.00370
F17 -0.00017 0.00039 -0.00083
F18 0.00019 0.00011 -0.00126
F19 0.00008 -0.00310 -0.00306
F20 -0.00040 0.00074 -0.00057
F21 -0.00035 -0.00086 0.00066
F22 0.00010 -0.00174 0.00047
F23 -0.00157 0.00065 0.00004
F24 0.00302 -0.00280 -0.00006
F25 0.00026 0.00010 0.00065
F26 -0.00006 0.00063 -0.00067
F27 0.00053 0.00207 0.00140
F28 0.00142 0.00047 0.00009
F29 -0.00008 -0.00369 -0.00083
F30 -0.00298 -0.00357 -0.00079
F31 0.00085 0.00132 -0.00131
F32 0.00032 0.00030 0.00188
F33 0.00075 0.00093 -0.00481
F34 -0.00120 0.00131 -0.00122
F35 -0.00287 -0.00189 0.00143
F36 -0.00082 0.00445 -0.00110
Na1 -0.00069 -0.00070 -0.00055
Na2 0.00274 0.00023 -0.00236
Na3 0.00890 -0.07474 -0.01857
Na4 -0.00121 0.00344 0.00182
Si1 -0.00148 0.01286 -0.00775
Mn1 0.01164 0.01656 0.01229
Se1 0.00074 -0.00254 0.00213
Pt1 -0.00108 -0.00295 0.01170
Pt2 -0.00818 0.00671 -0.00559
Pb1 -0.00077 -0.00094 0.00034
Pb2 0.00198 0.00226 -0.00096
Pb3 -0.00252 0.00600 0.00017
Pb4 0.00225 0.00482 0.00215

Na3 moved by 0.00402 -0.01445 0.00000; energy -225.713933
C1 0.00688 0.00501 0.00310
F1 -0.00035 0.00165 -0.00081
F2 -0.00343 0.00258 -0.00087
F3 0.00157 -0.01782 -0.01019
F4 -0.00005 0.00095 0.00002
F5 0.00083 0.00254 0.00030
F6 -0.00082 0.00365 -0.00116
F7 0.00736 -0.01347 -0.01258
F8 -0.00195 -0.00156 0.00076
F9 -0.00067 -0.00100 0.00012
F10 0.00017 0.00069 -0.00422
F11 -0.00049 -0.00047 -0.00006
F12 0.00035 0.00069 0.00024
F13 0.00697 -0.01098 0.00853
F14 -0.00305 -0.00516 0.00125
F15 -0.00096 -0.00109 -0.00105
F16 -0.00032 -0.00387 0.00325
F17 0.00041 0.00044 0.00001
F18 -0.00090 0.00055 -0.00068
F19 -0.00031 0.00245 0.00297
F20 -0.00044 0.00019 -0.00064
F21 -0.00006 0.00050 0.00009
F22 -0.00059 0.00135 -0.00090
F23 0.00029 -0.00100 0.00042
F24 -0.00355 0.00304 -0.00131
F25 -0.00083 -0.00142 -0.00070
F26 0.00048 0.00185 0.00032
F27 -0.00226 0.00009 -0.00123
F28 0.00146 0.00041 0.00032
F29 -0.00008 0.00340 0.00076
F30 0.00338 0.00312 0.00101
F31 0.00009 0.00115 0.00050
F32 0.00047 -0.00070 -0.00159
F33 -0.00029 -0.00092 0.00433
F34 0.00150 -0.00232 0.00222
F35 0.00301 0.00223 -0.00232
F36 -0.00158 -0.00170 -0.00270
Na1 -0.00007 0.00061 0.00075
Na2 -0.00088 -0.00109 0.00265
Na3 -0.00925 0.07549 0.01719
Na4 0.00179 -0.00101 -0.00131
Si1 0.00092 -0.01436 0.01128
Mn1 -0.01272 -0.01328 -0.01164
Se1 0.00087 -0.00242 0.00157
Pt1 0.00134 0.00108 -0.01047
Pt2 0.00664 -0.00424 0.00638
Pb1 0.00095 0.00032 -0.00133
Pb2 -0.00180 -0.00243 -0.00044
Pb3 0.00329 -0.00670 -0.00081
Pb4 -0.00334 -0.00702 -0.00127

Na3 moved by -0.00372 -0.00652 0.01299; energy -225.714194
C1 -0.00649 0.00169 -0.00032
F1 0.00028 0.00069 0.00107
F2 -0.00337 0.00251 -0.00059
F3 -0.00100 0.00405 0.00491
F4 -0.00010 0.00239 -0.00122
F5 0.00008 0.00160 -0.00016
F6 -0.00026 -0.00044 0.00116
F7 -0.00496 0.00490 0.00821
F8 -0.00062 -0.00094 0.00073
F9 0.00020 -0.00164 -0.00279
F10 0.00003 0.00118 -0.00384
F11 0.00026 -0.00064 -0.00090
F12 0.00047 0.00046 0.00011
F13 0.00561 -0.00921 0.00942
F14 -0.00598 -0.00373 0.00648
F15 0.00111 -0.00205 -0.00156
F16 -0.00198 -0.00351 0.00622
F17 -0.00007 0.00018 0.00008
F18 0.00068 -0.00063 -0.00083
F19 -0.00047 0.00037 0.00066
F20 0.00058 -0.00107 -0.00537
F21 0.00014 0.00074 0.00117
F22 -0.00052 0.00145 -0.00139
F23 -0.00062 -0.00070 -0.00098
F24 -0.00415 0.00306 -0.00193
F25 -0.00066 -0.00125 -0.00032
F26 -0.00075 -0.00036 -0.00039
F27 0.00226 0.00125 0.00234
F28 0.00097 0.00015 -0.00102
F29 0.00000 0.00301 0.00171
F30 -0.00062 -0.00061 0.00048
F31 0.00040 -0.00004 -0.00141
F32 0.00041 -0.00023 -0.00143
F33 0.00023 0.00039 -0.00187
F34 -0.00019 -0.00313 0.00110
F35 0.00236 0.00288 -0.00220
F36 0.00001 -0.00012 -0.00197
Na1 0.00051 0.00030 0.00250
Na2 -0.00150 -0.00404 0.00288
Na3 0.00430 0.01679 -0.03641
Na4 0.00004 0.00166 -0.00021
Si1 0.00191 -0.01498 0.00935
Mn1 0.00453 0.00472 -0.00994
Se1 -0.00090 -0.00153 0.00900
Pt1 -0.00032 0.00535 0.00726
Pt2 0.00785 -0.00485 0.00432
Pb1 0.00057 0.00128 0.00186
Pb2 -0.00112 -0.00262 0.00218
Pb3 0.00076 -0.00196 -0.00359
Pb4 0.00008 -0.00282 -0.00247

Na3 moved by 0.00372 0.00652 -0.01299; energy -225.714208
C1 0.01326 -0.00395 0.00221
F1 0.00095 -0.00017 -0.00097
F2 0.00173 -0.00170 0.00026
F3 0.00069 -0.00433 -0.00461
F4 -0.00032 -0.00085 0.00206
F5 0.00072 -0.00109 -0.00046
F6 -0.00048 -0.00031 -0.00134
F7 0.00440 -0.00494 -0.00763
F8 -0.00227 -0.00052 0.00040
F9 -0.00110 0.00241 0.00311
F10 0.00121 -0.00082 0.00229
F11 -0.00132 -0.00034 0.00083
F12 -0.00080 -0.00242 0.00002
F13 -0.00488 0.00800 -0.00824
F14 0.00587 0.00307 -0.00683
F15 -0.00086 0.00188 0.00028
F16 0.00244 0.00476 -0.00681
F17 0.00031 0.00067 -0.00092
F18 -0.00139 0.00129 -0.00113
F19 0.00025 -0.00100 -0.00074
F20 -0.00140 0.00196 0.00408
F21 -0.00055 -0.00109 -0.00039
F22 0.00002 -0.00183 0.00097
F23 -0.00067 0.00036 0.00145
F24 0.00364 -0.00284 0.00055
F25 0.00009 -0.00008 0.00027
F26 0.00119 0.00286 0.00004
F27 -0.00396 0.00092 -0.00215
F28 0.00191 0.00072 0.00141
F29 -0.00017 -0.00330 -0.00176
F30 0.00103 0.00018 -0.00025
F31 0.00054 0.00248 0.00062
F32 0.00038 -0.00017 0.00171
F33 0.00024 -0.00037 0.00135
F34 0.00049 0.00208 -0.00008
F35 -0.00223 -0.00252 0.00131
F36 -0.00240 0.00286 -0.00183
Na1 -0.00126 -0.00039 -0.00229
Na2 0.00340 0.00327 -0.00261
Na3 -0.00436 -0.01657 0.03566
Na4 0.00056 0.00075 0.00068
Si1 -0.00242 0.01345 -0.00593
Mn1 -0.00583 -0.00158 0.01038
Se1 0.00249 -0.00338 -0.00520
Pt1 0.00055 -0.00733 -0.00599
Pt2 -0.00939 0.00735 -0.00347
Pb1 -0.00038 -0.00191 -0.00285
Pb2 0.00128 0.00242 -0.00361
Pb3 -0.00003 0.00129 0.00297
Pb4 -0.00113 0.00065 0.00339

Na4 moved by 0.01500 0.00002 0.00000; energy -225.714407
C1 0.00283 0.00739 0.00310
F1 0.00237 -0.00006 0.00322
F2 -0.00126 -0.00052 -0.00038
F3 -0.00031 -0.00035 0.00186
F4 -0.00017 0.00165 0.00040
F5 -0.00049 0.00009 -0.00011
F6 -0.00567 -0.00145 0.00155
F7 0.00060 -0.00654 -0.00038
F8 -0.00168 -0.00248 0.00133
F9 -0.00014 0.00060 0.00026
F10 0.00072 -0.00013 -0.00098
F11 0.00080 -0.00071 0.00076
F12 0.00024 -0.00076 0.00030
F13 0.00022 -0.00004 0.00034
F14 -0.00218 0.00014 0.00116
F15 0.00186 -0.00141 -0.00138
F16 0.00092 0.00026 0.00088
F17 -0.00058 0.00091 -0.00100
F18 0.00025 0.00010 -0.00079
F19 -0.00457 -0.00144 -0.00094
F20 0.00003 0.00070 -0.00088
F21 -0.00108 -0.00016 -0.00008
F22 0.00193 0.00101 0.00111
F23 -0.00112 -0.00020 0.00015
F24 -0.00011 -0.00002 -0.00074
F25 -0.00029 -0.00099 -0.00051
F26 0.00003 0.00113 -0.00029
F27 -0.00187 -0.00042 -0.00121
F28 0.00181 0.00059 -0.00012
F29 0.00235 -0.00034 0.00030
F30 -0.01154 -0.00293 0.00034
F31 0.00235 0.00144 0.00160
F32 0.00044 -0.00050 -0.00087
F33 -0.00112 0.00051 0.00309
F34 -0.00294 0.00089 -0.00079
F35 0.00081 0.00038 -0.00020
F36 -0.00008 -0.00094 -0.00221
Na1 0.00014 -0.00007 0.00032
Na2 0.00135 -0.00058 -0.00006
Na3 0.00033 -0.00135 -0.00143
Na4 -0.01246 0.00495 -0.01121
Si1 -0.00373 0.00171 0.00154
Mn1 0.02841 0.00293 0.00051
Se1 -0.00199 -0.00500 0.00247
Pt1 0.00041 -0.00020 -0.00302
Pt2 -0.00234 0.00179 0.00158
Pb1 -0.00010 0.00059 0.00378
Pb2 0.00476 -0.00135 -0.00136
Pb3 0.00129 0.00336 -0.00300
Pb4 0.00054 -0.00219 0.00209

Na4 moved by -0.01500 -0.00002 0.00000; energy -225.714402
C1 0.00394 -0.00962 -0.00115
F1 -0.00105 0.00058 -0.00304
F2 -0.00034 0.00134 0.00004
F3 0.00002 0.00014 -0.00162
F4 -0.00026 -0.00014 0.00045
F5 0.00129 0.00042 -0.00048
F6 0.00497 0.00066 -0.00170
F7 -0.00054 0.00581 0.00088
F8 -0.00120 0.00103 -0.00022
F9 -0.00075 0.00013 0.00002
F10 0.00053 0.00050 -0.00058
F11 -0.00190 -0.00028 -0.00084
F12 -0.00056 -0.00119 -0.00017
F13 -0.00003 -0.00016 0.00017
F14 0.00183 -0.00105 -0.00154
F15 -0.00149 0.00124 0.00011
F16 -0.00013 0.00034 -0.00082
F17 0.00083 -0.00006 0.00019
F18 -0.00097 0.00056 -0.00115
F19 0.00430 0.00076 0.00080
F20 -0.00087 0.00021 -0.00035
F21 0.00067 -0.00021 0.00086
F22 -0.00245 -0.00142 -0.00157
F23 -0.00015 -0.00015 0.00031
F24 -0.00041 0.00026 -0.00063
F25 -0.00029 -0.00034 0.00046
F26 0.00039 0.00136 -0.00005
F27 0.00016 0.00258 0.00138
F28 0.00108 0.00030 0.00052
F29 -0.00249 0.00009 -0.00037
F30 0.01197 0.00246 -0.00012
F31 -0.00144 0.00100 -0.00242
F32 0.00036 0.00010 0.00111
F33 0.00158 -0.00051 -0.00360
F34 0.00325 -0.00189 0.00177
F35 -0.00073 -0.00005 -0.00067
F36 -0.00232 0.00358 -0.00163
Na1 -0.00089 -0.00004 -0.00010
Na2 0.00050 -0.00025 0.00035
Na3 -0.00002 0.00165 0.00058
Na4 0.01232 -0.00185 0.01186
Si1 0.00309 -0.00335 0.00192
Mn1 -0.02952 0.00019 -0.00003
Se1 0.00360 0.00015 0.00123
Pt1 -0.00013 -0.00168 0.00429
Pt2 0.00078 0.00069 -0.00065
Pb1 0.00023 -0.00120 -0.00480
Pb2 -0.00456 0.00129 -0.00001
Pb3 -0.00059 -0.00401 0.00233
Pb4 -0.00157 0.00000 -0.00119

Na4 moved by -0.00402 0.01445 0.00000; energy -225.714248
C1 0.00559 0.01290 0.00450
F1 -0.00012 0.00152 -0.00071
F2 -0.00416 -0.00122 0.00014
F3 -0.00002 -0.00052 -0.00072
F4 0.00010 -0.00217 0.00103
F5 0.00087 0.00142 0.00048
F6 -0.00177 0.00327 -0.00115
F7 0.00120 0.00908 0.00138
F8 -0.00204 -0.00351 0.00187
F9 -0.00044 0.00022 -0.00036
F10 0.00010 -0.00277 -0.00216
F11 -0.00079 -0.00105 0.00113
F12 -0.00020 -0.00049 0.00058
F13 -0.00024 -0.00398 0.00074
F14 0.00022 0.00019 -0.00068
F15 0.00101 -0.00208 -0.00148
F16 0.00003 0.00073 -0.00108
F17 0.00043 0.00007 -0.00063
F18 -0.00076 0.00069 -0.00031
F19 0.00019 0.00239 0.00128
F20 -0.00026 -0.00033 0.00180
F21 0.00005 -0.00063 0.00055
F22 -0.00019 0.00994 0.00542
F23 -0.00065 -0.00018 0.00003
F24 -0.00070 0.00073 -0.00058
F25 -0.00014 -0.00033 -0.00051
F26 0.00014 0.00145 0.00045
F27 -0.00273 -0.00135 -0.00216
F28 0.00284 0.00023 0.00106
F29 -0.00209 -0.00443 0.00200
F30 0.00717 0.00488 0.00027
F31 -0.00027 0.00470 -0.00414
F32 0.00023 -0.00059 -0.00003
F33 0.00103 0.00102 -0.00224
F34 0.00010 0.00023 0.00058
F35 0.00291 -0.00261 -0.00126
F36 -0.00041 -0.00348 -0.00295
Na1 -0.00009 0.00086 -0.00038
Na2 0.00070 -0.00049 0.00050
Na3 -0.00130 0.00239 0.00085
Na4 0.00648 -0.03397 -0.00271
Si1 0.00362 0.02040 0.00546
Mn1 -0.01381 -0.01134 0.00068
Se1 -0.00053 0.00463 -0.00631
Pt1 0.00037 -0.00182 0.00263
Pt2 0.00022 -0.00006 0.00172
Pb1 0.00124 -0.00435 0.00180
Pb2 -0.00338 0.00068 0.00082
Pb3 0.00372 -0.00042 -0.00334
Pb4 -0.00347 -0.00047 -0.00374

Na4 moved by 0.00402 -0.01445 0.00000; energy -225.714217
C1 0.00110 -0.01520 -0.00258
F1 0.00140 -0.00102 0.00096
F2 0.00249 0.00205 -0.00048
F3 -0.00027 0.00030 0.00099
F4 -0.00052 0.00370 -0.00020
F5 -0.00006 -0.00089 -0.00109
F6 0.00107 -0.00402 0.00097
F7 -0.00116 -0.00979 -0.00090
F8 -0.00084 0.00206 -0.00077
F9 -0.00045 0.00051 0.00064
F10 0.00114 0.00313 0.00058
F11 -0.00028 0.00006 -0.00122
F12 -0.00012 -0.00146 -0.00045
F13 0.00042 0.00375 -0.00023
F14 -0.00058 -0.00112 0.00027
F15 -0.00062 0.00192 0.00021
F16 0.00074 -0.00014 0.00113
F17 -0.00018 0.00077 -0.00018
F18 0.00005 -0.00003 -0.00163
F19 -0.00040 -0.00305 -0.00138
F20 -0.00057 0.00125 -0.00309
F21 -0.00045 0.00029 0.00022
F22 -0.00011 -0.00948 -0.00524
F23 -0.00063 -0.00016 0.00044
F24 0.00018 -0.00049 -0.00079
F25 -0.00043 -0.00101 0.00046
F26 0.00028 0.00103 -0.00079
F27 0.00105 0.00352 0.00235
F28 0.00004 0.00065 -0.00067
F29 0.00192 0.00434 -0.00210
F30 -0.00681 -0.00530 -0.00004
F31 0.00125 -0.00235 0.00366
F32 0.00057 0.00019 0.00027
F33 -0.00057 -0.00100 0.00177
F34 0.00020 -0.00127 0.00043
F35 -0.00277 0.00292 0.00036
F36 -0.00204 0.00611 -0.00090
Na1 -0.00065 -0.00095 0.00059
Na2 0.00116 -0.00034 -0.00019
Na3 0.00164 -0.00208 -0.00172
Na4 -0.00676 0.03582 0.00226
Si1 -0.00412 -0.02171 -0.00189
Mn1 0.01261 0.01469 -0.00016
Se1 0.00213 -0.00950 0.01015
Pt1 -0.00010 -0.00004 -0.00142
Pt2 -0.00176 0.00255 -0.00078
Pb1 -0.00107 0.00371 -0.00283
Pb2 0.00351 -0.00087 -0.00221
Pb3 -0.00296 -0.00031 0.00269
Pb4 0.00239 -0.00174 0.00460

Na4 moved by -0.00372 -0.00652 0.01299; energy -225.714188
C1 0.00316 -0.00523 -0.00185
F1 0.00394 -0.00002 0.01551
F2 0.00035 0.00095 0.00137
F3 0.00048 0.00076 -0.00245
F4 -0.00067 0.00584 -0.00029
F5 0.00018 0.00001 -0.00155
F6 0.00511 -0.00161 0.00111
F7 -0.00090 -0.00128 0.00234
F8 -0.00136 -0.00033 0.00090
F9 -0.00034 -0.00007 -0.00031
F10 0.00029 0.00012 -0.00028
F11 0.00024 0.00090 -0.00098
F12 0.00040 -0.00049 -0.00110
F13 0.00018 0.00199 0.00075
F14 0.00005 -0.00084 0.00050
F15 -0.00062 0.00054 0.00000
F16 0.00094 -0.00033 -0.00064
F17 -0.00099 0.00252 -0.00255
F18 -0.00007 0.00050 -0.00263
F19 -0.00074 -0.00065 0.00178
F20 -0.00094 0.00226 -0.00089
F21 -0.00005 0.00013 0.00146
F22 -0.00048 -0.00139 0.00450
F23 -0.00063 -0.00060 0.00015
F24 -0.00093 0.00058 -0.00150
F25 -0.00111 -0.00293 -0.00123
F26 0.00073 0.00180 -0.00117
F27 -0.00003 0.00205 0.00119
F28 -0.00094 0.00115 -0.00070
F29 0.00056 0.00445 0.00288
F30 0.00095 -0.00117 0.00176
F31 0.00191 -0.00066 0.00953
F32 0.00148 -0.00138 -0.00483
F33 0.00274 -0.00148 -0.00356
F34 0.00203 -0.00209 0.00234
F35 -0.00107 0.00076 0.00119
F36 -0.00147 0.00290 -0.00164
Na1 -0.00055 -0.00098 0.00054
Na2 0.00100 -0.00009 0.00127
Na3 0.00001 0.00091 -0.00068
Na4 -0.00812 0.01104 -0.04400
Si1 -0.00023 -0.00607 -0.00934
Mn1 -0.00682 0.00766 -0.00716
Se1 0.00325 -0.01936 0.01028
Pt1 -0.00173 -0.00147 0.00616
Pt2 -0.00166 0.00424 0.01195
Pb1 0.00428 0.00457 0.00658
Pb2 -0.00181 0.00154 -0.00311
Pb3 -0.00317 -0.00455 0.00384
Pb4 0.00320 -0.00511 0.00463

Na4 moved by 0.00372 0.00652 -0.01299; energy -225.714200
C1 0.00360 0.00306 0.00381
F1 -0.00301 0.00037 -0.01700
F2 -0.00199 -0.00012 -0.00172
F3 -0.00077 -0.00098 0.00270
F4 0.00024 -0.00428 0.00114
F5 0.00063 0.00052 0.00094
F6 -0.00586 0.00089 -0.00135
F7 0.00029 0.00108 -0.00176
F8 -0.00152 -0.00113 0.00021
F9 -0.00055 0.00080 0.00059
F10 0.00096 0.00026 -0.00128
F11 -0.00133 -0.00186 0.00089
F12 -0.00072 -0.00146 0.00124
F13 0.00001 -0.00222 -0.00024
F14 -0.00041 -0.00009 -0.00092
F15 0.00100 -0.00072 -0.00127
F16 -0.00017 0.00093 0.00069
F17 0.00124 -0.00168 0.00173
F18 -0.00064 0.00016 0.00068
F19 0.00054 -0.00001 -0.00186
F20 0.00010 -0.00132 -0.00033
F21 -0.00036 -0.00048 -0.00071
F22 -0.00001 0.00097 -0.00500
F23 -0.00065 0.00025 0.00032
F24 0.00041 -0.00034 0.00012
F25 0.00054 0.00160 0.00118
F26 -0.00030 0.00069 0.00083
F27 -0.00168 0.00010 -0.00103
F28 0.00380 -0.00027 0.00110
F29 -0.00071 -0.00460 -0.00307
F30 -0.00059 0.00073 -0.00152
F31 -0.00061 0.00245 -0.00895
F32 -0.00068 0.00098 0.00510
F33 -0.00224 0.00145 0.00307
F34 -0.00172 0.00105 -0.00133
F35 0.00119 -0.00042 -0.00208
F36 -0.00091 -0.00020 -0.00218
Na1 -0.00021 0.00088 -0.00034
Na2 0.00086 -0.00074 -0.00097
Na3 0.00031 -0.00059 -0.00015
Na4 0.00871 -0.00792 0.04481
Si1 -0.00039 0.00449 0.01289
Mn1 0.00556 -0.00442 0.00773
Se1 -0.00157 0.01431 -0.00646
Pt1 0.00198 -0.00039 -0.00489
Pt2 0.00007 -0.00178 -0.01113
Pb1 -0.00407 -0.00514 -0.00758
Pb2 0.00200 -0.00172 0.00167
Pb3 0.00395 0.00390 -0.00447
Pb4 -0.00430 0.00293 -0.00373

Si1 moved by 0.01500 0.00002 0.00000; energy -225.710547
C1 0.01445 0.00311 -0.00554
F1 0.00134 -0.00103 -0.00189
F2 0.12557 -0.00808 -0.01003
F3 0.00063 -0.00016 0.00048
F4 -0.00118 0.00480 0.00310
F5 -0.00505 0.00170 0.00098
F6 -0.00231 0.00530 0.00127
F7 0.00026 0.00055 -0.00009
F8 -0.00477 -0.00405 0.00457
F9 -0.00036 -0.00028 0.00101
F10 0.04916 0.01699 0.02504
F11 -0.00414 -0.00097 -0.00040
F12 0.00108 0.00069 0.00098
F13 0.04599 0.00893 -0.00418
F14 -0.00040 -0.00036 -0.00001
F15 -0.00509 0.00084 0.00107
F16 0.00018 0.00059 0.00011
F17 -0.00185 0.00058 -0.00020
F18 0.00064 -0.00109 0.00120
F19 -0.00377 -0.00204 -0.00170
F20 -0.00205 0.00412 0.00442
F21 -0.01393 -0.00095 -0.00160
F22 0.04544 0.00561 -0.00086
F23 -0.00025 -0.00067 0.00107
F24 -0.00008 -0.00096 -0.00182
F25 -0.00006 0.00014 -0.00007
F26 0.00031 0.00109 -0.00066
F27 -0.00262 0.00031 0.00023
F28 0.00310 0.00054 0.00089
F29 0.04830 0.00765 0.00814
F30 -0.00341 -0.00271 -0.00011
F31 0.00078 0.00352 -0.00005
F32 -0.00085 -0.00032 -0.00241
F33 -0.00128 0.00129 0.00006
F34 -0.00006 -0.00106 0.00025
F35 0.14249 -0.02991 0.00059
F36 -0.00234 -0.00041 -0.00127
Na1 -0.00083 0.00543 0.00397
Na2 0.00061 -0.00066 -0.00123
Na3 -0.00195 -0.00168 0.00054
Na4 -0.00311 0.00434 0.00091
Si1 -0.52584 -0.01605 -0.00474
Mn1 0.00443 -0.00142 0.00218
Se1 0.00458 -0.01073 -0.00488
Pt1 -0.00057 0.00079 -0.00098
Pt2 -0.00207 0.00172 0.00449
Pb1 -0.00211 -0.00303 -0.00030
Pb2 0.09158 0.01306 -0.00202
Pb3 0.00664 -0.00715 -0.02994
Pb4 0.00477 0.00203 0.00955

Si1 moved by -0.01500 -0.00002 0.00000; energy -225.710531
C1 -0.00772 -0.00524 0.00736
F1 -0.00010 0.00152 0.00198
F2 -0.10676 0.00581 0.00740
F3 -0.00093 -0.00005 -0.00025
F4 0.00075 -0.00329 -0.00228
F5 0.00582 -0.00118 -0.00158
F6 0.00157 -0.00603 -0.00142
F7 -0.00085 -0.00079 0.00067
F8 0.00187 0.00254 -0.00339
F9 -0.00054 0.00101 -0.00073
F10 -0.04873 -0.01779 -0.02859
F11 0.00305 -0.00002 0.00031
F12 -0.00138 -0.00262 -0.00084
F13 -0.04614 -0.01116 0.00596
F14 0.00005 -0.00056 -0.00039
F15 0.00547 -0.00103 -0.00232
F16 0.00059 0.00001 -0.00006
F17 0.00209 0.00024 -0.00058
F18 -0.00135 0.00173 -0.00313
F19 0.00354 0.00136 0.00159
F20 0.00123 -0.00326 -0.00572
F21 0.01361 0.00064 0.00240
F22 -0.04575 -0.00432 -0.00050
F23 -0.00102 0.00033 -0.00060
F24 -0.00044 0.00121 0.00046
F25 -0.00051 -0.00147 0.00003
F26 0.00011 0.00138 0.00032
F27 0.00095 0.00186 -0.00001
F28 -0.00026 0.00035 -0.00049
F29 -0.04817 -0.00720 -0.00705
F30 0.00382 0.00229 0.00033
F31 0.00015 -0.00112 -0.00075
F32 0.00165 -0.00008 0.00263
F33 0.00174 -0.00130 -0.00056
F34 0.00036 0.00004 0.00075
F35 -0.16697 0.03277 0.00009
F36 -0.00004 0.00309 -0.00253
Na1 0.00002 -0.00552 -0.00376
Na2 0.00125 -0.00018 0.00152
Na3 0.00231 0.00197 -0.00138
Na4 0.00372 -0.00184 -0.00041
Si1 0.53027 0.01588 0.00966
Mn1 -0.00566 0.00462 -0.00165
Se1 -0.00293 0.00589 0.00870
Pt1 0.00083 -0.00265 0.00223
Pt2 0.00050 0.00074 -0.00359
Pb1 0.00223 0.00248 -0.00080
Pb2 -0.09157 -0.01326 0.00067
Pb3 -0.00601 0.00642 0.02910
Pb4 -0.00575 -0.00425 -0.00870

Si1 moved by -0.00402 0.01445 0.00000; energy -225.710164
C1 0.00291 0.00532 -0.00043
F1 0.00083 -0.00273 -0.00521
F2 -0.04675 0.04733 0.00403
F3 -0.00066 0.00180 0.00958
F4 0.00228 -0.00379 -0.00231
F5 0.00012 -0.00299 -0.00211
F6 0.00561 -0.00636 -0.00032
F7 -0.00067 -0.00703 -0.00048
F8 -0.00169 -0.00092 0.00128
F9 -0.00184 0.00122 0.00203
F10 0.00293 0.09685 0.08226
F11 -0.00039 -0.00184 -0.00158
F12 -0.00001 -0.00180 -0.00154
F13 -0.00159 0.16154 -0.07086
F14 0.00014 -0.00506 -0.00213
F15 0.00225 -0.00113 -0.00063
F16 0.00055 -0.00039 0.00048
F17 0.00197 -0.00318 0.00504
F18 -0.00191 -0.00038 -0.00167
F19 0.00619 -0.00291 -0.00267
F20 0.00262 -0.00442 -0.00851
F21 0.00534 0.00154 0.00307
F22 -0.00149 0.11932 -0.03575
F23 0.00178 0.00076 0.00023
F24 -0.00107 -0.00130 -0.00439
F25 -0.00013 0.00159 0.00146
F26 0.00046 0.00026 -0.00121
F27 -0.00142 0.00069 0.00108
F28 0.00363 -0.00299 -0.00290
F29 -0.00413 0.07064 0.02943
F30 -0.00292 -0.00229 0.00016
F31 0.00030 -0.01161 0.00306
F32 -0.00091 0.00096 -0.00379
F33 -0.00394 -0.00270 0.00605
F34 0.00159 -0.00990 0.00332
F35 -0.04589 0.05527 -0.00263
F36 -0.00101 -0.00163 -0.00250
Na1 0.00640 0.01010 0.00945
Na2 0.00048 -0.00040 0.00207
Na3 -0.00435 0.01290 -0.01190
Na4 0.00358 0.02199 0.00575
Si1 0.12518 -0.56404 -0.00679
Mn1 -0.00620 0.02431 0.00028
Se1 -0.00601 0.01784 0.01212
Pt1 0.00340 0.00167 -0.01066
Pt2 -0.00071 0.00255 0.00853
Pb1 -0.01057 0.01056 -0.02746
Pb2 -0.02898 -0.01463 -0.00070
Pb3 -0.01005 -0.00756 0.01459
Pb4 0.00475 -0.00304 0.00588

Si1 moved by 0.00402 -0.01445 0.00000; energy -225.710176
C1 0.00380 -0.00762 0.00237
F1 0.00041 0.00325 0.00539
F2 0.04702 -0.04638 -0.00460
F3 0.00037 -0.00200 -0.00926
F4 -0.00270 0.00538 0.00313
F5 0.00068 0.00347 0.00149
F6 -0.00640 0.00558 0.00021
F7 0.00003 0.00674 0.00107
F8 -0.00118 -0.00050 -0.00018
F9 0.00095 -0.00049 -0.00175
F10 -0.00069 -0.09579 -0.08020
F11 -0.00066 0.00087 0.00149
F12 -0.00031 -0.00016 0.00166
F13 0.00346 -0.14920 0.06199
F14 -0.00051 0.00412 0.00174
F15 -0.00184 0.00096 -0.00065
F16 0.00023 0.00098 -0.00042
F17 -0.00174 0.00404 -0.00587
F18 0.00121 0.00104 -0.00029
F19 -0.00649 0.00222 0.00254
F20 -0.00338 0.00529 0.00715
F21 -0.00574 -0.00190 -0.00236
F22 -0.00011 -0.13227 0.04306
F23 -0.00307 -0.00112 0.00025
F24 0.00055 0.00154 0.00301
F25 -0.00045 -0.00294 -0.00151
F26 -0.00004 0.00222 0.00086
F27 -0.00026 0.00150 -0.00089
F28 -0.00074 0.00385 0.00326
F29 0.00336 -0.07236 -0.03237
F30 0.00330 0.00178 0.00006
F31 0.00064 0.01407 -0.00391
F32 0.00171 -0.00133 0.00411
F33 0.00445 0.00268 -0.00658
F34 -0.00130 0.00880 -0.00230
F35 0.04467 -0.05544 0.00185
F36 -0.00137 0.00438 -0.00130
Na1 -0.00708 -0.01018 -0.00914
Na2 0.00138 -0.00043 -0.00179
Na3 0.00465 -0.01249 0.01091
Na4 -0.00308 -0.01982 -0.00533
Si1 -0.12734 0.56363 0.01129
Mn1 0.00509 -0.02098 0.00022
Se1 0.00753 -0.02280 -0.00819
Pt1 -0.00314 -0.00352 0.01189
Pt2 -0.00083 -0.00009 -0.00774
Pb1 0.01075 -0.01114 0.02655
Pb2 0.02925 0.01467 -0.00077
Pb3 0.01071 0.00700 -0.01516
Pb4 -0.00576 0.00085 -0.00491

Si1 moved by -0.00372 -0.00652 0.01299; energy -225.710091
C1 -0.00221 -0.00852 -0.00056
F1 0.00112 -0.00269 -0.00425
F2 -0.03066 -0.01721 0.04577
F3 0.00057 0.00081 -0.01344
F4 0.00186 -0.00302 -0.00010
F5 0.00368 -0.00553 -0.00451
F6 0.00165 -0.00476 0.00289
F7 -0.00096 0.00364 0.00217
F8 0.00050 0.00040 0.00022
F9 0.00272 0.00338 -0.00321
F10 0.00301 0.03157 0.14034
F11 0.00088 -0.00029 0.00123
F12 -0.00227 -0.00514 -0.00243
F13 -0.02032 -0.13371 0.11443
F14 -0.00017 0.00287 0.00125
F15 0.00029 0.00052 -0.00039
F16 -0.00095 0.00160 -0.00193
F17 -0.00272 0.01160 -0.01324
F18 -0.00015 0.00362 -0.00504
F19 -0.00412 0.00369 0.00572
F20 -0.00029 0.00067 0.00268
F21 0.00454 -0.00074 0.00582
F22 -0.02095 -0.09978 0.08265
F23 -0.00478 0.00025 -0.00063
F24 -0.00130 -0.00230 -0.00479
F25 -0.00230 -0.00411 -0.00304
F26 0.00150 0.00338 -0.00194
F27 0.00171 0.00267 0.00077
F28 0.00238 -0.00077 -0.00056
F29 -0.00568 -0.00249 0.06857
F30 0.00239 0.00176 0.00192
F31 0.00097 0.00820 -0.00185
F32 -0.00171 -0.00135 -0.00489
F33 0.00601 0.00227 -0.00804
F34 0.00064 0.00246 0.00248
F35 -0.03923 -0.01264 0.03846
F36 -0.00076 0.00490 -0.00090
Na1 0.00234 0.00562 -0.00421
Na2 -0.00035 0.00095 0.00523
Na3 0.00579 -0.01259 0.00889
Na4 -0.00011 -0.00610 -0.01206
Si1 0.12997 0.24688 -0.51886
Mn1 -0.00158 -0.00630 -0.00971
Se1 -0.00306 -0.00298 0.00051
Pt1 -0.00398 -0.00928 0.01763
Pt2 0.00350 0.00610 0.01043
Pb1 0.01460 -0.01990 0.03318
Pb2 -0.02702 -0.00017 -0.01055
Pb3 -0.02512 0.01165 0.02479
Pb4 0.01013 0.00089 0.01320

Si1 moved by 0.00372 0.00652 -0.01299; energy -225.710014
C1 0.00903 0.00628 0.00258
F1 0.00012 0.00320 0.00436
F2 0.02907 0.01787 -0.04583
F3 -0.00085 -0.00103 0.01384
F4 -0.00227 0.00454 0.00096
F5 -0.00294 0.00607 0.00392
F6 -0.00238 0.00400 -0.00310
F7 0.00035 -0.00391 -0.00160
F8 -0.00339 -0.00184 0.00086
F9 -0.00358 -0.00261 0.00346
F10 -0.00049 -0.02750 -0.13809
F11 -0.00195 -0.00069 -0.00130
F12 0.00196 0.00321 0.00257
F13 0.02143 0.14988 -0.12353
F14 -0.00018 -0.00382 -0.00168
F15 0.00008 -0.00069 -0.00090
F16 0.00172 -0.00101 0.00198
F17 0.00294 -0.01072 0.01240
F18 -0.00055 -0.00296 0.00310
F19 0.00387 -0.00439 -0.00581
F20 -0.00055 0.00026 -0.00390
F21 -0.00498 0.00038 -0.00515
F22 0.02000 0.08653 -0.07639
F23 0.00349 -0.00061 0.00112
F24 0.00077 0.00254 0.00342
F25 0.00171 0.00276 0.00297
F26 -0.00107 -0.00087 0.00160
F27 -0.00344 -0.00051 -0.00061
F28 0.00049 0.00166 0.00097
F29 0.00497 0.00038 -0.07089
F30 -0.00200 -0.00223 -0.00169
F31 -0.00003 -0.00572 0.00106
F32 0.00249 0.00095 0.00519
F33 -0.00548 -0.00227 0.00755
F34 -0.00034 -0.00351 -0.00148
F35 0.03975 0.01308 -0.03973
F36 -0.00164 -0.00218 -0.00291
Na1 -0.00310 -0.00574 0.00441
Na2 0.00219 -0.00177 -0.00491
Na3 -0.00551 0.01304 -0.00979
Na4 0.00071 0.00849 0.01248
Si1 -0.13230 -0.25371 0.52404
Mn1 0.00037 0.00963 0.01026
Se1 0.00468 -0.00199 0.00318
Pt1 0.00420 0.00738 -0.01647
Pt2 -0.00503 -0.00362 -0.00957
Pb1 -0.01435 0.01919 -0.03414
Pb2 0.02712 0.00018 0.00898
Pb3 0.02603 -0.01252 -0.02547
Pb4 -0.01116 -0.00313 -0.01223

Mn1 moved by 0.01500 0.00002 0.00000; energy -225.709953
C1 0.01403 -0.01217 -0.00488
F1 -0.00504 0.00100 -0.00140
F2 0.00068 0.00349 0.00214
F3 0.00022 0.00020 -0.00414
F4 -0.00032 -0.00296 0.00117
F5 0.00564 -0.00141 -0.00052
F6 0.07392 -0.03680 0.03112
F7 0.17385 0.07809 -0.00342
F8 -0.00260 0.00052 0.00118
F9 -0.00130 0.00032 0.00043
F10 0.00075 0.00151 0.00000
F11 -0.00709 -0.00041 -0.00193
F12 -0.00159 -0.00147 -0.00116
F13 0.00105 -0.00009 0.00094
F14 0.05746 -0.02124 -0.04077
F15 -0.00605 0.00168 0.00134
F16 0.00007 0.00027 -0.00414
F17 0.00283 -0.00048 0.00029
F18 -0.00241 0.00186 -0.00304
F19 0.05352 -0.01160 -0.03105
F20 -0.00327 -0.00064 0.00500
F21 0.00546 -0.00511 0.00522
F22 -0.00291 0.00224 0.00058
F23 0.00080 0.00059 0.00099
F24 -0.00168 0.00104 -0.00091
F25 -0.00122 -0.00046 0.00087
F26 0.00034 0.00057 -0.00126
F27 -0.00152 0.00302 0.00121
F28 0.00247 -0.00022 0.00156
F29 -0.00303 0.00126 0.00019
F30 0.14995 0.05843 -0.01339
F31 -0.00367 -0.00191 0.00632
F32 0.00140 -0.00089 -0.00283
F33 0.00021 -0.00080 -0.00806
F34 0.08986 -0.07379 0.05712
F35 -0.00164 -0.00040 -0.00057
F36 -0.00317 0.00659 -0.00024
Na1 -0.00209 -0.00443 0.00492
Na2 -0.00143 0.00106 -0.00351
Na3 -0.00650 0.01091 0.00903
Na4 0.02916 -0.00440 -0.00143
Si1 0.00476 -0.00514 -0.00020
Mn1 -0.60450 0.00699 -0.02521
Se1 0.00963 0.00542 -0.00685
Pt1 -0.00034 -0.00172 0.00911
Pt2 0.00559 0.00126 0.00572
Pb1 0.00217 -0.00354 -0.00831
Pb2 -0.01799 0.01968 0.01712
Pb3 -0.00504 -0.01941 0.01188
Pb4 0.00055 0.00342 -0.00613

Mn1 moved by -0.01500 -0.00002 0.00000; energy -225.709945
C1 -0.00734 0.00963 0.00675
F1 0.00628 -0.00050 0.00164
F2 -0.00235 -0.00267 -0.00247
F3 -0.00053 -0.00041 0.00439
F4 -0.00011 0.00455 -0.00033
F5 -0.00482 0.00193 -0.00010
F6 -0.07642 0.03945 -0.03392
F7 -0.18887 -0.08811 0.00387
F8 -0.00026 -0.00191 -0.00010
F9 0.00041 0.00040 -0.00016
F10 0.00049 -0.00118 -0.00156
F11 0.00603 -0.00056 0.00184
F12 0.00125 -0.00050 0.00128
F13 -0.00087 -0.00014 -0.00043
F14 -0.05836 0.02011 0.03990
F15 0.00641 -0.00181 -0.00260
F16 0.00068 0.00033 0.00423
F17 -0.00256 0.00132 -0.00111
F18 0.00169 -0.00120 0.00107
F19 -0.05355 0.01130 0.03145
F20 0.00244 0.00157 -0.00627
F21 -0.00585 0.00475 -0.00447
F22 0.00241 -0.00268 -0.00102
F23 -0.00207 -0.00093 -0.00050
F24 0.00117 -0.00081 -0.00046
F25 0.00066 -0.00087 -0.00091
F26 0.00009 0.00191 0.00093
F27 -0.00013 -0.00081 -0.00098
F28 0.00038 0.00110 -0.00117
F29 0.00286 -0.00158 -0.00024
F30 -0.13872 -0.05031 0.01316
F31 0.00463 0.00443 -0.00726
F32 -0.00062 0.00051 0.00316
F33 0.00027 0.00076 0.00747
F34 -0.08901 0.06933 -0.05352
F35 0.00180 0.00074 -0.00031
F36 0.00078 -0.00369 -0.00352
Na1 0.00134 0.00435 -0.00472
Na2 0.00327 -0.00191 0.00385
Na3 0.00694 -0.01066 -0.00992
Na4 -0.02879 0.00694 0.00195
Si1 -0.00534 0.00372 0.00363
Mn1 0.60860 -0.00254 0.02634
Se1 -0.00801 -0.01050 0.01070
Pt1 0.00059 -0.00015 -0.00782
Pt2 -0.00711 0.00119 -0.00498
Pb1 -0.00190 0.00294 0.00730
Pb2 0.01803 -0.01993 -0.01854
Pb3 0.00575 0.01865 -0.01245
Pb4 -0.00165 -0.00559 0.00702

Mn1 moved by -0.00402 0.01445 0.00000; energy -225.709704
C1 -0.00438 0.01723 0.00648
F1 0.00255 0.00320 0.00076
F2 0.00472 -0.00728 -0.00177
F3 0.00056 -0.00283 -0.00241
F4 -0.00056 -0.00218 0.00115
F5 -0.00392 0.00169 0.00574
F6 -0.07452 0.10828 -0.05976
F7 0.02511 0.07198 0.00158
F8 -0.00060 -0.00463 0.00168
F9 0.00051 -0.00117 -0.00232
F10 0.00044 -0.00558 -0.00242
F11 0.00568 -0.00129 0.00378
F12 0.00182 0.00121 0.00322
F13 -0.00021 -0.01315 0.00269
F14 -0.03463 0.08407 0.06743
F15 0.00328 -0.00329 -0.00233
F16 -0.00367 0.00370 -0.00291
F17 -0.00198 -0.00010 0.00006
F18 0.00073 -0.00004 0.00221
F19 -0.03132 0.07043 0.06055
F20 -0.00105 0.00075 0.00284
F21 -0.00469 -0.00529 0.00281
F22 0.00179 -0.00300 -0.00217
F23 -0.00181 -0.00044 -0.00304
F24 -0.00117 0.00185 0.00041
F25 0.00092 -0.00096 -0.00235
F26 -0.00016 0.00305 0.00373
F27 -0.00066 -0.00253 -0.00174
F28 -0.00183 0.00042 0.00377
F29 0.00231 -0.00522 -0.00079
F30 0.03036 0.06747 -0.00105
F31 0.00151 0.00662 0.00159
F32 0.00119 -0.00198 -0.00153
F33 -0.00111 0.00382 -0.00306
F34 -0.09033 0.16290 -0.09149
F35 -0.00565 -0.00394 0.00070
F36 0.00108 -0.00599 -0.00434
Na1 -0.00132 0.01002 -0.01219
Na2 0.00215 -0.00509 0.00645
Na3 0.01152 0.01485 0.01205
Na4 -0.00615 -0.00993 0.00145
Si1 -0.00464 0.02221 0.00350
Mn1 0.16649 -0.61858 0.01082
Se1 -0.00023 -0.00329 -0.00763
Pt1 0.00013 -0.00336 0.00413
Pt2 -0.00165 -0.00482 0.00042
Pb1 -0.00636 -0.00056 0.01083
Pb2 0.01794 0.02989 0.01431
Pb3 -0.00257 0.03093 -0.02453
Pb4 0.00436 -0.00009 -0.00720

Mn1 moved by 0.00402 -0.01445 0.00000; energy -225.709641
C1 0.01128 -0.01956 -0.00463
F1 -0.00131 -0.00269 -0.00066
F2 -0.00634 0.00808 0.00143
F3 -0.00086 0.00263 0.00270
F4 0.00013 0.00372 -0.00031
F5 0.00472 -0.00117 -0.00634
F6 0.06690 -0.10082 0.05229
F7 -0.02622 -0.07178 -0.00101
F8 -0.00231 0.00319 -0.00055
F9 -0.00142 0.00190 0.00260
F10 0.00082 0.00595 0.00083
F11 -0.00681 0.00030 -0.00388
F12 -0.00214 -0.00316 -0.00310
F13 0.00043 0.01305 -0.00219
F14 0.03556 -0.08663 -0.07278
F15 -0.00296 0.00313 0.00108
F16 0.00444 -0.00310 0.00295
F17 0.00225 0.00094 -0.00088
F18 -0.00146 0.00070 -0.00418
F19 0.02973 -0.06897 -0.05578
F20 0.00022 0.00015 -0.00407
F21 0.00426 0.00490 -0.00200
F22 -0.00226 0.00263 0.00173
F23 0.00054 0.00011 0.00352
F24 0.00064 -0.00159 -0.00180
F25 -0.00149 -0.00037 0.00231
F26 0.00058 -0.00060 -0.00409
F27 -0.00106 0.00472 0.00194
F28 0.00474 0.00045 -0.00339
F29 -0.00245 0.00497 0.00077
F30 -0.02857 -0.06760 0.00129
F31 -0.00059 -0.00419 -0.00238
F32 -0.00040 0.00158 0.00178
F33 0.00157 -0.00381 0.00259
F34 0.09863 -0.17505 0.10288
F35 0.00580 0.00430 -0.00157
F36 -0.00353 0.00875 0.00056
Na1 0.00059 -0.01020 0.01255
Na2 -0.00029 0.00425 -0.00614
Na3 -0.01138 -0.01458 -0.01308
Na4 0.00671 0.01232 -0.00097
Si1 0.00393 -0.02384 -0.00002
Mn1 -0.16963 0.62355 -0.01335
Se1 0.00186 -0.00161 0.01139
Pt1 0.00016 0.00152 -0.00291
Pt2 0.00013 0.00726 0.00049
Pb1 0.00659 -0.00007 -0.01187
Pb2 -0.01753 -0.02999 -0.01553
Pb3 0.00319 -0.03159 0.02378
Pb4 -0.00542 -0.00213 0.00810

Mn1 moved by -0.00372 -0.00652 0.01299; energy -225.710077
C1 -0.00080 -0.00189 -0.01046
F1 0.00172 -0.00145 -0.00230
F2 -0.00277 0.00253 0.00426
F3 -0.00034 0.00104 -0.00216
F4 -0.00064 0.00687 -0.00244
F5 0.00307 0.00764 -0.00769
F6 0.03594 -0.06841 0.07430
F7 -0.08178 -0.06252 0.03853
F8 -0.00225 -0.00125 0.00396
F9 -0.00100 -0.00334 -0.00246
F10 0.00045 0.00270 0.00009
F11 -0.00338 0.00087 -0.00233
F12 -0.00157 -0.00149 -0.00288
F13 -0.00027 0.00515 0.00197
F14 -0.04231 0.02630 0.12556
F15 0.00164 0.00042 0.00044
F16 -0.00463 -0.00070 -0.00217
F17 -0.00034 0.00546 -0.00616
F18 -0.00087 0.00246 -0.00545
F19 -0.03561 0.00901 0.09731
F20 0.00080 0.00101 -0.00330
F21 0.00269 0.00568 0.00261
F22 0.00113 -0.00222 0.00257
F23 -0.00267 -0.00121 -0.00207
F24 -0.00104 0.00171 -0.00338
F25 -0.00097 -0.00465 -0.00238
F26 -0.00122 -0.00017 -0.00632
F27 0.00288 0.00136 0.00367
F28 0.00639 0.00307 -0.00486
F29 -0.00179 0.00414 0.00423
F30 -0.07024 -0.04944 0.04346
F31 0.00355 0.00380 -0.00598
F32 0.00044 -0.00044 -0.00256
F33 -0.00132 -0.00300 -0.00067
F34 0.06331 -0.13100 0.12184
F35 -0.00176 0.00130 0.00197
F36 -0.00101 0.00199 0.00087
Na1 0.00181 -0.01018 0.01065
Na2 0.00019 0.00086 0.01432
Na3 0.00552 0.00257 -0.01091
Na4 -0.00725 0.00876 -0.00685
Si1 0.00143 -0.00903 -0.00765
Mn1 0.12353 0.28595 -0.50160
Se1 -0.00424 -0.01454 0.01433
Pt1 0.00678 0.00355 0.01012
Pt2 0.00329 0.00317 0.00812
Pb1 -0.00589 0.00551 0.01765
Pb2 0.01289 0.00105 -0.02400
Pb3 0.00582 -0.02864 0.01667
Pb4 -0.00731 -0.01042 0.00961

Mn1 moved by 0.00372 0.00652 -0.01299; energy -225.710090
C1 0.00755 -0.00036 0.01237
F1 -0.00051 0.00197 0.00240
F2 0.00110 -0.00169 -0.00459
F3 0.00003 -0.00127 0.00242
F4 0.00022 -0.00529 0.00330
F5 -0.00226 -0.00726 0.00714
F6 -0.04111 0.07272 -0.07772
F7 0.07822 0.06083 -0.03899
F8 -0.00063 -0.00020 -0.00284
F9 0.00009 0.00407 0.00273
F10 0.00080 -0.00232 -0.00164
F11 0.00233 -0.00184 0.00227
F12 0.00126 -0.00046 0.00300
F13 0.00046 -0.00535 -0.00144
F14 0.04388 -0.03168 -0.13165
F15 -0.00127 -0.00060 -0.00171
F16 0.00542 0.00132 0.00222
F17 0.00063 -0.00464 0.00534
F18 0.00015 -0.00180 0.00347
F19 0.03396 -0.00625 -0.09309
F20 -0.00161 -0.00008 0.00209
F21 -0.00309 -0.00607 -0.00188
F22 -0.00163 0.00184 -0.00298
F23 0.00140 0.00086 0.00256
F24 0.00050 -0.00146 0.00199
F25 0.00039 0.00333 0.00232
F26 0.00161 0.00261 0.00592
F27 -0.00456 0.00081 -0.00348
F28 -0.00339 -0.00214 0.00520
F29 0.00162 -0.00442 -0.00430
F30 0.07404 0.05109 -0.04254
F31 -0.00256 -0.00136 0.00515
F32 0.00034 0.00006 0.00285
F33 0.00179 0.00297 0.00018
F34 -0.05680 0.12203 -0.11600
F35 0.00192 -0.00094 -0.00285
F36 -0.00139 0.00074 -0.00467
Na1 -0.00250 0.00997 -0.01036
Na2 0.00167 -0.00177 -0.01413
Na3 -0.00518 -0.00219 0.01009
Na4 0.00785 -0.00633 0.00730
Si1 -0.00203 0.00747 0.01106
Mn1 -0.12748 -0.27926 0.50226
Se1 0.00567 0.00951 -0.01059
Pt1 -0.00646 -0.00534 -0.00886
Pt2 -0.00481 -0.00074 -0.00725
Pb1 0.00610 -0.00604 -0.01866
Pb2 -0.01276 -0.00143 0.02252
Pb3 -0.00527 0.02801 -0.01719
Pb4 0.00632 0.00830 -0.00867

Se1 moved by 0.01500 0.00002 0.00000; energy -225.711020
C1 -0.00337 -0.00144 0.01744
F1 -0.00090 0.00184 0.00247
F2 -0.00386 0.00046 0.00049
F3 -0.00134 -0.00097 0.00213
F4 0.04939 -0.01468 0.00472
F5 0.00522 -0.00179 -0.00953
F6 -0.00034 -0.00017 -0.00044
F7 -0.00223 -0.00272 0.00268
F8 0.00157 0.00121 -0.00722
F9 -0.00059 0.00005 -0.00013
F10 -0.00311 0.00576 0.00344
F11 0.11656 0.01593 0.05582
F12 -0.00242 -0.00539 0.00856
F13 -0.00120 0.00039 0.00204
F14 -0.00087 0.00007 -0.00012
F15 0.00498 -0.00080 -0.00297
F16 -0.00166 0.00143 -0.00049
F17 0.00161 -0.00491 -0.00517
F18 0.00082 0.00349 0.00070
F19 -0.00159 -0.00253 0.00162
F20 0.07079 -0.01767 -0.05769
F21 0.00234 -0.00122 -0.00208
F22 0.00001 0.00161 0.00053
F23 -0.00295 0.00016 0.00000
F24 -0.00971 0.00474 -0.00416
F25 -0.00340 -0.00495 -0.00114
F26 -0.00943 -0.00016 0.00130
F27 -0.00241 0.00060 -0.00403
F28 0.16131 0.00057 -0.02056
F29 -0.00112 0.00050 -0.00046
F30 -0.00153 -0.00113 -0.00079
F31 0.04070 0.01019 -0.00014
F32 -0.00171 -0.00602 0.00510
F33 -0.00034 0.00179 0.00127
F34 -0.00789 0.00194 -0.00033
F35 0.00193 0.00216 0.00018
F36 -0.00042 0.00039 -0.00445
Na1 0.04524 -0.00210 -0.00483
Na2 -0.00132 -0.00563 0.00359
Na3 0.00022 0.00011 -0.00238
Na4 -0.00249 -0.00095 0.00116
Si1 0.00341 -0.00675 -0.00470
Mn1 0.00818 0.00306 -0.00231
Se1 -0.46475 0.00138 0.01694
Pt1 0.00937 -0.00724 -0.00471
Pt2 0.01570 0.00841 -0.00782
Pb1 -0.00643 0.01365 0.00034
Pb2 -0.00251 0.00457 0.00287
Pb3 -0.00884 0.00123 -0.00266
Pb4 0.01136 0.00151 0.01601

Se1 moved by -0.01500 -0.00002 0.00000; energy -225.710999
C1 0.01023 -0.00079 -0.01552
F1 0.00214 -0.00131 -0.00238
F2 0.00219 0.00039 -0.00081
F3 0.00104 0.00074 -0.00187
F4 -0.04987 0.01653 -0.00391
F5 -0.00432 0.00233 0.00893
F6 -0.00039 -0.00060 0.00027
F7 0.00170 0.00247 -0.00208
F8 -0.00448 -0.00266 0.00837
F9 -0.00031 0.00064 0.00042
F10 0.00436 -0.00528 -0.00491
F11 -0.13128 -0.01845 -0.06118
F12 0.00203 0.00347 -0.00852
F13 0.00141 -0.00060 -0.00150
F14 0.00052 -0.00101 -0.00028
F15 -0.00464 0.00063 0.00169
F16 0.00239 -0.00083 0.00054
F17 -0.00133 0.00572 0.00435
F18 -0.00160 -0.00277 -0.00261
F19 0.00138 0.00184 -0.00171
F20 -0.07238 0.01878 0.05700
F21 -0.00273 0.00086 0.00281
F22 -0.00049 -0.00194 -0.00096
F23 0.00167 -0.00051 0.00046
F24 0.00906 -0.00441 0.00265
F25 0.00284 0.00367 0.00111
F26 0.00978 0.00250 -0.00173
F27 0.00070 0.00156 0.00421
F28 -0.14339 0.00185 0.02158
F29 0.00096 -0.00080 0.00039
F30 0.00193 0.00067 0.00101
F31 -0.03972 -0.00765 -0.00053
F32 0.00249 0.00570 -0.00486
F33 0.00080 -0.00181 -0.00176
F34 0.00824 -0.00307 0.00145
F35 -0.00175 -0.00185 -0.00107
F36 -0.00198 0.00233 0.00064
Na1 -0.04588 0.00193 0.00496
Na2 0.00309 0.00481 -0.00335
Na3 0.00008 0.00020 0.00154
Na4 0.00310 0.00334 -0.00061
Si1 -0.00410 0.00516 0.00807
Mn1 -0.00947 0.00032 0.00273
Se1 0.46580 -0.00689 -0.00901
Pt1 -0.00897 0.00554 0.00598
Pt2 -0.01717 -0.00612 0.00879
Pb1 0.00645 -0.01440 -0.00148
Pb2 0.00279 -0.00466 -0.00424
Pb3 0.00960 -0.00191 0.00198
Pb4 -0.01245 -0.00367 -0.01496

Se1 moved by -0.00402 0.01445 0.00000; energy -225.711342
C1 0.00752 -0.00900 0.00406
F1 -0.00025 0.00117 0.00488
F2 -0.00118 -0.00169 -0.00181
F3 0.00129 0.00065 -0.00395
F4 -0.02633 0.15937 0.00815
F5 0.00155 0.01004 0.00775
F6 -0.00064 -0.00111 0.00185
F7 -0.00377 0.00321 0.00404
F8 -0.00220 0.00134 -0.00070
F9 0.00086 -0.00817 -0.00030
F10 0.00552 -0.00610 -0.00683
F11 -0.01162 0.04063 -0.00513
F12 -0.00438 0.00182 0.00215
F13 0.00165 -0.00008 -0.00295
F14 -0.00097 0.00034 0.00437
F15 -0.00187 0.00088 -0.00118
F16 -0.00186 -0.00251 0.00325
F17 -0.00392 0.00623 -0.00704
F18 0.00399 0.00027 -0.00691
F19 -0.00672 -0.00458 0.00422
F20 -0.03640 0.07667 0.08530
F21 -0.00154 0.00014 -0.00217
F22 0.00102 -0.01327 0.00401
F23 -0.00091 -0.00403 0.00155
F24 0.00287 0.00153 0.00115
F25 -0.00286 -0.01082 -0.00535
F26 0.00196 0.00181 -0.00194
F27 -0.00138 0.00198 -0.00071
F28 -0.04343 0.04223 0.00296
F29 0.00121 -0.00289 -0.00046
F30 0.00041 -0.00404 -0.00005
F31 -0.01395 0.02383 -0.04026
F32 -0.00637 -0.00237 0.00301
F33 0.00612 -0.00623 -0.00138
F34 0.00169 0.00000 0.00160
F35 0.00283 -0.00546 -0.00417
F36 -0.00162 0.00528 -0.00118
Na1 -0.01088 -0.00534 0.00133
Na2 -0.00623 0.01049 -0.01938
Na3 -0.00062 -0.00010 0.00080
Na4 -0.00145 0.00818 -0.01630
Si1 -0.00928 0.01895 0.00958
Mn1 0.00470 0.00251 -0.00959
Se1 0.12908 -0.39679 -0.05602
Pt1 -0.01367 0.01278 0.00814
Pt2 0.00910 0.00624 -0.01084
Pb1 0.02286 0.04089 0.02960
Pb2 0.00928 0.02343 0.00734
Pb3 0.00433 -0.00820 0.00498
Pb4 -0.00353 -0.01019 0.00061

Se1 moved by 0.00402 -0.01445 0.00000; energy -225.711377
C1 -0.00071 0.00672 -0.00197
F1 0.00149 -0.00066 -0.00478
F2 -0.00048 0.00251 0.00151
F3 -0.00157 -0.00086 0.00418
F4 0.02699 -0.17323 -0.00500
F5 -0.00073 -0.00959 -0.00832
F6 -0.00011 0.00037 -0.00203
F7 0.00317 -0.00342 -0.00345
F8 -0.00069 -0.00278 0.00175
F9 -0.00172 0.00897 0.00057
F10 -0.00436 0.00646 0.00534
F11 0.01065 -0.04156 0.00517
F12 0.00405 -0.00383 -0.00199
F13 -0.00147 -0.00018 0.00349
F14 0.00062 -0.00127 -0.00480
F15 0.00224 -0.00105 -0.00012
F16 0.00267 0.00310 -0.00322
F17 0.00415 -0.00533 0.00622
F18 -0.00479 0.00059 0.00498
F19 0.00649 0.00397 -0.00429
F20 0.03567 -0.07519 -0.08822
F21 0.00113 -0.00050 0.00298
F22 -0.00153 0.01290 -0.00441
F23 -0.00037 0.00369 -0.00109
F24 -0.00341 -0.00133 -0.00252
F25 0.00227 0.00944 0.00527
F26 -0.00149 0.00075 0.00161
F27 -0.00035 0.00019 0.00085
F28 0.04626 -0.04104 -0.00252
F29 -0.00138 0.00260 0.00044
F30 0.00002 0.00362 0.00029
F31 0.01505 -0.01573 0.03646
F32 0.00723 0.00195 -0.00275
F33 -0.00560 0.00620 0.00085
F34 -0.00140 -0.00098 -0.00064
F35 -0.00272 0.00582 0.00336
F36 -0.00078 -0.00254 -0.00264
Na1 0.01017 0.00532 -0.00112
Na2 0.00816 -0.01142 0.01992
Na3 0.00093 0.00041 -0.00160
Na4 0.00203 -0.00572 0.01667
Si1 0.00878 -0.02044 -0.00629
Mn1 -0.00591 0.00066 0.01013
Se1 -0.12888 0.40027 0.06171
Pt1 0.01371 -0.01466 -0.00683
Pt2 -0.01065 -0.00366 0.01175
Pb1 -0.02250 -0.04135 -0.03052
Pb2 -0.00916 -0.02364 -0.00883
Pb3 -0.00357 0.00744 -0.00564
Pb4 0.00242 0.00798 0.00020

Se1 moved by -0.00372 -0.00652 0.01299; energy -225.711050
C1 0.01233 0.00596 0.01180
F1 0.00177 0.00034 -0.00603
F2 0.00136 0.00024 -0.00111
F3 -0.00061 -0.00166 0.00129
F4 -0.00427 -0.05548 0.02750
F5 -0.00447 -0.00882 -0.01101
F6 -0.00117 0.00423 -0.00506
F7 0.01003 0.00588 -0.00529
F8 -0.00400 -0.00173 -0.00055
F9 -0.00172 0.00532 0.00031
F10 0.00101 0.00023 0.00351
F11 0.02462 -0.01448 0.04650
F12 0.00735 0.00225 -0.00589
F13 0.00190 -0.00391 0.00021
F14 0.00098 -0.00038 -0.00564
F15 -0.00135 -0.00100 -0.00243
F16 0.00187 0.00343 -0.00370
F17 0.00079 -0.00556 0.00359
F18 -0.00268 -0.00141 0.00398
F19 0.00395 0.00395 -0.00144
F20 -0.06074 0.03969 0.24559
F21 -0.00150 -0.00193 -0.00181
F22 -0.00002 0.00520 -0.00158
F23 0.00310 0.00049 0.00102
F24 -0.00064 -0.00142 -0.00101
F25 0.00444 0.01119 0.00351
F26 0.00188 0.00057 0.00101
F27 -0.00376 -0.00083 -0.00325
F28 -0.06613 -0.02115 0.03767
F29 0.00029 -0.00063 -0.00376
F30 0.00289 0.00495 0.00010
F31 -0.00520 -0.04189 0.07937
F32 0.00578 0.00315 -0.00128
F33 -0.00320 0.00263 0.00234
F34 0.00156 0.00004 0.00031
F35 -0.00074 -0.00290 0.00122
F36 -0.00295 -0.00203 -0.00464
Na1 -0.00851 0.00246 -0.00444
Na2 0.00810 -0.01128 0.01514
Na3 -0.00176 -0.00011 0.00601
Na4 0.00263 -0.00830 0.01218
Si1 -0.00353 0.00012 0.00131
Mn1 -0.01371 -0.00990 0.01059
Se1 0.12293 0.12871 -0.43138
Pt1 -0.00046 -0.00182 -0.00632
Pt2 -0.01673 -0.01426 0.01159
Pb1 -0.01179 -0.02492 -0.02784
Pb2 -0.00174 -0.00991 -0.01068
Pb3 -0.00218 0.00909 0.01526
Pb4 0.00399 0.00754 0.00331

Se1 moved by 0.00372 0.00652 -0.01299; energy -225.710906
C1 -0.00563 -0.00838 -0.00979
F1 -0.00053 0.00019 0.00621
F2 -0.00302 0.00058 0.00074
F3 0.00031 0.00144 -0.00101
F4 0.00431 0.05227 -0.02599
F5 0.00521 0.00922 0.01038
F6 0.00041 -0.00500 0.00487
F7 -0.01083 -0.00624 0.00599
F8 0.00115 0.00033 0.00159
F9 0.00086 -0.00460 -0.00002
F10 0.00025 0.00007 -0.00514
F11 -0.02545 0.01365 -0.04600
F12 -0.00763 -0.00421 0.00603
F13 -0.00171 0.00371 0.00028
F14 -0.00135 -0.00055 0.00523
F15 0.00174 0.00085 0.00114
F16 -0.00108 -0.00283 0.00378
F17 -0.00055 0.00640 -0.00437
F18 0.00204 0.00201 -0.00597
F19 -0.00422 -0.00467 0.00132
F20 0.06364 -0.04551 -0.26363
F21 0.00107 0.00158 0.00251
F22 -0.00047 -0.00564 0.00114
F23 -0.00442 -0.00084 -0.00055
F24 0.00015 0.00164 -0.00032
F25 -0.00498 -0.01249 -0.00356
F26 -0.00146 0.00195 -0.00131
F27 0.00206 0.00301 0.00342
F28 0.06938 0.02216 -0.03664
F29 -0.00044 0.00031 0.00366
F30 -0.00252 -0.00546 0.00010
F31 0.00633 0.04958 -0.08285
F32 -0.00502 -0.00354 0.00164
F33 0.00370 -0.00266 -0.00284
F34 -0.00131 -0.00102 0.00064
F35 0.00089 0.00320 -0.00214
F36 0.00058 0.00483 0.00085
Na1 0.00781 -0.00255 0.00467
Na2 -0.00621 0.01034 -0.01492
Na3 0.00210 0.00038 -0.00688
Na4 -0.00209 0.01088 -0.01181
Si1 0.00288 -0.00151 0.00228
Mn1 0.01275 0.01326 -0.01003
Se1 -0.12639 -0.12765 0.45261
Pt1 0.00070 -0.00008 0.00754
Pt2 0.01506 0.01654 -0.01086
Pb1 0.01203 0.02437 0.02695
Pb2 0.00202 0.00994 0.00942
Pb3 0.00290 -0.00963 -0.01574
Pb4 -0.00500 -0.00966 -0.00248

Pt1 moved by 0.01500 0.00002 0.00000; energy -225.708221
C1 0.00944 -0.00111 0.00301
F1 0.00072 0.00002 0.00153
F2 -0.00057 0.00010 -0.00134
F3 0.06575 0.00568 -0.03973
F4 -0.00001 0.00338 0.00088
F5 -0.00442 -0.00058 -0.00112
F6 -0.00170 0.00366 -0.00292
F7 -0.00069 0.00005 0.00045
F8 -0.00213 -0.00044 -0.00002
F9 0.12001 0.09541 0.01787
F10 -0.00001 -0.00086 -0.00029
F11 0.00297 0.00076 0.00051
F12 0.00245 0.00104 0.00054
F13 0.00074 -0.00078 0.00215
F14 0.00077 -0.00161 -0.00293
F15 -0.00238 0.00035 -0.00011
F16 0.00215 0.00350 0.00132
F17 -0.01127 -0.00007 -0.00120
F18 0.21598 -0.09763 0.02766
F19 -0.00143 -0.00113 -0.00518
F20 -0.00116 0.00146 0.00118
F21 -0.00614 0.00048 -0.00069
F22 -0.00056 -0.00077 0.00091
F23 0.19503 -0.09651 0.02097
F24 -0.00162 -0.00200 -0.00037
F25 -0.00321 -0.00033 -0.00038
F26 0.12055 0.10000 0.02056
F27 -0.00331 0.00060 -0.00167
F28 -0.00684 -0.00070 -0.00046
F29 0.00214 -0.00038 0.00091
F30 0.00145 -0.00061 0.00214
F31 -0.00373 0.00304 0.00162
F32 -0.00108 0.00444 0.00015
F33 0.06627 0.00241 -0.04816
F34 -0.00025 0.00044 -0.00211
F35 0.00219 0.00039 -0.00005
F36 -0.00189 0.00108 -0.00220
Na1 -0.00003 0.00445 0.00385
Na2 0.00010 0.00550 0.00293
Na3 -0.00225 -0.00177 -0.00256
Na4 0.00057 0.00153 -0.00167
Si1 -0.00100 0.00247 -0.00161
Mn1 -0.00107 0.00148 0.00767
Se1 0.00998 -0.01412 -0.00197
Pt1 -0.83725 -0.02355 -0.00997
Pt2 0.00093 -0.00342 -0.00352
Pb1 0.06582 0.00984 -0.00022
Pb2 -0.00877 -0.00326 0.01044
Pb3 0.00676 -0.01162 0.01633
Pb4 0.01201 0.00963 -0.01304

Pt1 moved by -0.01500 -0.00002 0.00000; energy -225.708224
C1 -0.00269 -0.00113 -0.00103
F1 0.00051 0.00050 -0.00140
F2 -0.00108 0.00072 0.00103
F3 -0.06558 -0.00593 0.04043
F4 -0.00042 -0.00186 -0.00004
F5 0.00525 0.00111 0.00053
F6 0.00098 -0.00444 0.00276
F7 0.00009 -0.00030 0.00013
F8 -0.00075 -0.00100 0.00111
F9 -0.11709 -0.08734 -0.01612
F10 0.00125 0.00119 -0.00129
F11 -0.00408 -0.00174 -0.00060
F12 -0.00277 -0.00300 -0.00041
F13 -0.00054 0.00055 -0.00163
F14 -0.00113 0.00068 0.00254
F15 0.00276 -0.00052 -0.00117
F16 -0.00137 -0.00293 -0.00127
F17 0.01171 0.00097 0.00038
F18 -0.20026 0.08736 -0.02584
F19 0.00122 0.00048 0.00515
F20 0.00032 -0.00054 -0.00245
F21 0.00573 -0.00083 0.00146
F22 0.00005 0.00035 -0.00130
F23 -0.21246 0.10753 -0.02400
F24 0.00110 0.00223 -0.00099
F25 0.00264 -0.00101 0.00034
F26 -0.12292 -0.10482 -0.02201
F27 0.00160 0.00156 0.00184
F28 0.00970 0.00159 0.00085
F29 -0.00230 0.00008 -0.00095
F30 -0.00106 0.00015 -0.00191
F31 0.00461 -0.00051 -0.00246
F32 0.00186 -0.00481 0.00013
F33 -0.06659 -0.00238 0.04760
F34 0.00055 -0.00147 0.00313
F35 -0.00206 -0.00006 -0.00083
F36 -0.00050 0.00164 -0.00161
Na1 -0.00073 -0.00453 -0.00362
Na2 0.00178 -0.00635 -0.00265
Na3 0.00258 0.00209 0.00174
Na4 0.00002 0.00089 0.00214
Si1 0.00041 -0.00393 0.00505
Mn1 -0.00015 0.00177 -0.00722
Se1 -0.00837 0.00916 0.00580
Pt1 0.83620 0.02103 0.01018
Pt2 -0.00247 0.00587 0.00433
Pb1 -0.06541 -0.01032 -0.00073
Pb2 0.00893 0.00316 -0.01185
Pb3 -0.00603 0.01094 -0.01707
Pb4 -0.01307 -0.01193 0.01391

Pt1 moved by -0.00402 0.01445 0.00000; energy -225.708695
C1 0.00345 -0.00180 0.00353
F1 0.00158 -0.00172 -0.00153
F2 0.00031 -0.00007 0.00282
F3 -0.01259 0.05735 -0.01015
F4 0.00070 -0.00937 0.00209
F5 -0.00020 -0.00274 -0.00116
F6 0.00052 -0.00398 0.00230
F7 0.00006 0.00008 -0.00042
F8 -0.00132 -0.00042 -0.00041
F9 0.06651 0.17183 0.02137
F10 0.00005 -0.00138 0.00013
F11 0.00323 -0.00398 -0.00184
F12 -0.00224 -0.00959 0.00092
F13 -0.00004 -0.00070 0.00149
F14 -0.00005 -0.00179 -0.00320
F15 0.00031 0.00011 -0.00104
F16 0.00657 -0.00687 -0.00178
F17 0.00307 0.00626 -0.00216
F18 -0.14127 0.13543 -0.02728
F19 0.00026 0.00273 0.00308
F20 0.00031 -0.00097 -0.00305
F21 0.00014 0.00040 0.00988
F22 -0.00117 -0.00154 0.00251
F23 -0.15592 0.14488 -0.02469
F24 0.00273 -0.00487 0.00058
F25 -0.00315 -0.00495 -0.00019
F26 0.06676 0.17956 0.02699
F27 -0.00123 0.00126 -0.00052
F28 -0.00115 -0.00150 -0.00110
F29 -0.00023 0.00032 0.00347
F30 0.00077 0.00071 0.00168
F31 0.00433 0.00499 -0.00169
F32 0.00184 -0.00348 -0.00050
F33 -0.01412 0.05635 -0.01289
F34 -0.00079 0.00118 -0.00272
F35 -0.00234 -0.00081 0.00128
F36 -0.00122 0.00145 -0.00225
Na1 0.00119 0.00718 0.00360
Na2 0.00233 0.01046 0.00328
Na3 -0.00057 -0.00174 0.00562
Na4 0.00094 0.00044 0.00001
Si1 0.00154 0.00145 -0.00465
Mn1 -0.00124 -0.00096 0.00168
Se1 -0.00774 0.01270 0.00621
Pt1 0.20427 -0.74512 0.05465
Pt2 -0.00550 0.01977 0.00121
Pb1 -0.02202 -0.02903 0.00054
Pb2 -0.00100 0.00746 -0.02400
Pb3 -0.00691 0.00878 -0.01706
Pb4 0.01024 0.00623 -0.01455

Pt1 moved by 0.00402 -0.01445 0.00000; energy -225.708720
C1 0.00330 -0.00045 -0.00162
F1 -0.00034 0.00223 0.00164
F2 -0.00190 0.00089 -0.00314
F3 0.01226 -0.05728 0.00997
F4 -0.00113 0.01085 -0.00123
F5 0.00101 0.00326 0.00057
F6 -0.00125 0.00321 -0.00247
F7 -0.00066 -0.00034 0.00100
F8 -0.00155 -0.00103 0.00153
F9 -0.06038 -0.16412 -0.01938
F10 0.00120 0.00173 -0.00170
F11 -0.00441 0.00303 0.00178
F12 0.00192 0.00773 -0.00082
F13 0.00024 0.00047 -0.00095
F14 -0.00030 0.00085 0.00278
F15 0.00007 -0.00028 -0.00023
F16 -0.00574 0.00740 0.00177
F17 -0.00278 -0.00545 0.00141
F18 0.15304 -0.13997 0.02786
F19 -0.00046 -0.00339 -0.00322
F20 -0.00116 0.00188 0.00181
F21 -0.00057 -0.00076 -0.00906
F22 0.00067 0.00118 -0.00294
F23 0.14120 -0.13928 0.02255
F24 -0.00322 0.00509 -0.00194
F25 0.00259 0.00367 0.00017
F26 -0.07416 -0.18597 -0.02901
F27 -0.00046 0.00091 0.00072
F28 0.00397 0.00238 0.00150
F29 0.00007 -0.00061 -0.00351
F30 -0.00039 -0.00116 -0.00147
F31 -0.00343 -0.00257 0.00085
F32 -0.00102 0.00314 0.00077
F33 0.01453 -0.05662 0.01307
F34 0.00111 -0.00222 0.00374
F35 0.00245 0.00114 -0.00215
F36 -0.00117 0.00128 -0.00155
Na1 -0.00198 -0.00728 -0.00339
Na2 -0.00041 -0.01127 -0.00297
Na3 0.00090 0.00202 -0.00645
Na4 -0.00035 0.00199 0.00047
Si1 -0.00215 -0.00294 0.00810
Mn1 0.00002 0.00425 -0.00114
Se1 0.00952 -0.01756 -0.00245
Pt1 -0.20224 0.74434 -0.05354
Pt2 0.00383 -0.01736 -0.00038
Pb1 0.02226 0.02841 -0.00146
Pb2 0.00114 -0.00766 0.02247
Pb3 0.00769 -0.00942 0.01638
Pb4 -0.01135 -0.00837 0.01538

Pt1 moved by -0.00372 -0.00652 0.01299; energy -225.708123
C1 -0.00053 0.00297 0.00810
F1 -0.00042 0.00220 0.00024
F2 -0.00607 0.00286 -0.00468
F3 -0.05347 -0.04825 0.26015
F4 -0.00014 0.00402 0.00049
F5 0.00486 0.00460 0.00209
F6 -0.00210 0.00336 -0.00416
F7 -0.00200 -0.00248 -0.00127
F8 -0.00057 0.00016 -0.00203
F9 -0.05651 -0.08460 0.04011
F10 0.00136 0.00291 -0.00206
F11 -0.00020 -0.00098 0.00169
F12 0.00033 0.00366 0.00043
F13 -0.00078 0.00419 -0.00769
F14 -0.00050 -0.00281 -0.00260
F15 0.00360 -0.00125 -0.00250
F16 -0.00044 -0.00107 0.00178
F17 0.00489 -0.00340 0.00392
F18 0.00930 -0.04313 0.05202
F19 -0.00273 -0.00280 -0.00382
F20 -0.00010 0.00014 -0.00017
F21 0.00069 -0.00013 -0.01231
F22 0.00375 0.00476 -0.00409
F23 0.01099 -0.04315 0.05431
F24 -0.00071 0.00357 0.00070
F25 0.00185 0.00259 0.00156
F26 -0.06089 -0.09332 0.03579
F27 -0.00122 0.00026 -0.00174
F28 0.00624 0.00122 0.00174
F29 -0.00093 0.00119 -0.00646
F30 -0.00420 -0.00228 -0.00634
F31 0.00353 -0.00613 0.00328
F32 -0.00071 0.00073 0.00323
F33 -0.05873 -0.04490 0.26262
F34 -0.00151 -0.00256 -0.00045
F35 0.00415 0.00274 -0.00403
F36 -0.00076 -0.00131 -0.00337
Na1 -0.00013 -0.00289 -0.00333
Na2 0.00105 -0.00574 -0.00259
Na3 -0.00036 0.01117 0.00855
Na4 -0.00328 0.00239 0.00615
Si1 -0.00226 -0.01340 0.01717
Mn1 0.00721 0.00806 0.01108
Se1 -0.00332 0.00043 -0.00418
Pt1 0.20853 0.38920 -0.72755
Pt2 -0.00186 -0.00649 -0.00265
Pb1 -0.01073 0.01114 -0.01362
Pb2 0.01743 -0.02439 0.02553
Pb3 0.01080 -0.01006 0.00974
Pb4 -0.02240 -0.02305 0.01133

Pt1 moved by 0.00372 0.00652 -0.01299; energy -225.708086
C1 0.00731 -0.00521 -0.00614
F1 0.00165 -0.00167 -0.00012
F2 0.00443 -0.00204 0.00432
F3 0.04865 0.04587 -0.23634
F4 -0.00029 -0.00249 0.00037
F5 -0.00404 -0.00405 -0.00267
F6 0.00135 -0.00407 0.00395
F7 0.00140 0.00223 0.00185
F8 -0.00231 -0.00161 0.00313
F9 0.05729 0.08758 -0.03842
F10 -0.00012 -0.00257 0.00051
F11 -0.00088 0.00000 -0.00177
F12 -0.00064 -0.00558 -0.00029
F13 0.00099 -0.00444 0.00827
F14 0.00015 0.00188 0.00219
F15 -0.00323 0.00107 0.00123
F16 0.00120 0.00167 -0.00174
F17 -0.00457 0.00427 -0.00472
F18 -0.01005 0.04395 -0.05434
F19 0.00250 0.00216 0.00375
F20 -0.00074 0.00078 -0.00106
F21 -0.00110 -0.00024 0.01305
F22 -0.00423 -0.00515 0.00371
F23 -0.01237 0.04252 -0.05341
F24 0.00019 -0.00334 -0.00206
F25 -0.00241 -0.00394 -0.00162
F26 0.05959 0.09308 -0.03759
F27 -0.00049 0.00190 0.00191
F28 -0.00339 -0.00034 -0.00134
F29 0.00077 -0.00151 0.00639
F30 0.00452 0.00181 0.00649
F31 -0.00262 0.00863 -0.00405
F32 0.00151 -0.00111 -0.00295
F33 0.06356 0.04783 -0.28902
F34 0.00180 0.00154 0.00146
F35 -0.00405 -0.00242 0.00316
F36 -0.00164 0.00404 -0.00044
Na1 -0.00063 0.00279 0.00354
Na2 0.00081 0.00491 0.00289
Na3 0.00068 -0.01091 -0.00937
Na4 0.00383 0.00004 -0.00565
Si1 0.00164 0.01199 -0.01378
Mn1 -0.00835 -0.00479 -0.01056
Se1 0.00493 -0.00541 0.00791
Pt1 -0.20801 -0.39121 0.73105
Pt2 0.00032 0.00893 0.00350
Pb1 0.01098 -0.01174 0.01267
Pb2 -0.01711 0.02416 -0.02707
Pb3 -0.01006 0.00935 -0.01035
Pb4 0.02129 0.02083 -0.01035

Pt2 moved by 0.01500 0.00002 0.00000; energy -225.708496
C1 0.00116 0.00450 -0.00432
F1 0.07022 -0.01522 -0.04965
F2 0.00129 0.00013 -0.00098
F3 0.00079 0.00313 0.00046
F4 -0.00439 -0.00595 0.00446
F5 -0.00855 0.00031 0.00102
F6 -0.00239 -0.00092 -0.00365
F7 -0.00137 -0.00125 -0.00246
F8 -0.00138 -0.00210 0.00212
F9 -0.00412 0.00166 0.00126
F10 0.00115 -0.00162 -0.00562
F11 -0.00274 -0.00214 0.00119
F12 0.11054 0.09452 -0.00605
F13 0.00010 0.00125 -0.00142
F14 -0.00502 -0.00171 -0.00259
F15 0.00210 -0.00079 -0.00018
F16 0.21803 -0.09267 0.06068
F17 -0.00289 0.00022 -0.00075
F18 -0.00261 -0.00131 -0.00030
F19 0.00094 -0.00110 -0.00245
F20 -0.00145 -0.00057 0.00045
F21 -0.00671 -0.00017 0.00263
F22 -0.00055 0.00013 -0.00150
F23 0.00121 0.00340 0.00204
F24 0.19759 -0.07135 0.05561
F25 0.11892 0.08769 -0.01238
F26 0.00278 0.00340 -0.00043
F27 -0.00074 -0.00021 0.00199
F28 -0.00860 0.00173 -0.00216
F29 0.00190 0.00129 0.00107
F30 -0.00186 -0.00098 0.00056
F31 -0.00180 -0.00507 -0.00015
F32 0.06296 -0.01059 -0.04681
F33 -0.00018 -0.00004 0.00037
F34 -0.00076 0.00085 -0.00081
F35 -0.00178 0.00019 -0.00038
F36 -0.00109 -0.00060 -0.00114
Na1 -0.00495 -0.00390 0.00792
Na2 0.02707 0.00179 -0.00181
Na3 0.00248 -0.00689 0.00664
Na4 -0.00127 0.00181 -0.00088
Si1 -0.00158 -0.00106 0.00610
Mn1 0.00575 0.00246 0.00719
Se1 0.01727 0.01245 -0.00438
Pt1 0.00184 -0.00529 -0.00233
Pt2 -0.79908 0.01255 -0.01032
Pb1 0.00108 0.01316 0.01234
Pb2 0.00247 -0.00122 -0.00588
Pb3 0.01158 0.00946 0.00728
Pb4 0.00668 -0.02340 -0.01149

Pt2 moved by -0.01500 -0.00002 0.00000; energy -225.708507
C1 0.00560 -0.00680 0.00624
F1 -0.06869 0.01606 0.05091
F2 -0.00294 0.00070 0.00067
F3 -0.00109 -0.00336 -0.00022
F4 0.00392 0.00737 -0.00354
F5 0.00928 0.00014 -0.00162
F6 0.00163 0.00014 0.00344
F7 0.00077 0.00100 0.00304
F8 -0.00150 0.00066 -0.00101
F9 0.00325 -0.00089 -0.00100
F10 0.00012 0.00197 0.00412
F11 0.00165 0.00114 -0.00126
F12 -0.10886 -0.09021 0.00611
F13 0.00009 -0.00149 0.00195
F14 0.00472 0.00081 0.00219
F15 -0.00174 0.00062 -0.00108
F16 -0.20310 0.08330 -0.05402
F17 0.00315 0.00062 -0.00008
F18 0.00190 0.00199 -0.00166
F19 -0.00116 0.00044 0.00234
F20 0.00061 0.00147 -0.00168
F21 0.00632 -0.00019 -0.00184
F22 0.00006 -0.00050 0.00108
F23 -0.00249 -0.00371 -0.00158
F24 -0.21244 0.08146 -0.06286
F25 -0.12301 -0.09652 0.01272
F26 -0.00235 -0.00090 0.00010
F27 -0.00096 0.00238 -0.00178
F28 0.01142 -0.00084 0.00254
F29 -0.00205 -0.00158 -0.00112
F30 0.00225 0.00052 -0.00035
F31 0.00273 0.00749 -0.00065
F32 -0.06304 0.01020 0.04688
F33 0.00065 0.00004 -0.00087
F34 0.00105 -0.00188 0.00181
F35 0.00192 0.00015 -0.00048
F36 -0.00131 0.00336 -0.00267
Na1 0.00418 0.00384 -0.00771
Na2 -0.02523 -0.00266 0.00212
Na3 -0.00215 0.00721 -0.00752
Na4 0.00185 0.00062 0.00140
Si1 0.00098 -0.00046 -0.00273
Mn1 -0.00695 0.00080 -0.00664
Se1 -0.01559 -0.01720 0.00808
Pt1 -0.00156 0.00340 0.00359
Pt2 0.79991 -0.00919 0.00916
Pb1 -0.00089 -0.01375 -0.01324
Pb2 -0.00230 0.00105 0.00442
Pb3 -0.01092 -0.01008 -0.00797
Pb4 -0.00774 0.02124 0.01230

Pt2 moved by -0.00402 0.01445 0.00000; energy -225.708518
C1 0.00802 0.00037 -0.00974
F1 -0.03273 0.06879 0.06245
F2 -0.00186 0.00023 -0.00302
F3 -0.00068 -0.00522 0.00097
F4 0.00079 0.00521 0.00065
F5 0.00261 -0.00069 -0.00233
F6 -0.00231 0.00332 -0.00254
F7 0.00071 0.00168 0.00259
F8 -0.00230 -0.00190 0.00351
F9 -0.00300 -0.00528 -0.00219
F10 -0.00031 0.00229 0.00031
F11 -0.00219 -0.00024 0.00328
F12 0.06043 0.17532 -0.00668
F13 0.00028 -0.00224 0.00074
F14 0.00261 0.00250 0.00498
F15 -0.00265 -0.00081 0.00216
F16 -0.13848 0.12900 -0.04842
F17 0.00504 -0.01007 0.00699
F18 0.00250 -0.00520 0.00163
F19 0.00044 -0.00058 -0.00168
F20 -0.00076 0.00107 0.00190
F21 0.00119 -0.00101 -0.00800
F22 -0.00074 0.00150 -0.00314
F23 0.00539 -0.00658 -0.00264
F24 -0.14422 0.12544 -0.05118
F25 0.06161 0.16222 -0.01323
F26 -0.00226 -0.00763 0.00107
F27 -0.00121 -0.00042 0.00259
F28 0.00389 -0.00151 0.00230
F29 -0.00110 -0.00190 -0.00440
F30 0.00234 0.00074 -0.00132
F31 -0.00149 -0.00650 -0.00073
F32 -0.02495 0.06603 0.05716
F33 0.00039 -0.00031 -0.00081
F34 0.00030 -0.00099 0.00167
F35 0.00136 0.00020 -0.00158
F36 -0.00148 0.00311 -0.00015
Na1 -0.00065 0.00181 -0.01130
Na2 -0.00876 -0.01113 0.00295
Na3 -0.00392 0.00655 -0.00783
Na4 0.00125 -0.00010 0.00349
Si1 0.00053 0.00079 0.00683
Mn1 -0.00226 -0.00461 -0.00245
Se1 0.00343 0.00045 -0.00810
Pt1 -0.00473 0.01755 0.00023
Pt2 0.22480 -0.76691 -0.02298
Pb1 0.00783 0.02437 0.01363
Pb2 -0.00325 0.00067 0.01017
Pb3 0.00974 0.01247 0.01185
Pb4 -0.01918 0.02812 0.01047

Pt2 moved by 0.00402 -0.01445 0.00000; energy -225.708491
C1 -0.00136 -0.00263 0.01169
F1 0.03354 -0.06851 -0.06007
F2 0.00021 0.00059 0.00270
F3 0.00035 0.00499 -0.00071
F4 -0.00122 -0.00368 0.00019
F5 -0.00178 0.00126 0.00177
F6 0.00158 -0.00409 0.00238
F7 -0.00131 -0.00194 -0.00202
F8 -0.00056 0.00046 -0.00242
F9 0.00209 0.00598 0.00244
F10 0.00156 -0.00194 -0.00188
F11 0.00105 -0.00076 -0.00336
F12 -0.05300 -0.16711 0.00669
F13 -0.00010 0.00201 -0.00023
F14 -0.00296 -0.00341 -0.00537
F15 0.00307 0.00064 -0.00346
F16 0.15018 -0.13287 0.05295
F17 -0.00471 0.01087 -0.00777
F18 -0.00324 0.00591 -0.00360
F19 -0.00066 -0.00007 0.00159
F20 -0.00008 -0.00017 -0.00315
F21 -0.00149 0.00065 0.00874
F22 0.00024 -0.00188 0.00272
F23 -0.00674 0.00634 0.00317
F24 0.13269 -0.12041 0.04576
F25 -0.06973 -0.17171 0.01369
F26 0.00267 0.01005 -0.00139
F27 -0.00046 0.00259 -0.00237
F28 -0.00105 0.00242 -0.00193
F29 0.00092 0.00161 0.00432
F30 -0.00195 -0.00120 0.00155
F31 0.00241 0.00897 -0.00008
F32 0.02569 -0.06574 -0.05815
F33 0.00007 0.00030 0.00035
F34 0.00000 -0.00005 -0.00066
F35 -0.00123 0.00013 0.00070
F36 -0.00090 -0.00037 -0.00366
Na1 -0.00015 -0.00190 0.01146
Na2 0.01064 0.01030 -0.00264
Na3 0.00430 -0.00623 0.00701
Na4 -0.00066 0.00253 -0.00298
Si1 -0.00111 -0.00227 -0.00336
Mn1 0.00105 0.00789 0.00293
Se1 -0.00176 -0.00540 0.01191
Pt1 0.00517 -0.01942 0.00101
Pt2 -0.22567 0.76647 0.02201
Pb1 -0.00777 -0.02497 -0.01459
Pb2 0.00342 -0.00082 -0.01163
Pb3 -0.00910 -0.01321 -0.01258
Pb4 0.01783 -0.03024 -0.00958

Pt2 moved by -0.00372 -0.00652 0.01299; energy -225.708704
C1 -0.00302 -0.01863 0.01117
F1 -0.05825 0.02404 0.22177
F2 -0.00280 -0.00063 -0.00184
F3 -0.00122 0.00128 0.00139
F4 0.00356 0.00695 -0.00163
F5 0.00196 0.00124 0.00271
F6 -0.00250 -0.00370 -0.00004
F7 -0.00411 -0.00060 -0.00269
F8 0.00026 0.00429 -0.00488
F9 0.00155 0.00356 0.00253
F10 -0.00275 -0.00246 -0.00637
F11 0.00661 0.00426 -0.00277
F12 -0.06940 -0.11660 0.05578
F13 -0.00040 0.00103 -0.00249
F14 0.00109 -0.00174 -0.00386
F15 0.00209 0.00255 -0.00290
F16 0.03825 -0.05734 0.07035
F17 0.00235 0.00182 -0.00025
F18 0.00041 0.00225 -0.00120
F19 -0.00124 -0.00326 -0.00151
F20 0.00094 0.00116 -0.00448
F21 0.00249 0.00036 -0.00092
F22 -0.00037 -0.00423 -0.00019
F23 -0.00155 -0.00184 0.00265
F24 0.03430 -0.05207 0.07085
F25 -0.08289 -0.12021 0.06003
F26 0.00015 0.00537 0.00098
F27 0.00024 0.00369 -0.00032
F28 0.00439 0.00195 -0.00018
F29 -0.00167 -0.00549 -0.00265
F30 0.00136 -0.00510 -0.00349
F31 0.00279 0.01075 -0.00293
F32 -0.04327 0.01004 0.20725
F33 0.00089 -0.00125 0.00084
F34 -0.00051 0.00150 -0.00228
F35 0.00217 -0.00003 -0.00249
F36 0.00020 0.00844 -0.00328
Na1 0.00636 -0.00930 0.00979
Na2 -0.00169 0.00545 -0.00636
Na3 0.00416 -0.00470 0.00278
Na4 0.00139 0.00300 0.01174
Si1 0.00329 0.00692 0.01293
Mn1 0.00246 0.00545 0.00858
Se1 -0.01350 -0.02135 0.01175
Pt1 -0.00165 -0.00788 -0.00228
Pt2 0.18536 0.32011 -0.67825
Pb1 -0.00079 -0.00916 -0.01517
Pb2 -0.00736 0.01137 0.01319
Pb3 -0.00587 -0.00354 -0.01100
Pb4 -0.00424 0.00225 -0.01027

Pt2 moved by 0.00372 0.00652 -0.01299; energy -225.708701
C1 0.00969 0.01621 -0.00920
F1 0.05548 -0.01758 -0.20776
F2 0.00113 0.00146 0.00150
F3 0.00093 -0.00149 -0.00113
F4 -0.00404 -0.00543 0.00250
F5 -0.00115 -0.00075 -0.00332
F6 0.00177 0.00291 -0.00013
F7 0.00346 0.00032 0.00322
F8 -0.00313 -0.00570 0.00597
F9 -0.00246 -0.00283 -0.00226
F10 0.00401 0.00285 0.00485
F11 -0.00781 -0.00532 0.00274
F12 0.07252 0.12054 -0.05415
F13 0.00059 -0.00123 0.00301
F14 -0.00142 0.00080 0.00345
F15 -0.00169 -0.00269 0.00160
F16 -0.03584 0.05749 -0.07063
F17 -0.00212 -0.00096 -0.00058
F18 -0.00111 -0.00158 -0.00076
F19 0.00101 0.00257 0.00139
F20 -0.00179 -0.00025 0.00325
F21 -0.00290 -0.00070 0.00166
F22 -0.00012 0.00385 -0.00023
F23 0.00027 0.00151 -0.00218
F24 -0.03634 0.05264 -0.07185
F25 0.07788 0.11250 -0.06131
F26 0.00028 -0.00292 -0.00134
F27 -0.00191 -0.00150 0.00054
F28 -0.00156 -0.00107 0.00056
F29 0.00152 0.00522 0.00260
F30 -0.00100 0.00459 0.00370
F31 -0.00187 -0.00833 0.00213
F32 0.04678 -0.01584 -0.22254
F33 -0.00041 0.00124 -0.00131
F34 0.00082 -0.00257 0.00330
F35 -0.00200 0.00039 0.00161
F36 -0.00255 -0.00562 -0.00057
Na1 -0.00719 0.00929 -0.00968
Na2 0.00356 -0.00628 0.00666
Na3 -0.00379 0.00497 -0.00361
Na4 -0.00083 -0.00052 -0.01123
Si1 -0.00389 -0.00847 -0.00953
Mn1 -0.00362 -0.00207 -0.00803
Se1 0.01531 0.01653 -0.00800
Pt1 0.00194 0.00603 0.00351
Pt2 -0.18464 -0.31766 0.68038
Pb1 0.00098 0.00862 0.01427
Pb2 0.00748 -0.01149 -0.01452
Pb3 0.00656 0.00282 0.01030
Pb4 0.00325 -0.00452 0.01120

Pb1 moved by 0.01500 0.00002 0.00000; energy -225.714068
C1 -0.00062 -0.00069 0.00216
F1 0.00077 -0.00009 -0.00185
F2 0.00264 0.00078 -0.00090
F3 -0.00299 -0.00033 0.00201
F4 -0.00008 -0.00399 0.00049
F5 0.00191 0.00112 0.00012
F6 0.00046 -0.00170 0.00132
F7 0.00145 0.00056 0.00004
F8 -0.00089 -0.00074 0.00039
F9 -0.01074 -0.00429 0.00084
F10 0.00186 0.00294 -0.00125
F11 -0.00235 -0.00172 -0.00012
F12 -0.00208 -0.00342 0.00042
F13 0.00016 0.00044 -0.00050
F14 -0.00089 0.00105 0.00230
F15 0.00192 -0.00052 -0.00159
F16 -0.00058 -0.00085 -0.00041
F17 0.00758 -0.00170 0.00589
F18 -0.01320 0.00754 -0.00205
F19 0.00067 0.00098 0.00521
F20 0.00041 -0.00206 -0.00189
F21 0.00117 -0.00004 0.00089
F22 0.00325 0.00449 -0.00037
F23 0.00253 0.01220 0.00225
F24 0.00081 -0.00001 0.00004
F25 0.00139 -0.00405 -0.00076
F26 -0.00723 -0.00234 -0.00137
F27 0.00063 0.00122 0.00047
F28 0.00713 0.00219 0.00132
F29 -0.00042 0.00020 -0.00417
F30 -0.00120 -0.00001 0.00042
F31 0.00421 -0.00634 0.00647
F32 0.00037 -0.00346 -0.00036
F33 -0.00622 0.00065 0.00055
F34 -0.00053 0.00054 0.00056
F35 -0.00449 0.00091 -0.00120
F36 -0.00082 0.00113 -0.00213
Na1 -0.00035 -0.00071 -0.00038
Na2 0.00167 -0.00297 -0.00218
Na3 0.00140 -0.00038 0.00024
Na4 0.00015 0.00235 0.00560
Si1 -0.00244 -0.01244 0.01199
Mn1 0.00141 -0.00452 -0.00917
Se1 -0.00557 0.01942 -0.00285
Pt1 0.06578 -0.00582 0.00460
Pt2 0.00011 0.00958 0.00392
Pb1 -0.05757 -0.00659 -0.01801
Pb2 0.01043 0.00550 -0.00770
Pb3 -0.00449 0.00277 -0.00367
Pb4 0.00349 -0.00689 0.00449

Pb1 moved by -0.01500 -0.00002 0.00000; energy -225.714074
C1 0.00738 -0.00156 -0.00026
F1 0.00048 0.00060 0.00196
F2 -0.00424 0.00005 0.00056
F3 0.00272 0.00016 -0.00183
F4 -0.00034 0.00547 0.00036
F5 -0.00111 -0.00062 -0.00070
F6 -0.00119 0.00094 -0.00149
F7 -0.00203 -0.00081 0.00053
F8 -0.00199 -0.00072 0.00073
F9 0.00959 0.00512 -0.00049
F10 -0.00063 -0.00257 -0.00034
F11 0.00121 0.00073 0.00004
F12 0.00181 0.00156 -0.00030
F13 0.00003 -0.00065 0.00099
F14 0.00053 -0.00200 -0.00273
F15 -0.00154 0.00035 0.00033
F16 0.00139 0.00139 0.00044
F17 -0.00733 0.00243 -0.00661
F18 0.01190 -0.00724 0.00028
F19 -0.00068 -0.00170 -0.00553
F20 -0.00125 0.00295 0.00066
F21 -0.00159 -0.00034 -0.00006
F22 -0.00377 -0.00479 -0.00024
F23 -0.00176 -0.01205 -0.00148
F24 -0.00131 0.00025 -0.00142
F25 -0.00182 0.00278 0.00065
F26 0.00766 0.00494 0.00098
F27 -0.00233 0.00096 -0.00027
F28 -0.00424 -0.00135 -0.00093
F29 0.00026 -0.00048 0.00411
F30 0.00162 -0.00042 -0.00017
F31 -0.00336 0.00850 -0.00741
F32 0.00047 0.00304 0.00062
F33 0.00674 -0.00066 -0.00101
F34 0.00084 -0.00157 0.00047
F35 0.00456 -0.00058 0.00033
F36 -0.00156 0.00160 -0.00167
Na1 -0.00042 0.00058 0.00058
Na2 0.00021 0.00220 0.00250
Na3 -0.00109 0.00071 -0.00103
Na4 0.00048 0.00007 -0.00510
Si1 0.00188 0.01087 -0.00845
Mn1 -0.00266 0.00779 0.00967
Se1 0.00732 -0.02416 0.00654
Pt1 -0.06547 0.00370 -0.00316
Pt2 -0.00187 -0.00722 -0.00300
Pb1 0.05616 0.00594 0.01692
Pb2 -0.01025 -0.00551 0.00604
Pb3 0.00533 -0.00349 0.00306
Pb4 -0.00473 0.00473 -0.00359

Pb1 moved by -0.00402 0.01445 0.00000; energy -225.713922
C1 0.00568 -0.00299 0.00394
F1 0.00201 -0.00261 -0.00347
F2 -0.00412 -0.00029 0.00410
F3 0.00095 0.00122 -0.00046
F4 0.00045 -0.01124 0.00152
F5 -0.00039 -0.00283 0.00137
F6 -0.00089 -0.00080 -0.00010
F7 0.00062 -0.00004 -0.00155
F8 -0.00176 -0.00049 -0.00027
F9 0.00910 0.00963 0.00020
F10 0.00145 -0.00484 0.00351
F11 -0.00686 -0.00321 -0.00200
F12 -0.00615 -0.01135 -0.00023
F13 0.00033 -0.00187 0.00275
F14 0.00056 -0.00175 -0.00310
F15 -0.00062 0.00079 -0.00064
F16 -0.00069 0.00045 -0.00070
F17 -0.00599 0.02276 -0.02452
F18 -0.00382 0.00833 -0.00245
F19 0.00005 0.00385 -0.00127
F20 -0.00059 -0.00315 -0.00362
F21 -0.00082 -0.00071 0.00463
F22 -0.00155 -0.00229 0.00228
F23 -0.00939 0.00555 -0.00207
F24 0.00128 -0.00470 -0.00187
F25 -0.00611 0.00144 0.00970
F26 0.00755 0.00606 0.00125
F27 -0.00182 0.00174 -0.00072
F28 -0.00122 -0.00685 -0.00097
F29 0.00018 -0.00039 0.00695
F30 0.00160 0.00097 0.00028
F31 0.00256 0.00380 0.01017
F32 -0.00318 -0.00406 -0.00086
F33 0.00149 0.00233 -0.00109
F34 0.00049 -0.00044 -0.00082
F35 0.00373 -0.00185 0.00147
F36 -0.00147 0.00162 -0.00256
Na1 -0.00127 0.00472 -0.00011
Na2 -0.00204 0.00429 0.00162
Na3 -0.00009 -0.00031 0.00090
Na4 0.00122 -0.00288 0.00259
Si1 -0.00240 0.01243 -0.01855
Mn1 -0.00429 0.00225 0.00784
Se1 0.01583 0.03656 0.00198
Pt1 -0.00774 -0.02563 0.00200
Pt2 0.01199 0.02735 0.00759
Pb1 0.00940 -0.07648 0.01931
Pb2 0.00136 -0.00334 -0.00547
Pb3 0.00909 0.00508 -0.00940
Pb4 -0.01368 0.01409 -0.00904

Pb1 moved by 0.00402 -0.01445 0.00000; energy -225.713927
C1 0.00107 0.00072 -0.00201
F1 -0.00077 0.00311 0.00355
F2 0.00244 0.00114 -0.00441
F3 -0.00125 -0.00144 0.00074
F4 -0.00085 0.01276 -0.00067
F5 0.00120 0.00332 -0.00202
F6 0.00015 0.00005 -0.00009
F7 -0.00123 -0.00024 0.00212
F8 -0.00112 -0.00096 0.00138
F9 -0.01001 -0.00875 0.00011
F10 -0.00020 0.00519 -0.00495
F11 0.00583 0.00222 0.00196
F12 0.00581 0.00935 0.00033
F13 -0.00014 0.00165 -0.00220
F14 -0.00090 0.00078 0.00262
F15 0.00099 -0.00096 -0.00063
F16 0.00143 0.00018 0.00074
F17 0.00667 -0.02318 0.02582
F18 0.00306 -0.00779 0.00057
F19 -0.00011 -0.00461 0.00089
F20 -0.00022 0.00404 0.00242
F21 0.00042 0.00036 -0.00388
F22 0.00098 0.00205 -0.00290
F23 0.00824 -0.00587 0.00255
F24 -0.00184 0.00492 0.00045
F25 0.00563 -0.00218 -0.00904
F26 -0.00720 -0.00360 -0.00161
F27 0.00013 0.00044 0.00091
F28 0.00423 0.00782 0.00140
F29 -0.00035 0.00010 -0.00701
F30 -0.00119 -0.00141 -0.00007
F31 -0.00204 -0.00210 -0.01149
F32 0.00391 0.00365 0.00112
F33 -0.00103 -0.00231 0.00060
F34 -0.00018 -0.00063 0.00185
F35 -0.00357 0.00221 -0.00233
F36 -0.00092 0.00112 -0.00125
Na1 0.00055 -0.00479 0.00029
Na2 0.00384 -0.00510 -0.00127
Na3 0.00042 0.00061 -0.00175
Na4 -0.00061 0.00531 -0.00205
Si1 0.00177 -0.01403 0.02180
Mn1 0.00304 0.00118 -0.00716
Se1 -0.01456 -0.04154 0.00158
Pt1 0.00793 0.02386 -0.00085
Pt2 -0.01336 -0.02470 -0.00655
Pb1 -0.00913 0.07694 -0.02246
Pb2 -0.00123 0.00303 0.00411
Pb3 -0.00836 -0.00573 0.00878
Pb4 0.01263 -0.01624 0.01004

Pb1 moved by -0.00372 -0.00652 0.01299; energy -225.713761
C1 0.00482 0.00369 0.01533
F1 -0.00120 0.00222 0.00073
F2 0.00307 0.00350 -0.00720
F3 -0.00138 -0.00100 0.00247
F4 -0.00003 0.00159 0.00117
F5 0.00219 0.00429 -0.00116
F6 -0.00160 0.00433 -0.00606
F7 -0.00088 -0.00185 -0.00142
F8 -0.00099 0.00081 -0.00360
F9 -0.00037 -0.00140 0.00425
F10 0.00053 0.00702 -0.00196
F11 0.00082 -0.00007 0.00143
F12 -0.00112 -0.00094 0.00082
F13 0.00016 0.00255 -0.00363
F14 0.00153 -0.00359 -0.00633
F15 0.00098 -0.00131 -0.00334
F16 -0.00010 0.00010 -0.00004
F17 0.00498 -0.02196 0.03806
F18 0.00447 -0.00859 0.00535
F19 0.00644 -0.00572 -0.01057
F20 -0.00049 0.00002 0.00107
F21 0.00006 0.00158 -0.00827
F22 0.00162 0.00830 -0.00268
F23 0.00436 -0.00814 0.00519
F24 -0.00068 0.00209 0.00147
F25 -0.00174 0.00025 0.00908
F26 -0.00075 0.00160 0.00199
F27 -0.00357 -0.00071 -0.00506
F28 0.00273 0.00224 0.00335
F29 -0.00058 0.00024 -0.01230
F30 0.00208 0.00011 -0.00200
F31 -0.00156 -0.01035 0.00605
F32 0.00190 0.00387 0.00534
F33 -0.00106 -0.00211 0.00545
F34 0.00111 -0.00203 0.00030
F35 -0.00295 0.00390 -0.00393
F36 -0.00147 -0.00184 -0.00407
Na1 -0.00088 -0.00203 -0.00196
Na2 0.00049 -0.00031 -0.00037
Na3 0.00120 0.00171 0.00205
Na4 0.00363 0.00571 0.00692
Si1 0.00163 -0.02647 0.02854
Mn1 -0.00644 0.01190 0.02065
Se1 -0.00289 -0.00075 -0.01004
Pt1 -0.02040 0.01309 -0.01412
Pt2 0.00415 0.00203 -0.00766
Pb1 0.00135 0.05259 -0.08698
Pb2 -0.00900 -0.00689 0.00651
Pb3 -0.00896 -0.01352 0.01893
Pb4 0.01479 -0.01978 0.01230

Pb1 moved by 0.00372 0.00652 -0.01299; energy -225.713788
C1 0.00200 -0.00586 -0.01329
F1 0.00243 -0.00168 -0.00058
F2 -0.00474 -0.00273 0.00692
F3 0.00108 0.00077 -0.00217
F4 -0.00039 -0.00007 -0.00034
F5 -0.00141 -0.00373 0.00057
F6 0.00084 -0.00505 0.00589
F7 0.00030 0.00161 0.00200
F8 -0.00189 -0.00226 0.00469
F9 -0.00071 0.00213 -0.00390
F10 0.00072 -0.00675 0.00037
F11 -0.00191 -0.00092 -0.00151
F12 0.00087 -0.00089 -0.00068
F13 0.00004 -0.00280 0.00415
F14 -0.00189 0.00267 0.00596
F15 -0.00061 0.00112 0.00205
F16 0.00088 0.00051 0.00010
F17 -0.00357 0.01997 -0.03545
F18 -0.00553 0.00875 -0.00701
F19 -0.00657 0.00506 0.01029
F20 -0.00034 0.00086 -0.00233
F21 -0.00048 -0.00192 0.00905
F22 -0.00244 -0.00849 0.00165
F23 -0.00539 0.00772 -0.00469
F24 0.00014 -0.00181 -0.00284
F25 0.00130 -0.00132 -0.00907
F26 0.00115 0.00082 -0.00231
F27 0.00184 0.00285 0.00519
F28 0.00015 -0.00139 -0.00293
F29 0.00044 -0.00054 0.01229
F30 -0.00170 -0.00055 0.00224
F31 0.00254 0.01280 -0.00678
F32 -0.00111 -0.00426 -0.00513
F33 0.00150 0.00214 -0.00599
F34 -0.00082 0.00102 0.00069
F35 0.00311 -0.00361 0.00306
F36 -0.00093 0.00453 0.00025
Na1 0.00013 0.00196 0.00220
Na2 0.00139 -0.00056 0.00063
Na3 -0.00089 -0.00139 -0.00293
Na4 -0.00309 -0.00336 -0.00646
Si1 -0.00233 0.02529 -0.02527
Mn1 0.00530 -0.00878 -0.02031
Se1 0.00453 -0.00396 0.01371
Pt1 0.02048 -0.01464 0.01523
Pt2 -0.00582 0.00016 0.00856
Pb1 -0.00187 -0.05040 0.08310
Pb2 0.00936 0.00677 -0.00786
Pb3 0.00962 0.01269 -0.01954
Pb4 -0.01571 0.01745 -0.01139

Pb2 moved by 0.01500 0.00002 0.00000; energy -225.713819
C1 -0.00193 -0.00329 0.00550
F1 -0.00097 0.00185 0.00442
F2 -0.00690 0.00012 0.00386
F3 0.00120 0.00069 -0.00578
F4 0.00122 -0.00534 -0.00105
F5 0.00240 0.00004 -0.00099
F6 -0.00020 -0.00264 -0.00332
F7 0.00013 -0.00119 -0.00034
F8 0.00027 0.00000 -0.00195
F9 -0.00153 0.00172 -0.00193
F10 -0.01185 -0.00047 -0.00194
F11 0.00219 0.00055 0.00043
F12 0.00012 -0.00040 -0.00024
F13 -0.01143 0.00001 0.00141
F14 0.00138 -0.00219 -0.00372
F15 0.00278 -0.00052 -0.00155
F16 0.00105 -0.00013 -0.00007
F17 0.00148 -0.00077 0.00040
F18 -0.00078 0.00007 -0.00179
F19 0.00635 -0.00517 -0.00691
F20 0.00030 -0.00168 -0.00247
F21 0.01039 -0.00023 0.00119
F22 -0.01517 0.00141 -0.00046
F23 0.00316 -0.00214 0.00244
F24 -0.00128 0.00110 -0.00050
F25 -0.00064 -0.00088 0.00018
F26 0.00144 0.00263 0.00002
F27 -0.00037 0.00135 -0.00044
F28 0.00027 -0.00023 -0.00018
F29 -0.01176 0.00116 0.00301
F30 0.01418 0.00414 -0.00080
F31 -0.00133 -0.00150 -0.00016
F32 0.00101 0.00116 0.00634
F33 0.00937 -0.00397 -0.00707
F34 0.00191 -0.00214 0.00119
F35 0.01517 0.01842 -0.01087
F36 -0.00052 0.00255 -0.00238
Na1 0.00108 -0.00173 -0.00064
Na2 0.00109 0.00019 0.00261
Na3 0.00063 0.00227 -0.00064
Na4 0.00495 -0.00112 -0.00178
Si1 0.09130 -0.00539 -0.00583
Mn1 -0.01846 0.01513 0.01667
Se1 -0.00188 0.00635 0.00339
Pt1 -0.00877 -0.00446 0.01614
Pt2 0.00164 -0.00157 -0.00884
Pb1 0.01046 0.00385 -0.00593
Pb2 -0.09079 -0.01284 0.00371
Pb3 0.00038 -0.00188 0.01177
Pb4 -0.00272 -0.00285 -0.00397

Pb2 moved by -0.01500 -0.00002 0.00000; energy -225.713823
C1 0.00868 0.00102 -0.00350
F1 0.00221 -0.00132 -0.00427
F2 0.00397 0.00102 -0.00475
F3 -0.00151 -0.00091 0.00609
F4 -0.00160 0.00694 0.00190
F5 -0.00163 0.00050 0.00037
F6 -0.00060 0.00194 0.00316
F7 -0.00079 0.00090 0.00091
F8 -0.00314 -0.00143 0.00303
F9 0.00068 -0.00097 0.00219
F10 0.01310 0.00072 0.00030
F11 -0.00326 -0.00153 -0.00050
F12 -0.00044 -0.00155 0.00038
F13 0.01165 -0.00034 -0.00081
F14 -0.00174 0.00124 0.00329
F15 -0.00240 0.00035 0.00028
F16 -0.00029 0.00073 0.00012
F17 -0.00126 0.00166 -0.00128
F18 0.00013 0.00057 -0.00014
F19 -0.00697 0.00405 0.00683
F20 -0.00112 0.00259 0.00122
F21 -0.01081 -0.00013 -0.00049
F22 0.01462 -0.00169 -0.00002
F23 -0.00448 0.00172 -0.00187
F24 0.00075 -0.00087 -0.00090
F25 0.00005 -0.00046 -0.00025
F26 -0.00101 -0.00015 -0.00037
F27 -0.00134 0.00081 0.00060
F28 0.00263 0.00111 0.00057
F29 0.01158 -0.00142 -0.00289
F30 -0.01380 -0.00479 0.00092
F31 0.00228 0.00399 -0.00066
F32 -0.00031 -0.00148 -0.00596
F33 -0.00855 0.00344 0.00682
F34 -0.00162 0.00108 -0.00017
F35 -0.01242 -0.01668 0.00902
F36 -0.00186 0.00019 -0.00143
Na1 -0.00181 0.00170 0.00087
Na2 0.00076 -0.00102 -0.00229
Na3 -0.00032 -0.00193 -0.00024
Na4 -0.00437 0.00344 0.00223
Si1 -0.09189 0.00414 0.00903
Mn1 0.01755 -0.01172 -0.01611
Se1 0.00343 -0.01136 0.00038
Pt1 0.00892 0.00267 -0.01504
Pt2 -0.00314 0.00402 0.00970
Pb1 -0.01021 -0.00459 0.00513
Pb2 0.08966 0.01189 -0.00372
Pb3 0.00056 0.00117 -0.01254
Pb4 0.00154 0.00067 0.00491

Pb2 moved by -0.00402 0.01445 0.00000; energy -225.713959
C1 0.00587 0.01740 -0.01817
F1 0.00241 -0.00167 -0.00686
F2 0.00278 0.00445 -0.00166
F3 -0.00263 -0.00221 0.01068
F4 -0.00151 -0.00818 -0.00211
F5 -0.00066 0.00179 -0.00114
F6 -0.00476 0.00484 -0.00526
F7 -0.00780 -0.00528 -0.00105
F8 -0.00467 -0.00591 0.01019
F9 0.00046 0.00238 0.00124
F10 0.00247 0.00020 -0.00235
F11 -0.00191 -0.00469 -0.00195
F12 0.00018 -0.00086 -0.00040
F13 0.00149 -0.00376 0.00363
F14 0.00031 -0.00465 -0.00635
F15 -0.00174 -0.00191 0.00198
F16 -0.00154 0.00182 -0.00127
F17 0.00017 -0.00113 0.00205
F18 0.00260 -0.00252 0.00069
F19 0.00300 0.01043 -0.00237
F20 -0.00119 -0.00316 -0.00277
F21 -0.00216 0.00849 0.00706
F22 0.00309 0.00861 -0.00384
F23 -0.00105 0.00194 0.00011
F24 -0.00028 0.00009 -0.00152
F25 0.00078 0.00162 0.00064
F26 -0.00091 -0.00180 0.00169
F27 0.00129 -0.00017 0.00487
F28 -0.00185 -0.00161 0.00002
F29 0.00242 0.00404 0.00368
F30 -0.01191 0.00248 0.00253
F31 0.00043 -0.00650 0.00278
F32 0.00110 0.00062 -0.00852
F33 -0.00960 0.01273 0.00778
F34 0.00085 -0.00648 0.00167
F35 -0.00123 0.00604 -0.00170
F36 -0.00173 -0.00601 -0.00099
Na1 -0.00209 0.00581 0.00051
Na2 0.00143 -0.00217 0.00314
Na3 0.00161 0.00236 -0.00132
Na4 -0.00220 0.00226 0.00243
Si1 -0.01235 -0.01057 0.00155
Mn1 0.02307 0.03314 0.02023
Se1 0.00601 0.01990 0.00416
Pt1 -0.00060 0.00670 -0.02789
Pt2 -0.00251 0.00244 0.01553
Pb1 0.00264 -0.00312 -0.00594
Pb2 0.01247 -0.07043 0.00570
Pb3 -0.00261 -0.00609 -0.00802
Pb4 0.00260 -0.00175 -0.00303

Pb2 moved by 0.00402 -0.01445 0.00000; energy -225.713948
C1 0.00098 -0.01958 0.01982
F1 -0.00118 0.00218 0.00703
F2 -0.00484 -0.00361 0.00117
F3 0.00235 0.00203 -0.01053
F4 0.00107 0.00982 0.00295
F5 0.00146 -0.00131 0.00051
F6 0.00406 -0.00569 0.00513
F7 0.00723 0.00504 0.00163
F8 0.00170 0.00451 -0.00900
F9 -0.00135 -0.00168 -0.00095
F10 -0.00114 0.00021 0.00086
F11 0.00076 0.00368 0.00183
F12 -0.00051 -0.00111 0.00051
F13 -0.00124 0.00365 -0.00319
F14 -0.00066 0.00373 0.00597
F15 0.00206 0.00175 -0.00321
F16 0.00233 -0.00123 0.00132
F17 0.00007 0.00201 -0.00291
F18 -0.00332 0.00319 -0.00266
F19 -0.00368 -0.01177 0.00228
F20 0.00033 0.00407 0.00151
F21 0.00171 -0.00886 -0.00663
F22 -0.00357 -0.00911 0.00346
F23 -0.00024 -0.00233 0.00041
F24 -0.00024 0.00013 0.00014
F25 -0.00137 -0.00297 -0.00069
F26 0.00135 0.00430 -0.00208
F27 -0.00297 0.00235 -0.00462
F28 0.00470 0.00250 0.00037
F29 -0.00256 -0.00440 -0.00380
F30 0.01267 -0.00395 -0.00305
F31 0.00050 0.00897 -0.00362
F32 -0.00043 -0.00091 0.00900
F33 0.01088 -0.01381 -0.00789
F34 -0.00051 0.00545 -0.00064
F35 0.00168 -0.00580 0.00079
F36 -0.00067 0.00872 -0.00279
Na1 0.00130 -0.00592 -0.00028
Na2 0.00042 0.00134 -0.00287
Na3 -0.00129 -0.00208 0.00048
Na4 0.00284 0.00020 -0.00197
Si1 0.01134 0.00913 0.00187
Mn1 -0.02468 -0.03015 -0.02002
Se1 -0.00426 -0.02489 -0.00031
Pt1 0.00084 -0.00861 0.02952
Pt2 0.00096 0.00006 -0.01471
Pb1 -0.00243 0.00256 0.00497
Pb2 -0.01223 0.07317 -0.00667
Pb3 0.00348 0.00542 0.00756
Pb4 -0.00376 -0.00040 0.00412

Pb2 moved by -0.00372 -0.00652 0.01299; energy -225.713850
C1 0.00484 -0.01691 0.01308
F1 0.00255 -0.00233 -0.00644
F2 0.00334 -0.00312 0.00663
F3 0.00176 0.00335 -0.00943
F4 -0.00122 -0.00171 0.00249
F5 0.00024 -0.00282 -0.00400
F6 -0.00065 -0.00561 0.00278
F7 -0.00094 0.00045 0.00155
F8 -0.00018 0.00344 -0.00508
F9 -0.00163 0.00068 -0.00190
F10 0.00556 0.00197 0.00579
F11 -0.00102 0.00034 0.00164
F12 -0.00219 -0.00540 -0.00209
F13 0.00340 0.00344 -0.00208
F14 -0.00179 0.00083 0.00282
F15 0.00026 0.00248 -0.00220
F16 0.00141 -0.00112 -0.00139
F17 -0.00128 0.00633 -0.00871
F18 -0.00696 0.00661 -0.00565
F19 -0.00380 0.00301 0.01366
F20 -0.00107 0.00310 0.00454
F21 -0.00668 -0.00889 0.00553
F22 0.00332 -0.00860 0.00669
F23 -0.00344 0.00506 -0.00353
F24 0.00194 -0.00353 -0.00214
F25 -0.00056 -0.00251 -0.00155
F26 0.00279 0.00657 -0.00379
F27 -0.00276 0.00231 -0.00329
F28 0.00197 0.00141 0.00048
F29 0.00315 -0.00296 -0.00274
F30 -0.00784 -0.00659 0.00720
F31 0.00063 0.00568 0.00042
F32 0.00269 -0.00432 -0.00673
F33 0.00142 -0.00277 -0.00374
F34 -0.00028 0.00066 0.00254
F35 -0.01233 -0.01504 0.01114
F36 -0.00113 0.00667 -0.00235
Na1 -0.00120 -0.00135 -0.00188
Na2 0.00202 0.00268 0.00186
Na3 -0.00071 -0.00186 0.00283
Na4 -0.00088 0.00279 -0.00196
Si1 -0.02970 0.00515 -0.00570
Mn1 0.01080 0.00025 -0.02479
Se1 0.00252 -0.00781 -0.00479
Pt1 0.01359 -0.02140 0.02780
Pt2 -0.00534 0.01029 0.01389
Pb1 -0.01091 -0.00656 0.00646
Pb2 0.03037 0.04327 -0.06812
Pb3 0.01852 0.00296 0.01970
Pb4 -0.01258 0.00139 0.02465

Pb2 moved by 0.00372 0.00652 -0.01299; energy -225.713855
C1 0.00184 0.01483 -0.01112
F1 -0.00132 0.00286 0.00658
F2 -0.00532 0.00397 -0.00703
F3 -0.00208 -0.00356 0.00973
F4 0.00081 0.00340 -0.00160
F5 0.00059 0.00336 0.00342
F6 -0.00010 0.00489 -0.00302
F7 0.00029 -0.00073 -0.00099
F8 -0.00270 -0.00486 0.00615
F9 0.00073 0.00003 0.00218
F10 -0.00435 -0.00159 -0.00732
F11 -0.00005 -0.00130 -0.00170
F12 0.00187 0.00346 0.00223
F13 -0.00324 -0.00359 0.00253
F14 0.00144 -0.00179 -0.00327
F15 0.00015 -0.00269 0.00091
F16 -0.00063 0.00169 0.00142
F17 0.00154 -0.00547 0.00789
F18 0.00616 -0.00590 0.00369
F19 0.00331 -0.00404 -0.01366
F20 0.00024 -0.00218 -0.00579
F21 0.00637 0.00903 -0.00751
F22 -0.00382 0.00817 -0.00707
F23 0.00200 -0.00547 0.00424
F24 -0.00246 0.00380 0.00079
F25 -0.00001 0.00115 0.00150
F26 -0.00238 -0.00407 0.00347
F27 0.00107 -0.00015 0.00346
F28 0.00093 -0.00051 -0.00007
F29 -0.00337 0.00263 0.00259
F30 0.00819 0.00599 -0.00709
F31 0.00032 -0.00316 -0.00121
F32 -0.00199 0.00397 0.00722
F33 -0.00070 0.00233 0.00350
F34 0.00058 -0.00172 -0.00152
F35 0.01392 0.01594 -0.01226
F36 -0.00126 -0.00399 -0.00148
Na1 0.00046 0.00123 0.00205
Na2 -0.00016 -0.00350 -0.00157
Na3 0.00105 0.00219 -0.00364
Na4 0.00146 -0.00035 0.00246
Si1 0.02949 -0.00665 0.00919
Mn1 -0.01181 0.00326 0.02535
Se1 -0.00095 0.00265 0.00853
Pt1 -0.01293 0.01928 -0.02646
Pt2 0.00379 -0.00780 -0.01305
Pb1 0.01088 0.00590 -0.00753
Pb2 -0.03141 -0.04354 0.06927
Pb3 -0.01801 -0.00374 -0.02035
Pb4 0.01161 -0.00368 -0.02391

Pb3 moved by 0.01500 0.00002 0.00000; energy -225.713603
C1 0.00024 0.00700 0.00156
F1 -0.00209 -0.00093 -0.00143
F2 0.00780 0.00001 0.00560
F3 -0.00438 0.00044 -0.00428
F4 0.00077 0.00052 0.00128
F5 0.02370 -0.02780 -0.01552
F6 0.00696 -0.00496 0.00258
F7 0.00089 0.00080 0.00044
F8 -0.00077 -0.00254 0.00060
F9 -0.00008 0.00115 -0.00027
F10 0.00008 0.00079 0.00183
F11 0.00249 -0.00009 0.00006
F12 -0.00293 -0.00874 -0.00066
F13 -0.00177 0.00384 0.00490
F14 0.00065 0.00104 -0.00134
F15 0.00115 -0.00210 -0.00110
F16 0.00062 0.00046 -0.00019
F17 -0.00066 -0.00540 0.00750
F18 -0.00030 0.00368 -0.00399
F19 0.00065 0.00007 -0.00019
F20 -0.00022 0.00055 0.00004
F21 0.03134 0.00390 0.01426
F22 0.00031 -0.00263 0.00641
F23 -0.00310 0.00111 -0.00108
F24 -0.00414 0.00311 0.00069
F25 -0.00428 -0.00688 -0.00009
F26 -0.00256 0.00011 0.00158
F27 0.00092 0.00153 0.00079
F28 0.00307 0.00084 0.00229
F29 0.00056 0.00535 0.00414
F30 0.00076 0.00353 -0.00235
F31 0.00099 -0.00045 0.00006
F32 0.00119 -0.00131 -0.00248
F33 -0.00035 0.00189 -0.00368
F34 0.00070 -0.00058 0.00080
F35 -0.00898 0.00136 0.00230
F36 -0.00094 -0.00045 -0.00201
Na1 0.00028 -0.00073 -0.00003
Na2 0.00023 -0.00598 -0.00161
Na3 0.00187 -0.00235 -0.00074
Na4 0.00125 0.00491 -0.00172
Si1 0.00618 -0.00966 -0.03029
Mn1 -0.00616 -0.00275 0.00276
Se1 -0.00845 -0.00093 -0.00291
Pt1 0.00663 -0.00672 0.01151
Pt2 0.01051 0.01412 0.00291
Pb1 -0.00486 0.00739 -0.00881
Pb2 -0.00005 -0.00331 0.01883
Pb3 -0.12041 0.02961 -0.00225
Pb4 0.06469 -0.00187 -0.00657

Pb3 moved by -0.01500 -0.00002 0.00000; energy -225.713615
C1 0.00629 -0.00925 0.00032
F1 0.00332 0.00152 0.00157
F2 -0.00961 0.00081 -0.00586
F3 0.00402 -0.00070 0.00462
F4 -0.00119 0.00100 -0.00043
F5 -0.02105 0.02654 0.01370
F6 -0.00758 0.00425 -0.00275
F7 -0.00150 -0.00109 0.00015
F8 -0.00208 0.00108 0.00051
F9 -0.00083 -0.00043 0.00054
F10 0.00112 -0.00044 -0.00339
F11 -0.00357 -0.00089 -0.00013
F12 0.00243 0.00658 0.00064
F13 0.00190 -0.00413 -0.00443
F14 -0.00098 -0.00198 0.00090
F15 -0.00070 0.00189 -0.00019
F16 0.00012 0.00013 0.00023
F17 0.00135 0.00631 -0.00842
F18 -0.00051 -0.00293 0.00200
F19 -0.00086 -0.00070 0.00014
F20 -0.00061 0.00036 -0.00127
F21 -0.02893 -0.00396 -0.01167
F22 -0.00084 0.00225 -0.00690
F23 0.00176 -0.00143 0.00154
F24 0.00360 -0.00281 -0.00204
F25 0.00369 0.00551 0.00004
F26 0.00295 0.00232 -0.00187
F27 -0.00253 0.00070 -0.00055
F28 -0.00015 0.00004 -0.00188
F29 -0.00133 -0.00585 -0.00397
F30 -0.00029 -0.00390 0.00255
F31 -0.00005 0.00293 -0.00088
F32 -0.00041 0.00092 0.00278
F33 0.00081 -0.00188 0.00322
F34 -0.00035 -0.00053 0.00026
F35 0.00916 -0.00105 -0.00323
F36 -0.00142 0.00320 -0.00178
Na1 -0.00102 0.00065 0.00021
Na2 0.00160 0.00513 0.00192
Na3 -0.00154 0.00271 -0.00009
Na4 -0.00063 -0.00254 0.00223
Si1 -0.00647 0.00837 0.03418
Mn1 0.00467 0.00618 -0.00240
Se1 0.00999 -0.00399 0.00669
Pt1 -0.00615 0.00486 -0.01040
Pt2 -0.01198 -0.01170 -0.00213
Pb1 0.00497 -0.00800 0.00777
Pb2 0.00012 0.00308 -0.02011
Pb3 0.11654 -0.02869 0.00104
Pb4 -0.06526 -0.00048 0.00716

Pb3 moved by -0.00402 0.01445 0.00000; energy -225.713579
C1 0.01899 0.01215 0.01569
F1 -0.00094 -0.00049 -0.00135
F2 -0.00259 0.00478 -0.00470
F3 0.00440 0.00025 0.00465
F4 -0.00064 0.00248 -0.00190
F5 -0.02143 0.04305 0.01815
F6 0.00388 0.02544 -0.01037
F7 -0.00194 -0.00458 0.00145
F8 -0.00318 -0.00124 -0.00198
F9 0.00007 -0.00187 0.00072
F10 0.00097 -0.00043 -0.00412
F11 -0.00215 -0.00052 -0.00143
F12 -0.00001 0.00622 0.00467
F13 0.00390 0.00043 -0.00563
F14 0.00139 -0.00550 -0.00012
F15 -0.00352 -0.00072 -0.00142
F16 -0.00057 -0.00286 -0.00073
F17 -0.00811 0.00600 0.00256
F18 0.00296 -0.00180 -0.00051
F19 -0.00027 0.00207 0.00654
F20 -0.00053 0.00017 -0.00231
F21 -0.01089 0.00822 -0.00363
F22 0.00013 0.00170 -0.00091
F23 0.00360 -0.00320 0.00185
F24 0.00103 0.00035 -0.00108
F25 -0.00240 -0.00568 -0.00050
F26 0.00164 0.00400 -0.00053
F27 -0.00766 0.00001 -0.00696
F28 0.00108 0.00114 -0.00116
F29 0.00571 0.00472 -0.00337
F30 0.00392 0.00122 0.00367
F31 -0.00010 0.00494 0.00006
F32 0.00045 -0.00157 -0.00210
F33 0.00031 -0.00116 0.00454
F34 0.00350 -0.00675 0.00471
F35 0.00362 0.00085 -0.00204
F36 -0.00308 -0.00516 -0.00499
Na1 -0.00047 0.00078 0.00100
Na2 -0.00140 0.00815 0.00446
Na3 -0.00146 0.00688 0.00056
Na4 0.00358 0.00116 -0.00244
Si1 -0.00847 -0.00757 0.01732
Mn1 -0.01750 0.02891 -0.02393
Se1 0.00479 -0.01027 0.01031
Pt1 -0.01248 0.00670 -0.01329
Pt2 0.00560 0.01329 0.00660
Pb1 0.00444 0.00386 -0.00887
Pb2 -0.00136 -0.00534 -0.00578
Pb3 0.05905 -0.10943 0.00829
Pb4 -0.02587 -0.02370 0.00044

Pb3 moved by 0.00402 -0.01445 0.00000; energy -225.713566
C1 -0.01194 -0.01437 -0.01346
F1 0.00219 0.00099 0.00150
F2 0.00088 -0.00391 0.00448
F3 -0.00467 -0.00044 -0.00432
F4 0.00023 -0.00094 0.00277
F5 0.02467 -0.04444 -0.02035
F6 -0.00446 -0.02885 0.01207
F7 0.00131 0.00432 -0.00090
F8 0.00028 -0.00017 0.00301
F9 -0.00095 0.00262 -0.00041
F10 0.00025 0.00082 0.00258
F11 0.00107 -0.00046 0.00134
F12 -0.00055 -0.00850 -0.00483
F13 -0.00368 -0.00053 0.00604
F14 -0.00174 0.00457 -0.00039
F15 0.00382 0.00057 0.00013
F16 0.00141 0.00346 0.00081
F17 0.00839 -0.00505 -0.00345
F18 -0.00371 0.00253 -0.00159
F19 0.00004 -0.00273 -0.00666
F20 -0.00030 0.00075 0.00107
F21 0.01053 -0.00853 0.00441
F22 -0.00064 -0.00213 0.00054
F23 -0.00488 0.00285 -0.00137
F24 -0.00154 -0.00014 -0.00030
F25 0.00177 0.00427 0.00048
F26 -0.00120 -0.00148 0.00018
F27 0.00587 0.00229 0.00702
F28 0.00181 -0.00026 0.00156
F29 -0.00594 -0.00493 0.00338
F30 -0.00354 -0.00167 -0.00349
F31 0.00104 -0.00247 -0.00087
F32 0.00034 0.00118 0.00240
F33 0.00016 0.00113 -0.00497
F34 -0.00314 0.00562 -0.00365
F35 -0.00348 -0.00048 0.00120
F36 0.00066 0.00786 0.00114
Na1 -0.00028 -0.00088 -0.00078
Na2 0.00330 -0.00905 -0.00423
Na3 0.00174 -0.00655 -0.00139
Na4 -0.00302 0.00130 0.00294
Si1 0.00799 0.00579 -0.01398
Mn1 0.01632 -0.02580 0.02476
Se1 -0.00320 0.00534 -0.00656
Pt1 0.01268 -0.00856 0.01431
Pt2 -0.00718 -0.01071 -0.00587
Pb1 -0.00422 -0.00450 0.00786
Pb2 0.00151 0.00528 0.00420
Pb3 -0.06080 0.11339 -0.00879
Pb4 0.02482 0.02165 0.00061

Pb3 moved by -0.00372 -0.00652 0.01299; energy -225.713723
C1 0.00019 -0.00294 -0.01263
F1 0.00292 0.00132 0.00448
F2 0.00220 -0.00301 -0.00078
F3 -0.00076 0.00068 0.00052
F4 -0.00011 -0.00333 -0.00086
F5 -0.00252 0.00354 0.01261
F6 -0.00995 -0.01980 0.01175
F7 0.00184 0.00435 -0.00097
F8 -0.00211 -0.00294 0.00440
F9 -0.00082 0.00259 -0.00030
F10 0.00290 -0.00282 -0.00647
F11 -0.00460 -0.00178 -0.00289
F12 -0.00241 -0.00591 0.00334
F13 0.00261 -0.00665 0.00165
F14 -0.00236 0.00282 0.00379
F15 0.00029 0.00025 0.00126
F16 0.00160 0.00069 0.00215
F17 0.01052 0.00383 -0.00506
F18 -0.00597 0.00104 0.00798
F19 0.00021 -0.00055 -0.00740
F20 0.00044 -0.00103 -0.00519
F21 0.00114 -0.00275 0.01522
F22 0.00141 0.00492 -0.00950
F23 -0.00601 0.00439 -0.00314
F24 0.00121 -0.00070 -0.00091
F25 -0.00089 -0.00069 0.00078
F26 -0.00053 -0.00003 -0.00072
F27 0.00218 0.00135 0.00518
F28 0.00364 -0.00042 -0.00201
F29 -0.00237 -0.00568 0.00674
F30 -0.00345 -0.00064 -0.00137
F31 0.00117 0.00302 -0.00506
F32 0.00031 0.00001 -0.00094
F33 -0.00091 0.00312 -0.00574
F34 -0.00375 0.00594 -0.00514
F35 0.00285 -0.00167 -0.00300
F36 -0.00068 0.00353 0.00015
Na1 0.00008 0.00127 0.00382
Na2 0.00160 0.00116 -0.00222
Na3 -0.00063 -0.00175 -0.00418
Na4 -0.00387 -0.00352 0.00399
Si1 -0.02470 0.01199 0.02759
Mn1 0.01963 -0.02795 0.02084
Se1 0.00040 0.00458 0.01686
Pt1 0.01778 -0.01318 0.01147
Pt2 -0.00115 0.00398 -0.00566
Pb1 -0.00291 -0.01393 0.02017
Pb2 0.01138 -0.00055 0.01530
Pb3 0.01566 0.04771 -0.09109
Pb4 -0.02270 0.00614 -0.01866

Pb3 moved by 0.00372 0.00652 -0.01299; energy -225.713742
C1 0.00650 0.00058 0.01451
F1 -0.00166 -0.00079 -0.00432
F2 -0.00388 0.00382 0.00103
F3 0.00044 -0.00083 -0.00033
F4 -0.00032 0.00495 0.00168
F5 0.00370 -0.00328 -0.01331
F6 0.00948 0.01635 -0.01044
F7 -0.00248 -0.00459 0.00155
F8 -0.00076 0.00150 -0.00328
F9 -0.00005 -0.00187 0.00057
F10 -0.00163 0.00313 0.00488
F11 0.00355 0.00081 0.00282
F12 0.00199 0.00385 -0.00325
F13 -0.00241 0.00634 -0.00106
F14 0.00198 -0.00374 -0.00419
F15 0.00010 -0.00042 -0.00254
F16 -0.00081 -0.00012 -0.00209
F17 -0.01019 -0.00279 0.00399
F18 0.00518 0.00002 -0.01087
F19 -0.00049 -0.00005 0.00734
F20 -0.00128 0.00197 0.00397
F21 -0.00131 0.00243 -0.01430
F22 -0.00186 -0.00532 0.00907
F23 0.00477 -0.00478 0.00363
F24 -0.00170 0.00092 -0.00048
F25 0.00026 -0.00076 -0.00085
F26 0.00097 0.00255 0.00035
F27 -0.00384 0.00088 -0.00497
F28 -0.00080 0.00132 0.00240
F29 0.00168 0.00527 -0.00634
F30 0.00382 0.00019 0.00161
F31 -0.00024 -0.00052 0.00426
F32 0.00047 -0.00042 0.00120
F33 0.00139 -0.00312 0.00522
F34 0.00409 -0.00703 0.00620
F35 -0.00268 0.00198 0.00215
F36 -0.00171 -0.00076 -0.00394
Na1 -0.00083 -0.00137 -0.00360
Na2 0.00025 -0.00191 0.00255
Na3 0.00095 0.00205 0.00333
Na4 0.00440 0.00588 -0.00350
Si1 0.02370 -0.01319 -0.02397
Mn1 -0.02071 0.03097 -0.02027
Se1 0.00123 -0.00974 -0.01314
Pt1 -0.01779 0.01143 -0.01022
Pt2 -0.00029 -0.00131 0.00648
Pb1 0.00318 0.01348 -0.02127
Pb2 -0.01104 0.00047 -0.01682
Pb3 -0.01486 -0.04586 0.08891
Pb4 0.02147 -0.00855 0.01979

Pb4 moved by 0.01500 0.00002 0.00000; energy -225.713470
C1 0.00345 -0.00747 -0.00093
F1 -0.00224 0.00737 0.00303
F2 -0.00720 0.00025 0.00029
F3 -0.00375 -0.00417 0.00636
F4 -0.00119 -0.00025 -0.00078
F5 0.03758 0.02748 0.01295
F6 -0.00299 -0.00312 0.00323
F7 -0.00162 -0.00097 -0.00014
F8 -0.00159 0.00068 0.00058
F9 -0.00477 -0.00418 -0.00032
F10 0.00059 0.00028 -0.00115
F11 -0.00572 -0.00097 -0.00090
F12 -0.00739 0.00103 -0.00013
F13 -0.00159 -0.00250 -0.00173
F14 -0.00081 -0.00238 0.00050
F15 0.00038 0.00142 -0.00012
F16 -0.00244 0.00085 -0.00056
F17 0.02473 -0.01271 0.00306
F18 -0.00490 0.00164 -0.00246
F19 0.00006 -0.00048 0.00054
F20 -0.00086 0.00002 -0.00206
F21 0.01289 -0.00503 -0.00667
F22 -0.00201 0.00191 -0.00604
F23 0.00112 -0.00055 0.00125
F24 0.00210 0.00710 0.00234
F25 0.00154 0.00347 0.00098
F26 -0.00131 -0.00567 0.00300
F27 -0.00055 0.00246 0.00103
F28 0.00051 -0.00051 -0.00329
F29 -0.00677 -0.00533 -0.00553
F30 0.00143 -0.00195 0.00257
F31 -0.00019 0.00307 -0.00170
F32 -0.00096 0.00155 0.00532
F33 0.00008 -0.00254 0.00611
F34 0.00085 -0.00183 0.00200
F35 0.00458 -0.00046 -0.00278
F36 -0.00095 0.00369 -0.00154
Na1 -0.00154 -0.00065 -0.00333
Na2 0.00111 0.00749 0.00260
Na3 -0.00002 0.00302 0.00166
Na4 0.00134 -0.00154 0.00350
Si1 0.00493 0.00622 0.01910
Mn1 0.00054 0.00700 -0.00457
Se1 0.01275 -0.00226 0.01055
Pt1 0.01262 0.01378 -0.01374
Pt2 0.00629 -0.01601 -0.01049
Pb1 0.00422 -0.01280 0.01202
Pb2 -0.00202 0.00262 -0.01391
Pb3 0.06509 -0.00856 -0.01125
Pb4 -0.13543 0.00049 -0.00832

Pb4 moved by -0.01500 -0.00002 0.00000; energy -225.713455
C1 0.00339 0.00524 0.00289
F1 0.00358 -0.00686 -0.00289
F2 0.00553 0.00056 -0.00068
F3 0.00361 0.00405 -0.00607
F4 0.00076 0.00180 0.00164
F5 -0.04069 -0.02920 -0.01450
F6 0.00223 0.00244 -0.00348
F7 0.00102 0.00072 0.00071
F8 -0.00130 -0.00214 0.00053
F9 0.00391 0.00495 0.00061
F10 0.00066 0.00006 -0.00044
F11 0.00464 -0.00001 0.00083
F12 0.00708 -0.00284 0.00030
F13 0.00179 0.00224 0.00221
F14 0.00045 0.00146 -0.00091
F15 -0.00005 -0.00159 -0.00114
F16 0.00329 -0.00027 0.00064
F17 -0.02587 0.01515 -0.00476
F18 0.00420 -0.00102 0.00055
F19 -0.00029 -0.00018 -0.00066
F20 0.00001 0.00090 0.00083
F21 -0.01423 0.00499 0.00847
F22 0.00152 -0.00229 0.00556
F23 -0.00239 0.00021 -0.00078
F24 -0.00245 -0.00700 -0.00375
F25 -0.00207 -0.00476 -0.00103
F26 0.00189 0.00824 -0.00345
F27 -0.00117 -0.00030 -0.00087
F28 0.00226 0.00139 0.00368
F29 0.00681 0.00498 0.00552
F30 -0.00110 0.00148 -0.00231
F31 0.00113 -0.00062 0.00090
F32 0.00175 -0.00194 -0.00505
F33 0.00039 0.00254 -0.00659
F34 -0.00057 0.00081 -0.00102
F35 -0.00441 0.00078 0.00190
F36 -0.00145 -0.00096 -0.00227
Na1 0.00076 0.00056 0.00358
Na2 0.00078 -0.00838 -0.00232
Na3 0.00032 -0.00270 -0.00251
Na4 -0.00077 0.00395 -0.00301
Si1 -0.00558 -0.00760 -0.01543
Mn1 -0.00166 -0.00377 0.00517
Se1 -0.01106 -0.00268 -0.00688
Pt1 -0.01245 -0.01562 0.01483
Pt2 -0.00812 0.01832 0.01125
Pb1 -0.00401 0.01219 -0.01298
Pb2 0.00224 -0.00280 0.01252
Pb3 -0.06488 0.00796 0.01083
Pb4 0.14056 -0.00240 0.00993

Pb4 moved by -0.00402 0.01445 0.00000; energy -225.713763
C1 -0.00533 0.01034 0.00831
F1 0.00572 -0.00359 -0.00486
F2 0.00162 0.00054 -0.00012
F3 -0.00106 0.00531 0.00423
F4 -0.00068 0.00337 -0.00135
F5 0.00196 0.01862 0.00342
F6 -0.00041 0.00224 0.00032
F7 -0.00059 -0.00102 0.00086
F8 -0.00028 -0.00155 -0.00096
F9 -0.00067 -0.00274 -0.00047
F10 -0.00019 -0.00140 -0.00364
F11 0.00033 0.00026 -0.00066
F12 0.00289 0.00010 0.00030
F13 -0.00075 0.00178 -0.00155
F14 -0.00133 -0.00158 0.00270
F15 0.00554 -0.00310 -0.00343
F16 0.00786 -0.00608 0.00283
F17 -0.02165 0.02744 -0.00555
F18 0.00105 0.00119 -0.00048
F19 -0.00125 0.00144 0.00357
F20 -0.00028 0.00056 -0.00182
F21 -0.00457 0.01052 0.00484
F22 0.00080 -0.00219 0.00418
F23 -0.00102 -0.00241 0.00157
F24 0.00829 0.00446 0.00649
F25 -0.00219 -0.00880 -0.00199
F26 -0.00048 0.00667 -0.00410
F27 0.00018 -0.00046 -0.00125
F28 0.00016 0.00341 -0.00009
F29 0.00224 0.00474 0.00331
F30 -0.00359 -0.00008 0.00411
F31 0.00086 0.00471 -0.00026
F32 0.00253 -0.00402 -0.00812
F33 -0.00035 -0.00094 0.00443
F34 0.00032 -0.00092 0.00119
F35 -0.00197 0.00101 -0.00130
F36 -0.00034 -0.00439 -0.00353
Na1 -0.00081 -0.00255 0.00478
Na2 0.00500 0.00567 0.00238
Na3 0.00165 0.00570 0.00068
Na4 -0.00103 0.00231 -0.00520
Si1 0.00129 -0.00376 -0.00046
Mn1 0.00343 0.00246 -0.00647
Se1 0.00016 -0.01093 0.00564
Pt1 0.00716 0.00525 -0.01191
Pt2 -0.02401 0.02887 0.01243
Pb1 -0.00668 0.01667 -0.01944
Pb2 -0.00101 -0.00194 0.00451
Pb3 -0.01763 -0.02106 -0.00081
Pb4 0.03908 -0.09020 0.00284

Pb4 moved by 0.00402 -0.01445 0.00000; energy -225.713801
C1 0.01193 -0.01263 -0.00624
F1 -0.00445 0.00390 0.00513
F2 -0.00325 0.00030 -0.00017
F3 0.00099 -0.00520 -0.00401
F4 0.00025 -0.00184 0.00219
F5 -0.00125 -0.01800 -0.00407
F6 -0.00034 -0.00304 -0.00048
F7 -0.00003 0.00075 -0.00030
F8 -0.00258 0.00015 0.00201
F9 -0.00017 0.00353 0.00076
F10 0.00144 0.00177 0.00213
F11 -0.00144 -0.00126 0.00057
F12 -0.00326 -0.00214 -0.00019
F13 0.00095 -0.00195 0.00207
F14 0.00100 0.00064 -0.00315
F15 -0.00508 0.00292 0.00211
F16 -0.00718 0.00671 -0.00280
F17 0.01938 -0.02430 0.00329
F18 -0.00175 -0.00051 -0.00149
F19 0.00102 -0.00211 -0.00367
F20 -0.00056 0.00036 0.00058
F21 0.00367 -0.01081 -0.00359
F22 -0.00128 0.00176 -0.00453
F23 -0.00031 0.00207 -0.00107
F24 -0.00883 -0.00492 -0.00851
F25 0.00161 0.00747 0.00197
F26 0.00098 -0.00414 0.00365
F27 -0.00185 0.00264 0.00142
F28 0.00269 -0.00254 0.00047
F29 -0.00228 -0.00503 -0.00323
F30 0.00399 -0.00042 -0.00389
F31 0.00009 -0.00222 -0.00055
F32 -0.00177 0.00367 0.00851
F33 0.00082 0.00093 -0.00493
F34 -0.00001 -0.00013 -0.00019
F35 0.00209 -0.00066 0.00048
F36 -0.00203 0.00714 -0.00029
Na1 0.00006 0.00250 -0.00461
Na2 -0.00321 -0.00650 -0.00210
Na3 -0.00128 -0.00540 -0.00149
Na4 0.00164 0.00015 0.00575
Si1 -0.00195 0.00215 0.00368
Mn1 -0.00465 0.00089 0.00703
Se1 0.00153 0.00597 -0.00185
Pt1 -0.00687 -0.00725 0.01310
Pt2 0.02293 -0.02673 -0.01186
Pb1 0.00676 -0.01724 0.01826
Pb2 0.00124 0.00181 -0.00610
Pb3 0.01847 0.02023 0.00025
Pb4 -0.03785 0.08652 0.00009

Pb4 moved by -0.00372 -0.00652 0.01299; energy -225.713971
C1 0.00341 0.00035 -0.00336
F1 -0.00266 0.00246 0.00682
F2 0.00026 -0.00036 -0.00249
F3 0.00064 -0.00327 -0.00025
F4 -0.00029 -0.00235 0.00072
F5 -0.00848 -0.01109 0.00479
F6 0.00080 0.00103 -0.00082
F7 0.00203 0.00191 -0.00009
F8 -0.00148 -0.00254 0.00153
F9 0.00486 0.00866 0.00153
F10 -0.00004 -0.00153 -0.00377
F11 -0.00100 -0.00167 -0.00203
F12 0.00266 -0.00108 0.00262
F13 -0.00034 -0.00343 0.00082
F14 0.00092 0.00157 -0.00032
F15 -0.00059 -0.00051 0.00046
F16 0.00194 0.00068 0.00144
F17 0.00779 -0.01432 0.01141
F18 0.00118 -0.00139 0.00123
F19 0.00180 0.00012 -0.00453
F20 -0.00093 -0.00095 -0.00399
F21 -0.00364 0.00154 0.01213
F22 -0.00149 0.00280 -0.00606
F23 -0.00099 0.00291 -0.00291
F24 0.00086 -0.00171 0.00551
F25 0.00023 0.00147 0.00134
F26 0.00509 0.00712 0.00963
F27 -0.00032 0.00124 0.00187
F28 -0.00780 -0.00242 -0.00343
F29 0.00028 -0.00326 0.00103
F30 0.00700 0.00597 -0.00611
F31 -0.00016 0.00059 -0.00211
F32 0.00049 0.00034 0.00185
F33 -0.00021 0.00403 -0.00740
F34 -0.00064 0.00214 -0.00300
F35 -0.00201 -0.00103 -0.00436
F36 -0.00116 0.00196 -0.00143
Na1 -0.00124 0.00420 0.00624
Na2 0.00029 -0.00472 -0.00373
Na3 -0.00002 -0.00175 -0.00366
Na4 0.00195 -0.00162 0.00441
Si1 0.00496 0.00507 0.01475
Mn1 -0.00861 -0.00920 0.00832
Se1 0.01011 0.00511 0.00571
Pt1 -0.01911 -0.02564 0.01062
Pt2 -0.00325 0.00130 -0.01163
Pb1 0.00509 -0.01092 0.01246
Pb2 -0.00250 -0.00447 0.02285
Pb3 -0.02137 0.01024 -0.01791
Pb4 0.02568 0.03640 -0.05657

Pb4 moved by 0.00372 0.00652 -0.01299; energy -225.713937
C1 0.00338 -0.00262 0.00525
F1 0.00396 -0.00208 -0.00663
F2 -0.00188 0.00119 0.00220
F3 -0.00081 0.00323 0.00050
F4 -0.00015 0.00393 0.00009
F5 0.00890 0.01160 -0.00554
F6 -0.00149 -0.00183 0.00070
F7 -0.00259 -0.00214 0.00068
F8 -0.00140 0.00109 -0.00041
F9 -0.00584 -0.00805 -0.00127
F10 0.00127 0.00188 0.00219
F11 -0.00011 0.00071 0.00196
F12 -0.00296 -0.00088 -0.00253
F13 0.00053 0.00322 -0.00029
F14 -0.00127 -0.00249 -0.00005
F15 0.00094 0.00034 -0.00171
F16 -0.00110 -0.00014 -0.00136
F17 -0.00823 0.01577 -0.01247
F18 -0.00195 0.00207 -0.00321
F19 -0.00201 -0.00079 0.00444
F20 0.00010 0.00187 0.00277
F21 0.00214 -0.00145 -0.01015
F22 0.00098 -0.00321 0.00566
F23 -0.00028 -0.00328 0.00338
F24 -0.00127 0.00176 -0.00700
F25 -0.00082 -0.00286 -0.00141
F26 -0.00438 -0.00441 -0.01106
F27 -0.00138 0.00094 -0.00167
F28 0.01079 0.00336 0.00383
F29 -0.00026 0.00300 -0.00088
F30 -0.00648 -0.00633 0.00627
F31 0.00110 0.00190 0.00129
F32 0.00032 -0.00076 -0.00162
F33 0.00067 -0.00405 0.00692
F34 0.00095 -0.00317 0.00403
F35 0.00209 0.00135 0.00348
F36 -0.00124 0.00078 -0.00237
Na1 0.00048 -0.00439 -0.00606
Na2 0.00159 0.00398 0.00404
Na3 0.00033 0.00206 0.00281
Na4 -0.00133 0.00403 -0.00394
Si1 -0.00549 -0.00657 -0.01140
Mn1 0.00721 0.01239 -0.00788
Se1 -0.00854 -0.01017 -0.00189
Pt1 0.01976 0.02422 -0.00943
Pt2 0.00152 0.00140 0.01251
Pb1 -0.00495 0.01035 -0.01338
Pb2 0.00260 0.00441 -0.02417
Pb3 0.02217 -0.01101 0.01706
Pb4 -0.02561 -0.04020 0.05784
```

The force constants are Φ(iα, jβ) = −ΔF(jβ)/Δu(iα), with the forces at rest taken off. In the first cell the force on C1 changes by -0.76851 eV/Å along its shift, so its spring that way is 0.76851/0.015 = 51.234 eV/Å² from this one sense. The two senses are averaged, and symmetry supplies the other atoms.

An exact Φ is symmetric, and each row sums to zero over the atoms, since moving the whole crystal costs nothing. The raw one is asymmetric by 0.0014 eV/Å² in root mean square and 0.042 at most, and its sums miss zero by up to 0.0072. Both faults were taken out. That repair, weighted by the masses and applied to a mode's eigenvector, measures the mode's noise, which is taken as no less than the root-mean-square asymmetry divided by the mode's mean mass, weighted by the squared displacements. For the lowest mode its size is 8.03e-05 eV/Å²/amu, which is worth 521.47 × √8.03e-05 = 4.7 cm⁻¹. A mode whose frequency is under its own noise can't be told from zero.

Each site's own block of Φ gives the springs that hold it when all other atoms stand still, and the frequencies at which it would rattle alone:

| Site | Atoms | Principal springs (eV/Å²) | Lone frequencies (cm⁻¹) |
| --- | --- | --- | --- |
| C1 | 1 | 50.06 52.38 55.01 | 1065 1089 1116 |
| F1 | 1 | 2.71 3.22 22.60 | 197 215 569 |
| F2 | 1 | 5.95 6.05 18.39 | 292 294 513 |
| F3 | 1 | 2.60 4.32 21.26 | 193 249 552 |
| F4 | 1 | 3.03 4.65 14.10 | 208 258 449 |
| F5 | 1 | 2.12 6.11 8.11 | 174 296 341 |
| F6 | 1 | 3.35 4.18 17.86 | 219 245 506 |
| F7 | 1 | 4.06 6.00 19.52 | 241 293 529 |
| F8 | 1 | 8.33 9.36 41.71 | 345 366 773 |
| F9 | 1 | 2.47 3.19 21.01 | 188 214 548 |
| F10 | 1 | 5.47 6.18 26.42 | 280 297 615 |
| F11 | 1 | 2.13 4.42 16.46 | 175 251 485 |
| F12 | 1 | 2.54 3.56 19.91 | 191 226 534 |
| F13 | 1 | 5.39 5.70 23.25 | 278 286 577 |
| F14 | 1 | 4.30 4.55 18.40 | 248 255 513 |
| F15 | 1 | 7.75 8.78 37.41 | 333 355 732 |
| F16 | 1 | 3.01 3.29 21.73 | 208 217 558 |
| F17 | 1 | 1.95 2.33 8.01 | 167 183 339 |
| F18 | 1 | 3.19 4.82 21.24 | 214 263 551 |
| F19 | 1 | 3.54 4.47 14.86 | 225 253 461 |
| F20 | 1 | 5.93 6.47 26.64 | 291 304 618 |
| F21 | 1 | 3.20 4.36 5.67 | 214 250 285 |
| F22 | 1 | 5.48 7.23 19.28 | 280 322 525 |
| F23 | 1 | 3.08 3.78 21.70 | 210 233 557 |
| F24 | 1 | 3.16 4.66 21.15 | 213 258 550 |
| F25 | 1 | 2.33 4.04 20.53 | 183 240 542 |
| F26 | 1 | 2.66 3.88 21.96 | 195 236 561 |
| F27 | 1 | 8.29 8.92 38.73 | 344 357 745 |
| F28 | 1 | 2.70 3.77 15.77 | 197 232 475 |
| F29 | 1 | 6.07 6.58 17.41 | 295 307 499 |
| F30 | 1 | 4.07 4.51 15.40 | 241 254 470 |
| F31 | 1 | 3.03 5.38 8.94 | 208 278 358 |
| F32 | 1 | 2.98 3.31 20.21 | 206 218 538 |
| F33 | 1 | 2.88 4.17 22.71 | 203 244 570 |
| F34 | 1 | 2.85 3.77 22.17 | 202 232 563 |
| F35 | 1 | 5.19 6.04 21.52 | 273 294 555 |
| F36 | 1 | 7.95 8.66 41.85 | 337 352 774 |
| Na1 | 1 | 2.30 2.94 4.81 | 165 187 238 |
| Na2 | 1 | 0.90 3.27 4.61 | 103 197 233 |
| Na3 | 1 | 1.78 2.80 5.84 | 145 182 263 |
| Na4 | 1 | 0.58 2.35 4.08 | 83 167 220 |
| Si1 | 1 | 34.94 39.10 41.12 | 582 615 631 |
| Mn1 | 1 | 37.82 41.39 43.05 | 433 453 462 |
| Se1 | 1 | 25.98 30.89 37.34 | 299 326 359 |
| Pt1 | 1 | 49.07 56.07 57.12 | 262 280 282 |
| Pt2 | 1 | 50.92 53.72 54.84 | 266 274 276 |
| Pb1 | 1 | 3.04 5.23 7.26 | 63 83 98 |
| Pb2 | 1 | 4.47 5.05 6.66 | 77 81 93 |
| Pb3 | 1 | 5.44 6.72 9.59 | 84 94 112 |
| Pb4 | 1 | 4.53 6.09 9.28 | 77 89 110 |

### The modes

Dividing Φ by the square roots of the two masses gives the dynamical matrix, whose eigenvalues are the squared frequencies. Three are the crystal's rigid translations, which leaves 147 optical modes. The matrix was first split by the point group's representations, so that each mode has a label however close two frequencies lie. By symmetry the optical modes are 147A, allowed in both Raman and infrared spectra.

For the highest mode the eigenvalue is 5.6950 eV/Å²/amu, and 521.47 × √5.6950 = 1244.5 cm⁻¹. These are transverse frequencies, without the field of a long polar wave. The number of atoms that take part is the inverse of the sum of the squares of their shares of the kinetic energy.

| Mode | cm⁻¹ | THz | Symmetry | Allowed in | Atoms taking part | Kinetic energy and motion |
| --- | --- | --- | --- | --- | --- | --- |
| 1 | 25.9 | 0.78 | A | Raman and infrared | 12.3 | Pb 35%, F 32%, Na 19% |
| 2 | 34.0 | 1.02 | A | Raman and infrared | 13.7 | F 42%, Pb 37% |
| 3 | 37.3 | 1.12 | A | Raman and infrared | 9.3 | Pb 39%, F 34%, Na 15% |
| 4 | 39.3 | 1.18 | A | Raman and infrared | 11.6 | F 42%, Pb 39% |
| 5 | 44.3 | 1.33 | A | Raman and infrared | 11.2 | F 42%, Pb 36% |
| 6 | 46.2 | 1.39 | A | Raman and infrared | 16.3 | Pb 42%, F 42% |
| 7 | 49.6 | 1.49 | A | Raman and infrared | 15.9 | F 39%, Pb 30%, Pt 18% |
| 8 | 52.2 | 1.57 | A | Raman and infrared | 10.2 | Pb 56%, F 25% |
| 9 | 52.8 | 1.58 | A | Raman and infrared | 14.0 | F 41%, Pb 35% |
| 10 | 57.5 | 1.72 | A | Raman and infrared | 18.1 | F 42%, Pb 37% |
| 11 | 58.5 | 1.75 | A | Raman and infrared | 19.5 | F 44%, Pb 29% |
| 12 | 60.5 | 1.81 | A | Raman and infrared | 10.1 | Pb 48%, F 32% |
| 13 | 62.5 | 1.87 | A | Raman and infrared | 18.2 | F 54%, Pb 22%, Pt 16% |
| 14 | 64.2 | 1.92 | A | Raman and infrared | 17.8 | F 47%, Pb 25% |
| 15 | 66.7 | 2.00 | A | Raman and infrared | 26.0 | F 62% |
| 16 | 67.2 | 2.01 | A | Raman and infrared | 21.6 | F 54% |
| 17 | 71.0 | 2.13 | A | Raman and infrared | 21.1 | F 44%, Pb 27% |
| 18 | 74.0 | 2.22 | A | Raman and infrared | 16.7 | F 38%, Pb 34%, Pt 16% |
| 19 | 74.1 | 2.22 | A | Raman and infrared | 18.4 | F 48%, Pb 34% |
| 20 | 76.1 | 2.28 | A | Raman and infrared | 21.1 | F 54%, Pb 29% |
| 21 | 78.6 | 2.36 | A | Raman and infrared | 17.7 | F 53%, Pt 20%, Pb 16% |
| 22 | 80.0 | 2.40 | A | Raman and infrared | 27.7 | F 58% |
| 23 | 80.9 | 2.43 | A | Raman and infrared | 20.7 | F 50%, Pb 28% |
| 24 | 84.8 | 2.54 | A | Raman and infrared | 23.2 | F 55%, Pb 23% |
| 25 | 88.5 | 2.65 | A | Raman and infrared | 15.3 | F 45%, Pb 19%, Na 19% |
| 26 | 89.8 | 2.69 | A | Raman and infrared | 19.3 | F 58%, Pb 28% |
| 27 | 93.8 | 2.81 | A | Raman and infrared | 17.8 | F 62%, Na 21% |
| 28 | 94.9 | 2.84 | A | Raman and infrared | 23.9 | F 58%, Pb 16% |
| 29 | 96.1 | 2.88 | A | Raman and infrared | 24.0 | F 71%, Pb 17% |
| 30 | 97.6 | 2.93 | A | Raman and infrared | 28.1 | F 71% |
| 31 | 98.5 | 2.95 | A | Raman and infrared | 28.5 | F 64% |
| 32 | 101.4 | 3.04 | A | Raman and infrared | 27.3 | F 66%, Pb 15% |
| 33 | 104.4 | 3.13 | A | Raman and infrared | 16.3 | F 65% |
| 34 | 105.5 | 3.16 | A | Raman and infrared | 29.4 | F 75% |
| 35 | 109.3 | 3.28 | A | Raman and infrared | 14.8 | F 56%, Pb 32% |
| 36 | 110.8 | 3.32 | A | Raman and infrared | 14.8 | F 77% |
| 37 | 112.7 | 3.38 | A | Raman and infrared | 26.6 | F 81% |
| 38 | 116.9 | 3.50 | A | Raman and infrared | 19.6 | F 74% |
| 39 | 119.0 | 3.57 | A | Raman and infrared | 20.0 | F 65%, Pb 20% |
| 40 | 119.8 | 3.59 | A | Raman and infrared | 28.0 | F 66%, Pb 17% |
| 41 | 122.3 | 3.67 | A | Raman and infrared | 19.2 | F 72% |
| 42 | 127.1 | 3.81 | A | Raman and infrared | 27.3 | F 72% |
| 43 | 130.1 | 3.90 | A | Raman and infrared | 19.2 | F 66%, Na 22% |
| 44 | 131.5 | 3.94 | A | Raman and infrared | 26.1 | F 76% |
| 45 | 141.8 | 4.25 | A | Raman and infrared | 7.6 | F 85% |
| 46 | 146.5 | 4.39 | A | Raman and infrared | 18.5 | F 75%, Na 15% |
| 47 | 148.8 | 4.46 | A | Raman and infrared | 22.5 | F 69% |
| 48 | 150.2 | 4.50 | A | Raman and infrared | 24.5 | F 83% |
| 49 | 161.1 | 4.83 | A | Raman and infrared | 6.0 | Na 62%, F 32% |
| 50 | 166.0 | 4.98 | A | Raman and infrared | 8.6 | F 52%, Na 45% |
| 51 | 170.0 | 5.10 | A | Raman and infrared | 9.4 | F 68%, Na 24% |
| 52 | 176.5 | 5.29 | A | Raman and infrared | 7.6 | Na 55%, F 40% |
| 53 | 178.7 | 5.36 | A | Raman and infrared | 15.1 | F 71%, Na 24% |
| 54 | 184.0 | 5.52 | A | Raman and infrared | 10.9 | F 64%, Na 32% |
| 55 | 185.7 | 5.57 | A | Raman and infrared | 13.4 | F 51%, Na 46% |
| 56 | 187.4 | 5.62 | A | Raman and infrared | 5.5 | F 76%, Na 18% |
| 57 | 193.0 | 5.78 | A | Raman and infrared | 17.2 | F 75%, Na 20% |
| 58 | 195.8 | 5.87 | A | Raman and infrared | 13.9 | F 62%, Na 32% |
| 59 | 201.0 | 6.03 | A | Raman and infrared | 13.6 | F 82%, Na 16% |
| 60 | 204.8 | 6.14 | A | Raman and infrared | 16.0 | F 67%, Na 31% |
| 61 | 206.8 | 6.20 | A | Raman and infrared | 12.0 | F 73%, Na 25% |
| 62 | 210.6 | 6.31 | A | Raman and infrared | 15.7 | F 80%, Na 17% |
| 63 | 212.9 | 6.38 | A | Raman and infrared | 14.0 | F 82% |
| 64 | 217.2 | 6.51 | A | Raman and infrared | 13.8 | F 83% |
| 65 | 219.5 | 6.58 | A | Raman and infrared | 15.9 | F 77%, Na 21% |
| 66 | 220.8 | 6.62 | A | Raman and infrared | 10.8 | F 76%, Na 20% |
| 67 | 225.1 | 6.75 | A | Raman and infrared | 8.4 | F 50%, Na 46% |
| 68 | 229.1 | 6.87 | A | Raman and infrared | 14.4 | F 82% |
| 69 | 234.6 | 7.03 | A | Raman and infrared | 11.9 | F 94% |
| 70 | 235.5 | 7.06 | A | Raman and infrared | 13.7 | F 84% |
| 71 | 240.1 | 7.20 | A | Raman and infrared | 18.9 | F 90% |
| 72 | 243.3 | 7.29 | A | Raman and infrared | 13.3 | F 92% |
| 73 | 243.8 | 7.31 | A | Raman and infrared | 13.4 | F 89% |
| 74 | 247.3 | 7.41 | A | Raman and infrared | 16.2 | F 87% |
| 75 | 248.9 | 7.46 | A | Raman and infrared | 16.8 | F 88% |
| 76 | 254.0 | 7.62 | A | Raman and infrared | 18.7 | F 91% |
| 77 | 256.9 | 7.70 | A | Raman and infrared | 17.3 | F 75%, Na 22% |
| 78 | 259.0 | 7.77 | A | Raman and infrared | 21.9 | F 94% |
| 79 | 261.8 | 7.85 | A | Raman and infrared | 18.4 | F 84% |
| 80 | 266.4 | 7.99 | A | Raman and infrared | 16.0 | F 90% |
| 81 | 266.6 | 7.99 | A | Raman and infrared | 13.5 | F 92% |
| 82 | 270.1 | 8.10 | A | Raman and infrared | 21.9 | F 84% |
| 83 | 271.1 | 8.13 | A | Raman and infrared | 15.9 | F 89% |
| 84 | 272.1 | 8.16 | A | Raman and infrared | 11.2 | F 95% |
| 85 | 273.4 | 8.20 | A | Raman and infrared | 14.5 | F 90% |
| 86 | 277.2 | 8.31 | A | Raman and infrared | 13.7 | F 89% |
| 87 | 280.3 | 8.40 | A | Raman and infrared | 14.8 | F 90% |
| 88 | 284.6 | 8.53 | A | Raman and infrared | 22.0 | F 87% |
| 89 | 288.9 | 8.66 | A | Raman and infrared | 10.2 | F 88% |
| 90 | 290.2 | 8.70 | A | Raman and infrared | 13.7 | F 84% |
| 91 | 293.8 | 8.81 | A | Raman and infrared | 17.7 | F 89% |
| 92 | 299.9 | 8.99 | A | Raman and infrared | 7.9 | F 97% |
| 93 | 306.8 | 9.20 | A | Raman and infrared | 9.3 | F 93% |
| 94 | 310.4 | 9.31 | A | Raman and infrared | 11.5 | F 88% |
| 95 | 315.8 | 9.47 | A | Raman and infrared | 8.5 | F 87% |
| 96 | 326.5 | 9.79 | A | Raman and infrared | 8.4 | F 75%, Na 16% |
| 97 | 327.3 | 9.81 | A | Raman and infrared | 8.1 | F 82% |
| 98 | 338.0 | 10.13 | A | Raman and infrared | 4.1 | F 92% |
| 99 | 344.3 | 10.32 | A | Raman and infrared | 7.4 | F 80% |
| 100 | 361.3 | 10.83 | A | Raman and infrared | 6.8 | F 80% |
| 101 | 370.0 | 11.09 | A | Raman and infrared | 5.1 | F 92% |
| 102 | 377.0 | 11.30 | A | Raman and infrared | 5.5 | F 94% |
| 103 | 383.7 | 11.50 | A | Raman and infrared | 4.9 | F 99% |
| 104 | 390.6 | 11.71 | A | Raman and infrared | 9.3 | F 91% |
| 105 | 392.7 | 11.77 | A | Raman and infrared | 4.6 | F 92% |
| 106 | 395.6 | 11.86 | A | Raman and infrared | 7.6 | F 83%, Se 15% |
| 107 | 402.5 | 12.07 | A | Raman and infrared | 4.9 | F 98% |
| 108 | 426.7 | 12.79 | A | Raman and infrared | 4.1 | F 100%; bends CF₄ groups |
| 109 | 446.9 | 13.40 | A | Raman and infrared | 4.1 | F 100%; bends CF₄ groups |
| 110 | 468.5 | 14.05 | A | Raman and infrared | 6.1 | F 88% |
| 111 | 470.7 | 14.11 | A | Raman and infrared | 7.3 | F 81%, Si 15% |
| 112 | 475.3 | 14.25 | A | Raman and infrared | 6.2 | F 88%; stretches Se–F |
| 113 | 478.7 | 14.35 | A | Raman and infrared | 10.0 | F 84% |
| 114 | 485.0 | 14.54 | A | Raman and infrared | 10.5 | F 90% |
| 115 | 487.7 | 14.62 | A | Raman and infrared | 11.1 | F 87% |
| 116 | 492.5 | 14.77 | A | Raman and infrared | 5.1 | F 90% |
| 117 | 496.0 | 14.87 | A | Raman and infrared | 5.0 | F 71%, Se 27%; stretches Se–F |
| 118 | 501.6 | 15.04 | A | Raman and infrared | 6.3 | F 95% |
| 119 | 537.7 | 16.12 | A | Raman and infrared | 4.0 | F 96%; stretches Se–F |
| 120 | 549.7 | 16.48 | A | Raman and infrared | 4.0 | F 82%, Pt 17% |
| 121 | 561.2 | 16.82 | A | Raman and infrared | 3.2 | F 86% |
| 122 | 567.8 | 17.02 | A | Raman and infrared | 5.3 | F 86% |
| 123 | 568.4 | 17.04 | A | Raman and infrared | 9.0 | F 89% |
| 124 | 570.0 | 17.09 | A | Raman and infrared | 9.4 | F 84% |
| 125 | 573.7 | 17.20 | A | Raman and infrared | 6.0 | F 95% |
| 126 | 575.1 | 17.24 | A | Raman and infrared | 3.5 | F 89% |
| 127 | 577.5 | 17.31 | A | Raman and infrared | 9.4 | F 91% |
| 128 | 585.5 | 17.55 | A | Raman and infrared | 5.0 | F 96% |
| 129 | 589.8 | 17.68 | A | Raman and infrared | 4.7 | F 95% |
| 130 | 594.3 | 17.82 | A | Raman and infrared | 3.6 | F 89% |
| 131 | 599.5 | 17.97 | A | Raman and infrared | 2.5 | F 96% |
| 132 | 603.1 | 18.08 | A | Raman and infrared | 4.3 | F 97% |
| 133 | 609.7 | 18.28 | A | Raman and infrared | 5.7 | F 68%, Mn 28% |
| 134 | 613.3 | 18.39 | A | Raman and infrared | 5.8 | F 87%; bends CF₄ groups |
| 135 | 621.9 | 18.64 | A | Raman and infrared | 4.5 | F 92%; bends CF₄ groups |
| 136 | 628.8 | 18.85 | A | Raman and infrared | 7.0 | F 84%; bends CF₄ groups |
| 137 | 630.8 | 18.91 | A | Raman and infrared | 5.3 | F 69%, Mn 28% |
| 138 | 651.8 | 19.54 | A | Raman and infrared | 7.4 | F 78%; stretches Si–F |
| 139 | 661.7 | 19.84 | A | Raman and infrared | 3.7 | F 69%, Mn 29% |
| 140 | 685.7 | 20.56 | A | Raman and infrared | 3.1 | F 54%, Si 44%; stretches Si–F |
| 141 | 698.1 | 20.93 | A | Raman and infrared | 2.5 | F 75%, Se 17%; stretches Se–F |
| 142 | 748.5 | 22.44 | A | Raman and infrared | 2.4 | Si 56%, F 43%; stretches Si–F |
| 143 | 786.7 | 23.59 | A | Raman and infrared | 2.2 | Si 53%, F 47%; stretches Si–F |
| 144 | 904.0 | 27.10 | A | Raman and infrared | 4.0 | F 100%; stretches C–F symmetrically |
| 145 | 1179.5 | 35.36 | A | Raman and infrared | 1.5 | C 79%, F 20%; stretches C–F out of phase |
| 146 | 1214.2 | 36.40 | A | Raman and infrared | 1.6 | C 78%, F 22%; stretches C–F out of phase |
| 147 | 1244.5 | 37.31 | A | Raman and infrared | 1.6 | C 78%, F 22%; stretches C–F out of phase |

The eigenvectors of the lowest and highest modes follow, weighted by mass and of unit length, with one partner of any degenerate set:

| Atom | 26 cm⁻¹ (A) | 34 cm⁻¹ (A) | 37 cm⁻¹ (A) | 1214 cm⁻¹ (A) | 1244 cm⁻¹ (A) |
| --- | --- | --- | --- | --- | --- |
| C1 | -0.001 -0.054 0.066 | -0.075 0.029 -0.057 | 0.047 -0.025 0.007 | -0.087 -0.191 -0.859 | 0.188 0.840 -0.203 |
| F1 | 0.051 -0.032 0.087 | -0.066 0.050 -0.029 | -0.015 0.032 0.003 | -0.001 -0.003 0.006 | 0.004 0.007 -0.013 |
| F2 | -0.013 -0.031 -0.027 | 0.031 -0.018 0.005 | 0.038 -0.108 0.098 | 0.006 0.005 0.002 | 0.006 0.006 -0.001 |
| F3 | 0.004 0.042 -0.015 | -0.030 0.028 0.040 | -0.090 -0.034 0.016 | 0.000 -0.001 -0.005 | 0.001 -0.001 0.001 |
| F4 | -0.024 -0.019 0.021 | 0.031 -0.032 -0.024 | 0.009 -0.002 -0.029 | -0.001 0.002 -0.003 | 0.000 -0.002 -0.001 |
| F5 | -0.028 0.035 -0.073 | 0.094 -0.020 0.009 | -0.002 -0.019 -0.017 | 0.001 -0.002 -0.002 | -0.002 0.003 0.001 |
| F6 | 0.084 0.009 -0.036 | 0.029 0.030 -0.005 | -0.021 -0.075 -0.042 | 0.003 -0.007 0.006 | -0.002 0.006 -0.003 |
| F7 | -0.064 0.050 -0.023 | -0.080 0.065 0.027 | 0.126 -0.077 0.049 | -0.002 0.000 0.002 | 0.006 0.002 0.001 |
| F8 | 0.022 -0.053 0.102 | -0.093 0.035 -0.075 | 0.039 -0.008 0.021 | -0.047 -0.111 0.259 | -0.066 -0.189 0.215 |
| F9 | 0.022 0.021 -0.031 | -0.073 0.026 0.004 | -0.116 -0.008 0.014 | -0.003 -0.002 -0.004 | 0.000 -0.001 0.000 |
| F10 | 0.002 -0.112 0.031 | 0.030 -0.191 0.105 | -0.010 -0.008 -0.005 | 0.001 0.002 0.001 | 0.001 0.001 -0.002 |
| F11 | 0.061 0.102 0.048 | -0.050 -0.080 0.026 | 0.017 0.027 0.039 | -0.010 -0.004 -0.012 | -0.005 -0.006 -0.005 |
| F12 | -0.037 0.005 0.022 | 0.123 -0.066 0.046 | 0.058 -0.041 0.007 | 0.001 0.002 -0.002 | 0.003 0.005 0.000 |
| F13 | 0.015 0.039 0.066 | 0.038 0.066 0.169 | 0.213 0.000 -0.019 | 0.001 -0.003 0.006 | 0.004 0.002 0.000 |
| F14 | -0.005 -0.054 0.031 | -0.070 -0.020 0.038 | 0.080 -0.012 0.007 | -0.001 0.006 0.008 | -0.006 0.002 0.001 |
| F15 | 0.003 -0.045 0.086 | -0.087 0.058 -0.063 | 0.052 -0.067 0.012 | -0.055 0.034 0.089 | -0.023 -0.059 0.017 |
| F16 | 0.037 0.004 0.035 | -0.081 -0.087 0.066 | -0.036 -0.043 0.049 | -0.001 0.002 -0.001 | 0.000 0.001 -0.002 |
| F17 | 0.031 0.060 -0.078 | -0.004 -0.020 -0.029 | -0.048 -0.022 -0.068 | 0.003 -0.006 -0.007 | -0.002 0.000 0.002 |
| F18 | 0.022 0.025 0.012 | -0.021 0.035 0.025 | -0.063 0.000 0.009 | -0.001 -0.001 -0.002 | 0.000 -0.001 0.001 |
| F19 | 0.004 0.012 -0.008 | -0.014 0.027 0.026 | 0.023 0.037 -0.044 | 0.001 0.001 -0.001 | 0.000 0.005 0.004 |
| F20 | 0.042 0.016 0.045 | -0.085 -0.024 -0.037 | -0.025 0.025 -0.020 | -0.002 -0.004 -0.013 | -0.001 -0.003 0.000 |
| F21 | 0.002 -0.032 -0.032 | 0.077 0.007 0.026 | -0.026 0.009 -0.006 | -0.001 -0.001 0.009 | -0.003 0.010 0.005 |
| F22 | -0.043 -0.063 -0.110 | 0.010 -0.120 -0.126 | -0.132 0.017 -0.023 | 0.000 0.001 -0.002 | 0.001 0.005 -0.002 |
| F23 | 0.029 0.014 -0.047 | -0.064 -0.037 0.028 | -0.100 -0.061 0.009 | 0.000 0.001 -0.002 | 0.001 0.000 -0.001 |
| F24 | -0.022 -0.072 0.086 | 0.090 0.109 -0.077 | 0.036 0.036 -0.019 | -0.001 0.001 -0.002 | -0.001 0.002 -0.001 |
| F25 | 0.058 -0.047 0.141 | -0.114 0.076 -0.066 | -0.067 0.041 0.031 | 0.006 0.009 -0.005 | 0.001 0.001 -0.006 |
| F26 | 0.035 0.006 -0.014 | 0.005 -0.029 0.033 | -0.033 -0.063 0.015 | -0.001 -0.003 -0.002 | 0.000 0.000 0.000 |
| F27 | 0.000 -0.100 0.094 | -0.081 0.026 -0.081 | 0.054 -0.029 0.013 | 0.160 0.050 0.230 | -0.042 -0.069 -0.017 |
| F28 | 0.083 -0.139 0.050 | -0.040 -0.003 -0.091 | 0.029 -0.063 -0.054 | -0.005 -0.001 -0.002 | -0.001 -0.001 0.000 |
| F29 | -0.025 0.079 -0.077 | 0.038 0.115 -0.074 | 0.085 0.013 -0.035 | 0.000 0.001 0.004 | 0.002 0.004 0.002 |
| F30 | 0.031 -0.077 0.028 | -0.004 -0.040 0.035 | 0.025 0.071 -0.042 | 0.002 -0.001 0.001 | -0.002 0.008 0.003 |
| F31 | 0.163 0.016 0.100 | -0.095 -0.036 0.002 | 0.053 0.029 0.019 | -0.002 -0.005 -0.004 | 0.001 -0.003 0.005 |
| F32 | -0.038 0.007 0.057 | 0.071 -0.029 0.021 | 0.009 -0.029 0.026 | 0.001 0.001 -0.003 | 0.002 -0.001 -0.008 |
| F33 | 0.051 -0.031 -0.017 | -0.032 -0.011 0.032 | -0.056 -0.048 0.023 | 0.000 0.002 -0.006 | -0.002 0.003 0.000 |
| F34 | -0.089 -0.050 0.037 | -0.077 -0.008 0.029 | 0.142 0.080 0.027 | 0.008 -0.009 0.004 | -0.005 -0.001 0.003 |
| F35 | -0.011 0.012 -0.013 | 0.033 -0.035 0.029 | 0.046 0.127 -0.167 | -0.002 0.000 0.002 | -0.001 0.001 0.000 |
| F36 | -0.034 -0.061 0.063 | -0.117 0.039 -0.071 | 0.093 -0.028 -0.014 | 0.005 0.174 0.102 | -0.007 -0.340 -0.050 |
| Na1 | 0.093 -0.137 0.015 | -0.067 -0.082 -0.084 | 0.040 -0.018 -0.047 | -0.004 0.001 0.005 | -0.002 0.003 0.003 |
| Na2 | -0.016 0.000 0.046 | -0.121 -0.016 0.059 | -0.077 -0.012 0.014 | 0.001 -0.002 0.002 | 0.001 -0.001 0.002 |
| Na3 | -0.033 -0.011 0.046 | -0.058 -0.030 0.129 | 0.091 -0.035 0.017 | 0.000 -0.003 -0.003 | -0.003 0.004 0.000 |
| Na4 | -0.330 -0.160 0.154 | -0.275 -0.116 0.013 | 0.353 0.000 -0.081 | 0.003 0.006 0.000 | -0.006 -0.012 -0.005 |
| Si1 | -0.017 -0.024 -0.032 | 0.037 -0.049 0.013 | 0.054 0.009 -0.028 | -0.005 -0.001 -0.008 | -0.008 -0.009 0.002 |
| Mn1 | -0.041 -0.041 0.016 | -0.081 0.024 0.047 | 0.129 0.017 -0.005 | -0.005 0.005 -0.009 | 0.004 -0.009 -0.004 |
| Se1 | 0.158 -0.026 0.129 | -0.071 -0.070 -0.035 | 0.066 0.012 -0.004 | 0.008 0.003 0.012 | 0.003 0.005 0.000 |
| Pt1 | 0.079 0.041 -0.048 | -0.131 0.012 0.103 | -0.272 -0.112 0.047 | 0.001 0.001 0.004 | 0.000 0.000 0.000 |
| Pt2 | 0.029 -0.069 0.246 | 0.001 0.021 -0.016 | -0.011 -0.006 0.051 | -0.001 -0.004 0.000 | -0.002 -0.002 0.006 |
| Pb1 | -0.029 0.402 -0.041 | -0.212 -0.001 -0.072 | -0.398 0.260 0.088 | 0.000 0.001 0.005 | 0.000 0.001 0.000 |
| Pb2 | 0.011 -0.154 -0.187 | 0.041 0.029 0.088 | 0.370 0.021 -0.037 | 0.001 -0.004 0.001 | 0.001 -0.006 0.003 |
| Pb3 | -0.122 -0.041 -0.029 | 0.434 0.044 -0.052 | -0.015 -0.074 -0.031 | 0.000 0.005 -0.002 | -0.002 -0.004 -0.003 |
| Pb4 | -0.066 0.121 -0.308 | 0.333 0.054 -0.073 | -0.074 0.005 -0.033 | -0.001 0.002 0.000 | 0.001 -0.002 -0.001 |

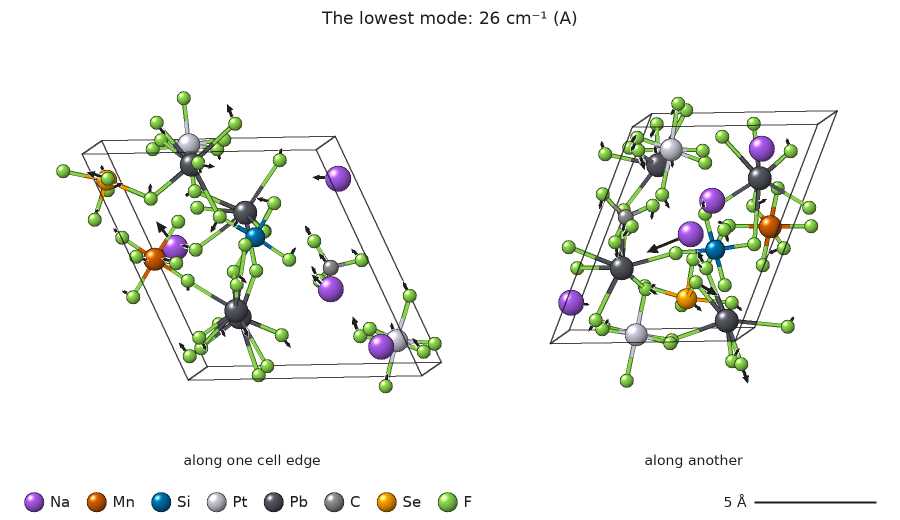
The lowest mode of polymorph F1 of Na4MnSiPt2Pb4CSeF36, at 26 cm⁻¹ (A). Its kinetic energy and motion: Pb 35%, F 32%, Na 19%. The arrows give the atoms' displacements, much enlarged and seen along two edges of the cell. Those under 15% of the largest are left out.

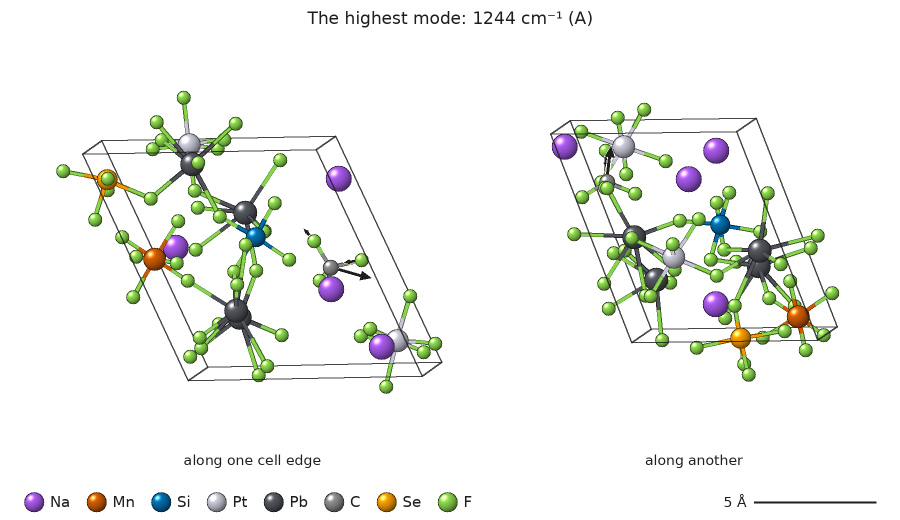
The highest mode of polymorph F1 of Na4MnSiPt2Pb4CSeF36, at 1244 cm⁻¹ (A). Its kinetic energy and motion: C 78%, F 22%; stretches C–F out of phase. The arrows give the atoms' displacements, much enlarged and seen along two edges of the cell. Those under 15% of the largest are left out.

### Convergence and error bars

To test the settings, a mode was frozen in, by 0.03 Å for the atom that moves most, in both senses. The table has its normal coordinate Q in Å √amu, and the returned forces projected on it, in eV/(Å √amu). The frequency is 521.47 times the root of (F₋ − F₊)/2Q.

| Mode | k-mesh | Cutoff (eV) | Q | F₊ | F₋ | cm⁻¹ |
| --- | --- | --- | --- | --- | --- | --- |
| 26 cm⁻¹ (A) | 4×3×3 | 627 | 0.36132 | -0.000909 | 0.000898 | 26.08 |
| 26 cm⁻¹ (A) | 5×4×4 | 627 | 0.36132 | -0.000909 | 0.000898 | 26.08 |
| 26 cm⁻¹ (A) | 4×3×3 | 815 | 0.36132 | -0.000919 | 0.000887 | 26.07 |
| 1244 cm⁻¹ (A) | 4×3×3 | 627 | 0.11756 | -0.691527 | 0.654456 | 1247.69 |
| 1244 cm⁻¹ (A) | 5×4×4 | 627 | 0.11756 | -0.691527 | 0.654456 | 1247.69 |
| 1244 cm⁻¹ (A) | 4×3×3 | 815 | 0.11756 | -0.691087 | 0.654085 | 1247.31 |

So the mode at 26 cm⁻¹ (A) moves by 0.00 for the finer mesh, 0.01 for the higher cutoff, 0.19 for freezing the mode in place of single atoms and 0.42 for the noise in the force constants, which add in quadrature to ±0.5 cm⁻¹.

So the mode at 1244 cm⁻¹ (A) moves by 0.00 for the finer mesh, 0.38 for the higher cutoff, 3.23 for freezing the mode in place of single atoms and 0.26 for the noise in the force constants, which add in quadrature to ±3.3 cm⁻¹.

A frozen mode moves its atoms further than the force constants' step does, so in a stiff bond the change from freezing it is largely that longer step's anharmonicity, and overstates the error.

The error bars are numerical, and rounded up. They leave out the functional's own error, which is usually the larger, and all effects of temperature.

### Against the learned potential

The search for structures calculated the same modes in its learned interatomic potential, which is neither PET-MAD nor PET-OMat, and returned the frequencies in the last column.

| Place | DFT (cm⁻¹) | Potential (cm⁻¹) |
| --- | --- | --- |
| 1 | 26 | 26 |
| 2 | 34 | 31 |
| 3 | 37 | 38 |
| 4 | 39 | 41 |
| 5 | 44 | 43 |
| 6 | 46 | 45 |
| 7 | 50 | 47 |
| 8 | 52 | 51 |
| 9 | 53 | 53 |
| 10 | 57 | 54 |
| 11 | 59 | 57 |
| 12 | 60 | 59 |
| 13 | 62 | 60 |
| 14 | 64 | 62 |
| 15 | 67 | 65 |
| 16 | 67 | 66 |
| 17 | 71 | 67 |
| 18 | 74 | 71 |
| 19 | 74 | 72 |
| 20 | 76 | 74 |
| 21 | 79 | 77 |
| 22 | 80 | 78 |
| 23 | 81 | 80 |
| 24 | 85 | 83 |
| 25 | 89 | 84 |
| 26 | 90 | 86 |
| 27 | 94 | 91 |
| 28 | 95 | 92 |
| 29 | 96 | 93 |
| 30 | 98 | 95 |
| 31 | 98 | 97 |
| 32 | 101 | 99 |
| 33 | 104 | 101 |
| 34 | 106 | 102 |
| 35 | 109 | 104 |
| 36 | 111 | 108 |
| 37 | 113 | 110 |
| 38 | 117 | 112 |
| 39 | 119 | 114 |
| 40 | 120 | 116 |
| 41 | 122 | 118 |
| 42 | 127 | 123 |
| 43 | 130 | 126 |
| 44 | 131 | 127 |
| 45 | 142 | 137 |
| 46 | 147 | 142 |
| 47 | 149 | 146 |
| 48 | 150 | 146 |
| 49 | 161 | 160 |
| 50 | 166 | 162 |
| 51 | 170 | 169 |
| 52 | 176 | 174 |
| 53 | 179 | 177 |
| 54 | 184 | 181 |
| 55 | 186 | 185 |
| 56 | 187 | 189 |
| 57 | 193 | 196 |
| 58 | 196 | 198 |
| 59 | 201 | 203 |
| 60 | 205 | 204 |
| 61 | 207 | 209 |
| 62 | 211 | 213 |
| 63 | 213 | 217 |
| 64 | 217 | 217 |
| 65 | 220 | 221 |
| 66 | 221 | 224 |
| 67 | 225 | 225 |
| 68 | 229 | 231 |
| 69 | 235 | 235 |
| 70 | 235 | 238 |
| 71 | 240 | 240 |
| 72 | 243 | 243 |
| 73 | 244 | 246 |
| 74 | 247 | 247 |
| 75 | 249 | 250 |
| 76 | 254 | 255 |
| 77 | 257 | 257 |
| 78 | 259 | 260 |
| 79 | 262 | 266 |
| 80 | 266 | 267 |
| 81 | 267 | 268 |
| 82 | 270 | 272 |
| 83 | 271 | 274 |
| 84 | 272 | 276 |
| 85 | 273 | 278 |
| 86 | 277 | 278 |
| 87 | 280 | 284 |
| 88 | 285 | 285 |
| 89 | 289 | 293 |
| 90 | 290 | 294 |
| 91 | 294 | 299 |
| 92 | 300 | 305 |
| 93 | 307 | 309 |
| 94 | 310 | 313 |
| 95 | 316 | 322 |
| 96 | 327 | 331 |
| 97 | 327 | 336 |
| 98 | 338 | 340 |
| 99 | 344 | 351 |
| 100 | 361 | 367 |
| 101 | 370 | 376 |
| 102 | 377 | 384 |
| 103 | 384 | 389 |
| 104 | 391 | 397 |
| 105 | 393 | 405 |
| 106 | 396 | 411 |
| 107 | 403 | 412 |
| 108 | 427 | 437 |
| 109 | 447 | 454 |
| 110 | 469 | 478 |
| 111 | 471 | 481 |
| 112 | 475 | 490 |
| 113 | 479 | 491 |
| 114 | 485 | 498 |
| 115 | 488 | 500 |
| 116 | 493 | 503 |
| 117 | 496 | 507 |
| 118 | 502 | 527 |
| 119 | 538 | 562 |
| 120 | 550 | 565 |
| 121 | 561 | 577 |
| 122 | 568 | 583 |
| 123 | 568 | 585 |
| 124 | 570 | 589 |
| 125 | 574 | 590 |
| 126 | 575 | 592 |
| 127 | 578 | 597 |
| 128 | 586 | 600 |
| 129 | 590 | 603 |
| 130 | 594 | 606 |
| 131 | 600 | 614 |
| 132 | 603 | 621 |
| 133 | 610 | 624 |
| 134 | 613 | 630 |
| 135 | 622 | 638 |
| 136 | 629 | 641 |
| 137 | 631 | 646 |
| 138 | 652 | 666 |
| 139 | 662 | 680 |
| 140 | 686 | 690 |
| 141 | 698 | 735 |
| 142 | 749 | 773 |
| 143 | 787 | 805 |
| 144 | 904 | 925 |
| 145 | 1179 | 1251 |
| 146 | 1214 | 1281 |
| 147 | 1244 | 1311 |

Paired in order of frequency, the learned potential's 147 optical modes differ from DFT's by 13 cm⁻¹ in root mean square (4.3% of DFT's mean frequency), and by 72 at most. Above 100 cm⁻¹ the potential is 1.3% higher at the median. Its lowest is 26 cm⁻¹ and its highest 1311. Each method is on its own relaxed cell.

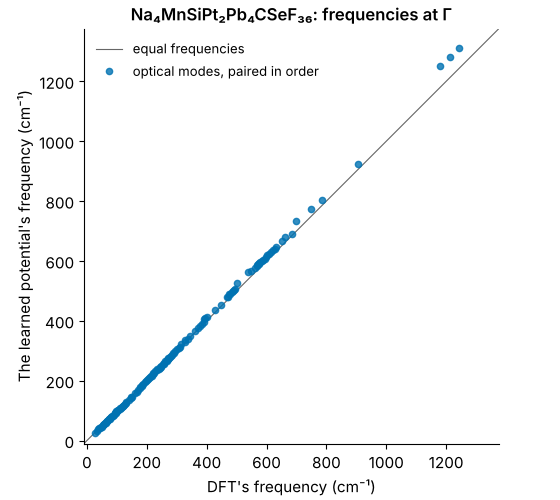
The optical frequencies at Γ of polymorph F1 of Na4MnSiPt2Pb4CSeF36, in the learned potential against DFT, paired in order of frequency and not by symmetry. An imaginary frequency is drawn as negative.

```
Our DFT code, r²SCAN+rVV10+U with spin, the search for a lower electronic state: 50 atoms (P1 at rest), 3×2×2 k-points, 627 eV, 12 s on one NVIDIA H100 GPU
Our DFT code, r²SCAN+rVV10+U with spin, a relaxation of the cell and the atoms: 50 atoms (P1 at rest), 4×3×3 k-points, 627 eV, 26 s on one NVIDIA H100 GPU
Our DFT code, r²SCAN+rVV10+U with spin, the forces and stress at rest: 50 atoms (P1 at rest), 4×3×3 k-points, 627 eV, 9 s on one NVIDIA H100 GPU
Our DFT code, r²SCAN+rVV10+U with spin, the forces of a displaced cell: 50 atoms (P1 at rest), 4×3×3 k-points, 627 eV, 8 s (median of 300 runs) on one NVIDIA H100 GPU
Our DFT code, r²SCAN+rVV10+U with spin, the forces of a frozen mode: 50 atoms (P1 at rest), 4×3×3 k-points, 627 eV, 8 s (median of 4 runs) on one NVIDIA H100 GPU
Our DFT code, r²SCAN+rVV10+U with spin, the forces of a frozen mode: 50 atoms (P1 at rest), 5×4×4 k-points, 627 eV, 12 s (median of 4 runs) on one NVIDIA H100 GPU
Our DFT code, r²SCAN+rVV10+U with spin, the forces of a frozen mode: 50 atoms (P1 at rest), 4×3×3 k-points, 815 eV, 9 s (median of 4 runs) on one NVIDIA H100 GPU
```

### Limits

Only Γ was calculated, so these modes say nothing of distortions that enlarge the cell. They are harmonic, at 0 K.

## Permittivity and Born charges: polymorph F1 of Na4MnSiPt2Pb4CSeF36

The state of this polymorph that was run is F1-1.

### The electrons' response

A steady field polarises the electrons while the nuclei stay where they are. Density-functional perturbation theory gives that response, local fields included, here in HSE06 in our DFT code, starting from a mesh of 3×3×3 k-points. The cell is the one that was relaxed for the vibrations, in r²SCAN+rVV10 with a Hubbard U of 5.5 eV on Mn and 3.36 eV on Pt, and the axes are its Cartesian ones. The gap in this run is 3.70 eV.

It returned the following, as our script lays it out, with the sites numbered from 0 in the order C1, F1, F2, F3, F4, F5, F6, F7, F8, F9, F10, F11, F12, F13, F14, F15, F16, F17, F18, F19, F20, F21, F22, F23, F24, F25, F26, F27, F28, F29, F30, F31, F32, F33, F34, F35, F36, Na1, Na2, Na3, Na4, Si1, Mn1, Se1, Pt1, Pt2, Pb1, Pb2, Pb3, Pb4.

```
ε∞ (high frequency):
     2.52686    0.01716    0.02516
     0.01716    2.49866   -0.03767
     0.02516   -0.03767    2.45711
Born effective charges (e):
site 0 (C):
     2.44536   -0.00872    0.03252
     0.14395    2.87362    0.06541
    -0.03084    0.00732    2.65390
site 1 (F):
    -0.61582    0.24327    0.28568
     0.23007   -0.76208   -0.33275
     0.21956   -0.25422   -1.58908
site 2 (F):
    -1.83936    0.23326   -0.06244
     0.27516   -0.67593   -0.02222
    -0.06592    0.01779   -1.15555
site 3 (F):
    -0.69304   -0.13595    0.15823
    -0.14041   -0.77085    0.28443
     0.23312    0.19355   -1.51436
site 4 (F):
    -0.47408   -0.09281   -0.00925
     0.11750   -2.22074    0.13058
    -0.04712    0.24692   -0.62305
site 5 (F):
    -1.94918    0.04780    0.08210
    -0.08121   -0.99869   -0.21680
     0.21099   -0.24414   -0.90464
site 6 (F):
    -0.75479    0.43683   -0.33399
     0.50708   -1.60455    0.82014
    -0.49287    0.97613   -1.19584
site 7 (F):
    -1.29420   -0.46443   -0.07835
    -0.58541   -0.87470   -0.06621
    -0.00384   -0.02054   -0.56840
site 8 (F):
    -0.37846   -0.07198    0.08687
    -0.10375   -0.73598    0.39921
     0.12904    0.37298   -0.93300
site 9 (F):
    -1.23439   -0.47273   -0.01145
    -0.43207   -1.34026   -0.23800
    -0.00056   -0.12719   -0.46323
site 10 (F):
    -0.80687   -0.02335   -0.09213
    -0.06586   -0.99509   -0.32029
    -0.08089   -0.23571   -1.14757
site 11 (F):
    -1.98709   -0.20090   -0.51991
    -0.15698   -0.51388   -0.07289
    -0.38768   -0.08371   -0.68870
site 12 (F):
    -1.03449   -0.77078   -0.07892
    -0.78299   -1.64119   -0.14645
    -0.12458   -0.29909   -0.56650
site 13 (F):
    -0.84543    0.03593    0.05482
     0.02400   -1.26925    0.27609
     0.03756    0.24519   -1.02026
site 14 (F):
    -0.59870    0.09906    0.18818
     0.13680   -0.85137   -0.51786
     0.20462   -0.49073   -1.47275
site 15 (F):
    -1.05924    0.13727    0.23267
     0.12779   -0.49033   -0.07073
     0.28011   -0.07044   -0.50032
site 16 (F):
    -1.21704    0.46235   -0.32317
     0.48245   -0.80816    0.18842
    -0.30487    0.16796   -0.57704
site 17 (F):
    -1.31970    0.37293   -0.27572
     0.43822   -1.51651    0.98404
    -0.26248    0.92163   -1.48093
site 18 (F):
    -1.81877    0.47883   -0.15821
     0.50115   -0.93423    0.38857
    -0.16500    0.38281   -0.80594
site 19 (F):
    -0.77572   -0.12559    0.32984
    -0.09858   -1.10205   -0.46632
     0.41086   -0.63353   -1.60187
site 20 (F):
    -0.50787   -0.01186    0.17293
     0.02176   -0.59314   -0.21009
     0.12637   -0.25814   -1.19012
site 21 (F):
    -1.60443    0.04887    0.00879
    -0.04177   -0.57653    0.06185
     0.05136    0.01592   -2.29926
site 22 (F):
    -0.84466    0.13744   -0.18991
     0.07549   -1.24267    0.47799
    -0.11157    0.57959   -1.34010
site 23 (F):
    -1.97798    0.48689   -0.24388
     0.45662   -0.69479    0.19616
    -0.18827    0.22457   -0.63528
site 24 (F):
    -1.23471    0.65332   -0.10115
     0.57458   -1.09959   -0.11055
    -0.15058   -0.09598   -0.61632
site 25 (F):
    -0.78216   -0.67607   -0.07875
    -0.76035   -1.90821   -0.44581
    -0.09965   -0.38190   -0.58973
site 26 (F):
    -0.86692   -0.65090    0.17472
    -0.53621   -1.23741    0.14532
     0.11442    0.11764   -0.70793
site 27 (F):
    -0.72483   -0.13312   -0.35101
    -0.20176   -0.59159   -0.17081
    -0.36235   -0.14700   -0.78118
site 28 (F):
    -2.19962   -0.09713   -0.05262
    -0.22917   -0.54996   -0.02494
    -0.25890   -0.05690   -0.58803
site 29 (F):
    -1.28133   -0.05520   -0.00634
    -0.05185   -0.77220   -0.09451
    -0.08612   -0.28915   -1.60099
site 30 (F):
    -1.21291   -0.48762    0.03744
    -0.46017   -1.23833   -0.20754
     0.01761   -0.26670   -0.80366
site 31 (F):
    -0.63249   -0.36296   -0.01416
    -0.31097   -2.33137    0.39968
    -0.07051    0.12863   -0.94755
site 32 (F):
    -0.52625    0.10819    0.41127
     0.07813   -0.76061   -0.55331
     0.34122   -0.39685   -1.69949
site 33 (F):
    -0.59495    0.21704   -0.00503
     0.20055   -0.67823    0.45992
    -0.07936    0.55558   -1.53855
site 34 (F):
    -0.70722    0.44854   -0.32853
     0.42312   -1.22073    0.54614
    -0.30093    0.53074   -0.92057
site 35 (F):
    -2.15829   -0.18941    0.26279
    -0.30661   -0.72961    0.06450
     0.25741    0.04977   -0.74202
site 36 (F):
    -0.37771   -0.01679   -0.01222
    -0.04819   -1.26768   -0.22985
    -0.00445   -0.17986   -0.41971
site 37 (Na):
     1.25394   -0.05934    0.08147
     0.02666    1.28749   -0.07933
     0.05612   -0.05316    1.18950
site 38 (Na):
     1.20948    0.11747   -0.03354
    -0.07221    1.25003    0.07945
     0.04287    0.03728    1.17090
site 39 (Na):
     1.01076   -0.01364    0.14149
    -0.00643    1.35193    0.05588
     0.07396    0.13722    1.18587
site 40 (Na):
     1.24683   -0.05301   -0.01718
     0.06303    1.02905   -0.06352
     0.02110   -0.03664    1.36266
site 41 (Si):
     4.19951   -0.27548   -0.11969
    -0.00787    3.56708   -0.02619
    -0.20038   -0.08234    3.92789
site 42 (Mn):
     3.21573    0.00973    0.21770
    -0.07090    3.72473   -0.02245
     0.33464    0.05058    3.71748
site 43 (Se):
     4.55466    0.45401    0.16184
     0.26762    4.68820   -0.53210
     0.36472   -0.21203    2.81659
site 44 (Pt):
     3.58415   -0.11150    0.23494
    -0.03250    2.84188   -0.52216
     0.15860   -0.53504    2.88068
site 45 (Pt):
     3.07421    0.02946   -0.17746
     0.09837    3.55004    0.26899
     0.10546    0.39787    2.76289
site 46 (Pb):
     3.29665    0.50291    0.29295
     0.27705    3.06683    0.10250
     0.18131   -0.13252    3.15024
site 47 (Pb):
     2.86568    0.25212    0.08144
     0.10675    3.00054   -0.07892
     0.09505   -0.27593    3.51580
site 48 (Pb):
     3.32072   -0.23989    0.20033
     0.09552    2.65979   -0.32013
     0.07158   -0.32813    3.26422
site 49 (Pb):
     3.65298   -0.21234   -0.25599
    -0.16520    2.70728   -0.23252
    -0.25994   -0.17010    2.63090
```

The principal values of the electronic permittivity ε∞ are 2.426, 2.521 and 2.536, with a mean of 2.494. Their square roots, 1.557, 1.588 and 1.593, are the refractive indices well below the gap and above the vibrations.

The log of the vibrations tells of the spins and the U.

The response to an electric field is in the hybrid HSE06, without a U, on the same structure and in the same spin order.

### Born charges

A Born charge Z*(αβ) is the dipole along α that appears for each Å that the atom moves along β, which is also the force along β in a field along α. The charges have to sum to zero over the cell. The printed tensors come to the following in e, for one atom of each site:

| Site | Atoms | Mean | Principal values of the symmetric part |
| --- | --- | --- | --- |
| C1 | 1 | 2.658 | 2.43 2.65 2.89 |
| F1 | 1 | -0.989 | -1.77 -0.76 -0.44 |
| F2 | 1 | -1.224 | -1.90 -1.15 -0.62 |
| F3 | 1 | -0.993 | -1.64 -0.75 -0.59 |
| F4 | 1 | -1.106 | -2.24 -0.61 -0.47 |
| F5 | 1 | -1.284 | -1.97 -1.18 -0.70 |
| F6 | 1 | -1.185 | -2.54 -0.55 -0.47 |
| F7 | 1 | -0.912 | -1.65 -0.57 -0.52 |
| F8 | 1 | -0.682 | -1.26 -0.44 -0.36 |
| F9 | 1 | -1.013 | -1.76 -0.86 -0.42 |
| F10 | 1 | -0.983 | -1.38 -0.80 -0.77 |
| F11 | 1 | -1.063 | -2.15 -0.55 -0.48 |
| F12 | 1 | -1.081 | -2.21 -0.56 -0.47 |
| F13 | 1 | -1.045 | -1.43 -0.91 -0.80 |
| F14 | 1 | -0.974 | -1.80 -0.57 -0.55 |
| F15 | 1 | -0.683 | -1.19 -0.46 -0.40 |
| F16 | 1 | -0.867 | -1.65 -0.51 -0.45 |
| F17 | 1 | -1.439 | -2.63 -1.16 -0.53 |
| F18 | 1 | -1.186 | -2.11 -1.00 -0.44 |
| F19 | 1 | -1.160 | -2.01 -1.02 -0.45 |
| F20 | 1 | -0.764 | -1.30 -0.54 -0.45 |
| F21 | 1 | -1.493 | -2.30 -1.60 -0.58 |
| F22 | 1 | -1.142 | -1.86 -0.82 -0.75 |
| F23 | 1 | -1.103 | -2.18 -0.70 -0.43 |
| F24 | 1 | -0.984 | -1.79 -0.75 -0.42 |
| F25 | 1 | -1.093 | -2.35 -0.57 -0.36 |
| F26 | 1 | -0.937 | -1.71 -0.68 -0.42 |
| F27 | 1 | -0.699 | -1.20 -0.51 -0.39 |
| F28 | 1 | -1.113 | -2.23 -0.59 -0.52 |
| F29 | 1 | -1.218 | -1.65 -1.28 -0.73 |
| F30 | 1 | -1.085 | -1.73 -0.95 -0.58 |
| F31 | 1 | -1.304 | -2.44 -0.93 -0.55 |
| F32 | 1 | -0.995 | -2.00 -0.58 -0.41 |
| F33 | 1 | -0.937 | -1.79 -0.70 -0.33 |
| F34 | 1 | -0.950 | -1.88 -0.51 -0.46 |
| F35 | 1 | -1.210 | -2.25 -0.70 -0.68 |
| F36 | 1 | -0.688 | -1.32 -0.38 -0.37 |
| Na1 | 1 | 1.244 | 1.13 1.25 1.35 |
| Na2 | 1 | 1.210 | 1.14 1.20 1.29 |
| Na3 | 1 | 1.183 | 0.95 1.20 1.40 |
| Na4 | 1 | 1.213 | 1.02 1.25 1.37 |
| Si1 | 1 | 3.898 | 3.52 3.89 4.29 |
| Mn1 | 1 | 3.553 | 3.09 3.73 3.84 |
| Se1 | 1 | 4.020 | 2.69 4.38 5.00 |
| Pt1 | 1 | 3.102 | 2.33 3.27 3.71 |
| Pt2 | 1 | 3.129 | 2.63 3.08 3.68 |
| Pb1 | 1 | 3.171 | 2.72 3.14 3.66 |
| Pb2 | 1 | 3.127 | 2.70 3.11 3.57 |
| Pb3 | 1 | 3.082 | 2.52 3.20 3.52 |
| Pb4 | 1 | 2.997 | 2.38 2.87 3.73 |

The mean Born charges are +2.66 on C (nominally +4), -1.04 on F (nominally -1), +1.21 on Na (nominally +1), +3.90 on Si (nominally +4), +3.55 on Mn (nominally +4), +4.02 on Se (nominally +4), +3.12 on Pt (nominally +4) and +3.09 on Pb (nominally +2). A Born charge differs from the ion's own charge because electrons shift along the bonds as their lengths change. The nominal charges are only those assumed for the formula, and needn't be the ions' own.

### The lattice's part

In a slow field the ions move too, along the modes that were calculated for the vibrations at Γ. A mode with the mass-weighted eigenvector e has the dipole p(α) = Σ Z*(αβ) e(β)/√m, summed over the atoms, and adds 4π(e²/4πε₀) p(α) p(β)/(V ω²) to the permittivity, where e²/4πε₀ = 14.400 eV Å.

For the mode that adds most, at 26 cm⁻¹ (A), |p|² is 0.02433 e²/amu, ω² is 0.00246 eV/Å²/amu and V is 667.41 Å³. So it adds 4π × 14.400 × 0.02433/(667.41 × 0.00246) = 2.677 to the trace, or 0.892 to the mean. All the real modes that carry a dipole follow.

| cm⁻¹ | Symmetry | Dipole p (e/√amu) | Δε xx | yy | zz | yz | xz | xy | Mean |
| --- | --- | --- | --- | --- | --- | --- | --- | --- | --- |
| 25.9 | A | -0.1410 -0.0661 -0.0095 | 2.186 | 0.481 | 0.010 | 0.069 | 0.147 | 1.026 | 0.892 |
| 34.0 | A | -0.0037 -0.0214 -0.0293 | 0.001 | 0.029 | 0.055 | 0.040 | 0.007 | 0.005 | 0.028 |
| 37.3 | A | 0.0812 0.0180 -0.0086 | 0.350 | 0.017 | 0.004 | -0.008 | -0.037 | 0.078 | 0.124 |
| 39.3 | A | -0.0164 -0.0618 -0.0439 | 0.013 | 0.183 | 0.092 | 0.130 | 0.034 | 0.048 | 0.096 |
| 44.3 | A | 0.1970 -0.0122 -0.1791 | 1.455 | 0.006 | 1.204 | 0.082 | -1.324 | -0.090 | 0.888 |
| 46.2 | A | -0.0723 -0.0176 -0.0730 | 0.180 | 0.011 | 0.184 | 0.044 | 0.182 | 0.044 | 0.125 |
| 49.6 | A | 0.0333 -0.0375 -0.0751 | 0.033 | 0.042 | 0.169 | 0.084 | -0.075 | -0.037 | 0.081 |
| 52.2 | A | 0.0102 0.0272 0.0197 | 0.003 | 0.020 | 0.010 | 0.014 | 0.005 | 0.007 | 0.011 |
| 52.8 | A | -0.0471 -0.0157 0.0193 | 0.059 | 0.007 | 0.010 | -0.008 | -0.024 | 0.020 | 0.025 |
| 57.5 | A | 0.1384 -0.0227 -0.0670 | 0.427 | 0.011 | 0.100 | 0.034 | -0.207 | -0.070 | 0.180 |
| 58.5 | A | -0.0505 -0.0661 0.0825 | 0.055 | 0.094 | 0.146 | -0.117 | -0.090 | 0.072 | 0.098 |
| 60.5 | A | -0.2132 0.1436 0.2532 | 0.916 | 0.416 | 1.292 | 0.733 | -1.088 | -0.617 | 0.875 |
| 62.5 | A | 0.1255 -0.0337 0.1375 | 0.298 | 0.021 | 0.357 | -0.088 | 0.326 | -0.080 | 0.225 |
| 64.2 | A | 0.1135 0.1558 0.0742 | 0.231 | 0.434 | 0.098 | 0.207 | 0.151 | 0.316 | 0.254 |
| 66.7 | A | -0.0779 -0.0814 0.0834 | 0.100 | 0.110 | 0.115 | -0.112 | -0.108 | 0.105 | 0.108 |
| 67.2 | A | 0.1231 0.1666 -0.0253 | 0.247 | 0.453 | 0.010 | -0.069 | -0.051 | 0.335 | 0.237 |
| 71.0 | A | -0.1367 0.0961 0.0747 | 0.273 | 0.135 | 0.081 | 0.105 | -0.149 | -0.192 | 0.163 |
| 74.0 | A | 0.0346 -0.0523 -0.0315 | 0.016 | 0.037 | 0.013 | 0.022 | -0.015 | -0.024 | 0.022 |
| 74.1 | A | -0.0499 0.0082 -0.0145 | 0.033 | 0.001 | 0.003 | -0.002 | 0.010 | -0.005 | 0.012 |
| 76.1 | A | -0.0290 -0.0565 0.0869 | 0.011 | 0.041 | 0.096 | -0.062 | -0.032 | 0.021 | 0.049 |
| 78.6 | A | -0.0456 -0.1194 0.0732 | 0.025 | 0.170 | 0.064 | -0.104 | -0.040 | 0.065 | 0.086 |
| 80.0 | A | -0.0275 0.0788 0.1048 | 0.009 | 0.071 | 0.126 | 0.095 | -0.033 | -0.025 | 0.069 |
| 80.9 | A | -0.0606 -0.0815 0.0473 | 0.041 | 0.075 | 0.025 | -0.043 | -0.032 | 0.056 | 0.047 |
| 84.8 | A | 0.1963 -0.0582 0.1813 | 0.395 | 0.035 | 0.337 | -0.108 | 0.365 | -0.117 | 0.256 |
| 88.5 | A | -0.2752 -0.0529 -0.0617 | 0.713 | 0.026 | 0.036 | 0.031 | 0.160 | 0.137 | 0.258 |
| 89.8 | A | -0.0231 -0.0649 0.0319 | 0.005 | 0.039 | 0.009 | -0.019 | -0.007 | 0.014 | 0.018 |
| 93.8 | A | 0.1975 0.0103 0.0068 | 0.327 | 0.001 | 0.000 | 0.001 | 0.011 | 0.017 | 0.109 |
| 94.9 | A | -0.1169 0.0328 -0.1087 | 0.112 | 0.009 | 0.097 | -0.029 | 0.104 | -0.031 | 0.073 |
| 96.1 | A | 0.0397 0.0928 -0.1209 | 0.013 | 0.069 | 0.117 | -0.090 | -0.038 | 0.029 | 0.066 |
| 97.6 | A | 0.1388 0.2126 -0.1364 | 0.149 | 0.350 | 0.144 | -0.224 | -0.146 | 0.228 | 0.214 |
| 98.5 | A | 0.0360 0.1719 -0.0154 | 0.010 | 0.225 | 0.002 | -0.020 | -0.004 | 0.047 | 0.079 |
| 101.4 | A | 0.0928 -0.1302 -0.0435 | 0.062 | 0.121 | 0.014 | 0.041 | -0.029 | -0.087 | 0.066 |
| 104.4 | A | 0.0751 0.0981 0.0066 | 0.038 | 0.065 | 0.000 | 0.004 | 0.003 | 0.050 | 0.035 |
| 105.5 | A | 0.0394 -0.0762 0.0487 | 0.010 | 0.038 | 0.016 | -0.025 | 0.013 | -0.020 | 0.021 |
| 109.3 | A | -0.0361 0.0813 -0.0757 | 0.008 | 0.041 | 0.035 | -0.038 | 0.017 | -0.018 | 0.028 |
| 110.8 | A | -0.0530 0.0686 0.0654 | 0.017 | 0.028 | 0.026 | 0.027 | -0.021 | -0.022 | 0.024 |
| 112.7 | A | 0.1228 0.0202 0.1002 | 0.087 | 0.002 | 0.058 | 0.012 | 0.071 | 0.014 | 0.049 |
| 116.9 | A | 0.1442 0.0031 0.0798 | 0.112 | 0.000 | 0.034 | 0.001 | 0.062 | 0.002 | 0.049 |
| 119.0 | A | -0.1587 0.0034 0.0499 | 0.131 | 0.000 | 0.013 | 0.001 | -0.041 | -0.003 | 0.048 |
| 119.8 | A | -0.1859 0.0478 0.1478 | 0.178 | 0.012 | 0.112 | 0.036 | -0.141 | -0.046 | 0.101 |
| 122.3 | A | 0.0021 0.0845 -0.0804 | 0.000 | 0.035 | 0.032 | -0.034 | -0.001 | 0.001 | 0.022 |
| 127.1 | A | -0.0639 -0.1560 -0.0369 | 0.019 | 0.111 | 0.006 | 0.026 | 0.011 | 0.045 | 0.045 |
| 130.1 | A | 0.0277 -0.0275 -0.0319 | 0.003 | 0.003 | 0.004 | 0.004 | -0.004 | -0.003 | 0.004 |
| 131.5 | A | 0.1778 0.0138 -0.0651 | 0.135 | 0.001 | 0.018 | -0.004 | -0.049 | 0.010 | 0.051 |
| 141.8 | A | -0.0178 0.0333 0.0384 | 0.001 | 0.004 | 0.005 | 0.005 | -0.003 | -0.002 | 0.004 |
| 146.5 | A | -0.0046 -0.0409 -0.0642 | 0.000 | 0.006 | 0.014 | 0.009 | 0.001 | 0.001 | 0.007 |
| 148.8 | A | 0.0935 0.1657 -0.0739 | 0.029 | 0.091 | 0.018 | -0.041 | -0.023 | 0.052 | 0.046 |
| 150.2 | A | 0.1173 0.1950 -0.0665 | 0.045 | 0.124 | 0.014 | -0.042 | -0.025 | 0.075 | 0.061 |
| 161.1 | A | -0.2719 0.1311 -0.4145 | 0.210 | 0.049 | 0.488 | -0.154 | 0.320 | -0.101 | 0.249 |
| 166.0 | A | -0.1602 -0.0838 0.0159 | 0.069 | 0.019 | 0.001 | -0.004 | -0.007 | 0.036 | 0.029 |
| 170.0 | A | 0.1209 0.0560 -0.2738 | 0.037 | 0.008 | 0.191 | -0.039 | -0.084 | 0.017 | 0.079 |
| 176.5 | A | 0.0500 0.2425 -0.1421 | 0.006 | 0.139 | 0.048 | -0.082 | -0.017 | 0.029 | 0.064 |
| 178.7 | A | 0.0080 0.0276 0.0988 | 0.000 | 0.002 | 0.023 | 0.006 | 0.002 | 0.001 | 0.008 |
| 184.0 | A | -0.1177 0.1885 -0.0420 | 0.030 | 0.077 | 0.004 | -0.017 | 0.011 | -0.048 | 0.037 |
| 185.7 | A | -0.0890 -0.1033 -0.0772 | 0.017 | 0.023 | 0.013 | 0.017 | 0.015 | 0.020 | 0.018 |
| 187.4 | A | -0.1176 -0.1671 -0.1244 | 0.029 | 0.059 | 0.032 | 0.044 | 0.031 | 0.041 | 0.040 |
| 193.0 | A | 0.0588 -0.0511 0.1721 | 0.007 | 0.005 | 0.059 | -0.017 | 0.020 | -0.006 | 0.024 |
| 195.8 | A | -0.1673 0.2271 -0.1980 | 0.054 | 0.099 | 0.075 | -0.087 | 0.064 | -0.073 | 0.076 |
| 201.0 | A | -0.0888 0.1475 0.0609 | 0.014 | 0.040 | 0.007 | 0.016 | -0.010 | -0.024 | 0.020 |
| 204.8 | A | 0.1081 0.0764 -0.0440 | 0.021 | 0.010 | 0.003 | -0.006 | -0.008 | 0.015 | 0.011 |
| 206.8 | A | 0.0060 0.1795 -0.0074 | 0.000 | 0.056 | 0.000 | -0.002 | 0.000 | 0.002 | 0.019 |
| 210.6 | A | 0.0868 -0.0480 0.1606 | 0.013 | 0.004 | 0.043 | -0.013 | 0.023 | -0.007 | 0.020 |
| 212.9 | A | -0.0291 0.0073 0.0296 | 0.001 | 0.000 | 0.001 | 0.000 | -0.001 | 0.000 | 0.001 |
| 217.2 | A | -0.0879 0.0724 0.1049 | 0.012 | 0.008 | 0.017 | 0.012 | -0.014 | -0.010 | 0.012 |
| 219.5 | A | -0.1026 -0.0086 0.0542 | 0.016 | 0.000 | 0.004 | -0.001 | -0.009 | 0.001 | 0.007 |
| 220.8 | A | 0.0174 -0.0063 -0.2327 | 0.000 | 0.000 | 0.082 | 0.002 | -0.006 | 0.000 | 0.027 |
| 225.1 | A | 0.1963 0.1267 -0.0027 | 0.056 | 0.023 | 0.000 | 0.000 | -0.001 | 0.036 | 0.026 |
| 229.1 | A | 0.0072 -0.0410 0.0133 | 0.000 | 0.002 | 0.000 | -0.001 | 0.000 | 0.000 | 0.001 |
| 234.6 | A | 0.1998 0.1401 -0.1052 | 0.053 | 0.026 | 0.015 | -0.020 | -0.028 | 0.037 | 0.032 |
| 235.5 | A | -0.0424 -0.0303 0.0598 | 0.002 | 0.001 | 0.005 | -0.002 | -0.003 | 0.002 | 0.003 |
| 240.1 | A | -0.0172 -0.1781 -0.0460 | 0.000 | 0.041 | 0.003 | 0.010 | 0.001 | 0.004 | 0.015 |
| 243.3 | A | 0.0372 0.1425 0.0819 | 0.002 | 0.025 | 0.008 | 0.015 | 0.004 | 0.007 | 0.012 |
| 243.8 | A | -0.1058 0.0816 0.0337 | 0.014 | 0.008 | 0.001 | 0.003 | -0.004 | -0.011 | 0.008 |
| 247.3 | A | 0.0421 -0.0527 -0.0779 | 0.002 | 0.003 | 0.007 | 0.005 | -0.004 | -0.003 | 0.004 |
| 248.9 | A | -0.0006 0.0039 0.2195 | 0.000 | 0.000 | 0.057 | 0.001 | 0.000 | 0.000 | 0.019 |
| 254.0 | A | -0.0242 -0.0386 -0.1990 | 0.001 | 0.002 | 0.045 | 0.009 | 0.005 | 0.001 | 0.016 |
| 256.9 | A | -0.1792 0.0196 -0.1663 | 0.036 | 0.000 | 0.031 | -0.004 | 0.033 | -0.004 | 0.022 |
| 259.0 | A | 0.1668 0.1531 0.1591 | 0.031 | 0.026 | 0.028 | 0.027 | 0.029 | 0.028 | 0.028 |
| 261.8 | A | -0.1027 0.0586 -0.1112 | 0.011 | 0.004 | 0.013 | -0.007 | 0.012 | -0.006 | 0.009 |
| 266.4 | A | 0.0153 0.1224 0.0234 | 0.000 | 0.016 | 0.001 | 0.003 | 0.000 | 0.002 | 0.005 |
| 266.6 | A | 0.0244 -0.0469 0.1366 | 0.001 | 0.002 | 0.019 | -0.007 | 0.003 | -0.001 | 0.007 |
| 270.1 | A | -0.1291 -0.0366 -0.1393 | 0.017 | 0.001 | 0.020 | 0.005 | 0.018 | 0.005 | 0.013 |
| 271.1 | A | 0.0129 0.0227 0.1877 | 0.000 | 0.001 | 0.035 | 0.004 | 0.002 | 0.000 | 0.012 |
| 272.1 | A | 0.0773 0.1001 -0.1653 | 0.006 | 0.010 | 0.027 | -0.016 | -0.013 | 0.008 | 0.014 |
| 273.4 | A | -0.1726 -0.1647 -0.0604 | 0.029 | 0.027 | 0.004 | 0.010 | 0.010 | 0.028 | 0.020 |
| 277.2 | A | 0.0411 0.1857 -0.2436 | 0.002 | 0.033 | 0.057 | -0.043 | -0.010 | 0.007 | 0.031 |
| 280.3 | A | 0.0983 0.0153 0.1623 | 0.009 | 0.000 | 0.025 | 0.002 | 0.015 | 0.001 | 0.011 |
| 284.6 | A | 0.1736 -0.0178 -0.1389 | 0.027 | 0.000 | 0.018 | 0.002 | -0.022 | -0.003 | 0.015 |
| 288.9 | A | 0.0217 -0.1631 0.0100 | 0.000 | 0.024 | 0.000 | -0.001 | 0.000 | -0.003 | 0.008 |
| 290.2 | A | 0.1975 -0.1885 -0.2764 | 0.034 | 0.031 | 0.067 | 0.046 | -0.048 | -0.033 | 0.044 |
| 293.8 | A | 0.2326 -0.2850 0.0060 | 0.046 | 0.069 | 0.000 | -0.001 | 0.001 | -0.057 | 0.039 |
| 299.9 | A | 0.0388 0.0042 -0.0825 | 0.001 | 0.000 | 0.006 | 0.000 | -0.003 | 0.000 | 0.002 |
| 306.8 | A | 0.2837 0.1250 -0.1512 | 0.063 | 0.012 | 0.018 | -0.015 | -0.034 | 0.028 | 0.031 |
| 310.4 | A | -0.1941 -0.2817 -0.1132 | 0.029 | 0.061 | 0.010 | 0.024 | 0.017 | 0.042 | 0.033 |
| 315.8 | A | 0.0873 0.0153 0.0982 | 0.006 | 0.000 | 0.007 | 0.001 | 0.006 | 0.001 | 0.004 |
| 326.5 | A | -0.0485 -0.1006 0.0424 | 0.002 | 0.007 | 0.001 | -0.003 | -0.001 | 0.003 | 0.003 |
| 327.3 | A | 0.0935 0.2846 0.1179 | 0.006 | 0.056 | 0.010 | 0.023 | 0.008 | 0.018 | 0.024 |
| 338.0 | A | -0.3098 0.3054 0.0278 | 0.062 | 0.060 | 0.000 | 0.005 | -0.006 | -0.061 | 0.041 |
| 344.3 | A | -0.0107 0.0180 0.0659 | 0.000 | 0.000 | 0.003 | 0.001 | 0.000 | 0.000 | 0.001 |
| 361.3 | A | 0.0425 -0.0834 0.1572 | 0.001 | 0.004 | 0.014 | -0.007 | 0.004 | -0.002 | 0.006 |
| 370.0 | A | -0.1808 0.2213 -0.3202 | 0.018 | 0.026 | 0.055 | -0.038 | 0.031 | -0.022 | 0.033 |
| 377.0 | A | -0.0926 -0.3569 0.0807 | 0.004 | 0.066 | 0.003 | -0.015 | -0.004 | 0.017 | 0.025 |
| 383.7 | A | -0.1262 -0.0978 0.0642 | 0.008 | 0.005 | 0.002 | -0.003 | -0.004 | 0.006 | 0.005 |
| 390.6 | A | -0.0110 0.2874 -0.0905 | 0.000 | 0.040 | 0.004 | -0.013 | 0.000 | -0.002 | 0.015 |
| 392.7 | A | 0.0265 -0.1182 0.1116 | 0.000 | 0.007 | 0.006 | -0.006 | 0.001 | -0.002 | 0.004 |
| 395.6 | A | -0.0168 -0.4127 0.1099 | 0.000 | 0.080 | 0.006 | -0.021 | -0.001 | 0.003 | 0.029 |
| 402.5 | A | -0.0065 -0.0695 -0.0606 | 0.000 | 0.002 | 0.002 | 0.002 | 0.000 | 0.000 | 0.001 |
| 426.7 | A | -0.0170 0.0018 0.0326 | 0.000 | 0.000 | 0.000 | 0.000 | 0.000 | 0.000 | 0.000 |
| 446.9 | A | -0.0562 -0.0291 -0.0182 | 0.001 | 0.000 | 0.000 | 0.000 | 0.000 | 0.001 | 0.001 |
| 468.5 | A | 0.0323 0.0810 -0.0247 | 0.000 | 0.002 | 0.000 | -0.001 | 0.000 | 0.001 | 0.001 |
| 470.7 | A | -0.1512 -0.2330 -0.2494 | 0.008 | 0.018 | 0.021 | 0.019 | 0.013 | 0.012 | 0.015 |
| 475.3 | A | 0.1119 0.4735 -0.0623 | 0.004 | 0.073 | 0.001 | -0.010 | -0.002 | 0.017 | 0.026 |
| 478.7 | A | -0.3273 -0.0404 0.0862 | 0.034 | 0.001 | 0.002 | -0.001 | -0.009 | 0.004 | 0.012 |
| 485.0 | A | -0.3665 -0.0824 0.2445 | 0.042 | 0.002 | 0.019 | -0.006 | -0.028 | 0.009 | 0.021 |
| 487.7 | A | -0.4254 -0.3392 -0.1033 | 0.056 | 0.036 | 0.003 | 0.011 | 0.014 | 0.045 | 0.032 |
| 492.5 | A | -0.0265 0.2928 -0.2033 | 0.000 | 0.026 | 0.013 | -0.018 | 0.002 | -0.002 | 0.013 |
| 496.0 | A | -0.7744 0.1901 -0.1709 | 0.180 | 0.011 | 0.009 | -0.010 | 0.040 | -0.044 | 0.066 |
| 501.6 | A | -0.2698 0.0874 -0.4060 | 0.021 | 0.002 | 0.048 | -0.010 | 0.032 | -0.007 | 0.024 |
| 537.7 | A | 0.0281 0.0450 -0.0521 | 0.000 | 0.001 | 0.001 | -0.001 | 0.000 | 0.000 | 0.000 |
| 549.7 | A | 0.0379 0.6918 0.0592 | 0.000 | 0.117 | 0.001 | 0.010 | 0.001 | 0.006 | 0.039 |
| 561.2 | A | -0.3049 0.2952 0.3370 | 0.022 | 0.020 | 0.027 | 0.023 | -0.024 | -0.021 | 0.023 |
| 567.8 | A | -0.1779 -0.3591 -0.2130 | 0.007 | 0.029 | 0.010 | 0.017 | 0.009 | 0.015 | 0.016 |
| 568.4 | A | 0.0713 0.2973 0.1112 | 0.001 | 0.020 | 0.003 | 0.008 | 0.002 | 0.005 | 0.008 |
| 570.0 | A | -0.5764 0.0668 -0.1417 | 0.075 | 0.001 | 0.005 | -0.002 | 0.019 | -0.009 | 0.027 |
| 573.7 | A | -0.2648 0.0379 -0.1867 | 0.016 | 0.000 | 0.008 | -0.002 | 0.011 | -0.002 | 0.008 |
| 575.1 | A | 0.1036 -0.1526 0.7057 | 0.002 | 0.005 | 0.111 | -0.024 | 0.016 | -0.004 | 0.040 |
| 577.5 | A | 0.1027 0.1424 -0.0946 | 0.002 | 0.004 | 0.002 | -0.003 | -0.002 | 0.003 | 0.003 |
| 585.5 | A | 0.0229 -0.1442 -0.1154 | 0.000 | 0.004 | 0.003 | 0.004 | -0.001 | -0.001 | 0.002 |
| 589.8 | A | -0.0790 0.0220 -0.1284 | 0.001 | 0.000 | 0.003 | -0.001 | 0.002 | 0.000 | 0.002 |
| 594.3 | A | 0.1347 0.1414 -0.2304 | 0.004 | 0.004 | 0.011 | -0.007 | -0.006 | 0.004 | 0.006 |
| 599.5 | A | 0.0199 -0.0911 -0.3349 | 0.000 | 0.002 | 0.023 | 0.006 | -0.001 | 0.000 | 0.008 |
| 603.1 | A | -0.0533 0.0005 -0.2316 | 0.001 | 0.000 | 0.011 | 0.000 | 0.003 | 0.000 | 0.004 |
| 609.7 | A | -0.4414 0.2744 0.2667 | 0.039 | 0.015 | 0.014 | 0.015 | -0.023 | -0.024 | 0.023 |
| 613.3 | A | 0.1390 -0.1436 -0.2333 | 0.004 | 0.004 | 0.011 | 0.007 | -0.006 | -0.004 | 0.006 |
| 621.9 | A | -0.0662 -0.0835 0.0840 | 0.001 | 0.001 | 0.001 | -0.001 | -0.001 | 0.001 | 0.001 |
| 628.8 | A | -0.2507 -0.2689 0.0140 | 0.012 | 0.013 | 0.000 | -0.001 | -0.001 | 0.013 | 0.008 |
| 630.8 | A | 0.3736 0.3769 -0.0235 | 0.026 | 0.026 | 0.000 | -0.002 | -0.002 | 0.026 | 0.017 |
| 651.8 | A | 0.4588 -0.4561 0.0453 | 0.037 | 0.036 | 0.000 | -0.004 | 0.004 | -0.036 | 0.024 |
| 661.7 | A | -0.1134 0.4376 -0.3718 | 0.002 | 0.032 | 0.023 | -0.027 | 0.007 | -0.008 | 0.019 |
| 685.7 | A | 0.8347 -0.0441 -0.2061 | 0.109 | 0.000 | 0.007 | 0.001 | -0.027 | -0.006 | 0.039 |
| 698.1 | A | -0.3331 -0.2606 -0.2595 | 0.017 | 0.010 | 0.010 | 0.010 | 0.013 | 0.013 | 0.012 |
| 748.5 | A | 0.0377 0.5361 -0.4858 | 0.000 | 0.038 | 0.031 | -0.034 | -0.002 | 0.003 | 0.023 |
| 786.7 | A | -0.1055 -0.3019 -0.6555 | 0.001 | 0.011 | 0.051 | 0.024 | 0.008 | 0.004 | 0.021 |
| 904.0 | A | -0.0385 0.0304 0.0474 | 0.000 | 0.000 | 0.000 | 0.000 | 0.000 | 0.000 | 0.000 |
| 1179.5 | A | -0.7352 0.1572 0.0443 | 0.029 | 0.001 | 0.000 | 0.000 | -0.002 | -0.006 | 0.010 |
| 1214.2 | A | -0.0852 -0.2121 -0.8187 | 0.000 | 0.002 | 0.034 | 0.009 | 0.003 | 0.001 | 0.012 |
| 1244.5 | A | 0.1544 0.8513 -0.1892 | 0.001 | 0.035 | 0.002 | -0.008 | -0.001 | 0.006 | 0.012 |

With ε∞, the static permittivity is:

```
13.962   1.429  -1.727
 1.429   8.806   0.174
-1.727   0.174  10.130
```

Its principal values are 8.20, 9.81 and 14.90, with a mean of 10.97, of which the lattice gives 77%. It is the value at fixed cell shape, harmonic and at 0 K.

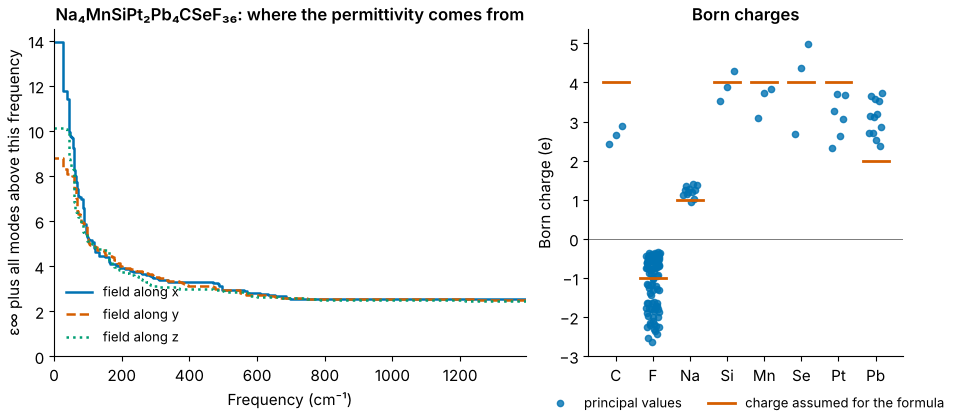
Left: the diagonal entries of the permittivity of polymorph F1 of Na4MnSiPt2Pb4CSeF36, as ε∞ plus what each real polar mode adds, summed from the highest mode down, so that they reach the static values at zero frequency. Right: the three principal values of the Born charge of each site, by element.

### Longitudinal modes

A long longitudinal wave of polarisation carries its own field, which stiffens it. For a wave along the unit vector q, the dynamical matrix gains 4π(e²/4πε₀) (q·p)(q·p)′/(V q·ε∞·q) between any two polar modes. The table has the polar modes' frequencies in cm⁻¹, in order, without that field and for waves along each axis. A row needn't be one mode throughout, since the field mixes them.

| No field | q along x | q along y | q along z |
| --- | --- | --- | --- |
| 25.9 | 27.8 | 26.6 | 25.9 |
| 34.0 | 34.0 | 34.0 | 34.0 |
| 37.3 | 37.7 | 37.3 | 37.3 |
| 39.3 | 39.3 | 39.7 | 39.4 |
| 44.3 | 45.8 | 44.3 | 45.6 |
| 46.2 | 47.4 | 46.2 | 47.1 |
| 49.6 | 49.7 | 49.7 | 50.1 |
| 52.2 | 52.2 | 52.3 | 52.3 |
| 52.8 | 52.9 | 52.8 | 52.8 |
| 57.5 | 58.0 | 57.5 | 57.6 |
| 58.5 | 58.6 | 58.7 | 58.7 |
| 60.5 | 61.7 | 61.3 | 61.9 |
| 62.5 | 63.4 | 62.5 | 63.9 |
| 64.2 | 65.4 | 65.1 | 65.9 |
| 66.7 | 66.9 | 66.8 | 67.2 |
| 67.2 | 68.9 | 69.5 | 68.9 |
| 71.0 | 72.8 | 72.2 | 71.9 |
| 74.0 | 74.0 | 74.1 | 74.0 |
| 74.1 | 74.6 | 74.3 | 74.2 |
| 76.1 | 76.2 | 76.3 | 76.7 |
| 78.6 | 78.7 | 79.3 | 78.9 |
| 80.0 | 80.1 | 80.4 | 80.6 |
| 80.9 | 81.1 | 82.1 | 81.4 |
| 84.8 | 85.8 | 85.1 | 87.4 |
| 88.5 | 89.8 | 88.7 | 89.2 |
| 89.8 | 91.4 | 90.0 | 90.0 |
| 93.8 | 94.6 | 93.8 | 93.8 |
| 94.9 | 96.0 | 94.9 | 95.2 |
| 96.1 | 96.8 | 96.2 | 96.8 |
| 97.6 | 98.4 | 98.1 | 98.4 |
| 98.5 | 100.6 | 100.5 | 100.5 |
| 101.4 | 103.4 | 103.4 | 102.0 |
| 104.4 | 105.3 | 105.2 | 104.4 |
| 105.5 | 106.5 | 107.6 | 105.8 |
| 109.3 | 109.4 | 110.1 | 109.7 |
| 110.8 | 111.0 | 112.2 | 111.1 |
| 112.7 | 113.6 | 112.9 | 113.5 |
| 116.9 | 117.5 | 116.9 | 117.2 |
| 119.0 | 119.3 | 119.0 | 119.0 |
| 119.8 | 122.3 | 119.9 | 121.3 |
| 122.3 | 125.4 | 122.8 | 123.5 |
| 127.1 | 127.8 | 129.1 | 127.3 |
| 130.1 | 130.1 | 130.2 | 130.2 |
| 131.5 | 136.4 | 131.5 | 131.8 |
| 141.8 | 141.9 | 141.9 | 141.9 |
| 146.5 | 146.5 | 146.6 | 146.7 |
| 148.8 | 149.2 | 149.3 | 149.0 |
| 150.2 | 151.3 | 153.1 | 150.3 |
| 161.1 | 164.0 | 162.0 | 165.8 |
| 166.0 | 168.3 | 166.3 | 166.1 |
| 170.0 | 172.8 | 170.2 | 174.2 |
| 176.5 | 176.7 | 178.4 | 177.9 |
| 178.7 | 178.8 | 178.9 | 180.7 |
| 184.0 | 184.6 | 184.9 | 184.1 |
| 185.7 | 186.1 | 186.1 | 185.9 |
| 187.4 | 188.7 | 189.3 | 188.4 |
| 193.0 | 193.1 | 193.1 | 194.0 |
| 195.8 | 197.7 | 198.2 | 199.3 |
| 201.0 | 201.6 | 202.4 | 201.6 |
| 204.8 | 205.6 | 205.0 | 204.9 |
| 206.8 | 206.8 | 209.4 | 206.8 |
| 210.6 | 211.0 | 211.0 | 211.9 |
| 212.9 | 213.0 | 212.9 | 213.0 |
| 217.2 | 217.5 | 217.6 | 217.6 |
| 219.5 | 220.0 | 219.5 | 219.6 |
| 220.8 | 220.9 | 220.8 | 224.4 |
| 225.1 | 227.0 | 225.8 | 225.1 |
| 229.1 | 229.1 | 229.2 | 229.1 |
| 234.6 | 235.4 | 235.2 | 235.0 |
| 235.5 | 236.9 | 235.6 | 235.8 |
| 240.1 | 240.1 | 241.2 | 240.2 |
| 243.3 | 243.4 | 243.7 | 243.5 |
| 243.8 | 244.4 | 245.0 | 243.8 |
| 247.3 | 247.4 | 247.5 | 247.4 |
| 248.9 | 248.9 | 248.9 | 250.3 |
| 254.0 | 254.1 | 254.1 | 255.1 |
| 256.9 | 257.6 | 256.9 | 257.7 |
| 259.0 | 260.3 | 259.8 | 260.3 |
| 261.8 | 262.6 | 262.0 | 262.6 |
| 266.4 | 266.4 | 266.6 | 266.4 |
| 266.6 | 266.6 | 267.0 | 267.2 |
| 270.1 | 270.5 | 270.1 | 270.3 |
| 271.1 | 271.1 | 271.1 | 271.6 |
| 272.1 | 272.2 | 272.3 | 273.2 |
| 273.4 | 274.8 | 274.2 | 274.1 |
| 277.2 | 277.3 | 278.5 | 279.1 |
| 280.3 | 280.6 | 280.3 | 282.5 |
| 284.6 | 285.5 | 284.6 | 286.0 |
| 288.9 | 288.9 | 289.2 | 288.9 |
| 290.2 | 291.2 | 291.0 | 293.8 |
| 293.8 | 296.4 | 297.4 | 297.0 |
| 299.9 | 300.0 | 299.9 | 300.9 |
| 306.8 | 308.8 | 307.2 | 308.4 |
| 310.4 | 313.7 | 313.6 | 312.0 |
| 315.8 | 316.7 | 315.8 | 316.9 |
| 326.5 | 326.6 | 326.6 | 326.6 |
| 327.3 | 327.7 | 330.0 | 328.3 |
| 338.0 | 342.6 | 342.2 | 338.1 |
| 344.3 | 344.3 | 344.3 | 344.5 |
| 361.3 | 361.4 | 361.5 | 362.1 |
| 370.0 | 371.2 | 370.9 | 374.2 |
| 377.0 | 377.3 | 380.1 | 377.6 |
| 383.7 | 384.3 | 384.0 | 383.9 |
| 390.6 | 390.6 | 391.8 | 390.9 |
| 392.7 | 392.7 | 393.0 | 393.2 |
| 395.6 | 395.6 | 402.1 | 396.3 |
| 402.5 | 402.5 | 405.8 | 402.7 |
| 426.7 | 426.8 | 426.7 | 426.8 |
| 446.9 | 447.0 | 447.0 | 446.9 |
| 468.5 | 468.5 | 468.6 | 468.5 |
| 470.7 | 470.9 | 471.2 | 471.9 |
| 475.3 | 475.4 | 478.6 | 475.4 |
| 478.7 | 479.6 | 479.7 | 478.9 |
| 485.0 | 485.7 | 485.1 | 486.0 |
| 487.7 | 489.6 | 489.8 | 488.0 |
| 492.5 | 492.5 | 494.7 | 493.2 |
| 496.0 | 500.9 | 499.2 | 496.5 |
| 501.6 | 516.9 | 502.3 | 506.7 |
| 537.7 | 537.7 | 537.7 | 537.7 |
| 549.7 | 549.7 | 556.3 | 549.7 |
| 561.2 | 562.2 | 563.0 | 562.4 |
| 567.8 | 567.9 | 568.1 | 568.1 |
| 568.4 | 568.4 | 570.0 | 568.6 |
| 570.0 | 572.9 | 573.5 | 570.2 |
| 573.7 | 574.9 | 574.0 | 573.8 |
| 575.1 | 577.2 | 576.6 | 577.5 |
| 577.5 | 582.5 | 581.0 | 584.3 |
| 585.5 | 585.6 | 587.0 | 586.9 |
| 589.8 | 590.1 | 589.8 | 590.5 |
| 594.3 | 594.9 | 595.1 | 595.6 |
| 599.5 | 599.6 | 599.8 | 601.7 |
| 603.1 | 603.1 | 603.1 | 606.0 |
| 609.7 | 612.6 | 611.4 | 611.8 |
| 613.3 | 615.4 | 614.3 | 619.6 |
| 621.9 | 622.0 | 622.0 | 623.1 |
| 628.8 | 629.3 | 629.4 | 628.9 |
| 630.8 | 635.4 | 635.7 | 630.8 |
| 651.8 | 656.8 | 655.8 | 651.9 |
| 661.7 | 662.2 | 672.5 | 666.0 |
| 685.7 | 695.8 | 685.8 | 686.9 |
| 698.1 | 718.4 | 700.8 | 700.2 |
| 748.5 | 748.6 | 756.9 | 753.6 |
| 786.7 | 787.1 | 789.8 | 798.8 |
| 904.0 | 904.0 | 904.0 | 904.1 |
| 1179.5 | 1187.0 | 1179.8 | 1179.5 |
| 1214.2 | 1214.3 | 1214.7 | 1223.2 |
| 1244.5 | 1244.8 | 1254.1 | 1245.1 |

The Lyddane–Sachs–Teller relation checks the bookkeeping: the product of the squared frequencies with the field, over that without it, has to equal ε(0)/ε∞ along q. Along x the product is 5.526, and 13.962/2.527 = 5.526. Along y the product is 3.524, and 8.806/2.499 = 3.524. Along z the product is 4.123, and 10.130/2.457 = 4.123.

Over all directions the highest polar vibration reaches 1255 cm⁻¹, against 1244 without the field.

### Error bars

The response was calculated again on the same structure on a mesh of 2×2×2, to see how much rests on the k-points. That run returned:

```
ε∞ (high frequency):
     2.52088    0.01730    0.02473
     0.01730    2.49674   -0.03757
     0.02473   -0.03757    2.45566
Born effective charges (e):
site 0 (C):
     2.44541   -0.00891    0.03248
     0.14384    2.87338    0.06514
    -0.03085    0.00732    2.65388
site 1 (F):
    -0.61576    0.24305    0.28553
     0.23000   -0.76202   -0.33269
     0.21953   -0.25420   -1.58875
site 2 (F):
    -1.83927    0.23322   -0.06235
     0.27521   -0.67610   -0.02213
    -0.06601    0.01772   -1.15556
site 3 (F):
    -0.69310   -0.13592    0.15851
    -0.14055   -0.77084    0.28458
     0.23311    0.19353   -1.51459
site 4 (F):
    -0.47408   -0.09269   -0.00919
     0.11749   -2.22045    0.13059
    -0.04711    0.24715   -0.62305
site 5 (F):
    -1.94934    0.04764    0.08167
    -0.08115   -0.99882   -0.21681
     0.21094   -0.24414   -0.90471
site 6 (F):
    -0.75473    0.43682   -0.33392
     0.50721   -1.60563    0.82069
    -0.49279    0.97640   -1.19595
site 7 (F):
    -1.29444   -0.46452   -0.07824
    -0.58524   -0.87459   -0.06615
    -0.00385   -0.02055   -0.56841
site 8 (F):
    -0.37847   -0.07191    0.08689
    -0.10375   -0.73597    0.39926
     0.12904    0.37300   -0.93299
site 9 (F):
    -1.23335   -0.47285   -0.01207
    -0.43208   -1.34021   -0.23787
    -0.00053   -0.12705   -0.46325
site 10 (F):
    -0.80675   -0.02339   -0.09198
    -0.06583   -0.99499   -0.32019
    -0.08091   -0.23577   -1.14756
site 11 (F):
    -1.98711   -0.20105   -0.51977
    -0.15686   -0.51372   -0.07287
    -0.38749   -0.08365   -0.68866
site 12 (F):
    -1.03490   -0.77182   -0.07989
    -0.78302   -1.64139   -0.14689
    -0.12456   -0.29918   -0.56703
site 13 (F):
    -0.84525    0.03595    0.05483
     0.02400   -1.26912    0.27608
     0.03753    0.24517   -1.02023
site 14 (F):
    -0.59863    0.09903    0.18807
     0.13676   -0.85123   -0.51760
     0.20461   -0.49068   -1.47264
site 15 (F):
    -1.05927    0.13732    0.23268
     0.12779   -0.49030   -0.07069
     0.28012   -0.07044   -0.50033
site 16 (F):
    -1.21700    0.46222   -0.32314
     0.48233   -0.80805    0.18836
    -0.30486    0.16792   -0.57706
site 17 (F):
    -1.31944    0.37393   -0.27625
     0.43841   -1.51702    0.98416
    -0.26257    0.92181   -1.48104
site 18 (F):
    -1.81816    0.47877   -0.15908
     0.50169   -0.93472    0.38847
    -0.16490    0.38267   -0.80596
site 19 (F):
    -0.77623   -0.12556    0.33041
    -0.09847   -1.10235   -0.46671
     0.41096   -0.63354   -1.60190
site 20 (F):
    -0.50787   -0.01177    0.17279
     0.02171   -0.59301   -0.21003
     0.12635   -0.25805   -1.19004
site 21 (F):
    -1.60435    0.04858    0.00872
    -0.04152   -0.57669    0.06194
     0.05162    0.01575   -2.29933
site 22 (F):
    -0.84461    0.13700   -0.18932
     0.07550   -1.24264    0.47780
    -0.11154    0.57946   -1.33996
site 23 (F):
    -1.98234    0.48593   -0.24466
     0.45673   -0.69499    0.19618
    -0.18869    0.22453   -0.63532
site 24 (F):
    -1.23546    0.65352   -0.10121
     0.57500   -1.09979   -0.11054
    -0.15066   -0.09590   -0.61636
site 25 (F):
    -0.78187   -0.67562   -0.07899
    -0.76027   -1.90828   -0.44610
    -0.09961   -0.38203   -0.59006
site 26 (F):
    -0.86823   -0.65154    0.17408
    -0.53665   -1.23783    0.14508
     0.11416    0.11750   -0.70810
site 27 (F):
    -0.72482   -0.13309   -0.35102
    -0.20165   -0.59151   -0.17070
    -0.36235   -0.14700   -0.78120
site 28 (F):
    -2.19950   -0.09671   -0.05172
    -0.22932   -0.54980   -0.02485
    -0.25891   -0.05678   -0.58788
site 29 (F):
    -1.28135   -0.05527   -0.00608
    -0.05191   -0.77227   -0.09459
    -0.08617   -0.28913   -1.60094
site 30 (F):
    -1.21302   -0.48776    0.03749
    -0.46039   -1.23865   -0.20761
     0.01767   -0.26669   -0.80369
site 31 (F):
    -0.63233   -0.36213   -0.01398
    -0.31096   -2.33160    0.39959
    -0.07051    0.12879   -0.94758
site 32 (F):
    -0.52638    0.10831    0.41145
     0.07827   -0.76047   -0.55335
     0.34158   -0.39717   -1.69997
site 33 (F):
    -0.59478    0.21707   -0.00514
     0.20060   -0.67826    0.45961
    -0.07933    0.55556   -1.53855
site 34 (F):
    -0.70743    0.44852   -0.32854
     0.42292   -1.22034    0.54585
    -0.30087    0.53060   -0.92048
site 35 (F):
    -2.15785   -0.18980    0.26303
    -0.30669   -0.72965    0.06459
     0.25745    0.04987   -0.74208
site 36 (F):
    -0.37769   -0.01672   -0.01219
    -0.04814   -1.26750   -0.22976
    -0.00445   -0.17986   -0.41970
site 37 (Na):
     1.25402   -0.05932    0.08136
     0.02666    1.28738   -0.07928
     0.05614   -0.05322    1.18949
site 38 (Na):
     1.20950    0.11750   -0.03345
    -0.07219    1.24997    0.07938
     0.04286    0.03726    1.17092
site 39 (Na):
     1.01081   -0.01372    0.14154
    -0.00643    1.35173    0.05578
     0.07395    0.13724    1.18585
site 40 (Na):
     1.24679   -0.05298   -0.01732
     0.06300    1.02918   -0.06350
     0.02109   -0.03662    1.36257
site 41 (Si):
     4.19881   -0.27462   -0.12011
    -0.00794    3.56704   -0.02623
    -0.20021   -0.08222    3.92788
site 42 (Mn):
     3.21644    0.00993    0.21735
    -0.07085    3.72523   -0.02244
     0.33444    0.05048    3.71747
site 43 (Se):
     4.55467    0.45304    0.16162
     0.26778    4.68799   -0.53215
     0.36463   -0.21251    2.81657
site 44 (Pt):
     3.58706   -0.11057    0.23595
    -0.03287    2.84266   -0.52212
     0.15885   -0.53505    2.88111
site 45 (Pt):
     3.07519    0.02960   -0.17679
     0.09820    3.55023    0.26940
     0.10537    0.39808    2.76356
site 46 (Pb):
     3.29719    0.50247    0.29390
     0.27693    3.06715    0.10270
     0.18136   -0.13250    3.15041
site 47 (Pb):
     2.86582    0.25210    0.08080
     0.10674    3.00071   -0.07890
     0.09485   -0.27564    3.51575
site 48 (Pb):
     3.32038   -0.23926    0.20080
     0.09527    2.66063   -0.31996
     0.07143   -0.32806    3.26435
site 49 (Pb):
     3.65305   -0.21200   -0.25557
    -0.16530    2.70755   -0.23252
    -0.25994   -0.17018    2.63107
```

Its mean ε∞ is 2.4911, and its Born charges differ from those above by at most 0.005 e. Our DFT code warns that this run's mesh is coarse for a field.

The mean of ε∞ is 2.49 ± 0.01. Worked out again, it changes by 0.003 with the field's response from the other k-mesh.

The mean static permittivity is 10.97 ± 0.21. Worked out again, it changes by 0.206 with every frequency raised by 0.75%, as the tests moved the first frozen mode, with its noise added in quadrature; by 0.003 with the field's response from the other k-mesh. In quadrature those give 0.206.

The error bars are numerical, and rounded up. They leave out the functional's own error, which is usually the larger, and all effects of temperature.

```
Our DFT code, HSE06 with spin, ε∞ and the Born charges: 50 atoms (P1 at rest), 2×2×2 k-points, 561 eV, 18 s on one NVIDIA H100 GPU
Our DFT code, HSE06 with spin, ε∞ and the Born charges on the finer mesh: 50 atoms (P1 at rest), 3×3×3 k-points, 561 eV, 38 s on one NVIDIA H100 GPU
```

### Limits

The static value is harmonic, at 0 K and fixed cell shape, and leaves out any conduction by ions or electrons.

## Infrared spectrum and reflectivity: polymorph F1 of Na4MnSiPt2Pb4CSeF36

The state of this polymorph that was run is F1-1.

### The lines

A vibration absorbs infrared light if it moves charge. Its dipole p is the sum over the atoms of the Born charge times the mass-weighted eigenvector over the root of the mass. The modes are from r²SCAN+rVV10 with a Hubbard U of 5.5 eV on Mn and 3.36 eV on Pt and the Born charges from HSE06, both in our DFT code. A line's strength, averaged over directions, is 974.88 |p|² in km/mol of cells, with p in e/√amu. For the strongest, at 1244 cm⁻¹ (A), that is 974.88 × 0.78434 = 764.6 km/mol, and the cell holds one formula unit.

The log of the vibrations tells of the spins and the U.

| cm⁻¹ | µm | Symmetry | Strength (km/mol per formula unit) | Share of all (%) | Share along x, y, z (%) | Kinetic energy and motion |
| --- | --- | --- | --- | --- | --- | --- |
| 25.9 | 386.3 | A | 23.7 | 0.2 | 82 18 0 | Pb 35%, F 32%, Na 19% |
| 34.0 | 294.5 | A | 1.30 | 0.0 | 1 34 65 | F 42%, Pb 37% |
| 37.3 | 268.4 | A | 6.82 | 0.0 | 94 5 1 | Pb 39%, F 34%, Na 15% |
| 39.3 | 254.5 | A | 5.87 | 0.0 | 4 63 32 | F 42%, Pb 39% |
| 44.3 | 225.6 | A | 69.2 | 0.5 | 55 0 45 | F 42%, Pb 36% |
| 46.2 | 216.4 | A | 10.6 | 0.1 | 48 3 49 | Pb 42%, F 42% |
| 49.6 | 201.5 | A | 7.94 | 0.1 | 14 17 69 | F 39%, Pb 30%, Pt 18% |
| 52.2 | 191.4 | A | 1.20 | 0.0 | 8 60 31 | Pb 56%, F 25% |
| 52.8 | 189.5 | A | 2.76 | 0.0 | 78 9 13 | F 41%, Pb 35% |
| 57.5 | 173.9 | A | 23.6 | 0.2 | 79 2 19 | F 42%, Pb 37% |
| 58.5 | 170.8 | A | 13.4 | 0.1 | 19 32 50 | F 44%, Pb 29% |
| 60.5 | 165.3 | A | 127 | 0.9 | 35 16 49 | Pb 48%, F 32% |
| 62.5 | 160.1 | A | 34.9 | 0.2 | 44 3 53 | F 54%, Pb 22%, Pt 16% |
| 64.2 | 155.8 | A | 41.6 | 0.3 | 30 57 13 | F 47%, Pb 25% |
| 66.7 | 149.9 | A | 19.2 | 0.1 | 31 34 35 | F 62% |
| 67.2 | 148.8 | A | 42.5 | 0.3 | 35 64 1 | F 54% |
| 71.0 | 140.8 | A | 32.7 | 0.2 | 56 28 17 | F 44%, Pb 27% |
| 74.0 | 135.2 | A | 4.80 | 0.0 | 24 56 20 | F 38%, Pb 34%, Pt 16% |
| 74.1 | 134.9 | A | 2.70 | 0.0 | 90 2 8 | F 48%, Pb 34% |
| 76.1 | 131.4 | A | 11.3 | 0.1 | 7 28 65 | F 54%, Pb 29% |
| 78.6 | 127.2 | A | 21.1 | 0.1 | 10 66 25 | F 53%, Pt 20%, Pb 16% |
| 80.0 | 124.9 | A | 17.5 | 0.1 | 4 35 61 | F 58% |
| 80.9 | 123.6 | A | 12.2 | 0.1 | 29 53 18 | F 50%, Pb 28% |
| 84.8 | 117.9 | A | 72.9 | 0.5 | 52 5 44 | F 55%, Pb 23% |
| 88.5 | 113.0 | A | 80.3 | 0.5 | 92 3 5 | F 45%, Pb 19%, Na 19% |
| 89.8 | 111.4 | A | 5.62 | 0.0 | 9 73 18 | F 58%, Pb 28% |
| 93.8 | 106.6 | A | 38.2 | 0.3 | 100 0 0 | F 62%, Na 21% |
| 94.9 | 105.4 | A | 25.9 | 0.2 | 51 4 45 | F 58%, Pb 16% |
| 96.1 | 104.1 | A | 24.2 | 0.2 | 6 35 59 | F 71%, Pb 17% |
| 97.6 | 102.4 | A | 81.0 | 0.6 | 23 54 22 | F 71% |
| 98.5 | 101.6 | A | 30.3 | 0.2 | 4 95 1 | F 64% |
| 101.4 | 98.6 | A | 26.8 | 0.2 | 31 62 7 | F 66%, Pb 15% |
| 104.4 | 95.8 | A | 14.9 | 0.1 | 37 63 0 | F 65% |
| 105.5 | 94.8 | A | 9.48 | 0.1 | 16 60 24 | F 75% |
| 109.3 | 91.5 | A | 13.3 | 0.1 | 10 48 42 | F 56%, Pb 32% |
| 110.8 | 90.3 | A | 11.5 | 0.1 | 24 40 36 | F 77% |
| 112.7 | 88.7 | A | 24.9 | 0.2 | 59 2 39 | F 81% |
| 116.9 | 85.6 | A | 26.5 | 0.2 | 77 0 23 | F 74% |
| 119.0 | 84.1 | A | 27.0 | 0.2 | 91 0 9 | F 65%, Pb 20% |
| 119.8 | 83.5 | A | 57.2 | 0.4 | 59 4 37 | F 66%, Pb 17% |
| 122.3 | 81.8 | A | 13.3 | 0.1 | 0 52 47 | F 72% |
| 127.1 | 78.7 | A | 29.0 | 0.2 | 14 82 5 | F 72% |
| 130.1 | 76.9 | A | 2.48 | 0.0 | 30 30 40 | F 66%, Na 22% |
| 131.5 | 76.1 | A | 35.1 | 0.2 | 88 1 12 | F 76% |
| 141.8 | 70.5 | A | 2.83 | 0.0 | 11 38 51 | F 85% |
| 146.5 | 68.2 | A | 5.66 | 0.0 | 0 29 71 | F 75%, Na 15% |
| 148.8 | 67.2 | A | 40.6 | 0.3 | 21 66 13 | F 69% |
| 150.2 | 66.6 | A | 54.8 | 0.4 | 24 68 8 | F 83% |
| 161.1 | 62.1 | A | 256 | 1.7 | 28 7 65 | Na 62%, F 32% |
| 166.0 | 60.2 | A | 32.1 | 0.2 | 78 21 1 | F 52%, Na 45% |
| 170.0 | 58.8 | A | 90.4 | 0.6 | 16 3 81 | F 68%, Na 24% |
| 176.5 | 56.7 | A | 79.5 | 0.5 | 3 72 25 | Na 55%, F 40% |
| 178.7 | 55.9 | A | 10.3 | 0.1 | 1 7 92 | F 71%, Na 24% |
| 184.0 | 54.3 | A | 49.9 | 0.3 | 27 69 3 | F 64%, Na 32% |
| 185.7 | 53.9 | A | 23.9 | 0.2 | 32 43 24 | F 51%, Na 46% |
| 187.4 | 53.4 | A | 55.8 | 0.4 | 24 49 27 | F 76%, Na 18% |
| 193.0 | 51.8 | A | 34.8 | 0.2 | 10 7 83 | F 75%, Na 20% |
| 195.8 | 51.1 | A | 116 | 0.8 | 24 43 33 | F 62%, Na 32% |
| 201.0 | 49.7 | A | 32.5 | 0.2 | 24 65 11 | F 82%, Na 16% |
| 204.8 | 48.8 | A | 19.0 | 0.1 | 60 30 10 | F 67%, Na 31% |
| 206.8 | 48.4 | A | 31.5 | 0.2 | 0 100 0 | F 73%, Na 25% |
| 210.6 | 47.5 | A | 34.8 | 0.2 | 21 6 72 | F 80%, Na 17% |
| 212.9 | 47.0 | A | 1.73 | 0.0 | 48 3 49 | F 82% |
| 217.2 | 46.0 | A | 23.4 | 0.2 | 32 22 46 | F 83% |
| 219.5 | 45.6 | A | 13.2 | 0.1 | 78 1 22 | F 77%, Na 21% |
| 220.8 | 45.3 | A | 53.1 | 0.4 | 1 0 99 | F 76%, Na 20% |
| 225.1 | 44.4 | A | 53.2 | 0.4 | 71 29 0 | F 50%, Na 46% |
| 229.1 | 43.7 | A | 1.87 | 0.0 | 3 88 9 | F 82% |
| 234.6 | 42.6 | A | 68.8 | 0.5 | 57 28 16 | F 94% |
| 235.5 | 42.5 | A | 6.14 | 0.0 | 29 15 57 | F 84% |
| 240.1 | 41.6 | A | 33.3 | 0.2 | 1 93 6 | F 90% |
| 243.3 | 41.1 | A | 27.7 | 0.2 | 5 72 24 | F 92% |
| 243.8 | 41.0 | A | 18.5 | 0.1 | 59 35 6 | F 89% |
| 247.3 | 40.4 | A | 10.4 | 0.1 | 17 26 57 | F 87% |
| 248.9 | 40.2 | A | 47.0 | 0.3 | 0 0 100 | F 88% |
| 254.0 | 39.4 | A | 40.6 | 0.3 | 1 4 95 | F 91% |
| 256.9 | 38.9 | A | 58.6 | 0.4 | 53 1 46 | F 75%, Na 22% |
| 259.0 | 38.6 | A | 74.6 | 0.5 | 36 31 33 | F 94% |
| 261.8 | 38.2 | A | 25.7 | 0.2 | 40 13 47 | F 84% |
| 266.4 | 37.5 | A | 15.4 | 0.1 | 1 95 3 | F 90% |
| 266.6 | 37.5 | A | 20.9 | 0.1 | 3 10 87 | F 92% |
| 270.1 | 37.0 | A | 36.5 | 0.2 | 45 4 52 | F 84% |
| 271.1 | 36.9 | A | 35.0 | 0.2 | 0 1 98 | F 89% |
| 272.1 | 36.8 | A | 42.2 | 0.3 | 14 23 63 | F 95% |
| 273.4 | 36.6 | A | 59.0 | 0.4 | 49 45 6 | F 90% |
| 277.2 | 36.1 | A | 93.1 | 0.6 | 2 36 62 | F 89% |
| 280.3 | 35.7 | A | 35.3 | 0.2 | 27 1 73 | F 90% |
| 284.6 | 35.1 | A | 48.5 | 0.3 | 61 1 39 | F 87% |
| 288.9 | 34.6 | A | 26.5 | 0.2 | 2 98 0 | F 88% |
| 290.2 | 34.5 | A | 147 | 1.0 | 26 24 51 | F 84% |
| 293.8 | 34.0 | A | 132 | 0.9 | 40 60 0 | F 89% |
| 299.9 | 33.3 | A | 8.11 | 0.1 | 18 0 82 | F 97% |
| 306.8 | 32.6 | A | 116 | 0.8 | 68 13 19 | F 93% |
| 310.4 | 32.2 | A | 127 | 0.9 | 29 61 10 | F 88% |
| 315.8 | 31.7 | A | 17.1 | 0.1 | 44 1 55 | F 87% |
| 326.5 | 30.6 | A | 13.9 | 0.1 | 16 71 13 | F 75%, Na 16% |
| 327.3 | 30.6 | A | 101 | 0.7 | 8 78 13 | F 82% |
| 338.0 | 29.6 | A | 185 | 1.3 | 51 49 0 | F 92% |
| 344.3 | 29.0 | A | 4.66 | 0.0 | 2 7 91 | F 80% |
| 361.3 | 27.7 | A | 32.6 | 0.2 | 5 21 74 | F 80% |
| 370.0 | 27.0 | A | 180 | 1.2 | 18 27 56 | F 92% |
| 377.0 | 26.5 | A | 139 | 0.9 | 6 89 5 | F 94% |
| 383.7 | 26.1 | A | 28.9 | 0.2 | 54 32 14 | F 99% |
| 390.6 | 25.6 | A | 88.6 | 0.6 | 0 91 9 | F 91% |
| 392.7 | 25.5 | A | 26.5 | 0.2 | 3 51 46 | F 92% |
| 395.6 | 25.3 | A | 178 | 1.2 | 0 93 7 | F 83%, Se 15% |
| 402.5 | 24.8 | A | 8.33 | 0.1 | 1 57 43 | F 98% |
| 426.7 | 23.4 | A | 1.32 | 0.0 | 21 0 78 | F 100%; bends CF₄ groups |
| 446.9 | 22.4 | A | 4.23 | 0.0 | 73 20 8 | F 100%; bends CF₄ groups |
| 468.5 | 21.3 | A | 8.02 | 0.1 | 13 80 7 | F 88% |
| 470.7 | 21.2 | A | 136 | 0.9 | 16 39 45 | F 81%, Si 15% |
| 475.3 | 21.0 | A | 235 | 1.6 | 5 93 2 | F 88%; stretches Se–F |
| 478.7 | 20.9 | A | 113 | 0.8 | 92 1 6 | F 84% |
| 485.0 | 20.6 | A | 196 | 1.3 | 67 3 30 | F 90% |
| 487.7 | 20.5 | A | 299 | 2.0 | 59 38 3 | F 87% |
| 492.5 | 20.3 | A | 125 | 0.8 | 1 67 32 | F 90% |
| 496.0 | 20.2 | A | 648 | 4.4 | 90 5 4 | F 71%, Se 27%; stretches Se–F |
| 501.6 | 19.9 | A | 239 | 1.6 | 30 3 67 | F 95% |
| 537.7 | 18.6 | A | 5.39 | 0.0 | 14 37 49 | F 96%; stretches Se–F |
| 549.7 | 18.2 | A | 471 | 3.2 | 0 99 1 | F 82%, Pt 17% |
| 561.2 | 17.8 | A | 286 | 2.0 | 32 30 39 | F 86% |
| 567.8 | 17.6 | A | 201 | 1.4 | 15 63 22 | F 86% |
| 568.4 | 17.6 | A | 103 | 0.7 | 5 84 12 | F 89% |
| 570.0 | 17.5 | A | 348 | 2.4 | 93 1 6 | F 84% |
| 573.7 | 17.4 | A | 104 | 0.7 | 66 1 33 | F 95% |
| 575.1 | 17.4 | A | 519 | 3.5 | 2 4 94 | F 89% |
| 577.5 | 17.3 | A | 38.8 | 0.3 | 27 51 23 | F 91% |
| 585.5 | 17.1 | A | 33.8 | 0.2 | 2 60 38 | F 96% |
| 589.8 | 17.0 | A | 22.6 | 0.2 | 27 2 71 | F 95% |
| 594.3 | 16.8 | A | 88.9 | 0.6 | 20 22 58 | F 89% |
| 599.5 | 16.7 | A | 118 | 0.8 | 0 7 93 | F 96% |
| 603.1 | 16.6 | A | 55.1 | 0.4 | 5 0 95 | F 97% |
| 609.7 | 16.4 | A | 333 | 2.3 | 57 22 21 | F 68%, Mn 28% |
| 613.3 | 16.3 | A | 92.0 | 0.6 | 20 22 58 | F 87%; bends CF₄ groups |
| 621.9 | 16.1 | A | 18.0 | 0.1 | 24 38 38 | F 92%; bends CF₄ groups |
| 628.8 | 15.9 | A | 132 | 0.9 | 46 53 0 | F 84%; bends CF₄ groups |
| 630.8 | 15.9 | A | 275 | 1.9 | 49 50 0 | F 69%, Mn 28% |
| 651.8 | 15.3 | A | 410 | 2.8 | 50 49 0 | F 78%; stretches Si–F |
| 661.7 | 15.1 | A | 334 | 2.3 | 4 56 40 | F 69%, Mn 29% |
| 685.7 | 14.6 | A | 723 | 4.9 | 94 0 6 | F 54%, Si 44%; stretches Si–F |
| 698.1 | 14.3 | A | 240 | 1.6 | 45 28 27 | F 75%, Se 17%; stretches Se–F |
| 748.5 | 13.4 | A | 512 | 3.5 | 0 55 45 | Si 56%, F 43%; stretches Si–F |
| 786.7 | 12.7 | A | 519 | 3.5 | 2 17 81 | Si 53%, F 47%; stretches Si–F |
| 904.0 | 11.1 | A | 4.53 | 0.0 | 32 20 48 | F 100%; stretches C–F symmetrically |
| 1179.5 | 8.5 | A | 553 | 3.8 | 95 4 0 | C 79%, F 20%; stretches C–F out of phase |
| 1214.2 | 8.2 | A | 704 | 4.8 | 1 6 93 | C 78%, F 22%; stretches C–F out of phase |
| 1244.5 | 8.0 | A | 765 | 5.2 | 3 92 5 | C 78%, F 22%; stretches C–F out of phase |

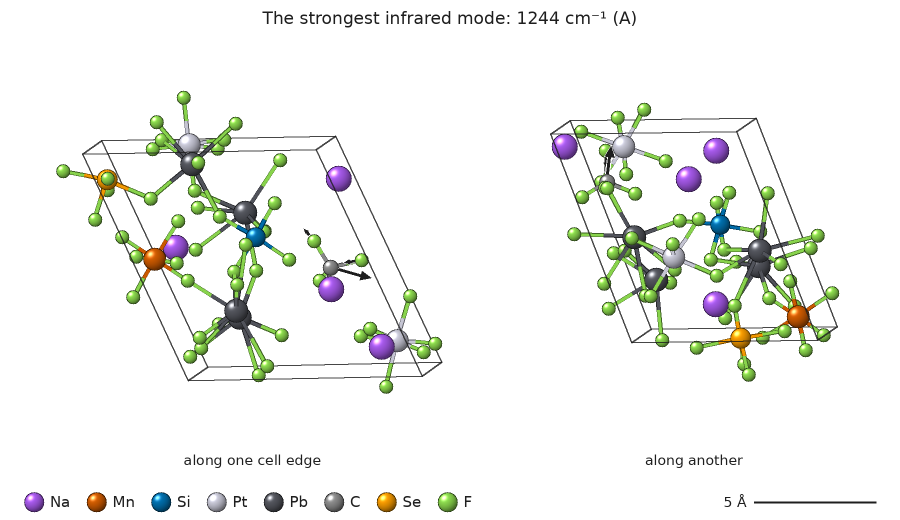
The strongest infrared mode of polymorph F1 of Na4MnSiPt2Pb4CSeF36, at 1244 cm⁻¹ (A). Its kinetic energy and motion: C 78%, F 22%; stretches C–F out of phase. The arrows give the atoms' displacements, much enlarged and seen along two edges of the cell. Those under 15% of the largest are left out.

### The spectrum

A line's oscillator tensor is S(αβ) = 4π(e²/4πε₀) p(α) p(β)/V, with e²/4πε₀ = 14.400 eV Å and V = 667.41 Å³, times 521.47² to put it in cm⁻². With ε∞, from the permittivity's run, in the last row:

| cm⁻¹ | S xx | yy | zz | yz | xz | xy |
| --- | --- | --- | --- | --- | --- | --- |
| 25.9 | 1465 | 322 | 7 | 46 | 98 | 687 |
| 34.0 | 1 | 34 | 63 | 46 | 8 | 6 |
| 37.3 | 486 | 24 | 5 | -11 | -52 | 108 |
| 39.3 | 20 | 282 | 142 | 200 | 53 | 75 |
| 44.3 | 2860 | 11 | 2366 | 161 | -2601 | -177 |
| 46.2 | 385 | 23 | 393 | 95 | 389 | 94 |
| 49.6 | 82 | 103 | 415 | 207 | -184 | -92 |
| 52.2 | 8 | 54 | 29 | 39 | 15 | 20 |
| 52.8 | 163 | 18 | 27 | -22 | -67 | 55 |
| 57.5 | 1412 | 38 | 331 | 112 | -684 | -232 |
| 58.5 | 188 | 322 | 502 | -402 | -307 | 246 |
| 60.5 | 3350 | 1521 | 4726 | 2681 | -3979 | -2257 |
| 62.5 | 1162 | 84 | 1394 | -342 | 1273 | -312 |
| 64.2 | 950 | 1789 | 406 | 852 | 621 | 1304 |
| 66.7 | 447 | 489 | 513 | -501 | -479 | 467 |
| 67.2 | 1118 | 2046 | 47 | -311 | -230 | 1512 |
| 71.0 | 1378 | 681 | 411 | 529 | -753 | -968 |
| 74.0 | 88 | 202 | 73 | 122 | -80 | -133 |
| 74.1 | 183 | 5 | 16 | -9 | 53 | -30 |
| 76.1 | 62 | 235 | 556 | -362 | -186 | 121 |
| 78.6 | 153 | 1051 | 395 | -644 | -246 | 402 |
| 80.0 | 56 | 458 | 810 | 609 | -212 | -160 |
| 80.9 | 271 | 490 | 165 | -284 | -211 | 364 |
| 84.8 | 2842 | 250 | 2424 | -778 | 2624 | -842 |
| 88.5 | 5584 | 206 | 281 | 241 | 1253 | 1073 |
| 89.8 | 39 | 311 | 75 | -153 | -54 | 110 |
| 93.8 | 2876 | 8 | 3 | 5 | 98 | 150 |
| 94.9 | 1007 | 79 | 872 | -263 | 937 | -282 |
| 96.1 | 116 | 635 | 1077 | -827 | -354 | 271 |
| 97.6 | 1420 | 3332 | 1372 | -2138 | -1396 | 2175 |
| 98.5 | 96 | 2178 | 18 | -196 | -41 | 457 |
| 101.4 | 635 | 1250 | 139 | 417 | -298 | -891 |
| 104.4 | 415 | 710 | 3 | 47 | 36 | 543 |
| 105.5 | 115 | 428 | 175 | -273 | 141 | -221 |
| 109.3 | 96 | 487 | 423 | -454 | 202 | -217 |
| 110.8 | 207 | 347 | 315 | 331 | -255 | -268 |
| 112.7 | 1111 | 30 | 740 | 149 | 907 | 183 |
| 116.9 | 1534 | 1 | 469 | 18 | 848 | 33 |
| 119.0 | 1857 | 1 | 184 | 12 | -584 | -40 |
| 119.8 | 2547 | 169 | 1610 | 521 | -2025 | -655 |
| 122.3 | 0 | 527 | 477 | -501 | -13 | 13 |
| 127.1 | 301 | 1794 | 100 | 424 | 174 | 734 |
| 130.1 | 56 | 56 | 75 | 65 | -65 | -56 |
| 131.5 | 2331 | 14 | 313 | -66 | -854 | 180 |
| 141.8 | 23 | 82 | 109 | 94 | -51 | -44 |
| 146.5 | 2 | 123 | 303 | 193 | 22 | 14 |
| 148.8 | 644 | 2025 | 402 | -903 | -509 | 1142 |
| 150.2 | 1015 | 2803 | 326 | -955 | -575 | 1687 |
| 161.1 | 5449 | 1268 | 12669 | -4007 | 8309 | -2628 |
| 166.0 | 1893 | 518 | 19 | -98 | -187 | 990 |
| 170.0 | 1078 | 231 | 5526 | -1131 | -2440 | 499 |
| 176.5 | 184 | 4336 | 1490 | -2542 | -524 | 893 |
| 178.7 | 5 | 56 | 720 | 201 | 58 | 16 |
| 184.0 | 1021 | 2620 | 130 | -584 | 365 | -1635 |
| 185.7 | 584 | 787 | 440 | 588 | 507 | 678 |
| 187.4 | 1019 | 2058 | 1141 | 1532 | 1078 | 1448 |
| 193.0 | 255 | 192 | 2184 | -648 | 746 | -221 |
| 195.8 | 2063 | 3804 | 2891 | -3316 | 2442 | -2801 |
| 201.0 | 582 | 1604 | 273 | 662 | -399 | -966 |
| 204.8 | 862 | 431 | 143 | -248 | -350 | 609 |
| 206.8 | 3 | 2375 | 4 | -98 | -3 | 80 |
| 210.6 | 556 | 170 | 1902 | -569 | 1029 | -308 |
| 212.9 | 63 | 4 | 65 | 16 | -64 | -16 |
| 217.2 | 570 | 386 | 811 | 560 | -680 | -469 |
| 219.5 | 776 | 5 | 216 | -34 | -410 | 65 |
| 220.8 | 22 | 3 | 3994 | 108 | -298 | -8 |
| 225.1 | 2842 | 1183 | 1 | -25 | -38 | 1834 |
| 229.1 | 4 | 124 | 13 | -40 | 7 | -22 |
| 234.6 | 2942 | 1447 | 816 | -1087 | -1549 | 2063 |
| 235.5 | 133 | 68 | 264 | -134 | -187 | 95 |
| 240.1 | 22 | 2339 | 156 | 605 | 59 | 227 |
| 243.3 | 102 | 1497 | 495 | 861 | 224 | 390 |
| 243.8 | 825 | 490 | 84 | 202 | -263 | -636 |
| 247.3 | 130 | 205 | 448 | 303 | -242 | -163 |
| 248.9 | 0 | 1 | 3553 | 63 | -9 | 0 |
| 254.0 | 43 | 110 | 2920 | 567 | 354 | 69 |
| 256.9 | 2367 | 28 | 2038 | -240 | 2196 | -259 |
| 259.0 | 2052 | 1728 | 1866 | 1795 | 1957 | 1883 |
| 261.8 | 777 | 253 | 912 | -480 | 842 | -443 |
| 266.4 | 17 | 1105 | 40 | 211 | 26 | 138 |
| 266.6 | 44 | 162 | 1375 | -472 | 246 | -84 |
| 270.1 | 1228 | 99 | 1431 | 376 | 1326 | 348 |
| 271.1 | 12 | 38 | 2599 | 315 | 178 | 22 |
| 272.1 | 440 | 738 | 2015 | -1219 | -942 | 570 |
| 273.4 | 2196 | 2001 | 269 | 734 | 769 | 2096 |
| 277.2 | 124 | 2542 | 4377 | -3336 | -738 | 562 |
| 280.3 | 713 | 17 | 1941 | 183 | 1176 | 111 |
| 284.6 | 2222 | 23 | 1423 | 183 | -1778 | -228 |
| 288.9 | 35 | 1962 | 7 | -120 | 16 | -261 |
| 290.2 | 2876 | 2621 | 5632 | 3842 | -4025 | -2746 |
| 293.8 | 3991 | 5989 | 3 | -125 | 102 | -4889 |
| 299.9 | 111 | 1 | 501 | -26 | -236 | 12 |
| 306.8 | 5936 | 1153 | 1685 | -1394 | -3162 | 2616 |
| 310.4 | 2777 | 5852 | 944 | 2351 | 1619 | 4031 |
| 315.8 | 562 | 17 | 711 | 111 | 632 | 98 |
| 326.5 | 173 | 746 | 133 | -314 | -152 | 360 |
| 327.3 | 645 | 5971 | 1025 | 2474 | 813 | 1963 |
| 338.0 | 7077 | 6876 | 57 | 627 | -636 | -6976 |
| 344.3 | 8 | 24 | 320 | 88 | -52 | -14 |
| 361.3 | 133 | 513 | 1821 | -967 | 492 | -261 |
| 370.0 | 2410 | 3611 | 7560 | -5225 | 4268 | -2950 |
| 377.0 | 633 | 9393 | 480 | -2123 | -551 | 2438 |
| 383.7 | 1174 | 705 | 304 | -463 | -597 | 910 |
| 390.6 | 9 | 6088 | 604 | -1918 | 73 | -232 |
| 392.7 | 52 | 1030 | 919 | -973 | 219 | -231 |
| 395.6 | 21 | 12558 | 891 | -3345 | -136 | 510 |
| 402.5 | 3 | 356 | 271 | 311 | 29 | 34 |
| 426.7 | 21 | 0 | 79 | 4 | -41 | -2 |
| 446.9 | 233 | 63 | 24 | 39 | 75 | 121 |
| 468.5 | 77 | 484 | 45 | -148 | -59 | 193 |
| 470.7 | 1686 | 4004 | 4587 | 4286 | 2781 | 2598 |
| 475.3 | 923 | 16533 | 286 | -2175 | -514 | 3906 |
| 478.7 | 7900 | 121 | 548 | -257 | -2081 | 976 |
| 485.0 | 9901 | 501 | 4408 | -1486 | -6606 | 2227 |
| 487.7 | 13344 | 8485 | 786 | 2583 | 3239 | 10641 |
| 492.5 | 52 | 6322 | 3047 | -4389 | 398 | -573 |
| 496.0 | 44211 | 2663 | 2153 | -2394 | 9756 | -10851 |
| 501.6 | 5367 | 563 | 12152 | -2616 | 8076 | -1738 |
| 537.7 | 58 | 149 | 200 | -173 | -108 | 93 |
| 549.7 | 106 | 35289 | 258 | 3019 | 165 | 1933 |
| 561.2 | 6856 | 6425 | 8372 | 7334 | -7576 | -6637 |
| 567.8 | 2333 | 9507 | 3345 | 5639 | 2794 | 4709 |
| 568.4 | 375 | 6515 | 912 | 2437 | 584 | 1562 |
| 570.0 | 24495 | 329 | 1480 | -697 | 6021 | -2838 |
| 573.7 | 5170 | 106 | 2571 | -522 | 3646 | -740 |
| 575.1 | 792 | 1716 | 36716 | -7937 | 5392 | -1166 |
| 577.5 | 778 | 1494 | 660 | -993 | -716 | 1078 |
| 585.5 | 39 | 1533 | 981 | 1227 | -195 | -244 |
| 589.8 | 460 | 36 | 1216 | -209 | 748 | -128 |
| 594.3 | 1338 | 1474 | 3914 | -2402 | -2288 | 1404 |
| 599.5 | 29 | 611 | 8271 | 2249 | -491 | -134 |
| 603.1 | 209 | 0 | 3955 | -8 | 910 | -2 |
| 609.7 | 14364 | 5551 | 5245 | 5396 | -8680 | -8929 |
| 613.3 | 1424 | 1520 | 4011 | 2469 | -2390 | -1471 |
| 621.9 | 323 | 514 | 521 | -518 | -410 | 407 |
| 628.8 | 4634 | 5331 | 15 | -278 | -259 | 4970 |
| 630.8 | 10291 | 10472 | 41 | -652 | -646 | 10381 |
| 651.8 | 15521 | 15338 | 151 | -1522 | 1531 | -15430 |
| 661.7 | 948 | 14118 | 10189 | -11994 | 3108 | -3658 |
| 685.7 | 51367 | 144 | 3132 | 671 | -12683 | -2717 |
| 698.1 | 8179 | 5007 | 4963 | 4985 | 6371 | 6399 |
| 748.5 | 105 | 21191 | 17397 | -19201 | -1352 | 1492 |
| 786.7 | 821 | 6722 | 31675 | 14591 | 5100 | 2349 |
| 904.0 | 109 | 68 | 166 | 106 | -135 | -86 |
| 1179.5 | 39851 | 1822 | 145 | 513 | -2400 | -8521 |
| 1214.2 | 535 | 3316 | 49423 | 12802 | 5143 | 1332 |
| 1244.5 | 1758 | 53431 | 2639 | -11875 | -2154 | 9692 |
| ε∞ | 2.527 | 2.499 | 2.457 | -0.038 | 0.025 | 0.017 |

Each line is a damped oscillator, which adds S/(ω₀² − ω² − iγω) to ε∞. A harmonic calculation gives no γ, so for drawing and tabulating the curves it is set to 3 cm⁻¹ plus 2% of ω₀, which is a setting and not a result. The peaks' heights rest on that, and their areas don't. With the complex index N = √ε, the reflectivity at normal incidence is |(N − 1)/(N + 1)|² and the absorption coefficient is 4πω Im N, with ω in cm⁻¹. Where a line is strong enough for its longitudinal frequency to lie well above it compared with the damping, the real part of the permittivity along its polarisation is negative over much of the range between the two, so light of that polarisation is strongly reflected there (a reststrahlen band), with a peak reflectivity that depends on the assumed damping. The permittivity has off-diagonal entries, which mix the polarisations, so these curves from its diagonal are approximate.

| cm⁻¹ | ε xx (real, imaginary) | ε yy (real, imaginary) | ε zz (real, imaginary) | Reflectivity along x, y, z (%) | Mean absorption (cm⁻¹) |
| --- | --- | --- | --- | --- | --- |
| 15 | 15.54, 0.54 | 9.24, 0.15 | 10.55, 0.13 | 35.5 25.5 28.0 | 7.09 |
| 30 | 9.60, 3.18 | 8.26, 0.81 | 12.52, 0.61 | 27.8 23.5 31.3 | 92.0 |
| 45 | 7.90, 17.36 | 9.73, 0.89 | 8.92, 14.78 | 46.4 26.6 43.2 | 857 |
| 60 | 12.18, 19.44 | 13.86, 9.26 | 12.08, 23.05 | 48.1 38.7 51.2 | 1544 |
| 75 | 4.12, 4.25 | 4.88, 4.12 | 4.67, 3.94 | 21.4 21.8 21.0 | 838 |
| 90 | -0.34, 13.94 | 6.89, 3.15 | 2.70, 3.23 | 48.3 22.9 16.7 | 1556 |
| 105 | 0.13, 3.33 | -0.32, 4.81 | 2.88, 1.85 | 24.4 32.0 10.9 | 1490 |
| 120 | -1.02, 8.35 | 3.65, 1.61 | 2.81, 4.05 | 42.0 12.2 20.2 | 1817 |
| 135 | -0.04, 1.94 | 3.67, 0.83 | 4.22, 0.80 | 20.3 10.5 12.4 | 795 |
| 150 | 3.26, 2.55 | 3.71, 5.52 | 7.08, 2.17 | 14.4 25.4 21.9 | 1431 |
| 165 | 0.84, 4.37 | 4.19, 1.77 | 0.40, 6.75 | 25.2 14.1 34.5 | 2453 |
| 180 | 2.57, 1.26 | 3.94, 3.50 | 0.82, 2.57 | 7.9 18.7 16.4 | 1633 |
| 195 | 2.58, 2.29 | 3.13, 4.03 | 1.67, 3.98 | 12.3 20.1 21.2 | 2290 |
| 210 | 2.73, 1.17 | 1.36, 1.76 | 2.85, 2.14 | 8.1 9.3 12.1 | 1410 |
| 225 | 3.01, 2.40 | 3.26, 1.32 | 1.48, 1.71 | 13.4 10.2 8.8 | 1537 |
| 240 | 2.50, 1.27 | 3.47, 2.47 | 3.75, 1.38 | 7.7 14.4 11.9 | 1376 |
| 255 | 4.05, 1.97 | 3.73, 1.11 | 3.14, 3.86 | 14.2 11.2 19.4 | 1836 |
| 270 | 3.41, 1.99 | 4.20, 1.94 | 2.84, 4.16 | 12.6 14.5 20.7 | 2293 |
| 285 | 3.42, 2.28 | 4.34, 2.00 | 0.81, 2.80 | 13.7 15.0 17.8 | 2484 |
| 300 | 2.53, 1.83 | 2.37, 1.78 | 0.63, 1.14 | 10.1 9.7 7.9 | 2097 |
| 315 | 1.12, 1.52 | 2.20, 1.79 | 1.02, 0.85 | 8.1 9.4 3.6 | 2075 |
| 330 | 2.65, 1.05 | 2.41, 2.48 | 1.54, 0.53 | 7.5 13.1 2.2 | 1730 |
| 345 | 1.40, 0.90 | 1.77, 1.13 | 2.24, 0.37 | 3.7 5.4 4.3 | 1289 |
| 360 | 2.53, 0.41 | 3.59, 0.90 | 3.02, 1.01 | 5.5 10.4 8.6 | 982 |
| 375 | 2.50, 0.68 | 3.84, 3.13 | 1.32, 1.32 | 5.9 17.4 6.4 | 2334 |
| 390 | 2.65, 0.32 | 3.19, 3.64 | 2.03, 0.68 | 5.9 18.6 4.2 | 2030 |
| 405 | 3.14, 0.17 | 0.44, 1.24 | 2.03, 0.29 | 7.8 10.5 3.3 | 1371 |
| 420 | 3.58, 0.18 | 1.87, 0.38 | 2.47, 0.15 | 9.6 2.8 5.0 | 412 |
| 435 | 4.08, 0.25 | 2.70, 0.30 | 2.80, 0.15 | 11.5 6.1 6.4 | 359 |
| 450 | 4.77, 0.44 | 3.50, 0.44 | 3.21, 0.22 | 13.9 9.4 8.1 | 525 |
| 465 | 6.10, 1.12 | 4.81, 1.49 | 3.83, 0.71 | 18.4 15.3 10.9 | 1445 |
| 480 | 7.00, 4.45 | 2.38, 3.04 | 3.65, 1.24 | 25.4 15.8 11.2 | 3988 |
| 495 | 2.20, 8.85 | 1.17, 2.39 | 3.21, 2.09 | 36.1 13.9 12.6 | 6803 |
| 510 | -0.88, 1.95 | 2.03, 0.68 | 1.74, 1.02 | 32.9 4.2 4.8 | 3923 |
| 525 | 1.21, 0.70 | 3.26, 0.65 | 2.75, 0.42 | 2.5 8.7 6.4 | 1348 |
| 540 | 2.49, 0.62 | 4.88, 1.97 | 3.59, 0.54 | 5.7 16.3 9.8 | 1755 |
| 555 | 3.87, 1.48 | 1.36, 4.00 | 4.79, 1.50 | 12.4 22.0 15.2 | 4427 |
| 570 | 2.18, 4.47 | 0.40, 3.08 | 4.38, 4.59 | 22.5 21.5 22.6 | 7959 |
| 585 | 1.02, 1.36 | 0.83, 1.15 | 0.51, 2.62 | 7.3 6.6 18.5 | 5308 |
| 600 | 2.33, 1.27 | 1.70, 0.92 | 0.97, 2.46 | 7.3 4.2 15.1 | 4170 |
| 615 | 1.67, 1.86 | 1.91, 1.24 | 0.30, 1.44 | 9.5 6.2 13.6 | 4729 |
| 630 | 1.88, 2.13 | 1.87, 2.10 | 0.98, 0.49 | 11.1 10.9 1.4 | 4275 |
| 645 | 2.16, 1.57 | 1.98, 1.60 | 1.67, 0.41 | 8.3 8.2 2.2 | 3235 |
| 660 | 1.65, 1.46 | 0.79, 2.19 | 1.84, 1.10 | 7.2 14.3 5.4 | 4962 |
| 675 | 3.10, 2.09 | 0.58, 0.70 | 1.57, 0.52 | 12.3 5.1 2.2 | 3326 |
| 690 | -0.43, 4.03 | 1.26, 0.50 | 1.78, 0.61 | 30.5 1.5 3.1 | 5620 |
| 705 | -0.68, 1.21 | 1.25, 0.46 | 1.66, 0.45 | 33.4 1.3 2.3 | 4107 |
| 720 | 0.19, 0.41 | 1.67, 0.29 | 2.06, 0.28 | 12.3 1.9 3.4 | 1724 |
| 735 | 0.69, 0.22 | 2.16, 0.59 | 2.53, 0.54 | 1.2 4.4 5.7 | 1518 |
| 750 | 0.99, 0.14 | 1.34, 1.62 | 1.97, 1.44 | 0.1 8.4 7.3 | 3687 |
| 765 | 1.21, 0.10 | 1.10, 0.48 | 2.00, 0.67 | 0.3 1.3 4.0 | 1615 |
| 780 | 1.37, 0.11 | 1.48, 0.46 | 2.50, 1.55 | 0.7 1.8 8.9 | 2300 |
| 795 | 1.44, 0.09 | 1.24, 0.34 | 0.57, 1.27 | 0.8 0.8 9.4 | 2765 |
| 810 | 1.55, 0.05 | 1.43, 0.12 | 1.00, 0.35 | 1.2 0.9 0.7 | 828 |
| 825 | 1.64, 0.04 | 1.58, 0.07 | 1.33, 0.16 | 1.5 1.3 0.6 | 391 |
| 840 | 1.71, 0.04 | 1.69, 0.05 | 1.52, 0.09 | 1.8 1.7 1.1 | 249 |
| 855 | 1.77, 0.03 | 1.77, 0.04 | 1.65, 0.06 | 2.0 2.0 1.6 | 183 |
| 870 | 1.83, 0.03 | 1.83, 0.03 | 1.74, 0.05 | 2.3 2.3 1.9 | 147 |
| 885 | 1.88, 0.03 | 1.89, 0.03 | 1.82, 0.04 | 2.5 2.5 2.2 | 127 |
| 900 | 1.93, 0.03 | 1.93, 0.03 | 1.88, 0.04 | 2.6 2.7 2.4 | 126 |
| 915 | 1.96, 0.02 | 1.97, 0.02 | 1.92, 0.03 | 2.8 2.8 2.6 | 105 |
| 930 | 2.00, 0.02 | 2.01, 0.02 | 1.97, 0.02 | 2.9 3.0 2.8 | 88.5 |
| 945 | 2.04, 0.02 | 2.04, 0.02 | 2.01, 0.02 | 3.1 3.1 3.0 | 80.6 |
| 960 | 2.07, 0.02 | 2.08, 0.02 | 2.04, 0.02 | 3.2 3.3 3.1 | 75.7 |
| 975 | 2.10, 0.02 | 2.11, 0.02 | 2.08, 0.02 | 3.4 3.4 3.3 | 72.8 |
| 990 | 2.13, 0.02 | 2.13, 0.02 | 2.11, 0.02 | 3.5 3.5 3.4 | 71.4 |
| 1005 | 2.16, 0.02 | 2.16, 0.02 | 2.14, 0.02 | 3.6 3.6 3.5 | 71.6 |
| 1020 | 2.19, 0.02 | 2.19, 0.02 | 2.16, 0.02 | 3.7 3.7 3.6 | 73.3 |
| 1035 | 2.22, 0.02 | 2.21, 0.02 | 2.19, 0.02 | 3.9 3.8 3.8 | 77.0 |
| 1050 | 2.25, 0.02 | 2.24, 0.02 | 2.22, 0.02 | 4.0 4.0 3.9 | 83.0 |
| 1065 | 2.28, 0.02 | 2.26, 0.02 | 2.25, 0.02 | 4.1 4.1 4.0 | 92.4 |
| 1080 | 2.32, 0.03 | 2.29, 0.02 | 2.28, 0.02 | 4.3 4.2 4.1 | 107 |
| 1095 | 2.36, 0.04 | 2.32, 0.02 | 2.31, 0.03 | 4.5 4.3 4.3 | 129 |
| 1110 | 2.42, 0.05 | 2.35, 0.03 | 2.35, 0.03 | 4.7 4.4 4.4 | 165 |
| 1125 | 2.49, 0.08 | 2.39, 0.03 | 2.39, 0.04 | 5.0 4.6 4.6 | 227 |
| 1140 | 2.59, 0.14 | 2.43, 0.04 | 2.45, 0.06 | 5.5 4.8 4.8 | 350 |
| 1155 | 2.75, 0.30 | 2.48, 0.06 | 2.52, 0.08 | 6.3 5.0 5.2 | 651 |
| 1170 | 2.83, 0.85 | 2.55, 0.10 | 2.63, 0.14 | 7.5 5.3 5.6 | 1602 |
| 1185 | 1.79, 1.09 | 2.58, 0.15 | 2.79, 0.28 | 5.2 5.5 6.4 | 2589 |
| 1200 | 1.68, 0.39 | 2.70, 0.21 | 2.97, 0.73 | 2.2 6.0 7.8 | 2127 |
| 1215 | 1.85, 0.18 | 2.81, 0.39 | 2.15, 1.50 | 2.4 6.6 8.0 | 3419 |
| 1230 | 1.96, 0.12 | 2.95, 0.80 | 1.52, 0.67 | 2.8 7.9 2.7 | 2775 |
| 1245 | 2.01, 0.11 | 2.14, 1.56 | 1.68, 0.32 | 3.0 8.2 2.0 | 3471 |
| 1260 | 2.04, 0.06 | 1.46, 0.70 | 1.79, 0.16 | 3.1 2.7 2.2 | 1902 |
| 1275 | 2.08, 0.04 | 1.66, 0.27 | 1.90, 0.09 | 3.3 1.8 2.5 | 802 |
| 1290 | 2.12, 0.03 | 1.82, 0.14 | 1.97, 0.06 | 3.4 2.3 2.8 | 433 |
| 1305 | 2.15, 0.02 | 1.93, 0.08 | 2.02, 0.04 | 3.6 2.7 3.0 | 276 |
| 1320 | 2.17, 0.02 | 2.00, 0.06 | 2.06, 0.03 | 3.7 2.9 3.2 | 195 |
| 1335 | 2.19, 0.01 | 2.05, 0.04 | 2.09, 0.02 | 3.7 3.1 3.3 | 147 |
| 1350 | 2.21, 0.01 | 2.09, 0.03 | 2.12, 0.02 | 3.8 3.3 3.4 | 116 |
| 1365 | 2.22, 0.01 | 2.12, 0.02 | 2.14, 0.02 | 3.9 3.4 3.5 | 95.0 |
| 1380 | 2.23, 0.01 | 2.14, 0.02 | 2.15, 0.01 | 3.9 3.5 3.6 | 79.7 |
| 1395 | 2.25, 0.01 | 2.16, 0.02 | 2.17, 0.01 | 4.0 3.6 3.7 | 68.3 |
| 1410 | 2.26, 0.01 | 2.18, 0.01 | 2.18, 0.01 | 4.0 3.7 3.7 | 59.5 |
| 1425 | 2.27, 0.01 | 2.20, 0.01 | 2.19, 0.01 | 4.1 3.8 3.8 | 52.6 |
| 1440 | 2.27, 0.01 | 2.21, 0.01 | 2.21, 0.01 | 4.1 3.8 3.8 | 47.0 |
| 1455 | 2.28, 0.01 | 2.22, 0.01 | 2.22, 0.01 | 4.1 3.9 3.9 | 42.4 |

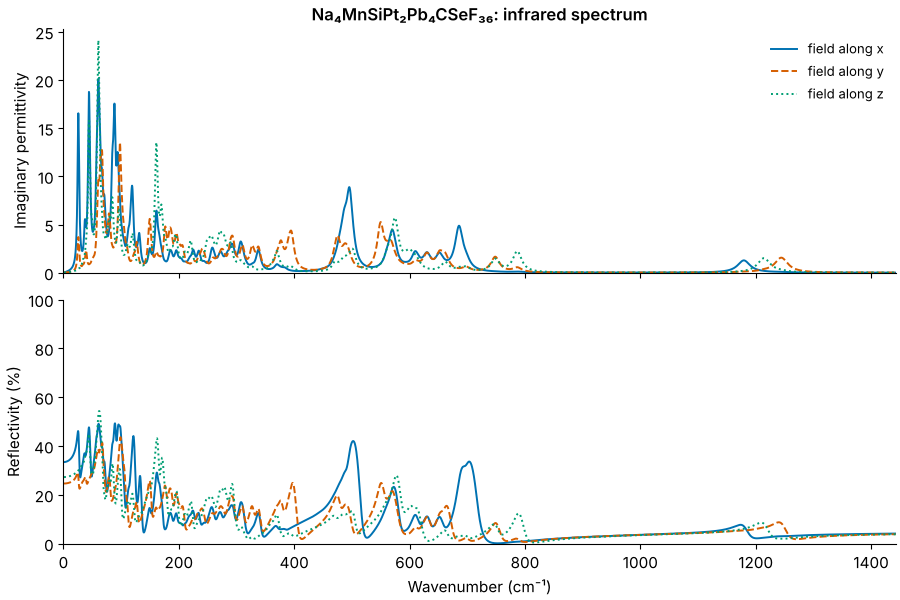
The imaginary permittivity (top) and the reflectivity at normal incidence (bottom) of polymorph F1 of Na4MnSiPt2Pb4CSeF36, for light polarised along each Cartesian axis. Each line has an assumed width of 3 cm⁻¹ plus 2% of its frequency.

Without damping, the widest bands of negative permittivity are 698–718 cm⁻¹ along x; 662–672 cm⁻¹ along y; 787–799 cm⁻¹ along z (a break under 0.5 cm⁻¹ doesn't end one).

### Error bars

The whole strength is 14669 ± 2 km/mol per formula unit. Worked out again, it changes by 1.5 with the field's response from the other k-mesh.

The error bars are numerical, and rounded up. They leave out the functional's own error, which is usually the larger, and all effects of temperature.

### Limits

Widths are assumed. Overtones, combinations, free carriers and the shifts that a powder's grains cause are left out.

## Phonon polaritons: polymorph F1 of Na4MnSiPt2Pb4CSeF36

The state of this polymorph that was run is F1-1.

The modes are from r²SCAN+rVV10 with a Hubbard U of 5.5 eV on Mn and 3.36 eV on Pt, and the response to a field from HSE06, in our DFT code. The log of the vibrations tells of the spins and the U.

Light and a polar vibration of the same frequency mix into a phonon polariton. Its wave vector is k = 2πν√ε(ν), where ε(ν) is ε∞ plus each mode's S/(ν₀² − ν²). The strengths S follow from the Born charges and the modes, and are printed in the log of the infrared spectrum.

With ε∞ of 2.527, 2.499 and 2.457 along x, y and z, and without damping, these give the following. A dash marks a negative permittivity, at which no wave travels. Only the diagonal is used, which is approximate in a crystal of this low symmetry.

| cm⁻¹ | ε xx | ε yy | ε zz | k/2π along x, y, z's fields (cm⁻¹) |
| --- | --- | --- | --- | --- |
| 20.4 | 18.60 | 9.99 | 10.99 | 88 64 68 |
| 40.4 | 18.09 | 6.14 | 17.20 | 172 100 168 |
| 60.4 | 348.08 | 166.46 | 485.49 | 1127 779 1331 |
| 80.4 | 12.25 | -1.07 | -7.63 | 281 – – |
| 100.4 | -1.10 | -1.31 | -0.22 | – – – |
| 120.4 | -22.13 | 3.55 | -7.30 | – 227 – |
| 140.4 | 1.83 | 5.35 | 5.72 | 190 325 336 |
| 160.4 | 26.88 | 9.33 | 60.19 | 832 490 1244 |
| 180.4 | 3.07 | 3.91 | -0.42 | 316 357 – |
| 200.4 | 4.17 | 7.65 | 1.55 | 409 554 249 |
| 220.4 | 1.88 | 3.00 | 21.36 | 302 382 1019 |
| 240.4 | 2.38 | -13.39 | 3.01 | 371 – 417 |
| 260.4 | 0.44 | 2.00 | 0.34 | 172 368 152 |
| 280.4 | -10.43 | 2.23 | -39.29 | – 419 – |
| 300.4 | 2.39 | 2.13 | -1.02 | 465 438 – |
| 320.4 | 1.59 | 3.52 | 1.20 | 404 601 351 |
| 340.4 | -2.22 | -2.02 | 2.11 | – – 494 |
| 360.4 | 2.80 | 4.54 | 5.87 | 603 768 874 |
| 380.4 | 2.67 | 0.44 | 1.38 | 622 252 447 |
| 400.4 | 2.99 | -2.00 | 1.83 | 692 – 541 |
| 420.4 | 3.60 | 1.86 | 2.48 | 798 573 662 |
| 440.4 | 4.36 | 2.99 | 2.95 | 919 762 757 |
| 460.4 | 5.79 | 4.68 | 3.79 | 1108 996 896 |
| 480.4 | 4.89 | 0.84 | 3.99 | 1062 441 959 |
| 500.4 | -4.47 | 0.74 | 11.89 | – 432 1726 |
| 520.4 | 0.55 | 2.91 | 2.41 | 388 887 807 |
| 540.4 | 2.56 | 6.20 | 3.65 | 865 1345 1032 |
| 560.4 | 13.13 | 9.00 | 15.49 | 2031 1682 2205 |
| 580.4 | -0.81 | -0.25 | -3.85 | – – – |
| 600.4 | 2.76 | 1.21 | -6.13 | 998 660 – |
| 620.4 | 2.16 | 2.74 | 0.25 | 911 1026 313 |
| 640.4 | 1.72 | 1.59 | 1.48 | 840 808 780 |
| 660.4 | 1.67 | 7.93 | 7.47 | 854 1860 1805 |
| 680.4 | 8.24 | 0.79 | 2.02 | 1953 605 967 |
| 700.4 | -3.90 | -0.25 | 0.17 | – – 285 |
| 720.4 | 0.11 | 1.70 | 2.09 | 240 939 1041 |
| 740.4 | 0.80 | 3.24 | 3.46 | 661 1332 1378 |
| 760.4 | 1.14 | 0.54 | 1.52 | 810 557 936 |
| 780.4 | 1.42 | 1.92 | 4.65 | 931 1080 1682 |
| 800.4 | 1.46 | 1.19 | 0.20 | 968 874 360 |
| 820.4 | 1.61 | 1.53 | 1.20 | 1040 1015 898 |
| 840.4 | 1.71 | 1.68 | 1.51 | 1099 1090 1032 |
| 860.4 | 1.79 | 1.79 | 1.68 | 1153 1150 1114 |
| 880.4 | 1.87 | 1.87 | 1.79 | 1203 1203 1179 |
| 900.4 | 1.94 | 1.94 | 1.90 | 1255 1255 1241 |
| 920.4 | 1.97 | 1.98 | 1.93 | 1293 1296 1280 |
| 940.4 | 2.02 | 2.03 | 1.99 | 1338 1341 1328 |
| 960.4 | 2.07 | 2.08 | 2.04 | 1382 1384 1373 |
| 980.4 | 2.11 | 2.12 | 2.09 | 1425 1426 1416 |
| 1000.4 | 2.15 | 2.15 | 2.13 | 1467 1468 1459 |
| 1020.4 | 2.19 | 2.19 | 2.16 | 1510 1509 1501 |
| 1040.4 | 2.23 | 2.22 | 2.20 | 1554 1551 1544 |
| 1060.4 | 2.27 | 2.26 | 2.24 | 1599 1593 1587 |
| 1080.4 | 2.32 | 2.29 | 2.28 | 1647 1636 1631 |
| 1100.4 | 2.39 | 2.33 | 2.33 | 1700 1681 1678 |
| 1120.4 | 2.48 | 2.38 | 2.38 | 1763 1728 1729 |
| 1140.4 | 2.64 | 2.44 | 2.46 | 1853 1781 1788 |
| 1160.4 | 3.11 | 2.53 | 2.58 | 2047 1845 1863 |
| 1180.4 | -16.13 | 1.76 | 2.75 | – 1564 1957 |
| 1200.4 | 1.46 | 2.78 | 3.70 | 1453 2002 2310 |
| 1220.4 | 1.83 | 2.90 | -1.03 | 1652 2077 – |
| 1240.4 | 2.15 | 7.49 | 1.71 | 1819 3394 1623 |
| 1260.4 | 2.02 | 0.88 | 1.73 | 1789 1181 1658 |
| 1280.4 | 2.09 | 1.65 | 1.91 | 1852 1643 1769 |
| 1300.4 | 2.14 | 1.88 | 2.00 | 1901 1781 1839 |
| 1320.4 | 2.17 | 1.99 | 2.06 | 1945 1862 1894 |
| 1340.4 | 2.20 | 2.06 | 2.10 | 1986 1923 1941 |
| 1360.4 | 2.22 | 2.11 | 2.13 | 2025 1974 1985 |
| 1380.4 | 2.23 | 2.14 | 2.15 | 2063 2020 2026 |
| 1400.4 | 2.25 | 2.17 | 2.17 | 2100 2063 2065 |
| 1420.4 | 2.26 | 2.19 | 2.19 | 2136 2103 2102 |
| 1440.4 | 2.27 | 2.21 | 2.21 | 2172 2142 2139 |
| 1460.4 | 2.29 | 2.23 | 2.22 | 2208 2180 2175 |
| 1480.4 | 2.30 | 2.24 | 2.23 | 2243 2217 2211 |
| 1500.4 | 2.30 | 2.25 | 2.24 | 2278 2253 2246 |
| 1520.4 | 2.31 | 2.27 | 2.25 | 2312 2289 2281 |
| 1540.4 | 2.32 | 2.28 | 2.26 | 2347 2324 2315 |
| 1560.4 | 2.33 | 2.29 | 2.27 | 2381 2359 2349 |

Where some of the whole tensor's principal values are negative and others positive the crystal is hyperbolic, and guides light on cones. These are the ranges over which the number of negative values stays the same, leaving out those narrower than 3 cm⁻¹:

| From (cm⁻¹) | To (cm⁻¹) | Signs |
| --- | --- | --- |
| 74 | 78 | one principal value negative |
| 123 | 127 | one principal value negative |
| 132 | 138 | one principal value negative |
| 150 | 155 | one principal value negative |
| 161 | 166 | one principal value negative |
| 167 | 170 | one principal value negative |
| 179 | 183 | one principal value negative |
| 188 | 191 | one principal value negative |
| 196 | 201 | one principal value negative |
| 221 | 224 | one principal value negative |
| 235 | 238 | one principal value negative |
| 274 | 280 | one principal value negative |
| 281 | 286 | one principal value negative |
| 290 | 294 | one principal value negative |
| 307 | 310 | one principal value negative |
| 313 | 317 | one principal value negative |
| 327 | 333 | one principal value negative |
| 338 | 346 | one principal value negative |
| 370 | 375 | one principal value negative |
| 377 | 380 | one principal value negative |
| 396 | 402 | one principal value negative |
| 403 | 407 | one principal value negative |
| 476 | 479 | one principal value negative |
| 485 | 491 | one principal value negative |
| 493 | 496 | one principal value negative |
| 502 | 505 | two negative |
| 505 | 518 | one principal value negative |
| 550 | 557 | one principal value negative |
| 561 | 565 | one principal value negative |
| 579 | 582 | two negative |
| 582 | 585 | one principal value negative |
| 603 | 609 | one principal value negative |
| 610 | 613 | one principal value negative |
| 614 | 622 | one principal value negative |
| 622 | 625 | one principal value negative |
| 631 | 642 | one principal value negative |
| 652 | 658 | one principal value negative |
| 662 | 676 | one principal value negative |
| 686 | 698 | one principal value negative |
| 698 | 701 | two negative |
| 702 | 718 | one principal value negative |
| 749 | 764 | one principal value negative |
| 787 | 800 | one principal value negative |
| 1180 | 1187 | one principal value negative |
| 1214 | 1224 | one principal value negative |
| 1245 | 1255 | one principal value negative |

A flat face binds a surface polariton near where ε rises through −1, and a small sphere resonates where it rises through −2. Taking each axis as if it were isotropic, and leaving out crossings that lie within 1 cm⁻¹ of a mode with strength along that axis:

| Axis | ε = −1 (cm⁻¹) | ε = −2 (cm⁻¹) |
| --- | --- | --- |
| x | 28, 47, 65, 69, 73, 91, 100, 103, 125, 135, 164, 168, 172, 197, 227, 260, 274, 296, 309, 313, 341, 489, 512, 580, 612, 614, 634, 655, 695, 708, 1185 | 28, 65, 69, 72, 91, 100, 103, 124, 134, 163, 168, 171, 197, 226, 295, 308, 312, 341, 489, 509, 573, 579, 612, 633, 655, 694, 703, 1183 |
| y | 69, 72, 103, 107, 129, 153, 189, 198, 202, 209, 278, 297, 313, 329, 341, 380, 392, 402, 489, 494, 498, 555, 563, 576, 579, 611, 634, 655, 668, 700, 754, 789, 1251 | 69, 100, 103, 107, 128, 152, 189, 198, 208, 296, 312, 329, 340, 379, 400, 489, 494, 497, 555, 562, 572, 611, 633, 654, 666, 699, 752, 788, 1250 |
| z | 69, 87, 100, 121, 174, 178, 180, 199, 212, 224, 250, 260, 279, 282, 286, 295, 308, 373, 505, 562, 583, 601, 605, 611, 617, 665, 699, 752, 794, 1220 | 68, 87, 100, 121, 173, 178, 198, 223, 250, 279, 282, 372, 504, 582, 601, 605, 611, 615, 664, 751, 792, 1219 |

With a break of under 0.5 cm⁻¹ taken as none, the widest band in which ε is under −1 is 501.6–512.4 cm⁻¹ along x, 1244.5–1251.1 cm⁻¹ along y and 575.1–583.2 cm⁻¹ along z. Such a band can end within 1 cm⁻¹ of a mode, and so at a crossing that the table leaves out.

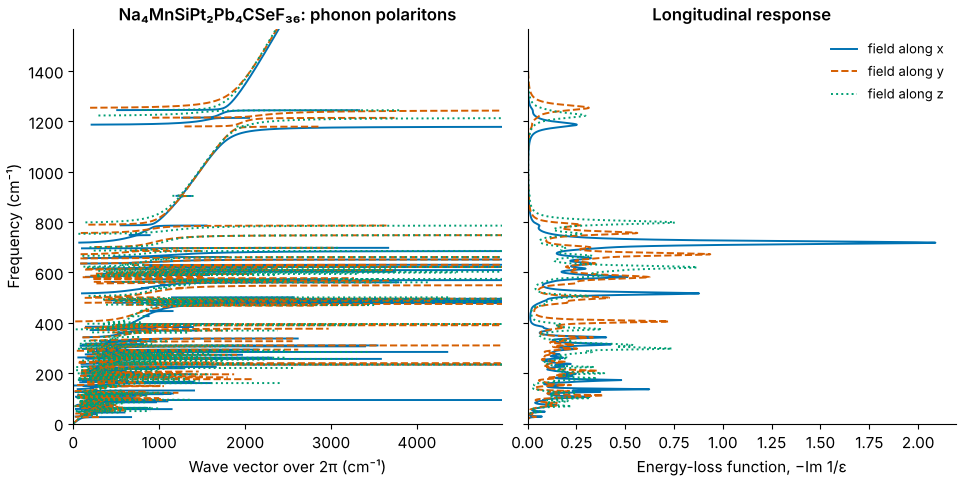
Left: the dispersion of light in polymorph F1 of Na4MnSiPt2Pb4CSeF36, without damping, for a field along each Cartesian axis. No wave travels where a curve is missing. Right: the energy-loss function with the assumed widths, which peaks at the longitudinal frequencies.

The widest ranges over which it is hyperbolic without a break, on a grid with steps of 0.26 cm⁻¹, are 686–718, 493–518 and 749–764 cm⁻¹.

## Raman spectrum: polymorph F1 of Na4MnSiPt2Pb4CSeF36

The state of this polymorph that was run is F1-1.

### The Raman tensors

A vibration scatters light if it changes the polarisability. The modes are from r²SCAN+rVV10 with a Hubbard U of 5.5 eV on Mn and 3.36 eV on Pt. Third-order perturbation theory in HSE06, in our DFT code, gives how a shift of each atom changes the cell's polarisability. It also gives an estimate of its own error.

The log of the vibrations tells of the spins and the U.

It returned these slopes of the polarisability in Å², for a shift of each atom along each axis, and 0.418 Å² as its estimate of any one's error. They were then made to sum to zero over the atoms, and averaged over the symmetry.

| Atom | Shift | xx | yy | zz | yz | xz | xy |
| --- | --- | --- | --- | --- | --- | --- | --- |
| C1 | x | -0.6677 | 0.3539 | 0.1803 | -0.0748 | 0.5733 | 0.2761 |
| C1 | y | 0.6524 | -1.0463 | 0.8754 | -0.8972 | -0.0912 | -0.2728 |
| C1 | z | 0.2405 | 0.4006 | 0.1124 | 0.2460 | 0.4688 | 0.1260 |
| F1 | x | -1.1518 | -0.7294 | -1.0909 | -0.4892 | 1.5624 | 0.8229 |
| F1 | y | 0.5445 | 1.6662 | 1.1047 | 1.5503 | -0.2443 | -0.6783 |
| F1 | z | 1.3234 | 1.5002 | 6.0610 | 1.5244 | -1.0522 | -0.1639 |
| F2 | x | 2.2694 | 0.2085 | 0.6184 | 0.1928 | 0.5048 | -0.5689 |
| F2 | y | -0.2287 | 0.1457 | -0.0598 | -0.0509 | -0.1518 | 0.3002 |
| F2 | z | 0.1204 | -0.3114 | -0.9122 | 0.0288 | 0.2338 | -0.1278 |
| F3 | x | -0.5416 | -0.3185 | -0.2810 | 0.1165 | 1.3609 | -0.7223 |
| F3 | y | -0.1993 | -0.9800 | -0.6688 | 1.6109 | 0.0859 | -0.4569 |
| F3 | z | 1.4270 | 1.1236 | 5.6748 | -0.9860 | -0.1268 | 0.1929 |
| F4 | x | 0.0634 | 0.0373 | -0.0293 | -0.1370 | 0.2027 | -1.0137 |
| F4 | y | -0.6539 | -7.1005 | -0.5405 | -0.1299 | 0.0481 | -0.3030 |
| F4 | z | 0.3071 | 0.3124 | 0.5134 | -1.1624 | -0.1161 | -0.1571 |
| F5 | x | 0.0695 | -0.4780 | -0.5035 | 0.0800 | 0.0156 | 0.4045 |
| F5 | y | -0.7854 | -0.8861 | -0.3919 | -0.3481 | 0.0665 | -0.1041 |
| F5 | z | -0.8202 | -0.3405 | -0.9780 | -0.2482 | -0.3602 | 0.0267 |
| F6 | x | -1.5201 | -1.2407 | -1.1835 | 0.6231 | -0.7187 | 0.6566 |
| F6 | y | 0.6458 | 4.4812 | 2.8010 | -2.7152 | 0.6357 | -1.0278 |
| F6 | z | -0.5213 | -2.4867 | -2.6858 | 2.1026 | -0.9941 | 0.4625 |
| F7 | x | -3.8795 | -2.3668 | -1.8481 | 0.3827 | -0.1637 | -1.3111 |
| F7 | y | -1.3390 | -2.3997 | -0.8841 | 0.0875 | 0.0440 | -1.4311 |
| F7 | z | 0.2466 | 0.0790 | -0.0548 | -0.7661 | -1.3132 | 0.3337 |
| F8 | x | -0.4195 | -0.3019 | -0.1919 | 0.0759 | 0.5014 | -0.2485 |
| F8 | y | -0.3835 | -1.4823 | -0.6783 | 0.9337 | 0.0768 | -0.1273 |
| F8 | z | 0.5825 | 0.9048 | 2.0343 | -0.6581 | -0.1549 | -0.0624 |
| F9 | x | 4.7554 | 1.3960 | 0.4255 | 0.1822 | 0.0851 | 1.5831 |
| F9 | y | 1.8632 | 4.4193 | 0.6297 | 0.4277 | 0.2458 | 1.7079 |
| F9 | z | 0.0477 | 0.6751 | 0.3354 | 1.0779 | 0.7098 | 0.2696 |
| F10 | x | -0.0231 | 0.0075 | 0.3088 | 0.0400 | 0.4440 | 0.0937 |
| F10 | y | 0.4537 | 1.0126 | 0.3014 | 0.5577 | -0.0685 | 0.0207 |
| F10 | z | 0.6635 | 1.0590 | 1.4424 | 0.4900 | 0.0800 | -0.1552 |
| F11 | x | -4.1250 | -0.8930 | -1.3127 | 0.0776 | -1.2626 | -0.2553 |
| F11 | y | 0.2547 | -0.0122 | -0.0386 | -0.2943 | 0.0468 | -0.9946 |
| F11 | z | -0.7336 | 0.0195 | -0.8177 | -0.0237 | -1.3611 | -0.0844 |
| F12 | x | 3.1051 | 3.3483 | 1.3631 | 0.6844 | 0.5348 | 3.0670 |
| F12 | y | 2.6801 | 7.0690 | 1.8958 | 1.3778 | 0.9446 | 3.2986 |
| F12 | z | 0.2370 | 0.8540 | 0.4272 | 2.0392 | 1.6130 | 0.7224 |
| F13 | x | 0.0312 | 0.1279 | 0.0169 | 0.0279 | -0.0092 | 0.0955 |
| F13 | y | 0.5008 | 1.8164 | 0.6317 | -0.1634 | -0.1142 | 0.0589 |
| F13 | z | -0.2531 | -0.5224 | -1.1749 | 0.4567 | 0.0518 | 0.0278 |
| F14 | x | 1.0302 | 0.8119 | 1.0501 | 0.4563 | -1.4160 | -0.8235 |
| F14 | y | -0.8866 | -2.3953 | -1.6468 | -1.3741 | 0.1284 | 0.5250 |
| F14 | z | -1.6425 | -2.1639 | -5.4035 | -0.8732 | 0.3450 | 0.3416 |
| F15 | x | 2.2275 | 0.7309 | 0.9506 | 0.0482 | -0.4905 | -0.2016 |
| F15 | y | -0.3672 | -0.5303 | -0.3727 | -0.2532 | 0.1080 | 0.6565 |
| F15 | z | -0.4083 | -0.4394 | -0.7316 | -0.0723 | 0.6726 | 0.0739 |
| F16 | x | 4.5885 | 1.7124 | 1.2195 | -0.1386 | 1.0634 | -1.5464 |
| F16 | y | -1.5678 | -2.2899 | -0.5399 | 0.3827 | -0.1079 | 1.6844 |
| F16 | z | 1.1227 | 0.3684 | 1.1904 | -0.6430 | 1.3298 | -0.1750 |
| F17 | x | -0.7925 | -0.2225 | -0.6420 | 0.2947 | 0.8892 | -0.6133 |
| F17 | y | -0.3821 | 0.2869 | 0.6805 | -0.0875 | -0.3725 | 0.0157 |
| F17 | z | 0.2778 | -0.0452 | 0.0612 | 0.0016 | -0.0840 | 0.4123 |
| F18 | x | 7.8455 | 2.0958 | 1.2310 | -0.5521 | 0.7816 | -1.6841 |
| F18 | y | -2.2051 | -3.2508 | -1.4125 | 0.9451 | -0.8476 | 2.6828 |
| F18 | z | 0.3619 | 1.1118 | 1.9929 | -2.0210 | 2.3449 | -0.7787 |
| F19 | x | -1.1967 | -0.1532 | -2.4354 | 0.0916 | 1.9007 | 0.8133 |
| F19 | y | 0.6299 | 2.0435 | 0.9506 | 0.5395 | -0.0229 | 0.1322 |
| F19 | z | 1.4659 | 1.1955 | 5.5526 | 0.4710 | -1.7371 | -0.2412 |
| F20 | x | 0.7097 | 0.4794 | 0.7059 | 0.0406 | -0.8380 | -0.1464 |
| F20 | y | -0.4031 | -1.1752 | -0.9462 | -0.9466 | 0.1019 | 0.1639 |
| F20 | z | -1.7376 | -1.7477 | -4.4928 | -0.7328 | 0.7451 | -0.3536 |
| F21 | x | 0.0447 | -0.6394 | 1.2527 | 0.1386 | -1.9440 | 0.0454 |
| F21 | y | 0.3815 | 0.6118 | 0.1456 | -0.0356 | 0.2689 | 0.0180 |
| F21 | z | -0.4574 | -0.3861 | 2.6775 | 0.1142 | -0.0214 | -0.0827 |
| F22 | x | -0.3452 | -0.0840 | 0.0328 | 0.0612 | 0.3351 | -0.3620 |
| F22 | y | -0.5652 | -1.5093 | -1.5633 | 0.8483 | -0.4055 | 0.2852 |
| F22 | z | 0.3553 | 0.6987 | 1.1764 | -0.7618 | 0.3154 | -0.3687 |
| F23 | x | -9.9238 | -1.1223 | -0.5283 | 0.0017 | -1.2993 | 1.9685 |
| F23 | y | 1.4566 | 2.5178 | 0.6775 | -0.4939 | 0.2986 | -2.0811 |
| F23 | z | -0.8016 | -0.1574 | -0.7417 | 0.7053 | -0.9203 | 0.1402 |
| F24 | x | -4.6791 | -2.2060 | -1.2911 | -0.1768 | -0.8206 | 1.8305 |
| F24 | y | 1.4720 | 2.5837 | 0.8310 | 0.0005 | 0.2468 | -1.8716 |
| F24 | z | -1.1578 | -0.3043 | -0.9236 | 0.6973 | -1.3377 | 0.1910 |
| F25 | x | -2.7041 | -3.1326 | -1.0117 | -0.8587 | -0.1332 | -2.2214 |
| F25 | y | -1.6835 | -7.4612 | -1.9048 | -1.9698 | -0.4817 | -2.6924 |
| F25 | z | 0.2241 | -1.7214 | -0.2765 | -1.9769 | -0.8004 | -0.1865 |
| F26 | x | -3.5117 | -1.7718 | -0.9307 | 0.2783 | -0.2352 | -2.2930 |
| F26 | y | -2.2965 | -4.2648 | -1.2334 | 0.2690 | -0.0992 | -2.3376 |
| F26 | z | -0.5648 | -0.1552 | 0.0549 | -1.4032 | -1.1702 | 0.0945 |
| F27 | x | -1.4205 | -1.0020 | -0.7516 | -0.2142 | -0.7106 | -0.2164 |
| F27 | y | -0.0746 | -0.7389 | -0.2381 | -0.4127 | -0.2057 | -0.4983 |
| F27 | z | -0.6028 | -1.1152 | -1.7536 | -0.1684 | -0.7067 | -0.2545 |
| F28 | x | 5.6871 | 1.0889 | 0.8465 | -0.1989 | 0.6063 | 0.6476 |
| F28 | y | 0.5126 | 0.6593 | 0.1415 | 0.2329 | 0.0019 | 1.2172 |
| F28 | z | 1.2624 | 0.4126 | 0.6852 | 0.0839 | 1.2704 | 0.0187 |
| F29 | x | -0.2752 | 0.0486 | -0.5250 | -0.0431 | -0.6797 | -0.2584 |
| F29 | y | -0.6579 | -0.6536 | -0.8808 | -0.1792 | -0.2080 | 0.0075 |
| F29 | z | -1.2103 | -0.4312 | -1.6631 | -0.0303 | -0.4187 | 0.0205 |
| F30 | x | 3.3483 | 1.5647 | 2.6513 | -0.1275 | -0.3452 | 0.3949 |
| F30 | y | 0.5111 | 2.5080 | 1.8121 | 0.2708 | -0.1384 | 0.6403 |
| F30 | z | -0.5962 | -0.0461 | -0.0362 | 1.1581 | 1.1173 | -0.2932 |
| F31 | x | -0.0093 | 0.2427 | -0.1362 | 0.2306 | -0.2443 | 0.9317 |
| F31 | y | 0.6607 | 3.6496 | 1.2425 | -0.2895 | 0.2887 | 0.7744 |
| F31 | z | -0.1853 | -0.1773 | -1.1138 | 1.1254 | 0.1706 | -0.1687 |
| F32 | x | 0.9062 | 0.4010 | 2.2487 | 1.0708 | -1.8357 | -0.7896 |
| F32 | y | -0.4739 | -1.8030 | -2.2211 | -2.3325 | 0.8633 | 0.7872 |
| F32 | z | -1.6743 | -2.0138 | -8.1233 | -3.3376 | 2.2695 | 0.9464 |
| F33 | x | 1.0041 | 0.1023 | 0.0536 | 0.1445 | -1.3851 | 0.4021 |
| F33 | y | 0.4514 | 0.8277 | 0.9135 | -1.3727 | 0.3221 | -0.1799 |
| F33 | z | -1.7185 | -1.4394 | -6.5558 | 1.3473 | -0.1044 | 0.4713 |
| F34 | x | 2.4586 | 2.0222 | 1.7540 | -0.9752 | 1.3882 | -1.8419 |
| F34 | y | -1.7631 | -4.9546 | -2.4255 | 2.1172 | -0.6774 | 1.5271 |
| F34 | z | 1.3236 | 2.1483 | 3.7866 | -2.1806 | 1.2001 | -0.5807 |
| F35 | x | -2.9077 | -0.3694 | -0.2251 | -0.2759 | 0.9070 | -0.7631 |
| F35 | y | 0.2389 | 0.6862 | 0.2901 | 0.0071 | 0.0367 | -0.1233 |
| F35 | z | 0.0004 | -0.0819 | -0.3068 | 0.2808 | -0.2630 | 0.0185 |
| F36 | x | -0.0396 | -0.1040 | 0.1232 | -0.0853 | 0.1961 | 0.8266 |
| F36 | y | 0.6331 | 3.0049 | 0.6030 | 0.4453 | -0.0832 | 0.0280 |
| F36 | z | 0.2377 | 0.2582 | 0.3671 | 0.8140 | 0.0723 | -0.0508 |
| Na1 | x | 0.2035 | 0.0788 | 0.0277 | -0.0667 | 0.0458 | -0.0385 |
| Na1 | y | -0.0592 | -0.1532 | 0.2569 | 0.2646 | -0.1402 | -0.2340 |
| Na1 | z | -0.2028 | -0.3363 | -0.0240 | -0.1654 | 0.1291 | -0.0675 |
| Na2 | x | 0.4056 | 0.0438 | 0.0166 | -0.1301 | 0.0037 | -0.0761 |
| Na2 | y | -0.3643 | -0.2950 | -0.1687 | -0.0449 | -0.0983 | 0.2494 |
| Na2 | z | 0.1325 | 0.1787 | -0.1688 | -0.2133 | 0.0123 | 0.1173 |
| Na3 | x | 0.0936 | 0.1011 | -0.2201 | -0.0382 | 0.1022 | -0.0791 |
| Na3 | y | -0.2276 | -0.0365 | 0.4745 | -0.3586 | 0.0246 | 0.0424 |
| Na3 | z | -0.1757 | 0.0584 | 0.1222 | -0.2530 | -0.0428 | -0.1390 |
| Na4 | x | -0.4011 | -0.2498 | -0.0791 | 0.0969 | -0.0257 | 0.0620 |
| Na4 | y | 0.0614 | 0.2357 | -0.4129 | 0.1753 | -0.1086 | 0.1672 |
| Na4 | z | -0.0454 | -0.3938 | 0.0639 | 0.1351 | -0.1747 | -0.2093 |
| Si1 | x | 1.0431 | 0.1041 | -0.7000 | -0.1359 | -1.4374 | 1.3396 |
| Si1 | y | 0.1854 | 0.0013 | 1.1798 | -0.6568 | 0.9692 | -0.4889 |
| Si1 | z | 1.0210 | 0.0323 | 0.5174 | -0.4480 | 0.3366 | 0.2167 |
| Mn1 | x | 0.4237 | 0.0295 | -1.0982 | -0.4745 | -0.0569 | 0.7807 |
| Mn1 | y | 0.7467 | 0.5069 | -0.0742 | -0.1014 | 0.7204 | -0.1842 |
| Mn1 | z | -0.2846 | -0.0017 | 0.0964 | 0.6657 | 0.2864 | -0.0758 |
| Se1 | x | -2.2139 | -1.0589 | -0.2866 | 0.3485 | 1.8293 | -0.0125 |
| Se1 | y | 0.0295 | 2.9425 | -0.0088 | 1.3283 | -0.7033 | -1.1552 |
| Se1 | z | 2.0589 | 1.2549 | 5.3899 | 0.4781 | -0.6714 | 0.5754 |
| Pt1 | x | 0.8096 | -0.8234 | -0.1694 | 0.2365 | 0.1061 | 0.1566 |
| Pt1 | y | -0.4634 | 0.7502 | 0.7578 | -0.4687 | 0.0504 | 0.7488 |
| Pt1 | z | 0.3151 | 0.3529 | 0.3516 | 0.1395 | -0.1867 | -0.3940 |
| Pt2 | x | -0.3626 | 0.3425 | 0.5983 | 0.6513 | -0.3022 | 0.2226 |
| Pt2 | y | -0.0375 | -0.4767 | -0.2099 | 0.1311 | -0.4046 | -0.6041 |
| Pt2 | z | -0.3441 | -0.1982 | 0.6371 | 0.6508 | -0.3728 | -0.4997 |
| Pb1 | x | -0.3717 | 0.2355 | 1.4037 | 0.0217 | -0.3149 | 0.1769 |
| Pb1 | y | 1.7686 | 2.6609 | 0.6684 | -0.1550 | 1.0541 | -0.9469 |
| Pb1 | z | -0.3494 | 0.7399 | -2.4637 | 1.6248 | 0.3229 | 0.5697 |
| Pb2 | x | -0.2640 | -0.1234 | -0.8175 | -0.5483 | 0.5632 | 0.3235 |
| Pb2 | y | 0.4448 | 0.3402 | 1.0429 | 1.5906 | -1.5929 | 0.2259 |
| Pb2 | z | 1.6378 | 1.9475 | 1.8305 | 0.3983 | -0.3870 | -0.0098 |
| Pb3 | x | -3.1967 | -0.6683 | -2.2376 | -0.5681 | -0.5807 | 0.8197 |
| Pb3 | y | 0.2091 | -0.3196 | -0.9904 | 0.3039 | -0.4688 | -0.5669 |
| Pb3 | z | -0.9787 | -0.2172 | -2.0192 | 0.3247 | -1.3294 | -0.5322 |
| Pb4 | x | 3.8199 | 2.3436 | 1.4473 | -0.3861 | 0.7466 | -0.6544 |
| Pb4 | y | 0.0800 | -1.2128 | -0.3959 | -0.2660 | 0.1583 | 1.3947 |
| Pb4 | z | 0.4736 | -0.4528 | 0.2660 | -0.0563 | 0.1098 | -0.1571 |

Summing over the atoms with a mode's eigenvector, over the roots of the masses, gives its Raman tensor, in Å²/√amu. A degenerate mode has one for each partner.

| cm⁻¹ | Symmetry | xx | yy | zz | yz | xz | xy |
| --- | --- | --- | --- | --- | --- | --- | --- |
| 25.9 | A | 0.014 | 0.004 | -0.011 | -0.100 | 0.104 | -0.017 |
| 34.0 | A | 0.032 | 0.067 | 0.017 | 0.000 | -0.058 | 0.044 |
| 37.3 | A | 0.026 | 0.035 | -0.159 | -0.008 | 0.040 | 0.016 |
| 39.3 | A | 0.075 | -0.043 | -0.045 | 0.020 | 0.011 | 0.015 |
| 44.3 | A | -0.099 | -0.035 | -0.049 | 0.028 | -0.035 | -0.017 |
| 46.2 | A | 0.037 | 0.050 | 0.136 | 0.049 | -0.007 | -0.012 |
| 49.6 | A | 0.030 | 0.065 | -0.106 | 0.032 | 0.040 | -0.108 |
| 52.2 | A | -0.007 | 0.076 | -0.052 | 0.003 | 0.025 | -0.031 |
| 52.8 | A | -0.024 | 0.065 | -0.004 | 0.013 | -0.024 | -0.037 |
| 57.5 | A | 0.027 | 0.012 | 0.095 | -0.006 | -0.029 | -0.019 |
| 58.5 | A | 0.008 | -0.023 | -0.005 | -0.047 | 0.013 | 0.006 |
| 60.5 | A | -0.009 | 0.102 | -0.001 | 0.087 | -0.019 | -0.051 |
| 62.5 | A | -0.065 | 0.042 | -0.110 | -0.020 | -0.029 | -0.040 |
| 64.2 | A | 0.015 | 0.109 | 0.025 | -0.012 | 0.015 | -0.022 |
| 66.7 | A | -0.042 | -0.030 | 0.014 | 0.035 | -0.012 | -0.024 |
| 67.2 | A | -0.042 | 0.020 | -0.020 | 0.029 | -0.016 | 0.009 |
| 71.0 | A | -0.058 | -0.056 | -0.051 | -0.014 | 0.020 | 0.061 |
| 74.0 | A | -0.110 | -0.013 | 0.015 | -0.092 | -0.023 | -0.011 |
| 74.1 | A | -0.051 | -0.033 | -0.083 | -0.005 | 0.075 | -0.006 |
| 76.1 | A | 0.051 | -0.059 | 0.030 | -0.030 | 0.032 | -0.019 |
| 78.6 | A | 0.081 | 0.014 | -0.090 | -0.016 | 0.043 | 0.006 |
| 80.0 | A | -0.007 | 0.042 | 0.054 | 0.016 | 0.013 | -0.020 |
| 80.9 | A | 0.032 | -0.038 | -0.122 | 0.009 | -0.040 | -0.026 |
| 84.8 | A | -0.199 | 0.005 | -0.012 | 0.052 | 0.054 | 0.024 |
| 88.5 | A | -0.096 | -0.019 | -0.001 | 0.016 | -0.012 | -0.010 |
| 89.8 | A | -0.038 | -0.074 | 0.035 | -0.044 | -0.005 | -0.058 |
| 93.8 | A | 0.073 | 0.093 | -0.037 | 0.120 | -0.016 | -0.016 |
| 94.9 | A | 0.149 | -0.056 | -0.012 | 0.000 | 0.009 | -0.050 |
| 96.1 | A | -0.103 | -0.008 | -0.014 | 0.003 | -0.015 | 0.031 |
| 97.6 | A | 0.006 | 0.001 | 0.041 | -0.031 | -0.019 | -0.049 |
| 98.5 | A | -0.063 | -0.085 | 0.006 | -0.001 | -0.145 | -0.044 |
| 101.4 | A | 0.040 | -0.171 | 0.020 | -0.053 | -0.013 | 0.014 |
| 104.4 | A | 0.026 | 0.013 | 0.032 | -0.015 | -0.048 | 0.070 |
| 105.5 | A | 0.011 | -0.113 | 0.031 | 0.073 | -0.048 | 0.058 |
| 109.3 | A | 0.081 | 0.117 | 0.049 | 0.008 | 0.053 | -0.113 |
| 110.8 | A | 0.010 | 0.000 | -0.056 | 0.007 | -0.096 | -0.029 |
| 112.7 | A | -0.012 | 0.113 | 0.169 | -0.009 | -0.044 | -0.035 |
| 116.9 | A | 0.102 | -0.021 | 0.132 | 0.000 | 0.021 | 0.006 |
| 119.0 | A | -0.109 | -0.051 | 0.017 | 0.032 | -0.112 | 0.025 |
| 119.8 | A | 0.072 | 0.138 | 0.100 | 0.057 | 0.049 | -0.080 |
| 122.3 | A | -0.164 | 0.017 | 0.036 | 0.047 | 0.080 | 0.119 |
| 127.1 | A | -0.052 | -0.092 | 0.106 | -0.146 | 0.093 | -0.052 |
| 130.1 | A | 0.038 | -0.042 | -0.170 | -0.079 | 0.045 | 0.113 |
| 131.5 | A | -0.066 | 0.022 | 0.039 | -0.019 | -0.060 | 0.042 |
| 141.8 | A | 0.007 | -0.041 | -0.203 | 0.021 | -0.059 | 0.055 |
| 146.5 | A | 0.108 | -0.012 | 0.078 | -0.018 | -0.083 | -0.047 |
| 148.8 | A | 0.206 | 0.198 | 0.038 | 0.097 | -0.016 | -0.025 |
| 150.2 | A | 0.019 | -0.033 | -0.037 | -0.056 | -0.184 | -0.007 |
| 161.1 | A | 0.097 | 0.025 | 0.128 | 0.065 | -0.040 | 0.040 |
| 166.0 | A | -0.104 | -0.090 | 0.095 | 0.052 | -0.079 | -0.119 |
| 170.0 | A | 0.158 | -0.061 | 0.066 | 0.091 | -0.075 | 0.112 |
| 176.5 | A | 0.234 | 0.051 | 0.058 | 0.123 | -0.122 | 0.021 |
| 178.7 | A | -0.098 | 0.285 | 0.088 | -0.140 | 0.221 | -0.136 |
| 184.0 | A | 0.155 | -0.069 | -0.146 | -0.029 | -0.061 | 0.001 |
| 185.7 | A | -0.122 | -0.055 | -0.022 | 0.013 | 0.077 | 0.120 |
| 187.4 | A | 0.105 | -0.038 | -0.011 | -0.059 | 0.057 | 0.036 |
| 193.0 | A | 0.078 | -0.022 | 0.055 | -0.003 | -0.175 | 0.171 |
| 195.8 | A | -0.036 | -0.098 | -0.118 | 0.404 | 0.034 | 0.125 |
| 201.0 | A | -0.193 | -0.286 | 0.095 | 0.231 | 0.139 | -0.142 |
| 204.8 | A | -0.045 | 0.213 | 0.138 | 0.015 | 0.172 | 0.149 |
| 206.8 | A | -0.386 | -0.034 | 0.059 | -0.056 | 0.108 | 0.136 |
| 210.6 | A | 0.661 | -0.013 | 0.003 | 0.434 | -0.112 | 0.065 |
| 212.9 | A | 0.548 | -0.336 | -0.160 | -0.027 | -0.079 | -0.029 |
| 217.2 | A | 0.374 | -0.395 | 0.177 | -0.043 | 0.211 | 0.274 |
| 219.5 | A | 0.035 | 0.349 | 0.036 | 0.536 | 0.299 | 0.031 |
| 220.8 | A | 0.343 | -0.389 | -0.117 | -0.166 | 0.048 | 0.201 |
| 225.1 | A | -0.050 | 0.111 | -0.100 | 0.250 | -0.147 | -0.153 |
| 229.1 | A | 0.044 | -0.294 | 0.152 | 0.132 | -0.130 | -0.110 |
| 234.6 | A | -0.085 | -0.170 | 0.071 | -0.087 | 0.205 | -0.046 |
| 235.5 | A | 0.307 | -0.275 | 0.011 | -0.039 | 0.050 | 0.292 |
| 240.1 | A | -0.501 | 0.362 | -0.175 | 0.139 | -0.121 | -0.039 |
| 243.3 | A | -0.017 | 0.038 | -0.104 | 0.100 | 0.005 | -0.033 |
| 243.8 | A | 0.278 | -0.348 | 0.016 | -0.317 | -0.254 | 0.061 |
| 247.3 | A | 0.291 | 0.013 | -0.101 | -0.084 | 0.120 | 0.250 |
| 248.9 | A | -0.041 | 0.029 | -0.179 | -0.150 | -0.458 | -0.061 |
| 254.0 | A | -0.046 | -0.046 | 0.086 | 0.036 | -0.109 | -0.024 |
| 256.9 | A | -0.207 | 0.181 | 0.226 | -0.165 | 0.278 | 0.027 |
| 259.0 | A | 0.063 | -0.117 | -0.022 | -0.194 | 0.192 | -0.155 |
| 261.8 | A | 0.274 | -0.206 | -0.198 | 0.139 | 0.077 | 0.344 |
| 266.4 | A | -0.049 | 0.070 | 0.007 | 0.180 | 0.086 | -0.217 |
| 266.6 | A | -0.088 | 0.157 | -0.251 | 0.240 | 0.163 | 0.072 |
| 270.1 | A | -0.003 | -0.152 | 0.102 | -0.017 | 0.027 | -0.207 |
| 271.1 | A | 0.342 | -0.073 | -0.252 | 0.065 | 0.160 | 0.089 |
| 272.1 | A | 0.044 | -0.145 | 0.337 | -0.066 | 0.077 | -0.056 |
| 273.4 | A | -0.119 | -0.259 | 0.234 | -0.175 | 0.148 | -0.087 |
| 277.2 | A | 0.089 | -0.022 | 0.414 | -0.086 | -0.188 | -0.055 |
| 280.3 | A | 0.115 | -0.190 | -0.230 | -0.005 | 0.042 | -0.031 |
| 284.6 | A | -0.021 | 0.225 | -0.223 | 0.055 | -0.143 | -0.174 |
| 288.9 | A | 0.237 | -0.060 | -0.208 | 0.276 | -0.150 | -0.033 |
| 290.2 | A | -0.052 | 0.462 | 0.166 | -0.104 | 0.245 | -0.107 |
| 293.8 | A | 0.037 | -0.157 | 0.344 | 0.014 | 0.178 | 0.097 |
| 299.9 | A | 0.264 | -0.028 | -0.131 | 0.225 | 0.574 | -0.223 |
| 306.8 | A | -0.080 | 0.121 | 0.075 | 0.018 | 0.327 | 0.094 |
| 310.4 | A | -0.205 | 0.084 | -0.095 | 0.263 | 0.076 | 0.037 |
| 315.8 | A | 0.215 | -0.118 | -0.058 | -0.163 | 0.076 | -0.078 |
| 326.5 | A | -0.413 | 0.254 | -0.009 | -0.042 | 0.300 | 0.174 |
| 327.3 | A | -0.399 | -0.280 | 0.200 | -0.117 | 0.151 | -0.106 |
| 338.0 | A | 0.195 | 0.161 | 0.129 | 0.038 | -0.142 | -0.033 |
| 344.3 | A | 0.160 | 0.123 | 0.172 | 0.052 | 0.062 | 0.046 |
| 361.3 | A | -0.193 | 0.195 | -0.008 | 0.030 | -0.027 | 0.120 |
| 370.0 | A | -0.215 | -0.035 | -0.355 | -0.067 | -0.010 | -0.104 |
| 377.0 | A | -0.168 | 0.276 | -0.103 | 0.021 | -0.154 | -0.011 |
| 383.7 | A | 0.077 | 0.090 | 0.064 | -0.024 | 0.087 | -0.072 |
| 390.6 | A | 0.016 | -0.047 | -0.092 | 0.152 | 0.235 | 0.050 |
| 392.7 | A | -0.119 | 0.180 | 0.021 | 0.198 | 0.218 | 0.078 |
| 395.6 | A | 0.009 | -0.005 | 0.287 | -0.329 | 0.124 | 0.123 |
| 402.5 | A | 0.018 | 0.169 | -0.097 | 0.044 | 0.003 | 0.061 |
| 426.7 | A | -0.085 | -0.079 | 0.146 | 0.166 | -0.097 | 0.113 |
| 446.9 | A | -0.103 | -0.081 | 0.115 | 0.054 | 0.000 | -0.227 |
| 468.5 | A | -0.177 | -0.021 | 0.076 | 0.051 | 0.048 | 0.003 |
| 470.7 | A | 0.152 | -0.146 | -0.535 | -0.337 | 0.192 | 0.044 |
| 475.3 | A | -0.564 | 1.159 | -0.184 | -0.227 | 0.007 | -0.001 |
| 478.7 | A | 0.319 | -0.316 | -0.380 | -0.180 | 0.133 | 0.123 |
| 485.0 | A | 0.346 | -0.176 | -0.347 | 0.005 | 0.141 | 0.279 |
| 487.7 | A | 0.094 | -0.354 | 0.658 | 0.177 | -0.327 | -0.021 |
| 492.5 | A | 0.161 | -0.140 | -0.205 | 0.308 | -0.084 | 0.046 |
| 496.0 | A | 0.044 | 0.656 | -0.050 | -0.083 | -0.168 | -0.073 |
| 501.6 | A | 0.694 | 0.101 | 0.251 | 0.542 | -0.432 | 0.500 |
| 537.7 | A | 1.121 | 0.806 | -0.107 | -0.196 | 0.517 | 0.177 |
| 549.7 | A | -0.216 | -0.343 | 0.376 | -0.035 | -0.222 | -0.383 |
| 561.2 | A | -0.393 | -0.560 | 0.521 | 0.695 | -0.453 | -0.233 |
| 567.8 | A | 0.050 | -0.391 | -0.651 | -0.304 | 0.112 | -0.474 |
| 568.4 | A | -0.670 | -1.205 | -2.083 | 0.412 | 0.182 | 0.306 |
| 570.0 | A | -0.039 | -0.167 | -0.604 | -0.441 | 0.256 | -0.118 |
| 573.7 | A | -0.180 | 1.684 | 0.371 | 0.325 | -0.045 | 1.490 |
| 575.1 | A | 0.781 | 1.445 | 0.478 | 0.396 | -0.018 | 0.310 |
| 577.5 | A | -0.738 | -0.969 | -1.092 | 0.486 | -0.274 | 0.495 |
| 585.5 | A | -0.931 | -1.053 | 0.248 | -0.037 | -0.398 | -0.316 |
| 589.8 | A | 1.939 | 0.870 | -0.221 | 0.156 | 0.353 | -0.755 |
| 594.3 | A | 1.010 | 0.652 | -0.329 | -0.095 | 0.239 | 0.357 |
| 599.5 | A | 0.997 | 1.348 | 1.883 | 0.736 | -0.257 | 0.042 |
| 603.1 | A | -2.593 | -1.683 | -2.121 | 0.257 | -0.216 | 0.193 |
| 609.7 | A | -0.110 | 0.208 | 0.400 | 0.290 | 0.161 | -0.249 |
| 613.3 | A | 0.049 | -0.274 | -0.208 | 0.070 | 0.138 | 0.103 |
| 621.9 | A | 0.080 | -0.422 | -0.108 | 0.091 | -0.086 | -0.119 |
| 628.8 | A | -0.317 | -0.333 | 0.094 | -0.004 | 0.041 | 0.047 |
| 630.8 | A | 0.328 | 0.288 | 0.015 | -0.249 | 0.205 | 0.213 |
| 651.8 | A | -0.983 | -0.882 | -1.206 | 0.265 | -0.350 | 0.298 |
| 661.7 | A | 0.047 | 0.259 | 0.071 | -0.301 | 0.153 | -0.252 |
| 685.7 | A | 0.228 | -0.071 | -0.252 | -0.039 | -0.291 | 0.194 |
| 698.1 | A | -1.031 | -0.892 | -1.233 | -0.168 | 0.230 | -0.248 |
| 748.5 | A | -0.184 | -0.241 | -0.068 | -0.062 | 0.090 | -0.092 |
| 786.7 | A | 0.038 | 0.259 | 0.071 | 0.202 | -0.083 | -0.056 |
| 904.0 | A | 0.600 | 0.818 | 0.669 | -0.001 | -0.001 | 0.018 |
| 1179.5 | A | 0.266 | -0.262 | -0.036 | -0.043 | -0.250 | -0.113 |
| 1214.2 | A | -0.114 | 0.029 | -0.036 | -0.059 | -0.182 | -0.049 |
| 1244.5 | A | 0.118 | -0.327 | 0.328 | -0.337 | -0.005 | -0.052 |

### The lines of a powder

A powder sees only a tensor's mean a and its anisotropy γ, summed in squares over any partners. The activity, here for each primitive cell, is 45a² + 7γ², and the depolarisation ratio is 3γ²/(45a² + 4γ²), which is 0.75 unless the mode keeps the whole symmetry. For the strongest line, at 603 cm⁻¹ (A), a² = 4.5461 and γ² = 1.0721 Å⁴/amu, so 45a² + 7γ² = 212.08. A line's area is the activity times (ν₀ − ν)⁴ (n + 1)/ν, where ν₀ is the laser's 18,797 cm⁻¹ and n is the mode's occupation, here 0.059 at 300 K. These modes include polar ones. Light that is sent straight back makes a wave along its own path, whose field mixes those modes and moves some of their scattering to other frequencies. So the waves were found for 300 directions, and each one's scattering was shared among the modes that it is made of, with a weight of 1/(1 + (Δ/15 cm⁻¹)⁴) for its distance Δ from each. That usually lowers a polar line's activity, and mixing can raise it. The depolarisation ratios are those of the plain tensors. For this line the activity that is seen becomes 161.30. As the share of the light that is sent straight back, this line's is 27.1 × 10⁻⁹ per cm and steradian.

| cm⁻¹ | Symmetry | a² | γ² | Activity (Å⁴/amu) | Activity seen | Depolarisation | Area (strongest = 100) | Kinetic energy and motion |
| --- | --- | --- | --- | --- | --- | --- | --- | --- |
| 25.9 | A | 0 | 0.0637 | 0.446 | 0.443 | 0.75 | 58.6 | Pb 35%, F 32%, Na 19% |
| 34.0 | A | 0.0015 | 0.0180 | 0.193 | 0.188 | 0.39 | 14.7 | F 42%, Pb 37% |
| 37.3 | A | 0.0011 | 0.0416 | 0.339 | 0.317 | 0.58 | 20.8 | Pb 39%, F 34%, Na 15% |
| 39.3 | A | 0 | 0.0164 | 0.115 | 0.115 | 0.74 | 6.8 | F 42%, Pb 39% |
| 44.3 | A | 0.0038 | 0.0103 | 0.241 | 0.271 | 0.15 | 12.7 | F 42%, Pb 36% |
| 46.2 | A | 0.0056 | 0.0165 | 0.366 | 0.345 | 0.16 | 15.0 | Pb 42%, F 42% |
| 49.6 | A | 0 | 0.0670 | 0.470 | 0.510 | 0.75 | 19.3 | F 39%, Pb 30%, Pt 18% |
| 52.2 | A | 0 | 0.0174 | 0.124 | 0.116 | 0.73 | 4.0 | Pb 56%, F 25% |
| 52.8 | A | 0.0002 | 0.0129 | 0.0975 | 0.0936 | 0.66 | 3.2 | F 41%, Pb 35% |
| 57.5 | A | 0.0020 | 0.0095 | 0.157 | 0.148 | 0.22 | 4.2 | F 42%, Pb 37% |
| 58.5 | A | 0 | 0.0081 | 0.0582 | 0.101 | 0.71 | 2.8 | F 44%, Pb 29% |
| 60.5 | A | 0.0010 | 0.0427 | 0.342 | 0.267 | 0.60 | 7.0 | Pb 48%, F 32% |
| 62.5 | A | 0.0020 | 0.0267 | 0.275 | 0.251 | 0.41 | 6.2 | F 54%, Pb 22%, Pt 16% |
| 64.2 | A | 0.0025 | 0.0104 | 0.184 | 0.158 | 0.20 | 3.7 | F 47%, Pb 25% |
| 66.7 | A | 0.0004 | 0.0086 | 0.0768 | 0.125 | 0.51 | 2.7 | F 62% |
| 67.2 | A | 0.0002 | 0.0064 | 0.0542 | 0.107 | 0.55 | 2.3 | F 54% |
| 71.0 | A | 0.0030 | 0.0130 | 0.227 | 0.205 | 0.21 | 4.0 | F 44%, Pb 27% |
| 74.0 | A | 0.0013 | 0.0402 | 0.340 | 0.294 | 0.55 | 5.3 | F 38%, Pb 34%, Pt 16% |
| 74.1 | A | 0.0031 | 0.0190 | 0.272 | 0.276 | 0.27 | 4.9 | F 48%, Pb 34% |
| 76.1 | A | 0.0001 | 0.0173 | 0.123 | 0.126 | 0.73 | 2.1 | F 54%, Pb 29% |
| 78.6 | A | 0 | 0.0288 | 0.202 | 0.175 | 0.75 | 2.8 | F 53%, Pt 20%, Pb 16% |
| 80.0 | A | 0.0009 | 0.0056 | 0.0796 | 0.150 | 0.27 | 2.3 | F 58% |
| 80.9 | A | 0.0019 | 0.0249 | 0.257 | 0.279 | 0.41 | 4.2 | F 50%, Pb 28% |
| 84.8 | A | 0.0047 | 0.0567 | 0.608 | 0.442 | 0.39 | 6.2 | F 55%, Pb 23% |
| 88.5 | A | 0.0015 | 0.0091 | 0.131 | 0.211 | 0.26 | 2.7 | F 45%, Pb 19%, Na 19% |
| 89.8 | A | 0.0007 | 0.0252 | 0.206 | 0.204 | 0.58 | 2.6 | F 58%, Pb 28% |
| 93.8 | A | 0.0018 | 0.0596 | 0.500 | 0.351 | 0.56 | 4.1 | F 62%, Na 21% |
| 94.9 | A | 0.0007 | 0.0426 | 0.331 | 0.409 | 0.63 | 4.6 | F 58%, Pb 16% |
| 96.1 | A | 0.0017 | 0.0122 | 0.164 | 0.212 | 0.29 | 2.4 | F 71%, Pb 17% |
| 97.6 | A | 0.0003 | 0.0125 | 0.0990 | 0.258 | 0.61 | 2.8 | F 71% |
| 98.5 | A | 0.0022 | 0.0754 | 0.628 | 0.422 | 0.56 | 4.5 | F 64% |
| 101.4 | A | 0.0014 | 0.0503 | 0.414 | 0.415 | 0.57 | 4.2 | F 66%, Pb 15% |
| 104.4 | A | 0.0006 | 0.0229 | 0.186 | 0.217 | 0.59 | 2.1 | F 65% |
| 105.5 | A | 0.0006 | 0.0510 | 0.382 | 0.375 | 0.67 | 3.5 | F 75% |
| 109.3 | A | 0.0067 | 0.0506 | 0.657 | 0.669 | 0.30 | 5.9 | F 56%, Pb 32% |
| 110.8 | A | 0.0002 | 0.0341 | 0.249 | 0.267 | 0.70 | 2.3 | F 77% |
| 112.7 | A | 0.0081 | 0.0355 | 0.612 | 0.451 | 0.21 | 3.8 | F 81% |
| 116.9 | A | 0.0050 | 0.0211 | 0.372 | 0.474 | 0.21 | 3.7 | F 74% |
| 119.0 | A | 0.0023 | 0.0544 | 0.484 | 0.722 | 0.51 | 5.5 | F 65%, Pb 20% |
| 119.8 | A | 0.0107 | 0.0395 | 0.757 | 0.625 | 0.19 | 4.7 | F 66%, Pb 17% |
| 122.3 | A | 0.0014 | 0.105 | 0.801 | 0.751 | 0.65 | 5.4 | F 72% |
| 127.1 | A | 0.0002 | 0.130 | 0.920 | 0.650 | 0.74 | 4.4 | F 72% |
| 130.1 | A | 0.0034 | 0.0962 | 0.824 | 0.804 | 0.54 | 5.2 | F 66%, Na 22% |
| 131.5 | A | 0 | 0.0267 | 0.187 | 0.300 | 0.75 | 1.9 | F 76% |
| 141.8 | A | 0.0062 | 0.0572 | 0.681 | 0.662 | 0.34 | 3.7 | F 85% |
| 146.5 | A | 0.0034 | 0.0402 | 0.434 | 0.471 | 0.38 | 2.5 | F 75%, Na 15% |
| 148.8 | A | 0.0217 | 0.0579 | 1.38 | 1.21 | 0.14 | 6.2 | F 69% |
| 150.2 | A | 0.0003 | 0.114 | 0.812 | 0.834 | 0.73 | 4.2 | F 83% |
| 161.1 | A | 0.0069 | 0.0306 | 0.526 | 0.427 | 0.21 | 1.9 | Na 62%, F 32% |
| 166.0 | A | 0.0011 | 0.107 | 0.797 | 0.706 | 0.67 | 3.0 | F 52%, Na 45% |
| 170.0 | A | 0.0030 | 0.116 | 0.946 | 0.727 | 0.58 | 3.0 | F 68%, Na 24% |
| 176.5 | A | 0.0131 | 0.123 | 1.45 | 1.56 | 0.34 | 6.0 | Na 55%, F 40% |
| 178.7 | A | 0.0085 | 0.371 | 2.98 | 2.88 | 0.60 | 10.8 | F 71%, Na 24% |
| 184.0 | A | 0.0004 | 0.0869 | 0.627 | 0.915 | 0.71 | 3.3 | F 64%, Na 32% |
| 185.7 | A | 0.0044 | 0.0694 | 0.686 | 0.854 | 0.44 | 3.0 | F 51%, Na 46% |
| 187.4 | A | 0.0003 | 0.0412 | 0.304 | 1.02 | 0.69 | 3.5 | F 76%, Na 18% |
| 193.0 | A | 0.0014 | 0.188 | 1.38 | 1.32 | 0.69 | 4.4 | F 75%, Na 20% |
| 195.8 | A | 0.0071 | 0.545 | 4.14 | 3.75 | 0.65 | 12.1 | F 62%, Na 32% |
| 201.0 | A | 0.0164 | 0.396 | 3.51 | 3.02 | 0.51 | 9.3 | F 82%, Na 16% |
| 204.8 | A | 0.0104 | 0.209 | 1.93 | 2.43 | 0.48 | 7.3 | F 67%, Na 31% |
| 206.8 | A | 0.0145 | 0.264 | 2.50 | 3.22 | 0.46 | 9.5 | F 73%, Na 25% |
| 210.6 | A | 0.0470 | 1.06 | 9.52 | 7.21 | 0.50 | 20.7 | F 80%, Na 17% |
| 212.9 | A | 0.0003 | 0.680 | 4.77 | 5.07 | 0.75 | 14.3 | F 82% |
| 217.2 | A | 0.0027 | 0.843 | 6.03 | 6.50 | 0.72 | 17.8 | F 83% |
| 219.5 | A | 0.0196 | 1.23 | 9.51 | 9.09 | 0.64 | 24.4 | F 77%, Na 21% |
| 220.8 | A | 0.0029 | 0.620 | 4.47 | 4.21 | 0.71 | 11.2 | F 76%, Na 20% |
| 225.1 | A | 0.0002 | 0.359 | 2.52 | 2.76 | 0.75 | 7.1 | F 50%, Na 46% |
| 229.1 | A | 0.0011 | 0.302 | 2.16 | 2.12 | 0.72 | 5.3 | F 82% |
| 234.6 | A | 0.0037 | 0.200 | 1.57 | 1.92 | 0.62 | 4.6 | F 94% |
| 235.5 | A | 0.0002 | 0.522 | 3.67 | 3.52 | 0.75 | 8.4 | F 84% |
| 240.1 | A | 0.0109 | 0.676 | 5.23 | 4.75 | 0.63 | 11.1 | F 90% |
| 243.3 | A | 0.0008 | 0.0486 | 0.374 | 1.38 | 0.64 | 3.1 | F 92% |
| 243.8 | A | 0.0003 | 0.802 | 5.63 | 4.65 | 0.75 | 10.6 | F 89% |
| 247.3 | A | 0.0046 | 0.374 | 2.83 | 2.53 | 0.66 | 5.6 | F 87% |
| 248.9 | A | 0.0041 | 0.741 | 5.37 | 5.07 | 0.71 | 11.2 | F 88% |
| 254.0 | A | 0 | 0.0590 | 0.413 | 0.633 | 0.75 | 1.3 | F 91% |
| 256.9 | A | 0.0044 | 0.487 | 3.61 | 3.75 | 0.68 | 7.8 | F 75%, Na 22% |
| 259.0 | A | 0.0007 | 0.320 | 2.27 | 2.41 | 0.73 | 5.0 | F 94% |
| 261.8 | A | 0.0019 | 0.658 | 4.69 | 4.83 | 0.73 | 9.8 | F 84% |
| 266.4 | A | 0.0001 | 0.272 | 1.91 | 2.13 | 0.75 | 4.2 | F 90% |
| 266.6 | A | 0.0037 | 0.395 | 2.93 | 2.41 | 0.68 | 4.8 | F 92% |
| 270.1 | A | 0.0003 | 0.180 | 1.27 | 1.18 | 0.74 | 2.3 | F 84% |
| 271.1 | A | 0 | 0.392 | 2.75 | 2.36 | 0.75 | 4.5 | F 89% |
| 272.1 | A | 0.0062 | 0.217 | 1.80 | 2.30 | 0.57 | 4.4 | F 95% |
| 273.4 | A | 0.0023 | 0.374 | 2.72 | 2.33 | 0.70 | 4.4 | F 90% |
| 277.2 | A | 0.0257 | 0.292 | 3.20 | 2.87 | 0.38 | 5.3 | F 89% |
| 280.3 | A | 0.0103 | 0.115 | 1.27 | 1.76 | 0.37 | 3.2 | F 90% |
| 284.6 | A | 0 | 0.312 | 2.18 | 2.53 | 0.75 | 4.5 | F 87% |
| 288.9 | A | 0.0001 | 0.454 | 3.18 | 3.65 | 0.75 | 6.4 | F 88% |
| 290.2 | A | 0.0367 | 0.447 | 4.78 | 3.22 | 0.39 | 5.6 | F 84% |
| 293.8 | A | 0.0056 | 0.315 | 2.45 | 3.07 | 0.63 | 5.2 | F 89% |
| 299.9 | A | 0.0012 | 1.41 | 9.94 | 8.32 | 0.74 | 13.7 | F 97% |
| 306.8 | A | 0.0015 | 0.381 | 2.74 | 3.27 | 0.72 | 5.2 | F 93% |
| 310.4 | A | 0.0052 | 0.293 | 2.28 | 2.28 | 0.63 | 3.6 | F 88% |
| 315.8 | A | 0.0002 | 0.209 | 1.47 | 1.73 | 0.74 | 2.6 | F 87% |
| 326.5 | A | 0.0031 | 0.705 | 5.07 | 5.50 | 0.71 | 8.0 | F 75%, Na 16% |
| 327.3 | A | 0.0255 | 0.445 | 4.26 | 3.48 | 0.46 | 5.0 | F 82% |
| 338.0 | A | 0.0261 | 0.0713 | 1.67 | 1.84 | 0.15 | 2.5 | F 92% |
| 344.3 | A | 0.0229 | 0.0278 | 1.23 | 1.12 | 0.07 | 1.5 | F 80% |
| 361.3 | A | 0 | 0.162 | 1.13 | 1.14 | 0.75 | 1.4 | F 80% |
| 370.0 | A | 0.0407 | 0.123 | 2.70 | 2.43 | 0.16 | 2.9 | F 92% |
| 377.0 | A | 0 | 0.246 | 1.72 | 1.84 | 0.75 | 2.2 | F 94% |
| 383.7 | A | 0.0059 | 0.0404 | 0.551 | 0.537 | 0.28 | 0.6 | F 99% |
| 390.6 | A | 0.0017 | 0.251 | 1.83 | 2.38 | 0.70 | 2.7 | F 91% |
| 392.7 | A | 0.0007 | 0.346 | 2.45 | 2.07 | 0.73 | 2.3 | F 92% |
| 395.6 | A | 0.0094 | 0.498 | 3.91 | 3.42 | 0.62 | 3.8 | F 83%, Se 15% |
| 402.5 | A | 0.0009 | 0.0703 | 0.533 | 0.709 | 0.65 | 0.8 | F 98% |
| 426.7 | A | 0 | 0.201 | 1.41 | 1.42 | 0.75 | 1.4 | F 100%; bends CF₄ groups |
| 446.9 | A | 0.0005 | 0.207 | 1.47 | 1.51 | 0.73 | 1.4 | F 100%; bends CF₄ groups |
| 468.5 | A | 0.0017 | 0.0637 | 0.520 | 0.486 | 0.58 | 0.4 | F 88% |
| 470.7 | A | 0.0311 | 0.813 | 7.09 | 8.17 | 0.52 | 7.0 | F 81%, Si 15% |
| 475.3 | A | 0.0188 | 2.61 | 19.1 | 16.4 | 0.69 | 13.9 | F 88%; stretches Se–F |
| 478.7 | A | 0.0158 | 0.643 | 5.21 | 5.93 | 0.59 | 5.0 | F 84% |
| 485.0 | A | 0.0035 | 0.684 | 4.95 | 7.22 | 0.71 | 6.0 | F 90% |
| 487.7 | A | 0.0176 | 1.19 | 9.11 | 7.76 | 0.64 | 6.4 | F 87% |
| 492.5 | A | 0.0038 | 0.426 | 3.15 | 4.47 | 0.68 | 3.6 | F 90% |
| 496.0 | A | 0.0469 | 0.563 | 6.05 | 7.14 | 0.39 | 5.7 | F 71%, Se 27%; stretches Se–F |
| 501.6 | A | 0.121 | 2.48 | 22.8 | 16.7 | 0.48 | 13.2 | F 95% |
| 537.7 | A | 0.368 | 2.23 | 32.2 | 32.8 | 0.26 | 23.6 | F 96%; stretches Se–F |
| 549.7 | A | 0.0037 | 1.03 | 7.41 | 7.28 | 0.72 | 5.1 | F 82%, Pt 17% |
| 561.2 | A | 0.0208 | 3.24 | 23.6 | 26.6 | 0.70 | 18.1 | F 86% |
| 567.8 | A | 0.109 | 1.37 | 14.5 | 37.0 | 0.39 | 24.8 | F 86% |
| 568.4 | A | 1.74 | 2.42 | 95.2 | 63.8 | 0.08 | 42.7 | F 89% |
| 570.0 | A | 0.0729 | 1.08 | 10.9 | 25.0 | 0.43 | 16.7 | F 84% |
| 573.7 | A | 0.391 | 9.73 | 85.7 | 82.0 | 0.52 | 54.3 | F 95% |
| 575.1 | A | 0.813 | 1.49 | 47.0 | 44.6 | 0.11 | 29.4 | F 89% |
| 577.5 | A | 0.870 | 1.77 | 51.5 | 40.1 | 0.11 | 26.3 | F 91% |
| 585.5 | A | 0.335 | 2.33 | 31.3 | 37.8 | 0.29 | 24.4 | F 96% |
| 589.8 | A | 0.744 | 5.66 | 73.1 | 60.0 | 0.30 | 38.3 | F 95% |
| 594.3 | A | 0.198 | 2.02 | 23.0 | 24.0 | 0.36 | 15.2 | F 89% |
| 599.5 | A | 1.99 | 2.43 | 106 | 141 | 0.07 | 88.0 | F 96% |
| 603.1 | A | 4.55 | 1.07 | 212 | 161 | 0.02 | 100.0 | F 97% |
| 609.7 | A | 0.0275 | 0.715 | 6.24 | 10.9 | 0.52 | 6.6 | F 68%, Mn 28% |
| 613.3 | A | 0.0208 | 0.191 | 2.27 | 4.69 | 0.34 | 2.8 | F 87%; bends CF₄ groups |
| 621.9 | A | 0.0224 | 0.282 | 2.98 | 2.82 | 0.40 | 1.7 | F 92%; bends CF₄ groups |
| 628.8 | A | 0.0344 | 0.187 | 2.86 | 2.52 | 0.24 | 1.5 | F 84%; bends CF₄ groups |
| 630.8 | A | 0.0442 | 0.535 | 5.74 | 6.10 | 0.39 | 3.6 | F 69%, Mn 28% |
| 651.8 | A | 1.05 | 0.929 | 53.7 | 38.1 | 0.05 | 21.4 | F 78%; stretches Si–F |
| 661.7 | A | 0.0158 | 0.571 | 4.71 | 9.91 | 0.57 | 5.4 | F 69%, Mn 29% |
| 685.7 | A | 0.0010 | 0.547 | 3.88 | 8.75 | 0.73 | 4.6 | F 54%, Si 44%; stretches Si–F |
| 698.1 | A | 1.11 | 0.518 | 53.4 | 42.4 | 0.03 | 21.8 | F 75%, Se 17%; stretches Se–F |
| 748.5 | A | 0.0270 | 0.0846 | 1.81 | 1.93 | 0.16 | 0.9 | Si 56%, F 43%; stretches Si–F |
| 786.7 | A | 0.0150 | 0.195 | 2.04 | 1.65 | 0.40 | 0.7 | Si 53%, F 47%; stretches Si–F |
| 904.0 | A | 0.484 | 0.0382 | 22.0 | 22.1 | 0.01 | 8.2 | F 100%; stretches C–F symmetrically |
| 1179.5 | A | 0.0001 | 0.442 | 3.10 | 2.97 | 0.75 | 0.8 | C 79%, F 20%; stretches C–F out of phase |
| 1214.2 | A | 0.0016 | 0.133 | 1.00 | 1.02 | 0.66 | 0.3 | C 78%, F 22%; stretches C–F out of phase |
| 1244.5 | A | 0.0016 | 0.684 | 4.86 | 4.81 | 0.73 | 1.2 | C 78%, F 22%; stretches C–F out of phase |

The Raman tensors are static ones, which hold for a laser well below the crystal's electronic transitions. On its k-mesh, r²SCAN+rVV10+U gives 2.41 eV for both the gap and the smallest direct gap. The HSE06 run for the field gives a gap of 3.70 eV on its own mesh. The laser's 2.33 eV is 0.08 eV below the smallest calculated gap, where the approach to resonance can already strengthen some lines more than others.

These gaps are only a guide to where absorption starts, since semilocal functionals tend to make gaps too small, a k-mesh can miss the band edges, and excitons are left out. The modes' frequencies and symmetries don't depend on the laser, but the strengths are those of scattering far from resonance, and a spectrum measured with this laser may have different ones.

A band gap doesn't give the energies of any transitions within the d shell of Mn and the d shell of Pt, which can lie below it. One near the laser's energy could change the lines' strengths.

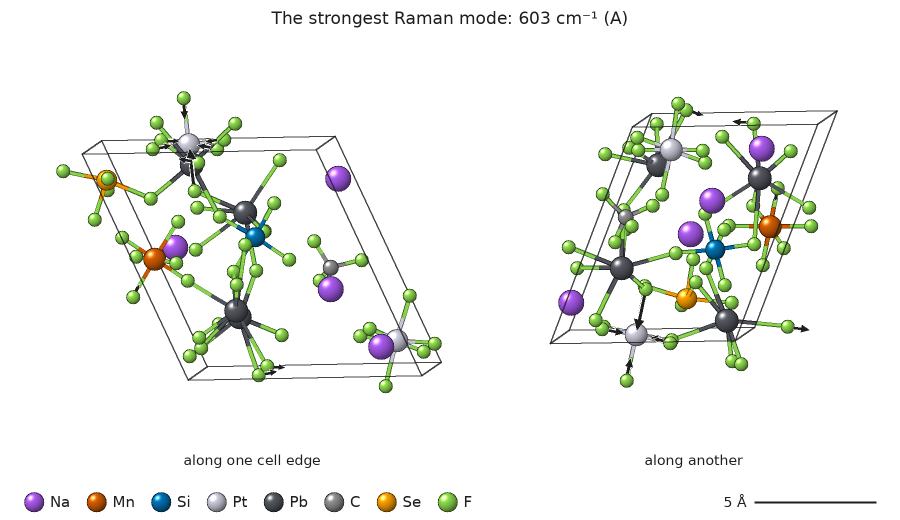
The strongest Raman mode of polymorph F1 of Na4MnSiPt2Pb4CSeF36, at 603 cm⁻¹ (A). Its kinetic energy and motion: F 97%. The arrows give the atoms' displacements, much enlarged and seen along two edges of the cell. Those under 15% of the largest are left out.

With each line a Lorentzian of 6 cm⁻¹, an assumed width, the spectrum's peaks are as follows, in % of the tallest.

| cm⁻¹ | Height |
| --- | --- |
| 26 | 42.5 |
| 37 | 27.8 |
| 46 | 27.3 |
| 61 | 15.9 |
| 74 | 13.6 |
| 80 | 11.4 |
| 84 | 10.2 |
| 89 | 9.3 |
| 96 | 12.8 |
| 105 | 9.7 |
| 110 | 10.7 |
| 119 | 12.8 |
| 129 | 8.6 |
| 149 | 9.2 |
| 178 | 12.8 |
| 186 | 9.8 |
| 196 | 15.0 |
| 212 | 30.4 |
| 219 | 36.7 |
| 236 | 15.8 |
| 244 | 18.9 |
| 248 | 17.6 |
| 261 | 14.6 |
| 266 | 13.4 |
| 272 | 14.2 |
| 290 | 11.9 |
| 300 | 12.2 |
| 307 | 7.3 |
| 327 | 9.6 |
| 338 | 3.0 |
| 344 | 2.1 |
| 362 | 1.7 |
| 370 | 2.8 |
| 377 | 2.4 |
| 393 | 4.5 |
| 427 | 1.4 |
| 447 | 1.5 |
| 476 | 13.5 |
| 486 | 9.7 |
| 496 | 8.5 |
| 502 | 11.1 |
| 538 | 17.9 |
| 550 | 8.5 |
| 569 | 72.0 |
| 574 | 78.9 |
| 590 | 46.9 |
| 602 | 100.0 |
| 630 | 5.8 |
| 652 | 15.6 |
| 662 | 5.7 |
| 686 | 4.4 |
| 698 | 15.1 |
| 748 | 0.8 |
| 787 | 0.6 |
| 904 | 5.5 |
| 1180 | 0.5 |
| 1214 | 0.2 |
| 1244 | 0.8 |

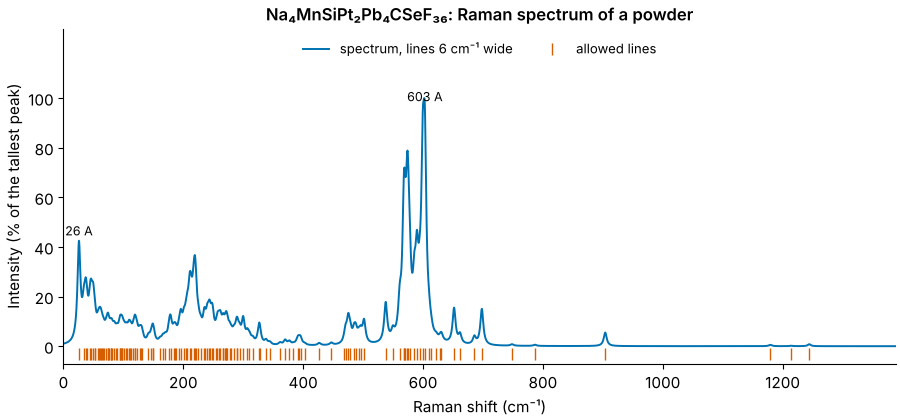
The Stokes Raman spectrum of a powder of polymorph F1 of Na4MnSiPt2Pb4CSeF36, for a laser at 532 nm and 300 K, with resonance left out, with an assumed width of 6 cm⁻¹. The ticks mark every real line that symmetry allows.

### Error bars

The program's estimate of 0.418 Å² is 4.2% of the largest slope, 9.92 Å². An area goes as a slope's square, so the strongest lines' areas are within about 9%, and weak lines' less well.

The error bars are numerical, and rounded up. They leave out the functional's own error, which is usually the larger, and all effects of temperature.

For polymorph F1 of Na4MnSiPt2Pb4CSeF36, the program warns that its third-order run isn't converged in its k-points, as a finer mesh didn't fit in the GPU's memory, and that the Raman and second-harmonic tensors of that run may each be off by about 4%.

```
Our DFT code, HSE06 with spin, the Raman tensors by third-order perturbation theory: 50 atoms (P1 at rest), 2×2×2 k-points as a start, which the program refines itself where it can, 561 eV, 4.2 min on one NVIDIA H100 GPU
```

### Limits

The polarisability is the static one. Widths are assumed, and overtones and longitudinal lines are left out.

## Raman spectra of a single crystal: polymorph F1 of Na4MnSiPt2Pb4CSeF36

The state of this polymorph that was run is F1-1.

The modes are from r²SCAN+rVV10 with a Hubbard U of 5.5 eV on Mn and 3.36 eV on Pt, and the response to a field from HSE06, in our DFT code. The log of the vibrations tells of the spins and the U.

A single crystal shows a mode's Raman tensor entry by entry. With the laser polarised along i and the analyser along j, a line's area goes as the square of the entry ij, summed over a degenerate mode's partners, times (ν₀ − ν)⁴ (n + 1)/ν, as in a powder. The tensors are those calculated for the Raman spectrum, in the Cartesian axes of the relaxed cell, and are printed in its log.

The largest area is that of the mode at 603 cm⁻¹ (A) in the geometry xx, where the squared entry is 6.7234 Å⁴/amu. With that as 100, at 532 nm and 300 K, the areas are:

| cm⁻¹ | Symmetry | xx | yy | zz | yz | xz | xy |
| --- | --- | --- | --- | --- | --- | --- | --- |
| 25.9 | A | 0.6 | 0.0 | 0.4 | 31.6 | 34.5 | 0.9 |
| 34.0 | A | 2.0 | 8.4 | 0.5 | 0.0 | 6.3 | 3.7 |
| 37.3 | A | 1.1 | 1.9 | 39.5 | 0.1 | 2.5 | 0.4 |
| 39.3 | A | 8.0 | 2.6 | 2.8 | 0.6 | 0.2 | 0.3 |
| 44.3 | A | 11.1 | 1.4 | 2.7 | 0.9 | 1.4 | 0.3 |
| 46.2 | A | 1.4 | 2.6 | 19.4 | 2.5 | 0.1 | 0.2 |
| 49.6 | A | 0.8 | 3.9 | 10.1 | 0.9 | 1.4 | 10.5 |
| 52.2 | A | 0.0 | 4.8 | 2.2 | 0.0 | 0.5 | 0.8 |
| 52.8 | A | 0.5 | 3.5 | 0.0 | 0.1 | 0.4 | 1.1 |
| 57.5 | A | 0.5 | 0.1 | 6.2 | 0.0 | 0.6 | 0.3 |
| 58.5 | A | 0.0 | 0.3 | 0.0 | 1.5 | 0.1 | 0.0 |
| 60.5 | A | 0.0 | 6.5 | 0.0 | 4.7 | 0.2 | 1.6 |
| 62.5 | A | 2.5 | 1.0 | 7.1 | 0.2 | 0.5 | 1.0 |
| 64.2 | A | 0.1 | 6.6 | 0.4 | 0.1 | 0.1 | 0.3 |
| 66.7 | A | 0.9 | 0.5 | 0.1 | 0.7 | 0.1 | 0.3 |
| 67.2 | A | 0.9 | 0.2 | 0.2 | 0.4 | 0.1 | 0.0 |
| 71.0 | A | 1.5 | 1.5 | 1.2 | 0.1 | 0.2 | 1.7 |
| 74.0 | A | 5.2 | 0.1 | 0.1 | 3.7 | 0.2 | 0.0 |
| 74.1 | A | 1.1 | 0.5 | 3.0 | 0.0 | 2.4 | 0.0 |
| 76.1 | A | 1.1 | 1.4 | 0.4 | 0.4 | 0.4 | 0.1 |
| 78.6 | A | 2.5 | 0.1 | 3.1 | 0.1 | 0.7 | 0.0 |
| 80.0 | A | 0.0 | 0.7 | 1.1 | 0.1 | 0.1 | 0.2 |
| 80.9 | A | 0.4 | 0.5 | 5.5 | 0.0 | 0.6 | 0.2 |
| 84.8 | A | 13.2 | 0.0 | 0.0 | 0.9 | 1.0 | 0.2 |
| 88.5 | A | 2.8 | 0.1 | 0.0 | 0.1 | 0.0 | 0.0 |
| 89.8 | A | 0.4 | 1.6 | 0.4 | 0.6 | 0.0 | 1.0 |
| 93.8 | A | 1.5 | 2.4 | 0.4 | 4.0 | 0.1 | 0.1 |
| 94.9 | A | 6.1 | 0.9 | 0.0 | 0.0 | 0.0 | 0.7 |
| 96.1 | A | 2.8 | 0.0 | 0.1 | 0.0 | 0.1 | 0.3 |
| 97.6 | A | 0.0 | 0.0 | 0.4 | 0.2 | 0.1 | 0.6 |
| 98.5 | A | 1.0 | 1.8 | 0.0 | 0.0 | 5.3 | 0.5 |
| 101.4 | A | 0.4 | 7.1 | 0.1 | 0.7 | 0.0 | 0.0 |
| 104.4 | A | 0.2 | 0.0 | 0.2 | 0.1 | 0.5 | 1.1 |
| 105.5 | A | 0.0 | 2.9 | 0.2 | 1.2 | 0.5 | 0.8 |
| 109.3 | A | 1.4 | 2.9 | 0.5 | 0.0 | 0.6 | 2.7 |
| 110.8 | A | 0.0 | 0.0 | 0.6 | 0.0 | 1.9 | 0.2 |
| 112.7 | A | 0.0 | 2.6 | 5.7 | 0.0 | 0.4 | 0.2 |
| 116.9 | A | 1.9 | 0.1 | 3.3 | 0.0 | 0.1 | 0.0 |
| 119.0 | A | 2.2 | 0.5 | 0.0 | 0.2 | 2.3 | 0.1 |
| 119.8 | A | 0.9 | 3.4 | 1.8 | 0.6 | 0.4 | 1.2 |
| 122.3 | A | 4.7 | 0.0 | 0.2 | 0.4 | 1.1 | 2.5 |
| 127.1 | A | 0.4 | 1.4 | 1.8 | 3.4 | 1.4 | 0.4 |
| 130.1 | A | 0.2 | 0.3 | 4.5 | 1.0 | 0.3 | 2.0 |
| 131.5 | A | 0.7 | 0.1 | 0.2 | 0.1 | 0.6 | 0.3 |
| 141.8 | A | 0.0 | 0.2 | 5.5 | 0.1 | 0.5 | 0.4 |
| 146.5 | A | 1.5 | 0.0 | 0.8 | 0.0 | 0.9 | 0.3 |
| 148.8 | A | 5.2 | 4.8 | 0.2 | 1.2 | 0.0 | 0.1 |
| 150.2 | A | 0.0 | 0.1 | 0.2 | 0.4 | 4.1 | 0.0 |
| 161.1 | A | 1.0 | 0.1 | 1.8 | 0.5 | 0.2 | 0.2 |
| 166.0 | A | 1.1 | 0.8 | 0.9 | 0.3 | 0.6 | 1.5 |
| 170.0 | A | 2.5 | 0.4 | 0.4 | 0.8 | 0.6 | 1.2 |
| 176.5 | A | 5.1 | 0.2 | 0.3 | 1.4 | 1.4 | 0.0 |
| 178.7 | A | 0.9 | 7.3 | 0.7 | 1.8 | 4.4 | 1.7 |
| 184.0 | A | 2.1 | 0.4 | 1.8 | 0.1 | 0.3 | 0.0 |
| 185.7 | A | 1.3 | 0.3 | 0.0 | 0.0 | 0.5 | 1.2 |
| 187.4 | A | 0.9 | 0.1 | 0.0 | 0.3 | 0.3 | 0.1 |
| 193.0 | A | 0.5 | 0.0 | 0.2 | 0.0 | 2.4 | 2.3 |
| 195.8 | A | 0.1 | 0.8 | 1.1 | 12.7 | 0.1 | 1.2 |
| 201.0 | A | 2.8 | 6.1 | 0.7 | 4.0 | 1.4 | 1.5 |
| 204.8 | A | 0.1 | 3.3 | 1.4 | 0.0 | 2.1 | 1.6 |
| 206.8 | A | 10.6 | 0.1 | 0.2 | 0.2 | 0.8 | 1.3 |
| 210.6 | A | 30.1 | 0.0 | 0.0 | 13.0 | 0.9 | 0.3 |
| 212.9 | A | 20.3 | 7.6 | 1.7 | 0.0 | 0.4 | 0.1 |
| 217.2 | A | 9.2 | 10.2 | 2.1 | 0.1 | 2.9 | 4.9 |
| 219.5 | A | 0.1 | 7.8 | 0.1 | 18.5 | 5.8 | 0.1 |
| 220.8 | A | 7.5 | 9.6 | 0.9 | 1.8 | 0.1 | 2.6 |
| 225.1 | A | 0.2 | 0.8 | 0.6 | 3.9 | 1.3 | 1.4 |
| 229.1 | A | 0.1 | 5.2 | 1.4 | 1.1 | 1.0 | 0.7 |
| 234.6 | A | 0.4 | 1.7 | 0.3 | 0.4 | 2.4 | 0.1 |
| 235.5 | A | 5.4 | 4.4 | 0.0 | 0.1 | 0.1 | 4.9 |
| 240.1 | A | 14.0 | 7.3 | 1.7 | 1.1 | 0.8 | 0.1 |
| 243.3 | A | 0.0 | 0.1 | 0.6 | 0.5 | 0.0 | 0.1 |
| 243.8 | A | 4.2 | 6.6 | 0.0 | 5.5 | 3.5 | 0.2 |
| 247.3 | A | 4.5 | 0.0 | 0.5 | 0.4 | 0.8 | 3.3 |
| 248.9 | A | 0.1 | 0.0 | 1.7 | 1.2 | 11.1 | 0.2 |
| 254.0 | A | 0.1 | 0.1 | 0.4 | 0.1 | 0.6 | 0.0 |
| 256.9 | A | 2.2 | 1.6 | 2.6 | 1.4 | 3.9 | 0.0 |
| 259.0 | A | 0.2 | 0.7 | 0.0 | 1.9 | 1.8 | 1.2 |
| 261.8 | A | 3.7 | 2.1 | 1.9 | 0.9 | 0.3 | 5.8 |
| 266.4 | A | 0.1 | 0.2 | 0.0 | 1.5 | 0.4 | 2.2 |
| 266.6 | A | 0.4 | 1.2 | 3.0 | 2.7 | 1.3 | 0.2 |
| 270.1 | A | 0.0 | 1.1 | 0.5 | 0.0 | 0.0 | 2.0 |
| 271.1 | A | 5.4 | 0.2 | 2.9 | 0.2 | 1.2 | 0.4 |
| 272.1 | A | 0.1 | 1.0 | 5.2 | 0.2 | 0.3 | 0.1 |
| 273.4 | A | 0.7 | 3.1 | 2.5 | 1.4 | 1.0 | 0.3 |
| 277.2 | A | 0.4 | 0.0 | 7.6 | 0.3 | 1.6 | 0.1 |
| 280.3 | A | 0.6 | 1.6 | 2.3 | 0.0 | 0.1 | 0.0 |
| 284.6 | A | 0.0 | 2.2 | 2.1 | 0.1 | 0.9 | 1.3 |
| 288.9 | A | 2.4 | 0.1 | 1.8 | 3.2 | 0.9 | 0.0 |
| 290.2 | A | 0.1 | 8.9 | 1.1 | 0.5 | 2.5 | 0.5 |
| 293.8 | A | 0.1 | 1.0 | 4.8 | 0.0 | 1.3 | 0.4 |
| 299.9 | A | 2.7 | 0.0 | 0.7 | 2.0 | 13.0 | 2.0 |
| 306.8 | A | 0.2 | 0.6 | 0.2 | 0.0 | 4.1 | 0.3 |
| 310.4 | A | 1.6 | 0.3 | 0.3 | 2.6 | 0.2 | 0.1 |
| 315.8 | A | 1.7 | 0.5 | 0.1 | 1.0 | 0.2 | 0.2 |
| 326.5 | A | 5.9 | 2.2 | 0.0 | 0.1 | 3.1 | 1.1 |
| 327.3 | A | 5.5 | 2.7 | 1.4 | 0.5 | 0.8 | 0.4 |
| 338.0 | A | 1.3 | 0.9 | 0.6 | 0.0 | 0.7 | 0.0 |
| 344.3 | A | 0.8 | 0.5 | 0.9 | 0.1 | 0.1 | 0.1 |
| 361.3 | A | 1.1 | 1.1 | 0.0 | 0.0 | 0.0 | 0.4 |
| 370.0 | A | 1.3 | 0.0 | 3.7 | 0.1 | 0.0 | 0.3 |
| 377.0 | A | 0.8 | 2.2 | 0.3 | 0.0 | 0.7 | 0.0 |
| 383.7 | A | 0.2 | 0.2 | 0.1 | 0.0 | 0.2 | 0.1 |
| 390.6 | A | 0.0 | 0.1 | 0.2 | 0.6 | 1.5 | 0.1 |
| 392.7 | A | 0.4 | 0.9 | 0.0 | 1.0 | 1.3 | 0.2 |
| 395.6 | A | 0.0 | 0.0 | 2.2 | 2.9 | 0.4 | 0.4 |
| 402.5 | A | 0.0 | 0.7 | 0.2 | 0.0 | 0.0 | 0.1 |
| 426.7 | A | 0.2 | 0.1 | 0.5 | 0.7 | 0.2 | 0.3 |
| 446.9 | A | 0.2 | 0.1 | 0.3 | 0.1 | 0.0 | 1.1 |
| 468.5 | A | 0.7 | 0.0 | 0.1 | 0.1 | 0.0 | 0.0 |
| 470.7 | A | 0.5 | 0.4 | 5.9 | 2.3 | 0.8 | 0.0 |
| 475.3 | A | 6.5 | 27.4 | 0.7 | 1.0 | 0.0 | 0.0 |
| 478.7 | A | 2.1 | 2.0 | 2.9 | 0.7 | 0.4 | 0.3 |
| 485.0 | A | 2.4 | 0.6 | 2.4 | 0.0 | 0.4 | 1.5 |
| 487.7 | A | 0.2 | 2.5 | 8.5 | 0.6 | 2.1 | 0.0 |
| 492.5 | A | 0.5 | 0.4 | 0.8 | 1.8 | 0.1 | 0.0 |
| 496.0 | A | 0.0 | 8.3 | 0.0 | 0.1 | 0.5 | 0.1 |
| 501.6 | A | 9.1 | 0.2 | 1.2 | 5.6 | 3.5 | 4.8 |
| 537.7 | A | 21.7 | 11.2 | 0.2 | 0.7 | 4.6 | 0.5 |
| 549.7 | A | 0.8 | 2.0 | 2.4 | 0.0 | 0.8 | 2.5 |
| 561.2 | A | 2.5 | 5.1 | 4.4 | 7.9 | 3.3 | 0.9 |
| 567.8 | A | 0.0 | 2.5 | 6.8 | 1.5 | 0.2 | 3.6 |
| 568.4 | A | 7.2 | 23.4 | 69.7 | 2.7 | 0.5 | 1.5 |
| 570.0 | A | 0.0 | 0.4 | 5.8 | 3.1 | 1.0 | 0.2 |
| 573.7 | A | 0.5 | 45.0 | 2.2 | 1.7 | 0.0 | 35.2 |
| 575.1 | A | 9.6 | 33.1 | 3.6 | 2.5 | 0.0 | 1.5 |
| 577.5 | A | 8.6 | 14.8 | 18.8 | 3.7 | 1.2 | 3.9 |
| 585.5 | A | 13.4 | 17.1 | 1.0 | 0.0 | 2.4 | 1.5 |
| 589.8 | A | 57.5 | 11.6 | 0.7 | 0.4 | 1.9 | 8.7 |
| 594.3 | A | 15.5 | 6.5 | 1.6 | 0.1 | 0.9 | 1.9 |
| 599.5 | A | 14.9 | 27.2 | 53.1 | 8.1 | 1.0 | 0.0 |
| 603.1 | A | 100.0 | 42.1 | 66.9 | 1.0 | 0.7 | 0.6 |
| 609.7 | A | 0.2 | 0.6 | 2.3 | 1.2 | 0.4 | 0.9 |
| 613.3 | A | 0.0 | 1.1 | 0.6 | 0.1 | 0.3 | 0.2 |
| 621.9 | A | 0.1 | 2.5 | 0.2 | 0.1 | 0.1 | 0.2 |
| 628.8 | A | 1.4 | 1.6 | 0.1 | 0.0 | 0.0 | 0.0 |
| 630.8 | A | 1.5 | 1.2 | 0.0 | 0.9 | 0.6 | 0.6 |
| 651.8 | A | 13.0 | 10.5 | 19.6 | 0.9 | 1.7 | 1.2 |
| 661.7 | A | 0.0 | 0.9 | 0.1 | 1.2 | 0.3 | 0.8 |
| 685.7 | A | 0.7 | 0.1 | 0.8 | 0.0 | 1.1 | 0.5 |
| 698.1 | A | 13.1 | 9.8 | 18.7 | 0.3 | 0.7 | 0.8 |
| 748.5 | A | 0.4 | 0.7 | 0.1 | 0.0 | 0.1 | 0.1 |
| 786.7 | A | 0.0 | 0.7 | 0.1 | 0.4 | 0.1 | 0.0 |
| 904.0 | A | 3.2 | 5.9 | 4.0 | 0.0 | 0.0 | 0.0 |
| 1179.5 | A | 0.4 | 0.4 | 0.0 | 0.0 | 0.4 | 0.1 |
| 1214.2 | A | 0.1 | 0.0 | 0.0 | 0.0 | 0.2 | 0.0 |
| 1244.5 | A | 0.1 | 0.6 | 0.6 | 0.7 | 0.0 | 0.0 |

The polar modes' values are for transverse waves, and a geometry that makes a longitudinal or an oblique wave would shift them.

The Raman tensors are static ones, which hold for a laser well below the crystal's electronic transitions. On its k-mesh, r²SCAN+rVV10+U gives 2.41 eV for both the gap and the smallest direct gap. The HSE06 run for the field gives a gap of 3.70 eV on its own mesh. The laser's 2.33 eV is 0.08 eV below the smallest calculated gap, where the approach to resonance can already strengthen some lines more than others.

These gaps are only a guide to where absorption starts, since semilocal functionals tend to make gaps too small, a k-mesh can miss the band edges, and excitons are left out. The modes' frequencies and symmetries don't depend on the laser, but the strengths are those of scattering far from resonance, and a spectrum measured with this laser may have different ones.

A band gap doesn't give the energies of any transitions within the d shell of Mn and the d shell of Pt, which can lie below it. One near the laser's energy could change the lines' strengths.

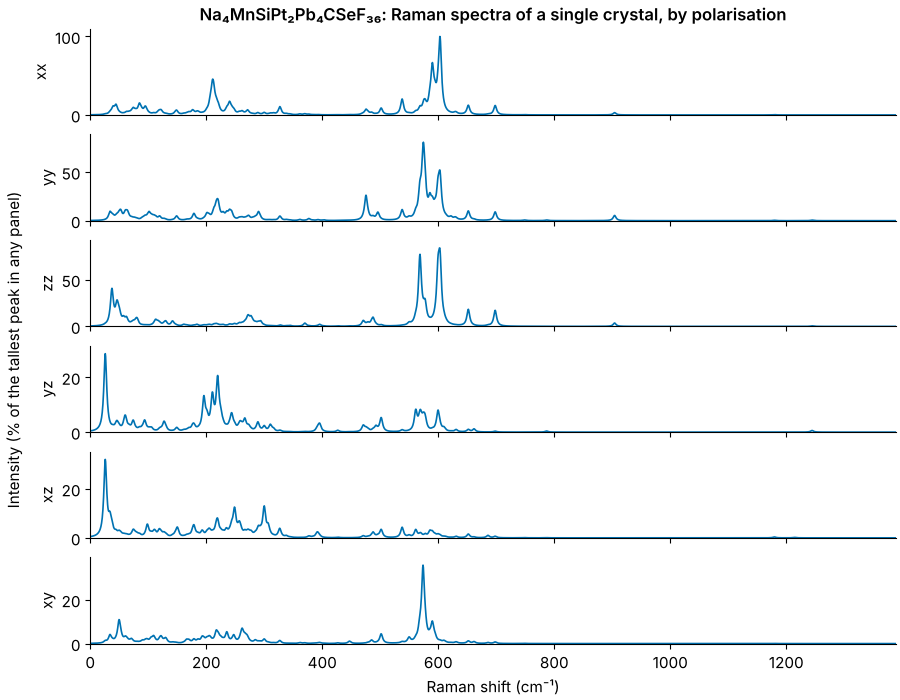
The Raman spectra of a single crystal of polymorph F1 of Na4MnSiPt2Pb4CSeF36 at 532 nm and 300 K, with resonance left out. Each panel's two letters are the Cartesian axes along which the incoming and the scattered light are polarised, and each has its own scale. Lines are drawn 6 cm⁻¹ wide.

For polymorph F1 of Na4MnSiPt2Pb4CSeF36, the program warns that its third-order run isn't converged in its k-points, as a finer mesh didn't fit in the GPU's memory, and that the Raman and second-harmonic tensors of that run may each be off by about 4%.

## Isotope shifts of the vibrations: polymorph F1 of Na4MnSiPt2Pb4CSeF36

The state of this polymorph that was run is F1-1.

The modes are from r²SCAN+rVV10 with a Hubbard U of 5.5 eV on Mn and 3.36 eV on Pt, in our DFT code. The log of the vibrations tells of the spins and the U.

Changing an isotope changes the masses and leaves the force constants alone, so the shifts show which atoms each line belongs to. The dynamical matrix was built again from the force constants that were calculated for the vibrations at Γ, with each of the elements below in turn given another mass, and modes were paired by the overlap of their eigenvectors. A star marks a pair whose squared overlap is under 0.7, where the new mass mixes neighbouring modes and the shift means little. The masses are physical constants.

| Element | Usual mass (amu) | Substituted mass (amu) |
| --- | --- | --- |
| C | 12.011 | 13.003 |
| Si | 28.085 | 29.974 |
| Se | 78.971 | 81.917 |

| cm⁻¹ | Symmetry | C's share (%), and shift with ¹³C (cm⁻¹) | Si's share (%), and shift with ³⁰Si (cm⁻¹) | Se's share (%), and shift with ⁸²Se (cm⁻¹) |
| --- | --- | --- | --- | --- |
| 25.9 | A | 1, -0.01 | 0, 0.00 | 4, -0.02 |
| 34.0 | A | 1, -0.01 | 0, 0.00 | 1, -0.01 |
| 37.3 | A | 0, 0.00 | 0, 0.00 | 0, 0.00 |
| 39.3 | A | 0, -0.01 | 0, 0.00 | 1, -0.01 |
| 44.3 | A | 1, -0.02 | 0, 0.00 | 2, -0.01 |
| 46.2 | A | 1, -0.03 | 0, 0.00 | 1, -0.01 |
| 49.6 | A | 0, -0.01 | 1, -0.01 | 4, -0.04 |
| 52.2 | A | 0, -0.01 | 0, -0.01 | 2, -0.02 |
| 52.8 | A | 0, 0.00 | 0, 0.00 | 1, -0.01 |
| 57.5 | A | 2, -0.04 | 0, 0.00 | 1, -0.01 |
| 58.5 | A | 2, -0.05 | 1, -0.02 | 1, -0.01 |
| 60.5 | A | 1, -0.02 | 0, 0.00 | 2, -0.02 |
| 62.5 | A | 1, -0.04 | 0, -0.01 | 3, -0.04 |
| 64.2 | A | 1, -0.03 | 1, -0.02 | 12, -0.15 |
| 66.7 | A | 1, -0.04 | 2, -0.05 | 2, -0.02 |
| 67.2 | A | 3, -0.07 | 1, -0.02 | 9, -0.11 |
| 71.0 | A | 0, -0.01 | 2, -0.04 | 8, -0.11 |
| 74.0 | A | 1, -0.03 | 0, -0.01 | 2, -0.04 |
| 74.1 | A | 1, -0.02 | 1, -0.02 | 3, -0.04 |
| 76.1 | A | 0, -0.01 | 0, -0.01 | 2, -0.03 |
| 78.6 | A | 0, 0.00 | 1, -0.02 | 5, -0.07 |
| 80.0 | A | 0, 0.00 | 3, -0.07 | 6, -0.09 |
| 80.9 | A | 2, -0.05 | 1, -0.03 | 2, -0.03 |
| 84.8 | A | 0, -0.01 | 0, 0.00 | 3, -0.05 |
| 88.5 | A | 1, -0.03 | 1, -0.03 | 4, -0.07 |
| 89.8 | A | 1, -0.05 | 1, -0.03 | 1, -0.02 |
| 93.8 | A | 0, -0.02 | 0, -0.01 | 2, -0.04 |
| 94.9 | A | 0, -0.01 | 3, -0.10 | 4, -0.07 |
| 96.1 | A | 0, -0.01 | 2, -0.06 | 0, 0.00 |
| 97.6 | A | 0, -0.01 | 2, -0.07 | 4, -0.07 |
| 98.5 | A | 1, -0.03 | 1, -0.04 | 4, -0.08 |
| 101.4 | A | 1, -0.03 | 1, -0.03 | 1, -0.01 |
| 104.4 | A | 2, -0.10 | 1, -0.03 | 1, -0.02 |
| 105.5 | A | 0, -0.02 | 4, -0.12 | 1, -0.02 |
| 109.3 | A | 0, -0.01 | 2, -0.07 | 2, -0.03 |
| 110.8 | A | 3, -0.12 | 0, -0.02 | 1, -0.01 |
| 112.7 | A | 1, -0.04 | 1, -0.04 | 4, -0.08 |
| 116.9 | A | 2, -0.11 | 0, -0.02 | 3, -0.07 |
| 119.0 | A | 0, -0.01 | 2, -0.08 | 0, 0.00 |
| 119.8 | A | 0, 0.00 | 1, -0.05 | 0, 0.00 |
| 122.3 | A | 0, -0.02 | 0, -0.01 | 2, -0.05 |
| 127.1 | A | 0, 0.00 | 2, -0.07 | 1, -0.02 |
| 130.1 | A | 1, -0.04 | 1, -0.06 | 2, -0.05 |
| 131.5 | A | 0, -0.01 | 4, -0.15 | 0, 0.00 |
| 141.8 | A | 0, -0.01 | 0, -0.01 | 1, -0.02 |
| 146.5 | A | 0, -0.02 | 0, -0.02 | 2, -0.04 |
| 148.8 | A | 1, -0.05 | 0, -0.01 | 5, -0.13 |
| 150.2 | A | 0, -0.01 | 0, -0.02 | 2, -0.05 |
| 161.1 | A | 0, 0.00 | 1, -0.04 | 1, -0.01 |
| 166.0 | A | 0, 0.00 | 0, -0.01 | 0, 0.00 |
| 170.0 | A | 0, -0.01 | 0, 0.00 | 0, -0.01 |
| 176.5 | A | 0, 0.00 | 0, -0.01 | 3, -0.10 |
| 178.7 | A | 0, 0.00 | 0, -0.02 | 2, -0.06 |
| 184.0 | A | 0, 0.00 | 0, -0.02 | 3, -0.10 |
| 185.7 | A | 0, 0.00 | 0, -0.03 | 1, -0.02 |
| 187.4 | A | 0, -0.02 | 0, -0.01 | 0, 0.00 |
| 193.0 | A | 0, 0.00 | 0, -0.01 | 1, -0.03 |
| 195.8 | A | 0, 0.00 | 0, -0.01 | 2, -0.08 |
| 201.0 | A | 0, 0.00 | 0, 0.00 | 0, -0.01 |
| 204.8 | A | 0, 0.00 | 0, -0.01 | 1, -0.03 |
| 206.8 | A | 0, -0.01 | 0, -0.02 | 0, -0.01 |
| 210.6 | A | 0, -0.01 | 0, 0.00 | 0, -0.01 |
| 212.9 | A | 0, -0.02 | 0, -0.01 | 0, -0.01 |
| 217.2 | A | 0, 0.00 | 0, -0.02 | 1, -0.03 |
| 219.5 | A | 0, 0.00 | 0, 0.00 | 1, -0.02 |
| 220.8 | A | 0, 0.00 | 0, -0.02 | 0, -0.01 |
| 225.1 | A | 0, 0.00 | 0, -0.01 | 0, -0.01 |
| 229.1 | A | 0, 0.00 | 0, -0.01 | 1, -0.04 |
| 234.6 | A | 0, 0.00 | 0, 0.00 | 0, -0.01 |
| 235.5 | A | 0, 0.00 | 0, 0.00 | 1, -0.04 |
| 240.1 | A | 0, 0.00 | 0, 0.00 | 1, -0.02 |
| 243.3 | A | 0, 0.00 | 0, 0.00 | 0, -0.01 |
| 243.8 | A | 0, -0.01 | 0, 0.00 | 0, -0.01 |
| 247.3 | A | 0, -0.01 | 0, -0.01 | 1, -0.04 |
| 248.9 | A | 0, 0.00 | 0, 0.00 | 2, -0.09 |
| 254.0 | A | 0, 0.00 | 0, -0.01 | 1, -0.05 |
| 256.9 | A | 0, 0.00 | 0, -0.01 | 1, -0.06 |
| 259.0 | A | 0, 0.00 | 0, 0.00 | 1, -0.03 |
| 261.8 | A | 0, 0.00 | 0, -0.01 | 1, -0.05 |
| 266.4 | A | 0, 0.00 | 0, 0.00 | 0, -0.01 |
| 266.6 | A | 0, 0.00 | 0, 0.00 | 1, -0.03 |
| 270.1 | A | 0, 0.00 | 0, -0.01 | 1, -0.05 |
| 271.1 | A | 0, 0.00 | 0, 0.00 | 0, -0.01 |
| 272.1 | A | 0, 0.00 | 0, 0.00 | 0, 0.00 |
| 273.4 | A | 0, 0.00 | 0, 0.00 | 2, -0.09 |
| 277.2 | A | 0, 0.00 | 0, -0.01 | 0, 0.00 |
| 280.3 | A | 0, 0.00 | 0, -0.01 | 0, -0.01 |
| 284.6 | A | 0, 0.00 | 0, -0.01 | 0, -0.02 |
| 288.9 | A | 0, 0.00 | 0, 0.00 | 0, -0.01 |
| 290.2 | A | 0, 0.00 | 0, -0.01 | 4, -0.20 |
| 293.8 | A | 0, 0.00 | 0, 0.00 | 0, -0.02 |
| 299.9 | A | 0, 0.00 | 0, 0.00 | 0, -0.02 |
| 306.8 | A | 0, 0.00 | 0, -0.02 | 1, -0.09 |
| 310.4 | A | 0, 0.00 | 0, 0.00 | 1, -0.06 |
| 315.8 | A | 0, 0.00 | 0, 0.00 | 0, 0.00 |
| 326.5 | A | 0, 0.00 | 0, 0.00 | 1, -0.03 |
| 327.3 | A | 0, 0.00 | 0, -0.02 | 15, -0.87 |
| 338.0 | A | 0, 0.00 | 0, -0.03 | 1, -0.05 |
| 344.3 | A | 0, 0.00 | 0, 0.00 | 2, -0.14 |
| 361.3 | A | 0, 0.00 | 0, -0.01 | 0, -0.03 |
| 370.0 | A | 0, 0.00 | 1, -0.18 | 0, -0.02 |
| 377.0 | A | 0, 0.00 | 0, -0.01 | 4, -0.31 |
| 383.7 | A | 0, 0.00 | 0, -0.06 | 0, -0.01 |
| 390.6 | A | 0, 0.00 | 0, -0.04 | 7, -0.60 |
| 392.7 | A | 0, 0.00 | 0, -0.01 | 7, -0.50 |
| 395.6 | A | 0, 0.00 | 0, -0.03 | 15, -0.98 |
| 402.5 | A | 0, 0.00 | 1, -0.15 | 0, -0.01 |
| 426.7 | A | 0, 0.00 | 0, 0.00 | 0, 0.00 |
| 446.9 | A | 0, 0.00 | 0, -0.01 | 0, 0.00 |
| 468.5 | A | 0, 0.00 | 11, -2.14 | 0, -0.01 |
| 470.7 | A | 0, 0.00 | 15, -2.35 | 1, -0.08 |
| 475.3 | A | 0, 0.00 | 3, -0.67 | 8, -0.74 |
| 478.7 | A | 0, 0.00 | 10, -1.33 | 5, -0.38 |
| 485.0 | A | 0, 0.00 | 7, -1.28 | 1, -0.11 |
| 487.7 | A | 0, 0.00 | 7, -1.13 | 5, -0.39 |
| 492.5 | A | 0, 0.00 | 8, -1.00 | 1, -0.07 |
| 496.0 | A | 0, -0.01 | 0, -0.06 | 27, -2.38 |
| 501.6 | A | 0, 0.00 | 1, -0.16 | 0, -0.02 |
| 537.7 | A | 0, 0.00 | 0, 0.00 | 2, -0.15 |
| 549.7 | A | 0, -0.02 | 0, 0.00 | 0, -0.03 |
| 561.2 | A | 0, -0.01 | 0, -0.02 | 0, -0.03 |
| 567.8 | A | 0, 0.00 | 0, 0.00 | 0, -0.01 |
| 568.4 | A | 0, -0.01 | 0, -0.01 | 0, -0.03 |
| 570.0 | A | 0, -0.01 | 0, -0.01 | 0, -0.02 |
| 573.7 | A | 0, -0.01 | 0, 0.00 | 0, 0.00 |
| 575.1 | A | 0, 0.00 | 0, -0.04 | 0, 0.00 |
| 577.5 | A | 0, 0.00 | 0, -0.01 | 0, -0.01 |
| 585.5 | A | 0, 0.00 | 0, -0.01 | 0, -0.01 |
| 589.8 | A | 0, 0.00 | 0, -0.01 | 0, 0.00 |
| 594.3 | A | 0, 0.00 | 0, -0.02 | 0, -0.03 |
| 599.5 | A | 0, -0.01 | 0, -0.02 | 0, -0.01 |
| 603.1 | A | 0, 0.00 | 0, -0.01 | 0, 0.00 |
| 609.7 | A | 2, -0.69 | 0, -0.04 | 0, -0.01 |
| 613.3 | A | 6, -1.29 | 0, -0.01 | 0, -0.01 |
| 621.9 | A | 7, -1.72 | 0, 0.00 | 0, 0.00 |
| 628.8 | A | 6, -1.80 | 0, -0.04 | 0, 0.00 |
| 630.8 | A | 2, -0.24 | 0, -0.07 | 0, -0.03 |
| 651.8 | A | 0, 0.00 | 14, -3.64 | 0, -0.02 |
| 661.7 | A | 0, 0.00 | 2, -0.37 | 0, -0.03 |
| 685.7 | A | 0, 0.00 | 44, -9.44 | 2, -0.27 |
| 698.1 | A | 0, 0.00 | 8, -0.98 | 17, -2.05 |
| 748.5 | A | 0, 0.00 | 56, -13.22 | 0, -0.03 |
| 786.7 | A | 0, 0.00 | 53, -12.98 | 0, -0.01 |
| 904.0 | A | 0, -0.18 | 0, 0.00 | 0, 0.00 |
| 1179.5 | A | 79, -36.22 | 0, -0.01 | 0, 0.00 |
| 1214.2 | A | 78, -36.71 | 0, 0.00 | 0, -0.01 |
| 1244.5 | A | 78, -37.62 | 0, -0.01 | 0, 0.00 |

For a small change of mass, or a mode that the element dominates, and unless the mode mixes with a near one of its own symmetry, a shift is close to ω[√(1 − s(1 − m/m′)) − 1], where m and m′ are the two masses and s is the element's share of the kinetic energy. That is exact for a diatomic molecule, and for any mode to first order in the change of mass. For the mode at 1244 cm⁻¹ (A) with ¹³C that is 1244.5 × [√(1 − 0.782 × 0.0763) − 1] = -37.71 cm⁻¹, against -37.62 from the whole matrix. The shifts are harmonic, and leave out the change of volume and the disorder of a mixture of isotopes.

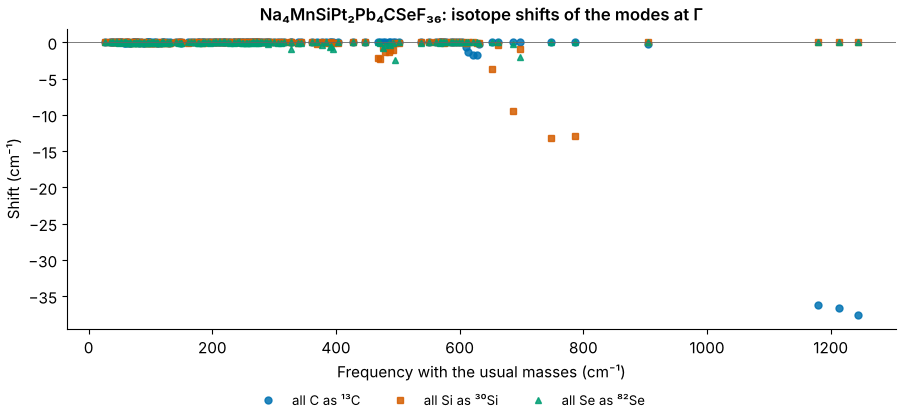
How far each real mode at Γ of polymorph F1 of Na4MnSiPt2Pb4CSeF36 moves when all atoms of one element are given another isotope's mass.

## The vibrations under pressure: polymorph F1 of Na4MnSiPt2Pb4CSeF36

The state of this polymorph that was run is F1-1.

The modes are from r²SCAN+rVV10 with a Hubbard U of 5.5 eV on Mn and 3.36 eV on Pt, in our DFT code. The log of the vibrations tells of the spins and the U.

Pressure shortens bonds and usually raises their frequencies, and a mode that falls instead may point to a coming distortion. The elastic constants and the atoms' shifts under strain, from strained cells, gave the cell and the atoms for a small pressure of each sign. Each of those cells then had its force constants calculated as the relaxed one had, by displacements of 0.015 Å in r²SCAN+rVV10 with a Hubbard U of 5.5 eV on Mn and 3.36 eV on Pt, in our DFT code.

### The squeezed cell

Its vectors, as rows in Å, are:

```
 7.7387   0.0129   0.0057
-2.5963   9.3608  -0.0032
-2.6021  -4.5737   9.0976
```

It returned this stress in GPa, positive in tension:

```
-0.4086   0.0012   0.0039
 0.0012  -0.4113  -0.0025
 0.0039  -0.0025  -0.4074
```

So its pressure is +0.4092 GPa from the relaxed cell's -0.0001, at a volume -1.20% from it. The largest force left on an atom is 13.3 meV/Å. Its displaced cells returned these forces in eV/Å, with the shifts in Å:

```
at rest
C1 0.00371 -0.00155 0.00074
F1 0.00253 0.00011 0.00037
F2 -0.00922 0.00017 -0.00024
F3 -0.00018 0.00042 -0.00061
F4 -0.00098 -0.00093 0.00143
F5 0.00025 -0.00022 -0.00032
F6 -0.00035 -0.00095 0.00037
F7 0.00287 0.00051 -0.00001
F8 -0.00093 -0.00026 0.00000
F9 -0.00271 -0.00051 0.00075
F10 -0.00184 -0.00308 -0.00948
F11 0.00040 0.00002 0.00033
F12 -0.00093 -0.00294 0.00063
F13 -0.00214 -0.00899 0.00797
F14 -0.00069 0.00048 0.00033
F15 -0.00055 0.00057 -0.00028
F16 -0.00107 0.00135 -0.00006
F17 0.00013 0.00031 -0.00097
F18 -0.00182 0.00178 -0.00128
F19 0.00078 -0.00227 -0.00216
F20 -0.00084 0.00228 0.00038
F21 -0.00118 -0.00118 0.00018
F22 0.00187 0.00905 -0.00690
F23 0.00080 -0.00160 0.00080
F24 0.00350 -0.00008 0.00000
F25 0.00095 0.00103 -0.00029
F26 0.00130 0.00286 -0.00031
F27 -0.00043 0.00127 0.00073
F28 0.00087 0.00112 0.00020
F29 0.00162 0.00144 0.00663
F30 -0.00035 -0.00110 -0.00143
F31 0.00203 0.00090 0.00010
F32 -0.00065 0.00086 0.00191
F33 -0.00208 -0.00164 0.00193
F34 -0.00050 0.00108 -0.00019
F35 0.01324 -0.00101 -0.00124
F36 -0.00136 -0.00106 -0.00280
Na1 -0.00056 -0.00071 -0.00021
Na2 -0.00101 -0.00042 0.00001
Na3 -0.00022 -0.00041 -0.00005
Na4 -0.00269 0.00339 0.00063
Si1 -0.00589 0.00077 0.00309
Mn1 -0.00127 -0.00182 0.00081
Se1 0.00165 -0.00020 0.00009
Pt1 -0.00023 -0.00041 -0.00031
Pt2 -0.00112 0.00183 0.00191
Pb1 -0.00057 -0.00111 -0.00119
Pb2 0.00479 0.00152 -0.00095
Pb3 0.00297 0.00063 -0.00129
Pb4 -0.00195 -0.00134 0.00020

C1 moved by 0.01500 0.00002 0.00001
C1 -0.76596 -0.01348 0.01540
F1 0.00291 -0.00028 0.00092
F2 -0.01024 -0.00113 0.00079
F3 -0.00538 0.00136 0.00244
F4 -0.00074 0.00025 0.00000
F5 0.00447 -0.00073 -0.00164
F6 -0.00063 -0.00204 0.00136
F7 -0.00507 -0.00477 -0.00187
F8 0.12240 0.03042 -0.05107
F9 -0.00481 -0.00145 -0.00174
F10 -0.00338 -0.00351 -0.00872
F11 0.00508 0.00117 0.00230
F12 -0.00206 -0.00447 -0.00023
F13 -0.01036 -0.01179 0.00972
F14 -0.00550 0.00690 0.00402
F15 0.30415 -0.05899 -0.07519
F16 -0.00215 -0.00207 0.00266
F17 0.00664 0.00094 0.00211
F18 -0.00274 0.00163 -0.00285
F19 -0.00006 -0.00112 -0.00041
F20 0.00190 0.00022 -0.00871
F21 0.00566 0.00326 -0.00127
F22 0.00067 0.00901 -0.00684
F23 -0.00005 -0.00112 0.00191
F24 0.00450 0.00019 0.00089
F25 0.00604 0.00119 0.00154
F26 0.00034 0.00181 0.00030
F27 0.21151 0.02302 0.11180
F28 0.00008 0.00065 -0.00099
F29 -0.00073 0.00096 0.00683
F30 -0.00030 -0.00081 -0.00148
F31 0.00211 -0.00072 -0.00091
F32 -0.00069 0.00092 0.00326
F33 -0.00188 -0.00226 0.00328
F34 -0.00320 0.00588 0.00036
F35 0.01006 0.00142 -0.00298
F36 0.10704 -0.00136 -0.00154
Na1 0.00099 -0.00084 -0.00347
Na2 0.00049 -0.00243 0.00208
Na3 0.02711 0.00360 -0.00170
Na4 -0.00331 0.00560 0.00133
Si1 0.00551 0.00364 0.00093
Mn1 0.00942 -0.00708 -0.00361
Se1 -0.00534 0.00224 0.01001
Pt1 0.00590 0.00136 -0.00220
Pt2 -0.00324 0.00612 -0.00403
Pb1 -0.00461 0.00020 -0.00012
Pb2 -0.00068 0.00270 -0.00025
Pb3 -0.00007 0.01630 0.00188
Pb4 -0.00184 -0.01051 -0.00434

C1 moved by -0.01500 -0.00002 -0.00001
C1 0.74968 0.02877 0.01800
F1 0.00218 0.00053 -0.00022
F2 -0.00826 0.00149 -0.00128
F3 0.00501 -0.00051 -0.00363
F4 -0.00121 -0.00211 0.00286
F5 -0.00398 0.00029 0.00100
F6 -0.00007 0.00012 -0.00061
F7 0.01073 0.00570 0.00182
F8 -0.12323 -0.03112 0.05056
F9 -0.00061 0.00044 0.00324
F10 -0.00032 -0.00264 -0.01027
F11 -0.00421 -0.00111 -0.00157
F12 0.00022 -0.00141 0.00150
F13 0.00612 -0.00605 0.00615
F14 0.00416 -0.00607 -0.00338
F15 -0.26970 0.04969 0.06082
F16 0.00002 0.00474 -0.00275
F17 -0.00637 -0.00029 -0.00403
F18 -0.00090 0.00192 0.00027
F19 0.00161 -0.00345 -0.00394
F20 -0.00352 0.00431 0.00933
F21 -0.00796 -0.00563 0.00161
F22 0.00307 0.00911 -0.00698
F23 0.00165 -0.00207 -0.00030
F24 0.00251 -0.00035 -0.00089
F25 -0.00414 0.00085 -0.00210
F26 0.00226 0.00390 -0.00091
F27 -0.22568 -0.02487 -0.12665
F28 0.00169 0.00160 0.00137
F29 0.00397 0.00197 0.00644
F30 -0.00046 -0.00141 -0.00138
F31 0.00196 0.00251 0.00113
F32 -0.00062 0.00079 0.00056
F33 -0.00228 -0.00103 0.00060
F34 0.00220 -0.00376 -0.00076
F35 0.01644 -0.00340 0.00047
F36 -0.10944 -0.00417 -0.00518
Na1 -0.00207 -0.00059 0.00307
Na2 -0.00250 0.00158 -0.00208
Na3 -0.02745 -0.00442 0.00151
Na4 -0.00215 0.00113 -0.00008
Si1 -0.01723 -0.00228 0.00534
Mn1 -0.01190 0.00361 0.00530
Se1 0.00846 -0.00260 -0.00979
Pt1 -0.00633 -0.00218 0.00155
Pt2 0.00095 -0.00243 0.00787
Pb1 0.00345 -0.00240 -0.00225
Pb2 0.01019 0.00045 -0.00169
Pb3 0.00605 -0.01497 -0.00447
Pb4 -0.00206 0.00781 0.00476

C1 moved by -0.00401 0.01445 0.00000
C1 0.18215 -0.80473 -0.00097
F1 -0.00077 -0.00686 0.01145
F2 -0.01214 -0.00308 0.00075
F3 0.00161 0.00022 -0.00389
F4 -0.00114 0.00085 0.00222
F5 0.00028 -0.00346 -0.00121
F6 0.00161 -0.00740 0.00336
F7 0.00110 0.00127 -0.00007
F8 -0.00329 0.17062 -0.10387
F9 -0.00223 0.00038 0.00118
F10 -0.00197 -0.00310 -0.00736
F11 0.00077 0.00438 0.00173
F12 -0.00267 -0.00631 0.00017
F13 -0.00230 -0.00914 0.00818
F14 0.00726 -0.00271 -0.00068
F15 -0.12025 0.13462 0.03498
F16 -0.00083 0.00280 0.00026
F17 -0.00067 -0.00140 -0.00659
F18 -0.00176 0.00231 -0.00230
F19 0.00132 -0.00755 -0.00647
F20 -0.00143 0.00568 0.00243
F21 -0.00100 -0.01495 -0.00223
F22 0.00151 0.00531 -0.00627
F23 0.00033 -0.00172 0.00085
F24 0.00410 -0.00239 -0.00001
F25 -0.00143 0.00244 0.00389
F26 0.00184 0.00316 -0.00155
F27 -0.02852 0.10797 0.00111
F28 0.00142 0.00159 0.00001
F29 0.00108 -0.00156 0.00576
F30 0.00206 -0.00912 -0.00365
F31 0.00037 0.00353 -0.00490
F32 -0.00182 0.00232 0.00799
F33 -0.00069 -0.00363 -0.00024
F34 0.00727 -0.00166 -0.00314
F35 0.01558 -0.00358 0.00062
F36 -0.03588 0.38091 0.06243
Na1 0.00037 -0.00386 -0.00118
Na2 -0.00252 0.00058 -0.00324
Na3 -0.00921 -0.00825 -0.00034
Na4 0.00561 0.01985 0.00683
Si1 -0.00495 0.00776 0.00028
Mn1 -0.01506 0.01535 0.00597
Se1 0.00320 -0.00895 0.00139
Pt1 -0.00188 -0.00154 0.00456
Pt2 0.00491 0.00379 -0.01300
Pb1 0.00093 -0.00319 0.00315
Pb2 0.00412 0.01919 -0.01067
Pb3 0.01173 0.01218 0.00599
Pb4 -0.00820 0.01106 0.00625

C1 moved by 0.00401 -0.01445 0.00000
C1 -0.18409 0.75957 -0.01592
F1 0.00577 0.00700 -0.01060
F2 -0.00628 0.00339 -0.00124
F3 -0.00198 0.00058 0.00262
F4 -0.00082 -0.00271 0.00066
F5 0.00023 0.00301 0.00058
F6 -0.00230 0.00548 -0.00260
F7 0.00465 -0.00023 0.00006
F8 -0.00104 -0.17450 0.11181
F9 -0.00321 -0.00140 0.00029
F10 -0.00173 -0.00308 -0.01158
F11 0.00002 -0.00430 -0.00107
F12 0.00083 0.00044 0.00110
F13 -0.00201 -0.00892 0.00781
F14 -0.00850 0.00363 0.00134
F15 0.12800 -0.13460 -0.03861
F16 -0.00131 -0.00007 -0.00040
F17 0.00094 0.00198 0.00467
F18 -0.00188 0.00124 -0.00027
F19 0.00024 0.00300 0.00212
F20 -0.00025 -0.00110 -0.00165
F21 -0.00134 0.01279 0.00262
F22 0.00222 0.01279 -0.00755
F23 0.00128 -0.00146 0.00074
F24 0.00290 0.00225 0.00001
F25 0.00332 -0.00030 -0.00444
F26 0.00075 0.00253 0.00095
F27 0.02958 -0.10450 0.00244
F28 0.00034 0.00066 0.00039
F29 0.00215 0.00442 0.00748
F30 -0.00272 0.00691 0.00077
F31 0.00368 -0.00172 0.00508
F32 0.00051 -0.00060 -0.00414
F33 -0.00347 0.00036 0.00406
F34 -0.00816 0.00381 0.00272
F35 0.01085 0.00155 -0.00311
F36 0.03422 -0.33766 -0.05666
Na1 -0.00147 0.00241 0.00074
Na2 0.00049 -0.00145 0.00322
Na3 0.00872 0.00735 0.00023
Na4 -0.01094 -0.01298 -0.00551
Si1 -0.00677 -0.00609 0.00588
Mn1 0.01234 -0.01890 -0.00428
Se1 0.00009 0.00850 -0.00127
Pt1 0.00144 0.00075 -0.00509
Pt2 -0.00710 -0.00019 0.01670
Pb1 -0.00208 0.00100 -0.00545
Pb2 0.00542 -0.01612 0.00889
Pb3 -0.00593 -0.01082 -0.00866
Pb4 0.00436 -0.01371 -0.00594

C1 moved by -0.00371 -0.00653 0.01298
C1 0.20475 0.38248 -0.70409
F1 0.00348 0.00198 -0.00275
F2 -0.00240 0.00650 0.00003
F3 0.00100 -0.00121 -0.00391
F4 -0.00165 -0.00016 -0.00122
F5 -0.00070 0.00019 -0.00079
F6 0.00084 -0.00147 0.00266
F7 0.00615 0.00233 0.00240
F8 -0.09754 -0.20815 0.34195
F9 -0.00429 -0.00170 -0.00136
F10 -0.00013 -0.00174 -0.01110
F11 -0.00940 -0.00540 -0.01109
F12 0.00216 0.00204 -0.00025
F13 0.00290 -0.00948 0.01199
F14 -0.00382 0.00437 0.00555
F15 -0.10520 -0.02311 0.12124
F16 -0.00089 0.00372 -0.00227
F17 0.00045 -0.00483 -0.00526
F18 -0.00180 0.00017 -0.00167
F19 0.00209 0.00110 -0.00084
F20 -0.00440 -0.00121 -0.00544
F21 -0.00543 0.00516 0.01048
F22 0.00256 0.01282 -0.00900
F23 0.00208 -0.00102 -0.00155
F24 0.00207 0.00186 -0.00180
F25 0.00403 0.00717 -0.00915
F26 0.00093 0.00093 -0.00121
F27 0.03315 -0.03473 0.15941
F28 -0.00420 -0.00023 -0.00137
F29 0.00283 0.00389 0.01037
F30 -0.00069 0.00280 0.00067
F31 0.00089 -0.00492 0.00041
F32 0.00088 0.00101 -0.00511
F33 -0.00341 0.00129 -0.00184
F34 0.00212 -0.00623 0.00401
F35 0.01129 -0.00006 -0.00006
F36 -0.02544 -0.10856 0.07522
Na1 -0.00561 0.00191 0.00766
Na2 0.00059 -0.00281 0.00283
Na3 -0.00821 -0.00089 -0.00251
Na4 -0.00438 -0.00095 -0.00276
Si1 -0.01621 -0.00645 0.00067
Mn1 -0.00409 -0.00385 -0.01117
Se1 0.01804 0.00952 0.01429
Pt1 0.00008 0.00231 0.00735
Pt2 -0.00764 -0.01156 0.01426
Pb1 0.00123 0.00225 0.01274
Pb2 0.01107 -0.02309 0.00871
Pb3 0.00068 0.00337 -0.01271
Pb4 -0.00085 0.00264 -0.00269

C1 moved by 0.00371 0.00653 -0.01298
C1 -0.18661 -0.35193 0.66476
F1 0.00157 -0.00179 0.00345
F2 -0.01600 -0.00611 -0.00052
F3 -0.00137 0.00203 0.00264
F4 -0.00032 -0.00170 0.00408
F5 0.00119 -0.00063 0.00012
F6 -0.00154 -0.00042 -0.00191
F7 -0.00038 -0.00130 -0.00240
F8 0.08365 0.17853 -0.29934
F9 -0.00113 0.00070 0.00283
F10 -0.00354 -0.00441 -0.00785
F11 0.01006 0.00537 0.01157
F12 -0.00404 -0.00798 0.00149
F13 -0.00712 -0.00851 0.00400
F14 0.00242 -0.00336 -0.00488
F15 0.10932 0.02207 -0.12272
F16 -0.00128 -0.00101 0.00213
F17 -0.00019 0.00547 0.00327
F18 -0.00184 0.00339 -0.00092
F19 -0.00054 -0.00559 -0.00344
F20 0.00264 0.00573 0.00617
F21 0.00304 -0.00747 -0.01002
F22 0.00119 0.00531 -0.00480
F23 -0.00049 -0.00216 0.00315
F24 0.00493 -0.00203 0.00178
F25 -0.00217 -0.00521 0.00875
F26 0.00167 0.00477 0.00059
F27 -0.03753 0.03560 -0.16005
F28 0.00590 0.00247 0.00177
F29 0.00042 -0.00099 0.00292
F30 -0.00002 -0.00495 -0.00351
F31 0.00318 0.00669 -0.00016
F32 -0.00219 0.00070 0.00891
F33 -0.00076 -0.00455 0.00568
F34 -0.00308 0.00831 -0.00433
F35 0.01519 -0.00196 -0.00241
F36 0.02247 0.10580 -0.07975
Na1 0.00445 -0.00331 -0.00802
Na2 -0.00262 0.00195 -0.00279
Na3 0.00774 0.00002 0.00244
Na4 -0.00105 0.00764 0.00400
Si1 0.00434 0.00794 0.00546
Mn1 0.00157 0.00016 0.01267
Se1 -0.01453 -0.00983 -0.01404
Pt1 -0.00051 -0.00312 -0.00790
Pt2 0.00550 0.01538 -0.01041
Pb1 -0.00238 -0.00455 -0.01515
Pb2 -0.00147 0.02604 -0.01061
Pb3 0.00527 -0.00196 0.01011
Pb4 -0.00306 -0.00525 0.00314

F1 moved by 0.01500 0.00002 0.00001
C1 0.00408 -0.00485 0.00029
F1 -0.04965 0.01152 0.05897
F2 -0.00940 0.00017 -0.00061
F3 -0.00108 -0.00062 -0.00026
F4 -0.00060 -0.00033 0.00131
F5 0.00188 -0.00016 -0.00014
F6 0.00338 -0.00065 0.00200
F7 0.00508 0.00048 0.00113
F8 -0.00074 0.00082 -0.00062
F9 -0.00273 -0.00084 0.00072
F10 -0.00239 -0.00314 -0.00987
F11 0.00089 0.00046 0.00018
F12 0.00062 -0.00312 -0.00555
F13 -0.00216 -0.00886 0.00768
F14 0.00071 0.00050 -0.00048
F15 -0.00106 0.00091 -0.00009
F16 -0.00146 0.00120 -0.00497
F17 0.00350 -0.00245 0.00115
F18 -0.00165 0.00180 -0.00124
F19 0.00104 -0.00248 -0.00223
F20 -0.00077 0.00235 0.00024
F21 0.00026 -0.00110 -0.00124
F22 0.00176 0.00876 -0.00682
F23 0.00107 -0.00217 0.00088
F24 -0.00071 0.00288 0.00900
F25 -0.00134 0.00022 0.00374
F26 0.00055 0.00234 0.00086
F27 -0.00028 0.00164 0.00094
F28 0.00147 0.00127 0.00040
F29 0.00069 0.00250 0.00711
F30 0.00283 -0.00126 -0.00339
F31 0.00201 0.00123 -0.00006
F32 -0.01472 -0.00227 -0.00781
F33 -0.00201 -0.00188 0.00221
F34 0.00001 0.00081 -0.00005
F35 0.01336 -0.00095 -0.00151
F36 -0.00107 0.00371 -0.00420
Na1 -0.00003 -0.00143 -0.00024
Na2 -0.00290 -0.00083 -0.00102
Na3 -0.00070 0.00049 -0.00013
Na4 -0.00147 0.00306 0.00426
Si1 -0.00515 0.00119 0.00405
Mn1 -0.00704 -0.00143 0.00064
Se1 0.00015 -0.00154 0.00034
Pt1 -0.00011 0.00062 -0.00096
Pt2 0.06760 -0.01296 -0.05094
Pb1 -0.00043 0.00037 -0.00251
Pb2 0.00316 0.00294 0.00156
Pb3 0.00029 -0.00179 -0.00061
Pb4 -0.00482 0.00286 -0.00213

F1 moved by -0.01500 -0.00002 -0.00001
C1 0.00334 0.00173 0.00118
F1 0.05520 -0.01123 -0.05754
F2 -0.00904 0.00018 0.00014
F3 0.00072 0.00147 -0.00097
F4 -0.00136 -0.00154 0.00156
F5 -0.00139 -0.00026 -0.00051
F6 -0.00399 -0.00122 -0.00120
F7 0.00065 0.00052 -0.00112
F8 -0.00113 -0.00134 0.00062
F9 -0.00269 -0.00017 0.00077
F10 -0.00129 -0.00303 -0.00908
F11 -0.00010 -0.00042 0.00047
F12 -0.00243 -0.00271 0.00658
F13 -0.00212 -0.00914 0.00828
F14 -0.00210 0.00045 0.00117
F15 -0.00004 0.00023 -0.00047
F16 -0.00062 0.00141 0.00464
F17 -0.00327 0.00310 -0.00312
F18 -0.00199 0.00176 -0.00133
F19 0.00051 -0.00203 -0.00207
F20 -0.00091 0.00222 0.00053
F21 -0.00261 -0.00126 0.00162
F22 0.00198 0.00935 -0.00699
F23 0.00052 -0.00101 0.00073
F24 0.00772 -0.00297 -0.00923
F25 0.00327 0.00180 -0.00433
F26 0.00206 0.00338 -0.00148
F27 -0.00057 0.00091 0.00053
F28 0.00026 0.00098 0.00000
F29 0.00255 0.00036 0.00615
F30 -0.00357 -0.00091 0.00059
F31 0.00204 0.00057 0.00027
F32 0.01319 0.00400 0.01161
F33 -0.00215 -0.00139 0.00164
F34 -0.00100 0.00134 -0.00031
F35 0.01312 -0.00108 -0.00096
F36 -0.00161 -0.00583 -0.00140
Na1 -0.00109 0.00002 -0.00017
Na2 0.00091 -0.00001 0.00106
Na3 0.00025 -0.00130 0.00003
Na4 -0.00400 0.00373 -0.00315
Si1 -0.00663 0.00035 0.00212
Mn1 0.00451 -0.00219 0.00092
Se1 0.00317 0.00115 -0.00015
Pt1 -0.00035 -0.00144 0.00035
Pt2 -0.07025 0.01663 0.05484
Pb1 -0.00071 -0.00261 0.00013
Pb2 0.00643 0.00005 -0.00352
Pb3 0.00566 0.00301 -0.00198
Pb4 0.00091 -0.00560 0.00255

F1 moved by -0.00401 0.01445 0.00000
C1 0.00325 -0.00771 -0.00070
F1 0.02765 -0.06290 -0.07117
F2 -0.00816 0.00056 0.00081
F3 0.00115 0.00225 -0.00131
F4 -0.00142 -0.00183 0.00142
F5 -0.00194 -0.00198 -0.00092
F6 -0.00008 -0.00219 0.00085
F7 0.00058 -0.00011 -0.00115
F8 -0.00076 0.00129 -0.00060
F9 -0.00237 0.00039 0.00101
F10 -0.00112 -0.00263 -0.00847
F11 -0.00052 -0.00067 -0.00009
F12 0.00086 -0.00697 -0.00756
F13 -0.00190 -0.00775 0.00847
F14 -0.00083 0.00001 0.00005
F15 -0.00100 0.00138 0.00002
F16 -0.00078 0.00149 0.00368
F17 -0.00578 0.00621 -0.00520
F18 -0.00222 0.00211 -0.00174
F19 0.00081 -0.00226 -0.00219
F20 -0.00099 0.00213 0.00008
F21 -0.00317 -0.00109 0.00359
F22 0.00201 0.00919 -0.00605
F23 0.00019 -0.00069 0.00071
F24 0.00706 -0.00389 -0.00716
F25 -0.00016 0.00201 0.00358
F26 0.00258 0.00390 -0.00222
F27 0.00018 0.00211 0.00153
F28 0.00018 0.00081 -0.00018
F29 0.00367 0.00858 0.01236
F30 -0.00261 -0.00154 -0.00007
F31 0.00209 0.00071 0.00021
F32 -0.00007 -0.00975 0.01826
F33 -0.00218 -0.00132 0.00130
F34 -0.00036 0.00066 -0.00014
F35 0.01218 -0.00070 -0.00021
F36 0.00193 0.00758 -0.00648
Na1 -0.00129 0.00042 -0.00012
Na2 -0.00046 0.00032 0.00028
Na3 0.00073 -0.00183 0.00010
Na4 -0.00336 0.00452 -0.00027
Si1 -0.00730 -0.00264 -0.00251
Mn1 0.00104 0.00126 0.00073
Se1 0.00358 0.00150 0.00124
Pt1 -0.00052 -0.00275 0.00099
Pt2 -0.03447 0.07039 0.06724
Pb1 -0.00093 -0.00449 -0.00019
Pb2 0.00682 -0.00042 -0.00494
Pb3 0.00253 0.00020 -0.00118
Pb4 0.00561 -0.00393 0.00431

F1 moved by 0.00401 -0.01445 0.00000
C1 0.00421 0.00461 0.00215
F1 -0.02257 0.06242 0.07356
F2 -0.01027 -0.00021 -0.00127
F3 -0.00149 -0.00138 0.00008
F4 -0.00054 -0.00004 0.00145
F5 0.00239 0.00150 0.00027
F6 -0.00066 0.00028 -0.00012
F7 0.00516 0.00113 0.00115
F8 -0.00111 -0.00182 0.00061
F9 -0.00304 -0.00139 0.00049
F10 -0.00256 -0.00354 -0.01048
F11 0.00130 0.00070 0.00074
F12 -0.00262 0.00106 0.00878
F13 -0.00238 -0.01023 0.00749
F14 -0.00054 0.00095 0.00061
F15 -0.00011 -0.00024 -0.00057
F16 -0.00130 0.00120 -0.00397
F17 0.00588 -0.00545 0.00315
F18 -0.00142 0.00146 -0.00083
F19 0.00074 -0.00227 -0.00214
F20 -0.00069 0.00243 0.00069
F21 0.00078 -0.00129 -0.00316
F22 0.00172 0.00892 -0.00776
F23 0.00141 -0.00249 0.00089
F24 -0.00011 0.00368 0.00709
F25 0.00206 0.00001 -0.00430
F26 0.00005 0.00182 0.00157
F27 -0.00104 0.00044 -0.00007
F28 0.00155 0.00143 0.00057
F29 -0.00036 -0.00549 0.00106
F30 0.00189 -0.00067 -0.00277
F31 0.00196 0.00108 0.00000
F32 -0.00130 0.01171 -0.01451
F33 -0.00198 -0.00195 0.00255
F34 -0.00063 0.00151 -0.00024
F35 0.01429 -0.00132 -0.00225
F36 -0.00479 -0.00984 0.00106
Na1 0.00016 -0.00183 -0.00030
Na2 -0.00157 -0.00117 -0.00027
Na3 -0.00119 0.00100 -0.00020
Na4 -0.00205 0.00230 0.00138
Si1 -0.00449 0.00416 0.00863
Mn1 -0.00357 -0.00490 0.00091
Se1 -0.00024 -0.00188 -0.00106
Pt1 0.00005 0.00190 -0.00157
Pt2 0.03243 -0.06651 -0.06463
Pb1 -0.00020 0.00222 -0.00215
Pb2 0.00278 0.00344 0.00297
Pb3 0.00344 0.00109 -0.00143
Pb4 -0.00947 0.00141 -0.00391

F1 moved by -0.00371 -0.00653 0.01298
C1 0.00425 0.01254 0.00368
F1 0.05946 -0.02434 -0.25880
F2 -0.00807 0.00055 0.00086
F3 -0.00047 0.00009 -0.00075
F4 -0.00170 -0.00317 0.00197
F5 0.00059 0.00014 -0.00104
F6 0.00048 0.00055 -0.00044
F7 0.00598 0.00009 0.00109
F8 -0.00152 -0.00409 0.00197
F9 -0.00285 -0.00041 0.00056
F10 -0.00067 -0.00237 -0.00753
F11 -0.00057 -0.00112 0.00118
F12 -0.00373 -0.00350 0.00570
F13 -0.00209 -0.00906 0.00886
F14 -0.00170 0.00034 0.00000
F15 0.00064 -0.00126 -0.00103
F16 -0.00270 0.00222 -0.00621
F17 0.00126 -0.00059 -0.00061
F18 -0.00235 0.00209 -0.00160
F19 0.00077 -0.00049 -0.00022
F20 -0.00109 0.00216 0.00201
F21 -0.00051 -0.00128 0.00047
F22 0.00238 0.01072 -0.00546
F23 0.00008 -0.00046 0.00069
F24 0.00404 -0.00041 0.00156
F25 0.00426 0.00259 -0.00584
F26 0.00134 0.00274 -0.00021
F27 -0.00162 -0.00057 -0.00104
F28 0.00091 0.00075 0.00068
F29 0.00291 0.00528 0.00715
F30 -0.00390 0.00149 0.00165
F31 0.00241 -0.00067 0.00277
F32 -0.00681 0.02049 0.02614
F33 -0.00256 -0.00098 0.00245
F34 -0.00054 0.00052 0.00083
F35 0.01169 -0.00105 -0.00026
F36 -0.00518 -0.01689 0.00002
Na1 -0.00157 0.00162 -0.00205
Na2 -0.00015 -0.00053 0.00175
Na3 -0.00093 0.00059 0.00114
Na4 -0.00035 0.00293 0.01890
Si1 -0.00716 -0.00303 -0.00209
Mn1 -0.00143 -0.00309 -0.00168
Se1 0.00342 0.00447 -0.00359
Pt1 0.00112 -0.00080 -0.00065
Pt2 -0.05328 0.01782 0.21171
Pb1 -0.00211 -0.00376 -0.00281
Pb2 0.00839 -0.00340 -0.00830
Pb3 0.00284 0.00007 0.00159
Pb4 -0.00167 -0.00554 0.00479

F1 moved by 0.00371 0.00653 -0.01298
C1 0.00315 -0.01551 -0.00210
F1 -0.05801 0.02975 0.27117
F2 -0.01038 -0.00021 -0.00136
F3 0.00009 0.00074 -0.00045
F4 -0.00024 0.00131 0.00091
F5 -0.00008 -0.00058 0.00040
F6 -0.00123 -0.00243 0.00114
F7 -0.00022 0.00092 -0.00111
F8 -0.00035 0.00351 -0.00196
F9 -0.00257 -0.00060 0.00093
F10 -0.00302 -0.00380 -0.01143
F11 0.00138 0.00117 -0.00052
F12 0.00205 -0.00237 -0.00475
F13 -0.00219 -0.00893 0.00707
F14 0.00032 0.00061 0.00064
F15 -0.00171 0.00237 0.00046
F16 0.00052 0.00056 0.00623
F17 -0.00098 0.00119 -0.00132
F18 -0.00129 0.00147 -0.00097
F19 0.00078 -0.00404 -0.00410
F20 -0.00059 0.00241 -0.00124
F21 -0.00185 -0.00108 -0.00014
F22 0.00136 0.00740 -0.00835
F23 0.00153 -0.00273 0.00092
F24 0.00293 0.00024 -0.00164
F25 -0.00243 -0.00045 0.00544
F26 0.00126 0.00296 -0.00038
F27 0.00075 0.00309 0.00247
F28 0.00084 0.00150 -0.00027
F29 0.00032 -0.00247 0.00601
F30 0.00313 -0.00368 -0.00449
F31 0.00165 0.00246 -0.00253
F32 0.00561 -0.01939 -0.02295
F33 -0.00160 -0.00230 0.00144
F34 -0.00047 0.00166 -0.00120
F35 0.01480 -0.00097 -0.00223
F36 0.00230 0.01428 -0.00547
Na1 0.00047 -0.00306 0.00163
Na2 -0.00189 -0.00033 -0.00175
Na3 0.00049 -0.00142 -0.00122
Na4 -0.00471 0.00400 -0.01588
Si1 -0.00460 0.00458 0.00835
Mn1 -0.00107 -0.00056 0.00335
Se1 -0.00015 -0.00487 0.00373
Pt1 -0.00157 -0.00001 0.00000
Pt2 0.05456 -0.01871 -0.22079
Pb1 0.00097 0.00155 0.00037
Pb2 0.00114 0.00646 0.00646
Pb3 0.00313 0.00124 -0.00416
Pb4 -0.00239 0.00307 -0.00439

F2 moved by 0.01500 0.00002 0.00001
C1 0.00275 -0.00485 0.00665
F1 0.00235 0.00116 0.00218
F2 -0.27420 0.02748 0.00968
F3 -0.00086 0.00044 0.00253
F4 0.00009 0.00082 0.00172
F5 0.00163 0.00033 -0.00073
F6 -0.00162 -0.00408 -0.00154
F7 0.00170 -0.00077 -0.00014
F8 0.00253 0.00634 -0.00428
F9 -0.00203 -0.00031 0.00090
F10 0.01749 -0.02044 -0.03468
F11 0.00117 0.00026 0.00071
F12 -0.00157 -0.00385 0.00036
F13 0.02415 -0.04199 0.02313
F14 -0.00074 -0.00054 -0.00041
F15 0.00074 0.00076 -0.00128
F16 -0.00138 0.00146 0.00004
F17 0.00056 0.00051 -0.00212
F18 -0.00125 0.00214 -0.00194
F19 -0.00015 -0.00599 -0.00207
F20 -0.00021 0.00218 -0.00012
F21 0.00975 -0.00204 -0.01112
F22 0.03373 0.03636 -0.02917
F23 -0.00067 -0.00294 0.00281
F24 0.00280 -0.00017 -0.00088
F25 0.00058 0.00064 -0.00054
F26 0.00105 0.00250 -0.00014
F27 -0.00107 0.00132 -0.00040
F28 0.00213 0.00058 -0.00017
F29 0.04085 0.01639 0.03907
F30 -0.00076 -0.00445 -0.00341
F31 0.00231 0.00187 -0.00051
F32 -0.00244 0.00191 0.00433
F33 0.00222 -0.00887 0.00670
F34 -0.00048 -0.00058 0.00020
F35 0.03455 0.00287 -0.00632
F36 -0.00112 0.00063 -0.00346
Na1 0.00170 0.00147 0.00058
Na2 -0.00156 -0.00055 0.00050
Na3 -0.00129 0.00196 -0.00205
Na4 -0.00337 -0.00014 0.00008
Si1 0.10228 -0.01505 -0.00451
Mn1 0.00024 0.00435 0.00229
Se1 -0.00146 -0.00151 0.00119
Pt1 -0.00011 0.00094 -0.00582
Pt2 0.00103 0.00123 -0.00009
Pb1 0.00301 -0.00352 0.00299
Pb2 0.00128 0.00329 0.00479
Pb3 0.01194 0.00098 0.00440
Pb4 -0.00830 -0.00056 0.00003

F2 moved by -0.01500 -0.00002 -0.00001
C1 0.00473 0.00179 -0.00518
F1 0.00271 -0.00094 -0.00144
F2 0.27639 -0.03024 -0.01218
F3 0.00049 0.00039 -0.00369
F4 -0.00204 -0.00262 0.00116
F5 -0.00125 -0.00071 0.00010
F6 0.00084 0.00230 0.00230
F7 0.00402 0.00178 0.00012
F8 -0.00436 -0.00674 0.00424
F9 -0.00338 -0.00071 0.00061
F10 -0.02119 0.01454 0.01608
F11 -0.00038 -0.00022 -0.00006
F12 -0.00025 -0.00200 0.00092
F13 -0.02858 0.02464 -0.00745
F14 -0.00064 0.00150 0.00108
F15 -0.00186 0.00037 0.00073
F16 -0.00077 0.00124 -0.00016
F17 -0.00035 0.00011 0.00018
F18 -0.00235 0.00138 -0.00058
F19 0.00164 0.00144 -0.00227
F20 -0.00147 0.00239 0.00088
F21 -0.01175 -0.00034 0.01111
F22 -0.03058 -0.01895 0.01594
F23 0.00225 -0.00028 -0.00116
F24 0.00420 0.00000 0.00087
F25 0.00132 0.00144 -0.00003
F26 0.00156 0.00320 -0.00048
F27 0.00020 0.00121 0.00185
F28 -0.00038 0.00167 0.00057
F29 -0.03855 -0.01398 -0.02678
F30 0.00001 0.00218 0.00052
F31 0.00176 -0.00008 0.00072
F32 0.00111 -0.00019 -0.00050
F33 -0.00631 0.00540 -0.00272
F34 -0.00052 0.00274 -0.00058
F35 -0.00792 -0.00480 0.00376
F36 -0.00159 -0.00274 -0.00215
Na1 -0.00281 -0.00286 -0.00096
Na2 -0.00046 -0.00031 -0.00050
Na3 0.00083 -0.00278 0.00194
Na4 -0.00204 0.00691 0.00120
Si1 -0.13468 0.02005 0.01292
Mn1 -0.00267 -0.00800 -0.00062
Se1 0.00476 0.00107 -0.00101
Pt1 -0.00037 -0.00169 0.00506
Pt2 -0.00329 0.00241 0.00393
Pb1 -0.00416 0.00129 -0.00536
Pb2 0.00943 -0.00043 -0.00615
Pb3 -0.00582 0.00021 -0.00725
Pb4 0.00443 -0.00210 0.00046

F2 moved by -0.00401 0.01445 0.00000
C1 0.00273 -0.00424 0.00402
F1 0.00257 0.00022 0.00051
F2 0.09415 -0.09887 -0.00471
F3 0.00018 0.00016 -0.00308
F4 -0.00170 -0.00140 0.00149
F5 0.00025 -0.00042 0.00000
F6 -0.00245 0.00724 0.00532
F7 0.00360 0.00225 0.00019
F8 0.00305 0.00486 -0.00286
F9 -0.00282 -0.00070 0.00038
F10 -0.02636 0.00511 0.01592
F11 0.00078 0.00035 0.00072
F12 -0.00078 -0.00268 0.00085
F13 -0.04398 0.02565 -0.01195
F14 -0.00108 0.00203 0.00141
F15 0.00000 0.00068 -0.00091
F16 -0.00080 0.00140 -0.00006
F17 -0.00026 0.00051 -0.00122
F18 -0.00182 0.00173 -0.00084
F19 -0.00141 0.00298 -0.00263
F20 -0.00117 0.00278 0.00133
F21 -0.00486 -0.00217 0.00401
F22 0.01826 0.00992 -0.01453
F23 0.00107 -0.00119 -0.00008
F24 0.00390 0.00018 0.00089
F25 0.00104 0.00085 -0.00049
F26 0.00134 0.00316 -0.00029
F27 -0.00047 0.00133 0.00017
F28 0.00029 0.00182 0.00061
F29 0.00483 -0.00643 0.00730
F30 -0.00025 0.00000 -0.00083
F31 0.00204 0.00208 -0.00013
F32 0.00026 0.00024 0.00207
F33 -0.00296 0.00135 -0.00068
F34 -0.00123 0.00376 -0.00102
F35 0.00245 -0.00588 0.00137
F36 -0.00131 0.00033 -0.00298
Na1 -0.00159 -0.00370 -0.00212
Na2 -0.00062 -0.00038 -0.00056
Na3 0.00070 -0.00303 0.00201
Na4 -0.00338 0.00248 0.00017
Si1 -0.04757 0.05048 0.00682
Mn1 0.00133 -0.01040 0.00002
Se1 0.00255 -0.00196 -0.00144
Pt1 -0.00053 -0.00134 0.00353
Pt2 -0.00196 0.00174 0.00106
Pb1 -0.00121 -0.00111 0.00108
Pb2 0.00537 0.00494 -0.00453
Pb3 0.00018 0.00474 -0.00473
Pb4 -0.00041 -0.00149 -0.00061

F2 moved by 0.00401 -0.01445 0.00000
C1 0.00472 0.00115 -0.00254
F1 0.00248 0.00001 0.00024
F2 -0.10869 0.09823 0.00409
F3 -0.00055 0.00067 0.00186
F4 -0.00025 -0.00044 0.00139
F5 0.00022 0.00001 -0.00064
F6 0.00179 -0.00942 -0.00480
F7 0.00213 -0.00124 -0.00020
F8 -0.00480 -0.00527 0.00283
F9 -0.00259 -0.00031 0.00112
F10 0.02227 -0.01132 -0.03436
F11 0.00001 -0.00031 -0.00006
F12 -0.00106 -0.00319 0.00042
F13 0.03828 -0.04253 0.02714
F14 -0.00029 -0.00109 -0.00076
F15 -0.00110 0.00045 0.00035
F16 -0.00135 0.00131 -0.00007
F17 0.00051 0.00011 -0.00073
F18 -0.00180 0.00182 -0.00172
F19 0.00305 -0.00774 -0.00163
F20 -0.00052 0.00179 -0.00056
F21 0.00256 -0.00016 -0.00372
F22 -0.01441 0.00848 0.00061
F23 0.00052 -0.00200 0.00170
F24 0.00310 -0.00033 -0.00090
F25 0.00085 0.00123 -0.00008
F26 0.00127 0.00255 -0.00031
F27 -0.00039 0.00121 0.00128
F28 0.00145 0.00043 -0.00021
F29 -0.00116 0.00946 0.00628
F30 -0.00043 -0.00219 -0.00202
F31 0.00201 -0.00027 0.00034
F32 -0.00157 0.00147 0.00176
F33 -0.00119 -0.00465 0.00455
F34 0.00025 -0.00161 0.00065
F35 0.02414 0.00385 -0.00388
F36 -0.00141 -0.00245 -0.00263
Na1 0.00048 0.00229 0.00171
Na2 -0.00140 -0.00047 0.00058
Na3 -0.00115 0.00220 -0.00209
Na4 -0.00199 0.00426 0.00109
Si1 0.03272 -0.04912 -0.00032
Mn1 -0.00393 0.00683 0.00162
Se1 0.00076 0.00153 0.00161
Pt1 0.00006 0.00054 -0.00416
Pt2 -0.00027 0.00191 0.00277
Pb1 0.00011 -0.00113 -0.00346
Pb2 0.00417 -0.00186 0.00266
Pb3 0.00585 -0.00353 0.00218
Pb4 -0.00353 -0.00119 0.00100

F2 moved by -0.00371 -0.00653 0.01298
C1 0.00542 0.00202 -0.00181
F1 0.00225 0.00052 0.00109
F2 0.05672 0.03251 -0.08059
F3 -0.00001 -0.00023 0.00103
F4 -0.00138 -0.00001 0.00176
F5 -0.00432 0.00285 0.00120
F6 -0.00090 0.00217 -0.00114
F7 0.00297 0.00019 -0.00042
F8 -0.00495 -0.00605 0.00215
F9 -0.00321 -0.00103 0.00133
F10 -0.02350 0.01727 0.00551
F11 0.00029 0.00005 0.00020
F12 0.00104 0.00026 0.00206
F13 0.02062 -0.02536 0.00847
F14 -0.00054 0.00005 -0.00040
F15 -0.00128 0.00033 0.00017
F16 -0.00092 0.00130 0.00018
F17 -0.00049 -0.00227 0.00217
F18 -0.00087 -0.00076 0.00186
F19 0.00289 -0.00583 -0.00333
F20 -0.00107 0.00234 0.00018
F21 -0.00881 0.00014 0.00241
F22 -0.03706 -0.01539 0.00765
F23 0.00203 -0.00196 0.00106
F24 0.00358 0.00061 0.00102
F25 0.00165 0.00221 0.00025
F26 0.00109 0.00237 0.00026
F27 -0.00062 0.00096 0.00082
F28 0.00026 0.00148 0.00065
F29 0.01226 0.00746 0.00414
F30 -0.00076 -0.00168 -0.00231
F31 0.00183 -0.00054 0.00064
F32 -0.00021 0.00157 0.00448
F33 -0.00305 -0.00259 0.00385
F34 -0.00057 0.00108 -0.00082
F35 0.01277 0.00111 -0.00474
F36 -0.00155 -0.00277 -0.00271
Na1 -0.00156 -0.00254 -0.00019
Na2 -0.00075 -0.00105 -0.00097
Na3 -0.00054 0.00050 -0.00051
Na4 -0.00232 0.00529 0.00259
Si1 -0.03893 -0.01342 0.04842
Mn1 -0.00101 -0.00111 0.00522
Se1 0.00296 -0.00036 -0.00095
Pt1 -0.00113 0.00193 -0.00362
Pt2 -0.00211 -0.00060 -0.00037
Pb1 -0.00216 0.00344 -0.00908
Pb2 0.01015 -0.00109 0.00642
Pb3 0.00587 -0.00391 -0.00370
Pb4 -0.00011 -0.00148 -0.00162

F2 moved by 0.00371 0.00653 -0.01298
C1 0.00200 -0.00514 0.00330
F1 0.00281 -0.00030 -0.00033
F2 -0.07326 -0.03247 0.08039
F3 -0.00036 0.00108 -0.00223
F4 -0.00057 -0.00186 0.00110
F5 0.00493 -0.00335 -0.00187
F6 0.00018 -0.00405 0.00193
F7 0.00276 0.00082 0.00041
F8 0.00321 0.00570 -0.00215
F9 -0.00221 0.00003 0.00016
F10 0.01957 -0.02304 -0.02443
F11 0.00050 -0.00001 0.00045
F12 -0.00294 -0.00622 -0.00082
F13 -0.02506 0.00735 0.00771
F14 -0.00084 0.00090 0.00107
F15 0.00020 0.00080 -0.00073
F16 -0.00122 0.00140 -0.00031
F17 0.00077 0.00291 -0.00414
F18 -0.00279 0.00437 -0.00449
F19 -0.00130 0.00125 -0.00099
F20 -0.00060 0.00221 0.00056
F21 0.00668 -0.00254 -0.00216
F22 0.03961 0.03284 -0.02121
F23 -0.00044 -0.00122 0.00054
F24 0.00343 -0.00076 -0.00104
F25 0.00023 -0.00016 -0.00082
F26 0.00151 0.00334 -0.00087
F27 -0.00023 0.00158 0.00064
F28 0.00149 0.00077 -0.00026
F29 -0.00870 -0.00449 0.00947
F30 0.00007 -0.00051 -0.00054
F31 0.00223 0.00233 -0.00044
F32 -0.00110 0.00015 -0.00065
F33 -0.00112 -0.00067 0.00000
F34 -0.00042 0.00107 0.00045
F35 0.01375 -0.00313 0.00226
F36 -0.00116 0.00067 -0.00290
Na1 0.00046 0.00115 -0.00020
Na2 -0.00127 0.00021 0.00099
Na3 0.00008 -0.00130 0.00039
Na4 -0.00306 0.00147 -0.00132
Si1 0.02617 0.01531 -0.04267
Mn1 -0.00154 -0.00252 -0.00361
Se1 0.00033 -0.00002 0.00116
Pt1 0.00071 -0.00277 0.00301
Pt2 -0.00010 0.00430 0.00419
Pb1 0.00102 -0.00566 0.00670
Pb2 -0.00066 0.00416 -0.00850
Pb3 0.00009 0.00518 0.00072
Pb4 -0.00388 -0.00121 0.00200

F3 moved by 0.01500 0.00002 0.00001
C1 -0.00146 -0.00114 0.00080
F1 0.00163 0.00123 0.00036
F2 -0.00989 0.00036 -0.00013
F3 -0.04846 -0.00538 0.04676
F4 -0.00091 -0.00108 0.00155
F5 0.00773 -0.00037 -0.00053
F6 0.00002 -0.00257 0.00125
F7 0.00243 0.00005 -0.00024
F8 -0.00017 -0.00004 -0.00045
F9 -0.00263 -0.00137 -0.00209
F10 -0.00184 -0.00289 -0.00928
F11 0.00056 -0.00011 0.00041
F12 -0.00150 -0.00349 0.00050
F13 -0.00311 -0.00920 0.00884
F14 -0.00076 0.00062 0.00022
F15 0.00258 -0.00003 -0.00109
F16 -0.00147 0.00066 0.00011
F17 0.00342 0.00053 0.00025
F18 -0.00027 0.00300 -0.00982
F19 0.00055 -0.00228 -0.00214
F20 -0.00074 0.00217 0.00022
F21 0.00216 -0.00142 -0.00071
F22 0.00206 0.00928 -0.00705
F23 -0.00298 -0.00042 0.00603
F24 0.00302 0.00167 0.00156
F25 0.00119 0.00105 0.00004
F26 -0.00143 0.00094 0.00665
F27 0.00095 0.00137 0.00170
F28 0.00137 0.00112 0.00046
F29 0.00085 0.00133 0.00586
F30 -0.00058 -0.00106 -0.00267
F31 0.00243 0.00037 0.00010
F32 -0.00085 0.00109 0.00264
F33 -0.01824 0.00167 -0.00821
F34 -0.00046 0.00072 -0.00009
F35 0.01339 -0.00085 -0.00156
F36 -0.00070 -0.00138 -0.00291
Na1 -0.00044 -0.00054 -0.00058
Na2 -0.00111 -0.00134 -0.00014
Na3 0.00126 -0.00197 -0.00143
Na4 -0.00287 0.00347 0.00137
Si1 -0.00505 0.00045 0.00396
Mn1 -0.00096 -0.00094 0.00106
Se1 0.00047 0.00096 -0.00018
Pt1 0.06501 0.00473 -0.03691
Pt2 -0.00016 0.00157 0.00079
Pb1 -0.00337 -0.00078 -0.00321
Pb2 0.00605 -0.00063 0.00038
Pb3 -0.00111 0.00412 -0.00140
Pb4 -0.00566 -0.00327 -0.00108

F3 moved by -0.01500 -0.00002 -0.00001
C1 0.00892 -0.00198 0.00063
F1 0.00344 -0.00102 0.00038
F2 -0.00854 -0.00002 -0.00033
F3 0.04832 0.00672 -0.04798
F4 -0.00105 -0.00077 0.00131
F5 -0.00725 -0.00009 -0.00014
F6 -0.00071 0.00064 -0.00047
F7 0.00331 0.00097 0.00023
F8 -0.00170 -0.00049 0.00046
F9 -0.00278 0.00038 0.00347
F10 -0.00185 -0.00328 -0.00969
F11 0.00023 0.00016 0.00024
F12 -0.00036 -0.00241 0.00075
F13 -0.00116 -0.00878 0.00709
F14 -0.00062 0.00034 0.00045
F15 -0.00371 0.00118 0.00056
F16 -0.00066 0.00204 -0.00024
F17 -0.00325 0.00007 -0.00223
F18 -0.00318 0.00051 0.00683
F19 0.00101 -0.00225 -0.00217
F20 -0.00094 0.00240 0.00054
F21 -0.00449 -0.00094 0.00112
F22 0.00166 0.00881 -0.00675
F23 0.00460 -0.00271 -0.00454
F24 0.00400 -0.00185 -0.00159
F25 0.00070 0.00101 -0.00062
F26 0.00409 0.00471 -0.00735
F27 -0.00180 0.00118 -0.00022
F28 0.00036 0.00114 -0.00007
F29 0.00239 0.00157 0.00743
F30 -0.00010 -0.00113 -0.00016
F31 0.00161 0.00144 0.00009
F32 -0.00045 0.00062 0.00117
F33 0.01391 -0.00501 0.01211
F34 -0.00053 0.00145 -0.00028
F35 0.01308 -0.00118 -0.00091
F36 -0.00201 -0.00071 -0.00269
Na1 -0.00067 -0.00090 0.00017
Na2 -0.00090 0.00051 0.00017
Na3 -0.00166 0.00098 0.00121
Na4 -0.00249 0.00330 -0.00013
Si1 -0.00672 0.00109 0.00220
Mn1 -0.00162 -0.00269 0.00052
Se1 0.00284 -0.00138 0.00037
Pt1 -0.06575 -0.00567 0.03708
Pt2 -0.00210 0.00212 0.00306
Pb1 0.00226 -0.00147 0.00089
Pb2 0.00347 0.00373 -0.00236
Pb3 0.00710 -0.00287 -0.00121
Pb4 0.00170 0.00052 0.00151

F3 moved by -0.00401 0.01445 0.00000
C1 0.00601 -0.00160 -0.00080
F1 0.00176 0.00134 0.00049
F2 -0.00901 -0.00013 -0.00110
F3 0.00717 -0.06120 -0.00524
F4 -0.00093 -0.00069 0.00158
F5 0.00434 0.00269 0.00207
F6 -0.00092 0.00143 -0.00123
F7 0.00329 0.00164 0.00060
F8 -0.00139 -0.00075 0.00078
F9 -0.00316 -0.00193 -0.00341
F10 -0.00178 -0.00317 -0.00943
F11 0.00061 0.00006 0.00062
F12 -0.00033 -0.00164 0.00100
F13 -0.00189 -0.01098 0.00827
F14 -0.00036 0.00198 0.00124
F15 -0.00228 0.00087 0.00037
F16 -0.00326 0.00477 -0.00137
F17 0.00000 -0.00241 0.00031
F18 -0.00207 -0.00049 0.00605
F19 0.00068 -0.00203 -0.00222
F20 -0.00088 0.00238 0.00088
F21 -0.00164 -0.00238 -0.00360
F22 0.00203 0.00946 -0.00758
F23 0.00360 -0.00218 -0.00357
F24 0.00167 0.00215 0.00088
F25 0.00112 0.00188 -0.00052
F26 -0.00062 0.00037 0.00789
F27 -0.00077 0.00113 0.00081
F28 0.00108 0.00110 0.00058
F29 0.00141 0.00126 0.00481
F30 -0.00009 -0.00038 -0.00210
F31 0.00203 0.00033 0.00051
F32 -0.00076 0.00112 0.00204
F33 0.00393 -0.01763 -0.00468
F34 -0.00074 0.00148 -0.00029
F35 0.01327 -0.00130 -0.00153
F36 -0.00161 -0.00071 -0.00256
Na1 -0.00053 -0.00078 -0.00060
Na2 -0.00156 -0.00230 0.00007
Na3 -0.00264 0.01791 0.01406
Na4 -0.00290 0.00289 0.00112
Si1 -0.00614 0.00281 0.00481
Mn1 -0.00108 -0.00479 0.00076
Se1 0.00115 0.00000 -0.00157
Pt1 -0.01258 0.05658 -0.01019
Pt2 0.00181 -0.00232 0.00253
Pb1 -0.00005 0.00004 -0.00103
Pb2 0.00515 0.00025 0.00176
Pb3 0.00453 0.00028 -0.00011
Pb4 -0.00472 0.00355 -0.00218

F3 moved by 0.00401 -0.01445 0.00000
C1 0.00144 -0.00151 0.00227
F1 0.00329 -0.00112 0.00025
F2 -0.00942 0.00047 0.00065
F3 -0.00721 0.06157 0.00175
F4 -0.00103 -0.00115 0.00128
F5 -0.00389 -0.00317 -0.00276
F6 0.00022 -0.00335 0.00200
F7 0.00246 -0.00062 -0.00060
F8 -0.00048 0.00022 -0.00078
F9 -0.00220 0.00090 0.00479
F10 -0.00191 -0.00301 -0.00953
F11 0.00018 -0.00001 0.00003
F12 -0.00153 -0.00426 0.00026
F13 -0.00239 -0.00701 0.00768
F14 -0.00101 -0.00102 -0.00055
F15 0.00117 0.00027 -0.00092
F16 0.00109 -0.00200 0.00122
F17 0.00026 0.00307 -0.00229
F18 -0.00144 0.00411 -0.00881
F19 0.00088 -0.00249 -0.00209
F20 -0.00081 0.00218 -0.00012
F21 -0.00069 0.00003 0.00405
F22 0.00169 0.00863 -0.00622
F23 -0.00200 -0.00102 0.00502
F24 0.00532 -0.00230 -0.00090
F25 0.00076 0.00017 -0.00006
F26 0.00315 0.00535 -0.00873
F27 -0.00009 0.00141 0.00065
F28 0.00065 0.00116 -0.00018
F29 0.00184 0.00162 0.00849
F30 -0.00058 -0.00181 -0.00072
F31 0.00201 0.00149 -0.00031
F32 -0.00054 0.00059 0.00177
F33 -0.00808 0.01422 0.00866
F34 -0.00025 0.00068 -0.00007
F35 0.01321 -0.00073 -0.00094
F36 -0.00110 -0.00140 -0.00305
Na1 -0.00058 -0.00065 0.00019
Na2 -0.00047 0.00146 -0.00004
Na3 0.00210 -0.01773 -0.01303
Na4 -0.00246 0.00388 0.00012
Si1 -0.00563 -0.00125 0.00133
Mn1 -0.00151 0.00114 0.00079
Se1 0.00217 -0.00044 0.00177
Pt1 0.01189 -0.05772 0.01122
Pt2 -0.00400 0.00600 0.00133
Pb1 -0.00106 -0.00226 -0.00133
Pb2 0.00436 0.00286 -0.00375
Pb3 0.00143 0.00094 -0.00248
Pb4 0.00071 -0.00642 0.00264

F3 moved by -0.00371 -0.00653 0.01298
C1 0.00724 -0.00387 -0.00219
F1 0.00352 -0.00140 -0.00002
F2 -0.00637 -0.00123 0.00177
F3 0.05354 0.03763 -0.27520
F4 -0.00125 -0.00059 0.00120
F5 -0.00587 -0.00327 -0.00253
F6 0.00048 -0.00266 0.00216
F7 0.00369 0.00174 0.00085
F8 -0.00151 -0.00056 0.00117
F9 -0.00329 -0.00163 -0.00084
F10 -0.00193 -0.00410 -0.00778
F11 -0.00030 0.00058 0.00021
F12 -0.00123 -0.00377 -0.00007
F13 0.00024 -0.01149 0.01900
F14 -0.00057 0.00146 0.00146
F15 -0.00337 0.00132 0.00088
F16 -0.00032 0.00096 -0.00051
F17 -0.00196 0.00301 -0.00447
F18 -0.00431 0.00421 -0.00457
F19 0.00151 -0.00162 -0.00043
F20 -0.00116 0.00280 0.00123
F21 -0.00168 -0.00101 0.00523
F22 0.00027 0.00626 -0.00463
F23 0.00291 -0.00236 -0.00059
F24 0.00469 -0.00278 -0.00212
F25 0.00046 -0.00005 -0.00106
F26 0.00428 0.00699 -0.00603
F27 -0.00084 0.00157 0.00104
F28 0.00031 0.00151 -0.00020
F29 0.00229 -0.00068 0.01041
F30 0.00211 -0.00041 0.00218
F31 0.00088 0.00335 -0.00059
F32 -0.00005 -0.00007 0.00043
F33 -0.00437 -0.00735 0.03587
F34 0.00033 0.00160 0.00098
F35 0.01089 -0.00235 0.00076
F36 -0.00182 0.00044 -0.00208
Na1 -0.00105 -0.00190 -0.00045
Na2 -0.00080 0.00156 0.00100
Na3 -0.00110 0.00113 0.00332
Na4 -0.00089 0.00318 -0.00234
Si1 -0.00574 0.00851 -0.00735
Mn1 -0.00525 -0.00408 -0.00431
Se1 0.00409 -0.00396 0.00099
Pt1 -0.05110 -0.04528 0.23689
Pt2 -0.00253 0.00470 0.00382
Pb1 0.00190 -0.00180 0.00221
Pb2 -0.00086 0.01101 -0.00950
Pb3 -0.00019 0.00249 -0.00087
Pb4 0.00599 0.00225 0.00561

F3 moved by 0.00371 0.00653 -0.01298
C1 0.00021 0.00079 0.00374
F1 0.00155 0.00161 0.00075
F2 -0.01208 0.00158 -0.00227
F3 -0.05809 -0.03862 0.29578
F4 -0.00071 -0.00126 0.00168
F5 0.00627 0.00282 0.00188
F6 -0.00120 0.00079 -0.00144
F7 0.00203 -0.00074 -0.00088
F8 -0.00036 0.00005 -0.00120
F9 -0.00218 0.00059 0.00244
F10 -0.00175 -0.00205 -0.01116
F11 0.00109 -0.00054 0.00045
F12 -0.00063 -0.00211 0.00134
F13 -0.00443 -0.00644 -0.00281
F14 -0.00081 -0.00053 -0.00083
F15 0.00226 -0.00018 -0.00144
F16 -0.00178 0.00170 0.00039
F17 0.00222 -0.00235 0.00252
F18 0.00056 -0.00065 0.00225
F19 0.00003 -0.00293 -0.00389
F20 -0.00052 0.00176 -0.00046
F21 -0.00068 -0.00135 -0.00491
F22 0.00350 0.01185 -0.00917
F23 -0.00132 -0.00086 0.00237
F24 0.00235 0.00259 0.00210
F25 0.00143 0.00211 0.00049
F26 -0.00169 -0.00123 0.00578
F27 -0.00003 0.00096 0.00038
F28 0.00144 0.00074 0.00060
F29 0.00097 0.00349 0.00292
F30 -0.00285 -0.00181 -0.00507
F31 0.00319 -0.00157 0.00082
F32 -0.00125 0.00178 0.00341
F33 0.00029 0.00413 -0.03319
F34 -0.00134 0.00056 -0.00136
F35 0.01559 0.00033 -0.00324
F36 -0.00090 -0.00256 -0.00354
Na1 -0.00006 0.00047 0.00003
Na2 -0.00121 -0.00238 -0.00099
Na3 0.00065 -0.00189 -0.00340
Na4 -0.00451 0.00362 0.00364
Si1 -0.00608 -0.00702 0.01350
Mn1 0.00276 0.00051 0.00600
Se1 -0.00079 0.00356 -0.00085
Pt1 0.05479 0.04650 -0.25944
Pt2 0.00024 -0.00099 -0.00002
Pb1 -0.00307 -0.00040 -0.00469
Pb2 0.01056 -0.00810 0.00764
Pb3 0.00617 -0.00132 -0.00163
Pb4 -0.00990 -0.00505 -0.00508

F4 moved by 0.01500 0.00002 0.00001
C1 0.00394 -0.00165 -0.00002
F1 0.00291 -0.00024 -0.00053
F2 -0.00815 -0.00029 -0.00064
F3 -0.00011 0.00049 -0.00086
F4 -0.04737 0.01026 -0.00283
F5 -0.00008 0.00204 0.00187
F6 -0.00040 -0.00104 0.00053
F7 0.00277 0.00064 0.00010
F8 -0.00106 -0.00035 0.00021
F9 -0.00302 -0.00186 0.00079
F10 0.00129 -0.00471 -0.01260
F11 -0.00127 -0.01220 -0.00017
F12 0.00112 -0.00426 -0.00177
F13 -0.00202 -0.00885 0.00729
F14 -0.00082 0.00058 0.00101
F15 -0.00075 0.00062 -0.00019
F16 -0.00079 0.00139 -0.00034
F17 -0.00007 0.00060 -0.00101
F18 -0.00147 0.00129 -0.00164
F19 0.00094 -0.00179 -0.00203
F20 -0.00761 0.00749 -0.00391
F21 -0.00141 -0.00120 0.00087
F22 0.00197 0.00800 -0.00695
F23 0.00077 -0.00151 0.00074
F24 0.00546 -0.00021 0.00059
F25 0.00158 0.00136 -0.00041
F26 0.00149 0.00262 -0.00043
F27 -0.00029 0.00132 0.00096
F28 -0.00767 0.01666 -0.00013
F29 0.00177 0.00115 0.00641
F30 -0.00031 -0.00062 -0.00103
F31 0.00097 -0.00417 0.00346
F32 0.00792 0.00428 0.00040
F33 -0.00213 -0.00166 0.00155
F34 -0.00017 0.00107 -0.00008
F35 0.01261 -0.00187 -0.00246
F36 -0.00139 -0.00093 -0.00269
Na1 -0.00317 -0.00125 -0.00004
Na2 0.00255 -0.00208 0.00536
Na3 -0.00009 -0.00055 0.00005
Na4 -0.00265 0.00373 0.00030
Si1 -0.00685 0.00321 0.00664
Mn1 -0.00139 -0.00225 0.00005
Se1 0.05096 -0.01414 0.00242
Pt1 0.00001 0.00060 0.00036
Pt2 -0.00537 0.00177 0.00515
Pb1 -0.00050 -0.00040 -0.00061
Pb2 0.00628 0.00052 -0.00226
Pb3 0.00392 0.00045 -0.00100
Pb4 -0.00291 -0.00209 -0.00054

F4 moved by -0.01500 -0.00002 -0.00001
C1 0.00347 -0.00146 0.00148
F1 0.00214 0.00046 0.00130
F2 -0.01029 0.00063 0.00014
F3 -0.00025 0.00034 -0.00036
F4 0.04563 -0.01134 0.00544
F5 0.00055 -0.00245 -0.00250
F6 -0.00031 -0.00085 0.00022
F7 0.00294 0.00036 -0.00010
F8 -0.00080 -0.00017 -0.00022
F9 -0.00240 0.00080 0.00070
F10 -0.00488 -0.00151 -0.00648
F11 0.00195 0.01284 0.00069
F12 -0.00302 -0.00157 0.00311
F13 -0.00227 -0.00913 0.00864
F14 -0.00056 0.00038 -0.00032
F15 -0.00034 0.00052 -0.00037
F16 -0.00135 0.00130 0.00023
F17 0.00031 0.00003 -0.00095
F18 -0.00212 0.00222 -0.00096
F19 0.00059 -0.00275 -0.00228
F20 0.00584 -0.00310 0.00485
F21 -0.00095 -0.00116 -0.00051
F22 0.00177 0.01006 -0.00686
F23 0.00084 -0.00169 0.00087
F24 0.00158 0.00006 -0.00057
F25 0.00030 0.00068 -0.00018
F26 0.00112 0.00309 -0.00018
F27 -0.00056 0.00122 0.00051
F28 0.00951 -0.01386 0.00047
F29 0.00148 0.00174 0.00685
F30 -0.00039 -0.00160 -0.00183
F31 0.00302 0.00557 -0.00301
F32 -0.00960 -0.00274 0.00347
F33 -0.00202 -0.00163 0.00231
F34 -0.00083 0.00110 -0.00029
F35 0.01387 -0.00016 -0.00003
F36 -0.00132 -0.00118 -0.00292
Na1 0.00204 -0.00020 -0.00036
Na2 -0.00462 0.00117 -0.00523
Na3 -0.00035 -0.00027 -0.00016
Na4 -0.00273 0.00307 0.00093
Si1 -0.00491 -0.00162 -0.00039
Mn1 -0.00111 -0.00136 0.00155
Se1 -0.04740 0.01258 -0.00244
Pt1 -0.00051 -0.00137 -0.00098
Pt2 0.00313 0.00192 -0.00140
Pb1 -0.00059 -0.00171 -0.00171
Pb2 0.00331 0.00255 0.00039
Pb3 0.00202 0.00079 -0.00156
Pb4 -0.00098 -0.00063 0.00095

F4 moved by -0.00401 0.01445 0.00000
C1 0.00479 0.00058 0.00316
F1 0.00302 -0.00053 -0.00210
F2 -0.00786 0.00028 0.00135
F3 -0.00036 0.00058 -0.00011
F4 0.02241 -0.19949 0.03973
F5 0.00106 -0.00378 0.00063
F6 -0.00045 -0.00030 -0.00030
F7 0.00575 0.00158 -0.00177
F8 -0.00117 -0.00076 -0.00062
F9 -0.00265 0.00725 0.00015
F10 -0.00524 -0.00253 -0.00560
F11 -0.01638 -0.00741 -0.00680
F12 -0.00214 -0.00481 0.00196
F13 -0.00242 -0.01056 0.00949
F14 -0.00027 0.00023 -0.00228
F15 -0.00046 0.00025 -0.00076
F16 0.00202 0.00236 -0.00272
F17 0.00134 -0.00008 0.00106
F18 -0.00698 0.00772 0.00171
F19 0.00335 0.00114 -0.00285
F20 0.00297 0.00619 -0.01876
F21 -0.00076 -0.00177 0.00366
F22 0.00111 0.01335 -0.00778
F23 0.00000 0.00055 -0.00009
F24 0.00313 -0.00213 -0.00011
F25 0.00104 0.00341 0.00095
F26 0.00255 0.00521 0.00090
F27 -0.00101 0.00093 0.00006
F28 0.02224 -0.00652 0.00007
F29 0.00103 0.00230 0.00773
F30 0.00029 0.00203 -0.00048
F31 0.00757 0.04632 -0.02619
F32 0.00460 0.00060 0.00029
F33 -0.00375 0.00086 0.00170
F34 -0.00099 0.00231 -0.00165
F35 0.01105 0.00025 0.00279
F36 -0.00162 -0.00214 -0.00354
Na1 0.00066 0.00271 -0.00074
Na2 -0.00044 0.00087 0.00269
Na3 -0.00069 -0.00067 0.00148
Na4 -0.00167 0.00056 0.00524
Si1 -0.00181 -0.00339 -0.00293
Mn1 -0.00491 -0.00583 0.00466
Se1 -0.02675 0.16836 0.01698
Pt1 0.00247 -0.01021 -0.00074
Pt2 -0.00653 0.00462 0.00748
Pb1 -0.00516 -0.01467 -0.00834
Pb2 -0.00182 -0.00926 -0.01094
Pb3 0.00247 0.00230 -0.00547
Pb4 -0.00269 0.00112 -0.00231

F4 moved by 0.00401 -0.01445 0.00000
C1 0.00264 -0.00366 -0.00171
F1 0.00205 0.00074 0.00280
F2 -0.01060 0.00008 -0.00184
F3 -0.00002 0.00024 -0.00109
F4 -0.02384 0.18307 -0.03396
F5 -0.00060 0.00322 -0.00138
F6 -0.00026 -0.00158 0.00101
F7 -0.00001 -0.00057 0.00175
F8 -0.00070 0.00023 0.00063
F9 -0.00275 -0.00834 0.00138
F10 0.00158 -0.00359 -0.01335
F11 0.01702 0.00753 0.00743
F12 0.00034 -0.00109 -0.00073
F13 -0.00186 -0.00742 0.00646
F14 -0.00110 0.00072 0.00292
F15 -0.00064 0.00088 0.00021
F16 -0.00416 0.00038 0.00259
F17 -0.00106 0.00067 -0.00297
F18 0.00331 -0.00414 -0.00425
F19 -0.00179 -0.00568 -0.00149
F20 -0.00452 -0.00177 0.01918
F21 -0.00159 -0.00059 -0.00335
F22 0.00263 0.00479 -0.00605
F23 0.00158 -0.00373 0.00169
F24 0.00386 0.00197 0.00009
F25 0.00089 -0.00128 -0.00150
F26 0.00003 0.00046 -0.00150
F27 0.00016 0.00162 0.00140
F28 -0.02034 0.00858 0.00036
F29 0.00221 0.00059 0.00551
F30 -0.00099 -0.00424 -0.00239
F31 -0.00342 -0.04355 0.02585
F32 -0.00581 0.00120 0.00352
F33 -0.00043 -0.00413 0.00216
F34 0.00000 -0.00014 0.00127
F35 0.01545 -0.00226 -0.00533
F36 -0.00109 0.00001 -0.00207
Na1 -0.00176 -0.00410 0.00031
Na2 -0.00141 -0.00192 -0.00229
Na3 0.00025 -0.00016 -0.00158
Na4 -0.00370 0.00621 -0.00393
Si1 -0.00999 0.00485 0.00912
Mn1 0.00236 0.00221 -0.00298
Se1 0.02904 -0.15466 -0.01916
Pt1 -0.00285 0.00946 0.00009
Pt2 0.00416 -0.00107 -0.00354
Pb1 0.00394 0.01236 0.00584
Pb2 0.01149 0.01225 0.00915
Pb3 0.00345 -0.00096 0.00292
Pb4 -0.00118 -0.00373 0.00274

F4 moved by -0.00371 -0.00653 0.01298
C1 0.00193 -0.00211 -0.00292
F1 0.00206 0.00049 0.00230
F2 -0.00999 0.00041 -0.00035
F3 -0.00003 0.00048 -0.00088
F4 0.00201 0.11076 -0.08331
F5 0.00139 0.00540 0.00243
F6 -0.00010 -0.00167 0.00147
F7 0.00059 -0.00105 0.00132
F8 -0.00073 -0.00030 0.00102
F9 -0.00272 -0.00545 0.00083
F10 -0.00266 -0.00220 -0.01035
F11 0.00868 0.00172 0.00195
F12 -0.00365 0.00019 0.00253
F13 -0.00249 -0.00811 0.00795
F14 -0.00102 0.00065 0.00289
F15 -0.00034 0.00068 0.00040
F16 -0.00422 -0.00016 0.00273
F17 -0.00049 0.00081 -0.00214
F18 0.00072 -0.00118 -0.00263
F19 -0.00007 -0.00325 -0.00176
F20 -0.00228 -0.03358 0.03521
F21 -0.00113 -0.00063 -0.00017
F22 0.00193 0.00803 -0.00681
F23 0.00122 -0.00274 0.00089
F24 0.00326 0.00153 -0.00028
F25 0.00042 -0.00106 -0.00089
F26 0.00032 0.00131 -0.00121
F27 0.00037 0.00155 0.00177
F28 -0.00676 -0.00189 -0.00135
F29 0.00155 0.00170 0.00730
F30 -0.00094 -0.00238 -0.00145
F31 0.00012 -0.01650 0.00760
F32 -0.00683 -0.00049 0.00163
F33 -0.00150 -0.00251 0.00151
F34 -0.00020 0.00003 0.00087
F35 0.01295 0.00055 -0.00058
F36 -0.00100 -0.00069 -0.00209
Na1 -0.00026 -0.00234 0.00087
Na2 0.00298 -0.00421 0.00964
Na3 0.00028 0.00023 -0.00212
Na4 -0.00319 0.00507 -0.00177
Si1 -0.00493 -0.00010 0.00374
Mn1 0.00104 0.00090 -0.00298
Se1 -0.00032 -0.05869 0.02200
Pt1 -0.00111 0.00528 0.00064
Pt2 0.00645 0.00170 -0.00224
Pb1 0.00150 0.00574 0.00312
Pb2 0.00589 0.00402 0.00457
Pb3 0.00358 -0.00193 -0.00155
Pb4 -0.00229 -0.00406 0.00060

F4 moved by 0.00371 0.00653 -0.01298
C1 0.00554 -0.00098 0.00438
F1 0.00299 -0.00026 -0.00155
F2 -0.00846 -0.00006 -0.00011
F3 -0.00034 0.00036 -0.00036
F4 -0.00418 -0.11781 0.08745
F5 -0.00086 -0.00576 -0.00304
F6 -0.00061 -0.00022 -0.00072
F7 0.00515 0.00209 -0.00132
F8 -0.00115 -0.00023 -0.00101
F9 -0.00268 0.00435 0.00066
F10 -0.00103 -0.00397 -0.00860
F11 -0.00779 -0.00155 -0.00119
F12 0.00173 -0.00602 -0.00123
F13 -0.00179 -0.00990 0.00801
F14 -0.00036 0.00031 -0.00218
F15 -0.00077 0.00045 -0.00096
F16 0.00199 0.00282 -0.00277
F17 0.00073 -0.00018 0.00017
F18 -0.00432 0.00469 0.00004
F19 0.00161 -0.00127 -0.00255
F20 0.00072 0.04000 -0.03661
F21 -0.00122 -0.00174 0.00055
F22 0.00180 0.01007 -0.00699
F23 0.00039 -0.00047 0.00072
F24 0.00372 -0.00165 0.00025
F25 0.00147 0.00310 0.00030
F26 0.00228 0.00438 0.00059
F27 -0.00122 0.00100 -0.00031
F28 0.00836 0.00438 0.00182
F29 0.00169 0.00119 0.00599
F30 0.00025 0.00019 -0.00139
F31 0.00388 0.01803 -0.00714
F32 0.00545 0.00221 0.00214
F33 -0.00265 -0.00077 0.00234
F34 -0.00079 0.00213 -0.00122
F35 0.01354 -0.00258 -0.00191
F36 -0.00171 -0.00143 -0.00352
Na1 -0.00085 0.00092 -0.00128
Na2 -0.00445 0.00297 -0.00863
Na3 -0.00073 -0.00104 0.00201
Na4 -0.00219 0.00171 0.00298
Si1 -0.00682 0.00164 0.00238
Mn1 -0.00359 -0.00456 0.00452
Se1 0.00328 0.06195 -0.02248
Pt1 0.00064 -0.00602 -0.00123
Pt2 -0.00854 0.00194 0.00607
Pb1 -0.00259 -0.00786 -0.00542
Pb2 0.00365 -0.00104 -0.00646
Pb3 0.00236 0.00315 -0.00105
Pb4 -0.00161 0.00134 -0.00019

F5 moved by 0.01500 0.00002 0.00001
C1 0.00793 -0.00037 0.00144
F1 0.00416 -0.00169 0.00032
F2 -0.00777 0.00058 -0.00493
F3 0.00734 0.00683 -0.00233
F4 -0.00127 -0.00017 0.00307
F5 -0.08998 -0.00689 0.01171
F6 0.00071 0.00346 -0.00898
F7 0.00279 0.00093 -0.00008
F8 -0.00152 -0.00046 0.00019
F9 -0.00183 0.00051 0.00102
F10 -0.00145 -0.00336 -0.01056
F11 0.00232 0.00028 0.00087
F12 0.00978 -0.00069 0.00211
F13 -0.00022 -0.00904 0.00684
F14 -0.00152 0.00066 0.00091
F15 -0.00213 0.00083 0.00015
F16 0.00177 0.00115 0.00103
F17 -0.00647 0.00520 -0.00320
F18 -0.00093 0.00055 0.00111
F19 0.00053 -0.00245 -0.00328
F20 -0.00143 0.00241 0.00127
F21 -0.00960 0.00079 0.00355
F22 0.00230 0.00937 -0.00718
F23 0.00121 -0.00162 0.00059
F24 0.01489 -0.00538 -0.00322
F25 0.00177 0.00217 -0.00035
F26 0.00297 0.00497 -0.00491
F27 -0.00239 -0.00046 -0.00035
F28 -0.00312 0.00143 -0.00361
F29 0.01246 0.00366 0.00954
F30 -0.00202 -0.00201 -0.00057
F31 0.00150 -0.00173 0.00113
F32 -0.00017 0.00072 0.00103
F33 -0.00199 -0.00132 0.00034
F34 -0.00119 0.00200 -0.00120
F35 0.01368 -0.00090 -0.00089
F36 -0.00193 -0.00166 -0.00304
Na1 -0.00112 -0.00058 0.00136
Na2 0.00166 -0.00152 -0.00014
Na3 -0.00087 -0.00104 -0.00092
Na4 -0.00353 0.00369 0.00019
Si1 -0.01119 -0.00114 0.00435
Mn1 0.00396 -0.00484 0.00388
Se1 0.00642 0.00233 -0.00304
Pt1 -0.00507 -0.00233 0.00244
Pt2 -0.01012 0.00171 0.00099
Pb1 0.00093 -0.00145 0.00114
Pb2 0.00674 0.00099 -0.00090
Pb3 0.02401 -0.01643 -0.00714
Pb4 0.03890 0.01231 0.00822

F5 moved by -0.01500 -0.00002 -0.00001
C1 -0.00051 -0.00276 0.00000
F1 0.00089 0.00190 0.00042
F2 -0.01066 -0.00024 0.00451
F3 -0.00762 -0.00587 0.00104
F4 -0.00065 -0.00170 -0.00015
F5 0.08860 0.00296 -0.01421
F6 -0.00137 -0.00541 0.00983
F7 0.00295 0.00008 0.00007
F8 -0.00034 -0.00006 -0.00019
F9 -0.00357 -0.00149 0.00048
F10 -0.00225 -0.00280 -0.00839
F11 -0.00147 -0.00023 -0.00019
F12 -0.01193 -0.00528 -0.00093
F13 -0.00407 -0.00893 0.00914
F14 0.00016 0.00033 -0.00030
F15 0.00103 0.00031 -0.00070
F16 -0.00387 0.00155 -0.00114
F17 0.00662 -0.00473 0.00124
F18 -0.00270 0.00300 -0.00368
F19 0.00103 -0.00210 -0.00105
F20 -0.00025 0.00216 -0.00048
F21 0.00722 -0.00325 -0.00327
F22 0.00144 0.00872 -0.00661
F23 0.00038 -0.00156 0.00101
F24 -0.00760 0.00507 0.00306
F25 0.00010 -0.00014 -0.00022
F26 -0.00036 0.00075 0.00425
F27 0.00155 0.00303 0.00183
F28 0.00485 0.00081 0.00406
F29 -0.00915 -0.00079 0.00380
F30 0.00131 -0.00019 -0.00231
F31 0.00255 0.00349 -0.00090
F32 -0.00113 0.00099 0.00278
F33 -0.00217 -0.00195 0.00349
F34 0.00020 0.00017 0.00083
F35 0.01278 -0.00112 -0.00157
F36 -0.00078 -0.00043 -0.00256
Na1 0.00002 -0.00086 -0.00177
Na2 -0.00369 0.00074 0.00018
Na3 0.00042 0.00018 0.00081
Na4 -0.00185 0.00311 0.00107
Si1 -0.00057 0.00268 0.00171
Mn1 -0.00655 0.00120 -0.00215
Se1 -0.00329 -0.00265 0.00301
Pt1 0.00457 0.00147 -0.00295
Pt2 0.00786 0.00205 0.00281
Pb1 -0.00207 -0.00072 -0.00353
Pb2 0.00283 0.00205 -0.00099
Pb3 -0.01971 0.01936 0.00568
Pb4 -0.03923 -0.01292 -0.00689

F5 moved by -0.00401 0.01445 0.00000
C1 0.00208 -0.00523 -0.00084
F1 0.00215 -0.00112 -0.00006
F2 -0.00911 -0.00001 0.00460
F3 -0.00236 0.00158 -0.00213
F4 0.00126 -0.00401 0.00637
F5 0.02048 -0.10046 -0.03734
F6 0.00320 -0.00471 -0.00163
F7 0.00331 0.00060 -0.00036
F8 -0.00066 0.00036 0.00000
F9 -0.00245 0.00180 0.00138
F10 -0.00211 -0.00213 -0.00732
F11 0.00025 -0.00027 0.00041
F12 -0.00086 -0.00618 -0.00047
F13 -0.00332 -0.00763 0.00967
F14 0.00075 0.00279 -0.00537
F15 -0.00024 0.00106 -0.00009
F16 -0.00060 0.00327 -0.00090
F17 0.00585 0.01450 -0.00440
F18 -0.00215 0.00239 -0.00337
F19 0.00128 -0.00358 -0.00379
F20 -0.00075 0.00189 0.00115
F21 0.00272 -0.00030 0.00569
F22 0.00152 0.00853 -0.00575
F23 0.00037 -0.00097 0.00076
F24 -0.00661 0.00093 0.00218
F25 0.00052 0.00209 0.00020
F26 0.00144 0.00292 -0.00045
F27 0.00075 0.00296 0.00176
F28 0.00207 -0.00025 0.00061
F29 -0.00411 0.00022 0.01268
F30 -0.00049 -0.00191 -0.00326
F31 0.00216 -0.00039 0.00043
F32 -0.00078 0.00151 0.00294
F33 -0.00190 -0.00176 0.00129
F34 -0.00043 0.00112 -0.00048
F35 0.01211 -0.00055 0.00000
F36 -0.00115 0.00057 -0.00230
Na1 -0.00018 -0.00050 -0.00134
Na2 -0.00247 0.02158 0.00491
Na3 -0.00025 -0.00259 0.00045
Na4 -0.00258 0.00440 0.00097
Si1 -0.00309 -0.00159 -0.00496
Mn1 -0.00421 -0.00014 0.00827
Se1 -0.00177 0.00844 -0.00536
Pt1 0.00028 -0.00307 0.00198
Pt2 0.00138 0.00087 0.00290
Pb1 -0.00011 -0.00384 0.00149
Pb2 0.00404 0.00301 -0.00379
Pb3 -0.03012 0.04294 0.01610
Pb4 0.01484 0.02091 0.00654

F5 moved by 0.00401 -0.01445 0.00000
C1 0.00531 0.00215 0.00230
F1 0.00291 0.00136 0.00081
F2 -0.00933 0.00036 -0.00503
F3 0.00192 -0.00081 0.00092
F4 -0.00323 0.00219 -0.00352
F5 -0.01817 0.10065 0.03595
F6 -0.00386 0.00287 0.00228
F7 0.00242 0.00042 0.00036
F8 -0.00120 -0.00088 0.00000
F9 -0.00298 -0.00286 0.00010
F10 -0.00158 -0.00404 -0.01164
F11 0.00058 0.00032 0.00027
F12 -0.00094 0.00032 0.00174
F13 -0.00098 -0.01035 0.00629
F14 -0.00215 -0.00188 0.00613
F15 -0.00084 0.00007 -0.00047
F16 -0.00155 -0.00058 0.00077
F17 -0.00540 -0.01337 0.00235
F18 -0.00149 0.00116 0.00081
F19 0.00026 -0.00094 -0.00052
F20 -0.00093 0.00268 -0.00037
F21 -0.00502 -0.00207 -0.00529
F22 0.00221 0.00958 -0.00806
F23 0.00124 -0.00223 0.00085
F24 0.01378 -0.00108 -0.00229
F25 0.00139 -0.00001 -0.00078
F26 0.00115 0.00276 -0.00012
F27 -0.00159 -0.00041 -0.00029
F28 -0.00032 0.00250 -0.00014
F29 0.00719 0.00264 0.00060
F30 -0.00020 -0.00027 0.00040
F31 0.00189 0.00215 -0.00021
F32 -0.00052 0.00020 0.00088
F33 -0.00226 -0.00153 0.00259
F34 -0.00056 0.00104 0.00013
F35 0.01435 -0.00147 -0.00249
F36 -0.00156 -0.00269 -0.00330
Na1 -0.00093 -0.00094 0.00092
Na2 0.00042 -0.02491 -0.00560
Na3 -0.00019 0.00178 -0.00055
Na4 -0.00279 0.00238 0.00029
Si1 -0.00864 0.00313 0.01111
Mn1 0.00170 -0.00356 -0.00671
Se1 0.00498 -0.00888 0.00541
Pt1 -0.00071 0.00232 -0.00262
Pt2 -0.00366 0.00276 0.00091
Pb1 -0.00101 0.00165 -0.00385
Pb2 0.00552 0.00002 0.00190
Pb3 0.03379 -0.04001 -0.01718
Pb4 -0.01850 -0.02375 -0.00609

F5 moved by -0.00371 -0.00653 0.01298
C1 0.00175 -0.00143 -0.00015
F1 0.00226 0.00085 -0.00034
F2 -0.01016 0.00030 0.00083
F3 -0.00216 -0.00037 -0.00047
F4 0.00001 0.00159 0.00261
F5 0.03581 0.01701 -0.03436
F6 -0.00725 -0.00445 0.01328
F7 0.00169 -0.00070 0.00060
F8 -0.00077 -0.00019 0.00035
F9 -0.00286 -0.00105 0.00040
F10 -0.00208 -0.00258 -0.00857
F11 0.00512 0.00085 0.00252
F12 -0.00269 -0.00301 -0.00071
F13 -0.00285 -0.00915 0.00876
F14 -0.00122 -0.00199 0.00277
F15 0.00012 0.00043 -0.00043
F16 -0.00310 0.00154 -0.00111
F17 -0.00135 -0.01101 -0.00095
F18 -0.00144 0.00214 -0.00341
F19 0.00033 -0.00157 0.00016
F20 -0.00082 0.00299 0.00304
F21 0.00228 0.00353 0.00368
F22 0.00184 0.00885 -0.00627
F23 0.00049 -0.00180 0.00115
F24 -0.00155 0.00266 -0.00051
F25 0.00086 0.00049 -0.00067
F26 0.00108 0.00244 -0.00054
F27 0.00052 0.00179 0.00123
F28 0.00083 -0.00003 0.00783
F29 -0.00177 0.00084 0.00510
F30 0.00027 -0.00096 0.00067
F31 0.00190 -0.00289 0.00198
F32 -0.00071 0.00107 0.00185
F33 -0.00180 -0.00192 0.00243
F34 0.00024 -0.00070 0.00163
F35 0.01360 -0.00078 -0.00106
F36 -0.00105 -0.00109 -0.00264
Na1 0.00011 -0.00081 -0.00115
Na2 -0.00120 -0.00650 0.00118
Na3 0.00046 0.00037 0.00009
Na4 -0.00232 0.00359 -0.00019
Si1 -0.00406 0.00117 0.00153
Mn1 -0.00215 0.00403 -0.00858
Se1 -0.00667 -0.00009 -0.00696
Pt1 0.00055 0.00055 -0.00055
Pt2 0.00221 0.00080 0.00445
Pb1 -0.00094 0.00189 -0.00317
Pb2 0.00380 0.00004 -0.00407
Pb3 -0.00348 0.00260 0.01002
Pb4 -0.01174 -0.00936 0.00667

F5 moved by 0.00371 0.00653 -0.01298
C1 0.00568 -0.00165 0.00165
F1 0.00279 -0.00061 0.00107
F2 -0.00828 0.00005 -0.00135
F3 0.00176 0.00115 -0.00072
F4 -0.00197 -0.00350 0.00026
F5 -0.03509 -0.01770 0.03365
F6 0.00623 0.00244 -0.01206
F7 0.00404 0.00170 -0.00062
F8 -0.00110 -0.00034 -0.00036
F9 -0.00256 0.00004 0.00110
F10 -0.00161 -0.00359 -0.01041
F11 -0.00441 -0.00083 -0.00190
F12 0.00085 -0.00285 0.00198
F13 -0.00142 -0.00885 0.00717
F14 -0.00015 0.00288 -0.00207
F15 -0.00121 0.00070 -0.00013
F16 0.00096 0.00115 0.00097
F17 0.00166 0.01187 -0.00093
F18 -0.00221 0.00143 0.00085
F19 0.00123 -0.00295 -0.00446
F20 -0.00086 0.00155 -0.00232
F21 -0.00463 -0.00581 -0.00332
F22 0.00190 0.00927 -0.00755
F23 0.00112 -0.00139 0.00046
F24 0.00860 -0.00285 0.00053
F25 0.00104 0.00160 0.00010
F26 0.00152 0.00325 -0.00001
F27 -0.00138 0.00075 0.00022
F28 0.00096 0.00233 -0.00776
F29 0.00505 0.00206 0.00810
F30 -0.00095 -0.00123 -0.00349
F31 0.00216 0.00475 -0.00179
F32 -0.00060 0.00064 0.00198
F33 -0.00237 -0.00136 0.00145
F34 -0.00123 0.00286 -0.00200
F35 0.01290 -0.00125 -0.00143
F36 -0.00166 -0.00104 -0.00298
Na1 -0.00124 -0.00061 0.00073
Na2 -0.00080 0.00575 -0.00123
Na3 -0.00091 -0.00117 -0.00018
Na4 -0.00304 0.00318 0.00146
Si1 -0.00773 0.00039 0.00473
Mn1 -0.00043 -0.00760 0.01013
Se1 0.01009 -0.00026 0.00712
Pt1 -0.00099 -0.00134 -0.00012
Pt2 -0.00444 0.00283 -0.00063
Pb1 -0.00020 -0.00414 0.00077
Pb2 0.00577 0.00297 0.00217
Pb3 0.00942 -0.00131 -0.01266
Pb4 0.00774 0.00661 -0.00620

F6 moved by 0.01500 0.00002 0.00001
C1 0.00343 0.00041 0.00301
F1 0.00616 0.00141 0.00303
F2 -0.01042 -0.00237 -0.00249
F3 0.00019 -0.00007 0.00022
F4 -0.00102 -0.00104 0.00166
F5 0.00126 0.00372 -0.00586
F6 -0.09401 0.06007 -0.04503
F7 -0.00464 0.01342 -0.00723
F8 -0.00083 -0.00039 -0.00040
F9 -0.00263 -0.00052 0.00071
F10 -0.00172 -0.00399 -0.01000
F11 0.00160 -0.00020 0.00107
F12 0.00000 -0.00267 0.00238
F13 -0.00205 -0.01099 0.00766
F14 0.00240 -0.00841 -0.00184
F15 -0.00018 0.00033 -0.00067
F16 -0.00130 0.00233 0.00056
F17 -0.00163 -0.00047 0.00041
F18 -0.00073 0.00047 0.00124
F19 -0.00326 -0.00002 0.00247
F20 -0.00083 0.00230 0.00064
F21 -0.00051 0.00331 -0.00213
F22 0.00244 0.00863 -0.00836
F23 0.00118 -0.00179 0.00124
F24 0.00401 -0.00032 0.00030
F25 0.00163 0.00195 -0.00019
F26 0.00142 0.00308 0.00042
F27 -0.00098 0.00019 -0.00016
F28 0.00029 0.00102 0.00053
F29 0.00628 -0.00450 0.00535
F30 0.01582 -0.00405 0.00750
F31 0.00199 0.00148 0.00022
F32 -0.00107 0.00119 0.00346
F33 -0.00187 -0.00146 0.00318
F34 -0.00029 -0.00864 0.00710
F35 0.01497 -0.00150 -0.00204
F36 -0.00116 -0.00201 -0.00339
Na1 -0.00047 0.00120 -0.00228
Na2 -0.00063 -0.00049 0.00124
Na3 0.00078 0.00033 0.00075
Na4 -0.00802 0.00056 0.00372
Si1 -0.00786 0.00633 0.00770
Mn1 0.07482 -0.05727 0.04285
Se1 0.00169 -0.00044 -0.00097
Pt1 -0.00161 0.00018 -0.00246
Pt2 -0.00318 -0.00072 -0.00233
Pb1 0.00027 -0.00140 -0.00258
Pb2 0.00504 -0.00288 -0.00344
Pb3 0.00976 0.00682 -0.00725
Pb4 -0.00457 -0.00215 0.00045

F6 moved by -0.01500 -0.00002 -0.00001
C1 0.00400 -0.00347 -0.00153
F1 -0.00121 -0.00123 -0.00238
F2 -0.00796 0.00268 0.00199
F3 -0.00054 0.00090 -0.00143
F4 -0.00094 -0.00082 0.00121
F5 -0.00081 -0.00416 0.00515
F6 0.09170 -0.05851 0.04317
F7 0.01038 -0.01233 0.00714
F8 -0.00103 -0.00014 0.00040
F9 -0.00279 -0.00049 0.00078
F10 -0.00197 -0.00218 -0.00897
F11 -0.00080 0.00025 -0.00041
F12 -0.00185 -0.00321 -0.00114
F13 -0.00223 -0.00699 0.00829
F14 -0.00376 0.00918 0.00244
F15 -0.00091 0.00080 0.00011
F16 -0.00083 0.00038 -0.00068
F17 0.00187 0.00110 -0.00235
F18 -0.00290 0.00306 -0.00376
F19 0.00471 -0.00443 -0.00692
F20 -0.00085 0.00227 0.00012
F21 -0.00181 -0.00561 0.00250
F22 0.00130 0.00949 -0.00543
F23 0.00043 -0.00141 0.00037
F24 0.00299 0.00017 -0.00031
F25 0.00027 0.00011 -0.00039
F26 0.00118 0.00264 -0.00103
F27 0.00012 0.00234 0.00162
F28 0.00144 0.00123 -0.00013
F29 -0.00320 0.00759 0.00794
F30 -0.01579 0.00172 -0.00998
F31 0.00207 0.00031 0.00000
F32 -0.00023 0.00052 0.00034
F33 -0.00230 -0.00182 0.00070
F34 -0.00068 0.01058 -0.00729
F35 0.01150 -0.00051 -0.00043
F36 -0.00156 -0.00012 -0.00222
Na1 -0.00064 -0.00263 0.00187
Na2 -0.00137 -0.00038 -0.00124
Na3 -0.00123 -0.00116 -0.00085
Na4 0.00263 0.00624 -0.00248
Si1 -0.00397 -0.00485 -0.00156
Mn1 -0.07604 0.05061 -0.03891
Se1 0.00161 0.00004 0.00113
Pt1 0.00113 -0.00098 0.00182
Pt2 0.00092 0.00440 0.00623
Pb1 -0.00141 -0.00081 0.00018
Pb2 0.00458 0.00590 0.00155
Pb3 -0.00403 -0.00576 0.00476
Pb4 0.00072 -0.00055 -0.00002

F6 moved by -0.00401 0.01445 0.00000
C1 0.00273 -0.00879 -0.00414
F1 0.00185 -0.00139 0.00083
F2 -0.01202 0.00845 0.00680
F3 -0.00185 0.00251 -0.00221
F4 -0.00106 -0.00029 0.00086
F5 0.00420 -0.00394 -0.00270
F6 0.07896 -0.18723 0.09736
F7 0.00966 0.02298 -0.01142
F8 -0.00093 0.00084 0.00046
F9 -0.00273 0.00010 0.00096
F10 -0.00244 -0.00146 -0.00804
F11 -0.00200 0.00036 -0.00126
F12 -0.00271 -0.00571 -0.00135
F13 -0.00310 -0.00507 0.00858
F14 -0.01016 0.01364 0.00449
F15 -0.00070 0.00172 0.00044
F16 0.00075 0.00104 0.00192
F17 0.00434 0.00287 -0.00484
F18 -0.00473 0.00633 -0.01020
F19 0.00296 -0.01133 -0.00893
F20 -0.00039 0.00243 -0.00134
F21 0.00533 0.00078 0.00280
F22 0.00109 0.00805 -0.00532
F23 -0.00090 -0.00078 0.00020
F24 0.00424 -0.00114 -0.00046
F25 -0.00004 -0.00017 -0.00009
F26 0.00120 0.00253 -0.00213
F27 0.00141 0.00423 0.00308
F28 0.00182 0.00137 -0.00118
F29 -0.00397 0.00610 0.00918
F30 -0.00760 -0.00958 -0.00314
F31 0.00247 0.00079 -0.00195
F32 -0.00051 0.00108 0.00169
F33 -0.00216 -0.00233 -0.00024
F34 -0.00970 0.01411 -0.01384
F35 0.01189 -0.00033 0.00002
F36 -0.00148 0.00229 -0.00135
Na1 -0.00065 -0.00418 0.00366
Na2 -0.00071 0.00070 -0.00259
Na3 -0.00132 -0.00489 -0.00270
Na4 -0.00221 0.00725 -0.00011
Si1 0.00002 -0.00514 -0.00364
Mn1 -0.05682 0.10543 -0.05052
Se1 0.00183 -0.00082 0.00525
Pt1 0.00410 -0.00317 0.00439
Pt2 -0.00115 0.00603 0.00094
Pb1 -0.00209 -0.00180 0.00372
Pb2 0.00260 0.00725 -0.00441
Pb3 -0.00347 0.02741 -0.00950
Pb4 -0.00390 0.00087 0.00192

F6 moved by 0.00401 -0.01445 0.00000
C1 0.00463 0.00570 0.00560
F1 0.00326 0.00163 -0.00003
F2 -0.00648 -0.00786 -0.00708
F3 0.00145 -0.00167 0.00098
F4 -0.00090 -0.00158 0.00203
F5 -0.00382 0.00338 0.00220
F6 -0.08556 0.19145 -0.10235
F7 -0.00437 -0.02268 0.01184
F8 -0.00093 -0.00137 -0.00046
F9 -0.00269 -0.00110 0.00053
F10 -0.00125 -0.00472 -0.01090
F11 0.00282 -0.00032 0.00193
F12 0.00088 -0.00019 0.00264
F13 -0.00119 -0.01294 0.00738
F14 0.00921 -0.01323 -0.00408
F15 -0.00037 -0.00059 -0.00100
F16 -0.00288 0.00169 -0.00203
F17 -0.00402 -0.00225 0.00286
F18 0.00105 -0.00272 0.00752
F19 -0.00161 0.00710 0.00440
F20 -0.00130 0.00213 0.00213
F21 -0.00765 -0.00314 -0.00245
F22 0.00265 0.01002 -0.00850
F23 0.00248 -0.00240 0.00140
F24 0.00277 0.00098 0.00046
F25 0.00194 0.00226 -0.00048
F26 0.00141 0.00318 0.00153
F27 -0.00223 -0.00167 -0.00160
F28 -0.00009 0.00088 0.00160
F29 0.00706 -0.00313 0.00409
F30 0.00685 0.00765 0.00016
F31 0.00159 0.00102 0.00216
F32 -0.00080 0.00064 0.00217
F33 -0.00200 -0.00094 0.00410
F34 0.00913 -0.01251 0.01406
F35 0.01457 -0.00170 -0.00249
F36 -0.00121 -0.00440 -0.00425
Na1 -0.00046 0.00279 -0.00412
Na2 -0.00128 -0.00161 0.00258
Na3 0.00091 0.00406 0.00263
Na4 -0.00330 -0.00053 0.00145
Si1 -0.01177 0.00678 0.00982
Mn1 0.06038 -0.11675 0.05870
Se1 0.00146 0.00044 -0.00513
Pt1 -0.00451 0.00231 -0.00499
Pt2 -0.00116 -0.00242 0.00277
Pb1 0.00094 -0.00044 -0.00608
Pb2 0.00702 -0.00417 0.00256
Pb3 0.00925 -0.02362 0.00524
Pb4 0.00005 -0.00347 -0.00153

F6 moved by -0.00371 -0.00653 0.01298
C1 0.00507 0.00390 0.00606
F1 0.00290 0.00113 -0.00078
F2 -0.00917 0.00146 -0.00253
F3 0.00116 -0.00158 0.00119
F4 -0.00079 -0.00173 0.00247
F5 -0.00991 -0.00396 0.01092
F6 -0.04354 0.14327 -0.12874
F7 -0.00065 -0.02641 0.00821
F8 -0.00082 -0.00085 -0.00091
F9 -0.00281 -0.00071 0.00092
F10 -0.00178 -0.00353 -0.00972
F11 0.00251 -0.00023 0.00187
F12 0.00133 -0.00096 0.00305
F13 -0.00160 -0.01095 0.00675
F14 -0.00102 0.00328 -0.00825
F15 -0.00051 -0.00032 -0.00102
F16 -0.00131 0.00280 -0.00047
F17 -0.00306 -0.00270 0.00284
F18 0.00044 -0.00202 0.00626
F19 0.00745 -0.00294 0.02191
F20 -0.00131 0.00218 0.00226
F21 -0.00620 -0.00324 -0.00384
F22 0.00167 0.01041 -0.00711
F23 0.00246 -0.00217 0.00184
F24 0.00299 0.00053 0.00062
F25 0.00201 0.00273 -0.00012
F26 0.00146 0.00293 0.00149
F27 -0.00242 -0.00123 -0.00165
F28 0.00011 0.00076 0.00185
F29 0.00294 0.00098 0.00303
F30 0.00334 0.00610 -0.00443
F31 0.00151 -0.00012 0.00259
F32 -0.00078 0.00092 0.00274
F33 -0.00189 -0.00141 0.00430
F34 0.00979 -0.01157 0.00658
F35 0.01412 -0.00106 -0.00234
F36 -0.00140 -0.00372 -0.00421
Na1 -0.00056 0.00191 -0.00377
Na2 -0.00026 -0.00286 -0.00014
Na3 0.00028 0.00240 0.00275
Na4 0.00025 0.00213 0.00106
Si1 -0.00662 0.00155 0.00783
Mn1 0.02857 -0.07870 0.07578
Se1 0.00123 0.00181 -0.00615
Pt1 -0.00412 0.00209 -0.00570
Pt2 -0.00344 -0.00217 0.00150
Pb1 0.00108 -0.00039 -0.00841
Pb2 0.00295 -0.00481 0.00089
Pb3 0.00547 -0.02210 0.01066
Pb4 0.00281 -0.00086 0.00002

F6 moved by 0.00371 0.00653 -0.01298
C1 0.00232 -0.00703 -0.00463
F1 0.00220 -0.00090 0.00157
F2 -0.00923 -0.00122 0.00199
F3 -0.00155 0.00244 -0.00242
F4 -0.00117 -0.00013 0.00040
F5 0.01076 0.00366 -0.01200
F6 0.03876 -0.14188 0.12709
F7 0.00619 0.02645 -0.00805
F8 -0.00104 0.00032 0.00091
F9 -0.00260 -0.00030 0.00057
F10 -0.00190 -0.00265 -0.00925
F11 -0.00172 0.00028 -0.00122
F12 -0.00321 -0.00493 -0.00183
F13 -0.00268 -0.00706 0.00922
F14 -0.00050 -0.00214 0.00875
F15 -0.00058 0.00146 0.00046
F16 -0.00081 -0.00009 0.00037
F17 0.00335 0.00333 -0.00481
F18 -0.00410 0.00560 -0.00890
F19 -0.00563 -0.00162 -0.02538
F20 -0.00038 0.00238 -0.00150
F21 0.00386 0.00089 0.00425
F22 0.00207 0.00769 -0.00673
F23 -0.00087 -0.00100 -0.00023
F24 0.00404 -0.00069 -0.00062
F25 -0.00012 -0.00066 -0.00045
F26 0.00115 0.00278 -0.00210
F27 0.00159 0.00381 0.00314
F28 0.00163 0.00149 -0.00146
F29 0.00036 0.00184 0.01026
F30 -0.00417 -0.00813 0.00144
F31 0.00254 0.00193 -0.00240
F32 -0.00053 0.00080 0.00109
F33 -0.00227 -0.00185 -0.00046
F34 -0.01045 0.01338 -0.00676
F35 0.01236 -0.00097 -0.00014
F36 -0.00131 0.00162 -0.00139
Na1 -0.00055 -0.00332 0.00336
Na2 -0.00174 0.00202 0.00013
Na3 -0.00073 -0.00325 -0.00284
Na4 -0.00572 0.00459 0.00028
Si1 -0.00524 0.00009 -0.00162
Mn1 -0.02729 0.07036 -0.07105
Se1 0.00209 -0.00220 0.00634
Pt1 0.00368 -0.00295 0.00512
Pt2 0.00118 0.00585 0.00225
Pb1 -0.00220 -0.00186 0.00604
Pb2 0.00668 0.00786 -0.00271
Pb3 0.00017 0.02573 -0.01448
Pb4 -0.00676 -0.00182 0.00033

F7 moved by 0.01500 0.00002 0.00001
C1 -0.00420 -0.00552 0.00025
F1 0.00474 -0.00164 0.00368
F2 -0.01039 0.00062 -0.00023
F3 -0.00063 0.00074 0.00040
F4 -0.00107 0.00204 0.00026
F5 0.00016 0.00022 -0.00148
F6 -0.00804 0.00416 -0.00314
F7 -0.23332 -0.10200 0.01986
F8 0.00005 0.00080 -0.00091
F9 -0.00270 -0.00038 0.00070
F10 -0.00207 -0.00300 -0.00922
F11 0.00286 -0.00003 0.00024
F12 -0.00108 -0.00347 0.00027
F13 -0.00282 -0.00850 0.00782
F14 0.01224 0.00208 -0.01156
F15 0.00266 0.00149 -0.00041
F16 -0.00165 0.00079 0.00215
F17 0.00031 0.00067 -0.00122
F18 -0.00139 0.00148 -0.00217
F19 -0.00260 0.00254 0.00377
F20 0.00272 0.00714 -0.00900
F21 -0.00151 0.00057 -0.00101
F22 0.00189 0.00798 -0.00700
F23 0.00063 -0.00152 0.00146
F24 0.00416 -0.00059 0.00002
F25 0.00131 0.00102 -0.00003
F26 0.00137 0.00278 -0.00010
F27 0.00165 0.00201 0.00208
F28 -0.00077 0.00095 -0.00069
F29 0.00157 0.00117 0.00682
F30 0.01392 0.01514 0.00072
F31 0.00507 0.00118 -0.01048
F32 -0.00111 0.00156 0.00375
F33 -0.00153 -0.00189 0.00347
F34 0.01606 0.00042 0.00689
F35 0.01437 -0.00020 -0.00131
F36 0.00095 0.00096 -0.00224
Na1 -0.00035 0.00053 -0.00154
Na2 -0.00054 -0.00073 0.00197
Na3 0.00565 -0.00702 -0.00712
Na4 -0.00394 0.00585 0.00096
Si1 -0.00527 0.00052 0.00233
Mn1 0.18846 0.07965 -0.00112
Se1 -0.00036 -0.00454 0.00966
Pt1 -0.00062 -0.00015 -0.00225
Pt2 -0.00223 0.00257 -0.00247
Pb1 0.00121 0.00037 -0.00063
Pb2 0.00522 -0.00608 -0.00537
Pb3 0.00416 -0.00076 0.00088
Pb4 -0.00329 -0.00204 0.00221

F7 moved by -0.01500 -0.00002 -0.00001
C1 0.01161 0.00255 0.00127
F1 0.00031 0.00188 -0.00299
F2 -0.00807 -0.00027 -0.00025
F3 0.00026 0.00012 -0.00158
F4 -0.00089 -0.00388 0.00260
F5 0.00032 -0.00065 0.00083
F6 0.00697 -0.00628 0.00389
F7 0.22496 0.09323 -0.02020
F8 -0.00191 -0.00134 0.00091
F9 -0.00272 -0.00064 0.00079
F10 -0.00162 -0.00315 -0.00975
F11 -0.00202 0.00007 0.00043
F12 -0.00077 -0.00242 0.00098
F13 -0.00148 -0.00941 0.00810
F14 -0.01329 -0.00118 0.01171
F15 -0.00373 -0.00039 -0.00016
F16 -0.00046 0.00189 -0.00222
F17 -0.00006 -0.00005 -0.00074
F18 -0.00224 0.00207 -0.00040
F19 0.00390 -0.00710 -0.00796
F20 -0.00435 -0.00268 0.00979
F21 -0.00086 -0.00291 0.00135
F22 0.00185 0.01014 -0.00680
F23 0.00097 -0.00167 0.00015
F24 0.00286 0.00043 -0.00003
F25 0.00059 0.00105 -0.00055
F26 0.00123 0.00293 -0.00051
F27 -0.00251 0.00051 -0.00063
F28 0.00253 0.00131 0.00105
F29 0.00168 0.00175 0.00645
F30 -0.01398 -0.01669 -0.00357
F31 -0.00100 0.00063 0.01081
F32 -0.00019 0.00015 0.00007
F33 -0.00263 -0.00139 0.00043
F34 -0.01638 0.00155 -0.00685
F35 0.01213 -0.00180 -0.00118
F36 -0.00371 -0.00315 -0.00339
Na1 -0.00073 -0.00195 0.00113
Na2 -0.00146 -0.00012 -0.00194
Na3 -0.00622 0.00615 0.00695
Na4 -0.00215 0.00143 0.00039
Si1 -0.00652 0.00091 0.00387
Mn1 -0.17714 -0.07400 0.00281
Se1 0.00354 0.00412 -0.00940
Pt1 0.00017 -0.00066 0.00157
Pt2 -0.00007 0.00112 0.00631
Pb1 -0.00234 -0.00257 -0.00176
Pb2 0.00439 0.00901 0.00339
Pb3 0.00179 0.00202 -0.00347
Pb4 -0.00062 -0.00068 -0.00176

F7 moved by -0.00401 0.01445 0.00000
C1 0.00080 -0.00113 0.00112
F1 0.00191 -0.00005 -0.00131
F2 -0.01013 0.00145 -0.00024
F3 -0.00051 0.00134 0.00087
F4 -0.00082 -0.00061 0.00060
F5 0.00068 -0.00014 -0.00114
F6 0.01429 0.02439 -0.01164
F7 -0.03000 -0.11103 -0.00849
F8 -0.00060 -0.00005 -0.00032
F9 -0.00284 -0.00037 0.00100
F10 -0.00196 -0.00206 -0.00977
F11 0.00108 -0.00020 -0.00012
F12 -0.00102 -0.00312 0.00029
F13 -0.00290 -0.00486 0.00690
F14 -0.00855 -0.00684 0.00287
F15 0.00135 0.00069 -0.00052
F16 -0.00047 0.00020 0.00079
F17 0.00034 0.00044 -0.00091
F18 -0.00197 0.00183 -0.00163
F19 0.00907 0.00415 0.00254
F20 0.00427 0.00575 -0.00792
F21 -0.00071 -0.00026 -0.00007
F22 0.00173 0.01040 -0.00660
F23 0.00093 -0.00155 0.00119
F24 0.00375 -0.00027 -0.00015
F25 0.00092 0.00099 0.00001
F26 0.00136 0.00278 -0.00047
F27 0.00020 0.00139 0.00105
F28 0.00115 0.00092 -0.00072
F29 0.00154 0.00301 0.00691
F30 0.00663 -0.00230 -0.00116
F31 0.00047 -0.00203 0.00373
F32 -0.00062 0.00092 0.00164
F33 -0.00210 -0.00192 0.00294
F34 -0.01306 -0.00657 -0.00240
F35 0.01412 0.00015 -0.00158
F36 -0.00096 -0.00147 -0.00288
Na1 0.00019 -0.00094 0.00085
Na2 -0.00095 -0.00011 0.00007
Na3 -0.00490 0.01469 0.01319
Na4 -0.00797 0.00993 0.00138
Si1 -0.00542 -0.00583 0.00426
Mn1 0.02935 0.07038 0.00267
Se1 -0.00035 0.00353 0.00497
Pt1 0.00004 -0.00023 -0.00221
Pt2 -0.00193 0.00315 0.00301
Pb1 -0.00036 -0.00122 -0.00298
Pb2 0.00364 -0.00179 -0.00207
Pb3 0.00360 -0.00323 0.00126
Pb4 -0.00240 -0.00228 0.00114

F7 moved by 0.00401 -0.01445 0.00000
C1 0.00667 -0.00200 0.00035
F1 0.00314 0.00027 0.00205
F2 -0.00830 -0.00111 -0.00023
F3 0.00014 -0.00051 -0.00212
F4 -0.00114 -0.00125 0.00228
F5 -0.00018 -0.00030 0.00049
F6 -0.01449 -0.02537 0.01184
F7 0.03511 0.11231 0.00969
F8 -0.00127 -0.00046 0.00032
F9 -0.00258 -0.00064 0.00049
F10 -0.00172 -0.00412 -0.00918
F11 -0.00031 0.00025 0.00078
F12 -0.00084 -0.00277 0.00097
F13 -0.00137 -0.01320 0.00906
F14 0.00706 0.00783 -0.00222
F15 -0.00247 0.00044 -0.00004
F16 -0.00167 0.00250 -0.00090
F17 -0.00009 0.00019 -0.00104
F18 -0.00167 0.00174 -0.00095
F19 -0.00732 -0.00858 -0.00670
F20 -0.00609 -0.00126 0.00884
F21 -0.00163 -0.00211 0.00044
F22 0.00201 0.00771 -0.00720
F23 0.00068 -0.00164 0.00042
F24 0.00327 0.00011 0.00015
F25 0.00097 0.00108 -0.00059
F26 0.00124 0.00293 -0.00015
F27 -0.00106 0.00116 0.00041
F28 0.00060 0.00134 0.00112
F29 0.00170 -0.00014 0.00635
F30 -0.00731 0.00003 -0.00171
F31 0.00359 0.00381 -0.00354
F32 -0.00068 0.00079 0.00218
F33 -0.00206 -0.00136 0.00091
F34 0.01216 0.00879 0.00213
F35 0.01235 -0.00218 -0.00089
F36 -0.00176 -0.00063 -0.00272
Na1 -0.00131 -0.00049 -0.00126
Na2 -0.00107 -0.00074 -0.00007
Na3 0.00468 -0.01649 -0.01448
Na4 0.00201 -0.00281 -0.00002
Si1 -0.00635 0.00742 0.00189
Mn1 -0.03152 -0.07448 -0.00100
Se1 0.00366 -0.00397 -0.00482
Pt1 -0.00050 -0.00059 0.00162
Pt2 -0.00031 0.00053 0.00080
Pb1 -0.00077 -0.00100 0.00060
Pb2 0.00592 0.00486 0.00019
Pb3 0.00234 0.00447 -0.00382
Pb4 -0.00150 -0.00039 -0.00074

F7 moved by -0.00371 -0.00653 0.01298
C1 0.00633 -0.00076 0.00244
F1 0.00296 0.00006 0.00091
F2 -0.00850 -0.00043 -0.00062
F3 -0.00008 0.00038 -0.00059
F4 -0.00093 -0.00373 0.00281
F5 0.00001 -0.00076 0.00089
F6 -0.01017 -0.02576 0.00709
F7 0.11775 0.08263 -0.06657
F8 -0.00117 -0.00037 -0.00028
F9 -0.00271 -0.00022 0.00101
F10 -0.00159 -0.00363 -0.00962
F11 -0.00154 -0.00009 0.00056
F12 -0.00099 -0.00305 0.00117
F13 -0.00165 -0.01037 0.00775
F14 -0.01695 -0.00173 0.00627
F15 -0.00148 0.00032 -0.00050
F16 -0.00009 0.00118 0.00233
F17 0.00015 -0.00012 -0.00031
F18 -0.00216 0.00193 -0.00027
F19 0.00638 0.00182 -0.00421
F20 -0.00832 -0.00614 0.01123
F21 -0.00149 -0.00217 0.00027
F22 0.00188 0.00927 -0.00719
F23 0.00092 -0.00143 0.00076
F24 0.00414 -0.00055 0.00049
F25 0.00104 0.00160 0.00007
F26 0.00142 0.00311 0.00008
F27 -0.00132 0.00102 -0.00004
F28 0.00101 0.00078 0.00187
F29 0.00174 0.00081 0.00605
F30 -0.00680 -0.00532 -0.00705
F31 -0.00326 0.00186 0.01005
F32 -0.00067 0.00076 0.00231
F33 -0.00235 -0.00133 0.00155
F34 0.00871 0.00607 -0.00235
F35 0.01289 -0.00173 -0.00142
F36 -0.00211 -0.00154 -0.00329
Na1 -0.00147 -0.00030 -0.00083
Na2 -0.00086 -0.00019 -0.00178
Na3 -0.00382 0.00658 0.00920
Na4 -0.00060 0.00048 0.00254
Si1 -0.00666 0.00305 0.00422
Mn1 -0.08405 -0.06181 0.03910
Se1 0.00533 0.00377 -0.00872
Pt1 -0.00004 -0.00119 -0.00058
Pt2 -0.00276 0.00237 0.00002
Pb1 -0.00151 -0.00334 -0.00329
Pb2 0.00462 0.00445 0.00160
Pb3 0.00237 0.00397 -0.00392
Pb4 -0.00163 -0.00024 -0.00123

F7 moved by 0.00371 0.00653 -0.01298
C1 0.00107 -0.00234 -0.00096
F1 0.00210 0.00016 -0.00014
F2 -0.00995 0.00078 0.00014
F3 -0.00029 0.00047 -0.00062
F4 -0.00103 0.00186 0.00007
F5 0.00048 0.00033 -0.00153
F6 0.00970 0.02488 -0.00657
F7 -0.11502 -0.08317 0.06544
F8 -0.00069 -0.00015 0.00027
F9 -0.00271 -0.00080 0.00048
F10 -0.00210 -0.00254 -0.00935
F11 0.00232 0.00014 0.00010
F12 -0.00086 -0.00285 0.00010
F13 -0.00264 -0.00761 0.00819
F14 0.01614 0.00261 -0.00587
F15 0.00040 0.00082 -0.00006
F16 -0.00206 0.00151 -0.00250
F17 0.00011 0.00074 -0.00164
F18 -0.00149 0.00164 -0.00230
F19 -0.00495 -0.00637 -0.00011
F20 0.00633 0.01027 -0.01017
F21 -0.00086 -0.00018 0.00010
F22 0.00185 0.00883 -0.00662
F23 0.00068 -0.00176 0.00085
F24 0.00288 0.00039 -0.00049
F25 0.00085 0.00047 -0.00064
F26 0.00119 0.00260 -0.00069
F27 0.00047 0.00152 0.00151
F28 0.00072 0.00145 -0.00145
F29 0.00150 0.00207 0.00722
F30 0.00634 0.00327 0.00427
F31 0.00713 0.00002 -0.00959
F32 -0.00063 0.00096 0.00152
F33 -0.00181 -0.00195 0.00232
F34 -0.00978 -0.00402 0.00195
F35 0.01359 -0.00030 -0.00106
F36 -0.00060 -0.00057 -0.00232
Na1 0.00035 -0.00112 0.00041
Na2 -0.00116 -0.00066 0.00180
Na3 0.00337 -0.00762 -0.00927
Na4 -0.00479 0.00628 -0.00125
Si1 -0.00511 -0.00151 0.00197
Mn1 0.08417 0.05941 -0.03652
Se1 -0.00200 -0.00415 0.00887
Pt1 -0.00040 0.00036 -0.00005
Pt2 0.00051 0.00130 0.00377
Pb1 0.00037 0.00111 0.00089
Pb2 0.00495 -0.00142 -0.00352
Pb3 0.00359 -0.00274 0.00135
Pb4 -0.00229 -0.00245 0.00164

F8 moved by 0.01500 0.00002 0.00001
C1 0.12595 0.03171 -0.05209
F1 0.00272 0.00034 -0.00012
F2 -0.00582 0.00513 -0.00143
F3 0.00058 0.00016 -0.00119
F4 -0.00111 -0.00121 0.00150
F5 -0.00034 -0.00011 -0.00024
F6 -0.00025 -0.00091 0.00054
F7 0.00384 0.00113 0.00031
F8 -0.15074 -0.06081 0.08768
F9 -0.00252 -0.00046 0.00090
F10 -0.00154 -0.00304 -0.00985
F11 -0.00245 -0.00048 -0.00014
F12 -0.00070 -0.00261 0.00066
F13 0.00065 -0.00803 0.00812
F14 -0.00067 0.00030 0.00041
F15 0.05137 0.02640 -0.07993
F16 -0.00097 0.00195 -0.00052
F17 -0.00064 0.00003 -0.00155
F18 -0.00171 0.00172 -0.00111
F19 0.00089 -0.00219 -0.00223
F20 0.00354 0.00504 0.00585
F21 -0.00200 -0.00443 -0.00098
F22 0.00231 0.00946 -0.00718
F23 0.00094 -0.00162 0.00054
F24 0.00332 -0.00003 -0.00023
F25 0.00042 0.00116 -0.00080
F26 0.00140 0.00289 -0.00046
F27 -0.01226 -0.01337 0.05119
F28 0.00080 0.00120 0.00059
F29 0.00213 0.00185 0.00704
F30 -0.00049 -0.00091 -0.00120
F31 0.00195 0.00099 0.00034
F32 -0.00056 0.00083 0.00129
F33 -0.00218 -0.00137 0.00152
F34 0.00053 -0.00096 0.00020
F35 0.01391 -0.00119 -0.00107
F36 -0.02036 0.01583 -0.00993
Na1 -0.00118 -0.00049 0.00107
Na2 -0.00109 -0.00033 0.00000
Na3 -0.00389 -0.00091 -0.00041
Na4 -0.00291 0.00269 0.00029
Si1 -0.00921 -0.00054 0.00385
Mn1 -0.00242 -0.00124 -0.00020
Se1 0.00469 -0.00014 -0.00203
Pt1 -0.00093 -0.00048 0.00046
Pt2 -0.00107 0.00095 0.00345
Pb1 -0.00001 -0.00130 -0.00060
Pb2 0.00651 -0.00143 -0.00035
Pb3 0.00364 -0.00102 -0.00270
Pb4 -0.00212 -0.00017 0.00070

F8 moved by -0.01500 -0.00002 -0.00001
C1 -0.11968 -0.03440 0.05336
F1 0.00232 -0.00014 0.00090
F2 -0.01271 -0.00494 0.00098
F3 -0.00095 0.00068 -0.00003
F4 -0.00085 -0.00065 0.00137
F5 0.00084 -0.00033 -0.00040
F6 -0.00046 -0.00097 0.00019
F7 0.00188 -0.00012 -0.00032
F8 0.14865 0.06021 -0.08565
F9 -0.00288 -0.00055 0.00060
F10 -0.00216 -0.00313 -0.00910
F11 0.00330 0.00052 0.00076
F12 -0.00116 -0.00329 0.00060
F13 -0.00504 -0.00999 0.00781
F14 -0.00069 0.00063 0.00023
F15 -0.05119 -0.02462 0.07677
F16 -0.00117 0.00075 0.00040
F17 0.00088 0.00060 -0.00038
F18 -0.00193 0.00185 -0.00145
F19 0.00066 -0.00235 -0.00210
F20 -0.00500 -0.00036 -0.00491
F21 -0.00038 0.00207 0.00133
F22 0.00142 0.00863 -0.00662
F23 0.00066 -0.00157 0.00108
F24 0.00369 -0.00013 0.00023
F25 0.00145 0.00089 0.00025
F26 0.00120 0.00283 -0.00015
F27 0.01196 0.01573 -0.04944
F28 0.00096 0.00106 -0.00018
F29 0.00111 0.00103 0.00620
F30 -0.00020 -0.00130 -0.00167
F31 0.00210 0.00083 -0.00014
F32 -0.00075 0.00088 0.00258
F33 -0.00198 -0.00192 0.00235
F34 -0.00156 0.00320 -0.00059
F35 0.01257 -0.00083 -0.00141
F36 0.01722 -0.01874 0.00464
Na1 0.00010 -0.00095 -0.00152
Na2 -0.00093 -0.00051 0.00001
Na3 0.00345 0.00008 0.00032
Na4 -0.00244 0.00413 0.00099
Si1 -0.00250 0.00212 0.00232
Mn1 -0.00012 -0.00239 0.00187
Se1 -0.00142 -0.00027 0.00220
Pt1 0.00046 -0.00034 -0.00110
Pt2 -0.00115 0.00273 0.00031
Pb1 -0.00112 -0.00092 -0.00183
Pb2 0.00298 0.00454 -0.00156
Pb3 0.00229 0.00226 0.00015
Pb4 -0.00178 -0.00252 -0.00029

F8 moved by -0.00401 0.01445 0.00000
C1 0.00184 0.17208 -0.10478
F1 0.00352 0.00189 -0.00250
F2 -0.00394 0.00555 -0.00122
F3 -0.00017 0.00007 -0.00093
F4 -0.00103 -0.00136 0.00109
F5 0.00021 0.00031 -0.00004
F6 -0.00050 0.00011 0.00017
F7 0.00363 0.00082 0.00033
F8 -0.02098 -0.25582 0.18529
F9 -0.00310 -0.00077 0.00020
F10 -0.00152 -0.00306 -0.00998
F11 0.00049 -0.00003 0.00490
F12 -0.00038 -0.00196 0.00063
F13 -0.00178 -0.00975 0.00876
F14 -0.00195 0.00140 0.00111
F15 -0.00042 -0.02336 0.00908
F16 -0.00115 0.00153 -0.00045
F17 0.00039 -0.00045 -0.00111
F18 -0.00193 0.00151 -0.00121
F19 0.00108 -0.00052 -0.00125
F20 -0.00096 0.00098 -0.00017
F21 -0.00515 0.01033 0.00780
F22 0.00217 0.01025 -0.00744
F23 0.00106 -0.00133 0.00022
F24 0.00322 0.00053 -0.00021
F25 0.00165 0.00166 -0.00151
F26 0.00113 0.00251 -0.00014
F27 -0.00511 -0.01184 -0.04025
F28 0.00050 0.00091 0.00006
F29 0.00195 0.00212 0.00738
F30 -0.00069 0.00112 -0.00065
F31 0.00211 0.00000 0.00080
F32 -0.00026 0.00052 -0.00005
F33 -0.00275 -0.00044 0.00129
F34 -0.00197 0.00209 0.00050
F35 0.01232 -0.00081 -0.00118
F36 0.02783 0.10137 -0.06013
Na1 -0.00148 0.00040 0.00083
Na2 -0.00065 -0.00091 0.00079
Na3 -0.00029 0.00028 -0.00022
Na4 -0.00430 0.00020 -0.00106
Si1 -0.00815 -0.00003 0.00270
Mn1 0.00027 -0.00553 -0.00096
Se1 0.00268 0.00236 0.00134
Pt1 0.00024 -0.00001 0.00071
Pt2 -0.00245 0.00052 0.00593
Pb1 -0.00074 -0.00084 0.00046
Pb2 0.00494 -0.00257 0.00122
Pb3 0.00103 0.00009 -0.00440
Pb4 -0.00053 -0.00213 -0.00183

F8 moved by 0.00401 -0.01445 0.00000
C1 0.00850 -0.17183 0.09795
F1 0.00154 -0.00167 0.00324
F2 -0.01469 -0.00538 0.00077
F3 -0.00020 0.00078 -0.00027
F4 -0.00092 -0.00047 0.00178
F5 0.00028 -0.00075 -0.00062
F6 -0.00020 -0.00201 0.00057
F7 0.00209 0.00017 -0.00035
F8 0.01521 0.24972 -0.17578
F9 -0.00231 -0.00024 0.00131
F10 -0.00218 -0.00310 -0.00897
F11 0.00030 0.00006 -0.00421
F12 -0.00148 -0.00394 0.00062
F13 -0.00249 -0.00819 0.00716
F14 0.00058 -0.00048 -0.00046
F15 -0.00141 0.02418 -0.00875
F16 -0.00099 0.00115 0.00033
F17 -0.00014 0.00110 -0.00083
F18 -0.00170 0.00205 -0.00137
F19 0.00045 -0.00405 -0.00309
F20 -0.00076 0.00358 0.00089
F21 0.00298 -0.01320 -0.00779
F22 0.00156 0.00784 -0.00635
F23 0.00054 -0.00187 0.00140
F24 0.00380 -0.00069 0.00021
F25 0.00023 0.00038 0.00096
F26 0.00148 0.00321 -0.00048
F27 0.00456 0.01370 0.04215
F28 0.00123 0.00134 0.00034
F29 0.00128 0.00077 0.00586
F30 -0.00002 -0.00336 -0.00222
F31 0.00195 0.00180 -0.00060
F32 -0.00105 0.00120 0.00390
F33 -0.00140 -0.00288 0.00261
F34 0.00096 0.00008 -0.00085
F35 0.01420 -0.00121 -0.00130
F36 -0.02914 -0.09949 0.05216
Na1 0.00036 -0.00185 -0.00121
Na2 -0.00137 0.00008 -0.00079
Na3 -0.00013 -0.00109 0.00012
Na4 -0.00108 0.00658 0.00232
Si1 -0.00357 0.00153 0.00350
Mn1 -0.00282 0.00199 0.00259
Se1 0.00064 -0.00280 -0.00114
Pt1 -0.00071 -0.00081 -0.00138
Pt2 0.00022 0.00318 -0.00212
Pb1 -0.00039 -0.00137 -0.00290
Pb2 0.00463 0.00565 -0.00312
Pb3 0.00494 0.00115 0.00188
Pb4 -0.00340 -0.00058 0.00229

F8 moved by -0.00371 -0.00653 0.01298
C1 -0.07826 -0.18634 0.29811
F1 0.00147 -0.00147 0.00332
F2 -0.01668 -0.00782 -0.00007
F3 -0.00087 0.00126 0.00113
F4 -0.00072 -0.00113 0.00237
F5 0.00064 -0.00045 -0.00005
F6 -0.00067 -0.00112 -0.00046
F7 0.00137 -0.00038 -0.00103
F8 0.13092 0.30295 -0.49205
F9 -0.00183 0.00001 0.00203
F10 -0.00264 -0.00349 -0.00876
F11 0.00698 0.00813 0.01343
F12 -0.00197 -0.00464 0.00112
F13 -0.00445 -0.00831 0.00588
F14 0.00092 -0.00145 -0.00185
F15 -0.07539 -0.01551 0.06521
F16 -0.00098 0.00023 0.00098
F17 0.00001 0.00222 0.00074
F18 -0.00173 0.00245 -0.00099
F19 0.00004 -0.00459 -0.00319
F20 0.00145 0.00416 0.00163
F21 0.00044 -0.00285 -0.00485
F22 0.00130 0.00715 -0.00589
F23 0.00030 -0.00203 0.00205
F24 0.00411 -0.00083 0.00081
F25 -0.00031 -0.00110 0.00230
F26 0.00148 0.00372 0.00008
F27 0.03490 -0.01841 0.10025
F28 0.00330 0.00167 0.00061
F29 0.00090 0.00029 0.00473
F30 -0.00001 -0.00360 -0.00286
F31 0.00240 0.00327 -0.00046
F32 -0.00129 0.00106 0.00501
F33 -0.00110 -0.00363 0.00401
F34 -0.00102 0.00347 -0.00204
F35 0.01422 -0.00118 -0.00186
F36 -0.01385 -0.08760 0.02000
Na1 0.00178 -0.00220 -0.00358
Na2 -0.00163 0.00067 -0.00137
Na3 0.00327 -0.00012 0.00116
Na4 -0.00122 0.00651 0.00280
Si1 -0.00007 0.00324 0.00445
Mn1 -0.00104 0.00082 0.00618
Se1 -0.00683 -0.00432 -0.00411
Pt1 -0.00070 -0.00157 -0.00433
Pt2 0.00083 0.00580 -0.00402
Pb1 -0.00082 -0.00191 -0.00679
Pb2 0.00187 0.01254 -0.00446
Pb3 0.00361 -0.00085 0.00340
Pb4 -0.00248 -0.00277 0.00125

F8 moved by 0.00371 0.00653 -0.01298
C1 0.09761 0.21218 -0.33875
F1 0.00358 0.00170 -0.00257
F2 -0.00192 0.00798 -0.00045
F3 0.00050 -0.00044 -0.00235
F4 -0.00124 -0.00071 0.00049
F5 -0.00016 0.00003 -0.00058
F6 -0.00003 -0.00077 0.00120
F7 0.00437 0.00139 0.00102
F8 -0.14608 -0.33637 0.54041
F9 -0.00359 -0.00102 -0.00054
F10 -0.00106 -0.00268 -0.01021
F11 -0.00611 -0.00788 -0.01261
F12 0.00013 -0.00123 0.00014
F13 0.00019 -0.00965 0.01004
F14 -0.00229 0.00240 0.00253
F15 0.07740 0.01709 -0.06817
F16 -0.00116 0.00247 -0.00111
F17 0.00025 -0.00161 -0.00268
F18 -0.00190 0.00109 -0.00157
F19 0.00150 0.00003 -0.00114
F20 -0.00318 0.00037 -0.00099
F21 -0.00284 0.00067 0.00529
F22 0.00243 0.01095 -0.00792
F23 0.00130 -0.00116 -0.00044
F24 0.00289 0.00068 -0.00081
F25 0.00221 0.00317 -0.00286
F26 0.00112 0.00198 -0.00069
F27 -0.03746 0.02157 -0.10248
F28 -0.00157 0.00057 -0.00023
F29 0.00234 0.00260 0.00852
F30 -0.00070 0.00139 -0.00002
F31 0.00166 -0.00149 0.00067
F32 -0.00001 0.00066 -0.00119
F33 -0.00305 0.00032 -0.00013
F34 0.00005 -0.00135 0.00168
F35 0.01227 -0.00082 -0.00063
F36 0.01137 0.08825 -0.02587
Na1 -0.00288 0.00076 0.00317
Na2 -0.00038 -0.00153 0.00139
Na3 -0.00376 -0.00071 -0.00128
Na4 -0.00417 0.00027 -0.00154
Si1 -0.01167 -0.00175 0.00177
Mn1 -0.00152 -0.00440 -0.00457
Se1 0.01011 0.00393 0.00439
Pt1 0.00024 0.00078 0.00370
Pt2 -0.00307 -0.00217 0.00785
Pb1 -0.00032 -0.00028 0.00442
Pb2 0.00766 -0.00942 0.00261
Pb3 0.00227 0.00206 -0.00605
Pb4 -0.00139 0.00009 -0.00088

F9 moved by 0.01500 0.00002 0.00001
C1 0.00161 -0.00162 -0.00173
F1 0.00250 0.00046 0.00038
F2 -0.00854 0.00024 -0.00059
F3 -0.00010 -0.00004 -0.00149
F4 -0.00128 -0.00097 0.00131
F5 0.00112 0.00030 0.00002
F6 -0.00027 -0.00094 0.00027
F7 0.00288 0.00037 -0.00007
F8 -0.00075 -0.00063 0.00089
F9 -0.11683 -0.11102 -0.02017
F10 -0.00159 -0.00239 -0.01028
F11 -0.00065 0.00029 0.00061
F12 -0.00052 -0.00112 0.00034
F13 -0.00228 -0.00879 0.00742
F14 -0.00107 0.00055 0.00081
F15 0.00017 0.00045 -0.00014
F16 0.00206 -0.00073 -0.00109
F17 0.00143 -0.00281 0.00230
F18 -0.00890 -0.00877 -0.00253
F19 0.00277 -0.00309 -0.00464
F20 -0.00082 0.00219 0.00075
F21 -0.00021 -0.00166 -0.00027
F22 0.00150 0.00973 -0.00852
F23 0.00667 0.00086 0.00201
F24 0.00445 0.00107 0.00004
F25 0.00561 0.00424 0.00060
F26 0.00388 0.02836 0.00128
F27 0.00086 0.00150 0.00197
F28 0.00310 0.00148 0.00066
F29 0.00124 0.00150 0.00568
F30 0.00013 -0.00075 -0.00125
F31 0.00050 -0.00188 -0.00036
F32 -0.00014 0.00107 0.00195
F33 -0.00381 -0.00385 0.00388
F34 -0.00010 0.00057 0.00090
F35 0.01270 -0.00086 -0.00159
F36 -0.00111 -0.00080 -0.00246
Na1 -0.00089 -0.00328 -0.00197
Na2 0.00075 -0.00235 -0.00072
Na3 -0.00012 -0.00011 0.00090
Na4 -0.00233 0.00348 0.00086
Si1 -0.00579 -0.00070 0.00613
Mn1 -0.00220 -0.00091 0.00050
Se1 0.00150 0.00123 -0.00087
Pt1 0.11745 0.09566 0.01656
Pt2 -0.00484 -0.00199 0.00135
Pb1 -0.01037 0.00585 -0.00055
Pb2 0.00354 0.00214 -0.00234
Pb3 0.00340 0.00124 -0.00128
Pb4 -0.00635 -0.00281 0.00451

F9 moved by -0.01500 -0.00002 -0.00001
C1 0.00582 -0.00147 0.00321
F1 0.00255 -0.00023 0.00037
F2 -0.00989 0.00011 0.00011
F3 -0.00024 0.00093 0.00025
F4 -0.00066 -0.00093 0.00158
F5 -0.00063 -0.00075 -0.00066
F6 -0.00043 -0.00095 0.00047
F7 0.00285 0.00064 0.00006
F8 -0.00111 0.00010 -0.00089
F9 0.11468 0.11697 0.02291
F10 -0.00211 -0.00377 -0.00869
F11 0.00145 -0.00025 0.00005
F12 -0.00131 -0.00475 0.00092
F13 -0.00200 -0.00918 0.00852
F14 -0.00030 0.00038 -0.00018
F15 -0.00126 0.00068 -0.00042
F16 -0.00423 0.00347 0.00100
F17 -0.00118 0.00339 -0.00419
F18 0.00533 0.01236 0.00001
F19 -0.00117 -0.00146 0.00024
F20 -0.00086 0.00237 0.00002
F21 -0.00214 -0.00071 0.00064
F22 0.00222 0.00839 -0.00531
F23 -0.00503 -0.00417 -0.00040
F24 0.00256 -0.00122 -0.00004
F25 -0.00357 -0.00210 -0.00113
F26 -0.00112 -0.02313 -0.00194
F27 -0.00170 0.00104 -0.00050
F28 -0.00136 0.00076 -0.00026
F29 0.00200 0.00139 0.00758
F30 -0.00082 -0.00145 -0.00161
F31 0.00352 0.00362 0.00057
F32 -0.00116 0.00064 0.00187
F33 -0.00029 0.00068 0.00006
F34 -0.00089 0.00159 -0.00127
F35 0.01377 -0.00116 -0.00089
F36 -0.00160 -0.00132 -0.00315
Na1 -0.00022 0.00185 0.00156
Na2 -0.00272 0.00139 0.00069
Na3 -0.00036 -0.00071 -0.00097
Na4 -0.00304 0.00330 0.00041
Si1 -0.00597 0.00222 0.00008
Mn1 -0.00037 -0.00268 0.00117
Se1 0.00181 -0.00155 0.00102
Pt1 -0.12170 -0.10292 -0.01844
Pt2 0.00256 0.00561 0.00249
Pb1 0.00934 -0.00806 -0.00189
Pb2 0.00598 0.00090 0.00040
Pb3 0.00255 0.00001 -0.00131
Pb4 0.00244 0.00013 -0.00413

F9 moved by -0.00401 0.01445 0.00000
C1 0.00338 -0.00089 0.00014
F1 0.00221 0.00082 0.00079
F2 -0.00920 0.00001 -0.00075
F3 -0.00101 -0.00107 -0.00268
F4 -0.00220 0.00658 -0.00063
F5 0.00097 0.00226 0.00057
F6 -0.00039 -0.00035 0.00047
F7 0.00299 0.00071 0.00046
F8 -0.00094 -0.00042 0.00021
F9 -0.07842 -0.19776 -0.03426
F10 -0.00135 -0.00296 -0.01080
F11 -0.00054 0.00074 0.00055
F12 -0.00069 -0.00091 0.00057
F13 -0.00214 -0.00896 0.00735
F14 -0.00130 0.00197 0.00428
F15 -0.00042 0.00040 -0.00026
F16 -0.00673 0.00368 0.00119
F17 0.00087 0.00061 -0.00217
F18 0.00191 0.01350 -0.00017
F19 -0.00009 -0.00184 0.00039
F20 -0.00080 0.00312 0.00040
F21 -0.00054 -0.00136 -0.00132
F22 0.00237 0.00807 -0.00692
F23 -0.00073 -0.00871 0.00044
F24 0.00291 0.00254 -0.00051
F25 0.00356 0.00080 -0.00051
F26 0.02487 0.01236 0.00033
F27 -0.00039 0.00116 0.00079
F28 0.00370 0.00254 0.00073
F29 0.00145 0.00130 0.00586
F30 0.00000 -0.00100 -0.00114
F31 0.00215 0.00280 -0.00040
F32 -0.00085 0.00040 0.00147
F33 -0.00242 -0.00392 0.00408
F34 -0.00020 0.00079 0.00104
F35 0.01312 -0.00120 -0.00182
F36 -0.00132 -0.00128 -0.00275
Na1 -0.00082 -0.00359 -0.00149
Na2 -0.00151 0.01520 0.00543
Na3 0.00051 0.00106 -0.00150
Na4 -0.00254 0.00329 0.00009
Si1 -0.00652 0.00185 0.00592
Mn1 -0.00107 -0.00361 -0.00402
Se1 0.00137 -0.00931 0.00143
Pt1 0.05356 0.16087 0.01953
Pt2 0.00101 -0.00241 0.00335
Pb1 -0.00283 0.00519 -0.00053
Pb2 0.00650 0.00377 0.00142
Pb3 0.00363 -0.00157 0.00042
Pb4 -0.00511 -0.00529 0.00491

F9 moved by 0.00401 -0.01445 0.00000
C1 0.00407 -0.00220 0.00137
F1 0.00284 -0.00059 -0.00004
F2 -0.00924 0.00033 0.00027
F3 0.00071 0.00196 0.00146
F4 0.00022 -0.00832 0.00347
F5 -0.00048 -0.00266 -0.00120
F6 -0.00032 -0.00154 0.00028
F7 0.00275 0.00030 -0.00047
F8 -0.00093 -0.00010 -0.00023
F9 0.07868 0.20212 0.03650
F10 -0.00233 -0.00321 -0.00817
F11 0.00132 -0.00069 0.00010
F12 -0.00117 -0.00499 0.00069
F13 -0.00215 -0.00902 0.00858
F14 -0.00008 -0.00102 -0.00359
F15 -0.00068 0.00073 -0.00030
F16 0.00451 -0.00096 -0.00127
F17 -0.00063 0.00004 0.00021
F18 -0.00569 -0.01078 -0.00244
F19 0.00164 -0.00269 -0.00469
F20 -0.00088 0.00146 0.00034
F21 -0.00182 -0.00100 0.00169
F22 0.00136 0.01002 -0.00687
F23 0.00236 0.00558 0.00118
F24 0.00410 -0.00268 0.00050
F25 -0.00168 0.00123 -0.00006
F26 -0.02284 -0.00676 -0.00099
F27 -0.00047 0.00138 0.00066
F28 -0.00196 -0.00029 -0.00033
F29 0.00180 0.00159 0.00740
F30 -0.00069 -0.00120 -0.00171
F31 0.00191 -0.00094 0.00060
F32 -0.00046 0.00131 0.00235
F33 -0.00167 0.00072 -0.00017
F34 -0.00079 0.00138 -0.00141
F35 0.01336 -0.00083 -0.00067
F36 -0.00139 -0.00084 -0.00287
Na1 -0.00029 0.00216 0.00109
Na2 -0.00043 -0.01440 -0.00474
Na3 -0.00097 -0.00186 0.00142
Na4 -0.00283 0.00349 0.00117
Si1 -0.00525 -0.00029 0.00028
Mn1 -0.00148 -0.00003 0.00561
Se1 0.00193 0.00879 -0.00120
Pt1 -0.05931 -0.16798 -0.02150
Pt2 -0.00322 0.00609 0.00048
Pb1 0.00193 -0.00750 -0.00195
Pb2 0.00307 -0.00070 -0.00333
Pb3 0.00231 0.00279 -0.00302
Pb4 0.00120 0.00256 -0.00453

F9 moved by -0.00371 -0.00653 0.01298
C1 0.00249 -0.00202 -0.00089
F1 0.00266 -0.00011 0.00011
F2 -0.00935 -0.00008 0.00059
F3 -0.00230 -0.00317 -0.00388
F4 -0.00028 -0.00480 0.00223
F5 -0.00017 -0.00088 -0.00081
F6 -0.00040 -0.00103 0.00063
F7 0.00277 0.00068 0.00017
F8 -0.00087 -0.00052 0.00066
F9 0.05737 0.09559 -0.01490
F10 -0.00241 -0.00384 -0.00842
F11 0.00126 -0.00024 0.00025
F12 -0.00102 -0.00388 0.00066
F13 -0.00224 -0.00979 0.00905
F14 -0.00079 0.00158 0.00142
F15 -0.00022 0.00058 -0.00015
F16 -0.00250 0.00268 -0.00056
F17 -0.00044 0.00198 -0.00316
F18 -0.00214 -0.00118 -0.00291
F19 0.00008 -0.00119 -0.00079
F20 -0.00086 0.00202 0.00049
F21 -0.00143 -0.00111 0.00155
F22 0.00105 0.00892 -0.00519
F23 -0.00196 0.00061 0.00067
F24 0.00282 -0.00080 -0.00025
F25 -0.00050 0.00028 -0.00100
F26 -0.00706 -0.00733 -0.01642
F27 0.00050 0.00157 0.00173
F28 -0.00097 0.00058 -0.00016
F29 0.00169 0.00140 0.00789
F30 -0.00028 -0.00068 -0.00110
F31 0.00258 0.00142 0.00054
F32 -0.00058 0.00064 0.00143
F33 0.00482 0.00850 0.00097
F34 -0.00064 0.00138 -0.00059
F35 0.01338 -0.00126 -0.00044
F36 -0.00120 -0.00071 -0.00255
Na1 -0.00029 0.00123 0.00078
Na2 -0.00152 -0.00173 0.00109
Na3 0.00108 -0.00072 -0.00190
Na4 -0.00280 0.00297 0.00014
Si1 -0.00490 0.00281 -0.00148
Mn1 -0.00075 -0.00348 -0.00051
Se1 0.00158 0.00291 -0.00028
Pt1 -0.05560 -0.08995 0.03800
Pt2 0.00023 0.00336 0.00323
Pb1 0.00451 -0.00621 0.00277
Pb2 0.00270 0.00081 -0.00378
Pb3 0.00216 0.00186 -0.00242
Pb4 0.00071 0.00032 -0.00258

F9 moved by 0.00371 0.00653 -0.01298
C1 0.00494 -0.00108 0.00237
F1 0.00240 0.00033 0.00063
F2 -0.00909 0.00042 -0.00107
F3 0.00178 0.00380 0.00264
F4 -0.00168 0.00299 0.00063
F5 0.00066 0.00044 0.00016
F6 -0.00031 -0.00086 0.00011
F7 0.00297 0.00033 -0.00018
F8 -0.00100 0.00000 -0.00067
F9 -0.06154 -0.09472 0.01777
F10 -0.00127 -0.00232 -0.01056
F11 -0.00047 0.00029 0.00041
F12 -0.00083 -0.00201 0.00060
F13 -0.00204 -0.00820 0.00689
F14 -0.00058 -0.00062 -0.00075
F15 -0.00087 0.00056 -0.00041
F16 0.00036 0.00003 0.00042
F17 0.00070 -0.00137 0.00122
F18 -0.00149 0.00470 0.00029
F19 0.00147 -0.00335 -0.00352
F20 -0.00082 0.00255 0.00027
F21 -0.00092 -0.00126 -0.00120
F22 0.00272 0.00919 -0.00866
F23 0.00357 -0.00379 0.00097
F24 0.00420 0.00066 0.00024
F25 0.00240 0.00178 0.00044
F26 0.00960 0.01293 0.01547
F27 -0.00134 0.00097 -0.00026
F28 0.00273 0.00168 0.00056
F29 0.00155 0.00149 0.00536
F30 -0.00042 -0.00152 -0.00176
F31 0.00147 0.00038 -0.00033
F32 -0.00072 0.00106 0.00240
F33 -0.00904 -0.01192 0.00275
F34 -0.00036 0.00079 0.00023
F35 0.01309 -0.00076 -0.00204
F36 -0.00151 -0.00140 -0.00306
Na1 -0.00083 -0.00267 -0.00120
Na2 -0.00048 0.00076 -0.00111
Na3 -0.00151 -0.00011 0.00178
Na4 -0.00258 0.00382 0.00113
Si1 -0.00689 -0.00130 0.00770
Mn1 -0.00180 -0.00015 0.00212
Se1 0.00172 -0.00335 0.00046
Pt1 0.05409 0.08780 -0.03941
Pt2 -0.00248 0.00031 0.00059
Pb1 -0.00567 0.00404 -0.00521
Pb2 0.00691 0.00224 0.00189
Pb3 0.00378 -0.00059 -0.00015
Pb4 -0.00463 -0.00301 0.00302

F10 moved by 0.01500 0.00002 0.00001
C1 0.00219 -0.00210 0.00201
F1 0.00197 0.00072 0.00189
F2 0.01021 -0.01987 -0.02982
F3 -0.00017 0.00049 -0.00067
F4 0.00206 -0.00357 0.00005
F5 0.00064 -0.00037 -0.00055
F6 -0.00023 -0.00153 0.00019
F7 0.00264 0.00032 0.00013
F8 -0.00063 0.00017 -0.00062
F9 -0.00245 0.00007 0.00045
F10 -0.09476 -0.03215 -0.04760
F11 0.00284 0.00045 0.00071
F12 -0.00071 -0.00278 0.00062
F13 -0.01159 -0.00949 0.00975
F14 -0.00069 0.00047 0.00036
F15 0.00027 0.00043 -0.00058
F16 -0.00061 0.00111 0.00013
F17 0.00027 0.00034 -0.00110
F18 -0.00184 0.00186 -0.00156
F19 0.00103 -0.00178 -0.00186
F20 0.00035 0.00106 -0.00062
F21 0.00083 -0.00095 0.00080
F22 -0.00615 0.02020 -0.00402
F23 0.00091 -0.00173 0.00063
F24 0.00301 0.00055 0.00147
F25 0.00073 0.00054 -0.00033
F26 0.00145 0.00330 -0.00013
F27 -0.00032 0.00132 0.00059
F28 0.00069 0.00008 -0.00053
F29 -0.00116 0.00213 0.00827
F30 -0.00001 -0.00084 -0.00138
F31 0.00196 0.00007 0.00007
F32 0.00666 -0.00008 0.00842
F33 -0.00177 -0.00167 0.00181
F34 -0.00076 0.00175 -0.00059
F35 0.05111 0.01565 0.02829
F36 -0.00119 -0.00087 -0.00291
Na1 0.00540 0.00822 0.00185
Na2 -0.00106 -0.00036 0.00110
Na3 -0.00011 0.00004 -0.00044
Na4 -0.00262 0.00285 0.00000
Si1 0.04281 0.01533 0.02558
Mn1 -0.00115 -0.00194 0.00058
Se1 -0.00210 0.00412 0.00149
Pt1 -0.00090 -0.00119 -0.00002
Pt2 -0.00063 0.00097 -0.00235
Pb1 0.00074 0.00015 -0.00033
Pb2 -0.00774 -0.00012 0.00046
Pb3 0.00247 0.00081 0.00126
Pb4 -0.00197 -0.00222 -0.00101

F10 moved by -0.01500 -0.00002 -0.00001
C1 0.00525 -0.00101 -0.00051
F1 0.00307 -0.00048 -0.00112
F2 -0.02848 0.01982 0.02872
F3 -0.00019 0.00035 -0.00054
F4 -0.00411 0.00178 0.00286
F5 -0.00016 -0.00005 -0.00008
F6 -0.00048 -0.00037 0.00055
F7 0.00309 0.00069 -0.00014
F8 -0.00124 -0.00069 0.00060
F9 -0.00297 -0.00109 0.00104
F10 0.09084 0.02564 0.02829
F11 -0.00204 -0.00039 -0.00005
F12 -0.00114 -0.00311 0.00065
F13 0.00734 -0.00859 0.00666
F14 -0.00068 0.00048 0.00031
F15 -0.00136 0.00070 0.00002
F16 -0.00153 0.00158 -0.00025
F17 -0.00002 0.00029 -0.00086
F18 -0.00180 0.00171 -0.00101
F19 0.00051 -0.00275 -0.00246
F20 -0.00205 0.00352 0.00137
F21 -0.00319 -0.00142 -0.00046
F22 0.01004 -0.00170 -0.00968
F23 0.00069 -0.00147 0.00097
F24 0.00399 -0.00070 -0.00146
F25 0.00115 0.00151 -0.00025
F26 0.00116 0.00241 -0.00047
F27 -0.00054 0.00122 0.00086
F28 0.00105 0.00218 0.00092
F29 0.00442 0.00079 0.00504
F30 -0.00069 -0.00137 -0.00148
F31 0.00210 0.00176 0.00012
F32 -0.00771 0.00175 -0.00436
F33 -0.00238 -0.00161 0.00205
F34 -0.00024 0.00042 0.00021
F35 -0.02564 -0.01815 -0.03181
F36 -0.00152 -0.00125 -0.00270
Na1 -0.00649 -0.00931 -0.00214
Na2 -0.00096 -0.00048 -0.00110
Na3 -0.00035 -0.00084 0.00033
Na4 -0.00276 0.00391 0.00125
Si1 -0.05393 -0.01327 -0.01837
Mn1 -0.00138 -0.00169 0.00104
Se1 0.00538 -0.00460 -0.00130
Pt1 0.00044 0.00037 -0.00060
Pt2 -0.00159 0.00269 0.00611
Pb1 -0.00185 -0.00237 -0.00201
Pb2 0.01733 0.00320 -0.00236
Pb3 0.00350 0.00042 -0.00386
Pb4 -0.00194 -0.00049 0.00141

F10 moved by -0.00401 0.01445 0.00000
C1 0.00370 -0.00152 0.00171
F1 0.00263 0.00039 0.00097
F2 -0.03109 0.00903 0.02673
F3 0.00000 0.00037 -0.00168
F4 -0.00336 -0.00012 0.00242
F5 -0.00014 0.00071 0.00068
F6 -0.00127 0.00060 0.00038
F7 0.00300 0.00161 -0.00011
F8 -0.00097 -0.00034 -0.00026
F9 -0.00211 -0.00034 0.00033
F10 -0.00438 -0.16154 -0.12526
F11 0.00033 0.00031 0.00022
F12 -0.00094 -0.00279 0.00123
F13 -0.00052 -0.01399 -0.01318
F14 -0.00076 0.00101 0.00066
F15 -0.00053 0.00052 -0.00045
F16 -0.00043 0.00086 0.00017
F17 -0.00059 0.00183 -0.00231
F18 -0.00168 0.00224 -0.00102
F19 -0.00011 -0.00085 -0.00140
F20 -0.00250 0.00358 0.00090
F21 -0.00210 -0.00113 0.00125
F22 0.01249 0.06255 0.01072
F23 0.00022 -0.00159 0.00053
F24 0.00495 0.00037 0.00392
F25 0.00074 0.00024 -0.00064
F26 0.00165 0.00398 0.00022
F27 -0.00050 0.00121 0.00047
F28 -0.00352 0.00517 0.00252
F29 0.00268 0.00011 0.01108
F30 0.00039 -0.00020 -0.00121
F31 0.00201 0.00500 -0.00093
F32 -0.00229 -0.00094 0.00036
F33 -0.00140 -0.00072 0.00063
F34 -0.00099 0.00388 -0.00186
F35 0.01539 -0.00925 0.00038
F36 -0.00137 -0.00107 -0.00291
Na1 0.00558 0.01342 0.00287
Na2 -0.00069 0.00025 -0.00096
Na3 0.00012 -0.00095 0.00106
Na4 -0.00307 0.00051 -0.00084
Si1 -0.00406 0.09563 0.08255
Mn1 -0.00005 -0.00712 0.00131
Se1 0.00831 -0.00621 -0.00109
Pt1 -0.00105 -0.00207 0.00149
Pt2 -0.00302 0.00375 0.00046
Pb1 0.00184 -0.00579 0.00485
Pb2 0.00760 0.00192 0.00045
Pb3 0.00368 0.00019 -0.00527
Pb4 -0.00187 -0.00270 -0.00214

F10 moved by 0.00401 -0.01445 0.00000
C1 0.00373 -0.00156 -0.00022
F1 0.00243 -0.00017 -0.00023
F2 0.01300 -0.00866 -0.02771
F3 -0.00037 0.00047 0.00048
F4 0.00137 -0.00176 0.00047
F5 0.00062 -0.00113 -0.00130
F6 0.00055 -0.00248 0.00036
F7 0.00274 -0.00059 0.00009
F8 -0.00090 -0.00018 0.00025
F9 -0.00330 -0.00066 0.00116
F10 0.00103 0.15704 0.11094
F11 0.00045 -0.00027 0.00043
F12 -0.00091 -0.00310 0.00004
F13 -0.00369 -0.00424 0.02942
F14 -0.00061 -0.00006 0.00000
F15 -0.00056 0.00061 -0.00011
F16 -0.00170 0.00184 -0.00029
F17 0.00084 -0.00121 0.00037
F18 -0.00197 0.00132 -0.00154
F19 0.00168 -0.00366 -0.00292
F20 0.00077 0.00101 -0.00015
F21 -0.00024 -0.00123 -0.00086
F22 -0.00930 -0.04641 -0.02522
F23 0.00138 -0.00160 0.00107
F24 0.00208 -0.00053 -0.00388
F25 0.00115 0.00183 0.00007
F26 0.00096 0.00174 -0.00082
F27 -0.00036 0.00133 0.00099
F28 0.00515 -0.00279 -0.00205
F29 0.00056 0.00283 0.00221
F30 -0.00108 -0.00198 -0.00164
F31 0.00204 -0.00319 0.00115
F32 0.00097 0.00266 0.00344
F33 -0.00277 -0.00255 0.00324
F34 0.00000 -0.00169 0.00146
F35 0.01154 0.00743 -0.00259
F36 -0.00134 -0.00105 -0.00270
Na1 -0.00605 -0.01389 -0.00294
Na2 -0.00133 -0.00109 0.00097
Na3 -0.00058 0.00015 -0.00117
Na4 -0.00230 0.00627 0.00212
Si1 -0.00888 -0.09493 -0.08080
Mn1 -0.00249 0.00346 0.00033
Se1 -0.00489 0.00582 0.00126
Pt1 0.00059 0.00124 -0.00213
Pt2 0.00076 -0.00005 0.00338
Pb1 -0.00298 0.00354 -0.00728
Pb2 0.00192 0.00105 -0.00233
Pb3 0.00228 0.00105 0.00266
Pb4 -0.00204 -0.00001 0.00250

F10 moved by -0.00371 -0.00653 0.01298
C1 0.00495 0.00073 -0.00057
F1 0.00234 0.00057 0.00181
F2 -0.02830 0.01980 0.01521
F3 -0.00010 0.00050 0.00168
F4 -0.00373 0.00246 0.00125
F5 -0.00068 0.00111 0.00082
F6 -0.00044 -0.00027 0.00066
F7 0.00312 -0.00012 -0.00018
F8 -0.00136 -0.00093 0.00070
F9 -0.00377 -0.00218 0.00123
F10 0.00164 -0.03376 -0.20646
F11 -0.00049 0.00004 -0.00049
F12 -0.00022 -0.00165 0.00124
F13 0.00297 -0.01742 0.06363
F14 -0.00081 -0.00003 0.00085
F15 -0.00075 0.00034 -0.00002
F16 -0.00003 0.00049 0.00079
F17 0.00028 -0.00093 0.00095
F18 -0.00188 0.00122 -0.00052
F19 0.00128 -0.00217 -0.00310
F20 -0.00055 0.00196 -0.00147
F21 -0.00205 -0.00083 0.00098
F22 0.00115 -0.00824 -0.02100
F23 0.00157 -0.00168 0.00059
F24 0.00556 0.00258 0.00505
F25 0.00165 0.00094 0.00054
F26 0.00096 0.00236 -0.00021
F27 -0.00076 0.00099 0.00101
F28 0.00015 0.00211 -0.00013
F29 0.00307 0.00586 0.00821
F30 -0.00064 -0.00125 -0.00148
F31 0.00173 0.00075 -0.00079
F32 0.00360 0.00094 0.00335
F33 -0.00280 -0.00151 0.00234
F34 -0.00047 0.00004 -0.00027
F35 0.02261 0.00645 -0.00403
F36 -0.00148 -0.00199 -0.00284
Na1 -0.00521 -0.00948 0.00045
Na2 0.00044 -0.00066 -0.00295
Na3 -0.00165 0.00239 -0.00246
Na4 -0.00271 0.00359 0.00132
Si1 -0.00421 0.02864 0.14390
Mn1 -0.00121 -0.00062 0.00102
Se1 0.00379 -0.00373 0.00344
Pt1 0.00088 0.00162 -0.00184
Pt2 -0.00487 0.00113 -0.00279
Pb1 -0.00259 0.00435 -0.00356
Pb2 0.00711 0.00021 0.00359
Pb3 0.00514 -0.00159 -0.00668
Pb4 -0.00230 -0.00315 -0.00282

F10 moved by 0.00371 0.00653 -0.01298
C1 0.00247 -0.00382 0.00200
F1 0.00272 -0.00035 -0.00106
F2 0.01008 -0.01980 -0.01571
F3 -0.00027 0.00033 -0.00292
F4 0.00172 -0.00426 0.00161
F5 0.00116 -0.00153 -0.00146
F6 -0.00027 -0.00163 0.00009
F7 0.00262 0.00114 0.00017
F8 -0.00051 0.00040 -0.00069
F9 -0.00167 0.00113 0.00026
F10 -0.00413 0.03174 0.19408
F11 0.00127 0.00001 0.00114
F12 -0.00163 -0.00423 0.00003
F13 -0.00749 -0.00018 -0.04990
F14 -0.00056 0.00099 -0.00016
F15 -0.00034 0.00079 -0.00053
F16 -0.00210 0.00221 -0.00091
F17 -0.00002 0.00155 -0.00289
F18 -0.00175 0.00234 -0.00205
F19 0.00027 -0.00235 -0.00122
F20 -0.00112 0.00259 0.00220
F21 -0.00029 -0.00153 -0.00059
F22 0.00266 0.02672 0.00709
F23 0.00003 -0.00151 0.00100
F24 0.00149 -0.00265 -0.00494
F25 0.00026 0.00113 -0.00109
F26 0.00164 0.00334 -0.00040
F27 -0.00008 0.00156 0.00046
F28 0.00160 0.00013 0.00051
F29 0.00017 -0.00299 0.00510
F30 -0.00006 -0.00094 -0.00137
F31 0.00232 0.00105 0.00097
F32 -0.00487 0.00078 0.00042
F33 -0.00135 -0.00176 0.00150
F34 -0.00052 0.00212 -0.00010
F35 0.00420 -0.00839 0.00185
F36 -0.00123 -0.00013 -0.00276
Na1 0.00410 0.00807 -0.00068
Na2 -0.00243 -0.00019 0.00292
Na3 0.00121 -0.00323 0.00235
Na4 -0.00267 0.00317 -0.00007
Si1 -0.00913 -0.03181 -0.14253
Mn1 -0.00134 -0.00303 0.00057
Se1 -0.00050 0.00329 -0.00320
Pt1 -0.00133 -0.00241 0.00126
Pt2 0.00256 0.00253 0.00659
Pb1 0.00145 -0.00649 0.00121
Pb2 0.00242 0.00278 -0.00545
Pb3 0.00079 0.00286 0.00406
Pb4 -0.00159 0.00045 0.00320

F11 moved by 0.01500 0.00002 0.00001
C1 0.00838 0.00013 -0.00843
F1 0.00303 -0.00070 -0.00102
F2 -0.00844 0.00078 0.00017
F3 -0.00002 0.00069 -0.00123
F4 -0.00256 -0.01874 0.00158
F5 0.00214 0.00013 0.00592
F6 0.00084 -0.00309 0.00205
F7 0.00530 0.00191 -0.00084
F8 -0.00380 -0.00094 0.00650
F9 -0.00375 -0.00175 0.00081
F10 0.00059 -0.00249 -0.00950
F11 -0.24172 -0.01965 -0.04745
F12 -0.00341 -0.00259 -0.00286
F13 -0.00096 -0.00886 0.00787
F14 -0.00040 0.00025 0.00109
F15 -0.00351 0.00079 0.00125
F16 -0.00146 0.00128 0.00012
F17 0.00089 0.00154 0.00073
F18 -0.00557 0.00369 -0.00104
F19 0.00195 -0.00252 -0.00337
F20 0.03602 -0.00288 -0.01807
F21 -0.00130 -0.00073 0.00105
F22 0.00201 0.00977 -0.00739
F23 0.00051 -0.00119 0.00041
F24 0.00583 -0.00039 -0.00074
F25 0.00170 0.00259 0.00054
F26 0.00509 -0.00125 -0.00412
F27 0.00035 0.00137 0.00296
F28 0.05493 0.00249 -0.00754
F29 0.00189 0.00136 0.00688
F30 -0.00007 -0.00153 -0.00119
F31 0.00181 0.01625 -0.00684
F32 -0.00062 0.00632 -0.00212
F33 -0.00239 -0.00240 0.00115
F34 0.00667 -0.00541 0.00560
F35 0.01339 -0.00204 -0.00154
F36 -0.00198 -0.00110 -0.00168
Na1 0.01308 0.00398 0.00014
Na2 -0.00165 0.00171 -0.00242
Na3 -0.00074 -0.00061 0.00066
Na4 -0.00120 0.00363 0.00189
Si1 -0.00958 0.00001 0.00335
Mn1 -0.00785 0.00295 -0.00209
Se1 0.13231 0.02263 0.07883
Pt1 0.00333 0.00458 0.00371
Pt2 -0.00334 -0.00049 0.00848
Pb1 -0.00233 -0.00814 -0.00368
Pb2 0.00766 0.00086 -0.00102
Pb3 0.00605 -0.00027 -0.00557
Pb4 -0.00715 -0.00192 -0.00205

F11 moved by -0.01500 -0.00002 -0.00001
C1 -0.00092 -0.00323 0.00973
F1 0.00203 0.00092 0.00176
F2 -0.00998 -0.00044 -0.00065
F3 -0.00035 0.00015 0.00001
F4 0.00064 0.01684 0.00135
F5 -0.00164 -0.00057 -0.00653
F6 -0.00157 0.00124 -0.00134
F7 0.00042 -0.00089 0.00082
F8 0.00196 0.00045 -0.00633
F9 -0.00165 0.00075 0.00068
F10 -0.00429 -0.00372 -0.00947
F11 0.23023 0.01893 0.04380
F12 0.00158 -0.00328 0.00402
F13 -0.00331 -0.00913 0.00807
F14 -0.00097 0.00070 -0.00044
F15 0.00239 0.00035 -0.00179
F16 -0.00068 0.00142 -0.00025
F17 -0.00063 -0.00090 -0.00267
F18 0.00191 -0.00015 -0.00157
F19 -0.00039 -0.00200 -0.00093
F20 -0.03598 0.00717 0.01792
F21 -0.00106 -0.00163 -0.00067
F22 0.00172 0.00831 -0.00642
F23 0.00109 -0.00199 0.00119
F24 0.00118 0.00022 0.00076
F25 0.00020 -0.00051 -0.00111
F26 -0.00251 0.00703 0.00357
F27 -0.00118 0.00118 -0.00145
F28 -0.05252 -0.00015 0.00789
F29 0.00135 0.00152 0.00638
F30 -0.00061 -0.00064 -0.00166
F31 0.00228 -0.01439 0.00708
F32 -0.00063 -0.00458 0.00592
F33 -0.00177 -0.00088 0.00269
F34 -0.00774 0.00768 -0.00608
F35 0.01306 0.00000 -0.00094
F36 -0.00073 -0.00100 -0.00390
Na1 -0.01708 -0.00593 -0.00041
Na2 -0.00036 -0.00255 0.00243
Na3 0.00029 -0.00022 -0.00074
Na4 -0.00415 0.00319 -0.00065
Si1 -0.00219 0.00158 0.00286
Mn1 0.00530 -0.00665 0.00373
Se1 -0.11627 -0.02175 -0.07357
Pt1 -0.00386 -0.00538 -0.00429
Pt2 0.00103 0.00415 -0.00464
Pb1 0.00122 0.00592 0.00130
Pb2 0.00191 0.00211 -0.00092
Pb3 -0.00009 0.00151 0.00298
Pb4 0.00323 -0.00078 0.00242

F11 moved by -0.00401 0.01445 0.00000
C1 0.00356 0.00266 -0.00018
F1 0.00282 -0.00024 -0.00069
F2 -0.00920 0.00041 -0.00005
F3 -0.00036 0.00034 0.00015
F4 -0.01228 -0.00702 -0.00548
F5 -0.00003 -0.00054 -0.00113
F6 -0.00089 -0.00008 -0.00030
F7 0.00216 -0.00011 -0.00004
F8 -0.00066 -0.00024 0.00692
F9 -0.00217 0.00062 0.00090
F10 -0.00210 -0.00285 -0.00914
F11 0.04490 -0.02956 0.00066
F12 -0.00059 -0.00389 -0.00066
F13 -0.00235 -0.00902 0.00830
F14 -0.00070 0.00038 -0.00021
F15 -0.00043 0.00015 -0.00008
F16 -0.00118 0.00159 -0.00030
F17 0.00007 -0.00001 -0.00085
F18 -0.00053 0.00196 -0.00039
F19 0.00089 -0.00156 -0.00208
F20 -0.01972 -0.00250 0.00643
F21 -0.00119 -0.00100 0.00057
F22 0.00188 0.00967 -0.00708
F23 0.00043 -0.00102 0.00069
F24 0.00330 -0.00033 -0.00007
F25 0.00113 0.00153 -0.00018
F26 -0.00107 0.00515 0.00231
F27 -0.00015 0.00077 0.00143
F28 -0.00405 0.00102 0.00024
F29 0.00158 0.00166 0.00681
F30 -0.00040 -0.00037 -0.00138
F31 0.01360 -0.00128 0.00767
F32 0.00140 0.00554 -0.00127
F33 -0.00261 -0.00022 0.00215
F34 -0.00391 0.00332 -0.00312
F35 0.01300 -0.00055 -0.00105
F36 -0.00131 -0.00250 -0.00351
Na1 -0.00109 -0.00086 -0.00029
Na2 -0.00072 -0.00102 0.00101
Na3 0.00007 -0.00033 -0.00035
Na4 -0.00331 0.00266 0.00152
Si1 -0.00536 -0.00053 0.00237
Mn1 0.00060 -0.00393 0.00276
Se1 -0.01633 0.03905 -0.00938
Pt1 0.00003 -0.00500 -0.00330
Pt2 -0.00208 0.00223 0.00498
Pb1 -0.00129 -0.00225 -0.00196
Pb2 0.00507 -0.00232 -0.00170
Pb3 0.00250 0.00095 -0.00141
Pb4 -0.00098 -0.00056 -0.00030

F11 moved by 0.00401 -0.01445 0.00000
C1 0.00385 -0.00574 0.00166
F1 0.00223 0.00046 0.00144
F2 -0.00925 -0.00006 -0.00043
F3 -0.00001 0.00049 -0.00135
F4 0.01096 0.00510 0.00870
F5 0.00050 0.00011 0.00042
F6 0.00018 -0.00179 0.00102
F7 0.00356 0.00111 0.00003
F8 -0.00122 -0.00025 -0.00701
F9 -0.00325 -0.00163 0.00059
F10 -0.00160 -0.00331 -0.00982
F11 -0.04410 0.02947 0.00038
F12 -0.00126 -0.00198 0.00190
F13 -0.00194 -0.00896 0.00765
F14 -0.00068 0.00057 0.00087
F15 -0.00065 0.00098 -0.00048
F16 -0.00097 0.00112 0.00017
F17 0.00018 0.00061 -0.00111
F18 -0.00306 0.00162 -0.00214
F19 0.00066 -0.00297 -0.00224
F20 0.01821 0.00728 -0.00579
F21 -0.00116 -0.00136 -0.00022
F22 0.00186 0.00844 -0.00672
F23 0.00117 -0.00217 0.00092
F24 0.00369 0.00019 0.00006
F25 0.00076 0.00055 -0.00039
F26 0.00359 0.00059 -0.00285
F27 -0.00071 0.00178 0.00002
F28 0.00522 0.00123 0.00028
F29 0.00167 0.00124 0.00644
F30 -0.00030 -0.00183 -0.00148
F31 -0.00919 0.00319 -0.00741
F32 -0.00278 -0.00398 0.00519
F33 -0.00156 -0.00303 0.00173
F34 0.00282 -0.00112 0.00269
F35 0.01349 -0.00147 -0.00143
F36 -0.00140 0.00037 -0.00211
Na1 0.00028 -0.00056 -0.00016
Na2 -0.00130 0.00015 -0.00100
Na3 -0.00052 -0.00049 0.00025
Na4 -0.00208 0.00411 -0.00025
Si1 -0.00641 0.00205 0.00381
Mn1 -0.00311 0.00027 -0.00113
Se1 0.01897 -0.03958 0.00886
Pt1 -0.00048 0.00414 0.00260
Pt2 -0.00014 0.00139 -0.00118
Pb1 0.00015 0.00008 -0.00044
Pb2 0.00451 0.00536 -0.00018
Pb3 0.00341 0.00032 -0.00114
Pb4 -0.00288 -0.00211 0.00074

F11 moved by -0.00371 -0.00653 0.01298
C1 0.00375 -0.00231 -0.00545
F1 0.00208 0.00016 0.00197
F2 -0.00918 0.00029 -0.00028
F3 -0.00010 0.00064 -0.00067
F4 0.00458 0.00192 0.00282
F5 0.00011 -0.00001 0.00014
F6 0.00009 -0.00179 0.00114
F7 0.00221 -0.00016 0.00031
F8 -0.00043 0.00389 0.00931
F9 -0.00232 -0.00028 0.00078
F10 -0.00230 -0.00341 -0.01035
F11 0.02792 0.00982 -0.05029
F12 -0.00067 -0.00456 0.00955
F13 -0.00234 -0.00837 0.00786
F14 -0.00061 0.00038 0.00084
F15 -0.00136 0.00083 0.00054
F16 -0.00055 0.00079 0.00044
F17 -0.00005 0.00086 -0.00090
F18 -0.00140 0.00201 -0.00133
F19 0.00074 -0.00267 -0.00250
F20 -0.03436 0.00730 0.00225
F21 -0.00117 -0.00079 0.00078
F22 0.00173 0.00885 -0.00703
F23 0.00072 -0.00170 0.00067
F24 0.00338 -0.00023 0.00066
F25 0.00002 -0.00070 -0.00035
F26 0.00058 0.00469 0.00029
F27 0.00057 0.00157 0.00242
F28 0.00903 0.00072 -0.00224
F29 0.00163 0.00168 0.00710
F30 -0.00057 -0.00178 -0.00144
F31 -0.00892 0.00107 -0.00947
F32 -0.00210 -0.00477 0.00410
F33 -0.00184 -0.00202 0.00135
F34 0.00167 -0.00017 0.00087
F35 0.01308 -0.00043 -0.00133
F36 -0.00126 -0.00038 -0.00098
Na1 -0.01246 -0.00260 0.00075
Na2 -0.00112 -0.00008 -0.00050
Na3 0.00002 -0.00030 -0.00096
Na4 -0.00222 0.00498 -0.00039
Si1 -0.00507 0.00017 0.00381
Mn1 -0.00131 0.00041 -0.00030
Se1 0.01443 -0.01706 0.04136
Pt1 -0.00119 -0.00172 0.00069
Pt2 0.00124 0.00586 -0.00273
Pb1 0.00036 0.00026 0.00065
Pb2 0.00401 0.00186 0.00047
Pb3 0.00211 -0.00045 -0.00312
Pb4 -0.00120 -0.00227 -0.00134

F11 moved by 0.00371 0.00653 -0.01298
C1 0.00367 -0.00073 0.00700
F1 0.00297 0.00007 -0.00122
F2 -0.00926 0.00006 -0.00019
F3 -0.00027 0.00020 -0.00054
F4 -0.00635 -0.00366 0.00010
F5 0.00036 -0.00043 -0.00085
F6 -0.00080 -0.00010 -0.00040
F7 0.00353 0.00117 -0.00032
F8 -0.00148 -0.00459 -0.00951
F9 -0.00310 -0.00073 0.00071
F10 -0.00140 -0.00275 -0.00861
F11 -0.02677 -0.00935 0.05183
F12 -0.00118 -0.00139 -0.00788
F13 -0.00195 -0.00962 0.00809
F14 -0.00077 0.00057 -0.00018
F15 0.00028 0.00030 -0.00110
F16 -0.00159 0.00191 -0.00057
F17 0.00030 -0.00026 -0.00106
F18 -0.00221 0.00153 -0.00124
F19 0.00081 -0.00186 -0.00182
F20 0.03344 -0.00309 -0.00161
F21 -0.00117 -0.00158 -0.00042
F22 0.00201 0.00926 -0.00677
F23 0.00090 -0.00150 0.00094
F24 0.00360 0.00009 -0.00067
F25 0.00186 0.00275 -0.00023
F26 0.00200 0.00103 -0.00090
F27 -0.00144 0.00096 -0.00098
F28 -0.00780 0.00153 0.00278
F29 0.00161 0.00121 0.00616
F30 -0.00014 -0.00042 -0.00142
F31 0.01329 0.00096 0.00984
F32 0.00075 0.00630 -0.00023
F33 -0.00232 -0.00125 0.00252
F34 -0.00272 0.00236 -0.00126
F35 0.01340 -0.00159 -0.00114
F36 -0.00145 -0.00175 -0.00472
Na1 0.01127 0.00121 -0.00133
Na2 -0.00089 -0.00078 0.00054
Na3 -0.00047 -0.00052 0.00086
Na4 -0.00316 0.00178 0.00166
Si1 -0.00669 0.00136 0.00237
Mn1 -0.00121 -0.00405 0.00191
Se1 -0.01199 0.01656 -0.04227
Pt1 0.00071 0.00090 -0.00133
Pt2 -0.00342 -0.00214 0.00652
Pb1 -0.00149 -0.00243 -0.00305
Pb2 0.00555 0.00117 -0.00238
Pb3 0.00378 0.00171 0.00058
Pb4 -0.00265 -0.00041 0.00178

F12 moved by 0.01500 0.00002 0.00001
C1 0.00257 -0.00370 0.00292
F1 0.00405 0.00229 -0.00139
F2 -0.00989 0.00013 0.00187
F3 -0.00075 0.00089 -0.00089
F4 0.00111 -0.00166 -0.00147
F5 0.01126 0.00287 0.00231
F6 0.00057 -0.00256 0.00246
F7 0.00271 0.00037 -0.00020
F8 -0.00070 0.00037 -0.00083
F9 -0.00231 -0.00015 0.00093
F10 -0.00162 -0.00303 -0.00857
F11 -0.00214 -0.00034 -0.00023
F12 -0.11155 -0.11803 0.00711
F13 -0.00255 -0.00890 0.00840
F14 -0.00049 0.00003 -0.00020
F15 -0.00019 0.00085 -0.00083
F16 -0.00877 -0.00391 -0.00078
F17 0.00209 0.00126 -0.00170
F18 -0.00212 0.00447 -0.00247
F19 0.00049 -0.00206 -0.00119
F20 -0.00058 0.00215 -0.00135
F21 0.00500 -0.00189 0.00144
F22 0.00194 0.00849 -0.00608
F23 -0.00064 -0.00104 0.00096
F24 0.00614 0.00368 -0.00105
F25 0.00040 0.02914 0.00215
F26 0.00185 0.00150 0.00014
F27 0.00022 0.00252 0.00024
F28 0.00491 0.00132 0.00025
F29 0.00055 0.00076 0.00687
F30 0.00011 -0.00112 -0.00134
F31 0.00304 0.00615 -0.00115
F32 -0.00243 -0.00078 0.00503
F33 -0.00208 -0.00163 0.00203
F34 -0.00022 0.00075 0.00005
F35 0.01331 -0.00124 -0.00106
F36 -0.00118 -0.00036 -0.00300
Na1 -0.00106 -0.00020 -0.00179
Na2 -0.00423 0.00232 -0.00019
Na3 0.00023 -0.00082 0.00062
Na4 -0.00233 0.00344 0.00146
Si1 -0.00471 0.00130 0.00129
Mn1 -0.00270 -0.00019 -0.00037
Se1 -0.00049 -0.00504 0.00553
Pt1 0.00246 -0.00186 0.00030
Pt2 0.10681 0.08916 -0.00424
Pb1 -0.00250 -0.00776 -0.00633
Pb2 0.00513 0.00197 -0.00295
Pb3 0.00038 0.00029 -0.00464
Pb4 -0.00917 -0.00019 0.00192

F12 moved by -0.01500 -0.00002 -0.00001
C1 0.00485 0.00058 -0.00145
F1 0.00101 -0.00214 0.00218
F2 -0.00856 0.00021 -0.00232
F3 0.00039 -0.00004 -0.00034
F4 -0.00303 -0.00023 0.00426
F5 -0.01045 -0.00323 -0.00287
F6 -0.00128 0.00066 -0.00171
F7 0.00302 0.00064 0.00018
F8 -0.00117 -0.00089 0.00082
F9 -0.00310 -0.00087 0.00057
F10 -0.00206 -0.00313 -0.01038
F11 0.00286 0.00036 0.00095
F12 0.11142 0.11742 -0.00615
F13 -0.00173 -0.00909 0.00755
F14 -0.00089 0.00092 0.00087
F15 -0.00090 0.00029 0.00027
F16 0.00667 0.00660 0.00070
F17 -0.00186 -0.00061 -0.00027
F18 -0.00154 -0.00088 -0.00011
F19 0.00107 -0.00247 -0.00313
F20 -0.00110 0.00240 0.00207
F21 -0.00736 -0.00048 -0.00105
F22 0.00180 0.00961 -0.00773
F23 0.00224 -0.00214 0.00065
F24 0.00064 -0.00412 0.00102
F25 0.00164 -0.02752 -0.00270
F26 0.00076 0.00423 -0.00075
F27 -0.00106 0.00004 0.00122
F28 -0.00312 0.00093 0.00016
F29 0.00269 0.00212 0.00640
F30 -0.00080 -0.00108 -0.00151
F31 0.00102 -0.00429 0.00133
F32 0.00113 0.00257 -0.00120
F33 -0.00209 -0.00165 0.00184
F34 -0.00078 0.00141 -0.00042
F35 0.01316 -0.00078 -0.00141
F36 -0.00154 -0.00174 -0.00260
Na1 -0.00007 -0.00122 0.00136
Na2 0.00219 -0.00313 0.00020
Na3 -0.00068 -0.00002 -0.00071
Na4 -0.00305 0.00334 -0.00018
Si1 -0.00706 0.00025 0.00488
Mn1 0.00015 -0.00343 0.00198
Se1 0.00389 0.00462 -0.00534
Pt1 -0.00290 0.00106 -0.00093
Pt2 -0.11111 -0.09026 0.00819
Pb1 0.00136 0.00551 0.00394
Pb2 0.00445 0.00107 0.00101
Pb3 0.00564 0.00108 0.00209
Pb4 0.00518 -0.00250 -0.00149

F12 moved by -0.00401 0.01445 0.00000
C1 0.00255 -0.00477 0.00339
F1 0.00201 -0.00447 -0.00190
F2 -0.00994 0.00019 0.00257
F3 -0.00055 0.00146 -0.00102
F4 -0.00281 -0.00297 0.00416
F5 -0.00049 -0.00370 -0.00182
F6 -0.00034 -0.00321 0.00075
F7 0.00240 0.00023 -0.00037
F8 -0.00067 0.00065 -0.00103
F9 -0.00107 0.00193 0.00142
F10 -0.00174 -0.00290 -0.00814
F11 0.00139 -0.00076 -0.00160
F12 -0.08087 -0.18650 0.00881
F13 -0.00258 -0.00849 0.00864
F14 -0.00058 0.00000 -0.00096
F15 -0.00020 0.00110 -0.00085
F16 0.00050 0.00470 -0.00038
F17 0.00014 0.00367 -0.00403
F18 -0.00119 0.00656 -0.00297
F19 0.00038 -0.00225 -0.00163
F20 -0.00053 0.00193 -0.00025
F21 0.00455 -0.00166 0.00566
F22 0.00194 0.00831 -0.00574
F23 -0.00148 -0.00021 0.00103
F24 0.00342 -0.00892 0.00079
F25 0.02408 0.01960 0.00297
F26 0.00005 0.00687 -0.00160
F27 0.00023 0.00292 0.00004
F28 0.00267 0.00093 0.00013
F29 0.00111 0.00125 0.00776
F30 -0.00047 -0.00161 -0.00128
F31 0.00308 0.00373 0.00021
F32 -0.00174 0.00104 0.00430
F33 -0.00196 -0.00143 0.00147
F34 -0.00042 0.00099 -0.00035
F35 0.01314 -0.00100 -0.00050
F36 -0.00119 -0.00010 -0.00299
Na1 0.00018 0.00062 0.00034
Na2 -0.00085 0.00033 -0.00004
Na3 0.00049 -0.00175 0.00089
Na4 -0.00262 0.00390 0.00132
Si1 -0.00467 0.00027 -0.00082
Mn1 -0.00135 -0.00022 0.00145
Se1 -0.00198 0.00287 0.00179
Pt1 0.00104 -0.00835 0.00124
Pt2 0.05568 0.17171 -0.00546
Pb1 -0.00244 -0.01029 -0.00615
Pb2 0.00532 0.00162 -0.00510
Pb3 -0.00362 0.00613 -0.00509
Pb4 0.00197 0.00004 0.00093

F12 moved by 0.00401 -0.01445 0.00000
C1 0.00487 0.00165 -0.00195
F1 0.00319 0.00485 0.00261
F2 -0.00850 0.00016 -0.00302
F3 0.00018 -0.00062 -0.00020
F4 0.00089 0.00109 -0.00132
F5 0.00087 0.00321 0.00112
F6 -0.00037 0.00130 -0.00002
F7 0.00333 0.00079 0.00036
F8 -0.00119 -0.00117 0.00104
F9 -0.00435 -0.00293 0.00007
F10 -0.00194 -0.00326 -0.01081
F11 -0.00062 0.00077 0.00229
F12 0.08591 0.18975 -0.00785
F13 -0.00171 -0.00949 0.00731
F14 -0.00079 0.00096 0.00162
F15 -0.00089 0.00004 0.00030
F16 -0.00274 -0.00220 0.00028
F17 0.00012 -0.00304 0.00207
F18 -0.00239 -0.00285 0.00037
F19 0.00118 -0.00229 -0.00270
F20 -0.00115 0.00264 0.00103
F21 -0.00683 -0.00071 -0.00524
F22 0.00180 0.00979 -0.00807
F23 0.00308 -0.00297 0.00057
F24 0.00365 0.00891 -0.00083
F25 -0.02281 -0.01775 -0.00355
F26 0.00250 -0.00110 0.00095
F27 -0.00108 -0.00036 0.00143
F28 -0.00097 0.00131 0.00027
F29 0.00213 0.00164 0.00551
F30 -0.00023 -0.00059 -0.00158
F31 0.00097 -0.00198 0.00001
F32 0.00047 0.00072 -0.00046
F33 -0.00220 -0.00184 0.00238
F34 -0.00057 0.00117 -0.00002
F35 0.01334 -0.00102 -0.00198
F36 -0.00152 -0.00200 -0.00261
Na1 -0.00131 -0.00203 -0.00077
Na2 -0.00115 -0.00120 0.00005
Na3 -0.00094 0.00091 -0.00100
Na4 -0.00275 0.00289 -0.00004
Si1 -0.00709 0.00126 0.00698
Mn1 -0.00119 -0.00341 0.00018
Se1 0.00536 -0.00319 -0.00167
Pt1 -0.00148 0.00748 -0.00183
Pt2 -0.06436 -0.17753 0.00960
Pb1 0.00130 0.00813 0.00384
Pb2 0.00425 0.00140 0.00317
Pb3 0.00956 -0.00464 0.00256
Pb4 -0.00583 -0.00266 -0.00051

F12 moved by -0.00371 -0.00653 0.01298
C1 0.00392 0.00007 -0.00265
F1 -0.00319 -0.00760 0.00146
F2 -0.00889 0.00030 -0.00085
F3 0.00008 0.00008 -0.00090
F4 -0.00300 0.00084 0.00284
F5 -0.00214 -0.00042 -0.00188
F6 0.00084 -0.00070 0.00163
F7 0.00283 0.00030 0.00048
F8 -0.00111 -0.00090 0.00127
F9 -0.00384 -0.00185 0.00027
F10 -0.00198 -0.00266 -0.00955
F11 -0.00209 -0.00145 0.00812
F12 0.08503 0.13690 -0.05217
F13 -0.00209 -0.00888 0.00806
F14 -0.00077 0.00066 0.00102
F15 -0.00076 0.00033 0.00031
F16 -0.00073 0.00043 -0.00015
F17 -0.00010 -0.00036 -0.00105
F18 -0.00252 -0.00175 -0.00108
F19 0.00106 -0.00238 -0.00231
F20 -0.00184 0.00271 0.00281
F21 -0.00268 -0.00126 -0.00003
F22 0.00168 0.00949 -0.00723
F23 0.00224 -0.00232 0.00072
F24 0.00352 0.00454 -0.00076
F25 -0.00889 -0.01721 -0.01752
F26 0.00237 0.00006 -0.00024
F27 -0.00026 0.00090 0.00165
F28 -0.00442 0.00088 0.00025
F29 0.00212 0.00225 0.00690
F30 -0.00045 -0.00099 -0.00118
F31 0.00072 -0.00522 0.00163
F32 0.00327 0.00475 -0.00298
F33 -0.00197 -0.00194 0.00201
F34 -0.00016 0.00033 0.00065
F35 0.01308 -0.00064 -0.00108
F36 -0.00140 -0.00154 -0.00233
Na1 -0.00223 -0.00160 -0.00145
Na2 0.00017 -0.00170 0.00115
Na3 -0.00057 0.00022 -0.00070
Na4 -0.00267 0.00365 -0.00081
Si1 -0.00609 -0.00041 0.00261
Mn1 -0.00174 -0.00059 -0.00101
Se1 0.01149 0.00402 -0.00446
Pt1 -0.00136 0.00463 -0.00027
Pt2 -0.07521 -0.12042 0.05707
Pb1 0.00130 0.00537 0.00376
Pb2 0.00416 0.00078 -0.00085
Pb3 0.00645 0.00247 0.00691
Pb4 -0.00123 -0.00220 0.00189

F12 moved by 0.00371 0.00653 -0.01298
C1 0.00353 -0.00314 0.00417
F1 0.00788 0.00743 -0.00050
F2 -0.00954 0.00004 0.00035
F3 -0.00045 0.00075 -0.00031
F4 0.00108 -0.00276 0.00002
F5 0.00261 -0.00003 0.00126
F6 -0.00152 -0.00118 -0.00086
F7 0.00291 0.00072 -0.00050
F8 -0.00076 0.00037 -0.00129
F9 -0.00157 0.00085 0.00123
F10 -0.00170 -0.00351 -0.00941
F11 0.00293 0.00155 -0.00782
F12 -0.08375 -0.13755 0.05478
F13 -0.00219 -0.00911 0.00787
F14 -0.00060 0.00030 -0.00036
F15 -0.00034 0.00080 -0.00088
F16 -0.00141 0.00224 0.00002
F17 0.00035 0.00096 -0.00087
F18 -0.00110 0.00543 -0.00150
F19 0.00050 -0.00214 -0.00201
F20 0.00019 0.00183 -0.00212
F21 0.00026 -0.00109 0.00034
F22 0.00206 0.00862 -0.00658
F23 -0.00064 -0.00086 0.00088
F24 0.00352 -0.00461 0.00079
F25 0.01057 0.01899 0.01660
F26 0.00021 0.00567 -0.00036
F27 -0.00060 0.00163 -0.00021
F28 0.00628 0.00137 0.00015
F29 0.00112 0.00064 0.00636
F30 -0.00025 -0.00120 -0.00167
F31 0.00335 0.00711 -0.00146
F32 -0.00455 -0.00305 0.00678
F33 -0.00219 -0.00133 0.00186
F34 -0.00083 0.00184 -0.00103
F35 0.01339 -0.00139 -0.00141
F36 -0.00131 -0.00059 -0.00329
Na1 0.00113 0.00019 0.00104
Na2 -0.00218 0.00085 -0.00115
Na3 0.00012 -0.00104 0.00061
Na4 -0.00270 0.00312 0.00209
Si1 -0.00570 0.00196 0.00360
Mn1 -0.00081 -0.00305 0.00265
Se1 -0.00832 -0.00443 0.00460
Pt1 0.00093 -0.00548 -0.00036
Pt2 0.07022 0.11932 -0.05390
Pb1 -0.00245 -0.00760 -0.00616
Pb2 0.00542 0.00225 -0.00103
Pb3 -0.00043 -0.00121 -0.00958
Pb4 -0.00270 -0.00047 -0.00149

F13 moved by 0.01500 0.00002 0.00001
C1 -0.00455 -0.00401 0.00295
F1 0.00250 0.00036 0.00055
F2 0.01731 -0.03556 0.01610
F3 -0.00115 0.00040 0.00181
F4 -0.00085 -0.00119 0.00094
F5 0.00219 -0.00089 -0.00094
F6 -0.00027 -0.00191 0.00053
F7 0.00220 -0.00046 -0.00011
F8 0.00196 0.00091 -0.00129
F9 -0.00285 -0.00054 0.00057
F10 -0.01133 -0.00401 -0.00685
F11 0.00157 0.00014 0.00050
F12 -0.00134 -0.00351 0.00029
F13 -0.08851 -0.01936 0.01186
F14 -0.00097 0.00072 0.00037
F15 0.00290 0.00015 -0.00139
F16 -0.00098 0.00110 0.00008
F17 0.00070 0.00027 -0.00113
F18 -0.00211 0.00211 -0.00179
F19 0.00124 -0.00177 -0.00171
F20 -0.00003 0.00145 -0.00164
F21 0.00081 -0.00112 0.00067
F22 -0.00100 0.00958 -0.00744
F23 0.00073 -0.00146 0.00066
F24 0.00354 0.00008 0.00015
F25 0.00099 0.00095 -0.00037
F26 0.00127 0.00289 -0.00021
F27 0.00269 0.00228 0.00061
F28 0.00068 0.00103 -0.00008
F29 -0.00558 0.01176 0.00896
F30 -0.00007 -0.00077 -0.00133
F31 0.00203 0.00042 -0.00003
F32 -0.00055 0.00073 0.00198
F33 -0.00197 -0.00200 0.00252
F34 -0.00084 0.00249 -0.00016
F35 0.04851 0.02878 -0.02414
F36 -0.00061 -0.00030 -0.00287
Na1 -0.00013 -0.00156 -0.00201
Na2 -0.00090 -0.00038 0.00031
Na3 0.00476 -0.00606 0.00476
Na4 -0.00260 0.00300 0.00061
Si1 0.04095 0.01435 -0.00494
Mn1 -0.00027 -0.00201 0.00065
Se1 0.00025 0.00112 0.00246
Pt1 0.00043 -0.00040 -0.00111
Pt2 -0.00108 0.00200 0.00149
Pb1 -0.00047 -0.00089 -0.00091
Pb2 -0.00684 -0.00042 -0.00115
Pb3 0.00126 0.00410 0.00268
Pb4 -0.00369 -0.00263 -0.00149

F13 moved by -0.01500 -0.00002 -0.00001
C1 0.01194 0.00086 -0.00146
F1 0.00255 -0.00013 0.00020
F2 -0.03542 0.03507 -0.01619
F3 0.00080 0.00043 -0.00302
F4 -0.00110 -0.00068 0.00193
F5 -0.00167 0.00045 0.00029
F6 -0.00045 0.00002 0.00021
F7 0.00353 0.00148 0.00011
F8 -0.00373 -0.00141 0.00128
F9 -0.00256 -0.00047 0.00092
F10 0.00760 -0.00200 -0.01257
F11 -0.00078 -0.00009 0.00016
F12 -0.00052 -0.00239 0.00097
F13 0.08396 0.00152 0.00406
F14 -0.00040 0.00025 0.00030
F15 -0.00400 0.00099 0.00083
F16 -0.00117 0.00161 -0.00021
F17 -0.00044 0.00034 -0.00083
F18 -0.00153 0.00145 -0.00078
F19 0.00031 -0.00277 -0.00261
F20 -0.00166 0.00312 0.00243
F21 -0.00316 -0.00125 -0.00031
F22 0.00474 0.00858 -0.00640
F23 0.00087 -0.00173 0.00095
F24 0.00346 -0.00024 -0.00017
F25 0.00090 0.00112 -0.00021
F26 0.00133 0.00282 -0.00040
F27 -0.00349 0.00029 0.00082
F28 0.00107 0.00122 0.00047
F29 0.00897 -0.00849 0.00440
F30 -0.00062 -0.00143 -0.00152
F31 0.00202 0.00139 0.00024
F32 -0.00077 0.00098 0.00184
F33 -0.00219 -0.00128 0.00134
F34 -0.00016 -0.00031 -0.00020
F35 -0.02287 -0.03167 0.02235
F36 -0.00210 -0.00179 -0.00274
Na1 -0.00096 0.00016 0.00159
Na2 -0.00112 -0.00047 -0.00028
Na3 -0.00513 0.00538 -0.00497
Na4 -0.00277 0.00375 0.00066
Si1 -0.05232 -0.01208 0.01057
Mn1 -0.00228 -0.00165 0.00097
Se1 0.00302 -0.00151 -0.00231
Pt1 -0.00088 -0.00042 0.00050
Pt2 -0.00114 0.00165 0.00235
Pb1 -0.00065 -0.00135 -0.00145
Pb2 0.01644 0.00347 -0.00077
Pb3 0.00472 -0.00281 -0.00528
Pb4 -0.00025 -0.00004 0.00189

F13 moved by -0.00401 0.01445 0.00000
C1 0.00318 -0.00174 -0.00164
F1 0.00267 0.00132 0.00092
F2 -0.04776 0.03428 -0.01894
F3 -0.00011 -0.00163 -0.00511
F4 -0.00087 -0.00240 0.00183
F5 -0.00033 0.00131 0.00034
F6 -0.00231 0.00273 -0.00070
F7 0.00348 0.00509 0.00077
F8 -0.00076 -0.00110 0.00111
F9 -0.00248 -0.00042 0.00000
F10 0.00023 -0.00768 -0.02270
F11 0.00021 0.00000 0.00102
F12 -0.00073 -0.00226 0.00114
F13 0.01209 -0.25648 0.12000
F14 -0.00035 0.00371 0.00090
F15 -0.00166 0.00067 0.00032
F16 -0.00225 0.00272 -0.00129
F17 0.00007 -0.00057 -0.00092
F18 -0.00140 0.00143 -0.00071
F19 0.00020 0.00088 -0.00060
F20 -0.00183 0.00309 0.00366
F21 -0.00203 -0.00151 0.00091
F22 0.00277 0.01317 -0.01139
F23 0.00058 -0.00130 0.00020
F24 0.00283 0.00036 -0.00018
F25 0.00118 0.00152 -0.00079
F26 0.00102 0.00259 0.00021
F27 0.00064 0.00128 0.00085
F28 0.00074 0.00117 0.00111
F29 0.01238 0.05003 0.01998
F30 0.00152 0.00158 -0.00105
F31 0.00199 0.00207 0.00052
F32 -0.00084 0.00051 0.00114
F33 -0.00198 0.00007 -0.00034
F34 -0.00037 0.00635 -0.00027
F35 0.02800 0.00028 -0.00797
F36 -0.00138 -0.00057 -0.00241
Na1 -0.00157 0.00040 -0.00370
Na2 -0.00129 -0.00110 0.00090
Na3 -0.00562 0.01072 -0.00774
Na4 -0.00276 -0.00026 0.00103
Si1 -0.00714 0.14913 -0.06447
Mn1 -0.00137 -0.01515 0.00023
Se1 0.00249 -0.00028 -0.00466
Pt1 -0.00101 -0.00117 0.00401
Pt2 0.00020 0.00005 0.00287
Pb1 -0.00006 -0.00282 0.00105
Pb2 0.00821 -0.00155 0.00133
Pb3 0.00737 0.00133 -0.00772
Pb4 -0.00383 0.00016 -0.00311

F13 moved by 0.00401 -0.01445 0.00000
C1 0.00430 -0.00129 0.00308
F1 0.00239 -0.00111 -0.00021
F2 0.03066 -0.03497 0.01921
F3 -0.00024 0.00245 0.00399
F4 -0.00108 0.00053 0.00104
F5 0.00081 -0.00173 -0.00097
F6 0.00160 -0.00458 0.00141
F7 0.00226 -0.00400 -0.00077
F8 -0.00113 0.00056 -0.00109
F9 -0.00293 -0.00060 0.00149
F10 -0.00399 0.00177 0.00330
F11 0.00058 0.00004 -0.00036
F12 -0.00112 -0.00362 0.00012
F13 -0.01448 0.25204 -0.11230
F14 -0.00101 -0.00272 -0.00024
F15 0.00053 0.00046 -0.00087
F16 0.00009 0.00000 0.00115
F17 0.00018 0.00120 -0.00103
F18 -0.00224 0.00213 -0.00186
F19 0.00135 -0.00538 -0.00369
F20 0.00013 0.00148 -0.00286
F21 -0.00032 -0.00085 -0.00054
F22 0.00095 0.00498 -0.00239
F23 0.00103 -0.00189 0.00141
F24 0.00417 -0.00051 0.00016
F25 0.00071 0.00055 0.00021
F26 0.00159 0.00312 -0.00082
F27 -0.00151 0.00125 0.00061
F28 0.00100 0.00107 -0.00071
F29 -0.00966 -0.04886 -0.00722
F30 -0.00220 -0.00375 -0.00180
F31 0.00206 -0.00027 -0.00030
F32 -0.00047 0.00120 0.00266
F33 -0.00219 -0.00335 0.00422
F34 -0.00060 -0.00412 -0.00008
F35 -0.00120 -0.00194 0.00535
F36 -0.00134 -0.00157 -0.00320
Na1 0.00045 -0.00178 0.00328
Na2 -0.00074 0.00025 -0.00086
Na3 0.00459 -0.01048 0.00664
Na4 -0.00261 0.00704 0.00022
Si1 -0.00692 -0.16005 0.08016
Mn1 -0.00121 0.01139 0.00137
Se1 0.00081 -0.00010 0.00480
Pt1 0.00057 0.00036 -0.00467
Pt2 -0.00241 0.00361 0.00101
Pb1 -0.00107 0.00059 -0.00345
Pb2 0.00123 0.00453 -0.00324
Pb3 -0.00137 -0.00020 0.00509
Pb4 -0.00006 -0.00288 0.00352

F13 moved by -0.00371 -0.00653 0.01298
C1 0.00850 0.00005 0.00567
F1 0.00221 -0.00015 0.00107
F2 0.01202 -0.01627 -0.00050
F3 0.00086 0.00180 0.01178
F4 -0.00166 0.00103 0.00183
F5 -0.00120 0.00059 0.00074
F6 0.00022 -0.00178 -0.00029
F7 0.00272 -0.00220 -0.00107
F8 -0.00193 0.00043 -0.00167
F9 -0.00323 -0.00122 0.00174
F10 0.00213 -0.01959 0.04408
F11 -0.00004 0.00026 -0.00005
F12 -0.00050 -0.00234 0.00107
F13 0.02809 0.22283 -0.19134
F14 -0.00081 -0.00267 -0.00075
F15 -0.00092 0.00061 -0.00096
F16 0.00028 -0.00011 0.00122
F17 0.00010 0.00007 0.00032
F18 -0.00219 0.00178 -0.00096
F19 0.00101 -0.00537 -0.00385
F20 -0.00129 0.00280 0.00008
F21 -0.00208 -0.00102 -0.00234
F22 0.00221 0.00205 -0.00508
F23 0.00158 -0.00227 0.00180
F24 0.00444 0.00014 0.00152
F25 0.00100 0.00079 0.00048
F26 0.00159 0.00334 -0.00020
F27 -0.00409 0.00024 -0.00023
F28 0.00034 0.00183 0.00039
F29 0.00158 -0.00966 -0.00513
F30 -0.00158 -0.00324 -0.00205
F31 0.00193 0.00104 -0.00021
F32 0.00004 0.00116 0.00409
F33 -0.00267 -0.00364 0.00604
F34 -0.00054 -0.00110 -0.00112
F35 -0.02621 -0.02613 0.01248
F36 -0.00171 -0.00222 -0.00366
Na1 -0.00209 -0.00440 0.00038
Na2 -0.00051 0.00011 -0.00185
Na3 0.00322 -0.00868 0.00776
Na4 -0.00260 0.00561 0.00120
Si1 -0.02938 -0.14169 0.12882
Mn1 -0.00102 0.00655 0.00421
Se1 0.00338 -0.00318 0.00051
Pt1 0.00147 0.00149 -0.00858
Pt2 -0.00320 0.00257 -0.00153
Pb1 -0.00149 0.00165 -0.00536
Pb2 0.00829 0.00686 -0.00231
Pb3 0.00582 -0.00520 0.00043
Pb4 -0.00213 -0.00357 0.00133

F13 moved by 0.00371 0.00653 -0.01298
C1 -0.00116 -0.00313 -0.00431
F1 0.00284 0.00038 -0.00031
F2 -0.03044 0.01671 -0.00021
F3 -0.00130 -0.00100 -0.01326
F4 -0.00030 -0.00287 0.00103
F5 0.00170 -0.00102 -0.00139
F6 -0.00093 -0.00011 0.00104
F7 0.00301 0.00320 0.00107
F8 0.00006 -0.00097 0.00170
F9 -0.00218 0.00021 -0.00026
F10 -0.00560 0.01291 -0.06100
F11 0.00084 -0.00022 0.00070
F12 -0.00135 -0.00354 0.00019
F13 -0.02999 -0.22472 0.19711
F14 -0.00056 0.00367 0.00144
F15 -0.00015 0.00052 0.00041
F16 -0.00243 0.00283 -0.00135
F17 0.00016 0.00054 -0.00225
F18 -0.00144 0.00177 -0.00161
F19 0.00054 0.00084 -0.00047
F20 -0.00038 0.00176 0.00064
F21 -0.00028 -0.00134 0.00270
F22 0.00153 0.01604 -0.00877
F23 0.00002 -0.00092 -0.00020
F24 0.00256 -0.00028 -0.00152
F25 0.00089 0.00128 -0.00105
F26 0.00100 0.00236 -0.00041
F27 0.00336 0.00234 0.00170
F28 0.00140 0.00042 0.00000
F29 0.00176 0.01302 0.01840
F30 0.00089 0.00104 -0.00080
F31 0.00212 0.00074 0.00041
F32 -0.00133 0.00056 -0.00026
F33 -0.00148 0.00038 -0.00224
F34 -0.00045 0.00323 0.00077
F35 0.05167 0.02351 -0.01475
F36 -0.00099 0.00010 -0.00194
Na1 0.00099 0.00298 -0.00072
Na2 -0.00150 -0.00097 0.00186
Na3 -0.00423 0.00882 -0.00855
Na4 -0.00278 0.00115 0.00008
Si1 0.01642 0.12672 -0.11345
Mn1 -0.00151 -0.01020 -0.00265
Se1 -0.00009 0.00279 -0.00026
Pt1 -0.00196 -0.00230 0.00804
Pt2 0.00097 0.00108 0.00534
Pb1 0.00035 -0.00384 0.00298
Pb2 0.00135 -0.00384 0.00043
Pb3 0.00013 0.00651 -0.00309
Pb4 -0.00180 0.00089 -0.00097

F14 moved by 0.01500 0.00002 0.00001
C1 -0.00112 0.00534 -0.00080
F1 0.00394 0.00035 -0.00029
F2 -0.00927 -0.00025 -0.00029
F3 -0.00026 0.00074 -0.00033
F4 -0.00111 -0.00053 0.00122
F5 -0.00060 0.00105 -0.00054
F6 0.00272 -0.01001 -0.00363
F7 0.01537 -0.00406 -0.01743
F8 -0.00093 -0.00158 0.00120
F9 -0.00309 -0.00124 0.00015
F10 -0.00185 -0.00316 -0.00967
F11 0.00068 0.00009 0.00054
F12 -0.00072 -0.00278 0.00067
F13 -0.00243 -0.00872 0.00788
F14 -0.08515 0.02432 0.04810
F15 0.00179 -0.00048 -0.00090
F16 0.00667 -0.00006 0.00574
F17 -0.00010 0.00055 -0.00147
F18 -0.00179 0.00179 -0.00130
F19 -0.00325 -0.00622 -0.00670
F20 -0.00058 0.00242 0.00017
F21 -0.00143 -0.00134 0.00038
F22 0.00203 0.00885 -0.00695
F23 0.00062 -0.00158 0.00055
F24 0.00531 -0.00074 -0.00007
F25 0.00202 0.00103 -0.00116
F26 0.00115 0.00273 -0.00047
F27 0.00256 -0.00235 0.00109
F28 0.00102 0.00123 0.00001
F29 0.00182 0.00140 0.00688
F30 -0.00332 0.00689 0.00858
F31 0.00244 0.00129 -0.00058
F32 -0.00054 0.00074 0.00168
F33 -0.00222 -0.00169 0.00208
F34 -0.00466 0.00255 0.00592
F35 0.01308 -0.00110 -0.00113
F36 0.00380 -0.00524 -0.00103
Na1 -0.00037 -0.00082 -0.00012
Na2 0.00079 -0.00089 0.00185
Na3 0.00919 0.00535 -0.00150
Na4 -0.00469 0.00318 0.00020
Si1 -0.00613 0.00102 0.00318
Mn1 0.05672 -0.02191 -0.04199
Se1 0.00095 -0.00123 0.00071
Pt1 0.00073 -0.00002 -0.00023
Pt2 -0.00611 0.00337 0.00279
Pb1 -0.00130 -0.00053 0.00091
Pb2 0.00635 0.00247 -0.00192
Pb3 0.00377 0.00249 -0.00263
Pb4 -0.00258 -0.00274 0.00060

F14 moved by -0.01500 -0.00002 -0.00001
C1 0.00854 -0.00832 0.00228
F1 0.00113 -0.00012 0.00102
F2 -0.00917 0.00059 -0.00018
F3 -0.00011 0.00010 -0.00089
F4 -0.00085 -0.00132 0.00165
F5 0.00108 -0.00150 -0.00010
F6 -0.00345 0.00834 0.00443
F7 -0.01019 0.00509 0.01809
F8 -0.00094 0.00103 -0.00119
F9 -0.00233 0.00022 0.00134
F10 -0.00184 -0.00301 -0.00930
F11 0.00011 -0.00004 0.00012
F12 -0.00112 -0.00310 0.00059
F13 -0.00186 -0.00926 0.00807
F14 0.08417 -0.02296 -0.04847
F15 -0.00287 0.00159 0.00033
F16 -0.00900 0.00275 -0.00606
F17 0.00035 0.00008 -0.00049
F18 -0.00185 0.00177 -0.00127
F19 0.00483 0.00170 0.00242
F20 -0.00110 0.00214 0.00060
F21 -0.00092 -0.00103 -0.00001
F22 0.00171 0.00925 -0.00686
F23 0.00098 -0.00162 0.00105
F24 0.00169 0.00060 0.00006
F25 -0.00012 0.00103 0.00058
F26 0.00145 0.00298 -0.00014
F27 -0.00338 0.00480 0.00036
F28 0.00073 0.00102 0.00039
F29 0.00143 0.00149 0.00638
F30 0.00263 -0.00894 -0.01138
F31 0.00162 0.00051 0.00079
F32 -0.00076 0.00097 0.00213
F33 -0.00195 -0.00159 0.00178
F34 0.00363 -0.00045 -0.00640
F35 0.01339 -0.00092 -0.00134
F36 -0.00627 0.00297 -0.00449
Na1 -0.00074 -0.00061 -0.00028
Na2 -0.00277 0.00000 -0.00172
Na3 -0.01015 -0.00683 0.00142
Na4 -0.00069 0.00359 0.00106
Si1 -0.00564 0.00051 0.00300
Mn1 -0.05873 0.01843 0.04389
Se1 0.00234 0.00082 -0.00055
Pt1 -0.00118 -0.00079 -0.00038
Pt2 0.00385 0.00028 0.00105
Pb1 0.00016 -0.00168 -0.00327
Pb2 0.00323 0.00060 0.00000
Pb3 0.00216 -0.00123 0.00004
Pb4 -0.00131 0.00004 -0.00019

F14 moved by -0.00401 0.01445 0.00000
C1 0.01120 -0.00484 0.00648
F1 0.00218 -0.00042 0.00017
F2 -0.01019 0.00158 -0.00033
F3 -0.00004 0.00186 0.00123
F4 -0.00085 -0.00125 0.00161
F5 0.00063 0.00182 -0.00175
F6 -0.00993 0.01290 0.00775
F7 0.00108 -0.00523 -0.00078
F8 -0.00109 0.00099 -0.00205
F9 -0.00253 0.00121 0.00291
F10 -0.00185 -0.00253 -0.00973
F11 0.00011 -0.00015 0.00003
F12 -0.00141 -0.00359 0.00040
F13 -0.00184 -0.00580 0.00619
F14 0.04565 -0.10564 -0.08934
F15 -0.00266 0.00110 -0.00040
F16 -0.00061 -0.00089 -0.00033
F17 0.00040 0.00051 -0.00036
F18 -0.00216 0.00188 -0.00139
F19 -0.00119 0.00142 0.00980
F20 -0.00095 0.00199 0.00003
F21 -0.00098 -0.00009 -0.00040
F22 0.00160 0.00971 -0.00682
F23 0.00120 -0.00146 0.00172
F24 0.00410 -0.00079 0.00018
F25 0.00016 0.00113 0.00087
F26 0.00192 0.00351 -0.00020
F27 -0.00669 0.00596 -0.00095
F28 0.00074 0.00089 0.00017
F29 0.00143 0.00245 0.00671
F30 0.00368 0.00562 0.00672
F31 0.00174 0.00025 0.00047
F32 -0.00088 0.00110 0.00255
F33 -0.00187 -0.00195 0.00352
F34 0.00184 -0.00637 -0.01103
F35 0.01459 -0.00018 -0.00174
F36 -0.00484 0.00006 -0.00450
Na1 -0.00058 -0.00036 -0.00005
Na2 -0.00141 0.00427 -0.00708
Na3 0.00091 0.00394 0.00038
Na4 -0.00168 0.00428 0.00090
Si1 -0.00575 -0.00389 0.00449
Mn1 -0.03743 0.08471 0.08162
Se1 0.00236 0.00103 0.00066
Pt1 -0.00157 -0.00213 -0.00409
Pt2 -0.00106 0.00403 0.00123
Pb1 0.00114 -0.00213 -0.00533
Pb2 0.00274 -0.00337 -0.00205
Pb3 0.00422 -0.00456 0.00084
Pb4 -0.00363 -0.00260 0.00102

F14 moved by 0.00401 -0.01445 0.00000
C1 -0.00387 0.00169 -0.00508
F1 0.00287 0.00063 0.00057
F2 -0.00825 -0.00123 -0.00014
F3 -0.00034 -0.00104 -0.00246
F4 -0.00111 -0.00061 0.00127
F5 -0.00013 -0.00226 0.00107
F6 0.00873 -0.01416 -0.00674
F7 0.00472 0.00612 0.00059
F8 -0.00077 -0.00151 0.00206
F9 -0.00289 -0.00222 -0.00143
F10 -0.00184 -0.00364 -0.00922
F11 0.00069 0.00019 0.00063
F12 -0.00045 -0.00231 0.00086
F13 -0.00245 -0.01222 0.00977
F14 -0.04564 0.10503 0.08492
F15 0.00160 0.00003 -0.00016
F16 -0.00145 0.00357 0.00024
F17 -0.00014 0.00011 -0.00160
F18 -0.00148 0.00168 -0.00119
F19 0.00267 -0.00586 -0.01380
F20 -0.00073 0.00258 0.00074
F21 -0.00137 -0.00228 0.00076
F22 0.00213 0.00840 -0.00698
F23 0.00040 -0.00173 -0.00011
F24 0.00292 0.00062 -0.00018
F25 0.00173 0.00095 -0.00144
F26 0.00069 0.00219 -0.00041
F27 0.00608 -0.00362 0.00241
F28 0.00100 0.00135 0.00023
F29 0.00181 0.00044 0.00654
F30 -0.00420 -0.00769 -0.00940
F31 0.00232 0.00154 -0.00026
F32 -0.00043 0.00062 0.00128
F33 -0.00229 -0.00133 0.00035
F34 -0.00275 0.00847 0.01056
F35 0.01188 -0.00184 -0.00073
F36 0.00220 -0.00214 -0.00107
Na1 -0.00053 -0.00107 -0.00037
Na2 -0.00058 -0.00522 0.00702
Na3 -0.00169 -0.00504 -0.00047
Na4 -0.00369 0.00251 0.00037
Si1 -0.00601 0.00544 0.00166
Mn1 0.03371 -0.08680 -0.07534
Se1 0.00094 -0.00142 -0.00050
Pt1 0.00112 0.00132 0.00349
Pt2 -0.00121 -0.00034 0.00257
Pb1 -0.00227 -0.00009 0.00292
Pb2 0.00683 0.00639 0.00012
Pb3 0.00170 0.00582 -0.00337
Pb4 -0.00026 -0.00005 -0.00060

F14 moved by -0.00371 -0.00653 0.01298
C1 0.00533 -0.00264 0.00483
F1 0.00146 -0.00019 -0.00005
F2 -0.00941 0.00049 -0.00070
F3 -0.00032 0.00043 -0.00003
F4 -0.00042 -0.00310 0.00304
F5 0.00091 -0.00657 0.00043
F6 0.00088 -0.00038 -0.00884
F7 -0.01134 0.00429 0.00989
F8 -0.00079 0.00039 -0.00133
F9 -0.00223 0.00263 0.00302
F10 -0.00182 -0.00300 -0.00864
F11 0.00108 -0.00023 0.00093
F12 -0.00124 -0.00400 0.00063
F13 -0.00214 -0.01001 0.00798
F14 0.05313 -0.02957 -0.17513
F15 -0.00119 0.00066 -0.00058
F16 0.00535 0.00103 0.00203
F17 0.00084 -0.00094 0.00005
F18 -0.00213 0.00173 -0.00116
F19 -0.00145 0.01112 0.00740
F20 -0.00117 0.00206 0.00164
F21 -0.00100 -0.00116 -0.00134
F22 0.00161 0.00952 -0.00682
F23 0.00118 -0.00124 0.00190
F24 0.00369 -0.00190 0.00088
F25 0.00008 0.00232 0.00108
F26 0.00201 0.00363 0.00068
F27 -0.00130 0.00144 -0.00107
F28 0.00050 0.00062 0.00113
F29 0.00146 0.00111 0.00551
F30 0.00394 0.00023 -0.00707
F31 0.00160 -0.00029 0.00174
F32 -0.00091 0.00128 0.00344
F33 -0.00172 -0.00152 0.00319
F34 0.00079 0.00310 0.02199
F35 0.01398 -0.00086 -0.00151
F36 -0.00110 -0.00093 -0.00350
Na1 -0.00073 0.00083 -0.00235
Na2 -0.00210 -0.00398 0.01059
Na3 -0.00806 -0.00705 0.00472
Na4 -0.00136 0.00299 0.00163
Si1 -0.00566 0.00110 0.00302
Mn1 -0.04230 0.02265 0.12903
Se1 0.00166 0.00375 -0.00374
Pt1 -0.00231 -0.00309 -0.00338
Pt2 -0.00144 0.00439 -0.00029
Pb1 0.00118 -0.00285 -0.00671
Pb2 0.00215 -0.00295 -0.00117
Pb3 0.00117 0.00208 0.00182
Pb4 -0.00038 0.00253 0.00116

F14 moved by 0.00371 0.00653 -0.01298
C1 0.00217 -0.00052 -0.00333
F1 0.00361 0.00041 0.00080
F2 -0.00903 -0.00014 0.00022
F3 -0.00004 0.00042 -0.00118
F4 -0.00155 0.00126 -0.00018
F5 -0.00043 0.00625 -0.00110
F6 -0.00156 -0.00160 0.00943
F7 0.01657 -0.00319 -0.00967
F8 -0.00108 -0.00090 0.00131
F9 -0.00319 -0.00367 -0.00154
F10 -0.00187 -0.00317 -0.01033
F11 -0.00029 0.00027 -0.00028
F12 -0.00061 -0.00188 0.00064
F13 -0.00214 -0.00795 0.00795
F14 -0.05217 0.02622 0.17134
F15 0.00007 0.00048 0.00003
F16 -0.00748 0.00163 -0.00211
F17 -0.00059 0.00158 -0.00200
F18 -0.00151 0.00183 -0.00140
F19 0.00293 -0.01538 -0.01151
F20 -0.00051 0.00251 -0.00089
F21 -0.00136 -0.00120 0.00171
F22 0.00213 0.00858 -0.00699
F23 0.00042 -0.00196 -0.00029
F24 0.00334 0.00175 -0.00088
F25 0.00183 -0.00026 -0.00166
F26 0.00059 0.00208 -0.00128
F27 0.00040 0.00114 0.00252
F28 0.00123 0.00163 -0.00074
F29 0.00179 0.00178 0.00776
F30 -0.00457 -0.00254 0.00405
F31 0.00245 0.00210 -0.00153
F32 -0.00039 0.00043 0.00037
F33 -0.00244 -0.00176 0.00068
F34 -0.00160 -0.00096 -0.02139
F35 0.01250 -0.00116 -0.00098
F36 -0.00164 -0.00116 -0.00213
Na1 -0.00039 -0.00224 0.00194
Na2 0.00010 0.00352 -0.01227
Na3 0.00729 0.00594 -0.00492
Na4 -0.00401 0.00379 -0.00036
Si1 -0.00612 0.00041 0.00319
Mn1 0.03806 -0.02230 -0.12221
Se1 0.00166 -0.00417 0.00394
Pt1 0.00186 0.00228 0.00274
Pt2 -0.00086 -0.00071 0.00412
Pb1 -0.00230 0.00064 0.00430
Pb2 0.00741 0.00598 -0.00072
Pb3 0.00480 -0.00086 -0.00445
Pb4 -0.00355 -0.00527 -0.00077

F15 moved by 0.01500 0.00002 0.00001
C1 0.27327 -0.04556 -0.05919
F1 0.00202 -0.00050 0.00128
F2 -0.00791 0.00109 -0.00026
F3 0.00299 -0.00052 -0.00346
F4 -0.00118 -0.00089 0.00164
F5 -0.00134 -0.00035 -0.00007
F6 0.00001 -0.00101 0.00048
F7 0.00607 0.00339 0.00127
F8 0.04990 0.01423 -0.06515
F9 -0.00200 -0.00017 0.00148
F10 -0.00103 -0.00284 -0.00935
F11 -0.00255 -0.00068 -0.00182
F12 -0.00058 -0.00249 0.00072
F13 0.00132 -0.00919 0.00844
F14 0.00165 -0.00107 -0.00051
F15 -0.46488 0.09476 0.12548
F16 -0.00083 0.00362 -0.00173
F17 -0.00230 -0.00001 -0.00205
F18 -0.00139 0.00165 -0.00097
F19 0.00120 -0.00264 -0.00286
F20 -0.00217 0.00320 0.00355
F21 -0.00382 -0.00106 0.00108
F22 0.00239 0.00889 -0.00698
F23 0.00110 -0.00168 0.00010
F24 0.00293 -0.00023 -0.00058
F25 -0.00058 0.00113 -0.00028
F26 0.00163 0.00299 -0.00072
F27 0.11630 -0.00540 0.02488
F28 0.00037 0.00118 0.00041
F29 0.00251 0.00121 0.00677
F30 0.00064 -0.00162 -0.00159
F31 0.00158 0.00109 -0.00023
F32 -0.00063 0.00107 0.00142
F33 -0.00206 -0.00125 0.00042
F34 0.00170 -0.00068 -0.00023
F35 0.01416 -0.00248 0.00015
F36 0.02303 -0.06012 -0.03090
Na1 -0.00180 -0.00049 0.00151
Na2 -0.00166 0.00007 -0.00062
Na3 -0.00348 -0.00009 -0.00014
Na4 -0.00096 0.00485 0.00091
Si1 -0.01132 0.00133 0.00208
Mn1 -0.00756 -0.00026 0.00147
Se1 0.00653 -0.00105 -0.00079
Pt1 -0.00282 -0.00099 0.00266
Pt2 0.00079 -0.00058 0.00344
Pb1 0.00115 -0.00147 0.00004
Pb2 0.00744 0.00025 -0.00073
Pb3 0.00385 -0.00300 -0.00272
Pb4 -0.00172 0.00434 0.00220

F15 moved by -0.01500 -0.00002 -0.00001
C1 -0.30056 0.05305 0.07462
F1 0.00303 0.00071 -0.00053
F2 -0.01051 -0.00076 -0.00022
F3 -0.00330 0.00132 0.00216
F4 -0.00077 -0.00096 0.00123
F5 0.00183 -0.00009 -0.00058
F6 -0.00071 -0.00088 0.00026
F7 -0.00031 -0.00234 -0.00126
F8 -0.05267 -0.01513 0.06716
F9 -0.00342 -0.00084 0.00000
F10 -0.00266 -0.00333 -0.00959
F11 0.00335 0.00073 0.00247
F12 -0.00129 -0.00341 0.00054
F13 -0.00557 -0.00884 0.00754
F14 -0.00301 0.00205 0.00119
F15 0.50377 -0.10571 -0.14120
F16 -0.00133 -0.00089 0.00158
F17 0.00257 0.00069 0.00019
F18 -0.00224 0.00191 -0.00161
F19 0.00035 -0.00188 -0.00145
F20 0.00049 0.00137 -0.00281
F21 0.00151 -0.00118 -0.00073
F22 0.00135 0.00921 -0.00682
F23 0.00050 -0.00150 0.00150
F24 0.00407 0.00008 0.00058
F25 0.00249 0.00089 -0.00024
F26 0.00097 0.00271 0.00011
F27 -0.12265 0.00840 -0.02474
F28 0.00136 0.00107 -0.00001
F29 0.00073 0.00167 0.00648
F30 -0.00133 -0.00057 -0.00127
F31 0.00247 0.00072 0.00044
F32 -0.00067 0.00064 0.00241
F33 -0.00210 -0.00202 0.00341
F34 -0.00267 0.00284 -0.00014
F35 0.01230 0.00044 -0.00261
F36 -0.02547 0.05903 0.02580
Na1 0.00069 -0.00094 -0.00193
Na2 -0.00037 -0.00093 0.00064
Na3 0.00373 -0.00054 -0.00003
Na4 -0.00441 0.00194 0.00037
Si1 -0.00047 0.00028 0.00405
Mn1 0.00498 -0.00341 0.00012
Se1 -0.00323 0.00064 0.00098
Pt1 0.00236 0.00018 -0.00320
Pt2 -0.00297 0.00428 0.00037
Pb1 -0.00231 -0.00073 -0.00249
Pb2 0.00214 0.00277 -0.00114
Pb3 0.00200 0.00426 0.00013
Pb4 -0.00210 -0.00702 -0.00179

F15 moved by -0.00401 0.01445 0.00000
C1 -0.12982 0.13205 0.04049
F1 0.00300 0.00116 -0.00135
F2 -0.00937 0.00010 -0.00036
F3 -0.00159 0.00079 0.00085
F4 -0.00088 -0.00124 0.00137
F5 0.00091 0.00038 -0.00018
F6 -0.00068 0.00016 -0.00016
F7 0.00291 0.00011 -0.00018
F8 0.01047 -0.02111 -0.00232
F9 -0.00300 -0.00078 0.00044
F10 -0.00219 -0.00323 -0.00983
F11 0.00138 -0.00015 0.00106
F12 -0.00076 -0.00247 0.00073
F13 -0.00345 -0.00895 0.00778
F14 -0.00230 0.00115 0.00050
F15 0.23121 -0.18229 -0.07913
F16 -0.00100 0.00069 0.00009
F17 0.00183 0.00209 0.00294
F18 -0.00193 0.00175 -0.00118
F19 0.00057 -0.00140 -0.00132
F20 -0.00028 0.00182 0.00004
F21 0.00255 0.00763 -0.00127
F22 0.00168 0.00960 -0.00692
F23 0.00078 -0.00159 0.00104
F24 0.00348 0.00049 0.00025
F25 0.00098 0.00162 -0.00232
F26 0.00106 0.00275 0.00010
F27 -0.03312 -0.01701 -0.00706
F28 0.00113 0.00114 0.00029
F29 0.00134 0.00189 0.00660
F30 -0.00101 0.00059 -0.00113
F31 0.00239 0.00061 0.00091
F32 -0.00049 0.00054 0.00124
F33 -0.00228 -0.00151 0.00281
F34 -0.00245 0.00195 0.00029
F35 0.01231 0.00010 -0.00228
F36 -0.08244 0.07751 0.04741
Na1 -0.00021 -0.00042 -0.00072
Na2 -0.00068 -0.00072 0.00057
Na3 0.00499 0.00169 0.00007
Na4 -0.00446 0.00054 -0.00035
Si1 -0.00352 -0.00015 0.00386
Mn1 0.00215 -0.00500 0.00031
Se1 -0.00034 0.00082 -0.00051
Pt1 0.00088 0.00006 -0.00210
Pt2 -0.00231 0.00156 0.00376
Pb1 -0.00145 -0.00024 -0.00263
Pb2 0.00366 -0.00008 0.00080
Pb3 0.00079 0.00043 -0.00169
Pb4 -0.00053 -0.00543 -0.00167

F15 moved by 0.00401 -0.01445 0.00000
C1 0.12812 -0.13448 -0.03563
F1 0.00207 -0.00096 0.00209
F2 -0.00906 0.00026 -0.00012
F3 0.00127 0.00003 -0.00212
F4 -0.00108 -0.00061 0.00150
F5 -0.00043 -0.00082 -0.00047
F6 -0.00003 -0.00206 0.00091
F7 0.00280 0.00089 0.00016
F8 -0.01140 0.02065 0.00161
F9 -0.00241 -0.00022 0.00106
F10 -0.00149 -0.00293 -0.00912
F11 -0.00061 0.00018 -0.00043
F12 -0.00110 -0.00343 0.00053
F13 -0.00079 -0.00903 0.00817
F14 0.00093 -0.00021 0.00016
F15 -0.22091 0.18059 0.07356
F16 -0.00115 0.00200 -0.00020
F17 -0.00163 -0.00149 -0.00499
F18 -0.00171 0.00181 -0.00139
F19 0.00098 -0.00314 -0.00301
F20 -0.00141 0.00273 0.00068
F21 -0.00506 -0.01036 0.00170
F22 0.00206 0.00850 -0.00689
F23 0.00082 -0.00160 0.00057
F24 0.00354 -0.00066 -0.00026
F25 0.00090 0.00045 0.00173
F26 0.00155 0.00297 -0.00072
F27 0.03271 0.01904 0.00859
F28 0.00060 0.00111 0.00010
F29 0.00191 0.00100 0.00666
F30 0.00029 -0.00280 -0.00172
F31 0.00166 0.00118 -0.00071
F32 -0.00081 0.00117 0.00258
F33 -0.00189 -0.00176 0.00104
F34 0.00145 0.00021 -0.00066
F35 0.01419 -0.00215 -0.00017
F36 0.07630 -0.07645 -0.05068
Na1 -0.00092 -0.00099 0.00033
Na2 -0.00134 -0.00012 -0.00056
Na3 -0.00553 -0.00264 -0.00018
Na4 -0.00094 0.00625 0.00162
Si1 -0.00832 0.00168 0.00230
Mn1 -0.00466 0.00140 0.00132
Se1 0.00367 -0.00120 0.00072
Pt1 -0.00136 -0.00089 0.00152
Pt2 0.00007 0.00215 0.00004
Pb1 0.00033 -0.00200 0.00025
Pb2 0.00594 0.00310 -0.00275
Pb3 0.00518 0.00081 -0.00089
Pb4 -0.00339 0.00281 0.00212

F15 moved by -0.00371 -0.00653 0.01298
C1 -0.10505 -0.02562 0.12212
F1 0.00267 0.00016 0.00028
F2 -0.01049 -0.00094 -0.00038
F3 -0.00139 0.00096 0.00087
F4 -0.00087 -0.00121 0.00187
F5 0.00089 -0.00017 -0.00038
F6 -0.00067 -0.00087 0.00002
F7 0.00157 -0.00061 -0.00076
F8 -0.09451 -0.00715 0.06843
F9 -0.00271 -0.00045 0.00080
F10 -0.00225 -0.00333 -0.00929
F11 0.00235 0.00091 0.00225
F12 -0.00160 -0.00397 0.00069
F13 -0.00377 -0.00868 0.00707
F14 -0.00133 0.00049 -0.00002
F15 0.19474 0.00827 -0.16122
F16 -0.00140 -0.00001 0.00103
F17 0.00154 0.00280 0.00173
F18 -0.00198 0.00209 -0.00135
F19 0.00045 -0.00251 -0.00198
F20 -0.00022 0.00309 0.00310
F21 -0.00148 -0.00565 -0.00115
F22 0.00174 0.00852 -0.00650
F23 0.00050 -0.00163 0.00134
F24 0.00399 -0.00040 0.00044
F25 0.00241 -0.00168 0.00330
F26 0.00126 0.00311 -0.00006
F27 0.00655 0.00879 -0.01827
F28 0.00184 0.00138 0.00055
F29 0.00122 0.00124 0.00603
F30 -0.00068 -0.00140 -0.00155
F31 0.00237 0.00181 0.00033
F32 -0.00089 0.00074 0.00302
F33 -0.00195 -0.00213 0.00298
F34 -0.00143 0.00236 -0.00064
F35 0.01369 -0.00117 -0.00148
F36 -0.00143 0.01825 -0.01771
Na1 0.00046 -0.00117 -0.00182
Na2 -0.00095 -0.00024 -0.00010
Na3 0.00075 -0.00053 0.00004
Na4 -0.00318 0.00316 0.00092
Si1 -0.00348 0.00144 0.00396
Mn1 0.00119 -0.00202 0.00183
Se1 -0.00124 -0.00139 -0.00220
Pt1 0.00065 -0.00065 -0.00241
Pt2 -0.00085 0.00546 -0.00030
Pb1 -0.00161 -0.00157 -0.00407
Pb2 0.00351 0.00482 -0.00258
Pb3 0.00322 0.00121 0.00080
Pb4 -0.00220 -0.00393 0.00036

F15 moved by 0.00371 0.00653 -0.01298
C1 0.10701 0.02485 -0.11991
F1 0.00238 0.00006 0.00048
F2 -0.00795 0.00128 -0.00010
F3 0.00107 -0.00014 -0.00214
F4 -0.00108 -0.00064 0.00099
F5 -0.00041 -0.00027 -0.00025
F6 -0.00003 -0.00103 0.00073
F7 0.00418 0.00164 0.00077
F8 0.08883 0.00641 -0.06580
F9 -0.00270 -0.00056 0.00069
F10 -0.00145 -0.00284 -0.00967
F11 -0.00155 -0.00086 -0.00160
F12 -0.00024 -0.00190 0.00058
F13 -0.00050 -0.00931 0.00888
F14 -0.00001 0.00045 0.00068
F15 -0.18838 -0.00851 0.15788
F16 -0.00073 0.00275 -0.00119
F17 -0.00132 -0.00223 -0.00370
F18 -0.00166 0.00146 -0.00122
F19 0.00111 -0.00202 -0.00235
F20 -0.00145 0.00149 -0.00230
F21 -0.00089 0.00321 0.00151
F22 0.00199 0.00958 -0.00731
F23 0.00110 -0.00156 0.00026
F24 0.00300 0.00026 -0.00045
F25 -0.00060 0.00385 -0.00402
F26 0.00135 0.00260 -0.00055
F27 -0.00627 -0.00629 0.01982
F28 -0.00011 0.00086 -0.00015
F29 0.00202 0.00165 0.00723
F30 0.00000 -0.00081 -0.00131
F31 0.00168 -0.00002 -0.00013
F32 -0.00042 0.00097 0.00080
F33 -0.00221 -0.00114 0.00086
F34 0.00046 -0.00020 0.00026
F35 0.01278 -0.00084 -0.00101
F36 -0.00058 -0.02103 0.01154
Na1 -0.00157 -0.00026 0.00141
Na2 -0.00107 -0.00060 0.00011
Na3 -0.00121 -0.00032 -0.00014
Na4 -0.00218 0.00365 0.00035
Si1 -0.00826 0.00009 0.00222
Mn1 -0.00379 -0.00159 -0.00020
Se1 0.00454 0.00098 0.00242
Pt1 -0.00114 -0.00017 0.00183
Pt2 -0.00138 -0.00187 0.00415
Pb1 0.00050 -0.00062 0.00172
Pb2 0.00604 -0.00179 0.00070
Pb3 0.00271 0.00001 -0.00341
Pb4 -0.00168 0.00129 0.00003

F16 moved by 0.01500 0.00002 0.00001
C1 0.00260 -0.00160 0.00064
F1 0.00214 0.00024 -0.00151
F2 -0.00952 0.00038 -0.00005
F3 -0.00059 -0.00194 -0.00106
F4 -0.00071 0.00236 -0.00043
F5 0.00305 0.00108 -0.00121
F6 -0.00060 0.00087 0.00092
F7 0.00225 0.00095 0.00117
F8 -0.00083 -0.00031 0.00010
F9 0.00048 -0.00551 -0.00253
F10 -0.00138 -0.00230 -0.00777
F11 0.00000 -0.00020 0.00070
F12 -0.00855 -0.00345 -0.00137
F13 -0.00205 -0.01018 0.00896
F14 0.00725 0.00310 0.01144
F15 -0.00028 0.00071 -0.00052
F16 -0.23162 0.10391 -0.07153
F17 0.00109 -0.00049 -0.00024
F18 -0.00131 0.00117 -0.00127
F19 0.00027 -0.00087 -0.00031
F20 -0.00073 0.00272 0.00058
F21 -0.00005 -0.00104 -0.00105
F22 0.00201 0.00950 -0.00695
F23 -0.00035 -0.00141 0.00109
F24 0.02167 -0.02303 0.01009
F25 0.00235 0.00188 0.00048
F26 -0.00011 0.00026 -0.00019
F27 0.00001 0.00132 0.00087
F28 0.00393 0.00013 0.00149
F29 0.00111 0.00104 0.00597
F30 0.00088 0.00028 -0.00114
F31 0.00232 0.00109 0.00033
F32 -0.00493 0.00394 0.00456
F33 -0.00211 -0.00141 0.00125
F34 -0.00009 0.00031 0.00106
F35 0.01348 -0.00109 -0.00121
F36 -0.00112 -0.00095 -0.00278
Na1 0.00015 0.00116 -0.00362
Na2 -0.00176 -0.00212 0.00074
Na3 0.00202 0.00085 -0.00136
Na4 -0.00225 0.00318 0.00135
Si1 -0.00606 0.00085 0.00155
Mn1 -0.00149 -0.00611 -0.00727
Se1 -0.00038 -0.00323 -0.00021
Pt1 0.00155 0.00644 0.00267
Pt2 0.20581 -0.08505 0.05651
Pb1 -0.00158 -0.00248 -0.00275
Pb2 0.00550 -0.00027 -0.00048
Pb3 0.00323 -0.00031 -0.00033
Pb4 -0.00475 0.00562 0.00461

F16 moved by -0.01500 -0.00002 -0.00001
C1 0.00477 -0.00150 0.00086
F1 0.00299 -0.00007 0.00229
F2 -0.00891 -0.00003 -0.00042
F3 0.00021 0.00279 -0.00015
F4 -0.00127 -0.00420 0.00329
F5 -0.00259 -0.00147 0.00059
F6 -0.00013 -0.00277 -0.00020
F7 0.00344 0.00004 -0.00123
F8 -0.00102 -0.00020 -0.00011
F9 -0.00582 0.00440 0.00395
F10 -0.00230 -0.00387 -0.01121
F11 0.00078 0.00024 -0.00005
F12 0.00690 -0.00254 0.00272
F13 -0.00224 -0.00780 0.00698
F14 -0.00840 -0.00211 -0.01047
F15 -0.00079 0.00042 -0.00004
F16 0.24213 -0.11074 0.07754
F17 -0.00084 0.00113 -0.00171
F18 -0.00235 0.00240 -0.00130
F19 0.00127 -0.00365 -0.00400
F20 -0.00095 0.00184 0.00016
F21 -0.00232 -0.00132 0.00143
F22 0.00173 0.00860 -0.00686
F23 0.00195 -0.00172 0.00057
F24 -0.01514 0.02360 -0.01045
F25 -0.00049 0.00020 -0.00107
F26 0.00272 0.00545 -0.00042
F27 -0.00085 0.00123 0.00060
F28 -0.00223 0.00213 -0.00111
F29 0.00213 0.00184 0.00730
F30 -0.00159 -0.00248 -0.00171
F31 0.00174 0.00072 -0.00013
F32 0.00377 -0.00234 -0.00069
F33 -0.00206 -0.00187 0.00262
F34 -0.00091 0.00186 -0.00143
F35 0.01299 -0.00094 -0.00128
F36 -0.00158 -0.00116 -0.00283
Na1 -0.00128 -0.00259 0.00325
Na2 0.00062 0.00154 -0.00096
Na3 -0.00243 -0.00172 0.00129
Na4 -0.00314 0.00361 -0.00006
Si1 -0.00571 0.00069 0.00465
Mn1 -0.00095 0.00246 0.00886
Se1 0.00373 0.00281 0.00041
Pt1 -0.00192 -0.00725 -0.00329
Pt2 -0.22182 0.09763 -0.05858
Pb1 0.00041 0.00025 0.00035
Pb2 0.00408 0.00331 -0.00145
Pb3 0.00274 0.00157 -0.00226
Pb4 0.00086 -0.00841 -0.00429

F16 moved by -0.00401 0.01445 0.00000
C1 0.00072 -0.00103 0.00272
F1 0.00255 0.00018 0.00184
F2 -0.00903 0.00019 -0.00027
F3 -0.00074 0.00421 0.00050
F4 -0.00102 -0.00082 0.00080
F5 -0.00071 0.00131 0.00102
F6 0.00065 -0.00150 0.00207
F7 0.00249 -0.00091 -0.00132
F8 -0.00038 0.00011 -0.00093
F9 -0.00554 0.00256 0.00336
F10 -0.00219 -0.00385 -0.01123
F11 0.00043 0.00030 -0.00031
F12 -0.00402 -0.00070 -0.00030
F13 -0.00241 -0.00739 0.00665
F14 -0.00415 -0.00280 -0.00464
F15 0.00155 0.00048 -0.00116
F16 0.17074 -0.13492 0.06454
F17 -0.00046 0.00197 -0.00177
F18 -0.00329 0.00319 -0.00169
F19 0.00105 -0.00302 -0.00265
F20 -0.00083 0.00214 -0.00066
F21 -0.00182 -0.00091 0.00153
F22 0.00173 0.00852 -0.00663
F23 0.00182 0.00332 0.00651
F24 -0.02198 0.00219 -0.00825
F25 0.00357 -0.00674 0.00177
F26 0.00242 0.00550 -0.00047
F27 -0.00008 0.00133 0.00079
F28 -0.00115 0.00220 -0.00091
F29 0.00195 0.00203 0.00741
F30 -0.00115 -0.00213 -0.00135
F31 0.00192 0.00204 -0.00044
F32 0.00344 -0.00213 -0.00047
F33 -0.00221 -0.00203 0.00333
F34 -0.00061 0.00129 -0.00079
F35 0.01300 -0.00090 -0.00140
F36 -0.00113 -0.00158 -0.00311
Na1 -0.00109 -0.00237 0.00281
Na2 0.00382 0.00503 -0.00212
Na3 -0.00127 0.00334 -0.00219
Na4 -0.00283 0.00387 -0.00004
Si1 -0.00559 0.00018 0.00472
Mn1 -0.00123 0.00274 0.00354
Se1 0.00330 -0.00192 0.00272
Pt1 0.00246 -0.00854 -0.00480
Pt2 -0.14801 0.13509 -0.04922
Pb1 -0.00139 -0.00091 -0.00139
Pb2 0.00419 0.00344 -0.00208
Pb3 0.00312 -0.00225 -0.00258
Pb4 -0.00070 -0.00942 -0.00350

F16 moved by 0.00401 -0.01445 0.00000
C1 0.00671 -0.00210 -0.00126
F1 0.00253 0.00003 -0.00108
F2 -0.00940 0.00015 -0.00020
F3 0.00039 -0.00345 -0.00174
F4 -0.00095 -0.00107 0.00209
F5 0.00119 -0.00176 -0.00167
F6 -0.00135 -0.00039 -0.00132
F7 0.00322 0.00192 0.00129
F8 -0.00149 -0.00063 0.00093
F9 0.00020 -0.00360 -0.00193
F10 -0.00150 -0.00232 -0.00772
F11 0.00036 -0.00025 0.00097
F12 0.00199 -0.00504 0.00147
F13 -0.00187 -0.01061 0.00930
F14 0.00273 0.00381 0.00529
F15 -0.00266 0.00066 0.00061
F16 -0.16301 0.13380 -0.06107
F17 0.00070 -0.00135 -0.00017
F18 -0.00034 0.00036 -0.00088
F19 0.00050 -0.00151 -0.00168
F20 -0.00085 0.00242 0.00143
F21 -0.00054 -0.00145 -0.00116
F22 0.00201 0.00958 -0.00718
F23 -0.00027 -0.00659 -0.00505
F24 0.02836 -0.00245 0.00799
F25 -0.00161 0.00874 -0.00228
F26 0.00018 0.00020 -0.00014
F27 -0.00077 0.00122 0.00067
F28 0.00287 0.00005 0.00130
F29 0.00129 0.00085 0.00585
F30 0.00045 -0.00007 -0.00150
F31 0.00214 -0.00025 0.00065
F32 -0.00461 0.00380 0.00432
F33 -0.00195 -0.00125 0.00051
F34 -0.00039 0.00088 0.00041
F35 0.01347 -0.00113 -0.00108
F36 -0.00158 -0.00052 -0.00249
Na1 -0.00003 0.00094 -0.00321
Na2 -0.00582 -0.00593 0.00214
Na3 0.00101 -0.00460 0.00262
Na4 -0.00256 0.00292 0.00133
Si1 -0.00619 0.00138 0.00145
Mn1 -0.00127 -0.00637 -0.00188
Se1 0.00001 0.00157 -0.00256
Pt1 -0.00295 0.00777 0.00426
Pt2 0.13628 -0.12694 0.04931
Pb1 0.00026 -0.00132 -0.00099
Pb2 0.00539 -0.00041 0.00016
Pb3 0.00282 0.00354 -0.00001
Pb4 -0.00318 0.00673 0.00388

F16 moved by -0.00371 -0.00653 0.01298
C1 0.00785 -0.00083 -0.00118
F1 -0.00151 0.00235 -0.00586
F2 -0.00911 0.00012 -0.00001
F3 0.00037 -0.00157 -0.00193
F4 -0.00129 -0.00461 0.00382
F5 0.00058 -0.00187 -0.00162
F6 -0.00019 0.00057 0.00009
F7 0.00517 0.00228 0.00379
F8 -0.00162 -0.00087 0.00109
F9 -0.00348 0.00078 0.00043
F10 -0.00169 -0.00278 -0.00829
F11 0.00068 -0.00019 0.00095
F12 0.00257 -0.00418 0.00127
F13 -0.00192 -0.01035 0.00900
F14 0.00311 0.00219 0.00266
F15 -0.00305 0.00028 0.00079
F16 -0.05354 0.06118 -0.06798
F17 0.00025 -0.00037 -0.00110
F18 -0.00177 0.00162 -0.00145
F19 0.00066 -0.00122 -0.00095
F20 -0.00103 0.00211 0.00203
F21 -0.00088 -0.00144 -0.00024
F22 0.00188 0.00929 -0.00670
F23 0.00151 0.00033 0.00104
F24 0.01901 0.00047 -0.01228
F25 -0.00126 0.00608 -0.00204
F26 0.00129 0.00247 -0.00028
F27 -0.00116 0.00102 0.00042
F28 0.00111 0.00060 0.00075
F29 0.00145 0.00129 0.00633
F30 0.00069 0.00022 -0.00116
F31 0.00193 -0.00038 0.00123
F32 0.00281 -0.00120 0.00124
F33 -0.00195 -0.00142 0.00149
F34 -0.00014 0.00077 0.00055
F35 0.01315 -0.00114 -0.00089
F36 -0.00176 -0.00112 -0.00258
Na1 -0.00056 0.00020 -0.00188
Na2 -0.00524 -0.00380 0.00392
Na3 0.00028 -0.00606 0.00720
Na4 -0.00209 0.00251 -0.00013
Si1 -0.00586 0.00144 0.00119
Mn1 -0.00483 -0.00594 -0.00253
Se1 0.00121 0.00456 -0.00349
Pt1 -0.00094 -0.00055 0.00211
Pt2 0.03409 -0.05518 0.07166
Pb1 -0.00020 -0.00144 -0.00109
Pb2 0.00472 0.00013 -0.00271
Pb3 0.00262 0.00155 0.00063
Pb4 -0.00196 0.00209 0.00267

F16 moved by 0.00371 0.00653 -0.01298
C1 -0.00033 -0.00227 0.00264
F1 0.00650 -0.00202 0.00658
F2 -0.00934 0.00023 -0.00047
F3 -0.00074 0.00239 0.00069
F4 -0.00063 0.00283 -0.00102
F5 -0.00008 0.00143 0.00097
F6 -0.00052 -0.00245 0.00063
F7 0.00062 -0.00123 -0.00371
F8 -0.00025 0.00034 -0.00108
F9 -0.00194 -0.00179 0.00107
F10 -0.00200 -0.00339 -0.01066
F11 0.00011 0.00023 -0.00028
F12 -0.00455 -0.00161 -0.00002
F13 -0.00235 -0.00765 0.00696
F14 -0.00445 -0.00120 -0.00198
F15 0.00190 0.00084 -0.00132
F16 0.05155 -0.05802 0.06673
F17 0.00001 0.00099 -0.00085
F18 -0.00187 0.00194 -0.00112
F19 0.00089 -0.00330 -0.00336
F20 -0.00065 0.00247 -0.00127
F21 -0.00146 -0.00093 0.00059
F22 0.00186 0.00882 -0.00710
F23 0.00008 -0.00350 0.00060
F24 -0.01212 -0.00072 0.01244
F25 0.00312 -0.00401 0.00141
F26 0.00132 0.00324 -0.00033
F27 0.00029 0.00152 0.00103
F28 0.00066 0.00164 -0.00034
F29 0.00179 0.00159 0.00692
F30 -0.00137 -0.00240 -0.00170
F31 0.00213 0.00219 -0.00102
F32 -0.00432 0.00299 0.00252
F33 -0.00221 -0.00186 0.00237
F34 -0.00086 0.00140 -0.00091
F35 0.01333 -0.00089 -0.00159
F36 -0.00096 -0.00099 -0.00303
Na1 -0.00055 -0.00161 0.00144
Na2 0.00347 0.00300 -0.00391
Na3 -0.00043 0.00458 -0.00665
Na4 -0.00328 0.00425 0.00139
Si1 -0.00592 0.00012 0.00498
Mn1 0.00224 0.00225 0.00414
Se1 0.00208 -0.00502 0.00365
Pt1 0.00049 -0.00028 -0.00271
Pt2 -0.03661 0.05874 -0.06745
Pb1 -0.00094 -0.00079 -0.00131
Pb2 0.00486 0.00290 0.00080
Pb3 0.00332 -0.00027 -0.00319
Pb4 -0.00196 -0.00472 -0.00222

F17 moved by 0.01500 0.00002 0.00001
C1 0.01019 -0.00057 0.00345
F1 0.00593 -0.00502 0.00006
F2 -0.00877 -0.00010 -0.00096
F3 0.00318 0.00121 -0.00167
F4 -0.00117 0.00027 0.00127
F5 -0.00629 0.00387 -0.00195
F6 -0.00209 0.00287 -0.00188
F7 0.00304 0.00078 0.00021
F8 -0.00169 -0.00019 -0.00032
F9 -0.00137 0.00064 0.00102
F10 -0.00170 -0.00379 -0.00961
F11 0.00117 0.00018 0.00042
F12 0.00104 -0.00240 0.00121
F13 -0.00157 -0.00889 0.00816
F14 -0.00091 0.00070 0.00121
F15 -0.00298 0.00168 0.00123
F16 -0.00010 0.00102 0.00018
F17 -0.04811 0.02778 -0.02087
F18 0.01382 -0.00093 0.00387
F19 -0.00089 -0.00133 -0.00010
F20 -0.00107 0.00257 0.00056
F21 -0.00612 -0.00002 0.00162
F22 0.00383 0.00707 -0.00334
F23 0.00307 -0.00100 -0.00148
F24 0.00424 -0.00402 -0.00343
F25 0.00020 -0.00044 -0.00171
F26 0.00761 0.00361 -0.00343
F27 -0.00138 -0.00115 -0.00342
F28 -0.00127 0.00085 -0.00057
F29 0.00803 0.00293 0.00946
F30 -0.00193 -0.00204 -0.00056
F31 0.00239 0.00247 0.00030
F32 -0.00067 -0.00015 0.00015
F33 -0.00163 -0.00149 0.00109
F34 -0.00102 0.00180 -0.00084
F35 0.01366 -0.00133 -0.00064
F36 -0.00231 -0.00167 -0.00316
Na1 -0.00065 -0.00042 0.00090
Na2 -0.00065 0.00011 0.00019
Na3 -0.00102 -0.00094 -0.00078
Na4 -0.00338 0.00353 -0.00081
Si1 -0.00779 0.00217 0.00000
Mn1 0.00145 -0.00328 0.00025
Se1 0.00302 -0.00398 -0.00062
Pt1 -0.01179 -0.00059 0.00181
Pt2 -0.00412 0.00609 0.00584
Pb1 0.00689 -0.00580 0.00378
Pb2 0.00617 0.00195 -0.00195
Pb3 0.00179 -0.00812 0.00591
Pb4 0.02366 -0.01650 0.00989

F17 moved by -0.01500 -0.00002 -0.00001
C1 -0.00282 -0.00249 -0.00193
F1 -0.00084 0.00519 0.00067
F2 -0.00968 0.00045 0.00052
F3 -0.00349 -0.00036 0.00046
F4 -0.00078 -0.00211 0.00160
F5 0.00679 -0.00421 0.00125
F6 0.00142 -0.00483 0.00266
F7 0.00268 0.00023 -0.00022
F8 -0.00017 -0.00033 0.00031
F9 -0.00398 -0.00163 0.00045
F10 -0.00199 -0.00239 -0.00934
F11 -0.00035 -0.00013 0.00024
F12 -0.00291 -0.00353 0.00003
F13 -0.00272 -0.00909 0.00780
F14 -0.00046 0.00025 -0.00054
F15 0.00189 -0.00057 -0.00182
F16 -0.00204 0.00168 -0.00031
F17 0.04794 -0.02576 0.01839
F18 -0.01805 0.00453 -0.00669
F19 0.00242 -0.00319 -0.00419
F20 -0.00061 0.00201 0.00021
F21 0.00376 -0.00228 -0.00132
F22 -0.00005 0.01094 -0.01032
F23 -0.00152 -0.00210 0.00304
F24 0.00277 0.00383 0.00339
F25 0.00166 0.00244 0.00110
F26 -0.00486 0.00206 0.00272
F27 0.00054 0.00373 0.00493
F28 0.00303 0.00144 0.00100
F29 -0.00481 -0.00003 0.00389
F30 0.00122 -0.00016 -0.00229
F31 0.00168 -0.00061 -0.00009
F32 -0.00064 0.00185 0.00365
F33 -0.00252 -0.00178 0.00275
F34 0.00003 0.00035 0.00048
F35 0.01283 -0.00070 -0.00182
F36 -0.00040 -0.00045 -0.00245
Na1 -0.00046 -0.00099 -0.00130
Na2 -0.00137 -0.00095 -0.00017
Na3 0.00058 0.00011 0.00067
Na4 -0.00201 0.00326 0.00205
Si1 -0.00397 -0.00058 0.00605
Mn1 -0.00400 -0.00033 0.00132
Se1 0.00019 0.00352 0.00079
Pt1 0.01132 -0.00040 -0.00238
Pt2 0.00190 -0.00233 -0.00197
Pb1 -0.00799 0.00362 -0.00627
Pb2 0.00341 0.00106 0.00005
Pb3 0.00383 0.00932 -0.00842
Pb4 -0.02646 0.01243 -0.00869

F17 moved by -0.00401 0.01445 0.00000
C1 0.00254 -0.00330 -0.00630
F1 -0.00104 0.00653 0.00125
F2 -0.00914 0.00050 -0.00276
F3 -0.00086 -0.00246 0.00138
F4 -0.00065 -0.00153 0.00196
F5 0.00667 0.01371 -0.00355
F6 -0.00066 0.00041 -0.00143
F7 0.00316 0.00065 -0.00033
F8 -0.00100 -0.00113 0.00170
F9 -0.00604 -0.00136 0.00140
F10 -0.00186 -0.00137 -0.01005
F11 0.00137 0.00000 0.00128
F12 -0.00054 0.00052 0.00181
F13 -0.00232 -0.00991 0.00720
F14 -0.00040 0.00068 -0.00111
F15 -0.00021 0.00196 0.00288
F16 -0.00211 0.00288 -0.00038
F17 0.03808 -0.07730 0.03968
F18 -0.00622 -0.00123 -0.00165
F19 0.00431 -0.00449 -0.00776
F20 -0.00043 0.00186 0.00122
F21 0.00212 -0.00177 -0.00745
F22 -0.00270 0.01653 -0.01931
F23 0.00491 -0.00095 0.00000
F24 0.00197 0.00461 0.00345
F25 0.00334 0.00776 0.00147
F26 -0.00239 -0.00065 0.00226
F27 -0.00108 0.00392 0.00615
F28 0.00322 0.00293 0.00380
F29 -0.00236 -0.00046 -0.00333
F30 0.00119 0.00007 -0.00300
F31 0.00045 -0.00725 0.00016
F32 -0.00029 0.00283 0.00411
F33 -0.00302 -0.00157 0.00238
F34 -0.00060 0.00113 -0.00030
F35 0.01276 -0.00035 -0.00303
F36 -0.00102 0.00051 -0.00195
Na1 -0.00019 -0.00107 -0.00133
Na2 -0.00100 -0.00352 -0.00091
Na3 -0.00059 -0.00045 -0.00038
Na4 -0.00201 0.00313 0.00335
Si1 -0.00529 -0.00313 0.01461
Mn1 -0.00288 -0.00216 0.00605
Se1 -0.00384 0.00504 -0.00570
Pt1 0.00234 0.00551 -0.00242
Pt2 -0.00054 -0.00987 -0.00295
Pb1 -0.00472 0.02324 -0.01636
Pb2 0.00317 -0.00054 0.00460
Pb3 -0.00240 0.00689 0.00079
Pb4 -0.02122 0.02399 -0.01122

F17 moved by 0.00401 -0.01445 0.00000
C1 0.00482 0.00026 0.00780
F1 0.00614 -0.00638 -0.00052
F2 -0.00928 -0.00015 0.00226
F3 0.00047 0.00332 -0.00260
F4 -0.00131 -0.00030 0.00090
F5 -0.00635 -0.01465 0.00302
F6 -0.00008 -0.00224 0.00214
F7 0.00257 0.00035 0.00032
F8 -0.00086 0.00061 -0.00171
F9 0.00063 0.00033 0.00008
F10 -0.00183 -0.00479 -0.00891
F11 -0.00057 0.00005 -0.00061
F12 -0.00127 -0.00639 -0.00054
F13 -0.00195 -0.00807 0.00874
F14 -0.00097 0.00026 0.00177
F15 -0.00084 -0.00084 -0.00342
F16 -0.00003 -0.00019 0.00026
F17 -0.03942 0.07947 -0.04148
F18 0.00266 0.00471 -0.00090
F19 -0.00273 -0.00006 0.00340
F20 -0.00125 0.00270 -0.00046
F21 -0.00450 -0.00054 0.00780
F22 0.00641 0.00161 0.00546
F23 -0.00327 -0.00226 0.00162
F24 0.00503 -0.00475 -0.00346
F25 -0.00144 -0.00564 -0.00209
F26 0.00498 0.00639 -0.00287
F27 0.00018 -0.00132 -0.00457
F28 -0.00147 -0.00068 -0.00344
F29 0.00571 0.00337 0.01664
F30 -0.00190 -0.00227 0.00015
F31 0.00359 0.00899 0.00005
F32 -0.00101 -0.00112 -0.00031
F33 -0.00115 -0.00172 0.00150
F34 -0.00040 0.00103 -0.00006
F35 0.01371 -0.00167 0.00056
F36 -0.00168 -0.00264 -0.00366
Na1 -0.00092 -0.00037 0.00092
Na2 -0.00102 0.00269 0.00093
Na3 0.00015 -0.00036 0.00029
Na4 -0.00336 0.00367 -0.00209
Si1 -0.00651 0.00461 -0.00844
Mn1 0.00036 -0.00146 -0.00441
Se1 0.00711 -0.00549 0.00584
Pt1 -0.00278 -0.00625 0.00176
Pt2 -0.00175 0.01356 0.00683
Pb1 0.00322 -0.02430 0.01226
Pb2 0.00639 0.00356 -0.00650
Pb3 0.00817 -0.00586 -0.00322
Pb4 0.01954 -0.02881 0.01294

F17 moved by -0.00371 -0.00653 0.01298
C1 0.00448 -0.00540 -0.00269
F1 0.00474 -0.00414 -0.00066
F2 -0.01041 -0.00036 0.00378
F3 -0.00007 0.00289 -0.00355
F4 -0.00109 0.00073 0.00100
F5 -0.00218 -0.01176 -0.00064
F6 0.00163 -0.00610 0.00461
F7 0.00245 0.00033 0.00066
F8 -0.00112 -0.00015 0.00076
F9 0.00109 -0.00084 -0.00117
F10 -0.00199 -0.00481 -0.00791
F11 0.00116 0.00051 0.00064
F12 -0.00244 -0.00763 -0.00186
F13 -0.00240 -0.00860 0.00950
F14 -0.00115 0.00073 0.00177
F15 -0.00075 0.00282 0.00182
F16 -0.00033 0.00024 -0.00023
F17 -0.01639 0.05677 -0.06773
F18 -0.00128 0.00509 -0.00403
F19 -0.00270 -0.00007 0.00385
F20 -0.00080 0.00322 0.00128
F21 -0.00163 -0.00659 0.01481
F22 0.00696 0.00025 0.00837
F23 -0.00464 -0.00311 0.00250
F24 0.00449 -0.00423 -0.00333
F25 -0.00181 -0.00527 -0.00468
F26 -0.00129 0.00670 -0.00117
F27 -0.00116 0.00370 0.00277
F28 0.00158 0.00377 0.00087
F29 0.00080 0.00237 0.01673
F30 -0.00112 -0.00207 0.00004
F31 0.00361 0.00821 0.00031
F32 -0.00134 -0.00127 0.00006
F33 -0.00078 -0.00207 0.00167
F34 -0.00012 0.00034 0.00109
F35 0.01419 -0.00193 0.00108
F36 -0.00143 0.00036 -0.00215
Na1 -0.00024 -0.00100 -0.00010
Na2 -0.00115 0.00225 0.00157
Na3 -0.00043 -0.00077 0.00039
Na4 -0.00329 0.00309 -0.00252
Si1 -0.00524 0.00693 -0.01135
Mn1 -0.00093 -0.00056 -0.00675
Se1 -0.00052 -0.00828 0.00221
Pt1 0.00219 -0.00474 0.00309
Pt2 -0.00063 0.01212 0.00613
Pb1 0.00335 -0.03040 0.03026
Pb2 0.00579 0.00473 -0.01002
Pb3 0.01246 0.00540 -0.00486
Pb4 0.00178 -0.01140 0.01369

F17 moved by 0.00371 0.00653 -0.01298
C1 0.00291 0.00234 0.00428
F1 0.00028 0.00440 0.00141
F2 -0.00802 0.00072 -0.00427
F3 -0.00035 -0.00206 0.00236
F4 -0.00087 -0.00256 0.00186
F5 0.00271 0.01113 -0.00008
F6 -0.00232 0.00418 -0.00386
F7 0.00327 0.00067 -0.00068
F8 -0.00073 -0.00035 -0.00080
F9 -0.00658 -0.00019 0.00270
F10 -0.00170 -0.00132 -0.01107
F11 -0.00034 -0.00046 0.00003
F12 0.00058 0.00173 0.00310
F13 -0.00188 -0.00937 0.00643
F14 -0.00021 0.00021 -0.00113
F15 -0.00031 -0.00168 -0.00240
F16 -0.00182 0.00246 0.00010
F17 0.01723 -0.05767 0.06807
F18 -0.00222 -0.00159 0.00153
F19 0.00426 -0.00448 -0.00818
F20 -0.00088 0.00135 -0.00051
F21 -0.00067 0.00403 -0.01401
F22 -0.00330 0.01795 -0.02237
F23 0.00634 -0.00005 -0.00091
F24 0.00250 0.00410 0.00335
F25 0.00371 0.00734 0.00415
F26 0.00390 -0.00103 0.00056
F27 0.00029 -0.00114 -0.00134
F28 0.00018 -0.00150 -0.00043
F29 0.00235 0.00052 -0.00352
F30 0.00044 -0.00013 -0.00291
F31 0.00043 -0.00648 -0.00008
F32 0.00004 0.00301 0.00379
F33 -0.00339 -0.00123 0.00223
F34 -0.00086 0.00181 -0.00145
F35 0.01228 -0.00007 -0.00357
F36 -0.00128 -0.00250 -0.00347
Na1 -0.00087 -0.00044 -0.00033
Na2 -0.00087 -0.00311 -0.00156
Na3 -0.00001 -0.00004 -0.00048
Na4 -0.00207 0.00371 0.00381
Si1 -0.00652 -0.00551 0.01765
Mn1 -0.00164 -0.00302 0.00840
Se1 0.00374 0.00785 -0.00211
Pt1 -0.00265 0.00407 -0.00381
Pt2 -0.00158 -0.00848 -0.00235
Pb1 -0.00557 0.03090 -0.03580
Pb2 0.00376 -0.00170 0.00809
Pb3 -0.00676 -0.00431 0.00253
Pb4 -0.00497 0.00799 -0.01295

F18 moved by 0.01500 0.00002 0.00001
C1 0.00281 -0.00174 0.00040
F1 0.00270 -0.00025 -0.00037
F2 -0.00867 0.00032 0.00107
F3 0.00129 0.00049 -0.00296
F4 -0.00065 -0.00617 0.00181
F5 0.00111 -0.00031 0.00034
F6 0.00072 -0.00360 0.00192
F7 0.00329 0.00047 -0.00029
F8 -0.00082 -0.00035 0.00009
F9 -0.00971 0.00133 -0.00065
F10 -0.00186 -0.00293 -0.00949
F11 -0.00337 0.00030 -0.00014
F12 -0.00120 -0.00237 0.00000
F13 -0.00243 -0.00864 0.00762
F14 -0.00066 0.00013 -0.00020
F15 -0.00013 0.00057 -0.00034
F16 -0.00055 -0.00003 -0.00055
F17 0.01639 0.00011 0.00418
F18 -0.23634 0.11641 -0.02447
F19 0.00241 -0.00235 -0.00263
F20 -0.00055 0.00132 -0.00142
F21 0.00000 -0.00145 0.00172
F22 0.00053 0.00931 -0.00761
F23 0.03429 -0.02387 0.01341
F24 0.00424 -0.00044 0.00002
F25 0.00154 0.00206 0.00126
F26 0.00281 0.00413 -0.00090
F27 0.00000 0.00135 0.00102
F28 0.00420 0.00169 0.00072
F29 0.00028 0.00164 0.00766
F30 0.00039 -0.00049 -0.00076
F31 0.00453 -0.00021 -0.00846
F32 0.00037 -0.00105 0.00181
F33 -0.00500 -0.00080 0.00513
F34 -0.00005 0.00080 0.00039
F35 0.01208 -0.00115 -0.00102
F36 -0.00125 -0.00096 -0.00277
Na1 -0.00093 -0.00121 -0.00087
Na2 -0.00083 0.00084 0.00008
Na3 -0.00017 0.00016 0.00146
Na4 -0.00202 0.00311 0.00097
Si1 -0.00493 -0.00049 0.00287
Mn1 -0.00332 -0.00125 -0.00006
Se1 0.00300 0.00453 0.00003
Pt1 0.20154 -0.09273 0.02148
Pt2 -0.00344 0.00420 0.00330
Pb1 -0.01273 -0.00791 -0.00263
Pb2 0.00439 0.00454 -0.00722
Pb3 0.00310 0.00402 -0.00582
Pb4 -0.00646 -0.00112 0.00079

F18 moved by -0.01500 -0.00002 -0.00001
C1 0.00465 -0.00135 0.00108
F1 0.00236 0.00048 0.00112
F2 -0.00976 0.00003 -0.00159
F3 -0.00161 0.00033 0.00176
F4 -0.00131 0.00430 0.00107
F5 -0.00065 -0.00012 -0.00095
F6 -0.00145 0.00179 -0.00124
F7 0.00244 0.00054 0.00028
F8 -0.00105 -0.00017 -0.00009
F9 0.00456 -0.00263 0.00221
F10 -0.00182 -0.00323 -0.00948
F11 0.00411 -0.00025 0.00078
F12 -0.00062 -0.00347 0.00127
F13 -0.00184 -0.00934 0.00831
F14 -0.00071 0.00082 0.00085
F15 -0.00097 0.00056 -0.00021
F16 -0.00159 0.00274 0.00043
F17 -0.01548 0.00050 -0.00583
F18 0.24725 -0.12347 0.02522
F19 -0.00083 -0.00221 -0.00176
F20 -0.00113 0.00324 0.00217
F21 -0.00244 -0.00092 -0.00140
F22 0.00319 0.00881 -0.00623
F23 -0.03332 0.02139 -0.01211
F24 0.00277 0.00029 -0.00003
F25 0.00035 0.00005 -0.00179
F26 -0.00020 0.00160 0.00029
F27 -0.00086 0.00119 0.00044
F28 -0.00251 0.00056 -0.00031
F29 0.00298 0.00125 0.00558
F30 -0.00109 -0.00171 -0.00210
F31 -0.00056 0.00197 0.00852
F32 -0.00167 0.00281 0.00202
F33 0.00099 -0.00261 -0.00125
F34 -0.00094 0.00137 -0.00077
F35 0.01441 -0.00087 -0.00147
F36 -0.00146 -0.00116 -0.00284
Na1 -0.00020 -0.00022 0.00046
Na2 -0.00119 -0.00169 -0.00006
Na3 -0.00030 -0.00098 -0.00157
Na4 -0.00335 0.00367 0.00029
Si1 -0.00686 0.00201 0.00336
Mn1 0.00079 -0.00238 0.00174
Se1 0.00042 -0.00497 0.00012
Pt1 -0.21743 0.10197 -0.02517
Pt2 0.00118 -0.00063 0.00049
Pb1 0.01212 0.00597 0.00014
Pb2 0.00514 -0.00153 0.00541
Pb3 0.00297 -0.00282 0.00323
Pb4 0.00252 -0.00152 -0.00041

F18 moved by -0.00401 0.01445 0.00000
C1 0.00383 -0.00100 -0.00074
F1 0.00250 0.00054 0.00109
F2 -0.00900 0.00019 -0.00331
F3 0.00069 -0.00159 0.00208
F4 -0.00152 0.00621 0.00087
F5 -0.00117 0.00010 -0.00028
F6 -0.00190 0.00396 -0.00256
F7 0.00247 0.00049 0.00013
F8 -0.00102 -0.00052 0.00056
F9 -0.01120 0.00858 -0.00042
F10 -0.00177 -0.00264 -0.00984
F11 0.00321 0.00063 0.00158
F12 0.00169 0.00226 0.00028
F13 -0.00174 -0.00934 0.00803
F14 -0.00068 0.00067 0.00048
F15 -0.00078 0.00051 0.00002
F16 -0.00181 0.00297 0.00035
F17 -0.00677 -0.00329 -0.00120
F18 0.18423 -0.15599 0.03207
F19 0.00135 -0.00357 -0.00544
F20 -0.00155 0.00322 0.00339
F21 -0.00588 -0.00124 -0.00301
F22 0.00186 0.01038 -0.00880
F23 -0.02892 -0.00114 -0.00784
F24 0.00282 0.00054 -0.00015
F25 0.00162 0.00361 0.00055
F26 0.00357 -0.00509 0.00030
F27 -0.00029 0.00092 0.00107
F28 -0.00522 -0.00003 -0.00011
F29 0.00353 0.00144 0.00480
F30 -0.00088 -0.00146 -0.00218
F31 -0.00052 -0.00376 0.00485
F32 -0.00094 0.00313 0.00225
F33 -0.00039 -0.00160 0.00015
F34 -0.00089 0.00128 -0.00066
F35 0.01402 -0.00053 -0.00182
F36 -0.00134 -0.00105 -0.00259
Na1 -0.00070 -0.00074 0.00006
Na2 -0.00091 -0.00257 -0.00013
Na3 -0.00014 -0.00075 -0.00161
Na4 -0.00310 0.00379 0.00081
Si1 -0.00747 -0.00002 0.00592
Mn1 0.00076 -0.00189 0.00393
Se1 0.00420 -0.00053 -0.00038
Pt1 -0.15287 0.14317 -0.02498
Pt2 -0.00210 -0.00494 0.00018
Pb1 0.00996 0.01077 -0.00331
Pb2 0.00456 -0.00235 0.00628
Pb3 0.00602 -0.00156 0.00018
Pb4 0.00054 -0.00018 -0.00095

F18 moved by 0.00401 -0.01445 0.00000
C1 0.00362 -0.00210 0.00225
F1 0.00255 -0.00031 -0.00035
F2 -0.00945 0.00016 0.00286
F3 -0.00094 0.00238 -0.00330
F4 -0.00043 -0.00821 0.00202
F5 0.00167 -0.00052 -0.00033
F6 0.00119 -0.00584 0.00329
F7 0.00327 0.00053 -0.00014
F8 -0.00084 0.00001 -0.00058
F9 0.00540 -0.00899 0.00186
F10 -0.00192 -0.00353 -0.00912
F11 -0.00249 -0.00058 -0.00094
F12 -0.00361 -0.00829 0.00102
F13 -0.00254 -0.00864 0.00791
F14 -0.00069 0.00028 0.00019
F15 -0.00031 0.00063 -0.00058
F16 -0.00034 -0.00027 -0.00047
F17 0.00700 0.00401 -0.00075
F18 -0.17652 0.15372 -0.03226
F19 0.00019 -0.00095 0.00114
F20 -0.00011 0.00132 -0.00274
F21 0.00356 -0.00113 0.00336
F22 0.00189 0.00770 -0.00498
F23 0.02968 -0.00213 0.00925
F24 0.00419 -0.00068 0.00015
F25 0.00025 -0.00159 -0.00115
F26 -0.00086 0.01073 -0.00090
F27 -0.00057 0.00164 0.00038
F28 0.00709 0.00232 0.00053
F29 -0.00030 0.00144 0.00846
F30 0.00019 -0.00074 -0.00067
F31 0.00450 0.00569 -0.00458
F32 -0.00037 -0.00142 0.00157
F33 -0.00368 -0.00172 0.00374
F34 -0.00010 0.00089 0.00029
F35 0.01246 -0.00150 -0.00066
F36 -0.00137 -0.00107 -0.00302
Na1 -0.00042 -0.00070 -0.00047
Na2 -0.00111 0.00173 0.00013
Na3 -0.00031 -0.00006 0.00152
Na4 -0.00227 0.00299 0.00044
Si1 -0.00429 0.00158 0.00025
Mn1 -0.00331 -0.00175 -0.00232
Se1 -0.00084 -0.00007 0.00045
Pt1 0.14159 -0.13838 0.02228
Pt2 -0.00009 0.00865 0.00365
Pb1 -0.01070 -0.01287 0.00081
Pb2 0.00499 0.00541 -0.00817
Pb3 -0.00007 0.00278 -0.00272
Pb4 -0.00446 -0.00255 0.00138

F18 moved by -0.00371 -0.00653 0.01298
C1 0.00266 -0.00301 0.00014
F1 0.00251 -0.00035 -0.00019
F2 -0.01012 0.00035 0.00382
F3 -0.00845 0.00606 -0.00402
F4 -0.00115 0.00036 0.00144
F5 0.00266 -0.00164 -0.00278
F6 0.00213 -0.00959 0.00565
F7 0.00212 0.00001 0.00057
F8 -0.00078 0.00001 0.00009
F9 0.00252 -0.00443 0.00027
F10 -0.00211 -0.00317 -0.00853
F11 0.00071 0.00050 0.00038
F12 -0.00305 -0.00735 0.00006
F13 -0.00265 -0.00857 0.00847
F14 -0.00071 0.00041 0.00052
F15 -0.00032 0.00076 -0.00030
F16 -0.00092 0.00076 -0.00041
F17 0.00193 0.00298 -0.00374
F18 -0.01628 0.05073 -0.07366
F19 -0.00068 -0.00115 0.00150
F20 -0.00094 0.00315 0.00072
F21 0.00590 -0.00059 0.00393
F22 0.00235 0.00732 -0.00439
F23 0.00827 0.00269 -0.01290
F24 0.00370 -0.00055 -0.00029
F25 0.00019 -0.00225 -0.00243
F26 0.00020 0.00637 -0.00054
F27 0.00006 0.00170 0.00104
F28 0.00052 0.00154 -0.00010
F29 -0.00087 0.00147 0.00898
F30 -0.00004 -0.00116 -0.00074
F31 -0.00578 0.00861 0.01360
F32 -0.00079 -0.00012 0.00152
F33 0.00235 -0.00428 -0.00009
F34 0.00031 -0.00009 0.00109
F35 0.01300 -0.00107 -0.00034
F36 -0.00120 -0.00046 -0.00258
Na1 -0.00050 -0.00085 -0.00043
Na2 -0.00107 0.00059 0.00079
Na3 -0.00003 -0.00064 0.00024
Na4 -0.00263 0.00396 -0.00090
Si1 -0.00357 0.00142 -0.00181
Mn1 -0.00330 0.00054 -0.00420
Se1 0.00149 -0.00677 0.00340
Pt1 0.01215 -0.04661 0.05211
Pt2 0.00075 0.00658 0.00342
Pb1 -0.00137 -0.00525 0.00504
Pb2 0.00429 0.00347 -0.00629
Pb3 -0.00075 -0.00056 0.01030
Pb4 -0.00278 -0.00187 0.00252

F18 moved by 0.00371 0.00653 -0.01298
C1 0.00477 -0.00009 0.00135
F1 0.00254 0.00057 0.00092
F2 -0.00834 0.00001 -0.00423
F3 0.00778 -0.00503 0.00291
F4 -0.00081 -0.00219 0.00143
F5 -0.00213 0.00118 0.00210
F6 -0.00281 0.00756 -0.00483
F7 0.00361 0.00099 -0.00059
F8 -0.00108 -0.00052 -0.00010
F9 -0.00802 0.00352 0.00130
F10 -0.00158 -0.00299 -0.01042
F11 0.00007 -0.00045 0.00028
F12 0.00116 0.00137 0.00121
F13 -0.00164 -0.00942 0.00748
F14 -0.00066 0.00053 0.00013
F15 -0.00077 0.00037 -0.00026
F16 -0.00122 0.00192 0.00028
F17 -0.00169 -0.00231 0.00175
F18 0.01132 -0.04651 0.07021
F19 0.00224 -0.00338 -0.00580
F20 -0.00075 0.00140 0.00005
F21 -0.00811 -0.00175 -0.00350
F22 0.00138 0.01077 -0.00939
F23 -0.00648 -0.00598 0.01471
F24 0.00331 0.00040 0.00028
F25 0.00169 0.00431 0.00186
F26 0.00240 -0.00063 -0.00011
F27 -0.00092 0.00085 0.00042
F28 0.00120 0.00071 0.00050
F29 0.00408 0.00142 0.00429
F30 -0.00064 -0.00103 -0.00211
F31 0.01016 -0.00701 -0.01390
F32 -0.00050 0.00181 0.00230
F33 -0.00670 0.00110 0.00391
F34 -0.00128 0.00222 -0.00143
F35 0.01348 -0.00095 -0.00213
F36 -0.00152 -0.00166 -0.00303
Na1 -0.00062 -0.00058 0.00000
Na2 -0.00095 -0.00142 -0.00076
Na3 -0.00042 -0.00018 -0.00033
Na4 -0.00273 0.00282 0.00216
Si1 -0.00816 0.00010 0.00796
Mn1 0.00070 -0.00412 0.00577
Se1 0.00186 0.00635 -0.00325
Pt1 -0.01184 0.04525 -0.05238
Pt2 -0.00298 -0.00286 0.00043
Pb1 0.00057 0.00337 -0.00766
Pb2 0.00527 -0.00041 0.00427
Pb3 0.00686 0.00141 -0.01203
Pb4 -0.00115 -0.00084 -0.00206

F19 moved by 0.01500 0.00002 0.00001
C1 0.00289 -0.00124 0.00219
F1 0.00279 0.00022 0.00050
F2 -0.01011 -0.00238 0.00062
F3 -0.00042 0.00025 0.00010
F4 -0.00080 0.00178 0.00188
F5 -0.00001 0.00023 -0.00068
F6 -0.00430 0.00031 0.00750
F7 -0.00039 0.00805 0.00941
F8 -0.00081 0.00011 -0.00064
F9 -0.00075 -0.00086 0.00034
F10 -0.00158 -0.00393 -0.00926
F11 0.00156 0.00046 0.00084
F12 -0.00121 -0.00343 0.00063
F13 -0.00168 -0.00945 0.00814
F14 -0.00476 -0.00263 -0.00488
F15 -0.00012 0.00047 -0.00059
F16 -0.00156 0.00149 -0.00025
F17 -0.00152 0.00347 -0.00384
F18 -0.00021 0.00282 -0.00197
F19 -0.07262 0.01192 0.03904
F20 -0.00081 0.00298 0.00101
F21 -0.00173 -0.00105 -0.00214
F22 0.00588 0.00464 -0.00600
F23 -0.00016 -0.00113 0.00266
F24 0.00339 -0.00006 -0.00011
F25 -0.00023 -0.00195 -0.00200
F26 0.00136 0.00304 0.00004
F27 -0.00045 0.00110 0.00030
F28 0.00110 0.00184 0.00005
F29 0.00214 0.00086 0.00710
F30 0.01232 -0.00359 -0.01808
F31 0.00594 0.00648 -0.00247
F32 -0.00147 0.00100 0.00322
F33 0.00279 -0.00131 0.00484
F34 0.00113 -0.00706 -0.00461
F35 0.01889 -0.00110 -0.00221
F36 -0.00116 -0.00124 -0.00301
Na1 -0.00020 -0.00034 -0.00080
Na2 -0.00112 -0.00059 0.00110
Na3 0.00054 -0.00002 -0.00003
Na4 -0.00694 0.00253 -0.00158
Si1 -0.00964 0.00620 0.00032
Mn1 0.05145 -0.01840 -0.03197
Se1 0.00015 -0.00747 0.00073
Pt1 -0.00164 -0.00045 -0.00383
Pt2 -0.00005 0.00277 0.00127
Pb1 0.00048 -0.00094 0.00620
Pb2 0.01169 0.00738 -0.00044
Pb3 0.00368 0.00066 -0.00062
Pb4 -0.00174 -0.00250 0.00193

F19 moved by -0.01500 -0.00002 -0.00001
C1 0.00455 -0.00188 -0.00070
F1 0.00226 0.00000 0.00024
F2 -0.00831 0.00273 -0.00112
F3 0.00005 0.00058 -0.00131
F4 -0.00115 -0.00366 0.00099
F5 0.00050 -0.00068 0.00004
F6 0.00367 -0.00219 -0.00662
F7 0.00613 -0.00717 -0.00948
F8 -0.00105 -0.00062 0.00062
F9 -0.00469 -0.00015 0.00117
F10 -0.00211 -0.00222 -0.00971
F11 -0.00078 -0.00042 -0.00018
F12 -0.00064 -0.00245 0.00064
F13 -0.00260 -0.00853 0.00780
F14 0.00332 0.00359 0.00556
F15 -0.00097 0.00066 0.00003
F16 -0.00057 0.00120 0.00014
F17 0.00179 -0.00289 0.00192
F18 -0.00345 0.00073 -0.00058
F19 0.07380 -0.01646 -0.04247
F20 -0.00087 0.00158 -0.00026
F21 -0.00062 -0.00132 0.00251
F22 -0.00227 0.01360 -0.00782
F23 0.00175 -0.00207 -0.00107
F24 0.00362 -0.00010 0.00010
F25 0.00214 0.00406 0.00145
F26 0.00124 0.00266 -0.00066
F27 -0.00041 0.00145 0.00116
F28 0.00066 0.00041 0.00034
F29 0.00111 0.00203 0.00615
F30 -0.01253 0.00137 0.01459
F31 -0.00201 -0.00484 0.00275
F32 0.00016 0.00072 0.00062
F33 -0.00677 -0.00195 -0.00089
F34 -0.00214 0.00906 0.00419
F35 0.00757 -0.00092 -0.00028
F36 -0.00155 -0.00087 -0.00260
Na1 -0.00091 -0.00110 0.00040
Na2 -0.00090 -0.00025 -0.00112
Na3 -0.00101 -0.00082 -0.00008
Na4 0.00160 0.00427 0.00289
Si1 -0.00215 -0.00474 0.00592
Mn1 -0.05422 0.01454 0.03314
Se1 0.00312 0.00715 -0.00057
Pt1 0.00125 -0.00036 0.00319
Pt2 -0.00221 0.00089 0.00254
Pb1 -0.00167 -0.00126 -0.00862
Pb2 -0.00189 -0.00383 -0.00147
Pb3 0.00226 0.00063 -0.00199
Pb4 -0.00216 -0.00018 -0.00152

F19 moved by -0.00401 0.01445 0.00000
C1 0.00506 -0.00660 0.00192
F1 0.00224 0.00003 0.00223
F2 -0.01261 0.00533 -0.00330
F3 -0.00014 0.00069 0.00003
F4 -0.00057 0.00191 0.00213
F5 0.00015 -0.00171 -0.00019
F6 0.00283 -0.00989 -0.00589
F7 0.00829 0.00609 0.00713
F8 -0.00088 0.00144 -0.00149
F9 -0.00402 -0.00021 0.00194
F10 -0.00145 -0.00132 -0.00853
F11 -0.00016 0.00055 -0.00001
F12 -0.00066 -0.00274 0.00059
F13 -0.00179 -0.00560 0.00624
F14 -0.00342 0.00389 0.01655
F15 -0.00103 0.00136 -0.00019
F16 0.00040 0.00093 0.00134
F17 0.00147 -0.00251 0.00152
F18 -0.00232 0.00017 -0.00054
F19 0.03343 -0.09784 -0.07294
F20 -0.00050 0.00283 -0.00026
F21 -0.00171 -0.00214 -0.00380
F22 -0.00075 0.01019 -0.00696
F23 0.00300 -0.00190 0.00455
F24 0.00372 -0.00047 0.00015
F25 0.00135 0.00276 0.00092
F26 0.00067 0.00222 -0.00158
F27 -0.00097 0.00200 0.00041
F28 0.00241 0.00189 -0.00053
F29 0.00176 0.00065 0.00437
F30 -0.00466 -0.00992 -0.00210
F31 0.00323 0.00051 -0.00163
F32 -0.00142 0.00193 0.00448
F33 -0.00275 -0.00403 0.00187
F34 -0.00929 0.01563 0.00790
F35 0.02307 0.00142 -0.00474
F36 -0.00175 0.00100 -0.00252
Na1 -0.00018 -0.00333 0.00142
Na2 -0.00107 0.00015 -0.00352
Na3 -0.00195 -0.00372 -0.00131
Na4 -0.00253 0.00593 0.00179
Si1 -0.00634 -0.00355 0.00622
Mn1 -0.02581 0.06804 0.04628
Se1 -0.00007 -0.00340 0.00172
Pt1 -0.00056 0.00254 -0.00082
Pt2 -0.00216 0.00109 -0.00169
Pb1 0.00026 0.00356 -0.00626
Pb2 -0.00086 0.01029 0.00646
Pb3 0.00312 0.00312 -0.00045
Pb4 -0.00215 0.00073 0.00106

F19 moved by 0.00401 -0.01445 0.00000
C1 0.00236 0.00349 -0.00041
F1 0.00282 0.00020 -0.00147
F2 -0.00592 -0.00478 0.00272
F3 -0.00023 0.00015 -0.00126
F4 -0.00139 -0.00372 0.00075
F5 0.00034 0.00127 -0.00045
F6 -0.00358 0.00803 0.00680
F7 -0.00270 -0.00514 -0.00729
F8 -0.00098 -0.00195 0.00147
F9 -0.00140 -0.00081 -0.00045
F10 -0.00224 -0.00485 -0.01042
F11 0.00097 -0.00049 0.00067
F12 -0.00120 -0.00315 0.00067
F13 -0.00250 -0.01237 0.00969
F14 0.00209 -0.00294 -0.01615
F15 -0.00006 -0.00023 -0.00037
F16 -0.00254 0.00177 -0.00147
F17 -0.00121 0.00312 -0.00346
F18 -0.00133 0.00339 -0.00203
F19 -0.03348 0.09505 0.07314
F20 -0.00119 0.00175 0.00104
F21 -0.00066 -0.00024 0.00413
F22 0.00441 0.00791 -0.00683
F23 -0.00138 -0.00134 -0.00294
F24 0.00328 0.00032 -0.00016
F25 0.00053 -0.00072 -0.00151
F26 0.00194 0.00350 0.00096
F27 0.00011 0.00054 0.00104
F28 -0.00067 0.00037 0.00093
F29 0.00148 0.00222 0.00887
F30 0.00386 0.00781 -0.00059
F31 0.00085 0.00136 0.00180
F32 0.00011 -0.00022 -0.00065
F33 -0.00144 0.00072 0.00198
F34 0.00876 -0.01415 -0.00861
F35 0.00355 -0.00341 0.00221
F36 -0.00096 -0.00311 -0.00309
Na1 -0.00093 0.00190 -0.00185
Na2 -0.00095 -0.00099 0.00353
Na3 0.00150 0.00289 0.00122
Na4 -0.00288 0.00085 -0.00054
Si1 -0.00542 0.00511 -0.00003
Mn1 0.02443 -0.07365 -0.04873
Se1 0.00336 0.00289 -0.00154
Pt1 0.00014 -0.00334 0.00026
Pt2 -0.00007 0.00258 0.00549
Pb1 -0.00144 -0.00567 0.00394
Pb2 0.01072 -0.00669 -0.00830
Pb3 0.00282 -0.00183 -0.00211
Pb4 -0.00175 -0.00341 -0.00063

F19 moved by -0.00371 -0.00653 0.01298
C1 0.00494 -0.00282 -0.00033
F1 0.00249 0.00007 0.00139
F2 -0.00729 -0.00158 -0.00055
F3 -0.00011 0.00030 0.00054
F4 -0.00112 -0.00379 0.00109
F5 -0.00058 -0.00144 0.00092
F6 0.00361 -0.00223 0.02258
F7 0.00663 0.00078 -0.00447
F8 -0.00106 -0.00035 0.00027
F9 -0.00498 0.00119 0.00198
F10 -0.00186 -0.00282 -0.01049
F11 -0.00084 -0.00060 -0.00046
F12 -0.00010 -0.00213 0.00110
F13 -0.00209 -0.00886 0.00787
F14 -0.00190 0.00947 0.00790
F15 -0.00110 0.00083 0.00011
F16 0.00005 0.00149 0.00104
F17 0.00192 -0.00413 0.00323
F18 -0.00257 -0.00095 0.00065
F19 0.04722 -0.01845 -0.13344
F20 -0.00077 0.00143 -0.00105
F21 -0.00142 -0.00166 0.00117
F22 0.00094 0.01145 -0.00949
F23 0.00475 0.00128 0.00664
F24 0.00373 -0.00037 0.00031
F25 0.00270 0.00570 0.00245
F26 0.00218 0.00166 0.00154
F27 -0.00070 0.00162 0.00107
F28 -0.00065 -0.00053 0.00047
F29 0.00177 0.00158 0.00659
F30 -0.01432 0.00056 0.00898
F31 -0.00179 -0.00438 0.00122
F32 0.00000 0.00122 0.00120
F33 -0.00149 -0.00035 0.00099
F34 0.00182 0.00001 -0.00877
F35 0.00938 -0.00118 -0.00046
F36 -0.00157 -0.00043 -0.00264
Na1 -0.00105 0.00005 0.00084
Na2 -0.00075 -0.00054 -0.00291
Na3 -0.00160 -0.00231 -0.00095
Na4 -0.00182 0.00351 0.00299
Si1 -0.00579 -0.00195 0.00664
Mn1 -0.03531 0.01535 0.09871
Se1 0.00439 0.00809 0.00033
Pt1 -0.00396 0.00004 -0.00300
Pt2 -0.00316 -0.00034 0.00071
Pb1 0.00286 -0.00276 -0.01002
Pb2 -0.00071 -0.00782 0.00555
Pb3 0.00246 0.00543 -0.00653
Pb4 -0.00143 0.00162 -0.00353

F19 moved by 0.00371 0.00653 -0.01298
C1 0.00248 -0.00027 0.00176
F1 0.00256 0.00015 -0.00065
F2 -0.01114 0.00194 0.00010
F3 -0.00026 0.00054 -0.00177
F4 -0.00084 0.00191 0.00177
F5 0.00107 0.00101 -0.00156
F6 -0.00455 0.00033 -0.02268
F7 -0.00095 0.00034 0.00461
F8 -0.00081 -0.00018 -0.00026
F9 -0.00049 -0.00219 -0.00048
F10 -0.00183 -0.00337 -0.00850
F11 0.00162 0.00064 0.00111
F12 -0.00174 -0.00374 0.00016
F13 -0.00220 -0.00914 0.00809
F14 0.00058 -0.00875 -0.00740
F15 0.00001 0.00030 -0.00066
F16 -0.00219 0.00121 -0.00117
F17 -0.00164 0.00471 -0.00515
F18 -0.00109 0.00448 -0.00321
F19 -0.04750 0.01669 0.13379
F20 -0.00091 0.00312 0.00179
F21 -0.00093 -0.00070 -0.00073
F22 0.00283 0.00664 -0.00435
F23 -0.00306 -0.00439 -0.00491
F24 0.00327 0.00023 -0.00032
F25 -0.00077 -0.00356 -0.00298
F26 0.00044 0.00403 -0.00212
F27 -0.00015 0.00092 0.00040
F28 0.00236 0.00274 -0.00007
F29 0.00148 0.00131 0.00671
F30 0.01415 -0.00286 -0.01213
F31 0.00575 0.00612 -0.00101
F32 -0.00130 0.00049 0.00261
F33 -0.00273 -0.00292 0.00281
F34 -0.00284 0.00227 0.00857
F35 0.01702 -0.00087 -0.00200
F36 -0.00115 -0.00169 -0.00296
Na1 -0.00006 -0.00147 -0.00123
Na2 -0.00126 -0.00032 0.00292
Na3 0.00115 0.00148 0.00083
Na4 -0.00360 0.00325 -0.00173
Si1 -0.00600 0.00352 -0.00046
Mn1 0.03414 -0.02217 -0.10116
Se1 -0.00105 -0.00842 -0.00013
Pt1 0.00349 -0.00085 0.00244
Pt2 0.00091 0.00398 0.00314
Pb1 -0.00406 0.00054 0.00772
Pb2 0.01071 0.01139 -0.00739
Pb3 0.00348 -0.00419 0.00389
Pb4 -0.00247 -0.00430 0.00390

F20 moved by 0.01500 0.00002 0.00001
C1 0.00642 -0.00142 -0.00252
F1 0.00260 -0.00002 0.00003
F2 -0.00859 0.00001 -0.00042
F3 -0.00008 0.00041 -0.00096
F4 -0.00767 0.00116 -0.00137
F5 -0.00035 -0.00030 -0.00052
F6 -0.00034 -0.00046 0.00007
F7 0.00641 0.00693 -0.00431
F8 0.00324 0.00078 0.00437
F9 -0.00268 -0.00045 0.00076
F10 -0.00063 -0.00447 -0.00949
F11 0.03546 -0.00949 -0.03275
F12 -0.00066 -0.00255 -0.00027
F13 -0.00131 -0.00980 0.00727
F14 -0.00043 0.00043 0.00000
F15 -0.00189 0.00078 0.00016
F16 -0.00096 0.00139 -0.00024
F17 -0.00011 0.00067 -0.00081
F18 -0.00152 0.00110 -0.00165
F19 0.00080 -0.00190 -0.00188
F20 -0.11034 0.01562 0.06504
F21 -0.00149 -0.00113 0.00018
F22 0.00199 0.00835 -0.00672
F23 0.00093 -0.00166 0.00089
F24 0.00412 -0.00039 0.00018
F25 0.00112 0.00119 -0.00037
F26 0.00225 0.00284 -0.00060
F27 -0.00035 0.00129 0.00153
F28 0.00825 0.01376 0.03585
F29 0.00183 0.00109 0.00628
F30 0.00043 -0.00052 -0.00127
F31 -0.00276 -0.00380 -0.00217
F32 -0.00043 0.00141 0.00155
F33 -0.00198 -0.00185 0.00185
F34 0.00045 0.00076 0.00019
F35 0.01287 -0.00386 -0.00181
F36 -0.00095 -0.00108 -0.00166
Na1 -0.00554 -0.00098 -0.00057
Na2 -0.00075 -0.00041 0.00023
Na3 -0.00046 -0.00046 0.00105
Na4 -0.00224 0.00373 0.00028
Si1 -0.00759 0.00353 0.00414
Mn1 -0.00418 -0.00327 0.00066
Se1 0.07367 -0.01740 -0.05966
Pt1 -0.00100 0.00015 0.00014
Pt2 -0.00217 0.00118 0.00287
Pb1 0.00027 -0.00106 -0.00104
Pb2 0.00552 0.00088 -0.00185
Pb3 0.00314 0.00057 -0.00025
Pb4 -0.00236 -0.00131 -0.00048

F20 moved by -0.01500 -0.00002 -0.00001
C1 0.00102 -0.00170 0.00395
F1 0.00246 0.00025 0.00070
F2 -0.00984 0.00033 -0.00006
F3 -0.00028 0.00043 -0.00027
F4 0.00578 -0.00287 0.00400
F5 0.00083 -0.00015 -0.00016
F6 -0.00037 -0.00141 0.00066
F7 -0.00065 -0.00577 0.00421
F8 -0.00531 -0.00139 -0.00452
F9 -0.00273 -0.00056 0.00074
F10 -0.00302 -0.00175 -0.00946
F11 -0.03657 0.00994 0.03474
F12 -0.00118 -0.00334 0.00153
F13 -0.00294 -0.00822 0.00866
F14 -0.00095 0.00052 0.00066
F15 0.00077 0.00035 -0.00072
F16 -0.00118 0.00132 0.00010
F17 0.00035 -0.00005 -0.00115
F18 -0.00210 0.00243 -0.00094
F19 0.00074 -0.00263 -0.00243
F20 0.10920 -0.01155 -0.06522
F21 -0.00086 -0.00124 0.00018
F22 0.00175 0.00973 -0.00708
F23 0.00068 -0.00153 0.00072
F24 0.00289 0.00024 -0.00018
F25 0.00078 0.00088 -0.00022
F26 0.00035 0.00288 0.00000
F27 -0.00052 0.00126 -0.00008
F28 -0.00613 -0.01116 -0.03461
F29 0.00141 0.00179 0.00697
F30 -0.00111 -0.00166 -0.00158
F31 0.00688 0.00538 0.00230
F32 -0.00087 0.00030 0.00228
F33 -0.00218 -0.00143 0.00201
F34 -0.00144 0.00142 -0.00057
F35 0.01359 0.00180 -0.00066
F36 -0.00179 -0.00102 -0.00398
Na1 0.00442 -0.00045 0.00014
Na2 -0.00125 -0.00045 -0.00019
Na3 -0.00001 -0.00037 -0.00111
Na4 -0.00313 0.00305 0.00097
Si1 -0.00422 -0.00191 0.00205
Mn1 0.00160 -0.00041 0.00096
Se1 -0.06932 0.01683 0.05924
Pt1 0.00051 -0.00098 -0.00076
Pt2 -0.00008 0.00248 0.00096
Pb1 -0.00137 -0.00111 -0.00133
Pb2 0.00406 0.00215 -0.00009
Pb3 0.00279 0.00070 -0.00229
Pb4 -0.00152 -0.00137 0.00091

F20 moved by -0.00401 0.01445 0.00000
C1 0.00105 0.00123 -0.00140
F1 0.00257 0.00001 0.00027
F2 -0.00949 0.00068 0.00008
F3 -0.00032 0.00049 0.00006
F4 0.00587 0.00383 -0.03436
F5 0.00052 -0.00057 0.00036
F6 -0.00034 -0.00092 0.00042
F7 0.00670 0.00366 -0.00428
F8 0.00053 -0.00112 0.00138
F9 -0.00280 0.00028 0.00083
F10 -0.00333 -0.00178 -0.00968
F11 -0.01410 -0.00371 0.01068
F12 -0.00111 -0.00343 0.00113
F13 -0.00315 -0.00821 0.00879
F14 -0.00062 0.00023 0.00008
F15 0.00067 0.00031 0.00063
F16 -0.00068 0.00132 -0.00011
F17 0.00046 -0.00014 -0.00007
F18 -0.00282 0.00264 -0.00013
F19 0.00144 -0.00164 -0.00262
F20 0.04200 -0.11116 -0.08959
F21 -0.00088 -0.00084 0.00102
F22 0.00135 0.01122 -0.00783
F23 0.00107 -0.00122 0.00054
F24 0.00352 -0.00034 0.00006
F25 0.00107 0.00188 0.00054
F26 0.00124 0.00315 0.00003
F27 0.00015 0.00110 0.00143
F28 0.00573 -0.00458 0.00013
F29 0.00112 0.00232 0.00760
F30 -0.00028 -0.00062 -0.00130
F31 -0.00145 0.03582 0.02343
F32 -0.00026 0.00076 0.00152
F33 -0.00287 -0.00081 0.00190
F34 -0.00076 0.00086 -0.00046
F35 0.01040 0.00818 0.00128
F36 -0.00178 -0.00198 -0.00362
Na1 0.00116 0.00036 0.00073
Na2 -0.00050 -0.00064 0.00106
Na3 0.00047 0.00005 -0.00162
Na4 -0.00251 0.00256 0.00244
Si1 -0.00176 -0.00380 0.00213
Mn1 -0.00163 -0.00146 0.00113
Se1 -0.03484 0.07438 0.09375
Pt1 0.00096 -0.00172 -0.00111
Pt2 -0.00184 0.00235 0.00236
Pb1 -0.00321 -0.00539 -0.00455
Pb2 0.00246 -0.00258 -0.00045
Pb3 0.00303 0.00038 -0.00333
Pb4 -0.00226 -0.00139 -0.00131

F20 moved by 0.00401 -0.01445 0.00000
C1 0.00644 -0.00438 0.00286
F1 0.00248 0.00021 0.00047
F2 -0.00894 -0.00034 -0.00056
F3 -0.00005 0.00034 -0.00129
F4 -0.00797 -0.00588 0.03778
F5 -0.00003 0.00012 -0.00103
F6 -0.00036 -0.00097 0.00032
F7 -0.00088 -0.00258 0.00417
F8 -0.00238 0.00062 -0.00137
F9 -0.00262 -0.00130 0.00067
F10 -0.00032 -0.00441 -0.00927
F11 0.01480 0.00356 -0.00990
F12 -0.00073 -0.00244 0.00012
F13 -0.00110 -0.00980 0.00714
F14 -0.00076 0.00073 0.00059
F15 -0.00180 0.00084 -0.00120
F16 -0.00147 0.00138 -0.00002
F17 -0.00020 0.00074 -0.00188
F18 -0.00081 0.00090 -0.00243
F19 0.00011 -0.00290 -0.00171
F20 -0.04332 0.11562 0.08768
F21 -0.00148 -0.00153 -0.00067
F22 0.00239 0.00689 -0.00598
F23 0.00055 -0.00198 0.00107
F24 0.00348 0.00019 -0.00007
F25 0.00083 0.00021 -0.00111
F26 0.00136 0.00254 -0.00065
F27 -0.00101 0.00144 0.00003
F28 -0.00413 0.00671 0.00005
F29 0.00213 0.00056 0.00564
F30 -0.00042 -0.00159 -0.00156
F31 0.00535 -0.03218 -0.02229
F32 -0.00104 0.00096 0.00231
F33 -0.00130 -0.00247 0.00197
F34 -0.00023 0.00130 0.00010
F35 0.01620 -0.01062 -0.00390
F36 -0.00095 -0.00011 -0.00200
Na1 -0.00229 -0.00181 -0.00116
Na2 -0.00151 -0.00022 -0.00104
Na3 -0.00094 -0.00090 0.00155
Na4 -0.00287 0.00424 -0.00116
Si1 -0.01007 0.00537 0.00406
Mn1 -0.00091 -0.00214 0.00048
Se1 0.03809 -0.07561 -0.09199
Pt1 -0.00141 0.00094 0.00048
Pt2 -0.00041 0.00129 0.00148
Pb1 0.00203 0.00315 0.00209
Pb2 0.00714 0.00565 -0.00147
Pb3 0.00290 0.00090 0.00078
Pb4 -0.00162 -0.00128 0.00176

F20 moved by -0.00371 -0.00653 0.01298
C1 -0.00379 -0.00316 -0.00534
F1 0.00236 -0.00010 0.00197
F2 -0.00976 0.00073 -0.00026
F3 -0.00030 0.00080 0.00022
F4 -0.00550 -0.02262 0.04558
F5 0.00110 0.00086 0.00277
F6 -0.00014 -0.00261 0.00164
F7 -0.00807 -0.01276 0.00679
F8 0.00150 0.00054 0.00084
F9 -0.00236 -0.00078 0.00096
F10 -0.00248 -0.00293 -0.01134
F11 -0.02213 0.00654 0.00620
F12 -0.00242 -0.00385 0.00228
F13 -0.00373 -0.00664 0.00830
F14 -0.00100 0.00024 0.00159
F15 0.00208 0.00107 0.00281
F16 -0.00111 0.00046 0.00127
F17 0.00021 0.00118 -0.00011
F18 -0.00303 0.00395 -0.00062
F19 0.00101 -0.00310 -0.00352
F20 0.07896 -0.01862 -0.30777
F21 -0.00089 -0.00036 0.00122
F22 0.00146 0.00980 -0.00771
F23 0.00006 -0.00130 0.00034
F24 0.00410 -0.00029 0.00060
F25 0.00042 -0.00014 0.00010
F26 0.00136 0.00376 0.00021
F27 0.00139 0.00198 0.00255
F28 0.01283 0.00719 0.00294
F29 0.00142 0.00227 0.00783
F30 -0.00230 -0.00306 -0.00174
F31 0.00466 -0.00334 -0.01466
F32 -0.00154 0.00022 0.00217
F33 -0.00223 -0.00132 0.00140
F34 -0.00116 0.00137 -0.00131
F35 0.01308 0.00164 -0.00246
F36 0.00056 -0.00077 -0.00096
Na1 0.00128 0.00009 0.00224
Na2 -0.00235 0.00101 -0.00314
Na3 0.00134 -0.00006 -0.00379
Na4 -0.00317 0.00578 0.00071
Si1 -0.00254 -0.00409 0.00483
Mn1 0.00484 0.00296 0.00163
Se1 -0.05945 0.03931 0.25997
Pt1 0.00115 -0.00179 -0.00008
Pt2 0.00056 0.00438 -0.00096
Pb1 -0.00078 -0.00218 0.00016
Pb2 0.00390 0.00117 0.00287
Pb3 0.00347 -0.00063 -0.00590
Pb4 -0.00292 -0.00280 -0.00334

F20 moved by 0.00371 0.00653 -0.01298
C1 0.01137 0.00014 0.00676
F1 0.00270 0.00033 -0.00124
F2 -0.00868 -0.00039 -0.00020
F3 -0.00007 0.00003 -0.00145
F4 0.00335 0.01944 -0.04042
F5 -0.00060 -0.00129 -0.00342
F6 -0.00058 0.00075 -0.00092
F7 0.01419 0.01430 -0.00708
F8 -0.00335 -0.00108 -0.00076
F9 -0.00306 -0.00025 0.00053
F10 -0.00123 -0.00321 -0.00760
F11 0.02249 -0.00624 -0.00548
F12 0.00056 -0.00203 -0.00102
F13 -0.00052 -0.01139 0.00766
F14 -0.00037 0.00071 -0.00093
F15 -0.00328 0.00003 -0.00349
F16 -0.00105 0.00224 -0.00140
F17 0.00004 -0.00055 -0.00185
F18 -0.00061 -0.00039 -0.00196
F19 0.00053 -0.00140 -0.00077
F20 -0.07691 0.01730 0.29110
F21 -0.00146 -0.00200 -0.00085
F22 0.00227 0.00831 -0.00609
F23 0.00154 -0.00189 0.00127
F24 0.00290 0.00015 -0.00062
F25 0.00147 0.00220 -0.00069
F26 0.00124 0.00194 -0.00082
F27 -0.00226 0.00055 -0.00108
F28 -0.01105 -0.00487 -0.00271
F29 0.00181 0.00062 0.00545
F30 0.00166 0.00092 -0.00110
F31 -0.00058 0.00482 0.01469
F32 0.00022 0.00149 0.00164
F33 -0.00193 -0.00196 0.00246
F34 0.00017 0.00078 0.00096
F35 0.01336 -0.00359 0.00003
F36 -0.00333 -0.00135 -0.00469
Na1 -0.00238 -0.00151 -0.00265
Na2 0.00031 -0.00186 0.00314
Na3 -0.00181 -0.00076 0.00374
Na4 -0.00220 0.00098 0.00053
Si1 -0.00919 0.00564 0.00127
Mn1 -0.00747 -0.00664 -0.00009
Se1 0.05928 -0.03308 -0.24398
Pt1 -0.00161 0.00100 -0.00052
Pt2 -0.00276 -0.00072 0.00481
Pb1 -0.00032 0.00002 -0.00250
Pb2 0.00563 0.00179 -0.00478
Pb3 0.00246 0.00187 0.00332
Pb4 -0.00098 0.00011 0.00377

F21 moved by 0.01500 0.00002 0.00001
C1 0.01051 0.00056 -0.00119
F1 0.00396 -0.00155 0.00072
F2 0.00137 -0.00069 -0.00642
F3 0.00313 0.00086 -0.00004
F4 -0.00121 -0.00058 0.00160
F5 -0.00815 0.00148 0.00218
F6 0.00029 0.00592 -0.00177
F7 0.00255 0.00090 -0.00026
F8 -0.00172 -0.00470 -0.00055
F9 -0.00174 0.00043 0.00120
F10 0.00017 -0.00349 -0.01012
F11 0.00027 -0.00003 0.00026
F12 0.00521 0.00461 0.00450
F13 -0.00015 -0.00932 0.00733
F14 -0.00094 0.00061 0.00054
F15 -0.00323 0.00377 0.00023
F16 0.00007 0.00100 0.00043
F17 -0.00483 0.00238 -0.00187
F18 -0.00060 -0.00274 0.00483
F19 0.00024 -0.00295 -0.00294
F20 -0.00116 0.00250 0.00073
F21 -0.07091 -0.00155 -0.00617
F22 0.00351 0.00904 -0.00749
F23 0.00197 -0.00218 0.00106
F24 0.00516 -0.00748 -0.00343
F25 0.00212 0.00256 -0.00054
F26 0.00485 0.00762 -0.00577
F27 -0.00169 0.00042 0.00019
F28 -0.00091 0.00096 -0.00027
F29 0.00715 0.00171 0.00333
F30 -0.00444 -0.00684 0.00037
F31 0.00180 0.00104 0.00034
F32 -0.00057 0.00099 0.00211
F33 -0.00228 -0.00087 0.00164
F34 -0.00127 0.00201 -0.00119
F35 0.02322 -0.00017 0.00669
F36 -0.00223 -0.00155 -0.00250
Na1 -0.00094 -0.00045 0.00100
Na2 -0.00035 -0.00044 -0.00031
Na3 -0.00100 -0.00078 -0.00006
Na4 -0.00353 0.00345 0.00052
Si1 -0.01974 0.00288 0.00555
Mn1 0.00440 -0.00501 0.00424
Se1 0.00421 -0.00094 -0.00101
Pt1 -0.00628 -0.00170 -0.00166
Pt2 -0.00761 0.00160 0.00302
Pb1 0.00080 -0.00134 -0.00058
Pb2 0.01524 0.00239 -0.00465
Pb3 0.03240 -0.00198 0.00709
Pb4 0.01281 -0.00240 -0.00092

F21 moved by -0.01500 -0.00002 -0.00001
C1 -0.00312 -0.00352 0.00260
F1 0.00109 0.00175 0.00001
F2 -0.02012 0.00106 0.00621
F3 -0.00352 0.00002 -0.00121
F4 -0.00075 -0.00131 0.00126
F5 0.00866 -0.00190 -0.00272
F6 -0.00101 -0.00792 0.00254
F7 0.00319 0.00011 0.00026
F8 -0.00010 0.00413 0.00058
F9 -0.00367 -0.00143 0.00029
F10 -0.00386 -0.00267 -0.00883
F11 0.00051 0.00007 0.00038
F12 -0.00712 -0.01064 -0.00330
F13 -0.00413 -0.00865 0.00862
F14 -0.00043 0.00035 0.00014
F15 0.00211 -0.00267 -0.00078
F16 -0.00219 0.00169 -0.00055
F17 0.00505 -0.00174 0.00000
F18 -0.00305 0.00638 -0.00749
F19 0.00134 -0.00154 -0.00136
F20 -0.00053 0.00206 0.00002
F21 0.07055 -0.00032 0.00854
F22 0.00022 0.00905 -0.00630
F23 -0.00038 -0.00095 0.00048
F24 0.00186 0.00725 0.00339
F25 -0.00026 -0.00055 -0.00003
F26 -0.00221 -0.00185 0.00511
F27 0.00085 0.00213 0.00129
F28 0.00263 0.00129 0.00065
F29 -0.00391 0.00119 0.00998
F30 0.00370 0.00478 -0.00326
F31 0.00226 0.00076 -0.00014
F32 -0.00070 0.00068 0.00163
F33 -0.00192 -0.00233 0.00217
F34 0.00029 0.00015 0.00083
F35 0.00344 -0.00178 -0.00889
F36 -0.00048 -0.00060 -0.00310
Na1 -0.00018 -0.00097 -0.00139
Na2 -0.00167 -0.00041 0.00033
Na3 0.00056 -0.00005 -0.00005
Na4 -0.00184 0.00334 0.00073
Si1 0.00798 -0.00136 0.00059
Mn1 -0.00705 0.00132 -0.00266
Se1 -0.00090 0.00057 0.00123
Pt1 0.00587 0.00076 0.00114
Pt2 0.00538 0.00219 0.00082
Pb1 -0.00197 -0.00088 -0.00179
Pb2 -0.00565 0.00053 0.00293
Pb3 -0.02901 0.00296 -0.01137
Pb4 -0.01588 -0.00056 0.00044

F21 moved by -0.00401 0.01445 0.00000
C1 0.00620 -0.01486 0.00316
F1 0.00222 0.00068 0.00023
F2 -0.01291 -0.00084 0.00209
F3 -0.00129 -0.00096 -0.00128
F4 -0.00094 -0.00163 0.00171
F5 0.00442 0.00075 0.00543
F6 0.00374 0.00034 0.00146
F7 0.00462 0.00178 0.00013
F8 -0.00394 0.01205 0.00287
F9 -0.00343 -0.00106 0.00042
F10 -0.00216 -0.00287 -0.00880
F11 0.00087 0.00034 0.00107
F12 -0.00325 -0.00563 -0.00103
F13 -0.00261 -0.00923 0.00819
F14 -0.00077 0.00149 0.00078
F15 0.00026 0.00887 -0.00082
F16 -0.00124 0.00175 -0.00029
F17 0.00253 -0.00056 -0.00651
F18 -0.00240 0.00287 -0.00240
F19 0.00105 -0.00298 -0.00289
F20 -0.00070 0.00258 0.00140
F21 0.01706 -0.04899 -0.00363
F22 0.00136 0.00838 -0.00672
F23 0.00076 -0.00123 0.00043
F24 0.00285 0.00228 0.00086
F25 0.00071 0.00105 -0.00054
F26 -0.00045 0.00042 0.00291
F27 -0.00160 0.00270 -0.00023
F28 0.00188 0.00120 0.00061
F29 -0.00025 0.00088 0.00700
F30 0.00019 0.01607 -0.00867
F31 0.00209 0.00087 0.00011
F32 -0.00013 0.00040 0.00099
F33 -0.00185 -0.00211 0.00191
F34 -0.00054 0.00226 -0.00044
F35 0.01285 -0.00257 -0.00105
F36 -0.00145 0.00295 -0.00241
Na1 -0.00025 -0.00126 -0.00103
Na2 -0.00109 -0.00109 -0.00028
Na3 -0.00105 -0.00128 0.00020
Na4 -0.00238 0.00288 0.00078
Si1 -0.00306 0.00176 0.00234
Mn1 -0.00743 -0.00744 0.00194
Se1 -0.00006 0.00005 -0.00190
Pt1 0.00206 0.00071 0.00066
Pt2 0.00064 0.00106 0.00181
Pb1 -0.00080 -0.00154 0.00039
Pb2 0.00186 0.00985 -0.00568
Pb3 -0.00136 0.01057 -0.00081
Pb4 -0.01088 0.00824 0.00549

F21 moved by 0.00401 -0.01445 0.00000
C1 0.00123 0.01160 -0.00163
F1 0.00283 -0.00044 0.00048
F2 -0.00553 0.00115 -0.00255
F3 0.00094 0.00179 0.00006
F4 -0.00102 -0.00024 0.00116
F5 -0.00395 -0.00120 -0.00620
F6 -0.00451 -0.00226 -0.00072
F7 0.00109 -0.00078 -0.00014
F8 0.00194 -0.01209 -0.00266
F9 -0.00199 0.00005 0.00107
F10 -0.00154 -0.00331 -0.01017
F11 -0.00006 -0.00029 -0.00040
F12 0.00140 -0.00022 0.00231
F13 -0.00168 -0.00878 0.00776
F14 -0.00061 -0.00054 -0.00012
F15 -0.00126 -0.00743 0.00023
F16 -0.00091 0.00095 0.00015
F17 -0.00229 0.00117 0.00451
F18 -0.00124 0.00067 -0.00013
F19 0.00050 -0.00152 -0.00140
F20 -0.00098 0.00199 -0.00062
F21 -0.01973 0.04645 0.00382
F22 0.00237 0.00973 -0.00709
F23 0.00086 -0.00195 0.00115
F24 0.00415 -0.00240 -0.00085
F25 0.00119 0.00103 -0.00004
F26 0.00307 0.00529 -0.00353
F27 0.00072 -0.00009 0.00167
F28 -0.00014 0.00105 -0.00021
F29 0.00351 0.00201 0.00623
F30 -0.00082 -0.01895 0.00613
F31 0.00196 0.00093 0.00011
F32 -0.00116 0.00130 0.00281
F33 -0.00233 -0.00113 0.00195
F34 -0.00046 -0.00010 0.00008
F35 0.01358 0.00054 -0.00146
F36 -0.00126 -0.00502 -0.00320
Na1 -0.00086 -0.00016 0.00060
Na2 -0.00093 0.00024 0.00030
Na3 0.00059 0.00046 -0.00029
Na4 -0.00301 0.00389 0.00048
Si1 -0.00869 -0.00020 0.00384
Mn1 0.00501 0.00381 -0.00033
Se1 0.00336 -0.00045 0.00204
Pt1 -0.00253 -0.00153 -0.00127
Pt2 -0.00288 0.00257 0.00205
Pb1 -0.00033 -0.00069 -0.00277
Pb2 0.00769 -0.00677 0.00369
Pb3 0.00754 -0.00930 -0.00165
Pb4 0.00710 -0.01087 -0.00528

F21 moved by -0.00371 -0.00653 0.01298
C1 -0.00116 0.00123 0.00895
F1 0.00090 0.00315 0.00163
F2 -0.02124 0.00177 0.00099
F3 -0.00169 -0.00279 0.00252
F4 -0.00032 0.00260 0.00274
F5 0.00436 0.00446 0.00341
F6 -0.00448 -0.00227 -0.00308
F7 0.00117 -0.00073 -0.00044
F8 -0.00031 0.00259 -0.00304
F9 -0.00313 -0.00207 0.00126
F10 -0.00191 -0.00193 -0.00807
F11 0.00097 0.00047 0.00112
F12 -0.00104 0.00072 0.00271
F13 -0.00224 -0.00800 0.00609
F14 -0.00039 -0.00051 -0.00166
F15 0.00089 -0.00536 -0.00188
F16 -0.00248 0.00221 -0.00040
F17 0.00213 -0.00648 0.01315
F18 -0.00064 0.00044 -0.00014
F19 -0.00115 -0.00582 -0.00325
F20 -0.00079 0.00283 0.00120
F21 0.00990 0.01589 -0.06796
F22 0.00212 0.00784 -0.00629
F23 -0.00005 -0.00582 0.00657
F24 0.00184 0.00717 0.00391
F25 0.00139 0.00207 -0.00004
F26 -0.00166 -0.00198 0.00498
F27 -0.00028 0.00033 -0.00071
F28 0.00243 0.00153 0.00142
F29 0.00224 0.00000 -0.00036
F30 0.00047 -0.01571 0.00026
F31 0.00233 0.00070 0.00068
F32 -0.00385 0.00407 0.00931
F33 0.00126 -0.00838 0.00693
F34 -0.00061 0.00016 0.00014
F35 0.02037 0.00052 -0.00286
F36 -0.00068 -0.00199 -0.00407
Na1 -0.00028 -0.00139 -0.00204
Na2 -0.00171 -0.00193 -0.00050
Na3 0.00048 0.00040 0.00077
Na4 -0.00299 0.00364 0.00159
Si1 -0.00375 0.00154 0.00867
Mn1 0.00353 0.00509 0.00411
Se1 -0.00060 -0.00318 -0.00282
Pt1 -0.00006 0.00801 -0.00913
Pt2 0.00242 -0.00481 -0.00288
Pb1 -0.00051 0.00310 -0.00872
Pb2 0.00359 0.00323 0.01357
Pb3 0.00537 -0.00340 0.01302
Pb4 -0.01022 -0.00323 0.00861

F21 moved by 0.00371 0.00653 -0.01298
C1 0.00860 -0.00415 -0.00753
F1 0.00416 -0.00294 -0.00083
F2 0.00258 -0.00137 -0.00143
F3 0.00133 0.00359 -0.00368
F4 -0.00163 -0.00439 0.00015
F5 -0.00393 -0.00492 -0.00400
F6 0.00373 0.00040 0.00375
F7 0.00456 0.00174 0.00042
F8 -0.00153 -0.00322 0.00300
F9 -0.00228 0.00104 0.00025
F10 -0.00179 -0.00423 -0.01091
F11 -0.00018 -0.00042 -0.00046
F12 -0.00073 -0.00649 -0.00140
F13 -0.00204 -0.00998 0.00983
F14 -0.00099 0.00145 0.00232
F15 -0.00197 0.00659 0.00135
F16 0.00035 0.00050 0.00029
F17 -0.00188 0.00724 -0.01554
F18 -0.00297 0.00304 -0.00232
F19 0.00269 0.00125 -0.00112
F20 -0.00089 0.00174 -0.00046
F21 -0.01299 -0.01736 0.06740
F22 0.00161 0.01028 -0.00756
F23 0.00165 0.00255 -0.00486
F24 0.00516 -0.00737 -0.00394
F25 0.00052 0.00003 -0.00053
F26 0.00426 0.00768 -0.00557
F27 -0.00058 0.00221 0.00218
F28 -0.00070 0.00072 -0.00102
F29 0.00103 0.00289 0.01357
F30 -0.00107 0.01322 -0.00315
F31 0.00172 0.00109 -0.00047
F32 0.00250 -0.00231 -0.00540
F33 -0.00537 0.00499 -0.00301
F34 -0.00038 0.00200 -0.00052
F35 0.00612 -0.00252 0.00028
F36 -0.00203 -0.00016 -0.00154
Na1 -0.00083 -0.00004 0.00165
Na2 -0.00031 0.00106 0.00049
Na3 -0.00093 -0.00121 -0.00088
Na4 -0.00239 0.00313 -0.00031
Si1 -0.00798 -0.00002 -0.00237
Mn1 -0.00603 -0.00874 -0.00240
Se1 0.00392 0.00273 0.00300
Pt1 -0.00049 -0.00871 0.00837
Pt2 -0.00471 0.00842 0.00665
Pb1 -0.00057 -0.00530 0.00633
Pb2 0.00600 -0.00048 -0.01301
Pb3 0.00029 0.00453 -0.01576
Pb4 0.00734 0.00018 -0.00931

F22 moved by 0.01500 0.00002 0.00001
C1 0.00252 -0.00226 0.00083
F1 0.00242 0.00023 0.00099
F2 0.02331 0.02646 -0.02271
F3 0.00001 0.00065 -0.00228
F4 -0.00087 -0.00168 0.00116
F5 0.00068 -0.00046 -0.00035
F6 0.00021 -0.00159 -0.00003
F7 0.00288 0.00037 -0.00005
F8 -0.00049 0.00018 -0.00031
F9 -0.00307 -0.00008 -0.00010
F10 -0.01002 0.00587 -0.00814
F11 0.00054 0.00007 0.00023
F12 -0.00086 -0.00285 0.00048
F13 -0.00502 -0.00887 0.00763
F14 -0.00053 0.00025 -0.00004
F15 -0.00003 0.00051 -0.00030
F16 -0.00093 0.00125 -0.00006
F17 0.00208 -0.00389 0.00341
F18 -0.00315 0.00139 -0.00129
F19 0.00490 -0.00386 -0.00288
F20 -0.00072 0.00178 -0.00030
F21 0.00047 -0.00125 0.00090
F22 -0.08391 -0.00930 -0.00561
F23 0.00184 -0.00133 0.00057
F24 0.00349 0.00000 0.00006
F25 0.00131 0.00229 0.00019
F26 0.00171 0.00319 -0.00038
F27 -0.00014 0.00143 0.00095
F28 0.00042 0.00098 0.00004
F29 -0.00838 -0.00012 0.01304
F30 0.00151 -0.00024 -0.00121
F31 0.00120 0.00052 -0.00069
F32 -0.00042 0.00089 0.00203
F33 0.00544 0.00276 -0.00379
F34 -0.00017 0.00087 -0.00005
F35 0.03644 -0.03154 0.01284
F36 -0.00122 -0.00066 -0.00278
Na1 -0.00067 -0.00121 -0.00040
Na2 -0.00094 -0.00019 0.00040
Na3 -0.00009 -0.00002 -0.00012
Na4 -0.00052 0.00430 0.00149
Si1 0.04009 0.01474 -0.00240
Mn1 -0.00402 -0.00049 0.00222
Se1 0.00194 0.00119 0.00116
Pt1 -0.00054 -0.00141 0.00391
Pt2 -0.00146 0.00123 0.00140
Pb1 0.00322 -0.00163 0.00222
Pb2 -0.01039 0.00109 -0.00146
Pb3 0.00355 0.00114 0.00102
Pb4 -0.00371 -0.00072 -0.00145

F22 moved by -0.01500 -0.00002 -0.00001
C1 0.00491 -0.00084 0.00065
F1 0.00264 -0.00001 -0.00025
F2 -0.04100 -0.02527 0.02153
F3 -0.00039 0.00018 0.00110
F4 -0.00108 -0.00018 0.00171
F5 -0.00018 0.00003 -0.00029
F6 -0.00093 -0.00029 0.00076
F7 0.00285 0.00064 0.00004
F8 -0.00137 -0.00070 0.00030
F9 -0.00236 -0.00093 0.00161
F10 0.00616 -0.01245 -0.01089
F11 0.00025 -0.00003 0.00042
F12 -0.00099 -0.00303 0.00079
F13 0.00073 -0.00916 0.00836
F14 -0.00085 0.00070 0.00070
F15 -0.00107 0.00062 -0.00026
F16 -0.00122 0.00146 -0.00007
F17 -0.00180 0.00448 -0.00533
F18 -0.00049 0.00216 -0.00127
F19 -0.00323 -0.00076 -0.00147
F20 -0.00096 0.00278 0.00106
F21 -0.00281 -0.00111 -0.00055
F22 0.08777 0.02717 -0.00819
F23 -0.00025 -0.00185 0.00104
F24 0.00351 -0.00015 -0.00008
F25 0.00059 -0.00021 -0.00076
F26 0.00089 0.00251 -0.00022
F27 -0.00071 0.00111 0.00051
F28 0.00133 0.00126 0.00035
F29 0.01169 0.00286 0.00079
F30 -0.00222 -0.00196 -0.00165
F31 0.00286 0.00125 0.00090
F32 -0.00090 0.00083 0.00179
F33 -0.00985 -0.00623 0.00784
F34 -0.00082 0.00128 -0.00032
F35 -0.01025 0.03033 -0.01569
F36 -0.00150 -0.00145 -0.00283
Na1 -0.00043 -0.00018 0.00000
Na2 -0.00108 -0.00066 -0.00038
Na3 -0.00037 -0.00080 0.00001
Na4 -0.00482 0.00253 -0.00015
Si1 -0.05221 -0.01372 0.00884
Mn1 0.00149 -0.00311 -0.00056
Se1 0.00134 -0.00155 -0.00099
Pt1 0.00009 0.00059 -0.00461
Pt2 -0.00077 0.00242 0.00243
Pb1 -0.00444 -0.00062 -0.00456
Pb2 0.02000 0.00190 -0.00043
Pb3 0.00244 0.00012 -0.00363
Pb4 -0.00024 -0.00195 0.00183

F22 moved by -0.00401 0.01445 0.00000
C1 0.00400 -0.00510 0.00300
F1 0.00227 0.00014 0.00200
F2 0.00872 0.00121 -0.00941
F3 0.00000 0.00083 -0.00297
F4 -0.00200 0.00325 0.00210
F5 0.00044 -0.00058 -0.00068
F6 -0.00092 -0.00186 0.00131
F7 0.00183 0.00160 0.00049
F8 -0.00065 0.00093 -0.00126
F9 -0.00196 -0.00141 0.00060
F10 0.01105 0.05279 0.00280
F11 0.00105 0.00081 0.00073
F12 -0.00148 -0.00385 0.00055
F13 -0.00088 -0.00482 0.00253
F14 -0.00092 0.00114 0.00120
F15 -0.00084 0.00109 -0.00065
F16 -0.00067 0.00097 0.00012
F17 -0.00226 0.00835 -0.00904
F18 -0.00123 0.00329 -0.00242
F19 -0.00458 -0.00192 -0.00056
F20 -0.00154 0.00439 0.00220
F21 -0.00163 -0.00184 -0.00171
F22 0.00714 -0.22972 0.07245
F23 -0.00226 -0.00242 0.00124
F24 0.00423 -0.00017 0.00123
F25 0.00007 -0.00278 -0.00188
F26 0.00149 0.00381 -0.00067
F27 -0.00060 0.00162 0.00012
F28 -0.00043 0.00273 0.00074
F29 0.00380 -0.00384 -0.01443
F30 -0.00022 -0.00222 -0.00140
F31 0.00188 0.01190 -0.00457
F32 -0.00021 0.00060 0.00404
F33 0.00289 -0.00191 -0.00066
F34 -0.00079 0.00264 -0.00058
F35 -0.02503 0.02903 -0.01963
F36 -0.00136 0.00046 -0.00272
Na1 -0.00233 -0.00454 -0.00150
Na2 -0.00073 0.00003 -0.00087
Na3 0.00006 -0.00197 0.00117
Na4 -0.00203 0.01336 0.00454
Si1 -0.01108 0.13142 -0.03765
Mn1 0.00168 -0.00430 -0.00210
Se1 0.00341 -0.01320 -0.00003
Pt1 -0.00067 -0.00169 0.00346
Pt2 -0.00080 0.00376 -0.00153
Pb1 0.00288 -0.00176 0.00799
Pb2 0.01020 0.01098 -0.00521
Pb3 0.00046 0.00164 0.00364
Pb4 0.00051 -0.00288 0.00386

F22 moved by 0.00401 -0.01445 0.00000
C1 0.00344 0.00203 -0.00152
F1 0.00278 0.00009 -0.00126
F2 -0.02740 -0.00119 0.00907
F3 -0.00036 0.00000 0.00174
F4 0.00005 -0.00516 0.00078
F5 0.00005 0.00017 0.00005
F6 0.00021 -0.00001 -0.00059
F7 0.00392 -0.00059 -0.00050
F8 -0.00122 -0.00147 0.00126
F9 -0.00345 0.00041 0.00087
F10 -0.01420 -0.05712 -0.02122
F11 -0.00027 -0.00077 -0.00008
F12 -0.00037 -0.00202 0.00071
F13 -0.00338 -0.01320 0.01338
F14 -0.00045 -0.00019 -0.00054
F15 -0.00026 0.00004 0.00009
F16 -0.00147 0.00173 -0.00025
F17 0.00252 -0.00777 0.00710
F18 -0.00241 0.00027 -0.00014
F19 0.00624 -0.00263 -0.00377
F20 -0.00014 0.00016 -0.00144
F21 -0.00074 -0.00053 0.00207
F22 -0.00419 0.23435 -0.07827
F23 0.00388 -0.00077 0.00036
F24 0.00278 0.00003 -0.00122
F25 0.00183 0.00488 0.00133
F26 0.00112 0.00191 0.00007
F27 -0.00025 0.00092 0.00134
F28 0.00218 -0.00048 -0.00033
F29 -0.00049 0.00645 0.02817
F30 -0.00046 0.00005 -0.00146
F31 0.00219 -0.01040 0.00492
F32 -0.00109 0.00110 -0.00023
F33 -0.00704 -0.00130 0.00449
F34 -0.00020 -0.00046 0.00021
F35 0.05033 -0.03015 0.01649
F36 -0.00135 -0.00258 -0.00289
Na1 0.00121 0.00311 0.00109
Na2 -0.00129 -0.00087 0.00088
Na3 -0.00051 0.00115 -0.00126
Na4 -0.00355 -0.00747 -0.00393
Si1 0.00093 -0.11740 0.03602
Mn1 -0.00427 0.00064 0.00377
Se1 -0.00010 0.01293 0.00016
Pt1 0.00020 0.00086 -0.00407
Pt2 -0.00145 -0.00011 0.00536
Pb1 -0.00401 -0.00054 -0.01037
Pb2 -0.00062 -0.00792 0.00330
Pb3 0.00553 -0.00040 -0.00630
Pb4 -0.00445 0.00018 -0.00349

F22 moved by -0.00371 -0.00653 0.01298
C1 0.00409 0.00090 -0.00213
F1 0.00276 0.00084 0.00128
F2 -0.04820 -0.02181 0.01468
F3 -0.00046 -0.00050 0.00299
F4 -0.00058 -0.00335 0.00092
F5 -0.00026 0.00100 0.00091
F6 -0.00159 0.00078 0.00009
F7 0.00324 0.00032 -0.00040
F8 -0.00147 -0.00152 0.00135
F9 -0.00432 -0.00066 0.00228
F10 -0.00219 -0.01471 -0.02031
F11 -0.00038 -0.00064 -0.00021
F12 0.00001 -0.00132 0.00123
F13 -0.00210 -0.01510 0.01021
F14 -0.00068 0.00033 0.00019
F15 -0.00068 0.00032 0.00027
F16 -0.00134 0.00180 0.00017
F17 0.00354 -0.01216 0.01223
F18 -0.00219 -0.00065 0.00062
F19 0.00248 -0.00168 -0.00490
F20 -0.00040 0.00072 -0.00136
F21 -0.00209 -0.00084 0.00129
F22 0.03138 0.18163 -0.16895
F23 0.00559 -0.00060 0.00035
F24 0.00308 0.00051 -0.00020
F25 0.00221 0.00574 0.00175
F26 0.00061 0.00101 0.00040
F27 -0.00028 0.00102 0.00152
F28 0.00140 -0.00005 -0.00012
F29 0.00596 -0.01441 0.07434
F30 -0.00030 -0.00029 -0.00183
F31 0.00164 -0.00764 0.00201
F32 -0.00078 0.00138 0.00114
F33 -0.01173 -0.00463 0.00568
F34 -0.00071 0.00073 -0.00065
F35 0.03459 -0.01566 0.00009
F36 -0.00140 -0.00195 -0.00267
Na1 0.00009 0.00129 0.00099
Na2 -0.00090 -0.00155 -0.00056
Na3 -0.00058 0.00070 -0.00152
Na4 -0.00254 0.00384 0.00606
Si1 -0.02065 -0.08920 0.07971
Mn1 -0.00092 -0.00274 0.00379
Se1 0.00140 0.00910 0.00058
Pt1 0.00106 0.00337 -0.00595
Pt2 -0.00223 -0.00175 0.00192
Pb1 -0.00328 0.00133 -0.00731
Pb2 0.00773 -0.00591 0.00643
Pb3 0.00978 0.00101 -0.01150
Pb4 -0.00745 0.00163 -0.00693

F22 moved by 0.00371 0.00653 -0.01298
C1 0.00333 -0.00402 0.00356
F1 0.00230 -0.00063 -0.00052
F2 0.03079 0.02275 -0.01537
F3 0.00010 0.00134 -0.00420
F4 -0.00136 0.00146 0.00194
F5 0.00073 -0.00146 -0.00155
F6 0.00087 -0.00268 0.00068
F7 0.00248 0.00071 0.00039
F8 -0.00040 0.00100 -0.00134
F9 -0.00113 -0.00035 -0.00074
F10 -0.00163 0.00797 0.00133
F11 0.00116 0.00067 0.00086
F12 -0.00186 -0.00456 0.00003
F13 -0.00220 -0.00288 0.00579
F14 -0.00070 0.00063 0.00050
F15 -0.00042 0.00082 -0.00082
F16 -0.00080 0.00090 -0.00029
F17 -0.00326 0.01260 -0.01398
F18 -0.00144 0.00419 -0.00318
F19 -0.00098 -0.00282 0.00056
F20 -0.00127 0.00382 0.00209
F21 -0.00024 -0.00153 -0.00088
F22 -0.02888 -0.17703 0.16335
F23 -0.00389 -0.00257 0.00125
F24 0.00393 -0.00067 0.00017
F25 -0.00031 -0.00361 -0.00230
F26 0.00200 0.00469 -0.00101
F27 -0.00056 0.00153 -0.00005
F28 0.00035 0.00227 0.00050
F29 -0.00304 0.01780 -0.06360
F30 -0.00038 -0.00190 -0.00103
F31 0.00241 0.00928 -0.00179
F32 -0.00053 0.00034 0.00266
F33 0.00731 0.00126 -0.00182
F34 -0.00029 0.00144 0.00028
F35 -0.00809 0.01352 -0.00235
F36 -0.00131 -0.00015 -0.00293
Na1 -0.00118 -0.00267 -0.00138
Na2 -0.00112 0.00069 0.00058
Na3 0.00013 -0.00153 0.00140
Na4 -0.00285 0.00290 -0.00473
Si1 0.00959 0.10424 -0.07986
Mn1 -0.00159 -0.00093 -0.00221
Se1 0.00190 -0.00940 -0.00037
Pt1 -0.00153 -0.00414 0.00532
Pt2 -0.00002 0.00539 0.00192
Pb1 0.00233 -0.00367 0.00522
Pb2 0.00175 0.00893 -0.00829
Pb3 -0.00386 0.00029 0.00885
Pb4 0.00356 -0.00425 0.00731

F23 moved by 0.01500 0.00002 0.00001
C1 0.00285 -0.00227 0.00160
F1 0.00281 -0.00044 -0.00067
F2 -0.01066 0.00006 0.00071
F3 -0.00405 0.00235 0.00166
F4 -0.00102 -0.00179 0.00149
F5 0.00067 -0.00055 -0.00072
F6 0.00003 -0.00260 0.00158
F7 0.00270 0.00059 0.00012
F8 -0.00079 0.00005 -0.00038
F9 0.00308 -0.00049 -0.00075
F10 -0.00173 -0.00365 -0.00885
F11 0.00010 -0.00045 -0.00010
F12 -0.00236 -0.00570 0.00050
F13 -0.00221 -0.00924 0.00872
F14 -0.00087 0.00084 0.00090
F15 -0.00024 0.00063 -0.00051
F16 -0.00222 0.00208 0.00081
F17 0.00245 0.00515 -0.00416
F18 0.03220 -0.01968 0.00651
F19 -0.00016 -0.00025 0.00310
F20 -0.00071 0.00258 -0.00030
F21 0.00001 -0.00091 -0.00029
F22 0.00291 0.00619 -0.00263
F23 -0.25273 0.12490 -0.03267
F24 0.00386 -0.00088 -0.00013
F25 0.00289 -0.00353 -0.00245
F26 -0.00652 0.00460 -0.00138
F27 -0.00018 0.00147 0.00064
F28 0.00172 0.00136 0.00001
F29 0.00112 0.00111 0.00800
F30 -0.00083 -0.00141 -0.00171
F31 0.00462 0.00813 0.00134
F32 -0.00018 -0.00676 0.00229
F33 0.00033 -0.00196 -0.00009
F34 -0.00068 0.00118 -0.00037
F35 0.01354 -0.00149 -0.00077
F36 -0.00125 -0.00079 -0.00286
Na1 -0.00046 0.00028 -0.00006
Na2 -0.00148 -0.00056 -0.00025
Na3 0.00032 -0.00120 -0.00021
Na4 -0.00321 0.00324 0.00049
Si1 -0.00542 0.00337 -0.00025
Mn1 0.00016 -0.00264 -0.00159
Se1 -0.00069 -0.00096 0.00344
Pt1 0.21123 -0.10495 0.02382
Pt2 0.00067 0.00873 0.00485
Pb1 0.00145 -0.00926 0.00077
Pb2 0.00863 0.00237 -0.00305
Pb3 0.00052 0.00441 -0.00655
Pb4 -0.00028 -0.00125 0.00037

F23 moved by -0.01500 -0.00002 -0.00001
C1 0.00455 -0.00082 -0.00015
F1 0.00225 0.00066 0.00140
F2 -0.00774 0.00029 -0.00119
F3 0.00352 -0.00136 -0.00291
F4 -0.00094 -0.00013 0.00139
F5 -0.00017 0.00011 0.00009
F6 -0.00072 0.00070 -0.00082
F7 0.00305 0.00042 -0.00014
F8 -0.00107 -0.00057 0.00039
F9 -0.00863 -0.00051 0.00227
F10 -0.00195 -0.00251 -0.01012
F11 0.00067 0.00048 0.00075
F12 0.00051 -0.00018 0.00076
F13 -0.00208 -0.00874 0.00722
F14 -0.00051 0.00011 -0.00024
F15 -0.00084 0.00050 -0.00005
F16 0.00009 0.00053 -0.00098
F17 -0.00214 -0.00461 0.00230
F18 -0.03541 0.02239 -0.00872
F19 0.00177 -0.00428 -0.00741
F20 -0.00096 0.00196 0.00104
F21 -0.00234 -0.00146 0.00073
F22 0.00082 0.01198 -0.01127
F23 0.24090 -0.11704 0.03154
F24 0.00317 0.00073 0.00013
F25 -0.00109 0.00574 0.00199
F26 0.00885 0.00128 0.00070
F27 -0.00066 0.00108 0.00083
F28 0.00004 0.00088 0.00039
F29 0.00211 0.00179 0.00525
F30 0.00013 -0.00077 -0.00113
F31 -0.00059 -0.00651 -0.00121
F32 -0.00102 0.00849 0.00152
F33 -0.00455 -0.00134 0.00397
F34 -0.00031 0.00099 0.00001
F35 0.01286 -0.00053 -0.00171
F36 -0.00146 -0.00133 -0.00275
Na1 -0.00066 -0.00171 -0.00036
Na2 -0.00052 -0.00028 0.00026
Na3 -0.00076 0.00038 0.00016
Na4 -0.00216 0.00354 0.00080
Si1 -0.00634 -0.00190 0.00649
Mn1 -0.00273 -0.00100 0.00318
Se1 0.00397 0.00075 -0.00326
Pt1 -0.19631 0.09380 -0.02170
Pt2 -0.00304 -0.00505 -0.00101
Pb1 -0.00429 0.00680 -0.00330
Pb2 0.00095 0.00076 0.00091
Pb3 0.00540 -0.00310 0.00384
Pb4 -0.00367 -0.00145 0.00003

F23 moved by -0.00401 0.01445 0.00000
C1 0.00440 -0.00136 0.00127
F1 0.00189 0.00101 0.00213
F2 -0.01011 0.00025 -0.00124
F3 0.00188 -0.00033 -0.00188
F4 -0.00088 0.00145 0.00127
F5 0.00011 0.00049 -0.00014
F6 -0.00064 0.00025 -0.00027
F7 0.00299 0.00055 0.00020
F8 -0.00099 -0.00008 -0.00025
F9 -0.00185 -0.00693 0.00103
F10 -0.00200 -0.00297 -0.00979
F11 0.00086 0.00083 0.00078
F12 -0.00001 -0.00068 0.00077
F13 -0.00200 -0.00859 0.00722
F14 -0.00062 0.00052 0.00066
F15 -0.00071 0.00053 -0.00029
F16 -0.00061 0.00617 0.00444
F17 0.00006 -0.00018 -0.00124
F18 -0.03222 0.00188 -0.00742
F19 0.00148 -0.00294 -0.00034
F20 -0.00093 0.00257 0.00105
F21 -0.00208 -0.00106 -0.00441
F22 0.00184 0.00905 -0.00725
F23 0.17754 -0.15985 0.02340
F24 0.00226 0.00129 -0.00004
F25 -0.00189 0.00287 0.00066
F26 -0.00320 0.00667 -0.00158
F27 -0.00081 0.00108 0.00039
F28 0.00058 0.00140 0.00035
F29 0.00200 0.00138 0.00562
F30 -0.00033 -0.00227 -0.00164
F31 0.00058 -0.00144 -0.00035
F32 -0.00611 0.01568 0.00059
F33 -0.00151 -0.00378 0.00447
F34 -0.00044 0.00108 0.00011
F35 0.01564 -0.00043 -0.00186
F36 -0.00144 -0.00119 -0.00287
Na1 -0.00044 -0.00219 -0.00034
Na2 -0.00155 -0.00058 -0.00005
Na3 -0.00078 0.00052 -0.00036
Na4 -0.00256 0.00342 0.00016
Si1 -0.00651 0.00093 0.00472
Mn1 -0.00092 -0.00169 0.00044
Se1 0.00265 -0.00392 -0.00192
Pt1 -0.14913 0.13998 -0.02354
Pt2 0.00190 -0.00558 -0.00253
Pb1 0.01054 0.01002 -0.00260
Pb2 0.00189 0.00298 0.00571
Pb3 0.00489 -0.00314 0.00436
Pb4 -0.00277 -0.00373 0.00237

F23 moved by 0.00401 -0.01445 0.00000
C1 0.00302 -0.00174 0.00021
F1 0.00316 -0.00078 -0.00138
F2 -0.00833 0.00009 0.00077
F3 -0.00235 0.00120 0.00065
F4 -0.00107 -0.00332 0.00160
F5 0.00039 -0.00093 -0.00050
F6 -0.00007 -0.00215 0.00102
F7 0.00275 0.00046 -0.00021
F8 -0.00087 -0.00045 0.00025
F9 -0.00359 0.00603 0.00044
F10 -0.00169 -0.00321 -0.00917
F11 -0.00006 -0.00078 -0.00013
F12 -0.00184 -0.00521 0.00049
F13 -0.00229 -0.00939 0.00872
F14 -0.00076 0.00044 0.00001
F15 -0.00038 0.00060 -0.00027
F16 -0.00149 -0.00340 -0.00445
F17 0.00022 0.00082 -0.00068
F18 0.02946 0.00174 0.00504
F19 0.00007 -0.00156 -0.00394
F20 -0.00074 0.00200 -0.00030
F21 -0.00027 -0.00130 0.00478
F22 0.00190 0.00902 -0.00652
F23 -0.18795 0.16195 -0.02423
F24 0.00474 -0.00144 0.00004
F25 0.00368 -0.00078 -0.00117
F26 0.00604 -0.00126 0.00102
F27 -0.00005 0.00146 0.00107
F28 0.00116 0.00085 0.00004
F29 0.00124 0.00150 0.00765
F30 -0.00037 0.00007 -0.00122
F31 0.00347 0.00326 0.00054
F32 0.00458 -0.01332 0.00312
F33 -0.00277 0.00058 -0.00063
F34 -0.00056 0.00109 -0.00048
F35 0.01084 -0.00159 -0.00061
F36 -0.00127 -0.00092 -0.00274
Na1 -0.00067 0.00076 -0.00006
Na2 -0.00047 -0.00026 0.00007
Na3 0.00034 -0.00134 0.00027
Na4 -0.00282 0.00336 0.00110
Si1 -0.00526 0.00064 0.00145
Mn1 -0.00161 -0.00195 0.00114
Se1 0.00062 0.00353 0.00212
Pt1 0.16007 -0.14699 0.02506
Pt2 -0.00413 0.00927 0.00630
Pb1 -0.01165 -0.01218 0.00025
Pb2 0.00767 0.00009 -0.00764
Pb3 0.00103 0.00443 -0.00701
Pb4 -0.00113 0.00102 -0.00196

F23 moved by -0.00371 -0.00653 0.01298
C1 0.00468 -0.00107 -0.00173
F1 0.00278 -0.00015 -0.00017
F2 -0.00659 -0.00014 0.00045
F3 0.00495 -0.00257 -0.00232
F4 -0.00106 -0.00250 0.00116
F5 -0.00003 -0.00051 -0.00001
F6 0.00001 -0.00131 0.00114
F7 0.00344 0.00096 0.00022
F8 -0.00119 -0.00104 0.00112
F9 -0.00419 0.00235 0.00131
F10 -0.00196 -0.00321 -0.00996
F11 -0.00004 -0.00036 -0.00005
F12 -0.00068 -0.00271 0.00070
F13 -0.00231 -0.00965 0.00871
F14 -0.00087 0.00109 0.00139
F15 -0.00119 0.00061 0.00020
F16 -0.00063 0.00416 0.00051
F17 -0.00270 -0.00257 0.00087
F18 0.01068 0.00493 -0.01432
F19 0.00239 0.00108 0.00321
F20 -0.00077 0.00183 -0.00022
F21 -0.00096 -0.00159 0.00800
F22 0.00130 0.01044 -0.00865
F23 -0.01835 0.03977 -0.04361
F24 0.00334 0.00001 -0.00021
F25 -0.00024 0.00292 0.00014
F26 0.00484 0.00044 0.00008
F27 -0.00029 0.00131 0.00135
F28 0.00078 0.00087 -0.00004
F29 0.00161 0.00181 0.00742
F30 -0.00040 0.00051 -0.00077
F31 0.00184 -0.00037 -0.00062
F32 0.00264 -0.00562 0.00106
F33 -0.01178 0.00552 -0.00213
F34 -0.00059 0.00144 -0.00037
F35 0.00852 -0.00181 -0.00045
F36 -0.00148 -0.00105 -0.00251
Na1 -0.00065 -0.00019 0.00027
Na2 -0.00083 -0.00059 0.00007
Na3 -0.00076 -0.00086 -0.00141
Na4 -0.00259 0.00322 0.00070
Si1 -0.00501 -0.00009 0.00305
Mn1 -0.00128 -0.00434 -0.00168
Se1 0.00186 0.00295 0.00110
Pt1 0.01288 -0.04377 0.05330
Pt2 -0.00153 0.00047 0.00466
Pb1 -0.00462 -0.00461 0.00326
Pb2 0.00646 0.00082 -0.00605
Pb3 0.00186 0.00209 -0.00512
Pb4 -0.00133 0.00111 -0.00305

F23 moved by 0.00371 0.00653 -0.01298
C1 0.00276 -0.00206 0.00324
F1 0.00228 0.00037 0.00091
F2 -0.01192 0.00049 -0.00094
F3 -0.00509 0.00329 0.00117
F4 -0.00090 0.00068 0.00172
F5 0.00051 0.00007 -0.00064
F6 -0.00072 -0.00058 -0.00041
F7 0.00229 0.00005 -0.00023
F8 -0.00067 0.00054 -0.00114
F9 -0.00118 -0.00340 0.00021
F10 -0.00172 -0.00295 -0.00899
F11 0.00084 0.00042 0.00071
F12 -0.00118 -0.00319 0.00056
F13 -0.00197 -0.00832 0.00723
F14 -0.00050 -0.00014 -0.00073
F15 0.00009 0.00053 -0.00076
F16 -0.00150 -0.00146 -0.00067
F17 0.00282 0.00312 -0.00279
F18 -0.01436 -0.00127 0.01159
F19 -0.00089 -0.00569 -0.00760
F20 -0.00092 0.00275 0.00100
F21 -0.00141 -0.00077 -0.00784
F22 0.00245 0.00764 -0.00512
F23 0.02025 -0.04368 0.04649
F24 0.00367 -0.00017 0.00020
F25 0.00212 -0.00086 -0.00073
F26 -0.00215 0.00521 -0.00073
F27 -0.00057 0.00123 0.00010
F28 0.00095 0.00138 0.00044
F29 0.00164 0.00107 0.00584
F30 -0.00030 -0.00275 -0.00210
F31 0.00222 0.00221 0.00085
F32 -0.00400 0.00745 0.00278
F33 0.00795 -0.00903 0.00587
F34 -0.00040 0.00072 0.00001
F35 0.01808 -0.00019 -0.00204
F36 -0.00124 -0.00106 -0.00310
Na1 -0.00046 -0.00124 -0.00069
Na2 -0.00119 -0.00024 -0.00005
Na3 0.00030 0.00003 0.00131
Na4 -0.00278 0.00356 0.00056
Si1 -0.00679 0.00165 0.00312
Mn1 -0.00125 0.00074 0.00330
Se1 0.00146 -0.00344 -0.00095
Pt1 -0.01425 0.04379 -0.05446
Pt2 -0.00071 0.00322 -0.00084
Pb1 0.00358 0.00246 -0.00574
Pb2 0.00318 0.00240 0.00391
Pb3 0.00415 -0.00086 0.00264
Pb4 -0.00261 -0.00377 0.00351

F24 moved by 0.01500 0.00002 0.00001
C1 0.00471 -0.00066 -0.00019
F1 -0.00177 0.00271 0.00101
F2 -0.00992 0.00040 -0.00023
F3 -0.00067 -0.00162 -0.00041
F4 0.00095 -0.00076 0.00179
F5 0.01132 -0.00756 -0.00660
F6 0.00015 -0.00004 0.00037
F7 0.00352 0.00094 0.00113
F8 -0.00112 -0.00061 0.00048
F9 -0.00176 -0.00088 0.00003
F10 -0.00232 -0.00171 -0.00656
F11 0.00270 0.00046 0.00108
F12 0.00186 -0.00233 0.00176
F13 -0.00210 -0.00968 0.00874
F14 0.00112 0.00159 0.00163
F15 -0.00112 0.00038 0.00004
F16 0.01757 -0.02001 0.01284
F17 0.00088 -0.00108 -0.00030
F18 -0.00108 0.00127 -0.00111
F19 0.00066 -0.00206 -0.00182
F20 -0.00023 0.00248 0.00134
F21 0.00050 -0.00140 -0.00139
F22 0.00186 0.00981 -0.00702
F23 0.00115 -0.00279 0.00011
F24 -0.23305 0.11076 -0.07281
F25 -0.00688 0.00197 -0.00260
F26 0.00067 0.00259 0.00001
F27 -0.00062 0.00104 0.00078
F28 0.00961 -0.00419 0.00573
F29 0.00092 0.00171 0.00559
F30 0.00009 -0.00070 -0.00167
F31 0.00232 -0.00056 0.00059
F32 0.00022 0.00002 -0.00037
F33 -0.00196 -0.00165 0.00188
F34 -0.00039 0.00072 0.00034
F35 0.01397 -0.00076 -0.00122
F36 -0.00147 -0.00138 -0.00271
Na1 0.00287 0.00118 -0.00476
Na2 -0.00908 -0.00499 0.00244
Na3 -0.00123 0.00273 -0.00333
Na4 -0.00253 0.00300 -0.00029
Si1 -0.00571 -0.00008 0.00141
Mn1 -0.00271 -0.00316 -0.00119
Se1 -0.00774 0.00044 -0.00272
Pt1 -0.00165 0.00233 0.00016
Pt2 0.21369 -0.08898 0.06084
Pb1 0.00052 0.00073 -0.00039
Pb2 0.00374 0.00121 0.00118
Pb3 -0.00089 0.00094 -0.00054
Pb4 0.00040 0.00822 0.00690

F24 moved by -0.01500 -0.00002 -0.00001
C1 0.00272 -0.00244 0.00165
F1 0.00664 -0.00237 -0.00042
F2 -0.00852 -0.00005 -0.00024
F3 0.00029 0.00242 -0.00080
F4 -0.00294 -0.00106 0.00105
F5 -0.01118 0.00736 0.00618
F6 -0.00086 -0.00184 0.00038
F7 0.00222 0.00008 -0.00113
F8 -0.00075 0.00009 -0.00048
F9 -0.00366 -0.00018 0.00144
F10 -0.00134 -0.00443 -0.01236
F11 -0.00195 -0.00042 -0.00043
F12 -0.00364 -0.00359 -0.00047
F13 -0.00218 -0.00831 0.00722
F14 -0.00249 -0.00063 -0.00091
F15 0.00002 0.00075 -0.00059
F16 -0.01922 0.02203 -0.01251
F17 -0.00058 0.00168 -0.00161
F18 -0.00255 0.00229 -0.00146
F19 0.00089 -0.00246 -0.00248
F20 -0.00145 0.00209 -0.00059
F21 -0.00278 -0.00096 0.00170
F22 0.00188 0.00830 -0.00679
F23 0.00045 -0.00041 0.00149
F24 0.22717 -0.10203 0.06731
F25 0.00858 0.00026 0.00193
F26 0.00191 0.00307 -0.00062
F27 -0.00023 0.00151 0.00068
F28 -0.00792 0.00659 -0.00547
F29 0.00230 0.00117 0.00766
F30 -0.00077 -0.00149 -0.00119
F31 0.00173 0.00238 -0.00039
F32 -0.00159 0.00173 0.00420
F33 -0.00220 -0.00162 0.00198
F34 -0.00059 0.00144 -0.00070
F35 0.01251 -0.00126 -0.00126
F36 -0.00124 -0.00074 -0.00290
Na1 -0.00403 -0.00257 0.00426
Na2 0.00681 0.00405 -0.00236
Na3 0.00077 -0.00351 0.00319
Na4 -0.00284 0.00378 0.00156
Si1 -0.00607 0.00162 0.00475
Mn1 0.00014 -0.00049 0.00274
Se1 0.01110 -0.00091 0.00294
Pt1 0.00122 -0.00307 -0.00077
Pt2 -0.20236 0.08397 -0.05173
Pb1 -0.00166 -0.00295 -0.00201
Pb2 0.00584 0.00181 -0.00307
Pb3 0.00685 0.00027 -0.00209
Pb4 -0.00452 -0.01096 -0.00654

F24 moved by -0.00401 0.01445 0.00000
C1 0.00372 -0.00405 0.00209
F1 0.00640 -0.00355 -0.00094
F2 -0.00912 0.00035 0.00063
F3 0.00165 0.00367 -0.00182
F4 -0.00162 -0.00307 0.00203
F5 -0.00788 0.00138 0.00286
F6 -0.00072 -0.00232 0.00042
F7 0.00220 0.00006 -0.00114
F8 -0.00084 0.00046 -0.00064
F9 -0.00185 0.00252 0.00191
F10 -0.00111 -0.00281 -0.00683
F11 -0.00053 -0.00045 -0.00032
F12 0.00205 -0.01096 0.00251
F13 -0.00199 -0.00833 0.00830
F14 -0.00181 -0.00070 -0.00267
F15 -0.00055 0.00115 -0.00050
F16 -0.02816 0.00314 -0.01105
F17 -0.00387 0.00432 -0.00507
F18 -0.00236 0.00243 -0.00170
F19 0.00082 -0.00271 -0.00277
F20 -0.00131 0.00188 -0.00039
F21 -0.00879 -0.00075 0.00690
F22 0.00194 0.00877 -0.00623
F23 -0.00008 -0.00012 0.00144
F24 0.16295 -0.13891 0.04707
F25 -0.00356 0.00588 -0.00121
F26 0.00376 0.00746 -0.00062
F27 -0.00046 0.00174 0.00047
F28 -0.00917 0.00575 -0.00592
F29 0.00399 0.00132 0.00959
F30 -0.00105 -0.00208 -0.00126
F31 0.00197 0.00213 0.00001
F32 -0.00269 0.00215 0.00450
F33 -0.00200 -0.00147 0.00132
F34 -0.00071 0.00161 -0.00108
F35 0.01324 -0.00099 -0.00036
F36 -0.00137 -0.00016 -0.00287
Na1 -0.00107 0.00166 -0.00067
Na2 0.00194 0.00353 -0.00138
Na3 0.00048 -0.00400 0.00281
Na4 -0.00287 0.00405 0.00163
Si1 -0.00700 -0.00078 -0.00049
Mn1 -0.00003 0.00053 0.00434
Se1 0.00859 0.00234 0.00171
Pt1 -0.00191 -0.00661 0.00011
Pt2 -0.12537 0.12421 -0.03890
Pb1 -0.00094 -0.00643 -0.00171
Pb2 0.00604 0.00181 -0.00530
Pb3 0.00683 0.00153 -0.00105
Pb4 0.00414 0.00337 0.00224

F24 moved by 0.00401 -0.01445 0.00000
C1 0.00373 0.00092 -0.00062
F1 -0.00150 0.00381 0.00157
F2 -0.00933 0.00000 -0.00108
F3 -0.00199 -0.00280 0.00058
F4 -0.00033 0.00118 0.00085
F5 0.00820 -0.00183 -0.00343
F6 0.00002 0.00042 0.00032
F7 0.00353 0.00095 0.00113
F8 -0.00103 -0.00098 0.00064
F9 -0.00354 -0.00350 -0.00041
F10 -0.00257 -0.00331 -0.01206
F11 0.00130 0.00048 0.00097
F12 -0.00401 0.00512 -0.00132
F13 -0.00228 -0.00965 0.00767
F14 0.00044 0.00166 0.00333
F15 -0.00056 -0.00001 -0.00005
F16 0.02660 -0.00028 0.01118
F17 0.00409 -0.00368 0.00307
F18 -0.00127 0.00113 -0.00087
F19 0.00073 -0.00183 -0.00155
F20 -0.00038 0.00268 0.00115
F21 0.00630 -0.00161 -0.00643
F22 0.00180 0.00934 -0.00757
F23 0.00167 -0.00306 0.00016
F24 -0.16542 0.14243 -0.05107
F25 0.00568 -0.00406 0.00077
F26 -0.00111 -0.00166 0.00000
F27 -0.00039 0.00081 0.00099
F28 0.01069 -0.00336 0.00609
F29 -0.00070 0.00157 0.00372
F30 0.00035 -0.00013 -0.00160
F31 0.00208 -0.00034 0.00020
F32 0.00138 -0.00041 -0.00066
F33 -0.00216 -0.00180 0.00253
F34 -0.00028 0.00055 0.00072
F35 0.01325 -0.00103 -0.00210
F36 -0.00134 -0.00194 -0.00274
Na1 -0.00002 -0.00304 0.00015
Na2 -0.00406 -0.00441 0.00143
Na3 -0.00094 0.00317 -0.00292
Na4 -0.00250 0.00273 -0.00035
Si1 -0.00481 0.00227 0.00656
Mn1 -0.00252 -0.00414 -0.00273
Se1 -0.00523 -0.00268 -0.00154
Pt1 0.00141 0.00576 -0.00071
Pt2 0.13248 -0.12514 0.04617
Pb1 -0.00018 0.00417 -0.00066
Pb2 0.00354 0.00121 0.00334
Pb3 -0.00085 -0.00026 -0.00152
Pb4 -0.00801 -0.00544 -0.00136

F24 moved by -0.00371 -0.00653 0.01298
C1 0.00411 -0.00055 -0.00099
F1 0.01036 -0.00342 0.00256
F2 -0.00976 0.00061 0.00048
F3 0.00053 0.00088 -0.00126
F4 -0.00090 0.00002 0.00094
F5 -0.00299 0.00306 -0.00006
F6 -0.00011 -0.00100 0.00087
F7 0.00295 0.00042 0.00051
F8 -0.00111 -0.00070 0.00073
F9 -0.00340 -0.00217 0.00003
F10 -0.00075 0.00012 -0.00448
F11 -0.00067 -0.00017 0.00070
F12 -0.00418 0.00093 -0.00140
F13 -0.00208 -0.00915 0.00905
F14 -0.00091 0.00074 0.00215
F15 -0.00084 0.00046 0.00005
F16 0.01348 0.00351 -0.01203
F17 -0.00130 0.00129 -0.00240
F18 -0.00183 0.00155 -0.00151
F19 0.00070 -0.00202 -0.00166
F20 -0.00070 0.00249 0.00108
F21 -0.00131 -0.00135 0.00078
F22 0.00190 0.01002 -0.00677
F23 0.00095 -0.00189 0.00050
F24 -0.04684 0.05126 -0.07565
F25 0.00598 -0.00168 0.00039
F26 0.00006 -0.00102 -0.00152
F27 -0.00034 0.00118 0.00109
F28 0.00839 -0.00267 0.00344
F29 0.00174 0.00179 0.00741
F30 -0.00044 -0.00088 -0.00098
F31 0.00209 -0.00027 0.00034
F32 -0.00628 0.00454 -0.00255
F33 -0.00203 -0.00170 0.00167
F34 -0.00011 -0.00016 0.00112
F35 0.01395 -0.00067 -0.00071
F36 -0.00141 -0.00138 -0.00261
Na1 -0.00245 -0.00313 0.00598
Na2 -0.00101 -0.00137 0.00244
Na3 -0.00048 0.00051 -0.00122
Na4 -0.00271 0.00332 -0.00025
Si1 -0.00641 -0.00184 -0.00101
Mn1 -0.00147 -0.00146 -0.00233
Se1 -0.00102 -0.00076 -0.00035
Pt1 0.00129 0.00253 0.00137
Pt2 0.03181 -0.05126 0.07085
Pb1 -0.00016 -0.00029 0.00064
Pb2 0.00480 0.00075 -0.00157
Pb3 0.00383 0.00008 -0.00157
Pb4 -0.00297 0.00083 0.00764

F24 moved by 0.00371 0.00653 -0.01298
C1 0.00330 -0.00254 0.00249
F1 -0.00497 0.00355 -0.00154
F2 -0.00867 -0.00026 -0.00097
F3 -0.00091 -0.00005 0.00006
F4 -0.00106 -0.00189 0.00193
F5 0.00348 -0.00349 -0.00060
F6 -0.00060 -0.00089 -0.00014
F7 0.00279 0.00059 -0.00053
F8 -0.00075 0.00018 -0.00075
F9 -0.00201 0.00117 0.00147
F10 -0.00296 -0.00636 -0.01458
F11 0.00150 0.00022 -0.00004
F12 0.00237 -0.00681 0.00273
F13 -0.00220 -0.00884 0.00688
F14 -0.00048 0.00020 -0.00149
F15 -0.00025 0.00067 -0.00062
F16 -0.01548 -0.00076 0.01176
F17 0.00156 -0.00068 0.00048
F18 -0.00181 0.00202 -0.00106
F19 0.00085 -0.00251 -0.00266
F20 -0.00098 0.00207 -0.00032
F21 -0.00100 -0.00102 -0.00045
F22 0.00184 0.00808 -0.00704
F23 0.00065 -0.00130 0.00111
F24 0.05301 -0.05181 0.07734
F25 -0.00394 0.00358 -0.00096
F26 0.00258 0.00681 0.00091
F27 -0.00051 0.00137 0.00037
F28 -0.00680 0.00502 -0.00313
F29 0.00149 0.00109 0.00583
F30 -0.00026 -0.00132 -0.00188
F31 0.00196 0.00208 -0.00013
F32 0.00506 -0.00297 0.00636
F33 -0.00213 -0.00158 0.00220
F34 -0.00089 0.00235 -0.00151
F35 0.01252 -0.00136 -0.00178
F36 -0.00130 -0.00074 -0.00301
Na1 0.00162 0.00213 -0.00746
Na2 -0.00108 0.00047 -0.00241
Na3 0.00004 -0.00135 0.00114
Na4 -0.00267 0.00345 0.00151
Si1 -0.00536 0.00341 0.00725
Mn1 -0.00106 -0.00219 0.00398
Se1 0.00432 0.00037 0.00052
Pt1 -0.00177 -0.00339 -0.00203
Pt2 -0.03401 0.05519 -0.06756
Pb1 -0.00098 -0.00194 -0.00304
Pb2 0.00477 0.00228 -0.00032
Pb3 0.00210 0.00119 -0.00102
Pb4 -0.00096 -0.00352 -0.00734

F25 moved by 0.01500 0.00002 0.00001
C1 0.00877 -0.00261 0.00525
F1 0.00022 -0.00172 0.00269
F2 -0.00959 0.00017 0.00048
F3 0.00006 0.00067 -0.00097
F4 -0.00034 -0.00066 0.00113
F5 0.00109 -0.00043 -0.00029
F6 0.00033 -0.00179 0.00138
F7 0.00322 0.00058 0.00025
F8 -0.00144 0.00033 -0.00131
F9 0.00181 0.00344 0.00235
F10 -0.00205 -0.00335 -0.00887
F11 0.00115 0.00042 -0.00032
F12 -0.00163 0.02148 0.00133
F13 -0.00210 -0.00874 0.00818
F14 0.00038 -0.00003 -0.00061
F15 -0.00208 0.00018 0.00082
F16 0.00041 0.00452 -0.00065
F17 -0.00061 0.00261 -0.00324
F18 -0.00120 0.00267 -0.00154
F19 -0.00042 -0.00216 -0.00043
F20 -0.00067 0.00246 -0.00009
F21 0.00002 -0.00110 0.00107
F22 0.00224 0.00823 -0.00574
F23 0.00284 -0.00397 -0.00120
F24 -0.00424 -0.00701 0.00002
F25 -0.11584 -0.12454 0.01519
F26 0.00179 0.00497 -0.00055
F27 -0.00007 0.00490 -0.00553
F28 0.00183 0.00155 0.00004
F29 0.00151 0.00168 0.00744
F30 -0.00057 -0.00160 -0.00143
F31 0.00369 0.00476 0.00049
F32 -0.00036 0.00099 0.00040
F33 -0.00178 -0.00172 0.00192
F34 -0.00042 0.00104 -0.00025
F35 0.01359 -0.00102 -0.00097
F36 -0.00192 -0.00113 -0.00338
Na1 0.00015 -0.00091 0.00053
Na2 -0.00665 0.00299 -0.00012
Na3 -0.00121 -0.00013 -0.00063
Na4 -0.00268 0.00355 -0.00021
Si1 -0.00568 0.00099 0.00096
Mn1 -0.00221 -0.00084 0.00023
Se1 -0.00152 -0.00372 0.00293
Pt1 -0.00320 -0.00419 -0.00058
Pt2 0.12098 0.10759 -0.00604
Pb1 0.00099 -0.00650 -0.00521
Pb2 0.00445 0.00254 -0.00081
Pb3 -0.00098 -0.00264 -0.00472
Pb4 -0.00010 -0.00280 0.00058

F25 moved by -0.01500 -0.00002 -0.00001
C1 -0.00142 -0.00052 -0.00378
F1 0.00482 0.00185 -0.00192
F2 -0.00885 0.00018 -0.00096
F3 -0.00043 0.00016 -0.00024
F4 -0.00162 -0.00117 0.00173
F5 -0.00060 0.00001 -0.00035
F6 -0.00104 -0.00010 -0.00064
F7 0.00250 0.00043 -0.00026
F8 -0.00041 -0.00085 0.00131
F9 -0.00737 -0.00455 -0.00092
F10 -0.00163 -0.00281 -0.01009
F11 -0.00035 -0.00038 0.00097
F12 -0.00040 -0.02691 -0.00006
F13 -0.00219 -0.00925 0.00777
F14 -0.00177 0.00100 0.00131
F15 0.00100 0.00095 -0.00138
F16 -0.00242 -0.00163 0.00051
F17 0.00086 -0.00196 0.00128
F18 -0.00240 0.00090 -0.00103
F19 0.00196 -0.00236 -0.00388
F20 -0.00101 0.00211 0.00085
F21 -0.00237 -0.00126 -0.00070
F22 0.00151 0.00986 -0.00805
F23 -0.00113 0.00071 0.00274
F24 0.01119 0.00684 -0.00006
F25 0.11494 0.12016 -0.01548
F26 0.00079 0.00070 -0.00006
F27 -0.00077 -0.00242 0.00711
F28 -0.00010 0.00070 0.00036
F29 0.00173 0.00120 0.00583
F30 -0.00013 -0.00060 -0.00143
F31 0.00039 -0.00287 -0.00025
F32 -0.00096 0.00073 0.00344
F33 -0.00238 -0.00155 0.00194
F34 -0.00058 0.00113 -0.00012
F35 0.01289 -0.00100 -0.00151
F36 -0.00079 -0.00097 -0.00224
Na1 -0.00127 -0.00051 -0.00094
Na2 0.00468 -0.00388 0.00013
Na3 0.00077 -0.00069 0.00053
Na4 -0.00270 0.00323 0.00148
Si1 -0.00609 0.00057 0.00522
Mn1 -0.00032 -0.00280 0.00135
Se1 0.00482 0.00325 -0.00273
Pt1 0.00275 0.00346 -0.00004
Pt2 -0.12018 -0.09797 0.00943
Pb1 -0.00223 0.00441 0.00295
Pb2 0.00513 0.00048 -0.00110
Pb3 0.00690 0.00389 0.00212
Pb4 -0.00379 0.00011 -0.00017

F25 moved by -0.00401 0.01445 0.00000
C1 0.00251 0.00010 0.00719
F1 0.00239 0.00138 0.00162
F2 -0.00951 -0.00012 0.00063
F3 -0.00023 0.00121 -0.00127
F4 -0.00082 0.00142 0.00052
F5 0.00114 0.00119 0.00005
F6 0.00035 -0.00169 0.00175
F7 0.00275 0.00044 0.00052
F8 -0.00066 0.00026 -0.00165
F9 -0.00087 -0.00091 0.00067
F10 -0.00225 -0.00393 -0.01034
F11 0.00168 0.00081 -0.00054
F12 0.02682 0.01697 0.00129
F13 -0.00224 -0.00860 0.00785
F14 -0.00097 0.00070 0.00205
F15 -0.00002 0.00128 -0.00328
F16 -0.00066 -0.00703 0.00219
F17 -0.00107 0.00596 -0.00462
F18 -0.00102 0.00441 -0.00315
F19 -0.00179 -0.00136 0.00215
F20 -0.00074 0.00311 -0.00032
F21 0.00000 -0.00078 0.00173
F22 0.00297 0.00580 -0.00344
F23 -0.00415 -0.00040 0.00242
F24 0.00644 0.00716 -0.00014
F25 -0.08911 -0.19602 0.00279
F26 0.00125 0.00476 -0.00077
F27 0.00172 0.00375 -0.00494
F28 0.00132 0.00228 -0.00024
F29 0.00161 0.00182 0.00816
F30 -0.00081 -0.00144 -0.00089
F31 0.00611 0.01242 0.00229
F32 -0.00202 -0.00414 -0.00114
F33 -0.00163 -0.00191 0.00209
F34 -0.00044 0.00110 -0.00001
F35 0.01336 -0.00127 -0.00098
F36 -0.00130 -0.00249 -0.00326
Na1 0.00004 -0.00167 0.00152
Na2 0.00033 0.00060 0.00020
Na3 0.00046 0.00037 0.00001
Na4 -0.00300 0.00361 -0.00156
Si1 -0.00516 0.00318 0.00134
Mn1 -0.00081 -0.00235 -0.00358
Se1 -0.00173 -0.01038 0.00576
Pt1 0.00091 -0.00374 0.00141
Pt2 0.05866 0.17229 -0.00533
Pb1 -0.00418 0.00141 0.00039
Pb2 0.00469 0.00352 -0.00190
Pb3 -0.00192 -0.00512 -0.00536
Pb4 0.00159 -0.00797 0.00007

F25 moved by 0.00401 -0.01445 0.00000
C1 0.00491 -0.00329 -0.00570
F1 0.00268 -0.00116 -0.00089
F2 -0.00893 0.00047 -0.00111
F3 -0.00014 -0.00037 0.00006
F4 -0.00113 -0.00331 0.00235
F5 -0.00064 -0.00164 -0.00069
F6 -0.00106 -0.00020 -0.00101
F7 0.00298 0.00057 -0.00054
F8 -0.00120 -0.00077 0.00164
F9 -0.00453 -0.00004 0.00084
F10 -0.00143 -0.00222 -0.00860
F11 -0.00090 -0.00078 0.00119
F12 -0.02805 -0.02260 -0.00002
F13 -0.00204 -0.00938 0.00809
F14 -0.00040 0.00024 -0.00142
F15 -0.00107 -0.00015 0.00278
F16 -0.00154 0.00963 -0.00228
F17 0.00133 -0.00544 0.00266
F18 -0.00263 -0.00086 0.00059
F19 0.00338 -0.00318 -0.00652
F20 -0.00094 0.00144 0.00107
F21 -0.00235 -0.00159 -0.00136
F22 0.00075 0.01235 -0.01041
F23 0.00585 -0.00282 -0.00087
F24 0.00069 -0.00694 0.00005
F25 0.08443 0.19050 -0.00227
F26 0.00137 0.00095 0.00016
F27 -0.00263 -0.00120 0.00649
F28 0.00042 -0.00004 0.00064
F29 0.00164 0.00107 0.00509
F30 0.00012 -0.00076 -0.00197
F31 -0.00210 -0.01074 -0.00211
F32 0.00059 0.00574 0.00501
F33 -0.00253 -0.00136 0.00177
F34 -0.00055 0.00107 -0.00036
F35 0.01312 -0.00075 -0.00150
F36 -0.00141 0.00040 -0.00236
Na1 -0.00115 0.00027 -0.00193
Na2 -0.00238 -0.00141 -0.00019
Na3 -0.00091 -0.00121 -0.00010
Na4 -0.00236 0.00318 0.00286
Si1 -0.00662 -0.00169 0.00484
Mn1 -0.00175 -0.00124 0.00526
Se1 0.00503 0.01008 -0.00559
Pt1 -0.00139 0.00290 -0.00206
Pt2 -0.05481 -0.16081 0.00857
Pb1 0.00297 -0.00410 -0.00323
Pb2 0.00489 -0.00051 -0.00001
Pb3 0.00785 0.00636 0.00272
Pb4 -0.00551 0.00533 0.00032

F25 moved by -0.00371 -0.00653 0.01298
C1 0.00395 0.00227 -0.01029
F1 0.00690 0.00470 -0.00341
F2 -0.00917 0.00006 -0.00055
F3 0.00003 -0.00016 -0.00093
F4 -0.00138 -0.00101 0.00187
F5 -0.00052 -0.00035 -0.00069
F6 -0.00084 -0.00010 -0.00034
F7 0.00301 0.00084 0.00025
F8 -0.00132 -0.00196 0.00308
F9 -0.00447 -0.00177 -0.00033
F10 -0.00162 -0.00292 -0.00867
F11 0.00026 -0.00018 0.00125
F12 -0.01086 -0.01709 -0.01442
F13 -0.00218 -0.00973 0.00846
F14 -0.00172 0.00140 0.00148
F15 -0.00022 -0.00148 0.00349
F16 -0.00113 0.00594 -0.00140
F17 -0.00027 -0.00186 -0.00265
F18 -0.00108 0.00140 -0.00156
F19 0.00087 -0.00203 -0.00210
F20 -0.00102 0.00257 0.00161
F21 -0.00236 -0.00169 -0.00080
F22 0.00165 0.00949 -0.00740
F23 0.00040 -0.00100 0.00082
F24 0.00308 -0.00210 -0.00058
F25 0.09404 0.13657 -0.05876
F26 0.00111 0.00165 -0.00024
F27 -0.00448 -0.00587 0.01053
F28 0.00040 0.00100 0.00043
F29 0.00174 0.00133 0.00623
F30 -0.00025 -0.00045 -0.00123
F31 0.00246 0.00114 0.00158
F32 -0.00424 -0.00432 0.00178
F33 -0.00205 -0.00160 0.00179
F34 -0.00078 0.00127 0.00012
F35 0.01328 -0.00114 -0.00108
F36 -0.00144 -0.00128 -0.00035
Na1 -0.00090 -0.00023 -0.00134
Na2 0.00091 -0.00232 0.00142
Na3 -0.00107 -0.00051 -0.00024
Na4 -0.00299 0.00265 0.00030
Si1 -0.00631 0.00097 0.00231
Mn1 -0.00033 -0.00389 -0.00017
Se1 0.00336 0.00052 -0.00276
Pt1 0.00002 0.00223 0.00044
Pt2 -0.08080 -0.12497 0.05825
Pb1 -0.00013 0.00838 0.01315
Pb2 0.00516 0.00093 -0.00174
Pb3 0.00659 0.00401 0.00238
Pb4 -0.00337 0.00067 0.00099

F25 moved by 0.00371 0.00653 -0.01298
C1 0.00347 -0.00533 0.01165
F1 -0.00190 -0.00448 0.00418
F2 -0.00927 0.00028 0.00008
F3 -0.00040 0.00099 -0.00030
F4 -0.00057 -0.00083 0.00100
F5 0.00101 -0.00009 0.00004
F6 0.00013 -0.00179 0.00108
F7 0.00273 0.00017 -0.00025
F8 -0.00055 0.00142 -0.00304
F9 -0.00095 0.00077 0.00181
F10 -0.00207 -0.00324 -0.01029
F11 0.00055 0.00024 -0.00059
F12 0.00922 0.01155 0.01607
F13 -0.00210 -0.00826 0.00749
F14 0.00033 -0.00043 -0.00080
F15 -0.00084 0.00253 -0.00392
F16 -0.00103 -0.00332 0.00125
F17 0.00053 0.00245 0.00066
F18 -0.00255 0.00217 -0.00103
F19 0.00065 -0.00249 -0.00217
F20 -0.00067 0.00200 -0.00084
F21 0.00001 -0.00069 0.00117
F22 0.00209 0.00858 -0.00637
F23 0.00120 -0.00220 0.00079
F24 0.00391 0.00201 0.00058
F25 -0.09576 -0.13969 0.05672
F26 0.00150 0.00407 -0.00038
F27 0.00338 0.00807 -0.00866
F28 0.00134 0.00126 -0.00003
F29 0.00150 0.00155 0.00704
F30 -0.00045 -0.00175 -0.00162
F31 0.00164 0.00077 -0.00134
F32 0.00321 0.00633 0.00190
F33 -0.00211 -0.00168 0.00207
F34 -0.00022 0.00090 -0.00049
F35 0.01319 -0.00089 -0.00139
F36 -0.00128 -0.00084 -0.00517
Na1 -0.00021 -0.00120 0.00092
Na2 -0.00295 0.00147 -0.00139
Na3 0.00061 -0.00032 0.00014
Na4 -0.00239 0.00412 0.00095
Si1 -0.00546 0.00060 0.00385
Mn1 -0.00220 0.00023 0.00175
Se1 -0.00008 -0.00101 0.00295
Pt1 -0.00047 -0.00306 -0.00104
Pt2 0.08209 0.13375 -0.05394
Pb1 -0.00110 -0.01077 -0.01541
Pb2 0.00441 0.00213 -0.00019
Pb3 -0.00067 -0.00275 -0.00499
Pb4 -0.00053 -0.00335 -0.00057

F26 moved by 0.01500 0.00002 0.00001
C1 0.00275 -0.00125 0.00018
F1 0.00177 0.00122 0.00076
F2 -0.00947 0.00014 -0.00057
F3 -0.00296 -0.00236 0.00066
F4 -0.00080 0.00043 0.00104
F5 0.00193 0.00040 0.00021
F6 -0.00023 -0.00103 0.00055
F7 0.00294 0.00059 0.00019
F8 -0.00083 -0.00042 0.00016
F9 -0.00021 0.02526 0.00466
F10 -0.00169 -0.00268 -0.00963
F11 0.00419 -0.00136 -0.00011
F12 -0.00038 -0.00407 0.00147
F13 -0.00217 -0.00930 0.00815
F14 -0.00084 0.00108 0.00142
F15 -0.00022 0.00040 -0.00032
F16 -0.00249 0.00212 -0.00010
F17 0.00628 -0.00177 -0.00318
F18 -0.00026 0.00456 -0.00074
F19 0.00084 -0.00291 -0.00147
F20 0.00011 0.00248 0.00082
F21 0.00237 -0.00203 -0.00266
F22 0.00228 0.00936 -0.00744
F23 -0.00690 -0.00850 -0.00085
F24 0.00288 0.00228 -0.00046
F25 0.00145 0.00112 -0.00033
F26 -0.12832 -0.13093 -0.02206
F27 0.00001 0.00124 0.00100
F28 0.01355 0.00683 0.00329
F29 0.00033 0.00097 0.00498
F30 -0.00030 -0.00090 -0.00205
F31 0.00252 0.00013 -0.00011
F32 -0.00080 0.00105 0.00218
F33 -0.00238 -0.00182 0.00074
F34 -0.00074 0.00079 0.00063
F35 0.01327 -0.00099 -0.00168
F36 -0.00125 -0.00105 -0.00273
Na1 0.00084 -0.00200 -0.00138
Na2 -0.00101 -0.00378 -0.00121
Na3 0.00029 -0.00055 -0.00108
Na4 -0.00287 0.00327 0.00116
Si1 -0.00578 0.00101 0.00479
Mn1 -0.00117 -0.00215 -0.00098
Se1 -0.00794 -0.00107 -0.00116
Pt1 0.12546 0.11202 0.01931
Pt2 0.00145 -0.00003 0.00164
Pb1 -0.00823 0.00459 -0.00159
Pb2 0.00601 0.00068 0.00198
Pb3 0.00021 0.00136 -0.00262
Pb4 -0.00352 -0.00245 0.00449

F26 moved by -0.01500 -0.00002 -0.00001
C1 0.00468 -0.00185 0.00129
F1 0.00328 -0.00100 -0.00002
F2 -0.00896 0.00021 0.00010
F3 0.00255 0.00308 -0.00192
F4 -0.00116 -0.00229 0.00183
F5 -0.00141 -0.00083 -0.00084
F6 -0.00047 -0.00087 0.00020
F7 0.00280 0.00043 -0.00020
F8 -0.00103 -0.00010 -0.00016
F9 -0.00521 -0.02568 -0.00306
F10 -0.00199 -0.00348 -0.00933
F11 -0.00340 0.00135 0.00072
F12 -0.00147 -0.00184 -0.00021
F13 -0.00211 -0.00868 0.00779
F14 -0.00053 -0.00012 -0.00074
F15 -0.00088 0.00073 -0.00024
F16 0.00035 0.00058 -0.00003
F17 -0.00619 0.00243 0.00136
F18 -0.00326 -0.00085 -0.00180
F19 0.00072 -0.00162 -0.00286
F20 -0.00180 0.00208 -0.00007
F21 -0.00471 -0.00034 0.00301
F22 0.00146 0.00875 -0.00637
F23 0.00843 0.00532 0.00242
F24 0.00414 -0.00243 0.00046
F25 0.00045 0.00096 -0.00024
F26 0.12858 0.13014 0.02043
F27 -0.00086 0.00131 0.00046
F28 -0.01214 -0.00481 -0.00303
F29 0.00292 0.00192 0.00829
F30 -0.00040 -0.00130 -0.00080
F31 0.00153 0.00166 0.00031
F32 -0.00051 0.00066 0.00165
F33 -0.00178 -0.00149 0.00312
F34 -0.00025 0.00136 -0.00097
F35 0.01320 -0.00103 -0.00080
F36 -0.00147 -0.00106 -0.00288
Na1 -0.00199 0.00057 0.00097
Na2 -0.00100 0.00293 0.00121
Na3 -0.00074 -0.00028 0.00098
Na4 -0.00250 0.00351 0.00011
Si1 -0.00600 0.00051 0.00139
Mn1 -0.00140 -0.00146 0.00258
Se1 0.01131 0.00067 0.00136
Pt1 -0.12312 -0.10665 -0.01894
Pt2 -0.00369 0.00366 0.00220
Pb1 0.00712 -0.00685 -0.00077
Pb2 0.00357 0.00236 -0.00389
Pb3 0.00574 -0.00008 0.00003
Pb4 -0.00045 -0.00023 -0.00410

F26 moved by -0.00401 0.01445 0.00000
C1 0.00296 -0.00159 -0.00152
F1 0.00222 0.00073 0.00046
F2 -0.00949 0.00039 -0.00068
F3 -0.00129 -0.00190 0.00158
F4 -0.00126 0.00102 0.00092
F5 0.00185 0.00027 0.00000
F6 -0.00017 -0.00119 0.00034
F7 0.00278 0.00039 0.00016
F8 -0.00093 -0.00056 0.00076
F9 0.02171 0.00915 0.00384
F10 -0.00146 -0.00196 -0.00925
F11 -0.00456 0.00155 0.00190
F12 -0.00236 0.00094 -0.00125
F13 -0.00210 -0.00916 0.00835
F14 -0.00077 0.00094 0.00119
F15 -0.00050 0.00054 0.00002
F16 -0.00319 0.00310 -0.00021
F17 -0.00080 -0.00245 0.00248
F18 -0.00099 -0.00656 -0.00098
F19 0.00095 -0.00268 -0.00391
F20 -0.00111 0.00253 0.00142
F21 0.00245 -0.00213 -0.00373
F22 0.00208 0.01000 -0.00820
F23 0.00452 0.00490 0.00128
F24 0.00342 0.00373 -0.00202
F25 0.00286 0.00348 0.00021
F26 -0.09324 -0.19575 -0.03560
F27 0.00019 0.00138 0.00151
F28 0.00782 0.00259 0.00193
F29 0.00057 0.00114 0.00519
F30 -0.00037 -0.00109 -0.00219
F31 0.00175 -0.00168 0.00004
F32 -0.00097 0.00211 0.00217
F33 -0.00339 -0.00221 -0.00070
F34 0.00014 -0.00046 0.00171
F35 0.01347 -0.00071 -0.00169
F36 -0.00125 -0.00079 -0.00247
Na1 -0.00153 -0.00061 -0.00097
Na2 -0.00088 -0.00475 -0.00118
Na3 0.00033 -0.00078 -0.00154
Na4 -0.00276 0.00362 0.00121
Si1 -0.00602 -0.00037 0.00453
Mn1 -0.00197 -0.00006 0.00043
Se1 0.00287 0.00021 -0.00060
Pt1 0.07010 0.18490 0.02487
Pt2 0.00018 -0.00592 0.00301
Pb1 -0.00220 0.00126 0.00034
Pb2 0.00576 -0.00098 0.00322
Pb3 0.00262 0.00292 -0.00152
Pb4 -0.00811 0.00255 0.00508

F26 moved by 0.00401 -0.01445 0.00000
C1 0.00446 -0.00150 0.00300
F1 0.00282 -0.00049 0.00029
F2 -0.00895 -0.00005 0.00020
F3 0.00087 0.00264 -0.00284
F4 -0.00070 -0.00287 0.00194
F5 -0.00133 -0.00069 -0.00063
F6 -0.00053 -0.00070 0.00040
F7 0.00296 0.00062 -0.00017
F8 -0.00093 0.00004 -0.00077
F9 -0.02653 -0.01012 -0.00225
F10 -0.00223 -0.00422 -0.00972
F11 0.00545 -0.00152 -0.00129
F12 0.00058 -0.00689 0.00256
F13 -0.00218 -0.00882 0.00759
F14 -0.00061 0.00001 -0.00051
F15 -0.00059 0.00059 -0.00057
F16 0.00106 -0.00040 0.00009
F17 0.00104 0.00306 -0.00443
F18 -0.00266 0.01002 -0.00160
F19 0.00060 -0.00185 -0.00042
F20 -0.00056 0.00203 -0.00067
F21 -0.00479 -0.00024 0.00409
F22 0.00165 0.00809 -0.00561
F23 -0.00277 -0.00762 0.00036
F24 0.00356 -0.00400 0.00207
F25 -0.00097 -0.00143 -0.00078
F26 0.08901 0.19370 0.03378
F27 -0.00104 0.00116 -0.00005
F28 -0.00611 -0.00029 -0.00154
F29 0.00267 0.00175 0.00806
F30 -0.00033 -0.00111 -0.00066
F31 0.00230 0.00349 0.00017
F32 -0.00034 -0.00040 0.00165
F33 -0.00083 -0.00111 0.00455
F34 -0.00113 0.00264 -0.00207
F35 0.01300 -0.00132 -0.00079
F36 -0.00146 -0.00132 -0.00314
Na1 0.00037 -0.00114 0.00033
Na2 -0.00113 0.00389 0.00118
Na3 -0.00078 -0.00003 0.00144
Na4 -0.00261 0.00316 0.00006
Si1 -0.00575 0.00192 0.00168
Mn1 -0.00059 -0.00357 0.00115
Se1 0.00038 -0.00065 0.00078
Pt1 -0.06432 -0.17775 -0.02409
Pt2 -0.00243 0.00964 0.00077
Pb1 0.00102 -0.00341 -0.00273
Pb2 0.00380 0.00404 -0.00512
Pb3 0.00331 -0.00169 -0.00107
Pb4 0.00421 -0.00532 -0.00473

F26 moved by -0.00371 -0.00653 0.01298
C1 0.00494 -0.00262 0.00072
F1 0.00397 -0.00201 -0.00016
F2 -0.00886 0.00014 0.00072
F3 0.00739 0.01166 -0.00159
F4 -0.00103 -0.00125 0.00141
F5 -0.00510 -0.00192 -0.00271
F6 0.00015 -0.00228 0.00156
F7 0.00305 0.00043 0.00024
F8 -0.00111 0.00006 0.00000
F9 -0.01310 -0.01327 -0.01694
F10 -0.00193 -0.00323 -0.00913
F11 -0.00209 0.00122 0.00010
F12 -0.00007 -0.00535 0.00082
F13 -0.00206 -0.00831 0.00811
F14 -0.00074 0.00010 0.00052
F15 -0.00105 0.00091 -0.00012
F16 0.00052 0.00015 0.00001
F17 -0.00445 0.00393 -0.00256
F18 -0.00328 0.00492 -0.00181
F19 0.00097 -0.00289 -0.00025
F20 -0.00133 0.00233 0.00031
F21 -0.00892 0.00118 0.00779
F22 0.00155 0.00815 -0.00560
F23 0.00109 -0.00329 0.00065
F24 0.00404 -0.00292 -0.00015
F25 -0.00032 -0.00059 -0.00072
F26 0.07086 0.10147 -0.03487
F27 -0.00080 0.00145 0.00059
F28 -0.00326 0.00025 -0.00175
F29 0.00396 0.00231 0.00973
F30 -0.00133 -0.00226 -0.00007
F31 0.00179 0.00206 0.00001
F32 -0.00033 0.00022 0.00100
F33 -0.00314 -0.00567 0.00031
F34 0.00045 0.00072 0.00306
F35 0.01302 -0.00101 -0.00027
F36 -0.00154 -0.00076 -0.00271
Na1 -0.00128 -0.00107 0.00203
Na2 -0.00092 0.00315 0.00116
Na3 -0.00077 -0.00065 0.00054
Na4 -0.00267 0.00387 -0.00062
Si1 -0.00631 0.00013 -0.00064
Mn1 -0.00191 0.00083 -0.00318
Se1 0.00596 -0.00134 0.00181
Pt1 -0.05674 -0.09092 0.03903
Pt2 -0.00291 0.00711 0.00318
Pb1 0.00192 -0.00323 0.00064
Pb2 0.00407 0.00470 -0.00673
Pb3 0.00570 -0.00062 -0.00067
Pb4 0.00385 -0.00598 0.00719

F26 moved by 0.00371 0.00653 -0.01298
C1 0.00250 -0.00049 0.00077
F1 0.00111 0.00219 0.00088
F2 -0.00958 0.00021 -0.00118
F3 -0.00770 -0.01067 0.00052
F4 -0.00093 -0.00060 0.00146
F5 0.00549 0.00146 0.00201
F6 -0.00085 0.00038 -0.00081
F7 0.00268 0.00058 -0.00025
F8 -0.00076 -0.00057 -0.00001
F9 0.00769 0.01222 0.01875
F10 -0.00176 -0.00293 -0.00982
F11 0.00286 -0.00118 0.00056
F12 -0.00177 -0.00056 0.00043
F13 -0.00222 -0.00966 0.00784
F14 -0.00064 0.00085 0.00015
F15 -0.00005 0.00023 -0.00043
F16 -0.00264 0.00254 -0.00014
F17 0.00464 -0.00323 0.00057
F18 -0.00039 -0.00137 -0.00081
F19 0.00056 -0.00163 -0.00408
F20 -0.00035 0.00224 0.00046
F21 0.00639 -0.00348 -0.00727
F22 0.00219 0.00994 -0.00818
F23 0.00053 0.00010 0.00099
F24 0.00297 0.00270 0.00014
F25 0.00220 0.00264 0.00014
F26 -0.06927 -0.09771 0.03193
F27 -0.00006 0.00110 0.00087
F28 0.00501 0.00203 0.00212
F29 -0.00067 0.00060 0.00358
F30 0.00061 0.00004 -0.00276
F31 0.00226 -0.00025 0.00021
F32 -0.00097 0.00148 0.00281
F33 -0.00089 0.00258 0.00361
F34 -0.00146 0.00142 -0.00347
F35 0.01346 -0.00101 -0.00220
F36 -0.00118 -0.00135 -0.00290
Na1 0.00015 -0.00039 -0.00241
Na2 -0.00109 -0.00394 -0.00112
Na3 0.00031 -0.00017 -0.00062
Na4 -0.00271 0.00292 0.00186
Si1 -0.00548 0.00138 0.00676
Mn1 -0.00062 -0.00443 0.00478
Se1 -0.00261 0.00091 -0.00163
Pt1 0.05757 0.09215 -0.03878
Pt2 0.00063 -0.00339 0.00069
Pb1 -0.00304 0.00101 -0.00303
Pb2 0.00550 -0.00165 0.00472
Pb3 0.00031 0.00184 -0.00186
Pb4 -0.00797 0.00289 -0.00587

F27 moved by 0.01500 0.00002 0.00001
C1 0.22875 0.03142 0.12817
F1 0.00267 0.00078 -0.00062
F2 -0.00984 -0.00005 -0.00075
F3 0.00118 0.00044 -0.00069
F4 -0.00085 -0.00150 0.00210
F5 -0.00172 0.00046 0.00055
F6 -0.00091 0.00079 -0.00123
F7 0.00495 0.00174 0.00018
F8 -0.01345 -0.00862 0.03382
F9 -0.00144 -0.00011 0.00235
F10 -0.00173 -0.00313 -0.00985
F11 0.00115 0.00052 0.00195
F12 -0.00029 -0.00209 0.00144
F13 0.00092 -0.00706 0.00559
F14 0.00226 -0.00523 -0.00268
F15 0.12177 -0.00059 0.04180
F16 -0.00065 0.00183 -0.00054
F17 -0.00085 -0.00059 -0.00253
F18 -0.00139 0.00204 -0.00047
F19 0.00075 -0.00282 -0.00276
F20 -0.00077 0.00291 0.00283
F21 -0.00245 -0.00272 -0.00079
F22 0.00216 0.00895 -0.00671
F23 0.00104 -0.00192 0.00087
F24 0.00331 -0.00016 0.00000
F25 0.00127 0.00338 -0.00355
F26 0.00173 0.00361 -0.00022
F27 -0.33980 -0.05498 -0.22826
F28 0.00179 0.00134 0.00064
F29 0.00241 0.00163 0.00592
F30 -0.00088 -0.00115 -0.00159
F31 0.00243 0.00178 0.00098
F32 -0.00071 0.00065 0.00194
F33 -0.00204 -0.00179 0.00253
F34 -0.00141 0.00161 -0.00087
F35 0.01452 -0.00148 -0.00115
F36 0.00326 0.03767 0.03020
Na1 -0.00008 -0.00085 -0.00050
Na2 -0.00155 0.00061 -0.00086
Na3 -0.00789 -0.00115 0.00099
Na4 -0.00367 0.00107 0.00013
Si1 -0.00771 -0.00038 0.00501
Mn1 -0.00191 -0.00184 0.00500
Se1 0.00010 -0.00116 -0.00425
Pt1 -0.00269 -0.00149 -0.00197
Pt2 -0.00103 0.00146 0.00297
Pb1 0.00092 -0.00171 -0.00424
Pb2 0.00527 0.00389 -0.00189
Pb3 0.00469 -0.00588 -0.00053
Pb4 -0.00164 -0.00016 0.00152

F27 moved by -0.01500 -0.00002 -0.00001
C1 -0.20843 -0.03008 -0.10990
F1 0.00238 -0.00057 0.00137
F2 -0.00858 0.00039 0.00028
F3 -0.00157 0.00038 -0.00057
F4 -0.00111 -0.00035 0.00077
F5 0.00223 -0.00089 -0.00120
F6 0.00020 -0.00268 0.00198
F7 0.00078 -0.00072 -0.00018
F8 0.01076 0.00821 -0.03443
F9 -0.00400 -0.00090 -0.00090
F10 -0.00195 -0.00304 -0.00909
F11 -0.00037 -0.00049 -0.00132
F12 -0.00157 -0.00382 -0.00019
F13 -0.00527 -0.01101 0.01045
F14 -0.00369 0.00635 0.00340
F15 -0.11715 0.00155 -0.04028
F16 -0.00151 0.00088 0.00041
F17 0.00108 0.00124 0.00060
F18 -0.00225 0.00150 -0.00212
F19 0.00079 -0.00169 -0.00154
F20 -0.00093 0.00165 -0.00208
F21 0.00009 0.00038 0.00115
F22 0.00159 0.00915 -0.00710
F23 0.00055 -0.00126 0.00074
F24 0.00370 0.00001 0.00000
F25 0.00058 -0.00132 0.00296
F26 0.00087 0.00209 -0.00039
F27 0.32207 0.05278 0.21123
F28 -0.00006 0.00092 -0.00024
F29 0.00083 0.00124 0.00733
F30 0.00020 -0.00104 -0.00126
F31 0.00163 0.00002 -0.00077
F32 -0.00060 0.00106 0.00189
F33 -0.00212 -0.00149 0.00131
F34 0.00042 0.00056 0.00051
F35 0.01193 -0.00056 -0.00131
F36 -0.00661 -0.03957 -0.03560
Na1 -0.00104 -0.00057 0.00008
Na2 -0.00047 -0.00148 0.00088
Na3 0.00746 0.00028 -0.00108
Na4 -0.00169 0.00573 0.00115
Si1 -0.00408 0.00199 0.00112
Mn1 -0.00064 -0.00183 -0.00344
Se1 0.00324 0.00076 0.00445
Pt1 0.00227 0.00070 0.00142
Pt2 -0.00116 0.00225 0.00086
Pb1 -0.00208 -0.00050 0.00179
Pb2 0.00431 -0.00090 -0.00001
Pb3 0.00117 0.00721 -0.00206
Pb4 -0.00223 -0.00254 -0.00110

F27 moved by -0.00401 0.01445 0.00000
C1 -0.03265 0.10262 -0.00788
F1 0.00284 0.00086 -0.00082
F2 -0.00899 0.00032 -0.00039
F3 -0.00047 0.00030 -0.00029
F4 -0.00097 -0.00110 0.00141
F5 -0.00090 0.00081 0.00015
F6 -0.00124 0.00124 -0.00095
F7 0.00303 0.00049 0.00003
F8 -0.01182 -0.01435 -0.04390
F9 -0.00284 -0.00065 0.00067
F10 -0.00183 -0.00312 -0.00971
F11 0.00028 -0.00060 0.00000
F12 0.00009 -0.00121 0.00133
F13 -0.00201 -0.00924 0.00788
F14 -0.00503 0.00598 0.00229
F15 -0.03924 -0.01876 -0.01476
F16 -0.00115 0.00128 -0.00017
F17 -0.00193 0.00249 0.00240
F18 -0.00186 0.00137 -0.00118
F19 0.00061 -0.00142 -0.00131
F20 -0.00085 0.00194 0.00042
F21 -0.00164 0.00038 -0.00023
F22 0.00195 0.00947 -0.00701
F23 0.00092 -0.00164 0.00081
F24 0.00333 0.00035 0.00003
F25 0.00441 0.00386 -0.00446
F26 0.00115 0.00274 -0.00009
F27 0.03693 -0.12301 0.01073
F28 0.00082 0.00112 0.00036
F29 0.00207 0.00163 0.00609
F30 -0.00055 -0.00004 -0.00118
F31 0.00223 0.00047 0.00083
F32 -0.00048 0.00075 0.00123
F33 -0.00223 -0.00142 0.00222
F34 -0.00126 0.00145 0.00007
F35 0.01313 -0.00087 -0.00148
F36 0.04987 0.04038 0.05557
Na1 -0.00068 -0.00041 -0.00022
Na2 -0.00071 -0.00079 0.00056
Na3 0.00113 0.00056 0.00003
Na4 -0.00383 0.00109 -0.00004
Si1 -0.00611 0.00047 0.00384
Mn1 0.00080 -0.00499 -0.00111
Se1 0.00163 0.00085 -0.00063
Pt1 0.00000 -0.00005 -0.00085
Pt2 -0.00240 -0.00001 0.00319
Pb1 -0.00086 -0.00025 -0.00194
Pb2 0.00491 -0.00032 0.00016
Pb3 0.00302 0.00179 -0.00155
Pb4 -0.00070 -0.00283 -0.00017

F27 moved by 0.00401 -0.01445 0.00000
C1 0.03855 -0.10621 0.00777
F1 0.00221 -0.00065 0.00158
F2 -0.00943 0.00004 -0.00008
F3 0.00008 0.00054 -0.00094
F4 -0.00099 -0.00075 0.00145
F5 0.00142 -0.00126 -0.00081
F6 0.00055 -0.00316 0.00172
F7 0.00269 0.00051 -0.00005
F8 0.00966 0.01448 0.04363
F9 -0.00260 -0.00035 0.00080
F10 -0.00186 -0.00305 -0.00925
F11 0.00050 0.00063 0.00062
F12 -0.00196 -0.00470 -0.00009
F13 -0.00228 -0.00875 0.00809
F14 0.00347 -0.00479 -0.00156
F15 0.03781 0.02042 0.01412
F16 -0.00100 0.00141 0.00004
F17 0.00227 -0.00194 -0.00446
F18 -0.00179 0.00219 -0.00140
F19 0.00094 -0.00310 -0.00300
F20 -0.00084 0.00261 0.00030
F21 -0.00067 -0.00278 0.00064
F22 0.00179 0.00864 -0.00681
F23 0.00068 -0.00154 0.00079
F24 0.00368 -0.00050 -0.00003
F25 -0.00246 -0.00179 0.00383
F26 0.00145 0.00296 -0.00052
F27 -0.03669 0.12437 -0.00840
F28 0.00090 0.00113 0.00003
F29 0.00116 0.00127 0.00719
F30 -0.00014 -0.00216 -0.00167
F31 0.00182 0.00131 -0.00063
F32 -0.00083 0.00097 0.00259
F33 -0.00193 -0.00186 0.00163
F34 0.00028 0.00070 -0.00043
F35 0.01333 -0.00115 -0.00100
F36 -0.05148 -0.04191 -0.05999
Na1 -0.00044 -0.00101 -0.00018
Na2 -0.00131 -0.00006 -0.00054
Na3 -0.00151 -0.00139 -0.00015
Na4 -0.00153 0.00572 0.00132
Si1 -0.00566 0.00105 0.00232
Mn1 -0.00337 0.00139 0.00267
Se1 0.00171 -0.00123 0.00088
Pt1 -0.00042 -0.00075 0.00028
Pt2 0.00016 0.00368 0.00062
Pb1 -0.00030 -0.00197 -0.00039
Pb2 0.00466 0.00329 -0.00205
Pb3 0.00284 -0.00066 -0.00108
Pb4 -0.00321 0.00014 0.00056

F27 moved by -0.00371 -0.00653 0.01298
C1 0.04422 -0.03100 0.16488
F1 0.00251 0.00029 -0.00002
F2 -0.01006 -0.00057 -0.00056
F3 0.00025 0.00076 -0.00001
F4 -0.00084 -0.00118 0.00202
F5 0.00055 -0.00028 -0.00029
F6 -0.00052 -0.00069 -0.00010
F7 0.00319 0.00067 -0.00022
F8 0.05306 -0.01585 0.11065
F9 -0.00207 -0.00023 0.00163
F10 -0.00201 -0.00332 -0.00914
F11 0.00207 0.00128 0.00270
F12 -0.00203 -0.00477 0.00045
F13 -0.00345 -0.00953 0.00797
F14 0.00045 -0.00124 -0.00181
F15 -0.00618 0.00868 -0.02246
F16 -0.00108 0.00128 -0.00006
F17 -0.00217 0.00343 0.00099
F18 -0.00172 0.00224 -0.00107
F19 0.00048 -0.00282 -0.00229
F20 -0.00017 0.00302 0.00186
F21 -0.00096 -0.00230 -0.00134
F22 0.00192 0.00841 -0.00635
F23 0.00058 -0.00178 0.00121
F24 0.00369 -0.00046 0.00024
F25 -0.00602 -0.00755 0.00728
F26 0.00144 0.00338 -0.00013
F27 -0.08762 0.03226 -0.24473
F28 0.00190 0.00142 0.00058
F29 0.00151 0.00107 0.00599
F30 -0.00048 -0.00150 -0.00172
F31 0.00241 0.00212 0.00050
F32 -0.00098 0.00066 0.00295
F33 -0.00187 -0.00214 0.00280
F34 -0.00109 0.00205 -0.00076
F35 0.01361 -0.00137 -0.00128
F36 0.00572 0.01289 -0.01786
Na1 0.00026 -0.00110 -0.00145
Na2 -0.00151 0.00036 -0.00058
Na3 -0.00139 -0.00035 0.00092
Na4 -0.00290 0.00287 0.00069
Si1 -0.00502 0.00227 0.00322
Mn1 -0.00100 -0.00178 0.00330
Se1 -0.00137 -0.00200 -0.00320
Pt1 -0.00091 -0.00114 -0.00220
Pt2 0.00104 0.00550 0.00230
Pb1 -0.00067 -0.00188 -0.00506
Pb2 0.00409 0.00568 -0.00261
Pb3 0.00289 -0.00372 0.00069
Pb4 -0.00181 -0.00207 0.00145

F27 moved by 0.00371 0.00653 -0.01298
C1 -0.03269 0.02973 -0.16120
F1 0.00254 -0.00008 0.00080
F2 -0.00838 0.00093 0.00007
F3 -0.00064 0.00007 -0.00120
F4 -0.00112 -0.00067 0.00084
F5 -0.00006 -0.00016 -0.00034
F6 -0.00019 -0.00121 0.00085
F7 0.00252 0.00033 0.00021
F8 -0.05265 0.01478 -0.10633
F9 -0.00337 -0.00079 -0.00018
F10 -0.00168 -0.00284 -0.00983
F11 -0.00128 -0.00123 -0.00205
F12 0.00021 -0.00107 0.00083
F13 -0.00087 -0.00845 0.00799
F14 -0.00182 0.00219 0.00252
F15 0.00402 -0.00761 0.02160
F16 -0.00106 0.00141 -0.00005
F17 0.00247 -0.00288 -0.00294
F18 -0.00193 0.00131 -0.00151
F19 0.00107 -0.00171 -0.00204
F20 -0.00150 0.00154 -0.00113
F21 -0.00138 -0.00005 0.00171
F22 0.00182 0.00970 -0.00747
F23 0.00102 -0.00141 0.00039
F24 0.00331 0.00031 -0.00025
F25 0.00826 0.01003 -0.00824
F26 0.00116 0.00232 -0.00049
F27 0.08155 -0.03065 0.24121
F28 -0.00016 0.00083 -0.00019
F29 0.00173 0.00182 0.00728
F30 -0.00021 -0.00071 -0.00114
F31 0.00163 -0.00033 -0.00031
F32 -0.00033 0.00106 0.00087
F33 -0.00229 -0.00114 0.00105
F34 0.00011 0.00010 0.00039
F35 0.01287 -0.00064 -0.00121
F36 -0.00892 -0.01564 0.01150
Na1 -0.00136 -0.00032 0.00106
Na2 -0.00050 -0.00123 0.00060
Na3 0.00099 -0.00046 -0.00106
Na4 -0.00246 0.00395 0.00059
Si1 -0.00676 -0.00077 0.00299
Mn1 -0.00155 -0.00181 -0.00171
Se1 0.00466 0.00159 0.00343
Pt1 0.00050 0.00035 0.00162
Pt2 -0.00332 -0.00191 0.00144
Pb1 -0.00047 -0.00031 0.00274
Pb2 0.00548 -0.00263 0.00073
Pb3 0.00304 0.00497 -0.00337
Pb4 -0.00209 -0.00062 -0.00108

F28 moved by 0.01500 0.00002 0.00001
C1 0.00290 -0.00122 -0.00513
F1 0.00313 -0.00043 0.00032
F2 -0.00797 -0.00008 -0.00072
F3 0.00031 0.00077 -0.00092
F4 -0.00949 0.01868 0.00015
F5 -0.00371 -0.00009 -0.00153
F6 -0.00093 -0.00011 -0.00026
F7 0.00121 0.00033 -0.00039
F8 -0.00101 -0.00066 0.00257
F9 -0.00045 0.00309 0.00104
F10 -0.00203 -0.00761 -0.01263
F11 0.05351 0.01004 0.03015
F12 0.00307 0.00004 -0.00287
F13 -0.00234 -0.00918 0.00722
F14 -0.00054 0.00038 -0.00009
F15 -0.00104 0.00070 0.00077
F16 0.00203 0.00012 0.00046
F17 -0.00203 0.00212 0.00011
F18 0.00156 -0.00366 -0.00345
F19 0.00099 -0.00061 -0.00300
F20 0.00636 0.00931 0.01959
F21 -0.00295 -0.00063 0.00175
F22 0.00142 0.00758 -0.00717
F23 0.00162 -0.00166 0.00091
F24 0.01227 -0.00799 0.00737
F25 0.00190 0.00174 -0.00020
F26 0.01427 0.01380 0.00408
F27 0.00050 0.00148 0.00229
F28 -0.23311 -0.00136 -0.00890
F29 0.00216 0.00147 0.00740
F30 -0.00002 -0.00053 -0.00117
F31 0.00089 -0.01726 0.00769
F32 0.00089 0.00177 0.00054
F33 -0.00131 -0.00187 0.00082
F34 0.00227 0.00344 -0.00432
F35 0.01165 -0.00050 -0.00109
F36 -0.00111 -0.00090 -0.00194
Na1 0.01106 -0.00841 -0.00521
Na2 0.00112 -0.00034 0.00096
Na3 0.00048 -0.00024 -0.00032
Na4 -0.00241 0.00499 -0.00124
Si1 -0.00415 0.00352 0.00614
Mn1 -0.00015 -0.00503 0.00525
Se1 0.14856 -0.00421 -0.03686
Pt1 -0.00862 -0.00542 0.00044
Pt2 -0.01117 0.00143 0.00239
Pb1 0.00507 -0.00236 0.00124
Pb2 0.00353 -0.00233 -0.00260
Pb3 0.00451 0.00072 0.00178
Pb4 -0.00275 -0.00286 -0.01145

F28 moved by -0.01500 -0.00002 -0.00001
C1 0.00451 -0.00189 0.00667
F1 0.00192 0.00066 0.00044
F2 -0.01048 0.00042 0.00024
F3 -0.00069 0.00005 -0.00027
F4 0.00770 -0.02072 0.00274
F5 0.00426 -0.00035 0.00076
F6 0.00022 -0.00177 0.00099
F7 0.00451 0.00067 0.00040
F8 -0.00085 0.00014 -0.00260
F9 -0.00489 -0.00401 0.00046
F10 -0.00169 0.00147 -0.00630
F11 -0.05386 -0.01014 -0.03014
F12 -0.00495 -0.00596 0.00417
F13 -0.00195 -0.00880 0.00874
F14 -0.00084 0.00058 0.00076
F15 -0.00004 0.00043 -0.00134
F16 -0.00414 0.00257 -0.00058
F17 0.00228 -0.00157 -0.00214
F18 -0.00517 0.00725 0.00089
F19 0.00054 -0.00393 -0.00131
F20 -0.00806 -0.00492 -0.01930
F21 0.00060 -0.00174 -0.00141
F22 0.00233 0.01053 -0.00663
F23 -0.00006 -0.00152 0.00069
F24 -0.00527 0.00774 -0.00728
F25 -0.00003 0.00028 -0.00039
F26 -0.01140 -0.00779 -0.00455
F27 -0.00136 0.00106 -0.00084
F28 0.24763 0.00615 0.01154
F29 0.00108 0.00142 0.00586
F30 -0.00069 -0.00167 -0.00170
F31 0.00310 0.01925 -0.00758
F32 -0.00220 -0.00008 0.00329
F33 -0.00285 -0.00140 0.00303
F34 -0.00328 -0.00123 0.00389
F35 0.01484 -0.00152 -0.00138
F36 -0.00160 -0.00122 -0.00368
Na1 -0.00984 0.00606 0.00405
Na2 -0.00316 -0.00058 -0.00092
Na3 -0.00093 -0.00059 0.00021
Na4 -0.00298 0.00179 0.00250
Si1 -0.00761 -0.00200 0.00000
Mn1 -0.00231 0.00139 -0.00364
Se1 -0.15959 0.00219 0.03657
Pt1 0.00816 0.00449 -0.00106
Pt2 0.00897 0.00227 0.00142
Pb1 -0.00625 0.00037 -0.00361
Pb2 0.00604 0.00537 0.00072
Pb3 0.00134 0.00056 -0.00436
Pb4 -0.00098 0.00017 0.01192

F28 moved by -0.00401 0.01445 0.00000
C1 0.00347 -0.00130 0.00082
F1 0.00251 -0.00001 -0.00013
F2 -0.01007 0.00079 0.00041
F3 -0.00033 0.00029 -0.00011
F4 0.01584 -0.00978 0.00076
F5 0.00161 -0.00153 -0.00191
F6 -0.00030 -0.00096 0.00021
F7 0.00313 0.00029 -0.00045
F8 -0.00084 -0.00036 -0.00015
F9 -0.00296 0.00005 0.00091
F10 -0.00280 0.00175 -0.00602
F11 -0.01247 -0.00237 -0.00757
F12 -0.00179 -0.00386 0.00127
F13 -0.00218 -0.00891 0.00894
F14 -0.00062 0.00030 -0.00018
F15 -0.00037 0.00056 -0.00024
F16 -0.00284 0.00247 -0.00064
F17 0.00041 0.00156 0.00249
F18 -0.00216 0.00218 -0.00061
F19 0.00141 -0.00176 -0.00309
F20 0.00931 -0.00186 0.00424
F21 -0.00086 -0.00130 0.00018
F22 0.00185 0.01101 -0.00738
F23 0.00082 -0.00124 0.00073
F24 -0.00393 0.00507 -0.00607
F25 0.00110 0.00212 0.00031
F26 0.00348 0.00295 0.00066
F27 -0.00047 0.00127 0.00073
F28 0.06107 -0.03917 -0.00228
F29 0.00152 0.00181 0.00683
F30 -0.00028 -0.00095 -0.00155
F31 -0.01480 0.00385 -0.00281
F32 -0.00075 0.00109 0.00203
F33 -0.00254 -0.00115 0.00208
F34 -0.00054 0.00026 0.00001
F35 0.01411 -0.00047 -0.00093
F36 -0.00132 -0.00122 -0.00288
Na1 -0.01270 0.00567 0.00411
Na2 -0.00169 -0.00162 0.00120
Na3 -0.00027 -0.00038 -0.00024
Na4 -0.00262 0.00280 0.00188
Si1 -0.00625 -0.00339 -0.00083
Mn1 -0.00221 -0.00119 0.00228
Se1 -0.03877 0.04186 0.00598
Pt1 0.00085 -0.00134 -0.00109
Pt2 0.00280 0.00033 0.00299
Pb1 -0.00034 -0.00769 -0.00280
Pb2 0.00447 0.00024 -0.00076
Pb3 0.00294 0.00141 -0.00255
Pb4 -0.00263 0.00174 0.00115

F28 moved by 0.00401 -0.01445 0.00000
C1 0.00395 -0.00180 0.00060
F1 0.00255 0.00023 0.00087
F2 -0.00835 -0.00045 -0.00090
F3 -0.00004 0.00055 -0.00111
F4 -0.01818 0.00769 0.00212
F5 -0.00113 0.00112 0.00124
F6 -0.00040 -0.00094 0.00053
F7 0.00260 0.00071 0.00044
F8 -0.00102 -0.00017 0.00017
F9 -0.00246 -0.00107 0.00058
F10 -0.00084 -0.00807 -0.01305
F11 0.01368 0.00253 0.00847
F12 -0.00002 -0.00199 -0.00003
F13 -0.00210 -0.00907 0.00699
F14 -0.00075 0.00065 0.00086
F15 -0.00073 0.00058 -0.00031
F16 0.00074 0.00020 0.00053
F17 -0.00016 -0.00090 -0.00434
F18 -0.00145 0.00131 -0.00197
F19 0.00015 -0.00277 -0.00125
F20 -0.01084 0.00657 -0.00335
F21 -0.00149 -0.00106 0.00019
F22 0.00188 0.00708 -0.00644
F23 0.00081 -0.00196 0.00088
F24 0.01116 -0.00537 0.00626
F25 0.00080 -0.00004 -0.00087
F26 -0.00085 0.00274 -0.00127
F27 -0.00038 0.00128 0.00074
F28 -0.06026 0.04175 0.00298
F29 0.00173 0.00108 0.00642
F30 -0.00042 -0.00125 -0.00131
F31 0.01804 -0.00187 0.00272
F32 -0.00054 0.00063 0.00178
F33 -0.00163 -0.00213 0.00179
F34 -0.00044 0.00190 -0.00037
F35 0.01235 -0.00155 -0.00156
F36 -0.00139 -0.00089 -0.00272
Na1 0.01220 -0.00713 -0.00472
Na2 -0.00031 0.00078 -0.00121
Na3 -0.00017 -0.00044 0.00013
Na4 -0.00276 0.00399 -0.00061
Si1 -0.00551 0.00495 0.00709
Mn1 -0.00034 -0.00242 -0.00066
Se1 0.04271 -0.04251 -0.00615
Pt1 -0.00135 0.00055 0.00046
Pt2 -0.00513 0.00333 0.00085
Pb1 -0.00078 0.00543 0.00039
Pb2 0.00510 0.00277 -0.00115
Pb3 0.00300 -0.00015 -0.00001
Pb4 -0.00126 -0.00444 -0.00077

F28 moved by -0.00371 -0.00653 0.01298
C1 0.00309 -0.00223 0.00075
F1 0.00249 0.00007 0.00099
F2 -0.00961 0.00027 0.00015
F3 -0.00008 0.00075 -0.00085
F4 -0.00590 -0.00443 0.00044
F5 -0.00230 -0.00028 0.00752
F6 0.00011 -0.00241 0.00182
F7 0.00260 -0.00036 0.00125
F8 -0.00061 -0.00011 -0.00038
F9 -0.00301 -0.00147 0.00062
F10 -0.00198 -0.00174 -0.00945
F11 -0.02006 -0.00444 -0.01243
F12 -0.00195 -0.00366 0.00165
F13 -0.00229 -0.00821 0.00832
F14 -0.00094 0.00051 0.00157
F15 -0.00027 0.00066 -0.00021
F16 -0.00027 0.00061 0.00054
F17 0.00010 0.00215 -0.00093
F18 -0.00244 0.00341 -0.00105
F19 0.00029 -0.00377 -0.00155
F20 0.02238 0.00994 0.00730
F21 -0.00107 -0.00107 0.00083
F22 0.00191 0.00916 -0.00672
F23 0.00033 -0.00164 0.00056
F24 0.00860 -0.00363 0.00275
F25 0.00039 -0.00015 -0.00061
F26 -0.00166 0.00115 -0.00230
F27 -0.00037 0.00145 0.00078
F28 0.05323 0.01598 -0.04301
F29 0.00165 0.00170 0.00745
F30 -0.00113 -0.00208 -0.00126
F31 0.01843 0.00536 -0.00398
F32 -0.00114 0.00029 0.00186
F33 -0.00200 -0.00177 0.00170
F34 -0.00263 -0.00095 0.00297
F35 0.01348 -0.00068 -0.00116
F36 -0.00132 -0.00081 -0.00274
Na1 -0.00445 0.00168 0.00218
Na2 -0.00115 0.00111 -0.00104
Na3 -0.00035 -0.00055 -0.00110
Na4 -0.00310 0.00376 0.00014
Si1 -0.00573 -0.00100 0.00182
Mn1 -0.00008 0.00264 -0.00439
Se1 -0.05494 -0.02069 0.04116
Pt1 0.00177 0.00049 0.00048
Pt2 -0.00128 0.00396 0.00100
Pb1 -0.00177 0.00158 0.00165
Pb2 0.00503 0.00321 -0.00035
Pb3 0.00423 -0.00052 -0.00390
Pb4 -0.00430 -0.00327 -0.00089

F28 moved by 0.00371 0.00653 -0.01298
C1 0.00433 -0.00085 0.00069
F1 0.00257 0.00015 -0.00026
F2 -0.00883 0.00008 -0.00063
F3 -0.00029 0.00009 -0.00037
F4 0.00364 0.00261 0.00239
F5 0.00266 -0.00020 -0.00784
F6 -0.00083 0.00053 -0.00108
F7 0.00313 0.00139 -0.00129
F8 -0.00126 -0.00042 0.00039
F9 -0.00240 0.00047 0.00088
F10 -0.00172 -0.00442 -0.00950
F11 0.02101 0.00451 0.01325
F12 0.00013 -0.00220 -0.00042
F13 -0.00199 -0.00978 0.00763
F14 -0.00044 0.00044 -0.00091
F15 -0.00083 0.00047 -0.00034
F16 -0.00187 0.00209 -0.00067
F17 0.00014 -0.00151 -0.00102
F18 -0.00117 0.00011 -0.00153
F19 0.00127 -0.00072 -0.00278
F20 -0.02416 -0.00560 -0.00658
F21 -0.00129 -0.00128 -0.00047
F22 0.00183 0.00895 -0.00709
F23 0.00128 -0.00155 0.00105
F24 -0.00146 0.00338 -0.00269
F25 0.00151 0.00223 0.00004
F26 0.00427 0.00456 0.00171
F27 -0.00048 0.00110 0.00069
F28 -0.05127 -0.01361 0.04368
F29 0.00159 0.00119 0.00582
F30 0.00045 -0.00010 -0.00159
F31 -0.01458 -0.00338 0.00417
F32 -0.00016 0.00143 0.00196
F33 -0.00216 -0.00151 0.00216
F34 0.00172 0.00316 -0.00343
F35 0.01300 -0.00134 -0.00132
F36 -0.00139 -0.00131 -0.00287
Na1 0.00333 -0.00316 -0.00249
Na2 -0.00086 -0.00195 0.00107
Na3 -0.00010 -0.00026 0.00101
Na4 -0.00226 0.00302 0.00112
Si1 -0.00604 0.00254 0.00434
Mn1 -0.00248 -0.00633 0.00608
Se1 0.05833 0.02034 -0.04177
Pt1 -0.00228 -0.00131 -0.00110
Pt2 -0.00099 -0.00032 0.00285
Pb1 0.00067 -0.00381 -0.00407
Pb2 0.00452 -0.00022 -0.00157
Pb3 0.00173 0.00175 0.00135
Pb4 0.00039 0.00058 0.00133

F29 moved by 0.01500 0.00002 0.00001
C1 0.00137 -0.00276 0.00084
F1 0.00161 0.00196 0.00255
F2 0.03100 0.01455 0.03089
F3 -0.00095 -0.00001 -0.00028
F4 -0.00083 -0.00150 0.00110
F5 0.01107 -0.00313 -0.00262
F6 0.00445 -0.00541 0.00100
F7 0.00281 0.00041 0.00007
F8 -0.00042 0.00023 -0.00044
F9 -0.00308 -0.00079 0.00057
F10 -0.00464 -0.00278 -0.00846
F11 0.00066 0.00005 0.00043
F12 -0.00200 -0.00378 0.00049
F13 -0.00950 0.00028 0.01048
F14 -0.00049 0.00033 0.00013
F15 0.00035 0.00052 -0.00051
F16 -0.00158 0.00155 -0.00030
F17 0.00655 -0.00204 -0.00128
F18 -0.00318 0.00341 -0.00374
F19 0.00128 -0.00197 -0.00170
F20 -0.00063 0.00182 -0.00003
F21 0.00435 -0.00160 0.00227
F22 -0.00821 0.00857 -0.00520
F23 0.00030 -0.00134 0.00077
F24 0.00282 0.00214 0.00106
F25 0.00083 0.00098 -0.00020
F26 0.00002 0.00142 0.00126
F27 0.00036 0.00196 0.00117
F28 0.00141 0.00116 0.00040
F29 -0.10188 -0.01102 -0.00897
F30 0.00177 -0.00017 -0.00160
F31 0.00205 0.00067 -0.00002
F32 -0.00078 0.00108 0.00298
F33 -0.00191 -0.00215 0.00220
F34 -0.00011 0.00064 0.00039
F35 0.03749 -0.02163 -0.03429
F36 -0.00104 -0.00044 -0.00272
Na1 -0.00040 -0.00104 -0.00102
Na2 -0.00119 -0.00039 0.00029
Na3 0.00033 -0.00024 0.00026
Na4 -0.00049 0.00175 0.00140
Si1 0.04185 0.01028 0.01545
Mn1 -0.00418 -0.00013 -0.00122
Se1 0.00060 0.00088 0.00087
Pt1 0.00212 -0.00001 -0.00043
Pt2 0.00089 0.00133 0.00034
Pb1 -0.00082 -0.00105 -0.00157
Pb2 -0.00693 0.00071 -0.00077
Pb3 0.00560 0.00754 -0.00149
Pb4 -0.00873 -0.00085 -0.00087

F29 moved by -0.01500 -0.00002 -0.00001
C1 0.00607 -0.00034 0.00061
F1 0.00347 -0.00175 -0.00180
F2 -0.04840 -0.01369 -0.03027
F3 0.00059 0.00087 -0.00092
F4 -0.00112 -0.00036 0.00176
F5 -0.01057 0.00259 0.00195
F6 -0.00502 0.00339 -0.00025
F7 0.00291 0.00059 -0.00008
F8 -0.00145 -0.00075 0.00044
F9 -0.00232 -0.00021 0.00092
F10 0.00093 -0.00344 -0.01057
F11 0.00013 -0.00001 0.00022
F12 0.00014 -0.00213 0.00077
F13 0.00504 -0.01873 0.00536
F14 -0.00088 0.00061 0.00054
F15 -0.00144 0.00061 -0.00005
F16 -0.00055 0.00114 0.00018
F17 -0.00631 0.00279 -0.00076
F18 -0.00048 0.00019 0.00112
F19 0.00025 -0.00255 -0.00262
F20 -0.00105 0.00274 0.00076
F21 -0.00670 -0.00076 -0.00185
F22 0.01186 0.00974 -0.00932
F23 0.00128 -0.00185 0.00083
F24 0.00421 -0.00234 -0.00109
F25 0.00105 0.00107 -0.00037
F26 0.00261 0.00432 -0.00190
F27 -0.00121 0.00059 0.00030
F28 0.00032 0.00108 -0.00002
F29 0.10404 0.01306 0.02183
F30 -0.00249 -0.00205 -0.00125
F31 0.00201 0.00115 0.00021
F32 -0.00052 0.00063 0.00083
F33 -0.00224 -0.00113 0.00166
F34 -0.00088 0.00150 -0.00075
F35 -0.01112 0.02012 0.03248
F36 -0.00167 -0.00167 -0.00288
Na1 -0.00070 -0.00037 0.00064
Na2 -0.00083 -0.00044 -0.00027
Na3 -0.00080 -0.00055 -0.00040
Na4 -0.00492 0.00496 -0.00015
Si1 -0.05386 -0.00856 -0.00899
Mn1 0.00167 -0.00346 0.00279
Se1 0.00271 -0.00129 -0.00063
Pt1 -0.00258 -0.00085 -0.00019
Pt2 -0.00314 0.00238 0.00349
Pb1 -0.00026 -0.00123 -0.00068
Pb2 0.01645 0.00232 -0.00116
Pb3 0.00098 -0.00611 -0.00164
Pb4 0.00475 -0.00186 0.00113

F29 moved by -0.00401 0.01445 0.00000
C1 0.00386 -0.00433 0.00171
F1 0.00376 0.00682 0.00797
F2 -0.00542 -0.00756 0.00034
F3 -0.00009 0.00033 -0.00318
F4 -0.00131 0.00000 0.00212
F5 -0.00050 -0.00004 -0.00008
F6 -0.00733 0.00317 -0.00043
F7 0.00260 0.00203 -0.00005
F8 -0.00067 0.00039 -0.00066
F9 -0.00255 -0.00056 0.00069
F10 -0.00046 -0.00438 -0.00525
F11 0.00025 0.00020 0.00064
F12 -0.00129 -0.00310 0.00118
F13 0.00974 0.04153 0.02394
F14 -0.00078 0.00151 0.00050
F15 -0.00101 0.00096 -0.00032
F16 -0.00132 0.00178 -0.00004
F17 -0.00017 -0.00057 -0.00023
F18 -0.00127 0.00140 -0.00052
F19 0.00008 -0.00327 -0.00276
F20 -0.00124 0.00319 0.00170
F21 -0.00241 -0.00157 -0.00216
F22 0.00310 0.00382 -0.02874
F23 0.00060 -0.00182 0.00105
F24 0.00394 -0.00072 0.00015
F25 0.00120 0.00148 -0.00015
F26 0.00119 0.00281 -0.00012
F27 -0.00045 0.00132 0.00036
F28 0.00075 0.00149 0.00062
F29 0.01758 -0.12634 -0.06254
F30 0.00046 -0.00120 -0.00212
F31 0.00201 0.00234 -0.00051
F32 -0.00115 0.00134 0.00474
F33 -0.00154 -0.00186 0.00116
F34 -0.00096 0.00326 -0.00111
F35 -0.01544 0.00856 0.02986
F36 -0.00137 0.00026 -0.00270
Na1 -0.00124 -0.00160 -0.00155
Na2 -0.00097 -0.00059 -0.00052
Na3 0.00095 -0.00358 0.00213
Na4 -0.00376 -0.00109 0.00334
Si1 -0.01135 0.07187 0.03948
Mn1 0.00083 -0.00701 0.00414
Se1 0.00257 -0.00307 -0.00180
Pt1 -0.00109 -0.00009 0.00139
Pt2 -0.00030 0.00064 -0.00384
Pb1 -0.00012 -0.00129 -0.00062
Pb2 0.00923 0.00623 -0.00155
Pb3 0.00806 0.00504 -0.00302
Pb4 -0.00523 0.00187 -0.00270

F29 moved by 0.00401 -0.01445 0.00000
C1 0.00357 0.00127 -0.00023
F1 0.00123 -0.00684 -0.00744
F2 -0.01346 0.00776 -0.00108
F3 -0.00028 0.00052 0.00192
F4 -0.00065 -0.00186 0.00075
F5 0.00099 -0.00034 -0.00055
F6 0.00686 -0.00518 0.00118
F7 0.00314 -0.00102 0.00004
F8 -0.00119 -0.00092 0.00066
F9 -0.00286 -0.00045 0.00080
F10 -0.00323 -0.00184 -0.01372
F11 0.00055 -0.00016 0.00002
F12 -0.00055 -0.00278 0.00006
F13 -0.01349 -0.05770 -0.00740
F14 -0.00059 -0.00055 0.00017
F15 -0.00009 0.00017 -0.00024
F16 -0.00082 0.00092 -0.00010
F17 0.00042 0.00118 -0.00171
F18 -0.00236 0.00216 -0.00204
F19 0.00147 -0.00124 -0.00154
F20 -0.00045 0.00137 -0.00094
F21 0.00004 -0.00079 0.00251
F22 0.00056 0.01459 0.01462
F23 0.00100 -0.00138 0.00055
F24 0.00305 0.00059 -0.00015
F25 0.00069 0.00058 -0.00043
F26 0.00141 0.00290 -0.00048
F27 -0.00040 0.00122 0.00109
F28 0.00100 0.00076 -0.00022
F29 -0.01475 0.12652 0.07146
F30 -0.00115 -0.00098 -0.00072
F31 0.00205 -0.00053 0.00073
F32 -0.00014 0.00036 -0.00098
F33 -0.00262 -0.00141 0.00270
F34 -0.00003 -0.00110 0.00075
F35 0.04139 -0.01054 -0.03167
F36 -0.00134 -0.00239 -0.00291
Na1 0.00013 0.00018 0.00112
Na2 -0.00105 -0.00026 0.00055
Na3 -0.00139 0.00276 -0.00221
Na4 -0.00162 0.00770 -0.00205
Si1 0.00040 -0.06889 -0.02962
Mn1 -0.00341 0.00339 -0.00259
Se1 0.00072 0.00267 0.00196
Pt1 0.00062 -0.00072 -0.00200
Pt2 -0.00194 0.00303 0.00778
Pb1 -0.00099 -0.00094 -0.00174
Pb2 0.00039 -0.00323 -0.00033
Pb3 -0.00226 -0.00393 0.00050
Pb4 0.00138 -0.00464 0.00313

F29 moved by -0.00371 -0.00653 0.01298
C1 0.00468 -0.00056 0.00364
F1 0.00271 0.00155 -0.00058
F2 0.00260 0.00676 -0.00230
F3 -0.00063 -0.00118 0.00301
F4 -0.00108 -0.00020 0.00231
F5 -0.00090 0.00681 0.00266
F6 -0.00004 0.00077 -0.00243
F7 0.00316 0.00015 -0.00041
F8 -0.00088 0.00004 -0.00093
F9 -0.00346 -0.00129 0.00141
F10 -0.00005 0.00174 -0.00767
F11 0.00058 0.00015 0.00079
F12 -0.00016 -0.00151 0.00128
F13 -0.00280 -0.02232 -0.00478
F14 -0.00050 0.00020 -0.00066
F15 -0.00055 0.00041 -0.00073
F16 -0.00134 0.00162 -0.00017
F17 0.00033 -0.00668 0.00542
F18 -0.00068 -0.00003 0.00117
F19 0.00132 -0.00381 -0.00296
F20 -0.00104 0.00283 0.00142
F21 -0.00549 -0.00130 -0.00747
F22 0.01047 -0.00621 0.06506
F23 0.00226 -0.00217 0.00153
F24 0.00266 0.00178 0.00126
F25 0.00156 0.00242 0.00021
F26 0.00040 0.00172 0.00085
F27 -0.00131 0.00034 -0.00041
F28 0.00139 0.00131 0.00111
F29 0.01869 -0.00205 -0.14811
F30 -0.00166 -0.00190 -0.00219
F31 0.00201 -0.00102 0.00144
F32 -0.00066 0.00126 0.00324
F33 -0.00313 -0.00282 0.00482
F34 -0.00067 0.00114 -0.00050
F35 -0.01185 0.02065 0.01759
F36 -0.00149 -0.00167 -0.00333
Na1 -0.00081 -0.00156 -0.00090
Na2 -0.00099 -0.00166 -0.00079
Na3 -0.00049 0.00037 0.00044
Na4 -0.00268 0.00802 0.00298
Si1 -0.01419 -0.00339 0.07172
Mn1 -0.00098 -0.00077 0.00405
Se1 0.00127 0.00010 -0.00355
Pt1 0.00009 0.00271 -0.00562
Pt2 -0.00126 -0.00108 0.00094
Pb1 -0.00435 0.00421 -0.01207
Pb2 0.00956 0.00373 -0.00079
Pb3 0.00264 -0.00622 0.00625
Pb4 -0.00232 -0.00142 0.00271

F29 moved by 0.00371 0.00653 -0.01298
C1 0.00275 -0.00253 -0.00221
F1 0.00235 -0.00131 0.00138
F2 -0.02150 -0.00648 0.00148
F3 0.00025 0.00209 -0.00431
F4 -0.00088 -0.00167 0.00054
F5 0.00144 -0.00738 -0.00337
F6 -0.00071 -0.00265 0.00320
F7 0.00257 0.00086 0.00039
F8 -0.00100 -0.00057 0.00094
F9 -0.00196 0.00029 0.00009
F10 -0.00363 -0.00790 -0.01137
F11 0.00021 -0.00011 -0.00015
F12 -0.00169 -0.00439 -0.00004
F13 -0.00159 0.00389 0.02082
F14 -0.00088 0.00075 0.00134
F15 -0.00055 0.00072 0.00018
F16 -0.00079 0.00107 0.00005
F17 -0.00003 0.00734 -0.00740
F18 -0.00298 0.00360 -0.00375
F19 0.00024 -0.00071 -0.00137
F20 -0.00064 0.00172 -0.00069
F21 0.00322 -0.00105 0.00798
F22 -0.00636 0.02381 -0.07621
F23 -0.00066 -0.00101 0.00006
F24 0.00435 -0.00194 -0.00127
F25 0.00033 -0.00035 -0.00077
F26 0.00220 0.00398 -0.00146
F27 0.00046 0.00222 0.00189
F28 0.00035 0.00093 -0.00073
F29 -0.01631 0.00283 0.15616
F30 0.00097 -0.00030 -0.00066
F31 0.00204 0.00281 -0.00124
F32 -0.00065 0.00045 0.00058
F33 -0.00104 -0.00045 -0.00099
F34 -0.00032 0.00101 0.00013
F35 0.03817 -0.02225 -0.02009
F36 -0.00122 -0.00045 -0.00227
Na1 -0.00030 0.00016 0.00051
Na2 -0.00103 0.00082 0.00081
Na3 0.00003 -0.00117 -0.00058
Na4 -0.00271 -0.00143 -0.00161
Si1 0.00321 0.00761 -0.06225
Mn1 -0.00156 -0.00285 -0.00243
Se1 0.00204 -0.00046 0.00378
Pt1 -0.00055 -0.00353 0.00504
Pt2 -0.00097 0.00477 0.00288
Pb1 0.00318 -0.00642 0.00966
Pb2 0.00004 -0.00076 -0.00108
Pb3 0.00370 0.00761 -0.00923
Pb4 -0.00167 -0.00127 -0.00239

F30 moved by 0.01500 0.00002 0.00001
C1 0.00380 0.00098 0.00163
F1 0.00575 -0.00135 -0.00356
F2 -0.00957 0.00016 -0.00083
F3 -0.00043 0.00060 0.00228
F4 -0.00094 -0.00027 0.00110
F5 -0.00141 -0.00084 -0.00038
F6 0.01515 -0.00402 0.00751
F7 0.01653 0.01139 0.00195
F8 -0.00108 -0.00066 0.00017
F9 -0.00223 -0.00002 0.00121
F10 -0.00150 -0.00222 -0.00929
F11 0.00066 0.00004 0.00017
F12 -0.00047 -0.00294 0.00064
F13 -0.00186 -0.00699 0.00763
F14 -0.00354 0.00380 0.00600
F15 0.00043 0.00016 -0.00059
F16 0.00016 0.00086 0.00123
F17 -0.00145 0.00147 -0.00173
F18 -0.00108 0.00143 -0.00090
F19 0.01304 -0.00325 -0.01531
F20 -0.00007 0.00257 -0.00154
F21 -0.00522 -0.00185 -0.00035
F22 0.00374 0.00971 -0.00599
F23 0.00032 -0.00170 0.00054
F24 0.00393 -0.00068 -0.00028
F25 0.00073 0.00049 -0.00051
F26 0.00136 0.00285 -0.00142
F27 -0.00096 0.00091 0.00024
F28 0.00120 0.00129 -0.00053
F29 0.00377 0.00289 0.00643
F30 -0.17327 -0.07314 0.00797
F31 0.00332 0.00029 -0.00059
F32 -0.00062 0.00081 0.00117
F33 -0.00328 -0.00233 0.01165
F34 -0.00600 0.00366 -0.00291
F35 0.01317 0.00044 -0.00035
F36 -0.00151 -0.00311 -0.00328
Na1 -0.00019 -0.00179 0.00121
Na2 -0.00038 -0.00007 -0.00111
Na3 -0.00034 -0.00378 -0.00271
Na4 -0.01441 0.00750 -0.00004
Si1 -0.00958 -0.00370 0.00249
Mn1 0.13738 0.06354 -0.00535
Se1 -0.00010 -0.00043 0.00258
Pt1 0.00100 0.00051 -0.00456
Pt2 -0.00320 0.00356 0.00376
Pb1 -0.00206 -0.00002 0.00117
Pb2 0.01845 -0.00635 -0.00994
Pb3 0.00331 0.00466 -0.00341
Pb4 -0.00048 -0.00508 0.00669

F30 moved by -0.01500 -0.00002 -0.00001
C1 0.00365 -0.00400 -0.00017
F1 -0.00066 0.00155 0.00417
F2 -0.00879 0.00019 0.00037
F3 0.00007 0.00023 -0.00350
F4 -0.00102 -0.00164 0.00177
F5 0.00192 0.00039 -0.00023
F6 -0.01646 0.00224 -0.00708
F7 -0.01139 -0.01082 -0.00200
F8 -0.00079 0.00011 -0.00015
F9 -0.00319 -0.00100 0.00028
F10 -0.00218 -0.00394 -0.00967
F11 0.00013 -0.00001 0.00049
F12 -0.00138 -0.00294 0.00062
F13 -0.00241 -0.01101 0.00832
F14 0.00238 -0.00278 -0.00544
F15 -0.00153 0.00096 0.00003
F16 -0.00231 0.00184 -0.00137
F17 0.00170 -0.00086 -0.00020
F18 -0.00256 0.00213 -0.00167
F19 -0.01180 -0.00125 0.01146
F20 -0.00162 0.00199 0.00232
F21 0.00293 -0.00069 0.00083
F22 0.00001 0.00843 -0.00780
F23 0.00128 -0.00147 0.00104
F24 0.00307 0.00054 0.00028
F25 0.00117 0.00158 -0.00006
F26 0.00125 0.00286 0.00081
F27 0.00011 0.00162 0.00122
F28 0.00053 0.00096 0.00094
F29 -0.00050 0.00004 0.00682
F30 0.18353 0.07892 -0.01167
F31 0.00073 0.00147 0.00084
F32 -0.00065 0.00086 0.00254
F33 -0.00096 -0.00094 -0.00787
F34 0.00529 -0.00140 0.00259
F35 0.01326 -0.00244 -0.00211
F36 -0.00120 0.00095 -0.00234
Na1 -0.00093 0.00037 -0.00163
Na2 -0.00165 -0.00079 0.00112
Na3 -0.00012 0.00300 0.00264
Na4 0.00914 -0.00074 0.00129
Si1 -0.00223 0.00517 0.00367
Mn1 -0.15008 -0.07507 0.00748
Se1 0.00342 0.00011 -0.00246
Pt1 -0.00147 -0.00134 0.00399
Pt2 0.00097 0.00012 0.00019
Pb1 0.00092 -0.00221 -0.00361
Pb2 -0.00884 0.00973 0.00834
Pb3 0.00252 -0.00345 0.00081
Pb4 -0.00332 0.00239 -0.00632

F30 moved by -0.00401 0.01445 0.00000
C1 0.00400 -0.01016 0.00093
F1 0.00150 0.00003 0.00403
F2 -0.01233 0.00038 -0.00155
F3 -0.00008 0.00110 -0.00024
F4 -0.00052 0.00219 0.00187
F5 -0.00018 -0.00112 -0.00093
F6 -0.00734 -0.00951 0.00081
F7 0.01447 0.00068 0.00063
F8 -0.00071 0.00214 -0.00163
F9 -0.00250 -0.00044 0.00129
F10 -0.00168 -0.00235 -0.00915
F11 -0.00010 0.00063 -0.00020
F12 -0.00106 -0.00346 0.00048
F13 -0.00190 -0.00677 0.00715
F14 0.00760 0.00830 0.00684
F15 -0.00131 0.00222 0.00011
F16 -0.00007 0.00082 0.00110
F17 -0.00036 0.00092 -0.00165
F18 -0.00142 0.00168 -0.00139
F19 -0.00485 -0.01155 -0.00217
F20 -0.00049 0.00285 -0.00085
F21 -0.00578 0.01526 -0.00954
F22 0.00220 0.00797 -0.00646
F23 0.00062 -0.00283 0.00197
F24 0.00377 -0.00078 -0.00001
F25 0.00052 0.00070 0.00012
F26 0.00148 0.00292 -0.00121
F27 -0.00034 0.00242 0.00093
F28 0.00133 0.00139 -0.00039
F29 0.00196 0.00120 0.00612
F30 -0.02490 -0.09063 -0.00041
F31 0.00204 0.00152 -0.00171
F32 -0.00282 0.00295 0.00777
F33 -0.00170 -0.00413 0.00150
F34 0.00880 0.01309 -0.00553
F35 0.01662 -0.00039 -0.00199
F36 -0.00125 0.00351 -0.00194
Na1 -0.00027 -0.00239 0.00127
Na2 -0.00123 0.00006 -0.00200
Na3 -0.00081 -0.00298 -0.00167
Na4 -0.00211 0.00681 0.00119
Si1 -0.00731 -0.00083 0.00338
Mn1 0.01130 0.06045 0.00261
Se1 0.00130 -0.00427 0.00296
Pt1 -0.00098 0.00007 -0.00104
Pt2 -0.00133 0.00216 -0.00376
Pb1 0.00002 -0.00017 -0.00077
Pb2 0.00574 0.00724 -0.00276
Pb3 0.00640 0.00186 0.00102
Pb4 -0.00398 -0.00073 0.00483

F30 moved by 0.00401 -0.01445 0.00000
C1 0.00343 0.00703 0.00058
F1 0.00355 0.00021 -0.00322
F2 -0.00615 -0.00004 0.00105
F3 -0.00028 -0.00026 -0.00099
F4 -0.00143 -0.00398 0.00101
F5 0.00068 0.00067 0.00030
F6 0.00664 0.00759 -0.00012
F7 -0.00875 0.00043 -0.00063
F8 -0.00116 -0.00264 0.00160
F9 -0.00292 -0.00058 0.00021
F10 -0.00201 -0.00382 -0.00981
F11 0.00090 -0.00058 0.00086
F12 -0.00079 -0.00243 0.00078
F13 -0.00238 -0.01120 0.00879
F14 -0.00920 -0.00748 -0.00636
F15 0.00023 -0.00109 -0.00067
F16 -0.00207 0.00188 -0.00121
F17 0.00061 -0.00030 -0.00031
F18 -0.00221 0.00188 -0.00118
F19 0.00653 0.00697 -0.00219
F20 -0.00118 0.00173 0.00159
F21 0.00328 -0.01697 0.00954
F22 0.00154 0.01012 -0.00734
F23 0.00098 -0.00039 -0.00035
F24 0.00323 0.00063 0.00001
F25 0.00137 0.00136 -0.00069
F26 0.00113 0.00279 0.00059
F27 -0.00052 0.00013 0.00052
F28 0.00041 0.00087 0.00079
F29 0.00128 0.00168 0.00714
F30 0.02583 0.08792 -0.00266
F31 0.00202 0.00030 0.00189
F32 0.00147 -0.00120 -0.00384
F33 -0.00247 0.00084 0.00225
F34 -0.01011 -0.01135 0.00539
F35 0.00991 -0.00163 -0.00051
F36 -0.00144 -0.00568 -0.00368
Na1 -0.00084 0.00095 -0.00168
Na2 -0.00080 -0.00091 0.00199
Na3 0.00037 0.00213 0.00155
Na4 -0.00323 -0.00002 0.00009
Si1 -0.00449 0.00239 0.00281
Mn1 -0.01477 -0.06445 -0.00089
Se1 0.00198 0.00379 -0.00275
Pt1 0.00048 -0.00088 0.00044
Pt2 -0.00091 0.00149 0.00749
Pb1 -0.00115 -0.00203 -0.00159
Pb2 0.00369 -0.00344 0.00140
Pb3 -0.00044 -0.00054 -0.00359
Pb4 0.00008 -0.00191 -0.00440

F30 moved by -0.00371 -0.00653 0.01298
C1 0.00352 -0.00060 0.00139
F1 0.00011 0.00141 0.00308
F2 -0.00937 0.00014 -0.00076
F3 -0.00122 -0.00087 0.00100
F4 -0.00086 -0.00163 0.00191
F5 0.00179 -0.00101 0.00154
F6 0.00460 0.00472 -0.00297
F7 -0.00574 -0.00291 -0.00581
F8 -0.00078 -0.00044 -0.00031
F9 -0.00283 -0.00042 0.00086
F10 -0.00200 -0.00353 -0.00965
F11 0.00073 -0.00016 0.00072
F12 -0.00096 -0.00257 0.00103
F13 -0.00227 -0.01038 0.00805
F14 0.00529 0.00536 -0.00299
F15 -0.00070 0.00019 -0.00038
F16 -0.00173 0.00190 -0.00066
F17 0.00166 -0.00159 0.00069
F18 -0.00169 0.00144 -0.00079
F19 -0.01565 -0.00229 0.00711
F20 -0.00115 0.00208 0.00143
F21 0.00388 -0.01428 0.00373
F22 0.00122 0.00938 -0.00774
F23 0.00081 -0.00125 0.00083
F24 0.00302 0.00055 0.00054
F25 0.00122 0.00186 0.00005
F26 0.00067 0.00200 0.00127
F27 -0.00041 0.00107 0.00059
F28 0.00076 0.00090 0.00094
F29 0.00054 0.00037 0.00580
F30 0.08703 0.07129 -0.06232
F31 0.00164 0.00045 0.00113
F32 -0.00086 0.00114 0.00320
F33 0.00075 -0.00060 0.01391
F34 -0.00738 -0.01090 0.00225
F35 0.01341 -0.00178 -0.00218
F36 -0.00132 -0.00130 -0.00289
Na1 -0.00071 0.00042 -0.00152
Na2 -0.00156 -0.00150 -0.00054
Na3 -0.00025 0.00110 0.00149
Na4 0.00165 0.00051 0.00254
Si1 -0.00407 0.00308 0.00489
Mn1 -0.07274 -0.06062 0.03957
Se1 0.00169 0.00137 -0.00254
Pt1 0.00152 0.00095 -0.00346
Pt2 0.00013 -0.00013 -0.00031
Pb1 -0.00002 -0.00173 -0.00423
Pb2 -0.00113 0.00357 0.01062
Pb3 -0.00082 0.00118 -0.00236
Pb4 0.00054 0.00402 -0.00780

F30 moved by 0.00371 0.00653 -0.01298
C1 0.00391 -0.00253 0.00006
F1 0.00500 -0.00121 -0.00239
F2 -0.00904 0.00020 0.00031
F3 0.00086 0.00172 -0.00223
F4 -0.00110 -0.00024 0.00095
F5 -0.00133 0.00060 -0.00223
F6 -0.00520 -0.00654 0.00375
F7 0.01128 0.00385 0.00571
F8 -0.00109 -0.00008 0.00031
F9 -0.00259 -0.00059 0.00064
F10 -0.00169 -0.00264 -0.00932
F11 0.00006 0.00020 -0.00007
F12 -0.00089 -0.00333 0.00022
F13 -0.00201 -0.00761 0.00790
F14 -0.00655 -0.00436 0.00368
F15 -0.00040 0.00095 -0.00017
F16 -0.00041 0.00080 0.00053
F17 -0.00144 0.00224 -0.00265
F18 -0.00195 0.00213 -0.00178
F19 0.01663 -0.00219 -0.01114
F20 -0.00054 0.00248 -0.00068
F21 -0.00637 0.01224 -0.00338
F22 0.00251 0.00872 -0.00607
F23 0.00080 -0.00192 0.00077
F24 0.00400 -0.00072 -0.00055
F25 0.00067 0.00020 -0.00062
F26 0.00195 0.00372 -0.00190
F27 -0.00044 0.00148 0.00088
F28 0.00096 0.00134 -0.00055
F29 0.00272 0.00254 0.00748
F30 -0.08420 -0.07186 0.05954
F31 0.00241 0.00135 -0.00093
F32 -0.00042 0.00055 0.00056
F33 -0.00474 -0.00262 -0.00975
F34 0.00622 0.01256 -0.00253
F35 0.01305 -0.00023 -0.00028
F36 -0.00139 -0.00079 -0.00271
Na1 -0.00041 -0.00184 0.00111
Na2 -0.00045 0.00067 0.00056
Na3 -0.00020 -0.00193 -0.00159
Na4 -0.00700 0.00629 -0.00130
Si1 -0.00772 -0.00155 0.00126
Mn1 0.06730 0.05521 -0.03864
Se1 0.00164 -0.00176 0.00274
Pt1 -0.00197 -0.00178 0.00289
Pt2 -0.00238 0.00382 0.00420
Pb1 -0.00111 -0.00050 0.00185
Pb2 0.01068 -0.00033 -0.01254
Pb3 0.00680 0.00007 -0.00025
Pb4 -0.00446 -0.00680 0.00830

F31 moved by 0.01500 0.00002 0.00001
C1 0.00379 -0.00323 -0.00143
F1 0.00251 0.00017 0.00083
F2 -0.00894 0.00027 -0.00035
F3 0.00022 0.00054 -0.00175
F4 -0.00205 0.00475 0.00171
F5 -0.00030 -0.00024 -0.00066
F6 -0.00039 -0.00049 -0.00001
F7 0.00591 -0.00029 -0.00559
F8 -0.00101 -0.00020 0.00044
F9 -0.00423 -0.00079 0.00081
F10 -0.00192 -0.00311 -0.00986
F11 0.00011 0.01152 -0.00657
F12 0.00011 -0.00155 0.00008
F13 -0.00214 -0.00903 0.00785
F14 -0.00028 0.00028 -0.00015
F15 -0.00099 0.00082 0.00012
F16 -0.00078 0.00132 -0.00012
F17 0.00049 -0.00124 0.00021
F18 0.00075 -0.00013 -0.01062
F19 0.00482 0.00012 -0.00425
F20 -0.00570 -0.00242 -0.00039
F21 -0.00140 -0.00118 0.00046
F22 0.00104 0.00870 -0.00780
F23 0.00341 -0.00237 0.00094
F24 0.00379 -0.00006 0.00016
F25 0.00260 0.00580 0.00306
F26 0.00180 0.00270 -0.00050
F27 -0.00002 0.00159 0.00146
F28 -0.00011 -0.01652 0.01040
F29 0.00164 0.00143 0.00661
F30 0.00095 -0.00072 -0.00132
F31 -0.04626 0.00800 0.00111
F32 -0.00006 0.00161 0.00144
F33 0.00384 -0.00637 0.00036
F34 0.00053 0.00062 0.00015
F35 0.01316 -0.00092 -0.00127
F36 -0.00125 0.00002 -0.00219
Na1 -0.00263 -0.00078 0.00008
Na2 -0.00055 -0.00071 0.00041
Na3 -0.00020 -0.00001 0.00007
Na4 -0.00070 0.00271 0.00345
Si1 -0.00556 0.00069 0.00374
Mn1 -0.00546 -0.00193 0.00309
Se1 0.04215 -0.00364 0.00295
Pt1 -0.00443 0.00254 0.00359
Pt2 -0.00340 -0.00087 0.00263
Pb1 0.00322 0.00260 -0.00071
Pb2 0.00295 0.00095 -0.00156
Pb3 0.00350 0.00017 -0.00052
Pb4 -0.00261 -0.00112 -0.00064

F31 moved by -0.01500 -0.00002 -0.00001
C1 0.00363 0.00016 0.00290
F1 0.00254 0.00005 -0.00010
F2 -0.00950 0.00009 -0.00013
F3 -0.00060 0.00029 0.00055
F4 0.00003 -0.00619 0.00120
F5 0.00076 -0.00021 -0.00003
F6 -0.00032 -0.00139 0.00074
F7 -0.00016 0.00127 0.00545
F8 -0.00086 -0.00032 -0.00044
F9 -0.00121 -0.00021 0.00068
F10 -0.00178 -0.00305 -0.00910
F11 0.00057 -0.01201 0.00741
F12 -0.00192 -0.00432 0.00116
F13 -0.00215 -0.00896 0.00810
F14 -0.00110 0.00067 0.00080
F15 -0.00010 0.00031 -0.00068
F16 -0.00136 0.00138 -0.00002
F17 -0.00023 0.00185 -0.00215
F18 -0.00435 0.00369 0.00820
F19 -0.00314 -0.00455 -0.00015
F20 0.00395 0.00716 0.00118
F21 -0.00095 -0.00118 -0.00010
F22 0.00270 0.00944 -0.00603
F23 -0.00183 -0.00082 0.00067
F24 0.00321 -0.00010 -0.00017
F25 -0.00069 -0.00368 -0.00360
F26 0.00081 0.00301 -0.00010
F27 -0.00083 0.00095 0.00000
F28 0.00212 0.01816 -0.00967
F29 0.00160 0.00146 0.00665
F30 -0.00164 -0.00147 -0.00154
F31 0.05033 -0.00624 -0.00097
F32 -0.00123 0.00011 0.00238
F33 -0.00819 0.00326 0.00353
F34 -0.00153 0.00155 -0.00053
F35 0.01331 -0.00108 -0.00121
F36 -0.00147 -0.00215 -0.00343
Na1 0.00152 -0.00063 -0.00050
Na2 -0.00145 -0.00016 -0.00036
Na3 -0.00025 -0.00081 -0.00017
Na4 -0.00460 0.00405 -0.00211
Si1 -0.00619 0.00080 0.00244
Mn1 0.00291 -0.00169 -0.00141
Se1 -0.03888 0.00360 -0.00331
Pt1 0.00400 -0.00338 -0.00428
Pt2 0.00113 0.00450 0.00122
Pb1 -0.00444 -0.00481 -0.00170
Pb2 0.00660 0.00201 -0.00036
Pb3 0.00243 0.00111 -0.00203
Pb4 -0.00128 -0.00154 0.00104

F31 moved by -0.00401 0.01445 0.00000
C1 0.00214 0.00104 -0.00450
F1 0.00285 -0.00001 -0.00144
F2 -0.00835 0.00159 -0.00082
F3 -0.00081 -0.00034 0.00193
F4 -0.00545 0.04100 0.00272
F5 -0.00212 -0.00219 -0.00619
F6 0.00022 -0.00104 -0.00048
F7 0.00226 -0.00212 0.00119
F8 -0.00084 -0.00114 0.00211
F9 -0.00495 0.00070 0.00112
F10 -0.00264 0.00080 -0.00784
F11 0.01519 -0.00123 0.00741
F12 0.00383 0.00093 -0.00252
F13 -0.00261 -0.00794 0.00856
F14 -0.00042 -0.00001 -0.00102
F15 -0.00026 0.00027 0.00057
F16 -0.00097 0.00255 -0.00082
F17 0.00152 -0.00701 0.00346
F18 -0.00351 -0.00278 0.00706
F19 0.00516 -0.00184 -0.00535
F20 -0.00396 0.03546 0.01094
F21 -0.00098 -0.00118 -0.00007
F22 0.00173 0.02035 -0.01068
F23 0.00719 -0.00179 0.00115
F24 0.00201 0.00076 -0.00133
F25 0.00415 0.01238 0.00641
F26 0.00044 0.00010 -0.00059
F27 0.00032 0.00101 0.00205
F28 -0.01631 0.00360 -0.00353
F29 0.00138 0.00282 0.00512
F30 -0.00128 -0.00077 -0.00190
F31 0.02184 -0.11093 0.02504
F32 0.00137 0.00328 0.00069
F33 -0.01041 0.00311 0.00405
F34 -0.00014 -0.00107 0.00110
F35 0.01173 0.00225 -0.00085
F36 -0.00114 -0.00211 -0.00226
Na1 0.00001 -0.00090 -0.00070
Na2 0.00099 -0.00380 0.00408
Na3 0.00019 -0.00030 -0.00129
Na4 -0.00319 0.00755 -0.00112
Si1 -0.00376 -0.01149 0.00510
Mn1 -0.00323 0.00272 0.00448
Se1 -0.00063 0.02262 -0.03700
Pt1 0.00267 0.00313 -0.00710
Pt2 -0.00652 -0.00692 0.00588
Pb1 -0.00842 -0.00066 -0.01555
Pb2 0.00247 -0.00711 -0.00101
Pb3 0.00115 0.00405 0.00152
Pb4 0.00002 0.00256 0.00216

F31 moved by 0.00401 -0.01445 0.00000
C1 0.00530 -0.00424 0.00596
F1 0.00221 0.00023 0.00221
F2 -0.01008 -0.00124 0.00034
F3 0.00045 0.00117 -0.00314
F4 0.00353 -0.04334 0.00017
F5 0.00262 0.00175 0.00557
F6 -0.00092 -0.00088 0.00124
F7 0.00335 0.00315 -0.00110
F8 -0.00103 0.00064 -0.00212
F9 -0.00045 -0.00173 0.00037
F10 -0.00103 -0.00695 -0.01112
F11 -0.01446 0.00134 -0.00677
F12 -0.00568 -0.00682 0.00378
F13 -0.00167 -0.01004 0.00738
F14 -0.00096 0.00097 0.00171
F15 -0.00085 0.00088 -0.00112
F16 -0.00117 0.00014 0.00071
F17 -0.00127 0.00758 -0.00538
F18 -0.00005 0.00624 -0.00971
F19 -0.00363 -0.00276 0.00103
F20 0.00243 -0.03264 -0.01078
F21 -0.00138 -0.00119 0.00043
F22 0.00202 -0.00197 -0.00321
F23 -0.00552 -0.00141 0.00046
F24 0.00500 -0.00091 0.00133
F25 -0.00227 -0.01029 -0.00697
F26 0.00217 0.00560 -0.00004
F27 -0.00116 0.00155 -0.00058
F28 0.01829 -0.00163 0.00421
F29 0.00186 0.00007 0.00812
F30 0.00055 -0.00147 -0.00096
F31 -0.01803 0.11896 -0.02687
F32 -0.00268 -0.00156 0.00314
F33 0.00607 -0.00633 -0.00018
F34 -0.00086 0.00323 -0.00146
F35 0.01474 -0.00429 -0.00164
F36 -0.00157 0.00005 -0.00333
Na1 -0.00114 -0.00056 0.00030
Na2 -0.00302 0.00296 -0.00409
Na3 -0.00064 -0.00054 0.00118
Na4 -0.00226 -0.00058 0.00195
Si1 -0.00805 0.01298 0.00114
Mn1 0.00081 -0.00625 -0.00293
Se1 0.00385 -0.02774 0.03970
Pt1 -0.00317 -0.00385 0.00645
Pt2 0.00427 0.01058 -0.00208
Pb1 0.00743 -0.00105 0.01342
Pb2 0.00714 0.01020 -0.00087
Pb3 0.00479 -0.00280 -0.00413
Pb4 -0.00393 -0.00524 -0.00175

F31 moved by -0.00371 -0.00653 0.01298
C1 0.00352 -0.00684 0.00156
F1 0.00224 0.00019 0.00364
F2 -0.01024 -0.00085 0.00027
F3 -0.00005 0.00109 -0.00186
F4 0.00432 -0.04503 -0.00242
F5 0.00240 0.00122 0.00487
F6 -0.00050 -0.00289 0.00250
F7 -0.00711 0.00265 0.00893
F8 -0.00074 0.00081 -0.00128
F9 -0.00153 -0.00152 0.00059
F10 -0.00147 -0.00575 -0.01144
F11 -0.01229 0.00140 -0.00916
F12 -0.00454 -0.00543 0.00339
F13 -0.00204 -0.00912 0.00757
F14 -0.00155 0.00093 0.00266
F15 -0.00081 0.00125 -0.00033
F16 -0.00103 0.00038 0.00126
F17 -0.00048 0.00429 -0.00313
F18 -0.00949 0.00681 0.01138
F19 -0.00488 -0.00548 -0.00058
F20 0.00041 0.00891 -0.00946
F21 -0.00097 -0.00112 0.00085
F22 0.00155 -0.00021 -0.00543
F23 -0.00197 -0.00131 0.00013
F24 0.00449 -0.00043 0.00091
F25 -0.00081 -0.00383 -0.00199
F26 0.00133 0.00405 -0.00032
F27 -0.00015 0.00214 0.00092
F28 0.01575 0.00578 -0.00432
F29 0.00162 0.00025 0.00833
F30 -0.00102 -0.00318 -0.00130
F31 0.01191 0.07540 -0.10234
F32 -0.00216 -0.00022 0.00301
F33 0.00080 -0.00280 -0.00103
F34 -0.00118 0.00267 -0.00130
F35 0.01434 -0.00276 -0.00166
F36 -0.00117 0.00164 -0.00225
Na1 -0.00028 -0.00105 0.00112
Na2 -0.00270 0.00211 -0.00433
Na3 -0.00023 -0.00137 -0.00087
Na4 -0.00103 -0.00170 0.00927
Si1 -0.00662 0.00948 0.00227
Mn1 0.00706 -0.00027 -0.00377
Se1 -0.01195 -0.04750 0.08136
Pt1 0.00178 -0.00378 0.00529
Pt2 0.00245 0.00664 -0.00275
Pb1 0.00793 0.00938 0.01899
Pb2 0.00674 0.00863 0.00176
Pb3 0.00399 -0.00024 -0.00710
Pb4 -0.00372 -0.00341 -0.00245

F31 moved by 0.00371 0.00653 -0.01298
C1 0.00390 0.00376 -0.00007
F1 0.00281 0.00002 -0.00293
F2 -0.00819 0.00120 -0.00075
F3 -0.00032 -0.00024 0.00062
F4 -0.00618 0.04222 0.00526
F5 -0.00188 -0.00163 -0.00548
F6 -0.00020 0.00101 -0.00177
F7 0.01309 -0.00173 -0.00919
F8 -0.00112 -0.00133 0.00127
F9 -0.00387 0.00048 0.00089
F10 -0.00221 -0.00040 -0.00752
F11 0.01297 -0.00131 0.00972
F12 0.00264 -0.00049 -0.00211
F13 -0.00224 -0.00886 0.00837
F14 0.00018 0.00002 -0.00200
F15 -0.00028 -0.00012 -0.00023
F16 -0.00112 0.00231 -0.00139
F17 0.00072 -0.00361 0.00114
F18 0.00556 -0.00306 -0.01348
F19 0.00653 0.00099 -0.00373
F20 -0.00210 -0.00390 0.01014
F21 -0.00137 -0.00123 -0.00049
F22 0.00218 0.01849 -0.00838
F23 0.00348 -0.00187 0.00147
F24 0.00252 0.00028 -0.00091
F25 0.00266 0.00575 0.00132
F26 0.00128 0.00167 -0.00030
F27 -0.00070 0.00040 0.00053
F28 -0.01390 -0.00334 0.00460
F29 0.00162 0.00265 0.00492
F30 0.00034 0.00099 -0.00155
F31 -0.00750 -0.07008 0.10191
F32 0.00083 0.00191 0.00081
F33 -0.00487 -0.00056 0.00490
F34 0.00020 -0.00052 0.00095
F35 0.01213 0.00075 -0.00083
F36 -0.00154 -0.00377 -0.00336
Na1 -0.00083 -0.00039 -0.00153
Na2 0.00066 -0.00292 0.00431
Na3 -0.00022 0.00056 0.00078
Na4 -0.00476 0.00921 -0.00945
Si1 -0.00517 -0.00800 0.00393
Mn1 -0.00970 -0.00337 0.00536
Se1 0.01512 0.04274 -0.07893
Pt1 -0.00229 0.00297 -0.00581
Pt2 -0.00462 -0.00288 0.00658
Pb1 -0.00891 -0.01134 -0.02141
Pb2 0.00285 -0.00556 -0.00367
Pb3 0.00195 0.00145 0.00454
Pb4 -0.00018 0.00068 0.00290

F32 moved by 0.01500 0.00002 0.00001
C1 0.00368 -0.00277 0.00189
F1 -0.01137 -0.00313 -0.01233
F2 -0.01100 0.00063 0.00000
F3 -0.00039 0.00025 -0.00006
F4 0.00797 0.00704 0.00076
F5 0.00073 -0.00021 -0.00024
F6 -0.00078 -0.00091 0.00012
F7 0.00241 0.00041 -0.00021
F8 -0.00083 0.00018 -0.00050
F9 -0.00220 -0.00057 0.00094
F10 0.00523 -0.00278 -0.00249
F11 0.00038 0.00219 -0.00023
F12 -0.00272 -0.00457 0.00383
F13 -0.00203 -0.00915 0.00871
F14 -0.00057 0.00028 -0.00004
F15 -0.00053 0.00074 -0.00046
F16 -0.00543 0.00430 0.00437
F17 0.00011 0.00068 -0.00158
F18 -0.00080 0.00178 -0.00116
F19 -0.00004 -0.00329 -0.00216
F20 -0.00062 0.00275 -0.00035
F21 -0.00111 -0.00063 -0.00319
F22 0.00211 0.00957 -0.00672
F23 0.00118 -0.00701 0.00203
F24 0.00435 -0.00185 -0.00708
F25 0.00124 -0.00026 -0.00505
F26 0.00116 0.00249 -0.00016
F27 -0.00048 0.00144 0.00042
F28 0.00242 0.00145 0.00024
F29 0.00149 0.00088 0.00630
F30 -0.00033 -0.00333 -0.00280
F31 0.00261 0.00318 -0.00032
F32 -0.06056 0.01517 0.05198
F33 -0.00166 -0.00229 0.00266
F34 -0.00053 0.00085 -0.00017
F35 0.01626 -0.00018 -0.00122
F36 -0.00131 -0.00055 -0.00292
Na1 -0.00019 0.00166 -0.00107
Na2 -0.00246 -0.00042 -0.00082
Na3 -0.00016 -0.00048 -0.00003
Na4 -0.00272 0.00323 0.00180
Si1 -0.00719 -0.00100 -0.00075
Mn1 -0.00021 -0.00065 0.00173
Se1 -0.00041 -0.00793 0.00190
Pt1 -0.00173 0.00060 -0.00150
Pt2 0.06123 -0.00638 -0.03463
Pb1 -0.00061 -0.00484 -0.00132
Pb2 0.00586 0.00201 0.00191
Pb3 0.00381 0.00091 -0.00098
Pb4 -0.00332 0.00051 0.00091

F32 moved by -0.01500 -0.00002 -0.00001
C1 0.00375 -0.00036 -0.00041
F1 0.01653 0.00336 0.01313
F2 -0.00745 -0.00029 -0.00048
F3 0.00002 0.00059 -0.00116
F4 -0.00954 -0.00861 0.00208
F5 -0.00023 -0.00022 -0.00040
F6 0.00006 -0.00098 0.00062
F7 0.00332 0.00061 0.00020
F8 -0.00103 -0.00069 0.00048
F9 -0.00322 -0.00045 0.00055
F10 -0.00913 -0.00337 -0.01669
F11 0.00036 -0.00216 0.00089
F12 0.00084 -0.00129 -0.00255
F13 -0.00225 -0.00883 0.00722
F14 -0.00080 0.00068 0.00070
F15 -0.00057 0.00040 -0.00010
F16 0.00327 -0.00162 -0.00434
F17 0.00015 -0.00007 -0.00035
F18 -0.00284 0.00179 -0.00141
F19 0.00159 -0.00125 -0.00216
F20 -0.00106 0.00182 0.00109
F21 -0.00125 -0.00173 0.00352
F22 0.00163 0.00852 -0.00709
F23 0.00035 0.00380 -0.00042
F24 0.00253 0.00187 0.00736
F25 0.00063 0.00231 0.00469
F26 0.00145 0.00322 -0.00045
F27 -0.00037 0.00111 0.00104
F28 -0.00067 0.00081 0.00016
F29 0.00175 0.00199 0.00695
F30 -0.00036 0.00110 -0.00008
F31 0.00144 -0.00135 0.00051
F32 0.05874 -0.01356 -0.04764
F33 -0.00250 -0.00100 0.00122
F34 -0.00047 0.00132 -0.00020
F35 0.01023 -0.00184 -0.00127
F36 -0.00140 -0.00155 -0.00269
Na1 -0.00097 -0.00305 0.00065
Na2 0.00043 -0.00043 0.00081
Na3 -0.00028 -0.00035 -0.00007
Na4 -0.00265 0.00355 -0.00049
Si1 -0.00462 0.00257 0.00698
Mn1 -0.00232 -0.00297 -0.00010
Se1 0.00377 0.00739 -0.00167
Pt1 0.00129 -0.00139 0.00087
Pt2 -0.06288 0.00977 0.03749
Pb1 -0.00054 0.00262 -0.00108
Pb2 0.00370 0.00101 -0.00383
Pb3 0.00215 0.00036 -0.00160
Pb4 -0.00061 -0.00316 -0.00052

F32 moved by -0.00401 0.01445 0.00000
C1 0.00378 0.00023 0.00136
F1 0.00325 -0.01069 0.01935
F2 -0.00774 -0.00028 0.00060
F3 0.00009 0.00079 -0.00155
F4 0.00003 -0.00241 0.00140
F5 -0.00001 0.00040 0.00017
F6 0.00008 -0.00065 0.00075
F7 0.00366 0.00079 0.00026
F8 -0.00098 -0.00072 0.00017
F9 -0.00263 -0.00087 0.00033
F10 -0.00463 -0.00522 -0.01256
F11 0.00570 0.00574 -0.00110
F12 -0.00208 -0.00280 0.00358
F13 -0.00229 -0.00933 0.00788
F14 -0.00083 0.00074 0.00098
F15 -0.00035 0.00027 -0.00043
F16 0.00314 -0.00155 -0.00373
F17 -0.00083 0.00191 -0.00260
F18 -0.00392 0.00352 -0.00203
F19 0.00113 -0.00089 -0.00117
F20 -0.00036 0.00220 0.00004
F21 -0.00105 -0.00173 0.00445
F22 0.00183 0.00867 -0.00650
F23 -0.00653 0.01198 -0.00256
F24 0.00236 0.00149 0.00653
F25 0.00096 -0.00352 -0.00730
F26 0.00153 0.00425 -0.00033
F27 -0.00060 0.00107 0.00045
F28 0.00135 0.00151 0.00005
F29 0.00187 0.00213 0.00750
F30 -0.00038 0.00155 0.00028
F31 0.00259 0.00291 0.00055
F32 0.02917 -0.05995 -0.06229
F33 -0.00247 -0.00086 0.00144
F34 -0.00071 0.00178 -0.00049
F35 0.00999 -0.00226 -0.00079
F36 -0.00146 -0.00210 -0.00299
Na1 0.00167 -0.00339 0.00152
Na2 -0.00052 0.00032 0.00032
Na3 -0.00042 0.00007 0.00008
Na4 -0.00289 0.00295 -0.00129
Si1 -0.00564 0.00241 0.00346
Mn1 -0.00223 -0.00415 -0.00090
Se1 -0.00358 -0.00193 -0.00018
Pt1 0.00461 -0.00275 0.00124
Pt2 -0.02732 0.06656 0.05386
Pb1 -0.00365 -0.00479 0.00014
Pb2 0.00547 0.00295 -0.00502
Pb3 0.00167 -0.00113 -0.00230
Pb4 0.00012 -0.00523 -0.00065

F32 moved by 0.00401 -0.01445 0.00000
C1 0.00365 -0.00336 0.00012
F1 0.00183 0.01071 -0.01851
F2 -0.01072 0.00063 -0.00109
F3 -0.00047 0.00004 0.00035
F4 -0.00205 0.00049 0.00148
F5 0.00051 -0.00084 -0.00082
F6 -0.00079 -0.00125 -0.00001
F7 0.00206 0.00022 -0.00028
F8 -0.00089 0.00020 -0.00018
F9 -0.00278 -0.00011 0.00118
F10 0.00096 -0.00097 -0.00639
F11 -0.00479 -0.00554 0.00168
F12 0.00021 -0.00309 -0.00218
F13 -0.00199 -0.00866 0.00807
F14 -0.00055 0.00021 -0.00032
F15 -0.00075 0.00087 -0.00013
F16 -0.00525 0.00429 0.00367
F17 0.00109 -0.00130 0.00067
F18 0.00035 0.00000 -0.00052
F19 0.00042 -0.00365 -0.00317
F20 -0.00131 0.00236 0.00071
F21 -0.00131 -0.00062 -0.00413
F22 0.00190 0.00944 -0.00732
F23 0.00843 -0.01583 0.00434
F24 0.00451 -0.00161 -0.00629
F25 0.00085 0.00561 0.00679
F26 0.00108 0.00145 -0.00027
F27 -0.00025 0.00148 0.00101
F28 0.00039 0.00073 0.00034
F29 0.00137 0.00074 0.00576
F30 -0.00032 -0.00378 -0.00317
F31 0.00147 -0.00112 -0.00034
F32 -0.03067 0.06263 0.06541
F33 -0.00169 -0.00242 0.00242
F34 -0.00029 0.00039 0.00011
F35 0.01652 0.00026 -0.00169
F36 -0.00125 0.00000 -0.00261
Na1 -0.00282 0.00206 -0.00194
Na2 -0.00149 -0.00117 -0.00030
Na3 -0.00003 -0.00090 -0.00018
Na4 -0.00248 0.00383 0.00261
Si1 -0.00614 -0.00088 0.00272
Mn1 -0.00029 0.00054 0.00256
Se1 0.00683 0.00161 0.00033
Pt1 -0.00520 0.00193 -0.00188
Pt2 0.02514 -0.06324 -0.04987
Pb1 0.00254 0.00257 -0.00254
Pb2 0.00414 0.00005 0.00303
Pb3 0.00429 0.00241 -0.00029
Pb4 -0.00405 0.00260 0.00104

F32 moved by -0.00371 -0.00653 0.01298
C1 0.00485 0.00386 -0.00372
F1 -0.00116 0.01882 0.02512
F2 -0.00717 0.00092 0.00279
F3 0.00040 0.00061 -0.00154
F4 -0.00597 -0.00499 0.00018
F5 -0.00057 0.00021 -0.00050
F6 0.00096 -0.00093 0.00158
F7 0.00426 0.00061 0.00090
F8 -0.00150 -0.00214 0.00207
F9 -0.00289 -0.00069 0.00020
F10 0.00231 -0.00209 -0.00754
F11 -0.00541 -0.00709 0.00040
F12 0.00296 0.00046 -0.00458
F13 -0.00206 -0.00944 0.00960
F14 -0.00086 0.00094 0.00191
F15 -0.00107 -0.00008 0.00047
F16 0.00091 0.00004 -0.00080
F17 -0.00096 0.00102 -0.00154
F18 -0.00132 0.00127 -0.00127
F19 0.00203 0.00009 -0.00167
F20 -0.00145 0.00171 0.00076
F21 -0.00106 -0.00188 0.00650
F22 0.00190 0.01098 -0.00690
F23 0.00437 -0.00694 0.00061
F24 0.00169 0.00164 -0.00447
F25 -0.00055 0.00044 0.00280
F26 0.00149 0.00266 -0.00103
F27 -0.00030 0.00070 0.00170
F28 -0.00110 0.00061 -0.00025
F29 0.00248 0.00417 0.00937
F30 -0.00096 0.00353 0.00197
F31 0.00116 -0.00205 0.00044
F32 0.05253 -0.02463 -0.23703
F33 -0.00308 0.00055 -0.00058
F34 -0.00007 0.00023 0.00078
F35 0.00982 -0.00196 0.00045
F36 -0.00165 -0.00341 -0.00249
Na1 -0.00385 0.00331 0.00063
Na2 -0.00039 -0.00066 0.00148
Na3 -0.00089 0.00078 -0.00123
Na4 -0.00323 0.00330 -0.00438
Si1 -0.00774 -0.00339 -0.00337
Mn1 -0.00382 -0.00343 -0.00338
Se1 0.00900 0.00718 0.00129
Pt1 -0.00195 -0.00030 0.00230
Pt2 -0.05285 0.01772 0.22132
Pb1 0.00042 0.00091 0.00295
Pb2 0.00917 -0.00523 -0.00843
Pb3 0.00096 -0.00134 -0.00406
Pb4 0.00219 -0.00659 0.00015

F32 moved by 0.00371 0.00653 -0.01298
C1 0.00257 -0.00695 0.00524
F1 0.00611 -0.01800 -0.02390
F2 -0.01131 -0.00059 -0.00331
F3 -0.00077 0.00023 0.00033
F4 0.00406 0.00310 0.00276
F5 0.00106 -0.00066 -0.00015
F6 -0.00166 -0.00095 -0.00084
F7 0.00147 0.00039 -0.00091
F8 -0.00036 0.00162 -0.00208
F9 -0.00252 -0.00031 0.00130
F10 -0.00599 -0.00408 -0.01133
F11 0.00628 0.00732 0.00026
F12 -0.00477 -0.00639 0.00569
F13 -0.00223 -0.00854 0.00635
F14 -0.00052 0.00000 -0.00126
F15 -0.00001 0.00121 -0.00104
F16 -0.00305 0.00264 0.00058
F17 0.00120 -0.00038 -0.00043
F18 -0.00232 0.00230 -0.00130
F19 -0.00050 -0.00464 -0.00263
F20 -0.00023 0.00286 0.00001
F21 -0.00130 -0.00047 -0.00617
F22 0.00184 0.00713 -0.00688
F23 -0.00274 0.00370 0.00097
F24 0.00535 -0.00187 0.00425
F25 0.00235 0.00163 -0.00314
F26 0.00112 0.00306 0.00042
F27 -0.00056 0.00184 -0.00025
F28 0.00286 0.00164 0.00065
F29 0.00076 -0.00127 0.00389
F30 0.00024 -0.00580 -0.00486
F31 0.00291 0.00385 -0.00022
F32 -0.05122 0.02165 0.22643
F33 -0.00107 -0.00386 0.00449
F34 -0.00093 0.00194 -0.00115
F35 0.01669 -0.00004 -0.00293
F36 -0.00106 0.00129 -0.00313
Na1 0.00273 -0.00468 -0.00111
Na2 -0.00161 -0.00018 -0.00145
Na3 0.00044 -0.00160 0.00114
Na4 -0.00216 0.00348 0.00562
Si1 -0.00402 0.00490 0.00947
Mn1 0.00131 -0.00017 0.00500
Se1 -0.00575 -0.00754 -0.00117
Pt1 0.00154 -0.00056 -0.00296
Pt2 0.04799 -0.00988 -0.20321
Pb1 -0.00161 -0.00324 -0.00535
Pb2 0.00041 0.00832 0.00644
Pb3 0.00498 0.00260 0.00153
Pb4 -0.00607 0.00388 0.00033

F33 moved by 0.01500 0.00002 0.00001
C1 0.00391 -0.00005 0.00003
F1 0.00260 0.00003 -0.00021
F2 -0.00495 0.00044 -0.00001
F3 -0.01618 0.00217 -0.00699
F4 -0.00103 -0.00267 0.00121
F5 0.00034 -0.00001 0.00014
F6 -0.00014 -0.00097 0.00064
F7 0.00342 0.00063 -0.00010
F8 -0.00103 -0.00098 0.00072
F9 -0.00450 -0.00135 0.00787
F10 -0.00154 -0.00229 -0.00984
F11 0.00008 -0.00060 0.00020
F12 -0.00092 -0.00281 0.00082
F13 -0.00204 -0.00885 0.00737
F14 -0.00082 0.00065 0.00079
F15 -0.00053 0.00037 -0.00022
F16 -0.00110 0.00121 0.00000
F17 0.00057 -0.00055 0.00024
F18 -0.00483 0.00263 0.00358
F19 0.00546 -0.00163 0.00018
F20 -0.00074 0.00149 -0.00017
F21 -0.00136 -0.00099 0.00404
F22 0.00962 0.01643 -0.01214
F23 0.00314 -0.00022 -0.00899
F24 0.00362 0.00004 0.00015
F25 0.00124 0.00159 0.00011
F26 0.00100 0.00143 -0.00237
F27 -0.00038 0.00113 0.00091
F28 0.00165 0.00087 0.00039
F29 0.00178 0.00206 0.00576
F30 -0.00150 -0.00102 0.00148
F31 0.00814 -0.00609 0.00165
F32 -0.00023 0.00056 0.00073
F33 -0.06927 0.00141 0.05542
F34 -0.00034 0.00177 0.00031
F35 0.01056 -0.00053 -0.00138
F36 -0.00143 -0.00176 -0.00284
Na1 -0.00060 -0.00069 -0.00004
Na2 -0.00096 -0.00070 -0.00038
Na3 -0.00034 0.00012 0.00020
Na4 -0.00394 0.00386 0.00347
Si1 -0.00736 -0.00421 0.00696
Mn1 -0.00127 -0.00315 -0.00174
Se1 0.00110 0.00596 -0.00120
Pt1 0.06594 0.00286 -0.04993
Pt2 -0.00152 0.00190 0.00262
Pb1 -0.00706 -0.00165 -0.00480
Pb2 0.01339 -0.00637 -0.00133
Pb3 0.00244 0.00052 -0.00277
Pb4 -0.00215 -0.00203 -0.00062

F33 moved by -0.01500 -0.00002 -0.00001
C1 0.00352 -0.00304 0.00147
F1 0.00245 0.00020 0.00094
F2 -0.01346 -0.00009 -0.00048
F3 0.01597 -0.00130 0.00580
F4 -0.00093 0.00079 0.00166
F5 0.00017 -0.00042 -0.00078
F6 -0.00057 -0.00091 0.00009
F7 0.00232 0.00037 0.00008
F8 -0.00083 0.00047 -0.00074
F9 -0.00096 0.00042 -0.00628
F10 -0.00215 -0.00387 -0.00913
F11 0.00070 0.00065 0.00045
F12 -0.00093 -0.00307 0.00044
F13 -0.00225 -0.00913 0.00855
F14 -0.00055 0.00029 -0.00014
F15 -0.00056 0.00076 -0.00034
F16 -0.00104 0.00149 -0.00013
F17 -0.00031 0.00115 -0.00216
F18 0.00116 0.00087 -0.00602
F19 -0.00410 -0.00292 -0.00463
F20 -0.00094 0.00306 0.00092
F21 -0.00099 -0.00138 -0.00369
F22 -0.00566 0.00189 -0.00183
F23 -0.00175 -0.00288 0.01105
F24 0.00339 -0.00019 -0.00015
F25 0.00065 0.00049 -0.00068
F26 0.00160 0.00426 0.00184
F27 -0.00047 0.00142 0.00054
F28 0.00011 0.00138 0.00002
F29 0.00146 0.00084 0.00748
F30 0.00081 -0.00118 -0.00430
F31 -0.00389 0.00766 -0.00142
F32 -0.00107 0.00115 0.00310
F33 0.06464 -0.00524 -0.05078
F34 -0.00065 0.00038 -0.00068
F35 0.01594 -0.00148 -0.00111
F36 -0.00128 -0.00037 -0.00278
Na1 -0.00051 -0.00074 -0.00038
Na2 -0.00106 -0.00014 0.00039
Na3 -0.00012 -0.00091 -0.00028
Na4 -0.00143 0.00292 -0.00220
Si1 -0.00443 0.00568 -0.00072
Mn1 -0.00133 -0.00046 0.00339
Se1 0.00221 -0.00627 0.00134
Pt1 -0.06579 -0.00359 0.04819
Pt2 -0.00072 0.00175 0.00121
Pb1 0.00584 -0.00058 0.00233
Pb2 -0.00396 0.00977 -0.00074
Pb3 0.00352 0.00071 0.00019
Pb4 -0.00180 -0.00070 0.00103

F33 moved by -0.00401 0.01445 0.00000
C1 0.00306 -0.00412 0.00297
F1 0.00227 0.00039 0.00133
F2 -0.01732 0.00120 -0.00282
F3 0.00738 -0.01501 -0.01198
F4 -0.00098 0.00203 0.00178
F5 0.00054 -0.00030 -0.00069
F6 -0.00024 -0.00158 0.00026
F7 0.00248 0.00012 0.00012
F8 -0.00064 0.00124 -0.00170
F9 -0.00439 -0.00321 0.00822
F10 -0.00196 -0.00239 -0.00880
F11 -0.00024 0.00138 0.00034
F12 -0.00092 -0.00277 0.00035
F13 -0.00253 -0.00740 0.00658
F14 -0.00070 0.00010 0.00016
F15 -0.00017 0.00085 -0.00063
F16 -0.00084 0.00105 0.00006
F17 0.00015 0.00066 -0.00167
F18 -0.00016 0.00186 -0.00509
F19 -0.00018 -0.00474 -0.00242
F20 -0.00107 0.00327 0.00121
F21 -0.00041 -0.00154 -0.00833
F22 0.00416 0.00798 -0.00710
F23 -0.00024 -0.00423 0.01047
F24 0.00346 0.00006 -0.00003
F25 0.00078 0.00059 -0.00052
F26 0.00121 0.00265 -0.00462
F27 -0.00059 0.00149 0.00017
F28 0.00045 0.00162 0.00016
F29 0.00108 0.00092 0.00521
F30 -0.00071 -0.00382 -0.00260
F31 -0.00412 0.00613 -0.00115
F32 -0.00139 0.00154 0.00483
F33 0.01931 -0.05514 0.01853
F34 0.00115 0.00116 0.00175
F35 0.01615 -0.00090 -0.00179
F36 -0.00122 -0.00004 -0.00292
Na1 -0.00083 -0.00235 -0.00052
Na2 -0.00104 -0.00023 -0.00006
Na3 -0.00033 0.00032 0.00070
Na4 -0.00181 0.00448 -0.00116
Si1 -0.00406 -0.00040 0.00381
Mn1 -0.00211 0.00217 -0.00029
Se1 0.00356 -0.00778 0.00105
Pt1 -0.01584 0.05573 -0.00928
Pt2 -0.00108 0.00148 0.00006
Pb1 0.00181 0.00157 -0.00116
Pb2 -0.00155 0.01669 0.00099
Pb3 0.00495 -0.00003 0.00278
Pb4 -0.00432 -0.00276 0.00342

F33 moved by 0.00401 -0.01445 0.00000
C1 0.00435 0.00100 -0.00142
F1 0.00278 -0.00016 -0.00057
F2 -0.00129 -0.00084 0.00229
F3 -0.00773 0.01598 0.01064
F4 -0.00097 -0.00388 0.00110
F5 -0.00003 -0.00013 0.00005
F6 -0.00048 -0.00031 0.00047
F7 0.00325 0.00089 -0.00014
F8 -0.00122 -0.00173 0.00165
F9 -0.00096 0.00217 -0.00655
F10 -0.00174 -0.00378 -0.01016
F11 0.00106 -0.00136 0.00034
F12 -0.00094 -0.00312 0.00092
F13 -0.00177 -0.01056 0.00933
F14 -0.00068 0.00085 0.00049
F15 -0.00091 0.00028 0.00006
F16 -0.00130 0.00163 -0.00019
F17 0.00011 -0.00003 -0.00028
F18 -0.00351 0.00172 0.00266
F19 0.00175 0.00018 -0.00188
F20 -0.00061 0.00130 -0.00045
F21 -0.00192 -0.00083 0.00852
F22 -0.00043 0.01007 -0.00668
F23 0.00166 0.00099 -0.00865
F24 0.00355 -0.00020 0.00004
F25 0.00111 0.00147 -0.00005
F26 0.00136 0.00309 0.00412
F27 -0.00028 0.00105 0.00127
F28 0.00132 0.00063 0.00025
F29 0.00215 0.00197 0.00803
F30 0.00000 0.00156 -0.00024
F31 0.00838 -0.00441 0.00136
F32 0.00008 0.00017 -0.00097
F33 -0.02302 0.05082 -0.01300
F34 -0.00216 0.00099 -0.00215
F35 0.01037 -0.00113 -0.00070
F36 -0.00149 -0.00207 -0.00270
Na1 -0.00027 0.00092 0.00010
Na2 -0.00098 -0.00060 0.00007
Na3 -0.00012 -0.00110 -0.00075
Na4 -0.00356 0.00230 0.00242
Si1 -0.00767 0.00194 0.00239
Mn1 -0.00042 -0.00579 0.00191
Se1 -0.00032 0.00739 -0.00091
Pt1 0.01566 -0.05635 0.00700
Pt2 -0.00116 0.00220 0.00374
Pb1 -0.00292 -0.00379 -0.00125
Pb2 0.01045 -0.01269 -0.00330
Pb3 0.00105 0.00126 -0.00530
Pb4 0.00034 0.00001 -0.00297

F33 moved by -0.00371 -0.00653 0.01298
C1 0.00511 -0.00257 -0.00423
F1 0.00287 -0.00048 0.00048
F2 -0.00310 -0.00160 0.00330
F3 -0.00657 -0.00164 0.03518
F4 -0.00129 -0.00190 0.00071
F5 -0.00128 -0.00123 -0.00072
F6 0.00059 -0.00231 0.00218
F7 0.00415 0.00191 0.00061
F8 -0.00139 -0.00135 0.00210
F9 0.00038 0.00340 -0.00462
F10 -0.00201 -0.00488 -0.00986
F11 0.00013 -0.00035 -0.00040
F12 -0.00085 -0.00346 0.00058
F13 -0.00149 -0.01166 0.01216
F14 -0.00051 0.00204 0.00227
F15 -0.00202 0.00095 0.00076
F16 -0.00176 0.00264 -0.00021
F17 -0.00077 0.00068 -0.00151
F18 0.00130 0.00059 -0.00303
F19 0.00195 -0.00076 -0.00278
F20 -0.00084 0.00208 -0.00036
F21 -0.00168 -0.00118 0.00745
F22 -0.00688 0.00319 -0.00446
F23 -0.00138 0.00090 -0.00355
F24 0.00344 -0.00074 -0.00061
F25 0.00090 0.00116 -0.00041
F26 0.00044 0.00084 -0.00089
F27 0.00015 0.00164 0.00214
F28 -0.00018 0.00086 -0.00042
F29 0.00204 0.00083 0.01025
F30 0.00854 0.00202 0.01306
F31 0.00123 0.00261 -0.00250
F32 0.00015 0.00039 -0.00144
F33 0.06140 0.04892 -0.32358
F34 -0.00010 0.00192 -0.00045
F35 0.01102 -0.00226 0.00021
F36 -0.00151 -0.00013 -0.00200
Na1 -0.00063 0.00029 0.00101
Na2 -0.00105 -0.00131 -0.00008
Na3 0.00020 -0.00499 -0.00399
Na4 0.00042 0.00168 -0.00280
Si1 -0.00597 0.00901 -0.00360
Mn1 -0.00771 -0.00738 -0.00239
Se1 0.00236 0.00021 0.00281
Pt1 -0.06112 -0.05082 0.28909
Pt2 -0.00042 0.00163 0.00356
Pb1 0.00147 -0.00264 0.00582
Pb2 -0.00163 0.00337 -0.00423
Pb3 -0.00081 0.00454 -0.00711
Pb4 0.00466 0.00531 -0.00359

F33 moved by 0.00371 0.00653 -0.01298
C1 0.00234 -0.00056 0.00569
F1 0.00219 0.00070 0.00026
F2 -0.01536 0.00195 -0.00379
F3 0.00602 0.00252 -0.03529
F4 -0.00067 0.00008 0.00216
F5 0.00176 0.00078 0.00006
F6 -0.00129 0.00040 -0.00142
F7 0.00158 -0.00090 -0.00060
F8 -0.00048 0.00084 -0.00210
F9 -0.00576 -0.00441 0.00571
F10 -0.00168 -0.00128 -0.00908
F11 0.00065 0.00042 0.00106
F12 -0.00100 -0.00244 0.00067
F13 -0.00278 -0.00632 0.00382
F14 -0.00087 -0.00108 -0.00159
F15 0.00091 0.00019 -0.00131
F16 -0.00038 0.00007 0.00007
F17 0.00101 -0.00003 -0.00048
F18 -0.00493 0.00299 0.00028
F19 -0.00036 -0.00378 -0.00148
F20 -0.00084 0.00250 0.00114
F21 -0.00067 -0.00119 -0.00704
F22 0.01087 0.01502 -0.00935
F23 0.00307 -0.00408 0.00490
F24 0.00356 0.00058 0.00059
F25 0.00099 0.00089 -0.00018
F26 0.00220 0.00490 0.00017
F27 -0.00101 0.00091 -0.00068
F28 0.00190 0.00139 0.00081
F29 0.00121 0.00205 0.00302
F30 -0.00951 -0.00435 -0.01638
F31 0.00276 -0.00073 0.00269
F32 -0.00146 0.00132 0.00528
F33 -0.06120 -0.05017 0.30345
F34 -0.00086 0.00025 0.00013
F35 0.01543 0.00025 -0.00269
F36 -0.00121 -0.00197 -0.00360
Na1 -0.00049 -0.00174 -0.00143
Na2 -0.00097 0.00048 0.00011
Na3 -0.00065 0.00410 0.00385
Na4 -0.00579 0.00513 0.00403
Si1 -0.00582 -0.00747 0.00972
Mn1 0.00517 0.00379 0.00385
Se1 0.00100 -0.00074 -0.00262
Pt1 0.05633 0.04747 -0.26525
Pt2 -0.00181 0.00205 0.00028
Pb1 -0.00252 0.00046 -0.00816
Pb2 0.01114 -0.00005 0.00210
Pb3 0.00669 -0.00325 0.00455
Pb4 -0.00847 -0.00791 0.00405

F34 moved by 0.01500 0.00002 0.00001
C1 0.00102 0.00576 0.00662
F1 0.00303 0.00039 0.00061
F2 -0.00921 -0.00058 -0.00070
F3 -0.00015 0.00017 0.00025
F4 -0.00065 -0.00135 0.00165
F5 -0.00045 -0.00034 0.00026
F6 -0.00021 -0.01050 0.00712
F7 0.01867 -0.00798 0.01076
F8 0.00012 -0.00151 -0.00094
F9 -0.00232 -0.00009 0.00091
F10 -0.00210 -0.00366 -0.00982
F11 0.00764 -0.00150 0.00422
F12 -0.00065 -0.00279 0.00117
F13 -0.00247 -0.00895 0.00784
F14 -0.00478 0.00161 0.00121
F15 0.00165 -0.00086 -0.00145
F16 -0.00066 0.00135 0.00046
F17 -0.00040 0.00006 -0.00082
F18 -0.00138 0.00149 -0.00038
F19 0.00241 -0.01106 -0.00342
F20 0.00011 0.00227 -0.00012
F21 -0.00196 -0.00143 -0.00031
F22 0.00220 0.00885 -0.00716
F23 0.00062 -0.00159 0.00065
F24 0.00360 -0.00027 0.00037
F25 0.00103 0.00112 -0.00055
F26 0.00105 0.00344 0.00102
F27 -0.00135 0.00021 -0.00076
F28 0.00367 0.00184 -0.00115
F29 0.00201 0.00108 0.00635
F30 -0.00597 0.00718 -0.00675
F31 0.00306 0.00155 -0.00006
F32 -0.00068 0.00063 0.00228
F33 -0.00193 0.00013 0.00332
F34 -0.10522 0.08692 -0.06314
F35 0.01309 -0.00126 -0.00130
F36 0.00510 -0.00551 -0.00875
Na1 0.00058 0.00157 -0.00294
Na2 -0.00078 -0.00058 -0.00069
Na3 -0.00055 -0.00189 -0.00131
Na4 -0.00583 0.00233 0.00147
Si1 -0.00613 0.00213 0.00432
Mn1 0.08685 -0.07278 0.05735
Se1 -0.00661 -0.00087 -0.00093
Pt1 -0.00064 -0.00148 -0.00296
Pt2 -0.00201 0.00173 0.00085
Pb1 -0.00126 -0.00092 -0.00017
Pb2 0.00653 0.00269 -0.00037
Pb3 0.00347 0.00418 -0.00386
Pb4 -0.00124 -0.00099 -0.00030

F34 moved by -0.01500 -0.00002 -0.00001
C1 0.00643 -0.00874 -0.00511
F1 0.00202 -0.00016 0.00012
F2 -0.00924 0.00094 0.00022
F3 -0.00022 0.00066 -0.00146
F4 -0.00130 -0.00051 0.00122
F5 0.00094 -0.00009 -0.00091
F6 -0.00059 0.00890 -0.00658
F7 -0.01380 0.00922 -0.01127
F8 -0.00197 0.00095 0.00093
F9 -0.00310 -0.00093 0.00058
F10 -0.00159 -0.00249 -0.00914
F11 -0.00675 0.00149 -0.00347
F12 -0.00120 -0.00310 0.00009
F13 -0.00180 -0.00901 0.00811
F14 0.00350 -0.00081 -0.00044
F15 -0.00272 0.00197 0.00089
F16 -0.00148 0.00135 -0.00060
F17 0.00065 0.00056 -0.00113
F18 -0.00226 0.00207 -0.00219
F19 -0.00085 0.00670 -0.00079
F20 -0.00178 0.00230 0.00089
F21 -0.00040 -0.00093 0.00066
F22 0.00154 0.00927 -0.00665
F23 0.00099 -0.00161 0.00096
F24 0.00340 0.00012 -0.00038
F25 0.00087 0.00096 -0.00003
F26 0.00155 0.00226 -0.00165
F27 0.00047 0.00232 0.00220
F28 -0.00189 0.00040 0.00156
F29 0.00123 0.00182 0.00691
F30 0.00534 -0.00933 0.00393
F31 0.00101 0.00024 0.00029
F32 -0.00062 0.00108 0.00153
F33 -0.00224 -0.00339 0.00057
F34 0.10509 -0.08836 0.06582
F35 0.01340 -0.00076 -0.00118
F36 -0.00756 0.00327 0.00289
Na1 -0.00163 -0.00292 0.00244
Na2 -0.00124 -0.00027 0.00071
Na3 0.00007 0.00108 0.00119
Na4 0.00044 0.00442 -0.00021
Si1 -0.00566 -0.00065 0.00187
Mn1 -0.08989 0.07225 -0.05808
Se1 0.00984 0.00047 0.00107
Pt1 0.00020 0.00068 0.00233
Pt2 -0.00022 0.00193 0.00300
Pb1 0.00013 -0.00129 -0.00223
Pb2 0.00304 0.00033 -0.00155
Pb3 0.00248 -0.00297 0.00130
Pb4 -0.00266 -0.00171 0.00072

F34 moved by -0.00401 0.01445 0.00000
C1 0.00907 -0.00501 -0.00831
F1 0.00213 -0.00046 -0.00066
F2 -0.01083 0.00263 0.00056
F3 -0.00054 0.00079 -0.00022
F4 -0.00108 0.00042 0.00081
F5 0.00132 0.00011 -0.00208
F6 -0.00994 0.01275 -0.01293
F7 -0.00202 -0.00519 -0.00136
F8 -0.00318 0.00051 0.00257
F9 -0.00331 -0.00107 0.00067
F10 -0.00115 0.00004 -0.00887
F11 -0.00781 0.00090 -0.00366
F12 -0.00132 -0.00316 -0.00054
F13 -0.00072 -0.00340 0.00879
F14 0.00198 -0.00704 -0.00068
F15 -0.00283 0.00136 0.00118
F16 -0.00193 0.00135 -0.00078
F17 0.00096 0.00062 -0.00152
F18 -0.00221 0.00197 -0.00284
F19 -0.00767 0.01317 0.00126
F20 -0.00141 0.00198 0.00060
F21 -0.00007 0.00032 0.00025
F22 0.00157 0.01060 -0.00653
F23 0.00095 -0.00158 0.00129
F24 0.00313 0.00041 -0.00138
F25 0.00088 0.00101 -0.00002
F26 0.00109 0.00106 -0.00199
F27 0.00032 0.00207 0.00262
F28 0.00241 0.00075 -0.00120
F29 0.00109 0.00362 0.00769
F30 0.00374 0.00976 -0.00596
F31 0.00130 -0.00155 0.00065
F32 -0.00087 0.00155 0.00111
F33 -0.00145 -0.00186 0.00281
F34 0.11633 -0.20620 0.13389
F35 0.01523 0.00049 -0.00134
F36 -0.00540 0.00029 0.00084
Na1 -0.00058 0.00603 -0.00580
Na2 -0.00135 -0.00037 0.00176
Na3 -0.00179 0.00137 -0.00245
Na4 -0.00064 0.00486 -0.00039
Si1 -0.00636 -0.00929 0.00126
Mn1 -0.09750 0.17355 -0.10570
Se1 0.00623 0.00110 0.00228
Pt1 0.00086 0.00187 -0.00059
Pt2 0.00045 0.00175 0.00484
Pb1 0.00067 -0.00077 -0.00274
Pb2 0.00276 -0.00521 -0.00345
Pb3 0.00287 -0.00668 0.00360
Pb4 -0.00343 -0.00222 0.00260

F34 moved by 0.00401 -0.01445 0.00000
C1 -0.00168 0.00177 0.00981
F1 0.00291 0.00068 0.00139
F2 -0.00761 -0.00227 -0.00104
F3 0.00018 0.00005 -0.00103
F4 -0.00087 -0.00225 0.00206
F5 -0.00082 -0.00053 0.00141
F6 0.00872 -0.01391 0.01303
F7 0.00772 0.00587 0.00147
F8 0.00139 -0.00105 -0.00262
F9 -0.00212 0.00003 0.00081
F10 -0.00255 -0.00620 -0.01007
F11 0.00866 -0.00084 0.00436
F12 -0.00054 -0.00272 0.00179
F13 -0.00358 -0.01461 0.00713
F14 -0.00315 0.00764 0.00147
F15 0.00173 -0.00020 -0.00174
F16 -0.00022 0.00135 0.00064
F17 -0.00071 0.00000 -0.00044
F18 -0.00144 0.00158 0.00026
F19 0.00879 -0.01704 -0.00527
F20 -0.00027 0.00259 0.00017
F21 -0.00228 -0.00267 0.00009
F22 0.00215 0.00750 -0.00727
F23 0.00066 -0.00162 0.00033
F24 0.00387 -0.00056 0.00137
F25 0.00101 0.00105 -0.00055
F26 0.00150 0.00463 0.00129
F27 -0.00116 0.00048 -0.00115
F28 -0.00060 0.00153 0.00157
F29 0.00214 -0.00072 0.00556
F30 -0.00412 -0.01161 0.00296
F31 0.00274 0.00334 -0.00045
F32 -0.00043 0.00016 0.00272
F33 -0.00270 -0.00146 0.00104
F34 -0.10945 0.19747 -0.12496
F35 0.01125 -0.00251 -0.00114
F36 0.00271 -0.00231 -0.00645
Na1 -0.00057 -0.00815 0.00629
Na2 -0.00068 -0.00048 -0.00172
Na3 0.00133 -0.00219 0.00234
Na4 -0.00468 0.00195 0.00162
Si1 -0.00538 0.01083 0.00489
Mn1 0.08749 -0.16645 0.09739
Se1 -0.00298 -0.00157 -0.00210
Pt1 -0.00128 -0.00261 0.00006
Pt2 -0.00267 0.00192 -0.00099
Pb1 -0.00179 -0.00141 0.00032
Pb2 0.00676 0.00821 0.00147
Pb3 0.00308 0.00774 -0.00605
Pb4 -0.00049 -0.00050 -0.00213

F34 moved by -0.00371 -0.00653 0.01298
C1 0.00282 -0.00525 0.00568
F1 0.00263 0.00034 0.00183
F2 -0.00816 -0.00130 -0.00130
F3 0.00005 0.00027 0.00004
F4 -0.00096 -0.00266 0.00206
F5 -0.00086 -0.00082 0.00156
F6 0.00984 -0.01394 0.00659
F7 0.00508 0.00565 -0.00399
F8 0.00004 0.00055 -0.00224
F9 -0.00164 0.00095 0.00126
F10 -0.00241 -0.00587 -0.01062
F11 0.00653 -0.00102 0.00262
F12 -0.00065 -0.00299 0.00181
F13 -0.00264 -0.01158 0.00666
F14 0.00491 -0.00484 0.01913
F15 -0.00038 0.00116 -0.00075
F16 0.00024 0.00111 0.00098
F17 -0.00064 0.00000 0.00019
F18 -0.00130 0.00151 0.00034
F19 0.00012 0.00047 -0.00963
F20 -0.00060 0.00226 -0.00066
F21 -0.00227 -0.00222 0.00017
F22 0.00199 0.00810 -0.00757
F23 0.00064 -0.00139 0.00052
F24 0.00408 -0.00091 0.00159
F25 0.00089 0.00115 0.00005
F26 0.00218 0.00535 0.00439
F27 -0.00102 0.00137 -0.00028
F28 -0.00444 0.00021 0.00313
F29 0.00221 -0.00008 0.00573
F30 -0.00233 -0.01428 0.00143
F31 0.00226 0.00300 -0.00051
F32 -0.00053 0.00036 0.00297
F33 -0.00200 -0.00034 0.00178
F34 -0.06572 0.15722 -0.15775
F35 0.01216 -0.00196 -0.00160
F36 -0.00495 0.00135 -0.00098
Na1 -0.00128 -0.01316 0.01333
Na2 -0.00075 -0.00027 -0.00267
Na3 -0.00056 -0.00253 0.00081
Na4 -0.00348 0.00286 0.00219
Si1 -0.00582 0.00725 0.00664
Mn1 0.05265 -0.12237 0.11854
Se1 0.00189 0.00024 -0.00050
Pt1 -0.00289 -0.00457 -0.00261
Pt2 -0.00262 0.00265 -0.00178
Pb1 -0.00080 -0.00252 -0.00170
Pb2 0.00562 0.00527 0.00271
Pb3 0.00304 0.00632 -0.00623
Pb4 -0.00024 -0.00012 -0.00336

F34 moved by 0.00371 0.00653 -0.01298
C1 0.00470 0.00202 -0.00428
F1 0.00242 -0.00012 -0.00108
F2 -0.01028 0.00166 0.00082
F3 -0.00041 0.00057 -0.00127
F4 -0.00100 0.00080 0.00081
F5 0.00135 0.00041 -0.00220
F6 -0.01092 0.01254 -0.00612
F7 0.00073 -0.00490 0.00412
F8 -0.00193 -0.00105 0.00224
F9 -0.00377 -0.00196 0.00023
F10 -0.00128 -0.00031 -0.00836
F11 -0.00571 0.00107 -0.00197
F12 -0.00120 -0.00290 -0.00055
F13 -0.00163 -0.00635 0.00926
F14 -0.00650 0.00585 -0.01941
F15 -0.00075 -0.00001 0.00021
F16 -0.00239 0.00159 -0.00111
F17 0.00088 0.00063 -0.00213
F18 -0.00233 0.00205 -0.00290
F19 0.00154 -0.00515 0.00549
F20 -0.00109 0.00230 0.00140
F21 -0.00010 -0.00011 0.00019
F22 0.00174 0.00999 -0.00623
F23 0.00096 -0.00180 0.00109
F24 0.00292 0.00075 -0.00158
F25 0.00100 0.00091 -0.00062
F26 0.00044 0.00040 -0.00493
F27 0.00017 0.00119 0.00176
F28 0.00607 0.00201 -0.00267
F29 0.00103 0.00299 0.00753
F30 0.00180 0.01257 -0.00435
F31 0.00179 -0.00118 0.00070
F32 -0.00077 0.00135 0.00086
F33 -0.00217 -0.00296 0.00206
F34 0.07053 -0.16161 0.16145
F35 0.01432 -0.00006 -0.00088
F36 0.00232 -0.00346 -0.00464
Na1 0.00023 0.01023 -0.01221
Na2 -0.00127 -0.00058 0.00271
Na3 0.00008 0.00171 -0.00096
Na4 -0.00187 0.00394 -0.00093
Si1 -0.00596 -0.00574 -0.00041
Mn1 -0.06090 0.12632 -0.12162
Se1 0.00149 -0.00066 0.00073
Pt1 0.00240 0.00373 0.00203
Pt2 0.00039 0.00103 0.00560
Pb1 -0.00032 0.00031 -0.00069
Pb2 0.00395 -0.00225 -0.00465
Pb3 0.00291 -0.00519 0.00368
Pb4 -0.00366 -0.00260 0.00376

F35 moved by 0.01500 0.00002 0.00001
C1 0.00048 0.00001 -0.00162
F1 0.00265 -0.00094 -0.00190
F2 0.01197 -0.00518 0.00254
F3 -0.00003 0.00049 -0.00323
F4 -0.00159 -0.00340 -0.00033
F5 0.00070 -0.00125 -0.00031
F6 0.00137 -0.00185 0.00141
F7 0.00397 0.00173 0.00052
F8 -0.00026 -0.00104 0.00091
F9 -0.00324 -0.00077 0.00062
F10 0.03691 0.00973 0.01891
F11 0.00058 -0.00019 0.00009
F12 -0.00085 -0.00302 0.00043
F13 0.03389 0.01641 -0.01455
F14 -0.00084 0.00183 0.00182
F15 0.00040 -0.00015 0.00014
F16 -0.00083 0.00117 -0.00019
F17 0.00054 -0.00008 0.00005
F18 -0.00297 0.00226 -0.00165
F19 0.00636 0.00931 0.00088
F20 -0.00117 -0.00084 -0.00147
F21 0.00861 0.00114 0.01228
F22 0.02526 -0.02377 0.00813
F23 0.00114 0.00096 -0.00328
F24 0.00422 0.00013 0.00113
F25 0.00130 0.00125 -0.00002
F26 0.00134 0.00310 -0.00042
F27 0.00088 0.00153 0.00165
F28 -0.00073 0.00159 0.00026
F29 0.02594 -0.02146 -0.02691
F30 -0.00038 0.00235 0.00049
F31 0.00195 -0.00070 0.00057
F32 0.00236 -0.00168 -0.00245
F33 -0.00474 0.00059 -0.00025
F34 -0.00065 0.00310 -0.00046
F35 -0.32350 0.01613 0.01825
F36 -0.00114 -0.00143 -0.00261
Na1 -0.00258 -0.00402 -0.00167
Na2 -0.00039 -0.00034 -0.00032
Na3 0.00163 -0.00292 0.00183
Na4 -0.00177 0.00642 0.00110
Si1 0.16476 -0.00683 0.00137
Mn1 -0.00284 -0.00806 -0.00493
Se1 0.00351 0.00321 0.00152
Pt1 0.00199 -0.00231 0.00397
Pt2 -0.00295 0.00266 0.00429
Pb1 -0.00516 0.00135 -0.00458
Pb2 0.01760 0.00416 -0.01073
Pb3 -0.00631 0.00182 0.00007
Pb4 0.00259 -0.00226 -0.00140

F35 moved by -0.01500 -0.00002 -0.00001
C1 0.00686 -0.00312 0.00313
F1 0.00240 0.00118 0.00268
F2 -0.03051 0.00555 -0.00308
F3 -0.00034 0.00035 0.00203
F4 -0.00033 0.00151 0.00318
F5 -0.00020 0.00082 -0.00034
F6 -0.00209 -0.00003 -0.00069
F7 0.00174 -0.00074 -0.00054
F8 -0.00161 0.00054 -0.00094
F9 -0.00217 -0.00023 0.00087
F10 -0.03986 -0.01556 -0.03706
F11 0.00025 0.00023 0.00057
F12 -0.00100 -0.00286 0.00082
F13 -0.03750 -0.03368 0.02989
F14 -0.00053 -0.00090 -0.00118
F15 -0.00145 0.00128 -0.00072
F16 -0.00132 0.00153 0.00006
F17 -0.00028 0.00069 -0.00200
F18 -0.00065 0.00129 -0.00092
F19 -0.00491 -0.01408 -0.00527
F20 -0.00045 0.00534 0.00215
F21 -0.01116 -0.00358 -0.01221
F22 -0.02144 0.04139 -0.02173
F23 0.00047 -0.00420 0.00497
F24 0.00277 -0.00026 -0.00113
F25 0.00059 0.00081 -0.00055
F26 0.00127 0.00260 -0.00018
F27 -0.00171 0.00102 -0.00019
F28 0.00246 0.00065 0.00013
F29 -0.02268 0.02398 0.03970
F30 -0.00028 -0.00458 -0.00338
F31 0.00210 0.00245 -0.00036
F32 -0.00368 0.00342 0.00633
F33 0.00064 -0.00391 0.00413
F34 -0.00034 -0.00095 0.00010
F35 0.32620 -0.01410 -0.02016
F36 -0.00156 -0.00069 -0.00300
Na1 0.00149 0.00260 0.00126
Na2 -0.00163 -0.00051 0.00036
Na3 -0.00205 0.00213 -0.00196
Na4 -0.00359 0.00032 0.00016
Si1 -0.15181 0.00547 0.00382
Mn1 0.00028 0.00451 0.00666
Se1 -0.00026 -0.00352 -0.00126
Pt1 -0.00250 0.00152 -0.00463
Pt2 0.00072 0.00099 -0.00052
Pb1 0.00410 -0.00354 0.00218
Pb2 -0.01026 -0.00213 0.00969
Pb3 0.01229 -0.00056 -0.00263
Pb4 -0.00654 -0.00046 0.00172

F35 moved by -0.00401 0.01445 0.00000
C1 0.00693 -0.00390 0.00215
F1 0.00256 0.00072 0.00112
F2 -0.01120 -0.00222 0.00052
F3 -0.00007 0.00016 -0.00147
F4 -0.00164 0.00075 0.00395
F5 0.00023 0.00055 0.00021
F6 -0.00130 -0.00015 0.00018
F7 0.00334 0.00156 -0.00003
F8 -0.00130 0.00011 -0.00043
F9 -0.00242 -0.00058 0.00047
F10 0.00399 -0.01037 -0.00608
F11 -0.00065 0.00026 0.00085
F12 -0.00117 -0.00297 0.00101
F13 0.01742 -0.00663 -0.00074
F14 -0.00073 0.00092 0.00048
F15 -0.00222 0.00150 -0.00062
F16 -0.00121 0.00149 -0.00014
F17 -0.00029 0.00098 -0.00208
F18 -0.00165 0.00210 -0.00107
F19 -0.00081 -0.00299 -0.00198
F20 -0.00355 0.01197 0.00745
F21 -0.00302 -0.00317 -0.00184
F22 -0.03360 0.03861 -0.02463
F23 0.00025 -0.00183 0.00109
F24 0.00355 -0.00004 0.00019
F25 0.00085 0.00072 -0.00063
F26 0.00131 0.00310 -0.00011
F27 -0.00122 0.00122 -0.00005
F28 0.00180 0.00168 0.00104
F29 -0.02476 0.01147 0.03534
F30 0.00105 -0.00102 -0.00191
F31 0.00212 0.00463 -0.00029
F32 -0.00066 0.00050 0.00171
F33 -0.00090 -0.00200 0.00138
F34 -0.00070 0.00197 -0.00052
F35 0.11272 -0.09581 -0.00625
F36 -0.00166 -0.00014 -0.00273
Na1 -0.00085 -0.00079 -0.00074
Na2 -0.00120 -0.00025 -0.00039
Na3 -0.00076 -0.00183 0.00147
Na4 -0.00279 -0.00019 -0.00011
Si1 -0.07960 0.05040 0.00317
Mn1 -0.00136 -0.00443 0.00131
Se1 0.00315 -0.00619 -0.00615
Pt1 -0.00056 -0.00086 0.00093
Pt2 -0.00059 0.00165 0.00119
Pb1 0.00141 -0.00364 0.00322
Pb2 0.01882 0.01200 -0.00601
Pb3 0.00671 0.00133 -0.00292
Pb4 -0.00382 -0.00038 -0.00055

F35 moved by 0.00401 -0.01445 0.00000
C1 0.00057 0.00077 -0.00065
F1 0.00250 -0.00050 -0.00038
F2 -0.00725 0.00259 -0.00097
F3 -0.00030 0.00068 0.00026
F4 -0.00032 -0.00261 -0.00103
F5 0.00026 -0.00098 -0.00085
F6 0.00059 -0.00174 0.00056
F7 0.00240 -0.00054 0.00002
F8 -0.00059 -0.00062 0.00041
F9 -0.00300 -0.00043 0.00102
F10 -0.00806 0.00404 -0.01312
F11 0.00141 -0.00022 -0.00019
F12 -0.00069 -0.00292 0.00025
F13 -0.02176 -0.01161 0.01676
F14 -0.00064 0.00003 0.00019
F15 0.00109 -0.00034 0.00005
F16 -0.00094 0.00121 0.00001
F17 0.00055 -0.00037 0.00014
F18 -0.00199 0.00147 -0.00150
F19 0.00237 -0.00153 -0.00234
F20 0.00176 -0.00697 -0.00647
F21 0.00070 0.00078 0.00222
F22 0.03859 -0.02145 0.01150
F23 0.00135 -0.00135 0.00051
F24 0.00345 -0.00011 -0.00020
F25 0.00105 0.00136 0.00006
F26 0.00130 0.00261 -0.00049
F27 0.00035 0.00132 0.00149
F28 -0.00003 0.00057 -0.00063
F29 0.02852 -0.00861 -0.02271
F30 -0.00175 -0.00118 -0.00095
F31 0.00194 -0.00280 0.00051
F32 -0.00065 0.00121 0.00209
F33 -0.00326 -0.00128 0.00250
F34 -0.00030 0.00019 0.00015
F35 -0.09012 0.09346 0.00398
F36 -0.00106 -0.00197 -0.00288
Na1 -0.00025 -0.00060 0.00034
Na2 -0.00083 -0.00060 0.00041
Na3 0.00028 0.00102 -0.00157
Na4 -0.00258 0.00696 0.00139
Si1 0.07030 -0.04802 0.00287
Mn1 -0.00119 0.00080 0.00030
Se1 0.00016 0.00577 0.00621
Pt1 0.00011 0.00004 -0.00157
Pt2 -0.00164 0.00201 0.00267
Pb1 -0.00256 0.00141 -0.00565
Pb2 -0.00906 -0.00859 0.00400
Pb3 -0.00076 -0.00008 0.00031
Pb4 -0.00010 -0.00230 0.00094

F35 moved by -0.00371 -0.00653 0.01298
C1 0.00196 0.00019 0.00237
F1 0.00223 0.00108 0.00223
F2 -0.02062 0.00440 -0.00579
F3 -0.00058 0.00016 0.00250
F4 -0.00151 0.00261 0.00303
F5 0.00038 0.00102 0.00031
F6 -0.00127 -0.00004 -0.00077
F7 0.00219 -0.00075 -0.00055
F8 -0.00087 -0.00004 -0.00068
F9 -0.00294 -0.00097 0.00133
F10 0.00710 0.00402 -0.01273
F11 0.00054 0.00009 0.00006
F12 -0.00070 -0.00219 0.00109
F13 -0.04361 -0.03056 0.02203
F14 -0.00052 -0.00065 -0.00074
F15 0.00105 -0.00020 -0.00049
F16 -0.00107 0.00122 0.00031
F17 0.00068 -0.00132 0.00088
F18 -0.00127 0.00099 -0.00054
F19 -0.00143 -0.00965 -0.00453
F20 0.00000 0.00131 -0.00239
F21 0.00278 0.00089 -0.00204
F22 0.02196 -0.00524 -0.00604
F23 0.00133 -0.00289 0.00289
F24 0.00323 0.00062 0.00042
F25 0.00109 0.00140 0.00014
F26 0.00091 0.00214 0.00025
F27 -0.00048 0.00101 0.00062
F28 0.00117 0.00101 0.00007
F29 -0.02415 0.02467 0.02622
F30 -0.00019 -0.00288 -0.00290
F31 0.00199 0.00016 -0.00014
F32 -0.00176 0.00237 0.00552
F33 -0.00174 -0.00284 0.00415
F34 -0.00040 -0.00017 -0.00036
F35 0.10332 0.03632 -0.07623
F36 -0.00113 -0.00192 -0.00325
Na1 -0.00010 -0.00059 0.00067
Na2 -0.00115 -0.00077 -0.00072
Na3 -0.00070 0.00286 -0.00237
Na4 -0.00278 0.00326 0.00214
Si1 -0.02681 -0.02172 0.04169
Mn1 -0.00083 0.00269 0.00567
Se1 0.00085 -0.00202 0.00258
Pt1 -0.00062 0.00214 -0.00513
Pt2 -0.00064 0.00058 -0.00127
Pb1 -0.00040 0.00069 -0.00496
Pb2 -0.01679 -0.00867 0.01307
Pb3 0.00712 -0.00092 -0.00343
Pb4 -0.00485 -0.00293 -0.00424

F35 moved by 0.00371 0.00653 -0.01298
C1 0.00547 -0.00329 -0.00089
F1 0.00283 -0.00085 -0.00147
F2 0.00197 -0.00401 0.00529
F3 0.00021 0.00067 -0.00371
F4 -0.00045 -0.00439 -0.00011
F5 0.00011 -0.00145 -0.00095
F6 0.00055 -0.00185 0.00150
F7 0.00354 0.00176 0.00054
F8 -0.00099 -0.00048 0.00067
F9 -0.00247 -0.00004 0.00016
F10 -0.01118 -0.01026 -0.00654
F11 0.00026 -0.00005 0.00059
F12 -0.00116 -0.00369 0.00017
F13 0.04055 0.01325 -0.00634
F14 -0.00086 0.00160 0.00140
F15 -0.00215 0.00134 -0.00007
F16 -0.00108 0.00149 -0.00044
F17 -0.00043 0.00195 -0.00284
F18 -0.00236 0.00257 -0.00203
F19 0.00294 0.00501 0.00020
F20 -0.00166 0.00321 0.00313
F21 -0.00511 -0.00326 0.00237
F22 -0.01814 0.02344 -0.00798
F23 0.00027 -0.00031 -0.00126
F24 0.00377 -0.00078 -0.00044
F25 0.00080 0.00067 -0.00072
F26 0.00170 0.00356 -0.00086
F27 -0.00038 0.00154 0.00083
F28 0.00058 0.00123 0.00032
F29 0.02762 -0.02223 -0.01297
F30 -0.00049 0.00066 0.00002
F31 0.00207 0.00165 0.00034
F32 0.00043 -0.00065 -0.00168
F33 -0.00242 -0.00046 -0.00027
F34 -0.00060 0.00233 -0.00001
F35 -0.07742 -0.03795 0.07419
F36 -0.00159 -0.00019 -0.00236
Na1 -0.00099 -0.00079 -0.00108
Na2 -0.00088 -0.00008 0.00074
Na3 0.00025 -0.00369 0.00228
Na4 -0.00259 0.00348 -0.00088
Si1 0.01576 0.02302 -0.03533
Mn1 -0.00171 -0.00629 -0.00402
Se1 0.00242 0.00160 -0.00236
Pt1 0.00015 -0.00295 0.00449
Pt2 -0.00157 0.00308 0.00509
Pb1 -0.00069 -0.00293 0.00261
Pb2 0.02528 0.01135 -0.01486
Pb3 -0.00115 0.00218 0.00084
Pb4 0.00094 0.00026 0.00465

F36 moved by 0.01500 0.00002 0.00001
C1 0.11186 -0.00599 0.00135
F1 0.00280 0.00370 -0.00214
F2 -0.00898 0.00030 -0.00034
F3 0.00047 0.00034 -0.00099
F4 -0.00101 -0.00122 0.00170
F5 -0.00033 -0.00016 -0.00010
F6 -0.00016 -0.00101 0.00032
F7 0.00522 0.00158 0.00032
F8 -0.01953 0.02460 -0.00794
F9 -0.00246 -0.00040 0.00105
F10 -0.00167 -0.00305 -0.00957
F11 -0.00023 -0.00011 0.00019
F12 -0.00074 -0.00272 0.00074
F13 -0.00139 -0.00880 0.00786
F14 0.00423 -0.00174 0.00091
F15 0.02381 -0.07567 -0.03212
F16 -0.00084 0.00165 -0.00031
F17 -0.00083 0.00039 -0.00129
F18 -0.00171 0.00183 -0.00104
F19 0.00097 -0.00260 -0.00251
F20 -0.00041 0.00196 0.00262
F21 -0.00206 -0.00150 0.00055
F22 0.00201 0.00910 -0.00690
F23 0.00090 -0.00165 0.00067
F24 0.00339 -0.00012 -0.00013
F25 0.00038 0.00093 -0.00059
F26 0.00141 0.00300 -0.00041
F27 0.00471 0.05513 0.03755
F28 0.00111 0.00123 0.00037
F29 0.00194 0.00153 0.00661
F30 -0.00053 -0.00102 -0.00139
F31 0.00215 0.00115 0.00049
F32 -0.00060 0.00076 0.00152
F33 -0.00216 -0.00151 0.00181
F34 0.00570 -0.00133 -0.00372
F35 0.01345 -0.00126 -0.00105
F36 -0.13112 0.00020 0.00144
Na1 -0.00072 -0.00082 0.00027
Na2 -0.00118 -0.00015 -0.00039
Na3 -0.00337 -0.00088 0.00020
Na4 -0.00149 0.00506 0.00144
Si1 -0.00709 0.00058 0.00324
Mn1 -0.00320 0.00006 0.00140
Se1 0.00242 -0.00039 -0.00191
Pt1 -0.00093 -0.00063 -0.00014
Pt2 -0.00104 0.00158 0.00348
Pb1 -0.00020 -0.00130 -0.00151
Pb2 0.00549 0.00109 -0.00084
Pb3 0.00320 -0.00133 -0.00158
Pb4 -0.00169 -0.00041 0.00080

F36 moved by -0.01500 -0.00002 -0.00001
C1 -0.10464 0.00556 0.00086
F1 0.00226 -0.00344 0.00281
F2 -0.00945 0.00007 -0.00014
F3 -0.00084 0.00050 -0.00022
F4 -0.00095 -0.00065 0.00118
F5 0.00082 -0.00026 -0.00054
F6 -0.00056 -0.00085 0.00040
F7 0.00056 -0.00055 -0.00033
F8 0.01808 -0.02431 0.00767
F9 -0.00295 -0.00061 0.00045
F10 -0.00201 -0.00311 -0.00941
F11 0.00102 0.00014 0.00046
F12 -0.00110 -0.00317 0.00052
F13 -0.00288 -0.00917 0.00808
F14 -0.00584 0.00278 -0.00032
F15 -0.02475 0.07522 0.03079
F16 -0.00130 0.00105 0.00018
F17 0.00108 0.00024 -0.00065
F18 -0.00193 0.00173 -0.00152
F19 0.00058 -0.00191 -0.00179
F20 -0.00125 0.00258 -0.00181
F21 -0.00030 -0.00083 -0.00017
F22 0.00173 0.00902 -0.00691
F23 0.00070 -0.00154 0.00094
F24 0.00361 -0.00003 0.00012
F25 0.00151 0.00113 0.00002
F26 0.00119 0.00272 -0.00020
F27 -0.00511 -0.05303 -0.03658
F28 0.00063 0.00102 0.00003
F29 0.00131 0.00138 0.00666
F30 -0.00020 -0.00115 -0.00145
F31 0.00192 0.00065 -0.00026
F32 -0.00070 0.00095 0.00228
F33 -0.00200 -0.00176 0.00207
F34 -0.00695 0.00357 0.00352
F35 0.01303 -0.00075 -0.00144
F36 0.12813 -0.00399 -0.00641
Na1 -0.00040 -0.00060 -0.00067
Na2 -0.00083 -0.00069 0.00041
Na3 0.00293 0.00008 -0.00030
Na4 -0.00398 0.00173 -0.00017
Si1 -0.00471 0.00092 0.00296
Mn1 0.00065 -0.00372 0.00023
Se1 0.00088 0.00002 0.00206
Pt1 0.00047 -0.00019 -0.00051
Pt2 -0.00121 0.00210 0.00042
Pb1 -0.00093 -0.00092 -0.00091
Pb2 0.00410 0.00187 -0.00105
Pb3 0.00273 0.00252 -0.00102
Pb4 -0.00219 -0.00231 -0.00040

F36 moved by -0.00401 0.01445 0.00000
C1 -0.02516 0.33723 0.05638
F1 0.00712 0.00922 -0.01009
F2 -0.00767 0.00198 -0.00074
F3 -0.00068 0.00070 0.00120
F4 -0.00084 -0.00188 0.00129
F5 -0.00020 0.00123 0.00016
F6 -0.00132 0.00216 -0.00130
F7 0.00420 0.00033 -0.00001
F8 0.02005 0.09638 -0.03749
F9 -0.00252 -0.00068 0.00105
F10 -0.00171 -0.00305 -0.01042
F11 0.00051 -0.00138 0.00037
F12 -0.00031 -0.00187 0.00083
F13 -0.00162 -0.00833 0.00727
F14 -0.00603 0.00108 -0.00085
F15 -0.06324 0.08021 0.04320
F16 -0.00103 0.00076 -0.00030
F17 -0.00022 0.00170 0.00124
F18 -0.00175 0.00180 -0.00064
F19 0.00054 -0.00017 -0.00040
F20 -0.00099 0.00142 -0.00040
F21 -0.00141 0.00277 0.00087
F22 0.00221 0.01067 -0.00698
F23 0.00103 -0.00164 0.00089
F24 0.00322 0.00074 -0.00001
F25 0.00102 -0.00041 -0.00119
F26 0.00128 0.00308 0.00019
F27 0.03494 0.03825 0.04278
F28 0.00095 0.00097 0.00042
F29 0.00213 0.00291 0.00687
F30 -0.00231 0.00296 -0.00024
F31 0.00305 0.00003 0.00292
F32 -0.00018 -0.00004 -0.00093
F33 -0.00273 -0.00084 0.00322
F34 -0.00642 0.00183 0.00232
F35 0.01283 -0.00012 -0.00194
F36 0.03659 -0.55800 -0.10220
Na1 -0.00078 0.00053 0.00010
Na2 -0.00067 -0.00037 0.00107
Na3 0.00201 0.00321 0.00038
Na4 -0.00453 -0.00165 -0.00090
Si1 -0.00725 -0.00271 0.00479
Mn1 0.00440 -0.00832 -0.00024
Se1 0.00050 0.00359 -0.00161
Pt1 -0.00031 -0.00035 -0.00349
Pt2 -0.00303 0.00315 0.00946
Pb1 -0.00089 -0.00088 -0.00468
Pb2 0.00576 -0.00543 0.00182
Pb3 0.00113 -0.00596 -0.00283
Pb4 0.00027 -0.00682 -0.00123

F36 moved by 0.00401 -0.01445 0.00000
C1 0.03114 -0.38515 -0.06637
F1 -0.00192 -0.00883 0.01063
F2 -0.01078 -0.00164 0.00027
F3 0.00032 0.00014 -0.00243
F4 -0.00111 0.00005 0.00157
F5 0.00068 -0.00167 -0.00081
F6 0.00061 -0.00407 0.00204
F7 0.00149 0.00065 -0.00001
F8 -0.02307 -0.10064 0.03913
F9 -0.00289 -0.00033 0.00045
F10 -0.00198 -0.00311 -0.00853
F11 0.00027 0.00144 0.00025
F12 -0.00154 -0.00402 0.00042
F13 -0.00266 -0.00964 0.00868
F14 0.00457 -0.00014 0.00149
F15 0.06490 -0.08222 -0.04586
F16 -0.00111 0.00194 0.00017
F17 0.00046 -0.00108 -0.00320
F18 -0.00189 0.00176 -0.00194
F19 0.00101 -0.00437 -0.00392
F20 -0.00070 0.00315 0.00110
F21 -0.00095 -0.00513 -0.00051
F22 0.00153 0.00744 -0.00682
F23 0.00057 -0.00155 0.00072
F24 0.00379 -0.00090 0.00000
F25 0.00087 0.00247 0.00066
F26 0.00133 0.00263 -0.00080
F27 -0.03666 -0.03577 -0.04216
F28 0.00077 0.00127 -0.00003
F29 0.00112 -0.00002 0.00639
F30 0.00153 -0.00510 -0.00260
F31 0.00101 0.00174 -0.00271
F32 -0.00112 0.00174 0.00475
F33 -0.00143 -0.00244 0.00065
F34 0.00542 0.00027 -0.00267
F35 0.01365 -0.00190 -0.00053
F36 -0.03866 0.60722 0.10951
Na1 -0.00034 -0.00197 -0.00050
Na2 -0.00135 -0.00048 -0.00106
Na3 -0.00246 -0.00407 -0.00049
Na4 -0.00075 0.00864 0.00224
Si1 -0.00451 0.00423 0.00138
Mn1 -0.00688 0.00477 0.00184
Se1 0.00284 -0.00398 0.00190
Pt1 -0.00015 -0.00046 0.00287
Pt2 0.00080 0.00057 -0.00564
Pb1 -0.00024 -0.00134 0.00229
Pb2 0.00380 0.00850 -0.00377
Pb3 0.00481 0.00723 0.00027
Pb4 -0.00417 0.00416 0.00166

F36 moved by -0.00371 -0.00653 0.01298
C1 -0.02186 -0.10813 0.07738
F1 -0.00075 -0.00881 0.00637
F2 -0.01058 -0.00100 -0.00020
F3 -0.00030 0.00052 -0.00047
F4 -0.00092 -0.00101 0.00183
F5 0.00045 -0.00049 -0.00031
F6 -0.00050 -0.00115 0.00016
F7 0.00191 0.00025 -0.00043
F8 -0.01008 -0.10766 0.01526
F9 -0.00258 -0.00033 0.00091
F10 -0.00206 -0.00323 -0.00916
F11 0.00153 0.00033 0.00233
F12 -0.00144 -0.00373 0.00082
F13 -0.00271 -0.00901 0.00762
F14 0.00134 -0.00010 -0.00018
F15 -0.00547 0.02927 -0.01146
F16 -0.00115 0.00123 0.00023
F17 0.00032 0.00035 -0.00093
F18 -0.00186 0.00195 -0.00133
F19 0.00063 -0.00288 -0.00260
F20 0.00008 0.00233 0.00184
F21 -0.00049 -0.00241 -0.00125
F22 0.00168 0.00840 -0.00669
F23 0.00061 -0.00163 0.00106
F24 0.00375 -0.00046 0.00025
F25 0.00063 0.00117 0.00219
F26 0.00134 0.00302 -0.00021
F27 0.01014 0.02480 -0.00826
F28 0.00149 0.00129 0.00039
F29 0.00135 0.00088 0.00608
F30 0.00015 -0.00226 -0.00183
F31 0.00206 0.00182 -0.00027
F32 -0.00098 0.00109 0.00352
F33 -0.00179 -0.00216 0.00215
F34 -0.00526 0.00353 0.00138
F35 0.01352 -0.00120 -0.00134
F36 0.03315 0.16750 -0.08205
Na1 0.00001 -0.00102 -0.00116
Na2 -0.00128 -0.00019 -0.00051
Na3 0.00047 -0.00098 0.00020
Na4 -0.00236 0.00437 0.00073
Si1 -0.00427 0.00199 0.00325
Mn1 -0.00162 -0.00141 0.00340
Se1 -0.00035 -0.00175 -0.00179
Pt1 -0.00020 -0.00075 -0.00073
Pt2 0.00037 0.00311 -0.00230
Pb1 -0.00075 -0.00178 -0.00211
Pb2 0.00367 0.00548 -0.00247
Pb3 0.00361 0.00143 0.00015
Pb4 -0.00271 -0.00064 0.00051

F36 moved by 0.00371 0.00653 -0.01298
C1 0.02955 0.10523 -0.07710
F1 0.00594 0.00942 -0.00585
F2 -0.00787 0.00135 -0.00028
F3 -0.00008 0.00033 -0.00073
F4 -0.00103 -0.00084 0.00104
F5 0.00004 0.00007 -0.00033
F6 -0.00021 -0.00072 0.00057
F7 0.00384 0.00076 0.00042
F8 0.00795 0.10353 -0.01492
F9 -0.00283 -0.00069 0.00059
F10 -0.00163 -0.00293 -0.00981
F11 -0.00074 -0.00031 -0.00164
F12 -0.00040 -0.00215 0.00044
F13 -0.00158 -0.00896 0.00831
F14 -0.00274 0.00104 0.00086
F15 0.00384 -0.02746 0.01143
F16 -0.00099 0.00147 -0.00036
F17 -0.00007 0.00029 -0.00100
F18 -0.00178 0.00161 -0.00123
F19 0.00092 -0.00165 -0.00171
F20 -0.00174 0.00222 -0.00107
F21 -0.00186 0.00007 0.00160
F22 0.00206 0.00972 -0.00711
F23 0.00099 -0.00157 0.00055
F24 0.00325 0.00032 -0.00026
F25 0.00127 0.00088 -0.00287
F26 0.00126 0.00269 -0.00040
F27 -0.01069 -0.02157 0.01035
F28 0.00024 0.00096 0.00001
F29 0.00190 0.00202 0.00718
F30 -0.00089 0.00009 -0.00101
F31 0.00199 -0.00003 0.00049
F32 -0.00032 0.00061 0.00029
F33 -0.00238 -0.00113 0.00173
F34 0.00414 -0.00132 -0.00169
F35 0.01296 -0.00081 -0.00115
F36 -0.03557 -0.16788 0.07630
Na1 -0.00112 -0.00041 0.00075
Na2 -0.00074 -0.00065 0.00054
Na3 -0.00091 0.00019 -0.00030
Na4 -0.00309 0.00231 0.00049
Si1 -0.00750 -0.00049 0.00295
Mn1 -0.00088 -0.00222 -0.00180
Se1 0.00366 0.00135 0.00197
Pt1 -0.00026 -0.00006 0.00008
Pt2 -0.00264 0.00054 0.00621
Pb1 -0.00038 -0.00041 -0.00032
Pb2 0.00589 -0.00246 0.00056
Pb3 0.00231 -0.00025 -0.00273
Pb4 -0.00117 -0.00210 -0.00010

Na1 moved by 0.01500 0.00002 0.00001
C1 0.00524 -0.00017 -0.00396
F1 0.00306 -0.00050 -0.00096
F2 -0.00695 -0.00028 -0.00099
F3 -0.00007 0.00047 -0.00112
F4 -0.00358 -0.00038 0.00129
F5 -0.00032 0.00002 0.00041
F6 -0.00027 -0.00101 0.00034
F7 0.00305 0.00133 -0.00058
F8 -0.00157 -0.00139 0.00194
F9 -0.00304 -0.00087 0.00078
F10 0.00407 0.00443 -0.00936
F11 0.01686 0.00375 -0.00742
F12 -0.00142 -0.00230 -0.00115
F13 -0.00173 -0.00993 0.00583
F14 -0.00051 0.00050 0.00020
F15 -0.00179 0.00059 0.00055
F16 -0.00035 0.00100 -0.00004
F17 0.00003 0.00066 -0.00046
F18 -0.00218 0.00153 -0.00145
F19 0.00113 -0.00178 -0.00238
F20 -0.00581 0.00269 0.00127
F21 -0.00156 -0.00097 0.00050
F22 0.00175 0.00717 -0.00714
F23 0.00090 -0.00145 0.00080
F24 0.00696 0.00034 -0.00114
F25 0.00166 0.00185 -0.00007
F26 0.00272 0.00226 -0.00103
F27 0.00006 0.00128 0.00181
F28 0.01031 -0.00849 -0.00601
F29 0.00177 0.00077 0.00604
F30 0.00002 -0.00070 -0.00130
F31 -0.00005 0.00090 -0.00016
F32 -0.00024 0.00328 -0.00055
F33 -0.00212 -0.00195 0.00168
F34 0.00060 0.00135 -0.00054
F35 0.01119 -0.00189 -0.00175
F36 -0.00152 -0.00133 -0.00233
Na1 -0.07263 -0.00849 0.00878
Na2 -0.00030 0.00012 -0.00079
Na3 0.00011 -0.00066 0.00096
Na4 -0.00216 0.00387 0.00079
Si1 -0.00633 0.00790 0.00981
Mn1 -0.00294 -0.00331 0.00207
Se1 0.04736 0.00157 0.00458
Pt1 0.00010 0.00135 0.00099
Pt2 -0.00580 0.00023 0.00777
Pb1 -0.00056 -0.00203 -0.00226
Pb2 0.00632 0.00007 -0.00225
Pb3 0.00361 0.00071 -0.00052
Pb4 -0.00309 -0.00213 -0.00150

Na1 moved by -0.01500 -0.00002 -0.00001
C1 0.00218 -0.00292 0.00539
F1 0.00200 0.00071 0.00170
F2 -0.01148 0.00062 0.00051
F3 -0.00030 0.00036 -0.00010
F4 0.00163 -0.00147 0.00156
F5 0.00081 -0.00045 -0.00107
F6 -0.00045 -0.00086 0.00038
F7 0.00267 -0.00033 0.00057
F8 -0.00030 0.00086 -0.00193
F9 -0.00236 -0.00012 0.00072
F10 -0.00782 -0.01098 -0.00972
F11 -0.01331 -0.00318 0.00792
F12 -0.00043 -0.00358 0.00238
F13 -0.00257 -0.00806 0.01010
F14 -0.00087 0.00045 0.00046
F15 0.00070 0.00054 -0.00110
F16 -0.00178 0.00170 -0.00009
F17 0.00022 -0.00004 -0.00149
F18 -0.00145 0.00202 -0.00113
F19 0.00042 -0.00275 -0.00193
F20 0.00416 0.00187 -0.00052
F21 -0.00080 -0.00139 -0.00013
F22 0.00198 0.01092 -0.00667
F23 0.00070 -0.00174 0.00081
F24 0.00006 -0.00050 0.00116
F25 0.00024 0.00022 -0.00050
F26 -0.00010 0.00344 0.00041
F27 -0.00090 0.00126 -0.00034
F28 -0.01061 0.01156 0.00710
F29 0.00147 0.00212 0.00723
F30 -0.00071 -0.00149 -0.00156
F31 0.00410 0.00086 0.00037
F32 -0.00102 -0.00158 0.00437
F33 -0.00204 -0.00133 0.00217
F34 -0.00162 0.00073 0.00028
F35 0.01527 -0.00013 -0.00073
F36 -0.00119 -0.00079 -0.00327
Na1 0.07092 0.00611 -0.00981
Na2 -0.00171 -0.00098 0.00082
Na3 -0.00055 -0.00017 -0.00106
Na4 -0.00321 0.00292 0.00047
Si1 -0.00539 -0.00634 -0.00358
Mn1 0.00046 -0.00037 -0.00041
Se1 -0.04409 -0.00183 -0.00430
Pt1 -0.00061 -0.00218 -0.00160
Pt2 0.00348 0.00344 -0.00396
Pb1 -0.00057 -0.00016 -0.00013
Pb2 0.00324 0.00293 0.00033
Pb3 0.00233 0.00055 -0.00204
Pb4 -0.00078 -0.00057 0.00190

Na1 moved by -0.00401 0.01445 0.00000
C1 0.00319 -0.00508 0.00328
F1 0.00169 0.00120 0.00359
F2 -0.00772 -0.00212 -0.00270
F3 -0.00004 0.00039 -0.00175
F4 -0.00079 0.00218 0.00115
F5 0.00053 -0.00002 -0.00046
F6 0.00147 -0.00389 0.00232
F7 0.00401 0.00039 0.00101
F8 -0.00054 0.00123 -0.00151
F9 -0.00509 -0.00397 0.00041
F10 0.00465 0.01035 -0.00903
F11 0.00108 0.00027 0.00222
F12 -0.00030 -0.00166 0.00099
F13 -0.00308 -0.00790 0.00463
F14 -0.00084 0.00080 0.00222
F15 0.00000 0.00090 -0.00077
F16 0.00056 0.00028 0.00088
F17 0.00043 -0.00005 -0.00148
F18 -0.00220 0.00170 -0.00161
F19 0.00105 -0.00491 -0.00240
F20 0.00024 0.00318 0.00146
F21 -0.00082 -0.00172 -0.00082
F22 0.00141 0.00558 -0.00677
F23 0.00173 -0.00284 0.00105
F24 0.00438 0.00265 -0.00063
F25 0.00056 -0.00021 -0.00038
F26 -0.00029 0.00310 -0.00078
F27 -0.00069 0.00153 0.00010
F28 -0.00925 0.00830 0.00501
F29 0.00126 0.00064 0.00525
F30 -0.00148 -0.00316 -0.00149
F31 0.00252 0.00072 -0.00031
F32 0.00152 -0.00192 0.00659
F33 -0.00204 -0.00318 0.00232
F34 0.00138 0.00898 -0.00900
F35 0.01059 -0.00176 -0.00239
F36 -0.00142 0.00023 -0.00269
Na1 0.01244 -0.04392 0.00373
Na2 -0.00046 -0.00010 -0.00084
Na3 -0.00056 -0.00108 -0.00038
Na4 -0.00277 0.00416 -0.00003
Si1 -0.00041 0.01052 0.01504
Mn1 -0.00504 0.00763 -0.00755
Se1 -0.01249 -0.00662 -0.00179
Pt1 0.00403 0.00755 0.00167
Pt2 -0.00368 0.00304 -0.01076
Pb1 -0.00122 0.00378 -0.00100
Pb2 0.00260 0.00734 0.00025
Pb3 0.00213 0.00125 0.00014
Pb4 -0.00222 -0.00381 0.00396

Na1 moved by 0.00401 -0.01445 0.00000
C1 0.00423 0.00199 -0.00178
F1 0.00338 -0.00099 -0.00287
F2 -0.01070 0.00248 0.00225
F3 -0.00033 0.00045 0.00052
F4 -0.00117 -0.00406 0.00172
F5 -0.00004 -0.00041 -0.00018
F6 -0.00218 0.00202 -0.00158
F7 0.00173 0.00062 -0.00101
F8 -0.00132 -0.00175 0.00150
F9 -0.00034 0.00294 0.00108
F10 -0.00902 -0.01753 -0.01028
F11 -0.00042 -0.00022 -0.00153
F12 -0.00155 -0.00425 0.00028
F13 -0.00120 -0.01012 0.01132
F14 -0.00054 0.00016 -0.00154
F15 -0.00109 0.00023 0.00021
F16 -0.00268 0.00241 -0.00100
F17 -0.00017 0.00068 -0.00047
F18 -0.00144 0.00187 -0.00096
F19 0.00050 0.00037 -0.00189
F20 -0.00191 0.00138 -0.00071
F21 -0.00153 -0.00065 0.00120
F22 0.00233 0.01251 -0.00704
F23 -0.00014 -0.00035 0.00055
F24 0.00262 -0.00282 0.00070
F25 0.00133 0.00227 -0.00020
F26 0.00294 0.00294 0.00038
F27 -0.00017 0.00101 0.00136
F28 0.01029 -0.00601 -0.00440
F29 0.00198 0.00224 0.00802
F30 0.00079 0.00097 -0.00136
F31 0.00155 0.00112 0.00052
F32 -0.00280 0.00356 -0.00281
F33 -0.00213 -0.00010 0.00154
F34 -0.00235 -0.00624 0.00784
F35 0.01588 -0.00028 -0.00008
F36 -0.00129 -0.00235 -0.00292
Na1 -0.01195 0.04260 -0.00359
Na2 -0.00155 -0.00073 0.00085
Na3 0.00012 0.00026 0.00029
Na4 -0.00261 0.00261 0.00129
Si1 -0.01145 -0.00896 -0.00887
Mn1 0.00252 -0.01127 0.00909
Se1 0.01568 0.00621 0.00197
Pt1 -0.00446 -0.00833 -0.00224
Pt2 0.00140 0.00072 0.01470
Pb1 0.00006 -0.00601 -0.00138
Pb2 0.00702 -0.00431 -0.00219
Pb3 0.00381 0.00000 -0.00274
Pb4 -0.00169 0.00108 -0.00356

Na1 moved by -0.00371 -0.00653 0.01298
C1 0.00057 -0.00212 0.00750
F1 0.00269 -0.00009 -0.00240
F2 -0.01005 -0.00016 0.00057
F3 -0.00062 -0.00003 -0.00046
F4 0.00004 -0.00298 0.00252
F5 0.00168 -0.00104 -0.00140
F6 -0.00301 0.00341 -0.00308
F7 0.00113 0.00087 -0.00089
F8 0.00024 0.00071 -0.00247
F9 -0.00303 -0.00038 0.00065
F10 -0.00540 -0.00915 -0.00729
F11 -0.00513 -0.00136 0.00348
F12 -0.00239 -0.00365 -0.00045
F13 -0.00342 -0.01270 0.00857
F14 -0.00061 0.00048 -0.00251
F15 0.00115 0.00035 -0.00158
F16 -0.00505 0.00385 -0.00207
F17 0.00098 -0.00040 -0.00091
F18 -0.00209 0.00199 -0.00142
F19 0.00000 0.00006 -0.00042
F20 0.00020 0.00248 0.00229
F21 -0.00016 -0.00146 -0.00126
F22 0.00194 0.01008 -0.00636
F23 0.00047 -0.00118 0.00116
F24 -0.00223 -0.00315 0.00614
F25 0.00149 0.00303 -0.00040
F26 0.00050 0.00218 0.00171
F27 -0.00074 0.00106 -0.00075
F28 -0.00262 0.00448 0.00307
F29 0.00102 0.00066 0.00586
F30 0.00125 0.00135 -0.00158
F31 0.00282 0.00061 0.00159
F32 -0.00251 0.00253 0.00206
F33 -0.00194 -0.00107 0.00298
F34 -0.00410 -0.00780 0.01207
F35 0.01391 -0.00119 -0.00044
F36 -0.00086 -0.00115 -0.00367
Na1 0.02849 0.02647 -0.03870
Na2 -0.00224 -0.00133 0.00163
Na3 0.00080 -0.00037 0.00226
Na4 -0.00272 0.00247 0.00117
Si1 -0.00468 0.00330 -0.00366
Mn1 0.00516 -0.01543 0.01076
Se1 -0.01306 0.00200 -0.00655
Pt1 0.00095 -0.00068 -0.00213
Pt2 0.00861 -0.00657 0.01316
Pb1 -0.00069 -0.00329 -0.00325
Pb2 0.00456 -0.00036 -0.00317
Pb3 0.00299 0.00114 0.00186
Pb4 -0.00437 0.00349 0.00618

Na1 moved by 0.00371 0.00653 -0.01298
C1 0.00690 -0.00100 -0.00607
F1 0.00237 0.00031 0.00315
F2 -0.00839 0.00050 -0.00107
F3 0.00025 0.00087 -0.00075
F4 -0.00199 0.00110 0.00036
F5 -0.00118 0.00059 0.00076
F6 0.00230 -0.00531 0.00382
F7 0.00461 0.00013 0.00087
F8 -0.00212 -0.00123 0.00248
F9 -0.00237 -0.00061 0.00085
F10 0.00169 0.00292 -0.01181
F11 0.00614 0.00138 -0.00270
F12 0.00053 -0.00225 0.00172
F13 -0.00086 -0.00526 0.00735
F14 -0.00076 0.00046 0.00318
F15 -0.00226 0.00079 0.00103
F16 0.00288 -0.00113 0.00193
F17 -0.00073 0.00102 -0.00102
F18 -0.00155 0.00157 -0.00115
F19 0.00156 -0.00461 -0.00391
F20 -0.00188 0.00208 -0.00155
F21 -0.00219 -0.00090 0.00161
F22 0.00179 0.00800 -0.00746
F23 0.00113 -0.00201 0.00044
F24 0.00892 0.00255 -0.00505
F25 0.00040 -0.00095 -0.00016
F26 0.00212 0.00355 -0.00233
F27 -0.00012 0.00148 0.00222
F28 0.00427 -0.00215 -0.00276
F29 0.00222 0.00223 0.00739
F30 -0.00195 -0.00356 -0.00128
F31 0.00123 0.00121 -0.00139
F32 0.00121 -0.00086 0.00182
F33 -0.00223 -0.00221 0.00087
F34 0.00303 0.01146 -0.01393
F35 0.01256 -0.00084 -0.00205
F36 -0.00186 -0.00095 -0.00193
Na1 -0.02941 -0.02898 0.03865
Na2 0.00021 0.00047 -0.00162
Na3 -0.00125 -0.00047 -0.00236
Na4 -0.00265 0.00432 0.00011
Si1 -0.00707 -0.00170 0.00996
Mn1 -0.00772 0.01191 -0.00920
Se1 0.01635 -0.00238 0.00673
Pt1 -0.00144 -0.00019 0.00152
Pt2 -0.01072 0.01014 -0.00925
Pb1 -0.00045 0.00105 0.00084
Pb2 0.00501 0.00341 0.00128
Pb3 0.00295 0.00012 -0.00445
Pb4 0.00045 -0.00612 -0.00574

Na2 moved by 0.01500 0.00002 0.00001
C1 0.00520 -0.00271 0.00245
F1 0.00061 0.00015 0.00084
F2 -0.00977 0.00043 0.00004
F3 -0.00030 -0.00018 -0.00070
F4 0.00260 0.00064 0.00739
F5 0.00294 -0.00102 -0.00018
F6 0.00001 -0.00055 0.00152
F7 0.00332 0.00069 0.00039
F8 -0.00101 0.00009 -0.00057
F9 -0.00099 -0.00050 0.00063
F10 -0.00189 -0.00276 -0.00767
F11 -0.00026 0.00014 0.00007
F12 -0.00413 -0.00370 0.00070
F13 -0.00203 -0.00925 0.00845
F14 0.00108 0.00057 -0.00042
F15 -0.00119 0.00073 -0.00032
F16 -0.00269 0.00590 -0.00299
F17 0.00049 0.00042 -0.00097
F18 -0.00164 0.00193 -0.00123
F19 0.00066 -0.00235 -0.00194
F20 -0.00059 0.00288 -0.00079
F21 -0.00051 -0.00108 -0.00040
F22 0.00194 0.00936 -0.00661
F23 0.00032 -0.00228 0.00053
F24 -0.00434 0.00088 -0.00180
F25 -0.00473 0.00089 0.00025
F26 0.00128 0.00296 -0.00014
F27 -0.00096 0.00144 0.00008
F28 0.00301 0.00100 0.00058
F29 0.00144 0.00143 0.00659
F30 0.00029 -0.00114 -0.00191
F31 0.00247 0.00312 -0.00061
F32 -0.00210 0.00096 0.00227
F33 -0.00203 -0.00166 0.00189
F34 -0.00027 0.00080 0.00004
F35 0.01386 -0.00103 -0.00123
F36 -0.00153 -0.00075 -0.00301
Na1 0.00015 0.00006 -0.00104
Na2 -0.01622 -0.00055 -0.00609
Na3 -0.00013 0.00143 -0.00190
Na4 -0.00227 0.00328 0.00085
Si1 -0.00624 0.00018 0.00115
Mn1 -0.00355 -0.00130 -0.00062
Se1 -0.00045 -0.00866 0.00385
Pt1 -0.00094 0.00092 0.00021
Pt2 0.02539 -0.00089 0.00501
Pb1 0.00013 -0.00413 -0.00306
Pb2 0.00504 0.00209 0.00069
Pb3 0.00246 -0.00200 -0.00203
Pb4 -0.00198 0.00308 0.00173

Na2 moved by -0.01500 -0.00002 -0.00001
C1 0.00221 -0.00041 -0.00096
F1 0.00443 0.00006 -0.00012
F2 -0.00867 -0.00008 -0.00051
F3 -0.00008 0.00102 -0.00052
F4 -0.00456 -0.00236 -0.00473
F5 -0.00242 0.00042 -0.00050
F6 -0.00073 -0.00134 -0.00079
F7 0.00240 0.00032 -0.00041
F8 -0.00085 -0.00061 0.00056
F9 -0.00445 -0.00039 0.00091
F10 -0.00179 -0.00340 -0.01128
F11 0.00103 -0.00010 0.00058
F12 0.00228 -0.00224 0.00055
F13 -0.00225 -0.00874 0.00750
F14 -0.00248 0.00044 0.00102
F15 0.00010 0.00041 -0.00024
F16 -0.00030 -0.00346 0.00308
F17 -0.00023 0.00021 -0.00098
F18 -0.00200 0.00163 -0.00134
F19 0.00088 -0.00216 -0.00236
F20 -0.00109 0.00169 0.00154
F21 -0.00183 -0.00127 0.00076
F22 0.00180 0.00875 -0.00720
F23 0.00128 -0.00089 0.00108
F24 0.01156 -0.00096 0.00174
F25 0.00659 0.00121 -0.00081
F26 0.00130 0.00272 -0.00047
F27 0.00012 0.00111 0.00138
F28 -0.00127 0.00125 -0.00019
F29 0.00180 0.00145 0.00667
F30 -0.00098 -0.00105 -0.00095
F31 0.00159 -0.00129 0.00081
F32 0.00079 0.00075 0.00158
F33 -0.00214 -0.00162 0.00197
F34 -0.00072 0.00136 -0.00041
F35 0.01262 -0.00099 -0.00125
F36 -0.00118 -0.00136 -0.00260
Na1 -0.00126 -0.00147 0.00061
Na2 0.01480 -0.00021 0.00626
Na3 -0.00029 -0.00227 0.00181
Na4 -0.00311 0.00350 0.00043
Si1 -0.00555 0.00136 0.00502
Mn1 0.00105 -0.00238 0.00215
Se1 0.00381 0.00816 -0.00364
Pt1 0.00056 -0.00169 -0.00082
Pt2 -0.02764 0.00459 -0.00118
Pb1 -0.00130 0.00186 0.00063
Pb2 0.00455 0.00093 -0.00261
Pb3 0.00354 0.00325 -0.00056
Pb4 -0.00199 -0.00573 -0.00131

Na2 moved by -0.00401 0.01445 0.00000
C1 0.00140 -0.00075 -0.00265
F1 0.00265 0.00074 0.00034
F2 -0.00919 0.00012 -0.00105
F3 -0.00104 -0.00154 0.00028
F4 -0.00355 -0.00032 -0.00427
F5 -0.00158 0.02417 0.00438
F6 -0.00051 0.00010 -0.00211
F7 0.00245 0.00069 0.00018
F8 -0.00083 -0.00083 0.00116
F9 -0.00505 0.01296 0.00572
F10 -0.00178 -0.00249 -0.00987
F11 0.00262 -0.00002 0.00137
F12 0.00257 -0.00126 0.00069
F13 -0.00213 -0.00959 0.00813
F14 -0.00161 0.00512 -0.00142
F15 0.00011 0.00036 -0.00001
F16 -0.00251 0.00510 -0.00104
F17 0.00054 -0.00267 0.00066
F18 -0.00065 -0.00007 -0.00074
F19 0.00064 -0.00171 -0.00211
F20 -0.00089 0.00192 0.00219
F21 -0.00137 -0.00187 -0.00167
F22 0.00208 0.00948 -0.00791
F23 0.00080 -0.00161 0.00055
F24 0.00128 0.00246 -0.00041
F25 0.00575 0.00299 -0.00063
F26 -0.00192 -0.00239 0.00006
F27 0.00071 0.00114 0.00203
F28 0.00041 -0.00001 0.00125
F29 0.00169 0.00129 0.00519
F30 -0.00017 -0.00050 -0.00211
F31 0.00165 -0.00314 0.00129
F32 -0.00027 0.00157 0.00192
F33 -0.00236 -0.00152 0.00093
F34 -0.00071 0.00117 -0.00011
F35 0.01316 -0.00081 -0.00151
F36 -0.00105 -0.00102 -0.00236
Na1 -0.00022 -0.00046 -0.00060
Na2 0.00315 -0.06808 -0.00134
Na3 0.00168 0.00025 -0.00235
Na4 -0.00297 0.00331 0.00084
Si1 -0.00599 0.00083 0.00507
Mn1 0.00077 -0.00626 0.00091
Se1 -0.00303 0.01146 -0.00971
Pt1 0.00574 0.01160 0.00142
Pt2 -0.00589 -0.00761 0.00322
Pb1 -0.00338 0.00377 0.00080
Pb2 0.00528 -0.00027 0.00139
Pb3 -0.00226 0.00841 0.00258
Pb4 0.00571 0.00583 0.00142

Na2 moved by 0.00401 -0.01445 0.00000
C1 0.00606 -0.00232 0.00418
F1 0.00242 -0.00051 0.00040
F2 -0.00925 0.00023 0.00056
F3 0.00068 0.00239 -0.00150
F4 0.00149 -0.00144 0.00688
F5 0.00210 -0.02209 -0.00430
F6 -0.00020 -0.00197 0.00283
F7 0.00329 0.00033 -0.00019
F8 -0.00104 0.00031 -0.00117
F9 -0.00048 -0.01567 -0.00491
F10 -0.00191 -0.00369 -0.00911
F11 -0.00182 0.00007 -0.00071
F12 -0.00438 -0.00463 0.00057
F13 -0.00215 -0.00840 0.00781
F14 0.00020 -0.00410 0.00214
F15 -0.00121 0.00077 -0.00055
F16 0.00039 -0.00238 0.00091
F17 -0.00029 0.00331 -0.00262
F18 -0.00299 0.00363 -0.00182
F19 0.00090 -0.00281 -0.00219
F20 -0.00079 0.00266 -0.00143
F21 -0.00099 -0.00049 0.00203
F22 0.00166 0.00862 -0.00590
F23 0.00081 -0.00159 0.00106
F24 0.00575 -0.00257 0.00040
F25 -0.00388 -0.00094 0.00005
F26 0.00453 0.00811 -0.00066
F27 -0.00159 0.00140 -0.00059
F28 0.00133 0.00226 -0.00084
F29 0.00155 0.00160 0.00807
F30 -0.00052 -0.00169 -0.00074
F31 0.00240 0.00494 -0.00108
F32 -0.00104 0.00013 0.00189
F33 -0.00180 -0.00176 0.00294
F34 -0.00029 0.00100 -0.00026
F35 0.01332 -0.00121 -0.00098
F36 -0.00167 -0.00111 -0.00326
Na1 -0.00090 -0.00097 0.00020
Na2 -0.00504 0.06628 0.00169
Na3 -0.00215 -0.00106 0.00227
Na4 -0.00241 0.00347 0.00042
Si1 -0.00579 0.00072 0.00113
Mn1 -0.00329 0.00257 0.00064
Se1 0.00629 -0.01191 0.00979
Pt1 -0.00618 -0.01248 -0.00210
Pt2 0.00364 0.01125 0.00062
Pb1 0.00228 -0.00601 -0.00322
Pb2 0.00429 0.00331 -0.00329
Pb3 0.00819 -0.00711 -0.00512
Pb4 -0.00957 -0.00851 -0.00100

Na2 moved by -0.00371 -0.00653 0.01298
C1 0.00603 -0.00389 0.00377
F1 0.00228 -0.00019 0.00170
F2 -0.00860 -0.00028 -0.00103
F3 0.00011 0.00155 -0.00001
F4 0.00311 0.00199 0.01340
F5 -0.00007 -0.00573 0.00121
F6 0.00066 -0.00360 0.00022
F7 0.00458 0.00089 -0.00128
F8 -0.00096 0.00057 -0.00134
F9 -0.00294 -0.00250 0.00154
F10 -0.00091 -0.00407 -0.01292
F11 -0.00246 0.00032 -0.00101
F12 -0.00149 -0.00352 0.00163
F13 -0.00193 -0.00777 0.00638
F14 0.00060 -0.00772 0.01116
F15 -0.00115 0.00095 -0.00047
F16 0.00063 -0.00381 0.00479
F17 -0.00004 0.00084 -0.00050
F18 -0.00235 0.00246 -0.00080
F19 0.00185 -0.00539 -0.00636
F20 -0.00073 0.00322 -0.00260
F21 -0.00161 -0.00124 0.00049
F22 0.00209 0.00806 -0.00738
F23 0.00075 -0.00145 0.00096
F24 0.00957 -0.00220 0.00348
F25 0.00076 0.00035 0.00112
F26 0.00171 0.00382 -0.00036
F27 -0.00150 0.00156 -0.00028
F28 0.00111 0.00298 -0.00058
F29 0.00190 0.00111 0.00636
F30 -0.00163 -0.00342 -0.00280
F31 0.00236 0.00566 -0.00250
F32 -0.00101 0.00057 0.00308
F33 -0.00231 -0.00183 0.00213
F34 -0.00109 0.00254 -0.00246
F35 0.01276 -0.00153 -0.00215
F36 -0.00178 -0.00033 -0.00312
Na1 -0.00166 -0.00206 0.00122
Na2 -0.00201 0.02707 -0.04007
Na3 -0.00303 -0.00414 0.00249
Na4 -0.00281 0.00374 0.00168
Si1 -0.00691 0.00241 0.00855
Mn1 -0.00461 0.00475 0.01704
Se1 0.00760 -0.01910 0.01045
Pt1 -0.00021 -0.00287 -0.00162
Pt2 -0.01045 0.00917 -0.00579
Pb1 -0.00165 -0.00140 -0.00212
Pb2 0.00663 0.00542 0.00139
Pb3 0.00401 0.00150 -0.00384
Pb4 -0.00327 -0.00354 -0.00285

Na2 moved by 0.00371 0.00653 -0.01298
C1 0.00142 0.00078 -0.00229
F1 0.00278 0.00041 -0.00096
F2 -0.00985 0.00064 0.00056
F3 -0.00047 -0.00070 -0.00120
F4 -0.00567 -0.00341 -0.01158
F5 0.00054 0.00523 -0.00179
F6 -0.00136 0.00168 0.00053
F7 0.00116 0.00012 0.00126
F8 -0.00091 -0.00109 0.00134
F9 -0.00249 0.00158 -0.00003
F10 -0.00280 -0.00208 -0.00600
F11 0.00327 -0.00027 0.00167
F12 -0.00037 -0.00236 -0.00038
F13 -0.00235 -0.01021 0.00957
F14 -0.00201 0.00829 -0.00879
F15 0.00005 0.00018 -0.00009
F16 -0.00304 0.00643 -0.00486
F17 0.00029 -0.00021 -0.00145
F18 -0.00128 0.00110 -0.00177
F19 -0.00029 0.00085 0.00202
F20 -0.00094 0.00135 0.00335
F21 -0.00074 -0.00112 -0.00011
F22 0.00165 0.01006 -0.00643
F23 0.00085 -0.00174 0.00065
F24 -0.00246 0.00212 -0.00354
F25 0.00116 0.00171 -0.00170
F26 0.00088 0.00186 -0.00026
F27 0.00064 0.00099 0.00174
F28 0.00065 -0.00076 0.00098
F29 0.00135 0.00179 0.00692
F30 0.00092 0.00120 -0.00006
F31 0.00170 -0.00389 0.00271
F32 -0.00030 0.00114 0.00073
F33 -0.00186 -0.00144 0.00172
F34 0.00009 -0.00038 0.00209
F35 0.01373 -0.00048 -0.00032
F36 -0.00094 -0.00178 -0.00249
Na1 0.00057 0.00064 -0.00163
Na2 0.00092 -0.02794 0.03929
Na3 0.00253 0.00327 -0.00256
Na4 -0.00257 0.00304 -0.00041
Si1 -0.00487 -0.00092 -0.00243
Mn1 0.00206 -0.00835 -0.01530
Se1 -0.00444 0.01877 -0.01034
Pt1 -0.00021 0.00212 0.00100
Pt2 0.00821 -0.00553 0.00964
Pb1 0.00051 -0.00079 -0.00022
Pb2 0.00294 -0.00240 -0.00328
Pb3 0.00195 -0.00027 0.00120
Pb4 -0.00066 0.00082 0.00326

Na3 moved by 0.01500 0.00002 0.00001
C1 0.03094 -0.00332 -0.00148
F1 0.00205 0.00097 -0.00014
F2 -0.01027 0.00083 -0.00056
F3 0.00126 -0.00153 -0.00217
F4 -0.00085 -0.00137 0.00183
F5 -0.00040 -0.00043 0.00018
F6 0.00066 -0.00183 0.00081
F7 0.00886 -0.00281 -0.00413
F8 -0.00460 -0.00134 0.00243
F9 -0.00258 0.00030 0.00269
F10 -0.00172 -0.00269 -0.01089
F11 -0.00012 0.00018 0.00054
F12 -0.00047 -0.00208 0.00079
F13 0.00279 -0.01301 0.01179
F14 0.00926 0.00486 -0.00375
F15 -0.00450 0.00493 0.00209
F16 0.00115 0.00081 0.00068
F17 -0.00068 -0.00029 -0.00174
F18 -0.00175 0.00188 -0.00099
F19 0.00156 -0.00384 -0.00432
F20 -0.00107 0.00295 0.00247
F21 -0.00195 -0.00224 0.00024
F22 0.00201 0.00938 -0.00711
F23 0.00134 -0.00203 0.00013
F24 0.00249 0.00038 -0.00036
F25 -0.00005 0.00146 -0.00131
F26 0.00181 0.00357 -0.00042
F27 -0.00812 0.00052 -0.00323
F28 0.00156 0.00127 0.00032
F29 0.00218 0.00280 0.00718
F30 -0.00046 -0.00174 -0.00181
F31 0.00205 0.00134 0.00033
F32 -0.00059 0.00067 0.00107
F33 -0.00219 -0.00177 0.00229
F34 -0.00079 -0.00064 -0.00151
F35 0.01507 -0.00105 -0.00127
F36 -0.00450 0.00038 -0.00219
Na1 -0.00024 -0.00098 0.00094
Na2 -0.00094 0.00159 -0.00218
Na3 -0.02840 0.00092 -0.00186
Na4 -0.00244 0.00194 -0.00023
Si1 -0.00824 -0.00456 0.00637
Mn1 -0.00803 0.00848 0.01016
Se1 0.00174 -0.00101 -0.00260
Pt1 -0.00264 -0.00181 -0.00230
Pt2 0.00116 -0.00179 0.00539
Pb1 0.00068 -0.00104 0.00042
Pb2 0.00529 0.00315 -0.00100
Pb3 0.00471 -0.00061 -0.00233
Pb4 -0.00211 0.00017 0.00071

Na3 moved by -0.01500 -0.00002 -0.00001
C1 -0.02364 0.00018 0.00309
F1 0.00300 -0.00076 0.00090
F2 -0.00815 -0.00050 0.00009
F3 -0.00167 0.00249 0.00103
F4 -0.00111 -0.00047 0.00104
F5 0.00089 0.00000 -0.00082
F6 -0.00136 -0.00005 -0.00007
F7 -0.00300 0.00377 0.00405
F8 0.00275 0.00085 -0.00249
F9 -0.00282 -0.00131 -0.00118
F10 -0.00196 -0.00348 -0.00806
F11 0.00091 -0.00014 0.00010
F12 -0.00138 -0.00381 0.00047
F13 -0.00709 -0.00520 0.00432
F14 -0.01008 -0.00322 0.00441
F15 0.00273 -0.00401 -0.00259
F16 -0.00330 0.00193 -0.00083
F17 0.00093 0.00093 -0.00019
F18 -0.00188 0.00168 -0.00158
F19 0.00000 -0.00068 0.00001
F20 -0.00062 0.00161 -0.00172
F21 -0.00040 -0.00011 0.00012
F22 0.00173 0.00872 -0.00670
F23 0.00026 -0.00117 0.00148
F24 0.00449 -0.00052 0.00036
F25 0.00194 0.00059 0.00076
F26 0.00079 0.00214 -0.00019
F27 0.00723 0.00203 0.00466
F28 0.00016 0.00098 0.00007
F29 0.00106 0.00008 0.00608
F30 -0.00022 -0.00044 -0.00104
F31 0.00200 0.00046 -0.00012
F32 -0.00072 0.00104 0.00276
F33 -0.00197 -0.00150 0.00153
F34 -0.00018 0.00278 0.00113
F35 0.01139 -0.00098 -0.00121
F36 0.00181 -0.00252 -0.00344
Na1 -0.00089 -0.00045 -0.00135
Na2 -0.00110 -0.00243 0.00219
Na3 0.02820 -0.00214 0.00150
Na4 -0.00293 0.00486 0.00150
Si1 -0.00355 0.00617 -0.00023
Mn1 0.00534 -0.01213 -0.00857
Se1 0.00158 0.00060 0.00279
Pt1 0.00214 0.00098 0.00176
Pt2 -0.00332 0.00548 -0.00159
Pb1 -0.00181 -0.00118 -0.00284
Pb2 0.00429 -0.00015 -0.00089
Pb3 0.00121 0.00182 -0.00026
Pb4 -0.00175 -0.00286 -0.00030

Na3 moved by -0.00401 0.01445 0.00000
C1 0.00035 -0.00784 -0.00145
F1 0.00352 -0.00130 0.00130
F2 -0.00665 -0.00199 0.00050
F3 -0.00198 0.01785 0.00928
F4 -0.00115 -0.00110 0.00186
F5 -0.00017 -0.00250 -0.00094
F6 0.00009 -0.00498 0.00144
F7 -0.00520 0.01571 0.01470
F8 -0.00044 0.00058 -0.00018
F9 -0.00245 0.00081 0.00074
F10 -0.00145 -0.00362 -0.00608
F11 0.00035 0.00001 0.00036
F12 -0.00143 -0.00461 0.00046
F13 -0.00872 0.00059 0.00069
F14 0.00271 0.00563 -0.00104
F15 0.00063 0.00162 0.00017
F16 -0.00053 0.00603 -0.00393
F17 -0.00016 0.00029 -0.00140
F18 -0.00128 0.00156 -0.00156
F19 0.00096 -0.00503 -0.00519
F20 -0.00083 0.00257 0.00044
F21 -0.00132 -0.00186 0.00047
F22 0.00220 0.00751 -0.00623
F23 -0.00011 -0.00076 0.00063
F24 0.00678 -0.00295 0.00061
F25 0.00148 0.00178 0.00039
F26 0.00104 0.00225 -0.00079
F27 0.00092 0.00226 0.00204
F28 0.00085 0.00116 0.00009
F29 0.00163 -0.00204 0.00581
F30 -0.00358 -0.00438 -0.00231
F31 0.00240 0.00101 -0.00081
F32 -0.00074 0.00137 0.00369
F33 -0.00155 -0.00075 -0.00266
F34 -0.00185 0.00293 -0.00191
F35 0.01032 -0.00310 0.00066
F36 -0.00098 0.00208 -0.00199
Na1 -0.00088 -0.00137 -0.00090
Na2 0.00076 0.00018 -0.00245
Na3 0.00861 -0.07704 -0.01977
Na4 -0.00417 0.00553 0.00222
Si1 -0.00697 0.01431 -0.00631
Mn1 0.01123 0.01325 0.01293
Se1 0.00159 -0.00030 0.00034
Pt1 -0.00144 -0.00235 0.01081
Pt2 -0.00855 0.00727 -0.00418
Pb1 -0.00144 -0.00172 -0.00034
Pb2 0.00669 0.00381 -0.00130
Pb3 -0.00002 0.00705 -0.00082
Pb4 0.00084 0.00461 0.00191

Na3 moved by 0.00401 -0.01445 0.00000
C1 0.00719 0.00469 0.00289
F1 0.00155 0.00152 -0.00053
F2 -0.01179 0.00233 -0.00098
F3 0.00172 -0.01808 -0.01165
F4 -0.00081 -0.00076 0.00102
F5 0.00065 0.00207 0.00030
F6 -0.00082 0.00310 -0.00072
F7 0.01074 -0.01369 -0.01355
F8 -0.00145 -0.00111 0.00020
F9 -0.00296 -0.00184 0.00074
F10 -0.00224 -0.00255 -0.01289
F11 0.00044 0.00003 0.00030
F12 -0.00042 -0.00128 0.00080
F13 0.00499 -0.01964 0.01624
F14 -0.00384 -0.00445 0.00175
F15 -0.00173 -0.00044 -0.00071
F16 -0.00180 -0.00290 0.00328
F17 0.00042 0.00032 -0.00054
F18 -0.00235 0.00200 -0.00101
F19 0.00059 0.00052 0.00087
F20 -0.00085 0.00200 0.00034
F21 -0.00104 -0.00051 -0.00011
F22 0.00153 0.01060 -0.00759
F23 0.00171 -0.00243 0.00097
F24 0.00022 0.00280 -0.00061
F25 0.00041 0.00029 -0.00097
F26 0.00157 0.00345 0.00018
F27 -0.00180 0.00029 -0.00059
F28 0.00089 0.00109 0.00031
F29 0.00161 0.00494 0.00744
F30 0.00288 0.00219 -0.00054
F31 0.00165 0.00079 0.00102
F32 -0.00057 0.00034 0.00015
F33 -0.00261 -0.00252 0.00653
F34 0.00085 -0.00074 0.00154
F35 0.01617 0.00108 -0.00315
F36 -0.00173 -0.00417 -0.00361
Na1 -0.00024 -0.00005 0.00048
Na2 -0.00277 -0.00105 0.00246
Na3 -0.00979 0.07666 0.01910
Na4 -0.00122 0.00125 -0.00093
Si1 -0.00477 -0.01279 0.01258
Mn1 -0.01364 -0.01687 -0.01118
Se1 0.00172 -0.00011 -0.00020
Pt1 0.00098 0.00153 -0.01144
Pt2 0.00631 -0.00360 0.00794
Pb1 0.00030 -0.00049 -0.00205
Pb2 0.00288 -0.00079 -0.00060
Pb3 0.00599 -0.00580 -0.00178
Pb4 -0.00477 -0.00731 -0.00152

Na3 moved by -0.00371 -0.00653 0.01298
C1 -0.00617 0.00127 -0.00067
F1 0.00219 0.00055 0.00136
F2 -0.01171 0.00226 -0.00071
F3 -0.00107 0.00487 0.00427
F4 -0.00086 0.00072 -0.00024
F5 -0.00008 0.00113 -0.00019
F6 -0.00024 -0.00099 0.00161
F7 -0.00182 0.00592 0.00801
F8 -0.00013 -0.00048 0.00020
F9 -0.00206 -0.00247 -0.00210
F10 -0.00240 -0.00207 -0.01254
F11 0.00123 -0.00013 -0.00055
F12 -0.00029 -0.00150 0.00066
F13 0.00363 -0.01788 0.01713
F14 -0.00686 -0.00311 0.00697
F15 0.00014 -0.00144 -0.00122
F16 -0.00347 -0.00259 0.00628
F17 -0.00008 0.00007 -0.00048
F18 -0.00077 0.00081 -0.00113
F19 0.00043 -0.00155 -0.00144
F20 0.00019 0.00073 -0.00453
F21 -0.00083 -0.00026 0.00096
F22 0.00160 0.01071 -0.00807
F23 0.00085 -0.00213 -0.00044
F24 -0.00043 0.00283 -0.00123
F25 0.00057 0.00045 -0.00060
F26 0.00035 0.00129 -0.00051
F27 0.00268 0.00144 0.00300
F28 0.00039 0.00083 -0.00104
F29 0.00169 0.00455 0.00841
F30 -0.00115 -0.00145 -0.00105
F31 0.00195 -0.00040 -0.00090
F32 -0.00062 0.00081 0.00030
F33 -0.00207 -0.00128 0.00034
F34 -0.00085 -0.00158 0.00043
F35 0.01552 0.00178 -0.00303
F36 -0.00015 -0.00255 -0.00286
Na1 0.00035 -0.00037 0.00221
Na2 -0.00341 -0.00393 0.00271
Na3 0.00443 0.01579 -0.03609
Na4 -0.00296 0.00386 0.00020
Si1 -0.00371 -0.01345 0.01062
Mn1 0.00377 0.00118 -0.00956
Se1 -0.00012 0.00080 0.00742
Pt1 -0.00075 0.00587 0.00631
Pt2 0.00760 -0.00423 0.00585
Pb1 -0.00008 0.00050 0.00120
Pb2 0.00351 -0.00106 0.00199
Pb3 0.00337 -0.00099 -0.00456
Pb4 -0.00135 -0.00310 -0.00273

Na3 moved by 0.00371 0.00653 -0.01298
C1 0.01361 -0.00438 0.00208
F1 0.00287 -0.00032 -0.00063
F2 -0.00672 -0.00192 0.00024
F3 0.00068 -0.00409 -0.00543
F4 -0.00110 -0.00257 0.00310
F5 0.00057 -0.00158 -0.00046
F6 -0.00047 -0.00089 -0.00088
F7 0.00759 -0.00470 -0.00803
F8 -0.00175 -0.00005 -0.00017
F9 -0.00337 0.00150 0.00364
F10 -0.00130 -0.00409 -0.00642
F11 -0.00041 0.00018 0.00121
F12 -0.00156 -0.00439 0.00060
F13 -0.00736 -0.00107 -0.00053
F14 0.00575 0.00434 -0.00624
F15 -0.00137 0.00258 0.00065
F16 0.00102 0.00599 -0.00711
F17 0.00032 0.00055 -0.00148
F18 -0.00287 0.00276 -0.00145
F19 0.00112 -0.00296 -0.00286
F20 -0.00185 0.00381 0.00522
F21 -0.00152 -0.00210 -0.00059
F22 0.00213 0.00741 -0.00574
F23 0.00075 -0.00105 0.00205
F24 0.00744 -0.00300 0.00123
F25 0.00132 0.00162 0.00002
F26 0.00226 0.00444 -0.00010
F27 -0.00354 0.00111 -0.00154
F28 0.00134 0.00142 0.00143
F29 0.00155 -0.00165 0.00486
F30 0.00047 -0.00072 -0.00180
F31 0.00210 0.00218 0.00112
F32 -0.00069 0.00090 0.00352
F33 -0.00209 -0.00199 0.00350
F34 -0.00014 0.00373 -0.00078
F35 0.01096 -0.00377 0.00054
F36 -0.00256 0.00044 -0.00274
Na1 -0.00145 -0.00105 -0.00262
Na2 0.00144 0.00315 -0.00272
Na3 -0.00531 -0.01670 0.03606
Na4 -0.00240 0.00291 0.00106
Si1 -0.00798 0.01494 -0.00446
Mn1 -0.00640 -0.00495 0.01109
Se1 0.00339 -0.00115 -0.00718
Pt1 0.00026 -0.00680 -0.00689
Pt2 -0.00985 0.00794 -0.00204
Pb1 -0.00104 -0.00272 -0.00358
Pb2 0.00604 0.00406 -0.00392
Pb3 0.00255 0.00226 0.00199
Pb4 -0.00253 0.00044 0.00315

Na4 moved by 0.01500 0.00002 0.00001
C1 0.00313 0.00692 0.00289
F1 0.00383 -0.00022 0.00315
F2 -0.00987 -0.00074 -0.00045
F3 -0.00038 0.00014 0.00127
F4 -0.00094 0.00012 0.00141
F5 -0.00060 -0.00035 -0.00020
F6 -0.00568 -0.00187 0.00186
F7 0.00228 -0.00510 -0.00059
F8 -0.00117 -0.00201 0.00077
F9 -0.00236 -0.00026 0.00085
F10 -0.00178 -0.00346 -0.00968
F11 0.00186 -0.00021 0.00118
F12 -0.00056 -0.00277 0.00084
F13 -0.00205 -0.00904 0.00808
F14 -0.00269 0.00097 0.00155
F15 0.00118 -0.00079 -0.00104
F16 -0.00062 0.00133 0.00074
F17 -0.00056 0.00082 -0.00162
F18 -0.00116 0.00154 -0.00115
F19 -0.00351 -0.00327 -0.00287
F20 -0.00040 0.00258 0.00010
F21 -0.00202 -0.00110 -0.00035
F22 0.00400 0.01045 -0.00542
F23 0.00028 -0.00161 0.00075
F24 0.00365 -0.00022 -0.00006
F25 0.00095 0.00070 -0.00080
F26 0.00112 0.00273 -0.00040
F27 -0.00142 -0.00021 -0.00056
F28 0.00117 0.00128 -0.00013
F29 0.00385 0.00097 0.00703
F30 -0.01213 -0.00378 -0.00115
F31 0.00396 0.00095 0.00284
F32 -0.00068 0.00062 0.00114
F33 -0.00335 -0.00108 0.00542
F34 -0.00363 0.00233 -0.00140
F35 0.01413 -0.00087 -0.00102
F36 -0.00011 -0.00274 -0.00286
Na1 -0.00003 -0.00066 -0.00006
Na2 -0.00059 -0.00060 -0.00010
Na3 0.00001 -0.00188 -0.00104
Na4 -0.01400 0.00559 -0.01206
Si1 -0.00900 0.00383 0.00296
Mn1 0.02774 0.00027 0.00111
Se1 -0.00121 -0.00332 0.00093
Pt1 0.00001 0.00036 -0.00424
Pt2 -0.00249 0.00228 0.00268
Pb1 -0.00052 -0.00014 0.00339
Pb2 0.00936 -0.00023 -0.00180
Pb3 0.00400 0.00410 -0.00378
Pb4 -0.00107 -0.00240 0.00185

Na4 moved by -0.01500 -0.00002 -0.00001
C1 0.00431 -0.00999 -0.00140
F1 0.00130 0.00043 -0.00230
F2 -0.00853 0.00108 -0.00003
F3 0.00001 0.00070 -0.00251
F4 -0.00102 -0.00201 0.00146
F5 0.00108 -0.00010 -0.00043
F6 0.00498 -0.00006 -0.00108
F7 0.00405 0.00572 0.00051
F8 -0.00070 0.00148 -0.00077
F9 -0.00306 -0.00076 0.00065
F10 -0.00191 -0.00269 -0.00928
F11 -0.00108 0.00025 -0.00052
F12 -0.00129 -0.00311 0.00042
F13 -0.00222 -0.00892 0.00787
F14 0.00131 0.00000 -0.00085
F15 -0.00228 0.00192 0.00048
F16 -0.00151 0.00137 -0.00086
F17 0.00081 -0.00020 -0.00033
F18 -0.00248 0.00202 -0.00141
F19 0.00503 -0.00128 -0.00149
F20 -0.00128 0.00197 0.00066
F21 -0.00033 -0.00128 0.00073
F22 -0.00029 0.00765 -0.00842
F23 0.00133 -0.00158 0.00085
F24 0.00335 0.00007 0.00005
F25 0.00093 0.00136 0.00023
F26 0.00149 0.00298 -0.00021
F27 0.00056 0.00274 0.00200
F28 0.00059 0.00097 0.00053
F29 -0.00058 0.00197 0.00622
F30 0.01140 0.00158 -0.00172
F31 0.00005 0.00082 -0.00263
F32 -0.00061 0.00107 0.00264
F33 -0.00083 -0.00220 -0.00158
F34 0.00265 -0.00013 0.00102
F35 0.01231 -0.00114 -0.00146
F36 -0.00261 0.00052 -0.00279
Na1 -0.00108 -0.00078 -0.00034
Na2 -0.00143 -0.00025 0.00010
Na3 -0.00047 0.00104 0.00093
Na4 0.00804 0.00181 0.01344
Si1 -0.00282 -0.00244 0.00323
Mn1 -0.03020 -0.00404 0.00046
Se1 0.00450 0.00301 -0.00079
Pt1 -0.00046 -0.00118 0.00365
Pt2 0.00022 0.00141 0.00122
Pb1 -0.00067 -0.00207 -0.00579
Pb2 0.00022 0.00336 -0.00007
Pb3 0.00190 -0.00279 0.00115
Pb4 -0.00280 -0.00029 -0.00144

Na4 moved by -0.00401 0.01445 0.00000
C1 0.00596 0.01318 0.00452
F1 0.00188 0.00121 -0.00047
F2 -0.01245 -0.00142 0.00005
F3 -0.00005 0.00002 -0.00157
F4 -0.00066 -0.00396 0.00202
F5 0.00075 0.00091 0.00050
F6 -0.00166 0.00243 -0.00061
F7 0.00549 0.00873 0.00098
F8 -0.00156 -0.00318 0.00137
F9 -0.00272 -0.00065 0.00023
F10 -0.00237 -0.00600 -0.01086
F11 0.00022 -0.00059 0.00160
F12 -0.00097 -0.00247 0.00115
F13 -0.00253 -0.01274 0.00843
F14 -0.00035 0.00117 -0.00007
F15 0.00040 -0.00154 -0.00119
F16 -0.00140 0.00177 -0.00110
F17 0.00044 -0.00006 -0.00122
F18 -0.00227 0.00217 -0.00059
F19 0.00108 0.00031 -0.00091
F20 -0.00063 0.00145 0.00280
F21 -0.00089 -0.00169 0.00038
F22 0.00224 0.01977 -0.00088
F23 0.00080 -0.00160 0.00058
F24 0.00308 0.00052 0.00011
F25 0.00110 0.00138 -0.00079
F26 0.00124 0.00309 0.00032
F27 -0.00239 -0.00127 -0.00164
F28 0.00234 0.00092 0.00106
F29 -0.00052 -0.00317 0.00890
F30 0.00674 0.00415 -0.00132
F31 0.00088 0.00471 -0.00474
F32 -0.00079 0.00043 0.00170
F33 -0.00130 -0.00057 -0.00018
F34 -0.00066 0.00192 -0.00016
F35 0.01595 -0.00382 -0.00197
F36 -0.00012 -0.00540 -0.00358
Na1 -0.00024 0.00017 -0.00069
Na2 -0.00123 -0.00049 0.00034
Na3 -0.00169 0.00172 0.00120
Na4 0.00175 -0.03208 -0.00172
Si1 -0.00175 0.02142 0.00653
Mn1 -0.01409 -0.01479 0.00121
Se1 0.00005 0.00715 -0.00835
Pt1 0.00004 -0.00136 0.00190
Pt2 -0.00022 0.00059 0.00319
Pb1 0.00059 -0.00513 0.00109
Pb2 0.00109 0.00268 0.00071
Pb3 0.00620 0.00064 -0.00425
Pb4 -0.00488 -0.00065 -0.00406

Na4 moved by 0.00401 -0.01445 0.00000
C1 0.00140 -0.01632 -0.00308
F1 0.00321 -0.00101 0.00135
F2 -0.00601 0.00176 -0.00053
F3 -0.00032 0.00082 0.00036
F4 -0.00129 0.00209 0.00083
F5 -0.00025 -0.00133 -0.00114
F6 0.00099 -0.00431 0.00134
F7 0.00077 -0.00808 -0.00107
F8 -0.00030 0.00266 -0.00137
F9 -0.00270 -0.00036 0.00126
F10 -0.00133 -0.00016 -0.00812
F11 0.00058 0.00063 -0.00096
F12 -0.00087 -0.00341 0.00011
F13 -0.00176 -0.00526 0.00751
F14 -0.00102 -0.00023 0.00074
F15 -0.00148 0.00267 0.00063
F16 -0.00074 0.00093 0.00098
F17 -0.00019 0.00068 -0.00072
F18 -0.00137 0.00139 -0.00197
F19 0.00049 -0.00484 -0.00341
F20 -0.00105 0.00312 -0.00211
F21 -0.00145 -0.00067 -0.00002
F22 0.00171 -0.00078 -0.01232
F23 0.00081 -0.00159 0.00103
F24 0.00392 -0.00067 -0.00011
F25 0.00079 0.00069 0.00022
F26 0.00137 0.00262 -0.00092
F27 0.00155 0.00381 0.00311
F28 -0.00060 0.00133 -0.00067
F29 0.00375 0.00621 0.00433
F30 -0.00748 -0.00631 -0.00154
F31 0.00323 -0.00303 0.00532
F32 -0.00051 0.00127 0.00207
F33 -0.00287 -0.00270 0.00406
F34 -0.00033 0.00023 -0.00021
F35 0.01054 0.00177 -0.00053
F36 -0.00268 0.00313 -0.00209
Na1 -0.00087 -0.00160 0.00029
Na2 -0.00079 -0.00036 -0.00032
Na3 0.00126 -0.00255 -0.00132
Na4 -0.00790 0.03827 0.00197
Si1 -0.00992 -0.01971 -0.00022
Mn1 0.01157 0.01123 0.00040
Se1 0.00324 -0.00747 0.00864
Pt1 -0.00050 0.00055 -0.00254
Pt2 -0.00204 0.00311 0.00072
Pb1 -0.00174 0.00290 -0.00352
Pb2 0.00842 0.00033 -0.00258
Pb3 -0.00025 0.00059 0.00164
Pb4 0.00096 -0.00206 0.00443

Na4 moved by -0.00371 -0.00653 0.01298
C1 0.00350 -0.00556 -0.00210
F1 0.00542 -0.00020 0.01729
F2 -0.00801 0.00068 0.00124
F3 0.00048 0.00133 -0.00336
F4 -0.00141 0.00409 0.00075
F5 -0.00005 -0.00047 -0.00157
F6 0.00487 -0.00207 0.00143
F7 0.00236 -0.00058 0.00206
F8 -0.00087 0.00008 0.00038
F9 -0.00264 -0.00097 0.00029
F10 -0.00217 -0.00310 -0.00899
F11 0.00103 0.00149 -0.00073
F12 -0.00033 -0.00241 -0.00052
F13 -0.00203 -0.00693 0.00846
F14 -0.00047 0.00012 0.00102
F15 -0.00137 0.00118 0.00035
F16 -0.00048 0.00073 -0.00070
F17 -0.00100 0.00239 -0.00309
F18 -0.00157 0.00194 -0.00297
F19 0.00028 -0.00255 -0.00040
F20 -0.00141 0.00409 0.00015
F21 -0.00108 -0.00088 0.00126
F22 0.00166 0.00788 -0.00247
F23 0.00087 -0.00205 0.00072
F24 0.00284 0.00038 -0.00081
F25 0.00015 -0.00118 -0.00151
F26 0.00185 0.00344 -0.00134
F27 0.00038 0.00222 0.00182
F28 -0.00153 0.00183 -0.00068
F29 0.00244 0.00641 0.00919
F30 0.00017 -0.00213 0.00035
F31 0.00447 -0.00194 0.01178
F32 0.00043 -0.00035 -0.00319
F33 0.00050 -0.00327 -0.00158
F34 0.00147 -0.00045 0.00167
F35 0.01209 -0.00036 0.00034
F36 -0.00169 0.00023 -0.00276
Na1 -0.00076 -0.00169 0.00025
Na2 -0.00088 -0.00009 0.00112
Na3 -0.00040 0.00037 -0.00029
Na4 -0.01188 0.01423 -0.04635
Si1 -0.00589 -0.00470 -0.00762
Mn1 -0.00745 0.00390 -0.00630
Se1 0.00442 -0.01701 0.00862
Pt1 -0.00217 -0.00096 0.00564
Pt2 -0.00214 0.00480 0.01359
Pb1 0.00364 0.00379 0.00566
Pb2 0.00286 0.00320 -0.00341
Pb3 -0.00045 -0.00339 0.00275
Pb4 0.00186 -0.00551 0.00452

Na4 moved by 0.00371 0.00653 -0.01298
C1 0.00393 0.00255 0.00359
F1 -0.00064 0.00026 -0.01828
F2 -0.01043 -0.00032 -0.00174
F3 -0.00084 -0.00049 0.00213
F4 -0.00055 -0.00593 0.00212
F5 0.00054 0.00004 0.00092
F6 -0.00561 0.00021 -0.00074
F7 0.00336 0.00163 -0.00206
F8 -0.00100 -0.00063 -0.00037
F9 -0.00278 -0.00005 0.00120
F10 -0.00151 -0.00305 -0.00997
F11 -0.00025 -0.00143 0.00137
F12 -0.00152 -0.00347 0.00178
F13 -0.00226 -0.01107 0.00748
F14 -0.00090 0.00083 -0.00037
F15 0.00028 -0.00007 -0.00091
F16 -0.00167 0.00198 0.00057
F17 0.00126 -0.00178 0.00115
F18 -0.00207 0.00162 0.00039
F19 0.00129 -0.00198 -0.00390
F20 -0.00028 0.00050 0.00062
F21 -0.00127 -0.00149 -0.00091
F22 0.00208 0.01018 -0.01143
F23 0.00074 -0.00114 0.00089
F24 0.00417 -0.00053 0.00080
F25 0.00175 0.00326 0.00093
F26 0.00076 0.00227 0.00073
F27 -0.00125 0.00031 -0.00038
F28 0.00325 0.00042 0.00108
F29 0.00082 -0.00340 0.00396
F30 -0.00092 -0.00006 -0.00319
F31 0.00003 0.00302 -0.01012
F32 -0.00173 0.00206 0.00701
F33 -0.00464 -0.00004 0.00545
F34 -0.00245 0.00261 -0.00203
F35 0.01439 -0.00165 -0.00283
F36 -0.00101 -0.00237 -0.00287
Na1 -0.00036 0.00026 -0.00066
Na2 -0.00113 -0.00076 -0.00110
Na3 -0.00005 -0.00118 0.00020
Na4 0.00638 -0.00667 0.04802
Si1 -0.00591 0.00615 0.01392
Mn1 0.00487 -0.00756 0.00795
Se1 -0.00105 0.01652 -0.00835
Pt1 0.00169 0.00016 -0.00622
Pt2 -0.00016 -0.00113 -0.00980
Pb1 -0.00475 -0.00596 -0.00806
Pb2 0.00672 -0.00018 0.00147
Pb3 0.00643 0.00468 -0.00534
Pb4 -0.00580 0.00284 -0.00412

Si1 moved by 0.01500 0.00002 0.00001
C1 0.01507 0.00262 -0.00589
F1 0.00327 -0.00116 -0.00155
F2 0.11963 -0.01036 -0.00949
F3 0.00065 0.00039 -0.00020
F4 -0.00195 0.00302 0.00422
F5 -0.00508 0.00118 0.00098
F6 -0.00230 0.00464 0.00183
F7 0.00349 0.00115 -0.00039
F8 -0.00430 -0.00360 0.00412
F9 -0.00262 -0.00114 0.00161
F10 0.04614 0.01246 0.01442
F11 -0.00330 -0.00047 -0.00004
F12 0.00025 -0.00136 0.00153
F13 0.04428 0.00303 0.00183
F14 -0.00093 0.00054 0.00056
F15 -0.00597 0.00154 0.00144
F16 -0.00125 0.00161 0.00005
F17 -0.00178 0.00041 -0.00071
F18 -0.00085 0.00039 0.00096
F19 -0.00297 -0.00379 -0.00388
F20 -0.00252 0.00609 0.00562
F21 -0.01498 -0.00208 -0.00178
F22 0.04816 0.01659 -0.00836
F23 0.00127 -0.00211 0.00170
F24 0.00369 -0.00116 -0.00110
F25 0.00115 0.00185 -0.00030
F26 0.00141 0.00274 -0.00081
F27 -0.00223 0.00053 0.00086
F28 0.00258 0.00122 0.00091
F29 0.04963 0.00914 0.01457
F30 -0.00402 -0.00357 -0.00162
F31 0.00234 0.00316 0.00053
F32 -0.00193 0.00076 -0.00070
F33 -0.00356 -0.00018 0.00217
F34 -0.00072 0.00050 -0.00046
F35 0.15917 -0.03349 0.00279
F36 -0.00254 -0.00283 -0.00216
Na1 -0.00105 0.00491 0.00387
Na2 -0.00135 -0.00063 -0.00136
Na3 -0.00255 -0.00219 0.00083
Na4 -0.00577 0.00684 0.00147
Si1 -0.53792 -0.01482 -0.00230
Mn1 0.00377 -0.00494 0.00261
Se1 0.00553 -0.00851 -0.00699
Pt1 -0.00090 0.00129 -0.00187
Pt2 -0.00250 0.00243 0.00600
Pb1 -0.00313 -0.00386 -0.00120
Pb2 0.09705 0.01511 -0.00318
Pb3 0.00917 -0.00579 -0.03069
Pb4 0.00322 0.00191 0.00950

Si1 moved by -0.01500 -0.00002 -0.00001
C1 -0.00767 -0.00560 0.00723
F1 0.00178 0.00136 0.00227
F2 -0.11732 0.00736 0.00704
F3 -0.00102 0.00045 -0.00105
F4 -0.00001 -0.00491 -0.00138
F5 0.00554 -0.00161 -0.00162
F6 0.00159 -0.00649 -0.00107
F7 0.00225 -0.00013 0.00038
F8 0.00240 0.00301 -0.00404
F9 -0.00280 0.00012 -0.00011
F10 -0.05059 -0.01981 -0.03547
F11 0.00408 0.00050 0.00068
F12 -0.00209 -0.00451 -0.00027
F13 -0.04899 -0.02292 0.01530
F14 -0.00044 0.00042 0.00011
F15 0.00488 -0.00043 -0.00197
F16 -0.00089 0.00109 -0.00018
F17 0.00204 0.00019 -0.00120
F18 -0.00278 0.00315 -0.00351
F19 0.00451 -0.00075 -0.00045
F20 0.00086 -0.00159 -0.00494
F21 0.01272 -0.00024 0.00217
F22 -0.04417 0.00315 -0.00635
F23 0.00035 -0.00107 -0.00010
F24 0.00333 0.00102 0.00112
F25 0.00075 0.00022 -0.00026
F26 0.00119 0.00296 0.00020
F27 0.00140 0.00201 0.00063
F28 -0.00089 0.00104 -0.00052
F29 -0.04611 -0.00549 -0.00012
F30 0.00334 0.00140 -0.00124
F31 0.00171 -0.00142 -0.00031
F32 0.00064 0.00094 0.00446
F33 -0.00061 -0.00311 0.00169
F34 -0.00026 0.00168 0.00008
F35 -0.15749 0.03439 -0.00424
F36 -0.00017 0.00067 -0.00344
Na1 -0.00012 -0.00634 -0.00428
Na2 -0.00066 -0.00023 0.00137
Na3 0.00214 0.00136 -0.00093
Na4 0.00042 0.00000 -0.00019
Si1 0.53108 0.01752 0.01028
Mn1 -0.00632 0.00124 -0.00098
Se1 -0.00219 0.00823 0.00725
Pt1 0.00043 -0.00209 0.00126
Pt2 0.00022 0.00125 -0.00213
Pb1 0.00192 0.00171 -0.00130
Pb2 -0.08767 -0.01212 0.00134
Pb3 -0.00334 0.00702 0.02788
Pb4 -0.00703 -0.00462 -0.00915

Si1 moved by -0.00401 0.01445 0.00000
C1 0.00350 0.00505 -0.00083
F1 0.00274 -0.00284 -0.00486
F2 -0.05668 0.04771 0.00370
F3 -0.00072 0.00238 0.00884
F4 0.00162 -0.00544 -0.00138
F5 -0.00017 -0.00348 -0.00221
F6 0.00553 -0.00690 0.00012
F7 0.00250 -0.00636 -0.00077
F8 -0.00131 -0.00050 0.00074
F9 -0.00414 0.00034 0.00275
F10 -0.00074 0.09200 0.07291
F11 0.00064 -0.00135 -0.00121
F12 -0.00073 -0.00373 -0.00097
F13 -0.00102 0.15190 -0.06114
F14 -0.00037 -0.00414 -0.00157
F15 0.00143 -0.00047 -0.00023
F16 -0.00094 0.00070 0.00038
F17 0.00196 -0.00321 0.00451
F18 -0.00327 0.00101 -0.00206
F19 0.00702 -0.00475 -0.00470
F20 0.00228 -0.00263 -0.00770
F21 0.00456 0.00060 0.00291
F22 0.00240 0.12920 -0.04224
F23 0.00321 -0.00061 0.00076
F24 0.00264 -0.00154 -0.00374
F25 0.00109 0.00330 0.00124
F26 0.00152 0.00180 -0.00134
F27 -0.00107 0.00087 0.00176
F28 0.00308 -0.00234 -0.00295
F29 -0.00252 0.07171 0.03631
F30 -0.00365 -0.00326 -0.00143
F31 0.00191 -0.01197 0.00353
F32 -0.00202 0.00206 -0.00190
F33 -0.00644 -0.00453 0.00841
F34 0.00091 -0.00848 0.00264
F35 -0.03573 0.05538 -0.00485
F36 -0.00119 -0.00409 -0.00340
Na1 0.00644 0.00944 0.00936
Na2 -0.00148 -0.00048 0.00201
Na3 -0.00479 0.01223 -0.01156
Na4 0.00107 0.02376 0.00595
Si1 0.12118 -0.56094 -0.00609
Mn1 -0.00681 0.02107 0.00073
Se1 -0.00545 0.02034 0.01072
Pt1 0.00307 0.00230 -0.01177
Pt2 -0.00095 0.00308 0.00996
Pb1 -0.01146 0.00961 -0.02818
Pb2 -0.02472 -0.01358 -0.00057
Pb3 -0.00756 -0.00702 0.01373
Pb4 0.00356 -0.00321 0.00564

Si1 moved by 0.00401 -0.01445 0.00000
C1 0.00389 -0.00819 0.00230
F1 0.00231 0.00306 0.00566
F2 0.04036 -0.04725 -0.00439
F3 0.00036 -0.00153 -0.01000
F4 -0.00357 0.00363 0.00422
F5 0.00066 0.00301 0.00155
F6 -0.00630 0.00500 0.00068
F7 0.00319 0.00734 0.00077
F8 -0.00055 0.00000 -0.00075
F9 -0.00127 -0.00136 -0.00125
F10 -0.00203 -0.09758 -0.08839
F11 0.00018 0.00139 0.00186
F12 -0.00112 -0.00217 0.00222
F13 -0.00125 -0.15741 0.06795
F14 -0.00101 0.00509 0.00225
F15 -0.00249 0.00160 -0.00033
F16 -0.00119 0.00199 -0.00049
F17 -0.00172 0.00385 -0.00646
F18 -0.00035 0.00254 -0.00052
F19 -0.00554 0.00018 0.00035
F20 -0.00389 0.00714 0.00833
F21 -0.00691 -0.00297 -0.00260
F22 -0.00007 -0.12363 0.03602
F23 -0.00162 -0.00259 0.00086
F24 0.00437 0.00138 0.00374
F25 0.00080 -0.00124 -0.00181
F26 0.00109 0.00390 0.00072
F27 0.00024 0.00169 -0.00030
F28 -0.00133 0.00457 0.00330
F29 0.00518 -0.07017 -0.02588
F30 0.00293 0.00100 -0.00144
F31 0.00215 0.01376 -0.00337
F32 0.00072 -0.00033 0.00576
F33 0.00232 0.00123 -0.00458
F34 -0.00192 0.01058 -0.00300
F35 0.06060 -0.05790 0.00244
F36 -0.00151 0.00200 -0.00220
Na1 -0.00748 -0.01085 -0.00966
Na2 -0.00053 -0.00037 -0.00201
Na3 0.00432 -0.01295 0.01131
Na4 -0.00654 -0.01722 -0.00475
Si1 -0.13441 0.56364 0.01332
Mn1 0.00437 -0.02465 0.00085
Se1 0.00867 -0.02073 -0.01034
Pt1 -0.00355 -0.00309 0.01115
Pt2 -0.00130 0.00059 -0.00621
Pb1 0.01033 -0.01178 0.02588
Pb2 0.03437 0.01681 -0.00140
Pb3 0.01342 0.00841 -0.01626
Pb4 -0.00741 0.00053 -0.00516

Si1 moved by -0.00371 -0.00653 0.01298
C1 -0.00226 -0.00908 -0.00057
F1 0.00300 -0.00287 -0.00393
F2 -0.03846 -0.01693 0.04508
F3 0.00053 0.00132 -0.01426
F4 0.00127 -0.00492 0.00093
F5 0.00352 -0.00616 -0.00468
F6 0.00171 -0.00524 0.00333
F7 0.00212 0.00423 0.00186
F8 0.00113 0.00090 -0.00041
F9 0.00054 0.00262 -0.00269
F10 -0.00051 0.02885 0.13523
F11 0.00187 0.00023 0.00164
F12 -0.00299 -0.00710 -0.00189
F13 -0.02534 -0.14218 0.12052
F14 -0.00067 0.00382 0.00169
F15 -0.00029 0.00114 -0.00008
F16 -0.00240 0.00264 -0.00203
F17 -0.00264 0.01150 -0.01397
F18 -0.00172 0.00512 -0.00545
F19 -0.00312 0.00152 0.00354
F20 -0.00071 0.00247 0.00379
F21 0.00346 -0.00173 0.00572
F22 -0.02090 -0.09133 0.07551
F23 -0.00338 -0.00119 -0.00003
F24 0.00239 -0.00259 -0.00424
F25 -0.00104 -0.00238 -0.00332
F26 0.00264 0.00507 -0.00209
F27 0.00221 0.00287 0.00138
F28 0.00189 -0.00016 -0.00056
F29 -0.00407 -0.00023 0.07574
F30 0.00198 0.00088 0.00037
F31 0.00253 0.00780 -0.00130
F32 -0.00291 -0.00025 -0.00308
F33 0.00379 0.00068 -0.00601
F34 0.00001 0.00426 0.00180
F35 -0.02387 -0.01421 0.03705
F36 -0.00088 0.00252 -0.00180
Na1 0.00225 0.00498 -0.00495
Na2 -0.00235 0.00099 0.00528
Na3 0.00554 -0.01305 0.00925
Na4 -0.00338 -0.00413 -0.01141
Si1 0.12683 0.24743 -0.51856
Mn1 -0.00220 -0.00983 -0.00895
Se1 -0.00244 -0.00038 -0.00136
Pt1 -0.00446 -0.00888 0.01682
Pt2 0.00324 0.00670 0.01200
Pb1 0.01441 -0.02070 0.03247
Pb2 -0.02166 0.00167 -0.01073
Pb3 -0.02323 0.01264 0.02414
Pb4 0.00897 0.00068 0.01315

Si1 moved by 0.00371 0.00653 -0.01298
C1 0.00974 0.00600 0.00212
F1 0.00205 0.00308 0.00467
F2 0.01984 0.01716 -0.04526
F3 -0.00088 -0.00048 0.01319
F4 -0.00321 0.00304 0.00195
F5 -0.00308 0.00574 0.00405
F6 -0.00241 0.00336 -0.00263
F7 0.00360 -0.00323 -0.00187
F8 -0.00301 -0.00141 0.00039
F9 -0.00592 -0.00360 0.00416
F10 -0.00189 -0.03109 -0.14994
F11 -0.00107 -0.00018 -0.00098
F12 0.00115 0.00123 0.00316
F13 0.02241 0.14057 -0.11399
F14 -0.00070 -0.00289 -0.00104
F15 -0.00081 0.00000 -0.00049
F16 0.00027 0.00005 0.00190
F17 0.00287 -0.01085 0.01199
F18 -0.00190 -0.00156 0.00290
F19 0.00465 -0.00609 -0.00786
F20 -0.00098 0.00211 -0.00301
F21 -0.00585 -0.00064 -0.00545
F22 0.02387 0.09649 -0.08274
F23 0.00497 -0.00201 0.00166
F24 0.00461 0.00243 0.00424
F25 0.00292 0.00444 0.00273
F26 -0.00002 0.00067 0.00148
F27 -0.00309 -0.00034 0.00005
F28 -0.00017 0.00242 0.00097
F29 0.00675 0.00120 -0.06492
F30 -0.00268 -0.00310 -0.00323
F31 0.00153 -0.00599 0.00152
F32 0.00159 0.00195 0.00692
F33 -0.00789 -0.00396 0.00987
F34 -0.00100 -0.00210 -0.00217
F35 0.05108 0.01224 -0.03990
F36 -0.00184 -0.00465 -0.00382
Na1 -0.00337 -0.00642 0.00453
Na2 0.00033 -0.00182 -0.00525
Na3 -0.00603 0.01237 -0.00941
Na4 -0.00199 0.01087 0.01262
Si1 -0.14054 -0.25122 0.52609
Mn1 -0.00034 0.00626 0.01059
Se1 0.00576 -0.00003 0.00149
Pt1 0.00395 0.00803 -0.01752
Pt2 -0.00548 -0.00302 -0.00817
Pb1 -0.01548 0.01840 -0.03483
Pb2 0.03114 0.00153 0.00866
Pb3 0.02936 -0.01156 -0.02679
Pb4 -0.01283 -0.00341 -0.01266

Mn1 moved by 0.01500 0.00002 0.00001
C1 0.01435 -0.01292 -0.00518
F1 -0.00325 0.00090 -0.00103
F2 -0.00777 0.00329 0.00206
F3 0.00015 0.00073 -0.00500
F4 -0.00112 -0.00472 0.00215
F5 0.00552 -0.00181 -0.00062
F6 0.07421 -0.03892 0.03285
F7 0.17832 0.07814 -0.00366
F8 -0.00208 0.00104 0.00058
F9 -0.00363 -0.00056 0.00106
F10 -0.00174 -0.00180 -0.00872
F11 -0.00617 0.00013 -0.00156
F12 -0.00235 -0.00342 -0.00056
F13 -0.00114 -0.00882 0.00865
F14 0.05676 -0.02032 -0.04003
F15 -0.00682 0.00237 0.00171
F16 -0.00136 0.00130 -0.00425
F17 0.00286 -0.00062 -0.00025
F18 -0.00388 0.00332 -0.00342
F19 0.05370 -0.01336 -0.03246
F20 -0.00373 0.00112 0.00606
F21 0.00456 -0.00606 0.00491
F22 -0.00089 0.01134 -0.00615
F23 0.00225 -0.00083 0.00159
F24 0.00207 0.00082 -0.00020
F25 0.00001 0.00126 0.00064
F26 0.00142 0.00217 -0.00135
F27 -0.00104 0.00328 0.00188
F28 0.00193 0.00046 0.00156
F29 -0.00131 0.00281 0.00683
F30 0.14892 0.05675 -0.01467
F31 -0.00214 -0.00231 0.00689
F32 0.00040 0.00014 -0.00110
F33 -0.00204 -0.00253 -0.00600
F34 0.08812 -0.07175 0.05597
F35 0.01168 -0.00154 -0.00144
F36 -0.00328 0.00434 -0.00109
Na1 -0.00225 -0.00509 0.00452
Na2 -0.00331 0.00103 -0.00372
Na3 -0.00685 0.01065 0.00946
Na4 0.02620 -0.00186 -0.00083
Si1 -0.00083 -0.00356 0.00124
Mn1 -0.60521 0.00585 -0.02590
Se1 0.01051 0.00782 -0.00876
Pt1 -0.00070 -0.00116 0.00830
Pt2 0.00534 0.00184 0.00721
Pb1 0.00164 -0.00444 -0.00929
Pb2 -0.01311 0.02071 0.01666
Pb3 -0.00213 -0.01859 0.01102
Pb4 -0.00086 0.00337 -0.00658

Mn1 moved by -0.01500 -0.00002 -0.00001
C1 -0.00699 0.00953 0.00658
F1 0.00830 -0.00069 0.00190
F2 -0.01069 -0.00294 -0.00253
F3 -0.00053 0.00012 0.00377
F4 -0.00085 0.00291 0.00071
F5 -0.00500 0.00138 -0.00004
F6 -0.07661 0.04043 -0.03472
F7 -0.18728 -0.08688 0.00353
F8 0.00023 -0.00151 -0.00061
F9 -0.00179 -0.00046 0.00042
F10 -0.00196 -0.00437 -0.01024
F11 0.00697 -0.00007 0.00221
F12 0.00049 -0.00248 0.00181
F13 -0.00315 -0.00917 0.00729
F14 -0.05868 0.02108 0.04026
F15 0.00572 -0.00120 -0.00225
F16 -0.00080 0.00140 0.00416
F17 -0.00258 0.00123 -0.00169
F18 0.00023 0.00024 0.00082
F19 -0.05195 0.00916 0.02861
F20 0.00206 0.00346 -0.00535
F21 -0.00690 0.00369 -0.00455
F22 0.00463 0.00671 -0.00768
F23 -0.00064 -0.00235 0.00004
F24 0.00494 -0.00098 0.00020
F25 0.00189 0.00082 -0.00120
F26 0.00119 0.00353 0.00075
F27 0.00023 -0.00069 -0.00038
F28 -0.00023 0.00179 -0.00117
F29 0.00454 0.00005 0.00644
F30 -0.13860 -0.05043 0.01131
F31 0.00622 0.00418 -0.00681
F32 -0.00172 0.00158 0.00496
F33 -0.00211 -0.00079 0.00975
F34 -0.08863 0.07057 -0.05382
F35 0.01483 -0.00047 -0.00105
F36 0.00058 -0.00628 -0.00447
Na1 0.00114 0.00367 -0.00495
Na2 0.00128 -0.00189 0.00378
Na3 0.00652 -0.01153 -0.00961
Na4 -0.03177 0.00874 0.00214
Si1 -0.01093 0.00516 0.00493
Mn1 0.60798 -0.00831 0.02825
Se1 -0.00720 -0.00835 0.00906
Pt1 0.00022 0.00034 -0.00886
Pt2 -0.00757 0.00181 -0.00351
Pb1 -0.00269 0.00225 0.00688
Pb2 0.02252 -0.01777 -0.01858
Pb3 0.00805 0.01979 -0.01355
Pb4 -0.00306 -0.00603 0.00698

Mn1 moved by -0.00401 0.01445 0.00000
C1 -0.00425 0.01711 0.00644
F1 0.00443 0.00308 0.00105
F2 -0.00363 -0.00764 -0.00187
F3 0.00057 -0.00239 -0.00311
F4 -0.00137 -0.00405 0.00207
F5 -0.00407 0.00111 0.00585
F6 -0.07619 0.11053 -0.06181
F7 0.02761 0.07167 0.00126
F8 -0.00007 -0.00421 0.00111
F9 -0.00161 -0.00205 -0.00173
F10 -0.00197 -0.00873 -0.01106
F11 0.00675 -0.00082 0.00421
F12 0.00101 -0.00079 0.00377
F13 -0.00255 -0.02229 0.01037
F14 -0.03510 0.08553 0.06836
F15 0.00263 -0.00269 -0.00200
F16 -0.00512 0.00477 -0.00297
F17 -0.00201 -0.00019 -0.00057
F18 -0.00073 0.00145 0.00206
F19 -0.03004 0.06824 0.05813
F20 -0.00145 0.00254 0.00378
F21 -0.00576 -0.00637 0.00252
F22 0.00388 0.00633 -0.00884
F23 -0.00036 -0.00188 -0.00250
F24 0.00259 0.00167 0.00107
F25 0.00215 0.00069 -0.00269
F26 0.00093 0.00469 0.00364
F27 -0.00026 -0.00243 -0.00115
F28 -0.00250 0.00106 0.00381
F29 0.00402 -0.00366 0.00583
F30 0.02849 0.06568 -0.00272
F31 0.00301 0.00620 0.00221
F32 0.00019 -0.00098 0.00019
F33 -0.00339 0.00222 -0.00072
F34 -0.09033 0.16512 -0.09258
F35 0.00762 -0.00515 -0.00008
F36 0.00096 -0.00850 -0.00531
Na1 -0.00152 0.00948 -0.01248
Na2 0.00013 -0.00509 0.00631
Na3 0.01137 0.01442 0.01251
Na4 -0.00835 -0.00764 0.00177
Si1 -0.01031 0.02390 0.00486
Mn1 0.16814 -0.62417 0.01421
Se1 0.00063 -0.00078 -0.00953
Pt1 -0.00026 -0.00286 0.00306
Pt2 -0.00202 -0.00419 0.00188
Pb1 -0.00728 -0.00132 0.01049
Pb2 0.02255 0.03119 0.01401
Pb3 -0.00026 0.03253 -0.02570
Pb4 0.00302 -0.00032 -0.00749

Mn1 moved by 0.00401 -0.01445 0.00000
C1 0.01182 -0.02028 -0.00506
F1 0.00063 -0.00286 -0.00033
F2 -0.01478 0.00795 0.00138
F3 -0.00095 0.00324 0.00192
F4 -0.00059 0.00219 0.00079
F5 0.00457 -0.00155 -0.00649
F6 0.06851 -0.10403 0.05506
F7 -0.02231 -0.07015 -0.00128
F8 -0.00182 0.00369 -0.00108
F9 -0.00382 0.00103 0.00322
F10 -0.00170 0.00259 -0.00793
F11 -0.00601 0.00087 -0.00359
F12 -0.00286 -0.00509 -0.00252
F13 -0.00170 0.00444 0.00556
F14 0.03502 -0.08625 -0.07267
F15 -0.00377 0.00383 0.00146
F16 0.00299 -0.00207 0.00284
F17 0.00229 0.00080 -0.00137
F18 -0.00292 0.00211 -0.00465
F19 0.03025 -0.07066 -0.05760
F20 -0.00023 0.00200 -0.00304
F21 0.00339 0.00397 -0.00211
F22 -0.00012 0.01180 -0.00500
F23 0.00198 -0.00130 0.00412
F24 0.00441 -0.00181 -0.00109
F25 -0.00025 0.00139 0.00213
F26 0.00167 0.00099 -0.00427
F27 -0.00061 0.00500 0.00263
F28 0.00427 0.00118 -0.00344
F29 -0.00077 0.00659 0.00747
F30 -0.02789 -0.06763 -0.00013
F31 0.00103 -0.00444 -0.00199
F32 -0.00149 0.00270 0.00360
F33 -0.00077 -0.00549 0.00460
F34 0.09729 -0.17415 0.10265
F35 0.01888 0.00316 -0.00240
F36 -0.00374 0.00642 -0.00028
Na1 0.00042 -0.01098 0.01222
Na2 -0.00214 0.00423 -0.00628
Na3 -0.01200 -0.01529 -0.01279
Na4 0.00294 0.01439 -0.00050
Si1 -0.00158 -0.02250 0.00136
Mn1 -0.17251 0.62218 -0.01541
Se1 0.00269 0.00044 0.00973
Pt1 -0.00018 0.00208 -0.00370
Pt2 -0.00021 0.00784 0.00199
Pb1 0.00619 -0.00091 -0.01294
Pb2 -0.01277 -0.02809 -0.01572
Pb3 0.00608 -0.03123 0.02299
Pb4 -0.00691 -0.00240 0.00789

Mn1 moved by -0.00371 -0.00653 0.01298
C1 -0.00045 -0.00231 -0.01095
F1 0.00366 -0.00163 -0.00201
F2 -0.01102 0.00219 0.00424
F3 -0.00042 0.00162 -0.00293
F4 -0.00140 0.00515 -0.00141
F5 0.00287 0.00715 -0.00784
F6 0.03764 -0.07125 0.07644
F7 -0.07885 -0.06131 0.03814
F8 -0.00180 -0.00079 0.00349
F9 -0.00316 -0.00421 -0.00186
F10 -0.00202 -0.00060 -0.00868
F11 -0.00257 0.00142 -0.00203
F12 -0.00229 -0.00345 -0.00234
F13 -0.00246 -0.00356 0.00976
F14 -0.04258 0.02736 0.12573
F15 0.00090 0.00108 0.00081
F16 -0.00611 0.00034 -0.00229
F17 -0.00036 0.00543 -0.00683
F18 -0.00234 0.00395 -0.00594
F19 -0.03411 0.00713 0.09451
F20 0.00038 0.00285 -0.00230
F21 0.00176 0.00477 0.00242
F22 0.00318 0.00714 -0.00412
F23 -0.00126 -0.00263 -0.00151
F24 0.00272 0.00152 -0.00271
F25 0.00028 -0.00299 -0.00270
F26 -0.00013 0.00150 -0.00653
F27 0.00339 0.00154 0.00438
F28 0.00591 0.00381 -0.00490
F29 -0.00013 0.00580 0.01095
F30 -0.06984 -0.04979 0.04181
F31 0.00509 0.00355 -0.00544
F32 -0.00063 0.00062 -0.00083
F33 -0.00372 -0.00468 0.00147
F34 0.06243 -0.13048 0.12161
F35 0.01135 0.00013 0.00125
F36 -0.00121 -0.00044 0.00006
Na1 0.00162 -0.01095 0.01034
Na2 -0.00188 0.00090 0.01422
Na3 0.00507 0.00192 -0.01069
Na4 -0.01052 0.01076 -0.00617
Si1 -0.00421 -0.00775 -0.00617
Mn1 0.12076 0.28475 -0.50333
Se1 -0.00343 -0.01236 0.01274
Pt1 0.00647 0.00397 0.00938
Pt2 0.00296 0.00382 0.00969
Pb1 -0.00689 0.00486 0.01748
Pb2 0.01745 0.00311 -0.02395
Pb3 0.00861 -0.02816 0.01602
Pb4 -0.00882 -0.01081 0.00951

Mn1 moved by 0.00371 0.00653 -0.01298
C1 0.00787 -0.00078 0.01240
F1 0.00136 0.00186 0.00274
F2 -0.00744 -0.00182 -0.00472
F3 0.00004 -0.00080 0.00171
F4 -0.00055 -0.00697 0.00429
F5 -0.00236 -0.00773 0.00725
F6 -0.04291 0.07461 -0.07905
F7 0.08162 0.06093 -0.03918
F8 -0.00007 0.00027 -0.00348
F9 -0.00228 0.00318 0.00335
F10 -0.00167 -0.00553 -0.01026
F11 0.00339 -0.00136 0.00270
F12 0.00045 -0.00243 0.00359
F13 -0.00182 -0.01439 0.00620
F14 0.04310 -0.03083 -0.13065
F15 -0.00200 0.00004 -0.00136
F16 0.00399 0.00239 0.00216
F17 0.00065 -0.00484 0.00488
F18 -0.00131 -0.00039 0.00334
F19 0.03426 -0.00826 -0.09453
F20 -0.00204 0.00172 0.00308
F21 -0.00410 -0.00718 -0.00209
F22 0.00055 0.01098 -0.00967
F23 0.00287 -0.00056 0.00314
F24 0.00426 -0.00166 0.00269
F25 0.00162 0.00507 0.00212
F26 0.00270 0.00417 0.00586
F27 -0.00423 0.00101 -0.00291
F28 -0.00404 -0.00152 0.00524
F29 0.00336 -0.00289 0.00230
F30 0.07254 0.04964 -0.04399
F31 -0.00098 -0.00177 0.00563
F32 -0.00068 0.00110 0.00466
F33 -0.00045 0.00137 0.00239
F34 -0.05720 0.12460 -0.11707
F35 0.01515 -0.00213 -0.00373
F36 -0.00152 -0.00167 -0.00566
Na1 -0.00267 0.00940 -0.01068
Na2 -0.00013 -0.00182 -0.01431
Na3 -0.00550 -0.00267 0.01062
Na4 0.00515 -0.00396 0.00740
Si1 -0.00756 0.00921 0.01232
Mn1 -0.12592 -0.28504 0.50507
Se1 0.00654 0.01189 -0.01255
Pt1 -0.00687 -0.00471 -0.00997
Pt2 -0.00519 -0.00018 -0.00585
Pb1 0.00577 -0.00698 -0.01989
Pb2 -0.00795 -0.00028 0.02198
Pb3 -0.00285 0.02949 -0.01851
Pb4 0.00500 0.00820 -0.00906

Se1 moved by 0.01500 0.00002 0.00001
C1 -0.00314 -0.00185 0.01744
F1 0.00101 0.00168 0.00278
F2 -0.01234 0.00025 0.00043
F3 -0.00137 -0.00045 0.00143
F4 0.04817 -0.01581 0.00576
F5 0.00517 -0.00235 -0.00969
F6 -0.00031 -0.00074 -0.00001
F7 0.00095 -0.00210 0.00237
F8 0.00211 0.00165 -0.00794
F9 -0.00287 -0.00088 0.00046
F10 -0.00559 0.00279 -0.00511
F11 0.11788 0.01551 0.05665
F12 -0.00316 -0.00734 0.00919
F13 -0.00351 -0.00850 0.00983
F14 -0.00138 0.00102 0.00042
F15 0.00431 -0.00016 -0.00259
F16 -0.00315 0.00249 -0.00058
F17 0.00157 -0.00500 -0.00570
F18 -0.00056 0.00478 0.00037
F19 -0.00072 -0.00448 -0.00053
F20 0.07028 -0.01546 -0.05611
F21 0.00139 -0.00225 -0.00226
F22 0.00218 0.01097 -0.00614
F23 -0.00153 -0.00120 0.00057
F24 -0.00599 0.00453 -0.00356
F25 -0.00221 -0.00334 -0.00141
F26 -0.00836 0.00140 0.00115
F27 -0.00201 0.00079 -0.00345
F28 0.16252 0.00244 -0.02068
F29 0.00056 0.00211 0.00620
F30 -0.00210 -0.00195 -0.00233
F31 0.04254 0.00984 0.00059
F32 -0.00275 -0.00509 0.00681
F33 -0.00264 0.00020 0.00349
F34 -0.00871 0.00353 -0.00099
F35 0.01515 0.00104 -0.00058
F36 -0.00059 -0.00205 -0.00540
Na1 0.04524 -0.00269 -0.00512
Na2 -0.00319 -0.00583 0.00357
Na3 -0.00016 -0.00046 -0.00207
Na4 -0.00553 0.00093 0.00175
Si1 -0.00208 -0.00550 -0.00370
Mn1 0.00755 -0.00039 -0.00179
Se1 -0.46614 0.00258 0.01424
Pt1 0.00920 -0.00695 -0.00580
Pt2 0.01559 0.00935 -0.00645
Pb1 -0.00706 0.01298 -0.00024
Pb2 0.00204 0.00636 0.00272
Pb3 -0.00635 0.00232 -0.00374
Pb4 0.01003 0.00128 0.01571

Se1 moved by -0.01500 -0.00002 -0.00001
C1 0.01067 -0.00123 -0.01599
F1 0.00405 -0.00145 -0.00206
F2 -0.00612 0.00012 -0.00090
F3 0.00099 0.00127 -0.00265
F4 -0.05018 0.01421 -0.00292
F5 -0.00457 0.00193 0.00905
F6 -0.00039 -0.00115 0.00075
F7 0.00484 0.00312 -0.00237
F8 -0.00401 -0.00218 0.00799
F9 -0.00256 -0.00018 0.00104
F10 0.00191 -0.00882 -0.01375
F11 -0.13073 -0.01691 -0.06131
F12 0.00123 0.00148 -0.00802
F13 -0.00075 -0.00947 0.00613
F14 0.00001 -0.00007 0.00026
F15 -0.00544 0.00129 0.00203
F16 0.00097 0.00022 0.00046
F17 -0.00128 0.00557 0.00375
F18 -0.00315 -0.00116 -0.00290
F19 0.00227 -0.00009 -0.00379
F20 -0.07271 0.02022 0.05742
F21 -0.00373 -0.00012 0.00259
F22 0.00157 0.00720 -0.00767
F23 0.00313 -0.00199 0.00103
F24 0.01286 -0.00459 0.00342
F25 0.00412 0.00546 0.00086
F26 0.01089 0.00416 -0.00185
F27 0.00114 0.00175 0.00491
F28 -0.14560 0.00145 0.02168
F29 0.00268 0.00078 0.00704
F30 0.00141 -0.00026 -0.00053
F31 -0.03845 -0.00799 -0.00023
F32 0.00144 0.00688 -0.00303
F33 -0.00153 -0.00350 0.00038
F34 0.00776 -0.00147 0.00074
F35 0.01138 -0.00309 -0.00191
F36 -0.00214 -0.00007 -0.00021
Na1 -0.04624 0.00119 0.00463
Na2 0.00108 0.00499 -0.00362
Na3 -0.00031 -0.00037 0.00198
Na4 0.00018 0.00582 -0.00042
Si1 -0.00980 0.00693 0.00980
Mn1 -0.01017 -0.00314 0.00330
Se1 0.46875 -0.00370 -0.00985
Pt1 -0.00953 0.00631 0.00522
Pt2 -0.01777 -0.00586 0.01039
Pb1 0.00576 -0.01532 -0.00230
Pb2 0.00762 -0.00323 -0.00457
Pb3 0.01232 -0.00105 0.00111
Pb4 -0.01395 -0.00394 -0.01516

Se1 moved by -0.00401 0.01445 0.00000
C1 0.00793 -0.00955 0.00373
F1 0.00163 0.00102 0.00522
F2 -0.00963 -0.00194 -0.00199
F3 0.00127 0.00119 -0.00477
F4 -0.02676 0.15345 0.00970
F5 0.00133 0.00965 0.00767
F6 -0.00060 -0.00168 0.00229
F7 -0.00080 0.00382 0.00389
F8 -0.00169 0.00183 -0.00117
F9 -0.00130 -0.00905 0.00033
F10 0.00333 -0.00948 -0.01574
F11 -0.01144 0.04095 -0.00525
F12 -0.00500 -0.00005 0.00260
F13 -0.00051 -0.00888 0.00466
F14 -0.00150 0.00129 0.00491
F15 -0.00266 0.00154 -0.00083
F16 -0.00341 -0.00150 0.00328
F17 -0.00388 0.00601 -0.00758
F18 0.00237 0.00213 -0.00718
F19 -0.00587 -0.00675 0.00204
F20 -0.03656 0.07776 0.08553
F21 -0.00259 -0.00085 -0.00263
F22 0.00312 -0.00414 -0.00279
F23 0.00061 -0.00565 0.00220
F24 0.00666 0.00138 0.00184
F25 -0.00156 -0.00898 -0.00571
F26 0.00306 0.00346 -0.00209
F27 -0.00094 0.00219 -0.00003
F28 -0.04347 0.04247 0.00289
F29 0.00295 -0.00131 0.00607
F30 -0.00012 -0.00496 -0.00157
F31 -0.01221 0.02563 -0.04066
F32 -0.00744 -0.00137 0.00475
F33 0.00400 -0.00810 0.00072
F34 0.00106 0.00160 0.00092
F35 0.01598 -0.00662 -0.00503
F36 -0.00177 0.00295 -0.00203
Na1 -0.01111 -0.00611 0.00101
Na2 -0.00851 0.01041 -0.01950
Na3 -0.00103 -0.00071 0.00122
Na4 -0.00498 0.01052 -0.01601
Si1 -0.01497 0.02072 0.01150
Mn1 0.00416 -0.00069 -0.00900
Se1 0.12961 -0.39292 -0.05686
Pt1 -0.01452 0.01378 0.00735
Pt2 0.00880 0.00671 -0.00947
Pb1 0.02227 0.04038 0.02877
Pb2 0.01460 0.02609 0.00779
Pb3 0.00702 -0.00731 0.00447
Pb4 -0.00498 -0.01036 0.00050

Se1 moved by 0.00401 -0.01445 0.00000
C1 -0.00044 0.00643 -0.00210
F1 0.00342 -0.00081 -0.00449
F2 -0.00882 0.00228 0.00155
F3 -0.00162 -0.00034 0.00352
F4 0.02584 -0.17044 -0.00468
F5 -0.00083 -0.01015 -0.00827
F6 -0.00012 -0.00018 -0.00156
F7 0.00653 -0.00276 -0.00388
F8 -0.00018 -0.00234 0.00111
F9 -0.00409 0.00812 0.00115
F10 -0.00711 0.00333 -0.00314
F11 0.01233 -0.04087 0.00602
F12 0.00315 -0.00589 -0.00130
F13 -0.00378 -0.00914 0.01131
F14 0.00012 -0.00033 -0.00427
F15 0.00157 -0.00041 0.00025
F16 0.00131 0.00420 -0.00343
F17 0.00411 -0.00534 0.00564
F18 -0.00610 0.00164 0.00464
F19 0.00741 0.00226 -0.00632
F20 0.03498 -0.07263 -0.08641
F21 0.00023 -0.00152 0.00303
F22 0.00060 0.02226 -0.01100
F23 0.00100 0.00247 -0.00060
F24 0.00033 -0.00157 -0.00184
F25 0.00342 0.01100 0.00512
F26 -0.00041 0.00233 0.00150
F27 0.00006 0.00036 0.00146
F28 0.04513 -0.03992 -0.00247
F29 0.00028 0.00420 0.00722
F30 -0.00054 0.00280 -0.00127
F31 0.01643 -0.01802 0.03779
F32 0.00620 0.00306 -0.00095
F33 -0.00810 0.00479 0.00310
F34 -0.00206 0.00063 -0.00134
F35 0.01047 0.00463 0.00261
F36 -0.00095 -0.00505 -0.00360
Na1 0.01004 0.00477 -0.00143
Na2 0.00657 -0.01135 0.01975
Na3 0.00056 -0.00012 -0.00128
Na4 -0.00040 -0.00370 0.01716
Si1 0.00329 -0.01920 -0.00548
Mn1 -0.00671 -0.00305 0.01064
Se1 -0.12759 0.40047 0.05916
Pt1 0.01382 -0.01459 -0.00788
Pt2 -0.01107 -0.00292 0.01334
Pb1 -0.02322 -0.04243 -0.03110
Pb2 -0.00511 -0.02310 -0.00977
Pb3 -0.00105 0.00849 -0.00708
Pb4 0.00103 0.00765 -0.00019

Se1 moved by -0.00371 -0.00653 0.01298
C1 0.01289 0.00566 0.01171
F1 0.00370 0.00022 -0.00573
F2 -0.00694 -0.00001 -0.00104
F3 -0.00064 -0.00118 0.00059
F4 -0.00495 -0.05384 0.02820
F5 -0.00466 -0.00952 -0.01106
F6 -0.00118 0.00373 -0.00466
F7 0.01337 0.00662 -0.00565
F8 -0.00353 -0.00128 -0.00105
F9 -0.00409 0.00444 0.00092
F10 -0.00160 -0.00307 -0.00496
F11 0.02602 -0.01423 0.04720
F12 0.00644 0.00022 -0.00516
F13 -0.00030 -0.01289 0.00790
F14 0.00048 0.00058 -0.00511
F15 -0.00214 -0.00036 -0.00211
F16 0.00049 0.00452 -0.00386
F17 0.00080 -0.00566 0.00306
F18 -0.00421 0.00016 0.00388
F19 0.00486 0.00216 -0.00345
F20 -0.06100 0.04087 0.24608
F21 -0.00246 -0.00298 -0.00189
F22 0.00212 0.01446 -0.00821
F23 0.00463 -0.00092 0.00161
F24 0.00311 -0.00165 -0.00027
F25 0.00569 0.01295 0.00332
F26 0.00297 0.00220 0.00091
F27 -0.00338 -0.00068 -0.00266
F28 -0.06741 -0.02092 0.03779
F29 0.00207 0.00092 0.00279
F30 0.00237 0.00410 -0.00147
F31 -0.00360 -0.04322 0.08029
F32 0.00473 0.00426 0.00063
F33 -0.00569 0.00115 0.00458
F34 0.00094 0.00169 -0.00040
F35 0.01252 -0.00446 0.00040
F36 -0.00316 -0.00451 -0.00559
Na1 -0.00875 0.00184 -0.00480
Na2 0.00644 -0.01125 0.01487
Na3 -0.00222 -0.00068 0.00655
Na4 0.00012 -0.00626 0.01263
Si1 -0.00939 0.00185 0.00252
Mn1 -0.01456 -0.01360 0.01122
Se1 0.12404 0.13094 -0.43342
Pt1 -0.00082 -0.00127 -0.00744
Pt2 -0.01731 -0.01391 0.01315
Pb1 -0.01254 -0.02605 -0.02876
Pb2 0.00274 -0.00876 -0.01167
Pb3 0.00025 0.01025 0.01441
Pb4 0.00269 0.00737 0.00316

Se1 moved by 0.00371 0.00653 -0.01298
C1 -0.00552 -0.00892 -0.01018
F1 0.00136 0.00001 0.00653
F2 -0.01151 0.00035 0.00052
F3 0.00027 0.00201 -0.00179
F4 0.00342 0.04735 -0.02469
F5 0.00510 0.00896 0.01039
F6 0.00045 -0.00562 0.00537
F7 -0.00785 -0.00571 0.00576
F8 0.00169 0.00080 0.00099
F9 -0.00130 -0.00546 0.00059
F10 -0.00207 -0.00314 -0.01406
F11 -0.02499 0.01441 -0.04596
F12 -0.00825 -0.00611 0.00644
F13 -0.00398 -0.00507 0.00801
F14 -0.00187 0.00037 0.00578
F15 0.00107 0.00152 0.00153
F16 -0.00261 -0.00182 0.00376
F17 -0.00055 0.00628 -0.00497
F18 0.00064 0.00334 -0.00649
F19 -0.00335 -0.00676 -0.00089
F20 0.06303 -0.04299 -0.26213
F21 0.00008 0.00061 0.00219
F22 0.00162 0.00360 -0.00561
F23 -0.00306 -0.00227 0.00000
F24 0.00393 0.00148 0.00031
F25 -0.00377 -0.01085 -0.00389
F26 -0.00037 0.00355 -0.00148
F27 0.00253 0.00324 0.00411
F28 0.06954 0.02331 -0.03676
F29 0.00118 0.00194 0.01044
F30 -0.00309 -0.00636 -0.00142
F31 0.00784 0.05035 -0.08279
F32 -0.00605 -0.00255 0.00328
F33 0.00157 -0.00445 -0.00073
F34 -0.00198 0.00052 -0.00002
F35 0.01398 0.00241 -0.00293
F36 0.00047 0.00247 0.00000
Na1 0.00769 -0.00326 0.00441
Na2 -0.00843 0.01029 -0.01494
Na3 0.00179 -0.00017 -0.00668
Na4 -0.00555 0.01319 -0.01148
Si1 -0.00243 -0.00022 0.00381
Mn1 0.01227 0.01006 -0.00955
Se1 -0.12577 -0.12559 0.45111
Pt1 0.00034 0.00043 0.00680
Pt2 0.01493 0.01739 -0.00946
Pb1 0.01145 0.02390 0.02647
Pb2 0.00693 0.01201 0.00993
Pb3 0.00567 -0.00884 -0.01685
Pb4 -0.00653 -0.00999 -0.00282

Pt1 moved by 0.01500 0.00002 0.00001
C1 0.00983 -0.00157 0.00284
F1 0.00265 -0.00015 0.00183
F2 -0.00909 -0.00010 -0.00139
F3 0.06542 0.00592 -0.03990
F4 -0.00073 0.00187 0.00192
F5 -0.00456 -0.00104 -0.00122
F6 -0.00172 0.00313 -0.00247
F7 0.00247 0.00068 0.00018
F8 -0.00162 0.00004 -0.00060
F9 0.11887 0.09528 0.01844
F10 -0.00252 -0.00413 -0.00892
F11 0.00399 0.00128 0.00089
F12 0.00175 -0.00091 0.00111
F13 -0.00148 -0.00962 0.00982
F14 0.00027 -0.00066 -0.00237
F15 -0.00313 0.00101 0.00023
F16 0.00067 0.00461 0.00126
F17 -0.01133 -0.00020 -0.00176
F18 0.21584 -0.09829 0.02687
F19 -0.00066 -0.00303 -0.00722
F20 -0.00159 0.00330 0.00224
F21 -0.00725 -0.00048 -0.00094
F22 0.00155 0.00849 -0.00575
F23 0.19661 -0.09960 0.02095
F24 0.00208 -0.00221 0.00030
F25 -0.00204 0.00139 -0.00067
F26 0.12410 0.10363 0.02104
F27 -0.00291 0.00080 -0.00105
F28 -0.00754 -0.00007 -0.00047
F29 0.00397 0.00121 0.00756
F30 0.00088 -0.00152 0.00073
F31 -0.00221 0.00280 0.00216
F32 -0.00217 0.00554 0.00181
F33 0.06338 0.00036 -0.04586
F34 -0.00092 0.00208 -0.00287
F35 0.01548 -0.00074 -0.00091
F36 -0.00205 -0.00134 -0.00311
Na1 -0.00021 0.00381 0.00356
Na2 -0.00175 0.00557 0.00279
Na3 -0.00261 -0.00232 -0.00225
Na4 -0.00245 0.00374 -0.00136
Si1 -0.00656 0.00403 -0.00033
Mn1 -0.00173 -0.00200 0.00828
Se1 0.01103 -0.01228 -0.00392
Pt1 -0.84236 -0.02076 -0.01167
Pt2 0.00068 -0.00292 -0.00204
Pb1 0.06570 0.00873 -0.00086
Pb2 -0.00410 -0.00201 0.01070
Pb3 0.00941 -0.01084 0.01593
Pb4 0.01065 0.00947 -0.01359

Pt1 moved by -0.01500 -0.00002 -0.00001
C1 -0.00240 -0.00152 -0.00133
F1 0.00240 0.00038 -0.00108
F2 -0.00934 0.00044 0.00093
F3 -0.06533 -0.00511 0.03909
F4 -0.00123 -0.00375 0.00095
F5 0.00508 0.00062 0.00059
F6 0.00102 -0.00504 0.00322
F7 0.00326 0.00034 -0.00018
F8 -0.00024 -0.00056 0.00059
F9 -0.12029 -0.08881 -0.01548
F10 -0.00117 -0.00205 -0.01004
F11 -0.00322 -0.00123 -0.00025
F12 -0.00360 -0.00498 0.00015
F13 -0.00279 -0.00835 0.00612
F14 -0.00165 0.00162 0.00305
F15 0.00205 0.00012 -0.00080
F16 -0.00281 -0.00194 -0.00138
F17 0.01178 0.00088 -0.00019
F18 -0.20310 0.09077 -0.02572
F19 0.00222 -0.00150 0.00298
F20 -0.00008 0.00126 -0.00152
F21 0.00491 -0.00188 0.00131
F22 0.00218 0.00957 -0.00803
F23 -0.21093 0.10789 -0.02276
F24 0.00493 0.00205 -0.00029
F25 0.00393 0.00067 0.00010
F26 -0.12446 -0.10545 -0.02280
F27 0.00205 0.00174 0.00249
F28 0.00926 0.00232 0.00085
F29 -0.00073 0.00167 0.00571
F30 -0.00159 -0.00069 -0.00358
F31 0.00621 -0.00093 -0.00200
F32 0.00086 -0.00379 0.00201
F33 -0.06833 -0.00363 0.04970
F34 -0.00007 0.00009 0.00250
F35 0.01099 -0.00129 -0.00157
F36 -0.00066 -0.00078 -0.00250
Na1 -0.00091 -0.00523 -0.00395
Na2 -0.00024 -0.00643 -0.00279
Na3 0.00217 0.00151 0.00217
Na4 -0.00292 0.00304 0.00260
Si1 -0.00522 -0.00246 0.00650
Mn1 -0.00082 -0.00166 -0.00673
Se1 -0.00772 0.01187 0.00421
Pt1 0.84042 0.01942 0.00999
Pt2 -0.00294 0.00658 0.00582
Pb1 -0.06660 -0.01079 -0.00149
Pb2 0.01365 0.00512 -0.01260
Pb3 -0.00348 0.01211 -0.01863
Pb4 -0.01454 -0.01226 0.01397

Pt1 moved by -0.00401 0.01445 0.00000
C1 0.00378 -0.00221 0.00333
F1 0.00350 -0.00187 -0.00121
F2 -0.00795 -0.00035 0.00276
F3 -0.01274 0.05761 -0.01056
F4 -0.00008 -0.01129 0.00307
F5 -0.00029 -0.00320 -0.00115
F6 0.00058 -0.00462 0.00280
F7 0.00321 0.00071 -0.00072
F8 -0.00082 0.00003 -0.00097
F9 0.06421 0.16923 0.02131
F10 -0.00241 -0.00467 -0.00854
F11 0.00419 -0.00354 -0.00153
F12 -0.00303 -0.01174 0.00154
F13 -0.00230 -0.00959 0.00922
F14 -0.00057 -0.00085 -0.00265
F15 -0.00042 0.00076 -0.00068
F16 0.00511 -0.00589 -0.00188
F17 0.00314 0.00629 -0.00272
F18 -0.14541 0.13908 -0.02737
F19 0.00112 0.00087 0.00114
F20 -0.00009 0.00082 -0.00212
F21 -0.00075 -0.00058 0.00988
F22 0.00099 0.00766 -0.00408
F23 -0.15643 0.14615 -0.02376
F24 0.00650 -0.00498 0.00122
F25 -0.00193 -0.00338 -0.00046
F26 0.06923 0.18109 0.02692
F27 -0.00081 0.00146 0.00011
F28 -0.00169 -0.00083 -0.00113
F29 0.00140 0.00193 0.01020
F30 0.00020 -0.00027 0.00012
F31 0.00598 0.00466 -0.00126
F32 0.00073 -0.00244 0.00131
F33 -0.01668 0.05457 -0.01022
F34 -0.00142 0.00276 -0.00340
F35 0.01078 -0.00204 0.00050
F36 -0.00138 -0.00098 -0.00317
Na1 0.00101 0.00649 0.00323
Na2 0.00046 0.01037 0.00307
Na3 -0.00092 -0.00223 0.00605
Na4 -0.00201 0.00255 0.00038
Si1 -0.00408 0.00305 -0.00336
Mn1 -0.00188 -0.00443 0.00209
Se1 -0.00718 0.01549 0.00465
Pt1 0.20725 -0.74760 0.05420
Pt2 -0.00582 0.02059 0.00268
Pb1 -0.02229 -0.03000 -0.00046
Pb2 0.00372 0.00945 -0.02483
Pb3 -0.00449 0.00996 -0.01870
Pb4 0.00874 0.00591 -0.01490

Pt1 moved by 0.00401 -0.01445 0.00000
C1 0.00364 -0.00088 -0.00190
F1 0.00156 0.00209 0.00194
F2 -0.01042 0.00069 -0.00323
F3 0.01234 -0.05650 0.00890
F4 -0.00188 0.00936 -0.00019
F5 0.00079 0.00276 0.00052
F6 -0.00128 0.00273 -0.00206
F7 0.00251 0.00030 0.00071
F8 -0.00105 -0.00057 0.00098
F9 -0.06267 -0.16346 -0.01818
F10 -0.00127 -0.00149 -0.01042
F11 -0.00350 0.00361 0.00220
F12 0.00119 0.00596 -0.00032
F13 -0.00197 -0.00840 0.00675
F14 -0.00081 0.00179 0.00330
F15 -0.00067 0.00037 0.00013
F16 -0.00719 0.00852 0.00170
F17 -0.00284 -0.00571 0.00085
F18 0.15449 -0.14091 0.02735
F19 0.00045 -0.00539 -0.00550
F20 -0.00160 0.00373 0.00287
F21 -0.00161 -0.00179 -0.00946
F22 0.00275 0.01046 -0.00974
F23 0.14438 -0.14311 0.02276
F24 0.00053 0.00481 -0.00122
F25 0.00384 0.00550 -0.00008
F26 -0.07446 -0.18409 -0.02919
F27 -0.00003 0.00109 0.00136
F28 0.00337 0.00307 0.00152
F29 0.00185 0.00095 0.00308
F30 -0.00092 -0.00193 -0.00300
F31 -0.00197 -0.00291 0.00143
F32 -0.00201 0.00420 0.00251
F33 0.01245 -0.05815 0.01480
F34 0.00044 -0.00061 0.00304
F35 0.01567 0.00002 -0.00297
F36 -0.00133 -0.00113 -0.00244
Na1 -0.00217 -0.00792 -0.00364
Na2 -0.00241 -0.01120 -0.00304
Na3 0.00049 0.00138 -0.00614
Na4 -0.00337 0.00424 0.00089
Si1 -0.00770 -0.00151 0.00954
Mn1 -0.00068 0.00082 -0.00046
Se1 0.01066 -0.01580 -0.00444
Pt1 -0.20586 0.74780 -0.05495
Pt2 0.00344 -0.01698 0.00111
Pb1 0.02121 0.02778 -0.00186
Pb2 0.00580 -0.00645 0.02281
Pb3 0.01048 -0.00864 0.01606
Pb4 -0.01269 -0.00855 0.01523

Pt1 moved by -0.00371 -0.00653 0.01298
C1 -0.00019 0.00265 0.00791
F1 0.00147 0.00210 0.00056
F2 -0.01453 0.00265 -0.00476
F3 -0.05304 -0.04685 0.25982
F4 -0.00090 0.00247 0.00152
F5 0.00460 0.00416 0.00222
F6 -0.00213 0.00293 -0.00378
F7 0.00120 -0.00183 -0.00158
F8 -0.00006 0.00062 -0.00260
F9 -0.05937 -0.08561 0.04070
F10 -0.00109 -0.00029 -0.01073
F11 0.00081 -0.00052 0.00211
F12 -0.00043 0.00184 0.00100
F13 -0.00299 -0.00480 0.00012
F14 -0.00102 -0.00189 -0.00207
F15 0.00289 -0.00061 -0.00214
F16 -0.00190 0.00004 0.00172
F17 0.00488 -0.00356 0.00341
F18 0.00883 -0.04212 0.05136
F19 -0.00188 -0.00472 -0.00602
F20 -0.00051 0.00196 0.00084
F21 -0.00034 -0.00119 -0.01260
F22 0.00607 0.01429 -0.01095
F23 0.01321 -0.04515 0.05477
F24 0.00308 0.00340 0.00141
F25 0.00312 0.00439 0.00136
F26 -0.06123 -0.09273 0.03521
F27 -0.00080 0.00044 -0.00113
F28 0.00574 0.00193 0.00175
F29 0.00076 0.00278 0.00007
F30 -0.00479 -0.00302 -0.00805
F31 0.00518 -0.00662 0.00391
F32 -0.00174 0.00176 0.00512
F33 -0.06031 -0.04549 0.26760
F34 -0.00221 -0.00097 -0.00119
F35 0.01722 0.00150 -0.00480
F36 -0.00093 -0.00380 -0.00430
Na1 -0.00029 -0.00356 -0.00360
Na2 -0.00093 -0.00579 -0.00272
Na3 -0.00081 0.01059 0.00890
Na4 -0.00652 0.00469 0.00697
Si1 -0.00781 -0.01208 0.01866
Mn1 0.00661 0.00452 0.01182
Se1 -0.00255 0.00270 -0.00618
Pt1 0.20772 0.39050 -0.73150
Pt2 -0.00228 -0.00609 -0.00119
Pb1 -0.01185 0.01037 -0.01436
Pb2 0.02202 -0.02313 0.02504
Pb3 0.01386 -0.00951 0.00906
Pb4 -0.02387 -0.02338 0.01128

Pt1 moved by 0.00371 0.00653 -0.01298
C1 0.00764 -0.00573 -0.00642
F1 0.00358 -0.00186 0.00018
F2 -0.00390 -0.00231 0.00426
F3 0.04823 0.04562 -0.23749
F4 -0.00106 -0.00434 0.00135
F5 -0.00410 -0.00457 -0.00284
F6 0.00141 -0.00476 0.00448
F7 0.00452 0.00284 0.00157
F8 -0.00181 -0.00114 0.00260
F9 0.05570 0.08689 -0.03779
F10 -0.00260 -0.00588 -0.00821
F11 -0.00001 0.00056 -0.00146
F12 -0.00142 -0.00769 0.00027
F13 -0.00127 -0.01322 0.01589
F14 -0.00036 0.00285 0.00274
F15 -0.00398 0.00174 0.00159
F16 -0.00024 0.00266 -0.00185
F17 -0.00456 0.00420 -0.00534
F18 -0.01250 0.04585 -0.05432
F19 0.00342 0.00020 0.00173
F20 -0.00117 0.00261 -0.00008
F21 -0.00201 -0.00119 0.01295
F22 -0.00232 0.00382 -0.00282
F23 -0.01173 0.04168 -0.05271
F24 0.00393 -0.00356 -0.00140
F25 -0.00121 -0.00233 -0.00193
F26 0.06207 0.09571 -0.03731
F27 -0.00006 0.00209 0.00258
F28 -0.00402 0.00032 -0.00136
F29 0.00249 0.00007 0.01318
F30 0.00402 0.00080 0.00511
F31 -0.00116 0.00845 -0.00367
F32 0.00044 -0.00004 -0.00130
F33 0.06043 0.04494 -0.28976
F34 0.00121 0.00314 0.00082
F35 0.00922 -0.00353 0.00233
F36 -0.00179 0.00168 -0.00131
Na1 -0.00083 0.00213 0.00320
Na2 -0.00108 0.00495 0.00274
Na3 0.00036 -0.01146 -0.00897
Na4 0.00110 0.00210 -0.00568
Si1 -0.00398 0.01369 -0.01253
Mn1 -0.00908 -0.00816 -0.01021
Se1 0.00586 -0.00312 0.00635
Pt1 -0.20793 -0.39141 0.73328
Pt2 0.00003 0.00973 0.00500
Pb1 0.01078 -0.01256 0.01201
Pb2 -0.01233 0.02611 -0.02708
Pb3 -0.00792 0.01074 -0.01163
Pb4 0.01993 0.02066 -0.01080

Pt2 moved by 0.01500 0.00002 0.00001
C1 0.00162 0.00407 -0.00464
F1 0.07159 -0.01519 -0.04917
F2 -0.00706 -0.00011 -0.00092
F3 0.00077 0.00368 -0.00029
F4 -0.00524 -0.00771 0.00554
F5 -0.00879 -0.00013 0.00102
F6 -0.00242 -0.00151 -0.00319
F7 0.00179 -0.00063 -0.00277
F8 -0.00089 -0.00163 0.00158
F9 -0.00641 0.00067 0.00183
F10 -0.00135 -0.00490 -0.01452
F11 -0.00179 -0.00160 0.00159
F12 0.10894 0.09288 -0.00581
F13 -0.00211 -0.00764 0.00626
F14 -0.00563 -0.00081 -0.00207
F15 0.00133 -0.00014 0.00022
F16 0.21997 -0.09174 0.06104
F17 -0.00287 0.00007 -0.00138
F18 -0.00412 0.00010 -0.00063
F19 0.00187 -0.00305 -0.00461
F20 -0.00189 0.00125 0.00148
F21 -0.00767 -0.00116 0.00245
F22 0.00152 0.00930 -0.00816
F23 0.00267 0.00205 0.00269
F24 0.20414 -0.07111 0.05643
F25 0.11980 0.08989 -0.01332
F26 0.00387 0.00491 -0.00058
F27 -0.00036 -0.00004 0.00263
F28 -0.00923 0.00245 -0.00219
F29 0.00363 0.00285 0.00774
F30 -0.00243 -0.00190 -0.00099
F31 -0.00024 -0.00536 0.00042
F32 0.06097 -0.00900 -0.04337
F33 -0.00248 -0.00171 0.00259
F34 -0.00140 0.00245 -0.00149
F35 0.01141 -0.00097 -0.00121
F36 -0.00127 -0.00299 -0.00203
Na1 -0.00520 -0.00463 0.00766
Na2 0.02549 0.00195 -0.00197
Na3 0.00202 -0.00749 0.00709
Na4 -0.00405 0.00395 -0.00058
Si1 -0.00725 0.00057 0.00763
Mn1 0.00518 -0.00098 0.00781
Se1 0.01836 0.01483 -0.00629
Pt1 0.00158 -0.00469 -0.00328
Pt2 -0.80310 0.01165 -0.01003
Pb1 0.00036 0.01233 0.01177
Pb2 0.00719 0.00034 -0.00635
Pb3 0.01407 0.01041 0.00617
Pb4 0.00503 -0.02385 -0.01182

Pt2 moved by -0.01500 -0.00002 -0.00001
C1 0.00581 -0.00722 0.00608
F1 -0.06623 0.01572 0.05099
F2 -0.01138 0.00045 0.00046
F3 -0.00114 -0.00286 -0.00094
F4 0.00324 0.00572 -0.00260
F5 0.00920 -0.00037 -0.00165
F6 0.00169 -0.00040 0.00390
F7 0.00394 0.00165 0.00276
F8 -0.00097 0.00111 -0.00157
F9 0.00101 -0.00165 -0.00036
F10 -0.00231 -0.00125 -0.00437
F11 0.00258 0.00162 -0.00093
F12 -0.10894 -0.09262 0.00698
F13 -0.00217 -0.01035 0.00970
F14 0.00431 0.00179 0.00274
F15 -0.00243 0.00128 -0.00077
F16 -0.20762 0.08442 -0.05452
F17 0.00313 0.00053 -0.00057
F18 0.00048 0.00348 -0.00195
F19 -0.00031 -0.00148 0.00028
F20 0.00020 0.00330 -0.00072
F21 0.00533 -0.00121 -0.00206
F22 0.00221 0.00882 -0.00565
F23 -0.00106 -0.00521 -0.00108
F24 -0.21186 0.08084 -0.06235
F25 -0.12138 -0.09528 0.01319
F26 -0.00125 0.00081 -0.00003
F27 -0.00049 0.00259 -0.00114
F28 0.01091 -0.00019 0.00257
F29 -0.00038 0.00004 0.00553
F30 0.00173 -0.00031 -0.00188
F31 0.00428 0.00712 -0.00020
F32 -0.06314 0.01074 0.04706
F33 -0.00168 -0.00157 0.00127
F34 0.00040 -0.00029 0.00112
F35 0.01508 -0.00104 -0.00126
F36 -0.00145 0.00091 -0.00358
Na1 0.00407 0.00323 -0.00807
Na2 -0.02754 -0.00283 0.00200
Na3 -0.00246 0.00668 -0.00722
Na4 -0.00134 0.00283 0.00189
Si1 -0.00453 0.00094 -0.00152
Mn1 -0.00771 -0.00267 -0.00617
Se1 -0.01498 -0.01503 0.00644
Pt1 -0.00203 0.00386 0.00269
Pt2 0.80337 -0.00694 0.01183
Pb1 -0.00149 -0.01452 -0.01407
Pb2 0.00236 0.00269 0.00440
Pb3 -0.00819 -0.00908 -0.00882
Pb4 -0.00891 0.02119 0.01214

Pt2 moved by -0.00401 0.01445 0.00000
C1 0.00834 0.00007 -0.01008
F1 -0.03049 0.06860 0.06341
F2 -0.01036 0.00000 -0.00307
F3 -0.00072 -0.00469 0.00027
F4 0.00007 0.00368 0.00160
F5 0.00250 -0.00121 -0.00233
F6 -0.00227 0.00275 -0.00207
F7 0.00384 0.00231 0.00228
F8 -0.00180 -0.00146 0.00298
F9 -0.00538 -0.00610 -0.00155
F10 -0.00280 -0.00092 -0.00830
F11 -0.00129 0.00025 0.00371
F12 0.06009 0.17609 -0.00680
F13 -0.00198 -0.01109 0.00844
F14 0.00213 0.00343 0.00556
F15 -0.00336 -0.00019 0.00251
F16 -0.14093 0.12930 -0.04839
F17 0.00504 -0.01025 0.00647
F18 0.00112 -0.00389 0.00136
F19 0.00140 -0.00254 -0.00389
F20 -0.00120 0.00291 0.00292
F21 0.00034 -0.00203 -0.00831
F22 0.00139 0.01077 -0.00981
F23 0.00693 -0.00810 -0.00211
F24 -0.14102 0.12405 -0.04995
F25 0.06371 0.16615 -0.01475
F26 -0.00116 -0.00600 0.00096
F27 -0.00082 -0.00033 0.00328
F28 0.00314 -0.00082 0.00228
F29 0.00057 -0.00027 0.00225
F30 0.00186 -0.00009 -0.00288
F31 0.00005 -0.00690 -0.00018
F32 -0.02519 0.06657 0.05792
F33 -0.00190 -0.00197 0.00139
F34 -0.00035 0.00060 0.00099
F35 0.01454 -0.00097 -0.00239
F36 -0.00162 0.00069 -0.00103
Na1 -0.00089 0.00107 -0.01171
Na2 -0.01071 -0.01122 0.00287
Na3 -0.00430 0.00595 -0.00748
Na4 -0.00190 0.00210 0.00382
Si1 -0.00495 0.00222 0.00816
Mn1 -0.00297 -0.00805 -0.00187
Se1 0.00455 0.00266 -0.01007
Pt1 -0.00523 0.01825 -0.00083
Pt2 0.22389 -0.76893 -0.02024
Pb1 0.00726 0.02361 0.01325
Pb2 0.00123 0.00234 0.01021
Pb3 0.01235 0.01354 0.01079
Pb4 -0.02085 0.02806 0.01036

Pt2 moved by 0.00401 -0.01445 0.00000
C1 -0.00102 -0.00317 0.01155
F1 0.03514 -0.06863 -0.06043
F2 -0.00808 0.00034 0.00260
F3 0.00031 0.00552 -0.00148
F4 -0.00203 -0.00556 0.00126
F5 -0.00199 0.00083 0.00173
F6 0.00157 -0.00464 0.00282
F7 0.00188 -0.00130 -0.00230
F8 -0.00005 0.00094 -0.00299
F9 -0.00006 0.00506 0.00302
F10 -0.00088 -0.00524 -0.01066
F11 0.00202 -0.00022 -0.00305
F12 -0.05412 -0.17151 0.00788
F13 -0.00231 -0.00689 0.00750
F14 -0.00350 -0.00246 -0.00487
F15 0.00232 0.00132 -0.00310
F16 0.14968 -0.13094 0.05264
F17 -0.00470 0.01082 -0.00837
F18 -0.00479 0.00750 -0.00395
F19 0.00016 -0.00198 -0.00042
F20 -0.00049 0.00165 -0.00218
F21 -0.00258 -0.00034 0.00864
F22 0.00235 0.00734 -0.00399
F23 -0.00539 0.00501 0.00377
F24 0.13711 -0.11964 0.04601
F25 -0.06946 -0.17237 0.01478
F26 0.00375 0.01164 -0.00155
F27 -0.00002 0.00287 -0.00179
F28 -0.00144 0.00310 -0.00191
F29 0.00265 0.00315 0.01099
F30 -0.00256 -0.00211 0.00002
F31 0.00399 0.00871 0.00038
F32 0.02382 -0.06417 -0.05531
F33 -0.00226 -0.00132 0.00250
F34 -0.00064 0.00155 -0.00135
F35 0.01194 -0.00104 -0.00010
F36 -0.00107 -0.00280 -0.00458
Na1 -0.00028 -0.00249 0.01125
Na2 0.00871 0.01038 -0.00284
Na3 0.00391 -0.00677 0.00741
Na4 -0.00347 0.00468 -0.00253
Si1 -0.00680 -0.00068 -0.00196
Mn1 0.00043 0.00442 0.00345
Se1 -0.00120 -0.00306 0.01032
Pt1 0.00495 -0.01907 0.00021
Pt2 -0.22553 0.76963 0.02217
Pb1 -0.00852 -0.02581 -0.01562
Pb2 0.00833 0.00072 -0.01215
Pb3 -0.00651 -0.01232 -0.01349
Pb4 0.01666 -0.03067 -0.00996

Pt2 moved by -0.00371 -0.00653 0.01298
C1 -0.00280 -0.01921 0.01104
F1 -0.05611 0.02449 0.22440
F2 -0.01124 -0.00089 -0.00212
F3 -0.00129 0.00179 0.00065
F4 0.00291 0.00518 -0.00060
F5 0.00176 0.00086 0.00275
F6 -0.00243 -0.00427 0.00041
F7 -0.00101 0.00004 -0.00303
F8 0.00081 0.00479 -0.00548
F9 -0.00065 0.00274 0.00313
F10 -0.00524 -0.00569 -0.01502
F11 0.00756 0.00481 -0.00246
F12 -0.07043 -0.12066 0.05682
F13 -0.00260 -0.00780 0.00522
F14 0.00065 -0.00077 -0.00332
F15 0.00138 0.00323 -0.00256
F16 0.03629 -0.05555 0.06978
F17 0.00241 0.00170 -0.00070
F18 -0.00108 0.00376 -0.00150
F19 -0.00045 -0.00524 -0.00355
F20 0.00052 0.00299 -0.00351
F21 0.00151 -0.00064 -0.00125
F22 0.00178 0.00498 -0.00687
F23 -0.00012 -0.00323 0.00328
F24 0.03759 -0.05163 0.07071
F25 -0.08244 -0.12074 0.06075
F26 0.00122 0.00700 0.00087
F27 0.00065 0.00390 0.00031
F28 0.00394 0.00261 -0.00014
F29 0.00000 -0.00389 0.00403
F30 0.00096 -0.00591 -0.00508
F31 0.00435 0.01044 -0.00249
F32 -0.04262 0.01037 0.20762
F33 -0.00140 -0.00296 0.00302
F34 -0.00116 0.00314 -0.00300
F35 0.01543 -0.00111 -0.00336
F36 0.00006 0.00607 -0.00420
Na1 0.00633 -0.01006 0.00965
Na2 -0.00371 0.00547 -0.00654
Na3 0.00386 -0.00530 0.00318
Na4 -0.00193 0.00508 0.01219
Si1 -0.00231 0.00839 0.01433
Mn1 0.00178 0.00198 0.00916
Se1 -0.01295 -0.01918 0.01010
Pt1 -0.00198 -0.00748 -0.00316
Pt2 0.18569 0.32335 -0.67827
Pb1 -0.00143 -0.00990 -0.01625
Pb2 -0.00311 0.01325 0.01349
Pb3 -0.00325 -0.00257 -0.01195
Pb4 -0.00575 0.00227 -0.01050

Pt2 moved by 0.00371 0.00653 -0.01298
C1 0.01014 0.01594 -0.00955
F1 0.05718 -0.01826 -0.20964
F2 -0.00722 0.00125 0.00163
F3 0.00092 -0.00094 -0.00186
F4 -0.00492 -0.00707 0.00349
F5 -0.00126 -0.00132 -0.00340
F6 0.00173 0.00235 0.00033
F7 0.00668 0.00095 0.00298
F8 -0.00266 -0.00528 0.00546
F9 -0.00479 -0.00375 -0.00164
F10 0.00156 -0.00043 -0.00389
F11 -0.00689 -0.00485 0.00317
F12 0.07204 0.12083 -0.05407
F13 -0.00169 -0.01015 0.01072
F14 -0.00200 0.00171 0.00398
F15 -0.00245 -0.00206 0.00198
F16 -0.03687 0.05786 -0.07026
F17 -0.00217 -0.00107 -0.00125
F18 -0.00255 -0.00018 -0.00108
F19 0.00199 0.00068 -0.00078
F20 -0.00222 0.00156 0.00427
F21 -0.00387 -0.00171 0.00159
F22 0.00196 0.01314 -0.00693
F23 0.00173 0.00005 -0.00166
F24 -0.03201 0.05174 -0.07031
F25 0.07981 0.11625 -0.06251
F26 0.00138 -0.00133 -0.00149
F27 -0.00148 -0.00133 0.00118
F28 -0.00225 -0.00035 0.00052
F29 0.00325 0.00679 0.00924
F30 -0.00169 0.00366 0.00221
F31 -0.00030 -0.00868 0.00270
F32 0.04390 -0.01401 -0.21935
F33 -0.00275 -0.00034 0.00086
F34 0.00018 -0.00100 0.00264
F35 0.01108 -0.00088 0.00088
F36 -0.00274 -0.00809 -0.00145
Na1 -0.00753 0.00871 -0.01015
Na2 0.00170 -0.00632 0.00656
Na3 -0.00425 0.00443 -0.00327
Na4 -0.00347 0.00176 -0.01090
Si1 -0.00946 -0.00692 -0.00820
Mn1 -0.00426 -0.00550 -0.00752
Se1 0.01645 0.01892 -0.00991
Pt1 0.00155 0.00668 0.00254
Pt2 -0.18550 -0.31979 0.68321
Pb1 0.00029 0.00777 0.01395
Pb2 0.01259 -0.01017 -0.01531
Pb3 0.00914 0.00379 0.00929
Pb4 0.00192 -0.00503 0.01094

Pb1 moved by 0.01500 0.00002 0.00001
C1 -0.00032 -0.00110 0.00189
F1 0.00268 -0.00023 -0.00155
F2 -0.00561 0.00048 -0.00090
F3 -0.00299 0.00018 0.00129
F4 -0.00092 -0.00570 0.00145
F5 0.00175 0.00065 0.00014
F6 0.00049 -0.00228 0.00183
F7 0.00466 0.00121 -0.00024
F8 -0.00038 -0.00029 -0.00014
F9 -0.01270 -0.00563 0.00125
F10 -0.00056 -0.00022 -0.01002
F11 -0.00142 -0.00122 0.00026
F12 -0.00284 -0.00539 0.00100
F13 -0.00205 -0.00844 0.00720
F14 -0.00142 0.00203 0.00290
F15 0.00119 0.00012 -0.00123
F16 -0.00205 0.00019 -0.00050
F17 0.00757 -0.00178 0.00530
F18 -0.01455 0.00889 -0.00222
F19 0.00197 -0.00112 0.00259
F20 -0.00002 -0.00023 -0.00091
F21 0.00021 -0.00105 0.00072
F22 0.00567 0.01375 -0.00682
F23 0.00467 0.01098 0.00322
F24 0.00460 -0.00017 0.00073
F25 0.00262 -0.00220 -0.00091
F26 -0.00635 -0.00088 -0.00156
F27 0.00107 0.00140 0.00111
F28 0.00652 0.00289 0.00131
F29 0.00134 0.00182 0.00238
F30 -0.00183 -0.00089 -0.00112
F31 0.00582 -0.00643 0.00730
F32 -0.00066 -0.00239 0.00145
F33 -0.00851 -0.00098 0.00274
F34 -0.00119 0.00217 -0.00011
F35 0.00858 -0.00024 -0.00200
F36 -0.00099 -0.00129 -0.00303
Na1 -0.00056 -0.00139 -0.00068
Na2 -0.00028 -0.00312 -0.00240
Na3 0.00102 -0.00096 0.00061
Na4 -0.00259 0.00461 0.00614
Si1 -0.00838 -0.01127 0.01364
Mn1 0.00088 -0.00820 -0.00907
Se1 -0.00470 0.02183 -0.00469
Pt1 0.06596 -0.00480 0.00352
Pt2 -0.00030 0.01028 0.00546
Pb1 -0.06097 -0.00776 -0.01866
Pb2 0.01559 0.00747 -0.00825
Pb3 -0.00195 0.00379 -0.00477
Pb4 0.00211 -0.00716 0.00428

Pb1 moved by -0.01500 -0.00002 -0.00001
C1 0.00774 -0.00199 -0.00047
F1 0.00238 0.00045 0.00228
F2 -0.01278 -0.00013 0.00041
F3 0.00264 0.00070 -0.00259
F4 -0.00103 0.00377 0.00142
F5 -0.00126 -0.00111 -0.00076
F6 -0.00119 0.00040 -0.00109
F7 0.00109 -0.00020 0.00022
F8 -0.00148 -0.00024 0.00016
F9 0.00697 0.00474 0.00034
F10 -0.00315 -0.00593 -0.00897
F11 0.00216 0.00126 0.00039
F12 0.00104 -0.00040 0.00025
F13 -0.00223 -0.00954 0.00873
F14 0.00005 -0.00110 -0.00226
F15 -0.00227 0.00101 0.00068
F16 -0.00005 0.00245 0.00035
F17 -0.00730 0.00227 -0.00713
F18 0.01034 -0.00568 -0.00018
F19 -0.00018 -0.00348 -0.00718
F20 -0.00167 0.00477 0.00166
F21 -0.00257 -0.00134 -0.00028
F22 -0.00197 0.00446 -0.00719
F23 -0.00100 -0.01366 -0.00129
F24 0.00242 0.00002 -0.00074
F25 -0.00059 0.00433 0.00028
F26 0.00896 0.00670 0.00090
F27 -0.00193 0.00115 0.00037
F28 -0.00478 -0.00067 -0.00092
F29 0.00190 0.00108 0.01087
F30 0.00115 -0.00128 -0.00171
F31 -0.00186 0.00791 -0.00722
F32 -0.00059 0.00407 0.00235
F33 0.00440 -0.00232 0.00115
F34 0.00020 0.00000 -0.00024
F35 0.01784 -0.00178 -0.00047
F36 -0.00172 -0.00082 -0.00257
Na1 -0.00057 -0.00007 0.00026
Na2 -0.00171 0.00234 0.00244
Na3 -0.00148 0.00015 -0.00066
Na4 -0.00274 0.00216 -0.00487
Si1 -0.00335 0.01273 -0.00737
Mn1 -0.00346 0.00456 0.01066
Se1 0.00813 -0.02200 0.00481
Pt1 -0.06638 0.00372 -0.00393
Pt2 -0.00217 -0.00672 -0.00157
Pb1 0.05822 0.00558 0.01619
Pb2 -0.00603 -0.00428 0.00609
Pb3 0.00799 -0.00256 0.00220
Pb4 -0.00620 0.00451 -0.00388

Pb1 moved by -0.00401 0.01445 0.00000
C1 0.00604 -0.00342 0.00368
F1 0.00393 -0.00277 -0.00317
F2 -0.01251 -0.00053 0.00404
F3 0.00090 0.00172 -0.00118
F4 -0.00033 -0.01302 0.00249
F5 -0.00050 -0.00330 0.00137
F6 -0.00086 -0.00134 0.00032
F7 0.00380 0.00059 -0.00188
F8 -0.00126 -0.00004 -0.00081
F9 0.00660 0.00916 0.00098
F10 -0.00096 -0.00818 -0.00507
F11 -0.00587 -0.00269 -0.00160
F12 -0.00679 -0.01328 0.00040
F13 -0.00194 -0.01079 0.01049
F14 0.00007 -0.00083 -0.00261
F15 -0.00137 0.00146 -0.00026
F16 -0.00214 0.00151 -0.00077
F17 -0.00621 0.02274 -0.02569
F18 -0.00522 0.00974 -0.00268
F19 0.00072 0.00203 -0.00307
F20 -0.00102 -0.00132 -0.00262
F21 -0.00177 -0.00171 0.00441
F22 0.00031 0.00715 -0.00478
F23 -0.00764 0.00408 -0.00145
F24 0.00498 -0.00487 -0.00121
F25 -0.00470 0.00350 0.01005
F26 0.00882 0.00772 0.00117
F27 -0.00141 0.00194 -0.00006
F28 -0.00188 -0.00623 -0.00094
F29 0.00178 0.00120 0.01363
F30 0.00111 0.00007 -0.00128
F31 0.00435 0.00362 0.01106
F32 -0.00426 -0.00297 0.00095
F33 -0.00088 0.00072 0.00111
F34 -0.00013 0.00114 -0.00153
F35 0.01685 -0.00308 0.00072
F36 -0.00163 -0.00081 -0.00347
Na1 -0.00145 0.00412 -0.00044
Na2 -0.00412 0.00441 0.00157
Na3 -0.00049 -0.00086 0.00129
Na4 -0.00176 -0.00069 0.00299
Si1 -0.00792 0.01388 -0.01736
Mn1 -0.00509 -0.00113 0.00864
Se1 0.01677 0.03911 0.00006
Pt1 -0.00850 -0.02549 0.00091
Pt2 0.01160 0.02795 0.00914
Pb1 0.00906 -0.07820 0.01794
Pb2 0.00617 -0.00180 -0.00578
Pb3 0.01171 0.00602 -0.01045
Pb4 -0.01500 0.01378 -0.00932

Pb1 moved by 0.00401 -0.01445 0.00000
C1 0.00138 0.00031 -0.00222
F1 0.00113 0.00297 0.00387
F2 -0.00596 0.00090 -0.00449
F3 -0.00127 -0.00090 -0.00001
F4 -0.00161 0.01114 0.00039
F5 0.00100 0.00284 -0.00205
F6 0.00015 -0.00054 0.00039
F7 0.00192 0.00040 0.00186
F8 -0.00060 -0.00048 0.00081
F9 -0.01205 -0.01002 0.00056
F10 -0.00271 0.00201 -0.01377
F11 0.00672 0.00273 0.00230
F12 0.00493 0.00735 0.00084
F13 -0.00234 -0.00720 0.00549
F14 -0.00143 0.00174 0.00320
F15 0.00027 -0.00033 -0.00029
F16 -0.00003 0.00122 0.00064
F17 0.00690 -0.02337 0.02587
F18 0.00154 -0.00630 0.00019
F19 0.00100 -0.00666 -0.00155
F20 -0.00064 0.00587 0.00341
F21 -0.00057 -0.00066 -0.00406
F22 0.00333 0.01112 -0.00923
F23 0.00938 -0.00724 0.00307
F24 0.00199 0.00469 0.00116
F25 0.00669 -0.00084 -0.00990
F26 -0.00628 -0.00203 -0.00180
F27 0.00056 0.00061 0.00152
F28 0.00375 0.00857 0.00137
F29 0.00146 0.00170 -0.00037
F30 -0.00179 -0.00226 -0.00159
F31 -0.00072 -0.00259 -0.01137
F32 0.00290 0.00467 0.00285
F33 -0.00329 -0.00399 0.00275
F34 -0.00085 0.00098 0.00118
F35 0.00967 0.00108 -0.00319
F36 -0.00108 -0.00130 -0.00214
Na1 0.00037 -0.00552 0.00000
Na2 0.00205 -0.00523 -0.00151
Na3 0.00004 0.00003 -0.00140
Na4 -0.00359 0.00748 -0.00168
Si1 -0.00389 -0.01245 0.02334
Mn1 0.00252 -0.00234 -0.00686
Se1 -0.01381 -0.03955 -0.00005
Pt1 0.00796 0.02478 -0.00162
Pt2 -0.01368 -0.02410 -0.00514
Pb1 -0.01015 0.07720 -0.02251
Pb2 0.00334 0.00468 0.00393
Pb3 -0.00578 -0.00472 0.00787
Pb4 0.01111 -0.01643 0.00983

Pb1 moved by -0.00371 -0.00653 0.01298
C1 0.00508 0.00329 0.01530
F1 0.00070 0.00210 0.00104
F2 -0.00546 0.00340 -0.00723
F3 -0.00142 -0.00044 0.00172
F4 -0.00080 0.00001 0.00223
F5 0.00204 0.00382 -0.00116
F6 -0.00164 0.00382 -0.00567
F7 0.00229 -0.00125 -0.00176
F8 -0.00046 0.00130 -0.00421
F9 -0.00282 -0.00213 0.00508
F10 -0.00200 0.00377 -0.01061
F11 0.00173 0.00041 0.00181
F12 -0.00197 -0.00303 0.00141
F13 -0.00203 -0.00632 0.00408
F14 0.00106 -0.00272 -0.00588
F15 0.00028 -0.00067 -0.00302
F16 -0.00156 0.00116 -0.00013
F17 0.00530 -0.02242 0.03854
F18 0.00292 -0.00695 0.00480
F19 0.00694 -0.00747 -0.01217
F20 -0.00092 0.00186 0.00208
F21 -0.00090 0.00057 -0.00849
F22 0.00391 0.01739 -0.00915
F23 0.00548 -0.00951 0.00561
F24 0.00312 0.00186 0.00216
F25 -0.00055 0.00204 0.00906
F26 0.00034 0.00330 0.00187
F27 -0.00316 -0.00051 -0.00443
F28 0.00215 0.00294 0.00335
F29 0.00129 0.00182 -0.00572
F30 0.00160 -0.00075 -0.00358
F31 -0.00007 -0.01075 0.00626
F32 0.00087 0.00494 0.00718
F33 -0.00335 -0.00375 0.00768
F34 0.00048 -0.00047 -0.00042
F35 0.01040 0.00280 -0.00486
F36 -0.00163 -0.00430 -0.00500
Na1 -0.00107 -0.00272 -0.00227
Na2 -0.00147 -0.00025 -0.00053
Na3 0.00084 0.00116 0.00247
Na4 0.00081 0.00792 0.00713
Si1 -0.00403 -0.02486 0.02979
Mn1 -0.00734 0.00876 0.02185
Se1 -0.00201 0.00125 -0.01195
Pt1 -0.02068 0.01336 -0.01506
Pt2 0.00393 0.00290 -0.00641
Pb1 0.00156 0.05183 -0.08958
Pb2 -0.00472 -0.00566 0.00623
Pb3 -0.00648 -0.01271 0.01823
Pb4 0.01333 -0.02010 0.01227

Pb1 moved by 0.00371 0.00653 -0.01298
C1 0.00241 -0.00630 -0.01373
F1 0.00436 -0.00186 -0.00027
F2 -0.01300 -0.00310 0.00680
F3 0.00104 0.00127 -0.00290
F4 -0.00116 -0.00190 0.00063
F5 -0.00157 -0.00422 0.00053
F6 0.00091 -0.00567 0.00642
F7 0.00346 0.00229 0.00176
F8 -0.00141 -0.00183 0.00419
F9 -0.00280 0.00111 -0.00351
F10 -0.00168 -0.01002 -0.00839
F11 -0.00095 -0.00038 -0.00117
F12 0.00019 -0.00273 -0.00014
F13 -0.00224 -0.01170 0.01189
F14 -0.00244 0.00368 0.00659
F15 -0.00138 0.00179 0.00245
F16 -0.00057 0.00155 0.00002
F17 -0.00387 0.02019 -0.03698
F18 -0.00689 0.01001 -0.00708
F19 -0.00525 0.00292 0.00763
F20 -0.00075 0.00267 -0.00136
F21 -0.00146 -0.00293 0.00887
F22 -0.00049 0.00091 -0.00526
F23 -0.00364 0.00625 -0.00397
F24 0.00387 -0.00197 -0.00216
F25 0.00258 0.00030 -0.00957
F26 0.00223 0.00235 -0.00246
F27 0.00227 0.00302 0.00584
F28 -0.00042 -0.00072 -0.00294
F29 0.00198 0.00107 0.01902
F30 -0.00231 -0.00144 0.00073
F31 0.00416 0.01254 -0.00598
F32 -0.00217 -0.00323 -0.00343
F33 -0.00084 0.00050 -0.00387
F34 -0.00149 0.00265 0.00004
F35 0.01610 -0.00485 0.00239
F36 -0.00110 0.00214 -0.00062
Na1 -0.00004 0.00132 0.00189
Na2 -0.00053 -0.00064 0.00051
Na3 -0.00130 -0.00197 -0.00260
Na4 -0.00623 -0.00121 -0.00589
Si1 -0.00785 0.02669 -0.02378
Mn1 0.00489 -0.01255 -0.02041
Se1 0.00534 -0.00140 0.01207
Pt1 0.02004 -0.01386 0.01432
Pt2 -0.00631 0.00050 0.01028
Pb1 -0.00354 -0.05112 0.08429
Pb2 0.01446 0.00875 -0.00807
Pb3 0.01234 0.01382 -0.02079
Pb4 -0.01708 0.01727 -0.01186

Pb2 moved by 0.01500 0.00002 0.00001
C1 -0.00172 -0.00372 0.00533
F1 0.00090 0.00176 0.00492
F2 -0.01399 -0.00018 0.00429
F3 0.00111 0.00118 -0.00641
F4 0.00054 -0.00742 -0.00011
F5 0.00218 -0.00044 -0.00102
F6 -0.00016 -0.00314 -0.00284
F7 0.00324 -0.00058 -0.00062
F8 0.00083 0.00039 -0.00251
F9 -0.00391 0.00095 -0.00132
F10 -0.01438 -0.00366 -0.01066
F11 0.00327 0.00111 0.00081
F12 -0.00059 -0.00230 0.00033
F13 -0.01377 -0.00866 0.00890
F14 0.00087 -0.00123 -0.00314
F15 0.00211 0.00012 -0.00120
F16 -0.00037 0.00093 -0.00016
F17 0.00149 -0.00096 -0.00008
F18 -0.00217 0.00144 -0.00212
F19 0.00739 -0.00660 -0.00887
F20 -0.00010 0.00004 -0.00154
F21 0.00927 -0.00130 0.00170
F22 -0.01336 0.01052 -0.00712
F23 0.00462 -0.00356 0.00287
F24 0.00245 0.00092 0.00020
F25 0.00060 0.00083 -0.00006
F26 0.00252 0.00421 -0.00010
F27 0.00005 0.00153 0.00019
F28 -0.00038 0.00044 -0.00021
F29 -0.01008 0.00282 0.00957
F30 0.01327 0.00366 -0.00196
F31 0.00022 -0.00202 0.00036
F32 0.00038 0.00189 0.00782
F33 0.00676 -0.00570 -0.00476
F34 0.00125 -0.00054 0.00049
F35 0.02843 0.01805 -0.01287
F36 -0.00067 0.00014 -0.00329
Na1 0.00099 -0.00253 -0.00095
Na2 -0.00078 0.00015 0.00252
Na3 0.00027 0.00173 -0.00032
Na4 0.00188 0.00081 -0.00158
Si1 0.08650 -0.00417 -0.00366
Mn1 -0.01892 0.01170 0.01715
Se1 -0.00118 0.00928 0.00164
Pt1 -0.00917 -0.00391 0.01511
Pt2 0.00131 -0.00117 -0.00794
Pb1 0.01028 0.00328 -0.00685
Pb2 -0.08837 -0.01196 0.00376
Pb3 0.00302 -0.00101 0.01062
Pb4 -0.00404 -0.00316 -0.00438

Pb2 moved by -0.01500 -0.00002 -0.00001
C1 0.00914 0.00059 -0.00381
F1 0.00416 -0.00152 -0.00414
F2 -0.00585 0.00085 -0.00537
F3 -0.00148 -0.00035 0.00525
F4 -0.00245 0.00562 0.00299
F5 -0.00172 0.00002 0.00037
F6 -0.00061 0.00131 0.00360
F7 0.00243 0.00156 0.00060
F8 -0.00269 -0.00090 0.00248
F9 -0.00147 -0.00194 0.00280
F10 0.01069 -0.00261 -0.00838
F11 -0.00247 -0.00105 -0.00015
F12 -0.00126 -0.00359 0.00094
F13 0.00951 -0.00944 0.00713
F14 -0.00226 0.00217 0.00378
F15 -0.00319 0.00102 0.00064
F16 -0.00178 0.00178 0.00004
F17 -0.00127 0.00162 -0.00193
F18 -0.00141 0.00210 -0.00044
F19 -0.00624 0.00160 0.00457
F20 -0.00156 0.00451 0.00228
F21 -0.01162 -0.00107 -0.00140
F22 0.01703 0.00770 -0.00675
F23 -0.00306 0.00030 -0.00117
F24 0.00454 -0.00108 -0.00023
F25 0.00128 0.00122 -0.00053
F26 0.00008 0.00150 -0.00051
F27 -0.00091 0.00101 0.00125
F28 0.00214 0.00180 0.00060
F29 0.01331 0.00011 0.00388
F30 -0.01397 -0.00604 -0.00100
F31 0.00385 0.00385 -0.00017
F32 -0.00178 -0.00009 -0.00387
F33 -0.01058 0.00189 0.00885
F34 -0.00225 0.00267 -0.00085
F35 0.00061 -0.01864 0.00937
F36 -0.00204 -0.00226 -0.00233
Na1 -0.00208 0.00117 0.00056
Na2 -0.00126 -0.00100 -0.00249
Na3 -0.00073 -0.00252 0.00019
Na4 -0.00726 0.00587 0.00281
Si1 -0.09829 0.00596 0.00958
Mn1 0.01668 -0.01520 -0.01550
Se1 0.00441 -0.00973 -0.00142
Pt1 0.00859 0.00317 -0.01587
Pt2 -0.00354 0.00483 0.01176
Pb1 -0.01134 -0.00562 0.00466
Pb2 0.09679 0.01407 -0.00424
Pb3 0.00313 0.00225 -0.01334
Pb4 0.00003 0.00048 0.00483

Pb2 moved by -0.00401 0.01445 0.00000
C1 0.00628 0.01702 -0.01866
F1 0.00436 -0.00188 -0.00668
F2 -0.00656 0.00421 -0.00206
F3 -0.00262 -0.00165 0.00999
F4 -0.00234 -0.01016 -0.00115
F5 -0.00079 0.00118 -0.00125
F6 -0.00463 0.00414 -0.00474
F7 -0.00449 -0.00454 -0.00133
F8 -0.00433 -0.00531 0.00964
F9 -0.00180 0.00149 0.00188
F10 -0.00006 -0.00292 -0.01103
F11 -0.00100 -0.00429 -0.00163
F12 -0.00058 -0.00290 0.00013
F13 -0.00087 -0.01260 0.01134
F14 -0.00019 -0.00370 -0.00577
F15 -0.00250 -0.00123 0.00236
F16 -0.00298 0.00291 -0.00135
F17 0.00019 -0.00126 0.00149
F18 0.00121 -0.00120 0.00039
F19 0.00411 0.00848 -0.00450
F20 -0.00165 -0.00141 -0.00180
F21 -0.00311 0.00740 0.00621
F22 0.00553 0.01796 -0.01051
F23 0.00054 0.00056 0.00047
F24 0.00350 -0.00013 -0.00089
F25 0.00202 0.00337 0.00042
F26 0.00018 -0.00024 0.00155
F27 0.00176 0.00004 0.00560
F28 -0.00251 -0.00098 0.00000
F29 0.00397 0.00557 0.01038
F30 -0.01158 0.00034 -0.00007
F31 0.00201 -0.00711 0.00335
F32 -0.00053 0.00224 -0.00613
F33 -0.01180 0.01136 0.00990
F34 0.00021 -0.00488 0.00095
F35 0.01270 0.00518 -0.00298
F36 -0.00191 -0.00846 -0.00189
Na1 -0.00238 0.00522 0.00025
Na2 -0.00052 -0.00221 0.00302
Na3 0.00123 0.00175 -0.00099
Na4 -0.00562 0.00477 0.00294
Si1 -0.01764 -0.00941 0.00287
Mn1 0.02176 0.02923 0.02095
Se1 0.00704 0.02312 0.00250
Pt1 -0.00130 0.00751 -0.02913
Pt2 -0.00292 0.00315 0.01749
Pb1 0.00223 -0.00394 -0.00689
Pb2 0.01716 -0.06908 0.00726
Pb3 0.00009 -0.00480 -0.00879
Pb4 0.00108 -0.00192 -0.00314

Pb2 moved by 0.00401 -0.01445 0.00000
C1 0.00125 -0.02004 0.01983
F1 0.00068 0.00209 0.00748
F2 -0.01232 -0.00386 0.00142
F3 0.00228 0.00253 -0.01131
F4 0.00037 0.00841 0.00402
F5 0.00128 -0.00165 0.00058
F6 0.00396 -0.00612 0.00552
F7 0.01026 0.00557 0.00133
F8 0.00237 0.00485 -0.00956
F9 -0.00362 -0.00254 -0.00038
F10 -0.00356 -0.00319 -0.00786
F11 0.00172 0.00430 0.00223
F12 -0.00127 -0.00301 0.00112
F13 -0.00335 -0.00527 0.00454
F14 -0.00118 0.00466 0.00646
F15 0.00135 0.00238 -0.00287
F16 0.00085 -0.00021 0.00123
F17 0.00006 0.00191 -0.00348
F18 -0.00485 0.00476 -0.00298
F19 -0.00302 -0.01369 0.00019
F20 -0.00005 0.00597 0.00253
F21 0.00072 -0.00979 -0.00620
F22 -0.00178 0.00003 -0.00325
F23 0.00105 -0.00379 0.00119
F24 0.00352 -0.00004 0.00087
F25 -0.00014 -0.00132 -0.00099
F26 0.00244 0.00596 -0.00220
F27 -0.00259 0.00251 -0.00408
F28 0.00423 0.00324 0.00039
F29 -0.00070 -0.00274 0.00282
F30 0.01121 -0.00345 -0.00344
F31 0.00203 0.00892 -0.00318
F32 -0.00092 -0.00040 0.01021
F33 0.00846 -0.01575 -0.00568
F34 -0.00116 0.00705 -0.00129
F35 0.01411 -0.00729 0.00046
F36 -0.00082 0.00633 -0.00368
Na1 0.00122 -0.00666 -0.00064
Na2 -0.00150 0.00137 -0.00303
Na3 -0.00168 -0.00260 0.00090
Na4 0.00030 0.00203 -0.00170
Si1 0.00546 0.01100 0.00328
Mn1 -0.02469 -0.03314 -0.01964
Se1 -0.00360 -0.02355 -0.00220
Pt1 0.00082 -0.00837 0.02892
Pt2 0.00066 0.00056 -0.01370
Pb1 -0.00333 0.00179 0.00452
Pb2 -0.00746 0.07494 -0.00887
Pb3 0.00599 0.00608 0.00637
Pb4 -0.00507 -0.00072 0.00373

Pb2 moved by -0.00371 -0.00653 0.01298
C1 0.00517 -0.01763 0.01325
F1 0.00451 -0.00253 -0.00632
F2 -0.00446 -0.00336 0.00659
F3 0.00162 0.00388 -0.01007
F4 -0.00204 -0.00360 0.00369
F5 0.00005 -0.00330 -0.00403
F6 -0.00066 -0.00614 0.00315
F7 0.00223 0.00110 0.00125
F8 0.00045 0.00390 -0.00575
F9 -0.00386 -0.00015 -0.00127
F10 0.00318 -0.00135 -0.00266
F11 -0.00009 0.00088 0.00209
F12 -0.00291 -0.00738 -0.00153
F13 0.00140 -0.00544 0.00567
F14 -0.00232 0.00176 0.00327
F15 -0.00046 0.00317 -0.00188
F16 -0.00004 -0.00010 -0.00154
F17 -0.00127 0.00625 -0.00935
F18 -0.00856 0.00824 -0.00608
F19 -0.00305 0.00081 0.01140
F20 -0.00151 0.00502 0.00578
F21 -0.00739 -0.00989 0.00523
F22 0.00536 0.00053 0.00007
F23 -0.00231 0.00361 -0.00233
F24 0.00574 -0.00378 -0.00147
F25 0.00071 -0.00078 -0.00184
F26 0.00389 0.00821 -0.00398
F27 -0.00240 0.00249 -0.00278
F28 0.00143 0.00211 0.00053
F29 0.00501 -0.00144 0.00377
F30 -0.00815 -0.00787 0.00521
F31 0.00219 0.00542 0.00100
F32 0.00130 -0.00299 -0.00462
F33 -0.00084 -0.00471 -0.00126
F34 -0.00093 0.00229 0.00186
F35 0.00038 -0.01720 0.01143
F36 -0.00127 0.00435 -0.00326
Na1 -0.00142 -0.00194 -0.00229
Na2 0.00010 0.00267 0.00171
Na3 -0.00110 -0.00249 0.00327
Na4 -0.00379 0.00498 -0.00162
Si1 -0.03643 0.00705 -0.00469
Mn1 0.01013 -0.00314 -0.02410
Se1 0.00340 -0.00557 -0.00702
Pt1 0.01382 -0.02140 0.02673
Pt2 -0.00590 0.01112 0.01595
Pb1 -0.01211 -0.00756 0.00578
Pb2 0.03614 0.04690 -0.07052
Pb3 0.02102 0.00374 0.01881
Pb4 -0.01403 0.00131 0.02473

Pb2 moved by 0.00371 0.00653 -0.01298
C1 0.00217 0.01471 -0.01177
F1 0.00054 0.00278 0.00709
F2 -0.01432 0.00373 -0.00713
F3 -0.00201 -0.00305 0.00889
F4 0.00010 0.00190 -0.00078
F5 0.00046 0.00289 0.00341
F6 -0.00006 0.00429 -0.00247
F7 0.00345 -0.00012 -0.00127
F8 -0.00232 -0.00440 0.00572
F9 -0.00156 -0.00089 0.00277
F10 -0.00690 -0.00480 -0.01627
F11 0.00089 -0.00081 -0.00142
F12 0.00106 0.00152 0.00281
F13 -0.00572 -0.01247 0.01021
F14 0.00094 -0.00084 -0.00265
F15 -0.00059 -0.00208 0.00132
F16 -0.00209 0.00277 0.00140
F17 0.00154 -0.00561 0.00741
F18 0.00484 -0.00463 0.00351
F19 0.00432 -0.00572 -0.01563
F20 -0.00016 -0.00045 -0.00504
F21 0.00513 0.00801 -0.00760
F22 -0.00164 0.01754 -0.01385
F23 0.00374 -0.00688 0.00423
F24 0.00127 0.00366 0.00148
F25 0.00118 0.00282 0.00127
F26 -0.00130 -0.00249 0.00339
F27 0.00155 0.00004 0.00424
F28 0.00033 0.00015 -0.00012
F29 -0.00183 0.00430 0.00940
F30 0.00742 0.00553 -0.00818
F31 0.00188 -0.00356 -0.00078
F32 -0.00272 0.00477 0.00869
F33 -0.00307 0.00099 0.00537
F34 -0.00005 -0.00014 -0.00221
F35 0.02763 0.01581 -0.01421
F36 -0.00143 -0.00651 -0.00237
Na1 0.00031 0.00049 0.00185
Na2 -0.00212 -0.00351 -0.00171
Na3 0.00067 0.00169 -0.00333
Na4 -0.00160 0.00181 0.00290
Si1 0.02507 -0.00554 0.01093
Mn1 -0.01249 -0.00026 0.02576
Se1 -0.00014 0.00496 0.00722
Pt1 -0.01388 0.02033 -0.02725
Pt2 0.00364 -0.00742 -0.01215
Pb1 0.01076 0.00530 -0.00824
Pb2 -0.02794 -0.04398 0.07112
Pb3 -0.01531 -0.00257 -0.02142
Pb4 0.01024 -0.00410 -0.02450

Pb3 moved by 0.01500 0.00002 0.00001
C1 0.00055 0.00680 0.00137
F1 -0.00016 -0.00107 -0.00116
F2 -0.00041 -0.00030 0.00543
F3 -0.00431 0.00088 -0.00517
F4 -0.00003 -0.00119 0.00228
F5 0.02304 -0.02811 -0.01569
F6 0.00661 -0.00556 0.00303
F7 0.00404 0.00146 0.00013
F8 -0.00025 -0.00211 0.00004
F9 -0.00230 0.00029 0.00033
F10 -0.00238 -0.00250 -0.00684
F11 0.00346 0.00040 0.00043
F12 -0.00364 -0.01060 -0.00001
F13 -0.00390 -0.00498 0.01277
F14 0.00013 0.00199 -0.00077
F15 0.00041 -0.00148 -0.00075
F16 -0.00084 0.00156 -0.00029
F17 -0.00067 -0.00541 0.00690
F18 -0.00180 0.00500 -0.00408
F19 0.00149 -0.00189 -0.00233
F20 -0.00066 0.00239 0.00106
F21 0.03094 0.00287 0.01481
F22 0.00241 0.00659 -0.00015
F23 -0.00166 -0.00025 -0.00055
F24 -0.00038 0.00287 0.00137
F25 -0.00300 -0.00515 -0.00031
F26 -0.00148 0.00171 0.00148
F27 0.00137 0.00188 0.00146
F28 0.00248 0.00154 0.00230
F29 0.00359 0.00734 0.00984
F30 0.00008 0.00260 -0.00389
F31 0.00257 -0.00083 0.00056
F32 0.00018 -0.00028 -0.00074
F33 -0.00263 0.00024 -0.00159
F34 0.00003 0.00107 0.00008
F35 0.00396 0.00027 0.00149
F36 -0.00110 -0.00291 -0.00291
Na1 0.00009 -0.00140 -0.00036
Na2 -0.00155 -0.00598 -0.00174
Na3 0.00154 -0.00300 -0.00039
Na4 -0.00163 0.00700 -0.00121
Si1 0.00053 -0.00830 -0.02983
Mn1 -0.00652 -0.00640 0.00350
Se1 -0.00771 0.00141 -0.00485
Pt1 0.00633 -0.00637 0.01103
Pt2 0.01004 0.01472 0.00437
Pb1 -0.00557 0.00659 -0.00965
Pb2 0.00467 -0.00160 0.01856
Pb3 -0.12032 0.03048 -0.00290
Pb4 0.06442 -0.00231 -0.00648

Pb3 moved by -0.01500 -0.00002 -0.00001
C1 0.00664 -0.00988 0.00003
F1 0.00520 0.00137 0.00193
F2 -0.01818 0.00064 -0.00583
F3 0.00387 -0.00007 0.00403
F4 -0.00192 -0.00070 0.00059
F5 -0.02072 0.02591 0.01383
F6 -0.00720 0.00374 -0.00229
F7 0.00168 -0.00049 -0.00013
F8 -0.00159 0.00158 -0.00004
F9 -0.00314 -0.00131 0.00115
F10 -0.00135 -0.00366 -0.01213
F11 -0.00267 -0.00036 0.00023
F12 0.00161 0.00451 0.00112
F13 -0.00044 -0.01308 0.00313
F14 -0.00149 -0.00105 0.00142
F15 -0.00143 0.00258 0.00017
F16 -0.00132 0.00113 0.00015
F17 0.00138 0.00609 -0.00895
F18 -0.00193 -0.00135 0.00147
F19 0.00007 -0.00261 -0.00194
F20 -0.00101 0.00216 -0.00031
F21 -0.03044 -0.00495 -0.01259
F22 0.00129 0.01153 -0.01373
F23 0.00321 -0.00291 0.00216
F24 0.00737 -0.00296 -0.00134
F25 0.00488 0.00719 -0.00026
F26 0.00405 0.00395 -0.00204
F27 -0.00213 0.00072 0.00006
F28 -0.00070 0.00072 -0.00189
F29 -0.00104 -0.00466 0.00371
F30 -0.00071 -0.00472 0.00101
F31 0.00149 0.00264 -0.00036
F32 -0.00148 0.00199 0.00458
F33 -0.00154 -0.00351 0.00549
F34 -0.00097 0.00102 -0.00039
F35 0.02257 -0.00232 -0.00403
F36 -0.00158 0.00081 -0.00268
Na1 -0.00119 -0.00002 -0.00008
Na2 -0.00048 0.00513 0.00177
Na3 -0.00197 0.00223 0.00030
Na4 -0.00372 -0.00027 0.00250
Si1 -0.01200 0.01003 0.03647
Mn1 0.00370 0.00293 -0.00204
Se1 0.01095 -0.00177 0.00508
Pt1 -0.00656 0.00557 -0.01179
Pt2 -0.01222 -0.01109 -0.00063
Pb1 0.00437 -0.00880 0.00721
Pb2 0.00478 0.00458 -0.02032
Pb3 0.12187 -0.02767 -0.00038
Pb4 -0.06782 -0.00055 0.00656

Pb3 moved by -0.00401 0.01445 0.00000
C1 0.01971 0.01192 0.01585
F1 0.00094 -0.00066 -0.00106
F2 -0.01126 0.00456 -0.00452
F3 0.00428 0.00092 0.00405
F4 -0.00140 0.00071 -0.00086
F5 -0.02172 0.04273 0.01850
F6 0.00392 0.02612 -0.01062
F7 0.00120 -0.00398 0.00118
F8 -0.00270 -0.00072 -0.00261
F9 -0.00222 -0.00273 0.00140
F10 -0.00153 -0.00360 -0.01280
F11 -0.00128 0.00000 -0.00112
F12 -0.00073 0.00419 0.00522
F13 0.00167 -0.00832 0.00192
F14 0.00090 -0.00463 0.00036
F15 -0.00433 -0.00004 -0.00108
F16 -0.00200 -0.00185 -0.00081
F17 -0.00800 0.00594 0.00191
F18 0.00145 -0.00029 -0.00140
F19 0.00059 0.00012 0.00449
F20 -0.00095 0.00197 -0.00136
F21 -0.01175 0.00706 -0.00391
F22 0.00220 0.01085 -0.00757
F23 0.00508 -0.00473 0.00245
F24 0.00487 0.00011 -0.00040
F25 -0.00116 -0.00397 -0.00072
F26 0.00274 0.00567 -0.00070
F27 -0.00724 0.00067 -0.00642
F28 0.00052 0.00181 -0.00120
F29 0.00754 0.00619 0.00320
F30 0.00344 0.00021 0.00209
F31 0.00142 0.00466 0.00057
F32 -0.00061 -0.00054 -0.00034
F33 -0.00203 -0.00283 0.00688
F34 0.00286 -0.00523 0.00403
F35 0.01688 -0.00031 -0.00284
F36 -0.00328 -0.00769 -0.00596
Na1 -0.00065 0.00011 0.00075
Na2 -0.00339 0.00809 0.00425
Na3 -0.00190 0.00640 0.00097
Na4 0.00034 0.00338 -0.00194
Si1 -0.01367 -0.00636 0.01886
Mn1 -0.01841 0.02609 -0.02374
Se1 0.00576 -0.00806 0.00878
Pt1 -0.01305 0.00742 -0.01478
Pt2 0.00524 0.01397 0.00812
Pb1 0.00384 0.00305 -0.00973
Pb2 0.00322 -0.00348 -0.00612
Pb3 0.06233 -0.11096 0.00861
Pb4 -0.02772 -0.02397 0.00016

Pb3 moved by 0.00401 -0.01445 0.00000
C1 -0.01199 -0.01498 -0.01409
F1 0.00413 0.00086 0.00183
F2 -0.00724 -0.00416 0.00415
F3 -0.00464 -0.00004 -0.00519
F4 -0.00055 -0.00258 0.00375
F5 0.02464 -0.04509 -0.02075
F6 -0.00445 -0.03075 0.01329
F7 0.00449 0.00499 -0.00122
F8 0.00081 0.00024 0.00253
F9 -0.00319 0.00173 0.00013
F10 -0.00218 -0.00253 -0.00616
F11 0.00207 0.00005 0.00176
F12 -0.00135 -0.01040 -0.00425
F13 -0.00592 -0.00953 0.01393
F14 -0.00227 0.00557 0.00020
F15 0.00316 0.00119 0.00051
F16 -0.00007 0.00456 0.00072
F17 0.00828 -0.00522 -0.00393
F18 -0.00512 0.00392 -0.00132
F19 0.00095 -0.00465 -0.00883
F20 -0.00073 0.00259 0.00211
F21 0.00944 -0.00939 0.00429
F22 0.00152 0.00722 -0.00619
F23 -0.00348 0.00154 -0.00083
F24 0.00215 -0.00030 0.00039
F25 0.00300 0.00596 0.00018
F26 -0.00012 0.00007 0.00008
F27 0.00630 0.00203 0.00776
F28 0.00122 0.00043 0.00160
F29 -0.00437 -0.00321 0.01014
F30 -0.00416 -0.00241 -0.00499
F31 0.00263 -0.00286 -0.00036
F32 -0.00070 0.00225 0.00418
F33 -0.00213 -0.00048 -0.00296
F34 -0.00378 0.00729 -0.00434
F35 0.00961 -0.00167 0.00039
F36 0.00054 0.00554 0.00031
Na1 -0.00046 -0.00155 -0.00115
Na2 0.00142 -0.00900 -0.00431
Na3 0.00141 -0.00720 -0.00105
Na4 -0.00574 0.00343 0.00322
Si1 0.00200 0.00760 -0.01279
Mn1 0.01591 -0.02990 0.02566
Se1 -0.00248 0.00769 -0.00858
Pt1 0.01253 -0.00823 0.01394
Pt2 -0.00753 -0.01019 -0.00443
Pb1 -0.00493 -0.00528 0.00732
Pb2 0.00631 0.00661 0.00405
Pb3 -0.05878 0.11679 -0.01110
Pb4 0.02384 0.02143 0.00039

Pb3 moved by -0.00371 -0.00653 0.01298
C1 0.00039 -0.00340 -0.01323
F1 0.00484 0.00119 0.00480
F2 -0.00656 -0.00334 -0.00171
F3 -0.00079 0.00110 -0.00016
F4 -0.00089 -0.00524 0.00011
F5 -0.00274 0.00318 0.01270
F6 -0.00982 -0.02149 0.01257
F7 0.00503 0.00498 -0.00128
F8 -0.00162 -0.00252 0.00394
F9 -0.00306 0.00174 0.00025
F10 0.00044 -0.00603 -0.01519
F11 -0.00366 -0.00125 -0.00254
F12 -0.00305 -0.00775 0.00397
F13 0.00023 -0.01560 0.00928
F14 -0.00287 0.00380 0.00430
F15 -0.00042 0.00090 0.00165
F16 0.00012 0.00178 0.00206
F17 0.01042 0.00352 -0.00549
F18 -0.00729 0.00199 0.00939
F19 0.00116 -0.00254 -0.00966
F20 0.00004 0.00078 -0.00425
F21 0.00040 -0.00373 0.01505
F22 0.00354 0.01415 -0.01618
F23 -0.00471 0.00317 -0.00265
F24 0.00500 -0.00086 -0.00022
F25 0.00035 0.00104 0.00052
F26 0.00053 0.00150 -0.00079
F27 0.00266 0.00137 0.00590
F28 0.00309 0.00027 -0.00201
F29 -0.00216 -0.00451 0.01429
F30 -0.00405 -0.00148 -0.00291
F31 0.00275 0.00258 -0.00454
F32 -0.00071 0.00107 0.00076
F33 -0.00318 0.00147 -0.00355
F34 -0.00439 0.00758 -0.00586
F35 0.01623 -0.00293 -0.00388
F36 -0.00082 0.00117 -0.00070
Na1 -0.00010 0.00064 0.00351
Na2 -0.00037 0.00108 -0.00232
Na3 -0.00102 -0.00234 -0.00383
Na4 -0.00660 -0.00120 0.00428
Si1 -0.03024 0.01388 0.02970
Mn1 0.01907 -0.03176 0.02176
Se1 0.00111 0.00727 0.01534
Pt1 0.01799 -0.01314 0.01083
Pt2 -0.00159 0.00444 -0.00425
Pb1 -0.00368 -0.01479 0.01979
Pb2 0.01595 0.00104 0.01524
Pb3 0.01932 0.05106 -0.09530
Pb4 -0.02429 0.00609 -0.01949

Pb3 moved by 0.00371 0.00653 -0.01298
C1 0.00696 0.00019 0.01464
F1 0.00024 -0.00095 -0.00401
F2 -0.01191 0.00366 0.00177
F3 0.00039 -0.00020 -0.00113
F4 -0.00108 0.00346 0.00273
F5 0.00362 -0.00389 -0.01344
F6 0.00941 0.01685 -0.01033
F7 0.00066 -0.00396 0.00127
F8 -0.00025 0.00201 -0.00392
F9 -0.00233 -0.00278 0.00123
F10 -0.00410 -0.00018 -0.00380
F11 0.00448 0.00131 0.00321
F12 0.00111 0.00176 -0.00275
F13 -0.00452 -0.00247 0.00674
F14 0.00148 -0.00283 -0.00362
F15 -0.00065 0.00025 -0.00221
F16 -0.00224 0.00090 -0.00217
F17 -0.01007 -0.00271 0.00329
F18 0.00356 0.00200 -0.01300
F19 0.00033 -0.00194 0.00537
F20 -0.00172 0.00380 0.00502
F21 -0.00250 0.00139 -0.01452
F22 0.00024 0.00394 0.00235
F23 0.00636 -0.00640 0.00428
F24 0.00203 0.00068 0.00019
F25 0.00148 0.00091 -0.00112
F26 0.00209 0.00425 0.00015
F27 -0.00348 0.00124 -0.00440
F28 -0.00138 0.00200 0.00240
F29 0.00479 0.00727 -0.00053
F30 0.00333 -0.00072 0.00007
F31 0.00130 -0.00074 0.00475
F32 -0.00060 0.00063 0.00304
F33 -0.00097 -0.00475 0.00739
F34 0.00344 -0.00547 0.00555
F35 0.01030 0.00089 0.00143
F36 -0.00189 -0.00325 -0.00489
Na1 -0.00101 -0.00207 -0.00390
Na2 -0.00165 -0.00186 0.00236
Na3 0.00058 0.00150 0.00372
Na4 0.00117 0.00792 -0.00302
Si1 0.01806 -0.01204 -0.02333
Mn1 -0.02148 0.02787 -0.02010
Se1 0.00221 -0.00788 -0.01517
Pt1 -0.01874 0.01245 -0.01145
Pt2 -0.00057 -0.00056 0.00803
Pb1 0.00264 0.01275 -0.02229
Pb2 -0.00622 0.00207 -0.01726
Pb3 -0.01314 -0.04732 0.09127
Pb4 0.02023 -0.00899 0.02012

Pb4 moved by 0.01500 0.00002 0.00001
C1 0.00386 -0.00800 -0.00120
F1 -0.00030 0.00714 0.00350
F2 -0.01560 0.00002 0.00001
F3 -0.00379 -0.00336 0.00562
F4 -0.00194 -0.00197 0.00024
F5 0.03732 0.02686 0.01324
F6 -0.00301 -0.00368 0.00372
F7 0.00153 -0.00033 -0.00043
F8 -0.00111 0.00118 0.00004
F9 -0.00708 -0.00498 0.00033
F10 -0.00186 -0.00302 -0.00988
F11 -0.00479 -0.00043 -0.00054
F12 -0.00809 -0.00081 0.00048
F13 -0.00386 -0.01145 0.00605
F14 -0.00132 -0.00144 0.00102
F15 -0.00037 0.00210 0.00025
F16 -0.00382 0.00183 -0.00058
F17 0.02451 -0.01304 0.00254
F18 -0.00630 0.00311 -0.00282
F19 0.00098 -0.00241 -0.00158
F20 -0.00126 0.00183 -0.00109
F21 0.01270 -0.00635 -0.00798
F22 0.00013 0.01115 -0.01274
F23 0.00250 -0.00198 0.00183
F24 0.00605 0.00685 0.00305
F25 0.00280 0.00523 0.00070
F26 -0.00015 -0.00391 0.00261
F27 -0.00014 0.00265 0.00167
F28 -0.00008 0.00017 -0.00326
F29 -0.00500 -0.00388 0.00171
F30 0.00104 -0.00282 0.00103
F31 0.00136 0.00277 -0.00119
F32 -0.00200 0.00264 0.00718
F33 -0.00226 -0.00411 0.00824
F34 0.00021 -0.00024 0.00132
F35 0.01783 -0.00168 -0.00362
F36 -0.00111 0.00131 -0.00244
Na1 -0.00172 -0.00131 -0.00358
Na2 -0.00099 0.00750 0.00248
Na3 -0.00042 0.00246 0.00201
Na4 -0.00183 0.00059 0.00391
Si1 -0.00080 0.00794 0.02086
Mn1 -0.00013 0.00361 -0.00409
Se1 0.01369 0.00001 0.00893
Pt1 0.01231 0.01421 -0.01477
Pt2 0.00568 -0.01571 -0.00937
Pb1 0.00361 -0.01347 0.01133
Pb2 0.00276 0.00412 -0.01420
Pb3 0.06885 -0.00778 -0.01224
Pb4 -0.13857 0.00086 -0.00833

Pb4 moved by -0.01500 -0.00002 -0.00001
C1 0.00366 0.00492 0.00268
F1 0.00545 -0.00692 -0.00274
F2 -0.00287 0.00032 -0.00054
F3 0.00358 0.00430 -0.00680
F4 -0.00002 0.00012 0.00264
F5 -0.04075 -0.02953 -0.01488
F6 0.00228 0.00187 -0.00305
F7 0.00420 0.00135 0.00042
F8 -0.00077 -0.00171 -0.00004
F9 0.00169 0.00400 0.00118
F10 -0.00182 -0.00317 -0.00912
F11 0.00559 0.00047 0.00121
F12 0.00626 -0.00493 0.00082
F13 -0.00041 -0.00657 0.00987
F14 -0.00006 0.00240 -0.00036
F15 -0.00076 -0.00097 -0.00080
F16 0.00176 0.00084 0.00049
F17 -0.02562 0.01525 -0.00537
F18 0.00268 0.00041 0.00029
F19 0.00056 -0.00212 -0.00276
F20 -0.00043 0.00273 0.00185
F21 -0.01602 0.00432 0.00944
F22 0.00360 0.00697 -0.00113
F23 -0.00088 -0.00121 -0.00023
F24 0.00112 -0.00715 -0.00310
F25 -0.00087 -0.00312 -0.00128
F26 0.00290 0.00970 -0.00333
F27 -0.00074 -0.00012 -0.00022
F28 0.00171 0.00208 0.00365
F29 0.00846 0.00671 0.01162
F30 -0.00181 0.00060 -0.00385
F31 0.00269 -0.00098 0.00141
F32 0.00071 -0.00093 -0.00337
F33 -0.00190 0.00083 -0.00436
F34 -0.00121 0.00242 -0.00171
F35 0.00870 -0.00036 0.00113
F36 -0.00161 -0.00342 -0.00317
Na1 0.00058 -0.00011 0.00322
Na2 -0.00099 -0.00839 -0.00248
Na3 -0.00005 -0.00328 -0.00212
Na4 -0.00357 0.00617 -0.00264
Si1 -0.01103 -0.00629 -0.01444
Mn1 -0.00232 -0.00729 0.00578
Se1 -0.01031 -0.00039 -0.00882
Pt1 -0.01287 -0.01500 0.01400
Pt2 -0.00823 0.01923 0.01309
Pb1 -0.00471 0.01127 -0.01369
Pb2 0.00684 -0.00111 0.01231
Pb3 -0.06343 0.00913 0.00986
Pb4 0.14104 -0.00335 0.00938

Pb4 moved by -0.00401 0.01445 0.00000
C1 -0.00524 0.01009 0.00818
F1 0.00740 -0.00342 -0.00479
F2 -0.00678 0.00028 -0.00020
F3 -0.00092 0.00609 0.00351
F4 -0.00143 0.00158 -0.00033
F5 0.00186 0.01800 0.00338
F6 -0.00043 0.00173 0.00077
F7 0.00256 -0.00040 0.00058
F8 0.00026 -0.00109 -0.00154
F9 -0.00292 -0.00360 0.00015
F10 -0.00266 -0.00467 -0.01239
F11 0.00122 0.00076 -0.00032
F12 0.00208 -0.00188 0.00085
F13 -0.00293 -0.00714 0.00624
F14 -0.00185 -0.00066 0.00326
F15 0.00492 -0.00245 -0.00309
F16 0.00640 -0.00497 0.00268
F17 -0.02183 0.02779 -0.00625
F18 -0.00042 0.00267 -0.00077
F19 -0.00041 -0.00047 0.00154
F20 -0.00070 0.00236 -0.00087
F21 -0.00617 0.00958 0.00528
F22 0.00293 0.00711 -0.00256
F23 0.00042 -0.00384 0.00211
F24 0.01206 0.00467 0.00742
F25 -0.00094 -0.00712 -0.00223
F26 0.00067 0.00833 -0.00457
F27 0.00066 -0.00026 -0.00060
F28 -0.00037 0.00406 -0.00010
F29 0.00396 0.00626 0.00979
F30 -0.00433 -0.00108 0.00270
F31 0.00240 0.00437 0.00022
F32 0.00147 -0.00303 -0.00648
F33 -0.00267 -0.00255 0.00664
F34 -0.00034 0.00067 0.00051
F35 0.01115 -0.00011 -0.00224
F36 -0.00049 -0.00692 -0.00447
Na1 -0.00100 -0.00318 0.00449
Na2 0.00319 0.00580 0.00231
Na3 0.00129 0.00518 0.00106
Na4 -0.00393 0.00458 -0.00494
Si1 -0.00414 -0.00219 0.00093
Mn1 0.00296 -0.00093 -0.00599
Se1 0.00101 -0.00856 0.00396
Pt1 0.00689 0.00575 -0.01292
Pt2 -0.02451 0.02969 0.01434
Pb1 -0.00736 0.01577 -0.02025
Pb2 0.00360 -0.00025 0.00446
Pb3 -0.01546 -0.02012 -0.00166
Pb4 0.03884 -0.09229 0.00219

Pb4 moved by 0.00401 -0.01445 0.00000
C1 0.01251 -0.01323 -0.00657
F1 -0.00230 0.00342 0.00569
F2 -0.01165 0.00009 -0.00023
F3 0.00078 -0.00492 -0.00476
F4 -0.00053 -0.00344 0.00320
F5 -0.00146 -0.01833 -0.00406
F6 -0.00029 -0.00366 -0.00001
F7 0.00315 0.00140 -0.00060
F8 -0.00210 0.00061 0.00148
F9 -0.00245 0.00264 0.00137
F10 -0.00101 -0.00147 -0.00652
F11 -0.00046 -0.00073 0.00097
F12 -0.00397 -0.00409 0.00039
F13 -0.00135 -0.01080 0.00972
F14 0.00049 0.00160 -0.00264
F15 -0.00593 0.00358 0.00249
F16 -0.00863 0.00770 -0.00282
F17 0.01955 -0.02484 0.00284
F18 -0.00321 0.00091 -0.00182
F19 0.00196 -0.00407 -0.00586
F20 -0.00099 0.00221 0.00161
F21 0.00332 -0.01189 -0.00441
F22 0.00082 0.01096 -0.01118
F23 0.00113 0.00065 -0.00047
F24 -0.00508 -0.00553 -0.00808
F25 0.00282 0.00919 0.00169
F26 0.00201 -0.00258 0.00385
F27 -0.00148 0.00282 0.00205
F28 0.00208 -0.00182 0.00048
F29 -0.00059 -0.00335 0.00362
F30 0.00364 -0.00117 -0.00557
F31 0.00166 -0.00254 -0.00001
F32 -0.00281 0.00478 0.01042
F33 -0.00148 -0.00074 -0.00278
F34 -0.00065 0.00148 -0.00088
F35 0.01533 -0.00190 -0.00019
F36 -0.00220 0.00482 -0.00116
Na1 -0.00012 0.00180 -0.00493
Na2 -0.00528 -0.00665 -0.00232
Na3 -0.00170 -0.00602 -0.00113
Na4 -0.00143 0.00224 0.00627
Si1 -0.00770 0.00360 0.00501
Mn1 -0.00551 -0.00262 0.00764
Se1 0.00237 0.00816 -0.00372
Pt1 -0.00733 -0.00670 0.01226
Pt2 0.02272 -0.02635 -0.01082
Pb1 0.00613 -0.01793 0.01768
Pb2 0.00601 0.00331 -0.00656
Pb3 0.02150 0.02123 -0.00085
Pb4 -0.04032 0.08815 0.00023

Pb4 moved by -0.00371 -0.00653 0.01298
C1 0.00375 -0.00006 -0.00374
F1 -0.00060 0.00213 0.00720
F2 -0.00815 -0.00059 -0.00257
F3 0.00050 -0.00303 -0.00098
F4 -0.00107 -0.00411 0.00164
F5 -0.00853 -0.01129 0.00481
F6 0.00087 0.00045 -0.00031
F7 0.00523 0.00255 -0.00039
F8 -0.00098 -0.00214 0.00099
F9 0.00270 0.00777 0.00209
F10 -0.00251 -0.00477 -0.01253
F11 -0.00002 -0.00115 -0.00168
F12 0.00183 -0.00315 0.00321
F13 -0.00261 -0.01229 0.00850
F14 0.00041 0.00252 0.00025
F15 -0.00135 0.00014 0.00084
F16 0.00046 0.00175 0.00133
F17 0.00792 -0.01464 0.01079
F18 -0.00030 -0.00001 0.00103
F19 0.00273 -0.00186 -0.00674
F20 -0.00134 0.00087 -0.00302
F21 -0.00549 0.00086 0.01297
F22 0.00060 0.01205 -0.01277
F23 0.00049 0.00153 -0.00240
F24 0.00459 -0.00181 0.00610
F25 0.00143 0.00313 0.00108
F26 0.00601 0.00846 0.01026
F27 0.00011 0.00144 0.00256
F28 -0.00830 -0.00176 -0.00337
F29 0.00231 -0.00162 0.00804
F30 0.00661 0.00526 -0.00780
F31 0.00138 0.00022 -0.00158
F32 -0.00049 0.00136 0.00355
F33 -0.00246 0.00234 -0.00519
F34 -0.00126 0.00376 -0.00372
F35 0.01113 -0.00223 -0.00526
F36 -0.00132 -0.00043 -0.00231
Na1 -0.00142 0.00355 0.00594
Na2 -0.00159 -0.00466 -0.00390
Na3 -0.00040 -0.00233 -0.00328
Na4 -0.00100 0.00047 0.00496
Si1 -0.00049 0.00653 0.01623
Mn1 -0.00954 -0.01278 0.00898
Se1 0.01087 0.00746 0.00396
Pt1 -0.01978 -0.02520 0.00982
Pt2 -0.00351 0.00200 -0.01016
Pb1 0.00446 -0.01175 0.01203
Pb2 0.00204 -0.00278 0.02286
Pb3 -0.01863 0.01135 -0.01941
Pb4 0.02472 0.03644 -0.05891

Pb4 moved by 0.00371 0.00653 -0.01298
C1 0.00371 -0.00306 0.00516
F1 0.00572 -0.00204 -0.00639
F2 -0.01027 0.00093 0.00214
F3 -0.00074 0.00405 -0.00025
F4 -0.00090 0.00228 0.00120
F5 0.00866 0.01086 -0.00560
F6 -0.00153 -0.00238 0.00111
F7 0.00054 -0.00152 0.00039
F8 -0.00089 0.00161 -0.00098
F9 -0.00821 -0.00891 -0.00061
F10 -0.00119 -0.00140 -0.00645
F11 0.00078 0.00121 0.00233
F12 -0.00366 -0.00274 -0.00199
F13 -0.00168 -0.00568 0.00746
F14 -0.00178 -0.00155 0.00046
F15 0.00023 0.00100 -0.00138
F16 -0.00253 0.00089 -0.00142
F17 -0.00837 0.01588 -0.01298
F18 -0.00339 0.00359 -0.00362
F19 -0.00116 -0.00268 0.00243
F20 -0.00033 0.00370 0.00378
F21 0.00201 -0.00275 -0.01135
F22 0.00312 0.00604 -0.00102
F23 0.00112 -0.00475 0.00401
F24 0.00252 0.00148 -0.00621
F25 0.00044 -0.00111 -0.00167
F26 -0.00311 -0.00251 -0.01201
F27 -0.00097 0.00111 -0.00109
F28 0.01015 0.00407 0.00377
F29 0.00112 0.00454 0.00544
F30 -0.00719 -0.00737 0.00488
F31 0.00268 0.00160 0.00177
F32 -0.00080 0.00032 0.00022
F33 -0.00170 -0.00564 0.00906
F34 0.00028 -0.00159 0.00338
F35 0.01530 0.00019 0.00278
F36 -0.00140 -0.00167 -0.00328
Na1 0.00030 -0.00508 -0.00638
Na2 -0.00040 0.00391 0.00392
Na3 -0.00006 0.00151 0.00318
Na4 -0.00434 0.00630 -0.00371
Si1 -0.01122 -0.00501 -0.01015
Mn1 0.00681 0.00906 -0.00744
Se1 -0.00762 -0.00797 -0.00369
Pt1 0.01971 0.02484 -0.01048
Pt2 0.00106 0.00191 0.01401
Pb1 -0.00564 0.00958 -0.01436
Pb2 0.00745 0.00591 -0.02467
Pb3 0.02464 -0.01017 0.01660
Pb4 -0.02732 -0.04078 0.05966
```

### The stretched cell

Its vectors, as rows in Å, are:

```
 7.8011   0.0036  -0.0056
-2.6286   9.4321   0.0085
-2.6309  -4.5961   9.1772
```

It returned this stress in GPa, positive in tension:

```
 0.3986   0.0011   0.0037
 0.0011   0.3958  -0.0020
 0.0037  -0.0020   0.3991
```

So its pressure is -0.3978 GPa from the relaxed cell's -0.0001, at a volume +1.20% from it. The largest force left on an atom is 13.1 meV/Å. Its displaced cells returned these forces in eV/Å, with the shifts in Å:

```
at rest
C1 0.00385 -0.00128 0.00134
F1 0.00244 0.00018 0.00031
F2 -0.00898 -0.00011 0.00016
F3 -0.00030 0.00028 -0.00048
F4 -0.00090 -0.00084 0.00138
F5 0.00024 -0.00017 -0.00029
F6 0.00005 -0.00090 0.00018
F7 0.00276 0.00062 0.00007
F8 -0.00106 -0.00035 -0.00032
F9 -0.00248 -0.00058 0.00065
F10 -0.00222 -0.00326 -0.00900
F11 0.00038 0.00005 0.00025
F12 -0.00092 -0.00282 0.00059
F13 -0.00146 -0.00871 0.00814
F14 -0.00063 0.00036 0.00032
F15 -0.00064 0.00047 -0.00036
F16 -0.00098 0.00136 -0.00001
F17 0.00013 0.00039 -0.00098
F18 -0.00175 0.00148 -0.00132
F19 0.00063 -0.00214 -0.00201
F20 -0.00069 0.00197 0.00005
F21 -0.00118 -0.00112 0.00023
F22 0.00132 0.00875 -0.00692
F23 0.00088 -0.00128 0.00084
F24 0.00300 -0.00040 -0.00002
F25 0.00089 0.00097 -0.00019
F26 0.00113 0.00287 -0.00030
F27 -0.00046 0.00136 0.00070
F28 0.00104 0.00114 0.00017
F29 0.00183 0.00158 0.00620
F30 0.00036 -0.00132 -0.00141
F31 0.00203 0.00080 0.00036
F32 -0.00047 0.00067 0.00152
F33 -0.00175 -0.00146 0.00169
F34 -0.00058 0.00117 -0.00020
F35 0.01292 -0.00026 -0.00188
F36 -0.00140 -0.00105 -0.00280
Na1 -0.00051 -0.00068 -0.00022
Na2 -0.00055 -0.00023 -0.00015
Na3 -0.00021 -0.00041 -0.00004
Na4 -0.00400 0.00320 0.00077
Si1 -0.00583 0.00065 0.00295
Mn1 -0.00114 -0.00200 0.00084
Se1 0.00141 -0.00042 0.00045
Pt1 -0.00018 -0.00049 -0.00032
Pt2 -0.00110 0.00180 0.00183
Pb1 -0.00057 -0.00108 -0.00124
Pb2 0.00462 0.00166 -0.00049
Pb3 0.00280 0.00066 -0.00135
Pb4 -0.00189 -0.00130 0.00029

C1 moved by 0.01500 0.00001 -0.00001
C1 -0.76340 -0.01132 0.01747
F1 0.00288 -0.00021 0.00080
F2 -0.01028 -0.00148 0.00119
F3 -0.00535 0.00121 0.00262
F4 -0.00067 0.00027 -0.00001
F5 0.00432 -0.00059 -0.00152
F6 -0.00034 -0.00194 0.00107
F7 -0.00511 -0.00469 -0.00179
F8 0.12178 0.02911 -0.05006
F9 -0.00458 -0.00150 -0.00171
F10 -0.00372 -0.00366 -0.00835
F11 0.00490 0.00113 0.00213
F12 -0.00201 -0.00429 -0.00022
F13 -0.00945 -0.01070 0.00935
F14 -0.00536 0.00647 0.00388
F15 0.30219 -0.05802 -0.07550
F16 -0.00203 -0.00223 0.00284
F17 0.00627 0.00090 0.00176
F18 -0.00275 0.00129 -0.00289
F19 -0.00021 -0.00107 -0.00036
F20 0.00200 -0.00007 -0.00852
F21 0.00553 0.00319 -0.00107
F22 0.00015 0.00862 -0.00680
F23 0.00004 -0.00081 0.00192
F24 0.00400 -0.00022 0.00088
F25 0.00578 0.00121 0.00140
F26 0.00021 0.00185 0.00029
F27 0.21120 0.02406 0.10977
F28 0.00033 0.00068 -0.00096
F29 -0.00035 0.00117 0.00630
F30 0.00025 -0.00106 -0.00146
F31 0.00210 -0.00080 -0.00061
F32 -0.00050 0.00074 0.00282
F33 -0.00158 -0.00206 0.00307
F34 -0.00334 0.00583 0.00029
F35 0.01024 0.00189 -0.00334
F36 0.10822 -0.00268 -0.00209
Na1 0.00098 -0.00079 -0.00333
Na2 0.00104 -0.00211 0.00181
Na3 0.02670 0.00346 -0.00183
Na4 -0.00454 0.00534 0.00143
Si1 0.00504 0.00286 0.00119
Mn1 0.00959 -0.00684 -0.00335
Se1 -0.00539 0.00192 0.00981
Pt1 0.00584 0.00127 -0.00227
Pt2 -0.00347 0.00605 -0.00394
Pb1 -0.00455 0.00018 -0.00004
Pb2 -0.00059 0.00275 0.00024
Pb3 -0.00019 0.01552 0.00172
Pb4 -0.00193 -0.01002 -0.00406

C1 moved by -0.01500 -0.00001 0.00001
C1 0.74764 0.02706 0.01723
F1 0.00203 0.00060 -0.00022
F2 -0.00773 0.00127 -0.00088
F3 0.00475 -0.00063 -0.00354
F4 -0.00112 -0.00195 0.00276
F5 -0.00384 0.00025 0.00094
F6 0.00045 0.00011 -0.00071
F7 0.01057 0.00586 0.00191
F8 -0.12286 -0.02989 0.04876
F9 -0.00038 0.00035 0.00301
F10 -0.00073 -0.00284 -0.00968
F11 -0.00408 -0.00100 -0.00156
F12 0.00017 -0.00133 0.00140
F13 0.00656 -0.00657 0.00686
F14 0.00414 -0.00587 -0.00326
F15 -0.26821 0.04864 0.06088
F16 0.00009 0.00492 -0.00284
F17 -0.00599 -0.00010 -0.00370
F18 -0.00076 0.00166 0.00025
F19 0.00147 -0.00325 -0.00369
F20 -0.00331 0.00398 0.00849
F21 -0.00785 -0.00543 0.00151
F22 0.00250 0.00890 -0.00704
F23 0.00171 -0.00176 -0.00022
F24 0.00200 -0.00058 -0.00092
F25 -0.00400 0.00071 -0.00177
F26 0.00205 0.00389 -0.00088
F27 -0.22544 -0.02585 -0.12452
F28 0.00178 0.00159 0.00129
F29 0.00400 0.00202 0.00611
F30 0.00042 -0.00161 -0.00137
F31 0.00197 0.00239 0.00135
F32 -0.00043 0.00059 0.00022
F33 -0.00192 -0.00087 0.00034
F34 0.00217 -0.00355 -0.00072
F35 0.01562 -0.00237 -0.00045
F36 -0.11068 -0.00283 -0.00463
Na1 -0.00196 -0.00056 0.00291
Na2 -0.00214 0.00165 -0.00213
Na3 -0.02702 -0.00428 0.00165
Na4 -0.00354 0.00102 0.00010
Si1 -0.01665 -0.00172 0.00479
Mn1 -0.01180 0.00301 0.00510
Se1 0.00803 -0.00273 -0.00887
Pt1 -0.00619 -0.00225 0.00159
Pt2 0.00121 -0.00243 0.00762
Pb1 0.00340 -0.00233 -0.00242
Pb2 0.00978 0.00068 -0.00125
Pb3 0.00583 -0.01413 -0.00442
Pb4 -0.00185 0.00741 0.00465

C1 moved by -0.00403 0.01445 0.00001
C1 0.18360 -0.80681 -0.00162
F1 -0.00082 -0.00662 0.01128
F2 -0.01204 -0.00346 0.00107
F3 0.00145 0.00007 -0.00366
F4 -0.00107 0.00088 0.00210
F5 0.00028 -0.00339 -0.00116
F6 0.00190 -0.00718 0.00308
F7 0.00105 0.00145 0.00003
F8 -0.00469 0.17082 -0.10376
F9 -0.00202 0.00032 0.00108
F10 -0.00240 -0.00327 -0.00696
F11 0.00069 0.00412 0.00158
F12 -0.00271 -0.00610 0.00015
F13 -0.00126 -0.00901 0.00847
F14 0.00701 -0.00274 -0.00074
F15 -0.11948 0.13421 0.03502
F16 -0.00079 0.00289 0.00027
F17 -0.00058 -0.00130 -0.00631
F18 -0.00168 0.00195 -0.00224
F19 0.00115 -0.00732 -0.00617
F20 -0.00125 0.00528 0.00196
F21 -0.00119 -0.01456 -0.00211
F22 0.00102 0.00514 -0.00624
F23 0.00044 -0.00137 0.00081
F24 0.00361 -0.00266 -0.00002
F25 -0.00136 0.00234 0.00385
F26 0.00163 0.00314 -0.00151
F27 -0.02786 0.10879 0.00219
F28 0.00156 0.00156 -0.00002
F29 0.00124 -0.00153 0.00529
F30 0.00243 -0.00918 -0.00370
F31 0.00041 0.00329 -0.00458
F32 -0.00167 0.00212 0.00747
F33 -0.00039 -0.00334 -0.00026
F34 0.00689 -0.00158 -0.00296
F35 0.01508 -0.00267 -0.00027
F36 -0.03703 0.38431 0.06236
Na1 0.00030 -0.00369 -0.00102
Na2 -0.00202 0.00071 -0.00323
Na3 -0.00920 -0.00804 -0.00024
Na4 0.00434 0.01830 0.00612
Si1 -0.00464 0.00757 0.00023
Mn1 -0.01430 0.01462 0.00586
Se1 0.00289 -0.00888 0.00177
Pt1 -0.00174 -0.00162 0.00436
Pt2 0.00498 0.00353 -0.01287
Pb1 0.00090 -0.00313 0.00304
Pb2 0.00391 0.01926 -0.00959
Pb3 0.01116 0.01193 0.00566
Pb4 -0.00788 0.01069 0.00613

C1 moved by 0.00403 -0.01445 -0.00001
C1 -0.18511 0.76187 -0.01389
F1 0.00564 0.00690 -0.01055
F2 -0.00589 0.00319 -0.00076
F3 -0.00205 0.00046 0.00266
F4 -0.00073 -0.00256 0.00066
F5 0.00022 0.00303 0.00058
F6 -0.00178 0.00535 -0.00271
F7 0.00449 -0.00017 0.00012
F8 0.00017 -0.17487 0.11106
F9 -0.00296 -0.00148 0.00019
F10 -0.00204 -0.00326 -0.01104
F11 0.00006 -0.00398 -0.00108
F12 0.00088 0.00049 0.00104
F13 -0.00170 -0.00846 0.00786
F14 -0.00814 0.00344 0.00138
F15 0.12699 -0.13439 -0.03885
F16 -0.00116 -0.00014 -0.00031
F17 0.00086 0.00202 0.00438
F18 -0.00183 0.00099 -0.00040
F19 0.00013 0.00301 0.00212
F20 -0.00012 -0.00132 -0.00184
F21 -0.00116 0.01254 0.00260
F22 0.00163 0.01235 -0.00760
F23 0.00132 -0.00119 0.00087
F24 0.00237 0.00187 0.00000
F25 0.00314 -0.00033 -0.00421
F26 0.00061 0.00259 0.00092
F27 0.02882 -0.10511 0.00126
F28 0.00055 0.00071 0.00037
F29 0.00240 0.00466 0.00710
F30 -0.00168 0.00653 0.00085
F31 0.00363 -0.00169 0.00528
F32 0.00073 -0.00077 -0.00440
F33 -0.00311 0.00042 0.00361
F34 -0.00795 0.00390 0.00252
F35 0.01071 0.00213 -0.00349
F36 0.03513 -0.34071 -0.05668
Na1 -0.00130 0.00231 0.00055
Na2 0.00091 -0.00120 0.00290
Na3 0.00875 0.00715 0.00015
Na4 -0.01231 -0.01182 -0.00453
Si1 -0.00696 -0.00614 0.00564
Mn1 0.01186 -0.01853 -0.00412
Se1 -0.00010 0.00800 -0.00092
Pt1 0.00140 0.00066 -0.00492
Pt2 -0.00714 0.00001 0.01641
Pb1 -0.00206 0.00099 -0.00544
Pb2 0.00530 -0.01590 0.00873
Pb3 -0.00570 -0.01051 -0.00844
Pb4 0.00416 -0.01326 -0.00565

C1 moved by -0.00372 -0.00651 0.01299
C1 0.20424 0.38200 -0.70306
F1 0.00341 0.00210 -0.00278
F2 -0.00195 0.00625 0.00074
F3 0.00092 -0.00126 -0.00380
F4 -0.00158 -0.00005 -0.00129
F5 -0.00070 0.00025 -0.00067
F6 0.00123 -0.00135 0.00240
F7 0.00609 0.00251 0.00248
F8 -0.09517 -0.20730 0.34164
F9 -0.00400 -0.00175 -0.00140
F10 -0.00038 -0.00184 -0.01037
F11 -0.00909 -0.00518 -0.01076
F12 0.00215 0.00200 -0.00021
F13 0.00306 -0.00969 0.01218
F14 -0.00357 0.00408 0.00542
F15 -0.10548 -0.02343 0.12197
F16 -0.00078 0.00385 -0.00228
F17 0.00037 -0.00455 -0.00503
F18 -0.00177 -0.00007 -0.00179
F19 0.00186 0.00118 -0.00064
F20 -0.00408 -0.00158 -0.00596
F21 -0.00510 0.00481 0.01017
F22 0.00196 0.01253 -0.00911
F23 0.00207 -0.00077 -0.00137
F24 0.00154 0.00156 -0.00183
F25 0.00383 0.00693 -0.00873
F26 0.00076 0.00097 -0.00122
F27 0.03144 -0.03435 0.15783
F28 -0.00403 -0.00014 -0.00145
F29 0.00315 0.00392 0.00976
F30 0.00017 0.00271 0.00081
F31 0.00090 -0.00501 0.00062
F32 0.00108 0.00081 -0.00531
F33 -0.00308 0.00140 -0.00221
F34 0.00200 -0.00574 0.00383
F35 0.01080 0.00071 -0.00072
F36 -0.02582 -0.10960 0.07610
Na1 -0.00528 0.00188 0.00724
Na2 0.00091 -0.00253 0.00254
Na3 -0.00819 -0.00093 -0.00232
Na4 -0.00578 -0.00095 -0.00243
Si1 -0.01589 -0.00594 0.00013
Mn1 -0.00418 -0.00423 -0.01077
Se1 0.01740 0.00928 0.01449
Pt1 0.00001 0.00213 0.00727
Pt2 -0.00741 -0.01128 0.01395
Pb1 0.00130 0.00233 0.01232
Pb2 0.01071 -0.02247 0.00826
Pb3 0.00062 0.00310 -0.01228
Pb4 -0.00080 0.00257 -0.00236

C1 moved by 0.00372 0.00651 -0.01299
C1 -0.18667 -0.35109 0.66487
F1 0.00146 -0.00178 0.00336
F2 -0.01596 -0.00642 -0.00042
F3 -0.00152 0.00181 0.00280
F4 -0.00022 -0.00164 0.00404
F5 0.00119 -0.00061 0.00006
F6 -0.00113 -0.00046 -0.00203
F7 -0.00054 -0.00124 -0.00232
F8 0.08149 0.17766 -0.29966
F9 -0.00096 0.00060 0.00268
F10 -0.00404 -0.00466 -0.00762
F11 0.00970 0.00522 0.01109
F12 -0.00402 -0.00768 0.00136
F13 -0.00594 -0.00773 0.00415
F14 0.00227 -0.00330 -0.00477
F15 0.10958 0.02216 -0.12372
F16 -0.00121 -0.00112 0.00224
F17 -0.00010 0.00535 0.00302
F18 -0.00174 0.00303 -0.00086
F19 -0.00060 -0.00543 -0.00334
F20 0.00264 0.00548 0.00602
F21 0.00271 -0.00700 -0.00963
F22 0.00070 0.00500 -0.00472
F23 -0.00033 -0.00178 0.00305
F24 0.00446 -0.00237 0.00178
F25 -0.00210 -0.00508 0.00852
F26 0.00150 0.00475 0.00062
F27 -0.03571 0.03545 -0.15836
F28 0.00608 0.00241 0.00179
F29 0.00051 -0.00076 0.00266
F30 0.00054 -0.00529 -0.00361
F31 0.00316 0.00657 0.00015
F32 -0.00201 0.00054 0.00832
F33 -0.00043 -0.00431 0.00557
F34 -0.00314 0.00800 -0.00416
F35 0.01504 -0.00123 -0.00302
F36 0.02278 0.10689 -0.08062
Na1 0.00423 -0.00320 -0.00764
Na2 -0.00203 0.00205 -0.00281
Na3 0.00776 0.00007 0.00226
Na4 -0.00228 0.00727 0.00396
Si1 0.00414 0.00722 0.00571
Mn1 0.00193 0.00017 0.01234
Se1 -0.01439 -0.01002 -0.01351
Pt1 -0.00035 -0.00310 -0.00784
Pt2 0.00530 0.01504 -0.01026
Pb1 -0.00246 -0.00456 -0.01482
Pb2 -0.00145 0.02571 -0.00924
Pb3 0.00499 -0.00164 0.00956
Pb4 -0.00299 -0.00509 0.00297

F1 moved by 0.01500 0.00001 -0.00001
C1 0.00427 -0.00453 0.00096
F1 -0.05117 0.01181 0.05869
F2 -0.00914 -0.00010 -0.00017
F3 -0.00115 -0.00072 -0.00012
F4 -0.00053 -0.00025 0.00126
F5 0.00193 -0.00021 -0.00014
F6 0.00373 -0.00061 0.00179
F7 0.00478 0.00063 0.00108
F8 -0.00088 0.00071 -0.00093
F9 -0.00248 -0.00091 0.00062
F10 -0.00275 -0.00331 -0.00942
F11 0.00088 0.00049 0.00011
F12 0.00070 -0.00306 -0.00565
F13 -0.00150 -0.00858 0.00784
F14 0.00076 0.00037 -0.00052
F15 -0.00117 0.00081 -0.00017
F16 -0.00134 0.00125 -0.00480
F17 0.00341 -0.00227 0.00104
F18 -0.00159 0.00149 -0.00127
F19 0.00091 -0.00236 -0.00208
F20 -0.00061 0.00203 -0.00009
F21 0.00021 -0.00105 -0.00113
F22 0.00122 0.00850 -0.00683
F23 0.00116 -0.00185 0.00092
F24 -0.00126 0.00259 0.00890
F25 -0.00147 0.00013 0.00380
F26 0.00040 0.00237 0.00080
F27 -0.00033 0.00173 0.00089
F28 0.00165 0.00128 0.00038
F29 0.00088 0.00252 0.00663
F30 0.00312 -0.00147 -0.00309
F31 0.00202 0.00110 0.00023
F32 -0.01443 -0.00251 -0.00844
F33 -0.00169 -0.00169 0.00198
F34 -0.00008 0.00089 -0.00006
F35 0.01302 -0.00022 -0.00213
F36 -0.00119 0.00339 -0.00407
Na1 0.00000 -0.00137 -0.00027
Na2 -0.00250 -0.00063 -0.00112
Na3 -0.00068 0.00047 -0.00012
Na4 -0.00187 0.00292 0.00553
Si1 -0.00512 0.00106 0.00395
Mn1 -0.00668 -0.00151 0.00071
Se1 -0.00010 -0.00172 0.00068
Pt1 -0.00009 0.00052 -0.00096
Pt2 0.06872 -0.01339 -0.05174
Pb1 -0.00043 0.00038 -0.00254
Pb2 0.00309 0.00303 0.00191
Pb3 0.00008 -0.00170 -0.00068
Pb4 -0.00484 0.00337 -0.00217

F1 moved by -0.01500 -0.00001 0.00001
C1 0.00342 0.00196 0.00171
F1 0.05652 -0.01133 -0.05732
F2 -0.00882 -0.00012 0.00050
F3 0.00056 0.00129 -0.00084
F4 -0.00128 -0.00144 0.00149
F5 -0.00146 -0.00012 -0.00045
F6 -0.00354 -0.00117 -0.00138
F7 0.00075 0.00061 -0.00091
F8 -0.00124 -0.00140 0.00030
F9 -0.00248 -0.00025 0.00067
F10 -0.00167 -0.00320 -0.00858
F11 -0.00013 -0.00039 0.00038
F12 -0.00249 -0.00252 0.00659
F13 -0.00143 -0.00884 0.00845
F14 -0.00204 0.00035 0.00118
F15 -0.00012 0.00012 -0.00055
F16 -0.00055 0.00138 0.00458
F17 -0.00317 0.00306 -0.00302
F18 -0.00192 0.00147 -0.00137
F19 0.00036 -0.00191 -0.00192
F20 -0.00076 0.00191 0.00019
F21 -0.00258 -0.00119 0.00160
F22 0.00143 0.00901 -0.00701
F23 0.00060 -0.00071 0.00076
F24 0.00726 -0.00332 -0.00915
F25 0.00328 0.00177 -0.00418
F26 0.00186 0.00338 -0.00140
F27 -0.00058 0.00100 0.00052
F28 0.00043 0.00099 -0.00004
F29 0.00277 0.00061 0.00576
F30 -0.00243 -0.00114 0.00031
F31 0.00203 0.00049 0.00049
F32 0.01327 0.00387 0.01145
F33 -0.00182 -0.00123 0.00140
F34 -0.00108 0.00144 -0.00033
F35 0.01281 -0.00031 -0.00163
F36 -0.00156 -0.00548 -0.00153
Na1 -0.00102 0.00004 -0.00017
Na2 0.00142 0.00017 0.00085
Na3 0.00027 -0.00127 0.00004
Na4 -0.00625 0.00348 -0.00406
Si1 -0.00653 0.00024 0.00193
Mn1 0.00441 -0.00247 0.00091
Se1 0.00294 0.00089 0.00023
Pt1 -0.00027 -0.00151 0.00033
Pt2 -0.07132 0.01695 0.05534
Pb1 -0.00072 -0.00256 0.00007
Pb2 0.00617 0.00024 -0.00295
Pb3 0.00553 0.00299 -0.00202
Pb4 0.00105 -0.00603 0.00277

F1 moved by -0.00403 0.01445 0.00001
C1 0.00336 -0.00727 0.00003
F1 0.02807 -0.06148 -0.07069
F2 -0.00793 0.00029 0.00115
F3 0.00096 0.00205 -0.00116
F4 -0.00133 -0.00174 0.00135
F5 -0.00191 -0.00183 -0.00082
F6 0.00031 -0.00214 0.00064
F7 0.00068 -0.00001 -0.00096
F8 -0.00089 0.00117 -0.00092
F9 -0.00217 0.00032 0.00091
F10 -0.00149 -0.00278 -0.00796
F11 -0.00055 -0.00064 -0.00015
F12 0.00083 -0.00686 -0.00738
F13 -0.00124 -0.00743 0.00862
F14 -0.00080 -0.00011 0.00005
F15 -0.00106 0.00126 -0.00009
F16 -0.00072 0.00145 0.00374
F17 -0.00559 0.00604 -0.00502
F18 -0.00214 0.00182 -0.00176
F19 0.00066 -0.00216 -0.00203
F20 -0.00084 0.00182 -0.00024
F21 -0.00307 -0.00102 0.00345
F22 0.00151 0.00887 -0.00602
F23 0.00027 -0.00040 0.00076
F24 0.00666 -0.00436 -0.00736
F25 -0.00021 0.00187 0.00344
F26 0.00237 0.00389 -0.00210
F27 0.00014 0.00219 0.00147
F28 0.00033 0.00083 -0.00022
F29 0.00384 0.00854 0.01194
F30 -0.00165 -0.00169 -0.00019
F31 0.00208 0.00060 0.00047
F32 0.00002 -0.00985 0.01790
F33 -0.00184 -0.00117 0.00109
F34 -0.00045 0.00075 -0.00014
F35 0.01189 0.00007 -0.00088
F36 0.00165 0.00715 -0.00629
Na1 -0.00122 0.00043 -0.00013
Na2 0.00008 0.00052 0.00015
Na3 0.00073 -0.00179 0.00012
Na4 -0.00491 0.00466 -0.00020
Si1 -0.00727 -0.00284 -0.00264
Mn1 0.00104 0.00098 0.00076
Se1 0.00336 0.00129 0.00156
Pt1 -0.00042 -0.00280 0.00090
Pt2 -0.03505 0.07042 0.06605
Pb1 -0.00094 -0.00444 -0.00030
Pb2 0.00653 -0.00018 -0.00431
Pb3 0.00235 0.00024 -0.00125
Pb4 0.00586 -0.00462 0.00460

F1 moved by 0.00403 -0.01445 -0.00001
C1 0.00437 0.00470 0.00262
F1 -0.02320 0.06125 0.07294
F2 -0.01002 -0.00051 -0.00082
F3 -0.00153 -0.00146 0.00019
F4 -0.00048 0.00005 0.00140
F5 0.00236 0.00145 0.00023
F6 -0.00024 0.00033 -0.00029
F7 0.00485 0.00126 0.00112
F8 -0.00123 -0.00186 0.00029
F9 -0.00279 -0.00146 0.00038
F10 -0.00294 -0.00373 -0.01003
F11 0.00129 0.00074 0.00065
F12 -0.00258 0.00121 0.00852
F13 -0.00168 -0.00997 0.00768
F14 -0.00046 0.00083 0.00059
F15 -0.00024 -0.00032 -0.00062
F16 -0.00117 0.00126 -0.00393
F17 0.00572 -0.00514 0.00296
F18 -0.00137 0.00114 -0.00088
F19 0.00061 -0.00213 -0.00200
F20 -0.00054 0.00213 0.00034
F21 0.00066 -0.00122 -0.00293
F22 0.00114 0.00864 -0.00781
F23 0.00148 -0.00215 0.00092
F24 -0.00072 0.00350 0.00725
F25 0.00199 0.00003 -0.00396
F26 -0.00008 0.00186 0.00147
F27 -0.00106 0.00055 -0.00006
F28 0.00175 0.00144 0.00055
F29 -0.00013 -0.00519 0.00062
F30 0.00235 -0.00095 -0.00262
F31 0.00197 0.00099 0.00025
F32 -0.00101 0.01145 -0.01495
F33 -0.00166 -0.00174 0.00227
F34 -0.00071 0.00159 -0.00025
F35 0.01394 -0.00060 -0.00287
F36 -0.00455 -0.00932 0.00083
Na1 0.00020 -0.00176 -0.00032
Na2 -0.00119 -0.00099 -0.00045
Na3 -0.00115 0.00097 -0.00021
Na4 -0.00314 0.00178 0.00161
Si1 -0.00440 0.00412 0.00848
Mn1 -0.00330 -0.00497 0.00094
Se1 -0.00051 -0.00210 -0.00064
Pt1 0.00004 0.00179 -0.00151
Pt2 0.03306 -0.06662 -0.06365
Pb1 -0.00019 0.00224 -0.00214
Pb2 0.00273 0.00348 0.00326
Pb3 0.00327 0.00111 -0.00147
Pb4 -0.00958 0.00216 -0.00402

F1 moved by -0.00372 -0.00651 0.01299
C1 0.00434 0.01260 0.00414
F1 0.05904 -0.02435 -0.24979
F2 -0.00789 0.00026 0.00112
F3 -0.00056 -0.00003 -0.00064
F4 -0.00159 -0.00310 0.00193
F5 0.00053 0.00020 -0.00102
F6 0.00101 0.00057 -0.00060
F7 0.00567 0.00025 0.00106
F8 -0.00161 -0.00410 0.00163
F9 -0.00263 -0.00046 0.00046
F10 -0.00105 -0.00252 -0.00703
F11 -0.00062 -0.00108 0.00107
F12 -0.00383 -0.00343 0.00542
F13 -0.00138 -0.00868 0.00900
F14 -0.00163 0.00024 0.00002
F15 0.00053 -0.00134 -0.00111
F16 -0.00260 0.00228 -0.00624
F17 0.00119 -0.00042 -0.00068
F18 -0.00227 0.00179 -0.00163
F19 0.00063 -0.00047 -0.00015
F20 -0.00094 0.00187 0.00168
F21 -0.00062 -0.00121 0.00045
F22 0.00183 0.01032 -0.00545
F23 0.00015 -0.00015 0.00074
F24 0.00354 -0.00074 0.00178
F25 0.00428 0.00265 -0.00556
F26 0.00118 0.00277 -0.00022
F27 -0.00165 -0.00048 -0.00103
F28 0.00109 0.00076 0.00064
F29 0.00311 0.00553 0.00690
F30 -0.00258 0.00127 0.00139
F31 0.00237 -0.00073 0.00301
F32 -0.00673 0.02012 0.02501
F33 -0.00217 -0.00092 0.00220
F34 -0.00062 0.00062 0.00080
F35 0.01151 -0.00020 -0.00093
F36 -0.00487 -0.01610 -0.00021
Na1 -0.00148 0.00160 -0.00205
Na2 0.00039 -0.00032 0.00158
Na3 -0.00087 0.00053 0.00116
Na4 -0.00130 0.00285 0.01551
Si1 -0.00714 -0.00319 -0.00231
Mn1 -0.00141 -0.00324 -0.00164
Se1 0.00317 0.00420 -0.00319
Pt1 0.00117 -0.00090 -0.00064
Pt2 -0.05345 0.01655 0.20724
Pb1 -0.00210 -0.00372 -0.00281
Pb2 0.00792 -0.00313 -0.00750
Pb3 0.00277 0.00013 0.00159
Pb4 -0.00191 -0.00501 0.00481

F1 moved by 0.00372 0.00651 -0.01299
C1 0.00333 -0.01505 -0.00136
F1 -0.05788 0.02986 0.26204
F2 -0.01008 -0.00049 -0.00082
F3 -0.00005 0.00058 -0.00030
F4 -0.00020 0.00142 0.00083
F5 -0.00003 -0.00055 0.00043
F6 -0.00096 -0.00236 0.00092
F7 -0.00012 0.00100 -0.00092
F8 -0.00051 0.00336 -0.00225
F9 -0.00233 -0.00069 0.00084
F10 -0.00339 -0.00399 -0.01098
F11 0.00138 0.00119 -0.00057
F12 0.00217 -0.00219 -0.00454
F13 -0.00155 -0.00874 0.00727
F14 0.00037 0.00048 0.00060
F15 -0.00180 0.00226 0.00037
F16 0.00061 0.00053 0.00637
F17 -0.00090 0.00117 -0.00126
F18 -0.00123 0.00117 -0.00100
F19 0.00063 -0.00382 -0.00388
F20 -0.00043 0.00208 -0.00157
F21 -0.00175 -0.00102 -0.00003
F22 0.00083 0.00720 -0.00839
F23 0.00161 -0.00242 0.00096
F24 0.00243 -0.00008 -0.00190
F25 -0.00256 -0.00063 0.00535
F26 0.00107 0.00297 -0.00036
F27 0.00072 0.00319 0.00241
F28 0.00102 0.00151 -0.00029
F29 0.00053 -0.00244 0.00541
F30 0.00324 -0.00391 -0.00420
F31 0.00169 0.00232 -0.00226
F32 0.00591 -0.01939 -0.02259
F33 -0.00134 -0.00201 0.00120
F34 -0.00055 0.00173 -0.00120
F35 0.01435 -0.00032 -0.00284
F36 0.00197 0.01365 -0.00530
Na1 0.00048 -0.00296 0.00160
Na2 -0.00151 -0.00015 -0.00189
Na3 0.00046 -0.00135 -0.00123
Na4 -0.00633 0.00370 -0.01251
Si1 -0.00451 0.00451 0.00828
Mn1 -0.00082 -0.00076 0.00337
Se1 -0.00040 -0.00504 0.00406
Pt1 -0.00153 -0.00006 -0.00003
Pt2 0.05479 -0.01739 -0.21625
Pb1 0.00095 0.00156 0.00028
Pb2 0.00128 0.00648 0.00657
Pb3 0.00286 0.00124 -0.00427
Pb4 -0.00202 0.00261 -0.00424

F2 moved by 0.01500 0.00001 -0.00001
C1 0.00261 -0.00481 0.00729
F1 0.00228 0.00122 0.00205
F2 -0.26476 0.02122 0.01531
F3 -0.00100 0.00030 0.00266
F4 -0.00003 0.00048 0.00153
F5 0.00178 0.00023 -0.00080
F6 -0.00122 -0.00416 -0.00153
F7 0.00156 -0.00071 -0.00005
F8 0.00246 0.00623 -0.00439
F9 -0.00185 -0.00037 0.00080
F10 0.01578 -0.02009 -0.03415
F11 0.00113 0.00029 0.00063
F12 -0.00173 -0.00394 0.00023
F13 0.02664 -0.04107 0.02265
F14 -0.00070 -0.00063 -0.00040
F15 0.00075 0.00065 -0.00140
F16 -0.00126 0.00145 0.00007
F17 0.00063 0.00071 -0.00223
F18 -0.00125 0.00196 -0.00204
F19 -0.00045 -0.00530 -0.00197
F20 -0.00009 0.00186 -0.00042
F21 0.01006 -0.00217 -0.01085
F22 0.03013 0.03573 -0.03029
F23 -0.00052 -0.00245 0.00265
F24 0.00237 -0.00050 -0.00086
F25 0.00049 0.00052 -0.00045
F26 0.00088 0.00253 -0.00015
F27 -0.00100 0.00148 -0.00039
F28 0.00223 0.00063 -0.00019
F29 0.04242 0.01833 0.03721
F30 -0.00018 -0.00487 -0.00347
F31 0.00228 0.00178 -0.00024
F32 -0.00213 0.00160 0.00353
F33 0.00239 -0.00835 0.00670
F34 -0.00054 -0.00044 0.00024
F35 0.03410 0.00353 -0.00689
F36 -0.00116 0.00067 -0.00346
Na1 0.00162 0.00155 0.00056
Na2 -0.00104 -0.00032 0.00030
Na3 -0.00120 0.00207 -0.00209
Na4 -0.00426 -0.00042 0.00020
Si1 0.09726 -0.01316 -0.00592
Mn1 0.00048 0.00412 0.00199
Se1 -0.00153 -0.00157 0.00148
Pt1 0.00018 0.00066 -0.00569
Pt2 0.00097 0.00141 0.00003
Pb1 0.00272 -0.00358 0.00312
Pb2 -0.00160 0.00458 0.00360
Pb3 0.01142 0.00150 0.00532
Pb4 -0.00823 -0.00053 0.00013

F2 moved by -0.01500 -0.00001 0.00001
C1 0.00514 0.00229 -0.00460
F1 0.00260 -0.00086 -0.00143
F2 0.26694 -0.02405 -0.01755
F3 0.00040 0.00025 -0.00356
F4 -0.00176 -0.00212 0.00123
F5 -0.00141 -0.00052 0.00023
F6 0.00124 0.00246 0.00190
F7 0.00396 0.00195 0.00019
F8 -0.00455 -0.00678 0.00373
F9 -0.00310 -0.00079 0.00051
F10 -0.02020 0.01382 0.01648
F11 -0.00039 -0.00019 -0.00013
F12 -0.00008 -0.00165 0.00096
F13 -0.02983 0.02437 -0.00665
F14 -0.00057 0.00136 0.00104
F15 -0.00205 0.00028 0.00068
F16 -0.00070 0.00128 -0.00010
F17 -0.00040 0.00006 0.00028
F18 -0.00221 0.00096 -0.00054
F19 0.00166 0.00099 -0.00207
F20 -0.00128 0.00209 0.00052
F21 -0.01205 -0.00009 0.01093
F22 -0.02795 -0.01886 0.01702
F23 0.00226 -0.00015 -0.00093
F24 0.00362 -0.00031 0.00082
F25 0.00129 0.00144 0.00008
F26 0.00138 0.00321 -0.00045
F27 0.00007 0.00124 0.00179
F28 -0.00013 0.00164 0.00053
F29 -0.03979 -0.01572 -0.02577
F30 0.00085 0.00216 0.00060
F31 0.00177 -0.00019 0.00096
F32 0.00117 -0.00025 -0.00049
F33 -0.00583 0.00525 -0.00320
F34 -0.00063 0.00277 -0.00064
F35 -0.00810 -0.00397 0.00307
F36 -0.00164 -0.00275 -0.00216
Na1 -0.00263 -0.00286 -0.00098
Na2 -0.00007 -0.00016 -0.00062
Na3 0.00078 -0.00288 0.00199
Na4 -0.00378 0.00682 0.00136
Si1 -0.12883 0.01739 0.01470
Mn1 -0.00264 -0.00812 -0.00025
Se1 0.00434 0.00070 -0.00058
Pt1 -0.00057 -0.00157 0.00491
Pt2 -0.00319 0.00217 0.00365
Pb1 -0.00386 0.00141 -0.00559
Pb2 0.01176 -0.00139 -0.00413
Pb3 -0.00562 -0.00026 -0.00827
Pb4 0.00448 -0.00204 0.00053

F2 moved by -0.00403 0.01445 0.00001
C1 0.00288 -0.00402 0.00457
F1 0.00248 0.00031 0.00047
F2 0.08589 -0.09505 -0.00699
F3 0.00008 0.00003 -0.00293
F4 -0.00149 -0.00112 0.00150
F5 0.00014 -0.00027 0.00003
F6 -0.00202 0.00732 0.00476
F7 0.00350 0.00238 0.00024
F8 0.00287 0.00453 -0.00292
F9 -0.00260 -0.00077 0.00030
F10 -0.02597 0.00490 0.01691
F11 0.00077 0.00038 0.00065
F12 -0.00070 -0.00244 0.00084
F13 -0.04344 0.02322 -0.01002
F14 -0.00101 0.00187 0.00134
F15 -0.00014 0.00059 -0.00098
F16 -0.00073 0.00143 -0.00001
F17 -0.00030 0.00049 -0.00113
F18 -0.00170 0.00130 -0.00080
F19 -0.00106 0.00201 -0.00230
F20 -0.00099 0.00248 0.00099
F21 -0.00498 -0.00205 0.00396
F22 0.01793 0.01028 -0.01569
F23 0.00115 -0.00094 0.00002
F24 0.00335 -0.00014 0.00085
F25 0.00101 0.00084 -0.00037
F26 0.00116 0.00316 -0.00026
F27 -0.00050 0.00144 0.00015
F28 0.00051 0.00180 0.00059
F29 0.00614 -0.00616 0.00743
F30 0.00052 -0.00016 -0.00082
F31 0.00204 0.00197 0.00012
F32 0.00036 0.00012 0.00168
F33 -0.00265 0.00143 -0.00098
F34 -0.00133 0.00375 -0.00107
F35 0.00229 -0.00510 0.00066
F36 -0.00136 0.00032 -0.00297
Na1 -0.00149 -0.00359 -0.00206
Na2 -0.00021 -0.00023 -0.00067
Na3 0.00065 -0.00308 0.00202
Na4 -0.00485 0.00222 0.00033
Si1 -0.04222 0.04960 0.00691
Mn1 0.00136 -0.01035 0.00047
Se1 0.00221 -0.00221 -0.00105
Pt1 -0.00063 -0.00131 0.00341
Pt2 -0.00193 0.00162 0.00096
Pb1 -0.00103 -0.00102 0.00074
Pb2 0.00603 0.00479 -0.00357
Pb3 0.00023 0.00464 -0.00478
Pb4 -0.00036 -0.00139 -0.00054

F2 moved by 0.00403 -0.01445 -0.00001
C1 0.00484 0.00147 -0.00188
F1 0.00239 0.00006 0.00016
F2 -0.10032 0.09393 0.00702
F3 -0.00068 0.00053 0.00198
F4 -0.00030 -0.00055 0.00126
F5 0.00032 -0.00004 -0.00062
F6 0.00217 -0.00943 -0.00461
F7 0.00202 -0.00113 -0.00009
F8 -0.00487 -0.00513 0.00226
F9 -0.00236 -0.00039 0.00100
F10 0.02116 -0.01145 -0.03438
F11 -0.00002 -0.00027 -0.00015
F12 -0.00113 -0.00317 0.00034
F13 0.03912 -0.03965 0.02563
F14 -0.00024 -0.00116 -0.00071
F15 -0.00115 0.00034 0.00026
F16 -0.00124 0.00130 -0.00002
F17 0.00056 0.00028 -0.00084
F18 -0.00180 0.00165 -0.00183
F19 0.00238 -0.00647 -0.00168
F20 -0.00038 0.00147 -0.00088
F21 0.00267 -0.00015 -0.00358
F22 -0.01520 0.00752 0.00175
F23 0.00061 -0.00164 0.00168
F24 0.00264 -0.00065 -0.00089
F25 0.00077 0.00111 -0.00001
F26 0.00110 0.00258 -0.00033
F27 -0.00042 0.00129 0.00126
F28 0.00158 0.00047 -0.00024
F29 -0.00206 0.00948 0.00527
F30 0.00021 -0.00247 -0.00201
F31 0.00201 -0.00036 0.00060
F32 -0.00131 0.00122 0.00136
F33 -0.00083 -0.00438 0.00438
F34 0.00017 -0.00143 0.00068
F35 0.02367 0.00457 -0.00445
F36 -0.00144 -0.00241 -0.00264
Na1 0.00049 0.00225 0.00161
Na2 -0.00090 -0.00025 0.00038
Na3 -0.00106 0.00227 -0.00210
Na4 -0.00314 0.00415 0.00121
Si1 0.02786 -0.04849 -0.00064
Mn1 -0.00368 0.00643 0.00123
Se1 0.00061 0.00135 0.00195
Pt1 0.00024 0.00035 -0.00408
Pt2 -0.00027 0.00197 0.00271
Pb1 -0.00007 -0.00116 -0.00320
Pb2 0.00318 -0.00143 0.00263
Pb3 0.00545 -0.00337 0.00214
Pb4 -0.00346 -0.00119 0.00110

F2 moved by -0.00372 -0.00651 0.01299
C1 0.00565 0.00233 -0.00092
F1 0.00218 0.00055 0.00090
F2 0.06244 0.03168 -0.08331
F3 -0.00017 -0.00037 0.00110
F4 -0.00126 -0.00003 0.00172
F5 -0.00493 0.00312 0.00127
F6 -0.00039 0.00202 -0.00166
F7 0.00286 0.00034 -0.00034
F8 -0.00495 -0.00580 0.00147
F9 -0.00294 -0.00109 0.00121
F10 -0.02379 0.01733 0.00699
F11 0.00031 0.00010 0.00017
F12 0.00132 0.00072 0.00212
F13 0.02006 -0.02259 0.00739
F14 -0.00047 -0.00003 -0.00045
F15 -0.00137 0.00023 0.00006
F16 -0.00084 0.00133 0.00021
F17 -0.00062 -0.00228 0.00220
F18 -0.00079 -0.00111 0.00174
F19 0.00244 -0.00510 -0.00319
F20 -0.00093 0.00204 -0.00007
F21 -0.00882 0.00027 0.00220
F22 -0.03767 -0.01763 0.01070
F23 0.00213 -0.00166 0.00114
F24 0.00307 0.00024 0.00101
F25 0.00167 0.00226 0.00035
F26 0.00094 0.00241 0.00026
F27 -0.00072 0.00100 0.00073
F28 0.00041 0.00149 0.00066
F29 0.01044 0.00714 0.00174
F30 -0.00005 -0.00197 -0.00235
F31 0.00184 -0.00073 0.00099
F32 -0.00010 0.00126 0.00371
F33 -0.00266 -0.00244 0.00361
F34 -0.00066 0.00126 -0.00083
F35 0.01195 0.00173 -0.00516
F36 -0.00158 -0.00271 -0.00274
Na1 -0.00154 -0.00261 -0.00040
Na2 -0.00031 -0.00092 -0.00109
Na3 -0.00047 0.00043 -0.00040
Na4 -0.00371 0.00521 0.00286
Si1 -0.04008 -0.01374 0.04997
Mn1 -0.00084 -0.00133 0.00511
Se1 0.00268 -0.00042 -0.00075
Pt1 -0.00116 0.00184 -0.00364
Pt2 -0.00232 -0.00079 -0.00024
Pb1 -0.00226 0.00346 -0.00921
Pb2 0.00970 -0.00089 0.00709
Pb3 0.00589 -0.00441 -0.00259
Pb4 0.00031 -0.00133 -0.00134

F2 moved by 0.00372 0.00651 -0.01299
C1 0.00203 -0.00491 0.00361
F1 0.00269 -0.00018 -0.00026
F2 -0.07808 -0.03213 0.08372
F3 -0.00043 0.00094 -0.00204
F4 -0.00053 -0.00167 0.00102
F5 0.00555 -0.00354 -0.00189
F6 0.00047 -0.00381 0.00207
F7 0.00267 0.00090 0.00049
F8 0.00294 0.00527 -0.00209
F9 -0.00203 -0.00006 0.00008
F10 0.01911 -0.02344 -0.02493
F11 0.00043 0.00000 0.00032
F12 -0.00321 -0.00643 -0.00097
F13 -0.02307 0.00509 0.00914
F14 -0.00080 0.00075 0.00109
F15 0.00009 0.00070 -0.00078
F16 -0.00111 0.00139 -0.00023
F17 0.00092 0.00307 -0.00418
F18 -0.00274 0.00412 -0.00443
F19 -0.00115 0.00078 -0.00083
F20 -0.00044 0.00189 0.00015
F21 0.00667 -0.00254 -0.00185
F22 0.03907 0.03439 -0.02416
F23 -0.00038 -0.00089 0.00054
F24 0.00293 -0.00104 -0.00106
F25 0.00009 -0.00034 -0.00072
F26 0.00132 0.00333 -0.00086
F27 -0.00019 0.00173 0.00068
F28 0.00168 0.00078 -0.00032
F29 -0.00641 -0.00386 0.01101
F30 0.00077 -0.00065 -0.00046
F31 0.00221 0.00232 -0.00028
F32 -0.00083 0.00008 -0.00068
F33 -0.00086 -0.00046 -0.00025
F34 -0.00049 0.00106 0.00044
F35 0.01393 -0.00225 0.00139
F36 -0.00121 0.00063 -0.00287
Na1 0.00054 0.00128 -0.00002
Na2 -0.00080 0.00046 0.00080
Na3 0.00004 -0.00122 0.00029
Na4 -0.00430 0.00117 -0.00130
Si1 0.02696 0.01546 -0.04442
Mn1 -0.00144 -0.00266 -0.00344
Se1 0.00012 -0.00040 0.00170
Pt1 0.00082 -0.00284 0.00301
Pt2 0.00014 0.00443 0.00390
Pb1 0.00112 -0.00562 0.00674
Pb2 -0.00050 0.00424 -0.00824
Pb3 -0.00028 0.00574 -0.00056
Pb4 -0.00418 -0.00127 0.00189

F3 moved by 0.01500 0.00001 -0.00001
C1 -0.00119 -0.00087 0.00149
F1 0.00159 0.00123 0.00030
F2 -0.00967 0.00009 0.00022
F3 -0.04855 -0.00664 0.04815
F4 -0.00083 -0.00099 0.00150
F5 0.00749 -0.00016 -0.00050
F6 0.00033 -0.00228 0.00089
F7 0.00234 0.00019 -0.00016
F8 -0.00032 -0.00012 -0.00077
F9 -0.00238 -0.00133 -0.00215
F10 -0.00220 -0.00306 -0.00883
F11 0.00054 -0.00007 0.00033
F12 -0.00145 -0.00334 0.00047
F13 -0.00250 -0.00887 0.00889
F14 -0.00070 0.00051 0.00022
F15 0.00232 -0.00011 -0.00115
F16 -0.00137 0.00066 0.00015
F17 0.00336 0.00055 0.00026
F18 -0.00001 0.00272 -0.00999
F19 0.00041 -0.00219 -0.00204
F20 -0.00059 0.00186 -0.00010
F21 0.00186 -0.00130 -0.00082
F22 0.00150 0.00897 -0.00706
F23 -0.00303 -0.00019 0.00611
F24 0.00247 0.00129 0.00151
F25 0.00114 0.00101 0.00013
F26 -0.00167 0.00102 0.00670
F27 0.00087 0.00147 0.00160
F28 0.00157 0.00113 0.00045
F29 0.00112 0.00143 0.00541
F30 0.00008 -0.00134 -0.00256
F31 0.00243 0.00026 0.00037
F32 -0.00067 0.00090 0.00222
F33 -0.01783 0.00206 -0.00889
F34 -0.00057 0.00086 -0.00014
F35 0.01310 -0.00010 -0.00221
F36 -0.00076 -0.00136 -0.00291
Na1 -0.00039 -0.00049 -0.00059
Na2 -0.00062 -0.00117 -0.00032
Na3 0.00145 -0.00158 -0.00113
Na4 -0.00413 0.00328 0.00145
Si1 -0.00509 0.00035 0.00382
Mn1 -0.00074 -0.00119 0.00119
Se1 0.00022 0.00072 0.00016
Pt1 0.06563 0.00513 -0.03782
Pt2 -0.00019 0.00153 0.00076
Pb1 -0.00345 -0.00073 -0.00327
Pb2 0.00601 -0.00054 0.00110
Pb3 -0.00146 0.00422 -0.00150
Pb4 -0.00560 -0.00359 -0.00094

F3 moved by -0.01500 -0.00001 0.00001
C1 0.00891 -0.00170 0.00115
F1 0.00330 -0.00088 0.00032
F2 -0.00828 -0.00031 0.00012
F3 0.04818 0.00764 -0.04902
F4 -0.00097 -0.00069 0.00126
F5 -0.00702 -0.00021 -0.00011
F6 -0.00022 0.00043 -0.00050
F7 0.00319 0.00106 0.00031
F8 -0.00181 -0.00057 0.00015
F9 -0.00258 0.00020 0.00334
F10 -0.00224 -0.00346 -0.00918
F11 0.00021 0.00018 0.00017
F12 -0.00040 -0.00229 0.00069
F13 -0.00043 -0.00854 0.00739
F14 -0.00056 0.00021 0.00043
F15 -0.00365 0.00105 0.00045
F16 -0.00057 0.00206 -0.00018
F17 -0.00318 0.00021 -0.00226
F18 -0.00330 0.00019 0.00693
F19 0.00086 -0.00209 -0.00198
F20 -0.00078 0.00209 0.00020
F21 -0.00422 -0.00093 0.00131
F22 0.00113 0.00853 -0.00677
F23 0.00481 -0.00232 -0.00454
F24 0.00354 -0.00211 -0.00157
F25 0.00063 0.00093 -0.00051
F26 0.00398 0.00466 -0.00736
F27 -0.00177 0.00126 -0.00018
F28 0.00052 0.00115 -0.00011
F29 0.00254 0.00174 0.00701
F30 0.00065 -0.00130 -0.00024
F31 0.00162 0.00134 0.00034
F32 -0.00026 0.00044 0.00080
F33 0.01415 -0.00504 0.01231
F34 -0.00058 0.00148 -0.00025
F35 0.01273 -0.00043 -0.00154
F36 -0.00204 -0.00071 -0.00269
Na1 -0.00062 -0.00087 0.00015
Na2 -0.00048 0.00072 0.00003
Na3 -0.00183 0.00062 0.00094
Na4 -0.00387 0.00312 0.00008
Si1 -0.00656 0.00097 0.00205
Mn1 -0.00156 -0.00281 0.00045
Se1 0.00261 -0.00157 0.00076
Pt1 -0.06627 -0.00622 0.03789
Pt2 -0.00203 0.00209 0.00292
Pb1 0.00234 -0.00145 0.00086
Pb2 0.00317 0.00393 -0.00215
Pb3 0.00710 -0.00290 -0.00122
Pb4 0.00177 0.00095 0.00154

F3 moved by -0.00403 0.01445 0.00001
C1 0.00610 -0.00134 -0.00014
F1 0.00169 0.00138 0.00044
F2 -0.00876 -0.00041 -0.00069
F3 0.00604 -0.05941 -0.00319
F4 -0.00085 -0.00061 0.00152
F5 0.00451 0.00266 0.00182
F6 -0.00045 0.00127 -0.00130
F7 0.00316 0.00171 0.00067
F8 -0.00150 -0.00080 0.00044
F9 -0.00289 -0.00203 -0.00366
F10 -0.00214 -0.00334 -0.00897
F11 0.00057 0.00010 0.00053
F12 -0.00034 -0.00150 0.00095
F13 -0.00119 -0.01067 0.00833
F14 -0.00031 0.00180 0.00119
F15 -0.00230 0.00075 0.00026
F16 -0.00318 0.00477 -0.00131
F17 0.00013 -0.00231 0.00028
F18 -0.00215 -0.00082 0.00597
F19 0.00053 -0.00191 -0.00204
F20 -0.00072 0.00207 0.00053
F21 -0.00145 -0.00225 -0.00334
F22 0.00147 0.00913 -0.00755
F23 0.00366 -0.00182 -0.00342
F24 0.00116 0.00183 0.00082
F25 0.00106 0.00180 -0.00040
F26 -0.00075 0.00042 0.00834
F27 -0.00081 0.00124 0.00076
F28 0.00128 0.00112 0.00055
F29 0.00162 0.00131 0.00454
F30 0.00060 -0.00065 -0.00203
F31 0.00203 0.00025 0.00075
F32 -0.00059 0.00094 0.00165
F33 0.00429 -0.01720 -0.00525
F34 -0.00079 0.00151 -0.00025
F35 0.01296 -0.00052 -0.00216
F36 -0.00165 -0.00071 -0.00257
Na1 -0.00049 -0.00076 -0.00062
Na2 -0.00111 -0.00211 -0.00008
Na3 -0.00224 0.01637 0.01269
Na4 -0.00417 0.00270 0.00120
Si1 -0.00610 0.00257 0.00462
Mn1 -0.00098 -0.00480 0.00074
Se1 0.00091 -0.00023 -0.00111
Pt1 -0.01221 0.05702 -0.01107
Pt2 0.00178 -0.00235 0.00247
Pb1 0.00000 0.00011 -0.00111
Pb2 0.00501 0.00038 0.00212
Pb3 0.00457 0.00010 0.00001
Pb4 -0.00516 0.00307 -0.00193

F3 moved by 0.00403 -0.01445 -0.00001
C1 0.00161 -0.00122 0.00281
F1 0.00318 -0.00102 0.00018
F2 -0.00918 0.00018 0.00103
F3 -0.00631 0.05959 0.00011
F4 -0.00095 -0.00106 0.00122
F5 -0.00408 -0.00305 -0.00244
F6 0.00056 -0.00310 0.00168
F7 0.00238 -0.00045 -0.00051
F8 -0.00062 0.00011 -0.00107
F9 -0.00202 0.00086 0.00483
F10 -0.00229 -0.00318 -0.00904
F11 0.00018 0.00001 -0.00004
F12 -0.00151 -0.00414 0.00022
F13 -0.00173 -0.00674 0.00796
F14 -0.00095 -0.00107 -0.00053
F15 0.00099 0.00019 -0.00098
F16 0.00119 -0.00198 0.00126
F17 0.00013 0.00312 -0.00227
F18 -0.00123 0.00384 -0.00878
F19 0.00074 -0.00237 -0.00196
F20 -0.00065 0.00187 -0.00043
F21 -0.00090 0.00003 0.00387
F22 0.00116 0.00836 -0.00627
F23 -0.00189 -0.00076 0.00496
F24 0.00482 -0.00262 -0.00088
F25 0.00070 0.00013 0.00002
F26 0.00293 0.00533 -0.00918
F27 -0.00011 0.00149 0.00065
F28 0.00080 0.00116 -0.00021
F29 0.00204 0.00184 0.00790
F30 0.00014 -0.00198 -0.00076
F31 0.00201 0.00137 -0.00003
F32 -0.00034 0.00039 0.00137
F33 -0.00777 0.01414 0.00875
F34 -0.00036 0.00083 -0.00013
F35 0.01287 -0.00001 -0.00158
F36 -0.00114 -0.00137 -0.00303
Na1 -0.00053 -0.00060 0.00018
Na2 0.00000 0.00165 -0.00020
Na3 0.00176 -0.01627 -0.01175
Na4 -0.00382 0.00370 0.00032
Si1 -0.00555 -0.00124 0.00123
Mn1 -0.00133 0.00078 0.00088
Se1 0.00192 -0.00065 0.00204
Pt1 0.01161 -0.05834 0.01204
Pt2 -0.00394 0.00596 0.00123
Pb1 -0.00111 -0.00226 -0.00134
Pb2 0.00416 0.00302 -0.00320
Pb3 0.00103 0.00119 -0.00272
Pb4 0.00129 -0.00583 0.00256

F3 moved by -0.00372 -0.00651 0.01299
C1 0.00738 -0.00349 -0.00161
F1 0.00340 -0.00127 -0.00009
F2 -0.00612 -0.00150 0.00213
F3 0.05456 0.03914 -0.27379
F4 -0.00115 -0.00051 0.00114
F5 -0.00601 -0.00317 -0.00220
F6 0.00084 -0.00250 0.00190
F7 0.00361 0.00187 0.00092
F8 -0.00164 -0.00066 0.00086
F9 -0.00299 -0.00176 -0.00095
F10 -0.00225 -0.00423 -0.00725
F11 -0.00029 0.00057 0.00015
F12 -0.00123 -0.00364 -0.00009
F13 0.00090 -0.01146 0.01951
F14 -0.00053 0.00133 0.00147
F15 -0.00340 0.00119 0.00078
F16 -0.00025 0.00103 -0.00047
F17 -0.00207 0.00311 -0.00443
F18 -0.00425 0.00391 -0.00460
F19 0.00133 -0.00144 -0.00029
F20 -0.00100 0.00248 0.00085
F21 -0.00179 -0.00100 0.00524
F22 -0.00005 0.00622 -0.00476
F23 0.00312 -0.00200 -0.00061
F24 0.00422 -0.00303 -0.00211
F25 0.00039 -0.00012 -0.00094
F26 0.00412 0.00708 -0.00595
F27 -0.00087 0.00165 0.00102
F28 0.00046 0.00151 -0.00025
F29 0.00240 -0.00028 0.00962
F30 0.00267 -0.00055 0.00189
F31 0.00093 0.00316 -0.00028
F32 0.00012 -0.00024 0.00009
F33 -0.00390 -0.00768 0.03574
F34 0.00021 0.00167 0.00092
F35 0.01048 -0.00169 0.00014
F36 -0.00187 0.00039 -0.00210
Na1 -0.00099 -0.00186 -0.00043
Na2 -0.00037 0.00174 0.00087
Na3 -0.00107 0.00053 0.00313
Na4 -0.00251 0.00311 -0.00182
Si1 -0.00573 0.00844 -0.00736
Mn1 -0.00494 -0.00435 -0.00419
Se1 0.00378 -0.00404 0.00130
Pt1 -0.05212 -0.04677 0.23596
Pt2 -0.00245 0.00461 0.00370
Pb1 0.00188 -0.00184 0.00217
Pb2 -0.00126 0.01105 -0.00941
Pb3 -0.00013 0.00242 -0.00114
Pb4 0.00631 0.00268 0.00558

F3 moved by 0.00372 0.00651 -0.01299
C1 0.00034 0.00095 0.00436
F1 0.00148 0.00162 0.00070
F2 -0.01184 0.00129 -0.00183
F3 -0.05949 -0.04061 0.29466
F4 -0.00065 -0.00117 0.00162
F5 0.00640 0.00281 0.00161
F6 -0.00075 0.00071 -0.00156
F7 0.00191 -0.00064 -0.00079
F8 -0.00048 -0.00002 -0.00152
F9 -0.00202 0.00057 0.00236
F10 -0.00218 -0.00227 -0.01074
F11 0.00104 -0.00047 0.00036
F12 -0.00061 -0.00199 0.00126
F13 -0.00373 -0.00589 -0.00296
F14 -0.00074 -0.00064 -0.00086
F15 0.00210 -0.00026 -0.00151
F16 -0.00167 0.00164 0.00045
F17 0.00235 -0.00230 0.00246
F18 0.00064 -0.00095 0.00222
F19 -0.00008 -0.00287 -0.00374
F20 -0.00038 0.00147 -0.00075
F21 -0.00059 -0.00123 -0.00483
F22 0.00273 0.01130 -0.00906
F23 -0.00136 -0.00059 0.00247
F24 0.00180 0.00220 0.00205
F25 0.00139 0.00206 0.00057
F26 -0.00187 -0.00128 0.00572
F27 -0.00007 0.00107 0.00036
F28 0.00164 0.00077 0.00059
F29 0.00128 0.00339 0.00283
F30 -0.00200 -0.00212 -0.00476
F31 0.00314 -0.00158 0.00103
F32 -0.00106 0.00158 0.00296
F33 0.00049 0.00484 -0.03353
F34 -0.00138 0.00065 -0.00132
F35 0.01536 0.00117 -0.00390
F36 -0.00093 -0.00249 -0.00352
Na1 -0.00002 0.00050 -0.00002
Na2 -0.00073 -0.00218 -0.00118
Na3 0.00065 -0.00127 -0.00318
Na4 -0.00553 0.00331 0.00340
Si1 -0.00596 -0.00717 0.01323
Mn1 0.00272 0.00041 0.00594
Se1 -0.00097 0.00321 -0.00043
Pt1 0.05605 0.04798 -0.25858
Pt2 0.00018 -0.00096 -0.00005
Pb1 -0.00306 -0.00030 -0.00475
Pb2 0.01064 -0.00786 0.00848
Pb3 0.00577 -0.00118 -0.00148
Pb4 -0.01009 -0.00538 -0.00487

F4 moved by 0.01500 0.00001 -0.00001
C1 0.00407 -0.00140 0.00057
F1 0.00281 -0.00015 -0.00054
F2 -0.00812 -0.00049 -0.00021
F3 -0.00023 0.00036 -0.00071
F4 -0.04701 0.01060 -0.00290
F5 -0.00009 0.00202 0.00193
F6 -0.00001 -0.00100 0.00032
F7 0.00263 0.00074 0.00018
F8 -0.00119 -0.00043 -0.00009
F9 -0.00279 -0.00187 0.00068
F10 0.00004 -0.00458 -0.01144
F11 -0.00063 -0.01270 0.00019
F12 0.00122 -0.00408 -0.00193
F13 -0.00136 -0.00858 0.00754
F14 -0.00075 0.00045 0.00096
F15 -0.00085 0.00052 -0.00026
F16 -0.00077 0.00135 -0.00018
F17 -0.00010 0.00070 -0.00105
F18 -0.00138 0.00098 -0.00167
F19 0.00070 -0.00180 -0.00189
F20 -0.00749 0.00722 -0.00410
F21 -0.00142 -0.00109 0.00078
F22 0.00145 0.00776 -0.00691
F23 0.00084 -0.00121 0.00081
F24 0.00486 -0.00055 0.00055
F25 0.00152 0.00128 -0.00030
F26 0.00134 0.00264 -0.00044
F27 -0.00032 0.00142 0.00094
F28 -0.00684 0.01803 -0.00047
F29 0.00197 0.00128 0.00600
F30 0.00039 -0.00093 -0.00107
F31 0.00086 -0.00474 0.00397
F32 0.00723 0.00385 0.00004
F33 -0.00175 -0.00155 0.00136
F34 -0.00025 0.00113 -0.00008
F35 0.01239 -0.00107 -0.00296
F36 -0.00143 -0.00091 -0.00268
Na1 -0.00313 -0.00119 -0.00002
Na2 0.00254 -0.00174 0.00446
Na3 -0.00007 -0.00053 0.00004
Na4 -0.00395 0.00356 0.00039
Si1 -0.00678 0.00289 0.00602
Mn1 -0.00121 -0.00233 0.00013
Se1 0.05158 -0.01509 0.00260
Pt1 -0.00004 0.00053 0.00031
Pt2 -0.00517 0.00167 0.00482
Pb1 -0.00034 -0.00028 -0.00056
Pb2 0.00595 0.00078 -0.00165
Pb3 0.00380 0.00047 -0.00101
Pb4 -0.00287 -0.00209 -0.00045

F4 moved by -0.01500 -0.00001 0.00001
C1 0.00361 -0.00118 0.00211
F1 0.00206 0.00052 0.00119
F2 -0.00984 0.00026 0.00052
F3 -0.00037 0.00020 -0.00025
F4 0.04545 -0.01157 0.00543
F5 0.00055 -0.00234 -0.00251
F6 0.00010 -0.00081 0.00004
F7 0.00287 0.00050 -0.00002
F8 -0.00093 -0.00026 -0.00055
F9 -0.00217 0.00067 0.00062
F10 -0.00441 -0.00197 -0.00665
F11 0.00124 0.01342 0.00016
F12 -0.00312 -0.00149 0.00319
F13 -0.00157 -0.00883 0.00874
F14 -0.00051 0.00028 -0.00030
F15 -0.00044 0.00041 -0.00046
F16 -0.00119 0.00136 0.00017
F17 0.00035 0.00008 -0.00093
F18 -0.00208 0.00193 -0.00099
F19 0.00055 -0.00250 -0.00213
F20 0.00604 -0.00344 0.00438
F21 -0.00095 -0.00114 -0.00034
F22 0.00120 0.00971 -0.00692
F23 0.00093 -0.00137 0.00088
F24 0.00117 -0.00023 -0.00057
F25 0.00025 0.00064 -0.00008
F26 0.00092 0.00311 -0.00016
F27 -0.00059 0.00131 0.00048
F28 0.00906 -0.01518 0.00075
F29 0.00168 0.00187 0.00640
F30 0.00032 -0.00172 -0.00176
F31 0.00312 0.00593 -0.00300
F32 -0.00849 -0.00267 0.00305
F33 -0.00174 -0.00139 0.00202
F34 -0.00092 0.00121 -0.00031
F35 0.01344 0.00054 -0.00081
F36 -0.00136 -0.00117 -0.00292
Na1 0.00211 -0.00018 -0.00041
Na2 -0.00371 0.00122 -0.00470
Na3 -0.00033 -0.00028 -0.00014
Na4 -0.00406 0.00287 0.00111
Si1 -0.00487 -0.00154 -0.00006
Mn1 -0.00103 -0.00165 0.00152
Se1 -0.04851 0.01306 -0.00186
Pt1 -0.00037 -0.00147 -0.00095
Pt2 0.00297 0.00196 -0.00123
Pb1 -0.00075 -0.00176 -0.00184
Pb2 0.00330 0.00258 0.00069
Pb3 0.00179 0.00083 -0.00166
Pb4 -0.00090 -0.00054 0.00103

F4 moved by -0.00403 0.01445 0.00001
C1 0.00485 0.00078 0.00374
F1 0.00291 -0.00047 -0.00219
F2 -0.00796 0.00006 0.00156
F3 -0.00047 0.00044 0.00002
F4 0.02263 -0.20720 0.04228
F5 0.00085 -0.00390 0.00017
F6 -0.00004 -0.00026 -0.00057
F7 0.00551 0.00163 -0.00164
F8 -0.00129 -0.00081 -0.00093
F9 -0.00228 0.00703 0.00018
F10 -0.00494 -0.00269 -0.00563
F11 -0.01626 -0.00724 -0.00664
F12 -0.00190 -0.00465 0.00174
F13 -0.00170 -0.01012 0.00955
F14 -0.00021 0.00009 -0.00239
F15 -0.00054 0.00016 -0.00083
F16 0.00190 0.00234 -0.00242
F17 0.00141 -0.00008 0.00115
F18 -0.00647 0.00678 0.00141
F19 0.00307 0.00084 -0.00282
F20 0.00315 0.00512 -0.01885
F21 -0.00080 -0.00164 0.00313
F22 0.00056 0.01298 -0.00789
F23 0.00027 0.00066 0.00009
F24 0.00258 -0.00241 -0.00014
F25 0.00105 0.00353 0.00100
F26 0.00237 0.00525 0.00090
F27 -0.00103 0.00102 0.00005
F28 0.02180 -0.00627 0.00032
F29 0.00124 0.00243 0.00714
F30 0.00101 0.00170 -0.00054
F31 0.00787 0.04563 -0.02551
F32 0.00478 0.00050 -0.00015
F33 -0.00327 0.00086 0.00153
F34 -0.00107 0.00232 -0.00160
F35 0.01074 0.00116 0.00191
F36 -0.00164 -0.00209 -0.00350
Na1 0.00075 0.00264 -0.00080
Na2 -0.00003 0.00083 0.00285
Na3 -0.00064 -0.00067 0.00145
Na4 -0.00331 0.00046 0.00544
Si1 -0.00162 -0.00348 -0.00247
Mn1 -0.00467 -0.00568 0.00491
Se1 -0.02826 0.17697 0.01358
Pt1 0.00216 -0.00996 -0.00099
Pt2 -0.00643 0.00427 0.00744
Pb1 -0.00522 -0.01451 -0.00859
Pb2 -0.00126 -0.00835 -0.00948
Pb3 0.00228 0.00246 -0.00500
Pb4 -0.00257 0.00138 -0.00200

F4 moved by 0.00403 -0.01445 -0.00001
C1 0.00284 -0.00331 -0.00107
F1 0.00197 0.00082 0.00277
F2 -0.01001 -0.00027 -0.00125
F3 -0.00014 0.00011 -0.00094
F4 -0.02378 0.19041 -0.03633
F5 -0.00040 0.00344 -0.00087
F6 0.00013 -0.00153 0.00090
F7 0.00003 -0.00039 0.00178
F8 -0.00084 0.00011 0.00030
F9 -0.00267 -0.00826 0.00116
F10 0.00052 -0.00378 -0.01236
F11 0.01685 0.00742 0.00710
F12 0.00011 -0.00099 -0.00061
F13 -0.00123 -0.00728 0.00673
F14 -0.00105 0.00063 0.00300
F15 -0.00075 0.00077 0.00011
F16 -0.00386 0.00042 0.00239
F17 -0.00112 0.00082 -0.00308
F18 0.00294 -0.00381 -0.00401
F19 -0.00180 -0.00514 -0.00122
F20 -0.00439 -0.00134 0.01862
F21 -0.00157 -0.00059 -0.00272
F22 0.00210 0.00456 -0.00597
F23 0.00147 -0.00321 0.00160
F24 0.00340 0.00161 0.00009
F25 0.00075 -0.00152 -0.00136
F26 -0.00013 0.00045 -0.00150
F27 0.00012 0.00171 0.00136
F28 -0.01955 0.00836 0.00006
F29 0.00242 0.00072 0.00524
F30 -0.00029 -0.00434 -0.00230
F31 -0.00372 -0.04308 0.02569
F32 -0.00563 0.00093 0.00317
F33 -0.00025 -0.00378 0.00185
F34 -0.00009 0.00001 0.00121
F35 0.01512 -0.00168 -0.00573
F36 -0.00115 -0.00001 -0.00210
Na1 -0.00175 -0.00396 0.00034
Na2 -0.00092 -0.00151 -0.00276
Na3 0.00023 -0.00015 -0.00153
Na4 -0.00469 0.00594 -0.00385
Si1 -0.01006 0.00473 0.00839
Mn1 0.00239 0.00169 -0.00318
Se1 0.02998 -0.16313 -0.01535
Pt1 -0.00245 0.00905 0.00032
Pt2 0.00410 -0.00078 -0.00367
Pb1 0.00400 0.01226 0.00600
Pb2 0.01058 0.01165 0.00860
Pb3 0.00329 -0.00106 0.00234
Pb4 -0.00117 -0.00389 0.00260

F4 moved by -0.00372 -0.00651 0.01299
C1 0.00213 -0.00184 -0.00232
F1 0.00198 0.00055 0.00225
F2 -0.00963 0.00010 0.00013
F3 -0.00015 0.00034 -0.00074
F4 0.00197 0.11611 -0.08425
F5 0.00154 0.00543 0.00275
F6 0.00030 -0.00164 0.00131
F7 0.00052 -0.00091 0.00138
F8 -0.00085 -0.00040 0.00072
F9 -0.00260 -0.00545 0.00067
F10 -0.00273 -0.00254 -0.00988
F11 0.00879 0.00171 0.00178
F12 -0.00397 0.00025 0.00273
F13 -0.00180 -0.00784 0.00812
F14 -0.00096 0.00054 0.00291
F15 -0.00047 0.00058 0.00031
F16 -0.00382 0.00002 0.00238
F17 -0.00051 0.00091 -0.00222
F18 0.00060 -0.00119 -0.00257
F19 -0.00023 -0.00307 -0.00155
F20 -0.00197 -0.03363 0.03513
F21 -0.00112 -0.00057 0.00006
F22 0.00139 0.00768 -0.00676
F23 0.00121 -0.00234 0.00092
F24 0.00278 0.00116 -0.00030
F25 0.00031 -0.00123 -0.00079
F26 0.00015 0.00128 -0.00122
F27 0.00033 0.00164 0.00174
F28 -0.00674 -0.00260 -0.00156
F29 0.00179 0.00180 0.00685
F30 -0.00024 -0.00261 -0.00143
F31 0.00000 -0.01650 0.00775
F32 -0.00640 -0.00064 0.00137
F33 -0.00121 -0.00230 0.00126
F34 -0.00028 0.00013 0.00085
F35 0.01280 0.00103 -0.00154
F36 -0.00106 -0.00067 -0.00210
Na1 -0.00022 -0.00229 0.00085
Na2 0.00313 -0.00410 0.00940
Na3 0.00027 0.00021 -0.00203
Na4 -0.00436 0.00487 -0.00168
Si1 -0.00513 -0.00006 0.00345
Mn1 0.00115 0.00069 -0.00300
Se1 -0.00039 -0.06340 0.02408
Pt1 -0.00092 0.00508 0.00071
Pt2 0.00625 0.00192 -0.00229
Pb1 0.00155 0.00578 0.00311
Pb2 0.00557 0.00393 0.00426
Pb3 0.00340 -0.00200 -0.00180
Pb4 -0.00227 -0.00410 0.00076

F4 moved by 0.00372 0.00651 -0.01299
C1 0.00560 -0.00071 0.00498
F1 0.00288 -0.00018 -0.00162
F2 -0.00833 -0.00032 0.00021
F3 -0.00045 0.00022 -0.00022
F4 -0.00389 -0.12326 0.08828
F5 -0.00101 -0.00570 -0.00330
F6 -0.00020 -0.00016 -0.00094
F7 0.00501 0.00218 -0.00122
F8 -0.00128 -0.00030 -0.00134
F9 -0.00235 0.00421 0.00062
F10 -0.00171 -0.00398 -0.00812
F11 -0.00795 -0.00147 -0.00117
F12 0.00205 -0.00582 -0.00151
F13 -0.00113 -0.00958 0.00818
F14 -0.00030 0.00019 -0.00222
F15 -0.00083 0.00035 -0.00103
F16 0.00178 0.00267 -0.00234
F17 0.00077 -0.00013 0.00023
F18 -0.00406 0.00411 -0.00009
F19 0.00149 -0.00120 -0.00246
F20 0.00071 0.03941 -0.03719
F21 -0.00125 -0.00166 0.00041
F22 0.00125 0.00982 -0.00707
F23 0.00055 -0.00024 0.00076
F24 0.00319 -0.00193 0.00024
F25 0.00146 0.00314 0.00039
F26 0.00210 0.00444 0.00061
F27 -0.00125 0.00109 -0.00033
F28 0.00871 0.00513 0.00197
F29 0.00186 0.00136 0.00557
F30 0.00096 -0.00001 -0.00138
F31 0.00400 0.01781 -0.00678
F32 0.00539 0.00198 0.00162
F33 -0.00228 -0.00063 0.00211
F34 -0.00087 0.00220 -0.00123
F35 0.01305 -0.00156 -0.00222
F36 -0.00174 -0.00142 -0.00351
Na1 -0.00079 0.00094 -0.00128
Na2 -0.00371 0.00321 -0.00866
Na3 -0.00069 -0.00101 0.00194
Na4 -0.00365 0.00154 0.00318
Si1 -0.00649 0.00137 0.00238
Mn1 -0.00343 -0.00471 0.00460
Se1 0.00282 0.06651 -0.02388
Pt1 0.00053 -0.00598 -0.00133
Pt2 -0.00831 0.00167 0.00595
Pb1 -0.00264 -0.00783 -0.00551
Pb2 0.00364 -0.00066 -0.00524
Pb3 0.00220 0.00328 -0.00091
Pb4 -0.00151 0.00148 -0.00018

F5 moved by 0.01500 0.00001 -0.00001
C1 0.00792 -0.00013 0.00198
F1 0.00413 -0.00157 0.00025
F2 -0.00738 0.00024 -0.00523
F3 0.00699 0.00682 -0.00235
F4 -0.00119 -0.00029 0.00306
F5 -0.08802 -0.00851 0.01068
F6 0.00109 0.00349 -0.00871
F7 0.00270 0.00107 -0.00002
F8 -0.00163 -0.00056 -0.00012
F9 -0.00160 0.00052 0.00094
F10 -0.00178 -0.00361 -0.01009
F11 0.00204 0.00028 0.00068
F12 0.00950 -0.00035 0.00216
F13 0.00040 -0.00879 0.00725
F14 -0.00148 0.00060 0.00084
F15 -0.00219 0.00072 0.00006
F16 0.00170 0.00115 0.00104
F17 -0.00669 0.00512 -0.00318
F18 -0.00082 0.00014 0.00116
F19 0.00036 -0.00231 -0.00313
F20 -0.00123 0.00205 0.00078
F21 -0.00968 0.00079 0.00357
F22 0.00182 0.00914 -0.00726
F23 0.00127 -0.00128 0.00061
F24 0.01311 -0.00522 -0.00290
F25 0.00177 0.00218 -0.00023
F26 0.00292 0.00508 -0.00495
F27 -0.00232 -0.00021 -0.00033
F28 -0.00285 0.00142 -0.00333
F29 0.01175 0.00347 0.00892
F30 -0.00127 -0.00219 -0.00060
F31 0.00153 -0.00162 0.00127
F32 0.00001 0.00054 0.00068
F33 -0.00167 -0.00108 0.00000
F34 -0.00129 0.00210 -0.00122
F35 0.01331 -0.00017 -0.00160
F36 -0.00195 -0.00163 -0.00302
Na1 -0.00104 -0.00050 0.00134
Na2 0.00224 -0.00052 -0.00014
Na3 -0.00085 -0.00107 -0.00092
Na4 -0.00495 0.00340 0.00042
Si1 -0.01138 -0.00104 0.00428
Mn1 0.00404 -0.00504 0.00400
Se1 0.00601 0.00217 -0.00256
Pt1 -0.00505 -0.00256 0.00257
Pt2 -0.00995 0.00161 0.00102
Pb1 0.00094 -0.00151 0.00104
Pb2 0.00669 0.00112 -0.00032
Pb3 0.02480 -0.01589 -0.00647
Pb4 0.03906 0.01227 0.00805

F5 moved by -0.01500 -0.00001 0.00001
C1 -0.00023 -0.00245 0.00066
F1 0.00074 0.00192 0.00038
F2 -0.01057 -0.00047 0.00561
F3 -0.00751 -0.00614 0.00132
F4 -0.00056 -0.00141 -0.00026
F5 0.08672 0.00461 -0.01307
F6 -0.00096 -0.00535 0.00917
F7 0.00284 0.00018 0.00017
F8 -0.00049 -0.00013 -0.00051
F9 -0.00335 -0.00164 0.00036
F10 -0.00266 -0.00290 -0.00790
F11 -0.00123 -0.00016 -0.00016
F12 -0.01162 -0.00536 -0.00106
F13 -0.00334 -0.00860 0.00907
F14 0.00024 0.00016 -0.00026
F15 0.00089 0.00022 -0.00078
F16 -0.00361 0.00157 -0.00106
F17 0.00685 -0.00449 0.00121
F18 -0.00267 0.00281 -0.00380
F19 0.00091 -0.00199 -0.00091
F20 -0.00014 0.00189 -0.00065
F21 0.00728 -0.00313 -0.00320
F22 0.00083 0.00835 -0.00655
F23 0.00048 -0.00128 0.00107
F24 -0.00687 0.00430 0.00273
F25 -0.00002 -0.00027 -0.00015
F26 -0.00065 0.00068 0.00430
F27 0.00142 0.00296 0.00176
F28 0.00493 0.00084 0.00372
F29 -0.00804 -0.00033 0.00356
F30 0.00197 -0.00045 -0.00225
F31 0.00252 0.00316 -0.00053
F32 -0.00094 0.00080 0.00235
F33 -0.00183 -0.00184 0.00334
F34 0.00013 0.00024 0.00083
F35 0.01251 -0.00036 -0.00214
F36 -0.00084 -0.00044 -0.00257
Na1 0.00004 -0.00086 -0.00178
Na2 -0.00335 0.00011 -0.00013
Na3 0.00043 0.00022 0.00082
Na4 -0.00307 0.00302 0.00111
Si1 -0.00025 0.00234 0.00150
Mn1 -0.00636 0.00104 -0.00221
Se1 -0.00336 -0.00292 0.00327
Pt1 0.00463 0.00153 -0.00310
Pt2 0.00773 0.00209 0.00262
Pb1 -0.00208 -0.00060 -0.00353
Pb2 0.00254 0.00221 -0.00065
Pb3 -0.02090 0.01891 0.00489
Pb4 -0.03927 -0.01277 -0.00663

F5 moved by -0.00403 0.01445 0.00001
C1 0.00233 -0.00491 -0.00015
F1 0.00194 -0.00099 -0.00009
F2 -0.00904 -0.00022 0.00545
F3 -0.00225 0.00137 -0.00186
F4 0.00129 -0.00406 0.00618
F5 0.01839 -0.09863 -0.03620
F6 0.00353 -0.00475 -0.00150
F7 0.00323 0.00071 -0.00028
F8 -0.00081 0.00028 -0.00034
F9 -0.00220 0.00177 0.00131
F10 -0.00249 -0.00226 -0.00692
F11 0.00029 -0.00024 0.00035
F12 -0.00082 -0.00610 -0.00055
F13 -0.00258 -0.00738 0.00964
F14 0.00084 0.00270 -0.00548
F15 -0.00037 0.00096 -0.00018
F16 -0.00040 0.00315 -0.00077
F17 0.00572 0.01434 -0.00461
F18 -0.00212 0.00220 -0.00342
F19 0.00115 -0.00352 -0.00366
F20 -0.00060 0.00157 0.00083
F21 0.00274 0.00002 0.00614
F22 0.00099 0.00821 -0.00580
F23 0.00046 -0.00069 0.00079
F24 -0.00592 0.00021 0.00185
F25 0.00043 0.00199 0.00031
F26 0.00126 0.00298 -0.00048
F27 0.00064 0.00292 0.00168
F28 0.00219 -0.00020 0.00058
F29 -0.00324 0.00052 0.01176
F30 0.00025 -0.00223 -0.00327
F31 0.00213 -0.00054 0.00068
F32 -0.00056 0.00129 0.00249
F33 -0.00157 -0.00159 0.00112
F34 -0.00052 0.00121 -0.00052
F35 0.01186 0.00017 -0.00067
F36 -0.00121 0.00055 -0.00233
Na1 -0.00014 -0.00048 -0.00128
Na2 -0.00143 0.02044 0.00453
Na3 -0.00026 -0.00257 0.00043
Na4 -0.00396 0.00429 0.00109
Si1 -0.00287 -0.00170 -0.00473
Mn1 -0.00419 -0.00017 0.00831
Se1 -0.00181 0.00809 -0.00457
Pt1 0.00030 -0.00317 0.00180
Pt2 0.00130 0.00093 0.00260
Pb1 -0.00013 -0.00379 0.00142
Pb2 0.00382 0.00342 -0.00323
Pb3 -0.03082 0.04239 0.01518
Pb4 0.01511 0.02135 0.00634

F5 moved by 0.00403 -0.01445 -0.00001
C1 0.00533 0.00237 0.00282
F1 0.00294 0.00137 0.00071
F2 -0.00892 0.00000 -0.00507
F3 0.00159 -0.00088 0.00092
F4 -0.00310 0.00241 -0.00344
F5 -0.01598 0.09878 0.03485
F6 -0.00338 0.00298 0.00177
F7 0.00229 0.00055 0.00043
F8 -0.00131 -0.00097 -0.00029
F9 -0.00278 -0.00297 -0.00003
F10 -0.00195 -0.00425 -0.01109
F11 0.00049 0.00036 0.00017
F12 -0.00098 0.00050 0.00172
F13 -0.00037 -0.01002 0.00666
F14 -0.00213 -0.00203 0.00621
F15 -0.00090 -0.00003 -0.00055
F16 -0.00156 -0.00043 0.00075
F17 -0.00527 -0.01307 0.00253
F18 -0.00138 0.00075 0.00079
F19 0.00011 -0.00076 -0.00035
F20 -0.00077 0.00238 -0.00071
F21 -0.00504 -0.00226 -0.00564
F22 0.00165 0.00930 -0.00803
F23 0.00131 -0.00188 0.00090
F24 0.01206 -0.00100 -0.00197
F25 0.00136 -0.00004 -0.00069
F26 0.00098 0.00273 -0.00007
F27 -0.00154 -0.00019 -0.00026
F28 -0.00009 0.00247 -0.00017
F29 0.00676 0.00261 0.00066
F30 0.00048 -0.00039 0.00045
F31 0.00192 0.00209 0.00006
F32 -0.00037 0.00006 0.00054
F33 -0.00194 -0.00134 0.00228
F34 -0.00064 0.00112 0.00014
F35 0.01397 -0.00069 -0.00308
F36 -0.00158 -0.00264 -0.00328
Na1 -0.00087 -0.00088 0.00084
Na2 0.00020 -0.02325 -0.00551
Na3 -0.00014 0.00177 -0.00052
Na4 -0.00405 0.00212 0.00045
Si1 -0.00873 0.00301 0.01060
Mn1 0.00195 -0.00389 -0.00669
Se1 0.00454 -0.00895 0.00535
Pt1 -0.00064 0.00225 -0.00247
Pt2 -0.00355 0.00264 0.00105
Pb1 -0.00099 0.00166 -0.00388
Pb2 0.00540 -0.00010 0.00226
Pb3 0.03412 -0.03942 -0.01640
Pb4 -0.01863 -0.02409 -0.00573

F5 moved by -0.00372 -0.00651 0.01299
C1 0.00195 -0.00113 0.00056
F1 0.00217 0.00093 -0.00039
F2 -0.00998 -0.00002 0.00131
F3 -0.00229 -0.00078 -0.00018
F4 0.00015 0.00138 0.00268
F5 0.03509 0.01750 -0.03248
F6 -0.00646 -0.00408 0.01189
F7 0.00161 -0.00056 0.00066
F8 -0.00089 -0.00027 0.00000
F9 -0.00265 -0.00116 0.00029
F10 -0.00243 -0.00277 -0.00812
F11 0.00471 0.00089 0.00225
F12 -0.00275 -0.00292 -0.00075
F13 -0.00215 -0.00888 0.00882
F14 -0.00117 -0.00217 0.00282
F15 0.00002 0.00033 -0.00053
F16 -0.00294 0.00158 -0.00104
F17 -0.00113 -0.01097 -0.00074
F18 -0.00146 0.00194 -0.00336
F19 0.00017 -0.00146 0.00028
F20 -0.00063 0.00263 0.00250
F21 0.00238 0.00384 0.00372
F22 0.00126 0.00852 -0.00628
F23 0.00055 -0.00149 0.00120
F24 -0.00164 0.00214 -0.00046
F25 0.00078 0.00040 -0.00056
F26 0.00085 0.00239 -0.00036
F27 0.00043 0.00182 0.00116
F28 0.00123 0.00006 0.00717
F29 -0.00140 0.00105 0.00460
F30 0.00090 -0.00115 0.00076
F31 0.00189 -0.00271 0.00215
F32 -0.00051 0.00087 0.00145
F33 -0.00147 -0.00177 0.00230
F34 0.00015 -0.00055 0.00157
F35 0.01333 -0.00005 -0.00172
F36 -0.00110 -0.00109 -0.00266
Na1 0.00015 -0.00074 -0.00118
Na2 -0.00100 -0.00609 0.00116
Na3 0.00047 0.00042 0.00015
Na4 -0.00345 0.00337 -0.00005
Si1 -0.00401 0.00110 0.00153
Mn1 -0.00182 0.00360 -0.00840
Se1 -0.00672 -0.00008 -0.00661
Pt1 0.00075 0.00052 -0.00080
Pt2 0.00220 0.00071 0.00428
Pb1 -0.00100 0.00190 -0.00327
Pb2 0.00363 0.00023 -0.00361
Pb3 -0.00352 0.00215 0.00963
Pb4 -0.01238 -0.00956 0.00666

F5 moved by 0.00372 0.00651 -0.01299
C1 0.00575 -0.00140 0.00214
F1 0.00270 -0.00056 0.00101
F2 -0.00798 -0.00020 -0.00103
F3 0.00167 0.00128 -0.00075
F4 -0.00196 -0.00312 0.00007
F5 -0.03446 -0.01811 0.03181
F6 0.00627 0.00217 -0.01111
F7 0.00391 0.00179 -0.00051
F8 -0.00123 -0.00042 -0.00064
F9 -0.00232 0.00000 0.00100
F10 -0.00200 -0.00375 -0.00990
F11 -0.00403 -0.00079 -0.00177
F12 0.00093 -0.00268 0.00193
F13 -0.00077 -0.00855 0.00745
F14 -0.00009 0.00283 -0.00215
F15 -0.00130 0.00060 -0.00020
F16 0.00099 0.00114 0.00101
F17 0.00144 0.01198 -0.00117
F18 -0.00206 0.00102 0.00074
F19 0.00109 -0.00282 -0.00428
F20 -0.00074 0.00130 -0.00244
F21 -0.00475 -0.00599 -0.00327
F22 0.00139 0.00901 -0.00757
F23 0.00121 -0.00108 0.00049
F24 0.00767 -0.00296 0.00044
F25 0.00100 0.00156 0.00019
F26 0.00140 0.00334 -0.00018
F27 -0.00135 0.00090 0.00024
F28 0.00089 0.00226 -0.00712
F29 0.00509 0.00211 0.00774
F30 -0.00017 -0.00148 -0.00354
F31 0.00216 0.00436 -0.00143
F32 -0.00042 0.00048 0.00159
F33 -0.00204 -0.00116 0.00110
F34 -0.00130 0.00288 -0.00196
F35 0.01252 -0.00048 -0.00205
F36 -0.00169 -0.00101 -0.00295
Na1 -0.00117 -0.00060 0.00074
Na2 -0.00009 0.00571 -0.00151
Na3 -0.00088 -0.00121 -0.00022
Na4 -0.00455 0.00302 0.00160
Si1 -0.00767 0.00022 0.00444
Mn1 -0.00049 -0.00754 0.01001
Se1 0.00965 -0.00071 0.00751
Pt1 -0.00110 -0.00147 0.00010
Pt2 -0.00441 0.00286 -0.00062
Pb1 -0.00013 -0.00409 0.00078
Pb2 0.00561 0.00306 0.00263
Pb3 0.00912 -0.00080 -0.01238
Pb4 0.00856 0.00693 -0.00601

F6 moved by 0.01500 0.00001 -0.00001
C1 0.00346 0.00053 0.00349
F1 0.00602 0.00146 0.00309
F2 -0.01018 -0.00264 -0.00196
F3 -0.00002 -0.00017 0.00030
F4 -0.00095 -0.00094 0.00160
F5 0.00125 0.00370 -0.00545
F6 -0.09344 0.05780 -0.04377
F7 -0.00508 0.01278 -0.00678
F8 -0.00095 -0.00046 -0.00072
F9 -0.00239 -0.00059 0.00060
F10 -0.00210 -0.00423 -0.00954
F11 0.00157 -0.00015 0.00099
F12 -0.00001 -0.00255 0.00238
F13 -0.00136 -0.01068 0.00789
F14 0.00257 -0.00854 -0.00192
F15 -0.00027 0.00023 -0.00074
F16 -0.00123 0.00231 0.00058
F17 -0.00156 -0.00037 0.00035
F18 -0.00071 0.00022 0.00092
F19 -0.00358 0.00007 0.00268
F20 -0.00068 0.00200 0.00033
F21 -0.00081 0.00294 -0.00212
F22 0.00184 0.00823 -0.00846
F23 0.00122 -0.00145 0.00128
F24 0.00351 -0.00067 0.00031
F25 0.00157 0.00190 -0.00009
F26 0.00124 0.00309 0.00044
F27 -0.00093 0.00042 -0.00011
F28 0.00047 0.00104 0.00050
F29 0.00641 -0.00430 0.00484
F30 0.01652 -0.00397 0.00771
F31 0.00199 0.00144 0.00039
F32 -0.00090 0.00102 0.00310
F33 -0.00152 -0.00131 0.00290
F34 -0.00025 -0.00852 0.00711
F35 0.01471 -0.00073 -0.00270
F36 -0.00118 -0.00190 -0.00335
Na1 -0.00041 0.00125 -0.00237
Na2 -0.00012 -0.00031 0.00110
Na3 0.00082 0.00033 0.00075
Na4 -0.00915 0.00022 0.00425
Si1 -0.00778 0.00640 0.00755
Mn1 0.07448 -0.05422 0.04045
Se1 0.00141 -0.00072 -0.00058
Pt1 -0.00149 0.00003 -0.00239
Pt2 -0.00308 -0.00076 -0.00252
Pb1 0.00024 -0.00139 -0.00251
Pb2 0.00482 -0.00298 -0.00304
Pb3 0.01030 0.00701 -0.00724
Pb4 -0.00445 -0.00203 0.00045

F6 moved by -0.01500 -0.00001 0.00001
C1 0.00425 -0.00305 -0.00080
F1 -0.00125 -0.00113 -0.00256
F2 -0.00772 0.00238 0.00226
F3 -0.00057 0.00072 -0.00124
F4 -0.00084 -0.00074 0.00116
F5 -0.00081 -0.00405 0.00479
F6 0.09187 -0.05618 0.04152
F7 0.01060 -0.01144 0.00684
F8 -0.00118 -0.00024 0.00008
F9 -0.00257 -0.00057 0.00069
F10 -0.00232 -0.00229 -0.00847
F11 -0.00082 0.00026 -0.00048
F12 -0.00183 -0.00307 -0.00123
F13 -0.00156 -0.00672 0.00840
F14 -0.00381 0.00907 0.00249
F15 -0.00102 0.00069 0.00002
F16 -0.00071 0.00042 -0.00061
F17 0.00182 0.00114 -0.00231
F18 -0.00279 0.00271 -0.00350
F19 0.00473 -0.00427 -0.00684
F20 -0.00069 0.00194 -0.00023
F21 -0.00154 -0.00511 0.00257
F22 0.00081 0.00930 -0.00535
F23 0.00055 -0.00112 0.00041
F24 0.00249 -0.00013 -0.00034
F25 0.00020 0.00005 -0.00029
F26 0.00102 0.00266 -0.00103
F27 0.00001 0.00230 0.00151
F28 0.00161 0.00124 -0.00016
F29 -0.00291 0.00765 0.00758
F30 -0.01508 0.00122 -0.01015
F31 0.00206 0.00014 0.00035
F32 -0.00004 0.00032 -0.00008
F33 -0.00199 -0.00162 0.00050
F34 -0.00089 0.01062 -0.00733
F35 0.01112 0.00021 -0.00105
F36 -0.00161 -0.00021 -0.00227
Na1 -0.00060 -0.00260 0.00192
Na2 -0.00098 -0.00018 -0.00142
Na3 -0.00124 -0.00115 -0.00083
Na4 0.00107 0.00618 -0.00270
Si1 -0.00393 -0.00516 -0.00169
Mn1 -0.07531 0.04722 -0.03645
Se1 0.00140 -0.00011 0.00146
Pt1 0.00111 -0.00099 0.00172
Pt2 0.00085 0.00439 0.00625
Pb1 -0.00138 -0.00075 0.00001
Pb2 0.00448 0.00629 0.00207
Pb3 -0.00491 -0.00586 0.00462
Pb4 0.00072 -0.00057 0.00015

F6 moved by -0.00403 0.01445 0.00001
C1 0.00294 -0.00829 -0.00329
F1 0.00176 -0.00132 0.00070
F2 -0.01187 0.00817 0.00690
F3 -0.00169 0.00222 -0.00193
F4 -0.00097 -0.00021 0.00078
F5 0.00416 -0.00395 -0.00244
F6 0.07711 -0.17758 0.09098
F7 0.00894 0.02290 -0.01106
F8 -0.00105 0.00073 0.00011
F9 -0.00255 0.00003 0.00089
F10 -0.00280 -0.00155 -0.00751
F11 -0.00194 0.00035 -0.00129
F12 -0.00277 -0.00566 -0.00143
F13 -0.00247 -0.00489 0.00863
F14 -0.01010 0.01318 0.00458
F15 -0.00079 0.00159 0.00034
F16 0.00085 0.00101 0.00197
F17 0.00433 0.00292 -0.00479
F18 -0.00461 0.00599 -0.00946
F19 0.00280 -0.01123 -0.00884
F20 -0.00024 0.00206 -0.00166
F21 0.00505 0.00042 0.00301
F22 0.00062 0.00780 -0.00526
F23 -0.00077 -0.00053 0.00022
F24 0.00372 -0.00144 -0.00048
F25 -0.00010 -0.00023 0.00002
F26 0.00102 0.00255 -0.00211
F27 0.00125 0.00407 0.00292
F28 0.00196 0.00135 -0.00119
F29 -0.00369 0.00609 0.00875
F30 -0.00659 -0.01018 -0.00318
F31 0.00245 0.00064 -0.00164
F32 -0.00032 0.00086 0.00125
F33 -0.00184 -0.00211 -0.00037
F34 -0.00980 0.01385 -0.01362
F35 0.01153 0.00037 -0.00065
F36 -0.00153 0.00217 -0.00144
Na1 -0.00060 -0.00410 0.00371
Na2 -0.00029 0.00092 -0.00276
Na3 -0.00129 -0.00484 -0.00269
Na4 -0.00383 0.00760 -0.00018
Si1 0.00025 -0.00528 -0.00388
Mn1 -0.05363 0.10002 -0.04636
Se1 0.00161 -0.00100 0.00549
Pt1 0.00405 -0.00308 0.00411
Pt2 -0.00110 0.00605 0.00093
Pb1 -0.00204 -0.00180 0.00351
Pb2 0.00233 0.00768 -0.00392
Pb3 -0.00374 0.02477 -0.00836
Pb4 -0.00385 0.00078 0.00200

F6 moved by 0.00403 -0.01445 -0.00001
C1 0.00469 0.00573 0.00596
F1 0.00317 0.00170 -0.00002
F2 -0.00615 -0.00815 -0.00639
F3 0.00107 -0.00166 0.00097
F4 -0.00082 -0.00149 0.00199
F5 -0.00378 0.00349 0.00198
F6 -0.08276 0.18168 -0.09606
F7 -0.00382 -0.02236 0.01164
F8 -0.00106 -0.00142 -0.00074
F9 -0.00241 -0.00118 0.00040
F10 -0.00164 -0.00498 -0.01048
F11 0.00271 -0.00024 0.00181
F12 0.00095 0.00001 0.00264
F13 -0.00047 -0.01254 0.00767
F14 0.00925 -0.01297 -0.00417
F15 -0.00047 -0.00066 -0.00107
F16 -0.00279 0.00174 -0.00198
F17 -0.00400 -0.00214 0.00280
F18 0.00106 -0.00298 0.00673
F19 -0.00174 0.00723 0.00459
F20 -0.00114 0.00188 0.00178
F21 -0.00739 -0.00265 -0.00256
F22 0.00204 0.00968 -0.00859
F23 0.00250 -0.00202 0.00146
F24 0.00228 0.00063 0.00046
F25 0.00188 0.00219 -0.00039
F26 0.00123 0.00319 0.00153
F27 -0.00214 -0.00132 -0.00149
F28 0.00012 0.00092 0.00155
F29 0.00720 -0.00286 0.00367
F30 0.00723 0.00780 0.00024
F31 0.00161 0.00096 0.00236
F32 -0.00062 0.00049 0.00181
F33 -0.00166 -0.00080 0.00374
F34 0.00905 -0.01203 0.01378
F35 0.01429 -0.00091 -0.00310
F36 -0.00125 -0.00425 -0.00417
Na1 -0.00041 0.00278 -0.00420
Na2 -0.00078 -0.00144 0.00244
Na3 0.00091 0.00402 0.00263
Na4 -0.00433 -0.00125 0.00181
Si1 -0.01187 0.00668 0.00977
Mn1 0.05730 -0.11135 0.05423
Se1 0.00119 0.00018 -0.00463
Pt1 -0.00436 0.00207 -0.00474
Pt2 -0.00117 -0.00249 0.00261
Pb1 0.00089 -0.00038 -0.00595
Pb2 0.00696 -0.00431 0.00298
Pb3 0.00920 -0.02111 0.00411
Pb4 0.00011 -0.00329 -0.00144

F6 moved by -0.00372 -0.00651 0.01299
C1 0.00515 0.00402 0.00645
F1 0.00280 0.00119 -0.00084
F2 -0.00871 0.00089 -0.00246
F3 0.00081 -0.00159 0.00120
F4 -0.00072 -0.00172 0.00242
F5 -0.00950 -0.00350 0.00986
F6 -0.04069 0.13426 -0.12364
F7 -0.00007 -0.02559 0.00791
F8 -0.00096 -0.00091 -0.00118
F9 -0.00253 -0.00078 0.00080
F10 -0.00211 -0.00374 -0.00930
F11 0.00237 -0.00017 0.00173
F12 0.00145 -0.00076 0.00309
F13 -0.00091 -0.01055 0.00702
F14 -0.00108 0.00327 -0.00827
F15 -0.00061 -0.00040 -0.00109
F16 -0.00123 0.00277 -0.00046
F17 -0.00308 -0.00259 0.00280
F18 0.00050 -0.00236 0.00571
F19 0.00785 -0.00301 0.02248
F20 -0.00114 0.00191 0.00190
F21 -0.00610 -0.00286 -0.00387
F22 0.00106 0.01020 -0.00706
F23 0.00251 -0.00183 0.00189
F24 0.00252 0.00018 0.00061
F25 0.00196 0.00267 -0.00004
F26 0.00128 0.00295 0.00148
F27 -0.00233 -0.00093 -0.00157
F28 0.00032 0.00079 0.00178
F29 0.00311 0.00117 0.00269
F30 0.00383 0.00605 -0.00439
F31 0.00152 -0.00023 0.00288
F32 -0.00059 0.00074 0.00232
F33 -0.00156 -0.00127 0.00399
F34 0.00964 -0.01102 0.00627
F35 0.01382 -0.00028 -0.00293
F36 -0.00143 -0.00361 -0.00414
Na1 -0.00052 0.00190 -0.00381
Na2 0.00021 -0.00269 -0.00034
Na3 0.00029 0.00234 0.00275
Na4 -0.00082 0.00166 0.00155
Si1 -0.00681 0.00132 0.00769
Mn1 0.02512 -0.07373 0.07248
Se1 0.00103 0.00165 -0.00559
Pt1 -0.00403 0.00189 -0.00550
Pt2 -0.00347 -0.00222 0.00142
Pb1 0.00097 -0.00030 -0.00828
Pb2 0.00282 -0.00483 0.00146
Pb3 0.00512 -0.01972 0.01004
Pb4 0.00281 -0.00077 0.00004

F6 moved by 0.00372 0.00651 -0.01299
C1 0.00252 -0.00661 -0.00382
F1 0.00211 -0.00082 0.00151
F2 -0.00921 -0.00122 0.00273
F3 -0.00143 0.00217 -0.00217
F4 -0.00108 0.00003 0.00034
F5 0.01032 0.00328 -0.01084
F6 0.03694 -0.13300 0.12169
F7 0.00544 0.02592 -0.00760
F8 -0.00116 0.00022 0.00056
F9 -0.00244 -0.00037 0.00049
F10 -0.00232 -0.00279 -0.00871
F11 -0.00163 0.00028 -0.00124
F12 -0.00332 -0.00488 -0.00196
F13 -0.00201 -0.00688 0.00928
F14 -0.00032 -0.00236 0.00877
F15 -0.00067 0.00134 0.00037
F16 -0.00071 -0.00004 0.00046
F17 0.00339 0.00338 -0.00479
F18 -0.00403 0.00535 -0.00842
F19 -0.00629 -0.00132 -0.02565
F20 -0.00024 0.00203 -0.00180
F21 0.00375 0.00064 0.00438
F22 0.00160 0.00731 -0.00680
F23 -0.00076 -0.00072 -0.00020
F24 0.00350 -0.00099 -0.00065
F25 -0.00019 -0.00072 -0.00033
F26 0.00098 0.00279 -0.00208
F27 0.00144 0.00369 0.00300
F28 0.00176 0.00148 -0.00145
F29 0.00060 0.00191 0.00973
F30 -0.00326 -0.00853 0.00143
F31 0.00254 0.00183 -0.00216
F32 -0.00035 0.00060 0.00072
F33 -0.00195 -0.00164 -0.00064
F34 -0.01048 0.01303 -0.00650
F35 0.01202 -0.00026 -0.00083
F36 -0.00135 0.00154 -0.00146
Na1 -0.00049 -0.00324 0.00336
Na2 -0.00130 0.00223 0.00002
Na3 -0.00070 -0.00319 -0.00283
Na4 -0.00732 0.00468 0.00009
Si1 -0.00493 0.00009 -0.00175
Mn1 -0.02378 0.06535 -0.06787
Se1 0.00180 -0.00248 0.00652
Pt1 0.00369 -0.00290 0.00489
Pt2 0.00125 0.00585 0.00217
Pb1 -0.00210 -0.00189 0.00583
Pb2 0.00648 0.00818 -0.00236
Pb3 0.00023 0.02329 -0.01395
Pb4 -0.00665 -0.00182 0.00049

F7 moved by 0.01500 0.00001 -0.00001
C1 -0.00400 -0.00519 0.00095
F1 0.00445 -0.00142 0.00340
F2 -0.01019 0.00033 0.00014
F3 -0.00073 0.00057 0.00055
F4 -0.00101 0.00198 0.00016
F5 0.00016 0.00030 -0.00142
F6 -0.00796 0.00344 -0.00302
F7 -0.23128 -0.10116 0.01903
F8 -0.00008 0.00071 -0.00124
F9 -0.00245 -0.00046 0.00061
F10 -0.00242 -0.00317 -0.00876
F11 0.00282 0.00001 0.00017
F12 -0.00110 -0.00334 0.00024
F13 -0.00215 -0.00810 0.00794
F14 0.01256 0.00234 -0.01191
F15 0.00255 0.00137 -0.00051
F16 -0.00150 0.00078 0.00224
F17 0.00028 0.00075 -0.00125
F18 -0.00133 0.00120 -0.00208
F19 -0.00306 0.00238 0.00372
F20 0.00288 0.00648 -0.00919
F21 -0.00155 0.00066 -0.00108
F22 0.00129 0.00768 -0.00702
F23 0.00071 -0.00122 0.00152
F24 0.00366 -0.00094 0.00002
F25 0.00123 0.00094 0.00006
F26 0.00120 0.00280 -0.00008
F27 0.00160 0.00210 0.00201
F28 -0.00055 0.00096 -0.00071
F29 0.00181 0.00126 0.00635
F30 0.01372 0.01556 0.00104
F31 0.00467 0.00089 -0.00916
F32 -0.00090 0.00134 0.00327
F33 -0.00121 -0.00174 0.00327
F34 0.01612 0.00079 0.00695
F35 0.01418 0.00054 -0.00197
F36 0.00080 0.00091 -0.00228
Na1 -0.00028 0.00057 -0.00158
Na2 -0.00002 -0.00054 0.00179
Na3 0.00565 -0.00661 -0.00687
Na4 -0.00238 0.00399 0.00088
Si1 -0.00533 0.00036 0.00234
Mn1 0.18531 0.08017 -0.00091
Se1 -0.00063 -0.00438 0.00977
Pt1 -0.00057 -0.00021 -0.00233
Pt2 -0.00220 0.00259 -0.00238
Pb1 0.00114 0.00035 -0.00073
Pb2 0.00516 -0.00618 -0.00500
Pb3 0.00401 -0.00067 0.00078
Pb4 -0.00320 -0.00195 0.00224

F7 moved by -0.01500 -0.00001 0.00001
C1 0.01168 0.00275 0.00177
F1 0.00042 0.00179 -0.00282
F2 -0.00779 -0.00054 0.00017
F3 0.00012 0.00000 -0.00146
F4 -0.00078 -0.00365 0.00259
F5 0.00031 -0.00064 0.00082
F6 0.00771 -0.00548 0.00340
F7 0.22327 0.09250 -0.01921
F8 -0.00204 -0.00142 0.00061
F9 -0.00251 -0.00070 0.00068
F10 -0.00202 -0.00333 -0.00926
F11 -0.00203 0.00010 0.00035
F12 -0.00074 -0.00229 0.00093
F13 -0.00080 -0.00923 0.00832
F14 -0.01348 -0.00165 0.01202
F15 -0.00382 -0.00048 -0.00024
F16 -0.00043 0.00193 -0.00221
F17 -0.00002 0.00002 -0.00072
F18 -0.00217 0.00176 -0.00055
F19 0.00407 -0.00671 -0.00762
F20 -0.00421 -0.00264 0.00932
F21 -0.00083 -0.00287 0.00151
F22 0.00137 0.00984 -0.00682
F23 0.00105 -0.00135 0.00018
F24 0.00235 0.00014 -0.00006
F25 0.00055 0.00101 -0.00044
F26 0.00106 0.00294 -0.00052
F27 -0.00252 0.00061 -0.00062
F28 0.00267 0.00132 0.00102
F29 0.00185 0.00192 0.00605
F30 -0.01240 -0.01754 -0.00384
F31 -0.00061 0.00071 0.00999
F32 -0.00004 0.00000 -0.00024
F33 -0.00230 -0.00119 0.00015
F34 -0.01659 0.00136 -0.00692
F35 0.01168 -0.00104 -0.00179
F36 -0.00363 -0.00306 -0.00335
Na1 -0.00069 -0.00191 0.00114
Na2 -0.00107 0.00007 -0.00207
Na3 -0.00618 0.00575 0.00671
Na4 -0.00639 0.00305 0.00075
Si1 -0.00633 0.00084 0.00359
Mn1 -0.17424 -0.07490 0.00268
Se1 0.00333 0.00353 -0.00879
Pt1 0.00021 -0.00076 0.00163
Pt2 -0.00006 0.00104 0.00606
Pb1 -0.00227 -0.00249 -0.00175
Pb2 0.00412 0.00940 0.00393
Pb3 0.00160 0.00200 -0.00349
Pb4 -0.00059 -0.00067 -0.00162

F7 moved by -0.00403 0.01445 0.00001
C1 0.00089 -0.00084 0.00177
F1 0.00190 -0.00002 -0.00125
F2 -0.00993 0.00116 0.00019
F3 -0.00061 0.00116 0.00100
F4 -0.00075 -0.00056 0.00054
F5 0.00070 -0.00010 -0.00108
F6 0.01403 0.02424 -0.01157
F7 -0.02962 -0.11317 -0.00780
F8 -0.00072 -0.00014 -0.00065
F9 -0.00259 -0.00044 0.00091
F10 -0.00235 -0.00220 -0.00929
F11 0.00107 -0.00015 -0.00019
F12 -0.00103 -0.00301 0.00024
F13 -0.00225 -0.00449 0.00703
F14 -0.00836 -0.00717 0.00286
F15 0.00127 0.00058 -0.00061
F16 -0.00036 0.00020 0.00084
F17 0.00036 0.00052 -0.00094
F18 -0.00191 0.00155 -0.00164
F19 0.00888 0.00436 0.00262
F20 0.00414 0.00493 -0.00784
F21 -0.00073 -0.00020 -0.00006
F22 0.00118 0.01010 -0.00661
F23 0.00100 -0.00124 0.00123
F24 0.00324 -0.00060 -0.00017
F25 0.00086 0.00092 0.00010
F26 0.00119 0.00280 -0.00045
F27 0.00017 0.00147 0.00102
F28 0.00132 0.00091 -0.00073
F29 0.00174 0.00322 0.00647
F30 0.00743 -0.00216 -0.00108
F31 0.00061 -0.00192 0.00369
F32 -0.00043 0.00074 0.00127
F33 -0.00176 -0.00175 0.00272
F34 -0.01300 -0.00666 -0.00241
F35 0.01386 0.00089 -0.00222
F36 -0.00099 -0.00146 -0.00289
Na1 0.00026 -0.00087 0.00084
Na2 -0.00050 0.00010 -0.00008
Na3 -0.00437 0.01306 0.01166
Na4 -0.01166 0.01205 0.00179
Si1 -0.00528 -0.00599 0.00418
Mn1 0.03122 0.07226 0.00293
Se1 -0.00054 0.00325 0.00517
Pt1 0.00008 -0.00031 -0.00224
Pt2 -0.00190 0.00312 0.00288
Pb1 -0.00038 -0.00118 -0.00293
Pb2 0.00349 -0.00177 -0.00170
Pb3 0.00337 -0.00315 0.00123
Pb4 -0.00237 -0.00221 0.00122

F7 moved by 0.00403 -0.01445 -0.00001
C1 0.00684 -0.00175 0.00090
F1 0.00297 0.00038 0.00187
F2 -0.00801 -0.00140 0.00014
F3 0.00001 -0.00061 -0.00198
F4 -0.00105 -0.00113 0.00222
F5 -0.00020 -0.00025 0.00049
F6 -0.01347 -0.02514 0.01139
F7 0.03460 0.11431 0.00905
F8 -0.00141 -0.00055 0.00002
F9 -0.00237 -0.00072 0.00039
F10 -0.00208 -0.00432 -0.00871
F11 -0.00033 0.00026 0.00069
F12 -0.00081 -0.00262 0.00093
F13 -0.00067 -0.01299 0.00927
F14 0.00698 0.00793 -0.00223
F15 -0.00259 0.00036 -0.00011
F16 -0.00159 0.00253 -0.00085
F17 -0.00009 0.00026 -0.00102
F18 -0.00160 0.00141 -0.00101
F19 -0.00742 -0.00854 -0.00648
F20 -0.00563 -0.00104 0.00809
F21 -0.00162 -0.00204 0.00053
F22 0.00147 0.00741 -0.00722
F23 0.00076 -0.00132 0.00045
F24 0.00276 -0.00020 0.00013
F25 0.00091 0.00102 -0.00047
F26 0.00107 0.00294 -0.00015
F27 -0.00109 0.00126 0.00039
F28 0.00078 0.00136 0.00108
F29 0.00190 -0.00008 0.00593
F30 -0.00668 -0.00055 -0.00176
F31 0.00345 0.00350 -0.00298
F32 -0.00050 0.00061 0.00177
F33 -0.00174 -0.00117 0.00065
F34 0.01193 0.00905 0.00212
F35 0.01197 -0.00143 -0.00153
F36 -0.00180 -0.00061 -0.00272
Na1 -0.00128 -0.00049 -0.00129
Na2 -0.00061 -0.00056 -0.00023
Na3 0.00417 -0.01476 -0.01284
Na4 0.00289 -0.00515 -0.00014
Si1 -0.00637 0.00735 0.00169
Mn1 -0.03294 -0.07664 -0.00121
Se1 0.00336 -0.00413 -0.00429
Pt1 -0.00045 -0.00068 0.00162
Pt2 -0.00032 0.00050 0.00076
Pb1 -0.00076 -0.00098 0.00046
Pb2 0.00573 0.00513 0.00073
Pb3 0.00223 0.00446 -0.00390
Pb4 -0.00141 -0.00037 -0.00065

F7 moved by -0.00372 -0.00651 0.01299
C1 0.00647 -0.00051 0.00299
F1 0.00280 0.00016 0.00076
F2 -0.00821 -0.00073 -0.00022
F3 -0.00021 0.00025 -0.00048
F4 -0.00084 -0.00353 0.00278
F5 -0.00001 -0.00072 0.00086
F6 -0.00904 -0.02503 0.00656
F7 0.11606 0.08382 -0.06491
F8 -0.00130 -0.00045 -0.00058
F9 -0.00248 -0.00028 0.00091
F10 -0.00198 -0.00383 -0.00916
F11 -0.00157 -0.00006 0.00048
F12 -0.00096 -0.00291 0.00111
F13 -0.00097 -0.01011 0.00794
F14 -0.01742 -0.00219 0.00655
F15 -0.00159 0.00022 -0.00058
F16 0.00005 0.00118 0.00230
F17 0.00016 -0.00004 -0.00031
F18 -0.00207 0.00160 -0.00040
F19 0.00627 0.00203 -0.00410
F20 -0.00801 -0.00584 0.01072
F21 -0.00148 -0.00210 0.00036
F22 0.00136 0.00897 -0.00721
F23 0.00100 -0.00112 0.00078
F24 0.00362 -0.00088 0.00047
F25 0.00100 0.00155 0.00015
F26 0.00125 0.00314 0.00008
F27 -0.00134 0.00112 -0.00005
F28 0.00117 0.00083 0.00182
F29 0.00194 0.00095 0.00564
F30 -0.00575 -0.00584 -0.00718
F31 -0.00250 0.00182 0.00907
F32 -0.00049 0.00057 0.00191
F33 -0.00201 -0.00116 0.00128
F34 0.00856 0.00625 -0.00238
F35 0.01251 -0.00096 -0.00204
F36 -0.00212 -0.00151 -0.00326
Na1 -0.00145 -0.00027 -0.00086
Na2 -0.00041 0.00001 -0.00196
Na3 -0.00368 0.00605 0.00913
Na4 -0.00208 0.00010 0.00265
Si1 -0.00657 0.00295 0.00404
Mn1 -0.08372 -0.06316 0.03916
Se1 0.00509 0.00321 -0.00817
Pt1 -0.00003 -0.00127 -0.00054
Pt2 -0.00273 0.00236 0.00002
Pb1 -0.00150 -0.00324 -0.00323
Pb2 0.00439 0.00471 0.00213
Pb3 0.00225 0.00394 -0.00394
Pb4 -0.00157 -0.00023 -0.00112

F7 moved by 0.00372 0.00651 -0.01299
C1 0.00120 -0.00205 -0.00030
F1 0.00208 0.00019 -0.00012
F2 -0.00975 0.00051 0.00055
F3 -0.00040 0.00032 -0.00047
F4 -0.00096 0.00183 -0.00001
F5 0.00050 0.00038 -0.00145
F6 0.00934 0.02419 -0.00640
F7 -0.11360 -0.08416 0.06399
F8 -0.00082 -0.00024 -0.00006
F9 -0.00248 -0.00088 0.00038
F10 -0.00246 -0.00269 -0.00886
F11 0.00230 0.00017 0.00002
F12 -0.00089 -0.00273 0.00006
F13 -0.00196 -0.00729 0.00834
F14 0.01675 0.00285 -0.00619
F15 0.00031 0.00071 -0.00015
F16 -0.00201 0.00153 -0.00236
F17 0.00011 0.00081 -0.00165
F18 -0.00144 0.00136 -0.00224
F19 -0.00513 -0.00634 0.00008
F20 0.00633 0.00938 -0.01032
F21 -0.00089 -0.00013 0.00010
F22 0.00129 0.00853 -0.00663
F23 0.00076 -0.00144 0.00090
F24 0.00238 0.00008 -0.00050
F25 0.00078 0.00040 -0.00052
F26 0.00101 0.00260 -0.00067
F27 0.00043 0.00161 0.00146
F28 0.00091 0.00143 -0.00146
F29 0.00171 0.00220 0.00676
F30 0.00670 0.00335 0.00444
F31 0.00639 -0.00016 -0.00814
F32 -0.00044 0.00077 0.00114
F33 -0.00149 -0.00177 0.00210
F34 -0.00979 -0.00403 0.00196
F35 0.01333 0.00044 -0.00172
F36 -0.00067 -0.00058 -0.00235
Na1 0.00043 -0.00107 0.00042
Na2 -0.00069 -0.00048 0.00166
Na3 0.00327 -0.00709 -0.00921
Na4 -0.00593 0.00628 -0.00108
Si1 -0.00508 -0.00164 0.00187
Mn1 0.08413 0.06047 -0.03652
Se1 -0.00225 -0.00403 0.00906
Pt1 -0.00033 0.00029 -0.00012
Pt2 0.00051 0.00126 0.00361
Pb1 0.00036 0.00107 0.00075
Pb2 0.00485 -0.00140 -0.00313
Pb3 0.00336 -0.00264 0.00126
Pb4 -0.00223 -0.00236 0.00170

F8 moved by 0.01500 0.00001 -0.00001
C1 0.12558 0.03061 -0.04982
F1 0.00261 0.00040 -0.00014
F2 -0.00552 0.00481 -0.00088
F3 0.00044 0.00003 -0.00106
F4 -0.00103 -0.00111 0.00145
F5 -0.00033 -0.00007 -0.00021
F6 0.00016 -0.00087 0.00034
F7 0.00373 0.00125 0.00038
F8 -0.14837 -0.05919 0.08516
F9 -0.00230 -0.00053 0.00079
F10 -0.00191 -0.00321 -0.00932
F11 -0.00226 -0.00050 -0.00040
F12 -0.00070 -0.00249 0.00062
F13 0.00061 -0.00811 0.00831
F14 -0.00059 0.00018 0.00040
F15 0.05027 0.02624 -0.08033
F16 -0.00088 0.00199 -0.00049
F17 -0.00059 0.00013 -0.00151
F18 -0.00163 0.00143 -0.00115
F19 0.00075 -0.00207 -0.00208
F20 0.00343 0.00465 0.00541
F21 -0.00204 -0.00393 -0.00073
F22 0.00175 0.00917 -0.00722
F23 0.00101 -0.00131 0.00059
F24 0.00281 -0.00034 -0.00025
F25 0.00038 0.00108 -0.00065
F26 0.00123 0.00290 -0.00045
F27 -0.01189 -0.01321 0.05161
F28 0.00098 0.00122 0.00055
F29 0.00233 0.00194 0.00660
F30 0.00025 -0.00113 -0.00119
F31 0.00196 0.00089 0.00059
F32 -0.00038 0.00065 0.00093
F33 -0.00184 -0.00120 0.00127
F34 0.00036 -0.00068 0.00018
F35 0.01344 -0.00043 -0.00173
F36 -0.02088 0.01480 -0.00954
Na1 -0.00111 -0.00045 0.00101
Na2 -0.00065 -0.00015 -0.00017
Na3 -0.00383 -0.00090 -0.00035
Na4 -0.00423 0.00255 0.00048
Si1 -0.00909 -0.00040 0.00357
Mn1 -0.00233 -0.00146 -0.00009
Se1 0.00439 -0.00037 -0.00158
Pt1 -0.00088 -0.00057 0.00043
Pt2 -0.00101 0.00093 0.00330
Pb1 -0.00002 -0.00126 -0.00070
Pb2 0.00623 -0.00099 -0.00004
Pb3 0.00344 -0.00093 -0.00271
Pb4 -0.00202 -0.00017 0.00076

F8 moved by -0.01500 -0.00001 0.00001
C1 -0.11905 -0.03286 0.05242
F1 0.00225 -0.00006 0.00080
F2 -0.01253 -0.00519 0.00122
F3 -0.00104 0.00053 0.00011
F4 -0.00077 -0.00057 0.00131
F5 0.00081 -0.00028 -0.00037
F6 -0.00007 -0.00094 0.00001
F7 0.00178 -0.00001 -0.00024
F8 0.14601 0.05852 -0.08389
F9 -0.00266 -0.00062 0.00051
F10 -0.00254 -0.00331 -0.00867
F11 0.00307 0.00061 0.00087
F12 -0.00115 -0.00315 0.00056
F13 -0.00361 -0.00932 0.00797
F14 -0.00066 0.00052 0.00022
F15 -0.05034 -0.02467 0.07702
F16 -0.00107 0.00073 0.00046
F17 0.00085 0.00065 -0.00045
F18 -0.00187 0.00154 -0.00148
F19 0.00051 -0.00223 -0.00195
F20 -0.00460 -0.00060 -0.00515
F21 -0.00034 0.00171 0.00116
F22 0.00089 0.00832 -0.00661
F23 0.00074 -0.00126 0.00110
F24 0.00319 -0.00046 0.00022
F25 0.00138 0.00085 0.00030
F26 0.00104 0.00285 -0.00015
F27 0.01153 0.01577 -0.04994
F28 0.00113 0.00106 -0.00020
F29 0.00131 0.00120 0.00579
F30 0.00047 -0.00152 -0.00165
F31 0.00210 0.00072 0.00013
F32 -0.00057 0.00070 0.00214
F33 -0.00166 -0.00173 0.00212
F34 -0.00155 0.00308 -0.00059
F35 0.01240 -0.00009 -0.00203
F36 0.01768 -0.01770 0.00427
Na1 0.00013 -0.00092 -0.00149
Na2 -0.00046 -0.00031 -0.00014
Na3 0.00343 0.00008 0.00027
Na4 -0.00376 0.00389 0.00108
Si1 -0.00250 0.00174 0.00232
Mn1 0.00006 -0.00253 0.00182
Se1 -0.00161 -0.00049 0.00248
Pt1 0.00050 -0.00042 -0.00110
Pt2 -0.00117 0.00269 0.00030
Pb1 -0.00112 -0.00090 -0.00182
Pb2 0.00292 0.00440 -0.00096
Pb3 0.00214 0.00224 0.00005
Pb4 -0.00176 -0.00242 -0.00018

F8 moved by -0.00403 0.01445 0.00001
C1 0.00068 0.17263 -0.10372
F1 0.00340 0.00192 -0.00252
F2 -0.00375 0.00504 -0.00062
F3 -0.00029 -0.00004 -0.00080
F4 -0.00095 -0.00124 0.00104
F5 0.00019 0.00036 -0.00002
F6 -0.00009 0.00013 -0.00001
F7 0.00352 0.00094 0.00041
F8 -0.01985 -0.25347 0.18538
F9 -0.00286 -0.00084 0.00013
F10 -0.00187 -0.00322 -0.00947
F11 0.00030 -0.00018 0.00406
F12 -0.00036 -0.00185 0.00059
F13 -0.00113 -0.00943 0.00891
F14 -0.00185 0.00127 0.00110
F15 -0.00050 -0.02363 0.00911
F16 -0.00104 0.00155 -0.00039
F17 0.00037 -0.00033 -0.00109
F18 -0.00187 0.00122 -0.00127
F19 0.00092 -0.00043 -0.00111
F20 -0.00074 0.00069 -0.00050
F21 -0.00452 0.00912 0.00710
F22 0.00160 0.00995 -0.00749
F23 0.00112 -0.00105 0.00032
F24 0.00270 0.00020 -0.00023
F25 0.00156 0.00157 -0.00137
F26 0.00096 0.00254 -0.00015
F27 -0.00509 -0.01207 -0.03925
F28 0.00064 0.00093 0.00002
F29 0.00219 0.00228 0.00695
F30 0.00009 0.00090 -0.00059
F31 0.00211 -0.00010 0.00105
F32 -0.00007 0.00034 -0.00040
F33 -0.00240 -0.00033 0.00100
F34 -0.00190 0.00202 0.00043
F35 0.01202 -0.00006 -0.00180
F36 0.02692 0.10111 -0.06104
Na1 -0.00134 0.00038 0.00071
Na2 -0.00021 -0.00071 0.00060
Na3 -0.00024 0.00027 -0.00021
Na4 -0.00564 0.00026 -0.00071
Si1 -0.00807 -0.00014 0.00257
Mn1 0.00030 -0.00565 -0.00093
Se1 0.00248 0.00210 0.00170
Pt1 0.00024 -0.00009 0.00068
Pt2 -0.00245 0.00054 0.00578
Pb1 -0.00071 -0.00078 0.00037
Pb2 0.00493 -0.00271 0.00164
Pb3 0.00093 0.00001 -0.00439
Pb4 -0.00054 -0.00209 -0.00162

F8 moved by 0.00403 -0.01445 -0.00001
C1 0.00983 -0.17186 0.09810
F1 0.00147 -0.00155 0.00314
F2 -0.01439 -0.00543 0.00095
F3 -0.00032 0.00061 -0.00013
F4 -0.00085 -0.00042 0.00172
F5 0.00029 -0.00072 -0.00059
F6 0.00019 -0.00195 0.00036
F7 0.00199 0.00029 -0.00027
F8 0.01397 0.24713 -0.17650
F9 -0.00210 -0.00031 0.00118
F10 -0.00257 -0.00328 -0.00853
F11 0.00044 0.00028 -0.00354
F12 -0.00149 -0.00380 0.00058
F13 -0.00180 -0.00793 0.00736
F14 0.00060 -0.00058 -0.00047
F15 -0.00152 0.02426 -0.00894
F16 -0.00091 0.00116 0.00038
F17 -0.00011 0.00113 -0.00087
F18 -0.00164 0.00175 -0.00136
F19 0.00033 -0.00389 -0.00293
F20 -0.00067 0.00324 0.00055
F21 0.00231 -0.01180 -0.00696
F22 0.00105 0.00754 -0.00633
F23 0.00064 -0.00153 0.00138
F24 0.00330 -0.00101 0.00019
F25 0.00020 0.00035 0.00102
F26 0.00130 0.00321 -0.00045
F27 0.00448 0.01412 0.04112
F28 0.00144 0.00135 0.00031
F29 0.00145 0.00088 0.00543
F30 0.00061 -0.00358 -0.00224
F31 0.00195 0.00169 -0.00032
F32 -0.00087 0.00100 0.00346
F33 -0.00109 -0.00263 0.00241
F34 0.00074 0.00031 -0.00081
F35 0.01385 -0.00047 -0.00196
F36 -0.02834 -0.09919 0.05303
Na1 0.00032 -0.00175 -0.00113
Na2 -0.00090 0.00025 -0.00091
Na3 -0.00014 -0.00107 0.00012
Na4 -0.00238 0.00615 0.00225
Si1 -0.00353 0.00141 0.00335
Mn1 -0.00257 0.00175 0.00262
Se1 0.00035 -0.00298 -0.00077
Pt1 -0.00061 -0.00088 -0.00138
Pt2 0.00025 0.00311 -0.00214
Pb1 -0.00042 -0.00137 -0.00290
Pb2 0.00431 0.00608 -0.00262
Pb3 0.00470 0.00129 0.00175
Pb4 -0.00326 -0.00053 0.00225

F8 moved by -0.00372 -0.00651 0.01299
C1 -0.07632 -0.18535 0.29864
F1 0.00140 -0.00138 0.00320
F2 -0.01625 -0.00770 -0.00001
F3 -0.00098 0.00108 0.00125
F4 -0.00063 -0.00105 0.00234
F5 0.00064 -0.00042 -0.00007
F6 -0.00027 -0.00110 -0.00063
F7 0.00126 -0.00028 -0.00095
F8 0.12753 0.30160 -0.49127
F9 -0.00164 -0.00007 0.00187
F10 -0.00306 -0.00371 -0.00838
F11 0.00648 0.00735 0.01230
F12 -0.00197 -0.00447 0.00104
F13 -0.00340 -0.00781 0.00612
F14 0.00089 -0.00149 -0.00184
F15 -0.07513 -0.01570 0.06609
F16 -0.00090 0.00020 0.00105
F17 0.00003 0.00222 0.00063
F18 -0.00165 0.00214 -0.00099
F19 -0.00006 -0.00441 -0.00304
F20 0.00157 0.00390 0.00149
F21 0.00029 -0.00271 -0.00456
F22 0.00082 0.00685 -0.00585
F23 0.00042 -0.00167 0.00199
F24 0.00362 -0.00117 0.00079
F25 -0.00033 -0.00108 0.00230
F26 0.00131 0.00373 0.00009
F27 0.03513 -0.01757 0.09861
F28 0.00345 0.00165 0.00062
F29 0.00104 0.00045 0.00438
F30 0.00060 -0.00389 -0.00290
F31 0.00238 0.00317 -0.00017
F32 -0.00112 0.00086 0.00454
F33 -0.00079 -0.00336 0.00382
F34 -0.00109 0.00341 -0.00198
F35 0.01398 -0.00046 -0.00249
F36 -0.01302 -0.08721 0.02051
Na1 0.00171 -0.00213 -0.00344
Na2 -0.00114 0.00083 -0.00147
Na3 0.00327 -0.00012 0.00109
Na4 -0.00251 0.00610 0.00272
Si1 -0.00022 0.00296 0.00442
Mn1 -0.00076 0.00067 0.00606
Se1 -0.00680 -0.00459 -0.00382
Pt1 -0.00058 -0.00161 -0.00426
Pt2 0.00082 0.00571 -0.00398
Pb1 -0.00087 -0.00193 -0.00671
Pb2 0.00170 0.01270 -0.00368
Pb3 0.00343 -0.00065 0.00319
Pb4 -0.00243 -0.00267 0.00127

F8 moved by 0.00372 0.00651 -0.01299
C1 0.09545 0.21158 -0.33806
F1 0.00347 0.00174 -0.00258
F2 -0.00184 0.00732 0.00027
F3 0.00038 -0.00053 -0.00220
F4 -0.00117 -0.00062 0.00041
F5 -0.00016 0.00008 -0.00051
F6 0.00038 -0.00071 0.00098
F7 0.00427 0.00152 0.00110
F8 -0.14246 -0.33499 0.53899
F9 -0.00333 -0.00109 -0.00058
F10 -0.00138 -0.00280 -0.00963
F11 -0.00567 -0.00706 -0.01165
F12 0.00014 -0.00114 0.00014
F13 0.00049 -0.00957 0.01015
F14 -0.00216 0.00222 0.00249
F15 0.07696 0.01709 -0.06927
F16 -0.00106 0.00253 -0.00108
F17 0.00023 -0.00146 -0.00259
F18 -0.00185 0.00081 -0.00164
F19 0.00131 0.00010 -0.00099
F20 -0.00299 0.00002 -0.00151
F21 -0.00270 0.00065 0.00507
F22 0.00183 0.01066 -0.00799
F23 0.00134 -0.00090 -0.00030
F24 0.00237 0.00038 -0.00083
F25 0.00210 0.00303 -0.00267
F26 0.00094 0.00200 -0.00069
F27 -0.03776 0.02088 -0.10080
F28 -0.00137 0.00062 -0.00030
F29 0.00261 0.00271 0.00801
F30 0.00011 0.00123 0.00006
F31 0.00167 -0.00160 0.00089
F32 0.00018 0.00048 -0.00151
F33 -0.00270 0.00041 -0.00042
F34 -0.00004 -0.00112 0.00159
F35 0.01186 -0.00005 -0.00128
F36 0.01044 0.08787 -0.02639
Na1 -0.00271 0.00076 0.00300
Na2 0.00004 -0.00131 0.00117
Na3 -0.00372 -0.00070 -0.00120
Na4 -0.00551 0.00030 -0.00119
Si1 -0.01141 -0.00169 0.00151
Mn1 -0.00152 -0.00462 -0.00440
Se1 0.00959 0.00377 0.00483
Pt1 0.00022 0.00066 0.00361
Pt2 -0.00302 -0.00214 0.00765
Pb1 -0.00027 -0.00021 0.00425
Pb2 0.00750 -0.00930 0.00275
Pb3 0.00211 0.00193 -0.00596
Pb4 -0.00132 0.00008 -0.00072

F9 moved by 0.01500 0.00001 -0.00001
C1 0.00175 -0.00137 -0.00107
F1 0.00244 0.00050 0.00030
F2 -0.00835 -0.00006 -0.00016
F3 -0.00019 -0.00012 -0.00123
F4 -0.00120 -0.00074 0.00121
F5 0.00112 0.00037 0.00004
F6 0.00014 -0.00094 0.00013
F7 0.00279 0.00051 0.00002
F8 -0.00088 -0.00069 0.00054
F9 -0.11197 -0.10988 -0.02102
F10 -0.00197 -0.00262 -0.00971
F11 -0.00067 0.00031 0.00050
F12 -0.00050 -0.00109 0.00034
F13 -0.00161 -0.00852 0.00761
F14 -0.00104 0.00053 0.00096
F15 0.00007 0.00036 -0.00024
F16 0.00214 -0.00074 -0.00107
F17 0.00143 -0.00255 0.00202
F18 -0.00883 -0.00929 -0.00264
F19 0.00220 -0.00278 -0.00380
F20 -0.00067 0.00189 0.00037
F21 -0.00027 -0.00156 -0.00017
F22 0.00102 0.00942 -0.00845
F23 0.00613 0.00119 0.00188
F24 0.00391 0.00071 0.00001
F25 0.00520 0.00399 0.00060
F26 0.00277 0.02777 0.00155
F27 0.00076 0.00161 0.00187
F28 0.00313 0.00147 0.00058
F29 0.00147 0.00162 0.00531
F30 0.00076 -0.00099 -0.00124
F31 0.00065 -0.00176 -0.00013
F32 0.00004 0.00083 0.00154
F33 -0.00362 -0.00373 0.00354
F34 -0.00022 0.00071 0.00083
F35 0.01237 -0.00014 -0.00221
F36 -0.00115 -0.00079 -0.00247
Na1 -0.00085 -0.00317 -0.00195
Na2 0.00137 -0.00244 -0.00103
Na3 -0.00004 -0.00014 0.00091
Na4 -0.00374 0.00330 0.00105
Si1 -0.00573 -0.00073 0.00584
Mn1 -0.00194 -0.00133 0.00023
Se1 0.00129 0.00081 -0.00037
Pt1 0.11552 0.09493 0.01705
Pt2 -0.00478 -0.00177 0.00126
Pb1 -0.01095 0.00613 -0.00027
Pb2 0.00360 0.00231 -0.00185
Pb3 0.00314 0.00130 -0.00140
Pb4 -0.00618 -0.00277 0.00438

F9 moved by -0.01500 -0.00001 0.00001
C1 0.00595 -0.00118 0.00375
F1 0.00244 -0.00014 0.00033
F2 -0.00960 -0.00016 0.00048
F3 -0.00039 0.00072 0.00026
F4 -0.00059 -0.00099 0.00156
F5 -0.00064 -0.00073 -0.00063
F6 -0.00004 -0.00086 0.00022
F7 0.00274 0.00073 0.00012
F8 -0.00124 0.00000 -0.00117
F9 0.11000 0.11536 0.02353
F10 -0.00247 -0.00389 -0.00830
F11 0.00143 -0.00020 0.00000
F12 -0.00132 -0.00452 0.00083
F13 -0.00132 -0.00888 0.00866
F14 -0.00021 0.00017 -0.00036
F15 -0.00136 0.00057 -0.00049
F16 -0.00413 0.00351 0.00109
F17 -0.00116 0.00329 -0.00392
F18 0.00538 0.01226 0.00005
F19 -0.00090 -0.00153 -0.00029
F20 -0.00071 0.00204 -0.00027
F21 -0.00210 -0.00068 0.00063
F22 0.00161 0.00810 -0.00540
F23 -0.00434 -0.00388 -0.00020
F24 0.00209 -0.00150 -0.00005
F25 -0.00331 -0.00198 -0.00094
F26 -0.00034 -0.02249 -0.00220
F27 -0.00167 0.00111 -0.00046
F28 -0.00105 0.00080 -0.00024
F29 0.00218 0.00154 0.00709
F30 -0.00004 -0.00164 -0.00158
F31 0.00337 0.00330 0.00085
F32 -0.00097 0.00052 0.00149
F33 0.00017 0.00091 -0.00008
F34 -0.00094 0.00163 -0.00123
F35 0.01346 -0.00038 -0.00155
F36 -0.00164 -0.00130 -0.00314
Na1 -0.00016 0.00182 0.00151
Na2 -0.00241 0.00186 0.00068
Na3 -0.00040 -0.00067 -0.00096
Na4 -0.00426 0.00311 0.00050
Si1 -0.00591 0.00202 0.00009
Mn1 -0.00035 -0.00263 0.00150
Se1 0.00154 -0.00157 0.00126
Pt1 -0.11931 -0.10206 -0.01896
Pt2 0.00253 0.00533 0.00241
Pb1 0.00984 -0.00824 -0.00224
Pb2 0.00559 0.00101 0.00084
Pb3 0.00246 0.00002 -0.00131
Pb4 0.00239 0.00017 -0.00382

F9 moved by -0.00403 0.01445 0.00001
C1 0.00353 -0.00060 0.00077
F1 0.00212 0.00090 0.00076
F2 -0.00894 -0.00026 -0.00033
F3 -0.00103 -0.00123 -0.00260
F4 -0.00205 0.00648 -0.00066
F5 0.00105 0.00236 0.00061
F6 0.00001 -0.00028 0.00026
F7 0.00287 0.00083 0.00054
F8 -0.00107 -0.00051 -0.00010
F9 -0.07822 -0.19967 -0.03516
F10 -0.00178 -0.00317 -0.01018
F11 -0.00060 0.00078 0.00046
F12 -0.00070 -0.00080 0.00055
F13 -0.00147 -0.00868 0.00754
F14 -0.00120 0.00181 0.00423
F15 -0.00052 0.00030 -0.00034
F16 -0.00674 0.00373 0.00128
F17 0.00082 0.00068 -0.00210
F18 0.00167 0.01306 -0.00015
F19 -0.00008 -0.00176 0.00027
F20 -0.00065 0.00280 0.00006
F21 -0.00054 -0.00128 -0.00121
F22 0.00178 0.00783 -0.00686
F23 -0.00016 -0.00836 0.00052
F24 0.00231 0.00229 -0.00057
F25 0.00329 0.00067 -0.00044
F26 0.02480 0.01332 0.00068
F27 -0.00040 0.00124 0.00079
F28 0.00380 0.00252 0.00068
F29 0.00165 0.00144 0.00548
F30 0.00072 -0.00121 -0.00114
F31 0.00213 0.00268 -0.00010
F32 -0.00074 0.00030 0.00110
F33 -0.00206 -0.00394 0.00400
F34 -0.00026 0.00084 0.00105
F35 0.01286 -0.00046 -0.00248
F36 -0.00136 -0.00128 -0.00275
Na1 -0.00078 -0.00360 -0.00158
Na2 -0.00121 0.01464 0.00504
Na3 0.00053 0.00115 -0.00154
Na4 -0.00387 0.00308 0.00025
Si1 -0.00649 0.00172 0.00555
Mn1 -0.00096 -0.00372 -0.00392
Se1 0.00122 -0.00941 0.00183
Pt1 0.05282 0.16355 0.02068
Pt2 0.00123 -0.00255 0.00322
Pb1 -0.00180 0.00461 -0.00098
Pb2 0.00608 0.00389 0.00172
Pb3 0.00347 -0.00157 0.00029
Pb4 -0.00520 -0.00532 0.00500

F9 moved by 0.00403 -0.01445 -0.00001
C1 0.00419 -0.00195 0.00195
F1 0.00275 -0.00053 -0.00013
F2 -0.00901 0.00004 0.00066
F3 0.00050 0.00185 0.00166
F4 0.00024 -0.00806 0.00338
F5 -0.00056 -0.00267 -0.00119
F6 0.00009 -0.00152 0.00010
F7 0.00265 0.00042 -0.00039
F8 -0.00106 -0.00018 -0.00054
F9 0.07909 0.20429 0.03734
F10 -0.00265 -0.00335 -0.00784
F11 0.00134 -0.00067 0.00003
F12 -0.00115 -0.00483 0.00062
F13 -0.00146 -0.00872 0.00874
F14 -0.00006 -0.00109 -0.00357
F15 -0.00077 0.00063 -0.00038
F16 0.00470 -0.00099 -0.00126
F17 -0.00057 0.00012 0.00012
F18 -0.00530 -0.01092 -0.00253
F19 0.00134 -0.00253 -0.00428
F20 -0.00072 0.00116 0.00002
F21 -0.00183 -0.00095 0.00167
F22 0.00087 0.00966 -0.00696
F23 0.00195 0.00586 0.00118
F24 0.00369 -0.00307 0.00053
F25 -0.00153 0.00123 0.00006
F26 -0.02312 -0.00771 -0.00133
F27 -0.00053 0.00148 0.00060
F28 -0.00171 -0.00024 -0.00034
F29 0.00200 0.00172 0.00693
F30 0.00001 -0.00142 -0.00168
F31 0.00193 -0.00103 0.00082
F32 -0.00019 0.00104 0.00193
F33 -0.00138 0.00110 -0.00056
F34 -0.00090 0.00150 -0.00144
F35 0.01298 -0.00007 -0.00128
F36 -0.00143 -0.00081 -0.00286
Na1 -0.00023 0.00225 0.00114
Na2 0.00016 -0.01350 -0.00467
Na3 -0.00096 -0.00195 0.00148
Na4 -0.00414 0.00332 0.00129
Si1 -0.00516 -0.00039 0.00036
Mn1 -0.00132 -0.00029 0.00557
Se1 0.00160 0.00846 -0.00088
Pt1 -0.05859 -0.17119 -0.02282
Pt2 -0.00341 0.00617 0.00045
Pb1 0.00086 -0.00686 -0.00159
Pb2 0.00315 -0.00053 -0.00271
Pb3 0.00214 0.00286 -0.00300
Pb4 0.00141 0.00268 -0.00445

F9 moved by -0.00372 -0.00651 0.01299
C1 0.00273 -0.00172 -0.00021
F1 0.00256 -0.00002 0.00004
F2 -0.00910 -0.00034 0.00096
F3 -0.00245 -0.00346 -0.00383
F4 -0.00025 -0.00457 0.00216
F5 -0.00019 -0.00084 -0.00077
F6 -0.00001 -0.00096 0.00041
F7 0.00268 0.00080 0.00025
F8 -0.00100 -0.00059 0.00031
F9 0.05514 0.09484 -0.01468
F10 -0.00274 -0.00394 -0.00803
F11 0.00123 -0.00020 0.00019
F12 -0.00102 -0.00370 0.00059
F13 -0.00155 -0.00949 0.00921
F14 -0.00071 0.00142 0.00134
F15 -0.00036 0.00048 -0.00023
F16 -0.00247 0.00276 -0.00052
F17 -0.00044 0.00195 -0.00297
F18 -0.00194 -0.00134 -0.00298
F19 0.00007 -0.00114 -0.00088
F20 -0.00071 0.00172 0.00018
F21 -0.00142 -0.00106 0.00152
F22 0.00063 0.00864 -0.00548
F23 -0.00164 0.00088 0.00079
F24 0.00234 -0.00109 -0.00026
F25 -0.00050 0.00026 -0.00085
F26 -0.00680 -0.00733 -0.01657
F27 0.00035 0.00165 0.00157
F28 -0.00070 0.00061 -0.00016
F29 0.00189 0.00155 0.00736
F30 0.00046 -0.00085 -0.00106
F31 0.00251 0.00124 0.00080
F32 -0.00035 0.00046 0.00104
F33 0.00520 0.00908 0.00109
F34 -0.00071 0.00145 -0.00058
F35 0.01300 -0.00049 -0.00104
F36 -0.00125 -0.00072 -0.00256
Na1 -0.00024 0.00122 0.00075
Na2 -0.00111 -0.00131 0.00115
Na3 0.00116 -0.00069 -0.00199
Na4 -0.00405 0.00282 0.00029
Si1 -0.00482 0.00250 -0.00138
Mn1 -0.00069 -0.00359 -0.00037
Se1 0.00131 0.00267 0.00000
Pt1 -0.05429 -0.08983 0.03787
Pt2 0.00020 0.00324 0.00320
Pb1 0.00458 -0.00617 0.00237
Pb2 0.00257 0.00089 -0.00332
Pb3 0.00203 0.00179 -0.00237
Pb4 0.00073 0.00036 -0.00234

F9 moved by 0.00372 0.00651 -0.01299
C1 0.00497 -0.00085 0.00290
F1 0.00231 0.00039 0.00058
F2 -0.00886 0.00012 -0.00065
F3 0.00170 0.00380 0.00286
F4 -0.00156 0.00293 0.00059
F5 0.00068 0.00049 0.00018
F6 0.00011 -0.00085 -0.00005
F7 0.00285 0.00045 -0.00010
F8 -0.00112 -0.00010 -0.00094
F9 -0.05895 -0.09420 0.01736
F10 -0.00169 -0.00257 -0.00998
F11 -0.00049 0.00032 0.00031
F12 -0.00083 -0.00192 0.00058
F13 -0.00138 -0.00792 0.00708
F14 -0.00055 -0.00069 -0.00070
F15 -0.00093 0.00045 -0.00049
F16 0.00051 -0.00002 0.00048
F17 0.00071 -0.00118 0.00101
F18 -0.00155 0.00427 0.00030
F19 0.00119 -0.00315 -0.00314
F20 -0.00067 0.00223 -0.00008
F21 -0.00094 -0.00118 -0.00108
F22 0.00205 0.00886 -0.00838
F23 0.00341 -0.00344 0.00093
F24 0.00366 0.00030 0.00022
F25 0.00229 0.00168 0.00049
F26 0.00900 0.01296 0.01564
F27 -0.00126 0.00108 -0.00015
F28 0.00280 0.00167 0.00050
F29 0.00176 0.00160 0.00503
F30 0.00025 -0.00179 -0.00177
F31 0.00154 0.00035 -0.00008
F32 -0.00058 0.00088 0.00200
F33 -0.00877 -0.01215 0.00214
F34 -0.00045 0.00089 0.00019
F35 0.01283 -0.00004 -0.00272
F36 -0.00154 -0.00136 -0.00304
Na1 -0.00077 -0.00259 -0.00120
Na2 0.00001 0.00073 -0.00149
Na3 -0.00155 -0.00013 0.00189
Na4 -0.00396 0.00359 0.00126
Si1 -0.00685 -0.00121 0.00732
Mn1 -0.00159 -0.00040 0.00205
Se1 0.00150 -0.00355 0.00090
Pt1 0.05298 0.08763 -0.03930
Pt2 -0.00242 0.00036 0.00046
Pb1 -0.00574 0.00406 -0.00490
Pb2 0.00671 0.00244 0.00236
Pb3 0.00356 -0.00046 -0.00032
Pb4 -0.00453 -0.00296 0.00296

F10 moved by 0.01500 0.00001 -0.00001
C1 0.00235 -0.00189 0.00274
F1 0.00189 0.00079 0.00183
F2 0.00907 -0.01973 -0.02948
F3 -0.00028 0.00036 -0.00046
F4 0.00130 -0.00303 0.00033
F5 0.00068 -0.00032 -0.00049
F6 0.00016 -0.00147 0.00004
F7 0.00256 0.00043 0.00020
F8 -0.00075 0.00011 -0.00098
F9 -0.00223 -0.00006 0.00037
F10 -0.09378 -0.03409 -0.05092
F11 0.00281 0.00051 0.00064
F12 -0.00073 -0.00267 0.00059
F13 -0.01070 -0.00978 0.01312
F14 -0.00065 0.00035 0.00036
F15 0.00018 0.00034 -0.00069
F16 -0.00052 0.00110 0.00021
F17 0.00028 0.00045 -0.00113
F18 -0.00180 0.00159 -0.00157
F19 0.00086 -0.00157 -0.00171
F20 0.00041 0.00084 -0.00100
F21 0.00073 -0.00094 0.00085
F22 -0.00681 0.01852 -0.00461
F23 0.00098 -0.00141 0.00068
F24 0.00255 0.00015 0.00127
F25 0.00066 0.00047 -0.00022
F26 0.00127 0.00333 -0.00013
F27 -0.00037 0.00142 0.00053
F28 0.00093 0.00025 -0.00049
F29 -0.00091 0.00241 0.00794
F30 0.00070 -0.00104 -0.00136
F31 0.00197 0.00011 0.00029
F32 0.00572 -0.00012 0.00767
F33 -0.00145 -0.00145 0.00157
F34 -0.00087 0.00186 -0.00062
F35 0.05231 0.01816 0.02564
F36 -0.00123 -0.00084 -0.00292
Na1 0.00456 0.00652 0.00162
Na2 -0.00065 -0.00017 0.00080
Na3 -0.00017 0.00015 -0.00049
Na4 -0.00388 0.00268 0.00016
Si1 0.04415 0.01767 0.02895
Mn1 -0.00098 -0.00221 0.00058
Se1 -0.00232 0.00336 0.00188
Pt1 -0.00078 -0.00125 -0.00005
Pt2 -0.00055 0.00101 -0.00232
Pb1 0.00065 0.00005 -0.00035
Pb2 -0.00777 0.00016 0.00079
Pb3 0.00228 0.00092 0.00123
Pb4 -0.00196 -0.00216 -0.00090

F10 moved by -0.01500 -0.00001 0.00001
C1 0.00535 -0.00067 -0.00003
F1 0.00297 -0.00041 -0.00117
F2 -0.02691 0.01914 0.02921
F3 -0.00032 0.00020 -0.00047
F4 -0.00315 0.00140 0.00245
F5 -0.00020 -0.00001 -0.00009
F6 -0.00006 -0.00033 0.00031
F7 0.00296 0.00082 -0.00005
F8 -0.00138 -0.00079 0.00033
F9 -0.00273 -0.00110 0.00093
F10 0.08916 0.02744 0.03278
F11 -0.00205 -0.00039 -0.00014
F12 -0.00111 -0.00296 0.00058
F13 0.00787 -0.00772 0.00362
F14 -0.00061 0.00037 0.00028
F15 -0.00146 0.00059 -0.00004
F16 -0.00143 0.00161 -0.00023
F17 -0.00002 0.00034 -0.00084
F18 -0.00171 0.00137 -0.00106
F19 0.00039 -0.00272 -0.00232
F20 -0.00180 0.00312 0.00109
F21 -0.00312 -0.00129 -0.00041
F22 0.00960 -0.00061 -0.00912
F23 0.00078 -0.00117 0.00101
F24 0.00345 -0.00094 -0.00129
F25 0.00112 0.00147 -0.00016
F26 0.00099 0.00242 -0.00047
F27 -0.00055 0.00131 0.00087
F28 0.00116 0.00203 0.00083
F29 0.00458 0.00078 0.00451
F30 0.00002 -0.00160 -0.00147
F31 0.00208 0.00151 0.00042
F32 -0.00644 0.00144 -0.00442
F33 -0.00205 -0.00148 0.00182
F34 -0.00029 0.00048 0.00022
F35 -0.02756 -0.01924 -0.03038
F36 -0.00156 -0.00125 -0.00269
Na1 -0.00557 -0.00761 -0.00196
Na2 -0.00046 -0.00029 -0.00111
Na3 -0.00026 -0.00093 0.00039
Na4 -0.00413 0.00370 0.00137
Si1 -0.05506 -0.01593 -0.02224
Mn1 -0.00128 -0.00178 0.00110
Se1 0.00511 -0.00426 -0.00096
Pt1 0.00040 0.00028 -0.00061
Pt2 -0.00163 0.00259 0.00592
Pb1 -0.00175 -0.00222 -0.00209
Pb2 0.01703 0.00321 -0.00177
Pb3 0.00334 0.00039 -0.00395
Pb4 -0.00183 -0.00046 0.00146

F10 moved by -0.00403 0.01445 0.00001
C1 0.00386 -0.00122 0.00237
F1 0.00253 0.00048 0.00094
F2 -0.02998 0.00875 0.02761
F3 -0.00011 0.00023 -0.00151
F4 -0.00277 -0.00006 0.00220
F5 -0.00022 0.00077 0.00067
F6 -0.00092 0.00072 0.00014
F7 0.00290 0.00176 -0.00004
F8 -0.00110 -0.00042 -0.00061
F9 -0.00194 -0.00045 0.00027
F10 -0.00709 -0.16239 -0.12404
F11 0.00046 0.00034 0.00021
F12 -0.00088 -0.00261 0.00119
F13 -0.00068 -0.01423 -0.01262
F14 -0.00071 0.00090 0.00064
F15 -0.00062 0.00042 -0.00054
F16 -0.00035 0.00088 0.00021
F17 -0.00058 0.00186 -0.00221
F18 -0.00156 0.00189 -0.00107
F19 -0.00030 -0.00064 -0.00122
F20 -0.00217 0.00319 0.00064
F21 -0.00209 -0.00106 0.00130
F22 0.01106 0.06227 0.00909
F23 0.00033 -0.00127 0.00057
F24 0.00428 -0.00006 0.00356
F25 0.00070 0.00019 -0.00053
F26 0.00147 0.00399 0.00025
F27 -0.00056 0.00128 0.00042
F28 -0.00306 0.00462 0.00229
F29 0.00303 0.00036 0.01067
F30 0.00106 -0.00036 -0.00119
F31 0.00204 0.00485 -0.00068
F32 -0.00175 -0.00102 0.00017
F33 -0.00115 -0.00058 0.00044
F34 -0.00112 0.00406 -0.00193
F35 0.01667 -0.00776 0.00050
F36 -0.00141 -0.00107 -0.00292
Na1 0.00439 0.01187 0.00269
Na2 -0.00025 0.00035 -0.00104
Na3 0.00012 -0.00094 0.00108
Na4 -0.00427 0.00030 -0.00078
Si1 -0.00184 0.09830 0.08248
Mn1 0.00017 -0.00745 0.00140
Se1 0.00751 -0.00619 -0.00072
Pt1 -0.00100 -0.00209 0.00140
Pt2 -0.00296 0.00362 0.00026
Pb1 0.00167 -0.00562 0.00475
Pb2 0.00728 0.00172 0.00087
Pb3 0.00357 0.00003 -0.00553
Pb4 -0.00174 -0.00261 -0.00205

F10 moved by 0.00403 -0.01445 -0.00001
C1 0.00384 -0.00132 0.00032
F1 0.00236 -0.00007 -0.00037
F2 0.01235 -0.00894 -0.02779
F3 -0.00048 0.00033 0.00058
F4 0.00095 -0.00164 0.00056
F5 0.00070 -0.00111 -0.00124
F6 0.00101 -0.00250 0.00021
F7 0.00263 -0.00051 0.00018
F8 -0.00103 -0.00027 -0.00003
F9 -0.00302 -0.00070 0.00102
F10 0.00324 0.15794 0.11094
F11 0.00028 -0.00023 0.00028
F12 -0.00097 -0.00302 -0.00001
F13 -0.00217 -0.00342 0.02922
F14 -0.00055 -0.00018 0.00000
F15 -0.00066 0.00052 -0.00017
F16 -0.00159 0.00184 -0.00024
F17 0.00085 -0.00109 0.00027
F18 -0.00195 0.00108 -0.00156
F19 0.00157 -0.00361 -0.00281
F20 0.00076 0.00077 -0.00054
F21 -0.00026 -0.00117 -0.00083
F22 -0.00892 -0.04674 -0.02356
F23 0.00144 -0.00129 0.00111
F24 0.00173 -0.00074 -0.00355
F25 0.00108 0.00176 0.00015
F26 0.00080 0.00177 -0.00084
F27 -0.00036 0.00144 0.00099
F28 0.00506 -0.00224 -0.00189
F29 0.00061 0.00288 0.00177
F30 -0.00033 -0.00226 -0.00163
F31 0.00201 -0.00325 0.00141
F32 0.00081 0.00236 0.00284
F33 -0.00236 -0.00234 0.00295
F34 -0.00005 -0.00170 0.00151
F35 0.00961 0.00746 -0.00401
F36 -0.00135 -0.00096 -0.00272
Na1 -0.00481 -0.01228 -0.00278
Na2 -0.00086 -0.00081 0.00074
Na3 -0.00054 0.00015 -0.00118
Na4 -0.00373 0.00611 0.00234
Si1 -0.01114 -0.09804 -0.08113
Mn1 -0.00245 0.00343 0.00030
Se1 -0.00459 0.00536 0.00161
Pt1 0.00062 0.00109 -0.00207
Pt2 0.00073 0.00002 0.00342
Pb1 -0.00284 0.00344 -0.00725
Pb2 0.00191 0.00154 -0.00183
Pb3 0.00205 0.00124 0.00279
Pb4 -0.00201 -0.00003 0.00253

F10 moved by -0.00372 -0.00651 0.01299
C1 0.00497 0.00092 0.00014
F1 0.00223 0.00066 0.00177
F2 -0.02790 0.01983 0.01665
F3 -0.00024 0.00034 0.00181
F4 -0.00298 0.00209 0.00114
F5 -0.00066 0.00108 0.00078
F6 -0.00002 -0.00021 0.00042
F7 0.00300 -0.00001 -0.00011
F8 -0.00144 -0.00099 0.00035
F9 -0.00344 -0.00206 0.00111
F10 -0.00191 -0.03342 -0.19751
F11 -0.00046 0.00007 -0.00052
F12 -0.00018 -0.00152 0.00119
F13 0.00640 -0.01606 0.06330
F14 -0.00074 -0.00013 0.00077
F15 -0.00081 0.00024 -0.00013
F16 0.00003 0.00052 0.00083
F17 0.00028 -0.00083 0.00086
F18 -0.00183 0.00094 -0.00059
F19 0.00114 -0.00214 -0.00291
F20 -0.00049 0.00171 -0.00163
F21 -0.00214 -0.00078 0.00092
F22 0.00081 -0.00942 -0.02060
F23 0.00164 -0.00140 0.00069
F24 0.00471 0.00180 0.00425
F25 0.00156 0.00090 0.00063
F26 0.00084 0.00245 -0.00019
F27 -0.00076 0.00108 0.00096
F28 0.00026 0.00210 -0.00006
F29 0.00331 0.00598 0.00741
F30 0.00010 -0.00148 -0.00148
F31 0.00176 0.00061 -0.00043
F32 0.00347 0.00077 0.00327
F33 -0.00248 -0.00137 0.00211
F34 -0.00054 0.00018 -0.00028
F35 0.01941 0.00611 -0.00671
F36 -0.00151 -0.00195 -0.00284
Na1 -0.00438 -0.00833 0.00056
Na2 0.00071 -0.00043 -0.00272
Na3 -0.00155 0.00242 -0.00241
Na4 -0.00410 0.00341 0.00151
Si1 -0.00217 0.02806 0.13738
Mn1 -0.00109 -0.00080 0.00114
Se1 0.00354 -0.00356 0.00343
Pt1 0.00078 0.00143 -0.00193
Pt2 -0.00456 0.00106 -0.00287
Pb1 -0.00237 0.00417 -0.00376
Pb2 0.00703 0.00045 0.00362
Pb3 0.00488 -0.00157 -0.00669
Pb4 -0.00222 -0.00303 -0.00256

F10 moved by 0.00372 0.00651 -0.01299
C1 0.00273 -0.00348 0.00250
F1 0.00266 -0.00024 -0.00118
F2 0.01018 -0.02043 -0.01639
F3 -0.00036 0.00022 -0.00278
F4 0.00115 -0.00373 0.00160
F5 0.00114 -0.00141 -0.00136
F6 0.00012 -0.00159 -0.00006
F7 0.00253 0.00126 0.00026
F8 -0.00068 0.00029 -0.00098
F9 -0.00154 0.00088 0.00019
F10 -0.00123 0.03082 0.18533
F11 0.00119 0.00004 0.00101
F12 -0.00165 -0.00409 -0.00002
F13 -0.00969 -0.00102 -0.04916
F14 -0.00052 0.00086 -0.00011
F15 -0.00048 0.00070 -0.00058
F16 -0.00198 0.00220 -0.00085
F17 -0.00002 0.00161 -0.00280
F18 -0.00168 0.00202 -0.00204
F19 0.00012 -0.00213 -0.00111
F20 -0.00087 0.00222 0.00171
F21 -0.00022 -0.00144 -0.00043
F22 0.00191 0.02726 0.00664
F23 0.00012 -0.00117 0.00099
F24 0.00133 -0.00254 -0.00420
F25 0.00022 0.00104 -0.00099
F26 0.00141 0.00328 -0.00041
F27 -0.00015 0.00165 0.00046
F28 0.00183 0.00017 0.00038
F29 0.00033 -0.00281 0.00507
F30 0.00063 -0.00115 -0.00134
F31 0.00228 0.00098 0.00113
F32 -0.00436 0.00058 -0.00027
F33 -0.00102 -0.00154 0.00125
F34 -0.00062 0.00214 -0.00010
F35 0.00682 -0.00651 0.00322
F36 -0.00126 -0.00007 -0.00279
Na1 0.00336 0.00696 -0.00084
Na2 -0.00179 -0.00005 0.00238
Na3 0.00114 -0.00325 0.00231
Na4 -0.00391 0.00298 0.00002
Si1 -0.01101 -0.03099 -0.13528
Mn1 -0.00119 -0.00320 0.00050
Se1 -0.00073 0.00268 -0.00247
Pt1 -0.00114 -0.00238 0.00133
Pt2 0.00229 0.00254 0.00650
Pb1 0.00121 -0.00625 0.00134
Pb2 0.00217 0.00283 -0.00456
Pb3 0.00072 0.00287 0.00394
Pb4 -0.00151 0.00040 0.00305

F11 moved by 0.01500 0.00001 -0.00001
C1 0.00834 0.00030 -0.00750
F1 0.00294 -0.00063 -0.00111
F2 -0.00821 0.00051 0.00062
F3 -0.00013 0.00053 -0.00108
F4 -0.00180 -0.01831 0.00207
F5 0.00188 0.00017 0.00541
F6 0.00123 -0.00296 0.00177
F7 0.00518 0.00203 -0.00076
F8 -0.00371 -0.00115 0.00560
F9 -0.00352 -0.00187 0.00069
F10 0.00021 -0.00251 -0.00888
F11 -0.23503 -0.01965 -0.04635
F12 -0.00329 -0.00248 -0.00269
F13 -0.00039 -0.00865 0.00806
F14 -0.00034 0.00014 0.00106
F15 -0.00351 0.00069 0.00115
F16 -0.00137 0.00131 0.00013
F17 0.00095 0.00164 0.00082
F18 -0.00528 0.00319 -0.00110
F19 0.00184 -0.00234 -0.00322
F20 0.03591 -0.00282 -0.01842
F21 -0.00129 -0.00070 0.00113
F22 0.00148 0.00959 -0.00744
F23 0.00069 -0.00092 0.00048
F24 0.00536 -0.00071 -0.00084
F25 0.00166 0.00255 0.00061
F26 0.00479 -0.00115 -0.00397
F27 0.00027 0.00147 0.00284
F28 0.05450 0.00173 -0.00717
F29 0.00209 0.00151 0.00642
F30 0.00066 -0.00170 -0.00117
F31 0.00116 0.01605 -0.00703
F32 -0.00042 0.00583 -0.00249
F33 -0.00206 -0.00217 0.00096
F34 0.00603 -0.00492 0.00517
F35 0.01307 -0.00117 -0.00217
F36 -0.00200 -0.00108 -0.00172
Na1 0.00874 0.00301 0.00042
Na2 -0.00106 0.00188 -0.00261
Na3 -0.00069 -0.00059 0.00062
Na4 -0.00277 0.00323 0.00218
Si1 -0.00933 -0.00026 0.00306
Mn1 -0.00768 0.00248 -0.00191
Se1 0.13127 0.02385 0.07844
Pt1 0.00323 0.00441 0.00346
Pt2 -0.00334 -0.00047 0.00839
Pb1 -0.00233 -0.00821 -0.00372
Pb2 0.00720 0.00099 -0.00064
Pb3 0.00580 -0.00012 -0.00558
Pb4 -0.00706 -0.00178 -0.00202

F11 moved by -0.01500 -0.00001 0.00001
C1 -0.00062 -0.00286 0.01002
F1 0.00193 0.00099 0.00172
F2 -0.00973 -0.00073 -0.00030
F3 -0.00046 0.00003 0.00012
F4 0.00007 0.01658 0.00075
F5 -0.00139 -0.00052 -0.00597
F6 -0.00116 0.00119 -0.00144
F7 0.00033 -0.00078 0.00091
F8 0.00160 0.00048 -0.00607
F9 -0.00142 0.00072 0.00060
F10 -0.00465 -0.00405 -0.00914
F11 0.22320 0.01877 0.04262
F12 0.00147 -0.00313 0.00376
F13 -0.00254 -0.00877 0.00821
F14 -0.00091 0.00057 -0.00043
F15 0.00219 0.00025 -0.00185
F16 -0.00058 0.00141 -0.00015
F17 -0.00068 -0.00085 -0.00277
F18 0.00176 -0.00026 -0.00157
F19 -0.00057 -0.00193 -0.00079
F20 -0.03558 0.00651 0.01762
F21 -0.00108 -0.00152 -0.00066
F22 0.00117 0.00790 -0.00639
F23 0.00106 -0.00164 0.00121
F24 0.00064 -0.00010 0.00083
F25 0.00012 -0.00060 -0.00098
F26 -0.00255 0.00696 0.00344
F27 -0.00116 0.00126 -0.00139
F28 -0.05176 0.00061 0.00747
F29 0.00156 0.00164 0.00598
F30 0.00008 -0.00092 -0.00165
F31 0.00290 -0.01444 0.00779
F32 -0.00046 -0.00446 0.00550
F33 -0.00144 -0.00077 0.00240
F34 -0.00724 0.00735 -0.00566
F35 0.01275 0.00063 -0.00159
F36 -0.00079 -0.00099 -0.00386
Na1 -0.01231 -0.00479 -0.00074
Na2 -0.00004 -0.00234 0.00231
Na3 0.00028 -0.00023 -0.00069
Na4 -0.00522 0.00321 -0.00066
Si1 -0.00232 0.00163 0.00287
Mn1 0.00541 -0.00654 0.00362
Se1 -0.11572 -0.02324 -0.07254
Pt1 -0.00367 -0.00538 -0.00407
Pt2 0.00106 0.00407 -0.00471
Pb1 0.00121 0.00605 0.00124
Pb2 0.00203 0.00227 -0.00037
Pb3 -0.00018 0.00142 0.00288
Pb4 0.00327 -0.00083 0.00256

F11 moved by -0.00403 0.01445 0.00001
C1 0.00366 0.00264 0.00037
F1 0.00272 -0.00017 -0.00073
F2 -0.00896 0.00011 0.00035
F3 -0.00047 0.00022 0.00024
F4 -0.01290 -0.00703 -0.00589
F5 0.00000 -0.00051 -0.00098
F6 -0.00048 -0.00010 -0.00044
F7 0.00206 0.00002 0.00005
F8 -0.00089 -0.00049 0.00575
F9 -0.00195 0.00056 0.00081
F10 -0.00244 -0.00305 -0.00869
F11 0.04335 -0.02919 0.00023
F12 -0.00062 -0.00369 -0.00060
F13 -0.00165 -0.00872 0.00846
F14 -0.00065 0.00027 -0.00020
F15 -0.00055 0.00007 -0.00016
F16 -0.00108 0.00159 -0.00024
F17 0.00008 0.00009 -0.00086
F18 -0.00066 0.00171 -0.00053
F19 0.00073 -0.00148 -0.00195
F20 -0.01931 -0.00303 0.00600
F21 -0.00121 -0.00094 0.00060
F22 0.00132 0.00933 -0.00709
F23 0.00048 -0.00073 0.00073
F24 0.00282 -0.00069 -0.00006
F25 0.00108 0.00146 -0.00009
F26 -0.00108 0.00509 0.00217
F27 -0.00018 0.00090 0.00138
F28 -0.00281 0.00104 -0.00003
F29 0.00179 0.00178 0.00638
F30 0.00031 -0.00059 -0.00134
F31 0.01244 -0.00185 0.00766
F32 0.00148 0.00498 -0.00155
F33 -0.00224 -0.00020 0.00184
F34 -0.00357 0.00319 -0.00283
F35 0.01268 0.00018 -0.00169
F36 -0.00134 -0.00239 -0.00338
Na1 -0.00122 -0.00046 -0.00027
Na2 -0.00028 -0.00082 0.00087
Na3 0.00007 -0.00034 -0.00033
Na4 -0.00453 0.00264 0.00151
Si1 -0.00533 -0.00057 0.00227
Mn1 0.00069 -0.00395 0.00272
Se1 -0.01455 0.03936 -0.00735
Pt1 0.00008 -0.00493 -0.00307
Pt2 -0.00210 0.00224 0.00481
Pb1 -0.00126 -0.00220 -0.00194
Pb2 0.00489 -0.00197 -0.00119
Pb3 0.00238 0.00096 -0.00150
Pb4 -0.00097 -0.00053 -0.00024

F11 moved by 0.00403 -0.01445 -0.00001
C1 0.00402 -0.00518 0.00233
F1 0.00215 0.00054 0.00136
F2 -0.00901 -0.00033 -0.00003
F3 -0.00014 0.00033 -0.00118
F4 0.01176 0.00527 0.00900
F5 0.00046 0.00017 0.00033
F6 0.00056 -0.00169 0.00078
F7 0.00346 0.00122 0.00010
F8 -0.00125 -0.00017 -0.00647
F9 -0.00301 -0.00172 0.00048
F10 -0.00200 -0.00345 -0.00931
F11 -0.04253 0.02925 0.00063
F12 -0.00122 -0.00191 0.00176
F13 -0.00128 -0.00869 0.00783
F14 -0.00062 0.00045 0.00084
F15 -0.00073 0.00085 -0.00057
F16 -0.00088 0.00114 0.00021
F17 0.00018 0.00066 -0.00112
F18 -0.00280 0.00126 -0.00206
F19 0.00053 -0.00281 -0.00206
F20 0.01810 0.00720 -0.00601
F21 -0.00116 -0.00129 -0.00016
F22 0.00133 0.00819 -0.00674
F23 0.00128 -0.00184 0.00096
F24 0.00316 -0.00010 0.00002
F25 0.00070 0.00049 -0.00028
F26 0.00326 0.00069 -0.00270
F27 -0.00074 0.00182 0.00002
F28 0.00433 0.00124 0.00048
F29 0.00186 0.00138 0.00602
F30 0.00041 -0.00205 -0.00149
F31 -0.00806 0.00352 -0.00687
F32 -0.00249 -0.00378 0.00467
F33 -0.00127 -0.00271 0.00156
F34 0.00233 -0.00083 0.00239
F35 0.01317 -0.00070 -0.00207
F36 -0.00145 0.00029 -0.00224
Na1 0.00049 -0.00090 -0.00021
Na2 -0.00083 0.00034 -0.00117
Na3 -0.00048 -0.00047 0.00024
Na4 -0.00349 0.00376 0.00004
Si1 -0.00632 0.00186 0.00363
Mn1 -0.00292 -0.00007 -0.00102
Se1 0.01666 -0.04037 0.00755
Pt1 -0.00044 0.00390 0.00236
Pt2 -0.00008 0.00133 -0.00117
Pb1 0.00011 0.00008 -0.00055
Pb2 0.00435 0.00530 0.00022
Pb3 0.00319 0.00038 -0.00116
Pb4 -0.00277 -0.00205 0.00085

F11 moved by -0.00372 -0.00651 0.01299
C1 0.00386 -0.00195 -0.00459
F1 0.00200 0.00025 0.00190
F2 -0.00894 0.00001 0.00015
F3 -0.00022 0.00049 -0.00052
F4 0.00510 0.00225 0.00289
F5 0.00010 0.00003 0.00007
F6 0.00048 -0.00171 0.00092
F7 0.00211 -0.00004 0.00039
F8 -0.00072 0.00321 0.00813
F9 -0.00212 -0.00036 0.00068
F10 -0.00268 -0.00357 -0.00982
F11 0.02718 0.00966 -0.04814
F12 -0.00068 -0.00433 0.00862
F13 -0.00167 -0.00811 0.00804
F14 -0.00056 0.00028 0.00082
F15 -0.00142 0.00071 0.00044
F16 -0.00046 0.00080 0.00050
F17 -0.00005 0.00090 -0.00092
F18 -0.00133 0.00167 -0.00137
F19 0.00059 -0.00253 -0.00232
F20 -0.03411 0.00660 0.00197
F21 -0.00116 -0.00075 0.00081
F22 0.00120 0.00857 -0.00704
F23 0.00081 -0.00139 0.00072
F24 0.00284 -0.00056 0.00065
F25 -0.00002 -0.00070 -0.00025
F26 0.00045 0.00463 0.00025
F27 0.00050 0.00165 0.00232
F28 0.00838 0.00057 -0.00204
F29 0.00184 0.00181 0.00665
F30 0.00014 -0.00199 -0.00144
F31 -0.00788 0.00165 -0.00892
F32 -0.00185 -0.00459 0.00369
F33 -0.00154 -0.00177 0.00114
F34 0.00128 0.00006 0.00070
F35 0.01276 0.00023 -0.00196
F36 -0.00132 -0.00041 -0.00122
Na1 -0.01042 -0.00224 0.00093
Na2 -0.00069 0.00008 -0.00064
Na3 0.00002 -0.00030 -0.00093
Na4 -0.00358 0.00459 -0.00015
Si1 -0.00505 0.00009 0.00362
Mn1 -0.00116 0.00013 -0.00022
Se1 0.01269 -0.01738 0.04062
Pt1 -0.00112 -0.00176 0.00058
Pt2 0.00122 0.00567 -0.00275
Pb1 0.00031 0.00027 0.00049
Pb2 0.00392 0.00197 0.00078
Pb3 0.00193 -0.00036 -0.00310
Pb4 -0.00111 -0.00220 -0.00117

F11 moved by 0.00372 0.00651 -0.01299
C1 0.00382 -0.00056 0.00735
F1 0.00286 0.00012 -0.00127
F2 -0.00902 -0.00023 0.00017
F3 -0.00038 0.00007 -0.00043
F4 -0.00671 -0.00382 -0.00009
F5 0.00037 -0.00038 -0.00073
F6 -0.00038 -0.00009 -0.00057
F7 0.00342 0.00129 -0.00024
F8 -0.00144 -0.00405 -0.00895
F9 -0.00285 -0.00080 0.00061
F10 -0.00176 -0.00295 -0.00818
F11 -0.02611 -0.00910 0.04951
F12 -0.00116 -0.00135 -0.00709
F13 -0.00126 -0.00931 0.00825
F14 -0.00071 0.00045 -0.00018
F15 0.00015 0.00022 -0.00117
F16 -0.00149 0.00193 -0.00053
F17 0.00031 -0.00015 -0.00106
F18 -0.00214 0.00127 -0.00127
F19 0.00067 -0.00176 -0.00170
F20 0.03351 -0.00301 -0.00200
F21 -0.00120 -0.00149 -0.00036
F22 0.00145 0.00894 -0.00679
F23 0.00096 -0.00118 0.00097
F24 0.00314 -0.00023 -0.00069
F25 0.00178 0.00263 -0.00013
F26 0.00179 0.00112 -0.00084
F27 -0.00143 0.00107 -0.00093
F28 -0.00680 0.00170 0.00252
F29 0.00181 0.00135 0.00575
F30 0.00057 -0.00065 -0.00139
F31 0.01223 0.00014 0.00980
F32 0.00087 0.00577 -0.00061
F33 -0.00196 -0.00115 0.00225
F34 -0.00249 0.00230 -0.00111
F35 0.01308 -0.00076 -0.00180
F36 -0.00147 -0.00170 -0.00446
Na1 0.00937 0.00093 -0.00152
Na2 -0.00042 -0.00057 0.00037
Na3 -0.00044 -0.00051 0.00084
Na4 -0.00444 0.00180 0.00170
Si1 -0.00660 0.00122 0.00227
Mn1 -0.00109 -0.00414 0.00190
Se1 -0.01075 0.01641 -0.04079
Pt1 0.00073 0.00079 -0.00125
Pt2 -0.00337 -0.00202 0.00637
Pb1 -0.00145 -0.00237 -0.00298
Pb2 0.00530 0.00135 -0.00178
Pb3 0.00363 0.00168 0.00044
Pb4 -0.00262 -0.00039 0.00178

F12 moved by 0.01500 0.00001 -0.00001
C1 0.00276 -0.00346 0.00351
F1 0.00403 0.00237 -0.00156
F2 -0.00980 -0.00012 0.00255
F3 -0.00082 0.00075 -0.00076
F4 0.00129 -0.00130 -0.00174
F5 0.01096 0.00289 0.00217
F6 0.00096 -0.00259 0.00236
F7 0.00258 0.00046 -0.00010
F8 -0.00084 0.00030 -0.00115
F9 -0.00207 -0.00023 0.00083
F10 -0.00202 -0.00316 -0.00805
F11 -0.00203 -0.00031 -0.00031
F12 -0.11239 -0.11717 0.00578
F13 -0.00186 -0.00860 0.00854
F14 -0.00042 -0.00011 -0.00018
F15 -0.00030 0.00075 -0.00090
F16 -0.00874 -0.00385 -0.00084
F17 0.00203 0.00144 -0.00188
F18 -0.00212 0.00387 -0.00249
F19 0.00037 -0.00195 -0.00107
F20 -0.00045 0.00190 -0.00155
F21 0.00491 -0.00172 0.00171
F22 0.00137 0.00815 -0.00603
F23 -0.00057 -0.00075 0.00100
F24 0.00586 0.00324 -0.00095
F25 0.00094 0.02923 0.00254
F26 0.00157 0.00175 0.00005
F27 0.00014 0.00253 0.00023
F28 0.00481 0.00129 0.00025
F29 0.00079 0.00089 0.00643
F30 0.00078 -0.00135 -0.00129
F31 0.00308 0.00596 -0.00073
F32 -0.00238 -0.00099 0.00470
F33 -0.00172 -0.00149 0.00182
F34 -0.00029 0.00081 0.00006
F35 0.01304 -0.00047 -0.00170
F36 -0.00122 -0.00033 -0.00300
Na1 -0.00097 -0.00013 -0.00177
Na2 -0.00391 0.00278 -0.00031
Na3 0.00026 -0.00081 0.00062
Na4 -0.00356 0.00330 0.00155
Si1 -0.00453 0.00113 0.00106
Mn1 -0.00256 -0.00029 -0.00040
Se1 -0.00079 -0.00558 0.00605
Pt1 0.00237 -0.00190 0.00024
Pt2 0.10813 0.08847 -0.00345
Pb1 -0.00252 -0.00797 -0.00629
Pb2 0.00485 0.00210 -0.00262
Pb3 0.00011 0.00019 -0.00507
Pb4 -0.00921 -0.00010 0.00212

F12 moved by -0.01500 -0.00001 0.00001
C1 0.00493 0.00088 -0.00083
F1 0.00084 -0.00208 0.00223
F2 -0.00816 -0.00010 -0.00220
F3 0.00023 -0.00018 -0.00020
F4 -0.00304 -0.00042 0.00441
F5 -0.01016 -0.00316 -0.00267
F6 -0.00087 0.00077 -0.00199
F7 0.00295 0.00079 0.00025
F8 -0.00129 -0.00099 0.00051
F9 -0.00289 -0.00093 0.00047
F10 -0.00241 -0.00335 -0.00995
F11 0.00271 0.00039 0.00086
F12 0.11253 0.11704 -0.00485
F13 -0.00107 -0.00881 0.00775
F14 -0.00085 0.00083 0.00082
F15 -0.00098 0.00018 0.00017
F16 0.00683 0.00657 0.00085
F17 -0.00178 -0.00064 -0.00011
F18 -0.00140 -0.00089 -0.00016
F19 0.00089 -0.00233 -0.00295
F20 -0.00093 0.00204 0.00162
F21 -0.00728 -0.00051 -0.00123
F22 0.00128 0.00935 -0.00781
F23 0.00232 -0.00181 0.00069
F24 -0.00009 -0.00432 0.00089
F25 0.00097 -0.02773 -0.00290
F26 0.00070 0.00400 -0.00065
F27 -0.00105 0.00021 0.00118
F28 -0.00268 0.00098 0.00010
F29 0.00285 0.00225 0.00597
F30 -0.00006 -0.00129 -0.00153
F31 0.00098 -0.00431 0.00144
F32 0.00145 0.00241 -0.00165
F33 -0.00179 -0.00144 0.00157
F34 -0.00087 0.00152 -0.00045
F35 0.01280 -0.00006 -0.00205
F36 -0.00157 -0.00175 -0.00261
Na1 -0.00006 -0.00121 0.00132
Na2 0.00278 -0.00321 0.00001
Na3 -0.00067 -0.00001 -0.00070
Na4 -0.00445 0.00311 0.00001
Si1 -0.00711 0.00018 0.00482
Mn1 0.00028 -0.00369 0.00207
Se1 0.00369 0.00472 -0.00512
Pt1 -0.00272 0.00094 -0.00089
Pt2 -0.11264 -0.08984 0.00720
Pb1 0.00137 0.00578 0.00381
Pb2 0.00440 0.00123 0.00160
Pb3 0.00557 0.00125 0.00239
Pb4 0.00535 -0.00250 -0.00153

F12 moved by -0.00403 0.01445 0.00001
C1 0.00271 -0.00441 0.00386
F1 0.00182 -0.00444 -0.00201
F2 -0.00986 -0.00006 0.00323
F3 -0.00067 0.00134 -0.00087
F4 -0.00271 -0.00291 0.00412
F5 -0.00023 -0.00364 -0.00173
F6 0.00005 -0.00323 0.00057
F7 0.00230 0.00033 -0.00029
F8 -0.00081 0.00054 -0.00132
F9 -0.00094 0.00181 0.00132
F10 -0.00213 -0.00303 -0.00766
F11 0.00131 -0.00067 -0.00154
F12 -0.08013 -0.17981 0.00655
F13 -0.00189 -0.00819 0.00875
F14 -0.00054 -0.00012 -0.00096
F15 -0.00030 0.00098 -0.00092
F16 0.00079 0.00494 -0.00037
F17 0.00021 0.00365 -0.00404
F18 -0.00138 0.00555 -0.00288
F19 0.00028 -0.00217 -0.00156
F20 -0.00038 0.00161 -0.00054
F21 0.00478 -0.00157 0.00556
F22 0.00138 0.00798 -0.00571
F23 -0.00135 0.00003 0.00105
F24 0.00278 -0.00940 0.00074
F25 0.02413 0.01907 0.00318
F26 0.00010 0.00655 -0.00146
F27 0.00015 0.00287 0.00009
F28 0.00282 0.00091 0.00011
F29 0.00132 0.00138 0.00733
F30 0.00022 -0.00183 -0.00126
F31 0.00307 0.00364 0.00050
F32 -0.00146 0.00089 0.00374
F33 -0.00161 -0.00129 0.00129
F34 -0.00051 0.00107 -0.00034
F35 0.01284 -0.00023 -0.00118
F36 -0.00123 -0.00010 -0.00298
Na1 0.00023 0.00060 0.00029
Na2 -0.00010 0.00040 -0.00016
Na3 0.00050 -0.00174 0.00090
Na4 -0.00387 0.00375 0.00141
Si1 -0.00450 0.00013 -0.00093
Mn1 -0.00123 -0.00036 0.00150
Se1 -0.00222 0.00253 0.00212
Pt1 0.00108 -0.00807 0.00110
Pt2 0.05455 0.16660 -0.00391
Pb1 -0.00244 -0.01025 -0.00596
Pb2 0.00504 0.00187 -0.00454
Pb3 -0.00394 0.00626 -0.00535
Pb4 0.00182 0.00004 0.00112

F12 moved by 0.00403 -0.01445 -0.00001
C1 0.00498 0.00183 -0.00122
F1 0.00320 0.00497 0.00261
F2 -0.00811 -0.00017 -0.00288
F3 0.00006 -0.00078 -0.00008
F4 0.00094 0.00121 -0.00140
F5 0.00061 0.00324 0.00109
F6 0.00003 0.00141 -0.00022
F7 0.00322 0.00092 0.00044
F8 -0.00131 -0.00123 0.00069
F9 -0.00403 -0.00295 -0.00003
F10 -0.00230 -0.00347 -0.01033
F11 -0.00058 0.00075 0.00208
F12 0.08501 0.18281 -0.00558
F13 -0.00105 -0.00921 0.00754
F14 -0.00073 0.00085 0.00160
F15 -0.00099 -0.00004 0.00020
F16 -0.00285 -0.00242 0.00037
F17 0.00006 -0.00287 0.00206
F18 -0.00209 -0.00247 0.00022
F19 0.00098 -0.00213 -0.00248
F20 -0.00100 0.00233 0.00065
F21 -0.00707 -0.00067 -0.00504
F22 0.00127 0.00952 -0.00813
F23 0.00310 -0.00259 0.00063
F24 0.00328 0.00873 -0.00082
F25 -0.02297 -0.01732 -0.00357
F26 0.00211 -0.00077 0.00083
F27 -0.00106 -0.00014 0.00134
F28 -0.00077 0.00135 0.00023
F29 0.00233 0.00178 0.00507
F30 0.00050 -0.00081 -0.00156
F31 0.00097 -0.00209 0.00024
F32 0.00055 0.00049 -0.00069
F33 -0.00189 -0.00163 0.00208
F34 -0.00065 0.00126 -0.00005
F35 0.01300 -0.00029 -0.00258
F36 -0.00156 -0.00197 -0.00262
Na1 -0.00125 -0.00194 -0.00075
Na2 -0.00098 -0.00090 -0.00014
Na3 -0.00091 0.00091 -0.00099
Na4 -0.00414 0.00266 0.00015
Si1 -0.00714 0.00117 0.00681
Mn1 -0.00103 -0.00363 0.00019
Se1 0.00511 -0.00329 -0.00127
Pt1 -0.00143 0.00704 -0.00172
Pt2 -0.06304 -0.17192 0.00776
Pb1 0.00130 0.00814 0.00355
Pb2 0.00420 0.00144 0.00353
Pb3 0.00954 -0.00470 0.00270
Pb4 -0.00556 -0.00256 -0.00052

F12 moved by -0.00372 -0.00651 0.01299
C1 0.00406 0.00034 -0.00186
F1 -0.00333 -0.00734 0.00129
F2 -0.00859 0.00000 -0.00058
F3 -0.00004 -0.00007 -0.00074
F4 -0.00307 0.00066 0.00297
F5 -0.00208 -0.00038 -0.00180
F6 0.00129 -0.00064 0.00149
F7 0.00274 0.00043 0.00054
F8 -0.00123 -0.00098 0.00090
F9 -0.00354 -0.00187 0.00018
F10 -0.00232 -0.00286 -0.00908
F11 -0.00194 -0.00132 0.00725
F12 0.08385 0.13126 -0.04954
F13 -0.00140 -0.00860 0.00823
F14 -0.00071 0.00054 0.00097
F15 -0.00085 0.00024 0.00020
F16 -0.00077 0.00027 -0.00011
F17 -0.00006 -0.00032 -0.00096
F18 -0.00228 -0.00147 -0.00117
F19 0.00087 -0.00224 -0.00209
F20 -0.00164 0.00235 0.00233
F21 -0.00270 -0.00121 -0.00007
F22 0.00116 0.00920 -0.00726
F23 0.00228 -0.00195 0.00077
F24 0.00309 0.00432 -0.00082
F25 -0.00889 -0.01660 -0.01741
F26 0.00205 0.00030 -0.00028
F27 -0.00031 0.00101 0.00155
F28 -0.00393 0.00094 0.00019
F29 0.00228 0.00238 0.00647
F30 0.00029 -0.00119 -0.00119
F31 0.00072 -0.00516 0.00178
F32 0.00358 0.00451 -0.00327
F33 -0.00166 -0.00173 0.00176
F34 -0.00025 0.00044 0.00061
F35 0.01275 0.00008 -0.00171
F36 -0.00144 -0.00154 -0.00236
Na1 -0.00211 -0.00149 -0.00140
Na2 0.00056 -0.00156 0.00103
Na3 -0.00055 0.00023 -0.00067
Na4 -0.00400 0.00344 -0.00065
Si1 -0.00611 -0.00051 0.00253
Mn1 -0.00166 -0.00083 -0.00095
Se1 0.01115 0.00418 -0.00438
Pt1 -0.00126 0.00427 -0.00028
Pt2 -0.07460 -0.11638 0.05575
Pb1 0.00127 0.00537 0.00345
Pb2 0.00407 0.00095 -0.00034
Pb3 0.00625 0.00250 0.00690
Pb4 -0.00111 -0.00214 0.00182

F12 moved by 0.00372 0.00651 -0.01299
C1 0.00365 -0.00287 0.00459
F1 0.00783 0.00733 -0.00047
F2 -0.00936 -0.00023 0.00088
F3 -0.00056 0.00062 -0.00020
F4 0.00132 -0.00240 -0.00023
F5 0.00255 0.00002 0.00123
F6 -0.00117 -0.00117 -0.00111
F7 0.00279 0.00083 -0.00040
F8 -0.00089 0.00028 -0.00155
F9 -0.00142 0.00072 0.00112
F10 -0.00211 -0.00366 -0.00893
F11 0.00274 0.00148 -0.00707
F12 -0.08261 -0.13192 0.05203
F13 -0.00152 -0.00881 0.00805
F14 -0.00056 0.00019 -0.00034
F15 -0.00044 0.00069 -0.00093
F16 -0.00118 0.00242 0.00007
F17 0.00031 0.00108 -0.00098
F18 -0.00120 0.00452 -0.00147
F19 0.00040 -0.00204 -0.00194
F20 0.00030 0.00158 -0.00229
F21 0.00027 -0.00101 0.00047
F22 0.00149 0.00831 -0.00658
F23 -0.00052 -0.00061 0.00092
F24 0.00294 -0.00504 0.00081
F25 0.01046 0.01827 0.01669
F26 0.00019 0.00546 -0.00031
F27 -0.00062 0.00171 -0.00016
F28 0.00613 0.00133 0.00016
F29 0.00137 0.00078 0.00593
F30 0.00043 -0.00144 -0.00164
F31 0.00334 0.00684 -0.00108
F32 -0.00449 -0.00318 0.00629
F33 -0.00185 -0.00119 0.00163
F34 -0.00091 0.00190 -0.00101
F35 0.01308 -0.00061 -0.00205
F36 -0.00135 -0.00056 -0.00325
Na1 0.00112 0.00015 0.00096
Na2 -0.00165 0.00108 -0.00134
Na3 0.00014 -0.00104 0.00059
Na4 -0.00401 0.00296 0.00221
Si1 -0.00556 0.00182 0.00339
Mn1 -0.00062 -0.00318 0.00265
Se1 -0.00847 -0.00503 0.00527
Pt1 0.00092 -0.00528 -0.00038
Pt2 0.06971 0.11550 -0.05277
Pb1 -0.00244 -0.00754 -0.00595
Pb2 0.00517 0.00236 -0.00062
Pb3 -0.00057 -0.00117 -0.00969
Pb4 -0.00270 -0.00043 -0.00125

F13 moved by 0.01500 0.00001 -0.00001
C1 -0.00417 -0.00331 0.00323
F1 0.00240 0.00041 0.00051
F2 0.01949 -0.03552 0.01585
F3 -0.00133 0.00026 0.00189
F4 -0.00079 -0.00106 0.00091
F5 0.00212 -0.00080 -0.00087
F6 0.00015 -0.00191 0.00033
F7 0.00209 -0.00037 -0.00004
F8 0.00107 0.00059 -0.00149
F9 -0.00263 -0.00062 0.00048
F10 -0.01155 -0.00499 -0.00356
F11 0.00145 0.00016 0.00038
F12 -0.00132 -0.00336 0.00026
F13 -0.08325 -0.01061 0.00688
F14 -0.00090 0.00056 0.00035
F15 0.00280 0.00000 -0.00141
F16 -0.00086 0.00108 0.00015
F17 0.00071 0.00036 -0.00110
F18 -0.00204 0.00178 -0.00177
F19 0.00104 -0.00170 -0.00162
F20 0.00000 0.00120 -0.00185
F21 0.00082 -0.00101 0.00064
F22 -0.00155 0.00890 -0.00724
F23 0.00083 -0.00119 0.00076
F24 0.00304 -0.00022 0.00019
F25 0.00092 0.00086 -0.00023
F26 0.00110 0.00291 -0.00021
F27 0.00241 0.00225 0.00084
F28 0.00083 0.00106 -0.00009
F29 -0.00598 0.01098 0.00811
F30 0.00059 -0.00105 -0.00133
F31 0.00202 0.00032 0.00023
F32 -0.00035 0.00059 0.00165
F33 -0.00160 -0.00184 0.00230
F34 -0.00088 0.00234 -0.00019
F35 0.04468 0.02828 -0.02507
F36 -0.00065 -0.00045 -0.00288
Na1 -0.00018 -0.00153 -0.00177
Na2 -0.00044 -0.00018 0.00011
Na3 0.00431 -0.00567 0.00426
Na4 -0.00384 0.00295 0.00077
Si1 0.04002 0.00840 -0.00132
Mn1 -0.00021 -0.00199 0.00065
Se1 0.00017 0.00078 0.00273
Pt1 0.00044 -0.00044 -0.00115
Pt2 -0.00111 0.00201 0.00133
Pb1 -0.00052 -0.00079 -0.00105
Pb2 -0.00678 0.00002 -0.00102
Pb3 0.00089 0.00407 0.00283
Pb4 -0.00357 -0.00269 -0.00137

F13 moved by -0.01500 -0.00001 0.00001
C1 0.01184 0.00070 -0.00055
F1 0.00247 -0.00003 0.00012
F2 -0.03699 0.03440 -0.01512
F3 0.00074 0.00029 -0.00284
F4 -0.00100 -0.00063 0.00184
F5 -0.00162 0.00045 0.00027
F6 -0.00006 0.00011 0.00002
F7 0.00344 0.00164 0.00020
F8 -0.00314 -0.00127 0.00085
F9 -0.00234 -0.00054 0.00081
F10 0.00702 -0.00138 -0.01489
F11 -0.00070 -0.00005 0.00013
F12 -0.00053 -0.00227 0.00091
F13 0.08007 -0.00680 0.00948
F14 -0.00036 0.00018 0.00029
F15 -0.00410 0.00094 0.00069
F16 -0.00110 0.00165 -0.00019
F17 -0.00044 0.00041 -0.00087
F18 -0.00147 0.00118 -0.00086
F19 0.00022 -0.00259 -0.00239
F20 -0.00138 0.00275 0.00197
F21 -0.00318 -0.00123 -0.00019
F22 0.00420 0.00867 -0.00663
F23 0.00093 -0.00138 0.00093
F24 0.00295 -0.00058 -0.00024
F25 0.00085 0.00109 -0.00015
F26 0.00116 0.00283 -0.00039
F27 -0.00328 0.00050 0.00055
F28 0.00127 0.00121 0.00043
F29 0.00977 -0.00742 0.00439
F30 0.00013 -0.00158 -0.00149
F31 0.00203 0.00128 0.00050
F32 -0.00059 0.00076 0.00138
F33 -0.00190 -0.00108 0.00108
F34 -0.00028 0.00001 -0.00020
F35 -0.01952 -0.02958 0.02197
F36 -0.00214 -0.00161 -0.00272
Na1 -0.00080 0.00020 0.00133
Na2 -0.00067 -0.00029 -0.00040
Na3 -0.00464 0.00496 -0.00442
Na4 -0.00417 0.00343 0.00078
Si1 -0.05143 -0.00621 0.00655
Mn1 -0.00206 -0.00203 0.00103
Se1 0.00262 -0.00162 -0.00185
Pt1 -0.00081 -0.00054 0.00051
Pt2 -0.00108 0.00158 0.00234
Pb1 -0.00061 -0.00138 -0.00140
Pb2 0.01603 0.00330 0.00002
Pb3 0.00475 -0.00272 -0.00554
Pb4 -0.00024 0.00012 0.00194

F13 moved by -0.00403 0.01445 0.00001
C1 0.00403 -0.00154 -0.00125
F1 0.00257 0.00142 0.00097
F2 -0.04745 0.03146 -0.01677
F3 -0.00018 -0.00174 -0.00520
F4 -0.00080 -0.00218 0.00181
F5 -0.00036 0.00130 0.00030
F6 -0.00189 0.00268 -0.00082
F7 0.00349 0.00533 0.00090
F8 -0.00105 -0.00119 0.00086
F9 -0.00227 -0.00050 -0.00010
F10 -0.00076 -0.00833 -0.02221
F11 0.00014 0.00002 0.00090
F12 -0.00071 -0.00213 0.00109
F13 0.01941 -0.25619 0.12311
F14 -0.00030 0.00354 0.00096
F15 -0.00208 0.00066 0.00032
F16 -0.00219 0.00279 -0.00127
F17 0.00008 -0.00047 -0.00093
F18 -0.00132 0.00113 -0.00083
F19 0.00010 0.00088 -0.00050
F20 -0.00155 0.00279 0.00319
F21 -0.00210 -0.00147 0.00099
F22 0.00191 0.01288 -0.01162
F23 0.00062 -0.00100 0.00026
F24 0.00233 0.00005 -0.00019
F25 0.00111 0.00145 -0.00067
F26 0.00083 0.00257 0.00017
F27 0.00033 0.00136 0.00087
F28 0.00098 0.00119 0.00105
F29 0.01170 0.05248 0.01872
F30 0.00221 0.00143 -0.00098
F31 0.00199 0.00200 0.00072
F32 -0.00067 0.00038 0.00085
F33 -0.00165 0.00026 -0.00074
F34 -0.00054 0.00574 -0.00031
F35 0.02800 0.00184 -0.00964
F36 -0.00148 -0.00051 -0.00238
Na1 -0.00139 0.00043 -0.00333
Na2 -0.00081 -0.00093 0.00069
Na3 -0.00527 0.01106 -0.00773
Na4 -0.00386 -0.00066 0.00123
Si1 -0.01222 0.14936 -0.06722
Mn1 -0.00151 -0.01492 0.00008
Se1 0.00222 -0.00063 -0.00411
Pt1 -0.00101 -0.00127 0.00421
Pt2 0.00024 -0.00005 0.00268
Pb1 -0.00006 -0.00275 0.00101
Pb2 0.00759 -0.00165 0.00167
Pb3 0.00712 0.00110 -0.00784
Pb4 -0.00366 0.00036 -0.00297

F13 moved by 0.00403 -0.01445 -0.00001
C1 0.00372 -0.00096 0.00391
F1 0.00231 -0.00107 -0.00037
F2 0.03080 -0.03260 0.01775
F3 -0.00041 0.00227 0.00435
F4 -0.00099 0.00048 0.00095
F5 0.00083 -0.00163 -0.00088
F6 0.00198 -0.00445 0.00115
F7 0.00204 -0.00401 -0.00074
F8 -0.00109 0.00048 -0.00147
F9 -0.00269 -0.00066 0.00139
F10 -0.00376 0.00207 0.00374
F11 0.00060 0.00008 -0.00040
F12 -0.00113 -0.00350 0.00009
F13 -0.02112 0.25236 -0.11540
F14 -0.00095 -0.00278 -0.00033
F15 0.00076 0.00027 -0.00104
F16 0.00022 -0.00005 0.00122
F17 0.00018 0.00125 -0.00104
F18 -0.00219 0.00183 -0.00180
F19 0.00116 -0.00514 -0.00350
F20 0.00016 0.00116 -0.00306
F21 -0.00027 -0.00076 -0.00053
F22 0.00072 0.00467 -0.00218
F23 0.00114 -0.00157 0.00143
F24 0.00365 -0.00084 0.00014
F25 0.00066 0.00049 0.00029
F26 0.00143 0.00317 -0.00077
F27 -0.00127 0.00135 0.00054
F28 0.00111 0.00107 -0.00070
F29 -0.00855 -0.05116 -0.00681
F30 -0.00147 -0.00404 -0.00183
F31 0.00206 -0.00041 0.00002
F32 -0.00027 0.00096 0.00217
F33 -0.00185 -0.00319 0.00414
F34 -0.00060 -0.00336 -0.00007
F35 -0.00189 -0.00202 0.00575
F36 -0.00131 -0.00160 -0.00323
Na1 0.00038 -0.00173 0.00289
Na2 -0.00030 0.00046 -0.00097
Na3 0.00431 -0.01075 0.00663
Na4 -0.00414 0.00707 0.00030
Si1 -0.00100 -0.16059 0.08307
Mn1 -0.00080 0.01080 0.00158
Se1 0.00059 -0.00019 0.00498
Pt1 0.00066 0.00030 -0.00489
Pt2 -0.00242 0.00364 0.00104
Pb1 -0.00108 0.00057 -0.00350
Pb2 0.00152 0.00492 -0.00266
Pb3 -0.00147 0.00010 0.00511
Pb4 -0.00011 -0.00299 0.00355

F13 moved by -0.00372 -0.00651 0.01299
C1 0.00777 0.00017 0.00637
F1 0.00213 -0.00010 0.00091
F2 0.01086 -0.01403 -0.00139
F3 0.00065 0.00151 0.01226
F4 -0.00150 0.00097 0.00173
F5 -0.00096 0.00052 0.00067
F6 0.00066 -0.00176 -0.00044
F7 0.00252 -0.00216 -0.00101
F8 -0.00170 0.00042 -0.00200
F9 -0.00298 -0.00127 0.00164
F10 0.00487 -0.01817 0.04430
F11 0.00002 0.00029 -0.00008
F12 -0.00053 -0.00228 0.00099
F13 0.01900 0.22147 -0.19511
F14 -0.00076 -0.00271 -0.00084
F15 -0.00070 0.00044 -0.00112
F16 0.00039 -0.00015 0.00128
F17 0.00016 0.00015 0.00024
F18 -0.00219 0.00154 -0.00100
F19 0.00085 -0.00516 -0.00365
F20 -0.00107 0.00243 -0.00026
F21 -0.00197 -0.00093 -0.00225
F22 0.00199 0.00181 -0.00492
F23 0.00168 -0.00192 0.00180
F24 0.00389 -0.00022 0.00145
F25 0.00095 0.00073 0.00055
F26 0.00144 0.00340 -0.00016
F27 -0.00355 0.00048 -0.00041
F28 0.00055 0.00181 0.00036
F29 0.00201 -0.01090 -0.00565
F30 -0.00087 -0.00354 -0.00209
F31 0.00195 0.00089 0.00010
F32 0.00021 0.00093 0.00362
F33 -0.00237 -0.00353 0.00599
F34 -0.00060 -0.00075 -0.00103
F35 -0.02622 -0.02655 0.01419
F36 -0.00169 -0.00215 -0.00365
Na1 -0.00191 -0.00427 0.00027
Na2 -0.00012 0.00034 -0.00186
Na3 0.00295 -0.00897 0.00778
Na4 -0.00406 0.00550 0.00132
Si1 -0.02304 -0.14167 0.13134
Mn1 -0.00071 0.00616 0.00423
Se1 0.00295 -0.00316 0.00088
Pt1 0.00161 0.00140 -0.00884
Pt2 -0.00312 0.00260 -0.00148
Pb1 -0.00145 0.00159 -0.00536
Pb2 0.00865 0.00712 -0.00155
Pb3 0.00549 -0.00479 0.00053
Pb4 -0.00225 -0.00370 0.00133

F13 moved by 0.00372 0.00651 -0.01299
C1 -0.00016 -0.00271 -0.00379
F1 0.00275 0.00048 -0.00027
F2 -0.02888 0.01396 0.00148
F3 -0.00132 -0.00099 -0.01349
F4 -0.00030 -0.00264 0.00101
F5 0.00146 -0.00086 -0.00126
F6 -0.00057 -0.00004 0.00081
F7 0.00300 0.00340 0.00117
F8 -0.00042 -0.00113 0.00140
F9 -0.00198 0.00011 -0.00035
F10 -0.00896 0.01122 -0.06034
F11 0.00074 -0.00019 0.00058
F12 -0.00131 -0.00335 0.00019
F13 -0.02044 -0.22296 0.20088
F14 -0.00051 0.00347 0.00150
F15 -0.00056 0.00048 0.00040
F16 -0.00236 0.00289 -0.00131
F17 0.00012 0.00061 -0.00219
F18 -0.00130 0.00141 -0.00163
F19 0.00040 0.00087 -0.00038
F20 -0.00029 0.00150 0.00032
F21 -0.00040 -0.00130 0.00270
F22 0.00066 0.01568 -0.00895
F23 0.00007 -0.00064 -0.00012
F24 0.00211 -0.00056 -0.00148
F25 0.00083 0.00122 -0.00092
F26 0.00081 0.00232 -0.00044
F27 0.00273 0.00227 0.00184
F28 0.00154 0.00046 -0.00003
F29 0.00173 0.01452 0.01803
F30 0.00158 0.00090 -0.00074
F31 0.00210 0.00068 0.00062
F32 -0.00114 0.00042 -0.00057
F33 -0.00113 0.00063 -0.00267
F34 -0.00056 0.00306 0.00066
F35 0.05098 0.02535 -0.01764
F36 -0.00110 0.00007 -0.00195
Na1 0.00092 0.00293 -0.00065
Na2 -0.00099 -0.00082 0.00156
Na3 -0.00390 0.00917 -0.00858
Na4 -0.00395 0.00089 0.00023
Si1 0.01111 0.12655 -0.11590
Mn1 -0.00155 -0.01017 -0.00260
Se1 -0.00015 0.00233 0.00008
Pt1 -0.00202 -0.00238 0.00828
Pt2 0.00092 0.00098 0.00513
Pb1 0.00031 -0.00373 0.00289
Pb2 0.00067 -0.00382 0.00060
Pb3 0.00012 0.00616 -0.00331
Pb4 -0.00155 0.00111 -0.00080

F14 moved by 0.01500 0.00001 -0.00001
C1 -0.00091 0.00533 -0.00012
F1 0.00385 0.00040 -0.00034
F2 -0.00904 -0.00053 0.00012
F3 -0.00037 0.00059 -0.00023
F4 -0.00102 -0.00044 0.00116
F5 -0.00063 0.00113 -0.00051
F6 0.00322 -0.00993 -0.00388
F7 0.01551 -0.00370 -0.01775
F8 -0.00103 -0.00162 0.00083
F9 -0.00290 -0.00129 0.00008
F10 -0.00223 -0.00335 -0.00918
F11 0.00066 0.00012 0.00045
F12 -0.00070 -0.00265 0.00064
F13 -0.00173 -0.00844 0.00805
F14 -0.08338 0.02444 0.04963
F15 0.00163 -0.00054 -0.00097
F16 0.00609 0.00006 0.00528
F17 -0.00009 0.00061 -0.00144
F18 -0.00173 0.00149 -0.00134
F19 -0.00340 -0.00605 -0.00646
F20 -0.00043 0.00211 -0.00018
F21 -0.00142 -0.00127 0.00044
F22 0.00149 0.00854 -0.00697
F23 0.00069 -0.00127 0.00058
F24 0.00466 -0.00107 -0.00006
F25 0.00192 0.00098 -0.00100
F26 0.00098 0.00274 -0.00046
F27 0.00219 -0.00169 0.00108
F28 0.00119 0.00124 -0.00003
F29 0.00203 0.00153 0.00644
F30 -0.00282 0.00613 0.00819
F31 0.00242 0.00117 -0.00031
F32 -0.00035 0.00055 0.00128
F33 -0.00188 -0.00151 0.00181
F34 -0.00473 0.00269 0.00607
F35 0.01276 -0.00035 -0.00179
F36 0.00310 -0.00489 -0.00136
Na1 -0.00032 -0.00079 -0.00014
Na2 0.00145 -0.00079 0.00202
Na3 0.00833 0.00455 -0.00132
Na4 -0.00602 0.00312 0.00044
Si1 -0.00604 0.00094 0.00301
Mn1 0.05723 -0.02215 -0.04260
Se1 0.00071 -0.00143 0.00108
Pt1 0.00075 -0.00009 -0.00022
Pt2 -0.00588 0.00332 0.00261
Pb1 -0.00126 -0.00053 0.00078
Pb2 0.00619 0.00260 -0.00143
Pb3 0.00362 0.00249 -0.00270
Pb4 -0.00251 -0.00268 0.00069

F14 moved by -0.01500 -0.00001 0.00001
C1 0.00860 -0.00776 0.00280
F1 0.00104 -0.00003 0.00095
F2 -0.00892 0.00031 0.00020
F3 -0.00023 -0.00003 -0.00073
F4 -0.00078 -0.00125 0.00159
F5 0.00110 -0.00149 -0.00007
F6 -0.00316 0.00835 0.00430
F7 -0.01054 0.00495 0.01858
F8 -0.00110 0.00090 -0.00145
F9 -0.00207 0.00013 0.00122
F10 -0.00220 -0.00317 -0.00883
F11 0.00009 -0.00001 0.00005
F12 -0.00113 -0.00297 0.00053
F13 -0.00119 -0.00897 0.00823
F14 0.08249 -0.02340 -0.05007
F15 -0.00290 0.00146 0.00023
F16 -0.00821 0.00266 -0.00548
F17 0.00035 0.00016 -0.00053
F18 -0.00177 0.00148 -0.00129
F19 0.00470 0.00177 0.00248
F20 -0.00094 0.00183 0.00028
F21 -0.00095 -0.00097 0.00002
F22 0.00116 0.00897 -0.00686
F23 0.00107 -0.00130 0.00110
F24 0.00133 0.00028 0.00002
F25 -0.00013 0.00095 0.00061
F26 0.00128 0.00300 -0.00014
F27 -0.00307 0.00433 0.00032
F28 0.00090 0.00103 0.00037
F29 0.00162 0.00163 0.00596
F30 0.00355 -0.00864 -0.01096
F31 0.00163 0.00043 0.00104
F32 -0.00059 0.00079 0.00175
F33 -0.00163 -0.00142 0.00157
F34 0.00354 -0.00042 -0.00657
F35 0.01307 -0.00018 -0.00197
F36 -0.00568 0.00267 -0.00417
Na1 -0.00069 -0.00057 -0.00030
Na2 -0.00252 0.00028 -0.00221
Na3 -0.00920 -0.00596 0.00125
Na4 -0.00200 0.00327 0.00110
Si1 -0.00561 0.00037 0.00289
Mn1 -0.05896 0.01833 0.04460
Se1 0.00209 0.00059 -0.00019
Pt1 -0.00112 -0.00088 -0.00042
Pt2 0.00365 0.00027 0.00107
Pb1 0.00011 -0.00162 -0.00323
Pb2 0.00307 0.00075 0.00044
Pb3 0.00197 -0.00116 0.00000
Pb4 -0.00126 0.00007 -0.00011

F14 moved by -0.00403 0.01445 0.00001
C1 0.01103 -0.00450 0.00679
F1 0.00207 -0.00035 0.00012
F2 -0.00993 0.00125 0.00008
F3 -0.00014 0.00167 0.00133
F4 -0.00078 -0.00120 0.00153
F5 0.00069 0.00189 -0.00176
F6 -0.00954 0.01257 0.00747
F7 0.00122 -0.00529 -0.00091
F8 -0.00124 0.00087 -0.00229
F9 -0.00219 0.00112 0.00277
F10 -0.00222 -0.00270 -0.00924
F11 0.00009 -0.00011 -0.00003
F12 -0.00143 -0.00347 0.00033
F13 -0.00122 -0.00558 0.00640
F14 0.04541 -0.10268 -0.08866
F15 -0.00266 0.00099 -0.00047
F16 -0.00032 -0.00082 -0.00010
F17 0.00039 0.00063 -0.00046
F18 -0.00208 0.00161 -0.00138
F19 -0.00135 0.00141 0.00971
F20 -0.00080 0.00169 -0.00027
F21 -0.00100 -0.00004 -0.00039
F22 0.00102 0.00942 -0.00682
F23 0.00130 -0.00116 0.00177
F24 0.00358 -0.00112 0.00016
F25 0.00012 0.00102 0.00089
F26 0.00175 0.00356 -0.00018
F27 -0.00596 0.00518 -0.00094
F28 0.00091 0.00091 0.00014
F29 0.00162 0.00259 0.00626
F30 0.00402 0.00531 0.00656
F31 0.00172 0.00016 0.00075
F32 -0.00067 0.00090 0.00214
F33 -0.00153 -0.00179 0.00328
F34 0.00180 -0.00620 -0.01090
F35 0.01429 0.00055 -0.00236
F36 -0.00451 0.00003 -0.00430
Na1 -0.00053 -0.00031 -0.00010
Na2 -0.00118 0.00449 -0.00695
Na3 0.00020 0.00342 0.00040
Na4 -0.00278 0.00403 0.00103
Si1 -0.00563 -0.00394 0.00439
Mn1 -0.03723 0.08342 0.08102
Se1 0.00210 0.00081 0.00097
Pt1 -0.00155 -0.00223 -0.00406
Pt2 -0.00102 0.00404 0.00115
Pb1 0.00105 -0.00208 -0.00520
Pb2 0.00253 -0.00326 -0.00160
Pb3 0.00402 -0.00439 0.00078
Pb4 -0.00357 -0.00251 0.00110

F14 moved by 0.00403 -0.01445 -0.00001
C1 -0.00343 0.00190 -0.00418
F1 0.00280 0.00070 0.00050
F2 -0.00803 -0.00147 0.00024
F3 -0.00047 -0.00111 -0.00229
F4 -0.00101 -0.00049 0.00123
F5 -0.00019 -0.00225 0.00113
F6 0.00915 -0.01377 -0.00685
F7 0.00438 0.00642 0.00087
F8 -0.00088 -0.00156 0.00167
F9 -0.00277 -0.00227 -0.00149
F10 -0.00221 -0.00382 -0.00876
F11 0.00066 0.00022 0.00054
F12 -0.00042 -0.00217 0.00084
F13 -0.00172 -0.01186 0.00991
F14 -0.04528 0.10188 0.08432
F15 0.00140 -0.00006 -0.00025
F16 -0.00155 0.00352 0.00012
F17 -0.00012 0.00015 -0.00151
F18 -0.00143 0.00135 -0.00126
F19 0.00254 -0.00561 -0.01343
F20 -0.00058 0.00226 0.00038
F21 -0.00137 -0.00220 0.00084
F22 0.00162 0.00808 -0.00701
F23 0.00046 -0.00141 -0.00008
F24 0.00242 0.00030 -0.00020
F25 0.00166 0.00093 -0.00126
F26 0.00051 0.00218 -0.00042
F27 0.00525 -0.00263 0.00236
F28 0.00119 0.00136 0.00020
F29 0.00203 0.00057 0.00613
F30 -0.00313 -0.00782 -0.00921
F31 0.00233 0.00143 -0.00003
F32 -0.00026 0.00045 0.00091
F33 -0.00198 -0.00113 0.00011
F34 -0.00288 0.00847 0.01041
F35 0.01155 -0.00108 -0.00139
F36 0.00178 -0.00210 -0.00128
Na1 -0.00048 -0.00104 -0.00035
Na2 0.00011 -0.00505 0.00658
Na3 -0.00092 -0.00451 -0.00049
Na4 -0.00522 0.00239 0.00052
Si1 -0.00601 0.00527 0.00148
Mn1 0.03381 -0.08595 -0.07477
Se1 0.00071 -0.00164 -0.00008
Pt1 0.00119 0.00125 0.00343
Pt2 -0.00121 -0.00041 0.00249
Pb1 -0.00218 -0.00008 0.00271
Pb2 0.00670 0.00656 0.00060
Pb3 0.00157 0.00572 -0.00343
Pb4 -0.00020 -0.00005 -0.00051

F14 moved by -0.00372 -0.00651 0.01299
C1 0.00548 -0.00238 0.00536
F1 0.00135 -0.00011 -0.00008
F2 -0.00915 0.00018 -0.00037
F3 -0.00044 0.00029 0.00014
F4 -0.00036 -0.00309 0.00297
F5 0.00083 -0.00665 0.00048
F6 0.00117 -0.00010 -0.00898
F7 -0.01196 0.00430 0.01040
F8 -0.00092 0.00031 -0.00163
F9 -0.00189 0.00257 0.00291
F10 -0.00217 -0.00318 -0.00824
F11 0.00104 -0.00018 0.00084
F12 -0.00120 -0.00385 0.00058
F13 -0.00145 -0.00961 0.00809
F14 0.05387 -0.03020 -0.17455
F15 -0.00128 0.00056 -0.00067
F16 0.00505 0.00107 0.00190
F17 0.00081 -0.00084 -0.00001
F18 -0.00204 0.00144 -0.00116
F19 -0.00165 0.01124 0.00738
F20 -0.00102 0.00176 0.00131
F21 -0.00105 -0.00109 -0.00139
F22 0.00101 0.00926 -0.00683
F23 0.00129 -0.00095 0.00195
F24 0.00321 -0.00213 0.00083
F25 0.00007 0.00220 0.00110
F26 0.00184 0.00369 0.00069
F27 -0.00139 0.00154 -0.00098
F28 0.00068 0.00064 0.00110
F29 0.00167 0.00127 0.00508
F30 0.00469 0.00021 -0.00690
F31 0.00158 -0.00037 0.00202
F32 -0.00071 0.00107 0.00301
F33 -0.00139 -0.00138 0.00300
F34 0.00071 0.00306 0.02133
F35 0.01372 -0.00009 -0.00214
F36 -0.00127 -0.00089 -0.00348
Na1 -0.00068 0.00086 -0.00238
Na2 -0.00144 -0.00339 0.00908
Na3 -0.00735 -0.00658 0.00472
Na4 -0.00251 0.00273 0.00182
Si1 -0.00569 0.00089 0.00304
Mn1 -0.04250 0.02215 0.12997
Se1 0.00142 0.00353 -0.00334
Pt1 -0.00230 -0.00320 -0.00344
Pt2 -0.00148 0.00428 -0.00039
Pb1 0.00108 -0.00276 -0.00662
Pb2 0.00190 -0.00291 -0.00062
Pb3 0.00097 0.00214 0.00185
Pb4 -0.00029 0.00253 0.00118

F14 moved by 0.00372 0.00651 -0.01299
C1 0.00228 -0.00024 -0.00265
F1 0.00353 0.00047 0.00071
F2 -0.00880 -0.00040 0.00068
F3 -0.00016 0.00028 -0.00107
F4 -0.00145 0.00143 -0.00023
F5 -0.00036 0.00642 -0.00109
F6 -0.00104 -0.00180 0.00918
F7 0.01695 -0.00297 -0.01001
F8 -0.00120 -0.00099 0.00098
F9 -0.00308 -0.00375 -0.00162
F10 -0.00226 -0.00333 -0.00978
F11 -0.00029 0.00029 -0.00035
F12 -0.00064 -0.00178 0.00060
F13 -0.00148 -0.00777 0.00818
F14 -0.05272 0.02660 0.17047
F15 -0.00003 0.00038 -0.00005
F16 -0.00699 0.00162 -0.00188
F17 -0.00055 0.00163 -0.00196
F18 -0.00146 0.00152 -0.00147
F19 0.00284 -0.01525 -0.01119
F20 -0.00036 0.00219 -0.00123
F21 -0.00132 -0.00114 0.00185
F22 0.00164 0.00825 -0.00701
F23 0.00047 -0.00162 -0.00027
F24 0.00281 0.00134 -0.00087
F25 0.00172 -0.00027 -0.00148
F26 0.00041 0.00205 -0.00128
F27 0.00044 0.00121 0.00238
F28 0.00140 0.00164 -0.00077
F29 0.00199 0.00189 0.00732
F30 -0.00390 -0.00296 0.00391
F31 0.00247 0.00197 -0.00130
F32 -0.00022 0.00027 0.00002
F33 -0.00212 -0.00155 0.00038
F34 -0.00169 -0.00074 -0.02079
F35 0.01212 -0.00043 -0.00162
F36 -0.00155 -0.00117 -0.00214
Na1 -0.00033 -0.00219 0.00194
Na2 0.00031 0.00329 -0.01099
Na3 0.00664 0.00550 -0.00491
Na4 -0.00549 0.00368 -0.00027
Si1 -0.00596 0.00039 0.00289
Mn1 0.03848 -0.02213 -0.12293
Se1 0.00141 -0.00439 0.00427
Pt1 0.00193 0.00224 0.00277
Pt2 -0.00078 -0.00066 0.00405
Pb1 -0.00221 0.00061 0.00412
Pb2 0.00732 0.00623 -0.00034
Pb3 0.00465 -0.00085 -0.00459
Pb4 -0.00351 -0.00517 -0.00062

F15 moved by 0.01500 0.00001 -0.00001
C1 0.27182 -0.04471 -0.05884
F1 0.00191 -0.00039 0.00122
F2 -0.00757 0.00080 0.00017
F3 0.00271 -0.00062 -0.00327
F4 -0.00111 -0.00078 0.00155
F5 -0.00130 -0.00032 -0.00005
F6 0.00043 -0.00096 0.00030
F7 0.00597 0.00354 0.00135
F8 0.04883 0.01406 -0.06544
F9 -0.00176 -0.00025 0.00134
F10 -0.00140 -0.00301 -0.00882
F11 -0.00248 -0.00064 -0.00183
F12 -0.00059 -0.00236 0.00067
F13 0.00200 -0.00925 0.00881
F14 0.00164 -0.00110 -0.00048
F15 -0.46218 0.09367 0.12678
F16 -0.00074 0.00373 -0.00175
F17 -0.00214 0.00003 -0.00206
F18 -0.00130 0.00136 -0.00099
F19 0.00105 -0.00249 -0.00266
F20 -0.00198 0.00281 0.00279
F21 -0.00379 -0.00117 0.00111
F22 0.00182 0.00866 -0.00702
F23 0.00117 -0.00138 0.00016
F24 0.00242 -0.00050 -0.00060
F25 -0.00059 0.00108 -0.00020
F26 0.00144 0.00299 -0.00071
F27 0.11669 -0.00491 0.02423
F28 0.00050 0.00119 0.00035
F29 0.00267 0.00129 0.00636
F30 0.00131 -0.00173 -0.00155
F31 0.00159 0.00095 0.00003
F32 -0.00045 0.00088 0.00104
F33 -0.00174 -0.00106 0.00020
F34 0.00157 -0.00056 -0.00021
F35 0.01358 -0.00148 -0.00075
F36 0.02318 -0.05961 -0.03082
Na1 -0.00170 -0.00046 0.00142
Na2 -0.00124 0.00021 -0.00072
Na3 -0.00434 -0.00040 -0.00001
Na4 -0.00238 0.00438 0.00091
Si1 -0.01098 0.00147 0.00178
Mn1 -0.00735 -0.00059 0.00144
Se1 0.00616 -0.00117 -0.00027
Pt1 -0.00274 -0.00108 0.00261
Pt2 0.00089 -0.00063 0.00332
Pb1 0.00114 -0.00141 -0.00007
Pb2 0.00715 0.00040 -0.00031
Pb3 0.00369 -0.00281 -0.00274
Pb4 -0.00162 0.00416 0.00223

F15 moved by -0.01500 -0.00001 0.00001
C1 -0.29858 0.05262 0.07556
F1 0.00296 0.00075 -0.00060
F2 -0.01037 -0.00103 0.00015
F3 -0.00326 0.00114 0.00224
F4 -0.00069 -0.00089 0.00120
F5 0.00178 -0.00002 -0.00054
F6 -0.00033 -0.00084 0.00006
F7 -0.00041 -0.00225 -0.00118
F8 -0.05181 -0.01512 0.06679
F9 -0.00320 -0.00091 -0.00006
F10 -0.00303 -0.00351 -0.00917
F11 0.00323 0.00076 0.00232
F12 -0.00127 -0.00328 0.00050
F13 -0.00489 -0.00821 0.00752
F14 -0.00289 0.00185 0.00114
F15 0.50069 -0.10463 -0.14275
F16 -0.00123 -0.00098 0.00170
F17 0.00242 0.00080 0.00018
F18 -0.00219 0.00159 -0.00165
F19 0.00021 -0.00179 -0.00135
F20 0.00061 0.00114 -0.00271
F21 0.00146 -0.00094 -0.00067
F22 0.00083 0.00884 -0.00680
F23 0.00058 -0.00119 0.00152
F24 0.00357 -0.00030 0.00056
F25 0.00237 0.00082 -0.00012
F26 0.00081 0.00274 0.00012
F27 -0.12314 0.00806 -0.02411
F28 0.00158 0.00109 -0.00001
F29 0.00099 0.00185 0.00603
F30 -0.00058 -0.00090 -0.00128
F31 0.00246 0.00065 0.00070
F32 -0.00049 0.00047 0.00200
F33 -0.00177 -0.00186 0.00316
F34 -0.00271 0.00289 -0.00018
F35 0.01224 0.00094 -0.00299
F36 -0.02571 0.05856 0.02572
Na1 0.00069 -0.00089 -0.00187
Na2 0.00013 -0.00069 0.00043
Na3 0.00455 -0.00025 -0.00014
Na4 -0.00561 0.00204 0.00064
Si1 -0.00069 -0.00009 0.00407
Mn1 0.00504 -0.00344 0.00021
Se1 -0.00335 0.00032 0.00118
Pt1 0.00237 0.00010 -0.00318
Pt2 -0.00304 0.00427 0.00034
Pb1 -0.00230 -0.00074 -0.00247
Pb2 0.00210 0.00289 -0.00063
Pb3 0.00183 0.00413 0.00002
Pb4 -0.00208 -0.00675 -0.00165

F15 moved by -0.00403 0.01445 0.00001
C1 -0.12841 0.13211 0.04119
F1 0.00291 0.00120 -0.00140
F2 -0.00917 -0.00018 0.00003
F3 -0.00164 0.00064 0.00096
F4 -0.00079 -0.00114 0.00133
F5 0.00089 0.00043 -0.00016
F6 -0.00028 0.00017 -0.00035
F7 0.00279 0.00020 -0.00011
F8 0.01036 -0.02134 -0.00267
F9 -0.00277 -0.00085 0.00035
F10 -0.00255 -0.00340 -0.00937
F11 0.00134 -0.00010 0.00096
F12 -0.00074 -0.00236 0.00068
F13 -0.00282 -0.00850 0.00785
F14 -0.00220 0.00101 0.00049
F15 0.22960 -0.17956 -0.07940
F16 -0.00088 0.00068 0.00014
F17 0.00164 0.00193 0.00240
F18 -0.00187 0.00145 -0.00124
F19 0.00043 -0.00130 -0.00120
F20 -0.00015 0.00155 -0.00026
F21 0.00229 0.00693 -0.00105
F22 0.00114 0.00925 -0.00692
F23 0.00086 -0.00128 0.00109
F24 0.00297 0.00015 0.00024
F25 0.00101 0.00141 -0.00192
F26 0.00090 0.00277 0.00010
F27 -0.03282 -0.01717 -0.00689
F28 0.00132 0.00115 0.00027
F29 0.00157 0.00206 0.00617
F30 -0.00021 0.00028 -0.00112
F31 0.00238 0.00054 0.00117
F32 -0.00031 0.00037 0.00087
F33 -0.00194 -0.00135 0.00254
F34 -0.00246 0.00203 0.00024
F35 0.01220 0.00063 -0.00269
F36 -0.08242 0.07648 0.04721
Na1 -0.00016 -0.00040 -0.00073
Na2 -0.00023 -0.00051 0.00038
Na3 0.00494 0.00169 0.00002
Na4 -0.00570 0.00065 -0.00004
Si1 -0.00362 -0.00038 0.00379
Mn1 0.00218 -0.00507 0.00035
Se1 -0.00054 0.00055 -0.00017
Pt1 0.00090 -0.00002 -0.00208
Pt2 -0.00230 0.00160 0.00368
Pb1 -0.00145 -0.00026 -0.00265
Pb2 0.00355 0.00002 0.00119
Pb3 0.00068 0.00040 -0.00174
Pb4 -0.00053 -0.00533 -0.00158

F15 moved by 0.00403 -0.01445 -0.00001
C1 0.12705 -0.13399 -0.03511
F1 0.00197 -0.00086 0.00202
F2 -0.00878 -0.00003 0.00029
F3 0.00108 -0.00009 -0.00195
F4 -0.00101 -0.00054 0.00142
F5 -0.00042 -0.00078 -0.00044
F6 0.00037 -0.00199 0.00071
F7 0.00272 0.00104 0.00025
F8 -0.01155 0.02071 0.00132
F9 -0.00218 -0.00030 0.00095
F10 -0.00187 -0.00311 -0.00863
F11 -0.00061 0.00019 -0.00048
F12 -0.00111 -0.00328 0.00049
F13 -0.00006 -0.00891 0.00844
F14 0.00094 -0.00030 0.00014
F15 -0.21962 0.17764 0.07365
F16 -0.00108 0.00204 -0.00016
F17 -0.00142 -0.00117 -0.00445
F18 -0.00163 0.00151 -0.00140
F19 0.00083 -0.00300 -0.00283
F20 -0.00122 0.00238 0.00032
F21 -0.00480 -0.00949 0.00156
F22 0.00152 0.00826 -0.00691
F23 0.00090 -0.00129 0.00060
F24 0.00304 -0.00096 -0.00028
F25 0.00076 0.00054 0.00154
F26 0.00137 0.00297 -0.00070
F27 0.03236 0.01939 0.00836
F28 0.00076 0.00112 0.00006
F29 0.00210 0.00109 0.00623
F30 0.00091 -0.00293 -0.00170
F31 0.00167 0.00105 -0.00044
F32 -0.00063 0.00098 0.00217
F33 -0.00156 -0.00157 0.00083
F34 0.00129 0.00029 -0.00063
F35 0.01365 -0.00118 -0.00104
F36 0.07622 -0.07543 -0.05049
Na1 -0.00086 -0.00094 0.00031
Na2 -0.00088 0.00004 -0.00068
Na3 -0.00544 -0.00263 -0.00011
Na4 -0.00233 0.00577 0.00160
Si1 -0.00809 0.00168 0.00209
Mn1 -0.00442 0.00112 0.00133
Se1 0.00338 -0.00137 0.00110
Pt1 -0.00129 -0.00097 0.00147
Pt2 0.00009 0.00206 -0.00003
Pb1 0.00032 -0.00192 0.00017
Pb2 0.00572 0.00328 -0.00221
Pb3 0.00496 0.00092 -0.00096
Pb4 -0.00326 0.00281 0.00220

F15 moved by -0.00372 -0.00651 0.01299
C1 -0.10534 -0.02537 0.12371
F1 0.00258 0.00021 0.00021
F2 -0.01030 -0.00123 -0.00003
F3 -0.00146 0.00079 0.00099
F4 -0.00078 -0.00112 0.00182
F5 0.00087 -0.00012 -0.00037
F6 -0.00027 -0.00082 -0.00018
F7 0.00146 -0.00050 -0.00069
F8 -0.09462 -0.00728 0.06904
F9 -0.00250 -0.00053 0.00071
F10 -0.00265 -0.00353 -0.00887
F11 0.00229 0.00093 0.00214
F12 -0.00159 -0.00381 0.00063
F13 -0.00302 -0.00825 0.00720
F14 -0.00127 0.00036 -0.00004
F15 0.19605 0.00741 -0.16187
F16 -0.00132 -0.00009 0.00114
F17 0.00138 0.00256 0.00132
F18 -0.00191 0.00178 -0.00137
F19 0.00032 -0.00240 -0.00186
F20 -0.00014 0.00270 0.00241
F21 -0.00136 -0.00502 -0.00113
F22 0.00120 0.00822 -0.00650
F23 0.00059 -0.00131 0.00137
F24 0.00350 -0.00075 0.00043
F25 0.00215 -0.00143 0.00294
F26 0.00109 0.00313 -0.00005
F27 0.00572 0.00897 -0.01858
F28 0.00202 0.00137 0.00051
F29 0.00142 0.00139 0.00563
F30 0.00002 -0.00166 -0.00156
F31 0.00236 0.00171 0.00060
F32 -0.00070 0.00056 0.00259
F33 -0.00161 -0.00196 0.00276
F34 -0.00151 0.00241 -0.00064
F35 0.01332 -0.00034 -0.00217
F36 -0.00167 0.01840 -0.01764
Na1 0.00047 -0.00112 -0.00177
Na2 -0.00046 -0.00005 -0.00026
Na3 0.00120 -0.00042 0.00007
Na4 -0.00446 0.00305 0.00110
Si1 -0.00346 0.00121 0.00390
Mn1 0.00134 -0.00216 0.00186
Se1 -0.00150 -0.00161 -0.00182
Pt1 0.00072 -0.00071 -0.00242
Pt2 -0.00093 0.00540 -0.00036
Pb1 -0.00163 -0.00157 -0.00406
Pb2 0.00338 0.00494 -0.00199
Pb3 0.00302 0.00126 0.00068
Pb4 -0.00215 -0.00381 0.00042

F15 moved by 0.00372 0.00651 -0.01299
C1 0.10738 0.02518 -0.12018
F1 0.00228 0.00015 0.00043
F2 -0.00765 0.00100 0.00035
F3 0.00091 -0.00025 -0.00199
F4 -0.00101 -0.00055 0.00093
F5 -0.00040 -0.00022 -0.00021
F6 0.00037 -0.00098 0.00054
F7 0.00408 0.00177 0.00085
F8 0.08867 0.00637 -0.06698
F9 -0.00245 -0.00063 0.00059
F10 -0.00178 -0.00299 -0.00914
F11 -0.00154 -0.00081 -0.00165
F12 -0.00025 -0.00180 0.00054
F13 0.00010 -0.00916 0.00909
F14 0.00003 0.00035 0.00068
F15 -0.18970 -0.00790 0.15820
F16 -0.00062 0.00286 -0.00120
F17 -0.00115 -0.00183 -0.00331
F18 -0.00159 0.00118 -0.00126
F19 0.00095 -0.00190 -0.00218
F20 -0.00122 0.00125 -0.00228
F21 -0.00102 0.00273 0.00159
F22 0.00145 0.00929 -0.00734
F23 0.00117 -0.00126 0.00031
F24 0.00248 -0.00004 -0.00048
F25 -0.00044 0.00347 -0.00344
F26 0.00117 0.00261 -0.00055
F27 -0.00550 -0.00629 0.02007
F28 0.00006 0.00090 -0.00018
F29 0.00223 0.00176 0.00678
F30 0.00070 -0.00099 -0.00127
F31 0.00168 -0.00012 0.00011
F32 -0.00024 0.00078 0.00044
F33 -0.00189 -0.00096 0.00060
F34 0.00037 -0.00008 0.00024
F35 0.01251 -0.00018 -0.00159
F36 -0.00042 -0.02114 0.01147
Na1 -0.00147 -0.00024 0.00133
Na2 -0.00066 -0.00042 -0.00005
Na3 -0.00163 -0.00043 -0.00016
Na4 -0.00353 0.00338 0.00044
Si1 -0.00816 0.00010 0.00200
Mn1 -0.00366 -0.00182 -0.00018
Se1 0.00432 0.00077 0.00277
Pt1 -0.00111 -0.00027 0.00182
Pt2 -0.00126 -0.00187 0.00404
Pb1 0.00052 -0.00057 0.00161
Pb2 0.00584 -0.00163 0.00103
Pb3 0.00257 0.00003 -0.00341
Pb4 -0.00162 0.00126 0.00015

F16 moved by 0.01500 0.00001 -0.00001
C1 0.00276 -0.00139 0.00124
F1 0.00207 0.00028 -0.00157
F2 -0.00926 0.00007 0.00033
F3 -0.00071 -0.00209 -0.00096
F4 -0.00070 0.00222 -0.00028
F5 0.00289 0.00119 -0.00112
F6 -0.00023 0.00091 0.00071
F7 0.00221 0.00110 0.00133
F8 -0.00096 -0.00039 -0.00022
F9 0.00069 -0.00569 -0.00275
F10 -0.00176 -0.00249 -0.00734
F11 -0.00002 -0.00016 0.00062
F12 -0.00861 -0.00315 -0.00151
F13 -0.00135 -0.00992 0.00915
F14 0.00662 0.00300 0.01077
F15 -0.00038 0.00064 -0.00061
F16 -0.22449 0.10399 -0.07041
F17 0.00111 -0.00041 -0.00027
F18 -0.00122 0.00088 -0.00132
F19 0.00012 -0.00075 -0.00017
F20 -0.00059 0.00239 0.00030
F21 -0.00008 -0.00097 -0.00102
F22 0.00144 0.00918 -0.00694
F23 -0.00023 -0.00120 0.00100
F24 0.02043 -0.02381 0.01025
F25 0.00244 0.00179 0.00061
F26 -0.00032 0.00017 -0.00020
F27 -0.00003 0.00142 0.00084
F28 0.00409 0.00018 0.00144
F29 0.00133 0.00116 0.00554
F30 0.00154 0.00010 -0.00109
F31 0.00230 0.00096 0.00062
F32 -0.00481 0.00376 0.00408
F33 -0.00178 -0.00124 0.00099
F34 -0.00016 0.00040 0.00104
F35 0.01319 -0.00031 -0.00186
F36 -0.00117 -0.00092 -0.00278
Na1 0.00018 0.00122 -0.00366
Na2 -0.00049 -0.00169 0.00046
Na3 0.00211 0.00080 -0.00125
Na4 -0.00340 0.00298 0.00144
Si1 -0.00607 0.00079 0.00142
Mn1 -0.00142 -0.00629 -0.00718
Se1 -0.00055 -0.00324 0.00011
Pt1 0.00164 0.00641 0.00270
Pt2 0.19954 -0.08471 0.05603
Pb1 -0.00157 -0.00248 -0.00278
Pb2 0.00526 -0.00019 -0.00007
Pb3 0.00307 -0.00031 -0.00036
Pb4 -0.00482 0.00563 0.00469

F16 moved by -0.01500 -0.00001 0.00001
C1 0.00488 -0.00118 0.00145
F1 0.00287 0.00003 0.00223
F2 -0.00870 -0.00030 -0.00001
F3 0.00009 0.00266 0.00002
F4 -0.00111 -0.00388 0.00302
F5 -0.00243 -0.00150 0.00055
F6 0.00030 -0.00272 -0.00037
F7 0.00328 0.00013 -0.00122
F8 -0.00115 -0.00030 -0.00042
F9 -0.00557 0.00444 0.00396
F10 -0.00267 -0.00403 -0.01068
F11 0.00076 0.00026 -0.00013
F12 0.00696 -0.00259 0.00277
F13 -0.00159 -0.00748 0.00713
F14 -0.00769 -0.00224 -0.00985
F15 -0.00088 0.00029 -0.00011
F16 0.23450 -0.11069 0.07646
F17 -0.00085 0.00120 -0.00169
F18 -0.00230 0.00209 -0.00131
F19 0.00113 -0.00353 -0.00384
F20 -0.00078 0.00155 -0.00021
F21 -0.00231 -0.00126 0.00149
F22 0.00121 0.00832 -0.00690
F23 0.00199 -0.00132 0.00073
F24 -0.01486 0.02374 -0.01064
F25 -0.00070 0.00018 -0.00101
F26 0.00258 0.00557 -0.00040
F27 -0.00087 0.00131 0.00057
F28 -0.00204 0.00211 -0.00111
F29 0.00233 0.00199 0.00686
F30 -0.00083 -0.00274 -0.00173
F31 0.00175 0.00065 0.00010
F32 0.00402 -0.00253 -0.00099
F33 -0.00172 -0.00168 0.00239
F34 -0.00101 0.00194 -0.00144
F35 0.01265 -0.00021 -0.00190
F36 -0.00161 -0.00116 -0.00283
Na1 -0.00121 -0.00258 0.00326
Na2 0.00029 0.00150 -0.00100
Na3 -0.00247 -0.00167 0.00121
Na4 -0.00461 0.00343 0.00013
Si1 -0.00559 0.00053 0.00450
Mn1 -0.00076 0.00227 0.00882
Se1 0.00341 0.00238 0.00082
Pt1 -0.00192 -0.00738 -0.00335
Pt2 -0.21488 0.09711 -0.05817
Pb1 0.00039 0.00030 0.00028
Pb2 0.00399 0.00350 -0.00093
Pb3 0.00255 0.00165 -0.00235
Pb4 0.00105 -0.00833 -0.00420

F16 moved by -0.00403 0.01445 0.00001
C1 0.00070 -0.00071 0.00342
F1 0.00249 0.00022 0.00181
F2 -0.00882 -0.00007 0.00015
F3 -0.00085 0.00406 0.00071
F4 -0.00097 -0.00072 0.00084
F5 -0.00069 0.00119 0.00098
F6 0.00103 -0.00151 0.00180
F7 0.00234 -0.00082 -0.00129
F8 -0.00049 0.00003 -0.00128
F9 -0.00533 0.00256 0.00337
F10 -0.00258 -0.00401 -0.01072
F11 0.00043 0.00032 -0.00039
F12 -0.00394 -0.00038 -0.00038
F13 -0.00177 -0.00704 0.00678
F14 -0.00382 -0.00283 -0.00438
F15 0.00155 0.00038 -0.00131
F16 0.16899 -0.13689 0.06594
F17 -0.00048 0.00206 -0.00177
F18 -0.00319 0.00284 -0.00168
F19 0.00092 -0.00290 -0.00253
F20 -0.00067 0.00182 -0.00101
F21 -0.00180 -0.00085 0.00160
F22 0.00121 0.00825 -0.00666
F23 0.00172 0.00299 0.00587
F24 -0.02253 0.00296 -0.00869
F25 0.00345 -0.00686 0.00187
F26 0.00228 0.00561 -0.00044
F27 -0.00008 0.00141 0.00076
F28 -0.00104 0.00221 -0.00094
F29 0.00215 0.00219 0.00699
F30 -0.00042 -0.00237 -0.00137
F31 0.00192 0.00192 -0.00018
F32 0.00368 -0.00241 -0.00075
F33 -0.00187 -0.00186 0.00311
F34 -0.00070 0.00138 -0.00080
F35 0.01268 -0.00017 -0.00202
F36 -0.00114 -0.00159 -0.00313
Na1 -0.00103 -0.00237 0.00286
Na2 0.00421 0.00524 -0.00229
Na3 -0.00130 0.00322 -0.00201
Na4 -0.00423 0.00371 0.00010
Si1 -0.00546 -0.00002 0.00459
Mn1 -0.00104 0.00253 0.00359
Se1 0.00303 -0.00209 0.00306
Pt1 0.00236 -0.00854 -0.00492
Pt2 -0.14603 0.13668 -0.05009
Pb1 -0.00139 -0.00088 -0.00146
Pb2 0.00403 0.00352 -0.00157
Pb3 0.00284 -0.00214 -0.00272
Pb4 -0.00049 -0.00945 -0.00346

F16 moved by 0.00403 -0.01445 -0.00001
C1 0.00700 -0.00188 -0.00075
F1 0.00241 0.00013 -0.00118
F2 -0.00913 -0.00016 0.00017
F3 0.00028 -0.00358 -0.00168
F4 -0.00084 -0.00100 0.00193
F5 0.00115 -0.00155 -0.00157
F6 -0.00094 -0.00030 -0.00144
F7 0.00316 0.00208 0.00142
F8 -0.00164 -0.00072 0.00065
F9 0.00045 -0.00374 -0.00214
F10 -0.00185 -0.00251 -0.00728
F11 0.00032 -0.00022 0.00089
F12 0.00192 -0.00509 0.00146
F13 -0.00116 -0.01038 0.00951
F14 0.00252 0.00361 0.00500
F15 -0.00285 0.00056 0.00059
F16 -0.16102 0.13552 -0.06224
F17 0.00074 -0.00129 -0.00020
F18 -0.00030 0.00011 -0.00095
F19 0.00034 -0.00139 -0.00150
F20 -0.00070 0.00212 0.00111
F21 -0.00058 -0.00139 -0.00114
F22 0.00144 0.00925 -0.00718
F23 0.00000 -0.00562 -0.00431
F24 0.02789 -0.00384 0.00838
F25 -0.00159 0.00874 -0.00218
F26 -0.00003 0.00012 -0.00016
F27 -0.00083 0.00132 0.00065
F28 0.00311 0.00006 0.00127
F29 0.00150 0.00096 0.00541
F30 0.00113 -0.00027 -0.00146
F31 0.00213 -0.00034 0.00091
F32 -0.00447 0.00370 0.00383
F33 -0.00163 -0.00106 0.00025
F34 -0.00046 0.00096 0.00040
F35 0.01316 -0.00036 -0.00174
F36 -0.00165 -0.00048 -0.00248
Na1 0.00002 0.00102 -0.00328
Na2 -0.00530 -0.00576 0.00200
Na3 0.00109 -0.00448 0.00245
Na4 -0.00379 0.00271 0.00146
Si1 -0.00620 0.00134 0.00130
Mn1 -0.00119 -0.00651 -0.00187
Se1 -0.00020 0.00130 -0.00217
Pt1 -0.00276 0.00761 0.00436
Pt2 0.13426 -0.12834 0.04988
Pb1 0.00025 -0.00129 -0.00102
Pb2 0.00522 -0.00021 0.00058
Pb3 0.00275 0.00350 0.00001
Pb4 -0.00327 0.00685 0.00401

F16 moved by -0.00372 -0.00651 0.01299
C1 0.00816 -0.00055 -0.00065
F1 -0.00153 0.00249 -0.00598
F2 -0.00887 -0.00018 0.00036
F3 0.00025 -0.00169 -0.00182
F4 -0.00108 -0.00420 0.00342
F5 0.00059 -0.00172 -0.00155
F6 0.00021 0.00062 -0.00011
F7 0.00510 0.00241 0.00379
F8 -0.00178 -0.00097 0.00081
F9 -0.00328 0.00076 0.00032
F10 -0.00203 -0.00295 -0.00782
F11 0.00061 -0.00016 0.00086
F12 0.00248 -0.00426 0.00122
F13 -0.00122 -0.01010 0.00919
F14 0.00283 0.00206 0.00245
F15 -0.00325 0.00015 0.00077
F16 -0.05401 0.06318 -0.06847
F17 0.00028 -0.00031 -0.00110
F18 -0.00171 0.00134 -0.00147
F19 0.00051 -0.00111 -0.00081
F20 -0.00088 0.00185 0.00166
F21 -0.00089 -0.00138 -0.00026
F22 0.00133 0.00898 -0.00671
F23 0.00148 0.00038 0.00103
F24 0.01894 -0.00061 -0.01198
F25 -0.00126 0.00605 -0.00197
F26 0.00111 0.00247 -0.00027
F27 -0.00123 0.00111 0.00038
F28 0.00137 0.00060 0.00075
F29 0.00165 0.00141 0.00590
F30 0.00138 0.00005 -0.00113
F31 0.00193 -0.00042 0.00147
F32 0.00324 -0.00154 0.00099
F33 -0.00162 -0.00124 0.00126
F34 -0.00021 0.00085 0.00054
F35 0.01284 -0.00038 -0.00154
F36 -0.00183 -0.00111 -0.00257
Na1 -0.00050 0.00026 -0.00196
Na2 -0.00516 -0.00372 0.00392
Na3 0.00036 -0.00578 0.00688
Na4 -0.00334 0.00222 -0.00005
Si1 -0.00586 0.00135 0.00105
Mn1 -0.00468 -0.00615 -0.00247
Se1 0.00096 0.00403 -0.00306
Pt1 -0.00089 -0.00068 0.00207
Pt2 0.03450 -0.05630 0.07247
Pb1 -0.00021 -0.00144 -0.00114
Pb2 0.00457 0.00031 -0.00214
Pb3 0.00252 0.00156 0.00062
Pb4 -0.00202 0.00225 0.00282

F16 moved by 0.00372 0.00651 -0.01299
C1 -0.00038 -0.00200 0.00331
F1 0.00634 -0.00202 0.00658
F2 -0.00909 -0.00005 -0.00003
F3 -0.00084 0.00223 0.00085
F4 -0.00069 0.00259 -0.00072
F5 -0.00009 0.00136 0.00095
F6 -0.00012 -0.00242 0.00045
F7 0.00048 -0.00113 -0.00355
F8 -0.00036 0.00027 -0.00143
F9 -0.00169 -0.00191 0.00098
F10 -0.00240 -0.00357 -0.01018
F11 0.00013 0.00026 -0.00036
F12 -0.00445 -0.00127 -0.00005
F13 -0.00170 -0.00734 0.00711
F14 -0.00406 -0.00130 -0.00180
F15 0.00191 0.00076 -0.00147
F16 0.05236 -0.06011 0.06742
F17 -0.00001 0.00108 -0.00087
F18 -0.00180 0.00163 -0.00116
F19 0.00075 -0.00317 -0.00320
F20 -0.00050 0.00211 -0.00156
F21 -0.00147 -0.00085 0.00070
F22 0.00132 0.00853 -0.00713
F23 0.00028 -0.00294 0.00068
F24 -0.01307 -0.00028 0.01211
F25 0.00301 -0.00411 0.00154
F26 0.00115 0.00327 -0.00032
F27 0.00030 0.00161 0.00102
F28 0.00075 0.00167 -0.00040
F29 0.00200 0.00174 0.00650
F30 -0.00065 -0.00267 -0.00170
F31 0.00213 0.00202 -0.00074
F32 -0.00439 0.00297 0.00197
F33 -0.00188 -0.00169 0.00212
F34 -0.00094 0.00148 -0.00092
F35 0.01300 -0.00015 -0.00221
F36 -0.00097 -0.00098 -0.00304
Na1 -0.00050 -0.00160 0.00148
Na2 0.00432 0.00331 -0.00423
Na3 -0.00047 0.00434 -0.00635
Na4 -0.00466 0.00417 0.00160
Si1 -0.00580 -0.00003 0.00483
Mn1 0.00237 0.00209 0.00414
Se1 0.00184 -0.00493 0.00395
Pt1 0.00053 -0.00031 -0.00269
Pt2 -0.03714 0.05989 -0.06849
Pb1 -0.00093 -0.00074 -0.00135
Pb2 0.00467 0.00301 0.00115
Pb3 0.00308 -0.00022 -0.00330
Pb4 -0.00178 -0.00478 -0.00220

F17 moved by 0.01500 0.00001 -0.00001
C1 0.00995 -0.00030 0.00388
F1 0.00574 -0.00479 -0.00002
F2 -0.00847 -0.00041 -0.00072
F3 0.00300 0.00119 -0.00163
F4 -0.00112 0.00042 0.00120
F5 -0.00653 0.00370 -0.00184
F6 -0.00163 0.00292 -0.00209
F7 0.00291 0.00089 0.00028
F8 -0.00178 -0.00029 -0.00062
F9 -0.00116 0.00052 0.00089
F10 -0.00207 -0.00397 -0.00913
F11 0.00120 0.00023 0.00037
F12 0.00097 -0.00223 0.00121
F13 -0.00089 -0.00859 0.00839
F14 -0.00085 0.00057 0.00115
F15 -0.00292 0.00141 0.00091
F16 0.00000 0.00100 0.00025
F17 -0.04690 0.02765 -0.02068
F18 0.01346 -0.00157 0.00365
F19 -0.00086 -0.00131 -0.00019
F20 -0.00093 0.00228 0.00023
F21 -0.00617 -0.00002 0.00169
F22 0.00325 0.00662 -0.00310
F23 0.00309 -0.00069 -0.00132
F24 0.00386 -0.00439 -0.00349
F25 0.00016 -0.00058 -0.00164
F26 0.00695 0.00387 -0.00318
F27 -0.00153 -0.00078 -0.00300
F28 -0.00124 0.00082 -0.00068
F29 0.00778 0.00297 0.00933
F30 -0.00109 -0.00218 -0.00063
F31 0.00241 0.00239 0.00061
F32 -0.00044 -0.00029 -0.00021
F33 -0.00129 -0.00131 0.00085
F34 -0.00108 0.00183 -0.00081
F35 0.01332 -0.00056 -0.00128
F36 -0.00229 -0.00165 -0.00314
Na1 -0.00061 -0.00041 0.00089
Na2 -0.00022 0.00026 0.00004
Na3 -0.00097 -0.00092 -0.00074
Na4 -0.00473 0.00331 -0.00066
Si1 -0.00786 0.00205 -0.00035
Mn1 0.00153 -0.00339 0.00034
Se1 0.00288 -0.00425 -0.00025
Pt1 -0.01161 -0.00080 0.00178
Pt2 -0.00414 0.00605 0.00561
Pb1 0.00694 -0.00528 0.00325
Pb2 0.00597 0.00207 -0.00152
Pb3 0.00166 -0.00830 0.00600
Pb4 0.02421 -0.01596 0.01009

F17 moved by -0.01500 -0.00001 0.00001
C1 -0.00231 -0.00222 -0.00115
F1 -0.00084 0.00510 0.00063
F2 -0.00950 0.00019 0.00108
F3 -0.00354 -0.00062 0.00068
F4 -0.00067 -0.00208 0.00155
F5 0.00701 -0.00395 0.00119
F6 0.00176 -0.00479 0.00249
F7 0.00261 0.00035 -0.00013
F8 -0.00034 -0.00040 -0.00002
F9 -0.00374 -0.00165 0.00039
F10 -0.00237 -0.00256 -0.00886
F11 -0.00043 -0.00012 0.00014
F12 -0.00283 -0.00345 -0.00006
F13 -0.00204 -0.00881 0.00791
F14 -0.00041 0.00016 -0.00051
F15 0.00164 -0.00049 -0.00166
F16 -0.00196 0.00172 -0.00028
F17 0.04668 -0.02550 0.01817
F18 -0.01753 0.00459 -0.00651
F19 0.00210 -0.00296 -0.00380
F20 -0.00044 0.00168 -0.00013
F21 0.00379 -0.00216 -0.00129
F22 -0.00056 0.01080 -0.01059
F23 -0.00139 -0.00180 0.00297
F24 0.00214 0.00356 0.00341
F25 0.00158 0.00245 0.00123
F26 -0.00456 0.00184 0.00250
F27 0.00063 0.00353 0.00445
F28 0.00334 0.00149 0.00105
F29 -0.00414 0.00020 0.00316
F30 0.00180 -0.00046 -0.00219
F31 0.00166 -0.00074 0.00011
F32 -0.00050 0.00162 0.00323
F33 -0.00220 -0.00161 0.00251
F34 -0.00008 0.00049 0.00043
F35 0.01253 0.00003 -0.00246
F36 -0.00049 -0.00044 -0.00247
Na1 -0.00039 -0.00094 -0.00132
Na2 -0.00089 -0.00073 -0.00033
Na3 0.00057 0.00010 0.00065
Na4 -0.00328 0.00310 0.00218
Si1 -0.00378 -0.00069 0.00611
Mn1 -0.00381 -0.00057 0.00129
Se1 -0.00016 0.00335 0.00115
Pt1 0.01124 -0.00035 -0.00238
Pt2 0.00195 -0.00235 -0.00190
Pb1 -0.00805 0.00317 -0.00584
Pb2 0.00327 0.00123 0.00053
Pb3 0.00363 0.00958 -0.00864
Pb4 -0.02685 0.01196 -0.00871

F17 moved by -0.00403 0.01445 0.00001
C1 0.00265 -0.00303 -0.00546
F1 -0.00100 0.00635 0.00121
F2 -0.00880 0.00017 -0.00240
F3 -0.00102 -0.00263 0.00155
F4 -0.00054 -0.00153 0.00190
F5 0.00660 0.01355 -0.00375
F6 -0.00024 0.00042 -0.00159
F7 0.00307 0.00078 -0.00024
F8 -0.00111 -0.00117 0.00134
F9 -0.00564 -0.00138 0.00126
F10 -0.00220 -0.00157 -0.00956
F11 0.00137 0.00006 0.00118
F12 -0.00041 0.00057 0.00170
F13 -0.00164 -0.00960 0.00738
F14 -0.00036 0.00060 -0.00106
F15 -0.00038 0.00165 0.00237
F16 -0.00202 0.00291 -0.00035
F17 0.03758 -0.07513 0.03897
F18 -0.00648 -0.00127 -0.00170
F19 0.00380 -0.00418 -0.00716
F20 -0.00026 0.00153 0.00088
F21 0.00208 -0.00173 -0.00734
F22 -0.00300 0.01648 -0.01970
F23 0.00495 -0.00067 0.00010
F24 0.00138 0.00431 0.00343
F25 0.00330 0.00749 0.00176
F26 -0.00231 -0.00070 0.00215
F27 -0.00082 0.00373 0.00564
F28 0.00348 0.00295 0.00391
F29 -0.00209 -0.00020 -0.00357
F30 0.00177 -0.00025 -0.00290
F31 0.00040 -0.00756 0.00031
F32 -0.00017 0.00260 0.00369
F33 -0.00274 -0.00137 0.00208
F34 -0.00069 0.00124 -0.00033
F35 0.01233 0.00039 -0.00360
F36 -0.00108 0.00046 -0.00197
Na1 -0.00013 -0.00101 -0.00134
Na2 -0.00059 -0.00329 -0.00107
Na3 -0.00056 -0.00045 -0.00038
Na4 -0.00336 0.00297 0.00352
Si1 -0.00504 -0.00336 0.01444
Mn1 -0.00268 -0.00239 0.00586
Se1 -0.00418 0.00503 -0.00529
Pt1 0.00242 0.00520 -0.00245
Pt2 -0.00048 -0.00976 -0.00287
Pb1 -0.00482 0.02297 -0.01559
Pb2 0.00315 -0.00032 0.00506
Pb3 -0.00276 0.00682 0.00094
Pb4 -0.02087 0.02316 -0.01099

F17 moved by 0.00403 -0.01445 -0.00001
C1 0.00498 0.00053 0.00816
F1 0.00590 -0.00605 -0.00060
F2 -0.00914 -0.00039 0.00269
F3 0.00040 0.00320 -0.00250
F4 -0.00126 -0.00013 0.00084
F5 -0.00628 -0.01440 0.00329
F6 0.00031 -0.00216 0.00191
F7 0.00245 0.00047 0.00039
F8 -0.00100 0.00047 -0.00197
F9 0.00068 0.00021 0.00003
F10 -0.00223 -0.00493 -0.00845
F11 -0.00060 0.00005 -0.00067
F12 -0.00140 -0.00617 -0.00052
F13 -0.00129 -0.00780 0.00890
F14 -0.00091 0.00011 0.00170
F15 -0.00087 -0.00073 -0.00307
F16 0.00007 -0.00020 0.00032
F17 -0.03887 0.07738 -0.04073
F18 0.00304 0.00414 -0.00093
F19 -0.00252 -0.00012 0.00310
F20 -0.00111 0.00242 -0.00078
F21 -0.00449 -0.00044 0.00778
F22 0.00562 0.00107 0.00582
F23 -0.00316 -0.00192 0.00161
F24 0.00461 -0.00510 -0.00348
F25 -0.00152 -0.00551 -0.00218
F26 0.00455 0.00646 -0.00275
F27 -0.00013 -0.00095 -0.00413
F28 -0.00139 -0.00069 -0.00361
F29 0.00584 0.00338 0.01602
F30 -0.00107 -0.00239 0.00008
F31 0.00363 0.00909 0.00043
F32 -0.00076 -0.00126 -0.00067
F33 -0.00077 -0.00156 0.00132
F34 -0.00047 0.00110 -0.00006
F35 0.01350 -0.00091 -0.00016
F36 -0.00171 -0.00257 -0.00364
Na1 -0.00088 -0.00036 0.00090
Na2 -0.00051 0.00284 0.00078
Na3 0.00016 -0.00035 0.00030
Na4 -0.00464 0.00345 -0.00198
Si1 -0.00663 0.00461 -0.00854
Mn1 0.00043 -0.00159 -0.00417
Se1 0.00696 -0.00592 0.00615
Pt1 -0.00277 -0.00610 0.00176
Pt2 -0.00178 0.01339 0.00658
Pb1 0.00332 -0.02392 0.01140
Pb2 0.00608 0.00363 -0.00604
Pb3 0.00819 -0.00572 -0.00348
Pb4 0.01929 -0.02783 0.01285

F17 moved by -0.00372 -0.00651 0.01299
C1 0.00446 -0.00496 -0.00189
F1 0.00452 -0.00385 -0.00073
F2 -0.01033 -0.00055 0.00430
F3 -0.00012 0.00271 -0.00336
F4 -0.00103 0.00091 0.00091
F5 -0.00204 -0.01172 -0.00038
F6 0.00196 -0.00601 0.00439
F7 0.00233 0.00042 0.00073
F8 -0.00122 -0.00022 0.00039
F9 0.00100 -0.00091 -0.00110
F10 -0.00240 -0.00488 -0.00748
F11 0.00120 0.00054 0.00059
F12 -0.00261 -0.00751 -0.00185
F13 -0.00169 -0.00831 0.00959
F14 -0.00106 0.00053 0.00167
F15 -0.00087 0.00239 0.00137
F16 -0.00026 0.00026 -0.00017
F17 -0.01640 0.05533 -0.06496
F18 -0.00114 0.00474 -0.00406
F19 -0.00250 -0.00020 0.00354
F20 -0.00064 0.00293 0.00095
F21 -0.00156 -0.00640 0.01471
F22 0.00596 -0.00013 0.00842
F23 -0.00453 -0.00273 0.00244
F24 0.00405 -0.00452 -0.00332
F25 -0.00196 -0.00541 -0.00463
F26 -0.00114 0.00652 -0.00129
F27 -0.00100 0.00356 0.00254
F28 0.00173 0.00384 0.00090
F29 0.00134 0.00243 0.01581
F30 -0.00036 -0.00225 0.00000
F31 0.00363 0.00811 0.00072
F32 -0.00105 -0.00135 -0.00029
F33 -0.00040 -0.00192 0.00153
F34 -0.00019 0.00041 0.00105
F35 0.01399 -0.00112 0.00029
F36 -0.00145 0.00030 -0.00219
Na1 -0.00019 -0.00098 -0.00010
Na2 -0.00066 0.00240 0.00141
Na3 -0.00039 -0.00074 0.00042
Na4 -0.00449 0.00297 -0.00238
Si1 -0.00532 0.00680 -0.01114
Mn1 -0.00086 -0.00062 -0.00638
Se1 -0.00084 -0.00863 0.00243
Pt1 0.00218 -0.00467 0.00298
Pt2 -0.00049 0.01198 0.00582
Pb1 0.00345 -0.02934 0.02866
Pb2 0.00541 0.00480 -0.00945
Pb3 0.01244 0.00577 -0.00525
Pb4 0.00140 -0.01089 0.01381

F17 moved by 0.00372 0.00651 -0.01299
C1 0.00320 0.00243 0.00468
F1 0.00032 0.00426 0.00136
F2 -0.00763 0.00034 -0.00399
F3 -0.00053 -0.00215 0.00244
F4 -0.00077 -0.00257 0.00184
F5 0.00256 0.01116 -0.00027
F6 -0.00184 0.00418 -0.00403
F7 0.00319 0.00082 -0.00058
F8 -0.00089 -0.00046 -0.00106
F9 -0.00603 -0.00026 0.00243
F10 -0.00203 -0.00160 -0.01054
F11 -0.00042 -0.00043 -0.00008
F12 0.00077 0.00188 0.00300
F13 -0.00124 -0.00908 0.00668
F14 -0.00019 0.00018 -0.00105
F15 -0.00039 -0.00145 -0.00212
F16 -0.00170 0.00246 0.00014
F17 0.01724 -0.05606 0.06519
F18 -0.00223 -0.00185 0.00150
F19 0.00377 -0.00411 -0.00757
F20 -0.00072 0.00101 -0.00084
F21 -0.00076 0.00397 -0.01384
F22 -0.00338 0.01772 -0.02245
F23 0.00639 0.00019 -0.00076
F24 0.00193 0.00375 0.00331
F25 0.00375 0.00736 0.00430
F26 0.00340 -0.00082 0.00070
F27 0.00007 -0.00082 -0.00116
F28 0.00038 -0.00156 -0.00052
F29 0.00223 0.00072 -0.00346
F30 0.00109 -0.00039 -0.00283
F31 0.00042 -0.00659 0.00002
F32 0.00012 0.00271 0.00336
F33 -0.00311 -0.00102 0.00189
F34 -0.00096 0.00190 -0.00143
F35 0.01184 0.00062 -0.00406
F36 -0.00134 -0.00241 -0.00344
Na1 -0.00082 -0.00039 -0.00035
Na2 -0.00045 -0.00288 -0.00171
Na3 -0.00001 -0.00006 -0.00049
Na4 -0.00351 0.00345 0.00395
Si1 -0.00632 -0.00560 0.01715
Mn1 -0.00144 -0.00333 0.00808
Se1 0.00357 0.00776 -0.00160
Pt1 -0.00254 0.00384 -0.00372
Pt2 -0.00169 -0.00840 -0.00220
Pb1 -0.00565 0.02985 -0.03416
Pb2 0.00380 -0.00148 0.00844
Pb3 -0.00707 -0.00460 0.00279
Pb4 -0.00450 0.00760 -0.01291

F18 moved by 0.01500 0.00001 -0.00001
C1 0.00287 -0.00147 0.00094
F1 0.00260 -0.00017 -0.00041
F2 -0.00849 0.00007 0.00150
F3 0.00137 0.00025 -0.00282
F4 -0.00055 -0.00563 0.00177
F5 0.00115 -0.00029 0.00027
F6 0.00108 -0.00351 0.00174
F7 0.00318 0.00058 -0.00019
F8 -0.00095 -0.00043 -0.00021
F9 -0.00945 0.00092 -0.00076
F10 -0.00226 -0.00307 -0.00901
F11 -0.00317 0.00019 -0.00023
F12 -0.00126 -0.00251 0.00000
F13 -0.00175 -0.00833 0.00773
F14 -0.00061 0.00003 -0.00018
F15 -0.00020 0.00046 -0.00042
F16 -0.00043 0.00002 -0.00047
F17 0.01594 -0.00027 0.00392
F18 -0.23350 0.11098 -0.02550
F19 0.00220 -0.00219 -0.00242
F20 -0.00042 0.00104 -0.00156
F21 0.00000 -0.00137 0.00179
F22 -0.00004 0.00921 -0.00788
F23 0.03550 -0.02301 0.01356
F24 0.00369 -0.00073 -0.00001
F25 0.00143 0.00210 0.00139
F26 0.00271 0.00425 -0.00082
F27 0.00000 0.00146 0.00103
F28 0.00421 0.00155 0.00062
F29 0.00069 0.00181 0.00704
F30 0.00105 -0.00069 -0.00077
F31 0.00432 -0.00026 -0.00709
F32 0.00052 -0.00117 0.00133
F33 -0.00470 -0.00073 0.00497
F34 -0.00015 0.00091 0.00037
F35 0.01178 -0.00037 -0.00167
F36 -0.00128 -0.00093 -0.00276
Na1 -0.00086 -0.00122 -0.00089
Na2 -0.00035 0.00105 -0.00004
Na3 -0.00015 0.00019 0.00145
Na4 -0.00344 0.00298 0.00118
Si1 -0.00480 -0.00079 0.00292
Mn1 -0.00317 -0.00143 -0.00001
Se1 0.00259 0.00460 0.00063
Pt1 0.19866 -0.08779 0.02120
Pt2 -0.00333 0.00402 0.00321
Pb1 -0.01295 -0.00808 -0.00262
Pb2 0.00407 0.00450 -0.00658
Pb3 0.00301 0.00419 -0.00612
Pb4 -0.00651 -0.00110 0.00087

F18 moved by -0.01500 -0.00001 0.00001
C1 0.00485 -0.00108 0.00174
F1 0.00227 0.00053 0.00105
F2 -0.00946 -0.00030 -0.00122
F3 -0.00192 0.00030 0.00190
F4 -0.00125 0.00394 0.00099
F5 -0.00069 -0.00005 -0.00083
F6 -0.00100 0.00178 -0.00143
F7 0.00235 0.00067 0.00034
F8 -0.00118 -0.00026 -0.00042
F9 0.00476 -0.00237 0.00212
F10 -0.00217 -0.00344 -0.00900
F11 0.00387 -0.00007 0.00072
F12 -0.00055 -0.00306 0.00118
F13 -0.00118 -0.00907 0.00854
F14 -0.00065 0.00069 0.00080
F15 -0.00109 0.00047 -0.00030
F16 -0.00152 0.00272 0.00045
F17 -0.01505 0.00100 -0.00560
F18 0.24463 -0.11833 0.02626
F19 -0.00092 -0.00213 -0.00167
F20 -0.00095 0.00290 0.00165
F21 -0.00245 -0.00087 -0.00138
F22 0.00266 0.00831 -0.00599
F23 -0.03440 0.02113 -0.01218
F24 0.00230 -0.00006 -0.00003
F25 0.00034 -0.00011 -0.00172
F26 -0.00044 0.00150 0.00023
F27 -0.00092 0.00126 0.00037
F28 -0.00216 0.00072 -0.00027
F29 0.00298 0.00135 0.00535
F30 -0.00033 -0.00195 -0.00206
F31 -0.00034 0.00181 0.00768
F32 -0.00145 0.00256 0.00171
F33 0.00134 -0.00232 -0.00157
F34 -0.00101 0.00143 -0.00076
F35 0.01407 -0.00015 -0.00209
F36 -0.00152 -0.00116 -0.00285
Na1 -0.00016 -0.00014 0.00044
Na2 -0.00075 -0.00152 -0.00025
Na3 -0.00028 -0.00100 -0.00154
Na4 -0.00457 0.00342 0.00036
Si1 -0.00687 0.00208 0.00303
Mn1 0.00090 -0.00256 0.00175
Se1 0.00033 -0.00547 0.00025
Pt1 -0.21457 0.09659 -0.02498
Pt2 0.00110 -0.00051 0.00041
Pb1 0.01236 0.00621 0.00002
Pb2 0.00512 -0.00121 0.00568
Pb3 0.00272 -0.00292 0.00344
Pb4 0.00269 -0.00145 -0.00032

F18 moved by -0.00403 0.01445 0.00001
C1 0.00394 -0.00080 -0.00009
F1 0.00240 0.00062 0.00103
F2 -0.00863 -0.00020 -0.00297
F3 0.00053 -0.00172 0.00221
F4 -0.00145 0.00556 0.00079
F5 -0.00129 0.00023 -0.00011
F6 -0.00143 0.00395 -0.00280
F7 0.00238 0.00063 0.00020
F8 -0.00114 -0.00060 0.00024
F9 -0.01116 0.00838 -0.00054
F10 -0.00210 -0.00287 -0.00935
F11 0.00295 0.00071 0.00141
F12 0.00144 0.00170 0.00041
F13 -0.00110 -0.00907 0.00827
F14 -0.00063 0.00058 0.00047
F15 -0.00087 0.00041 -0.00007
F16 -0.00171 0.00292 0.00039
F17 -0.00699 -0.00292 -0.00121
F18 0.17831 -0.14905 0.03160
F19 0.00111 -0.00338 -0.00506
F20 -0.00134 0.00288 0.00274
F21 -0.00564 -0.00125 -0.00289
F22 0.00131 0.01001 -0.00876
F23 -0.02819 -0.00171 -0.00757
F24 0.00234 0.00022 -0.00016
F25 0.00156 0.00342 0.00059
F26 0.00351 -0.00501 0.00028
F27 -0.00030 0.00108 0.00104
F28 -0.00463 0.00021 -0.00009
F29 0.00345 0.00152 0.00450
F30 -0.00013 -0.00170 -0.00214
F31 -0.00052 -0.00362 0.00471
F32 -0.00076 0.00282 0.00191
F33 -0.00019 -0.00134 -0.00006
F34 -0.00096 0.00136 -0.00064
F35 0.01365 0.00017 -0.00243
F36 -0.00138 -0.00102 -0.00260
Na1 -0.00067 -0.00068 0.00002
Na2 -0.00048 -0.00237 -0.00033
Na3 -0.00012 -0.00075 -0.00155
Na4 -0.00436 0.00353 0.00093
Si1 -0.00747 0.00000 0.00564
Mn1 0.00087 -0.00215 0.00381
Se1 0.00427 -0.00151 -0.00057
Pt1 -0.14792 0.13799 -0.02474
Pt2 -0.00203 -0.00463 0.00016
Pb1 0.01021 0.01098 -0.00366
Pb2 0.00458 -0.00188 0.00646
Pb3 0.00606 -0.00162 0.00136
Pb4 0.00059 -0.00019 -0.00077

F18 moved by 0.00403 -0.01445 -0.00001
C1 0.00377 -0.00176 0.00281
F1 0.00247 -0.00025 -0.00040
F2 -0.00933 -0.00003 0.00333
F3 -0.00101 0.00224 -0.00316
F4 -0.00034 -0.00736 0.00198
F5 0.00178 -0.00056 -0.00045
F6 0.00153 -0.00577 0.00315
F7 0.00314 0.00062 -0.00005
F8 -0.00098 -0.00009 -0.00088
F9 0.00581 -0.00894 0.00178
F10 -0.00234 -0.00365 -0.00865
F11 -0.00227 -0.00060 -0.00093
F12 -0.00333 -0.00745 0.00079
F13 -0.00183 -0.00833 0.00801
F14 -0.00063 0.00014 0.00017
F15 -0.00042 0.00052 -0.00066
F16 -0.00025 -0.00020 -0.00041
F17 0.00725 0.00380 -0.00075
F18 -0.17093 0.14656 -0.03191
F19 0.00015 -0.00090 0.00106
F20 -0.00001 0.00105 -0.00274
F21 0.00330 -0.00099 0.00335
F22 0.00134 0.00748 -0.00505
F23 0.02915 -0.00096 0.00906
F24 0.00366 -0.00101 0.00012
F25 0.00019 -0.00152 -0.00098
F26 -0.00114 0.01068 -0.00086
F27 -0.00062 0.00165 0.00036
F28 0.00684 0.00210 0.00045
F29 0.00019 0.00163 0.00791
F30 0.00085 -0.00094 -0.00068
F31 0.00451 0.00534 -0.00395
F32 -0.00018 -0.00149 0.00113
F33 -0.00323 -0.00161 0.00347
F34 -0.00020 0.00098 0.00026
F35 0.01220 -0.00070 -0.00133
F36 -0.00141 -0.00107 -0.00302
Na1 -0.00034 -0.00068 -0.00047
Na2 -0.00064 0.00192 0.00002
Na3 -0.00030 -0.00005 0.00148
Na4 -0.00364 0.00287 0.00061
Si1 -0.00417 0.00133 0.00024
Mn1 -0.00315 -0.00185 -0.00215
Se1 -0.00142 0.00050 0.00140
Pt1 0.13717 -0.13376 0.02204
Pt2 -0.00013 0.00828 0.00351
Pb1 -0.01097 -0.01305 0.00107
Pb2 0.00464 0.00522 -0.00744
Pb3 -0.00046 0.00291 -0.00404
Pb4 -0.00440 -0.00245 0.00136

F18 moved by -0.00372 -0.00651 0.01299
C1 0.00281 -0.00263 0.00069
F1 0.00243 -0.00027 -0.00024
F2 -0.00997 0.00014 0.00415
F3 -0.00874 0.00587 -0.00397
F4 -0.00108 0.00039 0.00135
F5 0.00276 -0.00161 -0.00268
F6 0.00227 -0.00892 0.00521
F7 0.00212 0.00016 0.00061
F8 -0.00092 -0.00012 -0.00020
F9 0.00275 -0.00428 0.00013
F10 -0.00248 -0.00334 -0.00810
F11 0.00070 0.00046 0.00029
F12 -0.00289 -0.00669 -0.00009
F13 -0.00192 -0.00835 0.00860
F14 -0.00066 0.00032 0.00054
F15 -0.00042 0.00065 -0.00037
F16 -0.00085 0.00082 -0.00035
F17 0.00201 0.00304 -0.00373
F18 -0.01517 0.04833 -0.06792
F19 -0.00072 -0.00112 0.00139
F20 -0.00076 0.00278 0.00035
F21 0.00521 -0.00047 0.00373
F22 0.00184 0.00700 -0.00435
F23 0.00749 0.00344 -0.01294
F24 0.00319 -0.00087 -0.00030
F25 0.00015 -0.00231 -0.00229
F26 -0.00008 0.00628 -0.00055
F27 0.00004 0.00174 0.00105
F28 0.00073 0.00153 -0.00011
F29 -0.00021 0.00162 0.00837
F30 0.00061 -0.00137 -0.00075
F31 -0.00470 0.00796 0.01169
F32 -0.00058 -0.00027 0.00110
F33 0.00277 -0.00397 -0.00037
F34 0.00015 0.00013 0.00095
F35 0.01274 -0.00036 -0.00105
F36 -0.00124 -0.00046 -0.00258
Na1 -0.00044 -0.00079 -0.00040
Na2 -0.00061 0.00075 0.00062
Na3 -0.00001 -0.00067 0.00020
Na4 -0.00385 0.00376 -0.00072
Si1 -0.00363 0.00144 -0.00174
Mn1 -0.00304 0.00014 -0.00386
Se1 0.00118 -0.00680 0.00352
Pt1 0.01163 -0.04632 0.05290
Pt2 0.00075 0.00637 0.00328
Pb1 -0.00162 -0.00543 0.00543
Pb2 0.00411 0.00351 -0.00551
Pb3 -0.00142 0.00040 0.00665
Pb4 -0.00260 -0.00179 0.00238

F18 moved by 0.00372 0.00651 -0.01299
C1 0.00488 0.00007 0.00200
F1 0.00244 0.00063 0.00085
F2 -0.00800 -0.00036 -0.00377
F3 0.00783 -0.00512 0.00312
F4 -0.00072 -0.00204 0.00140
F5 -0.00223 0.00124 0.00205
F6 -0.00214 0.00699 -0.00478
F7 0.00341 0.00107 -0.00047
F8 -0.00120 -0.00057 -0.00044
F9 -0.00779 0.00322 0.00123
F10 -0.00196 -0.00317 -0.00990
F11 0.00004 -0.00035 0.00022
F12 0.00101 0.00099 0.00126
F13 -0.00101 -0.00906 0.00769
F14 -0.00060 0.00040 0.00008
F15 -0.00087 0.00029 -0.00035
F16 -0.00110 0.00189 0.00031
F17 -0.00175 -0.00222 0.00173
F18 0.01042 -0.04483 0.06452
F19 0.00199 -0.00316 -0.00540
F20 -0.00061 0.00116 -0.00023
F21 -0.00745 -0.00174 -0.00322
F22 0.00080 0.01049 -0.00946
F23 -0.00554 -0.00610 0.01483
F24 0.00281 0.00007 0.00026
F25 0.00161 0.00424 0.00193
F26 0.00233 -0.00051 -0.00009
F27 -0.00096 0.00099 0.00036
F28 0.00133 0.00073 0.00046
F29 0.00384 0.00154 0.00405
F30 0.00012 -0.00126 -0.00206
F31 0.00903 -0.00654 -0.01137
F32 -0.00034 0.00159 0.00193
F33 -0.00646 0.00114 0.00372
F34 -0.00129 0.00217 -0.00131
F35 0.01310 -0.00017 -0.00270
F36 -0.00155 -0.00163 -0.00303
Na1 -0.00058 -0.00057 -0.00005
Na2 -0.00049 -0.00120 -0.00090
Na3 -0.00040 -0.00014 -0.00027
Na4 -0.00414 0.00265 0.00226
Si1 -0.00798 -0.00014 0.00760
Mn1 0.00071 -0.00409 0.00549
Se1 0.00168 0.00594 -0.00264
Pt1 -0.01123 0.04481 -0.05319
Pt2 -0.00295 -0.00272 0.00041
Pb1 0.00085 0.00360 -0.00813
Pb2 0.00511 -0.00017 0.00442
Pb3 0.00714 0.00058 -0.00868
Pb4 -0.00121 -0.00082 -0.00175

F19 moved by 0.01500 0.00001 -0.00001
C1 0.00302 -0.00099 0.00268
F1 0.00271 0.00028 0.00044
F2 -0.01003 -0.00219 0.00088
F3 -0.00052 0.00011 0.00019
F4 -0.00082 0.00170 0.00168
F5 -0.00004 0.00028 -0.00067
F6 -0.00406 0.00029 0.00779
F7 -0.00080 0.00802 0.00935
F8 -0.00094 0.00000 -0.00091
F9 -0.00094 -0.00088 0.00030
F10 -0.00198 -0.00415 -0.00880
F11 0.00157 0.00049 0.00077
F12 -0.00118 -0.00325 0.00057
F13 -0.00105 -0.00914 0.00830
F14 -0.00471 -0.00279 -0.00500
F15 -0.00023 0.00038 -0.00065
F16 -0.00148 0.00152 -0.00022
F17 -0.00134 0.00324 -0.00358
F18 -0.00021 0.00241 -0.00196
F19 -0.07309 0.01309 0.04124
F20 -0.00066 0.00267 0.00067
F21 -0.00174 -0.00096 -0.00215
F22 0.00580 0.00372 -0.00598
F23 -0.00016 -0.00088 0.00245
F24 0.00289 -0.00038 -0.00013
F25 -0.00015 -0.00170 -0.00168
F26 0.00115 0.00301 0.00002
F27 -0.00046 0.00120 0.00031
F28 0.00121 0.00183 0.00001
F29 0.00235 0.00099 0.00675
F30 0.01364 -0.00354 -0.01884
F31 0.00612 0.00648 -0.00241
F32 -0.00116 0.00079 0.00264
F33 0.00251 -0.00114 0.00441
F34 0.00119 -0.00699 -0.00461
F35 0.01854 -0.00042 -0.00270
F36 -0.00120 -0.00120 -0.00299
Na1 -0.00015 -0.00029 -0.00083
Na2 -0.00060 -0.00046 0.00099
Na3 0.00058 0.00001 -0.00004
Na4 -0.00858 0.00225 -0.00192
Si1 -0.00941 0.00625 0.00005
Mn1 0.05300 -0.01906 -0.03324
Se1 -0.00008 -0.00762 0.00111
Pt1 -0.00137 -0.00042 -0.00363
Pt2 -0.00010 0.00259 0.00132
Pb1 -0.00026 -0.00069 0.00689
Pb2 0.01124 0.00694 -0.00008
Pb3 0.00359 0.00077 -0.00076
Pb4 -0.00174 -0.00238 0.00195

F19 moved by -0.01500 -0.00001 0.00001
C1 0.00469 -0.00158 0.00001
F1 0.00216 0.00008 0.00018
F2 -0.00792 0.00197 -0.00058
F3 -0.00008 0.00045 -0.00113
F4 -0.00097 -0.00340 0.00107
F5 0.00051 -0.00064 0.00009
F6 0.00424 -0.00209 -0.00730
F7 0.00633 -0.00690 -0.00926
F8 -0.00118 -0.00068 0.00027
F9 -0.00404 -0.00027 0.00101
F10 -0.00245 -0.00235 -0.00921
F11 -0.00084 -0.00039 -0.00027
F12 -0.00066 -0.00238 0.00061
F13 -0.00188 -0.00826 0.00798
F14 0.00339 0.00351 0.00566
F15 -0.00106 0.00056 -0.00007
F16 -0.00046 0.00120 0.00020
F17 0.00163 -0.00250 0.00164
F18 -0.00332 0.00054 -0.00066
F19 0.07397 -0.01733 -0.04423
F20 -0.00070 0.00127 -0.00059
F21 -0.00063 -0.00127 0.00261
F22 -0.00330 0.01394 -0.00787
F23 0.00191 -0.00169 -0.00078
F24 0.00311 -0.00042 0.00010
F25 0.00194 0.00369 0.00133
F26 0.00111 0.00273 -0.00063
F27 -0.00046 0.00153 0.00110
F28 0.00090 0.00044 0.00033
F29 0.00131 0.00217 0.00564
F30 -0.01241 0.00088 0.01535
F31 -0.00221 -0.00505 0.00321
F32 0.00022 0.00056 0.00041
F33 -0.00587 -0.00176 -0.00096
F34 -0.00236 0.00915 0.00416
F35 0.00727 -0.00010 -0.00107
F36 -0.00160 -0.00089 -0.00262
Na1 -0.00086 -0.00108 0.00039
Na2 -0.00050 0.00000 -0.00132
Na3 -0.00101 -0.00085 -0.00006
Na4 0.00060 0.00418 0.00352
Si1 -0.00226 -0.00503 0.00591
Mn1 -0.05548 0.01478 0.03439
Se1 0.00286 0.00687 -0.00021
Pt1 0.00106 -0.00055 0.00297
Pt2 -0.00213 0.00101 0.00233
Pb1 -0.00092 -0.00145 -0.00943
Pb2 -0.00179 -0.00313 -0.00092
Pb3 0.00200 0.00059 -0.00197
Pb4 -0.00204 -0.00021 -0.00137

F19 moved by -0.00403 0.01445 0.00001
C1 0.00513 -0.00624 0.00254
F1 0.00215 0.00008 0.00205
F2 -0.01177 0.00392 -0.00252
F3 -0.00029 0.00055 0.00023
F4 -0.00058 0.00158 0.00190
F5 0.00016 -0.00172 -0.00019
F6 0.00324 -0.00986 -0.00641
F7 0.00804 0.00625 0.00725
F8 -0.00102 0.00132 -0.00178
F9 -0.00350 -0.00029 0.00179
F10 -0.00172 -0.00137 -0.00807
F11 -0.00014 0.00055 -0.00007
F12 -0.00067 -0.00267 0.00055
F13 -0.00115 -0.00545 0.00642
F14 -0.00328 0.00366 0.01650
F15 -0.00109 0.00125 -0.00028
F16 0.00050 0.00094 0.00138
F17 0.00133 -0.00220 0.00122
F18 -0.00220 -0.00003 -0.00064
F19 0.03425 -0.09574 -0.07217
F20 -0.00034 0.00246 -0.00059
F21 -0.00173 -0.00206 -0.00396
F22 -0.00189 0.01045 -0.00704
F23 0.00304 -0.00158 0.00445
F24 0.00322 -0.00080 0.00011
F25 0.00125 0.00259 0.00094
F26 0.00056 0.00223 -0.00150
F27 -0.00097 0.00208 0.00040
F28 0.00254 0.00185 -0.00056
F29 0.00194 0.00080 0.00393
F30 -0.00366 -0.01074 -0.00239
F31 0.00320 0.00020 -0.00124
F32 -0.00116 0.00172 0.00397
F33 -0.00219 -0.00382 0.00187
F34 -0.00937 0.01527 0.00772
F35 0.02280 0.00209 -0.00515
F36 -0.00177 0.00098 -0.00254
Na1 -0.00013 -0.00326 0.00144
Na2 -0.00069 0.00037 -0.00367
Na3 -0.00192 -0.00372 -0.00133
Na4 -0.00394 0.00601 0.00204
Si1 -0.00665 -0.00403 0.00641
Mn1 -0.02634 0.06838 0.04661
Se1 -0.00029 -0.00316 0.00199
Pt1 -0.00066 0.00227 -0.00104
Pt2 -0.00210 0.00116 -0.00166
Pb1 0.00075 0.00339 -0.00691
Pb2 -0.00190 0.01031 0.00708
Pb3 0.00297 0.00318 -0.00035
Pb4 -0.00208 0.00070 0.00121

F19 moved by 0.00403 -0.01445 -0.00001
C1 0.00256 0.00367 0.00018
F1 0.00272 0.00028 -0.00142
F2 -0.00627 -0.00399 0.00276
F3 -0.00031 0.00002 -0.00120
F4 -0.00121 -0.00321 0.00086
F5 0.00032 0.00137 -0.00040
F6 -0.00318 0.00807 0.00695
F7 -0.00265 -0.00508 -0.00726
F8 -0.00110 -0.00200 0.00113
F9 -0.00146 -0.00088 -0.00050
F10 -0.00271 -0.00514 -0.00992
F11 0.00090 -0.00043 0.00058
F12 -0.00117 -0.00296 0.00062
F13 -0.00178 -0.01194 0.00985
F14 0.00207 -0.00295 -0.01614
F15 -0.00020 -0.00032 -0.00045
F16 -0.00245 0.00179 -0.00141
F17 -0.00106 0.00297 -0.00318
F18 -0.00131 0.00298 -0.00200
F19 -0.03461 0.09327 0.07268
F20 -0.00103 0.00150 0.00070
F21 -0.00065 -0.00019 0.00438
F22 0.00445 0.00707 -0.00679
F23 -0.00126 -0.00103 -0.00276
F24 0.00277 0.00000 -0.00015
F25 0.00051 -0.00066 -0.00133
F26 0.00170 0.00351 0.00090
F27 0.00005 0.00065 0.00100
F28 -0.00044 0.00044 0.00090
F29 0.00171 0.00233 0.00844
F30 0.00426 0.00819 -0.00027
F31 0.00089 0.00146 0.00193
F32 0.00022 -0.00038 -0.00092
F33 -0.00134 0.00086 0.00151
F34 0.00868 -0.01360 -0.00844
F35 0.00318 -0.00258 0.00134
F36 -0.00102 -0.00306 -0.00307
Na1 -0.00088 0.00190 -0.00190
Na2 -0.00042 -0.00084 0.00336
Na3 0.00151 0.00291 0.00126
Na4 -0.00411 0.00040 -0.00052
Si1 -0.00499 0.00535 -0.00050
Mn1 0.02528 -0.07438 -0.04904
Se1 0.00308 0.00221 -0.00108
Pt1 0.00033 -0.00322 0.00045
Pt2 -0.00010 0.00244 0.00530
Pb1 -0.00193 -0.00543 0.00449
Pb2 0.01140 -0.00643 -0.00801
Pb3 0.00262 -0.00182 -0.00233
Pb4 -0.00171 -0.00330 -0.00061

F19 moved by -0.00372 -0.00651 0.01299
C1 0.00503 -0.00248 0.00040
F1 0.00240 0.00016 0.00131
F2 -0.00730 -0.00139 -0.00021
F3 -0.00024 0.00018 0.00065
F4 -0.00096 -0.00356 0.00117
F5 -0.00058 -0.00140 0.00093
F6 0.00416 -0.00221 0.02277
F7 0.00656 0.00084 -0.00450
F8 -0.00118 -0.00042 -0.00008
F9 -0.00413 0.00103 0.00177
F10 -0.00226 -0.00299 -0.00993
F11 -0.00089 -0.00058 -0.00053
F12 -0.00012 -0.00207 0.00109
F13 -0.00143 -0.00857 0.00804
F14 -0.00177 0.00924 0.00770
F15 -0.00117 0.00072 -0.00001
F16 0.00014 0.00148 0.00108
F17 0.00172 -0.00371 0.00292
F18 -0.00246 -0.00105 0.00050
F19 0.04825 -0.01850 -0.13408
F20 -0.00062 0.00111 -0.00135
F21 -0.00140 -0.00160 0.00122
F22 0.00027 0.01132 -0.00952
F23 0.00470 0.00140 0.00646
F24 0.00324 -0.00072 0.00030
F25 0.00248 0.00525 0.00224
F26 0.00201 0.00186 0.00146
F27 -0.00072 0.00169 0.00102
F28 -0.00045 -0.00049 0.00048
F29 0.00196 0.00169 0.00607
F30 -0.01414 0.00023 0.00949
F31 -0.00202 -0.00453 0.00165
F32 0.00005 0.00104 0.00098
F33 -0.00122 -0.00014 0.00079
F34 0.00176 0.00010 -0.00882
F35 0.00896 -0.00039 -0.00120
F36 -0.00160 -0.00046 -0.00266
Na1 -0.00103 0.00012 0.00079
Na2 -0.00039 -0.00028 -0.00306
Na3 -0.00156 -0.00229 -0.00092
Na4 -0.00329 0.00329 0.00333
Si1 -0.00549 -0.00210 0.00651
Mn1 -0.03645 0.01529 0.10014
Se1 0.00420 0.00781 0.00064
Pt1 -0.00405 -0.00031 -0.00303
Pt2 -0.00307 -0.00016 0.00052
Pb1 0.00368 -0.00304 -0.01100
Pb2 -0.00064 -0.00747 0.00615
Pb3 0.00230 0.00534 -0.00638
Pb4 -0.00134 0.00154 -0.00331

F19 moved by 0.00372 0.00651 -0.01299
C1 0.00267 -0.00007 0.00224
F1 0.00248 0.00021 -0.00069
F2 -0.01065 0.00117 0.00055
F3 -0.00035 0.00038 -0.00161
F4 -0.00083 0.00186 0.00158
F5 0.00106 0.00106 -0.00151
F6 -0.00431 0.00040 -0.02327
F7 -0.00109 0.00052 0.00480
F8 -0.00094 -0.00028 -0.00054
F9 -0.00087 -0.00217 -0.00047
F10 -0.00218 -0.00354 -0.00810
F11 0.00163 0.00068 0.00102
F12 -0.00171 -0.00354 0.00009
F13 -0.00150 -0.00885 0.00826
F14 0.00056 -0.00874 -0.00723
F15 -0.00012 0.00021 -0.00071
F16 -0.00209 0.00125 -0.00110
F17 -0.00144 0.00445 -0.00485
F18 -0.00107 0.00397 -0.00312
F19 -0.04893 0.01706 0.13488
F20 -0.00075 0.00282 0.00143
F21 -0.00097 -0.00064 -0.00070
F22 0.00241 0.00618 -0.00435
F23 -0.00285 -0.00389 -0.00466
F24 0.00276 -0.00008 -0.00034
F25 -0.00067 -0.00324 -0.00258
F26 0.00027 0.00386 -0.00203
F27 -0.00019 0.00104 0.00041
F28 0.00252 0.00273 -0.00014
F29 0.00170 0.00147 0.00636
F30 0.01542 -0.00296 -0.01262
F31 0.00597 0.00605 -0.00092
F32 -0.00098 0.00031 0.00204
F33 -0.00233 -0.00277 0.00254
F34 -0.00294 0.00235 0.00860
F35 0.01681 -0.00015 -0.00255
F36 -0.00119 -0.00163 -0.00294
Na1 0.00001 -0.00146 -0.00121
Na2 -0.00072 -0.00020 0.00276
Na3 0.00115 0.00147 0.00081
Na4 -0.00477 0.00309 -0.00180
Si1 -0.00617 0.00344 -0.00062
Mn1 0.03560 -0.02250 -0.10255
Se1 -0.00135 -0.00857 0.00029
Pt1 0.00366 -0.00066 0.00243
Pt2 0.00085 0.00374 0.00316
Pb1 -0.00484 0.00087 0.00855
Pb2 0.01030 0.01132 -0.00708
Pb3 0.00329 -0.00404 0.00362
Pb4 -0.00245 -0.00413 0.00384

F20 moved by 0.01500 0.00001 -0.00001
C1 0.00651 -0.00113 -0.00171
F1 0.00251 0.00005 -0.00004
F2 -0.00838 -0.00027 -0.00003
F3 -0.00020 0.00027 -0.00082
F4 -0.00763 0.00128 -0.00125
F5 -0.00031 -0.00025 -0.00044
F6 0.00005 -0.00043 -0.00012
F7 0.00633 0.00676 -0.00420
F8 0.00286 0.00070 0.00393
F9 -0.00246 -0.00053 0.00065
F10 -0.00109 -0.00449 -0.00906
F11 0.03517 -0.00920 -0.03262
F12 -0.00067 -0.00243 -0.00027
F13 -0.00076 -0.00942 0.00753
F14 -0.00037 0.00032 -0.00001
F15 -0.00195 0.00066 -0.00002
F16 -0.00088 0.00141 -0.00019
F17 -0.00012 0.00076 -0.00083
F18 -0.00148 0.00085 -0.00165
F19 0.00065 -0.00178 -0.00174
F20 -0.10961 0.01512 0.06531
F21 -0.00149 -0.00107 0.00022
F22 0.00145 0.00809 -0.00673
F23 0.00100 -0.00134 0.00093
F24 0.00362 -0.00071 0.00014
F25 0.00105 0.00111 -0.00027
F26 0.00206 0.00284 -0.00059
F27 -0.00039 0.00137 0.00146
F28 0.00829 0.01358 0.03553
F29 0.00202 0.00123 0.00588
F30 0.00111 -0.00071 -0.00125
F31 -0.00268 -0.00379 -0.00174
F32 -0.00024 0.00120 0.00113
F33 -0.00164 -0.00167 0.00163
F34 0.00033 0.00084 0.00017
F35 0.01265 -0.00245 -0.00226
F36 -0.00107 -0.00105 -0.00176
Na1 -0.00547 -0.00092 -0.00060
Na2 -0.00030 -0.00024 0.00010
Na3 -0.00043 -0.00045 0.00100
Na4 -0.00355 0.00343 0.00045
Si1 -0.00744 0.00328 0.00393
Mn1 -0.00397 -0.00349 0.00069
Se1 0.07361 -0.01817 -0.06028
Pt1 -0.00093 0.00005 0.00010
Pt2 -0.00213 0.00118 0.00280
Pb1 0.00028 -0.00101 -0.00105
Pb2 0.00531 0.00109 -0.00134
Pb3 0.00301 0.00060 -0.00032
Pb4 -0.00233 -0.00128 -0.00043

F20 moved by -0.01500 -0.00001 0.00001
C1 0.00120 -0.00144 0.00435
F1 0.00236 0.00032 0.00065
F2 -0.00957 0.00003 0.00035
F3 -0.00040 0.00029 -0.00015
F4 0.00590 -0.00281 0.00376
F5 0.00078 -0.00011 -0.00018
F6 0.00005 -0.00136 0.00046
F7 -0.00077 -0.00538 0.00426
F8 -0.00517 -0.00147 -0.00471
F9 -0.00250 -0.00062 0.00064
F10 -0.00331 -0.00207 -0.00894
F11 -0.03630 0.00969 0.03445
F12 -0.00115 -0.00320 0.00144
F13 -0.00214 -0.00802 0.00874
F14 -0.00089 0.00041 0.00065
F15 0.00063 0.00027 -0.00071
F16 -0.00107 0.00133 0.00015
F17 0.00038 0.00002 -0.00115
F18 -0.00201 0.00209 -0.00100
F19 0.00061 -0.00250 -0.00227
F20 0.10875 -0.01166 -0.06618
F21 -0.00088 -0.00117 0.00023
F22 0.00120 0.00940 -0.00710
F23 0.00076 -0.00123 0.00076
F24 0.00237 -0.00009 -0.00018
F25 0.00072 0.00083 -0.00012
F26 0.00020 0.00291 0.00000
F27 -0.00053 0.00136 -0.00006
F28 -0.00583 -0.01097 -0.03436
F29 0.00164 0.00191 0.00651
F30 -0.00038 -0.00191 -0.00157
F31 0.00679 0.00517 0.00240
F32 -0.00069 0.00013 0.00191
F33 -0.00185 -0.00126 0.00175
F34 -0.00149 0.00151 -0.00057
F35 0.01318 0.00189 -0.00149
F36 -0.00174 -0.00102 -0.00387
Na1 0.00446 -0.00044 0.00013
Na2 -0.00079 -0.00024 -0.00037
Na3 0.00000 -0.00037 -0.00105
Na4 -0.00446 0.00297 0.00108
Si1 -0.00425 -0.00189 0.00198
Mn1 0.00167 -0.00055 0.00099
Se1 -0.06975 0.01717 0.06062
Pt1 0.00053 -0.00104 -0.00075
Pt2 -0.00008 0.00242 0.00087
Pb1 -0.00138 -0.00110 -0.00141
Pb2 0.00394 0.00222 0.00032
Pb3 0.00258 0.00072 -0.00233
Pb4 -0.00144 -0.00131 0.00102

F20 moved by -0.00403 0.01445 0.00001
C1 0.00121 0.00141 -0.00096
F1 0.00248 0.00008 0.00023
F2 -0.00924 0.00040 0.00050
F3 -0.00043 0.00035 0.00018
F4 0.00595 0.00320 -0.03445
F5 0.00046 -0.00054 0.00030
F6 0.00008 -0.00093 0.00024
F7 0.00623 0.00323 -0.00392
F8 0.00040 -0.00119 0.00113
F9 -0.00256 0.00021 0.00074
F10 -0.00359 -0.00204 -0.00913
F11 -0.01375 -0.00387 0.01017
F12 -0.00105 -0.00329 0.00103
F13 -0.00238 -0.00792 0.00891
F14 -0.00056 0.00013 0.00008
F15 0.00049 0.00023 0.00048
F16 -0.00060 0.00132 -0.00002
F17 0.00049 -0.00009 -0.00006
F18 -0.00272 0.00230 -0.00024
F19 0.00130 -0.00158 -0.00251
F20 0.04176 -0.10785 -0.09003
F21 -0.00091 -0.00078 0.00104
F22 0.00083 0.01086 -0.00784
F23 0.00115 -0.00094 0.00060
F24 0.00301 -0.00066 0.00004
F25 0.00103 0.00186 0.00062
F26 0.00106 0.00317 0.00002
F27 0.00014 0.00121 0.00145
F28 0.00587 -0.00469 -0.00022
F29 0.00141 0.00242 0.00706
F30 0.00037 -0.00087 -0.00127
F31 -0.00119 0.03477 0.02296
F32 -0.00008 0.00058 0.00115
F33 -0.00250 -0.00068 0.00162
F34 -0.00084 0.00095 -0.00047
F35 0.01077 0.00648 -0.00013
F36 -0.00172 -0.00195 -0.00350
Na1 0.00123 0.00036 0.00072
Na2 -0.00009 -0.00048 0.00089
Na3 0.00046 0.00003 -0.00157
Na4 -0.00395 0.00245 0.00254
Si1 -0.00201 -0.00389 0.00200
Mn1 -0.00136 -0.00154 0.00120
Se1 -0.03582 0.07556 0.09647
Pt1 0.00096 -0.00176 -0.00108
Pt2 -0.00181 0.00229 0.00223
Pb1 -0.00324 -0.00537 -0.00465
Pb2 0.00249 -0.00226 -0.00005
Pb3 0.00282 0.00044 -0.00337
Pb4 -0.00219 -0.00129 -0.00117

F20 moved by 0.00403 -0.01445 -0.00001
C1 0.00655 -0.00402 0.00363
F1 0.00240 0.00028 0.00038
F2 -0.00871 -0.00063 -0.00018
F3 -0.00017 0.00021 -0.00114
F4 -0.00789 -0.00505 0.03774
F5 0.00002 0.00019 -0.00091
F6 0.00002 -0.00088 0.00011
F7 -0.00063 -0.00193 0.00399
F8 -0.00252 0.00053 -0.00175
F9 -0.00241 -0.00137 0.00056
F10 -0.00080 -0.00450 -0.00887
F11 0.01443 0.00378 -0.00956
F12 -0.00078 -0.00233 0.00013
F13 -0.00052 -0.00951 0.00737
F14 -0.00070 0.00060 0.00056
F15 -0.00182 0.00072 -0.00122
F16 -0.00136 0.00142 -0.00001
F17 -0.00022 0.00084 -0.00191
F18 -0.00078 0.00064 -0.00238
F19 -0.00004 -0.00272 -0.00152
F20 -0.04274 0.11160 0.08737
F21 -0.00147 -0.00146 -0.00060
F22 0.00183 0.00665 -0.00600
F23 0.00062 -0.00163 0.00109
F24 0.00298 -0.00013 -0.00009
F25 0.00076 0.00011 -0.00098
F26 0.00119 0.00255 -0.00063
F27 -0.00107 0.00152 -0.00004
F28 -0.00393 0.00684 0.00034
F29 0.00225 0.00072 0.00532
F30 0.00034 -0.00178 -0.00156
F31 0.00510 -0.03139 -0.02134
F32 -0.00085 0.00078 0.00189
F33 -0.00101 -0.00225 0.00177
F34 -0.00031 0.00138 0.00009
F35 0.01516 -0.00731 -0.00372
F36 -0.00108 -0.00011 -0.00211
Na1 -0.00225 -0.00174 -0.00118
Na2 -0.00101 0.00000 -0.00117
Na3 -0.00089 -0.00086 0.00151
Na4 -0.00406 0.00397 -0.00098
Si1 -0.00971 0.00523 0.00391
Mn1 -0.00090 -0.00243 0.00047
Se1 0.03857 -0.07722 -0.09389
Pt1 -0.00132 0.00081 0.00043
Pt2 -0.00040 0.00129 0.00144
Pb1 0.00205 0.00319 0.00209
Pb2 0.00678 0.00561 -0.00095
Pb3 0.00277 0.00090 0.00070
Pb4 -0.00158 -0.00129 0.00180

F20 moved by -0.00372 -0.00651 0.01299
C1 -0.00323 -0.00285 -0.00480
F1 0.00227 -0.00002 0.00191
F2 -0.00948 0.00044 0.00022
F3 -0.00040 0.00065 0.00031
F4 -0.00526 -0.02200 0.04586
F5 0.00097 0.00089 0.00256
F6 0.00027 -0.00253 0.00142
F7 -0.00791 -0.01194 0.00680
F8 0.00138 0.00043 0.00069
F9 -0.00217 -0.00086 0.00086
F10 -0.00291 -0.00307 -0.01070
F11 -0.02230 0.00644 0.00626
F12 -0.00233 -0.00366 0.00215
F13 -0.00294 -0.00647 0.00844
F14 -0.00096 0.00013 0.00158
F15 0.00165 0.00089 0.00231
F16 -0.00097 0.00048 0.00128
F17 0.00022 0.00125 -0.00013
F18 -0.00280 0.00341 -0.00075
F19 0.00086 -0.00295 -0.00331
F20 0.07927 -0.02030 -0.30866
F21 -0.00090 -0.00033 0.00130
F22 0.00095 0.00945 -0.00769
F23 0.00020 -0.00102 0.00041
F24 0.00359 -0.00064 0.00060
F25 0.00038 -0.00016 0.00017
F26 0.00119 0.00378 0.00020
F27 0.00131 0.00206 0.00251
F28 0.01312 0.00722 0.00307
F29 0.00168 0.00237 0.00731
F30 -0.00152 -0.00330 -0.00174
F31 0.00470 -0.00338 -0.01431
F32 -0.00136 0.00007 0.00184
F33 -0.00192 -0.00114 0.00113
F34 -0.00123 0.00145 -0.00128
F35 0.01274 0.00204 -0.00282
F36 0.00040 -0.00072 -0.00101
Na1 0.00135 0.00009 0.00220
Na2 -0.00180 0.00125 -0.00336
Na3 0.00124 -0.00010 -0.00357
Na4 -0.00442 0.00557 0.00075
Si1 -0.00272 -0.00394 0.00452
Mn1 0.00479 0.00280 0.00163
Se1 -0.06012 0.03971 0.26096
Pt1 0.00108 -0.00181 -0.00011
Pt2 0.00050 0.00429 -0.00103
Pb1 -0.00076 -0.00217 0.00008
Pb2 0.00379 0.00127 0.00293
Pb3 0.00325 -0.00055 -0.00585
Pb4 -0.00282 -0.00269 -0.00316

F20 moved by 0.00372 0.00651 -0.01299
C1 0.01107 0.00038 0.00743
F1 0.00260 0.00038 -0.00130
F2 -0.00847 -0.00066 0.00011
F3 -0.00019 -0.00009 -0.00127
F4 0.00327 0.01902 -0.04081
F5 -0.00047 -0.00122 -0.00315
F6 -0.00018 0.00075 -0.00108
F7 0.01382 0.01368 -0.00692
F8 -0.00349 -0.00115 -0.00124
F9 -0.00279 -0.00031 0.00043
F10 -0.00154 -0.00342 -0.00729
F11 0.02260 -0.00608 -0.00568
F12 0.00047 -0.00197 -0.00098
F13 0.00004 -0.01098 0.00786
F14 -0.00030 0.00059 -0.00095
F15 -0.00303 0.00001 -0.00313
F16 -0.00100 0.00225 -0.00131
F17 0.00004 -0.00047 -0.00185
F18 -0.00070 -0.00045 -0.00189
F19 0.00039 -0.00131 -0.00067
F20 -0.07688 0.01831 0.29129
F21 -0.00146 -0.00190 -0.00084
F22 0.00169 0.00806 -0.00614
F23 0.00156 -0.00154 0.00127
F24 0.00240 -0.00014 -0.00065
F25 0.00139 0.00209 -0.00056
F26 0.00107 0.00195 -0.00079
F27 -0.00224 0.00066 -0.00110
F28 -0.01099 -0.00488 -0.00290
F29 0.00197 0.00079 0.00511
F30 0.00229 0.00072 -0.00107
F31 -0.00062 0.00467 0.01486
F32 0.00042 0.00128 0.00118
F33 -0.00158 -0.00179 0.00224
F34 0.00008 0.00086 0.00091
F35 0.01307 -0.00252 -0.00090
F36 -0.00324 -0.00138 -0.00462
Na1 -0.00234 -0.00144 -0.00265
Na2 0.00068 -0.00172 0.00305
Na3 -0.00167 -0.00071 0.00352
Na4 -0.00359 0.00082 0.00077
Si1 -0.00888 0.00526 0.00130
Mn1 -0.00714 -0.00685 -0.00003
Se1 0.05944 -0.03386 -0.24425
Pt1 -0.00145 0.00086 -0.00052
Pt2 -0.00267 -0.00070 0.00472
Pb1 -0.00035 0.00006 -0.00251
Pb2 0.00542 0.00197 -0.00393
Pb3 0.00235 0.00186 0.00315
Pb4 -0.00096 0.00009 0.00377

F21 moved by 0.01500 0.00001 -0.00001
C1 0.01052 0.00064 -0.00036
F1 0.00383 -0.00137 0.00058
F2 0.00192 -0.00098 -0.00593
F3 0.00273 0.00086 -0.00004
F4 -0.00113 -0.00052 0.00155
F5 -0.00822 0.00151 0.00228
F6 0.00041 0.00561 -0.00210
F7 0.00241 0.00099 -0.00019
F8 -0.00189 -0.00415 -0.00071
F9 -0.00156 0.00035 0.00109
F10 -0.00029 -0.00366 -0.00976
F11 0.00026 0.00000 0.00021
F12 0.00514 0.00495 0.00452
F13 0.00053 -0.00909 0.00762
F14 -0.00087 0.00049 0.00048
F15 -0.00328 0.00340 0.00017
F16 0.00015 0.00103 0.00048
F17 -0.00487 0.00242 -0.00183
F18 -0.00053 -0.00278 0.00415
F19 0.00009 -0.00283 -0.00276
F20 -0.00099 0.00217 0.00037
F21 -0.06626 -0.00159 -0.00555
F22 0.00293 0.00882 -0.00756
F23 0.00199 -0.00178 0.00106
F24 0.00485 -0.00767 -0.00338
F25 0.00211 0.00256 -0.00040
F26 0.00459 0.00741 -0.00542
F27 -0.00173 0.00046 0.00014
F28 -0.00075 0.00098 -0.00032
F29 0.00723 0.00185 0.00329
F30 -0.00379 -0.00671 0.00027
F31 0.00182 0.00090 0.00058
F32 -0.00034 0.00077 0.00166
F33 -0.00200 -0.00064 0.00130
F34 -0.00132 0.00203 -0.00115
F35 0.02128 0.00020 0.00484
F36 -0.00225 -0.00146 -0.00253
Na1 -0.00087 -0.00041 0.00094
Na2 0.00008 -0.00032 -0.00046
Na3 -0.00098 -0.00079 -0.00006
Na4 -0.00490 0.00318 0.00075
Si1 -0.01950 0.00238 0.00547
Mn1 0.00439 -0.00501 0.00422
Se1 0.00393 -0.00102 -0.00061
Pt1 -0.00595 -0.00188 -0.00149
Pt2 -0.00763 0.00132 0.00282
Pb1 0.00079 -0.00137 -0.00067
Pb2 0.01538 0.00257 -0.00468
Pb3 0.03112 -0.00247 0.00598
Pb4 0.01128 -0.00152 0.00112

F21 moved by -0.01500 -0.00001 0.00001
C1 -0.00286 -0.00305 0.00298
F1 0.00104 0.00172 0.00003
F2 -0.02020 0.00079 0.00651
F3 -0.00335 -0.00026 -0.00095
F4 -0.00067 -0.00119 0.00119
F5 0.00873 -0.00183 -0.00276
F6 -0.00032 -0.00751 0.00248
F7 0.00313 0.00026 0.00034
F8 -0.00019 0.00341 0.00010
F9 -0.00339 -0.00149 0.00020
F10 -0.00414 -0.00284 -0.00824
F11 0.00048 0.00011 0.00028
F12 -0.00705 -0.01073 -0.00341
F13 -0.00346 -0.00830 0.00867
F14 -0.00039 0.00024 0.00017
F15 0.00197 -0.00250 -0.00089
F16 -0.00208 0.00168 -0.00050
F17 0.00510 -0.00163 -0.00005
F18 -0.00299 0.00582 -0.00687
F19 0.00120 -0.00141 -0.00124
F20 -0.00038 0.00176 -0.00030
F21 0.06592 -0.00016 0.00791
F22 -0.00029 0.00866 -0.00625
F23 -0.00024 -0.00074 0.00056
F24 0.00116 0.00680 0.00330
F25 -0.00037 -0.00067 0.00003
F26 -0.00230 -0.00162 0.00477
F27 0.00083 0.00227 0.00130
F28 0.00282 0.00129 0.00065
F29 -0.00357 0.00131 0.00915
F30 0.00447 0.00422 -0.00313
F31 0.00223 0.00070 0.00014
F32 -0.00056 0.00053 0.00130
F33 -0.00155 -0.00220 0.00202
F34 0.00017 0.00030 0.00076
F35 0.00468 -0.00067 -0.00837
F36 -0.00054 -0.00066 -0.00308
Na1 -0.00014 -0.00094 -0.00136
Na2 -0.00118 -0.00015 0.00016
Na3 0.00057 -0.00003 -0.00004
Na4 -0.00310 0.00324 0.00079
Si1 0.00787 -0.00110 0.00038
Mn1 -0.00677 0.00095 -0.00259
Se1 -0.00111 0.00021 0.00156
Pt1 0.00563 0.00078 0.00095
Pt2 0.00543 0.00241 0.00087
Pb1 -0.00196 -0.00079 -0.00180
Pb2 -0.00611 0.00063 0.00387
Pb3 -0.02803 0.00351 -0.01031
Pb4 -0.01429 -0.00132 -0.00134

F21 moved by -0.00403 0.01445 0.00001
C1 0.00621 -0.01425 0.00337
F1 0.00213 0.00073 0.00020
F2 -0.01296 -0.00112 0.00250
F3 -0.00129 -0.00107 -0.00112
F4 -0.00081 -0.00146 0.00168
F5 0.00440 0.00104 0.00581
F6 0.00380 -0.00006 0.00127
F7 0.00454 0.00191 0.00024
F8 -0.00361 0.01059 0.00210
F9 -0.00315 -0.00111 0.00033
F10 -0.00256 -0.00305 -0.00833
F11 0.00081 0.00035 0.00094
F12 -0.00314 -0.00551 -0.00106
F13 -0.00190 -0.00894 0.00836
F14 -0.00071 0.00137 0.00078
F15 -0.00001 0.00799 -0.00077
F16 -0.00114 0.00176 -0.00025
F17 0.00249 -0.00052 -0.00641
F18 -0.00232 0.00242 -0.00224
F19 0.00093 -0.00283 -0.00273
F20 -0.00055 0.00227 0.00103
F21 0.01572 -0.04748 -0.00277
F22 0.00083 0.00809 -0.00672
F23 0.00087 -0.00095 0.00046
F24 0.00228 0.00190 0.00082
F25 0.00065 0.00098 -0.00043
F26 -0.00055 0.00059 0.00266
F27 -0.00154 0.00290 -0.00013
F28 0.00204 0.00119 0.00058
F29 0.00002 0.00098 0.00645
F30 0.00128 0.01555 -0.00882
F31 0.00208 0.00078 0.00036
F32 -0.00004 0.00028 0.00071
F33 -0.00153 -0.00189 0.00170
F34 -0.00063 0.00234 -0.00047
F35 0.01231 -0.00164 -0.00177
F36 -0.00150 0.00283 -0.00241
Na1 -0.00022 -0.00122 -0.00099
Na2 -0.00066 -0.00089 -0.00044
Na3 -0.00102 -0.00127 0.00020
Na4 -0.00381 0.00278 0.00090
Si1 -0.00279 0.00168 0.00217
Mn1 -0.00736 -0.00756 0.00179
Se1 -0.00025 -0.00021 -0.00145
Pt1 0.00195 0.00059 0.00065
Pt2 0.00064 0.00110 0.00176
Pb1 -0.00078 -0.00151 0.00034
Pb2 0.00174 0.01019 -0.00495
Pb3 -0.00121 0.01105 -0.00048
Pb4 -0.00979 0.00808 0.00457

F21 moved by 0.00403 -0.01445 -0.00001
C1 0.00149 0.01153 -0.00065
F1 0.00274 -0.00035 0.00039
F2 -0.00500 0.00086 -0.00216
F3 0.00071 0.00162 0.00016
F4 -0.00098 -0.00024 0.00107
F5 -0.00394 -0.00140 -0.00653
F6 -0.00376 -0.00177 -0.00091
F7 0.00096 -0.00067 -0.00009
F8 0.00137 -0.01086 -0.00255
F9 -0.00181 -0.00005 0.00096
F10 -0.00187 -0.00348 -0.00968
F11 -0.00005 -0.00024 -0.00042
F12 0.00130 -0.00008 0.00224
F13 -0.00103 -0.00849 0.00794
F14 -0.00055 -0.00064 -0.00015
F15 -0.00120 -0.00679 0.00002
F16 -0.00082 0.00097 0.00021
F17 -0.00224 0.00129 0.00439
F18 -0.00118 0.00051 -0.00036
F19 0.00033 -0.00142 -0.00126
F20 -0.00082 0.00168 -0.00092
F21 -0.01840 0.04517 0.00304
F22 0.00181 0.00942 -0.00712
F23 0.00091 -0.00161 0.00120
F24 0.00371 -0.00266 -0.00084
F25 0.00114 0.00098 0.00005
F26 0.00283 0.00516 -0.00326
F27 0.00060 -0.00011 0.00152
F28 0.00005 0.00108 -0.00024
F29 0.00365 0.00218 0.00592
F30 -0.00052 -0.01885 0.00630
F31 0.00197 0.00081 0.00038
F32 -0.00089 0.00106 0.00231
F33 -0.00199 -0.00100 0.00168
F34 -0.00054 -0.00001 0.00008
F35 0.01349 0.00111 -0.00201
F36 -0.00129 -0.00487 -0.00319
Na1 -0.00079 -0.00013 0.00053
Na2 -0.00044 0.00042 0.00016
Na3 0.00059 0.00046 -0.00028
Na4 -0.00420 0.00361 0.00064
Si1 -0.00884 -0.00035 0.00373
Mn1 0.00521 0.00356 -0.00012
Se1 0.00306 -0.00063 0.00232
Pt1 -0.00233 -0.00157 -0.00128
Pt2 -0.00285 0.00247 0.00194
Pb1 -0.00035 -0.00065 -0.00282
Pb2 0.00748 -0.00682 0.00389
Pb3 0.00704 -0.00971 -0.00210
Pb4 0.00612 -0.01064 -0.00418

F21 moved by -0.00372 -0.00651 0.01299
C1 -0.00079 0.00149 0.00939
F1 0.00088 0.00305 0.00145
F2 -0.02080 0.00145 0.00112
F3 -0.00189 -0.00284 0.00269
F4 -0.00036 0.00210 0.00253
F5 0.00439 0.00476 0.00343
F6 -0.00384 -0.00176 -0.00324
F7 0.00096 -0.00067 -0.00039
F8 -0.00044 0.00226 -0.00322
F9 -0.00286 -0.00208 0.00114
F10 -0.00223 -0.00209 -0.00765
F11 0.00100 0.00050 0.00105
F12 -0.00085 0.00069 0.00255
F13 -0.00165 -0.00767 0.00625
F14 -0.00033 -0.00064 -0.00177
F15 0.00084 -0.00486 -0.00199
F16 -0.00240 0.00223 -0.00041
F17 0.00221 -0.00633 0.01299
F18 -0.00055 0.00017 -0.00022
F19 -0.00136 -0.00591 -0.00322
F20 -0.00064 0.00250 0.00092
F21 0.00934 0.01626 -0.06519
F22 0.00152 0.00748 -0.00618
F23 0.00014 -0.00518 0.00624
F24 0.00117 0.00675 0.00383
F25 0.00133 0.00198 0.00005
F26 -0.00181 -0.00186 0.00478
F27 -0.00032 0.00038 -0.00073
F28 0.00260 0.00152 0.00142
F29 0.00223 0.00016 -0.00039
F30 0.00081 -0.01626 0.00040
F31 0.00231 0.00050 0.00102
F32 -0.00330 0.00360 0.00845
F33 0.00184 -0.00832 0.00705
F34 -0.00068 0.00018 0.00016
F35 0.01997 0.00118 -0.00357
F36 -0.00076 -0.00197 -0.00403
Na1 -0.00025 -0.00129 -0.00209
Na2 -0.00121 -0.00175 -0.00061
Na3 0.00052 0.00040 0.00079
Na4 -0.00410 0.00342 0.00172
Si1 -0.00387 0.00146 0.00827
Mn1 0.00395 0.00504 0.00440
Se1 -0.00090 -0.00299 -0.00252
Pt1 0.00006 0.00767 -0.00916
Pt2 0.00242 -0.00461 -0.00258
Pb1 -0.00057 0.00318 -0.00872
Pb2 0.00207 0.00404 0.01434
Pb3 0.00421 -0.00358 0.01269
Pb4 -0.00815 -0.00394 0.00674

F21 moved by 0.00372 0.00651 -0.01299
C1 0.00850 -0.00388 -0.00675
F1 0.00400 -0.00269 -0.00078
F2 0.00264 -0.00162 -0.00077
F3 0.00130 0.00336 -0.00359
F4 -0.00143 -0.00373 0.00023
F5 -0.00398 -0.00513 -0.00395
F6 0.00390 -0.00002 0.00353
F7 0.00455 0.00192 0.00053
F8 -0.00166 -0.00306 0.00256
F9 -0.00209 0.00091 0.00017
F10 -0.00221 -0.00442 -0.01038
F11 -0.00025 -0.00039 -0.00055
F12 -0.00090 -0.00620 -0.00133
F13 -0.00128 -0.00973 0.01001
F14 -0.00093 0.00136 0.00240
F15 -0.00211 0.00588 0.00129
F16 0.00046 0.00049 0.00040
F17 -0.00195 0.00724 -0.01538
F18 -0.00292 0.00270 -0.00231
F19 0.00261 0.00158 -0.00086
F20 -0.00073 0.00145 -0.00083
F21 -0.01235 -0.01760 0.06462
F22 0.00112 0.01004 -0.00769
F23 0.00162 0.00254 -0.00446
F24 0.00482 -0.00759 -0.00389
F25 0.00046 -0.00001 -0.00042
F26 0.00406 0.00759 -0.00536
F27 -0.00060 0.00234 0.00215
F28 -0.00052 0.00075 -0.00108
F29 0.00144 0.00300 0.01273
F30 0.00000 0.01331 -0.00325
F31 0.00174 0.00108 -0.00030
F32 0.00233 -0.00222 -0.00533
F33 -0.00529 0.00529 -0.00362
F34 -0.00049 0.00215 -0.00056
F35 0.00589 -0.00168 -0.00028
F36 -0.00204 -0.00016 -0.00157
Na1 -0.00077 -0.00007 0.00166
Na2 0.00010 0.00126 0.00029
Na3 -0.00093 -0.00120 -0.00088
Na4 -0.00391 0.00299 -0.00016
Si1 -0.00775 -0.00017 -0.00226
Mn1 -0.00618 -0.00905 -0.00263
Se1 0.00373 0.00212 0.00343
Pt1 -0.00052 -0.00853 0.00837
Pt2 -0.00467 0.00817 0.00618
Pb1 -0.00052 -0.00532 0.00623
Pb2 0.00714 -0.00102 -0.01283
Pb3 0.00112 0.00476 -0.01555
Pb4 0.00532 0.00104 -0.00720

F22 moved by 0.01500 0.00001 -0.00001
C1 0.00267 -0.00192 0.00141
F1 0.00233 0.00035 0.00094
F2 0.02037 0.02560 -0.02350
F3 -0.00012 0.00049 -0.00190
F4 -0.00077 -0.00161 0.00111
F5 0.00074 -0.00037 -0.00033
F6 0.00056 -0.00149 -0.00029
F7 0.00272 0.00046 0.00002
F8 -0.00063 0.00006 -0.00057
F9 -0.00278 -0.00018 -0.00005
F10 -0.01049 0.00462 -0.00797
F11 0.00053 0.00009 0.00017
F12 -0.00088 -0.00274 0.00044
F13 -0.00434 -0.00890 0.00801
F14 -0.00047 0.00009 -0.00013
F15 -0.00015 0.00041 -0.00039
F16 -0.00086 0.00128 -0.00002
F17 0.00205 -0.00357 0.00299
F18 -0.00311 0.00108 -0.00129
F19 0.00525 -0.00421 -0.00297
F20 -0.00056 0.00149 -0.00058
F21 0.00043 -0.00118 0.00088
F22 -0.08253 -0.00015 -0.00868
F23 0.00175 -0.00103 0.00061
F24 0.00296 -0.00031 0.00003
F25 0.00124 0.00213 0.00022
F26 0.00148 0.00317 -0.00033
F27 -0.00017 0.00152 0.00092
F28 0.00065 0.00098 0.00002
F29 -0.00761 -0.00064 0.01540
F30 0.00202 -0.00050 -0.00125
F31 0.00123 0.00043 -0.00041
F32 -0.00027 0.00077 0.00172
F33 0.00416 0.00173 -0.00286
F34 -0.00025 0.00090 -0.00007
F35 0.03931 -0.03099 0.01196
F36 -0.00126 -0.00070 -0.00279
Na1 -0.00057 -0.00107 -0.00040
Na2 -0.00052 -0.00003 0.00026
Na3 -0.00008 0.00000 -0.00012
Na4 -0.00174 0.00352 0.00130
Si1 0.03924 0.01020 -0.00051
Mn1 -0.00370 -0.00058 0.00250
Se1 0.00160 0.00099 0.00143
Pt1 -0.00048 -0.00156 0.00340
Pt2 -0.00136 0.00120 0.00128
Pb1 0.00259 -0.00124 0.00169
Pb2 -0.00998 0.00069 -0.00094
Pb3 0.00340 0.00127 0.00099
Pb4 -0.00370 -0.00073 -0.00135

F22 moved by -0.01500 -0.00001 0.00001
C1 0.00502 -0.00063 0.00127
F1 0.00254 0.00002 -0.00031
F2 -0.03771 -0.02505 0.02313
F3 -0.00049 0.00006 0.00099
F4 -0.00102 -0.00008 0.00164
F5 -0.00025 0.00004 -0.00026
F6 -0.00047 -0.00030 0.00063
F7 0.00280 0.00078 0.00012
F8 -0.00149 -0.00075 -0.00006
F9 -0.00219 -0.00097 0.00136
F10 0.00592 -0.01156 -0.01010
F11 0.00022 0.00002 0.00033
F12 -0.00097 -0.00288 0.00073
F13 0.00141 -0.00855 0.00831
F14 -0.00080 0.00062 0.00076
F15 -0.00114 0.00052 -0.00033
F16 -0.00110 0.00145 -0.00001
F17 -0.00176 0.00430 -0.00492
F18 -0.00041 0.00187 -0.00133
F19 -0.00385 -0.00017 -0.00109
F20 -0.00081 0.00245 0.00068
F21 -0.00280 -0.00106 -0.00044
F22 0.08533 0.01741 -0.00508
F23 0.00000 -0.00153 0.00108
F24 0.00303 -0.00049 -0.00008
F25 0.00054 -0.00017 -0.00059
F26 0.00077 0.00256 -0.00026
F27 -0.00074 0.00120 0.00049
F28 0.00146 0.00129 0.00032
F29 0.01138 0.00366 -0.00247
F30 -0.00131 -0.00214 -0.00158
F31 0.00282 0.00113 0.00114
F32 -0.00067 0.00058 0.00132
F33 -0.00786 -0.00478 0.00639
F34 -0.00091 0.00142 -0.00033
F35 -0.01388 0.03134 -0.01611
F36 -0.00153 -0.00140 -0.00282
Na1 -0.00042 -0.00025 -0.00003
Na2 -0.00059 -0.00045 -0.00056
Na3 -0.00033 -0.00081 0.00003
Na4 -0.00624 0.00294 0.00033
Si1 -0.05111 -0.00951 0.00673
Mn1 0.00144 -0.00339 -0.00077
Se1 0.00120 -0.00179 -0.00053
Pt1 0.00012 0.00059 -0.00411
Pt2 -0.00083 0.00239 0.00239
Pb1 -0.00383 -0.00092 -0.00417
Pb2 0.01925 0.00258 -0.00003
Pb3 0.00225 0.00006 -0.00371
Pb4 -0.00012 -0.00185 0.00190

F22 moved by -0.00403 0.01445 0.00001
C1 0.00404 -0.00474 0.00365
F1 0.00222 0.00019 0.00183
F2 0.00938 0.00164 -0.01054
F3 -0.00014 0.00067 -0.00263
F4 -0.00187 0.00328 0.00197
F5 0.00049 -0.00055 -0.00066
F6 -0.00061 -0.00181 0.00121
F7 0.00175 0.00172 0.00056
F8 -0.00077 0.00086 -0.00158
F9 -0.00177 -0.00142 0.00052
F10 0.00944 0.05258 0.00176
F11 0.00114 0.00084 0.00070
F12 -0.00151 -0.00376 0.00049
F13 -0.00058 -0.00454 0.00255
F14 -0.00088 0.00105 0.00124
F15 -0.00087 0.00095 -0.00074
F16 -0.00060 0.00100 0.00016
F17 -0.00239 0.00856 -0.00896
F18 -0.00096 0.00297 -0.00244
F19 -0.00544 -0.00130 -0.00016
F20 -0.00135 0.00402 0.00178
F21 -0.00155 -0.00174 -0.00167
F22 0.01542 -0.22527 0.07390
F23 -0.00204 -0.00205 0.00127
F24 0.00368 -0.00051 0.00116
F25 -0.00003 -0.00285 -0.00168
F26 0.00130 0.00377 -0.00064
F27 -0.00063 0.00169 0.00008
F28 -0.00025 0.00268 0.00070
F29 0.00318 -0.00407 -0.01423
F30 0.00025 -0.00259 -0.00145
F31 0.00201 0.01176 -0.00427
F32 -0.00005 0.00042 0.00357
F33 0.00216 -0.00205 -0.00017
F34 -0.00092 0.00274 -0.00061
F35 -0.02729 0.02798 -0.01904
F36 -0.00140 0.00040 -0.00276
Na1 -0.00221 -0.00458 -0.00163
Na2 -0.00030 0.00018 -0.00093
Na3 0.00009 -0.00197 0.00117
Na4 -0.00369 0.01208 0.00394
Si1 -0.01443 0.12945 -0.03834
Mn1 0.00203 -0.00458 -0.00233
Se1 0.00296 -0.01323 0.00037
Pt1 -0.00066 -0.00167 0.00299
Pt2 -0.00068 0.00372 -0.00147
Pb1 0.00304 -0.00219 0.00822
Pb2 0.01019 0.01113 -0.00446
Pb3 0.00036 0.00185 0.00370
Pb4 0.00060 -0.00291 0.00388

F22 moved by 0.00403 -0.01445 -0.00001
C1 0.00367 0.00220 -0.00096
F1 0.00265 0.00018 -0.00121
F2 -0.02754 -0.00218 0.01098
F3 -0.00046 -0.00011 0.00167
F4 0.00008 -0.00502 0.00079
F5 0.00000 0.00022 0.00009
F6 0.00070 0.00003 -0.00087
F7 0.00380 -0.00047 -0.00042
F8 -0.00136 -0.00156 0.00096
F9 -0.00319 0.00027 0.00076
F10 -0.01338 -0.05723 -0.01929
F11 -0.00041 -0.00073 -0.00020
F12 -0.00033 -0.00186 0.00069
F13 -0.00233 -0.01290 0.01370
F14 -0.00038 -0.00032 -0.00061
F15 -0.00042 -0.00002 0.00001
F16 -0.00136 0.00172 -0.00019
F17 0.00266 -0.00783 0.00700
F18 -0.00255 -0.00001 -0.00019
F19 0.00684 -0.00302 -0.00388
F20 -0.00002 -0.00009 -0.00168
F21 -0.00084 -0.00049 0.00212
F22 -0.01299 0.22936 -0.07953
F23 0.00382 -0.00051 0.00042
F24 0.00232 -0.00028 -0.00119
F25 0.00182 0.00483 0.00132
F26 0.00096 0.00198 0.00005
F27 -0.00029 0.00103 0.00132
F28 0.00235 -0.00041 -0.00035
F29 0.00056 0.00696 0.02711
F30 0.00049 -0.00003 -0.00138
F31 0.00205 -0.01046 0.00514
F32 -0.00088 0.00091 -0.00054
F33 -0.00564 -0.00082 0.00352
F34 -0.00024 -0.00040 0.00021
F35 0.05192 -0.02770 0.01468
F36 -0.00139 -0.00250 -0.00285
Na1 0.00119 0.00322 0.00118
Na2 -0.00080 -0.00065 0.00063
Na3 -0.00051 0.00116 -0.00125
Na4 -0.00448 -0.00650 -0.00303
Si1 0.00376 -0.11570 0.03619
Mn1 -0.00435 0.00056 0.00406
Se1 -0.00015 0.01252 0.00049
Pt1 0.00028 0.00068 -0.00362
Pt2 -0.00154 -0.00013 0.00514
Pb1 -0.00419 -0.00005 -0.01070
Pb2 -0.00092 -0.00779 0.00348
Pb3 0.00529 -0.00055 -0.00647
Pb4 -0.00442 0.00031 -0.00334

F22 moved by -0.00372 -0.00651 0.01299
C1 0.00430 0.00115 -0.00159
F1 0.00265 0.00094 0.00131
F2 -0.04794 -0.02353 0.01822
F3 -0.00056 -0.00059 0.00284
F4 -0.00050 -0.00331 0.00093
F5 -0.00037 0.00098 0.00091
F6 -0.00121 0.00085 -0.00006
F7 0.00315 0.00045 -0.00031
F8 -0.00162 -0.00163 0.00105
F9 -0.00403 -0.00066 0.00189
F10 -0.00244 -0.01600 -0.01957
F11 -0.00049 -0.00060 -0.00032
F12 0.00010 -0.00111 0.00121
F13 -0.00107 -0.01484 0.01051
F14 -0.00063 0.00023 0.00019
F15 -0.00082 0.00024 0.00020
F16 -0.00121 0.00179 0.00023
F17 0.00384 -0.01252 0.01233
F18 -0.00242 -0.00095 0.00056
F19 0.00251 -0.00165 -0.00480
F20 -0.00027 0.00043 -0.00163
F21 -0.00218 -0.00079 0.00146
F22 0.02386 0.17633 -0.16855
F23 0.00555 -0.00035 0.00037
F24 0.00259 0.00017 -0.00021
F25 0.00224 0.00578 0.00179
F26 0.00048 0.00110 0.00035
F27 -0.00031 0.00112 0.00152
F28 0.00161 -0.00002 -0.00015
F29 0.00912 -0.01270 0.07176
F30 0.00048 -0.00045 -0.00174
F31 0.00154 -0.00786 0.00219
F32 -0.00059 0.00121 0.00082
F33 -0.00951 -0.00326 0.00443
F34 -0.00078 0.00084 -0.00065
F35 0.03405 -0.01301 -0.00167
F36 -0.00144 -0.00191 -0.00265
Na1 0.00013 0.00134 0.00102
Na2 -0.00043 -0.00129 -0.00075
Na3 -0.00059 0.00072 -0.00153
Na4 -0.00399 0.00355 0.00667
Si1 -0.01771 -0.08661 0.07989
Mn1 -0.00088 -0.00295 0.00385
Se1 0.00125 0.00896 0.00092
Pt1 0.00107 0.00308 -0.00536
Pt2 -0.00235 -0.00184 0.00172
Pb1 -0.00358 0.00200 -0.00763
Pb2 0.00726 -0.00561 0.00654
Pb3 0.00934 0.00081 -0.01177
Pb4 -0.00737 0.00182 -0.00675

F22 moved by 0.00372 0.00651 -0.01299
C1 0.00339 -0.00373 0.00423
F1 0.00222 -0.00059 -0.00067
F2 0.03109 0.02400 -0.01822
F3 -0.00004 0.00115 -0.00379
F4 -0.00129 0.00159 0.00182
F5 0.00083 -0.00135 -0.00149
F6 0.00129 -0.00267 0.00045
F7 0.00237 0.00082 0.00047
F8 -0.00051 0.00094 -0.00167
F9 -0.00096 -0.00049 -0.00057
F10 -0.00212 0.00894 0.00157
F11 0.00123 0.00070 0.00082
F12 -0.00193 -0.00451 -0.00004
F13 -0.00187 -0.00257 0.00583
F14 -0.00064 0.00051 0.00047
F15 -0.00047 0.00070 -0.00092
F16 -0.00075 0.00094 -0.00025
F17 -0.00354 0.01310 -0.01408
F18 -0.00108 0.00389 -0.00319
F19 -0.00130 -0.00260 0.00076
F20 -0.00110 0.00349 0.00170
F21 -0.00017 -0.00144 -0.00096
F22 -0.02190 -0.17208 0.16304
F23 -0.00369 -0.00220 0.00130
F24 0.00341 -0.00098 0.00015
F25 -0.00046 -0.00377 -0.00214
F26 0.00178 0.00462 -0.00095
F27 -0.00059 0.00161 -0.00010
F28 0.00048 0.00227 0.00048
F29 -0.00589 0.01627 -0.06171
F30 0.00025 -0.00218 -0.00108
F31 0.00251 0.00930 -0.00146
F32 -0.00035 0.00014 0.00219
F33 0.00582 0.00027 -0.00106
F34 -0.00039 0.00150 0.00026
F35 -0.00811 0.01232 -0.00185
F36 -0.00135 -0.00016 -0.00295
Na1 -0.00112 -0.00265 -0.00143
Na2 -0.00068 0.00082 0.00045
Na3 0.00017 -0.00153 0.00142
Na4 -0.00403 0.00279 -0.00508
Si1 0.00612 0.10121 -0.08051
Mn1 -0.00136 -0.00108 -0.00221
Se1 0.00155 -0.00970 0.00002
Pt1 -0.00144 -0.00402 0.00471
Pt2 0.00013 0.00541 0.00196
Pb1 0.00262 -0.00429 0.00547
Pb2 0.00189 0.00891 -0.00749
Pb3 -0.00376 0.00056 0.00900
Pb4 0.00359 -0.00435 0.00730

F23 moved by 0.01500 0.00001 -0.00001
C1 0.00300 -0.00197 0.00213
F1 0.00272 -0.00037 -0.00073
F2 -0.01035 -0.00022 0.00115
F3 -0.00431 0.00214 0.00187
F4 -0.00094 -0.00150 0.00143
F5 0.00065 -0.00050 -0.00072
F6 0.00039 -0.00251 0.00137
F7 0.00260 0.00070 0.00021
F8 -0.00093 -0.00006 -0.00066
F9 0.00268 -0.00022 -0.00057
F10 -0.00211 -0.00380 -0.00838
F11 0.00018 -0.00041 -0.00012
F12 -0.00236 -0.00552 0.00043
F13 -0.00151 -0.00898 0.00891
F14 -0.00082 0.00074 0.00093
F15 -0.00034 0.00052 -0.00058
F16 -0.00208 0.00190 0.00063
F17 0.00240 0.00518 -0.00418
F18 0.03340 -0.01896 0.00640
F19 -0.00037 -0.00020 0.00302
F20 -0.00056 0.00227 -0.00056
F21 -0.00006 -0.00083 -0.00014
F22 0.00220 0.00598 -0.00278
F23 -0.25103 0.12140 -0.03295
F24 0.00336 -0.00122 -0.00013
F25 0.00242 -0.00346 -0.00221
F26 -0.00666 0.00422 -0.00140
F27 -0.00020 0.00155 0.00064
F28 0.00183 0.00135 0.00000
F29 0.00144 0.00125 0.00749
F30 -0.00012 -0.00163 -0.00167
F31 0.00452 0.00781 0.00169
F32 -0.00021 -0.00630 0.00164
F33 0.00091 -0.00187 -0.00051
F34 -0.00078 0.00128 -0.00040
F35 0.01320 -0.00069 -0.00146
F36 -0.00129 -0.00078 -0.00285
Na1 -0.00039 0.00031 -0.00004
Na2 -0.00096 -0.00047 -0.00043
Na3 0.00035 -0.00123 -0.00028
Na4 -0.00444 0.00307 0.00055
Si1 -0.00552 0.00323 -0.00036
Mn1 0.00029 -0.00282 -0.00149
Se1 -0.00089 -0.00132 0.00355
Pt1 0.21119 -0.10098 0.02423
Pt2 0.00067 0.00852 0.00469
Pb1 0.00002 -0.01023 0.00058
Pb2 0.00842 0.00221 -0.00208
Pb3 0.00036 0.00438 -0.00631
Pb4 -0.00010 -0.00118 0.00042

F23 moved by -0.01500 -0.00001 0.00001
C1 0.00467 -0.00058 0.00053
F1 0.00216 0.00073 0.00134
F2 -0.00757 0.00000 -0.00083
F3 0.00354 -0.00144 -0.00285
F4 -0.00086 -0.00024 0.00133
F5 -0.00015 0.00015 0.00014
F6 -0.00028 0.00069 -0.00100
F7 0.00293 0.00055 -0.00006
F8 -0.00120 -0.00064 0.00003
F9 -0.00778 -0.00094 0.00189
F10 -0.00232 -0.00270 -0.00964
F11 0.00055 0.00051 0.00062
F12 0.00053 -0.00010 0.00074
F13 -0.00142 -0.00842 0.00737
F14 -0.00045 -0.00002 -0.00029
F15 -0.00093 0.00041 -0.00014
F16 0.00014 0.00074 -0.00070
F17 -0.00207 -0.00449 0.00231
F18 -0.03648 0.02109 -0.00866
F19 0.00169 -0.00408 -0.00703
F20 -0.00080 0.00165 0.00064
F21 -0.00228 -0.00141 0.00066
F22 0.00044 0.01159 -0.01115
F23 0.23891 -0.11315 0.03174
F24 0.00266 0.00041 0.00010
F25 -0.00073 0.00553 0.00194
F26 0.00864 0.00170 0.00073
F27 -0.00070 0.00118 0.00078
F28 0.00029 0.00091 0.00034
F29 0.00220 0.00191 0.00490
F30 0.00084 -0.00099 -0.00114
F31 -0.00049 -0.00640 -0.00104
F32 -0.00062 0.00766 0.00138
F33 -0.00446 -0.00108 0.00391
F34 -0.00038 0.00106 0.00001
F35 0.01257 0.00016 -0.00229
F36 -0.00149 -0.00131 -0.00276
Na1 -0.00063 -0.00167 -0.00041
Na2 -0.00012 0.00001 0.00013
Na3 -0.00075 0.00042 0.00023
Na4 -0.00356 0.00334 0.00102
Si1 -0.00611 -0.00200 0.00631
Mn1 -0.00258 -0.00119 0.00314
Se1 0.00368 0.00067 -0.00264
Pt1 -0.19581 0.08985 -0.02199
Pt2 -0.00300 -0.00490 -0.00101
Pb1 -0.00284 0.00786 -0.00317
Pb2 0.00083 0.00121 0.00086
Pb3 0.00521 -0.00300 0.00349
Pb4 -0.00373 -0.00144 0.00015

F23 moved by -0.00403 0.01445 0.00001
C1 0.00453 -0.00106 0.00183
F1 0.00181 0.00106 0.00206
F2 -0.00971 -0.00004 -0.00083
F3 0.00174 -0.00043 -0.00173
F4 -0.00081 0.00128 0.00119
F5 0.00014 0.00051 -0.00010
F6 -0.00020 0.00023 -0.00044
F7 0.00287 0.00066 0.00026
F8 -0.00112 -0.00019 -0.00054
F9 -0.00146 -0.00706 0.00085
F10 -0.00236 -0.00313 -0.00934
F11 0.00077 0.00083 0.00066
F12 -0.00002 -0.00064 0.00075
F13 -0.00136 -0.00832 0.00741
F14 -0.00057 0.00039 0.00060
F15 -0.00081 0.00043 -0.00036
F16 -0.00060 0.00555 0.00389
F17 0.00008 -0.00013 -0.00119
F18 -0.03196 0.00059 -0.00720
F19 0.00130 -0.00282 -0.00037
F20 -0.00077 0.00222 0.00065
F21 -0.00199 -0.00100 -0.00400
F22 0.00133 0.00879 -0.00728
F23 0.17382 -0.15229 0.02398
F24 0.00182 0.00097 -0.00006
F25 -0.00164 0.00265 0.00062
F26 -0.00360 0.00682 -0.00162
F27 -0.00083 0.00118 0.00038
F28 0.00085 0.00143 0.00032
F29 0.00212 0.00154 0.00529
F30 0.00036 -0.00252 -0.00167
F31 0.00065 -0.00153 -0.00016
F32 -0.00545 0.01460 0.00072
F33 -0.00115 -0.00365 0.00429
F34 -0.00051 0.00115 0.00011
F35 0.01507 0.00022 -0.00241
F36 -0.00148 -0.00119 -0.00287
Na1 -0.00041 -0.00211 -0.00038
Na2 -0.00113 -0.00038 -0.00022
Na3 -0.00076 0.00052 -0.00031
Na4 -0.00392 0.00322 0.00037
Si1 -0.00636 0.00072 0.00459
Mn1 -0.00079 -0.00184 0.00048
Se1 0.00228 -0.00374 -0.00136
Pt1 -0.14580 0.13489 -0.02368
Pt2 0.00176 -0.00542 -0.00261
Pb1 0.01053 0.01032 -0.00282
Pb2 0.00174 0.00312 0.00600
Pb3 0.00460 -0.00291 0.00384
Pb4 -0.00273 -0.00368 0.00238

F23 moved by 0.00403 -0.01445 -0.00001
C1 0.00316 -0.00150 0.00085
F1 0.00306 -0.00069 -0.00143
F2 -0.00824 -0.00018 0.00115
F3 -0.00243 0.00102 0.00077
F4 -0.00098 -0.00297 0.00156
F5 0.00035 -0.00086 -0.00048
F6 0.00030 -0.00204 0.00081
F7 0.00266 0.00059 -0.00011
F8 -0.00100 -0.00050 -0.00010
F9 -0.00354 0.00600 0.00043
F10 -0.00207 -0.00339 -0.00866
F11 -0.00002 -0.00072 -0.00016
F12 -0.00182 -0.00500 0.00042
F13 -0.00157 -0.00909 0.00888
F14 -0.00070 0.00034 0.00005
F15 -0.00047 0.00050 -0.00036
F16 -0.00132 -0.00277 -0.00381
F17 0.00021 0.00092 -0.00075
F18 0.02930 0.00245 0.00474
F19 -0.00004 -0.00144 -0.00361
F20 -0.00060 0.00172 -0.00056
F21 -0.00038 -0.00123 0.00446
F22 0.00132 0.00869 -0.00652
F23 -0.18365 0.15459 -0.02470
F24 0.00418 -0.00177 0.00003
F25 0.00332 -0.00068 -0.00095
F26 0.00611 -0.00139 0.00107
F27 -0.00009 0.00154 0.00103
F28 0.00125 0.00084 0.00002
F29 0.00153 0.00162 0.00713
F30 0.00035 -0.00013 -0.00116
F31 0.00340 0.00314 0.00087
F32 0.00432 -0.01266 0.00223
F33 -0.00247 0.00080 -0.00093
F34 -0.00065 0.00119 -0.00050
F35 0.01077 -0.00075 -0.00135
F36 -0.00131 -0.00090 -0.00273
Na1 -0.00060 0.00076 -0.00005
Na2 0.00002 -0.00008 -0.00008
Na3 0.00036 -0.00133 0.00024
Na4 -0.00409 0.00319 0.00117
Si1 -0.00529 0.00061 0.00130
Mn1 -0.00147 -0.00217 0.00116
Se1 0.00051 0.00291 0.00229
Pt1 0.15640 -0.14155 0.02515
Pt2 -0.00396 0.00903 0.00622
Pb1 -0.01166 -0.01243 0.00036
Pb2 0.00749 0.00024 -0.00701
Pb3 0.00098 0.00426 -0.00661
Pb4 -0.00104 0.00107 -0.00180

F23 moved by -0.00372 -0.00651 0.01299
C1 0.00478 -0.00090 -0.00099
F1 0.00268 -0.00007 -0.00022
F2 -0.00661 -0.00041 0.00083
F3 0.00494 -0.00259 -0.00220
F4 -0.00095 -0.00224 0.00117
F5 -0.00006 -0.00047 0.00002
F6 0.00041 -0.00127 0.00094
F7 0.00335 0.00109 0.00030
F8 -0.00131 -0.00105 0.00072
F9 -0.00396 0.00217 0.00118
F10 -0.00233 -0.00339 -0.00941
F11 -0.00004 -0.00031 -0.00010
F12 -0.00066 -0.00257 0.00065
F13 -0.00157 -0.00932 0.00885
F14 -0.00082 0.00098 0.00139
F15 -0.00127 0.00052 0.00011
F16 -0.00061 0.00388 0.00052
F17 -0.00258 -0.00239 0.00079
F18 0.01026 0.00497 -0.01436
F19 0.00209 0.00104 0.00315
F20 -0.00062 0.00155 -0.00050
F21 -0.00102 -0.00155 0.00746
F22 0.00080 0.01008 -0.00864
F23 -0.01701 0.03829 -0.04204
F24 0.00285 -0.00034 -0.00022
F25 -0.00008 0.00275 0.00019
F26 0.00475 0.00054 0.00002
F27 -0.00034 0.00141 0.00128
F28 0.00095 0.00089 -0.00007
F29 0.00183 0.00191 0.00690
F30 0.00034 0.00031 -0.00072
F31 0.00184 -0.00045 -0.00037
F32 0.00256 -0.00537 0.00049
F33 -0.01180 0.00565 -0.00234
F34 -0.00068 0.00155 -0.00038
F35 0.00864 -0.00095 -0.00121
F36 -0.00151 -0.00100 -0.00252
Na1 -0.00059 -0.00021 0.00025
Na2 -0.00038 -0.00038 -0.00009
Na3 -0.00074 -0.00087 -0.00134
Na4 -0.00398 0.00305 0.00082
Si1 -0.00503 -0.00011 0.00283
Mn1 -0.00118 -0.00451 -0.00165
Se1 0.00166 0.00247 0.00136
Pt1 0.01222 -0.04306 0.05357
Pt2 -0.00157 0.00043 0.00447
Pb1 -0.00475 -0.00458 0.00331
Pb2 0.00650 0.00148 -0.00652
Pb3 0.00180 0.00201 -0.00491
Pb4 -0.00134 0.00119 -0.00279

F23 moved by 0.00372 0.00651 -0.01299
C1 0.00293 -0.00168 0.00370
F1 0.00219 0.00043 0.00083
F2 -0.01140 0.00019 -0.00052
F3 -0.00531 0.00304 0.00132
F4 -0.00084 0.00059 0.00159
F5 0.00053 0.00012 -0.00061
F6 -0.00032 -0.00052 -0.00060
F7 0.00217 0.00016 -0.00015
F8 -0.00082 0.00038 -0.00137
F9 -0.00096 -0.00335 0.00014
F10 -0.00210 -0.00312 -0.00859
F11 0.00080 0.00043 0.00061
F12 -0.00118 -0.00306 0.00052
F13 -0.00136 -0.00808 0.00742
F14 -0.00044 -0.00026 -0.00076
F15 -0.00003 0.00042 -0.00083
F16 -0.00134 -0.00116 -0.00057
F17 0.00272 0.00310 -0.00273
F18 -0.01381 -0.00192 0.01158
F19 -0.00087 -0.00540 -0.00724
F20 -0.00076 0.00241 0.00062
F21 -0.00136 -0.00068 -0.00720
F22 0.00186 0.00740 -0.00517
F23 0.01910 -0.04152 0.04489
F24 0.00315 -0.00047 0.00018
F25 0.00185 -0.00081 -0.00058
F26 -0.00241 0.00514 -0.00066
F27 -0.00059 0.00132 0.00011
F28 0.00113 0.00139 0.00041
F29 0.00182 0.00124 0.00549
F30 0.00037 -0.00299 -0.00212
F31 0.00222 0.00207 0.00112
F32 -0.00355 0.00681 0.00257
F33 0.00865 -0.00880 0.00561
F34 -0.00048 0.00079 0.00000
F35 0.01730 0.00044 -0.00256
F36 -0.00128 -0.00108 -0.00309
Na1 -0.00042 -0.00115 -0.00070
Na2 -0.00073 -0.00008 -0.00020
Na3 0.00032 0.00005 0.00126
Na4 -0.00403 0.00336 0.00072
Si1 -0.00664 0.00143 0.00306
Mn1 -0.00107 0.00054 0.00333
Se1 0.00117 -0.00339 -0.00048
Pt1 -0.01353 0.04292 -0.05476
Pt2 -0.00065 0.00320 -0.00082
Pb1 0.00371 0.00250 -0.00589
Pb2 0.00278 0.00199 0.00538
Pb3 0.00386 -0.00072 0.00231
Pb4 -0.00248 -0.00376 0.00341

F24 moved by 0.01500 0.00001 -0.00001
C1 0.00485 -0.00035 0.00040
F1 -0.00192 0.00289 0.00098
F2 -0.00961 0.00008 0.00016
F3 -0.00084 -0.00178 -0.00026
F4 0.00093 -0.00074 0.00170
F5 0.01008 -0.00662 -0.00599
F6 0.00055 -0.00001 0.00021
F7 0.00342 0.00106 0.00120
F8 -0.00125 -0.00071 0.00017
F9 -0.00157 -0.00106 -0.00010
F10 -0.00265 -0.00205 -0.00657
F11 0.00272 0.00053 0.00099
F12 0.00209 -0.00227 0.00183
F13 -0.00142 -0.00938 0.00885
F14 0.00104 0.00143 0.00158
F15 -0.00122 0.00026 -0.00004
F16 0.01689 -0.02023 0.01311
F17 0.00101 -0.00106 -0.00021
F18 -0.00106 0.00099 -0.00114
F19 0.00052 -0.00193 -0.00166
F20 -0.00006 0.00216 0.00100
F21 0.00069 -0.00134 -0.00149
F22 0.00129 0.00945 -0.00705
F23 0.00123 -0.00241 0.00020
F24 -0.22377 0.11067 -0.07271
F25 -0.00690 0.00177 -0.00253
F26 0.00042 0.00253 0.00001
F27 -0.00065 0.00114 0.00074
F28 0.00976 -0.00389 0.00542
F29 0.00109 0.00184 0.00516
F30 0.00081 -0.00090 -0.00164
F31 0.00228 -0.00064 0.00082
F32 0.00034 -0.00008 -0.00060
F33 -0.00165 -0.00146 0.00165
F34 -0.00047 0.00081 0.00032
F35 0.01358 -0.00003 -0.00188
F36 -0.00151 -0.00137 -0.00271
Na1 0.00289 0.00117 -0.00470
Na2 -0.00966 -0.00519 0.00258
Na3 -0.00127 0.00273 -0.00326
Na4 -0.00385 0.00276 -0.00018
Si1 -0.00565 -0.00008 0.00152
Mn1 -0.00256 -0.00335 -0.00115
Se1 -0.00790 0.00017 -0.00232
Pt1 -0.00147 0.00226 0.00013
Pt2 0.20713 -0.08913 0.06016
Pb1 0.00046 0.00089 -0.00047
Pb2 0.00364 0.00135 0.00158
Pb3 -0.00105 0.00083 -0.00073
Pb4 0.00009 0.00812 0.00686

F24 moved by -0.01500 -0.00001 0.00001
C1 0.00285 -0.00220 0.00227
F1 0.00661 -0.00241 -0.00051
F2 -0.00836 -0.00030 0.00016
F3 0.00022 0.00231 -0.00069
F4 -0.00276 -0.00091 0.00102
F5 -0.00989 0.00648 0.00560
F6 -0.00046 -0.00179 0.00016
F7 0.00211 0.00020 -0.00104
F8 -0.00088 0.00001 -0.00080
F9 -0.00339 -0.00014 0.00137
F10 -0.00176 -0.00444 -0.01140
F11 -0.00200 -0.00043 -0.00050
F12 -0.00385 -0.00339 -0.00062
F13 -0.00151 -0.00804 0.00745
F14 -0.00229 -0.00070 -0.00090
F15 -0.00007 0.00066 -0.00068
F16 -0.01839 0.02229 -0.01269
F17 -0.00070 0.00181 -0.00172
F18 -0.00244 0.00197 -0.00149
F19 0.00074 -0.00234 -0.00235
F20 -0.00131 0.00178 -0.00091
F21 -0.00299 -0.00089 0.00189
F22 0.00136 0.00806 -0.00678
F23 0.00053 -0.00016 0.00147
F24 0.21746 -0.10265 0.06729
F25 0.00849 0.00032 0.00206
F26 0.00181 0.00316 -0.00061
F27 -0.00027 0.00159 0.00066
F28 -0.00774 0.00630 -0.00521
F29 0.00254 0.00131 0.00723
F30 -0.00008 -0.00172 -0.00118
F31 0.00177 0.00225 -0.00010
F32 -0.00134 0.00146 0.00365
F33 -0.00185 -0.00146 0.00173
F34 -0.00068 0.00151 -0.00070
F35 0.01226 -0.00050 -0.00188
F36 -0.00128 -0.00072 -0.00290
Na1 -0.00395 -0.00248 0.00417
Na2 0.00842 0.00469 -0.00285
Na3 0.00085 -0.00350 0.00313
Na4 -0.00415 0.00364 0.00174
Si1 -0.00601 0.00139 0.00436
Mn1 0.00027 -0.00067 0.00277
Se1 0.01077 -0.00108 0.00326
Pt1 0.00113 -0.00316 -0.00075
Pt2 -0.19650 0.08412 -0.05129
Pb1 -0.00161 -0.00306 -0.00203
Pb2 0.00560 0.00195 -0.00255
Pb3 0.00667 0.00045 -0.00201
Pb4 -0.00409 -0.01077 -0.00633

F24 moved by -0.00403 0.01445 0.00001
C1 0.00377 -0.00376 0.00270
F1 0.00636 -0.00365 -0.00107
F2 -0.00891 0.00007 0.00097
F3 0.00149 0.00352 -0.00165
F4 -0.00154 -0.00293 0.00194
F5 -0.00709 0.00091 0.00248
F6 -0.00035 -0.00225 0.00020
F7 0.00207 0.00017 -0.00108
F8 -0.00095 0.00037 -0.00097
F9 -0.00165 0.00253 0.00187
F10 -0.00156 -0.00307 -0.00681
F11 -0.00057 -0.00046 -0.00041
F12 0.00186 -0.01099 0.00243
F13 -0.00130 -0.00803 0.00845
F14 -0.00173 -0.00081 -0.00257
F15 -0.00060 0.00105 -0.00060
F16 -0.02833 0.00417 -0.01159
F17 -0.00395 0.00442 -0.00508
F18 -0.00226 0.00214 -0.00172
F19 0.00068 -0.00259 -0.00265
F20 -0.00116 0.00157 -0.00075
F21 -0.00871 -0.00072 0.00688
F22 0.00142 0.00848 -0.00626
F23 0.00000 0.00017 0.00143
F24 0.16013 -0.13955 0.04921
F25 -0.00297 0.00557 -0.00094
F26 0.00364 0.00773 -0.00060
F27 -0.00048 0.00182 0.00046
F28 -0.00884 0.00543 -0.00558
F29 0.00405 0.00140 0.00901
F30 -0.00034 -0.00229 -0.00125
F31 0.00199 0.00204 0.00028
F32 -0.00236 0.00189 0.00401
F33 -0.00166 -0.00130 0.00110
F34 -0.00081 0.00170 -0.00111
F35 0.01291 -0.00023 -0.00108
F36 -0.00140 -0.00015 -0.00287
Na1 -0.00104 0.00177 -0.00067
Na2 0.00227 0.00346 -0.00146
Na3 0.00059 -0.00407 0.00285
Na4 -0.00417 0.00391 0.00182
Si1 -0.00693 -0.00084 -0.00046
Mn1 0.00016 0.00032 0.00437
Se1 0.00836 0.00207 0.00211
Pt1 -0.00188 -0.00685 -0.00002
Pt2 -0.12433 0.12584 -0.03963
Pb1 -0.00100 -0.00651 -0.00172
Pb2 0.00581 0.00200 -0.00469
Pb3 0.00675 0.00171 -0.00108
Pb4 0.00441 0.00265 0.00178

F24 moved by 0.00403 -0.01445 -0.00001
C1 0.00396 0.00117 -0.00004
F1 -0.00164 0.00406 0.00157
F2 -0.00906 -0.00028 -0.00063
F3 -0.00206 -0.00294 0.00067
F4 -0.00025 0.00122 0.00082
F5 0.00744 -0.00127 -0.00301
F6 0.00044 0.00044 0.00017
F7 0.00346 0.00108 0.00123
F8 -0.00117 -0.00106 0.00035
F9 -0.00329 -0.00366 -0.00057
F10 -0.00286 -0.00341 -0.01114
F11 0.00129 0.00055 0.00090
F12 -0.00383 0.00542 -0.00134
F13 -0.00162 -0.00937 0.00786
F14 0.00048 0.00154 0.00321
F15 -0.00071 -0.00011 -0.00012
F16 0.02695 -0.00129 0.01183
F17 0.00419 -0.00363 0.00307
F18 -0.00125 0.00082 -0.00092
F19 0.00058 -0.00170 -0.00137
F20 -0.00022 0.00237 0.00084
F21 0.00621 -0.00151 -0.00632
F22 0.00123 0.00904 -0.00757
F23 0.00176 -0.00273 0.00025
F24 -0.16380 0.14284 -0.05340
F25 0.00496 -0.00384 0.00069
F26 -0.00133 -0.00189 0.00000
F27 -0.00044 0.00091 0.00095
F28 0.01071 -0.00304 0.00571
F29 -0.00036 0.00175 0.00344
F30 0.00106 -0.00036 -0.00158
F31 0.00206 -0.00045 0.00045
F32 0.00142 -0.00052 -0.00096
F33 -0.00184 -0.00163 0.00227
F34 -0.00035 0.00062 0.00072
F35 0.01295 -0.00029 -0.00265
F36 -0.00140 -0.00192 -0.00273
Na1 0.00005 -0.00307 0.00012
Na2 -0.00348 -0.00397 0.00119
Na3 -0.00101 0.00325 -0.00295
Na4 -0.00384 0.00250 -0.00027
Si1 -0.00476 0.00209 0.00624
Mn1 -0.00243 -0.00429 -0.00269
Se1 -0.00548 -0.00284 -0.00122
Pt1 0.00147 0.00584 -0.00061
Pt2 0.13168 -0.12725 0.04695
Pb1 -0.00014 0.00431 -0.00075
Pb2 0.00344 0.00131 0.00365
Pb3 -0.00111 -0.00036 -0.00160
Pb4 -0.00817 -0.00465 -0.00075

F24 moved by -0.00372 -0.00651 0.01299
C1 0.00429 -0.00029 -0.00040
F1 0.01021 -0.00350 0.00266
F2 -0.00951 0.00032 0.00091
F3 0.00042 0.00072 -0.00116
F4 -0.00081 0.00008 0.00089
F5 -0.00261 0.00280 -0.00003
F6 0.00032 -0.00096 0.00069
F7 0.00287 0.00055 0.00061
F8 -0.00124 -0.00078 0.00043
F9 -0.00316 -0.00228 -0.00010
F10 -0.00125 -0.00031 -0.00462
F11 -0.00078 -0.00013 0.00062
F12 -0.00408 0.00116 -0.00149
F13 -0.00137 -0.00886 0.00921
F14 -0.00079 0.00065 0.00208
F15 -0.00096 0.00037 -0.00002
F16 0.01406 0.00286 -0.01161
F17 -0.00134 0.00138 -0.00244
F18 -0.00177 0.00124 -0.00154
F19 0.00055 -0.00193 -0.00151
F20 -0.00057 0.00218 0.00076
F21 -0.00137 -0.00128 0.00086
F22 0.00134 0.00969 -0.00680
F23 0.00104 -0.00159 0.00055
F24 -0.04965 0.05292 -0.07636
F25 0.00541 -0.00148 0.00042
F26 -0.00013 -0.00118 -0.00151
F27 -0.00038 0.00127 0.00106
F28 0.00826 -0.00236 0.00309
F29 0.00196 0.00194 0.00696
F30 0.00027 -0.00111 -0.00098
F31 0.00206 -0.00041 0.00060
F32 -0.00584 0.00431 -0.00327
F33 -0.00170 -0.00153 0.00143
F34 -0.00018 -0.00009 0.00113
F35 0.01362 0.00010 -0.00139
F36 -0.00146 -0.00137 -0.00260
Na1 -0.00241 -0.00314 0.00604
Na2 0.00031 -0.00070 0.00190
Na3 -0.00051 0.00057 -0.00126
Na4 -0.00403 0.00312 -0.00013
Si1 -0.00642 -0.00197 -0.00105
Mn1 -0.00141 -0.00160 -0.00227
Se1 -0.00113 -0.00090 -0.00005
Pt1 0.00133 0.00259 0.00142
Pt2 0.03320 -0.05287 0.07244
Pb1 -0.00013 -0.00022 0.00058
Pb2 0.00460 0.00095 -0.00111
Pb3 0.00363 0.00011 -0.00160
Pb4 -0.00289 0.00080 0.00796

F24 moved by 0.00372 0.00651 -0.01299
C1 0.00339 -0.00225 0.00310
F1 -0.00499 0.00376 -0.00175
F2 -0.00845 -0.00055 -0.00060
F3 -0.00103 -0.00016 0.00022
F4 -0.00099 -0.00178 0.00187
F5 0.00309 -0.00313 -0.00057
F6 -0.00023 -0.00083 -0.00035
F7 0.00266 0.00070 -0.00047
F8 -0.00088 0.00009 -0.00107
F9 -0.00180 0.00114 0.00140
F10 -0.00321 -0.00627 -0.01347
F11 0.00157 0.00024 -0.00012
F12 0.00227 -0.00678 0.00272
F13 -0.00156 -0.00855 0.00707
F14 -0.00049 0.00007 -0.00145
F15 -0.00032 0.00056 -0.00071
F16 -0.01587 -0.00008 0.01144
F17 0.00162 -0.00061 0.00050
F18 -0.00174 0.00172 -0.00109
F19 0.00071 -0.00236 -0.00251
F20 -0.00081 0.00176 -0.00068
F21 -0.00095 -0.00096 -0.00044
F22 0.00131 0.00781 -0.00704
F23 0.00071 -0.00097 0.00114
F24 0.05457 -0.05406 0.07794
F25 -0.00350 0.00327 -0.00079
F26 0.00242 0.00701 0.00092
F27 -0.00053 0.00146 0.00035
F28 -0.00632 0.00472 -0.00283
F29 0.00169 0.00122 0.00543
F30 0.00045 -0.00152 -0.00185
F31 0.00199 0.00201 0.00013
F32 0.00498 -0.00309 0.00630
F33 -0.00181 -0.00139 0.00196
F34 -0.00099 0.00244 -0.00154
F35 0.01221 -0.00063 -0.00237
F36 -0.00133 -0.00073 -0.00301
Na1 0.00167 0.00221 -0.00757
Na2 -0.00145 0.00020 -0.00218
Na3 0.00010 -0.00140 0.00120
Na4 -0.00397 0.00328 0.00168
Si1 -0.00523 0.00331 0.00701
Mn1 -0.00084 -0.00241 0.00398
Se1 0.00395 0.00008 0.00096
Pt1 -0.00171 -0.00361 -0.00210
Pt2 -0.03518 0.05663 -0.06925
Pb1 -0.00101 -0.00194 -0.00308
Pb2 0.00463 0.00236 0.00014
Pb3 0.00195 0.00122 -0.00110
Pb4 -0.00092 -0.00339 -0.00748

F25 moved by 0.01500 0.00001 -0.00001
C1 0.00870 -0.00227 0.00569
F1 0.00005 -0.00167 0.00269
F2 -0.00938 -0.00010 0.00097
F3 -0.00005 0.00054 -0.00085
F4 -0.00027 -0.00050 0.00106
F5 0.00114 -0.00040 -0.00028
F6 0.00073 -0.00174 0.00120
F7 0.00310 0.00069 0.00033
F8 -0.00155 0.00022 -0.00158
F9 0.00171 0.00307 0.00208
F10 -0.00244 -0.00352 -0.00843
F11 0.00115 0.00047 -0.00036
F12 -0.00102 0.02187 0.00167
F13 -0.00143 -0.00846 0.00834
F14 0.00039 -0.00015 -0.00058
F15 -0.00212 0.00018 0.00056
F16 0.00066 0.00451 -0.00050
F17 -0.00058 0.00271 -0.00333
F18 -0.00119 0.00234 -0.00158
F19 -0.00042 -0.00205 -0.00044
F20 -0.00052 0.00216 -0.00040
F21 0.00006 -0.00102 0.00113
F22 0.00168 0.00788 -0.00568
F23 0.00250 -0.00345 -0.00092
F24 -0.00472 -0.00666 -0.00024
F25 -0.11654 -0.12288 0.01356
F26 0.00160 0.00493 -0.00052
F27 -0.00044 0.00439 -0.00483
F28 0.00194 0.00156 0.00001
F29 0.00172 0.00183 0.00703
F30 0.00017 -0.00181 -0.00141
F31 0.00372 0.00472 0.00084
F32 -0.00003 0.00110 -0.00005
F33 -0.00144 -0.00154 0.00170
F34 -0.00049 0.00110 -0.00024
F35 0.01326 -0.00028 -0.00161
F36 -0.00194 -0.00112 -0.00334
Na1 0.00018 -0.00089 0.00050
Na2 -0.00614 0.00300 -0.00016
Na3 -0.00117 -0.00010 -0.00060
Na4 -0.00401 0.00335 -0.00015
Si1 -0.00558 0.00091 0.00080
Mn1 -0.00207 -0.00101 0.00026
Se1 -0.00166 -0.00405 0.00321
Pt1 -0.00305 -0.00421 -0.00060
Pt2 0.12175 0.10582 -0.00500
Pb1 0.00098 -0.00685 -0.00535
Pb2 0.00427 0.00267 -0.00045
Pb3 -0.00124 -0.00264 -0.00485
Pb4 -0.00011 -0.00280 0.00068

F25 moved by -0.01500 -0.00001 0.00001
C1 -0.00108 -0.00032 -0.00300
F1 0.00480 0.00195 -0.00205
F2 -0.00858 -0.00013 -0.00064
F3 -0.00056 0.00002 -0.00010
F4 -0.00153 -0.00116 0.00169
F5 -0.00066 0.00006 -0.00031
F6 -0.00064 -0.00006 -0.00084
F7 0.00242 0.00056 -0.00018
F8 -0.00056 -0.00091 0.00095
F9 -0.00680 -0.00431 -0.00083
F10 -0.00198 -0.00300 -0.00958
F11 -0.00039 -0.00036 0.00086
F12 -0.00099 -0.02703 -0.00048
F13 -0.00150 -0.00895 0.00795
F14 -0.00166 0.00088 0.00125
F15 0.00084 0.00075 -0.00129
F16 -0.00248 -0.00160 0.00047
F17 0.00084 -0.00191 0.00135
F18 -0.00228 0.00062 -0.00106
F19 0.00167 -0.00223 -0.00357
F20 -0.00085 0.00179 0.00049
F21 -0.00243 -0.00121 -0.00068
F22 0.00098 0.00961 -0.00814
F23 -0.00065 0.00083 0.00255
F24 0.01066 0.00585 0.00016
F25 0.11537 0.11828 -0.01372
F26 0.00064 0.00077 -0.00008
F27 -0.00046 -0.00171 0.00634
F28 0.00014 0.00072 0.00033
F29 0.00193 0.00132 0.00537
F30 0.00055 -0.00082 -0.00141
F31 0.00036 -0.00305 -0.00008
F32 -0.00093 0.00026 0.00309
F33 -0.00206 -0.00138 0.00168
F34 -0.00067 0.00123 -0.00015
F35 0.01258 -0.00025 -0.00215
F36 -0.00085 -0.00096 -0.00227
Na1 -0.00119 -0.00046 -0.00094
Na2 0.00509 -0.00351 -0.00014
Na3 0.00077 -0.00071 0.00051
Na4 -0.00399 0.00306 0.00169
Si1 -0.00607 0.00041 0.00510
Mn1 -0.00019 -0.00300 0.00139
Se1 0.00447 0.00314 -0.00228
Pt1 0.00268 0.00331 -0.00005
Pt2 -0.12080 -0.09620 0.00831
Pb1 -0.00224 0.00481 0.00298
Pb2 0.00498 0.00064 -0.00053
Pb3 0.00682 0.00395 0.00213
Pb4 -0.00366 0.00020 -0.00010

F25 moved by -0.00403 0.01445 0.00001
C1 0.00278 0.00034 0.00763
F1 0.00229 0.00137 0.00161
F2 -0.00931 -0.00037 0.00113
F3 -0.00033 0.00106 -0.00114
F4 -0.00076 0.00167 0.00043
F5 0.00119 0.00123 0.00007
F6 0.00076 -0.00164 0.00156
F7 0.00264 0.00054 0.00060
F8 -0.00082 0.00015 -0.00191
F9 -0.00074 -0.00102 0.00056
F10 -0.00263 -0.00410 -0.00983
F11 0.00168 0.00085 -0.00055
F12 0.02682 0.01658 0.00170
F13 -0.00158 -0.00832 0.00801
F14 -0.00089 0.00054 0.00195
F15 -0.00012 0.00101 -0.00303
F16 -0.00065 -0.00709 0.00221
F17 -0.00114 0.00583 -0.00483
F18 -0.00084 0.00401 -0.00319
F19 -0.00167 -0.00128 0.00197
F20 -0.00059 0.00283 -0.00059
F21 0.00004 -0.00071 0.00175
F22 0.00234 0.00547 -0.00341
F23 -0.00383 -0.00026 0.00225
F24 0.00583 0.00635 0.00000
F25 -0.08728 -0.18865 0.00103
F26 0.00110 0.00475 -0.00075
F27 0.00125 0.00346 -0.00440
F28 0.00140 0.00228 -0.00024
F29 0.00183 0.00198 0.00775
F30 -0.00006 -0.00165 -0.00090
F31 0.00612 0.01234 0.00278
F32 -0.00180 -0.00433 -0.00157
F33 -0.00129 -0.00174 0.00189
F34 -0.00051 0.00115 0.00000
F35 0.01305 -0.00053 -0.00161
F36 -0.00134 -0.00242 -0.00328
Na1 0.00006 -0.00167 0.00145
Na2 0.00064 0.00083 0.00002
Na3 0.00043 0.00038 0.00000
Na4 -0.00431 0.00342 -0.00148
Si1 -0.00513 0.00304 0.00113
Mn1 -0.00071 -0.00243 -0.00342
Se1 -0.00183 -0.01080 0.00595
Pt1 0.00089 -0.00359 0.00130
Pt2 0.05742 0.16766 -0.00358
Pb1 -0.00445 0.00074 -0.00027
Pb2 0.00450 0.00356 -0.00154
Pb3 -0.00211 -0.00511 -0.00548
Pb4 0.00153 -0.00790 0.00023

F25 moved by 0.00403 -0.01445 -0.00001
C1 0.00491 -0.00298 -0.00493
F1 0.00259 -0.00101 -0.00100
F2 -0.00864 0.00016 -0.00081
F3 -0.00027 -0.00050 0.00020
F4 -0.00103 -0.00339 0.00233
F5 -0.00070 -0.00159 -0.00066
F6 -0.00066 -0.00017 -0.00121
F7 0.00288 0.00070 -0.00046
F8 -0.00131 -0.00083 0.00127
F9 -0.00421 -0.00008 0.00076
F10 -0.00179 -0.00240 -0.00816
F11 -0.00095 -0.00075 0.00105
F12 -0.02805 -0.02198 -0.00052
F13 -0.00135 -0.00909 0.00828
F14 -0.00037 0.00016 -0.00135
F15 -0.00116 -0.00008 0.00236
F16 -0.00136 0.00972 -0.00220
F17 0.00141 -0.00514 0.00286
F18 -0.00267 -0.00106 0.00057
F19 0.00296 -0.00303 -0.00605
F20 -0.00078 0.00110 0.00068
F21 -0.00241 -0.00152 -0.00130
F22 0.00030 0.01208 -0.01047
F23 0.00568 -0.00233 -0.00061
F24 0.00030 -0.00680 -0.00012
F25 0.08262 0.18333 -0.00048
F26 0.00118 0.00100 0.00016
F27 -0.00221 -0.00072 0.00589
F28 0.00069 -0.00002 0.00059
F29 0.00182 0.00117 0.00464
F30 0.00078 -0.00099 -0.00193
F31 -0.00212 -0.01088 -0.00209
F32 0.00074 0.00555 0.00465
F33 -0.00222 -0.00118 0.00150
F34 -0.00065 0.00118 -0.00039
F35 0.01279 0.00001 -0.00215
F36 -0.00145 0.00036 -0.00234
Na1 -0.00108 0.00033 -0.00190
Na2 -0.00177 -0.00127 -0.00032
Na3 -0.00084 -0.00121 -0.00008
Na4 -0.00369 0.00299 0.00306
Si1 -0.00653 -0.00178 0.00476
Mn1 -0.00158 -0.00153 0.00515
Se1 0.00464 0.01006 -0.00504
Pt1 -0.00127 0.00259 -0.00197
Pt2 -0.05367 -0.15650 0.00680
Pb1 0.00324 -0.00337 -0.00264
Pb2 0.00474 -0.00027 0.00055
Pb3 0.00770 0.00642 0.00272
Pb4 -0.00534 0.00535 0.00033

F25 moved by -0.00372 -0.00651 0.01299
C1 0.00388 0.00236 -0.00938
F1 0.00681 0.00460 -0.00346
F2 -0.00891 -0.00023 -0.00021
F3 -0.00010 -0.00028 -0.00077
F4 -0.00129 -0.00106 0.00182
F5 -0.00054 -0.00029 -0.00063
F6 -0.00044 -0.00006 -0.00055
F7 0.00291 0.00095 0.00030
F8 -0.00140 -0.00197 0.00266
F9 -0.00417 -0.00176 -0.00035
F10 -0.00197 -0.00309 -0.00819
F11 0.00020 -0.00017 0.00112
F12 -0.01082 -0.01665 -0.01464
F13 -0.00146 -0.00942 0.00863
F14 -0.00160 0.00124 0.00140
F15 -0.00035 -0.00128 0.00296
F16 -0.00103 0.00600 -0.00138
F17 -0.00027 -0.00152 -0.00252
F18 -0.00102 0.00111 -0.00156
F19 0.00074 -0.00191 -0.00201
F20 -0.00085 0.00222 0.00120
F21 -0.00238 -0.00161 -0.00075
F22 0.00109 0.00929 -0.00750
F23 0.00063 -0.00076 0.00081
F24 0.00260 -0.00230 -0.00058
F25 0.09196 0.13074 -0.05464
F26 0.00093 0.00168 -0.00023
F27 -0.00368 -0.00477 0.00945
F28 0.00062 0.00098 0.00039
F29 0.00194 0.00146 0.00578
F30 0.00046 -0.00068 -0.00123
F31 0.00229 0.00068 0.00171
F32 -0.00434 -0.00479 0.00137
F33 -0.00173 -0.00142 0.00154
F34 -0.00085 0.00135 0.00008
F35 0.01297 -0.00036 -0.00175
F36 -0.00144 -0.00126 -0.00060
Na1 -0.00083 -0.00015 -0.00132
Na2 0.00137 -0.00207 0.00115
Na3 -0.00098 -0.00051 -0.00020
Na4 -0.00427 0.00252 0.00056
Si1 -0.00629 0.00077 0.00219
Mn1 -0.00023 -0.00399 -0.00002
Se1 0.00302 0.00061 -0.00232
Pt1 0.00010 0.00205 0.00039
Pt2 -0.07940 -0.11989 0.05679
Pb1 -0.00017 0.00775 0.01232
Pb2 0.00498 0.00105 -0.00119
Pb3 0.00639 0.00398 0.00230
Pb4 -0.00322 0.00069 0.00102

F25 moved by 0.00372 0.00651 -0.01299
C1 0.00380 -0.00488 0.01193
F1 -0.00199 -0.00424 0.00410
F2 -0.00905 0.00000 0.00054
F3 -0.00050 0.00084 -0.00019
F4 -0.00050 -0.00060 0.00093
F5 0.00104 -0.00007 0.00004
F6 0.00054 -0.00175 0.00091
F7 0.00262 0.00030 -0.00015
F8 -0.00073 0.00126 -0.00325
F9 -0.00080 0.00062 0.00163
F10 -0.00247 -0.00342 -0.00981
F11 0.00057 0.00029 -0.00061
F12 0.00918 0.01134 0.01620
F13 -0.00147 -0.00800 0.00766
F14 0.00032 -0.00050 -0.00074
F15 -0.00091 0.00214 -0.00358
F16 -0.00094 -0.00335 0.00133
F17 0.00055 0.00226 0.00051
F18 -0.00248 0.00186 -0.00109
F19 0.00050 -0.00237 -0.00197
F20 -0.00052 0.00174 -0.00109
F21 0.00002 -0.00063 0.00121
F22 0.00156 0.00818 -0.00630
F23 0.00112 -0.00181 0.00088
F24 0.00339 0.00157 0.00054
F25 -0.09367 -0.13372 0.05284
F26 0.00133 0.00406 -0.00037
F27 0.00256 0.00721 -0.00768
F28 0.00147 0.00130 -0.00005
F29 0.00172 0.00169 0.00662
F30 0.00025 -0.00196 -0.00159
F31 0.00181 0.00103 -0.00094
F32 0.00369 0.00644 0.00152
F33 -0.00177 -0.00151 0.00184
F34 -0.00032 0.00099 -0.00047
F35 0.01287 -0.00017 -0.00201
F36 -0.00136 -0.00083 -0.00493
Na1 -0.00017 -0.00120 0.00087
Na2 -0.00249 0.00160 -0.00143
Na3 0.00056 -0.00030 0.00012
Na4 -0.00374 0.00388 0.00097
Si1 -0.00535 0.00057 0.00369
Mn1 -0.00203 -0.00003 0.00167
Se1 -0.00023 -0.00153 0.00323
Pt1 -0.00046 -0.00303 -0.00102
Pt2 0.08054 0.12827 -0.05259
Pb1 -0.00106 -0.01005 -0.01466
Pb2 0.00426 0.00229 0.00019
Pb3 -0.00082 -0.00265 -0.00502
Pb4 -0.00057 -0.00328 -0.00043

F26 moved by 0.01500 0.00001 -0.00001
C1 0.00292 -0.00101 0.00079
F1 0.00170 0.00125 0.00069
F2 -0.00922 -0.00015 -0.00015
F3 -0.00315 -0.00248 0.00080
F4 -0.00069 0.00051 0.00099
F5 0.00205 0.00048 0.00023
F6 0.00016 -0.00098 0.00035
F7 0.00283 0.00071 0.00027
F8 -0.00097 -0.00050 -0.00015
F9 -0.00094 0.02500 0.00471
F10 -0.00207 -0.00287 -0.00910
F11 0.00404 -0.00120 -0.00011
F12 -0.00049 -0.00374 0.00132
F13 -0.00149 -0.00902 0.00834
F14 -0.00078 0.00096 0.00141
F15 -0.00033 0.00031 -0.00039
F16 -0.00243 0.00216 -0.00005
F17 0.00582 -0.00156 -0.00287
F18 -0.00011 0.00441 -0.00080
F19 0.00065 -0.00273 -0.00130
F20 0.00024 0.00216 0.00047
F21 0.00227 -0.00191 -0.00258
F22 0.00168 0.00903 -0.00743
F23 -0.00680 -0.00843 -0.00083
F24 0.00231 0.00199 -0.00050
F25 0.00137 0.00107 -0.00023
F26 -0.12118 -0.12554 -0.02192
F27 -0.00004 0.00134 0.00098
F28 0.01293 0.00623 0.00294
F29 0.00061 0.00113 0.00461
F30 0.00040 -0.00116 -0.00198
F31 0.00253 0.00006 0.00016
F32 -0.00063 0.00087 0.00179
F33 -0.00209 -0.00166 0.00047
F34 -0.00081 0.00089 0.00059
F35 0.01297 -0.00024 -0.00232
F36 -0.00129 -0.00104 -0.00273
Na1 0.00094 -0.00194 -0.00139
Na2 -0.00052 -0.00357 -0.00138
Na3 0.00031 -0.00054 -0.00109
Na4 -0.00417 0.00308 0.00122
Si1 -0.00575 0.00095 0.00456
Mn1 -0.00101 -0.00233 -0.00094
Se1 -0.00813 -0.00130 -0.00080
Pt1 0.12026 0.10722 0.01881
Pt2 0.00146 -0.00008 0.00158
Pb1 -0.00780 0.00435 -0.00167
Pb2 0.00585 0.00084 0.00241
Pb3 0.00005 0.00137 -0.00263
Pb4 -0.00361 -0.00259 0.00482

F26 moved by -0.01500 -0.00001 0.00001
C1 0.00477 -0.00156 0.00189
F1 0.00317 -0.00089 -0.00008
F2 -0.00873 -0.00008 0.00047
F3 0.00251 0.00293 -0.00180
F4 -0.00111 -0.00220 0.00177
F5 -0.00153 -0.00082 -0.00081
F6 -0.00006 -0.00083 0.00001
F7 0.00270 0.00054 -0.00012
F8 -0.00116 -0.00020 -0.00048
F9 -0.00406 -0.02560 -0.00330
F10 -0.00236 -0.00364 -0.00890
F11 -0.00330 0.00126 0.00057
F12 -0.00136 -0.00190 -0.00015
F13 -0.00144 -0.00838 0.00795
F14 -0.00048 -0.00024 -0.00076
F15 -0.00096 0.00062 -0.00033
F16 0.00047 0.00057 0.00003
F17 -0.00570 0.00236 0.00102
F18 -0.00328 -0.00129 -0.00180
F19 0.00062 -0.00156 -0.00273
F20 -0.00162 0.00178 -0.00039
F21 -0.00463 -0.00033 0.00303
F22 0.00097 0.00848 -0.00641
F23 0.00850 0.00589 0.00247
F24 0.00370 -0.00279 0.00046
F25 0.00041 0.00088 -0.00014
F26 0.12138 0.12519 0.02036
F27 -0.00087 0.00139 0.00044
F28 -0.01114 -0.00416 -0.00272
F29 0.00304 0.00203 0.00780
F30 0.00032 -0.00148 -0.00084
F31 0.00152 0.00153 0.00056
F32 -0.00030 0.00048 0.00125
F33 -0.00142 -0.00130 0.00291
F34 -0.00034 0.00144 -0.00096
F35 0.01286 -0.00029 -0.00144
F36 -0.00150 -0.00105 -0.00288
Na1 -0.00198 0.00058 0.00095
Na2 -0.00059 0.00310 0.00107
Na3 -0.00073 -0.00027 0.00101
Na4 -0.00384 0.00332 0.00032
Si1 -0.00591 0.00034 0.00134
Mn1 -0.00128 -0.00164 0.00260
Se1 0.01101 0.00046 0.00172
Pt1 -0.11814 -0.10244 -0.01854
Pt2 -0.00367 0.00365 0.00210
Pb1 0.00669 -0.00656 -0.00079
Pb2 0.00339 0.00249 -0.00340
Pb3 0.00555 -0.00003 -0.00009
Pb4 -0.00024 0.00000 -0.00426

F26 moved by -0.00403 0.01445 0.00001
C1 0.00311 -0.00135 -0.00089
F1 0.00214 0.00078 0.00040
F2 -0.00924 0.00009 -0.00027
F3 -0.00132 -0.00198 0.00183
F4 -0.00118 0.00114 0.00083
F5 0.00189 0.00038 0.00001
F6 0.00023 -0.00115 0.00016
F7 0.00268 0.00052 0.00026
F8 -0.00106 -0.00064 0.00044
F9 0.02161 0.00992 0.00391
F10 -0.00182 -0.00213 -0.00870
F11 -0.00448 0.00149 0.00171
F12 -0.00210 0.00077 -0.00109
F13 -0.00142 -0.00891 0.00855
F14 -0.00072 0.00086 0.00124
F15 -0.00061 0.00044 -0.00007
F16 -0.00319 0.00316 -0.00018
F17 -0.00044 -0.00240 0.00224
F18 -0.00086 -0.00682 -0.00104
F19 0.00076 -0.00259 -0.00358
F20 -0.00096 0.00222 0.00108
F21 0.00224 -0.00197 -0.00356
F22 0.00152 0.00966 -0.00816
F23 0.00421 0.00532 0.00131
F24 0.00287 0.00363 -0.00213
F25 0.00276 0.00337 0.00029
F26 -0.09046 -0.19647 -0.03641
F27 0.00016 0.00148 0.00148
F28 0.00758 0.00243 0.00175
F29 0.00086 0.00128 0.00479
F30 0.00032 -0.00137 -0.00212
F31 0.00174 -0.00177 0.00029
F32 -0.00081 0.00192 0.00177
F33 -0.00312 -0.00208 -0.00106
F34 0.00007 -0.00036 0.00169
F35 0.01318 0.00004 -0.00233
F36 -0.00129 -0.00078 -0.00247
Na1 -0.00148 -0.00074 -0.00117
Na2 -0.00035 -0.00465 -0.00139
Na3 0.00037 -0.00079 -0.00159
Na4 -0.00405 0.00340 0.00129
Si1 -0.00602 -0.00039 0.00428
Mn1 -0.00181 -0.00028 0.00032
Se1 0.00272 -0.00005 -0.00027
Pt1 0.06743 0.18523 0.02562
Pt2 0.00037 -0.00592 0.00296
Pb1 -0.00202 0.00132 0.00018
Pb2 0.00566 -0.00073 0.00370
Pb3 0.00248 0.00285 -0.00145
Pb4 -0.00827 0.00245 0.00554

F26 moved by 0.00403 -0.01445 -0.00001
C1 0.00458 -0.00121 0.00358
F1 0.00272 -0.00040 0.00023
F2 -0.00872 -0.00032 0.00058
F3 0.00066 0.00244 -0.00281
F4 -0.00061 -0.00281 0.00192
F5 -0.00138 -0.00071 -0.00058
F6 -0.00013 -0.00066 0.00020
F7 0.00285 0.00074 -0.00011
F8 -0.00106 -0.00005 -0.00108
F9 -0.02597 -0.01101 -0.00251
F10 -0.00262 -0.00439 -0.00932
F11 0.00531 -0.00140 -0.00125
F12 0.00031 -0.00645 0.00231
F13 -0.00151 -0.00850 0.00773
F14 -0.00054 -0.00013 -0.00059
F15 -0.00068 0.00049 -0.00066
F16 0.00124 -0.00044 0.00016
F17 0.00069 0.00317 -0.00421
F18 -0.00267 0.00967 -0.00159
F19 0.00050 -0.00170 -0.00045
F20 -0.00040 0.00173 -0.00100
F21 -0.00460 -0.00027 0.00401
F22 0.00113 0.00784 -0.00568
F23 -0.00231 -0.00742 0.00041
F24 0.00310 -0.00455 0.00215
F25 -0.00098 -0.00144 -0.00067
F26 0.08592 0.19413 0.03455
F27 -0.00107 0.00125 -0.00007
F28 -0.00551 -0.00010 -0.00141
F29 0.00279 0.00188 0.00760
F30 0.00041 -0.00127 -0.00070
F31 0.00231 0.00338 0.00043
F32 -0.00013 -0.00058 0.00126
F33 -0.00044 -0.00090 0.00443
F34 -0.00123 0.00271 -0.00206
F35 0.01265 -0.00057 -0.00143
F36 -0.00150 -0.00131 -0.00313
Na1 0.00042 -0.00094 0.00050
Na2 -0.00075 0.00417 0.00108
Na3 -0.00078 -0.00002 0.00150
Na4 -0.00395 0.00300 0.00025
Si1 -0.00563 0.00171 0.00165
Mn1 -0.00048 -0.00372 0.00132
Se1 0.00004 -0.00082 0.00118
Pt1 -0.06157 -0.17792 -0.02482
Pt2 -0.00260 0.00958 0.00066
Pb1 0.00083 -0.00342 -0.00266
Pb2 0.00357 0.00407 -0.00467
Pb3 0.00311 -0.00155 -0.00125
Pb4 0.00450 -0.00513 -0.00501

F26 moved by -0.00372 -0.00651 0.01299
C1 0.00504 -0.00230 0.00130
F1 0.00381 -0.00184 -0.00021
F2 -0.00864 -0.00012 0.00110
F3 0.00731 0.01193 -0.00122
F4 -0.00097 -0.00118 0.00134
F5 -0.00522 -0.00197 -0.00254
F6 0.00056 -0.00223 0.00136
F7 0.00297 0.00056 0.00031
F8 -0.00123 -0.00006 -0.00032
F9 -0.01215 -0.01329 -0.01707
F10 -0.00230 -0.00338 -0.00869
F11 -0.00200 0.00115 -0.00001
F12 -0.00023 -0.00505 0.00071
F13 -0.00140 -0.00804 0.00827
F14 -0.00068 -0.00002 0.00049
F15 -0.00114 0.00079 -0.00021
F16 0.00065 0.00015 0.00008
F17 -0.00423 0.00392 -0.00268
F18 -0.00321 0.00452 -0.00181
F19 0.00084 -0.00272 -0.00025
F20 -0.00117 0.00201 -0.00004
F21 -0.00850 0.00102 0.00756
F22 0.00107 0.00792 -0.00568
F23 0.00132 -0.00297 0.00061
F24 0.00358 -0.00335 -0.00011
F25 -0.00033 -0.00061 -0.00060
F26 0.06676 0.09910 -0.03313
F27 -0.00081 0.00153 0.00056
F28 -0.00293 0.00035 -0.00166
F29 0.00400 0.00237 0.00920
F30 -0.00053 -0.00240 -0.00017
F31 0.00179 0.00191 0.00027
F32 -0.00012 0.00003 0.00062
F33 -0.00255 -0.00522 0.00004
F34 0.00035 0.00079 0.00284
F35 0.01266 -0.00028 -0.00094
F36 -0.00157 -0.00076 -0.00271
Na1 -0.00123 -0.00107 0.00209
Na2 -0.00052 0.00334 0.00102
Na3 -0.00076 -0.00067 0.00056
Na4 -0.00405 0.00368 -0.00037
Si1 -0.00618 -0.00004 -0.00067
Mn1 -0.00187 0.00057 -0.00302
Se1 0.00568 -0.00150 0.00214
Pt1 -0.05467 -0.08982 0.03917
Pt2 -0.00296 0.00703 0.00301
Pb1 0.00178 -0.00320 0.00062
Pb2 0.00385 0.00481 -0.00616
Pb3 0.00545 -0.00049 -0.00093
Pb4 0.00452 -0.00508 0.00591

F26 moved by 0.00372 0.00651 -0.01299
C1 0.00267 -0.00026 0.00138
F1 0.00109 0.00216 0.00081
F2 -0.00932 -0.00010 -0.00077
F3 -0.00784 -0.01121 0.00042
F4 -0.00083 -0.00049 0.00142
F5 0.00559 0.00160 0.00189
F6 -0.00047 0.00042 -0.00100
F7 0.00255 0.00068 -0.00016
F8 -0.00090 -0.00063 -0.00032
F9 0.00719 0.01209 0.01869
F10 -0.00213 -0.00313 -0.00931
F11 0.00273 -0.00105 0.00052
F12 -0.00160 -0.00060 0.00045
F13 -0.00153 -0.00935 0.00802
F14 -0.00059 0.00073 0.00015
F15 -0.00016 0.00014 -0.00051
F16 -0.00258 0.00256 -0.00011
F17 0.00443 -0.00307 0.00066
F18 -0.00032 -0.00157 -0.00087
F19 0.00041 -0.00156 -0.00378
F20 -0.00021 0.00194 0.00015
F21 0.00596 -0.00319 -0.00695
F22 0.00158 0.00958 -0.00813
F23 0.00045 0.00040 0.00111
F24 0.00242 0.00248 0.00007
F25 0.00210 0.00254 0.00022
F26 -0.06546 -0.09530 0.03030
F27 -0.00011 0.00120 0.00084
F28 0.00502 0.00195 0.00197
F29 -0.00030 0.00080 0.00325
F30 0.00123 -0.00025 -0.00263
F31 0.00226 -0.00030 0.00047
F32 -0.00081 0.00131 0.00240
F33 -0.00083 0.00247 0.00341
F34 -0.00152 0.00152 -0.00327
F35 0.01318 -0.00024 -0.00280
F36 -0.00122 -0.00133 -0.00290
Na1 0.00021 -0.00032 -0.00250
Na2 -0.00059 -0.00376 -0.00129
Na3 0.00034 -0.00014 -0.00063
Na4 -0.00396 0.00273 0.00190
Si1 -0.00548 0.00132 0.00650
Mn1 -0.00038 -0.00453 0.00468
Se1 -0.00283 0.00063 -0.00124
Pt1 0.05553 0.09088 -0.03898
Pt2 0.00071 -0.00337 0.00069
Pb1 -0.00291 0.00104 -0.00310
Pb2 0.00538 -0.00146 0.00507
Pb3 0.00022 0.00178 -0.00172
Pb4 -0.00849 0.00212 -0.00451

F27 moved by 0.01500 0.00001 -0.00001
C1 0.22863 0.03243 0.12678
F1 0.00256 0.00084 -0.00068
F2 -0.00950 -0.00031 -0.00040
F3 0.00101 0.00028 -0.00057
F4 -0.00077 -0.00140 0.00204
F5 -0.00162 0.00044 0.00050
F6 -0.00042 0.00072 -0.00131
F7 0.00482 0.00186 0.00026
F8 -0.01320 -0.00853 0.03387
F9 -0.00127 -0.00018 0.00211
F10 -0.00212 -0.00334 -0.00936
F11 0.00108 0.00054 0.00180
F12 -0.00034 -0.00203 0.00133
F13 0.00135 -0.00712 0.00618
F14 0.00198 -0.00465 -0.00250
F15 0.12216 -0.00008 0.04131
F16 -0.00056 0.00188 -0.00053
F17 -0.00096 -0.00025 -0.00223
F18 -0.00129 0.00177 -0.00047
F19 0.00063 -0.00267 -0.00257
F20 -0.00062 0.00261 0.00243
F21 -0.00247 -0.00257 -0.00072
F22 0.00161 0.00865 -0.00672
F23 0.00112 -0.00160 0.00090
F24 0.00281 -0.00047 -0.00002
F25 0.00088 0.00276 -0.00290
F26 0.00154 0.00362 -0.00021
F27 -0.33887 -0.05631 -0.22691
F28 0.00195 0.00134 0.00061
F29 0.00252 0.00178 0.00559
F30 -0.00008 -0.00139 -0.00158
F31 0.00242 0.00169 0.00123
F32 -0.00052 0.00047 0.00153
F33 -0.00170 -0.00161 0.00228
F34 -0.00140 0.00160 -0.00084
F35 0.01407 -0.00067 -0.00186
F36 0.00275 0.03732 0.02964
Na1 -0.00007 -0.00081 -0.00049
Na2 -0.00113 0.00076 -0.00098
Na3 -0.00786 -0.00108 0.00102
Na4 -0.00503 0.00105 0.00036
Si1 -0.00760 -0.00033 0.00479
Mn1 -0.00189 -0.00199 0.00480
Se1 -0.00010 -0.00139 -0.00377
Pt1 -0.00259 -0.00154 -0.00193
Pt2 -0.00092 0.00150 0.00296
Pb1 0.00087 -0.00167 -0.00426
Pb2 0.00511 0.00393 -0.00134
Pb3 0.00446 -0.00583 -0.00073
Pb4 -0.00155 -0.00021 0.00154

F27 moved by -0.01500 -0.00001 0.00001
C1 -0.20803 -0.03042 -0.10744
F1 0.00231 -0.00048 0.00131
F2 -0.00843 0.00008 0.00072
F3 -0.00163 0.00026 -0.00041
F4 -0.00103 -0.00028 0.00071
F5 0.00211 -0.00079 -0.00110
F6 0.00052 -0.00253 0.00167
F7 0.00070 -0.00060 -0.00011
F8 0.01024 0.00795 -0.03508
F9 -0.00371 -0.00098 -0.00085
F10 -0.00230 -0.00318 -0.00863
F11 -0.00035 -0.00044 -0.00132
F12 -0.00152 -0.00362 -0.00017
F13 -0.00433 -0.01037 0.01018
F14 -0.00328 0.00551 0.00319
F15 -0.11770 0.00087 -0.03998
F16 -0.00141 0.00086 0.00049
F17 0.00120 0.00106 0.00028
F18 -0.00221 0.00118 -0.00218
F19 0.00063 -0.00161 -0.00143
F20 -0.00076 0.00133 -0.00235
F21 0.00010 0.00036 0.00117
F22 0.00104 0.00884 -0.00711
F23 0.00062 -0.00097 0.00078
F24 0.00319 -0.00033 -0.00002
F25 0.00085 -0.00084 0.00252
F26 0.00071 0.00211 -0.00039
F27 0.32100 0.05419 0.20998
F28 0.00013 0.00093 -0.00027
F29 0.00113 0.00136 0.00681
F30 0.00081 -0.00124 -0.00124
F31 0.00163 -0.00010 -0.00051
F32 -0.00042 0.00088 0.00151
F33 -0.00181 -0.00131 0.00108
F34 0.00025 0.00073 0.00045
F35 0.01174 0.00013 -0.00189
F36 -0.00619 -0.03920 -0.03506
Na1 -0.00095 -0.00054 0.00005
Na2 0.00002 -0.00125 0.00069
Na3 0.00747 0.00023 -0.00110
Na4 -0.00297 0.00537 0.00120
Si1 -0.00406 0.00171 0.00105
Mn1 -0.00039 -0.00204 -0.00318
Se1 0.00295 0.00055 0.00470
Pt1 0.00226 0.00059 0.00135
Pt2 -0.00123 0.00215 0.00070
Pb1 -0.00204 -0.00049 0.00171
Pb2 0.00415 -0.00066 0.00036
Pb3 0.00106 0.00722 -0.00197
Pb4 -0.00220 -0.00239 -0.00095

F27 moved by -0.00403 0.01445 0.00001
C1 -0.03147 0.10368 -0.00573
F1 0.00275 0.00091 -0.00090
F2 -0.00871 0.00005 0.00000
F3 -0.00056 0.00018 -0.00015
F4 -0.00088 -0.00102 0.00135
F5 -0.00077 0.00079 0.00012
F6 -0.00073 0.00109 -0.00101
F7 0.00292 0.00059 0.00011
F8 -0.01201 -0.01480 -0.04351
F9 -0.00258 -0.00074 0.00060
F10 -0.00219 -0.00330 -0.00924
F11 0.00028 -0.00052 -0.00005
F12 0.00003 -0.00122 0.00122
F13 -0.00139 -0.00890 0.00806
F14 -0.00431 0.00492 0.00202
F15 -0.03921 -0.01916 -0.01464
F16 -0.00104 0.00128 -0.00011
F17 -0.00162 0.00229 0.00203
F18 -0.00178 0.00114 -0.00124
F19 0.00047 -0.00133 -0.00121
F20 -0.00070 0.00164 0.00010
F21 -0.00169 0.00052 -0.00020
F22 0.00140 0.00916 -0.00701
F23 0.00099 -0.00133 0.00086
F24 0.00284 0.00002 0.00001
F25 0.00384 0.00340 -0.00385
F26 0.00099 0.00277 -0.00009
F27 0.03530 -0.12095 0.00847
F28 0.00100 0.00114 0.00032
F29 0.00220 0.00180 0.00578
F30 0.00019 -0.00026 -0.00115
F31 0.00222 0.00040 0.00108
F32 -0.00029 0.00056 0.00084
F33 -0.00190 -0.00125 0.00196
F34 -0.00132 0.00152 0.00006
F35 0.01281 -0.00012 -0.00209
F36 0.05012 0.04067 0.05541
Na1 -0.00061 -0.00038 -0.00025
Na2 -0.00026 -0.00058 0.00038
Na3 0.00114 0.00056 0.00003
Na4 -0.00517 0.00107 0.00020
Si1 -0.00613 0.00031 0.00366
Mn1 0.00084 -0.00504 -0.00095
Se1 0.00137 0.00059 -0.00023
Pt1 0.00002 -0.00016 -0.00087
Pt2 -0.00237 0.00014 0.00315
Pb1 -0.00084 -0.00024 -0.00202
Pb2 0.00476 -0.00019 0.00059
Pb3 0.00257 0.00089 -0.00177
Pb4 -0.00066 -0.00278 -0.00012

F27 moved by 0.00403 -0.01445 -0.00001
C1 0.03766 -0.10676 0.00686
F1 0.00212 -0.00057 0.00153
F2 -0.00923 -0.00026 0.00033
F3 -0.00007 0.00038 -0.00081
F4 -0.00091 -0.00066 0.00139
F5 0.00129 -0.00115 -0.00072
F6 0.00084 -0.00293 0.00140
F7 0.00259 0.00064 0.00004
F8 0.00958 0.01474 0.04260
F9 -0.00240 -0.00042 0.00067
F10 -0.00224 -0.00321 -0.00877
F11 0.00046 0.00061 0.00052
F12 -0.00189 -0.00443 -0.00006
F13 -0.00155 -0.00851 0.00825
F14 0.00290 -0.00401 -0.00132
F15 0.03758 0.02062 0.01383
F16 -0.00091 0.00144 0.00009
F17 0.00196 -0.00159 -0.00409
F18 -0.00173 0.00182 -0.00141
F19 0.00079 -0.00296 -0.00281
F20 -0.00068 0.00229 -0.00004
F21 -0.00064 -0.00279 0.00070
F22 0.00125 0.00836 -0.00683
F23 0.00077 -0.00123 0.00082
F24 0.00316 -0.00081 -0.00005
F25 -0.00201 -0.00144 0.00342
F26 0.00126 0.00296 -0.00051
F27 -0.03516 0.12251 -0.00623
F28 0.00107 0.00113 0.00001
F29 0.00144 0.00136 0.00664
F30 0.00053 -0.00238 -0.00167
F31 0.00182 0.00117 -0.00037
F32 -0.00065 0.00079 0.00219
F33 -0.00160 -0.00167 0.00141
F34 0.00018 0.00079 -0.00044
F35 0.01302 -0.00040 -0.00167
F36 -0.05179 -0.04214 -0.05981
Na1 -0.00041 -0.00096 -0.00017
Na2 -0.00085 0.00011 -0.00068
Na3 -0.00148 -0.00137 -0.00014
Na4 -0.00282 0.00537 0.00136
Si1 -0.00552 0.00098 0.00222
Mn1 -0.00313 0.00107 0.00257
Se1 0.00148 -0.00141 0.00121
Pt1 -0.00035 -0.00081 0.00027
Pt2 0.00017 0.00347 0.00050
Pb1 -0.00032 -0.00191 -0.00040
Pb2 0.00448 0.00345 -0.00157
Pb3 0.00297 0.00035 -0.00097
Pb4 -0.00314 0.00019 0.00069

F27 moved by -0.00372 -0.00651 0.01299
C1 0.04223 -0.03080 0.16353
F1 0.00240 0.00034 -0.00007
F2 -0.00985 -0.00087 -0.00019
F3 0.00008 0.00058 0.00009
F4 -0.00075 -0.00108 0.00196
F5 0.00049 -0.00021 -0.00027
F6 -0.00013 -0.00062 -0.00031
F7 0.00306 0.00077 -0.00014
F8 0.05335 -0.01486 0.10882
F9 -0.00189 -0.00029 0.00143
F10 -0.00241 -0.00350 -0.00871
F11 0.00198 0.00125 0.00251
F12 -0.00197 -0.00448 0.00043
F13 -0.00244 -0.00902 0.00793
F14 0.00035 -0.00116 -0.00164
F15 -0.00723 0.00854 -0.02293
F16 -0.00099 0.00129 -0.00002
F17 -0.00187 0.00321 0.00077
F18 -0.00163 0.00190 -0.00106
F19 0.00037 -0.00268 -0.00214
F20 -0.00005 0.00273 0.00154
F21 -0.00097 -0.00220 -0.00124
F22 0.00137 0.00810 -0.00635
F23 0.00068 -0.00146 0.00122
F24 0.00318 -0.00077 0.00023
F25 -0.00512 -0.00658 0.00647
F26 0.00127 0.00339 -0.00012
F27 -0.08633 0.03025 -0.23933
F28 0.00207 0.00142 0.00056
F29 0.00170 0.00122 0.00558
F30 0.00024 -0.00175 -0.00172
F31 0.00240 0.00202 0.00077
F32 -0.00079 0.00048 0.00251
F33 -0.00154 -0.00195 0.00256
F34 -0.00115 0.00210 -0.00075
F35 0.01332 -0.00059 -0.00193
F36 0.00551 0.01260 -0.01829
Na1 0.00026 -0.00105 -0.00141
Na2 -0.00104 0.00052 -0.00070
Na3 -0.00128 -0.00033 0.00089
Na4 -0.00421 0.00275 0.00086
Si1 -0.00493 0.00204 0.00314
Mn1 -0.00084 -0.00198 0.00323
Se1 -0.00153 -0.00222 -0.00279
Pt1 -0.00085 -0.00119 -0.00214
Pt2 0.00101 0.00527 0.00215
Pb1 -0.00068 -0.00189 -0.00509
Pb2 0.00393 0.00569 -0.00200
Pb3 0.00282 -0.00308 0.00069
Pb4 -0.00174 -0.00201 0.00146

F27 moved by 0.00372 0.00651 -0.01299
C1 -0.03061 0.03002 -0.15880
F1 0.00247 0.00002 0.00072
F2 -0.00811 0.00066 0.00050
F3 -0.00070 -0.00003 -0.00103
F4 -0.00104 -0.00059 0.00079
F5 -0.00001 -0.00013 -0.00032
F6 0.00022 -0.00120 0.00068
F7 0.00245 0.00046 0.00029
F8 -0.05321 0.01366 -0.10522
F9 -0.00309 -0.00087 -0.00017
F10 -0.00203 -0.00301 -0.00931
F11 -0.00123 -0.00113 -0.00202
F12 0.00016 -0.00110 0.00076
F13 -0.00051 -0.00837 0.00836
F14 -0.00161 0.00188 0.00232
F15 0.00487 -0.00768 0.02192
F16 -0.00097 0.00143 0.00000
F17 0.00218 -0.00250 -0.00275
F18 -0.00189 0.00104 -0.00159
F19 0.00090 -0.00161 -0.00189
F20 -0.00132 0.00121 -0.00148
F21 -0.00139 -0.00002 0.00171
F22 0.00128 0.00941 -0.00750
F23 0.00108 -0.00111 0.00046
F24 0.00282 -0.00002 -0.00027
F25 0.00719 0.00889 -0.00718
F26 0.00099 0.00234 -0.00048
F27 0.08043 -0.02840 0.23593
F28 0.00002 0.00085 -0.00023
F29 0.00195 0.00194 0.00682
F30 0.00048 -0.00090 -0.00111
F31 0.00164 -0.00044 -0.00006
F32 -0.00015 0.00087 0.00053
F33 -0.00197 -0.00098 0.00081
F34 0.00001 0.00022 0.00036
F35 0.01252 0.00008 -0.00183
F36 -0.00878 -0.01533 0.01194
Na1 -0.00127 -0.00030 0.00098
Na2 -0.00006 -0.00101 0.00041
Na3 0.00092 -0.00046 -0.00102
Na4 -0.00377 0.00370 0.00070
Si1 -0.00673 -0.00077 0.00279
Mn1 -0.00144 -0.00198 -0.00157
Se1 0.00434 0.00138 0.00374
Pt1 0.00053 0.00024 0.00153
Pt2 -0.00327 -0.00174 0.00144
Pb1 -0.00047 -0.00025 0.00267
Pb2 0.00531 -0.00236 0.00104
Pb3 0.00278 0.00440 -0.00348
Pb4 -0.00204 -0.00059 -0.00091

F28 moved by 0.01500 0.00001 -0.00001
C1 0.00311 -0.00095 -0.00451
F1 0.00304 -0.00038 0.00025
F2 -0.00781 -0.00034 -0.00035
F3 0.00022 0.00067 -0.00080
F4 -0.00878 0.01831 -0.00018
F5 -0.00362 -0.00008 -0.00123
F6 -0.00053 -0.00010 -0.00043
F7 0.00114 0.00045 -0.00032
F8 -0.00113 -0.00078 0.00221
F9 -0.00036 0.00291 0.00096
F10 -0.00235 -0.00750 -0.01206
F11 0.05296 0.01104 0.02948
F12 0.00281 0.00008 -0.00267
F13 -0.00169 -0.00884 0.00745
F14 -0.00049 0.00026 -0.00010
F15 -0.00118 0.00060 0.00068
F16 0.00210 0.00006 0.00058
F17 -0.00215 0.00224 0.00004
F18 0.00145 -0.00357 -0.00328
F19 0.00078 -0.00056 -0.00287
F20 0.00636 0.00892 0.01929
F21 -0.00296 -0.00058 0.00178
F22 0.00092 0.00729 -0.00711
F23 0.00163 -0.00127 0.00096
F24 0.01175 -0.00816 0.00709
F25 0.00177 0.00157 -0.00012
F26 0.01328 0.01315 0.00371
F27 0.00045 0.00158 0.00225
F28 -0.22395 -0.00185 -0.00918
F29 0.00237 0.00159 0.00699
F30 0.00067 -0.00073 -0.00114
F31 -0.00013 -0.01735 0.00789
F32 0.00108 0.00158 0.00008
F33 -0.00101 -0.00165 0.00061
F34 0.00193 0.00336 -0.00405
F35 0.01141 0.00015 -0.00169
F36 -0.00118 -0.00088 -0.00194
Na1 0.00786 -0.00678 -0.00417
Na2 0.00150 -0.00027 0.00094
Na3 0.00045 -0.00025 -0.00032
Na4 -0.00357 0.00471 -0.00106
Si1 -0.00419 0.00335 0.00574
Mn1 -0.00008 -0.00504 0.00516
Se1 0.14496 -0.00621 -0.03663
Pt1 -0.00832 -0.00550 0.00035
Pt2 -0.01103 0.00179 0.00226
Pb1 0.00512 -0.00211 0.00132
Pb2 0.00352 -0.00194 -0.00203
Pb3 0.00438 0.00073 0.00169
Pb4 -0.00266 -0.00288 -0.01152

F28 moved by -0.01500 -0.00001 0.00001
C1 0.00457 -0.00160 0.00725
F1 0.00182 0.00075 0.00039
F2 -0.01016 0.00012 0.00067
F3 -0.00083 -0.00012 -0.00013
F4 0.00713 -0.02018 0.00295
F5 0.00416 -0.00027 0.00052
F6 0.00062 -0.00169 0.00077
F7 0.00437 0.00079 0.00049
F8 -0.00098 0.00009 -0.00287
F9 -0.00454 -0.00398 0.00035
F10 -0.00211 0.00100 -0.00593
F11 -0.05335 -0.01111 -0.02962
F12 -0.00467 -0.00574 0.00388
F13 -0.00124 -0.00857 0.00885
F14 -0.00078 0.00047 0.00075
F15 -0.00010 0.00033 -0.00141
F16 -0.00402 0.00265 -0.00060
F17 0.00242 -0.00154 -0.00209
F18 -0.00493 0.00656 0.00066
F19 0.00046 -0.00374 -0.00113
F20 -0.00775 -0.00515 -0.01965
F21 0.00060 -0.00166 -0.00134
F22 0.00173 0.01022 -0.00672
F23 0.00009 -0.00128 0.00072
F24 -0.00575 0.00726 -0.00703
F25 -0.00002 0.00033 -0.00028
F26 -0.01078 -0.00714 -0.00417
F27 -0.00137 0.00114 -0.00086
F28 0.23871 0.00647 0.01172
F29 0.00128 0.00157 0.00541
F30 0.00004 -0.00191 -0.00169
F31 0.00415 0.01911 -0.00725
F32 -0.00202 -0.00025 0.00297
F33 -0.00250 -0.00127 0.00276
F34 -0.00311 -0.00098 0.00360
F35 0.01444 -0.00067 -0.00206
F36 -0.00161 -0.00121 -0.00367
Na1 -0.00678 0.00464 0.00306
Na2 -0.00263 -0.00025 -0.00121
Na3 -0.00086 -0.00057 0.00022
Na4 -0.00445 0.00170 0.00260
Si1 -0.00745 -0.00205 0.00013
Mn1 -0.00211 0.00103 -0.00349
Se1 -0.15620 0.00393 0.03704
Pt1 0.00795 0.00442 -0.00099
Pt2 0.00885 0.00184 0.00139
Pb1 -0.00631 0.00018 -0.00379
Pb2 0.00572 0.00528 0.00107
Pb3 0.00113 0.00061 -0.00439
Pb4 -0.00094 0.00028 0.01216

F28 moved by -0.00403 0.01445 0.00001
C1 0.00360 -0.00106 0.00149
F1 0.00241 0.00007 -0.00018
F2 -0.00978 0.00047 0.00081
F3 -0.00045 0.00015 0.00001
F4 0.01705 -0.00899 0.00066
F5 0.00155 -0.00145 -0.00184
F6 0.00011 -0.00093 0.00002
F7 0.00302 0.00039 -0.00034
F8 -0.00097 -0.00042 -0.00049
F9 -0.00272 -0.00003 0.00080
F10 -0.00302 0.00101 -0.00580
F11 -0.01316 -0.00281 -0.00802
F12 -0.00176 -0.00376 0.00119
F13 -0.00148 -0.00863 0.00907
F14 -0.00057 0.00019 -0.00019
F15 -0.00045 0.00046 -0.00034
F16 -0.00271 0.00251 -0.00062
F17 0.00042 0.00163 0.00256
F18 -0.00220 0.00197 -0.00065
F19 0.00126 -0.00167 -0.00294
F20 0.00936 -0.00232 0.00378
F21 -0.00086 -0.00125 0.00021
F22 0.00128 0.01065 -0.00744
F23 0.00089 -0.00094 0.00077
F24 -0.00416 0.00447 -0.00573
F25 0.00106 0.00208 0.00037
F26 0.00292 0.00280 0.00052
F27 -0.00050 0.00136 0.00069
F28 0.05872 -0.03844 -0.00226
F29 0.00172 0.00194 0.00637
F30 0.00042 -0.00117 -0.00152
F31 -0.01341 0.00364 -0.00228
F32 -0.00056 0.00087 0.00165
F33 -0.00218 -0.00100 0.00182
F34 -0.00067 0.00037 0.00004
F35 0.01375 0.00030 -0.00159
F36 -0.00136 -0.00119 -0.00289
Na1 -0.01033 0.00500 0.00342
Na2 -0.00123 -0.00138 0.00102
Na3 -0.00025 -0.00039 -0.00022
Na4 -0.00399 0.00263 0.00200
Si1 -0.00616 -0.00341 -0.00068
Mn1 -0.00204 -0.00132 0.00226
Se1 -0.04042 0.04242 0.00695
Pt1 0.00092 -0.00137 -0.00108
Pt2 0.00272 0.00018 0.00296
Pb1 -0.00040 -0.00759 -0.00285
Pb2 0.00428 0.00045 -0.00030
Pb3 0.00274 0.00146 -0.00261
Pb4 -0.00257 0.00187 0.00138

F28 moved by 0.00403 -0.01445 -0.00001
C1 0.00409 -0.00149 0.00113
F1 0.00247 0.00029 0.00080
F2 -0.00816 -0.00070 -0.00050
F3 -0.00015 0.00041 -0.00096
F4 -0.01922 0.00706 0.00211
F5 -0.00108 0.00112 0.00122
F6 -0.00001 -0.00088 0.00033
F7 0.00250 0.00085 0.00049
F8 -0.00116 -0.00028 -0.00012
F9 -0.00225 -0.00113 0.00049
F10 -0.00137 -0.00765 -0.01230
F11 0.01430 0.00304 0.00875
F12 -0.00005 -0.00184 -0.00004
F13 -0.00145 -0.00878 0.00720
F14 -0.00069 0.00053 0.00084
F15 -0.00084 0.00048 -0.00037
F16 0.00079 0.00019 0.00060
F17 -0.00016 -0.00082 -0.00443
F18 -0.00128 0.00093 -0.00199
F19 0.00001 -0.00260 -0.00111
F20 -0.01057 0.00640 -0.00355
F21 -0.00152 -0.00098 0.00025
F22 0.00137 0.00685 -0.00641
F23 0.00089 -0.00164 0.00092
F24 0.01036 -0.00541 0.00587
F25 0.00073 -0.00012 -0.00074
F26 -0.00064 0.00293 -0.00112
F27 -0.00041 0.00137 0.00073
F28 -0.05741 0.04107 0.00285
F29 0.00194 0.00122 0.00603
F30 0.00029 -0.00147 -0.00130
F31 0.01670 -0.00189 0.00275
F32 -0.00037 0.00048 0.00137
F33 -0.00133 -0.00193 0.00156
F34 -0.00048 0.00196 -0.00043
F35 0.01207 -0.00082 -0.00217
F36 -0.00143 -0.00090 -0.00271
Na1 0.00982 -0.00636 -0.00403
Na2 0.00013 0.00092 -0.00134
Na3 -0.00016 -0.00042 0.00012
Na4 -0.00402 0.00379 -0.00045
Si1 -0.00548 0.00474 0.00666
Mn1 -0.00024 -0.00265 -0.00058
Se1 0.04379 -0.04353 -0.00639
Pt1 -0.00133 0.00042 0.00042
Pt2 -0.00502 0.00342 0.00071
Pb1 -0.00072 0.00539 0.00036
Pb2 0.00496 0.00285 -0.00068
Pb3 0.00286 -0.00014 -0.00006
Pb4 -0.00121 -0.00447 -0.00083

F28 moved by -0.00372 -0.00651 0.01299
C1 0.00325 -0.00193 0.00129
F1 0.00240 0.00014 0.00092
F2 -0.00936 0.00000 0.00060
F3 -0.00018 0.00060 -0.00072
F4 -0.00681 -0.00436 0.00032
F5 -0.00202 -0.00017 0.00687
F6 0.00051 -0.00233 0.00158
F7 0.00249 -0.00023 0.00130
F8 -0.00075 -0.00019 -0.00063
F9 -0.00278 -0.00153 0.00052
F10 -0.00238 -0.00192 -0.00886
F11 -0.01932 -0.00469 -0.01189
F12 -0.00184 -0.00348 0.00152
F13 -0.00160 -0.00797 0.00847
F14 -0.00088 0.00040 0.00155
F15 -0.00038 0.00056 -0.00029
F16 -0.00021 0.00063 0.00059
F17 0.00009 0.00232 -0.00086
F18 -0.00233 0.00295 -0.00114
F19 0.00016 -0.00361 -0.00136
F20 0.02245 0.00939 0.00695
F21 -0.00109 -0.00100 0.00092
F22 0.00136 0.00888 -0.00675
F23 0.00045 -0.00135 0.00060
F24 0.00770 -0.00361 0.00240
F25 0.00035 -0.00015 -0.00049
F26 -0.00166 0.00126 -0.00217
F27 -0.00039 0.00153 0.00077
F28 0.05124 0.01585 -0.04185
F29 0.00188 0.00183 0.00699
F30 -0.00041 -0.00232 -0.00126
F31 0.01770 0.00557 -0.00389
F32 -0.00095 0.00014 0.00150
F33 -0.00169 -0.00158 0.00146
F34 -0.00243 -0.00072 0.00269
F35 0.01316 0.00004 -0.00181
F36 -0.00135 -0.00080 -0.00273
Na1 -0.00361 0.00115 0.00221
Na2 -0.00065 0.00129 -0.00122
Na3 -0.00033 -0.00055 -0.00106
Na4 -0.00443 0.00362 0.00027
Si1 -0.00569 -0.00108 0.00167
Mn1 0.00006 0.00231 -0.00425
Se1 -0.05323 -0.02043 0.04123
Pt1 0.00173 0.00044 0.00048
Pt2 -0.00120 0.00389 0.00087
Pb1 -0.00175 0.00144 0.00153
Pb2 0.00487 0.00329 0.00001
Pb3 0.00404 -0.00042 -0.00391
Pb4 -0.00432 -0.00324 -0.00093

F28 moved by 0.00372 0.00651 -0.01299
C1 0.00444 -0.00061 0.00136
F1 0.00247 0.00022 -0.00031
F2 -0.00860 -0.00022 -0.00028
F3 -0.00042 -0.00004 -0.00024
F4 0.00470 0.00268 0.00238
F5 0.00239 -0.00022 -0.00717
F6 -0.00043 0.00054 -0.00124
F7 0.00303 0.00149 -0.00119
F8 -0.00137 -0.00050 0.00001
F9 -0.00217 0.00039 0.00078
F10 -0.00206 -0.00459 -0.00913
F11 0.02024 0.00483 0.01257
F12 0.00002 -0.00212 -0.00037
F13 -0.00133 -0.00945 0.00782
F14 -0.00038 0.00032 -0.00092
F15 -0.00091 0.00038 -0.00043
F16 -0.00174 0.00209 -0.00062
F17 0.00017 -0.00153 -0.00110
F18 -0.00115 -0.00004 -0.00151
F19 0.00112 -0.00063 -0.00268
F20 -0.02392 -0.00568 -0.00689
F21 -0.00128 -0.00122 -0.00046
F22 0.00128 0.00864 -0.00708
F23 0.00132 -0.00122 0.00109
F24 -0.00158 0.00273 -0.00238
F25 0.00143 0.00211 0.00012
F26 0.00393 0.00449 0.00159
F27 -0.00052 0.00120 0.00065
F28 -0.04895 -0.01342 0.04250
F29 0.00177 0.00133 0.00542
F30 0.00114 -0.00031 -0.00156
F31 -0.01386 -0.00381 0.00461
F32 0.00002 0.00121 0.00153
F33 -0.00181 -0.00135 0.00192
F34 0.00134 0.00309 -0.00316
F35 0.01268 -0.00056 -0.00195
F36 -0.00144 -0.00129 -0.00287
Na1 0.00260 -0.00255 -0.00257
Na2 -0.00045 -0.00175 0.00094
Na3 -0.00008 -0.00026 0.00099
Na4 -0.00356 0.00279 0.00128
Si1 -0.00595 0.00238 0.00421
Mn1 -0.00236 -0.00636 0.00600
Se1 0.05616 0.01963 -0.04109
Pt1 -0.00215 -0.00142 -0.00113
Pt2 -0.00103 -0.00030 0.00281
Pb1 0.00064 -0.00360 -0.00404
Pb2 0.00436 -0.00001 -0.00101
Pb3 0.00159 0.00172 0.00125
Pb4 0.00052 0.00064 0.00153

F29 moved by 0.01500 0.00001 -0.00001
C1 0.00167 -0.00249 0.00162
F1 0.00150 0.00197 0.00244
F2 0.03269 0.01586 0.03007
F3 -0.00101 -0.00013 -0.00023
F4 -0.00075 -0.00141 0.00109
F5 0.01014 -0.00266 -0.00244
F6 0.00477 -0.00532 0.00080
F7 0.00274 0.00053 0.00016
F8 -0.00055 0.00018 -0.00081
F9 -0.00283 -0.00085 0.00048
F10 -0.00497 -0.00280 -0.00787
F11 0.00064 0.00009 0.00036
F12 -0.00195 -0.00364 0.00041
F13 -0.00941 -0.00063 0.01017
F14 -0.00043 0.00020 0.00012
F15 0.00020 0.00043 -0.00060
F16 -0.00147 0.00156 -0.00025
F17 0.00609 -0.00200 -0.00106
F18 -0.00291 0.00287 -0.00331
F19 0.00115 -0.00187 -0.00158
F20 -0.00049 0.00159 -0.00027
F21 0.00422 -0.00149 0.00207
F22 -0.00824 0.00756 -0.00203
F23 0.00049 -0.00108 0.00084
F24 0.00228 0.00166 0.00096
F25 0.00078 0.00094 -0.00010
F26 -0.00007 0.00154 0.00114
F27 0.00024 0.00195 0.00106
F28 0.00158 0.00117 0.00039
F29 -0.09814 -0.01243 -0.01339
F30 0.00242 -0.00040 -0.00159
F31 0.00203 0.00054 0.00029
F32 -0.00061 0.00089 0.00254
F33 -0.00156 -0.00195 0.00196
F34 -0.00020 0.00072 0.00036
F35 0.03538 -0.01944 -0.03397
F36 -0.00111 -0.00045 -0.00275
Na1 -0.00036 -0.00100 -0.00100
Na2 -0.00071 -0.00019 0.00013
Na3 0.00029 -0.00025 0.00027
Na4 -0.00141 0.00195 0.00145
Si1 0.04268 0.01051 0.01582
Mn1 -0.00409 -0.00034 -0.00115
Se1 0.00039 0.00060 0.00104
Pt1 0.00191 -0.00001 -0.00042
Pt2 0.00083 0.00134 0.00034
Pb1 -0.00094 -0.00085 -0.00192
Pb2 -0.00704 0.00115 -0.00051
Pb3 0.00280 0.00658 0.00043
Pb4 -0.00875 -0.00087 -0.00155

F29 moved by -0.01500 -0.00001 0.00001
C1 0.00603 -0.00008 0.00104
F1 0.00341 -0.00157 -0.00185
F2 -0.04952 -0.01550 -0.02868
F3 0.00042 0.00070 -0.00070
F4 -0.00104 -0.00027 0.00166
F5 -0.00965 0.00222 0.00183
F6 -0.00455 0.00339 -0.00043
F7 0.00277 0.00070 -0.00001
F8 -0.00157 -0.00087 0.00017
F9 -0.00212 -0.00030 0.00082
F10 0.00053 -0.00374 -0.01019
F11 0.00011 0.00002 0.00013
F12 0.00010 -0.00201 0.00076
F13 0.00633 -0.01727 0.00602
F14 -0.00084 0.00051 0.00053
F15 -0.00148 0.00052 -0.00011
F16 -0.00048 0.00116 0.00023
F17 -0.00584 0.00290 -0.00098
F18 -0.00062 0.00012 0.00064
F19 0.00011 -0.00240 -0.00244
F20 -0.00087 0.00235 0.00035
F21 -0.00659 -0.00073 -0.00157
F22 0.01076 0.01013 -0.01249
F23 0.00125 -0.00148 0.00084
F24 0.00373 -0.00250 -0.00103
F25 0.00099 0.00099 -0.00028
F26 0.00236 0.00423 -0.00177
F27 -0.00115 0.00078 0.00036
F28 0.00050 0.00110 -0.00008
F29 0.10075 0.01477 0.02524
F30 -0.00172 -0.00226 -0.00123
F31 0.00203 0.00107 0.00042
F32 -0.00033 0.00045 0.00048
F33 -0.00194 -0.00097 0.00141
F34 -0.00096 0.00159 -0.00074
F35 -0.00962 0.01937 0.03084
F36 -0.00165 -0.00157 -0.00288
Na1 -0.00063 -0.00033 0.00058
Na2 -0.00040 -0.00027 -0.00042
Na3 -0.00072 -0.00053 -0.00039
Na4 -0.00663 0.00440 0.00008
Si1 -0.05453 -0.00893 -0.00948
Mn1 0.00184 -0.00359 0.00278
Se1 0.00243 -0.00145 -0.00008
Pt1 -0.00228 -0.00101 -0.00022
Pt2 -0.00304 0.00230 0.00333
Pb1 -0.00017 -0.00138 -0.00040
Pb2 0.01622 0.00217 -0.00051
Pb3 0.00332 -0.00515 -0.00357
Pb4 0.00495 -0.00178 0.00198

F29 moved by -0.00403 0.01445 0.00001
C1 0.00403 -0.00414 0.00214
F1 0.00358 0.00670 0.00790
F2 -0.00381 -0.00766 0.00135
F3 -0.00026 0.00009 -0.00278
F4 -0.00122 0.00009 0.00201
F5 -0.00058 -0.00002 -0.00004
F6 -0.00685 0.00308 -0.00061
F7 0.00246 0.00221 0.00005
F8 -0.00085 0.00031 -0.00094
F9 -0.00234 -0.00063 0.00061
F10 -0.00069 -0.00444 -0.00470
F11 0.00024 0.00023 0.00055
F12 -0.00129 -0.00297 0.00114
F13 0.00977 0.04432 0.02345
F14 -0.00073 0.00140 0.00051
F15 -0.00114 0.00088 -0.00037
F16 -0.00125 0.00182 0.00001
F17 -0.00013 -0.00039 -0.00035
F18 -0.00122 0.00111 -0.00068
F19 -0.00008 -0.00313 -0.00262
F20 -0.00106 0.00284 0.00131
F21 -0.00239 -0.00154 -0.00204
F22 0.00175 0.00316 -0.02818
F23 0.00066 -0.00147 0.00106
F24 0.00344 -0.00105 0.00014
F25 0.00116 0.00144 -0.00004
F26 0.00102 0.00281 -0.00014
F27 -0.00044 0.00148 0.00041
F28 0.00091 0.00149 0.00058
F29 0.01514 -0.12911 -0.06176
F30 0.00110 -0.00153 -0.00214
F31 0.00201 0.00224 -0.00032
F32 -0.00099 0.00116 0.00435
F33 -0.00124 -0.00171 0.00099
F34 -0.00107 0.00327 -0.00112
F35 -0.01377 0.00809 0.02811
F36 -0.00141 0.00031 -0.00267
Na1 -0.00117 -0.00157 -0.00148
Na2 -0.00050 -0.00043 -0.00068
Na3 0.00096 -0.00368 0.00219
Na4 -0.00464 -0.00056 0.00318
Si1 -0.01116 0.07289 0.03829
Mn1 0.00105 -0.00710 0.00408
Se1 0.00229 -0.00326 -0.00129
Pt1 -0.00096 -0.00024 0.00132
Pt2 -0.00022 0.00053 -0.00398
Pb1 -0.00016 -0.00131 -0.00058
Pb2 0.00894 0.00639 -0.00086
Pb3 0.00786 0.00535 -0.00291
Pb4 -0.00488 0.00215 -0.00233

F29 moved by 0.00403 -0.01445 -0.00001
C1 0.00367 0.00162 0.00053
F1 0.00125 -0.00652 -0.00753
F2 -0.01459 0.00726 -0.00128
F3 -0.00034 0.00048 0.00181
F4 -0.00057 -0.00177 0.00075
F5 0.00106 -0.00027 -0.00053
F6 0.00717 -0.00500 0.00097
F7 0.00308 -0.00096 0.00011
F8 -0.00128 -0.00101 0.00031
F9 -0.00262 -0.00053 0.00067
F10 -0.00373 -0.00210 -0.01328
F11 0.00052 -0.00012 -0.00005
F12 -0.00054 -0.00265 0.00002
F13 -0.01218 -0.05979 -0.00659
F14 -0.00052 -0.00068 0.00013
F15 -0.00015 0.00005 -0.00034
F16 -0.00071 0.00091 -0.00004
F17 0.00039 0.00115 -0.00161
F18 -0.00228 0.00184 -0.00195
F19 0.00134 -0.00113 -0.00138
F20 -0.00031 0.00110 -0.00119
F21 0.00000 -0.00069 0.00249
F22 0.00080 0.01465 0.01402
F23 0.00109 -0.00110 0.00063
F24 0.00254 0.00028 -0.00018
F25 0.00061 0.00049 -0.00035
F26 0.00123 0.00293 -0.00044
F27 -0.00047 0.00124 0.00100
F28 0.00118 0.00079 -0.00023
F29 -0.01204 0.12946 0.06981
F30 -0.00037 -0.00108 -0.00067
F31 0.00204 -0.00065 0.00106
F32 0.00007 0.00017 -0.00137
F33 -0.00227 -0.00120 0.00239
F34 -0.00009 -0.00094 0.00075
F35 0.03915 -0.00861 -0.03126
F36 -0.00135 -0.00235 -0.00297
Na1 0.00016 0.00023 0.00104
Na2 -0.00061 -0.00005 0.00038
Na3 -0.00137 0.00287 -0.00226
Na4 -0.00337 0.00670 -0.00157
Si1 0.00046 -0.06990 -0.02844
Mn1 -0.00337 0.00313 -0.00247
Se1 0.00051 0.00241 0.00218
Pt1 0.00059 -0.00073 -0.00196
Pt2 -0.00200 0.00308 0.00776
Pb1 -0.00097 -0.00085 -0.00184
Pb2 0.00034 -0.00310 -0.00011
Pb3 -0.00236 -0.00420 0.00025
Pb4 0.00117 -0.00485 0.00286

F29 moved by -0.00372 -0.00651 0.01299
C1 0.00466 -0.00032 0.00402
F1 0.00263 0.00173 -0.00046
F2 0.00044 0.00597 -0.00396
F3 -0.00075 -0.00116 0.00279
F4 -0.00098 -0.00025 0.00219
F5 -0.00070 0.00624 0.00227
F6 0.00027 0.00085 -0.00256
F7 0.00304 0.00022 -0.00033
F8 -0.00100 -0.00006 -0.00116
F9 -0.00318 -0.00132 0.00123
F10 -0.00040 0.00151 -0.00759
F11 0.00052 0.00018 0.00068
F12 -0.00017 -0.00138 0.00125
F13 -0.00194 -0.02348 -0.00473
F14 -0.00045 0.00007 -0.00068
F15 -0.00059 0.00031 -0.00079
F16 -0.00125 0.00163 -0.00012
F17 0.00075 -0.00642 0.00510
F18 -0.00084 -0.00019 0.00083
F19 0.00124 -0.00368 -0.00285
F20 -0.00085 0.00243 0.00096
F21 -0.00515 -0.00124 -0.00688
F22 0.01266 -0.00488 0.06263
F23 0.00224 -0.00178 0.00151
F24 0.00217 0.00138 0.00118
F25 0.00152 0.00236 0.00030
F26 0.00025 0.00174 0.00085
F27 -0.00125 0.00056 -0.00032
F28 0.00159 0.00130 0.00104
F29 0.01517 0.00015 -0.14111
F30 -0.00086 -0.00212 -0.00216
F31 0.00200 -0.00116 0.00169
F32 -0.00048 0.00106 0.00278
F33 -0.00272 -0.00256 0.00446
F34 -0.00073 0.00118 -0.00048
F35 -0.01172 0.02080 0.01770
F36 -0.00150 -0.00163 -0.00329
Na1 -0.00074 -0.00147 -0.00090
Na2 -0.00055 -0.00140 -0.00090
Na3 -0.00047 0.00045 0.00034
Na4 -0.00444 0.00682 0.00375
Si1 -0.01390 -0.00443 0.07049
Mn1 -0.00083 -0.00091 0.00405
Se1 0.00101 0.00009 -0.00285
Pt1 0.00021 0.00252 -0.00541
Pt2 -0.00127 -0.00108 0.00081
Pb1 -0.00411 0.00422 -0.01182
Pb2 0.00963 0.00373 -0.00003
Pb3 0.00499 -0.00533 0.00455
Pb4 -0.00327 -0.00138 0.00203

F29 moved by 0.00372 0.00651 -0.01299
C1 0.00304 -0.00224 -0.00140
F1 0.00226 -0.00130 0.00109
F2 -0.01890 -0.00629 0.00396
F3 0.00014 0.00177 -0.00380
F4 -0.00081 -0.00145 0.00056
F5 0.00122 -0.00672 -0.00291
F6 -0.00022 -0.00264 0.00294
F7 0.00248 0.00102 0.00048
F8 -0.00113 -0.00064 0.00054
F9 -0.00178 0.00017 0.00006
F10 -0.00402 -0.00800 -0.01048
F11 0.00022 -0.00007 -0.00019
F12 -0.00167 -0.00427 -0.00009
F13 -0.00108 0.00565 0.02113
F14 -0.00081 0.00065 0.00134
F15 -0.00070 0.00064 0.00008
F16 -0.00071 0.00109 0.00010
F17 -0.00044 0.00723 -0.00708
F18 -0.00268 0.00315 -0.00347
F19 0.00003 -0.00059 -0.00119
F20 -0.00051 0.00150 -0.00088
F21 0.00285 -0.00098 0.00747
F22 -0.00953 0.02196 -0.07397
F23 -0.00048 -0.00077 0.00016
F24 0.00383 -0.00219 -0.00123
F25 0.00025 -0.00042 -0.00067
F26 0.00201 0.00399 -0.00145
F27 0.00034 0.00218 0.00175
F28 0.00050 0.00097 -0.00072
F29 -0.01233 0.00111 0.14868
F30 0.00158 -0.00051 -0.00066
F31 0.00205 0.00274 -0.00097
F32 -0.00046 0.00028 0.00025
F33 -0.00079 -0.00035 -0.00110
F34 -0.00043 0.00115 0.00009
F35 0.03736 -0.02088 -0.02143
F36 -0.00126 -0.00040 -0.00234
Na1 -0.00026 0.00014 0.00049
Na2 -0.00055 0.00094 0.00060
Na3 0.00004 -0.00124 -0.00047
Na4 -0.00357 -0.00066 -0.00209
Si1 0.00310 0.00835 -0.06147
Mn1 -0.00144 -0.00307 -0.00238
Se1 0.00181 -0.00090 0.00381
Pt1 -0.00057 -0.00350 0.00480
Pt2 -0.00093 0.00471 0.00285
Pb1 0.00292 -0.00636 0.00935
Pb2 -0.00036 -0.00047 -0.00093
Pb3 0.00090 0.00675 -0.00760
Pb4 -0.00053 -0.00124 -0.00160

F30 moved by 0.01500 0.00001 -0.00001
C1 0.00377 0.00087 0.00214
F1 0.00522 -0.00113 -0.00296
F2 -0.00946 -0.00009 -0.00045
F3 -0.00058 0.00044 0.00221
F4 -0.00086 -0.00017 0.00104
F5 -0.00137 -0.00075 -0.00042
F6 0.01554 -0.00363 0.00726
F7 0.01554 0.01136 0.00210
F8 -0.00118 -0.00066 -0.00020
F9 -0.00208 -0.00010 0.00112
F10 -0.00187 -0.00244 -0.00880
F11 0.00066 0.00008 0.00010
F12 -0.00050 -0.00284 0.00061
F13 -0.00123 -0.00673 0.00779
F14 -0.00371 0.00321 0.00573
F15 0.00030 0.00014 -0.00064
F16 0.00020 0.00089 0.00126
F17 -0.00132 0.00146 -0.00169
F18 -0.00106 0.00117 -0.00099
F19 0.01349 -0.00261 -0.01534
F20 0.00005 0.00220 -0.00181
F21 -0.00529 -0.00141 -0.00054
F22 0.00300 0.00911 -0.00613
F23 0.00040 -0.00140 0.00061
F24 0.00344 -0.00100 -0.00030
F25 0.00070 0.00048 -0.00037
F26 0.00117 0.00284 -0.00132
F27 -0.00091 0.00106 0.00028
F28 0.00136 0.00129 -0.00055
F29 0.00391 0.00294 0.00605
F30 -0.17364 -0.07521 0.01012
F31 0.00328 0.00025 -0.00036
F32 -0.00043 0.00065 0.00093
F33 -0.00275 -0.00217 0.01070
F34 -0.00623 0.00328 -0.00274
F35 0.01295 0.00124 -0.00100
F36 -0.00156 -0.00264 -0.00316
Na1 -0.00015 -0.00171 0.00115
Na2 0.00002 0.00010 -0.00125
Na3 -0.00029 -0.00366 -0.00266
Na4 -0.01544 0.00702 0.00048
Si1 -0.00939 -0.00341 0.00230
Mn1 0.13874 0.06639 -0.00563
Se1 -0.00028 -0.00068 0.00289
Pt1 0.00108 0.00048 -0.00442
Pt2 -0.00311 0.00340 0.00332
Pb1 -0.00191 -0.00006 0.00097
Pb2 0.01899 -0.00789 -0.01062
Pb3 0.00339 0.00462 -0.00331
Pb4 -0.00072 -0.00473 0.00648

F30 moved by -0.01500 -0.00001 0.00001
C1 0.00395 -0.00334 0.00052
F1 -0.00033 0.00147 0.00347
F2 -0.00842 -0.00013 0.00079
F3 -0.00001 0.00012 -0.00317
F4 -0.00094 -0.00155 0.00171
F5 0.00187 0.00039 -0.00014
F6 -0.01606 0.00193 -0.00722
F7 -0.01058 -0.01056 -0.00199
F8 -0.00095 -0.00006 -0.00041
F9 -0.00288 -0.00106 0.00017
F10 -0.00255 -0.00407 -0.00920
F11 0.00009 0.00002 0.00040
F12 -0.00134 -0.00278 0.00056
F13 -0.00169 -0.01069 0.00851
F14 0.00266 -0.00242 -0.00519
F15 -0.00159 0.00078 -0.00008
F16 -0.00217 0.00184 -0.00130
F17 0.00158 -0.00069 -0.00026
F18 -0.00245 0.00179 -0.00164
F19 -0.01256 -0.00167 0.01181
F20 -0.00143 0.00174 0.00193
F21 0.00298 -0.00100 0.00112
F22 -0.00034 0.00843 -0.00769
F23 0.00137 -0.00114 0.00105
F24 0.00255 0.00021 0.00026
F25 0.00108 0.00147 -0.00001
F26 0.00109 0.00291 0.00073
F27 -0.00001 0.00165 0.00112
F28 0.00073 0.00098 0.00090
F29 -0.00023 0.00026 0.00634
F30 0.18510 0.08064 -0.01377
F31 0.00077 0.00131 0.00113
F32 -0.00047 0.00066 0.00200
F33 -0.00082 -0.00075 -0.00738
F34 0.00535 -0.00084 0.00240
F35 0.01284 -0.00174 -0.00273
F36 -0.00124 0.00051 -0.00245
Na1 -0.00087 0.00037 -0.00161
Na2 -0.00113 -0.00059 0.00096
Na3 -0.00014 0.00288 0.00261
Na4 0.00742 -0.00062 0.00105
Si1 -0.00229 0.00466 0.00358
Mn1 -0.15083 -0.07839 0.00775
Se1 0.00311 -0.00008 -0.00204
Pt1 -0.00146 -0.00147 0.00382
Pt2 0.00092 0.00021 0.00046
Pb1 0.00076 -0.00211 -0.00350
Pb2 -0.00968 0.01157 0.00994
Pb3 0.00209 -0.00334 0.00059
Pb4 -0.00296 0.00213 -0.00592

F30 moved by -0.00403 0.01445 0.00001
C1 0.00414 -0.00965 0.00177
F1 0.00153 0.00012 0.00383
F2 -0.01225 0.00009 -0.00129
F3 -0.00024 0.00090 0.00000
F4 -0.00052 0.00213 0.00170
F5 -0.00016 -0.00118 -0.00088
F6 -0.00667 -0.00986 0.00075
F7 0.01518 0.00136 0.00081
F8 -0.00084 0.00204 -0.00200
F9 -0.00228 -0.00052 0.00123
F10 -0.00204 -0.00245 -0.00865
F11 -0.00007 0.00068 -0.00025
F12 -0.00106 -0.00332 0.00045
F13 -0.00127 -0.00642 0.00724
F14 0.00724 0.00809 0.00684
F15 -0.00129 0.00205 -0.00003
F16 0.00007 0.00082 0.00121
F17 -0.00031 0.00094 -0.00165
F18 -0.00133 0.00135 -0.00139
F19 -0.00493 -0.01210 -0.00226
F20 -0.00030 0.00253 -0.00122
F21 -0.00542 0.01499 -0.00981
F22 0.00167 0.00759 -0.00647
F23 0.00070 -0.00254 0.00202
F24 0.00327 -0.00109 -0.00003
F25 0.00046 0.00064 0.00021
F26 0.00127 0.00287 -0.00118
F27 -0.00041 0.00249 0.00084
F28 0.00153 0.00141 -0.00044
F29 0.00217 0.00124 0.00561
F30 -0.02552 -0.09414 -0.00226
F31 0.00207 0.00135 -0.00145
F32 -0.00252 0.00270 0.00728
F33 -0.00134 -0.00400 0.00167
F34 0.00837 0.01349 -0.00563
F35 0.01669 0.00039 -0.00275
F36 -0.00124 0.00305 -0.00208
Na1 -0.00020 -0.00244 0.00134
Na2 -0.00079 0.00024 -0.00226
Na3 -0.00082 -0.00312 -0.00179
Na4 -0.00358 0.00642 0.00125
Si1 -0.00730 -0.00087 0.00336
Mn1 0.01243 0.06151 0.00304
Se1 0.00094 -0.00442 0.00329
Pt1 -0.00088 0.00020 -0.00125
Pt2 -0.00124 0.00211 -0.00387
Pb1 -0.00001 -0.00007 -0.00078
Pb2 0.00452 0.01056 0.00017
Pb3 0.00627 0.00221 0.00102
Pb4 -0.00384 -0.00052 0.00472

F30 moved by 0.00403 -0.01445 -0.00001
C1 0.00356 0.00705 0.00095
F1 0.00333 0.00026 -0.00315
F2 -0.00575 -0.00033 0.00158
F3 -0.00035 -0.00034 -0.00096
F4 -0.00126 -0.00375 0.00106
F5 0.00064 0.00081 0.00031
F6 0.00678 0.00802 -0.00044
F7 -0.00969 -0.00002 -0.00065
F8 -0.00128 -0.00271 0.00135
F9 -0.00268 -0.00065 0.00007
F10 -0.00239 -0.00406 -0.00936
F11 0.00083 -0.00056 0.00075
F12 -0.00078 -0.00231 0.00072
F13 -0.00166 -0.01097 0.00903
F14 -0.00872 -0.00750 -0.00639
F15 0.00002 -0.00111 -0.00070
F16 -0.00202 0.00191 -0.00123
F17 0.00057 -0.00016 -0.00032
F18 -0.00217 0.00161 -0.00124
F19 0.00634 0.00777 -0.00181
F20 -0.00106 0.00143 0.00130
F21 0.00292 -0.01659 0.00990
F22 0.00099 0.00989 -0.00737
F23 0.00106 -0.00005 -0.00031
F24 0.00272 0.00029 0.00000
F25 0.00131 0.00130 -0.00058
F26 0.00099 0.00287 0.00058
F27 -0.00051 0.00024 0.00056
F28 0.00056 0.00087 0.00077
F29 0.00149 0.00191 0.00678
F30 0.02805 0.09095 -0.00093
F31 0.00198 0.00027 0.00214
F32 0.00154 -0.00132 -0.00414
F33 -0.00218 0.00106 0.00161
F34 -0.00985 -0.01160 0.00548
F35 0.00920 -0.00091 -0.00103
F36 -0.00154 -0.00517 -0.00354
Na1 -0.00080 0.00107 -0.00178
Na2 -0.00032 -0.00071 0.00194
Na3 0.00041 0.00228 0.00168
Na4 -0.00441 -0.00001 0.00030
Si1 -0.00438 0.00220 0.00256
Mn1 -0.01580 -0.06602 -0.00127
Se1 0.00185 0.00350 -0.00236
Pt1 0.00048 -0.00116 0.00063
Pt2 -0.00096 0.00148 0.00744
Pb1 -0.00113 -0.00206 -0.00168
Pb2 0.00451 -0.00628 -0.00046
Pb3 -0.00065 -0.00083 -0.00371
Pb4 0.00006 -0.00202 -0.00414

F30 moved by -0.00372 -0.00651 0.01299
C1 0.00371 -0.00036 0.00201
F1 0.00037 0.00136 0.00261
F2 -0.00907 -0.00017 -0.00039
F3 -0.00122 -0.00091 0.00092
F4 -0.00078 -0.00155 0.00185
F5 0.00172 -0.00097 0.00162
F6 0.00503 0.00480 -0.00313
F7 -0.00564 -0.00287 -0.00581
F8 -0.00092 -0.00051 -0.00062
F9 -0.00257 -0.00050 0.00075
F10 -0.00237 -0.00371 -0.00918
F11 0.00068 -0.00011 0.00063
F12 -0.00091 -0.00242 0.00097
F13 -0.00157 -0.01006 0.00823
F14 0.00530 0.00524 -0.00299
F15 -0.00082 0.00011 -0.00047
F16 -0.00161 0.00190 -0.00061
F17 0.00153 -0.00139 0.00061
F18 -0.00164 0.00115 -0.00084
F19 -0.01675 -0.00255 0.00752
F20 -0.00099 0.00181 0.00109
F21 0.00363 -0.01436 0.00401
F22 0.00070 0.00916 -0.00769
F23 0.00091 -0.00096 0.00088
F24 0.00251 0.00022 0.00051
F25 0.00115 0.00176 0.00011
F26 0.00057 0.00211 0.00117
F27 -0.00046 0.00116 0.00055
F28 0.00094 0.00092 0.00091
F29 0.00076 0.00054 0.00538
F30 0.09069 0.07225 -0.06170
F31 0.00161 0.00036 0.00138
F32 -0.00067 0.00092 0.00266
F33 0.00076 -0.00039 0.01193
F34 -0.00708 -0.01069 0.00211
F35 0.01308 -0.00106 -0.00280
F36 -0.00136 -0.00128 -0.00289
Na1 -0.00066 0.00043 -0.00153
Na2 -0.00107 -0.00128 -0.00063
Na3 -0.00025 0.00109 0.00150
Na4 0.00020 0.00058 0.00233
Si1 -0.00408 0.00285 0.00476
Mn1 -0.07406 -0.06258 0.03957
Se1 0.00147 0.00109 -0.00211
Pt1 0.00130 0.00073 -0.00319
Pt2 0.00009 -0.00008 -0.00014
Pb1 -0.00007 -0.00166 -0.00415
Pb2 -0.00178 0.00487 0.01210
Pb3 -0.00111 0.00117 -0.00247
Pb4 0.00067 0.00365 -0.00736

F30 moved by 0.00372 0.00651 -0.01299
C1 0.00399 -0.00222 0.00065
F1 0.00455 -0.00102 -0.00204
F2 -0.00886 -0.00006 0.00073
F3 0.00063 0.00148 -0.00189
F4 -0.00102 -0.00014 0.00090
F5 -0.00127 0.00065 -0.00225
F6 -0.00483 -0.00653 0.00352
F7 0.01097 0.00405 0.00587
F8 -0.00120 -0.00019 -0.00001
F9 -0.00239 -0.00065 0.00055
F10 -0.00206 -0.00281 -0.00883
F11 0.00007 0.00021 -0.00013
F12 -0.00094 -0.00322 0.00020
F13 -0.00136 -0.00735 0.00806
F14 -0.00645 -0.00447 0.00364
F15 -0.00048 0.00083 -0.00025
F16 -0.00034 0.00082 0.00059
F17 -0.00129 0.00219 -0.00259
F18 -0.00187 0.00181 -0.00180
F19 0.01740 -0.00169 -0.01124
F20 -0.00038 0.00214 -0.00101
F21 -0.00613 0.01246 -0.00358
F22 0.00195 0.00835 -0.00614
F23 0.00085 -0.00159 0.00079
F24 0.00349 -0.00103 -0.00056
F25 0.00062 0.00018 -0.00049
F26 0.00171 0.00364 -0.00178
F27 -0.00045 0.00157 0.00087
F28 0.00113 0.00135 -0.00057
F29 0.00291 0.00263 0.00704
F30 -0.08640 -0.07318 0.05909
F31 0.00244 0.00123 -0.00066
F32 -0.00025 0.00040 0.00031
F33 -0.00412 -0.00248 -0.00830
F34 0.00576 0.01253 -0.00241
F35 0.01274 0.00054 -0.00094
F36 -0.00143 -0.00080 -0.00271
Na1 -0.00036 -0.00178 0.00108
Na2 -0.00003 0.00082 0.00034
Na3 -0.00017 -0.00191 -0.00159
Na4 -0.00819 0.00585 -0.00080
Si1 -0.00759 -0.00155 0.00112
Mn1 0.06891 0.05673 -0.03862
Se1 0.00137 -0.00192 0.00304
Pt1 -0.00166 -0.00173 0.00260
Pt2 -0.00232 0.00371 0.00385
Pb1 -0.00106 -0.00051 0.00167
Pb2 0.01100 -0.00135 -0.01313
Pb3 0.00674 0.00015 -0.00025
Pb4 -0.00448 -0.00634 0.00803

F31 moved by 0.01500 0.00001 -0.00001
C1 0.00390 -0.00291 -0.00078
F1 0.00243 0.00024 0.00073
F2 -0.00872 -0.00002 0.00007
F3 0.00010 0.00040 -0.00156
F4 -0.00207 0.00510 0.00162
F5 -0.00027 -0.00021 -0.00063
F6 0.00001 -0.00047 -0.00022
F7 0.00542 -0.00013 -0.00473
F8 -0.00113 -0.00029 0.00011
F9 -0.00385 -0.00084 0.00068
F10 -0.00228 -0.00325 -0.00932
F11 -0.00053 0.01021 -0.00629
F12 0.00015 -0.00142 0.00005
F13 -0.00147 -0.00874 0.00804
F14 -0.00023 0.00016 -0.00019
F15 -0.00107 0.00072 0.00003
F16 -0.00070 0.00134 -0.00007
F17 0.00051 -0.00119 0.00020
F18 0.00059 -0.00048 -0.00949
F19 0.00487 0.00027 -0.00429
F20 -0.00545 -0.00252 -0.00051
F21 -0.00139 -0.00112 0.00049
F22 0.00053 0.00854 -0.00783
F23 0.00338 -0.00201 0.00098
F24 0.00326 -0.00036 0.00011
F25 0.00258 0.00574 0.00295
F26 0.00164 0.00271 -0.00050
F27 -0.00006 0.00168 0.00142
F28 -0.00097 -0.01538 0.00982
F29 0.00183 0.00157 0.00616
F30 0.00161 -0.00092 -0.00134
F31 -0.04284 0.00716 0.00223
F32 0.00010 0.00136 0.00106
F33 0.00330 -0.00549 0.00029
F34 0.00045 0.00068 0.00015
F35 0.01284 -0.00017 -0.00189
F36 -0.00130 -0.00002 -0.00223
Na1 -0.00249 -0.00074 0.00003
Na2 -0.00012 -0.00054 0.00031
Na3 -0.00018 -0.00001 0.00008
Na4 -0.00207 0.00327 0.00190
Si1 -0.00550 0.00048 0.00355
Mn1 -0.00526 -0.00199 0.00325
Se1 0.04133 -0.00434 0.00280
Pt1 -0.00430 0.00229 0.00330
Pt2 -0.00340 -0.00086 0.00257
Pb1 0.00313 0.00209 -0.00091
Pb2 0.00281 0.00106 -0.00112
Pb3 0.00329 0.00025 -0.00060
Pb4 -0.00254 -0.00105 -0.00049

F31 moved by -0.01500 -0.00001 0.00001
C1 0.00378 0.00038 0.00345
F1 0.00244 0.00012 -0.00012
F2 -0.00924 -0.00020 0.00025
F3 -0.00071 0.00016 0.00063
F4 0.00021 -0.00638 0.00117
F5 0.00073 -0.00015 0.00000
F6 0.00008 -0.00132 0.00056
F7 0.00012 0.00135 0.00477
F8 -0.00099 -0.00041 -0.00074
F9 -0.00113 -0.00029 0.00062
F10 -0.00216 -0.00325 -0.00868
F11 0.00120 -0.01059 0.00698
F12 -0.00196 -0.00419 0.00110
F13 -0.00146 -0.00867 0.00826
F14 -0.00103 0.00056 0.00082
F15 -0.00021 0.00021 -0.00075
F16 -0.00125 0.00139 0.00003
F17 -0.00024 0.00195 -0.00215
F18 -0.00407 0.00344 0.00699
F19 -0.00347 -0.00446 0.00019
F20 0.00401 0.00664 0.00063
F21 -0.00098 -0.00112 -0.00004
F22 0.00212 0.00900 -0.00602
F23 -0.00164 -0.00055 0.00071
F24 0.00274 -0.00044 -0.00015
F25 -0.00078 -0.00375 -0.00331
F26 0.00062 0.00302 -0.00009
F27 -0.00085 0.00104 -0.00001
F28 0.00330 0.01708 -0.00916
F29 0.00183 0.00160 0.00623
F30 -0.00090 -0.00171 -0.00149
F31 0.04691 -0.00561 -0.00158
F32 -0.00102 -0.00001 0.00197
F33 -0.00696 0.00271 0.00313
F34 -0.00161 0.00165 -0.00055
F35 0.01300 -0.00034 -0.00187
F36 -0.00149 -0.00209 -0.00338
Na1 0.00148 -0.00060 -0.00047
Na2 -0.00097 0.00004 -0.00057
Na3 -0.00023 -0.00080 -0.00017
Na4 -0.00590 0.00310 -0.00024
Si1 -0.00614 0.00079 0.00235
Mn1 0.00298 -0.00199 -0.00150
Se1 -0.03856 0.00384 -0.00243
Pt1 0.00396 -0.00329 -0.00402
Pt2 0.00115 0.00443 0.00112
Pb1 -0.00434 -0.00425 -0.00161
Pb2 0.00640 0.00219 0.00012
Pb3 0.00229 0.00109 -0.00207
Pb4 -0.00123 -0.00152 0.00107

F31 moved by -0.00403 0.01445 0.00001
C1 0.00229 0.00118 -0.00395
F1 0.00273 0.00005 -0.00146
F2 -0.00809 0.00130 -0.00053
F3 -0.00092 -0.00046 0.00196
F4 -0.00572 0.04028 0.00226
F5 -0.00192 -0.00212 -0.00577
F6 0.00068 -0.00102 -0.00066
F7 0.00208 -0.00186 0.00118
F8 -0.00096 -0.00122 0.00181
F9 -0.00455 0.00066 0.00102
F10 -0.00287 0.00061 -0.00739
F11 0.01526 -0.00129 0.00777
F12 0.00374 0.00106 -0.00240
F13 -0.00192 -0.00762 0.00869
F14 -0.00039 -0.00012 -0.00100
F15 -0.00039 0.00019 0.00049
F16 -0.00090 0.00254 -0.00072
F17 0.00155 -0.00712 0.00337
F18 -0.00334 -0.00279 0.00627
F19 0.00505 -0.00189 -0.00524
F20 -0.00367 0.03424 0.01015
F21 -0.00103 -0.00111 -0.00013
F22 0.00120 0.01997 -0.01084
F23 0.00708 -0.00153 0.00115
F24 0.00154 0.00045 -0.00137
F25 0.00417 0.01236 0.00619
F26 0.00028 0.00014 -0.00061
F27 0.00031 0.00114 0.00206
F28 -0.01583 0.00323 -0.00314
F29 0.00157 0.00295 0.00465
F30 -0.00050 -0.00105 -0.00186
F31 0.02015 -0.10391 0.02297
F32 0.00152 0.00296 0.00026
F33 -0.00905 0.00264 0.00358
F34 -0.00023 -0.00093 0.00106
F35 0.01141 0.00279 -0.00147
F36 -0.00118 -0.00201 -0.00223
Na1 0.00004 -0.00083 -0.00070
Na2 0.00129 -0.00362 0.00399
Na3 0.00019 -0.00035 -0.00125
Na4 -0.00424 0.00654 0.00139
Si1 -0.00366 -0.01150 0.00518
Mn1 -0.00295 0.00271 0.00442
Se1 -0.00078 0.01866 -0.03614
Pt1 0.00253 0.00303 -0.00677
Pt2 -0.00657 -0.00685 0.00576
Pb1 -0.00888 -0.00092 -0.01574
Pb2 0.00265 -0.00632 -0.00027
Pb3 0.00108 0.00398 0.00167
Pb4 0.00002 0.00260 0.00229

F31 moved by 0.00403 -0.01445 -0.00001
C1 0.00541 -0.00383 0.00661
F1 0.00214 0.00031 0.00210
F2 -0.00985 -0.00152 0.00084
F3 0.00033 0.00102 -0.00290
F4 0.00398 -0.04244 0.00052
F5 0.00242 0.00177 0.00520
F6 -0.00058 -0.00082 0.00104
F7 0.00333 0.00312 -0.00095
F8 -0.00117 0.00055 -0.00245
F9 -0.00040 -0.00183 0.00027
F10 -0.00155 -0.00710 -0.01062
F11 -0.01457 0.00147 -0.00729
F12 -0.00559 -0.00669 0.00358
F13 -0.00100 -0.00978 0.00759
F14 -0.00088 0.00084 0.00166
F15 -0.00091 0.00075 -0.00121
F16 -0.00105 0.00018 0.00071
F17 -0.00128 0.00784 -0.00531
F18 -0.00010 0.00567 -0.00896
F19 -0.00382 -0.00246 0.00122
F20 0.00244 -0.03199 -0.01062
F21 -0.00134 -0.00113 0.00059
F22 0.00147 -0.00219 -0.00307
F23 -0.00526 -0.00105 0.00053
F24 0.00446 -0.00125 0.00133
F25 -0.00241 -0.01039 -0.00656
F26 0.00197 0.00559 0.00000
F27 -0.00121 0.00160 -0.00064
F28 0.01813 -0.00121 0.00374
F29 0.00208 0.00020 0.00773
F30 0.00119 -0.00163 -0.00097
F31 -0.01636 0.11136 -0.02423
F32 -0.00246 -0.00161 0.00278
F33 0.00539 -0.00552 -0.00020
F34 -0.00093 0.00326 -0.00144
F35 0.01442 -0.00333 -0.00230
F36 -0.00161 -0.00003 -0.00336
Na1 -0.00106 -0.00054 0.00027
Na2 -0.00240 0.00316 -0.00431
Na3 -0.00061 -0.00049 0.00115
Na4 -0.00381 0.00006 -0.00021
Si1 -0.00803 0.01276 0.00078
Mn1 0.00079 -0.00660 -0.00281
Se1 0.00351 -0.02389 0.03943
Pt1 -0.00294 -0.00392 0.00610
Pt2 0.00436 0.01045 -0.00213
Pb1 0.00789 -0.00073 0.01352
Pb2 0.00662 0.00969 -0.00069
Pb3 0.00452 -0.00266 -0.00439
Pb4 -0.00381 -0.00520 -0.00172

F31 moved by -0.00372 -0.00651 0.01299
C1 0.00368 -0.00646 0.00216
F1 0.00219 0.00028 0.00358
F2 -0.00998 -0.00114 0.00081
F3 -0.00016 0.00092 -0.00165
F4 0.00479 -0.04423 -0.00209
F5 0.00220 0.00122 0.00457
F6 -0.00020 -0.00280 0.00233
F7 -0.00612 0.00266 0.00782
F8 -0.00088 0.00070 -0.00157
F9 -0.00146 -0.00158 0.00052
F10 -0.00195 -0.00594 -0.01089
F11 -0.01251 0.00162 -0.00956
F12 -0.00437 -0.00523 0.00322
F13 -0.00137 -0.00889 0.00778
F14 -0.00147 0.00084 0.00269
F15 -0.00089 0.00114 -0.00041
F16 -0.00090 0.00041 0.00128
F17 -0.00043 0.00437 -0.00298
F18 -0.00839 0.00629 0.00924
F19 -0.00528 -0.00523 -0.00019
F20 0.00062 0.00840 -0.00984
F21 -0.00098 -0.00107 0.00102
F22 0.00101 -0.00048 -0.00541
F23 -0.00168 -0.00104 0.00018
F24 0.00396 -0.00076 0.00091
F25 -0.00084 -0.00367 -0.00167
F26 0.00115 0.00404 -0.00030
F27 -0.00019 0.00221 0.00089
F28 0.01609 0.00579 -0.00443
F29 0.00188 0.00033 0.00789
F30 -0.00036 -0.00338 -0.00130
F31 0.01204 0.07031 -0.09484
F32 -0.00197 -0.00034 0.00265
F33 0.00082 -0.00244 -0.00108
F34 -0.00128 0.00274 -0.00130
F35 0.01403 -0.00198 -0.00233
F36 -0.00124 0.00156 -0.00230
Na1 -0.00021 -0.00102 0.00112
Na2 -0.00210 0.00232 -0.00456
Na3 -0.00022 -0.00133 -0.00089
Na4 -0.00351 -0.00012 0.00604
Si1 -0.00669 0.00937 0.00194
Mn1 0.00701 -0.00079 -0.00394
Se1 -0.01240 -0.04433 0.08139
Pt1 0.00182 -0.00368 0.00501
Pt2 0.00239 0.00644 -0.00277
Pb1 0.00765 0.00891 0.01905
Pb2 0.00639 0.00837 0.00188
Pb3 0.00380 -0.00017 -0.00726
Pb4 -0.00364 -0.00332 -0.00243

F31 moved by 0.00372 0.00651 -0.01299
C1 0.00402 0.00392 0.00054
F1 0.00267 0.00007 -0.00299
F2 -0.00796 0.00092 -0.00049
F3 -0.00044 -0.00036 0.00068
F4 -0.00647 0.04160 0.00481
F5 -0.00169 -0.00155 -0.00513
F6 0.00030 0.00101 -0.00198
F7 0.01186 -0.00149 -0.00788
F8 -0.00124 -0.00140 0.00093
F9 -0.00348 0.00040 0.00077
F10 -0.00247 -0.00056 -0.00711
F11 0.01314 -0.00146 0.00997
F12 0.00248 -0.00043 -0.00203
F13 -0.00156 -0.00851 0.00850
F14 0.00021 -0.00012 -0.00206
F15 -0.00039 -0.00021 -0.00032
F16 -0.00107 0.00231 -0.00131
F17 0.00069 -0.00354 0.00097
F18 0.00465 -0.00317 -0.01150
F19 0.00665 0.00098 -0.00382
F20 -0.00201 -0.00402 0.00985
F21 -0.00138 -0.00115 -0.00058
F22 0.00164 0.01816 -0.00842
F23 0.00336 -0.00152 0.00150
F24 0.00204 -0.00003 -0.00095
F25 0.00257 0.00547 0.00120
F26 0.00111 0.00170 -0.00031
F27 -0.00073 0.00051 0.00051
F28 -0.01389 -0.00334 0.00465
F29 0.00177 0.00284 0.00449
F30 0.00109 0.00076 -0.00152
F31 -0.00780 -0.06533 0.09485
F32 0.00101 0.00166 0.00038
F33 -0.00425 -0.00055 0.00448
F34 0.00013 -0.00042 0.00093
F35 0.01180 0.00146 -0.00144
F36 -0.00156 -0.00367 -0.00331
Na1 -0.00080 -0.00035 -0.00157
Na2 0.00097 -0.00276 0.00423
Na3 -0.00019 0.00053 0.00081
Na4 -0.00475 0.00717 -0.00579
Si1 -0.00498 -0.00812 0.00398
Mn1 -0.00937 -0.00321 0.00560
Se1 0.01506 0.03932 -0.07826
Pt1 -0.00224 0.00271 -0.00557
Pt2 -0.00452 -0.00274 0.00644
Pb1 -0.00861 -0.01079 -0.02154
Pb2 0.00286 -0.00502 -0.00288
Pb3 0.00179 0.00144 0.00459
Pb4 -0.00014 0.00068 0.00304

F32 moved by 0.01500 0.00001 -0.00001
C1 0.00381 -0.00255 0.00249
F1 -0.01136 -0.00314 -0.01260
F2 -0.01064 0.00029 0.00031
F3 -0.00050 0.00010 0.00006
F4 0.00713 0.00689 0.00061
F5 0.00072 -0.00014 -0.00019
F6 -0.00039 -0.00086 -0.00007
F7 0.00233 0.00054 -0.00012
F8 -0.00097 0.00010 -0.00082
F9 -0.00197 -0.00073 0.00086
F10 0.00378 -0.00289 -0.00265
F11 0.00037 0.00212 -0.00028
F12 -0.00286 -0.00438 0.00392
F13 -0.00134 -0.00888 0.00886
F14 -0.00051 0.00018 -0.00002
F15 -0.00063 0.00064 -0.00054
F16 -0.00540 0.00435 0.00470
F17 0.00017 0.00070 -0.00148
F18 -0.00077 0.00146 -0.00118
F19 -0.00006 -0.00306 -0.00207
F20 -0.00047 0.00244 -0.00070
F21 -0.00108 -0.00064 -0.00278
F22 0.00153 0.00923 -0.00676
F23 0.00105 -0.00630 0.00192
F24 0.00378 -0.00204 -0.00675
F25 0.00132 -0.00023 -0.00518
F26 0.00096 0.00247 -0.00014
F27 -0.00051 0.00154 0.00041
F28 0.00260 0.00148 0.00023
F29 0.00169 0.00098 0.00584
F30 0.00038 -0.00344 -0.00271
F31 0.00259 0.00304 -0.00009
F32 -0.05919 0.01478 0.05514
F33 -0.00139 -0.00200 0.00233
F34 -0.00061 0.00096 -0.00020
F35 0.01570 0.00044 -0.00192
F36 -0.00135 -0.00051 -0.00291
Na1 -0.00024 0.00172 -0.00109
Na2 -0.00207 -0.00026 -0.00113
Na3 -0.00014 -0.00047 -0.00005
Na4 -0.00388 0.00304 0.00199
Si1 -0.00706 -0.00095 -0.00045
Mn1 -0.00016 -0.00095 0.00174
Se1 -0.00067 -0.00810 0.00230
Pt1 -0.00159 0.00068 -0.00147
Pt2 0.06315 -0.00761 -0.03903
Pb1 -0.00064 -0.00474 -0.00138
Pb2 0.00495 0.00303 0.00329
Pb3 0.00358 0.00095 -0.00110
Pb4 -0.00327 0.00058 0.00085

F32 moved by -0.01500 -0.00001 0.00001
C1 0.00388 -0.00004 0.00019
F1 0.01635 0.00352 0.01328
F2 -0.00733 -0.00052 0.00001
F3 -0.00010 0.00046 -0.00101
F4 -0.00859 -0.00831 0.00211
F5 -0.00023 -0.00020 -0.00039
F6 0.00047 -0.00094 0.00042
F7 0.00319 0.00071 0.00027
F8 -0.00116 -0.00078 0.00018
F9 -0.00299 -0.00044 0.00044
F10 -0.00838 -0.00361 -0.01554
F11 0.00033 -0.00202 0.00078
F12 0.00098 -0.00122 -0.00273
F13 -0.00158 -0.00853 0.00742
F14 -0.00075 0.00054 0.00066
F15 -0.00066 0.00030 -0.00019
F16 0.00343 -0.00165 -0.00457
F17 0.00011 0.00007 -0.00047
F18 -0.00274 0.00150 -0.00145
F19 0.00132 -0.00124 -0.00195
F20 -0.00091 0.00152 0.00078
F21 -0.00129 -0.00159 0.00320
F22 0.00113 0.00827 -0.00708
F23 0.00064 0.00371 -0.00023
F24 0.00210 0.00141 0.00698
F25 0.00043 0.00215 0.00503
F26 0.00130 0.00327 -0.00045
F27 -0.00040 0.00119 0.00100
F28 -0.00050 0.00081 0.00012
F29 0.00196 0.00216 0.00654
F30 0.00034 0.00077 -0.00014
F31 0.00147 -0.00142 0.00080
F32 0.05770 -0.01356 -0.05180
F33 -0.00211 -0.00093 0.00107
F34 -0.00055 0.00137 -0.00019
F35 0.01016 -0.00097 -0.00185
F36 -0.00144 -0.00156 -0.00269
Na1 -0.00080 -0.00304 0.00064
Na2 0.00095 -0.00021 0.00080
Na3 -0.00027 -0.00035 -0.00004
Na4 -0.00412 0.00337 -0.00040
Si1 -0.00462 0.00229 0.00638
Mn1 -0.00210 -0.00303 -0.00004
Se1 0.00354 0.00714 -0.00135
Pt1 0.00124 -0.00163 0.00082
Pt2 -0.06475 0.01097 0.04188
Pb1 -0.00051 0.00258 -0.00112
Pb2 0.00427 0.00031 -0.00426
Pb3 0.00204 0.00039 -0.00159
Pb4 -0.00055 -0.00315 -0.00029

F32 moved by -0.00403 0.01445 0.00001
C1 0.00393 0.00051 0.00193
F1 0.00310 -0.01054 0.01918
F2 -0.00765 -0.00052 0.00088
F3 -0.00002 0.00066 -0.00139
F4 0.00011 -0.00226 0.00136
F5 -0.00001 0.00040 0.00015
F6 0.00050 -0.00064 0.00056
F7 0.00352 0.00089 0.00032
F8 -0.00111 -0.00080 -0.00015
F9 -0.00247 -0.00086 0.00024
F10 -0.00459 -0.00526 -0.01179
F11 0.00538 0.00533 -0.00110
F12 -0.00204 -0.00264 0.00344
F13 -0.00158 -0.00897 0.00806
F14 -0.00078 0.00060 0.00092
F15 -0.00045 0.00017 -0.00051
F16 0.00325 -0.00163 -0.00397
F17 -0.00079 0.00197 -0.00252
F18 -0.00378 0.00312 -0.00207
F19 0.00093 -0.00082 -0.00102
F20 -0.00023 0.00189 -0.00026
F21 -0.00110 -0.00160 0.00410
F22 0.00136 0.00841 -0.00645
F23 -0.00578 0.01151 -0.00219
F24 0.00196 0.00108 0.00634
F25 0.00112 -0.00352 -0.00733
F26 0.00136 0.00428 -0.00034
F27 -0.00064 0.00115 0.00043
F28 0.00151 0.00149 0.00003
F29 0.00207 0.00229 0.00706
F30 0.00035 0.00124 0.00022
F31 0.00253 0.00266 0.00080
F32 0.02882 -0.05891 -0.06425
F33 -0.00210 -0.00081 0.00129
F34 -0.00078 0.00181 -0.00047
F35 0.01003 -0.00132 -0.00148
F36 -0.00149 -0.00208 -0.00299
Na1 0.00176 -0.00349 0.00153
Na2 -0.00005 0.00053 0.00022
Na3 -0.00039 0.00004 0.00011
Na4 -0.00439 0.00279 -0.00115
Si1 -0.00565 0.00214 0.00301
Mn1 -0.00204 -0.00417 -0.00081
Se1 -0.00358 -0.00198 0.00020
Pt1 0.00455 -0.00287 0.00126
Pt2 -0.02881 0.06758 0.05686
Pb1 -0.00368 -0.00485 0.00001
Pb2 0.00604 0.00201 -0.00556
Pb3 0.00154 -0.00106 -0.00232
Pb4 0.00011 -0.00511 -0.00042

F32 moved by 0.00403 -0.01445 -0.00001
C1 0.00376 -0.00310 0.00075
F1 0.00180 0.01070 -0.01845
F2 -0.01033 0.00030 -0.00057
F3 -0.00058 -0.00011 0.00046
F4 -0.00195 0.00051 0.00141
F5 0.00049 -0.00075 -0.00074
F6 -0.00041 -0.00117 -0.00021
F7 0.00200 0.00036 -0.00018
F8 -0.00101 0.00011 -0.00049
F9 -0.00249 -0.00028 0.00106
F10 0.00017 -0.00127 -0.00621
F11 -0.00452 -0.00507 0.00153
F12 0.00019 -0.00298 -0.00214
F13 -0.00135 -0.00844 0.00823
F14 -0.00049 0.00012 -0.00029
F15 -0.00084 0.00076 -0.00022
F16 -0.00518 0.00440 0.00401
F17 0.00107 -0.00121 0.00058
F18 0.00034 -0.00020 -0.00055
F19 0.00033 -0.00348 -0.00302
F20 -0.00114 0.00205 0.00035
F21 -0.00127 -0.00062 -0.00369
F22 0.00129 0.00911 -0.00739
F23 0.00780 -0.01469 0.00403
F24 0.00390 -0.00184 -0.00614
F25 0.00057 0.00549 0.00701
F26 0.00090 0.00145 -0.00025
F27 -0.00027 0.00158 0.00098
F28 0.00058 0.00078 0.00031
F29 0.00158 0.00085 0.00532
F30 0.00037 -0.00391 -0.00307
F31 0.00152 -0.00108 -0.00007
F32 -0.02992 0.06119 0.06643
F33 -0.00140 -0.00212 0.00209
F34 -0.00038 0.00053 0.00007
F35 0.01584 0.00080 -0.00228
F36 -0.00130 0.00001 -0.00262
Na1 -0.00279 0.00220 -0.00196
Na2 -0.00105 -0.00100 -0.00053
Na3 -0.00002 -0.00087 -0.00020
Na4 -0.00360 0.00362 0.00274
Si1 -0.00601 -0.00085 0.00289
Mn1 -0.00021 0.00020 0.00252
Se1 0.00634 0.00121 0.00068
Pt1 -0.00504 0.00189 -0.00192
Pt2 0.02665 -0.06432 -0.05293
Pb1 0.00257 0.00269 -0.00250
Pb2 0.00320 0.00129 0.00454
Pb3 0.00407 0.00241 -0.00038
Pb4 -0.00392 0.00256 0.00098

F32 moved by -0.00372 -0.00651 0.01299
C1 0.00494 0.00403 -0.00299
F1 -0.00140 0.01884 0.02438
F2 -0.00724 0.00054 0.00277
F3 0.00026 0.00047 -0.00137
F4 -0.00554 -0.00489 0.00027
F5 -0.00054 0.00023 -0.00048
F6 0.00138 -0.00090 0.00135
F7 0.00410 0.00073 0.00095
F8 -0.00159 -0.00218 0.00172
F9 -0.00265 -0.00076 0.00010
F10 0.00185 -0.00224 -0.00669
F11 -0.00528 -0.00673 0.00031
F12 0.00306 0.00043 -0.00459
F13 -0.00134 -0.00908 0.00977
F14 -0.00082 0.00081 0.00185
F15 -0.00115 -0.00017 0.00037
F16 0.00095 0.00016 -0.00055
F17 -0.00096 0.00111 -0.00159
F18 -0.00136 0.00105 -0.00134
F19 0.00171 0.00005 -0.00145
F20 -0.00131 0.00141 0.00048
F21 -0.00111 -0.00175 0.00615
F22 0.00141 0.01063 -0.00686
F23 0.00398 -0.00599 0.00049
F24 0.00130 0.00127 -0.00485
F25 -0.00081 0.00027 0.00298
F26 0.00132 0.00268 -0.00101
F27 -0.00035 0.00079 0.00162
F28 -0.00098 0.00063 -0.00027
F29 0.00266 0.00429 0.00887
F30 -0.00012 0.00326 0.00185
F31 0.00120 -0.00211 0.00074
F32 0.05554 -0.02569 -0.23801
F33 -0.00261 0.00040 -0.00062
F34 -0.00016 0.00033 0.00074
F35 0.00985 -0.00091 -0.00034
F36 -0.00168 -0.00336 -0.00250
Na1 -0.00381 0.00343 0.00048
Na2 0.00001 -0.00049 0.00135
Na3 -0.00086 0.00074 -0.00117
Na4 -0.00494 0.00305 -0.00414
Si1 -0.00759 -0.00366 -0.00365
Mn1 -0.00362 -0.00353 -0.00322
Se1 0.00875 0.00695 0.00144
Pt1 -0.00169 -0.00045 0.00209
Pt2 -0.05554 0.01865 0.22394
Pb1 0.00038 0.00086 0.00275
Pb2 0.00932 -0.00571 -0.00864
Pb3 0.00084 -0.00130 -0.00395
Pb4 0.00213 -0.00640 0.00043

F32 moved by 0.00372 0.00651 -0.01299
C1 0.00275 -0.00658 0.00571
F1 0.00616 -0.01788 -0.02328
F2 -0.01075 -0.00078 -0.00248
F3 -0.00086 0.00009 0.00042
F4 0.00379 0.00318 0.00255
F5 0.00103 -0.00058 -0.00012
F6 -0.00128 -0.00090 -0.00101
F7 0.00142 0.00051 -0.00080
F8 -0.00053 0.00149 -0.00236
F9 -0.00231 -0.00039 0.00120
F10 -0.00628 -0.00428 -0.01124
F11 0.00611 0.00701 0.00019
F12 -0.00485 -0.00610 0.00561
F13 -0.00159 -0.00832 0.00653
F14 -0.00045 -0.00010 -0.00123
F15 -0.00013 0.00110 -0.00110
F16 -0.00290 0.00255 0.00044
F17 0.00121 -0.00031 -0.00040
F18 -0.00216 0.00192 -0.00130
F19 -0.00046 -0.00436 -0.00256
F20 -0.00006 0.00253 -0.00037
F21 -0.00127 -0.00047 -0.00574
F22 0.00124 0.00688 -0.00695
F23 -0.00220 0.00340 0.00117
F24 0.00474 -0.00214 0.00460
F25 0.00248 0.00168 -0.00313
F26 0.00094 0.00307 0.00041
F27 -0.00058 0.00193 -0.00023
F28 0.00309 0.00164 0.00062
F29 0.00100 -0.00112 0.00353
F30 0.00082 -0.00597 -0.00471
F31 0.00286 0.00370 0.00000
F32 -0.05358 0.02222 0.22651
F33 -0.00088 -0.00335 0.00405
F34 -0.00100 0.00200 -0.00113
F35 0.01602 0.00041 -0.00341
F36 -0.00112 0.00126 -0.00312
Na1 0.00279 -0.00473 -0.00099
Na2 -0.00110 0.00003 -0.00163
Na3 0.00045 -0.00156 0.00110
Na4 -0.00308 0.00335 0.00565
Si1 -0.00405 0.00494 0.00948
Mn1 0.00139 -0.00043 0.00490
Se1 -0.00599 -0.00776 -0.00059
Pt1 0.00137 -0.00057 -0.00277
Pt2 0.05047 -0.01077 -0.20592
Pb1 -0.00157 -0.00313 -0.00524
Pb2 -0.00010 0.00911 0.00761
Pb3 0.00476 0.00263 0.00130
Pb4 -0.00589 0.00378 0.00022

F33 moved by 0.01500 0.00001 -0.00001
C1 0.00401 0.00019 0.00060
F1 0.00250 0.00011 -0.00019
F2 -0.00486 0.00010 0.00040
F3 -0.01621 0.00210 -0.00670
F4 -0.00090 -0.00242 0.00121
F5 0.00033 0.00005 0.00017
F6 0.00028 -0.00093 0.00045
F7 0.00331 0.00076 0.00000
F8 -0.00115 -0.00105 0.00039
F9 -0.00440 -0.00143 0.00778
F10 -0.00192 -0.00254 -0.00941
F11 0.00006 -0.00053 0.00011
F12 -0.00089 -0.00266 0.00078
F13 -0.00132 -0.00855 0.00753
F14 -0.00075 0.00055 0.00080
F15 -0.00062 0.00027 -0.00030
F16 -0.00101 0.00122 0.00006
F17 0.00060 -0.00052 0.00028
F18 -0.00478 0.00218 0.00358
F19 0.00474 -0.00143 0.00013
F20 -0.00058 0.00122 -0.00049
F21 -0.00141 -0.00095 0.00435
F22 0.00743 0.01457 -0.01124
F23 0.00344 0.00020 -0.00924
F24 0.00310 -0.00027 0.00014
F25 0.00120 0.00155 0.00021
F26 0.00079 0.00138 -0.00209
F27 -0.00041 0.00122 0.00090
F28 0.00180 0.00090 0.00034
F29 0.00201 0.00217 0.00542
F30 -0.00061 -0.00116 0.00122
F31 0.00724 -0.00537 0.00173
F32 -0.00011 0.00041 0.00049
F33 -0.06728 0.00126 0.05596
F34 -0.00049 0.00179 0.00019
F35 0.01040 0.00032 -0.00216
F36 -0.00146 -0.00171 -0.00282
Na1 -0.00054 -0.00065 -0.00004
Na2 -0.00049 -0.00053 -0.00056
Na3 -0.00030 0.00012 0.00018
Na4 -0.00540 0.00364 0.00334
Si1 -0.00739 -0.00398 0.00676
Mn1 -0.00126 -0.00343 -0.00159
Se1 0.00082 0.00534 -0.00066
Pt1 0.06712 0.00367 -0.05115
Pt2 -0.00153 0.00183 0.00244
Pb1 -0.00712 -0.00152 -0.00488
Pb2 0.01376 -0.00626 -0.00086
Pb3 0.00219 0.00057 -0.00293
Pb4 -0.00205 -0.00196 -0.00063

F33 moved by -0.01500 -0.00001 0.00001
C1 0.00368 -0.00273 0.00210
F1 0.00237 0.00026 0.00081
F2 -0.01307 -0.00031 -0.00008
F3 0.01576 -0.00151 0.00578
F4 -0.00089 0.00071 0.00154
F5 0.00017 -0.00039 -0.00075
F6 -0.00019 -0.00087 -0.00011
F7 0.00222 0.00048 0.00014
F8 -0.00097 0.00036 -0.00104
F9 -0.00062 0.00035 -0.00639
F10 -0.00251 -0.00396 -0.00861
F11 0.00068 0.00064 0.00039
F12 -0.00095 -0.00297 0.00039
F13 -0.00161 -0.00885 0.00873
F14 -0.00050 0.00016 -0.00017
F15 -0.00066 0.00066 -0.00043
F16 -0.00095 0.00150 -0.00009
F17 -0.00032 0.00128 -0.00222
F18 0.00125 0.00072 -0.00608
F19 -0.00364 -0.00287 -0.00427
F20 -0.00079 0.00271 0.00058
F21 -0.00096 -0.00129 -0.00392
F22 -0.00460 0.00310 -0.00272
F23 -0.00192 -0.00268 0.01139
F24 0.00290 -0.00052 -0.00018
F25 0.00058 0.00041 -0.00057
F26 0.00146 0.00435 0.00157
F27 -0.00051 0.00150 0.00051
F28 0.00031 0.00137 0.00001
F29 0.00164 0.00100 0.00696
F30 0.00133 -0.00148 -0.00401
F31 -0.00302 0.00676 -0.00099
F32 -0.00082 0.00093 0.00254
F33 0.06338 -0.00471 -0.05197
F34 -0.00066 0.00054 -0.00058
F35 0.01546 -0.00083 -0.00161
F36 -0.00133 -0.00038 -0.00279
Na1 -0.00048 -0.00071 -0.00040
Na2 -0.00061 0.00006 0.00026
Na3 -0.00011 -0.00090 -0.00024
Na4 -0.00261 0.00277 -0.00178
Si1 -0.00427 0.00522 -0.00080
Mn1 -0.00107 -0.00055 0.00330
Se1 0.00201 -0.00610 0.00154
Pt1 -0.06686 -0.00457 0.04953
Pt2 -0.00068 0.00177 0.00122
Pb1 0.00590 -0.00064 0.00231
Pb2 -0.00468 0.00997 -0.00031
Pb3 0.00343 0.00073 0.00024
Pb4 -0.00178 -0.00068 0.00121

F33 moved by -0.00403 0.01445 0.00001
C1 0.00322 -0.00372 0.00356
F1 0.00219 0.00043 0.00110
F2 -0.01671 0.00092 -0.00236
F3 0.00741 -0.01484 -0.01218
F4 -0.00097 0.00188 0.00163
F5 0.00059 -0.00026 -0.00066
F6 0.00013 -0.00151 0.00004
F7 0.00235 0.00022 0.00017
F8 -0.00078 0.00108 -0.00194
F9 -0.00416 -0.00350 0.00842
F10 -0.00228 -0.00256 -0.00835
F11 -0.00020 0.00127 0.00030
F12 -0.00096 -0.00270 0.00031
F13 -0.00188 -0.00711 0.00668
F14 -0.00064 -0.00004 0.00010
F15 -0.00026 0.00073 -0.00072
F16 -0.00076 0.00105 0.00011
F17 0.00016 0.00077 -0.00171
F18 -0.00019 0.00164 -0.00499
F19 -0.00018 -0.00460 -0.00217
F20 -0.00091 0.00291 0.00086
F21 -0.00037 -0.00139 -0.00843
F22 0.00284 0.00745 -0.00670
F23 -0.00031 -0.00403 0.01047
F24 0.00297 -0.00026 -0.00006
F25 0.00073 0.00051 -0.00041
F26 0.00102 0.00265 -0.00440
F27 -0.00062 0.00157 0.00015
F28 0.00067 0.00161 0.00015
F29 0.00130 0.00103 0.00484
F30 -0.00006 -0.00410 -0.00249
F31 -0.00322 0.00537 -0.00069
F32 -0.00108 0.00125 0.00400
F33 0.01897 -0.05377 0.01880
F34 0.00091 0.00113 0.00161
F35 0.01582 0.00001 -0.00255
F36 -0.00127 -0.00009 -0.00294
Na1 -0.00080 -0.00226 -0.00057
Na2 -0.00059 -0.00003 -0.00020
Na3 -0.00030 0.00040 0.00080
Na4 -0.00318 0.00417 -0.00072
Si1 -0.00431 -0.00031 0.00363
Mn1 -0.00179 0.00198 -0.00019
Se1 0.00324 -0.00747 0.00123
Pt1 -0.01542 0.05582 -0.01069
Pt2 -0.00100 0.00151 0.00020
Pb1 0.00180 0.00150 -0.00124
Pb2 -0.00167 0.01626 0.00186
Pb3 0.00481 0.00006 0.00279
Pb4 -0.00439 -0.00281 0.00354

F33 moved by 0.00403 -0.01445 -0.00001
C1 0.00445 0.00114 -0.00081
F1 0.00267 -0.00006 -0.00047
F2 -0.00140 -0.00113 0.00263
F3 -0.00800 0.01555 0.01112
F4 -0.00082 -0.00356 0.00114
F5 -0.00009 -0.00008 0.00008
F6 -0.00004 -0.00029 0.00031
F7 0.00317 0.00102 -0.00003
F8 -0.00134 -0.00175 0.00126
F9 -0.00072 0.00231 -0.00696
F10 -0.00216 -0.00395 -0.00965
F11 0.00098 -0.00118 0.00022
F12 -0.00089 -0.00294 0.00086
F13 -0.00106 -0.01028 0.00956
F14 -0.00062 0.00075 0.00053
F15 -0.00102 0.00020 -0.00001
F16 -0.00119 0.00166 -0.00013
F17 0.00012 0.00001 -0.00026
F18 -0.00335 0.00133 0.00250
F19 0.00146 0.00029 -0.00183
F20 -0.00046 0.00104 -0.00076
F21 -0.00198 -0.00085 0.00871
F22 -0.00020 0.01002 -0.00711
F23 0.00188 0.00141 -0.00858
F24 0.00303 -0.00053 0.00003
F25 0.00104 0.00142 0.00004
F26 0.00120 0.00312 0.00391
F27 -0.00030 0.00115 0.00124
F28 0.00144 0.00066 0.00019
F29 0.00234 0.00212 0.00754
F30 0.00077 0.00141 -0.00032
F31 0.00744 -0.00385 0.00142
F32 0.00014 0.00009 -0.00093
F33 -0.02203 0.04986 -0.01381
F34 -0.00209 0.00120 -0.00202
F35 0.01006 -0.00053 -0.00122
F36 -0.00152 -0.00199 -0.00268
Na1 -0.00020 0.00091 0.00012
Na2 -0.00052 -0.00043 -0.00010
Na3 -0.00012 -0.00117 -0.00084
Na4 -0.00482 0.00223 0.00226
Si1 -0.00730 0.00162 0.00229
Mn1 -0.00046 -0.00596 0.00186
Se1 -0.00048 0.00664 -0.00036
Pt1 0.01534 -0.05664 0.00849
Pt2 -0.00120 0.00210 0.00344
Pb1 -0.00292 -0.00366 -0.00127
Pb2 0.01025 -0.01204 -0.00327
Pb3 0.00084 0.00123 -0.00543
Pb4 0.00053 0.00016 -0.00292

F33 moved by -0.00372 -0.00651 0.01299
C1 0.00525 -0.00214 -0.00363
F1 0.00277 -0.00036 0.00048
F2 -0.00277 -0.00186 0.00374
F3 -0.00712 -0.00241 0.03519
F4 -0.00115 -0.00169 0.00071
F5 -0.00140 -0.00115 -0.00059
F6 0.00097 -0.00219 0.00198
F7 0.00409 0.00206 0.00070
F8 -0.00152 -0.00145 0.00179
F9 0.00058 0.00354 -0.00446
F10 -0.00240 -0.00498 -0.00932
F11 0.00012 -0.00031 -0.00047
F12 -0.00081 -0.00325 0.00057
F13 -0.00080 -0.01153 0.01249
F14 -0.00048 0.00192 0.00232
F15 -0.00211 0.00083 0.00069
F16 -0.00167 0.00267 -0.00014
F17 -0.00078 0.00070 -0.00145
F18 0.00149 0.00035 -0.00314
F19 0.00180 -0.00050 -0.00252
F20 -0.00068 0.00175 -0.00072
F21 -0.00178 -0.00114 0.00779
F22 -0.00549 0.00447 -0.00522
F23 -0.00148 0.00123 -0.00338
F24 0.00294 -0.00104 -0.00061
F25 0.00085 0.00113 -0.00029
F26 0.00026 0.00078 -0.00119
F27 0.00011 0.00171 0.00210
F28 0.00001 0.00087 -0.00045
F29 0.00224 0.00104 0.00967
F30 0.00862 0.00200 0.01138
F31 0.00127 0.00235 -0.00213
F32 0.00022 0.00030 -0.00149
F33 0.06202 0.04985 -0.31662
F34 -0.00021 0.00203 -0.00047
F35 0.01038 -0.00185 -0.00023
F36 -0.00156 -0.00021 -0.00201
Na1 -0.00055 0.00033 0.00106
Na2 -0.00059 -0.00117 -0.00025
Na3 0.00017 -0.00498 -0.00407
Na4 -0.00115 0.00170 -0.00228
Si1 -0.00560 0.00840 -0.00353
Mn1 -0.00744 -0.00776 -0.00243
Se1 0.00210 0.00000 0.00312
Pt1 -0.06161 -0.05258 0.28377
Pt2 -0.00049 0.00153 0.00335
Pb1 0.00147 -0.00266 0.00566
Pb2 -0.00227 0.00381 -0.00466
Pb3 -0.00081 0.00429 -0.00726
Pb4 0.00485 0.00538 -0.00354

F33 moved by 0.00372 0.00651 -0.01299
C1 0.00246 -0.00044 0.00630
F1 0.00210 0.00072 0.00014
F2 -0.01521 0.00164 -0.00344
F3 0.00633 0.00299 -0.03505
F4 -0.00065 0.00004 0.00204
F5 0.00187 0.00079 -0.00002
F6 -0.00087 0.00036 -0.00161
F7 0.00142 -0.00081 -0.00053
F8 -0.00061 0.00077 -0.00242
F9 -0.00550 -0.00470 0.00536
F10 -0.00203 -0.00152 -0.00866
F11 0.00061 0.00045 0.00097
F12 -0.00103 -0.00238 0.00060
F13 -0.00212 -0.00588 0.00383
F14 -0.00079 -0.00119 -0.00166
F15 0.00081 0.00011 -0.00141
F16 -0.00028 0.00006 0.00010
F17 0.00102 0.00010 -0.00055
F18 -0.00499 0.00263 0.00033
F19 -0.00050 -0.00379 -0.00144
F20 -0.00070 0.00221 0.00084
F21 -0.00059 -0.00109 -0.00729
F22 0.00833 0.01310 -0.00860
F23 0.00334 -0.00379 0.00481
F24 0.00306 0.00024 0.00056
F25 0.00092 0.00079 -0.00010
F26 0.00204 0.00499 0.00047
F27 -0.00103 0.00102 -0.00069
F28 0.00207 0.00141 0.00078
F29 0.00142 0.00210 0.00274
F30 -0.00815 -0.00476 -0.01459
F31 0.00272 -0.00069 0.00284
F32 -0.00116 0.00104 0.00454
F33 -0.06095 -0.05040 0.29616
F34 -0.00092 0.00030 0.00012
F35 0.01545 0.00135 -0.00354
F36 -0.00124 -0.00186 -0.00359
Na1 -0.00047 -0.00171 -0.00150
Na2 -0.00051 0.00071 -0.00003
Na3 -0.00058 0.00410 0.00395
Na4 -0.00687 0.00474 0.00380
Si1 -0.00608 -0.00708 0.00936
Mn1 0.00518 0.00381 0.00396
Se1 0.00077 -0.00096 -0.00220
Pt1 0.05676 0.04874 -0.26015
Pt2 -0.00172 0.00209 0.00033
Pb1 -0.00253 0.00053 -0.00809
Pb2 0.01145 -0.00020 0.00344
Pb3 0.00635 -0.00294 0.00459
Pb4 -0.00853 -0.00789 0.00418

F34 moved by 0.01500 0.00001 -0.00001
C1 0.00111 0.00571 0.00700
F1 0.00294 0.00046 0.00054
F2 -0.00894 -0.00087 -0.00031
F3 -0.00029 0.00006 0.00033
F4 -0.00056 -0.00126 0.00161
F5 -0.00046 -0.00030 0.00027
F6 0.00031 -0.01044 0.00691
F7 0.01869 -0.00767 0.01091
F8 -0.00010 -0.00147 -0.00120
F9 -0.00212 -0.00015 0.00082
F10 -0.00250 -0.00388 -0.00936
F11 0.00705 -0.00119 0.00375
F12 -0.00063 -0.00265 0.00113
F13 -0.00176 -0.00875 0.00801
F14 -0.00472 0.00156 0.00119
F15 0.00150 -0.00090 -0.00152
F16 -0.00055 0.00136 0.00052
F17 -0.00037 0.00013 -0.00081
F18 -0.00133 0.00120 -0.00049
F19 0.00241 -0.01092 -0.00317
F20 0.00023 0.00195 -0.00045
F21 -0.00193 -0.00137 -0.00023
F22 0.00165 0.00850 -0.00718
F23 0.00068 -0.00127 0.00068
F24 0.00310 -0.00060 0.00037
F25 0.00098 0.00107 -0.00042
F26 0.00089 0.00347 0.00100
F27 -0.00130 0.00035 -0.00071
F28 0.00359 0.00174 -0.00098
F29 0.00221 0.00118 0.00594
F30 -0.00540 0.00656 -0.00653
F31 0.00306 0.00144 0.00018
F32 -0.00050 0.00046 0.00188
F33 -0.00167 0.00012 0.00292
F34 -0.10660 0.08737 -0.06448
F35 0.01274 -0.00051 -0.00195
F36 0.00425 -0.00521 -0.00802
Na1 0.00083 0.00166 -0.00309
Na2 -0.00034 -0.00039 -0.00087
Na3 -0.00047 -0.00186 -0.00124
Na4 -0.00706 0.00240 0.00158
Si1 -0.00603 0.00210 0.00417
Mn1 0.08904 -0.07369 0.05815
Se1 -0.00653 -0.00103 -0.00051
Pt1 -0.00056 -0.00158 -0.00284
Pt2 -0.00201 0.00170 0.00078
Pb1 -0.00124 -0.00093 -0.00027
Pb2 0.00639 0.00285 0.00013
Pb3 0.00335 0.00423 -0.00390
Pb4 -0.00118 -0.00093 -0.00024

F34 moved by -0.01500 -0.00001 0.00001
C1 0.00662 -0.00815 -0.00428
F1 0.00193 -0.00009 0.00006
F2 -0.00902 0.00066 0.00063
F3 -0.00030 0.00050 -0.00128
F4 -0.00123 -0.00043 0.00115
F5 0.00095 -0.00004 -0.00086
F6 -0.00033 0.00893 -0.00677
F7 -0.01403 0.00913 -0.01126
F8 -0.00201 0.00074 0.00056
F9 -0.00284 -0.00102 0.00047
F10 -0.00193 -0.00261 -0.00864
F11 -0.00621 0.00125 -0.00318
F12 -0.00121 -0.00297 0.00004
F13 -0.00116 -0.00864 0.00828
F14 0.00355 -0.00100 -0.00045
F15 -0.00277 0.00180 0.00078
F16 -0.00140 0.00137 -0.00056
F17 0.00063 0.00064 -0.00116
F18 -0.00218 0.00175 -0.00214
F19 -0.00114 0.00682 -0.00075
F20 -0.00159 0.00199 0.00055
F21 -0.00044 -0.00087 0.00067
F22 0.00100 0.00902 -0.00666
F23 0.00108 -0.00130 0.00101
F24 0.00289 -0.00019 -0.00041
F25 0.00080 0.00088 0.00004
F26 0.00136 0.00226 -0.00162
F27 0.00036 0.00236 0.00210
F28 -0.00146 0.00052 0.00133
F29 0.00145 0.00198 0.00647
F30 0.00620 -0.00915 0.00376
F31 0.00100 0.00014 0.00056
F32 -0.00044 0.00088 0.00115
F33 -0.00184 -0.00303 0.00048
F34 0.10650 -0.08880 0.06726
F35 0.01311 -0.00001 -0.00181
F36 -0.00682 0.00301 0.00220
Na1 -0.00178 -0.00295 0.00257
Na2 -0.00077 -0.00008 0.00058
Na3 0.00003 0.00106 0.00113
Na4 -0.00095 0.00398 -0.00004
Si1 -0.00563 -0.00085 0.00173
Mn1 -0.09194 0.07296 -0.05896
Se1 0.00927 0.00020 0.00139
Pt1 0.00021 0.00063 0.00219
Pt2 -0.00019 0.00189 0.00291
Pb1 0.00010 -0.00122 -0.00222
Pb2 0.00284 0.00046 -0.00112
Pb3 0.00225 -0.00295 0.00122
Pb4 -0.00260 -0.00167 0.00083

F34 moved by -0.00403 0.01445 0.00001
C1 0.00909 -0.00468 -0.00725
F1 0.00203 -0.00038 -0.00070
F2 -0.01054 0.00226 0.00103
F3 -0.00060 0.00060 -0.00010
F4 -0.00103 0.00042 0.00072
F5 0.00133 0.00016 -0.00196
F6 -0.00952 0.01242 -0.01279
F7 -0.00190 -0.00522 -0.00117
F8 -0.00310 0.00029 0.00207
F9 -0.00303 -0.00116 0.00056
F10 -0.00148 -0.00002 -0.00826
F11 -0.00729 0.00075 -0.00342
F12 -0.00135 -0.00305 -0.00057
F13 -0.00027 -0.00384 0.00881
F14 0.00209 -0.00708 -0.00075
F15 -0.00288 0.00124 0.00106
F16 -0.00184 0.00137 -0.00072
F17 0.00092 0.00071 -0.00155
F18 -0.00213 0.00167 -0.00269
F19 -0.00784 0.01283 0.00113
F20 -0.00125 0.00168 0.00027
F21 -0.00015 0.00037 0.00019
F22 0.00098 0.01032 -0.00653
F23 0.00104 -0.00129 0.00135
F24 0.00263 0.00010 -0.00141
F25 0.00080 0.00091 0.00004
F26 0.00092 0.00109 -0.00198
F27 0.00019 0.00212 0.00249
F28 0.00249 0.00077 -0.00116
F29 0.00130 0.00368 0.00716
F30 0.00404 0.00985 -0.00589
F31 0.00128 -0.00161 0.00092
F32 -0.00066 0.00131 0.00073
F33 -0.00117 -0.00177 0.00256
F34 0.11706 -0.20202 0.13141
F35 0.01490 0.00119 -0.00196
F36 -0.00506 0.00034 0.00051
Na1 -0.00056 0.00494 -0.00439
Na2 -0.00086 -0.00017 0.00160
Na3 -0.00172 0.00134 -0.00234
Na4 -0.00166 0.00451 -0.00028
Si1 -0.00625 -0.00905 0.00093
Mn1 -0.09869 0.17193 -0.10465
Se1 0.00592 0.00088 0.00252
Pt1 0.00082 0.00180 -0.00064
Pt2 0.00046 0.00173 0.00468
Pb1 0.00061 -0.00071 -0.00269
Pb2 0.00257 -0.00507 -0.00305
Pb3 0.00259 -0.00651 0.00347
Pb4 -0.00336 -0.00215 0.00266

F34 moved by 0.00403 -0.01445 -0.00001
C1 -0.00142 0.00200 0.00995
F1 0.00283 0.00074 0.00131
F2 -0.00742 -0.00247 -0.00071
F3 0.00000 -0.00003 -0.00088
F4 -0.00076 -0.00207 0.00203
F5 -0.00083 -0.00049 0.00135
F6 0.00911 -0.01352 0.01253
F7 0.00740 0.00613 0.00145
F8 0.00103 -0.00100 -0.00274
F9 -0.00195 -0.00002 0.00073
F10 -0.00296 -0.00649 -0.00973
F11 0.00808 -0.00063 0.00396
F12 -0.00050 -0.00258 0.00173
F13 -0.00268 -0.01359 0.00746
F14 -0.00314 0.00746 0.00150
F15 0.00159 -0.00029 -0.00178
F16 -0.00012 0.00135 0.00069
F17 -0.00065 0.00007 -0.00043
F18 -0.00139 0.00129 0.00005
F19 0.00868 -0.01648 -0.00484
F20 -0.00012 0.00228 -0.00016
F21 -0.00222 -0.00258 0.00025
F22 0.00166 0.00718 -0.00729
F23 0.00073 -0.00129 0.00035
F24 0.00336 -0.00089 0.00136
F25 0.00097 0.00103 -0.00041
F26 0.00133 0.00463 0.00130
F27 -0.00109 0.00062 -0.00107
F28 -0.00033 0.00152 0.00147
F29 0.00234 -0.00051 0.00524
F30 -0.00302 -0.01212 0.00292
F31 0.00276 0.00319 -0.00020
F32 -0.00028 0.00003 0.00231
F33 -0.00233 -0.00120 0.00081
F34 -0.11024 0.19354 -0.12250
F35 0.01094 -0.00171 -0.00180
F36 0.00228 -0.00234 -0.00612
Na1 -0.00049 -0.00692 0.00477
Na2 -0.00025 -0.00030 -0.00188
Na3 0.00130 -0.00215 0.00224
Na4 -0.00630 0.00193 0.00180
Si1 -0.00537 0.01035 0.00495
Mn1 0.08884 -0.16535 0.09648
Se1 -0.00315 -0.00178 -0.00161
Pt1 -0.00116 -0.00270 0.00009
Pt2 -0.00265 0.00187 -0.00100
Pb1 -0.00174 -0.00141 0.00018
Pb2 0.00662 0.00835 0.00199
Pb3 0.00301 0.00765 -0.00604
Pb4 -0.00045 -0.00048 -0.00202

F34 moved by -0.00372 -0.00651 0.01299
C1 0.00298 -0.00474 0.00604
F1 0.00255 0.00041 0.00175
F2 -0.00791 -0.00157 -0.00093
F3 -0.00012 0.00018 0.00016
F4 -0.00087 -0.00248 0.00203
F5 -0.00087 -0.00080 0.00148
F6 0.01019 -0.01351 0.00611
F7 0.00486 0.00579 -0.00399
F8 -0.00016 0.00044 -0.00243
F9 -0.00148 0.00088 0.00118
F10 -0.00281 -0.00613 -0.01023
F11 0.00609 -0.00085 0.00236
F12 -0.00062 -0.00284 0.00174
F13 -0.00189 -0.01097 0.00698
F14 0.00510 -0.00488 0.01866
F15 -0.00045 0.00101 -0.00082
F16 0.00032 0.00111 0.00102
F17 -0.00058 0.00007 0.00016
F18 -0.00125 0.00122 0.00013
F19 -0.00006 0.00067 -0.00951
F20 -0.00045 0.00195 -0.00095
F21 -0.00221 -0.00215 0.00029
F22 0.00147 0.00780 -0.00759
F23 0.00071 -0.00107 0.00055
F24 0.00357 -0.00125 0.00158
F25 0.00085 0.00112 0.00015
F26 0.00199 0.00533 0.00417
F27 -0.00100 0.00147 -0.00025
F28 -0.00389 0.00036 0.00283
F29 0.00240 0.00009 0.00537
F30 -0.00124 -0.01454 0.00125
F31 0.00227 0.00285 -0.00025
F32 -0.00037 0.00022 0.00256
F33 -0.00171 -0.00020 0.00150
F34 -0.06670 0.15271 -0.15347
F35 0.01181 -0.00119 -0.00224
F36 -0.00443 0.00115 -0.00132
Na1 -0.00133 -0.01139 0.01165
Na2 -0.00033 -0.00009 -0.00282
Na3 -0.00055 -0.00249 0.00073
Na4 -0.00508 0.00271 0.00232
Si1 -0.00576 0.00692 0.00657
Mn1 0.05320 -0.12064 0.11770
Se1 0.00153 -0.00003 -0.00009
Pt1 -0.00271 -0.00463 -0.00253
Pt2 -0.00261 0.00260 -0.00178
Pb1 -0.00083 -0.00246 -0.00171
Pb2 0.00548 0.00547 0.00321
Pb3 0.00295 0.00627 -0.00617
Pb4 -0.00020 -0.00009 -0.00319

F34 moved by 0.00372 0.00651 -0.01299
C1 0.00480 0.00206 -0.00344
F1 0.00232 -0.00005 -0.00112
F2 -0.01004 0.00135 0.00125
F3 -0.00048 0.00039 -0.00111
F4 -0.00094 0.00081 0.00072
F5 0.00135 0.00048 -0.00207
F6 -0.01047 0.01216 -0.00600
F7 0.00074 -0.00480 0.00428
F8 -0.00198 -0.00110 0.00180
F9 -0.00348 -0.00204 0.00011
F10 -0.00163 -0.00040 -0.00779
F11 -0.00532 0.00095 -0.00187
F12 -0.00123 -0.00279 -0.00057
F13 -0.00103 -0.00640 0.00928
F14 -0.00659 0.00566 -0.01894
F15 -0.00086 -0.00006 0.00011
F16 -0.00229 0.00161 -0.00105
F17 0.00084 0.00071 -0.00212
F18 -0.00225 0.00173 -0.00276
F19 0.00143 -0.00510 0.00567
F20 -0.00093 0.00199 0.00103
F21 -0.00018 -0.00005 0.00016
F22 0.00118 0.00970 -0.00625
F23 0.00106 -0.00150 0.00114
F24 0.00243 0.00045 -0.00160
F25 0.00092 0.00081 -0.00052
F26 0.00028 0.00044 -0.00470
F27 0.00008 0.00127 0.00167
F28 0.00587 0.00189 -0.00244
F29 0.00125 0.00308 0.00704
F30 0.00211 0.01238 -0.00414
F31 0.00177 -0.00124 0.00096
F32 -0.00056 0.00112 0.00048
F33 -0.00180 -0.00275 0.00186
F34 0.07137 -0.15684 0.15710
F35 0.01403 0.00067 -0.00153
F36 0.00170 -0.00323 -0.00430
Na1 0.00037 0.00867 -0.01066
Na2 -0.00078 -0.00037 0.00253
Na3 0.00011 0.00169 -0.00087
Na4 -0.00290 0.00372 -0.00078
Si1 -0.00589 -0.00564 -0.00063
Mn1 -0.06117 0.12401 -0.12061
Se1 0.00136 -0.00083 0.00105
Pt1 0.00232 0.00363 0.00192
Pt2 0.00040 0.00102 0.00543
Pb1 -0.00030 0.00030 -0.00078
Pb2 0.00376 -0.00216 -0.00423
Pb3 0.00266 -0.00507 0.00351
Pb4 -0.00358 -0.00253 0.00376

F35 moved by 0.01500 0.00001 -0.00001
C1 0.00112 0.00024 -0.00110
F1 0.00253 -0.00084 -0.00179
F2 0.01207 -0.00532 0.00242
F3 -0.00012 0.00038 -0.00318
F4 -0.00141 -0.00328 -0.00014
F5 0.00065 -0.00115 -0.00021
F6 0.00184 -0.00183 0.00125
F7 0.00400 0.00194 0.00062
F8 -0.00054 -0.00114 0.00064
F9 -0.00302 -0.00078 0.00048
F10 0.03812 0.01171 0.01751
F11 0.00055 -0.00015 0.00000
F12 -0.00080 -0.00286 0.00040
F13 0.03088 0.01611 -0.01526
F14 -0.00078 0.00173 0.00188
F15 0.00005 -0.00010 0.00001
F16 -0.00071 0.00119 -0.00011
F17 0.00053 -0.00012 0.00012
F18 -0.00289 0.00191 -0.00164
F19 0.00621 0.00948 0.00092
F20 -0.00093 -0.00040 -0.00142
F21 0.00705 0.00055 0.01146
F22 0.02802 -0.02522 0.00830
F23 0.00120 0.00102 -0.00286
F24 0.00366 -0.00023 0.00107
F25 0.00123 0.00120 0.00008
F26 0.00119 0.00316 -0.00043
F27 0.00071 0.00158 0.00161
F28 -0.00048 0.00158 0.00024
F29 0.02431 -0.01976 -0.02651
F30 0.00043 0.00257 0.00073
F31 0.00195 -0.00081 0.00084
F32 0.00230 -0.00156 -0.00235
F33 -0.00426 0.00081 -0.00081
F34 -0.00076 0.00316 -0.00052
F35 -0.31176 0.01092 0.02436
F36 -0.00123 -0.00141 -0.00259
Na1 -0.00243 -0.00409 -0.00165
Na2 0.00001 -0.00014 -0.00041
Na3 0.00151 -0.00298 0.00180
Na4 -0.00338 0.00644 0.00129
Si1 0.15577 -0.00238 -0.00357
Mn1 -0.00301 -0.00850 -0.00496
Se1 0.00317 0.00304 0.00168
Pt1 0.00180 -0.00235 0.00415
Pt2 -0.00296 0.00261 0.00398
Pb1 -0.00494 0.00155 -0.00491
Pb2 0.01692 0.00267 -0.00992
Pb3 -0.00602 0.00180 -0.00032
Pb4 0.00250 -0.00212 -0.00121

F35 moved by -0.01500 -0.00001 0.00001
C1 0.00650 -0.00280 0.00381
F1 0.00233 0.00122 0.00246
F2 -0.03014 0.00513 -0.00217
F3 -0.00049 0.00017 0.00225
F4 -0.00036 0.00156 0.00287
F5 -0.00016 0.00081 -0.00039
F6 -0.00176 0.00004 -0.00092
F7 0.00150 -0.00072 -0.00048
F8 -0.00158 0.00047 -0.00130
F9 -0.00194 -0.00036 0.00081
F10 -0.04174 -0.01781 -0.03473
F11 0.00023 0.00026 0.00050
F12 -0.00104 -0.00276 0.00077
F13 -0.03332 -0.03289 0.03098
F14 -0.00047 -0.00102 -0.00127
F15 -0.00130 0.00103 -0.00075
F16 -0.00125 0.00154 0.00009
F17 -0.00025 0.00088 -0.00208
F18 -0.00060 0.00104 -0.00099
F19 -0.00504 -0.01402 -0.00501
F20 -0.00040 0.00429 0.00145
F21 -0.00956 -0.00284 -0.01126
F22 -0.02518 0.04214 -0.02189
F23 0.00057 -0.00363 0.00463
F24 0.00233 -0.00055 -0.00110
F25 0.00054 0.00074 -0.00046
F26 0.00107 0.00257 -0.00015
F27 -0.00161 0.00115 -0.00020
F28 0.00255 0.00068 0.00009
F29 -0.02069 0.02261 0.03849
F30 0.00032 -0.00524 -0.00359
F31 0.00210 0.00236 -0.00011
F32 -0.00324 0.00293 0.00544
F33 0.00081 -0.00376 0.00421
F34 -0.00039 -0.00085 0.00014
F35 0.31445 -0.00822 -0.02656
F36 -0.00156 -0.00069 -0.00302
Na1 0.00143 0.00274 0.00121
Na2 -0.00112 -0.00033 0.00013
Na3 -0.00190 0.00220 -0.00192
Na4 -0.00460 -0.00007 0.00025
Si1 -0.14324 0.00159 0.00742
Mn1 0.00072 0.00460 0.00675
Se1 -0.00041 -0.00378 -0.00070
Pt1 -0.00222 0.00140 -0.00484
Pt2 0.00077 0.00098 -0.00037
Pb1 0.00387 -0.00368 0.00240
Pb2 -0.01001 -0.00031 0.00973
Pb3 0.01166 -0.00048 -0.00235
Pb4 -0.00634 -0.00050 0.00171

F35 moved by -0.00403 0.01445 0.00001
C1 0.00665 -0.00353 0.00277
F1 0.00245 0.00081 0.00113
F2 -0.01104 -0.00252 0.00088
F3 -0.00019 0.00004 -0.00139
F4 -0.00154 0.00101 0.00363
F5 0.00023 0.00055 0.00018
F6 -0.00089 -0.00013 0.00000
F7 0.00320 0.00164 0.00005
F8 -0.00137 0.00004 -0.00078
F9 -0.00222 -0.00069 0.00039
F10 0.00492 -0.00990 -0.00523
F11 -0.00054 0.00031 0.00073
F12 -0.00115 -0.00283 0.00095
F13 0.01774 -0.00570 -0.00163
F14 -0.00067 0.00078 0.00046
F15 -0.00200 0.00121 -0.00060
F16 -0.00110 0.00149 -0.00008
F17 -0.00025 0.00108 -0.00204
F18 -0.00155 0.00177 -0.00116
F19 -0.00103 -0.00301 -0.00184
F20 -0.00275 0.00907 0.00561
F21 -0.00298 -0.00284 -0.00174
F22 -0.03521 0.03684 -0.02361
F23 0.00039 -0.00153 0.00115
F24 0.00305 -0.00035 0.00020
F25 0.00078 0.00064 -0.00050
F26 0.00114 0.00310 -0.00012
F27 -0.00116 0.00133 -0.00001
F28 0.00186 0.00169 0.00094
F29 -0.02269 0.01041 0.03404
F30 0.00177 -0.00132 -0.00195
F31 0.00213 0.00432 -0.00011
F32 -0.00054 0.00040 0.00157
F33 -0.00052 -0.00165 0.00097
F34 -0.00077 0.00201 -0.00052
F35 0.10442 -0.08832 -0.00919
F36 -0.00166 -0.00018 -0.00275
Na1 -0.00082 -0.00086 -0.00074
Na2 -0.00071 -0.00007 -0.00057
Na3 -0.00062 -0.00173 0.00138
Na4 -0.00388 -0.00032 -0.00002
Si1 -0.07244 0.04812 0.00561
Mn1 -0.00121 -0.00448 0.00136
Se1 0.00281 -0.00645 -0.00494
Pt1 -0.00055 -0.00086 0.00102
Pt2 -0.00059 0.00162 0.00095
Pb1 0.00130 -0.00358 0.00311
Pb2 0.01710 0.01155 -0.00432
Pb3 0.00626 0.00130 -0.00278
Pb4 -0.00365 -0.00045 -0.00048

F35 moved by 0.00403 -0.01445 -0.00001
C1 0.00110 0.00095 -0.00006
F1 0.00242 -0.00044 -0.00052
F2 -0.00694 0.00233 -0.00054
F3 -0.00041 0.00052 0.00045
F4 -0.00026 -0.00269 -0.00082
F5 0.00026 -0.00089 -0.00076
F6 0.00098 -0.00167 0.00035
F7 0.00234 -0.00039 0.00009
F8 -0.00077 -0.00072 0.00014
F9 -0.00274 -0.00047 0.00090
F10 -0.00972 0.00321 -0.01298
F11 0.00127 -0.00020 -0.00022
F12 -0.00069 -0.00280 0.00023
F13 -0.02069 -0.01195 0.01798
F14 -0.00059 -0.00006 0.00018
F15 0.00069 -0.00026 -0.00013
F16 -0.00086 0.00123 0.00006
F17 0.00053 -0.00032 0.00009
F18 -0.00196 0.00119 -0.00147
F19 0.00230 -0.00127 -0.00218
F20 0.00130 -0.00481 -0.00535
F21 0.00063 0.00059 0.00219
F22 0.03914 -0.02020 0.01040
F23 0.00137 -0.00103 0.00054
F24 0.00295 -0.00045 -0.00025
F25 0.00099 0.00131 0.00013
F26 0.00112 0.00264 -0.00048
F27 0.00023 0.00139 0.00141
F28 0.00025 0.00058 -0.00059
F29 0.02680 -0.00725 -0.02223
F30 -0.00106 -0.00133 -0.00088
F31 0.00192 -0.00270 0.00085
F32 -0.00041 0.00094 0.00144
F33 -0.00299 -0.00128 0.00243
F34 -0.00039 0.00032 0.00012
F35 -0.08200 0.08751 0.00575
F36 -0.00114 -0.00190 -0.00286
Na1 -0.00018 -0.00046 0.00031
Na2 -0.00040 -0.00040 0.00027
Na3 0.00018 0.00092 -0.00147
Na4 -0.00412 0.00672 0.00158
Si1 0.06275 -0.04596 0.00007
Mn1 -0.00106 0.00049 0.00032
Se1 0.00001 0.00559 0.00574
Pt1 0.00019 -0.00012 -0.00168
Pt2 -0.00160 0.00199 0.00274
Pb1 -0.00245 0.00141 -0.00563
Pb2 -0.00763 -0.00786 0.00324
Pb3 -0.00065 0.00002 0.00006
Pb4 -0.00015 -0.00214 0.00104

F35 moved by -0.00372 -0.00651 0.01299
C1 0.00234 0.00026 0.00295
F1 0.00218 0.00112 0.00204
F2 -0.02026 0.00402 -0.00498
F3 -0.00071 0.00000 0.00271
F4 -0.00135 0.00242 0.00261
F5 0.00034 0.00102 0.00026
F6 -0.00092 0.00000 -0.00095
F7 0.00203 -0.00065 -0.00047
F8 -0.00098 -0.00011 -0.00098
F9 -0.00268 -0.00107 0.00127
F10 0.00379 0.00296 -0.01414
F11 0.00047 0.00012 0.00003
F12 -0.00071 -0.00212 0.00104
F13 -0.04171 -0.03138 0.02468
F14 -0.00048 -0.00076 -0.00077
F15 0.00068 -0.00012 -0.00065
F16 -0.00101 0.00125 0.00033
F17 0.00067 -0.00114 0.00070
F18 -0.00123 0.00074 -0.00062
F19 -0.00142 -0.00925 -0.00428
F20 -0.00001 0.00122 -0.00219
F21 0.00230 0.00073 -0.00225
F22 0.02039 -0.00333 -0.00727
F23 0.00134 -0.00241 0.00268
F24 0.00273 0.00023 0.00031
F25 0.00104 0.00134 0.00020
F26 0.00072 0.00215 0.00024
F27 -0.00056 0.00111 0.00055
F28 0.00141 0.00102 0.00006
F29 -0.02327 0.02405 0.02647
F30 0.00046 -0.00334 -0.00298
F31 0.00200 0.00017 0.00013
F32 -0.00150 0.00198 0.00463
F33 -0.00161 -0.00291 0.00421
F34 -0.00049 -0.00005 -0.00034
F35 0.10771 0.03540 -0.07607
F36 -0.00119 -0.00180 -0.00322
Na1 -0.00002 -0.00037 0.00058
Na2 -0.00068 -0.00060 -0.00088
Na3 -0.00078 0.00278 -0.00232
Na4 -0.00406 0.00282 0.00230
Si1 -0.03215 -0.02155 0.04229
Mn1 -0.00046 0.00253 0.00560
Se1 0.00061 -0.00217 0.00267
Pt1 -0.00038 0.00201 -0.00532
Pt2 -0.00057 0.00058 -0.00104
Pb1 -0.00043 0.00055 -0.00465
Pb2 -0.01387 -0.00619 0.01192
Pb3 0.00690 -0.00083 -0.00330
Pb4 -0.00474 -0.00261 -0.00385

F35 moved by 0.00372 0.00651 -0.01299
C1 0.00535 -0.00283 -0.00027
F1 0.00269 -0.00075 -0.00140
F2 0.00211 -0.00421 0.00530
F3 0.00010 0.00055 -0.00365
F4 -0.00045 -0.00404 0.00018
F5 0.00015 -0.00136 -0.00086
F6 0.00100 -0.00180 0.00130
F7 0.00349 0.00190 0.00061
F8 -0.00114 -0.00058 0.00035
F9 -0.00228 -0.00008 0.00002
F10 -0.00866 -0.00961 -0.00415
F11 0.00028 -0.00001 0.00047
F12 -0.00113 -0.00351 0.00013
F13 0.04003 0.01472 -0.00876
F14 -0.00078 0.00148 0.00140
F15 -0.00197 0.00106 -0.00008
F16 -0.00095 0.00148 -0.00036
F17 -0.00041 0.00193 -0.00268
F18 -0.00226 0.00221 -0.00202
F19 0.00264 0.00487 0.00024
F20 -0.00135 0.00269 0.00227
F21 -0.00464 -0.00296 0.00267
F22 -0.01774 0.02100 -0.00679
F23 0.00041 -0.00017 -0.00098
F24 0.00326 -0.00102 -0.00037
F25 0.00073 0.00060 -0.00058
F26 0.00153 0.00359 -0.00083
F27 -0.00035 0.00162 0.00086
F28 0.00069 0.00124 0.00027
F29 0.02719 -0.02135 -0.01413
F30 0.00027 0.00067 0.00013
F31 0.00205 0.00143 0.00058
F32 0.00054 -0.00062 -0.00158
F33 -0.00190 -0.00005 -0.00080
F34 -0.00067 0.00237 -0.00004
F35 -0.08321 -0.03563 0.07294
F36 -0.00160 -0.00028 -0.00239
Na1 -0.00097 -0.00094 -0.00102
Na2 -0.00043 0.00013 0.00059
Na3 0.00037 -0.00360 0.00223
Na4 -0.00394 0.00355 -0.00077
Si1 0.02183 0.02255 -0.03618
Mn1 -0.00180 -0.00649 -0.00388
Se1 0.00218 0.00131 -0.00173
Pt1 0.00001 -0.00297 0.00464
Pt2 -0.00161 0.00302 0.00470
Pb1 -0.00067 -0.00273 0.00221
Pb2 0.02221 0.00927 -0.01285
Pb3 -0.00129 0.00215 0.00060
Pb4 0.00095 0.00003 0.00442

F36 moved by 0.01500 0.00001 -0.00001
C1 0.11318 -0.00685 0.00143
F1 0.00262 0.00348 -0.00200
F2 -0.00873 0.00001 0.00007
F3 0.00034 0.00020 -0.00087
F4 -0.00093 -0.00111 0.00163
F5 -0.00032 -0.00013 -0.00009
F6 0.00026 -0.00097 0.00014
F7 0.00500 0.00167 0.00039
F8 -0.02015 0.02347 -0.00788
F9 -0.00223 -0.00047 0.00094
F10 -0.00205 -0.00323 -0.00907
F11 -0.00024 -0.00007 0.00011
F12 -0.00075 -0.00259 0.00069
F13 -0.00071 -0.00858 0.00808
F14 0.00365 -0.00165 0.00069
F15 0.02389 -0.07580 -0.03224
F16 -0.00076 0.00169 -0.00029
F17 -0.00077 0.00047 -0.00126
F18 -0.00163 0.00153 -0.00107
F19 0.00083 -0.00247 -0.00235
F20 -0.00033 0.00172 0.00215
F21 -0.00204 -0.00145 0.00056
F22 0.00146 0.00880 -0.00692
F23 0.00098 -0.00134 0.00071
F24 0.00288 -0.00043 -0.00015
F25 0.00034 0.00087 -0.00044
F26 0.00124 0.00301 -0.00040
F27 0.00424 0.05523 0.03711
F28 0.00126 0.00124 0.00034
F29 0.00212 0.00165 0.00619
F30 0.00018 -0.00119 -0.00136
F31 0.00213 0.00104 0.00071
F32 -0.00042 0.00058 0.00115
F33 -0.00183 -0.00135 0.00155
F34 0.00485 -0.00107 -0.00321
F35 0.01309 -0.00049 -0.00171
F36 -0.12967 0.00317 0.00209
Na1 -0.00067 -0.00078 0.00024
Na2 -0.00075 0.00002 -0.00053
Na3 -0.00333 -0.00087 0.00021
Na4 -0.00306 0.00393 0.00118
Si1 -0.00696 0.00053 0.00305
Mn1 -0.00315 -0.00024 0.00141
Se1 0.00219 -0.00063 -0.00143
Pt1 -0.00088 -0.00070 -0.00013
Pt2 -0.00098 0.00153 0.00332
Pb1 -0.00020 -0.00126 -0.00156
Pb2 0.00528 0.00127 -0.00041
Pb3 0.00304 -0.00120 -0.00163
Pb4 -0.00164 -0.00038 0.00086

F36 moved by -0.01500 -0.00001 0.00001
C1 -0.10571 0.00696 0.00198
F1 0.00226 -0.00307 0.00254
F2 -0.00921 -0.00021 0.00025
F3 -0.00094 0.00036 -0.00007
F4 -0.00087 -0.00058 0.00112
F5 0.00079 -0.00020 -0.00049
F6 -0.00017 -0.00081 0.00020
F7 0.00057 -0.00041 -0.00024
F8 0.01842 -0.02331 0.00696
F9 -0.00273 -0.00068 0.00036
F10 -0.00238 -0.00329 -0.00894
F11 0.00098 0.00016 0.00039
F12 -0.00109 -0.00303 0.00048
F13 -0.00221 -0.00882 0.00821
F14 -0.00512 0.00244 -0.00011
F15 -0.02502 0.07514 0.03073
F16 -0.00120 0.00104 0.00026
F17 0.00103 0.00032 -0.00069
F18 -0.00187 0.00143 -0.00155
F19 0.00043 -0.00180 -0.00166
F20 -0.00101 0.00220 -0.00200
F21 -0.00034 -0.00075 -0.00009
F22 0.00119 0.00873 -0.00692
F23 0.00078 -0.00122 0.00098
F24 0.00311 -0.00036 0.00011
F25 0.00143 0.00106 0.00007
F26 0.00102 0.00274 -0.00019
F27 -0.00470 -0.05293 -0.03617
F28 0.00083 0.00104 0.00001
F29 0.00154 0.00152 0.00621
F30 0.00050 -0.00142 -0.00146
F31 0.00194 0.00054 0.00004
F32 -0.00051 0.00076 0.00186
F33 -0.00169 -0.00157 0.00185
F34 -0.00623 0.00347 0.00297
F35 0.01275 -0.00003 -0.00205
F36 0.12656 -0.00692 -0.00704
Na1 -0.00035 -0.00056 -0.00068
Na2 -0.00036 -0.00049 0.00024
Na3 0.00293 0.00008 -0.00030
Na4 -0.00503 0.00247 0.00037
Si1 -0.00472 0.00074 0.00287
Mn1 0.00088 -0.00380 0.00028
Se1 0.00062 -0.00018 0.00231
Pt1 0.00051 -0.00027 -0.00055
Pt2 -0.00124 0.00210 0.00041
Pb1 -0.00094 -0.00090 -0.00096
Pb2 0.00398 0.00197 -0.00055
Pb3 0.00255 0.00246 -0.00109
Pb4 -0.00213 -0.00225 -0.00029

F36 moved by -0.00403 0.01445 0.00001
C1 -0.02616 0.34051 0.05673
F1 0.00673 0.00884 -0.00980
F2 -0.00740 0.00168 -0.00029
F3 -0.00078 0.00054 0.00126
F4 -0.00076 -0.00176 0.00125
F5 -0.00018 0.00125 0.00015
F6 -0.00083 0.00210 -0.00142
F7 0.00406 0.00044 0.00007
F8 0.01914 0.09601 -0.03806
F9 -0.00230 -0.00077 0.00092
F10 -0.00207 -0.00323 -0.00992
F11 0.00049 -0.00126 0.00030
F12 -0.00028 -0.00175 0.00077
F13 -0.00111 -0.00803 0.00744
F14 -0.00549 0.00095 -0.00066
F15 -0.06281 0.07926 0.04281
F16 -0.00092 0.00075 -0.00023
F17 -0.00021 0.00172 0.00111
F18 -0.00167 0.00152 -0.00068
F19 0.00043 -0.00009 -0.00033
F20 -0.00079 0.00111 -0.00064
F21 -0.00135 0.00272 0.00089
F22 0.00163 0.01029 -0.00702
F23 0.00111 -0.00134 0.00095
F24 0.00271 0.00041 -0.00003
F25 0.00095 -0.00042 -0.00107
F26 0.00111 0.00310 0.00018
F27 0.03480 0.03848 0.04244
F28 0.00113 0.00100 0.00038
F29 0.00232 0.00308 0.00648
F30 -0.00115 0.00236 -0.00027
F31 0.00300 0.00000 0.00311
F32 0.00003 -0.00021 -0.00126
F33 -0.00237 -0.00073 0.00286
F34 -0.00603 0.00198 0.00206
F35 0.01253 0.00057 -0.00248
F36 0.03826 -0.55821 -0.10073
Na1 -0.00069 0.00051 0.00001
Na2 -0.00021 -0.00019 0.00088
Na3 0.00204 0.00312 0.00034
Na4 -0.00692 -0.00279 -0.00106
Si1 -0.00720 -0.00275 0.00461
Mn1 0.00423 -0.00839 -0.00023
Se1 0.00030 0.00321 -0.00122
Pt1 -0.00028 -0.00040 -0.00335
Pt2 -0.00306 0.00310 0.00923
Pb1 -0.00089 -0.00083 -0.00462
Pb2 0.00556 -0.00525 0.00209
Pb3 0.00100 -0.00573 -0.00290
Pb4 0.00026 -0.00659 -0.00112

F36 moved by 0.00403 -0.01445 -0.00001
C1 0.03257 -0.38824 -0.06543
F1 -0.00170 -0.00826 0.01017
F2 -0.01057 -0.00191 0.00061
F3 0.00019 0.00002 -0.00222
F4 -0.00103 0.00010 0.00149
F5 0.00066 -0.00160 -0.00075
F6 0.00093 -0.00392 0.00178
F7 0.00142 0.00078 0.00007
F8 -0.02239 -0.10043 0.03909
F9 -0.00266 -0.00038 0.00038
F10 -0.00237 -0.00328 -0.00808
F11 0.00025 0.00138 0.00016
F12 -0.00156 -0.00389 0.00039
F13 -0.00182 -0.00937 0.00885
F14 0.00415 -0.00024 0.00128
F15 0.06426 -0.08144 -0.04562
F16 -0.00104 0.00197 0.00021
F17 0.00047 -0.00095 -0.00308
F18 -0.00183 0.00144 -0.00196
F19 0.00083 -0.00422 -0.00370
F20 -0.00058 0.00283 0.00067
F21 -0.00103 -0.00495 -0.00044
F22 0.00103 0.00722 -0.00681
F23 0.00065 -0.00122 0.00073
F24 0.00328 -0.00121 -0.00001
F25 0.00082 0.00236 0.00073
F26 0.00115 0.00264 -0.00079
F27 -0.03660 -0.03585 -0.04188
F28 0.00094 0.00127 -0.00005
F29 0.00134 0.00007 0.00592
F30 0.00180 -0.00496 -0.00254
F31 0.00105 0.00157 -0.00239
F32 -0.00096 0.00155 0.00429
F33 -0.00113 -0.00220 0.00053
F34 0.00487 0.00030 -0.00243
F35 0.01331 -0.00109 -0.00127
F36 -0.04049 0.60800 0.10791
Na1 -0.00032 -0.00188 -0.00045
Na2 -0.00089 -0.00028 -0.00117
Na3 -0.00245 -0.00397 -0.00044
Na4 -0.00106 0.00931 0.00264
Si1 -0.00444 0.00405 0.00128
Mn1 -0.00644 0.00447 0.00189
Se1 0.00255 -0.00404 0.00223
Pt1 -0.00010 -0.00057 0.00271
Pt2 0.00087 0.00056 -0.00557
Pb1 -0.00025 -0.00132 0.00214
Pb2 0.00367 0.00861 -0.00311
Pb3 0.00460 0.00707 0.00021
Pb4 -0.00403 0.00401 0.00173

F36 moved by -0.00372 -0.00651 0.01299
C1 -0.02201 -0.10875 0.07896
F1 -0.00055 -0.00816 0.00598
F2 -0.01035 -0.00126 0.00014
F3 -0.00042 0.00037 -0.00032
F4 -0.00084 -0.00092 0.00177
F5 0.00044 -0.00045 -0.00029
F6 -0.00011 -0.00112 -0.00002
F7 0.00182 0.00037 -0.00034
F8 -0.00936 -0.10793 0.01520
F9 -0.00236 -0.00040 0.00081
F10 -0.00244 -0.00341 -0.00870
F11 0.00147 0.00042 0.00204
F12 -0.00144 -0.00358 0.00075
F13 -0.00197 -0.00868 0.00779
F14 0.00113 -0.00018 -0.00022
F15 -0.00586 0.02958 -0.01138
F16 -0.00106 0.00123 0.00028
F17 0.00032 0.00044 -0.00093
F18 -0.00179 0.00164 -0.00135
F19 0.00049 -0.00276 -0.00245
F20 0.00016 0.00207 0.00147
F21 -0.00056 -0.00228 -0.00115
F22 0.00116 0.00810 -0.00669
F23 0.00070 -0.00131 0.00108
F24 0.00325 -0.00079 0.00024
F25 0.00060 0.00107 0.00202
F26 0.00117 0.00303 -0.00021
F27 0.00999 0.02461 -0.00873
F28 0.00167 0.00129 0.00036
F29 0.00154 0.00101 0.00566
F30 0.00075 -0.00242 -0.00183
F31 0.00205 0.00169 -0.00002
F32 -0.00080 0.00090 0.00308
F33 -0.00146 -0.00196 0.00195
F34 -0.00465 0.00339 0.00106
F35 0.01322 -0.00045 -0.00198
F36 0.03218 0.16774 -0.08236
Na1 0.00003 -0.00098 -0.00113
Na2 -0.00080 -0.00001 -0.00065
Na3 0.00050 -0.00095 0.00019
Na4 -0.00351 0.00442 0.00116
Si1 -0.00426 0.00182 0.00314
Mn1 -0.00139 -0.00152 0.00329
Se1 -0.00053 -0.00196 -0.00138
Pt1 -0.00014 -0.00082 -0.00076
Pt2 0.00036 0.00307 -0.00227
Pb1 -0.00076 -0.00174 -0.00212
Pb2 0.00354 0.00560 -0.00188
Pb3 0.00342 0.00147 0.00005
Pb4 -0.00263 -0.00063 0.00059

F36 moved by 0.00372 0.00651 -0.01299
C1 0.02998 0.10636 -0.07749
F1 0.00558 0.00898 -0.00564
F2 -0.00761 0.00104 0.00017
F3 -0.00019 0.00019 -0.00061
F4 -0.00095 -0.00075 0.00098
F5 0.00004 0.00011 -0.00029
F6 0.00020 -0.00067 0.00036
F7 0.00372 0.00087 0.00049
F8 0.00700 0.10364 -0.01547
F9 -0.00260 -0.00076 0.00049
F10 -0.00199 -0.00310 -0.00931
F11 -0.00073 -0.00033 -0.00151
F12 -0.00039 -0.00204 0.00042
F13 -0.00096 -0.00872 0.00848
F14 -0.00241 0.00089 0.00087
F15 0.00404 -0.02798 0.01119
F16 -0.00089 0.00149 -0.00031
F17 -0.00007 0.00036 -0.00101
F18 -0.00171 0.00132 -0.00127
F19 0.00077 -0.00153 -0.00157
F20 -0.00151 0.00186 -0.00136
F21 -0.00181 0.00008 0.00159
F22 0.00149 0.00941 -0.00714
F23 0.00106 -0.00126 0.00061
F24 0.00274 0.00000 -0.00028
F25 0.00118 0.00086 -0.00249
F26 0.00109 0.00271 -0.00039
F27 -0.01060 -0.02118 0.01077
F28 0.00042 0.00098 -0.00002
F29 0.00211 0.00216 0.00674
F30 -0.00007 -0.00019 -0.00098
F31 0.00200 -0.00011 0.00076
F32 -0.00013 0.00043 -0.00006
F33 -0.00204 -0.00097 0.00145
F34 0.00338 -0.00102 -0.00140
F35 0.01262 -0.00007 -0.00178
F36 -0.03469 -0.16796 0.07654
Na1 -0.00105 -0.00037 0.00070
Na2 -0.00030 -0.00046 0.00035
Na3 -0.00089 0.00017 -0.00028
Na4 -0.00457 0.00190 0.00035
Si1 -0.00739 -0.00055 0.00278
Mn1 -0.00084 -0.00247 -0.00164
Se1 0.00335 0.00112 0.00230
Pt1 -0.00023 -0.00015 0.00008
Pt2 -0.00260 0.00053 0.00602
Pb1 -0.00038 -0.00039 -0.00040
Pb2 0.00569 -0.00230 0.00089
Pb3 0.00217 -0.00021 -0.00275
Pb4 -0.00113 -0.00203 -0.00001

Na1 moved by 0.01500 0.00001 -0.00001
C1 0.00531 -0.00003 -0.00313
F1 0.00295 -0.00041 -0.00097
F2 -0.00685 -0.00055 -0.00065
F3 -0.00018 0.00033 -0.00097
F4 -0.00352 -0.00027 0.00123
F5 -0.00030 0.00005 0.00042
F6 0.00014 -0.00097 0.00015
F7 0.00296 0.00147 -0.00051
F8 -0.00168 -0.00138 0.00155
F9 -0.00282 -0.00095 0.00066
F10 0.00283 0.00278 -0.00898
F11 0.01211 0.00231 -0.00722
F12 -0.00138 -0.00217 -0.00111
F13 -0.00116 -0.00954 0.00618
F14 -0.00045 0.00038 0.00018
F15 -0.00184 0.00050 0.00044
F16 -0.00027 0.00101 0.00001
F17 0.00002 0.00074 -0.00048
F18 -0.00210 0.00121 -0.00147
F19 0.00098 -0.00165 -0.00226
F20 -0.00563 0.00239 0.00097
F21 -0.00155 -0.00092 0.00052
F22 0.00125 0.00696 -0.00711
F23 0.00100 -0.00115 0.00085
F24 0.00643 -0.00001 -0.00120
F25 0.00158 0.00175 0.00002
F26 0.00260 0.00229 -0.00101
F27 -0.00001 0.00138 0.00173
F28 0.00741 -0.00692 -0.00523
F29 0.00196 0.00093 0.00564
F30 0.00072 -0.00091 -0.00128
F31 0.00004 0.00079 0.00014
F32 -0.00017 0.00311 -0.00099
F33 -0.00178 -0.00178 0.00147
F34 0.00071 0.00146 -0.00061
F35 0.01098 -0.00113 -0.00232
F36 -0.00156 -0.00128 -0.00234
Na1 -0.06373 -0.00712 0.00783
Na2 0.00014 0.00026 -0.00086
Na3 0.00010 -0.00063 0.00093
Na4 -0.00350 0.00361 0.00096
Si1 -0.00618 0.00733 0.00924
Mn1 -0.00284 -0.00348 0.00213
Se1 0.04678 0.00142 0.00505
Pt1 0.00014 0.00124 0.00092
Pt2 -0.00563 0.00035 0.00744
Pb1 -0.00050 -0.00199 -0.00225
Pb2 0.00596 0.00036 -0.00167
Pb3 0.00346 0.00074 -0.00059
Pb4 -0.00302 -0.00207 -0.00143

Na1 moved by -0.01500 -0.00001 0.00001
C1 0.00238 -0.00251 0.00577
F1 0.00193 0.00077 0.00159
F2 -0.01110 0.00032 0.00097
F3 -0.00041 0.00023 0.00002
F4 0.00173 -0.00141 0.00151
F5 0.00078 -0.00040 -0.00102
F6 -0.00006 -0.00081 0.00020
F7 0.00255 -0.00024 0.00067
F8 -0.00045 0.00068 -0.00217
F9 -0.00213 -0.00019 0.00063
F10 -0.00730 -0.00960 -0.00914
F11 -0.00892 -0.00178 0.00758
F12 -0.00046 -0.00345 0.00225
F13 -0.00178 -0.00787 0.01010
F14 -0.00081 0.00034 0.00046
F15 0.00055 0.00044 -0.00115
F16 -0.00167 0.00171 -0.00003
F17 0.00024 0.00003 -0.00149
F18 -0.00140 0.00174 -0.00117
F19 0.00027 -0.00263 -0.00175
F20 0.00430 0.00154 -0.00088
F21 -0.00082 -0.00131 -0.00006
F22 0.00140 0.01053 -0.00672
F23 0.00076 -0.00142 0.00084
F24 -0.00041 -0.00078 0.00118
F25 0.00020 0.00019 -0.00040
F26 -0.00032 0.00345 0.00040
F27 -0.00090 0.00134 -0.00031
F28 -0.00723 0.00993 0.00620
F29 0.00169 0.00222 0.00676
F30 0.00000 -0.00172 -0.00155
F31 0.00401 0.00076 0.00059
F32 -0.00072 -0.00177 0.00402
F33 -0.00172 -0.00114 0.00191
F34 -0.00190 0.00080 0.00031
F35 0.01484 0.00061 -0.00144
F36 -0.00123 -0.00081 -0.00326
Na1 0.06217 0.00497 -0.00882
Na2 -0.00124 -0.00074 0.00057
Na3 -0.00050 -0.00018 -0.00102
Na4 -0.00451 0.00281 0.00058
Si1 -0.00542 -0.00599 -0.00330
Mn1 0.00064 -0.00056 -0.00041
Se1 -0.04398 -0.00213 -0.00405
Pt1 -0.00056 -0.00223 -0.00156
Pt2 0.00335 0.00326 -0.00379
Pb1 -0.00063 -0.00014 -0.00022
Pb2 0.00326 0.00292 0.00067
Pb3 0.00213 0.00058 -0.00209
Pb4 -0.00073 -0.00053 0.00199

Na1 moved by -0.00403 0.01445 0.00001
C1 0.00334 -0.00464 0.00383
F1 0.00163 0.00124 0.00343
F2 -0.00742 -0.00231 -0.00233
F3 -0.00015 0.00024 -0.00162
F4 -0.00068 0.00216 0.00107
F5 0.00056 0.00002 -0.00038
F6 0.00187 -0.00380 0.00210
F7 0.00390 0.00054 0.00109
F8 -0.00067 0.00106 -0.00180
F9 -0.00480 -0.00408 0.00026
F10 0.00293 0.00858 -0.00876
F11 0.00127 0.00079 0.00220
F12 -0.00028 -0.00158 0.00099
F13 -0.00238 -0.00765 0.00485
F14 -0.00078 0.00070 0.00219
F15 -0.00012 0.00079 -0.00084
F16 0.00067 0.00027 0.00095
F17 0.00042 0.00004 -0.00151
F18 -0.00219 0.00141 -0.00163
F19 0.00092 -0.00475 -0.00218
F20 0.00042 0.00284 0.00108
F21 -0.00083 -0.00164 -0.00069
F22 0.00096 0.00522 -0.00676
F23 0.00180 -0.00248 0.00105
F24 0.00383 0.00240 -0.00066
F25 0.00049 -0.00030 -0.00025
F26 -0.00046 0.00295 -0.00088
F27 -0.00071 0.00161 0.00010
F28 -0.00673 0.00757 0.00436
F29 0.00147 0.00077 0.00488
F30 -0.00073 -0.00345 -0.00152
F31 0.00250 0.00065 -0.00005
F32 0.00175 -0.00222 0.00625
F33 -0.00172 -0.00296 0.00210
F34 0.00129 0.00788 -0.00765
F35 0.01014 -0.00115 -0.00295
F36 -0.00146 0.00018 -0.00271
Na1 0.01127 -0.04015 0.00292
Na2 -0.00010 0.00009 -0.00095
Na3 -0.00055 -0.00107 -0.00033
Na4 -0.00423 0.00398 0.00015
Si1 -0.00060 0.01044 0.01481
Mn1 -0.00490 0.00719 -0.00744
Se1 -0.01284 -0.00668 -0.00149
Pt1 0.00403 0.00752 0.00168
Pt2 -0.00360 0.00314 -0.01045
Pb1 -0.00120 0.00369 -0.00107
Pb2 0.00275 0.00737 0.00054
Pb3 0.00196 0.00128 0.00001
Pb4 -0.00217 -0.00383 0.00397

Na1 moved by 0.00403 -0.01445 -0.00001
C1 0.00435 0.00209 -0.00112
F1 0.00326 -0.00089 -0.00284
F2 -0.01053 0.00210 0.00267
F3 -0.00045 0.00033 0.00066
F4 -0.00111 -0.00387 0.00169
F5 -0.00007 -0.00036 -0.00019
F6 -0.00179 0.00201 -0.00175
F7 0.00163 0.00071 -0.00094
F8 -0.00145 -0.00175 0.00116
F9 -0.00017 0.00291 0.00102
F10 -0.00797 -0.01605 -0.00961
F11 -0.00061 -0.00066 -0.00167
F12 -0.00156 -0.00407 0.00019
F13 -0.00054 -0.00979 0.01144
F14 -0.00048 0.00003 -0.00155
F15 -0.00117 0.00014 0.00011
F16 -0.00261 0.00245 -0.00097
F17 -0.00015 0.00074 -0.00047
F18 -0.00133 0.00156 -0.00101
F19 0.00035 0.00046 -0.00182
F20 -0.00178 0.00110 -0.00099
F21 -0.00154 -0.00059 0.00116
F22 0.00170 0.01228 -0.00707
F23 -0.00005 -0.00008 0.00063
F24 0.00216 -0.00321 0.00071
F25 0.00128 0.00223 -0.00013
F26 0.00276 0.00312 0.00050
F27 -0.00021 0.00111 0.00131
F28 0.00818 -0.00525 -0.00383
F29 0.00218 0.00239 0.00753
F30 0.00145 0.00082 -0.00130
F31 0.00157 0.00098 0.00077
F32 -0.00268 0.00352 -0.00327
F33 -0.00179 0.00003 0.00128
F34 -0.00243 -0.00504 0.00655
F35 0.01569 0.00061 -0.00081
F36 -0.00134 -0.00228 -0.00290
Na1 -0.01088 0.03894 -0.00282
Na2 -0.00100 -0.00055 0.00065
Na3 0.00013 0.00025 0.00026
Na4 -0.00378 0.00242 0.00139
Si1 -0.01112 -0.00912 -0.00893
Mn1 0.00266 -0.01120 0.00904
Se1 0.01554 0.00583 0.00240
Pt1 -0.00437 -0.00846 -0.00228
Pt2 0.00135 0.00055 0.01423
Pb1 0.00004 -0.00586 -0.00140
Pb2 0.00652 -0.00406 -0.00156
Pb3 0.00364 0.00003 -0.00272
Pb4 -0.00162 0.00120 -0.00340

Na1 moved by -0.00372 -0.00651 0.01299
C1 0.00085 -0.00169 0.00778
F1 0.00257 0.00000 -0.00243
F2 -0.00979 -0.00043 0.00084
F3 -0.00073 -0.00017 -0.00030
F4 0.00014 -0.00289 0.00245
F5 0.00165 -0.00092 -0.00138
F6 -0.00267 0.00347 -0.00328
F7 0.00101 0.00097 -0.00082
F8 0.00006 0.00054 -0.00267
F9 -0.00281 -0.00049 0.00054
F10 -0.00499 -0.00821 -0.00669
F11 -0.00331 -0.00092 0.00359
F12 -0.00239 -0.00352 -0.00048
F13 -0.00250 -0.01204 0.00882
F14 -0.00056 0.00034 -0.00255
F15 0.00097 0.00024 -0.00162
F16 -0.00499 0.00392 -0.00208
F17 0.00100 -0.00033 -0.00090
F18 -0.00201 0.00168 -0.00143
F19 -0.00015 0.00019 -0.00032
F20 0.00034 0.00219 0.00195
F21 -0.00021 -0.00136 -0.00126
F22 0.00136 0.00968 -0.00639
F23 0.00058 -0.00089 0.00121
F24 -0.00263 -0.00347 0.00627
F25 0.00143 0.00294 -0.00030
F26 0.00031 0.00210 0.00176
F27 -0.00074 0.00115 -0.00071
F28 -0.00147 0.00387 0.00313
F29 0.00125 0.00086 0.00545
F30 0.00191 0.00122 -0.00151
F31 0.00277 0.00050 0.00185
F32 -0.00232 0.00241 0.00152
F33 -0.00161 -0.00094 0.00278
F34 -0.00437 -0.00600 0.01052
F35 0.01363 -0.00036 -0.00120
F36 -0.00092 -0.00119 -0.00365
Na1 0.02500 0.02349 -0.03784
Na2 -0.00164 -0.00106 0.00142
Na3 0.00080 -0.00032 0.00224
Na4 -0.00385 0.00234 0.00130
Si1 -0.00487 0.00288 -0.00309
Mn1 0.00546 -0.01551 0.01077
Se1 -0.01322 0.00167 -0.00611
Pt1 0.00100 -0.00066 -0.00217
Pt2 0.00846 -0.00657 0.01271
Pb1 -0.00073 -0.00317 -0.00328
Pb2 0.00431 -0.00031 -0.00252
Pb3 0.00284 0.00108 0.00180
Pb4 -0.00439 0.00350 0.00623

Na1 moved by 0.00372 0.00651 -0.01299
C1 0.00688 -0.00088 -0.00514
F1 0.00230 0.00037 0.00305
F2 -0.00816 0.00020 -0.00054
F3 0.00013 0.00073 -0.00065
F4 -0.00193 0.00118 0.00031
F5 -0.00116 0.00057 0.00079
F6 0.00277 -0.00528 0.00364
F7 0.00453 0.00027 0.00097
F8 -0.00220 -0.00122 0.00205
F9 -0.00214 -0.00064 0.00076
F10 0.00055 0.00167 -0.01143
F11 0.00425 0.00101 -0.00298
F12 0.00053 -0.00212 0.00166
F13 -0.00042 -0.00535 0.00744
F14 -0.00070 0.00038 0.00319
F15 -0.00228 0.00069 0.00090
F16 0.00300 -0.00118 0.00204
F17 -0.00073 0.00110 -0.00105
F18 -0.00150 0.00129 -0.00120
F19 0.00142 -0.00450 -0.00372
F20 -0.00170 0.00175 -0.00187
F21 -0.00215 -0.00087 0.00171
F22 0.00129 0.00780 -0.00745
F23 0.00118 -0.00167 0.00047
F24 0.00833 0.00221 -0.00520
F25 0.00034 -0.00099 -0.00006
F26 0.00196 0.00366 -0.00236
F27 -0.00017 0.00158 0.00213
F28 0.00346 -0.00152 -0.00286
F29 0.00240 0.00229 0.00694
F30 -0.00120 -0.00387 -0.00132
F31 0.00128 0.00112 -0.00113
F32 0.00138 -0.00109 0.00156
F33 -0.00190 -0.00198 0.00060
F34 0.00315 0.00969 -0.01230
F35 0.01219 -0.00017 -0.00257
F36 -0.00188 -0.00089 -0.00195
Na1 -0.02580 -0.02583 0.03763
Na2 0.00052 0.00059 -0.00172
Na3 -0.00122 -0.00050 -0.00233
Na4 -0.00416 0.00407 0.00025
Si1 -0.00676 -0.00152 0.00911
Mn1 -0.00775 0.01162 -0.00916
Se1 0.01602 -0.00249 0.00702
Pt1 -0.00139 -0.00037 0.00152
Pt2 -0.01055 0.01009 -0.00897
Pb1 -0.00041 0.00099 0.00077
Pb2 0.00493 0.00365 0.00155
Pb3 0.00275 0.00025 -0.00451
Pb4 0.00060 -0.00604 -0.00563

Na2 moved by 0.01500 0.00001 -0.00001
C1 0.00543 -0.00236 0.00296
F1 0.00048 0.00029 0.00089
F2 -0.00947 0.00012 0.00042
F3 -0.00038 -0.00032 -0.00058
F4 0.00224 0.00055 0.00678
F5 0.00304 -0.00031 -0.00007
F6 0.00047 -0.00053 0.00135
F7 0.00328 0.00083 0.00049
F8 -0.00116 -0.00001 -0.00086
F9 -0.00061 -0.00071 0.00047
F10 -0.00231 -0.00296 -0.00744
F11 -0.00014 0.00020 0.00002
F12 -0.00426 -0.00331 0.00066
F13 -0.00135 -0.00894 0.00857
F14 0.00134 0.00028 -0.00021
F15 -0.00132 0.00062 -0.00037
F16 -0.00182 0.00605 -0.00308
F17 0.00047 0.00045 -0.00098
F18 -0.00155 0.00162 -0.00126
F19 0.00058 -0.00228 -0.00190
F20 -0.00044 0.00252 -0.00105
F21 -0.00055 -0.00105 -0.00032
F22 0.00136 0.00903 -0.00663
F23 0.00046 -0.00199 0.00057
F24 -0.00600 0.00008 -0.00138
F25 -0.00474 0.00068 0.00029
F26 0.00115 0.00307 -0.00014
F27 -0.00103 0.00152 0.00005
F28 0.00312 0.00101 0.00058
F29 0.00167 0.00159 0.00616
F30 0.00094 -0.00140 -0.00188
F31 0.00245 0.00283 -0.00028
F32 -0.00198 0.00077 0.00178
F33 -0.00169 -0.00148 0.00165
F34 -0.00036 0.00091 0.00000
F35 0.01349 -0.00027 -0.00187
F36 -0.00159 -0.00075 -0.00300
Na1 0.00018 -0.00001 -0.00095
Na2 -0.01414 -0.00065 -0.00598
Na3 -0.00024 0.00150 -0.00194
Na4 -0.00357 0.00307 0.00086
Si1 -0.00612 0.00013 0.00121
Mn1 -0.00351 -0.00134 -0.00026
Se1 -0.00084 -0.00819 0.00386
Pt1 -0.00107 0.00064 0.00017
Pt2 0.02469 -0.00105 0.00484
Pb1 0.00017 -0.00380 -0.00289
Pb2 0.00472 0.00221 0.00104
Pb3 0.00199 -0.00195 -0.00208
Pb4 -0.00159 0.00294 0.00169

Na2 moved by -0.01500 -0.00001 0.00001
C1 0.00225 -0.00021 -0.00026
F1 0.00439 0.00006 -0.00029
F2 -0.00849 -0.00034 -0.00009
F3 -0.00023 0.00088 -0.00036
F4 -0.00402 -0.00211 -0.00419
F5 -0.00255 -0.00018 -0.00055
F6 -0.00039 -0.00127 -0.00101
F7 0.00223 0.00042 -0.00035
F8 -0.00096 -0.00067 0.00022
F9 -0.00439 -0.00034 0.00087
F10 -0.00212 -0.00355 -0.01056
F11 0.00087 -0.00009 0.00048
F12 0.00243 -0.00236 0.00051
F13 -0.00158 -0.00847 0.00772
F14 -0.00263 0.00049 0.00079
F15 0.00004 0.00032 -0.00036
F16 -0.00103 -0.00361 0.00328
F17 -0.00020 0.00034 -0.00098
F18 -0.00196 0.00134 -0.00137
F19 0.00068 -0.00198 -0.00210
F20 -0.00093 0.00143 0.00113
F21 -0.00181 -0.00117 0.00077
F22 0.00129 0.00848 -0.00721
F23 0.00129 -0.00056 0.00112
F24 0.01210 -0.00086 0.00132
F25 0.00648 0.00130 -0.00065
F26 0.00109 0.00264 -0.00046
F27 0.00012 0.00122 0.00136
F28 -0.00102 0.00127 -0.00024
F29 0.00198 0.00156 0.00624
F30 -0.00021 -0.00123 -0.00094
F31 0.00161 -0.00121 0.00100
F32 0.00104 0.00058 0.00128
F33 -0.00181 -0.00144 0.00173
F34 -0.00080 0.00142 -0.00038
F35 0.01235 -0.00026 -0.00189
F36 -0.00120 -0.00134 -0.00261
Na1 -0.00119 -0.00133 0.00049
Na2 0.01384 0.00037 0.00570
Na3 -0.00015 -0.00233 0.00187
Na4 -0.00443 0.00333 0.00070
Si1 -0.00554 0.00117 0.00468
Mn1 0.00128 -0.00270 0.00186
Se1 0.00371 0.00725 -0.00291
Pt1 0.00077 -0.00157 -0.00081
Pt2 -0.02692 0.00468 -0.00116
Pb1 -0.00133 0.00159 0.00037
Pb2 0.00453 0.00109 -0.00204
Pb3 0.00367 0.00327 -0.00062
Pb4 -0.00227 -0.00550 -0.00110

Na2 moved by -0.00403 0.01445 0.00001
C1 0.00163 -0.00053 -0.00191
F1 0.00258 0.00080 0.00028
F2 -0.00893 -0.00019 -0.00071
F3 -0.00119 -0.00169 0.00041
F4 -0.00321 -0.00037 -0.00431
F5 -0.00076 0.02280 0.00423
F6 -0.00013 0.00017 -0.00232
F7 0.00233 0.00082 0.00028
F8 -0.00095 -0.00089 0.00080
F9 -0.00511 0.01213 0.00539
F10 -0.00213 -0.00275 -0.00933
F11 0.00255 0.00001 0.00125
F12 0.00288 -0.00123 0.00065
F13 -0.00144 -0.00932 0.00834
F14 -0.00170 0.00505 -0.00105
F15 -0.00003 0.00027 -0.00011
F16 -0.00240 0.00515 -0.00097
F17 0.00052 -0.00256 0.00062
F18 -0.00056 -0.00036 -0.00079
F19 0.00042 -0.00156 -0.00187
F20 -0.00075 0.00160 0.00187
F21 -0.00144 -0.00181 -0.00167
F22 0.00151 0.00915 -0.00788
F23 0.00076 -0.00131 0.00058
F24 0.00068 0.00189 -0.00033
F25 0.00552 0.00297 -0.00049
F26 -0.00209 -0.00248 0.00003
F27 0.00066 0.00124 0.00196
F28 0.00048 0.00002 0.00118
F29 0.00191 0.00140 0.00482
F30 0.00054 -0.00073 -0.00207
F31 0.00164 -0.00321 0.00154
F32 -0.00009 0.00140 0.00153
F33 -0.00206 -0.00134 0.00064
F34 -0.00078 0.00126 -0.00012
F35 0.01286 -0.00007 -0.00216
F36 -0.00110 -0.00101 -0.00238
Na1 -0.00021 -0.00040 -0.00058
Na2 0.00274 -0.06545 -0.00135
Na3 0.00180 0.00036 -0.00249
Na4 -0.00427 0.00311 0.00099
Si1 -0.00602 0.00080 0.00482
Mn1 0.00098 -0.00648 0.00080
Se1 -0.00285 0.01129 -0.00910
Pt1 0.00570 0.01169 0.00153
Pt2 -0.00603 -0.00753 0.00304
Pb1 -0.00310 0.00354 0.00053
Pb2 0.00520 -0.00004 0.00193
Pb3 -0.00233 0.00855 0.00271
Pb4 0.00567 0.00565 0.00125

Na2 moved by 0.00403 -0.01445 -0.00001
C1 0.00610 -0.00201 0.00464
F1 0.00230 -0.00043 0.00035
F2 -0.00903 -0.00004 0.00102
F3 0.00059 0.00226 -0.00135
F4 0.00132 -0.00121 0.00679
F5 0.00136 -0.02076 -0.00412
F6 0.00023 -0.00195 0.00266
F7 0.00319 0.00043 -0.00012
F8 -0.00117 0.00020 -0.00145
F9 0.00005 -0.01495 -0.00477
F10 -0.00230 -0.00378 -0.00870
F11 -0.00179 0.00011 -0.00074
F12 -0.00468 -0.00440 0.00052
F13 -0.00149 -0.00809 0.00794
F14 0.00040 -0.00426 0.00174
F15 -0.00127 0.00066 -0.00062
F16 0.00046 -0.00241 0.00093
F17 -0.00026 0.00334 -0.00259
F18 -0.00294 0.00332 -0.00184
F19 0.00084 -0.00271 -0.00213
F20 -0.00062 0.00236 -0.00178
F21 -0.00093 -0.00042 0.00212
F22 0.00114 0.00835 -0.00596
F23 0.00100 -0.00126 0.00111
F24 0.00534 -0.00264 0.00029
F25 -0.00376 -0.00105 0.00012
F26 0.00435 0.00824 -0.00062
F27 -0.00159 0.00148 -0.00057
F28 0.00161 0.00225 -0.00082
F29 0.00175 0.00176 0.00758
F30 0.00018 -0.00190 -0.00075
F31 0.00242 0.00481 -0.00081
F32 -0.00085 -0.00006 0.00150
F33 -0.00145 -0.00159 0.00275
F34 -0.00037 0.00107 -0.00026
F35 0.01298 -0.00046 -0.00160
F36 -0.00170 -0.00109 -0.00324
Na1 -0.00080 -0.00096 0.00014
Na2 -0.00383 0.06411 0.00139
Na3 -0.00223 -0.00115 0.00243
Na4 -0.00373 0.00330 0.00055
Si1 -0.00564 0.00052 0.00110
Mn1 -0.00323 0.00242 0.00081
Se1 0.00563 -0.01219 0.00992
Pt1 -0.00605 -0.01273 -0.00223
Pt2 0.00382 0.01110 0.00064
Pb1 0.00200 -0.00572 -0.00305
Pb2 0.00404 0.00337 -0.00291
Pb3 0.00792 -0.00718 -0.00536
Pb4 -0.00941 -0.00825 -0.00065

Na2 moved by -0.00372 -0.00651 0.01299
C1 0.00598 -0.00350 0.00424
F1 0.00225 -0.00011 0.00162
F2 -0.00843 -0.00052 -0.00055
F3 -0.00002 0.00141 0.00016
F4 0.00266 0.00233 0.01328
F5 -0.00033 -0.00546 0.00136
F6 0.00106 -0.00356 -0.00002
F7 0.00444 0.00100 -0.00124
F8 -0.00109 0.00046 -0.00161
F9 -0.00276 -0.00240 0.00163
F10 -0.00140 -0.00416 -0.01202
F11 -0.00254 0.00035 -0.00107
F12 -0.00153 -0.00340 0.00165
F13 -0.00130 -0.00753 0.00666
F14 0.00095 -0.00746 0.00969
F15 -0.00117 0.00084 -0.00056
F16 0.00031 -0.00392 0.00500
F17 -0.00001 0.00091 -0.00050
F18 -0.00227 0.00212 -0.00085
F19 0.00174 -0.00523 -0.00618
F20 -0.00054 0.00293 -0.00303
F21 -0.00157 -0.00117 0.00059
F22 0.00158 0.00788 -0.00739
F23 0.00084 -0.00114 0.00098
F24 0.00976 -0.00211 0.00303
F25 0.00087 0.00033 0.00114
F26 0.00150 0.00378 -0.00036
F27 -0.00148 0.00164 -0.00025
F28 0.00148 0.00299 -0.00058
F29 0.00209 0.00125 0.00596
F30 -0.00090 -0.00371 -0.00278
F31 0.00242 0.00568 -0.00229
F32 -0.00092 0.00041 0.00271
F33 -0.00200 -0.00166 0.00189
F34 -0.00120 0.00261 -0.00246
F35 0.01251 -0.00079 -0.00277
F36 -0.00179 -0.00034 -0.00311
Na1 -0.00150 -0.00193 0.00115
Na2 -0.00150 0.02647 -0.03910
Na3 -0.00304 -0.00432 0.00259
Na4 -0.00431 0.00355 0.00183
Si1 -0.00683 0.00209 0.00794
Mn1 -0.00432 0.00455 0.01697
Se1 0.00700 -0.01968 0.01098
Pt1 -0.00006 -0.00281 -0.00163
Pt2 -0.01009 0.00903 -0.00577
Pb1 -0.00167 -0.00148 -0.00213
Pb2 0.00640 0.00548 0.00179
Pb3 0.00390 0.00161 -0.00401
Pb4 -0.00332 -0.00346 -0.00264

Na2 moved by 0.00372 0.00651 -0.01299
C1 0.00173 0.00094 -0.00156
F1 0.00263 0.00047 -0.00099
F2 -0.00954 0.00030 0.00088
F3 -0.00057 -0.00083 -0.00110
F4 -0.00503 -0.00354 -0.01163
F5 0.00079 0.00506 -0.00189
F6 -0.00096 0.00173 0.00038
F7 0.00109 0.00025 0.00137
F8 -0.00104 -0.00114 0.00097
F9 -0.00221 0.00133 -0.00032
F10 -0.00305 -0.00234 -0.00596
F11 0.00331 -0.00023 0.00157
F12 -0.00032 -0.00222 -0.00048
F13 -0.00163 -0.00987 0.00964
F14 -0.00221 0.00783 -0.00749
F15 -0.00012 0.00010 -0.00017
F16 -0.00255 0.00656 -0.00497
F17 0.00027 -0.00012 -0.00147
F18 -0.00123 0.00083 -0.00178
F19 -0.00048 0.00094 0.00214
F20 -0.00082 0.00102 0.00312
F21 -0.00079 -0.00106 -0.00012
F22 0.00107 0.00964 -0.00645
F23 0.00091 -0.00143 0.00070
F24 -0.00372 0.00136 -0.00312
F25 0.00093 0.00160 -0.00152
F26 0.00074 0.00192 -0.00024
F27 0.00056 0.00109 0.00166
F28 0.00064 -0.00075 0.00093
F29 0.00156 0.00191 0.00646
F30 0.00160 0.00106 -0.00005
F31 0.00163 -0.00411 0.00302
F32 -0.00002 0.00093 0.00031
F33 -0.00151 -0.00127 0.00148
F34 0.00004 -0.00028 0.00207
F35 0.01334 0.00027 -0.00098
F36 -0.00100 -0.00175 -0.00250
Na1 0.00051 0.00059 -0.00159
Na2 0.00133 -0.02700 0.03811
Na3 0.00258 0.00345 -0.00264
Na4 -0.00370 0.00286 -0.00028
Si1 -0.00482 -0.00082 -0.00209
Mn1 0.00205 -0.00852 -0.01517
Se1 -0.00431 0.01892 -0.01014
Pt1 -0.00027 0.00190 0.00099
Pt2 0.00790 -0.00545 0.00946
Pb1 0.00052 -0.00065 -0.00031
Pb2 0.00283 -0.00217 -0.00277
Pb3 0.00173 -0.00031 0.00126
Pb4 -0.00050 0.00083 0.00322

Na3 moved by 0.01500 0.00001 -0.00001
C1 0.03064 -0.00312 -0.00102
F1 0.00196 0.00102 -0.00016
F2 -0.00995 0.00050 -0.00011
F3 0.00132 -0.00128 -0.00177
F4 -0.00077 -0.00126 0.00176
F5 -0.00040 -0.00042 0.00018
F6 0.00108 -0.00175 0.00061
F7 0.00874 -0.00217 -0.00367
F8 -0.00468 -0.00140 0.00211
F9 -0.00229 0.00025 0.00269
F10 -0.00217 -0.00290 -0.01035
F11 -0.00011 0.00021 0.00045
F12 -0.00046 -0.00196 0.00075
F13 0.00299 -0.01251 0.01157
F14 0.00838 0.00371 -0.00373
F15 -0.00539 0.00452 0.00210
F16 0.00131 0.00079 0.00079
F17 -0.00064 -0.00019 -0.00171
F18 -0.00168 0.00159 -0.00102
F19 0.00143 -0.00370 -0.00413
F20 -0.00090 0.00261 0.00198
F21 -0.00196 -0.00216 0.00031
F22 0.00145 0.00910 -0.00714
F23 0.00143 -0.00171 0.00018
F24 0.00193 0.00014 -0.00041
F25 -0.00009 0.00135 -0.00115
F26 0.00165 0.00361 -0.00041
F27 -0.00814 0.00060 -0.00316
F28 0.00169 0.00127 0.00028
F29 0.00233 0.00292 0.00672
F30 0.00029 -0.00197 -0.00181
F31 0.00205 0.00122 0.00057
F32 -0.00041 0.00050 0.00069
F33 -0.00185 -0.00158 0.00202
F34 -0.00082 -0.00048 -0.00147
F35 0.01462 -0.00021 -0.00202
F36 -0.00451 0.00040 -0.00218
Na1 -0.00021 -0.00095 0.00089
Na2 -0.00061 0.00185 -0.00237
Na3 -0.02610 0.00132 -0.00209
Na4 -0.00388 0.00173 -0.00008
Si1 -0.00775 -0.00443 0.00615
Mn1 -0.00795 0.00776 0.01003
Se1 0.00149 -0.00118 -0.00205
Pt1 -0.00265 -0.00197 -0.00225
Pt2 0.00131 -0.00179 0.00520
Pb1 0.00068 -0.00099 0.00033
Pb2 0.00507 0.00328 -0.00056
Pb3 0.00444 -0.00050 -0.00235
Pb4 -0.00203 0.00015 0.00076

Na3 moved by -0.01500 -0.00001 0.00001
C1 -0.02308 0.00054 0.00384
F1 0.00291 -0.00067 0.00080
F2 -0.00798 -0.00073 0.00043
F3 -0.00196 0.00196 0.00089
F4 -0.00103 -0.00042 0.00099
F5 0.00088 0.00007 -0.00077
F6 -0.00098 -0.00004 -0.00026
F7 -0.00309 0.00338 0.00375
F8 0.00258 0.00074 -0.00280
F9 -0.00265 -0.00140 -0.00137
F10 -0.00226 -0.00362 -0.00764
F11 0.00086 -0.00010 0.00004
F12 -0.00139 -0.00368 0.00042
F13 -0.00595 -0.00509 0.00485
F14 -0.00914 -0.00236 0.00438
F15 0.00350 -0.00377 -0.00276
F16 -0.00328 0.00198 -0.00086
F17 0.00090 0.00098 -0.00024
F18 -0.00181 0.00137 -0.00162
F19 -0.00016 -0.00059 0.00011
F20 -0.00047 0.00133 -0.00190
F21 -0.00041 -0.00005 0.00014
F22 0.00120 0.00840 -0.00669
F23 0.00032 -0.00086 0.00150
F24 0.00404 -0.00093 0.00036
F25 0.00186 0.00057 0.00080
F26 0.00061 0.00213 -0.00019
F27 0.00719 0.00214 0.00455
F28 0.00039 0.00100 0.00006
F29 0.00132 0.00022 0.00568
F30 0.00044 -0.00065 -0.00101
F31 0.00200 0.00037 0.00016
F32 -0.00053 0.00085 0.00235
F33 -0.00165 -0.00134 0.00133
F34 -0.00032 0.00279 0.00107
F35 0.01121 -0.00033 -0.00173
F36 0.00174 -0.00252 -0.00345
Na1 -0.00081 -0.00041 -0.00133
Na2 -0.00052 -0.00231 0.00207
Na3 0.02596 -0.00254 0.00179
Na4 -0.00411 0.00469 0.00164
Si1 -0.00391 0.00581 -0.00030
Mn1 0.00554 -0.01176 -0.00838
Se1 0.00134 0.00034 0.00297
Pt1 0.00224 0.00098 0.00169
Pt2 -0.00343 0.00542 -0.00156
Pb1 -0.00182 -0.00117 -0.00284
Pb2 0.00418 0.00002 -0.00041
Pb3 0.00114 0.00178 -0.00035
Pb4 -0.00172 -0.00275 -0.00019

Na3 moved by -0.00403 0.01445 0.00001
C1 0.00042 -0.00737 -0.00080
F1 0.00341 -0.00120 0.00116
F2 -0.00633 -0.00229 0.00082
F3 -0.00176 0.01624 0.00808
F4 -0.00105 -0.00103 0.00177
F5 -0.00021 -0.00244 -0.00086
F6 0.00048 -0.00491 0.00121
F7 -0.00487 0.01407 0.01335
F8 -0.00057 0.00048 -0.00050
F9 -0.00228 0.00081 0.00066
F10 -0.00171 -0.00376 -0.00554
F11 0.00033 0.00003 0.00027
F12 -0.00143 -0.00448 0.00042
F13 -0.00754 0.00121 0.00093
F14 0.00219 0.00504 -0.00114
F15 0.00047 0.00152 0.00005
F16 -0.00051 0.00592 -0.00368
F17 -0.00016 0.00035 -0.00139
F18 -0.00120 0.00126 -0.00162
F19 0.00083 -0.00492 -0.00501
F20 -0.00067 0.00224 0.00008
F21 -0.00134 -0.00180 0.00050
F22 0.00168 0.00721 -0.00623
F23 -0.00006 -0.00047 0.00063
F24 0.00628 -0.00337 0.00062
F25 0.00144 0.00175 0.00048
F26 0.00086 0.00225 -0.00081
F27 0.00095 0.00236 0.00202
F28 0.00103 0.00116 0.00006
F29 0.00182 -0.00202 0.00541
F30 -0.00277 -0.00472 -0.00233
F31 0.00240 0.00086 -0.00053
F32 -0.00054 0.00116 0.00323
F33 -0.00124 -0.00050 -0.00285
F34 -0.00193 0.00298 -0.00191
F35 0.00998 -0.00230 -0.00003
F36 -0.00102 0.00199 -0.00202
Na1 -0.00080 -0.00132 -0.00084
Na2 0.00130 0.00047 -0.00272
Na3 0.00835 -0.07341 -0.01686
Na4 -0.00552 0.00551 0.00235
Si1 -0.00713 0.01430 -0.00660
Mn1 0.01085 0.01279 0.01277
Se1 0.00134 -0.00045 0.00073
Pt1 -0.00140 -0.00258 0.01072
Pt2 -0.00849 0.00732 -0.00412
Pb1 -0.00142 -0.00172 -0.00042
Pb2 0.00649 0.00405 -0.00066
Pb3 0.00001 0.00694 -0.00086
Pb4 0.00088 0.00458 0.00198

Na3 moved by 0.00403 -0.01445 -0.00001
C1 0.00738 0.00476 0.00344
F1 0.00148 0.00155 -0.00052
F2 -0.01163 0.00206 -0.00051
F3 0.00124 -0.01668 -0.01010
F4 -0.00074 -0.00066 0.00099
F5 0.00069 0.00210 0.00028
F6 -0.00040 0.00311 -0.00088
F7 0.01022 -0.01191 -0.01214
F8 -0.00157 -0.00118 -0.00011
F9 -0.00268 -0.00198 0.00062
F10 -0.00273 -0.00276 -0.01247
F11 0.00042 0.00008 0.00023
F12 -0.00041 -0.00115 0.00076
F13 0.00513 -0.01974 0.01637
F14 -0.00323 -0.00409 0.00182
F15 -0.00177 -0.00054 -0.00075
F16 -0.00164 -0.00276 0.00313
F17 0.00042 0.00041 -0.00057
F18 -0.00231 0.00170 -0.00101
F19 0.00043 0.00064 0.00099
F20 -0.00071 0.00171 0.00004
F21 -0.00103 -0.00044 -0.00006
F22 0.00097 0.01031 -0.00762
F23 0.00182 -0.00210 0.00105
F24 -0.00029 0.00257 -0.00065
F25 0.00033 0.00020 -0.00086
F26 0.00140 0.00349 0.00021
F27 -0.00190 0.00037 -0.00062
F28 0.00106 0.00111 0.00029
F29 0.00183 0.00518 0.00698
F30 0.00349 0.00209 -0.00049
F31 0.00165 0.00073 0.00126
F32 -0.00040 0.00019 -0.00018
F33 -0.00227 -0.00242 0.00624
F34 0.00076 -0.00062 0.00151
F35 0.01588 0.00177 -0.00375
F36 -0.00178 -0.00406 -0.00358
Na1 -0.00021 -0.00003 0.00039
Na2 -0.00240 -0.00095 0.00241
Na3 -0.00941 0.07310 0.01617
Na4 -0.00249 0.00090 -0.00078
Si1 -0.00449 -0.01302 0.01258
Mn1 -0.01300 -0.01677 -0.01097
Se1 0.00147 -0.00040 0.00015
Pt1 0.00102 0.00160 -0.01137
Pt2 0.00628 -0.00370 0.00771
Pb1 0.00029 -0.00044 -0.00205
Pb2 0.00274 -0.00073 -0.00032
Pb3 0.00562 -0.00562 -0.00185
Pb4 -0.00469 -0.00718 -0.00142

Na3 moved by -0.00372 -0.00651 0.01299
C1 -0.00600 0.00153 0.00015
F1 0.00211 0.00062 0.00134
F2 -0.01157 0.00200 -0.00021
F3 -0.00113 0.00416 0.00421
F4 -0.00080 0.00076 -0.00023
F5 -0.00008 0.00115 -0.00014
F6 0.00015 -0.00098 0.00142
F7 -0.00188 0.00527 0.00790
F8 -0.00022 -0.00056 -0.00016
F9 -0.00184 -0.00262 -0.00236
F10 -0.00285 -0.00225 -0.01207
F11 0.00115 -0.00009 -0.00060
F12 -0.00029 -0.00137 0.00064
F13 0.00377 -0.01797 0.01727
F14 -0.00608 -0.00260 0.00705
F15 0.00049 -0.00145 -0.00127
F16 -0.00330 -0.00234 0.00604
F17 -0.00006 0.00014 -0.00049
F18 -0.00073 0.00054 -0.00118
F19 0.00026 -0.00147 -0.00131
F20 0.00028 0.00047 -0.00457
F21 -0.00083 -0.00021 0.00101
F22 0.00105 0.01039 -0.00810
F23 0.00088 -0.00180 -0.00034
F24 -0.00085 0.00258 -0.00127
F25 0.00052 0.00038 -0.00048
F26 0.00015 0.00124 -0.00052
F27 0.00265 0.00153 0.00292
F28 0.00058 0.00086 -0.00103
F29 0.00192 0.00478 0.00790
F30 -0.00047 -0.00173 -0.00106
F31 0.00196 -0.00045 -0.00065
F32 -0.00046 0.00066 -0.00001
F33 -0.00177 -0.00105 0.00004
F34 -0.00091 -0.00139 0.00038
F35 0.01523 0.00238 -0.00361
F36 -0.00019 -0.00253 -0.00288
Na1 0.00037 -0.00031 0.00216
Na2 -0.00300 -0.00396 0.00262
Na3 0.00350 0.01658 -0.03585
Na4 -0.00424 0.00363 0.00031
Si1 -0.00357 -0.01360 0.01066
Mn1 0.00409 0.00117 -0.00920
Se1 -0.00025 0.00047 0.00739
Pt1 -0.00056 0.00581 0.00635
Pt2 0.00740 -0.00429 0.00567
Pb1 -0.00009 0.00050 0.00109
Pb2 0.00348 -0.00084 0.00233
Pb3 0.00317 -0.00096 -0.00463
Pb4 -0.00126 -0.00299 -0.00263

Na3 moved by 0.00372 0.00651 -0.01299
C1 0.01371 -0.00409 0.00248
F1 0.00277 -0.00025 -0.00074
F2 -0.00638 -0.00223 0.00054
F3 0.00051 -0.00367 -0.00513
F4 -0.00099 -0.00244 0.00298
F5 0.00056 -0.00151 -0.00046
F6 -0.00006 -0.00082 -0.00108
F7 0.00744 -0.00381 -0.00773
F8 -0.00191 -0.00015 -0.00045
F9 -0.00314 0.00151 0.00370
F10 -0.00159 -0.00425 -0.00592
F11 -0.00038 0.00019 0.00110
F12 -0.00156 -0.00426 0.00052
F13 -0.00617 -0.00046 -0.00030
F14 0.00505 0.00358 -0.00636
F15 -0.00190 0.00238 0.00054
F16 0.00102 0.00574 -0.00674
F17 0.00032 0.00063 -0.00149
F18 -0.00278 0.00242 -0.00146
F19 0.00101 -0.00280 -0.00269
F20 -0.00163 0.00345 0.00460
F21 -0.00153 -0.00203 -0.00055
F22 0.00160 0.00712 -0.00573
F23 0.00088 -0.00076 0.00203
F24 0.00685 -0.00339 0.00123
F25 0.00126 0.00156 0.00010
F26 0.00212 0.00452 -0.00008
F27 -0.00357 0.00120 -0.00151
F28 0.00151 0.00141 0.00136
F29 0.00172 -0.00162 0.00451
F30 0.00121 -0.00089 -0.00176
F31 0.00209 0.00202 0.00139
F32 -0.00047 0.00069 0.00305
F33 -0.00173 -0.00186 0.00332
F34 -0.00025 0.00371 -0.00076
F35 0.01061 -0.00288 -0.00015
F36 -0.00260 0.00044 -0.00272
Na1 -0.00137 -0.00103 -0.00260
Na2 0.00194 0.00356 -0.00294
Na3 -0.00428 -0.01739 0.03577
Na4 -0.00376 0.00276 0.00123
Si1 -0.00800 0.01486 -0.00479
Mn1 -0.00644 -0.00530 0.01079
Se1 0.00303 -0.00127 -0.00642
Pt1 0.00016 -0.00689 -0.00697
Pt2 -0.00962 0.00793 -0.00202
Pb1 -0.00103 -0.00267 -0.00356
Pb2 0.00574 0.00412 -0.00333
Pb3 0.00241 0.00230 0.00194
Pb4 -0.00251 0.00042 0.00322

Na4 moved by 0.01500 0.00001 -0.00001
C1 0.00335 0.00723 0.00344
F1 0.00467 -0.00013 0.00368
F2 -0.00920 -0.00107 -0.00005
F3 -0.00043 0.00007 0.00111
F4 -0.00084 -0.00013 0.00135
F5 -0.00070 -0.00040 -0.00003
F6 -0.00503 -0.00208 0.00189
F7 0.00512 -0.00662 -0.00067
F8 -0.00130 -0.00211 0.00047
F9 -0.00222 -0.00037 0.00078
F10 -0.00209 -0.00349 -0.00920
F11 0.00159 -0.00014 0.00100
F12 -0.00047 -0.00255 0.00085
F13 -0.00130 -0.00851 0.00821
F14 -0.00264 0.00107 0.00183
F15 0.00097 -0.00083 -0.00108
F16 -0.00037 0.00130 0.00089
F17 -0.00059 0.00085 -0.00151
F18 -0.00119 0.00126 -0.00109
F19 -0.00398 -0.00335 -0.00309
F20 -0.00023 0.00215 -0.00021
F21 -0.00208 -0.00117 -0.00016
F22 0.00357 0.00978 -0.00575
F23 0.00044 -0.00132 0.00073
F24 0.00315 -0.00053 -0.00008
F25 0.00088 0.00065 -0.00065
F26 0.00096 0.00278 -0.00045
F27 -0.00149 -0.00015 -0.00060
F28 0.00149 0.00127 -0.00014
F29 0.00444 0.00167 0.00647
F30 -0.01103 -0.00408 -0.00123
F31 0.00393 0.00110 0.00176
F32 -0.00034 0.00029 0.00027
F33 -0.00315 -0.00100 0.00481
F34 -0.00363 0.00274 -0.00156
F35 0.01351 0.00003 -0.00163
F36 -0.00042 -0.00385 -0.00330
Na1 0.00000 -0.00078 0.00006
Na2 -0.00012 -0.00039 -0.00047
Na3 -0.00010 -0.00195 -0.00106
Na4 -0.01894 0.00854 -0.00931
Si1 -0.00956 0.00248 0.00268
Mn1 0.02798 -0.00158 0.00103
Se1 -0.00132 -0.00237 0.00084
Pt1 0.00012 0.00022 -0.00367
Pt2 -0.00289 0.00249 0.00337
Pb1 -0.00098 -0.00025 0.00273
Pb2 0.00937 0.00086 -0.00096
Pb3 0.00361 0.00460 -0.00424
Pb4 -0.00064 -0.00242 0.00191

Na4 moved by -0.01500 -0.00001 0.00001
C1 0.00436 -0.00977 -0.00075
F1 0.00029 0.00049 -0.00303
F2 -0.00872 0.00084 0.00037
F3 -0.00017 0.00050 -0.00208
F4 -0.00095 -0.00158 0.00140
F5 0.00118 0.00004 -0.00054
F6 0.00520 0.00025 -0.00152
F7 0.00110 0.00735 0.00074
F8 -0.00083 0.00141 -0.00110
F9 -0.00274 -0.00079 0.00052
F10 -0.00234 -0.00300 -0.00880
F11 -0.00086 0.00025 -0.00050
F12 -0.00136 -0.00307 0.00032
F13 -0.00163 -0.00888 0.00807
F14 0.00138 -0.00033 -0.00116
F15 -0.00226 0.00177 0.00036
F16 -0.00158 0.00142 -0.00091
F17 0.00086 -0.00008 -0.00044
F18 -0.00232 0.00170 -0.00154
F19 0.00520 -0.00096 -0.00097
F20 -0.00114 0.00178 0.00030
F21 -0.00029 -0.00108 0.00063
F22 -0.00094 0.00771 -0.00812
F23 0.00132 -0.00125 0.00095
F24 0.00285 -0.00027 0.00004
F25 0.00090 0.00129 0.00028
F26 0.00130 0.00297 -0.00015
F27 0.00057 0.00287 0.00201
F28 0.00061 0.00100 0.00048
F29 -0.00077 0.00154 0.00592
F30 0.01182 0.00142 -0.00161
F31 0.00010 0.00047 -0.00106
F32 -0.00058 0.00104 0.00273
F33 -0.00036 -0.00193 -0.00146
F34 0.00248 -0.00037 0.00115
F35 0.01229 -0.00055 -0.00213
F36 -0.00239 0.00169 -0.00233
Na1 -0.00101 -0.00059 -0.00049
Na2 -0.00098 -0.00007 0.00015
Na3 -0.00033 0.00113 0.00097
Na4 0.01005 -0.00140 0.01110
Si1 -0.00213 -0.00133 0.00322
Mn1 -0.03012 -0.00259 0.00060
Se1 0.00412 0.00163 0.00004
Pt1 -0.00049 -0.00120 0.00306
Pt2 0.00065 0.00114 0.00036
Pb1 -0.00020 -0.00190 -0.00523
Pb2 -0.00013 0.00255 0.00001
Pb3 0.00195 -0.00324 0.00150
Pb4 -0.00311 -0.00017 -0.00134

Na4 moved by -0.00403 0.01445 0.00001
C1 0.00603 0.01206 0.00462
F1 0.00160 0.00162 -0.00039
F2 -0.01241 -0.00180 0.00050
F3 -0.00019 -0.00014 -0.00123
F4 -0.00058 -0.00369 0.00200
F5 0.00068 0.00102 0.00045
F6 -0.00144 0.00304 -0.00097
F7 0.00304 0.01096 0.00128
F8 -0.00164 -0.00300 0.00095
F9 -0.00246 -0.00073 0.00016
F10 -0.00274 -0.00623 -0.01038
F11 0.00006 -0.00045 0.00132
F12 -0.00095 -0.00230 0.00110
F13 -0.00174 -0.01269 0.00866
F14 -0.00017 0.00097 -0.00023
F15 0.00006 -0.00143 -0.00115
F16 -0.00136 0.00182 -0.00118
F17 0.00043 0.00005 -0.00118
F18 -0.00211 0.00181 -0.00068
F19 0.00094 0.00072 -0.00061
F20 -0.00058 0.00122 0.00244
F21 -0.00097 -0.00152 0.00036
F22 0.00108 0.01825 -0.00175
F23 0.00087 -0.00130 0.00065
F24 0.00253 0.00023 0.00008
F25 0.00103 0.00131 -0.00065
F26 0.00106 0.00307 0.00032
F27 -0.00226 -0.00096 -0.00144
F28 0.00238 0.00092 0.00104
F29 -0.00006 -0.00226 0.00794
F30 0.00710 0.00367 -0.00121
F31 0.00161 0.00392 -0.00226
F32 -0.00065 0.00030 0.00138
F33 -0.00096 -0.00049 -0.00017
F34 -0.00052 0.00182 -0.00007
F35 0.01590 -0.00300 -0.00278
F36 -0.00097 -0.00619 -0.00401
Na1 -0.00025 0.00024 -0.00070
Na2 -0.00079 -0.00032 0.00022
Na3 -0.00165 0.00192 0.00125
Na4 0.00419 -0.03219 -0.00282
Si1 -0.00215 0.02226 0.00698
Mn1 -0.01477 -0.01497 0.00127
Se1 0.00032 0.00644 -0.00746
Pt1 0.00002 -0.00131 0.00151
Pt2 -0.00004 0.00046 0.00314
Pb1 0.00056 -0.00512 0.00106
Pb2 0.00137 0.00204 0.00091
Pb3 0.00626 0.00051 -0.00445
Pb4 -0.00482 -0.00074 -0.00382

Na4 moved by 0.00403 -0.01445 -0.00001
C1 0.00160 -0.01465 -0.00197
F1 0.00331 -0.00127 0.00113
F2 -0.00557 0.00157 -0.00018
F3 -0.00042 0.00070 0.00029
F4 -0.00121 0.00199 0.00074
F5 -0.00019 -0.00136 -0.00104
F6 0.00157 -0.00483 0.00132
F7 0.00322 -0.01025 -0.00123
F8 -0.00048 0.00231 -0.00159
F9 -0.00250 -0.00043 0.00114
F10 -0.00170 -0.00028 -0.00764
F11 0.00069 0.00056 -0.00083
F12 -0.00089 -0.00332 0.00007
F13 -0.00120 -0.00473 0.00763
F14 -0.00110 -0.00025 0.00087
F15 -0.00133 0.00237 0.00043
F16 -0.00060 0.00090 0.00116
F17 -0.00016 0.00072 -0.00077
F18 -0.00139 0.00115 -0.00195
F19 0.00035 -0.00501 -0.00341
F20 -0.00078 0.00272 -0.00241
F21 -0.00139 -0.00071 0.00010
F22 0.00172 0.00007 -0.01151
F23 0.00089 -0.00127 0.00103
F24 0.00346 -0.00102 -0.00012
F25 0.00075 0.00063 0.00028
F26 0.00120 0.00267 -0.00091
F27 0.00135 0.00369 0.00285
F28 -0.00029 0.00135 -0.00071
F29 0.00369 0.00568 0.00440
F30 -0.00640 -0.00628 -0.00161
F31 0.00248 -0.00244 0.00328
F32 -0.00027 0.00103 0.00161
F33 -0.00255 -0.00242 0.00357
F34 -0.00064 0.00050 -0.00031
F35 0.00995 0.00245 -0.00099
F36 -0.00186 0.00403 -0.00162
Na1 -0.00075 -0.00159 0.00026
Na2 -0.00031 -0.00015 -0.00051
Na3 0.00126 -0.00273 -0.00136
Na4 -0.01317 0.03802 0.00351
Si1 -0.00940 -0.02076 -0.00095
Mn1 0.01252 0.01106 0.00040
Se1 0.00248 -0.00720 0.00846
Pt1 -0.00039 0.00034 -0.00218
Pt2 -0.00219 0.00317 0.00061
Pb1 -0.00171 0.00295 -0.00358
Pb2 0.00782 0.00125 -0.00187
Pb3 -0.00065 0.00077 0.00173
Pb4 0.00103 -0.00187 0.00436

Na4 moved by -0.00372 -0.00651 0.01299
C1 0.00361 -0.00544 -0.00146
F1 0.00602 -0.00010 0.01407
F2 -0.00785 0.00047 0.00175
F3 0.00029 0.00111 -0.00289
F4 -0.00138 0.00427 0.00063
F5 0.00009 -0.00042 -0.00153
F6 0.00562 -0.00228 0.00159
F7 0.00210 -0.00066 0.00209
F8 -0.00098 0.00008 0.00001
F9 -0.00235 -0.00100 0.00020
F10 -0.00255 -0.00336 -0.00849
F11 0.00129 0.00137 -0.00059
F12 -0.00040 -0.00238 -0.00060
F13 -0.00141 -0.00657 0.00864
F14 -0.00039 -0.00003 0.00105
F15 -0.00144 0.00109 0.00027
F16 -0.00046 0.00073 -0.00071
F17 -0.00096 0.00249 -0.00314
F18 -0.00144 0.00165 -0.00295
F19 -0.00015 -0.00250 -0.00011
F20 -0.00117 0.00376 -0.00028
F21 -0.00097 -0.00080 0.00130
F22 0.00107 0.00751 -0.00197
F23 0.00085 -0.00169 0.00076
F24 0.00232 0.00008 -0.00083
F25 0.00003 -0.00133 -0.00138
F26 0.00161 0.00340 -0.00126
F27 0.00037 0.00234 0.00181
F28 -0.00131 0.00185 -0.00074
F29 0.00231 0.00573 0.00948
F30 0.00127 -0.00218 0.00011
F31 0.00259 -0.00010 0.00840
F32 0.00061 -0.00049 -0.00330
F33 0.00063 -0.00280 -0.00139
F34 0.00123 -0.00044 0.00164
F35 0.01181 0.00027 -0.00021
F36 -0.00161 0.00069 -0.00238
Na1 -0.00064 -0.00157 0.00020
Na2 -0.00053 0.00008 0.00099
Na3 -0.00034 0.00032 -0.00032
Na4 -0.01140 0.01219 -0.04027
Si1 -0.00569 -0.00451 -0.00842
Mn1 -0.00736 0.00437 -0.00694
Se1 0.00354 -0.01733 0.00873
Pt1 -0.00198 -0.00100 0.00484
Pt2 -0.00187 0.00486 0.01318
Pb1 0.00357 0.00377 0.00603
Pb2 0.00275 0.00321 -0.00286
Pb3 -0.00086 -0.00374 0.00292
Pb4 0.00175 -0.00515 0.00432

Na4 moved by 0.00372 0.00651 -0.01299
C1 0.00408 0.00297 0.00415
F1 -0.00148 0.00031 -0.01489
F2 -0.01011 -0.00069 -0.00145
F3 -0.00089 -0.00055 0.00193
F4 -0.00042 -0.00593 0.00212
F5 0.00039 0.00008 0.00094
F6 -0.00552 0.00053 -0.00131
F7 0.00340 0.00197 -0.00194
F8 -0.00115 -0.00080 -0.00063
F9 -0.00261 -0.00017 0.00109
F10 -0.00188 -0.00313 -0.00952
F11 -0.00055 -0.00124 0.00108
F12 -0.00144 -0.00324 0.00178
F13 -0.00152 -0.01085 0.00765
F14 -0.00088 0.00075 -0.00042
F15 0.00015 -0.00017 -0.00100
F16 -0.00149 0.00200 0.00068
F17 0.00123 -0.00173 0.00118
F18 -0.00206 0.00130 0.00031
F19 0.00144 -0.00179 -0.00390
F20 -0.00021 0.00021 0.00038
F21 -0.00141 -0.00143 -0.00086
F22 0.00159 0.00998 -0.01194
F23 0.00092 -0.00088 0.00093
F24 0.00368 -0.00087 0.00079
F25 0.00175 0.00327 0.00100
F26 0.00065 0.00234 0.00066
F27 -0.00129 0.00038 -0.00041
F28 0.00338 0.00043 0.00108
F29 0.00136 -0.00240 0.00279
F30 -0.00059 -0.00045 -0.00292
F31 0.00174 0.00106 -0.00638
F32 -0.00154 0.00182 0.00633
F33 -0.00411 -0.00016 0.00477
F34 -0.00238 0.00277 -0.00202
F35 0.01403 -0.00078 -0.00356
F36 -0.00118 -0.00282 -0.00324
Na1 -0.00037 0.00021 -0.00065
Na2 -0.00057 -0.00055 -0.00128
Na3 -0.00008 -0.00112 0.00025
Na4 0.00348 -0.00521 0.04209
Si1 -0.00598 0.00573 0.01442
Mn1 0.00503 -0.00840 0.00867
Se1 -0.00068 0.01639 -0.00773
Pt1 0.00159 0.00003 -0.00546
Pt2 -0.00040 -0.00126 -0.00955
Pb1 -0.00468 -0.00587 -0.00851
Pb2 0.00649 0.00008 0.00185
Pb3 0.00650 0.00510 -0.00562
Pb4 -0.00556 0.00257 -0.00374

Si1 moved by 0.01500 0.00001 -0.00001
C1 0.01468 0.00302 -0.00506
F1 0.00314 -0.00112 -0.00166
F2 0.11410 -0.00651 -0.01010
F3 0.00043 0.00020 -0.00018
F4 -0.00186 0.00325 0.00393
F5 -0.00534 0.00132 0.00097
F6 -0.00188 0.00487 0.00143
F7 0.00326 0.00133 -0.00029
F8 -0.00437 -0.00365 0.00360
F9 -0.00239 -0.00124 0.00152
F10 0.04697 0.01480 0.01862
F11 -0.00314 -0.00042 -0.00010
F12 0.00038 -0.00107 0.00151
F13 0.04414 -0.00272 0.00553
F14 -0.00084 0.00050 0.00049
F15 -0.00578 0.00134 0.00134
F16 -0.00122 0.00168 0.00004
F17 -0.00191 0.00062 -0.00083
F18 -0.00072 0.00004 0.00079
F19 -0.00294 -0.00401 -0.00359
F20 -0.00227 0.00549 0.00489
F21 -0.01483 -0.00177 -0.00178
F22 0.04657 0.01281 -0.00673
F23 0.00119 -0.00175 0.00162
F24 0.00318 -0.00146 -0.00118
F25 0.00113 0.00177 -0.00026
F26 0.00121 0.00268 -0.00077
F27 -0.00222 0.00055 0.00084
F28 0.00265 0.00124 0.00083
F29 0.05059 0.00946 0.01460
F30 -0.00318 -0.00381 -0.00166
F31 0.00234 0.00311 0.00066
F32 -0.00168 0.00052 -0.00097
F33 -0.00332 -0.00035 0.00208
F34 -0.00078 0.00066 -0.00044
F35 0.15032 -0.02783 -0.00366
F36 -0.00251 -0.00281 -0.00219
Na1 -0.00091 0.00467 0.00345
Na2 -0.00084 -0.00052 -0.00154
Na3 -0.00211 -0.00231 0.00100
Na4 -0.00771 0.00597 0.00126
Si1 -0.52287 -0.01423 -0.00492
Mn1 0.00390 -0.00498 0.00286
Se1 0.00508 -0.00861 -0.00599
Pt1 -0.00092 0.00127 -0.00198
Pt2 -0.00234 0.00220 0.00587
Pb1 -0.00244 -0.00379 -0.00081
Pb2 0.09521 0.01432 -0.00089
Pb3 0.00917 -0.00655 -0.03122
Pb4 0.00355 0.00172 0.00920

Si1 moved by -0.01500 -0.00001 0.00001
C1 -0.00700 -0.00546 0.00760
F1 0.00175 0.00152 0.00222
F2 -0.11199 0.00345 0.00781
F3 -0.00103 0.00036 -0.00080
F4 0.00006 -0.00497 -0.00120
F5 0.00579 -0.00166 -0.00155
F6 0.00197 -0.00664 -0.00105
F7 0.00226 -0.00008 0.00044
F8 0.00222 0.00290 -0.00416
F9 -0.00258 0.00008 -0.00022
F10 -0.05224 -0.02239 -0.03843
F11 0.00388 0.00051 0.00058
F12 -0.00221 -0.00454 -0.00034
F13 -0.04732 -0.01675 0.01208
F14 -0.00042 0.00023 0.00016
F15 0.00450 -0.00042 -0.00203
F16 -0.00074 0.00104 -0.00007
F17 0.00217 0.00013 -0.00108
F18 -0.00279 0.00290 -0.00341
F19 0.00420 -0.00028 -0.00045
F20 0.00092 -0.00161 -0.00485
F21 0.01255 -0.00042 0.00227
F22 -0.04380 0.00640 -0.00808
F23 0.00059 -0.00081 0.00006
F24 0.00282 0.00068 0.00116
F25 0.00065 0.00018 -0.00011
F26 0.00105 0.00305 0.00018
F27 0.00132 0.00217 0.00060
F28 -0.00060 0.00104 -0.00050
F29 -0.04665 -0.00554 -0.00105
F30 0.00392 0.00120 -0.00117
F31 0.00170 -0.00159 0.00008
F32 0.00076 0.00082 0.00395
F33 -0.00019 -0.00258 0.00129
F34 -0.00038 0.00169 0.00004
F35 -0.14873 0.02942 0.00196
F36 -0.00025 0.00075 -0.00344
Na1 -0.00014 -0.00601 -0.00388
Na2 -0.00026 0.00004 0.00123
Na3 0.00174 0.00148 -0.00108
Na4 -0.00028 0.00051 0.00031
Si1 0.51631 0.01709 0.01219
Mn1 -0.00619 0.00093 -0.00117
Se1 -0.00224 0.00788 0.00698
Pt1 0.00054 -0.00223 0.00135
Pt2 0.00009 0.00141 -0.00217
Pb1 0.00121 0.00171 -0.00176
Pb2 -0.08615 -0.01102 -0.00003
Pb3 -0.00365 0.00781 0.02829
Pb4 -0.00721 -0.00436 -0.00873

Si1 moved by -0.00403 0.01445 0.00001
C1 0.00312 0.00502 0.00008
F1 0.00266 -0.00279 -0.00504
F2 -0.05307 0.04624 0.00453
F3 -0.00079 0.00212 0.00897
F4 0.00150 -0.00544 -0.00127
F5 0.00011 -0.00341 -0.00203
F6 0.00611 -0.00689 -0.00006
F7 0.00238 -0.00632 -0.00070
F8 -0.00120 -0.00052 0.00039
F9 -0.00383 0.00028 0.00244
F10 0.00125 0.09488 0.07426
F11 0.00042 -0.00129 -0.00129
F12 -0.00081 -0.00368 -0.00103
F13 -0.00613 0.15262 -0.06420
F14 -0.00030 -0.00421 -0.00163
F15 0.00150 -0.00058 -0.00038
F16 -0.00078 0.00063 0.00046
F17 0.00200 -0.00329 0.00444
F18 -0.00340 0.00081 -0.00193
F19 0.00698 -0.00483 -0.00471
F20 0.00226 -0.00288 -0.00765
F21 0.00417 0.00055 0.00288
F22 -0.00177 0.12686 -0.04217
F23 0.00331 -0.00040 0.00088
F24 0.00224 -0.00178 -0.00368
F25 0.00106 0.00323 0.00126
F26 0.00140 0.00195 -0.00134
F27 -0.00096 0.00098 0.00165
F28 0.00322 -0.00225 -0.00290
F29 -0.00217 0.07285 0.03535
F30 -0.00259 -0.00329 -0.00133
F31 0.00180 -0.01201 0.00385
F32 -0.00171 0.00178 -0.00251
F33 -0.00574 -0.00398 0.00780
F34 0.00089 -0.00804 0.00261
F35 -0.02957 0.05368 -0.00282
F36 -0.00117 -0.00393 -0.00342
Na1 0.00607 0.00948 0.00893
Na2 -0.00097 -0.00016 0.00170
Na3 -0.00464 0.01243 -0.01148
Na4 -0.00122 0.02436 0.00646
Si1 0.11765 -0.56228 -0.00528
Mn1 -0.00679 0.02048 0.00094
Se1 -0.00512 0.01968 0.01035
Pt1 0.00303 0.00202 -0.01141
Pt2 -0.00116 0.00319 0.00996
Pb1 -0.01099 0.00995 -0.02814
Pb2 -0.02397 -0.01235 -0.00086
Pb3 -0.00750 -0.00615 0.01342
Pb4 0.00319 -0.00336 0.00565

Si1 moved by 0.00403 -0.01445 -0.00001
C1 0.00454 -0.00765 0.00258
F1 0.00225 0.00326 0.00563
F2 0.03685 -0.04633 -0.00445
F3 0.00019 -0.00155 -0.00986
F4 -0.00329 0.00380 0.00400
F5 0.00037 0.00303 0.00143
F6 -0.00608 0.00507 0.00047
F7 0.00310 0.00752 0.00086
F8 -0.00091 -0.00015 -0.00104
F9 -0.00113 -0.00144 -0.00114
F10 -0.00457 -0.10050 -0.08846
F11 0.00036 0.00140 0.00177
F12 -0.00103 -0.00196 0.00219
F13 0.00453 -0.15747 0.07093
F14 -0.00097 0.00492 0.00228
F15 -0.00276 0.00153 -0.00033
F16 -0.00116 0.00209 -0.00047
F17 -0.00174 0.00408 -0.00639
F18 -0.00009 0.00214 -0.00071
F19 -0.00580 0.00052 0.00066
F20 -0.00356 0.00676 0.00764
F21 -0.00653 -0.00278 -0.00247
F22 0.00363 -0.12187 0.03616
F23 -0.00156 -0.00217 0.00081
F24 0.00376 0.00098 0.00364
F25 0.00072 -0.00130 -0.00163
F26 0.00085 0.00378 0.00073
F27 0.00006 0.00176 -0.00023
F28 -0.00111 0.00452 0.00318
F29 0.00516 -0.07114 -0.02584
F30 0.00328 0.00060 -0.00151
F31 0.00225 0.01360 -0.00317
F32 0.00078 -0.00042 0.00558
F33 0.00227 0.00103 -0.00445
F34 -0.00207 0.01031 -0.00299
F35 0.05430 -0.05471 -0.00083
F36 -0.00156 0.00200 -0.00224
Na1 -0.00699 -0.01080 -0.00926
Na2 -0.00013 -0.00032 -0.00201
Na3 0.00422 -0.01316 0.01125
Na4 -0.00687 -0.01822 -0.00498
Si1 -0.13088 0.56462 0.01243
Mn1 0.00461 -0.02439 0.00070
Se1 0.00785 -0.02051 -0.00926
Pt1 -0.00342 -0.00298 0.01076
Pt2 -0.00106 0.00042 -0.00637
Pb1 0.00981 -0.01205 0.02578
Pb2 0.03330 0.01588 -0.00018
Pb3 0.01306 0.00755 -0.01608
Pb4 -0.00684 0.00072 -0.00511

Si1 moved by -0.00372 -0.00651 0.01299
C1 -0.00136 -0.00856 -0.00041
F1 0.00297 -0.00269 -0.00403
F2 -0.03905 -0.01834 0.04665
F3 0.00042 0.00123 -0.01396
F4 0.00102 -0.00444 0.00084
F5 0.00353 -0.00581 -0.00436
F6 0.00202 -0.00536 0.00317
F7 0.00219 0.00443 0.00197
F8 0.00075 0.00075 -0.00058
F9 0.00059 0.00232 -0.00261
F10 0.00108 0.02731 0.12819
F11 0.00174 0.00024 0.00147
F12 -0.00307 -0.00699 -0.00189
F13 -0.01900 -0.14157 0.12323
F14 -0.00065 0.00368 0.00188
F15 -0.00070 0.00111 -0.00006
F16 -0.00231 0.00268 -0.00196
F17 -0.00278 0.01153 -0.01364
F18 -0.00144 0.00472 -0.00529
F19 -0.00347 0.00213 0.00382
F20 -0.00056 0.00221 0.00325
F21 0.00365 -0.00171 0.00558
F22 -0.01727 -0.08919 0.07593
F23 -0.00322 -0.00084 -0.00006
F24 0.00204 -0.00274 -0.00400
F25 -0.00115 -0.00250 -0.00318
F26 0.00237 0.00494 -0.00205
F27 0.00203 0.00293 0.00141
F28 0.00190 0.00001 -0.00059
F29 -0.00369 -0.00143 0.07421
F30 0.00243 0.00067 0.00040
F31 0.00253 0.00782 -0.00113
F32 -0.00242 -0.00054 -0.00355
F33 0.00393 0.00077 -0.00596
F34 -0.00011 0.00397 0.00177
F35 -0.02794 -0.01289 0.03787
F36 -0.00097 0.00251 -0.00183
Na1 0.00213 0.00497 -0.00411
Na2 -0.00176 0.00108 0.00475
Na3 0.00528 -0.01325 0.00926
Na4 -0.00415 -0.00389 -0.01174
Si1 0.12110 0.24786 -0.51502
Mn1 -0.00216 -0.00985 -0.00935
Se1 -0.00223 -0.00122 -0.00082
Pt1 -0.00419 -0.00873 0.01658
Pt2 0.00307 0.00667 0.01174
Pb1 0.01341 -0.02065 0.03242
Pb2 -0.02314 0.00135 -0.01046
Pb3 -0.02198 0.01263 0.02347
Pb4 0.00855 0.00064 0.01280

Si1 moved by 0.00372 0.00651 -0.01299
C1 0.00912 0.00600 0.00314
F1 0.00193 0.00314 0.00456
F2 0.02141 0.01792 -0.04610
F3 -0.00100 -0.00067 0.01315
F4 -0.00280 0.00273 0.00194
F5 -0.00311 0.00549 0.00379
F6 -0.00193 0.00356 -0.00286
F7 0.00332 -0.00321 -0.00182
F8 -0.00289 -0.00143 -0.00009
F9 -0.00553 -0.00345 0.00388
F10 -0.00423 -0.03027 -0.14277
F11 -0.00098 -0.00013 -0.00097
F12 0.00124 0.00138 0.00307
F13 0.01655 0.14045 -0.11670
F14 -0.00061 -0.00298 -0.00126
F15 -0.00059 -0.00016 -0.00066
F16 0.00036 0.00004 0.00194
F17 0.00302 -0.01072 0.01167
F18 -0.00206 -0.00177 0.00267
F19 0.00471 -0.00644 -0.00784
F20 -0.00081 0.00174 -0.00312
F21 -0.00605 -0.00052 -0.00521
F22 0.01977 0.09398 -0.08302
F23 0.00497 -0.00174 0.00176
F24 0.00395 0.00194 0.00396
F25 0.00291 0.00443 0.00279
F26 -0.00010 0.00082 0.00146
F27 -0.00297 -0.00021 -0.00002
F28 0.00018 0.00228 0.00093
F29 0.00680 0.00291 -0.06387
F30 -0.00172 -0.00334 -0.00323
F31 0.00152 -0.00622 0.00187
F32 0.00148 0.00187 0.00660
F33 -0.00737 -0.00370 0.00935
F34 -0.00105 -0.00164 -0.00217
F35 0.05380 0.01251 -0.04201
F36 -0.00177 -0.00447 -0.00384
Na1 -0.00313 -0.00633 0.00367
Na2 0.00064 -0.00155 -0.00503
Na3 -0.00574 0.01256 -0.00941
Na4 -0.00386 0.01027 0.01323
Si1 -0.13418 -0.25177 0.52323
Mn1 -0.00011 0.00594 0.01104
Se1 0.00506 0.00036 0.00168
Pt1 0.00377 0.00771 -0.01730
Pt2 -0.00527 -0.00305 -0.00807
Pb1 -0.01454 0.01842 -0.03483
Pb2 0.03231 0.00216 0.00933
Pb3 0.02778 -0.01154 -0.02624
Pb4 -0.01222 -0.00333 -0.01226

Mn1 moved by 0.01500 0.00001 -0.00001
C1 0.01451 -0.01201 -0.00445
F1 -0.00311 0.00088 -0.00121
F2 -0.00743 0.00294 0.00248
F3 0.00010 0.00058 -0.00463
F4 -0.00099 -0.00452 0.00215
F5 0.00545 -0.00191 -0.00044
F6 0.07401 -0.03578 0.03012
F7 0.17546 0.07929 -0.00368
F8 -0.00225 0.00084 0.00035
F9 -0.00328 -0.00061 0.00092
F10 -0.00207 -0.00186 -0.00820
F11 -0.00616 0.00011 -0.00164
F12 -0.00235 -0.00331 -0.00067
F13 -0.00054 -0.00882 0.00884
F14 0.05720 -0.02040 -0.04044
F15 -0.00684 0.00219 0.00161
F16 -0.00131 0.00135 -0.00416
F17 0.00282 -0.00049 -0.00031
F18 -0.00379 0.00299 -0.00331
F19 0.05496 -0.01359 -0.03367
F20 -0.00350 0.00095 0.00559
F21 0.00440 -0.00610 0.00517
F22 -0.00125 0.01132 -0.00609
F23 0.00232 -0.00053 0.00158
F24 0.00159 0.00055 -0.00027
F25 -0.00005 0.00117 0.00068
F26 0.00127 0.00222 -0.00143
F27 -0.00118 0.00324 0.00178
F28 0.00204 0.00048 0.00153
F29 -0.00114 0.00302 0.00643
F30 0.15046 0.05812 -0.01518
F31 -0.00208 -0.00227 0.00703
F32 0.00050 0.00000 -0.00142
F33 -0.00185 -0.00219 -0.00603
F34 0.09022 -0.07252 0.05686
F35 0.01107 -0.00086 -0.00194
F36 -0.00341 0.00402 -0.00119
Na1 -0.00224 -0.00507 0.00468
Na2 -0.00296 0.00128 -0.00374
Na3 -0.00690 0.01006 0.00934
Na4 0.02492 -0.00282 -0.00107
Si1 -0.00078 -0.00381 0.00096
Mn1 -0.60474 0.00124 -0.02338
Se1 0.01020 0.00736 -0.00812
Pt1 -0.00067 -0.00131 0.00806
Pt2 0.00514 0.00186 0.00712
Pb1 0.00139 -0.00420 -0.00879
Pb2 -0.01364 0.02197 0.01753
Pb3 -0.00291 -0.01824 0.01072
Pb4 -0.00080 0.00303 -0.00609

Mn1 moved by -0.01500 -0.00001 0.00001
C1 -0.00688 0.00917 0.00706
F1 0.00798 -0.00053 0.00195
F2 -0.01055 -0.00316 -0.00215
F3 -0.00071 -0.00002 0.00367
F4 -0.00081 0.00288 0.00060
F5 -0.00494 0.00157 -0.00017
F6 -0.07576 0.03740 -0.03239
F7 -0.18409 -0.08780 0.00369
F8 0.00014 -0.00148 -0.00101
F9 -0.00169 -0.00055 0.00036
F10 -0.00237 -0.00466 -0.00980
F11 0.00692 0.00001 0.00213
F12 0.00049 -0.00233 0.00183
F13 -0.00240 -0.00859 0.00745
F14 -0.05900 0.02091 0.04059
F15 0.00554 -0.00121 -0.00231
F16 -0.00065 0.00137 0.00417
F17 -0.00253 0.00126 -0.00165
F18 0.00028 -0.00004 0.00065
F19 -0.05351 0.00969 0.03020
F20 0.00214 0.00301 -0.00554
F21 -0.00675 0.00386 -0.00473
F22 0.00389 0.00613 -0.00777
F23 -0.00055 -0.00203 0.00013
F24 0.00442 -0.00135 0.00024
F25 0.00183 0.00079 -0.00104
F26 0.00100 0.00352 0.00085
F27 0.00031 -0.00047 -0.00033
F28 0.00001 0.00179 -0.00120
F29 0.00479 0.00011 0.00598
F30 -0.13911 -0.05215 0.01193
F31 0.00615 0.00392 -0.00643
F32 -0.00144 0.00136 0.00449
F33 -0.00165 -0.00078 0.00931
F34 -0.09076 0.07135 -0.05458
F35 0.01480 0.00034 -0.00182
F36 0.00062 -0.00594 -0.00438
Na1 0.00123 0.00373 -0.00513
Na2 0.00184 -0.00176 0.00349
Na3 0.00660 -0.01092 -0.00947
Na4 -0.03318 0.00934 0.00265
Si1 -0.01086 0.00518 0.00493
Mn1 0.60775 -0.00404 0.02553
Se1 -0.00737 -0.00832 0.00914
Pt1 0.00028 0.00033 -0.00865
Pt2 -0.00734 0.00174 -0.00357
Pb1 -0.00244 0.00207 0.00629
Pb2 0.02272 -0.01874 -0.01852
Pb3 0.00849 0.01949 -0.01336
Pb4 -0.00300 -0.00560 0.00666

Mn1 moved by -0.00403 0.01445 0.00001
C1 -0.00371 0.01678 0.00666
F1 0.00439 0.00309 0.00103
F2 -0.00348 -0.00769 -0.00141
F3 0.00037 -0.00237 -0.00306
F4 -0.00120 -0.00363 0.00218
F5 -0.00407 0.00134 0.00562
F6 -0.07243 0.10501 -0.05705
F7 0.02876 0.07366 0.00139
F8 -0.00024 -0.00422 0.00083
F9 -0.00165 -0.00212 -0.00180
F10 -0.00245 -0.00911 -0.01070
F11 0.00646 -0.00069 0.00400
F12 0.00110 -0.00059 0.00374
F13 -0.00167 -0.02147 0.01060
F14 -0.03513 0.08437 0.06756
F15 0.00237 -0.00270 -0.00203
F16 -0.00502 0.00474 -0.00298
F17 -0.00193 -0.00016 -0.00043
F18 -0.00067 0.00107 0.00171
F19 -0.03095 0.06887 0.05889
F20 -0.00134 0.00229 0.00354
F21 -0.00556 -0.00616 0.00276
F22 0.00338 0.00587 -0.00891
F23 -0.00029 -0.00153 -0.00241
F24 0.00208 0.00130 0.00110
F25 0.00210 0.00074 -0.00244
F26 0.00076 0.00466 0.00355
F27 -0.00024 -0.00217 -0.00108
F28 -0.00213 0.00116 0.00369
F29 0.00420 -0.00346 0.00548
F30 0.03187 0.06728 -0.00247
F31 0.00312 0.00627 0.00224
F32 0.00028 -0.00105 -0.00009
F33 -0.00312 0.00232 -0.00129
F34 -0.09166 0.16392 -0.09174
F35 0.00711 -0.00433 -0.00077
F36 0.00083 -0.00832 -0.00518
Na1 -0.00144 0.00927 -0.01254
Na2 0.00075 -0.00492 0.00616
Na3 0.01093 0.01415 0.01235
Na4 -0.01132 -0.00806 0.00206
Si1 -0.01008 0.02343 0.00473
Mn1 0.16375 -0.62005 0.00859
Se1 0.00036 -0.00145 -0.00892
Pt1 -0.00015 -0.00288 0.00332
Pt2 -0.00198 -0.00426 0.00184
Pb1 -0.00678 -0.00136 0.00972
Pb2 0.02252 0.03196 0.01460
Pb3 0.00014 0.03131 -0.02536
Pb4 0.00294 -0.00032 -0.00732

Mn1 moved by 0.00403 -0.01445 -0.00001
C1 0.01154 -0.01941 -0.00407
F1 0.00049 -0.00273 -0.00043
F2 -0.01445 0.00744 0.00173
F3 -0.00097 0.00294 0.00214
F4 -0.00059 0.00194 0.00057
F5 0.00456 -0.00169 -0.00620
F6 0.06573 -0.09877 0.05030
F7 -0.02384 -0.07201 -0.00125
F8 -0.00191 0.00352 -0.00143
F9 -0.00332 0.00096 0.00309
F10 -0.00197 0.00262 -0.00733
F11 -0.00576 0.00080 -0.00353
F12 -0.00294 -0.00503 -0.00258
F13 -0.00122 0.00418 0.00567
F14 0.03513 -0.08524 -0.07181
F15 -0.00370 0.00364 0.00133
F16 0.00307 -0.00202 0.00295
F17 0.00222 0.00093 -0.00152
F18 -0.00285 0.00188 -0.00437
F19 0.03083 -0.07103 -0.05803
F20 -0.00003 0.00164 -0.00345
F21 0.00317 0.00389 -0.00226
F22 -0.00071 0.01166 -0.00495
F23 0.00206 -0.00102 0.00411
F24 0.00390 -0.00209 -0.00115
F25 -0.00032 0.00121 0.00207
F26 0.00150 0.00106 -0.00417
F27 -0.00070 0.00492 0.00251
F28 0.00425 0.00111 -0.00338
F29 -0.00054 0.00666 0.00696
F30 -0.02964 -0.06953 -0.00033
F31 0.00091 -0.00471 -0.00150
F32 -0.00121 0.00239 0.00310
F33 -0.00039 -0.00524 0.00468
F34 0.09855 -0.17261 0.10169
F35 0.01874 0.00383 -0.00298
F36 -0.00368 0.00626 -0.00040
Na1 0.00046 -0.01070 0.01225
Na2 -0.00186 0.00444 -0.00644
Na3 -0.01152 -0.01501 -0.01261
Na4 0.00328 0.01443 -0.00051
Si1 -0.00167 -0.02227 0.00120
Mn1 -0.16806 0.61780 -0.01020
Se1 0.00247 0.00067 0.00986
Pt1 -0.00019 0.00193 -0.00399
Pt2 -0.00022 0.00785 0.00187
Pb1 0.00568 -0.00081 -0.01226
Pb2 -0.01306 -0.02856 -0.01538
Pb3 0.00535 -0.02996 0.02254
Pb4 -0.00671 -0.00231 0.00789

Mn1 moved by -0.00372 -0.00651 0.01299
C1 -0.00034 -0.00204 -0.00983
F1 0.00351 -0.00149 -0.00202
F2 -0.01106 0.00210 0.00453
F3 -0.00044 0.00138 -0.00273
F4 -0.00133 0.00527 -0.00150
F5 0.00296 0.00721 -0.00756
F6 0.03470 -0.06673 0.07295
F7 -0.07841 -0.06229 0.03843
F8 -0.00182 -0.00087 0.00301
F9 -0.00312 -0.00430 -0.00194
F10 -0.00238 -0.00069 -0.00806
F11 -0.00234 0.00139 -0.00198
F12 -0.00237 -0.00334 -0.00234
F13 -0.00187 -0.00360 0.00979
F14 -0.04300 0.02701 0.12645
F15 0.00081 0.00097 0.00069
F16 -0.00596 0.00039 -0.00217
F17 -0.00032 0.00534 -0.00663
F18 -0.00226 0.00357 -0.00562
F19 -0.03545 0.00715 0.09602
F20 0.00053 0.00250 -0.00264
F21 0.00168 0.00464 0.00246
F22 0.00277 0.00662 -0.00414
F23 -0.00113 -0.00231 -0.00145
F24 0.00222 0.00120 -0.00270
F25 0.00020 -0.00297 -0.00248
F26 -0.00031 0.00141 -0.00637
F27 0.00318 0.00166 0.00421
F28 0.00591 0.00371 -0.00485
F29 0.00015 0.00579 0.01040
F30 -0.07098 -0.05106 0.04202
F31 0.00513 0.00328 -0.00524
F32 -0.00040 0.00042 -0.00115
F33 -0.00323 -0.00443 0.00131
F34 0.06277 -0.12820 0.12065
F35 0.01117 0.00086 0.00046
F36 -0.00118 -0.00042 -0.00012
Na1 0.00170 -0.01071 0.01031
Na2 -0.00116 0.00101 0.01398
Na3 0.00521 0.00208 -0.01037
Na4 -0.01125 0.01096 -0.00666
Si1 -0.00405 -0.00740 -0.00652
Mn1 0.12496 0.28002 -0.49873
Se1 -0.00361 -0.01238 0.01273
Pt1 0.00641 0.00409 0.00900
Pt2 0.00293 0.00369 0.00944
Pb1 -0.00625 0.00460 0.01638
Pb2 0.01751 0.00235 -0.02405
Pb3 0.00808 -0.02712 0.01529
Pb4 -0.00858 -0.01048 0.00930

Mn1 moved by 0.00372 0.00651 -0.01299
C1 0.00803 -0.00051 0.01248
F1 0.00134 0.00186 0.00263
F2 -0.00692 -0.00231 -0.00421
F3 -0.00017 -0.00084 0.00178
F4 -0.00046 -0.00691 0.00427
F5 -0.00246 -0.00770 0.00703
F6 -0.03893 0.06984 -0.07574
F7 0.08097 0.06206 -0.03932
F8 -0.00030 0.00017 -0.00363
F9 -0.00186 0.00313 0.00323
F10 -0.00205 -0.00579 -0.00992
F11 0.00312 -0.00127 0.00250
F12 0.00054 -0.00229 0.00350
F13 -0.00106 -0.01378 0.00651
F14 0.04368 -0.03075 -0.13157
F15 -0.00210 -0.00004 -0.00142
F16 0.00403 0.00237 0.00215
F17 0.00062 -0.00459 0.00466
F18 -0.00125 -0.00061 0.00296
F19 0.03526 -0.00800 -0.09571
F20 -0.00187 0.00145 0.00275
F21 -0.00403 -0.00691 -0.00204
F22 -0.00012 0.01089 -0.00969
F23 0.00289 -0.00026 0.00316
F24 0.00375 -0.00198 0.00265
F25 0.00158 0.00493 0.00210
F26 0.00253 0.00430 0.00572
F27 -0.00409 0.00107 -0.00280
F28 -0.00370 -0.00139 0.00513
F29 0.00349 -0.00262 0.00198
F30 0.07509 0.05057 -0.04413
F31 -0.00102 -0.00171 0.00594
F32 -0.00054 0.00093 0.00420
F33 -0.00028 0.00147 0.00208
F34 -0.05772 0.12271 -0.11627
F35 0.01470 -0.00136 -0.00422
F36 -0.00162 -0.00167 -0.00548
Na1 -0.00265 0.00924 -0.01067
Na2 0.00006 -0.00155 -0.01438
Na3 -0.00561 -0.00283 0.01032
Na4 0.00326 -0.00454 0.00818
Si1 -0.00759 0.00864 0.01239
Mn1 -0.13007 -0.28049 0.50053
Se1 0.00624 0.01147 -0.01181
Pt1 -0.00673 -0.00499 -0.00962
Pt2 -0.00513 -0.00011 -0.00576
Pb1 0.00512 -0.00667 -0.01889
Pb2 -0.00834 0.00076 0.02300
Pb3 -0.00267 0.02851 -0.01789
Pb4 0.00488 0.00796 -0.00869

Se1 moved by 0.01500 0.00001 -0.00001
C1 -0.00280 -0.00160 0.01758
F1 0.00092 0.00177 0.00272
F2 -0.01193 -0.00009 0.00081
F3 -0.00149 -0.00058 0.00150
F4 0.04911 -0.01688 0.00566
F5 0.00497 -0.00214 -0.00938
F6 0.00006 -0.00069 -0.00015
F7 0.00081 -0.00196 0.00247
F8 0.00192 0.00160 -0.00791
F9 -0.00261 -0.00084 0.00039
F10 -0.00593 0.00205 -0.00494
F11 0.11704 0.01739 0.05563
F12 -0.00319 -0.00724 0.00901
F13 -0.00268 -0.00819 0.00984
F14 -0.00132 0.00089 0.00041
F15 0.00409 -0.00024 -0.00272
F16 -0.00298 0.00249 -0.00052
F17 0.00167 -0.00498 -0.00578
F18 -0.00066 0.00477 0.00037
F19 -0.00084 -0.00433 -0.00030
F20 0.07062 -0.01656 -0.05763
F21 0.00134 -0.00213 -0.00225
F22 0.00153 0.01045 -0.00620
F23 -0.00141 -0.00100 0.00061
F24 -0.00640 0.00423 -0.00340
F25 -0.00218 -0.00322 -0.00129
F26 -0.00848 0.00152 0.00119
F27 -0.00199 0.00088 -0.00336
F28 0.15909 0.00011 -0.02046
F29 0.00081 0.00222 0.00576
F30 -0.00133 -0.00227 -0.00232
F31 0.04198 0.00978 0.00040
F32 -0.00257 -0.00503 0.00653
F33 -0.00235 0.00029 0.00317
F34 -0.00846 0.00362 -0.00105
F35 0.01474 0.00168 -0.00130
F36 -0.00062 -0.00199 -0.00529
Na1 0.04493 -0.00279 -0.00517
Na2 -0.00287 -0.00526 0.00316
Na3 -0.00015 -0.00046 -0.00194
Na4 -0.00672 0.00131 0.00151
Si1 -0.00221 -0.00511 -0.00311
Mn1 0.00762 -0.00058 -0.00171
Se1 -0.46183 0.00453 0.01648
Pt1 0.00886 -0.00657 -0.00549
Pt2 0.01512 0.00866 -0.00632
Pb1 -0.00712 0.01275 -0.00052
Pb2 0.00214 0.00615 0.00300
Pb3 -0.00630 0.00213 -0.00359
Pb4 0.00993 0.00128 0.01589

Se1 moved by -0.01500 -0.00001 0.00001
C1 0.01060 -0.00093 -0.01493
F1 0.00395 -0.00140 -0.00213
F2 -0.00605 -0.00011 -0.00048
F3 0.00089 0.00113 -0.00244
F4 -0.05097 0.01555 -0.00295
F5 -0.00439 0.00181 0.00880
F6 0.00005 -0.00113 0.00051
F7 0.00478 0.00321 -0.00230
F8 -0.00407 -0.00230 0.00733
F9 -0.00237 -0.00036 0.00091
F10 0.00151 -0.00843 -0.01298
F11 -0.12991 -0.01892 -0.06037
F12 0.00128 0.00164 -0.00792
F13 -0.00023 -0.00920 0.00646
F14 0.00006 -0.00017 0.00024
F15 -0.00541 0.00118 0.00198
F16 0.00099 0.00024 0.00050
F17 -0.00136 0.00571 0.00381
F18 -0.00292 -0.00176 -0.00297
F19 0.00211 0.00000 -0.00371
F20 -0.07275 0.02068 0.05824
F21 -0.00369 -0.00010 0.00267
F22 0.00113 0.00712 -0.00764
F23 0.00317 -0.00157 0.00108
F24 0.01227 -0.00494 0.00324
F25 0.00397 0.00522 0.00093
F26 0.01067 0.00408 -0.00187
F27 0.00106 0.00184 0.00477
F28 -0.14209 0.00359 0.02143
F29 0.00285 0.00094 0.00663
F30 0.00206 -0.00038 -0.00051
F31 -0.03789 -0.00810 0.00044
F32 0.00163 0.00645 -0.00354
F33 -0.00117 -0.00323 0.00021
F34 0.00734 -0.00139 0.00078
F35 0.01115 -0.00223 -0.00247
F36 -0.00219 -0.00010 -0.00031
Na1 -0.04582 0.00137 0.00465
Na2 0.00168 0.00480 -0.00352
Na3 -0.00029 -0.00036 0.00186
Na4 -0.00128 0.00506 0.00011
Si1 -0.00953 0.00631 0.00893
Mn1 -0.00996 -0.00331 0.00328
Se1 0.46419 -0.00578 -0.01139
Pt1 -0.00910 0.00576 0.00488
Pt2 -0.01727 -0.00522 0.01009
Pb1 0.00582 -0.01503 -0.00211
Pb2 0.00718 -0.00275 -0.00394
Pb3 0.01192 -0.00080 0.00084
Pb4 -0.01372 -0.00385 -0.01517

Se1 moved by -0.00403 0.01445 0.00001
C1 0.00792 -0.00901 0.00452
F1 0.00159 0.00110 0.00511
F2 -0.00929 -0.00220 -0.00137
F3 0.00113 0.00103 -0.00448
F4 -0.02740 0.16194 0.00846
F5 0.00144 0.00951 0.00781
F6 -0.00025 -0.00162 0.00213
F7 -0.00051 0.00397 0.00369
F8 -0.00181 0.00169 -0.00165
F9 -0.00128 -0.00909 0.00019
F10 0.00241 -0.00941 -0.01485
F11 -0.00997 0.04139 -0.00437
F12 -0.00528 -0.00013 0.00279
F13 0.00002 -0.00875 0.00503
F14 -0.00141 0.00117 0.00489
F15 -0.00264 0.00142 -0.00089
F16 -0.00313 -0.00139 0.00309
F17 -0.00395 0.00630 -0.00763
F18 0.00275 0.00104 -0.00727
F19 -0.00595 -0.00618 0.00234
F20 -0.03692 0.07890 0.08672
F21 -0.00245 -0.00080 -0.00208
F22 0.00261 -0.00419 -0.00260
F23 0.00054 -0.00495 0.00209
F24 0.00610 0.00097 0.00181
F25 -0.00176 -0.00931 -0.00541
F26 0.00287 0.00340 -0.00205
F27 -0.00100 0.00223 -0.00013
F28 -0.04430 0.04337 0.00298
F29 0.00309 -0.00115 0.00588
F30 0.00055 -0.00508 -0.00159
F31 -0.01258 0.02131 -0.03860
F32 -0.00721 -0.00144 0.00441
F33 0.00394 -0.00747 0.00063
F34 0.00094 0.00169 0.00088
F35 0.01571 -0.00588 -0.00556
F36 -0.00183 0.00278 -0.00214
Na1 -0.01094 -0.00586 0.00101
Na2 -0.00736 0.01074 -0.01968
Na3 -0.00097 -0.00062 0.00114
Na4 -0.00521 0.01001 -0.01562
Si1 -0.01471 0.02006 0.01028
Mn1 0.00404 -0.00137 -0.00905
Se1 0.13000 -0.39646 -0.05835
Pt1 -0.01352 0.01279 0.00707
Pt2 0.00870 0.00694 -0.00933
Pb1 0.02212 0.03984 0.02896
Pb2 0.01322 0.02417 0.00693
Pb3 0.00668 -0.00710 0.00349
Pb4 -0.00486 -0.01047 0.00032

Se1 moved by 0.00403 -0.01445 -0.00001
C1 -0.00018 0.00644 -0.00170
F1 0.00328 -0.00074 -0.00450
F2 -0.00868 0.00197 0.00172
F3 -0.00171 -0.00046 0.00350
F4 0.02674 -0.17932 -0.00325
F5 -0.00095 -0.00994 -0.00837
F6 0.00033 -0.00016 -0.00179
F7 0.00603 -0.00268 -0.00352
F8 -0.00032 -0.00238 0.00096
F9 -0.00365 0.00801 0.00110
F10 -0.00693 0.00291 -0.00309
F11 0.01083 -0.04123 0.00498
F12 0.00343 -0.00556 -0.00158
F13 -0.00295 -0.00869 0.01128
F14 0.00015 -0.00044 -0.00427
F15 0.00135 -0.00049 0.00014
F16 0.00121 0.00411 -0.00314
F17 0.00420 -0.00547 0.00567
F18 -0.00633 0.00210 0.00466
F19 0.00720 0.00193 -0.00633
F20 0.03567 -0.07440 -0.08836
F21 0.00008 -0.00144 0.00258
F22 0.00002 0.02172 -0.01122
F23 0.00122 0.00239 -0.00041
F24 -0.00012 -0.00181 -0.00185
F25 0.00351 0.01120 0.00501
F26 -0.00057 0.00242 0.00147
F27 0.00006 0.00049 0.00150
F28 0.04637 -0.04079 -0.00261
F29 0.00056 0.00431 0.00656
F30 0.00021 0.00248 -0.00122
F31 0.01680 -0.01424 0.03642
F32 0.00634 0.00277 -0.00140
F33 -0.00740 0.00452 0.00272
F34 -0.00211 0.00071 -0.00132
F35 0.01010 0.00539 0.00186
F36 -0.00097 -0.00486 -0.00349
Na1 0.00998 0.00459 -0.00145
Na2 0.00632 -0.01131 0.01962
Na3 0.00054 -0.00019 -0.00118
Na4 -0.00279 -0.00357 0.01706
Si1 0.00316 -0.01876 -0.00454
Mn1 -0.00632 -0.00273 0.01075
Se1 -0.12872 0.40454 0.06105
Pt1 0.01294 -0.01378 -0.00764
Pt2 -0.01093 -0.00322 0.01304
Pb1 -0.02309 -0.04183 -0.03137
Pb2 -0.00406 -0.02089 -0.00799
Pb3 -0.00105 0.00836 -0.00623
Pb4 0.00104 0.00785 0.00016

Se1 moved by -0.00372 -0.00651 0.01299
C1 0.01257 0.00569 0.01202
F1 0.00357 0.00023 -0.00576
F2 -0.00687 -0.00028 -0.00092
F3 -0.00076 -0.00123 0.00065
F4 -0.00497 -0.06047 0.02881
F5 -0.00458 -0.00903 -0.01096
F6 -0.00072 0.00365 -0.00475
F7 0.01290 0.00653 -0.00543
F8 -0.00358 -0.00134 -0.00146
F9 -0.00366 0.00438 0.00081
F10 -0.00170 -0.00315 -0.00492
F11 0.02504 -0.01370 0.04645
F12 0.00672 0.00047 -0.00553
F13 0.00030 -0.01240 0.00811
F14 0.00052 0.00043 -0.00510
F15 -0.00212 -0.00044 -0.00212
F16 0.00043 0.00445 -0.00367
F17 0.00080 -0.00560 0.00299
F18 -0.00401 -0.00036 0.00345
F19 0.00468 0.00198 -0.00349
F20 -0.06118 0.04186 0.24676
F21 -0.00249 -0.00284 -0.00207
F22 0.00153 0.01413 -0.00834
F23 0.00454 -0.00063 0.00161
F24 0.00264 -0.00190 -0.00038
F25 0.00560 0.01277 0.00328
F26 0.00280 0.00218 0.00085
F27 -0.00332 -0.00051 -0.00258
F28 -0.06579 -0.02001 0.03752
F29 0.00212 0.00114 0.00259
F30 0.00303 0.00384 -0.00140
F31 -0.00368 -0.04132 0.07971
F32 0.00493 0.00396 -0.00003
F33 -0.00502 0.00102 0.00422
F34 0.00080 0.00167 -0.00037
F35 0.01204 -0.00298 -0.00021
F36 -0.00310 -0.00437 -0.00548
Na1 -0.00858 0.00180 -0.00471
Na2 0.00632 -0.01113 0.01495
Na3 -0.00206 -0.00066 0.00623
Na4 -0.00212 -0.00615 0.01261
Si1 -0.00880 0.00132 0.00267
Mn1 -0.01406 -0.01329 0.01109
Se1 0.12326 0.13089 -0.43253
Pt1 -0.00078 -0.00139 -0.00708
Pt2 -0.01685 -0.01343 0.01291
Pb1 -0.01236 -0.02537 -0.02836
Pb2 0.00297 -0.00775 -0.00976
Pb3 0.00041 0.00992 0.01409
Pb4 0.00252 0.00726 0.00306

Se1 moved by 0.00372 0.00651 -0.01299
C1 -0.00493 -0.00841 -0.00929
F1 0.00130 0.00014 0.00644
F2 -0.01109 0.00004 0.00121
F3 0.00016 0.00178 -0.00158
F4 0.00368 0.05390 -0.02538
F5 0.00501 0.00858 0.01034
F6 0.00080 -0.00546 0.00509
F7 -0.00758 -0.00538 0.00570
F8 0.00148 0.00069 0.00077
F9 -0.00128 -0.00554 0.00050
F10 -0.00271 -0.00341 -0.01315
F11 -0.02403 0.01396 -0.04536
F12 -0.00852 -0.00610 0.00670
F13 -0.00323 -0.00499 0.00815
F14 -0.00180 0.00029 0.00575
F15 0.00085 0.00139 0.00138
F16 -0.00236 -0.00173 0.00367
F17 -0.00054 0.00638 -0.00491
F18 0.00058 0.00326 -0.00611
F19 -0.00347 -0.00634 -0.00055
F20 0.06355 -0.04469 -0.26348
F21 0.00010 0.00060 0.00246
F22 0.00113 0.00333 -0.00551
F23 -0.00281 -0.00194 0.00008
F24 0.00339 0.00109 0.00039
F25 -0.00379 -0.01079 -0.00365
F26 -0.00054 0.00360 -0.00140
F27 0.00241 0.00326 0.00398
F28 0.06823 0.02241 -0.03656
F29 0.00154 0.00200 0.00978
F30 -0.00234 -0.00653 -0.00145
F31 0.00792 0.04803 -0.08163
F32 -0.00589 -0.00262 0.00314
F33 0.00155 -0.00397 -0.00085
F34 -0.00201 0.00071 -0.00007
F35 0.01382 0.00243 -0.00359
F36 0.00033 0.00236 -0.00010
Na1 0.00762 -0.00315 0.00429
Na2 -0.00740 0.01056 -0.01533
Na3 0.00166 -0.00019 -0.00634
Na4 -0.00593 0.01271 -0.01118
Si1 -0.00290 0.00008 0.00336
Mn1 0.01203 0.00939 -0.00938
Se1 -0.12557 -0.12544 0.45090
Pt1 0.00038 0.00038 0.00642
Pt2 0.01451 0.01687 -0.00938
Pb1 0.01127 0.02328 0.02599
Pb2 0.00635 0.01126 0.00893
Pb3 0.00518 -0.00846 -0.01665
Pb4 -0.00624 -0.00979 -0.00256

Pt1 moved by 0.01500 0.00001 -0.00001
C1 0.00987 -0.00123 0.00331
F1 0.00252 -0.00003 0.00179
F2 -0.00860 -0.00046 -0.00104
F3 0.06587 0.00635 -0.04088
F4 -0.00073 0.00159 0.00181
F5 -0.00459 -0.00103 -0.00104
F6 -0.00125 0.00309 -0.00264
F7 0.00238 0.00080 0.00022
F8 -0.00175 -0.00009 -0.00085
F9 0.11674 0.09360 0.01840
F10 -0.00281 -0.00427 -0.00857
F11 0.00381 0.00129 0.00078
F12 0.00162 -0.00081 0.00107
F13 -0.00083 -0.00940 0.01008
F14 0.00030 -0.00079 -0.00242
F15 -0.00320 0.00089 0.00017
F16 0.00081 0.00450 0.00125
F17 -0.01120 -0.00008 -0.00178
F18 0.21309 -0.09433 0.02775
F19 -0.00058 -0.00299 -0.00720
F20 -0.00141 0.00295 0.00177
F21 -0.00697 -0.00051 -0.00078
F22 0.00102 0.00816 -0.00583
F23 0.19620 -0.09582 0.02212
F24 0.00170 -0.00251 0.00032
F25 -0.00198 0.00128 -0.00052
F26 0.11901 0.09954 0.01981
F27 -0.00289 0.00088 -0.00104
F28 -0.00710 0.00004 -0.00048
F29 0.00392 0.00135 0.00715
F30 0.00163 -0.00167 0.00049
F31 -0.00213 0.00251 0.00234
F32 -0.00189 0.00526 0.00163
F33 0.06483 0.00133 -0.04629
F34 -0.00096 0.00209 -0.00275
F35 0.01493 -0.00009 -0.00143
F36 -0.00209 -0.00133 -0.00310
Na1 -0.00016 0.00378 0.00350
Na2 -0.00146 0.00561 0.00263
Na3 -0.00264 -0.00234 -0.00213
Na4 -0.00370 0.00350 -0.00106
Si1 -0.00656 0.00382 -0.00030
Mn1 -0.00161 -0.00213 0.00819
Se1 0.01039 -0.01165 -0.00321
Pt1 -0.83231 -0.02527 -0.01010
Pt2 0.00049 -0.00274 -0.00211
Pb1 0.06466 0.00938 -0.00106
Pb2 -0.00422 -0.00117 0.01015
Pb3 0.00913 -0.01040 0.01472
Pb4 0.01059 0.00934 -0.01289

Pt1 moved by -0.01500 -0.00001 0.00001
C1 -0.00217 -0.00132 -0.00060
F1 0.00234 0.00040 -0.00116
F2 -0.00936 0.00023 0.00137
F3 -0.06600 -0.00583 0.04041
F4 -0.00107 -0.00329 0.00094
F5 0.00510 0.00070 0.00046
F6 0.00135 -0.00491 0.00301
F7 0.00315 0.00045 -0.00007
F8 -0.00037 -0.00059 0.00021
F9 -0.11809 -0.08758 -0.01562
F10 -0.00163 -0.00225 -0.00944
F11 -0.00309 -0.00118 -0.00029
F12 -0.00347 -0.00482 0.00011
F13 -0.00209 -0.00800 0.00621
F14 -0.00157 0.00152 0.00307
F15 0.00192 0.00004 -0.00090
F16 -0.00275 -0.00180 -0.00128
F17 0.01166 0.00090 -0.00018
F18 -0.20013 0.08653 -0.02658
F19 0.00186 -0.00130 0.00324
F20 0.00004 0.00099 -0.00171
F21 0.00461 -0.00172 0.00124
F22 0.00162 0.00932 -0.00798
F23 -0.21078 0.10449 -0.02402
F24 0.00430 0.00170 -0.00034
F25 0.00376 0.00065 0.00016
F26 -0.11938 -0.10087 -0.02148
F27 0.00196 0.00185 0.00243
F28 0.00918 0.00224 0.00081
F29 -0.00027 0.00180 0.00526
F30 -0.00092 -0.00097 -0.00331
F31 0.00613 -0.00087 -0.00166
F32 0.00095 -0.00389 0.00141
F33 -0.06913 -0.00422 0.04954
F34 -0.00019 0.00025 0.00236
F35 0.01091 -0.00044 -0.00232
F36 -0.00070 -0.00076 -0.00251
Na1 -0.00086 -0.00513 -0.00392
Na2 0.00038 -0.00609 -0.00294
Na3 0.00224 0.00155 0.00206
Na4 -0.00431 0.00291 0.00259
Si1 -0.00509 -0.00249 0.00619
Mn1 -0.00067 -0.00189 -0.00658
Se1 -0.00757 0.01081 0.00421
Pt1 0.83080 0.02352 0.00844
Pt2 -0.00271 0.00634 0.00573
Pb1 -0.06556 -0.01139 -0.00138
Pb2 0.01343 0.00455 -0.01114
Pb3 -0.00354 0.01174 -0.01753
Pb4 -0.01436 -0.01204 0.01345

Pt1 moved by -0.00403 0.01445 0.00001
C1 0.00392 -0.00196 0.00386
F1 0.00339 -0.00179 -0.00129
F2 -0.00798 -0.00055 0.00313
F3 -0.01262 0.05798 -0.01107
F4 0.00002 -0.01077 0.00307
F5 -0.00042 -0.00320 -0.00118
F6 0.00089 -0.00441 0.00252
F7 0.00312 0.00083 -0.00063
F8 -0.00095 -0.00004 -0.00127
F9 0.06439 0.17247 0.02254
F10 -0.00279 -0.00478 -0.00811
F11 0.00412 -0.00336 -0.00150
F12 -0.00296 -0.01124 0.00139
F13 -0.00158 -0.00929 0.00936
F14 -0.00050 -0.00097 -0.00269
F15 -0.00052 0.00066 -0.00076
F16 0.00522 -0.00574 -0.00180
F17 0.00300 0.00609 -0.00273
F18 -0.13990 0.13435 -0.02779
F19 0.00103 0.00085 0.00096
F20 0.00003 0.00057 -0.00233
F21 -0.00091 -0.00056 0.00952
F22 0.00037 0.00745 -0.00430
F23 -0.15226 0.14101 -0.02438
F24 0.00597 -0.00547 0.00128
F25 -0.00196 -0.00318 -0.00035
F26 0.06621 0.18113 0.02678
F27 -0.00083 0.00153 0.00010
F28 -0.00158 -0.00080 -0.00111
F29 0.00175 0.00202 0.00962
F30 0.00095 -0.00028 0.00017
F31 0.00580 0.00454 -0.00085
F32 0.00104 -0.00260 0.00084
F33 -0.01588 0.05499 -0.01142
F34 -0.00154 0.00287 -0.00342
F35 0.01056 -0.00118 -0.00018
F36 -0.00142 -0.00094 -0.00314
Na1 0.00105 0.00658 0.00333
Na2 0.00079 0.01072 0.00306
Na3 -0.00096 -0.00238 0.00595
Na4 -0.00340 0.00249 0.00058
Si1 -0.00396 0.00277 -0.00334
Mn1 -0.00179 -0.00458 0.00238
Se1 -0.00687 0.01427 0.00459
Pt1 0.20057 -0.74131 0.05313
Pt2 -0.00588 0.02012 0.00263
Pb1 -0.02306 -0.02961 0.00008
Pb2 0.00349 0.00882 -0.02321
Pb3 -0.00429 0.00958 -0.01745
Pb4 0.00896 0.00610 -0.01461

Pt1 moved by 0.00403 -0.01445 -0.00001
C1 0.00376 -0.00059 -0.00122
F1 0.00148 0.00215 0.00191
F2 -0.00992 0.00032 -0.00280
F3 0.01198 -0.05713 0.00968
F4 -0.00183 0.00902 -0.00030
F5 0.00092 0.00285 0.00060
F6 -0.00079 0.00261 -0.00216
F7 0.00240 0.00041 0.00078
F8 -0.00117 -0.00066 0.00065
F9 -0.06228 -0.16647 -0.01945
F10 -0.00164 -0.00173 -0.00990
F11 -0.00347 0.00350 0.00201
F12 0.00113 0.00570 -0.00025
F13 -0.00134 -0.00813 0.00695
F14 -0.00076 0.00168 0.00331
F15 -0.00076 0.00027 0.00004
F16 -0.00711 0.00840 0.00172
F17 -0.00269 -0.00535 0.00084
F18 0.14864 -0.13641 0.02766
F19 0.00025 -0.00513 -0.00502
F20 -0.00141 0.00337 0.00241
F21 -0.00147 -0.00167 -0.00901
F22 0.00227 0.01007 -0.00955
F23 0.14083 -0.13791 0.02346
F24 0.00005 0.00465 -0.00131
F25 0.00375 0.00518 0.00000
F26 -0.07175 -0.18446 -0.02907
F27 -0.00008 0.00119 0.00132
F28 0.00361 0.00306 0.00145
F29 0.00191 0.00114 0.00279
F30 -0.00025 -0.00235 -0.00302
F31 -0.00179 -0.00299 0.00155
F32 -0.00195 0.00399 0.00219
F33 0.01231 -0.05818 0.01542
F34 0.00039 -0.00054 0.00305
F35 0.01525 0.00066 -0.00357
F36 -0.00137 -0.00114 -0.00246
Na1 -0.00210 -0.00794 -0.00377
Na2 -0.00183 -0.01116 -0.00334
Na3 0.00056 0.00154 -0.00602
Na4 -0.00460 0.00392 0.00097
Si1 -0.00771 -0.00147 0.00924
Mn1 -0.00049 0.00060 -0.00069
Se1 0.00985 -0.01502 -0.00366
Pt1 -0.19925 0.74149 -0.05392
Pt2 0.00353 -0.01657 0.00100
Pb1 0.02196 0.02745 -0.00249
Pb2 0.00569 -0.00554 0.02211
Pb3 0.00993 -0.00820 0.01469
Pb4 -0.01278 -0.00865 0.01512

Pt1 moved by -0.00372 -0.00651 0.01299
C1 -0.00007 0.00272 0.00841
F1 0.00141 0.00208 0.00048
F2 -0.01414 0.00230 -0.00434
F3 -0.05409 -0.04870 0.25908
F4 -0.00083 0.00227 0.00142
F5 0.00479 0.00412 0.00195
F6 -0.00164 0.00271 -0.00381
F7 0.00102 -0.00175 -0.00147
F8 -0.00020 0.00053 -0.00288
F9 -0.05789 -0.08533 0.04063
F10 -0.00150 -0.00058 -0.01030
F11 0.00066 -0.00039 0.00193
F12 -0.00045 0.00167 0.00094
F13 -0.00236 -0.00431 0.00010
F14 -0.00095 -0.00195 -0.00207
F15 0.00275 -0.00068 -0.00223
F16 -0.00179 -0.00006 0.00172
F17 0.00491 -0.00339 0.00329
F18 0.00691 -0.04154 0.05199
F19 -0.00196 -0.00463 -0.00570
F20 -0.00038 0.00166 0.00049
F21 -0.00023 -0.00102 -0.01236
F22 0.00512 0.01344 -0.01064
F23 0.01171 -0.04368 0.05501
F24 0.00253 0.00302 0.00134
F25 0.00300 0.00413 0.00135
F26 -0.05853 -0.09059 0.03612
F27 -0.00082 0.00055 -0.00109
F28 0.00579 0.00190 0.00169
F29 0.00100 0.00290 -0.00010
F30 -0.00399 -0.00350 -0.00771
F31 0.00500 -0.00641 0.00393
F32 -0.00160 0.00162 0.00451
F33 -0.06140 -0.04736 0.26159
F34 -0.00219 -0.00087 -0.00111
F35 0.01711 0.00238 -0.00551
F36 -0.00095 -0.00365 -0.00425
Na1 -0.00028 -0.00351 -0.00368
Na2 -0.00038 -0.00551 -0.00290
Na3 -0.00066 0.01062 0.00896
Na4 -0.00732 0.00426 0.00628
Si1 -0.00783 -0.01181 0.01829
Mn1 0.00662 0.00450 0.01146
Se1 -0.00264 0.00249 -0.00539
Pt1 0.20854 0.38862 -0.72527
Pt2 -0.00213 -0.00572 -0.00123
Pb1 -0.01094 0.01034 -0.01432
Pb2 0.02203 -0.02229 0.02598
Pb3 0.01279 -0.00865 0.00842
Pb4 -0.02369 -0.02316 0.01097

Pt1 moved by 0.00372 0.00651 -0.01299
C1 0.00778 -0.00526 -0.00572
F1 0.00346 -0.00171 0.00014
F2 -0.00380 -0.00253 0.00463
F3 0.04888 0.04701 -0.23647
F4 -0.00097 -0.00396 0.00134
F5 -0.00430 -0.00444 -0.00252
F6 0.00172 -0.00447 0.00413
F7 0.00449 0.00300 0.00162
F8 -0.00193 -0.00123 0.00225
F9 0.05452 0.08636 -0.03793
F10 -0.00293 -0.00595 -0.00768
F11 0.00010 0.00050 -0.00142
F12 -0.00139 -0.00727 0.00024
F13 -0.00055 -0.01313 0.01625
F14 -0.00031 0.00268 0.00271
F15 -0.00404 0.00161 0.00151
F16 -0.00017 0.00279 -0.00175
F17 -0.00458 0.00418 -0.00524
F18 -0.01046 0.04464 -0.05499
F19 0.00321 0.00036 0.00171
F20 -0.00100 0.00228 -0.00040
F21 -0.00214 -0.00123 0.01280
F22 -0.00246 0.00407 -0.00316
F23 -0.01003 0.04083 -0.05290
F24 0.00347 -0.00383 -0.00137
F25 -0.00121 -0.00220 -0.00173
F26 0.05910 0.09362 -0.03812
F27 -0.00010 0.00217 0.00249
F28 -0.00372 0.00038 -0.00136
F29 0.00266 0.00023 0.01249
F30 0.00464 0.00085 0.00481
F31 -0.00098 0.00804 -0.00317
F32 0.00067 -0.00027 -0.00147
F33 0.06233 0.04757 -0.28400
F34 0.00102 0.00321 0.00072
F35 0.00870 -0.00291 0.00176
F36 -0.00185 0.00156 -0.00136
Na1 -0.00074 0.00216 0.00325
Na2 -0.00072 0.00504 0.00261
Na3 0.00025 -0.01148 -0.00901
Na4 -0.00073 0.00215 -0.00472
Si1 -0.00384 0.01319 -0.01244
Mn1 -0.00881 -0.00850 -0.00979
Se1 0.00546 -0.00336 0.00629
Pt1 -0.20864 -0.38976 0.72669
Pt2 -0.00009 0.00931 0.00488
Pb1 0.00987 -0.01248 0.01187
Pb2 -0.01267 0.02554 -0.02708
Pb3 -0.00719 0.00995 -0.01109
Pb4 0.01986 0.02054 -0.01032

Pt2 moved by 0.01500 0.00001 -0.00001
C1 0.00151 0.00436 -0.00387
F1 0.07259 -0.01545 -0.04954
F2 -0.00690 -0.00040 -0.00079
F3 0.00062 0.00349 -0.00012
F4 -0.00499 -0.00752 0.00534
F5 -0.00864 -0.00016 0.00101
F6 -0.00193 -0.00141 -0.00338
F7 0.00169 -0.00049 -0.00266
F8 -0.00098 -0.00173 0.00124
F9 -0.00613 0.00083 0.00180
F10 -0.00166 -0.00501 -0.01365
F11 -0.00183 -0.00162 0.00144
F12 0.11052 0.09223 -0.00520
F13 -0.00148 -0.00733 0.00651
F14 -0.00538 -0.00085 -0.00206
F15 0.00131 -0.00023 0.00005
F16 0.21314 -0.09135 0.06011
F17 -0.00291 0.00020 -0.00125
F18 -0.00397 -0.00012 -0.00062
F19 0.00165 -0.00290 -0.00437
F20 -0.00171 0.00095 0.00108
F21 -0.00771 -0.00113 0.00246
F22 0.00106 0.00914 -0.00824
F23 0.00272 0.00221 0.00258
F24 0.19784 -0.07214 0.05602
F25 0.12037 0.08875 -0.01185
F26 0.00369 0.00512 -0.00055
F27 -0.00030 0.00009 0.00260
F28 -0.00893 0.00239 -0.00216
F29 0.00377 0.00304 0.00730
F30 -0.00166 -0.00203 -0.00096
F31 -0.00026 -0.00554 0.00055
F32 0.06303 -0.01027 -0.04709
F33 -0.00217 -0.00148 0.00227
F34 -0.00149 0.00253 -0.00151
F35 0.01106 -0.00025 -0.00180
F36 -0.00127 -0.00304 -0.00206
Na1 -0.00500 -0.00448 0.00754
Na2 0.02524 0.00181 -0.00208
Na3 0.00217 -0.00740 0.00693
Na4 -0.00578 0.00383 -0.00027
Si1 -0.00704 0.00024 0.00717
Mn1 0.00511 -0.00119 0.00770
Se1 0.01763 0.01440 -0.00567
Pt1 0.00142 -0.00492 -0.00325
Pt2 -0.79529 0.01456 -0.00757
Pb1 0.00047 0.01243 0.01145
Pb2 0.00697 0.00055 -0.00544
Pb3 0.01413 0.01050 0.00638
Pb4 0.00556 -0.02340 -0.01155

Pt2 moved by -0.01500 -0.00001 0.00001
C1 0.00619 -0.00696 0.00652
F1 -0.06744 0.01617 0.05137
F2 -0.01106 0.00017 0.00113
F3 -0.00122 -0.00295 -0.00084
F4 0.00315 0.00570 -0.00252
F5 0.00905 -0.00026 -0.00159
F6 0.00201 -0.00041 0.00371
F7 0.00383 0.00174 0.00281
F8 -0.00114 0.00104 -0.00187
F9 0.00118 -0.00195 -0.00052
F10 -0.00274 -0.00149 -0.00429
F11 0.00257 0.00171 -0.00094
F12 -0.11021 -0.09147 0.00634
F13 -0.00145 -0.01009 0.00980
F14 0.00416 0.00160 0.00270
F15 -0.00261 0.00117 -0.00076
F16 -0.20125 0.08417 -0.05356
F17 0.00318 0.00056 -0.00072
F18 0.00046 0.00310 -0.00202
F19 -0.00038 -0.00139 0.00033
F20 0.00033 0.00298 -0.00098
F21 0.00535 -0.00111 -0.00198
F22 0.00159 0.00838 -0.00559
F23 -0.00095 -0.00475 -0.00089
F24 -0.20576 0.08120 -0.06189
F25 -0.12216 -0.09433 0.01182
F26 -0.00143 0.00063 -0.00004
F27 -0.00061 0.00264 -0.00116
F28 0.01096 -0.00011 0.00248
F29 -0.00011 0.00011 0.00511
F30 0.00237 -0.00062 -0.00188
F31 0.00429 0.00709 0.00018
F32 -0.06484 0.01159 0.04984
F33 -0.00133 -0.00145 0.00111
F34 0.00033 -0.00019 0.00112
F35 0.01479 -0.00026 -0.00194
F36 -0.00153 0.00098 -0.00355
Na1 0.00397 0.00316 -0.00798
Na2 -0.02636 -0.00232 0.00180
Na3 -0.00258 0.00660 -0.00706
Na4 -0.00223 0.00258 0.00185
Si1 -0.00461 0.00104 -0.00135
Mn1 -0.00737 -0.00282 -0.00599
Se1 -0.01475 -0.01504 0.00654
Pt1 -0.00178 0.00392 0.00263
Pt2 0.79527 -0.01017 0.00925
Pb1 -0.00161 -0.01456 -0.01384
Pb2 0.00225 0.00276 0.00441
Pb3 -0.00860 -0.00911 -0.00915
Pb4 -0.00933 0.02083 0.01204

Pt2 moved by -0.00403 0.01445 0.00001
C1 0.00850 0.00010 -0.00927
F1 -0.03123 0.06875 0.06204
F2 -0.00991 -0.00031 -0.00272
F3 -0.00083 -0.00482 0.00033
F4 0.00005 0.00342 0.00166
F5 0.00239 -0.00108 -0.00234
F6 -0.00191 0.00281 -0.00228
F7 0.00379 0.00244 0.00239
F8 -0.00192 -0.00150 0.00262
F9 -0.00492 -0.00628 -0.00171
F10 -0.00312 -0.00119 -0.00800
F11 -0.00124 0.00034 0.00350
F12 0.05913 0.17063 -0.00550
F13 -0.00125 -0.01086 0.00865
F14 0.00212 0.00333 0.00546
F15 -0.00350 -0.00023 0.00243
F16 -0.13870 0.13070 -0.04852
F17 0.00506 -0.01004 0.00638
F18 0.00101 -0.00392 0.00124
F19 0.00112 -0.00237 -0.00354
F20 -0.00101 0.00257 0.00253
F21 0.00009 -0.00194 -0.00806
F22 0.00082 0.01042 -0.00987
F23 0.00682 -0.00759 -0.00200
F24 -0.14017 0.12596 -0.05096
F25 0.06184 0.16158 -0.01216
F26 -0.00136 -0.00602 0.00092
F27 -0.00080 -0.00005 0.00315
F28 0.00367 -0.00081 0.00229
F29 0.00083 -0.00022 0.00184
F30 0.00244 -0.00039 -0.00283
F31 0.00009 -0.00686 0.00000
F32 -0.02663 0.06740 0.05953
F33 -0.00161 -0.00175 0.00111
F34 -0.00042 0.00070 0.00096
F35 0.01421 -0.00023 -0.00302
F36 -0.00170 0.00070 -0.00107
Na1 -0.00073 0.00125 -0.01153
Na2 -0.01022 -0.01087 0.00258
Na3 -0.00429 0.00602 -0.00743
Na4 -0.00288 0.00186 0.00407
Si1 -0.00510 0.00226 0.00809
Mn1 -0.00274 -0.00825 -0.00190
Se1 0.00376 0.00257 -0.00933
Pt1 -0.00491 0.01782 -0.00057
Pt2 0.22480 -0.76328 -0.02291
Pb1 0.00707 0.02354 0.01255
Pb2 0.00148 0.00236 0.01012
Pb3 0.01215 0.01340 0.01087
Pb4 -0.02029 0.02773 0.01018

Pt2 moved by 0.00403 -0.01445 -0.00001
C1 -0.00090 -0.00266 0.01196
F1 0.03566 -0.06861 -0.05914
F2 -0.00806 0.00009 0.00306
F3 0.00019 0.00537 -0.00128
F4 -0.00186 -0.00512 0.00109
F5 -0.00188 0.00078 0.00179
F6 0.00201 -0.00462 0.00265
F7 0.00172 -0.00120 -0.00224
F8 -0.00019 0.00081 -0.00326
F9 -0.00006 0.00509 0.00298
F10 -0.00130 -0.00532 -0.01001
F11 0.00193 -0.00025 -0.00300
F12 -0.05332 -0.16642 0.00660
F13 -0.00168 -0.00655 0.00764
F14 -0.00338 -0.00260 -0.00480
F15 0.00226 0.00117 -0.00319
F16 0.14770 -0.13258 0.05306
F17 -0.00470 0.01077 -0.00830
F18 -0.00455 0.00692 -0.00390
F19 0.00014 -0.00192 -0.00047
F20 -0.00037 0.00136 -0.00245
F21 -0.00235 -0.00030 0.00848
F22 0.00182 0.00709 -0.00396
F23 -0.00513 0.00513 0.00374
F24 0.13508 -0.12174 0.04678
F25 -0.06753 -0.16765 0.01222
F26 0.00360 0.01170 -0.00150
F27 -0.00010 0.00277 -0.00171
F28 -0.00162 0.00311 -0.00197
F29 0.00281 0.00338 0.01054
F30 -0.00172 -0.00225 0.00000
F31 0.00395 0.00847 0.00072
F32 0.02565 -0.06537 -0.05781
F33 -0.00190 -0.00119 0.00230
F34 -0.00073 0.00162 -0.00135
F35 0.01163 -0.00030 -0.00075
F36 -0.00108 -0.00277 -0.00454
Na1 -0.00033 -0.00260 0.01105
Na2 0.00914 0.01041 -0.00287
Na3 0.00394 -0.00682 0.00736
Na4 -0.00513 0.00455 -0.00251
Si1 -0.00653 -0.00094 -0.00217
Mn1 0.00048 0.00426 0.00354
Se1 -0.00088 -0.00341 0.01030
Pt1 0.00472 -0.01880 -0.00007
Pt2 -0.22630 0.76405 0.02481
Pb1 -0.00833 -0.02569 -0.01502
Pb2 0.00774 0.00098 -0.01114
Pb3 -0.00664 -0.01211 -0.01368
Pb4 0.01624 -0.03026 -0.00962

Pt2 moved by -0.00372 -0.00651 0.01299
C1 -0.00244 -0.01863 0.01142
F1 -0.05664 0.02336 0.21971
F2 -0.01091 -0.00113 -0.00132
F3 -0.00134 0.00169 0.00079
F4 0.00276 0.00539 -0.00070
F5 0.00186 0.00072 0.00265
F6 -0.00214 -0.00421 0.00023
F7 -0.00099 0.00014 -0.00285
F8 0.00060 0.00462 -0.00570
F9 -0.00054 0.00257 0.00305
F10 -0.00557 -0.00592 -0.01462
F11 0.00751 0.00477 -0.00243
F12 -0.06981 -0.11625 0.05584
F13 -0.00199 -0.00761 0.00540
F14 0.00057 -0.00094 -0.00334
F15 0.00123 0.00308 -0.00261
F16 0.03732 -0.05698 0.07077
F17 0.00231 0.00179 -0.00093
F18 -0.00097 0.00335 -0.00154
F19 -0.00040 -0.00503 -0.00354
F20 0.00066 0.00266 -0.00379
F21 0.00152 -0.00058 -0.00094
F22 0.00117 0.00476 -0.00691
F23 -0.00001 -0.00299 0.00321
F24 0.03793 -0.05318 0.07231
F25 -0.08087 -0.11630 0.05892
F26 0.00108 0.00698 0.00083
F27 0.00063 0.00394 0.00030
F28 0.00387 0.00268 -0.00025
F29 0.00027 -0.00378 0.00355
F30 0.00139 -0.00624 -0.00496
F31 0.00435 0.01028 -0.00210
F32 -0.04580 0.01162 0.20990
F33 -0.00113 -0.00265 0.00276
F34 -0.00124 0.00315 -0.00295
F35 0.01493 -0.00054 -0.00386
F36 -0.00004 0.00597 -0.00416
Na1 0.00608 -0.00985 0.00931
Na2 -0.00312 0.00560 -0.00663
Na3 0.00373 -0.00524 0.00313
Na4 -0.00256 0.00510 0.01219
Si1 -0.00221 0.00835 0.01411
Mn1 0.00195 0.00184 0.00911
Se1 -0.01261 -0.01917 0.01021
Pt1 -0.00200 -0.00730 -0.00326
Pt2 0.18437 0.31783 -0.67518
Pb1 -0.00148 -0.00998 -0.01554
Pb2 -0.00243 0.01285 0.01288
Pb3 -0.00345 -0.00253 -0.01206
Pb4 -0.00550 0.00179 -0.01045

Pt2 moved by 0.00372 0.00651 -0.01299
C1 0.01005 0.01591 -0.00873
F1 0.05750 -0.01711 -0.20531
F2 -0.00707 0.00092 0.00163
F3 0.00074 -0.00112 -0.00173
F4 -0.00462 -0.00710 0.00347
F5 -0.00136 -0.00109 -0.00325
F6 0.00224 0.00238 0.00013
F7 0.00646 0.00108 0.00296
F8 -0.00271 -0.00528 0.00505
F9 -0.00444 -0.00372 -0.00176
F10 0.00115 -0.00055 -0.00333
F11 -0.00688 -0.00474 0.00298
F12 0.07138 0.11636 -0.05316
F13 -0.00093 -0.00977 0.01089
F14 -0.00181 0.00165 0.00398
F15 -0.00249 -0.00212 0.00186
F16 -0.03754 0.05920 -0.07109
F17 -0.00205 -0.00101 -0.00105
F18 -0.00253 -0.00038 -0.00110
F19 0.00166 0.00071 -0.00050
F20 -0.00205 0.00127 0.00388
F21 -0.00389 -0.00164 0.00137
F22 0.00148 0.01276 -0.00692
F23 0.00178 0.00043 -0.00152
F24 -0.03354 0.05279 -0.07200
F25 0.07831 0.11205 -0.06055
F26 0.00118 -0.00128 -0.00144
F27 -0.00153 -0.00119 0.00114
F28 -0.00183 -0.00040 0.00057
F29 0.00339 0.00695 0.00886
F30 -0.00070 0.00355 0.00212
F31 -0.00031 -0.00873 0.00283
F32 0.04773 -0.01574 -0.22246
F33 -0.00237 -0.00029 0.00064
F34 0.00009 -0.00085 0.00257
F35 0.01094 0.00004 0.00011
F36 -0.00273 -0.00797 -0.00149
Na1 -0.00717 0.00857 -0.00984
Na2 0.00202 -0.00607 0.00633
Na3 -0.00408 0.00438 -0.00322
Na4 -0.00547 0.00136 -0.01062
Si1 -0.00944 -0.00711 -0.00826
Mn1 -0.00416 -0.00573 -0.00741
Se1 0.01563 0.01847 -0.00929
Pt1 0.00165 0.00634 0.00261
Pt2 -0.18452 -0.31416 0.68029
Pb1 0.00034 0.00791 0.01315
Pb2 0.01159 -0.00948 -0.01378
Pb3 0.00900 0.00382 0.00928
Pb4 0.00179 -0.00446 0.01106

Pb1 moved by 0.01500 0.00001 -0.00001
C1 -0.00013 -0.00085 0.00255
F1 0.00259 -0.00017 -0.00159
F2 -0.00567 0.00031 -0.00064
F3 -0.00318 0.00007 0.00139
F4 -0.00069 -0.00561 0.00149
F5 0.00175 0.00068 0.00009
F6 0.00087 -0.00220 0.00154
F7 0.00447 0.00130 -0.00018
F8 -0.00051 -0.00035 -0.00050
F9 -0.01298 -0.00481 0.00151
F10 -0.00102 -0.00059 -0.00941
F11 -0.00142 -0.00115 0.00015
F12 -0.00284 -0.00525 0.00092
F13 -0.00143 -0.00816 0.00740
F14 -0.00132 0.00184 0.00276
F15 0.00108 0.00003 -0.00132
F16 -0.00193 0.00021 -0.00045
F17 0.00763 -0.00178 0.00535
F18 -0.01471 0.00877 -0.00254
F19 0.00106 -0.00069 0.00366
F20 0.00015 -0.00056 -0.00121
F21 0.00018 -0.00097 0.00071
F22 0.00452 0.01344 -0.00734
F23 0.00332 0.01088 0.00247
F24 0.00404 -0.00056 0.00070
F25 0.00257 -0.00254 -0.00102
F26 -0.00611 -0.00057 -0.00144
F27 0.00100 0.00150 0.00109
F28 0.00676 0.00288 0.00131
F29 0.00143 0.00189 0.00217
F30 -0.00097 -0.00110 -0.00110
F31 0.00572 -0.00701 0.00692
F32 -0.00051 -0.00261 0.00098
F33 -0.00823 -0.00083 0.00246
F34 -0.00125 0.00220 -0.00016
F35 0.00849 0.00046 -0.00264
F36 -0.00102 -0.00127 -0.00303
Na1 -0.00045 -0.00132 -0.00071
Na2 0.00021 -0.00264 -0.00241
Na3 0.00104 -0.00093 0.00061
Na4 -0.00438 0.00426 0.00596
Si1 -0.00763 -0.01068 0.01292
Mn1 0.00076 -0.00793 -0.00817
Se1 -0.00500 0.02135 -0.00421
Pt1 0.06496 -0.00585 0.00382
Pt2 -0.00018 0.01004 0.00527
Pb1 -0.05574 -0.00685 -0.01866
Pb2 0.01450 0.00689 -0.00718
Pb3 -0.00200 0.00374 -0.00459
Pb4 0.00208 -0.00707 0.00429

Pb1 moved by -0.01500 -0.00001 0.00001
C1 0.00782 -0.00171 0.00007
F1 0.00231 0.00058 0.00216
F2 -0.01224 -0.00053 0.00095
F3 0.00260 0.00053 -0.00242
F4 -0.00110 0.00385 0.00127
F5 -0.00127 -0.00105 -0.00065
F6 -0.00077 0.00040 -0.00118
F7 0.00107 -0.00005 0.00032
F8 -0.00161 -0.00035 -0.00013
F9 0.00780 0.00374 -0.00015
F10 -0.00341 -0.00588 -0.00860
F11 0.00212 0.00126 0.00034
F12 0.00105 -0.00029 0.00024
F13 -0.00151 -0.00924 0.00886
F14 0.00006 -0.00113 -0.00214
F15 -0.00236 0.00091 0.00062
F16 0.00002 0.00245 0.00041
F17 -0.00736 0.00245 -0.00721
F18 0.01060 -0.00619 0.00010
F19 0.00040 -0.00364 -0.00787
F20 -0.00152 0.00447 0.00131
F21 -0.00256 -0.00128 -0.00019
F22 -0.00189 0.00416 -0.00667
F23 0.00047 -0.01297 -0.00049
F24 0.00197 -0.00024 -0.00074
F25 -0.00066 0.00455 0.00059
F26 0.00837 0.00642 0.00080
F27 -0.00191 0.00123 0.00035
F28 -0.00466 -0.00063 -0.00098
F29 0.00222 0.00131 0.01024
F30 0.00171 -0.00152 -0.00170
F31 -0.00176 0.00830 -0.00631
F32 -0.00037 0.00392 0.00203
F33 0.00478 -0.00211 0.00095
F34 0.00010 0.00014 -0.00021
F35 0.01729 -0.00098 -0.00111
F36 -0.00174 -0.00075 -0.00260
Na1 -0.00057 -0.00006 0.00026
Na2 -0.00129 0.00223 0.00213
Na3 -0.00146 0.00014 -0.00065
Na4 -0.00360 0.00214 -0.00440
Si1 -0.00395 0.01194 -0.00683
Mn1 -0.00307 0.00394 0.00982
Se1 0.00795 -0.02197 0.00507
Pt1 -0.06528 0.00462 -0.00427
Pt2 -0.00225 -0.00653 -0.00154
Pb1 0.05302 0.00484 0.01610
Pb2 -0.00527 -0.00342 0.00596
Pb3 0.00770 -0.00248 0.00190
Pb4 -0.00600 0.00448 -0.00377

Pb1 moved by -0.00403 0.01445 0.00001
C1 0.00612 -0.00312 0.00433
F1 0.00381 -0.00268 -0.00321
F2 -0.01228 -0.00082 0.00443
F3 0.00082 0.00162 -0.00108
F4 -0.00023 -0.01278 0.00252
F5 -0.00059 -0.00326 0.00137
F6 -0.00048 -0.00134 0.00019
F7 0.00366 0.00071 -0.00173
F8 -0.00138 -0.00010 -0.00115
F9 0.00723 0.00831 0.00058
F10 -0.00143 -0.00819 -0.00484
F11 -0.00599 -0.00268 -0.00173
F12 -0.00703 -0.01321 0.00024
F13 -0.00119 -0.01043 0.01060
F14 0.00009 -0.00091 -0.00253
F15 -0.00143 0.00132 -0.00038
F16 -0.00207 0.00151 -0.00076
F17 -0.00576 0.02263 -0.02449
F18 -0.00527 0.00951 -0.00286
F19 0.00099 0.00191 -0.00351
F20 -0.00086 -0.00163 -0.00296
F21 -0.00182 -0.00167 0.00449
F22 0.00028 0.00648 -0.00403
F23 -0.00815 0.00448 -0.00150
F24 0.00461 -0.00524 -0.00117
F25 -0.00511 0.00271 0.00892
F26 0.00830 0.00763 0.00107
F27 -0.00142 0.00201 -0.00013
F28 -0.00153 -0.00608 -0.00103
F29 0.00219 0.00134 0.01315
F30 0.00171 -0.00010 -0.00122
F31 0.00388 0.00320 0.01055
F32 -0.00400 -0.00321 0.00048
F33 -0.00044 0.00084 0.00083
F34 -0.00026 0.00126 -0.00149
F35 0.01664 -0.00223 -0.00003
F36 -0.00167 -0.00079 -0.00345
Na1 -0.00140 0.00403 -0.00041
Na2 -0.00337 0.00434 0.00123
Na3 -0.00045 -0.00088 0.00126
Na4 -0.00309 -0.00089 0.00310
Si1 -0.00802 0.01388 -0.01713
Mn1 -0.00469 -0.00145 0.00818
Se1 0.01634 0.03834 0.00070
Pt1 -0.00768 -0.02478 0.00121
Pt2 0.01170 0.02791 0.00891
Pb1 0.00841 -0.07624 0.01917
Pb2 0.00577 -0.00154 -0.00519
Pb3 0.01150 0.00611 -0.01036
Pb4 -0.01513 0.01394 -0.00916

Pb1 moved by 0.00403 -0.01445 -0.00001
C1 0.00156 0.00055 -0.00166
F1 0.00107 0.00302 0.00379
F2 -0.00571 0.00062 -0.00409
F3 -0.00142 -0.00107 0.00016
F4 -0.00155 0.01107 0.00024
F5 0.00108 0.00289 -0.00200
F6 0.00057 -0.00046 0.00014
F7 0.00184 0.00051 0.00187
F8 -0.00074 -0.00059 0.00053
F9 -0.01219 -0.00932 0.00075
F10 -0.00299 0.00168 -0.01305
F11 0.00679 0.00278 0.00227
F12 0.00517 0.00754 0.00091
F13 -0.00174 -0.00698 0.00572
F14 -0.00133 0.00159 0.00309
F15 0.00014 -0.00039 -0.00034
F16 0.00009 0.00125 0.00072
F17 0.00646 -0.02315 0.02464
F18 0.00172 -0.00667 0.00030
F19 0.00043 -0.00630 -0.00078
F20 -0.00049 0.00555 0.00309
F21 -0.00053 -0.00057 -0.00404
F22 0.00229 0.01119 -0.01000
F23 0.01004 -0.00702 0.00320
F24 0.00136 0.00442 0.00110
F25 0.00698 -0.00016 -0.00861
F26 -0.00610 -0.00191 -0.00168
F27 0.00051 0.00073 0.00154
F28 0.00374 0.00845 0.00141
F29 0.00145 0.00182 -0.00075
F30 -0.00098 -0.00253 -0.00162
F31 -0.00024 -0.00237 -0.01034
F32 0.00301 0.00454 0.00253
F33 -0.00307 -0.00374 0.00255
F34 -0.00089 0.00104 0.00113
F35 0.00924 0.00173 -0.00372
F36 -0.00112 -0.00130 -0.00216
Na1 0.00042 -0.00535 -0.00006
Na2 0.00222 -0.00479 -0.00148
Na3 0.00004 0.00007 -0.00136
Na4 -0.00490 0.00730 -0.00150
Si1 -0.00367 -0.01268 0.02285
Mn1 0.00239 -0.00240 -0.00636
Se1 -0.01386 -0.03920 0.00004
Pt1 0.00724 0.02390 -0.00194
Pt2 -0.01374 -0.02412 -0.00508
Pb1 -0.00958 0.07519 -0.02372
Pb2 0.00341 0.00473 0.00425
Pb3 -0.00591 -0.00474 0.00767
Pb4 0.01136 -0.01649 0.00984

Pb1 moved by -0.00372 -0.00651 0.01299
C1 0.00536 0.00352 0.01550
F1 0.00063 0.00212 0.00099
F2 -0.00496 0.00286 -0.00692
F3 -0.00153 -0.00065 0.00187
F4 -0.00071 -0.00015 0.00208
F5 0.00203 0.00384 -0.00117
F6 -0.00112 0.00375 -0.00572
F7 0.00217 -0.00106 -0.00158
F8 -0.00064 0.00115 -0.00441
F9 -0.00225 -0.00246 0.00455
F10 -0.00225 0.00356 -0.01023
F11 0.00175 0.00050 0.00169
F12 -0.00179 -0.00266 0.00132
F13 -0.00145 -0.00607 0.00428
F14 0.00103 -0.00269 -0.00571
F15 0.00011 -0.00074 -0.00303
F16 -0.00145 0.00115 -0.00007
F17 0.00467 -0.02162 0.03645
F18 0.00318 -0.00763 0.00525
F19 0.00748 -0.00768 -0.01292
F20 -0.00075 0.00151 0.00170
F21 -0.00092 0.00064 -0.00841
F22 0.00298 0.01742 -0.00965
F23 0.00621 -0.00928 0.00594
F24 0.00255 0.00161 0.00213
F25 -0.00052 0.00181 0.00869
F26 0.00017 0.00315 0.00184
F27 -0.00317 -0.00044 -0.00443
F28 0.00233 0.00292 0.00331
F29 0.00116 0.00198 -0.00598
F30 0.00217 -0.00099 -0.00349
F31 0.00005 -0.01072 0.00709
F32 0.00103 0.00471 0.00665
F33 -0.00307 -0.00358 0.00733
F34 0.00036 -0.00031 -0.00037
F35 0.00972 0.00340 -0.00523
F36 -0.00168 -0.00420 -0.00493
Na1 -0.00100 -0.00264 -0.00227
Na2 -0.00098 -0.00019 -0.00065
Na3 0.00081 0.00112 0.00239
Na4 -0.00084 0.00766 0.00759
Si1 -0.00378 -0.02515 0.02986
Mn1 -0.00673 0.00795 0.02060
Se1 -0.00232 0.00158 -0.01131
Pt1 -0.02082 0.01376 -0.01504
Pt2 0.00366 0.00235 -0.00603
Pb1 -0.00007 0.05171 -0.08583
Pb2 -0.00409 -0.00479 0.00675
Pb3 -0.00641 -0.01234 0.01762
Pb4 0.01347 -0.01991 0.01192

Pb1 moved by 0.00372 0.00651 -0.01299
C1 0.00240 -0.00600 -0.01273
F1 0.00426 -0.00168 -0.00038
F2 -0.01302 -0.00313 0.00729
F3 0.00092 0.00119 -0.00277
F4 -0.00108 -0.00157 0.00066
F5 -0.00157 -0.00415 0.00060
F6 0.00120 -0.00551 0.00608
F7 0.00336 0.00232 0.00174
F8 -0.00149 -0.00184 0.00376
F9 -0.00289 0.00130 -0.00318
F10 -0.00216 -0.01014 -0.00779
F11 -0.00102 -0.00041 -0.00121
F12 0.00003 -0.00284 -0.00013
F13 -0.00147 -0.01137 0.01203
F14 -0.00230 0.00342 0.00639
F15 -0.00141 0.00167 0.00230
F16 -0.00049 0.00158 0.00006
F17 -0.00326 0.01957 -0.03504
F18 -0.00704 0.01008 -0.00759
F19 -0.00615 0.00342 0.00876
F20 -0.00061 0.00239 -0.00163
F21 -0.00146 -0.00286 0.00888
F22 -0.00064 0.00030 -0.00480
F23 -0.00420 0.00665 -0.00423
F24 0.00343 -0.00237 -0.00217
F25 0.00243 0.00040 -0.00900
F26 0.00206 0.00253 -0.00242
F27 0.00222 0.00314 0.00579
F28 -0.00025 -0.00067 -0.00296
F29 0.00250 0.00119 0.01845
F30 -0.00147 -0.00163 0.00068
F31 0.00403 0.01230 -0.00630
F32 -0.00196 -0.00337 -0.00368
F33 -0.00047 0.00068 -0.00399
F34 -0.00154 0.00266 -0.00003
F35 0.01614 -0.00396 0.00149
F36 -0.00110 0.00214 -0.00072
Na1 0.00000 0.00132 0.00187
Na2 -0.00011 -0.00032 0.00031
Na3 -0.00123 -0.00193 -0.00251
Na4 -0.00722 -0.00132 -0.00607
Si1 -0.00795 0.02680 -0.02405
Mn1 0.00454 -0.01209 -0.01910
Se1 0.00516 -0.00218 0.01216
Pt1 0.02027 -0.01443 0.01427
Pt2 -0.00602 0.00099 0.00973
Pb1 -0.00179 -0.05106 0.08058
Pb2 0.01349 0.00816 -0.00767
Pb3 0.01195 0.01349 -0.02030
Pb4 -0.01707 0.01715 -0.01139

Pb2 moved by 0.01500 0.00001 -0.00001
C1 -0.00133 -0.00345 0.00579
F1 0.00092 0.00178 0.00444
F2 -0.01624 -0.00034 0.00369
F3 0.00111 0.00111 -0.00648
F4 0.00045 -0.00659 -0.00002
F5 0.00230 -0.00040 -0.00097
F6 0.00018 -0.00322 -0.00307
F7 0.00324 -0.00042 -0.00056
F8 0.00059 0.00045 -0.00281
F9 -0.00346 0.00068 -0.00141
F10 -0.01461 -0.00396 -0.01010
F11 0.00297 0.00106 0.00070
F12 -0.00069 -0.00231 0.00027
F13 -0.01286 -0.00879 0.00952
F14 0.00092 -0.00138 -0.00324
F15 0.00189 0.00005 -0.00126
F16 -0.00035 0.00093 -0.00011
F17 0.00148 -0.00074 -0.00025
F18 -0.00225 0.00129 -0.00212
F19 0.00695 -0.00744 -0.00901
F20 0.00001 -0.00007 -0.00172
F21 0.00956 -0.00110 0.00035
F22 -0.01332 0.01051 -0.00720
F23 0.00466 -0.00325 0.00316
F24 0.00201 0.00056 0.00015
F25 0.00052 0.00074 0.00000
F26 0.00236 0.00429 -0.00011
F27 0.00002 0.00164 0.00018
F28 -0.00005 0.00048 -0.00019
F29 -0.00981 0.00285 0.00936
F30 0.01469 0.00259 -0.00274
F31 0.00024 -0.00175 0.00060
F32 -0.00016 0.00227 0.00788
F33 0.00764 -0.00533 -0.00526
F34 0.00119 -0.00046 0.00050
F35 0.02771 0.01705 -0.01102
F36 -0.00072 0.00018 -0.00331
Na1 0.00087 -0.00222 -0.00096
Na2 -0.00046 0.00039 0.00226
Na3 0.00024 0.00168 -0.00020
Na4 0.00074 0.00113 -0.00106
Si1 0.08490 -0.00364 -0.00530
Mn1 -0.01916 0.01147 0.01729
Se1 -0.00115 0.00782 0.00194
Pt1 -0.00906 -0.00405 0.01528
Pt2 0.00126 -0.00080 -0.00689
Pb1 0.00934 0.00286 -0.00644
Pb2 -0.08395 -0.01033 0.00359
Pb3 0.00279 -0.00079 0.01089
Pb4 -0.00412 -0.00302 -0.00402

Pb2 moved by -0.01500 -0.00001 0.00001
C1 0.00903 0.00086 -0.00307
F1 0.00398 -0.00135 -0.00383
F2 -0.00289 0.00042 -0.00388
F3 -0.00172 -0.00056 0.00558
F4 -0.00221 0.00496 0.00278
F5 -0.00185 0.00008 0.00036
F6 -0.00015 0.00148 0.00344
F7 0.00221 0.00163 0.00070
F8 -0.00271 -0.00112 0.00215
F9 -0.00147 -0.00182 0.00269
F10 0.01018 -0.00264 -0.00796
F11 -0.00220 -0.00094 -0.00019
F12 -0.00115 -0.00332 0.00090
F13 0.00995 -0.00873 0.00686
F14 -0.00220 0.00208 0.00386
F15 -0.00316 0.00089 0.00054
F16 -0.00162 0.00180 0.00008
F17 -0.00123 0.00156 -0.00176
F18 -0.00120 0.00165 -0.00050
F19 -0.00608 0.00271 0.00501
F20 -0.00136 0.00400 0.00181
F21 -0.01194 -0.00114 0.00003
F22 0.01592 0.00711 -0.00670
F23 -0.00294 0.00062 -0.00138
F24 0.00397 -0.00136 -0.00021
F25 0.00124 0.00119 -0.00039
F26 -0.00010 0.00145 -0.00049
F27 -0.00095 0.00108 0.00121
F28 0.00216 0.00179 0.00052
F29 0.01345 0.00037 0.00324
F30 -0.01399 -0.00543 -0.00020
F31 0.00382 0.00337 0.00011
F32 -0.00085 -0.00086 -0.00476
F33 -0.01079 0.00187 0.00889
F34 -0.00236 0.00276 -0.00088
F35 0.00080 -0.01619 0.00635
F36 -0.00204 -0.00220 -0.00233
Na1 -0.00184 0.00093 0.00055
Na2 -0.00066 -0.00086 -0.00254
Na3 -0.00066 -0.00246 0.00009
Na4 -0.00875 0.00518 0.00257
Si1 -0.09650 0.00522 0.01106
Mn1 0.01720 -0.01531 -0.01558
Se1 0.00390 -0.00871 -0.00100
Pt1 0.00858 0.00314 -0.01605
Pt2 -0.00345 0.00440 0.01055
Pb1 -0.01043 -0.00513 0.00418
Pb2 0.09163 0.01287 -0.00330
Pb3 0.00303 0.00207 -0.01373
Pb4 0.00027 0.00042 0.00459

Pb2 moved by -0.00403 0.01445 0.00001
C1 0.00627 0.01721 -0.01755
F1 0.00419 -0.00169 -0.00648
F2 -0.00450 0.00391 -0.00100
F3 -0.00282 -0.00185 0.01003
F4 -0.00213 -0.00949 -0.00108
F5 -0.00084 0.00149 -0.00105
F6 -0.00445 0.00444 -0.00507
F7 -0.00487 -0.00463 -0.00128
F8 -0.00413 -0.00566 0.00932
F9 -0.00159 0.00146 0.00172
F10 -0.00031 -0.00337 -0.01058
F11 -0.00096 -0.00404 -0.00163
F12 -0.00057 -0.00263 0.00016
F13 0.00005 -0.01237 0.01152
F14 -0.00016 -0.00383 -0.00587
F15 -0.00255 -0.00138 0.00223
F16 -0.00292 0.00285 -0.00131
F17 0.00017 -0.00115 0.00147
F18 0.00114 -0.00125 0.00033
F19 0.00351 0.00861 -0.00431
F20 -0.00142 -0.00157 -0.00208
F21 -0.00316 0.00763 0.00751
F22 0.00434 0.01745 -0.01055
F23 0.00033 0.00079 0.00091
F24 0.00297 -0.00040 -0.00081
F25 0.00195 0.00321 0.00044
F26 0.00001 -0.00013 0.00157
F27 0.00164 0.00009 0.00538
F28 -0.00215 -0.00085 0.00001
F29 0.00447 0.00583 0.00986
F30 -0.01268 0.00285 0.00221
F31 0.00196 -0.00667 0.00349
F32 0.00070 0.00103 -0.00760
F33 -0.01165 0.01095 0.00976
F34 0.00012 -0.00479 0.00101
F35 0.01088 0.00534 -0.00270
F36 -0.00191 -0.00839 -0.00188
Na1 -0.00212 0.00511 0.00013
Na2 -0.00004 -0.00196 0.00283
Na3 0.00124 0.00185 -0.00089
Na4 -0.00607 0.00393 0.00284
Si1 -0.01817 -0.00884 0.00283
Mn1 0.02317 0.02999 0.02065
Se1 0.00643 0.02108 0.00265
Pt1 -0.00060 0.00688 -0.02850
Pt2 -0.00280 0.00291 0.01648
Pb1 0.00175 -0.00387 -0.00645
Pb2 0.01702 -0.06879 0.00390
Pb3 -0.00026 -0.00540 -0.00926
Pb4 0.00135 -0.00203 -0.00333

Pb2 moved by 0.00403 -0.01445 -0.00001
C1 0.00153 -0.01969 0.01993
F1 0.00070 0.00209 0.00710
F2 -0.01384 -0.00411 0.00116
F3 0.00224 0.00244 -0.01108
F4 0.00031 0.00790 0.00382
F5 0.00132 -0.00187 0.00044
F6 0.00458 -0.00633 0.00546
F7 0.01042 0.00589 0.00143
F8 0.00193 0.00501 -0.00987
F9 -0.00337 -0.00265 -0.00041
F10 -0.00402 -0.00307 -0.00734
F11 0.00165 0.00411 0.00208
F12 -0.00128 -0.00302 0.00099
F13 -0.00292 -0.00493 0.00470
F14 -0.00110 0.00456 0.00654
F15 0.00120 0.00233 -0.00290
F16 0.00098 -0.00013 0.00129
F17 0.00009 0.00195 -0.00346
F18 -0.00465 0.00421 -0.00299
F19 -0.00269 -0.01357 0.00029
F20 0.00004 0.00550 0.00215
F21 0.00075 -0.00987 -0.00738
F22 -0.00167 -0.00004 -0.00324
F23 0.00141 -0.00341 0.00083
F24 0.00303 -0.00041 0.00076
F25 -0.00019 -0.00128 -0.00081
F26 0.00225 0.00588 -0.00221
F27 -0.00253 0.00265 -0.00391
F28 0.00422 0.00314 0.00031
F29 -0.00080 -0.00271 0.00250
F30 0.01379 -0.00661 -0.00587
F31 0.00208 0.00827 -0.00279
F32 -0.00173 0.00042 0.01080
F33 0.00895 -0.01493 -0.00598
F34 -0.00124 0.00713 -0.00137
F35 0.01527 -0.00595 -0.00110
F36 -0.00087 0.00635 -0.00372
Na1 0.00108 -0.00647 -0.00054
Na2 -0.00107 0.00149 -0.00315
Na3 -0.00166 -0.00269 0.00081
Na4 -0.00190 0.00251 -0.00132
Si1 0.00612 0.01023 0.00316
Mn1 -0.02584 -0.03426 -0.01929
Se1 -0.00349 -0.02194 -0.00163
Pt1 0.00020 -0.00789 0.02822
Pt2 0.00058 0.00074 -0.01284
Pb1 -0.00288 0.00178 0.00401
Pb2 -0.00782 0.07507 -0.00432
Pb3 0.00601 0.00672 0.00671
Pb4 -0.00518 -0.00054 0.00402

Pb2 moved by -0.00372 -0.00651 0.01299
C1 0.00530 -0.01676 0.01304
F1 0.00431 -0.00235 -0.00599
F2 -0.00543 -0.00362 0.00691
F3 0.00170 0.00372 -0.01013
F4 -0.00185 -0.00314 0.00326
F5 0.00012 -0.00325 -0.00399
F6 -0.00021 -0.00616 0.00313
F7 0.00212 0.00118 0.00135
F8 0.00009 0.00381 -0.00582
F9 -0.00369 -0.00031 -0.00141
F10 0.00263 -0.00142 -0.00269
F11 -0.00010 0.00086 0.00184
F12 -0.00300 -0.00721 -0.00156
F13 0.00161 -0.00516 0.00579
F14 -0.00223 0.00166 0.00342
F15 -0.00058 0.00300 -0.00188
F16 0.00004 -0.00002 -0.00137
F17 -0.00128 0.00626 -0.00919
F18 -0.00822 0.00757 -0.00587
F19 -0.00293 0.00144 0.01183
F20 -0.00132 0.00452 0.00497
F21 -0.00791 -0.00983 0.00546
F22 0.00497 0.00049 -0.00010
F23 -0.00163 0.00395 -0.00347
F24 0.00516 -0.00400 -0.00146
F25 0.00057 -0.00090 -0.00169
F26 0.00369 0.00817 -0.00387
F27 -0.00231 0.00259 -0.00255
F28 0.00155 0.00208 0.00039
F29 0.00490 -0.00116 0.00364
F30 -0.00790 -0.00721 0.00615
F31 0.00219 0.00517 0.00111
F32 0.00209 -0.00365 -0.00558
F33 -0.00063 -0.00392 -0.00211
F34 -0.00099 0.00231 0.00184
F35 0.00115 -0.01445 0.00864
F36 -0.00134 0.00416 -0.00324
Na1 -0.00130 -0.00205 -0.00210
Na2 0.00052 0.00286 0.00156
Na3 -0.00107 -0.00235 0.00314
Na4 -0.00524 0.00477 -0.00139
Si1 -0.03405 0.00617 -0.00415
Mn1 0.01025 -0.00345 -0.02432
Se1 0.00309 -0.00570 -0.00576
Pt1 0.01269 -0.02043 0.02697
Pt2 -0.00548 0.01064 0.01474
Pb1 -0.01104 -0.00713 0.00570
Pb2 0.03378 0.04284 -0.06593
Pb3 0.02104 0.00417 0.01857
Pb4 -0.01390 0.00102 0.02415

Pb2 moved by 0.00372 0.00651 -0.01299
C1 0.00231 0.01437 -0.01035
F1 0.00055 0.00273 0.00663
F2 -0.01286 0.00343 -0.00666
F3 -0.00233 -0.00317 0.00922
F4 0.00006 0.00159 -0.00047
F5 0.00039 0.00293 0.00342
F6 0.00028 0.00439 -0.00284
F7 0.00335 0.00003 -0.00121
F8 -0.00221 -0.00448 0.00515
F9 -0.00128 -0.00087 0.00271
F10 -0.00708 -0.00507 -0.01528
F11 0.00086 -0.00073 -0.00133
F12 0.00115 0.00160 0.00274
F13 -0.00457 -0.01217 0.01043
F14 0.00097 -0.00097 -0.00283
F15 -0.00067 -0.00211 0.00114
F16 -0.00199 0.00272 0.00133
F17 0.00156 -0.00547 0.00724
F18 0.00463 -0.00456 0.00323
F19 0.00393 -0.00609 -0.01575
F20 -0.00005 -0.00057 -0.00488
F21 0.00566 0.00810 -0.00776
F22 -0.00233 0.01698 -0.01369
F23 0.00325 -0.00657 0.00536
F24 0.00084 0.00322 0.00144
F25 0.00120 0.00281 0.00131
F26 -0.00144 -0.00242 0.00329
F27 0.00140 0.00012 0.00395
F28 0.00056 0.00021 -0.00004
F29 -0.00131 0.00428 0.00866
F30 0.00857 0.00442 -0.00908
F31 0.00188 -0.00352 -0.00037
F32 -0.00310 0.00503 0.00881
F33 -0.00261 0.00056 0.00575
F34 -0.00016 0.00000 -0.00221
F35 0.02608 0.01443 -0.01260
F36 -0.00144 -0.00630 -0.00239
Na1 0.00029 0.00067 0.00162
Na2 -0.00162 -0.00332 -0.00186
Na3 0.00068 0.00156 -0.00319
Na4 -0.00277 0.00165 0.00295
Si1 0.02275 -0.00487 0.01009
Mn1 -0.01231 -0.00031 0.02603
Se1 -0.00031 0.00467 0.00667
Pt1 -0.01267 0.01921 -0.02751
Pt2 0.00326 -0.00700 -0.01109
Pb1 0.00971 0.00494 -0.00825
Pb2 -0.02569 -0.03962 0.06746
Pb3 -0.01567 -0.00294 -0.02129
Pb4 0.01022 -0.00371 -0.02374

Pb3 moved by 0.01500 0.00001 -0.00001
C1 0.00073 0.00664 0.00189
F1 -0.00030 -0.00102 -0.00113
F2 -0.00055 -0.00045 0.00603
F3 -0.00461 0.00090 -0.00474
F4 0.00011 -0.00109 0.00223
F5 0.02402 -0.02838 -0.01535
F6 0.00772 -0.00546 0.00286
F7 0.00396 0.00153 0.00024
F8 -0.00040 -0.00213 -0.00026
F9 -0.00215 0.00020 0.00025
F10 -0.00276 -0.00260 -0.00642
F11 0.00337 0.00047 0.00034
F12 -0.00374 -0.01067 -0.00022
F13 -0.00342 -0.00482 0.01263
F14 0.00020 0.00185 -0.00084
F15 0.00032 -0.00151 -0.00083
F16 -0.00073 0.00148 -0.00021
F17 -0.00063 -0.00555 0.00697
F18 -0.00165 0.00494 -0.00453
F19 0.00143 -0.00173 -0.00212
F20 -0.00047 0.00206 0.00067
F21 0.02979 0.00299 0.01336
F22 0.00188 0.00635 -0.00042
F23 -0.00157 -0.00007 -0.00043
F24 -0.00087 0.00263 0.00136
F25 -0.00314 -0.00526 -0.00029
F26 -0.00163 0.00176 0.00141
F27 0.00128 0.00166 0.00137
F28 0.00269 0.00153 0.00225
F29 0.00131 0.00673 0.01120
F30 0.00104 0.00249 -0.00388
F31 0.00253 -0.00085 0.00084
F32 0.00030 -0.00043 -0.00107
F33 -0.00238 0.00042 -0.00165
F34 0.00000 0.00106 0.00013
F35 0.00411 0.00085 0.00085
F36 -0.00114 -0.00283 -0.00291
Na1 0.00016 -0.00136 -0.00034
Na2 -0.00140 -0.00579 -0.00191
Na3 0.00145 -0.00283 -0.00035
Na4 -0.00316 0.00700 -0.00131
Si1 0.00075 -0.00812 -0.02818
Mn1 -0.00698 -0.00619 0.00316
Se1 -0.00774 0.00107 -0.00416
Pt1 0.00625 -0.00609 0.01014
Pt2 0.01028 0.01470 0.00434
Pb1 -0.00545 0.00663 -0.00941
Pb2 0.00444 -0.00166 0.01907
Pb3 -0.11556 0.03064 -0.00358
Pb4 0.06222 -0.00188 -0.00707

Pb3 moved by -0.01500 -0.00001 0.00001
C1 0.00675 -0.00918 0.00072
F1 0.00516 0.00145 0.00178
F2 -0.01758 0.00022 -0.00563
F3 0.00396 -0.00039 0.00387
F4 -0.00190 -0.00061 0.00052
F5 -0.02167 0.02625 0.01354
F6 -0.00751 0.00370 -0.00250
F7 0.00156 -0.00032 -0.00009
F8 -0.00170 0.00143 -0.00036
F9 -0.00283 -0.00137 0.00104
F10 -0.00171 -0.00391 -0.01159
F11 -0.00263 -0.00036 0.00017
F12 0.00171 0.00483 0.00124
F13 0.00044 -0.01266 0.00362
F14 -0.00145 -0.00114 0.00145
F15 -0.00154 0.00241 0.00009
F16 -0.00124 0.00125 0.00017
F17 0.00134 0.00638 -0.00903
F18 -0.00194 -0.00190 0.00185
F19 -0.00016 -0.00254 -0.00185
F20 -0.00089 0.00188 -0.00059
F21 -0.02936 -0.00491 -0.01112
F22 0.00072 0.01117 -0.01348
F23 0.00327 -0.00248 0.00211
F24 0.00684 -0.00337 -0.00137
F25 0.00491 0.00717 -0.00008
F26 0.00386 0.00394 -0.00195
F27 -0.00211 0.00113 0.00010
F28 -0.00056 0.00075 -0.00190
F29 0.00180 -0.00376 0.00137
F30 -0.00026 -0.00505 0.00103
F31 0.00153 0.00245 -0.00012
F32 -0.00124 0.00177 0.00412
F33 -0.00114 -0.00335 0.00507
F34 -0.00111 0.00121 -0.00046
F35 0.02178 -0.00140 -0.00467
F36 -0.00163 0.00076 -0.00269
Na1 -0.00116 0.00002 -0.00012
Na2 0.00028 0.00531 0.00162
Na3 -0.00185 0.00206 0.00027
Na4 -0.00481 -0.00065 0.00288
Si1 -0.01208 0.00962 0.03451
Mn1 0.00444 0.00235 -0.00164
Se1 0.01049 -0.00187 0.00511
Pt1 -0.00640 0.00513 -0.01091
Pt2 -0.01243 -0.01113 -0.00075
Pb1 0.00425 -0.00877 0.00689
Pb2 0.00468 0.00493 -0.01992
Pb3 0.11651 -0.02781 0.00031
Pb4 -0.06550 -0.00087 0.00733

Pb3 moved by -0.00403 0.01445 0.00001
C1 0.01908 0.01180 0.01565
F1 0.00093 -0.00050 -0.00113
F2 -0.01045 0.00424 -0.00463
F3 0.00430 0.00053 0.00391
F4 -0.00134 0.00093 -0.00097
F5 -0.02145 0.04244 0.01780
F6 0.00425 0.02373 -0.00943
F7 0.00114 -0.00379 0.00122
F8 -0.00278 -0.00091 -0.00278
F9 -0.00195 -0.00283 0.00117
F10 -0.00182 -0.00394 -0.01236
F11 -0.00118 0.00002 -0.00110
F12 -0.00082 0.00444 0.00521
F13 0.00234 -0.00829 0.00244
F14 0.00091 -0.00461 0.00046
F15 -0.00427 -0.00018 -0.00111
F16 -0.00196 -0.00175 -0.00076
F17 -0.00819 0.00591 0.00208
F18 0.00161 -0.00071 -0.00030
F19 0.00050 0.00027 0.00450
F20 -0.00080 0.00170 -0.00160
F21 -0.01198 0.00742 -0.00370
F22 0.00175 0.01075 -0.00766
F23 0.00508 -0.00421 0.00243
F24 0.00422 -0.00014 -0.00042
F25 -0.00123 -0.00406 -0.00070
F26 0.00255 0.00557 -0.00063
F27 -0.00725 -0.00013 -0.00623
F28 0.00067 0.00185 -0.00116
F29 0.00748 0.00656 0.00299
F30 0.00401 0.00025 0.00219
F31 0.00148 0.00445 0.00082
F32 -0.00041 -0.00069 -0.00072
F33 -0.00166 -0.00259 0.00632
F34 0.00277 -0.00498 0.00398
F35 0.01640 0.00040 -0.00348
F36 -0.00321 -0.00740 -0.00584
Na1 -0.00059 0.00016 0.00063
Na2 -0.00282 0.00838 0.00422
Na3 -0.00177 0.00623 0.00091
Na4 -0.00047 0.00312 -0.00202
Si1 -0.01440 -0.00585 0.01848
Mn1 -0.01778 0.02465 -0.02300
Se1 0.00527 -0.00814 0.00867
Pt1 -0.01258 0.00694 -0.01368
Pt2 0.00527 0.01378 0.00796
Pb1 0.00370 0.00311 -0.00942
Pb2 0.00329 -0.00386 -0.00546
Pb3 0.06094 -0.10618 0.00600
Pb4 -0.02677 -0.02389 0.00024

Pb3 moved by 0.00403 -0.01445 -0.00001
C1 -0.01110 -0.01434 -0.01271
F1 0.00399 0.00095 0.00169
F2 -0.00757 -0.00442 0.00506
F3 -0.00487 0.00006 -0.00479
F4 -0.00045 -0.00262 0.00375
F5 0.02437 -0.04469 -0.01996
F6 -0.00402 -0.02807 0.01159
F7 0.00434 0.00502 -0.00110
F8 0.00063 0.00026 0.00206
F9 -0.00300 0.00168 0.00016
F10 -0.00261 -0.00249 -0.00559
F11 0.00192 0.00008 0.00158
F12 -0.00126 -0.01039 -0.00433
F13 -0.00524 -0.00900 0.01375
F14 -0.00217 0.00532 0.00008
F15 0.00292 0.00115 0.00039
F16 0.00007 0.00448 0.00077
F17 0.00849 -0.00503 -0.00409
F18 -0.00515 0.00374 -0.00248
F19 0.00075 -0.00455 -0.00856
F20 -0.00057 0.00224 0.00170
F21 0.00966 -0.00961 0.00417
F22 0.00089 0.00672 -0.00613
F23 -0.00332 0.00163 -0.00072
F24 0.00179 -0.00069 0.00037
F25 0.00296 0.00592 0.00035
F26 -0.00027 0.00020 0.00002
F27 0.00624 0.00297 0.00752
F28 0.00143 0.00043 0.00149
F29 -0.00392 -0.00328 0.00953
F30 -0.00331 -0.00290 -0.00506
F31 0.00256 -0.00286 -0.00010
F32 -0.00053 0.00203 0.00377
F33 -0.00184 -0.00037 -0.00288
F34 -0.00386 0.00722 -0.00432
F35 0.00946 -0.00089 -0.00025
F36 0.00044 0.00541 0.00013
Na1 -0.00040 -0.00151 -0.00105
Na2 0.00176 -0.00893 -0.00459
Na3 0.00132 -0.00703 -0.00098
Na4 -0.00757 0.00333 0.00359
Si1 0.00292 0.00696 -0.01248
Mn1 0.01554 -0.02878 0.02497
Se1 -0.00247 0.00733 -0.00774
Pt1 0.01214 -0.00791 0.01282
Pt2 -0.00753 -0.01006 -0.00442
Pb1 -0.00484 -0.00527 0.00697
Pb2 0.00592 0.00729 0.00431
Pb3 -0.05775 0.11185 -0.00859
Pb4 0.02307 0.02139 0.00036

Pb3 moved by -0.00372 -0.00651 0.01299
C1 0.00079 -0.00306 -0.01191
F1 0.00475 0.00128 0.00469
F2 -0.00561 -0.00341 0.00044
F3 -0.00091 0.00116 -0.00014
F4 -0.00079 -0.00473 0.00013
F5 -0.00260 0.00298 0.01251
F6 -0.00963 -0.01922 0.01165
F7 0.00487 0.00509 -0.00117
F8 -0.00173 -0.00251 0.00344
F9 -0.00287 0.00160 0.00026
F10 0.00006 -0.00629 -0.01466
F11 -0.00368 -0.00125 -0.00258
F12 -0.00329 -0.00787 0.00380
F13 0.00118 -0.01517 0.00961
F14 -0.00280 0.00362 0.00433
F15 -0.00056 0.00082 0.00152
F16 0.00025 0.00172 0.00212
F17 0.01063 0.00398 -0.00576
F18 -0.00749 0.00267 0.00607
F19 0.00089 -0.00231 -0.00922
F20 0.00016 0.00048 -0.00447
F21 -0.00007 -0.00372 0.01505
F22 0.00297 0.01387 -0.01623
F23 -0.00435 0.00308 -0.00246
F24 0.00444 -0.00125 -0.00026
F25 0.00027 0.00093 0.00061
F26 0.00041 0.00169 -0.00091
F27 0.00252 0.00178 0.00571
F28 0.00323 0.00027 -0.00205
F29 0.00085 -0.00355 0.01219
F30 -0.00323 -0.00176 -0.00289
F31 0.00271 0.00268 -0.00431
F32 -0.00057 0.00087 0.00050
F33 -0.00294 0.00166 -0.00381
F34 -0.00448 0.00758 -0.00579
F35 0.01552 -0.00201 -0.00437
F36 -0.00087 0.00112 -0.00084
Na1 -0.00005 0.00062 0.00350
Na2 0.00015 0.00140 -0.00256
Na3 -0.00098 -0.00229 -0.00379
Na4 -0.00842 -0.00167 0.00463
Si1 -0.03023 0.01306 0.02824
Mn1 0.01898 -0.03119 0.02102
Se1 0.00113 0.00624 0.01520
Pt1 0.01689 -0.01227 0.01023
Pt2 -0.00141 0.00469 -0.00419
Pb1 -0.00348 -0.01461 0.01913
Pb2 0.01602 0.00121 0.01534
Pb3 0.01720 0.04629 -0.08925
Pb4 -0.02385 0.00571 -0.01831

Pb3 moved by 0.00372 0.00651 -0.01299
C1 0.00685 0.00039 0.01452
F1 0.00016 -0.00086 -0.00406
F2 -0.01238 0.00319 0.00051
F3 0.00029 -0.00054 -0.00087
F4 -0.00101 0.00313 0.00259
F5 0.00347 -0.00358 -0.01319
F6 0.00996 0.01480 -0.00983
F7 0.00062 -0.00384 0.00131
F8 -0.00040 0.00183 -0.00407
F9 -0.00207 -0.00278 0.00103
F10 -0.00446 -0.00025 -0.00335
F11 0.00447 0.00137 0.00309
F12 0.00135 0.00213 -0.00267
F13 -0.00410 -0.00232 0.00675
F14 0.00152 -0.00288 -0.00368
F15 -0.00072 0.00013 -0.00223
F16 -0.00219 0.00098 -0.00213
F17 -0.01028 -0.00302 0.00356
F18 0.00393 0.00066 -0.00955
F19 0.00032 -0.00192 0.00523
F20 -0.00153 0.00347 0.00458
F21 -0.00208 0.00151 -0.01444
F22 -0.00027 0.00362 0.00237
F23 0.00615 -0.00569 0.00416
F24 0.00158 0.00044 0.00020
F25 0.00145 0.00090 -0.00100
F26 0.00186 0.00409 0.00028
F27 -0.00339 0.00101 -0.00427
F28 -0.00118 0.00202 0.00237
F29 0.00233 0.00662 0.00066
F30 0.00392 -0.00087 0.00008
F31 0.00134 -0.00105 0.00504
F32 -0.00037 0.00046 0.00251
F33 -0.00055 -0.00458 0.00717
F34 0.00336 -0.00529 0.00545
F35 0.01037 0.00146 0.00064
F36 -0.00189 -0.00311 -0.00478
Na1 -0.00095 -0.00196 -0.00392
Na2 -0.00126 -0.00180 0.00228
Na3 0.00058 0.00146 0.00369
Na4 0.00035 0.00801 -0.00308
Si1 0.01821 -0.01143 -0.02207
Mn1 -0.02112 0.02696 -0.01930
Se1 0.00170 -0.00728 -0.01430
Pt1 -0.01753 0.01140 -0.01087
Pt2 -0.00071 -0.00087 0.00781
Pb1 0.00241 0.01264 -0.02170
Pb2 -0.00663 0.00220 -0.01643
Pb3 -0.01150 -0.04265 0.08482
Pb4 0.01995 -0.00855 0.01905

Pb4 moved by 0.01500 0.00001 -0.00001
C1 0.00385 -0.00752 -0.00053
F1 -0.00046 0.00737 0.00313
F2 -0.01534 -0.00027 0.00083
F3 -0.00390 -0.00405 0.00576
F4 -0.00188 -0.00183 0.00016
F5 0.03745 0.02714 0.01261
F6 -0.00255 -0.00364 0.00347
F7 0.00146 -0.00023 -0.00035
F8 -0.00120 0.00103 -0.00030
F9 -0.00675 -0.00519 0.00014
F10 -0.00228 -0.00312 -0.00935
F11 -0.00479 -0.00045 -0.00060
F12 -0.00820 -0.00094 0.00034
F13 -0.00312 -0.01102 0.00610
F14 -0.00126 -0.00156 0.00104
F15 -0.00044 0.00194 0.00014
F16 -0.00387 0.00198 -0.00067
F17 0.02496 -0.01251 0.00243
F18 -0.00635 0.00277 -0.00276
F19 0.00078 -0.00230 -0.00141
F20 -0.00114 0.00153 -0.00137
F21 0.01114 -0.00567 -0.00575
F22 -0.00047 0.01087 -0.01272
F23 0.00270 -0.00166 0.00184
F24 0.00517 0.00665 0.00298
F25 0.00268 0.00505 0.00083
F26 -0.00048 -0.00419 0.00312
F27 -0.00014 0.00273 0.00165
F28 0.00014 0.00019 -0.00335
F29 -0.00491 -0.00347 0.00019
F30 0.00144 -0.00305 0.00103
F31 0.00136 0.00260 -0.00093
F32 -0.00182 0.00238 0.00660
F33 -0.00188 -0.00406 0.00809
F34 0.00013 -0.00014 0.00130
F35 0.01736 -0.00085 -0.00419
F36 -0.00116 0.00125 -0.00245
Na1 -0.00167 -0.00128 -0.00371
Na2 -0.00020 0.00766 0.00228
Na3 -0.00037 0.00244 0.00205
Na4 -0.00278 0.00050 0.00400
Si1 -0.00045 0.00740 0.01994
Mn1 0.00001 0.00331 -0.00392
Se1 0.01327 -0.00019 0.00898
Pt1 0.01225 0.01431 -0.01457
Pt2 0.00619 -0.01514 -0.00873
Pb1 0.00352 -0.01368 0.01125
Pb2 0.00241 0.00445 -0.01366
Pb3 0.06640 -0.00737 -0.01227
Pb4 -0.13485 -0.00034 -0.00874

Pb4 moved by -0.01500 -0.00001 0.00001
C1 0.00393 0.00499 0.00322
F1 0.00543 -0.00701 -0.00249
F2 -0.00264 0.00004 -0.00056
F3 0.00346 0.00470 -0.00668
F4 0.00008 0.00016 0.00260
F5 -0.04087 -0.02975 -0.01410
F6 0.00262 0.00192 -0.00318
F7 0.00406 0.00149 0.00049
F8 -0.00094 -0.00173 -0.00033
F9 0.00182 0.00407 0.00116
F10 -0.00215 -0.00341 -0.00869
F11 0.00554 0.00056 0.00111
F12 0.00637 -0.00455 0.00088
F13 0.00021 -0.00642 0.01016
F14 -0.00001 0.00229 -0.00040
F15 -0.00089 -0.00101 -0.00085
F16 0.00199 0.00072 0.00067
F17 -0.02610 0.01489 -0.00527
F18 0.00286 0.00015 0.00017
F19 0.00048 -0.00199 -0.00263
F20 -0.00024 0.00241 0.00147
F21 -0.01442 0.00373 0.00719
F22 0.00312 0.00665 -0.00117
F23 -0.00093 -0.00091 -0.00016
F24 0.00100 -0.00758 -0.00306
F25 -0.00087 -0.00307 -0.00120
F26 0.00289 0.01001 -0.00382
F27 -0.00080 -0.00002 -0.00026
F28 0.00184 0.00208 0.00367
F29 0.00875 0.00657 0.01225
F30 -0.00079 0.00039 -0.00384
F31 0.00268 -0.00102 0.00167
F32 0.00089 -0.00104 -0.00358
F33 -0.00162 0.00113 -0.00470
F34 -0.00130 0.00249 -0.00171
F35 0.00852 0.00031 0.00042
F36 -0.00165 -0.00334 -0.00316
Na1 0.00063 -0.00007 0.00332
Na2 -0.00087 -0.00818 -0.00260
Na3 -0.00006 -0.00325 -0.00215
Na4 -0.00525 0.00588 -0.00245
Si1 -0.01125 -0.00599 -0.01382
Mn1 -0.00219 -0.00734 0.00567
Se1 -0.01038 -0.00063 -0.00814
Pt1 -0.01270 -0.01527 0.01378
Pt2 -0.00869 0.01860 0.01229
Pb1 -0.00462 0.01154 -0.01371
Pb2 0.00686 -0.00115 0.01269
Pb3 -0.06132 0.00878 0.00978
Pb4 0.13744 -0.00203 0.00994

Pb4 moved by -0.00403 0.01445 0.00001
C1 -0.00461 0.01002 0.00858
F1 0.00776 -0.00396 -0.00437
F2 -0.00655 0.00004 0.00022
F3 -0.00138 0.00545 0.00362
F4 -0.00138 0.00185 -0.00040
F5 0.00172 0.01832 0.00345
F6 0.00003 0.00166 0.00060
F7 0.00249 -0.00025 0.00064
F8 0.00007 -0.00117 -0.00180
F9 -0.00272 -0.00370 0.00004
F10 -0.00302 -0.00481 -0.01182
F11 0.00129 0.00082 -0.00034
F12 0.00217 -0.00172 0.00084
F13 -0.00237 -0.00677 0.00627
F14 -0.00177 -0.00073 0.00321
F15 0.00459 -0.00255 -0.00314
F16 0.00650 -0.00507 0.00285
F17 -0.02144 0.02694 -0.00598
F18 -0.00035 0.00231 -0.00083
F19 -0.00045 -0.00040 0.00154
F20 -0.00056 0.00209 -0.00112
F21 -0.00495 0.00951 0.00407
F22 0.00236 0.00672 -0.00249
F23 0.00050 -0.00352 0.00220
F24 0.01154 0.00353 0.00691
F25 -0.00104 -0.00714 -0.00217
F26 0.00037 0.00825 -0.00391
F27 0.00052 -0.00019 -0.00064
F28 -0.00027 0.00414 -0.00012
F29 0.00414 0.00653 0.00973
F30 -0.00324 -0.00105 0.00245
F31 0.00243 0.00429 0.00053
F32 0.00167 -0.00310 -0.00661
F33 -0.00233 -0.00243 0.00634
F34 -0.00041 0.00078 0.00049
F35 0.01095 0.00053 -0.00262
F36 -0.00055 -0.00670 -0.00440
Na1 -0.00094 -0.00321 0.00445
Na2 0.00339 0.00572 0.00201
Na3 0.00125 0.00509 0.00105
Na4 -0.00541 0.00421 -0.00454
Si1 -0.00439 -0.00243 0.00075
Mn1 0.00272 -0.00123 -0.00583
Se1 0.00076 -0.00895 0.00413
Pt1 0.00675 0.00572 -0.01276
Pt2 -0.02420 0.02923 0.01341
Pb1 -0.00730 0.01600 -0.02005
Pb2 0.00359 -0.00029 0.00452
Pb3 -0.01477 -0.02001 -0.00197
Pb4 0.03675 -0.08854 0.00292

Pb4 moved by 0.00403 -0.01445 -0.00001
C1 0.01216 -0.01261 -0.00577
F1 -0.00287 0.00414 0.00514
F2 -0.01140 -0.00025 0.00014
F3 0.00100 -0.00457 -0.00460
F4 -0.00042 -0.00354 0.00315
F5 -0.00134 -0.01858 -0.00407
F6 0.00005 -0.00351 -0.00022
F7 0.00301 0.00148 -0.00051
F8 -0.00217 0.00052 0.00112
F9 -0.00220 0.00260 0.00128
F10 -0.00140 -0.00168 -0.00614
F11 -0.00057 -0.00072 0.00083
F12 -0.00406 -0.00399 0.00031
F13 -0.00055 -0.01059 0.01002
F14 0.00053 0.00144 -0.00261
F15 -0.00580 0.00346 0.00237
F16 -0.00854 0.00783 -0.00290
F17 0.01920 -0.02391 0.00260
F18 -0.00315 0.00067 -0.00182
F19 0.00171 -0.00390 -0.00556
F20 -0.00082 0.00185 0.00120
F21 0.00211 -0.01168 -0.00315
F22 0.00030 0.01076 -0.01128
F23 0.00122 0.00096 -0.00048
F24 -0.00556 -0.00501 -0.00758
F25 0.00280 0.00909 0.00183
F26 0.00197 -0.00246 0.00321
F27 -0.00141 0.00293 0.00204
F28 0.00233 -0.00187 0.00044
F29 -0.00037 -0.00337 0.00282
F30 0.00396 -0.00163 -0.00528
F31 0.00163 -0.00267 0.00019
F32 -0.00264 0.00448 0.00976
F33 -0.00117 -0.00050 -0.00296
F34 -0.00074 0.00155 -0.00088
F35 0.01489 -0.00104 -0.00109
F36 -0.00222 0.00462 -0.00122
Na1 -0.00008 0.00190 -0.00492
Na2 -0.00456 -0.00619 -0.00232
Na3 -0.00162 -0.00592 -0.00111
Na4 -0.00257 0.00224 0.00614
Si1 -0.00733 0.00361 0.00492
Mn1 -0.00499 -0.00268 0.00754
Se1 0.00213 0.00812 -0.00317
Pt1 -0.00710 -0.00683 0.01207
Pt2 0.02243 -0.02594 -0.01004
Pb1 0.00607 -0.01811 0.01739
Pb2 0.00569 0.00365 -0.00569
Pb3 0.02048 0.02120 -0.00066
Pb4 -0.03811 0.08441 -0.00050

Pb4 moved by -0.00372 -0.00651 0.01299
C1 0.00388 0.00018 -0.00284
F1 -0.00098 0.00257 0.00700
F2 -0.00789 -0.00090 -0.00215
F3 0.00058 -0.00260 -0.00087
F4 -0.00096 -0.00392 0.00177
F5 -0.00874 -0.01179 0.00477
F6 0.00116 0.00052 -0.00060
F7 0.00506 0.00265 -0.00030
F8 -0.00111 -0.00210 0.00064
F9 0.00273 0.00772 0.00209
F10 -0.00286 -0.00498 -0.01193
F11 -0.00013 -0.00114 -0.00173
F12 0.00196 -0.00282 0.00312
F13 -0.00188 -0.01204 0.00873
F14 0.00046 0.00239 0.00017
F15 -0.00139 0.00005 0.00070
F16 0.00061 0.00172 0.00142
F17 0.00766 -0.01414 0.01088
F18 -0.00020 -0.00018 0.00080
F19 0.00251 -0.00166 -0.00638
F20 -0.00121 0.00057 -0.00331
F21 -0.00376 0.00029 0.01097
F22 0.00010 0.01174 -0.01276
F23 0.00049 0.00176 -0.00224
F24 0.00416 -0.00232 0.00628
F25 0.00143 0.00316 0.00118
F26 0.00618 0.00902 0.00876
F27 0.00007 0.00150 0.00243
F28 -0.00826 -0.00170 -0.00351
F29 0.00187 -0.00158 0.00692
F30 0.00699 0.00471 -0.00749
F31 0.00141 0.00019 -0.00136
F32 -0.00043 0.00124 0.00330
F33 -0.00225 0.00261 -0.00551
F34 -0.00138 0.00380 -0.00367
F35 0.01088 -0.00144 -0.00570
F36 -0.00136 -0.00048 -0.00235
Na1 -0.00137 0.00354 0.00591
Na2 -0.00125 -0.00460 -0.00401
Na3 -0.00039 -0.00229 -0.00328
Na4 -0.00239 0.00046 0.00477
Si1 -0.00070 0.00651 0.01586
Mn1 -0.00888 -0.01271 0.00880
Se1 0.01078 0.00711 0.00427
Pt1 -0.01913 -0.02510 0.00956
Pt2 -0.00369 0.00179 -0.01021
Pb1 0.00440 -0.01166 0.01144
Pb2 0.00218 -0.00282 0.02282
Pb3 -0.01906 0.01111 -0.01843
Pb4 0.02404 0.03588 -0.05481

Pb4 moved by 0.00372 0.00651 -0.01299
C1 0.00385 -0.00275 0.00547
F1 0.00591 -0.00233 -0.00631
F2 -0.01004 0.00068 0.00251
F3 -0.00106 0.00332 -0.00009
F4 -0.00084 0.00227 0.00095
F5 0.00881 0.01142 -0.00550
F6 -0.00102 -0.00237 0.00102
F7 0.00051 -0.00138 0.00046
F8 -0.00102 0.00141 -0.00126
F9 -0.00777 -0.00900 -0.00082
F10 -0.00158 -0.00154 -0.00609
F11 0.00086 0.00127 0.00223
F12 -0.00378 -0.00281 -0.00199
F13 -0.00106 -0.00536 0.00757
F14 -0.00172 -0.00165 0.00051
F15 0.00008 0.00089 -0.00141
F16 -0.00249 0.00095 -0.00142
F17 -0.00807 0.01551 -0.01308
F18 -0.00336 0.00316 -0.00345
F19 -0.00123 -0.00264 0.00237
F20 -0.00015 0.00338 0.00341
F21 0.00035 -0.00210 -0.00934
F22 0.00253 0.00576 -0.00106
F23 0.00128 -0.00436 0.00393
F24 0.00195 0.00134 -0.00643
F25 0.00033 -0.00126 -0.00156
F26 -0.00364 -0.00306 -0.01041
F27 -0.00098 0.00124 -0.00100
F28 0.01046 0.00403 0.00385
F29 0.00196 0.00476 0.00569
F30 -0.00616 -0.00726 0.00460
F31 0.00264 0.00143 0.00207
F32 -0.00048 0.00008 -0.00031
F33 -0.00126 -0.00555 0.00889
F34 0.00024 -0.00146 0.00330
F35 0.01491 0.00090 0.00194
F36 -0.00143 -0.00160 -0.00325
Na1 0.00036 -0.00499 -0.00638
Na2 0.00017 0.00423 0.00371
Na3 -0.00004 0.00148 0.00320
Na4 -0.00559 0.00594 -0.00324
Si1 -0.01089 -0.00522 -0.01005
Mn1 0.00643 0.00864 -0.00720
Se1 -0.00802 -0.00805 -0.00328
Pt1 0.01913 0.02456 -0.01025
Pt2 0.00128 0.00205 0.01389
Pb1 -0.00558 0.00955 -0.01385
Pb2 0.00697 0.00623 -0.02371
Pb3 0.02472 -0.00986 0.01551
Pb4 -0.02654 -0.03999 0.05557
```

### The modes' shifts

Each relaxed mode's eigenvector was applied to the two cells' dynamical matrices, which gives its frequency in each to first order and keeps the modes paired. The bulk modulus from the two cells is 0.8070/0.02400 = 33.6 GPa. For the highest mode the slope is (1243.78 − 1245.08)/0.8070 = -1.61 cm⁻¹ per GPa, and its Grüneisen parameter, the modulus times the slope over the frequency, is 33.6 × -1.61/1244.5 = -0.04. An error bar is half the difference between the slopes from squeezing and from stretching, so it holds both the noise and the curvature.

| cm⁻¹ | Symmetry | Squeezed | Stretched | Slope (cm⁻¹ per GPa) | Grüneisen parameter | Kinetic energy and motion |
| --- | --- | --- | --- | --- | --- | --- |
| 25.89 | A | 24.34 | 29.90 | -6.89 ± 3.16 | -8.95 | Pb 35%, F 32%, Na 19% |
| 33.96 | A | 34.64 | 35.03 | -0.48 ± 2.18 | -0.48 | F 42%, Pb 37% |
| 37.26 | A | 38.63 | 38.36 | 0.34 ± 3.04 | 0.31 | Pb 39%, F 34%, Na 15% |
| 39.29 | A | 40.34 | 40.01 | 0.41 ± 2.18 | 0.35 | F 42%, Pb 39% |
| 44.33 | A | 44.73 | 45.03 | -0.36 ± 1.37 | -0.28 | F 42%, Pb 36% |
| 46.22 | A | 47.48 | 45.76 | 2.13 ± 0.97 | 1.55 | Pb 42%, F 42% |
| 49.64 | A | 50.78 | 49.01 | 2.19 ± 0.61 | 1.48 | F 39%, Pb 30%, Pt 18% |
| 52.24 | A | 53.06 | 51.90 | 1.43 ± 0.57 | 0.92 | Pb 56%, F 25% |
| 52.76 | A | 53.40 | 53.06 | 0.43 ± 1.16 | 0.27 | F 41%, Pb 35% |
| 57.50 | A | 58.11 | 57.70 | 0.50 ± 1.01 | 0.29 | F 42%, Pb 37% |
| 58.54 | A | 59.70 | 58.04 | 2.07 ± 0.79 | 1.19 | F 44%, Pb 29% |
| 60.48 | A | 61.72 | 59.93 | 2.22 ± 0.82 | 1.23 | Pb 48%, F 32% |
| 62.48 | A | 64.57 | 60.83 | 4.64 ± 0.48 | 2.50 | F 54%, Pb 22%, Pt 16% |
| 64.19 | A | 65.65 | 63.05 | 3.23 ± 0.35 | 1.69 | F 47%, Pb 25% |
| 66.72 | A | 68.43 | 65.65 | 3.43 ± 0.76 | 1.73 | F 62% |
| 67.21 | A | 67.77 | 67.30 | 0.58 ± 0.81 | 0.29 | F 54% |
| 71.03 | A | 72.57 | 69.97 | 3.23 ± 0.55 | 1.53 | F 44%, Pb 27% |
| 73.95 | A | 76.18 | 72.07 | 5.09 ± 0.36 | 2.31 | F 38%, Pb 34%, Pt 16% |
| 74.14 | A | 76.05 | 72.58 | 4.30 ± 0.37 | 1.95 | F 48%, Pb 34% |
| 76.12 | A | 78.20 | 74.66 | 4.39 ± 0.70 | 1.94 | F 54%, Pb 29% |
| 78.61 | A | 80.23 | 77.94 | 2.83 ± 1.14 | 1.21 | F 53%, Pt 20%, Pb 16% |
| 80.04 | A | 81.72 | 78.92 | 3.47 ± 0.66 | 1.46 | F 58% |
| 80.94 | A | 82.62 | 79.70 | 3.62 ± 0.51 | 1.51 | F 50%, Pb 28% |
| 84.79 | A | 86.78 | 83.30 | 4.32 ± 0.57 | 1.71 | F 55%, Pb 23% |
| 88.51 | A | 91.32 | 86.30 | 6.22 ± 0.67 | 2.36 | F 45%, Pb 19%, Na 19% |
| 89.79 | A | 92.25 | 87.71 | 5.63 ± 0.40 | 2.11 | F 58%, Pb 28% |
| 93.79 | A | 95.53 | 92.48 | 3.78 ± 0.49 | 1.35 | F 62%, Na 21% |
| 94.85 | A | 96.28 | 93.68 | 3.21 ± 0.27 | 1.14 | F 58%, Pb 16% |
| 96.10 | A | 97.71 | 95.07 | 3.26 ± 0.69 | 1.14 | F 71%, Pb 17% |
| 97.62 | A | 100.55 | 95.22 | 6.61 ± 0.56 | 2.28 | F 71% |
| 98.46 | A | 101.07 | 96.19 | 6.05 ± 0.34 | 2.07 | F 64% |
| 101.43 | A | 102.51 | 100.90 | 2.00 ± 0.67 | 0.66 | F 66%, Pb 15% |
| 104.41 | A | 106.94 | 102.33 | 5.72 ± 0.49 | 1.84 | F 65% |
| 105.54 | A | 108.01 | 103.40 | 5.71 ± 0.34 | 1.82 | F 75% |
| 109.31 | A | 111.31 | 107.53 | 4.69 ± 0.20 | 1.44 | F 56%, Pb 32% |
| 110.80 | A | 113.71 | 108.15 | 6.89 ± 0.24 | 2.09 | F 77% |
| 112.69 | A | 114.32 | 111.48 | 3.53 ± 0.46 | 1.05 | F 81% |
| 116.87 | A | 119.85 | 114.19 | 7.02 ± 0.28 | 2.02 | F 74% |
| 118.97 | A | 122.07 | 116.20 | 7.28 ± 0.31 | 2.06 | F 65%, Pb 20% |
| 119.76 | A | 122.43 | 117.39 | 6.24 ± 0.31 | 1.75 | F 66%, Pb 17% |
| 122.29 | A | 124.69 | 120.11 | 5.68 ± 0.20 | 1.56 | F 72% |
| 127.14 | A | 129.31 | 125.40 | 4.85 ± 0.46 | 1.28 | F 72% |
| 130.09 | A | 132.91 | 127.54 | 6.66 ± 0.23 | 1.72 | F 66%, Na 22% |
| 131.49 | A | 134.02 | 129.18 | 6.00 ± 0.19 | 1.53 | F 76% |
| 141.85 | A | 144.23 | 139.70 | 5.61 ± 0.22 | 1.33 | F 85% |
| 146.53 | A | 149.42 | 143.88 | 6.87 ± 0.22 | 1.58 | F 75%, Na 15% |
| 148.83 | A | 151.34 | 146.51 | 5.98 ± 0.16 | 1.35 | F 69% |
| 150.16 | A | 152.82 | 147.70 | 6.35 ± 0.16 | 1.42 | F 83% |
| 161.12 | A | 161.20 | 161.13 | 0.08 ± 0.12 | 0.02 | Na 62%, F 32% |
| 165.99 | A | 168.76 | 163.51 | 6.50 ± 0.28 | 1.32 | F 52%, Na 45% |
| 170.04 | A | 171.36 | 169.02 | 2.91 ± 0.33 | 0.58 | F 68%, Na 24% |
| 176.45 | A | 177.66 | 175.18 | 3.07 ± 0.12 | 0.59 | Na 55%, F 40% |
| 178.75 | A | 180.32 | 177.29 | 3.76 ± 0.10 | 0.71 | F 71%, Na 24% |
| 184.02 | A | 185.50 | 182.61 | 3.58 ± 0.05 | 0.65 | F 64%, Na 32% |
| 185.65 | A | 187.70 | 183.85 | 4.76 ± 0.25 | 0.86 | F 51%, Na 46% |
| 187.42 | A | 189.61 | 185.39 | 5.22 ± 0.13 | 0.94 | F 76%, Na 18% |
| 192.97 | A | 194.14 | 191.95 | 2.72 ± 0.16 | 0.47 | F 75%, Na 20% |
| 195.80 | A | 197.85 | 193.83 | 4.98 ± 0.03 | 0.86 | F 62%, Na 32% |
| 201.03 | A | 202.09 | 200.06 | 2.51 ± 0.09 | 0.42 | F 82%, Na 16% |
| 204.76 | A | 206.83 | 202.64 | 5.19 ± 0.13 | 0.85 | F 67%, Na 31% |
| 206.79 | A | 208.49 | 205.20 | 4.08 ± 0.10 | 0.66 | F 73%, Na 25% |
| 210.56 | A | 212.14 | 209.09 | 3.78 ± 0.08 | 0.60 | F 80%, Na 17% |
| 212.93 | A | 214.37 | 211.58 | 3.45 ± 0.09 | 0.55 | F 82% |
| 217.21 | A | 219.47 | 215.09 | 5.43 ± 0.10 | 0.84 | F 83% |
| 219.53 | A | 221.56 | 217.58 | 4.93 ± 0.03 | 0.75 | F 77%, Na 21% |
| 220.85 | A | 222.94 | 218.64 | 5.33 ± 0.21 | 0.81 | F 76%, Na 20% |
| 225.08 | A | 227.50 | 222.58 | 6.10 ± 0.21 | 0.91 | F 50%, Na 46% |
| 229.08 | A | 230.32 | 227.91 | 2.98 ± 0.04 | 0.44 | F 82% |
| 234.63 | A | 236.72 | 232.66 | 5.02 ± 0.08 | 0.72 | F 94% |
| 235.46 | A | 236.56 | 234.33 | 2.76 ± 0.07 | 0.39 | F 84% |
| 240.12 | A | 241.81 | 238.58 | 4.00 ± 0.12 | 0.56 | F 90% |
| 243.33 | A | 245.41 | 241.39 | 4.98 ± 0.11 | 0.69 | F 92% |
| 243.78 | A | 246.26 | 241.43 | 5.99 ± 0.06 | 0.83 | F 89% |
| 247.30 | A | 248.96 | 245.78 | 3.94 ± 0.12 | 0.54 | F 87% |
| 248.90 | A | 251.19 | 246.73 | 5.53 ± 0.08 | 0.75 | F 88% |
| 254.04 | A | 255.72 | 252.51 | 3.98 ± 0.13 | 0.53 | F 91% |
| 256.87 | A | 260.38 | 253.49 | 8.54 ± 0.06 | 1.12 | F 75%, Na 22% |
| 259.03 | A | 261.48 | 256.82 | 5.76 ± 0.22 | 0.75 | F 94% |
| 261.83 | A | 263.53 | 260.25 | 4.07 ± 0.10 | 0.52 | F 84% |
| 266.42 | A | 268.22 | 264.68 | 4.38 ± 0.03 | 0.55 | F 90% |
| 266.60 | A | 269.77 | 263.86 | 7.32 ± 0.42 | 0.92 | F 92% |
| 270.08 | A | 272.33 | 268.00 | 5.37 ± 0.13 | 0.67 | F 84% |
| 271.08 | A | 272.68 | 269.61 | 3.80 ± 0.12 | 0.47 | F 89% |
| 272.07 | A | 273.57 | 270.77 | 3.46 ± 0.20 | 0.43 | F 95% |
| 273.38 | A | 275.63 | 271.28 | 5.40 ± 0.10 | 0.66 | F 90% |
| 277.20 | A | 280.11 | 274.49 | 6.97 ± 0.15 | 0.85 | F 89% |
| 280.31 | A | 282.45 | 278.30 | 5.15 ± 0.10 | 0.62 | F 90% |
| 284.56 | A | 286.86 | 282.36 | 5.58 ± 0.07 | 0.66 | F 87% |
| 288.91 | A | 290.41 | 287.44 | 3.68 ± 0.01 | 0.43 | F 88% |
| 290.16 | A | 293.65 | 286.83 | 8.45 ± 0.07 | 0.98 | F 84% |
| 293.82 | A | 295.33 | 292.39 | 3.64 ± 0.06 | 0.42 | F 89% |
| 299.91 | A | 301.38 | 298.55 | 3.50 ± 0.09 | 0.39 | F 97% |
| 306.83 | A | 308.81 | 304.88 | 4.87 ± 0.03 | 0.53 | F 93% |
| 310.44 | A | 312.54 | 308.44 | 5.08 ± 0.05 | 0.55 | F 88% |
| 315.78 | A | 317.13 | 314.52 | 3.23 ± 0.07 | 0.34 | F 87% |
| 326.54 | A | 327.54 | 325.69 | 2.30 ± 0.17 | 0.24 | F 75%, Na 16% |
| 327.29 | A | 330.10 | 324.54 | 6.89 ± 0.02 | 0.71 | F 82% |
| 338.03 | A | 340.51 | 335.46 | 6.26 ± 0.19 | 0.62 | F 92% |
| 344.26 | A | 345.76 | 342.84 | 3.62 ± 0.05 | 0.35 | F 80% |
| 361.33 | A | 362.74 | 360.07 | 3.30 ± 0.13 | 0.31 | F 80% |
| 369.98 | A | 371.42 | 368.38 | 3.77 ± 0.27 | 0.34 | F 92% |
| 376.99 | A | 379.37 | 374.56 | 5.95 ± 0.15 | 0.53 | F 94% |
| 383.72 | A | 385.78 | 381.52 | 5.28 ± 0.25 | 0.46 | F 99% |
| 390.64 | A | 392.73 | 388.48 | 5.27 ± 0.16 | 0.45 | F 91% |
| 392.69 | A | 394.48 | 390.91 | 4.43 ± 0.06 | 0.38 | F 92% |
| 395.60 | A | 398.71 | 392.51 | 7.68 ± 0.08 | 0.65 | F 83%, Se 15% |
| 402.53 | A | 403.38 | 401.55 | 2.28 ± 0.21 | 0.19 | F 98% |
| 426.75 | A | 427.45 | 426.14 | 1.62 ± 0.10 | 0.13 | F 100%; bends CF₄ groups |
| 446.94 | A | 448.33 | 445.63 | 3.35 ± 0.06 | 0.25 | F 100%; bends CF₄ groups |
| 468.52 | A | 469.54 | 467.15 | 2.96 ± 0.47 | 0.21 | F 88% |
| 470.68 | A | 471.84 | 469.30 | 3.16 ± 0.33 | 0.23 | F 81%, Si 15% |
| 475.34 | A | 474.31 | 476.13 | -2.25 ± 0.27 | -0.16 | F 88%; stretches Se–F |
| 478.74 | A | 479.49 | 477.68 | 2.24 ± 0.42 | 0.16 | F 84% |
| 484.98 | A | 486.20 | 483.55 | 3.29 ± 0.33 | 0.23 | F 90% |
| 487.70 | A | 488.92 | 486.29 | 3.27 ± 0.28 | 0.23 | F 87% |
| 492.52 | A | 495.06 | 489.14 | 7.34 ± 1.15 | 0.50 | F 90% |
| 495.95 | A | 497.32 | 494.56 | 3.42 ± 0.07 | 0.23 | F 71%, Se 27%; stretches Se–F |
| 501.59 | A | 503.61 | 499.53 | 5.06 ± 0.12 | 0.34 | F 95% |
| 537.68 | A | 539.85 | 535.54 | 5.34 ± 0.04 | 0.33 | F 96%; stretches Se–F |
| 549.66 | A | 552.07 | 547.07 | 6.20 ± 0.32 | 0.38 | F 82%, Pt 17% |
| 561.15 | A | 561.76 | 560.50 | 1.56 ± 0.08 | 0.09 | F 86% |
| 567.77 | A | 569.00 | 566.32 | 3.32 ± 0.34 | 0.20 | F 86% |
| 568.37 | A | 570.51 | 566.17 | 5.38 ± 0.16 | 0.32 | F 89% |
| 570.04 | A | 572.60 | 567.28 | 6.59 ± 0.34 | 0.39 | F 84% |
| 573.68 | A | 575.68 | 571.48 | 5.21 ± 0.33 | 0.31 | F 95% |
| 575.05 | A | 576.54 | 573.44 | 3.84 ± 0.20 | 0.22 | F 89% |
| 577.50 | A | 579.86 | 574.94 | 6.10 ± 0.36 | 0.35 | F 91% |
| 585.52 | A | 588.07 | 582.71 | 6.64 ± 0.43 | 0.38 | F 96% |
| 589.81 | A | 592.60 | 586.83 | 7.16 ± 0.36 | 0.41 | F 95% |
| 594.30 | A | 597.15 | 591.26 | 7.30 ± 0.34 | 0.41 | F 89% |
| 599.54 | A | 602.92 | 595.88 | 8.71 ± 0.48 | 0.49 | F 96% |
| 603.08 | A | 605.58 | 600.41 | 6.41 ± 0.30 | 0.36 | F 97% |
| 609.73 | A | 610.40 | 608.99 | 1.75 ± 0.11 | 0.10 | F 68%, Mn 28% |
| 613.35 | A | 613.51 | 613.18 | 0.41 ± 0.02 | 0.02 | F 87%; bends CF₄ groups |
| 621.89 | A | 622.41 | 621.42 | 1.23 ± 0.04 | 0.07 | F 92%; bends CF₄ groups |
| 628.84 | A | 629.54 | 628.11 | 1.77 ± 0.08 | 0.09 | F 84%; bends CF₄ groups |
| 630.81 | A | 630.95 | 630.50 | 0.55 ± 0.23 | 0.03 | F 69%, Mn 28% |
| 651.80 | A | 654.07 | 648.55 | 6.85 ± 1.32 | 0.35 | F 78%; stretches Si–F |
| 661.72 | A | 663.69 | 659.45 | 5.25 ± 0.45 | 0.27 | F 69%, Mn 29% |
| 685.67 | A | 690.15 | 679.24 | 13.52 ± 2.61 | 0.66 | F 54%, Si 44%; stretches Si–F |
| 698.12 | A | 699.11 | 696.93 | 2.71 ± 0.31 | 0.13 | F 75%, Se 17%; stretches Se–F |
| 748.51 | A | 747.61 | 747.37 | 0.30 ± 2.54 | 0.01 | Si 56%, F 43%; stretches Si–F |
| 786.72 | A | 787.44 | 784.94 | 3.10 ± 1.36 | 0.13 | Si 53%, F 47%; stretches Si–F |
| 904.00 | A | 905.02 | 902.98 | 2.53 ± 0.05 | 0.09 | F 100%; stretches C–F symmetrically |
| 1179.48 | A | 1180.37 | 1178.53 | 2.28 ± 0.11 | 0.06 | C 79%, F 20%; stretches C–F out of phase |
| 1214.21 | A | 1214.61 | 1213.74 | 1.07 ± 0.11 | 0.03 | C 78%, F 22%; stretches C–F out of phase |
| 1244.45 | A | 1243.78 | 1245.08 | -1.61 ± 0.04 | -0.04 | C 78%, F 22%; stretches C–F out of phase |

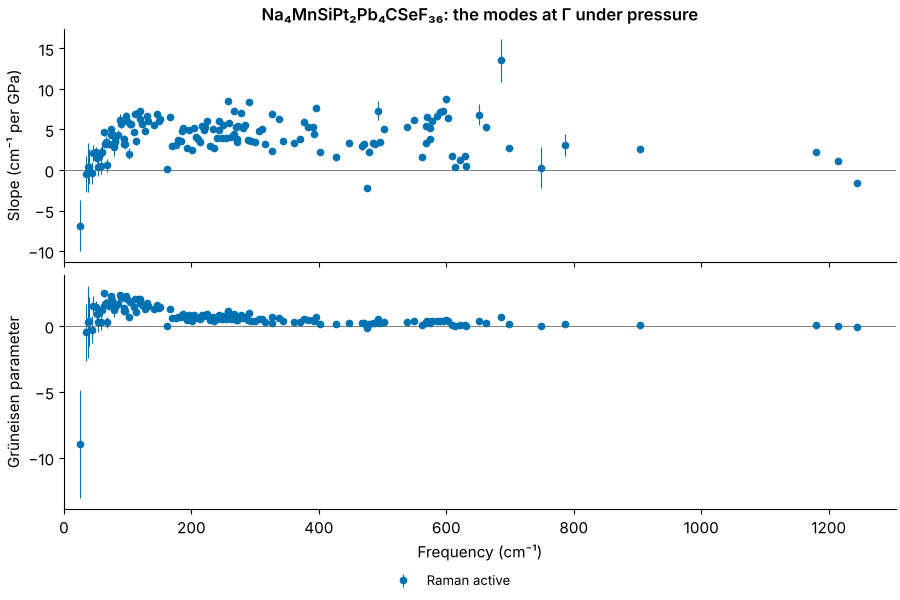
The slope with pressure (top) and the Grüneisen parameter (bottom) of each mode at Γ of polymorph F1 of Na4MnSiPt2Pb4CSeF36. An error bar is half the difference between the slopes from squeezing and from stretching.

The error bars are numerical, and rounded up. They leave out the functional's own error, which is usually the larger, and all effects of temperature.

```
Our DFT code, r²SCAN+rVV10+U with spin, the forces in the squeezed cell: 50 atoms (P1 at rest), 4×3×3 k-points, 627 eV, 9 s (median of 301 runs) on one NVIDIA H100 GPU
Our DFT code, r²SCAN+rVV10+U with spin, the forces in the stretched cell: 50 atoms (P1 at rest), 4×3×3 k-points, 627 eV, 9 s (median of 301 runs) on one NVIDIA H100 GPU
```

## The linear electro-optic effect: polymorph F1 of Na4MnSiPt2Pb4CSeF36

The state of this polymorph that was run is F1-1.

The modes are from r²SCAN+rVV10 with a Hubbard U of 5.5 eV on Mn and 3.36 eV on Pt, and the response to a field from HSE06, in our DFT code. The log of the vibrations tells of the spins and the U.

A field changes the inverse of ε∞ by r times the field, which is the linear electro-optic effect. In a field too fast for the crystal to change its shape, r has two parts. The electrons' is −4d/n⁴ along a principal axis, from the second-harmonic tensor d that was calculated with the piezoelectricity. In pm/V, with the light's pairs xx, yy, zz, yz, xz and xy as rows and the field along x, y and z as columns, it is:

```
 0.472  -0.056  -0.135
-0.037  -0.148   0.188
 0.065  -0.126   0.155
-0.082   0.191  -0.125
-0.144  -0.083   0.062
-0.063  -0.037  -0.080
```

The ions' part comes from modes that both carry a dipole p and have a Raman tensor R. A field E moves the mode by p·E/ω², which changes ε∞ by 4πR/V times that. The dipoles and tensors are those calculated for the infrared and Raman spectra. The tensors are from the second harmonics' own third-order run. Each mode gives the following to r₅₁, the largest entry of the whole, and to its own largest entry, in pm/V:

| cm⁻¹ | Symmetry | Size of p (e/√amu) | Size of R (Å²/√amu) | To r₅₁ | Its largest |
| --- | --- | --- | --- | --- | --- |
| 25.9 | A | 0.1560 | 0.206 | 1.8151 | 1.8151 |
| 34.0 | A | 0.0365 | 0.128 | -0.0151 | 0.1379 |
| 37.3 | A | 0.0836 | 0.176 | -0.2024 | 0.7924 |
| 39.3 | A | 0.0776 | 0.105 | 0.0095 | 0.2404 |
| 44.3 | A | 0.2665 | 0.135 | 0.2803 | 0.7902 |
| 46.2 | A | 0.1043 | 0.166 | -0.0261 | 0.4005 |
| 49.6 | A | 0.0902 | 0.211 | -0.0430 | 0.2725 |
| 52.2 | A | 0.0351 | 0.108 | -0.0077 | 0.0628 |
| 52.8 | A | 0.0532 | 0.095 | -0.0334 | 0.0921 |
| 57.5 | A | 0.1554 | 0.111 | 0.1043 | 0.3382 |
| 58.5 | A | 0.1171 | 0.074 | 0.0166 | 0.0962 |
| 60.5 | A | 0.3608 | 0.177 | -0.0966 | 0.5974 |
| 62.5 | A | 0.1892 | 0.154 | 0.0734 | 0.3277 |
| 64.2 | A | 0.2065 | 0.120 | -0.0333 | 0.3369 |
| 66.7 | A | 0.1402 | 0.083 | -0.0185 | 0.0616 |
| 67.2 | A | 0.2087 | 0.070 | 0.0338 | 0.1250 |
| 71.0 | A | 0.1830 | 0.133 | 0.0506 | 0.1364 |
| 74.0 | A | 0.0702 | 0.175 | 0.0112 | 0.0839 |
| 74.1 | A | 0.0526 | 0.148 | 0.0571 | 0.0653 |
| 76.1 | A | 0.1076 | 0.108 | 0.0130 | 0.0739 |
| 78.6 | A | 0.1473 | 0.139 | 0.0266 | 0.1500 |
| 80.0 | A | 0.1340 | 0.080 | 0.0042 | 0.0759 |
| 80.9 | A | 0.1121 | 0.149 | -0.0299 | 0.1282 |
| 84.8 | A | 0.2735 | 0.228 | -0.1255 | 0.4383 |
| 88.5 | A | 0.2870 | 0.103 | -0.0332 | 0.2681 |
| 89.8 | A | 0.0759 | 0.137 | -0.0014 | 0.0489 |
| 93.8 | A | 0.1979 | 0.213 | 0.0317 | 0.2274 |
| 94.9 | A | 0.1630 | 0.175 | 0.0072 | 0.1560 |
| 96.1 | A | 0.1575 | 0.116 | 0.0048 | 0.1086 |
| 97.6 | A | 0.2882 | 0.095 | 0.0238 | 0.0887 |
| 98.5 | A | 0.1763 | 0.239 | 0.0444 | 0.2118 |
| 101.4 | A | 0.1657 | 0.194 | 0.0098 | 0.1794 |
| 104.4 | A | 0.1237 | 0.130 | 0.0272 | 0.0508 |
| 105.5 | A | 0.0986 | 0.189 | 0.0139 | 0.0626 |
| 109.3 | A | 0.1168 | 0.232 | 0.0124 | 0.0662 |
| 110.8 | A | 0.1086 | 0.153 | -0.0342 | 0.0443 |
| 112.7 | A | 0.1597 | 0.219 | 0.0365 | 0.1390 |
| 116.9 | A | 0.1649 | 0.170 | -0.0161 | 0.1176 |
| 119.0 | A | 0.1664 | 0.208 | -0.1024 | 0.1024 |
| 119.8 | A | 0.2422 | 0.242 | 0.0484 | 0.1502 |
| 122.3 | A | 0.1167 | 0.273 | -0.0010 | 0.0761 |
| 127.1 | A | 0.1726 | 0.296 | 0.0302 | 0.1174 |
| 130.1 | A | 0.0504 | 0.272 | -0.0066 | 0.0277 |
| 131.5 | A | 0.1899 | 0.133 | 0.0503 | 0.0536 |
| 141.8 | A | 0.0539 | 0.238 | -0.0041 | 0.0326 |
| 146.5 | A | 0.0762 | 0.192 | -0.0015 | 0.0265 |
| 148.8 | A | 0.2041 | 0.322 | 0.0067 | 0.1239 |
| 150.2 | A | 0.2371 | 0.277 | 0.0788 | 0.1310 |
| 161.1 | A | 0.5128 | 0.203 | -0.0365 | 0.1772 |
| 166.0 | A | 0.1815 | 0.273 | -0.0389 | 0.0565 |
| 170.0 | A | 0.3045 | 0.294 | 0.0264 | 0.1203 |
| 176.5 | A | 0.2855 | 0.348 | 0.0166 | 0.1477 |
| 178.7 | A | 0.1029 | 0.522 | -0.0045 | 0.0718 |
| 184.0 | A | 0.2262 | 0.243 | -0.0174 | 0.0696 |
| 185.7 | A | 0.1567 | 0.244 | 0.0170 | 0.0302 |
| 187.4 | A | 0.2392 | 0.169 | 0.0156 | 0.0394 |
| 193.0 | A | 0.1889 | 0.359 | 0.0226 | 0.0663 |
| 195.8 | A | 0.3447 | 0.620 | 0.0125 | 0.1973 |
| 201.0 | A | 0.1826 | 0.560 | 0.0246 | 0.0828 |
| 204.8 | A | 0.1395 | 0.413 | -0.0369 | 0.0448 |
| 206.8 | A | 0.1797 | 0.469 | -0.0013 | 0.1313 |
| 210.6 | A | 0.1888 | 0.920 | 0.0195 | 0.1925 |
| 212.9 | A | 0.0422 | 0.674 | -0.0044 | 0.0288 |
| 217.2 | A | 0.1548 | 0.755 | 0.0322 | 0.0731 |
| 219.5 | A | 0.1163 | 0.939 | 0.0519 | 0.0959 |
| 220.8 | A | 0.2335 | 0.650 | -0.0015 | 0.1552 |
| 225.1 | A | 0.2337 | 0.489 | 0.0477 | 0.0817 |
| 229.1 | A | 0.0438 | 0.452 | 0.0015 | 0.0185 |
| 234.6 | A | 0.2657 | 0.380 | -0.0614 | 0.0614 |
| 235.5 | A | 0.0794 | 0.591 | 0.0033 | 0.0261 |
| 240.1 | A | 0.1848 | 0.696 | -0.0028 | 0.1234 |
| 243.3 | A | 0.1685 | 0.186 | -0.0003 | 0.0206 |
| 243.8 | A | 0.1377 | 0.732 | -0.0373 | 0.0523 |
| 247.3 | A | 0.1031 | 0.513 | -0.0069 | 0.0292 |
| 248.9 | A | 0.2196 | 0.711 | -0.0003 | 0.1332 |
| 254.0 | A | 0.2042 | 0.198 | -0.0034 | 0.0281 |
| 256.9 | A | 0.2452 | 0.581 | 0.0627 | 0.0627 |
| 259.0 | A | 0.2767 | 0.464 | -0.0391 | 0.0407 |
| 261.8 | A | 0.1623 | 0.666 | 0.0100 | 0.0453 |
| 266.4 | A | 0.1256 | 0.426 | -0.0015 | 0.0305 |
| 266.6 | A | 0.1465 | 0.524 | -0.0047 | 0.0402 |
| 270.1 | A | 0.1934 | 0.348 | 0.0034 | 0.0318 |
| 271.1 | A | 0.1896 | 0.512 | -0.0023 | 0.0692 |
| 272.1 | A | 0.2081 | 0.404 | -0.0063 | 0.0631 |
| 273.4 | A | 0.2461 | 0.506 | 0.0279 | 0.0499 |
| 277.2 | A | 0.3091 | 0.521 | 0.0085 | 0.1116 |
| 280.3 | A | 0.1904 | 0.328 | -0.0044 | 0.0405 |
| 284.6 | A | 0.2231 | 0.456 | 0.0254 | 0.0404 |
| 288.9 | A | 0.1649 | 0.551 | 0.0033 | 0.0447 |
| 290.2 | A | 0.3885 | 0.639 | -0.0470 | 0.1238 |
| 293.8 | A | 0.3680 | 0.476 | -0.0390 | 0.0954 |
| 299.9 | A | 0.0912 | 0.972 | -0.0202 | 0.0429 |
| 306.8 | A | 0.3450 | 0.509 | -0.0817 | 0.0817 |
| 310.4 | A | 0.3603 | 0.459 | 0.0129 | 0.0639 |
| 315.8 | A | 0.1323 | 0.374 | -0.0054 | 0.0169 |
| 326.5 | A | 0.1194 | 0.692 | 0.0115 | 0.0319 |
| 327.3 | A | 0.3219 | 0.611 | -0.0110 | 0.0854 |
| 338.0 | A | 0.4359 | 0.355 | -0.0327 | 0.0431 |
| 344.3 | A | 0.0692 | 0.296 | 0.0004 | 0.0081 |
| 361.3 | A | 0.1829 | 0.328 | 0.0006 | 0.0192 |
| 370.0 | A | 0.4292 | 0.452 | -0.0006 | 0.0709 |
| 377.0 | A | 0.3775 | 0.405 | -0.0082 | 0.0571 |
| 383.7 | A | 0.1720 | 0.212 | 0.0060 | 0.0064 |
| 390.6 | A | 0.3015 | 0.415 | 0.0014 | 0.0365 |
| 392.7 | A | 0.1648 | 0.482 | -0.0031 | 0.0138 |
| 395.6 | A | 0.4274 | 0.600 | 0.0011 | 0.0720 |
| 402.5 | A | 0.0925 | 0.223 | 0.0000 | 0.0060 |
| 426.7 | A | 0.0369 | 0.366 | -0.0007 | 0.0025 |
| 446.9 | A | 0.0659 | 0.374 | -0.0001 | 0.0052 |
| 468.5 | A | 0.0907 | 0.218 | -0.0006 | 0.0053 |
| 470.7 | A | 0.3734 | 0.797 | 0.0112 | 0.0525 |
| 475.3 | A | 0.4906 | 1.341 | -0.0007 | 0.1981 |
| 478.7 | A | 0.3409 | 0.690 | 0.0161 | 0.0470 |
| 485.0 | A | 0.4482 | 0.683 | 0.0187 | 0.0463 |
| 487.7 | A | 0.5538 | 0.919 | -0.0497 | 0.1017 |
| 492.5 | A | 0.3575 | 0.543 | -0.0008 | 0.0305 |
| 496.0 | A | 0.8155 | 0.718 | -0.0437 | 0.1692 |
| 501.6 | A | 0.4952 | 1.419 | -0.0387 | 0.0900 |
| 537.7 | A | 0.0744 | 1.610 | -0.0041 | 0.0160 |
| 549.7 | A | 0.6954 | 0.837 | 0.0024 | 0.0737 |
| 561.2 | A | 0.5419 | 1.491 | -0.0370 | 0.0625 |
| 567.8 | A | 0.4538 | 1.113 | 0.0051 | 0.0626 |
| 568.4 | A | 0.3253 | 2.614 | -0.0039 | 0.1620 |
| 570.0 | A | 0.5973 | 0.971 | 0.0386 | 0.0937 |
| 573.7 | A | 0.3262 | 2.768 | -0.0018 | 0.1105 |
| 575.1 | A | 0.7294 | 1.853 | 0.0008 | 0.2545 |
| 577.5 | A | 0.1994 | 1.947 | 0.0064 | 0.0388 |
| 585.5 | A | 0.1861 | 1.598 | 0.0022 | 0.0362 |
| 589.8 | A | 0.1524 | 2.450 | 0.0061 | 0.0575 |
| 594.3 | A | 0.3020 | 1.393 | -0.0075 | 0.0523 |
| 599.5 | A | 0.3477 | 2.752 | 0.0013 | 0.1511 |
| 603.1 | A | 0.2377 | 3.789 | -0.0020 | 0.1324 |
| 609.7 | A | 0.5842 | 0.748 | 0.0149 | 0.0409 |
| 613.3 | A | 0.3071 | 0.436 | -0.0043 | 0.0139 |
| 621.9 | A | 0.1357 | 0.505 | -0.0012 | 0.0074 |
| 628.8 | A | 0.3679 | 0.477 | 0.0023 | 0.0186 |
| 630.8 | A | 0.5312 | 0.700 | -0.0160 | 0.0244 |
| 651.8 | A | 0.6485 | 1.940 | 0.0290 | 0.1092 |
| 661.7 | A | 0.5853 | 0.654 | 0.0032 | 0.0245 |
| 685.7 | A | 0.8609 | 0.607 | 0.0421 | 0.0421 |
| 698.1 | A | 0.4961 | 1.915 | 0.0142 | 0.0721 |
| 748.5 | A | 0.7244 | 0.371 | -0.0005 | 0.0190 |
| 786.7 | A | 0.7293 | 0.418 | -0.0012 | 0.0231 |
| 904.0 | A | 0.0682 | 1.215 | -0.0001 | 0.0039 |
| 1179.5 | A | 0.7531 | 0.543 | -0.0111 | 0.0116 |
| 1214.2 | A | 0.8500 | 0.306 | -0.0009 | 0.0083 |
| 1244.5 | A | 0.8856 | 0.679 | 0.0001 | 0.0154 |

Together with the electrons' part, the tensor at zero strain is:

```
 1.571   0.142   0.119
-0.371  -1.320  -0.677
 1.124  -0.580   0.376
-1.429  -1.384  -0.334
 1.839   1.144  -0.108
-0.356   0.054   0.219
```

So r₅₁ is -0.144 from the electrons plus 1.984 from the ions, or 1.839 pm/V. The estimate for d gives an error under 0.001, an error of 0.418 Å² in each atom's Raman slopes 1.675, the tests of the frequencies 0.030 and the error of ε∞ 0.009, which is 1.675 in quadrature. A slow field also strains the crystal, which adds a part that isn't included. The light's frequency is taken as zero.

The entries depend on the axes, which are the Cartesian ones of the relaxed cell. Over all directions the largest coefficient is 3.81, with the light polarised along (-0.67, 0.31, -0.67) and the field along (0.94, 0.33, 0.03).

The error bars are numerical, and rounded up. They leave out the functional's own error, which is usually the larger, and all effects of temperature.

For polymorph F1 of Na4MnSiPt2Pb4CSeF36, the program warns that its third-order run isn't converged in its k-points, as a finer mesh didn't fit in the GPU's memory, and that the Raman and second-harmonic tensors of that run may each be off by about 4%.

## Photoelasticity: polymorph F1 of Na4MnSiPt2Pb4CSeF36

The state of this polymorph that was run is F1-1.

The modes are from r²SCAN+rVV10 with a Hubbard U of 5.5 eV on Mn and 3.36 eV on Pt, and the response to a field from HSE06, in our DFT code. The log of the vibrations tells of the spins and the U.

A strain changes the refractive indices. The photoelastic tensor p is the slope of the inverse of ε∞ against the strain.

The relaxed cell was strained in each of the six ways, in both senses, with the atoms held at their fractional places. The stress in GPa, positive in tension, and the forces in eV/Å are from r²SCAN+rVV10 with a Hubbard U of 5.5 eV on Mn and 3.36 eV on Pt on a mesh of 4×3×3 k-points. ε∞ is from HSE06 on a mesh of 2×2×2. Shears are engineering strains, and tensors are listed as xx, yy, zz, yz, xz and xy. Our DFT code returned:

```
strain xx +1%
stress 2.0042 0.6740 0.4874 -0.0384 0.0966 -0.0641
ε∞ 2.524376 2.490042 2.447892 -0.037719 0.026566 0.016665
C1 0.10393 -0.08330 -0.11718
F1 0.01679 0.00085 -0.01916
F2 -0.23017 0.01486 0.01348
F3 0.00493 -0.01588 -0.01249
F4 -0.02274 0.03973 0.00333
F5 0.02247 0.06172 0.02759
F6 0.06910 -0.03511 0.02142
F7 0.22616 0.09486 0.00300
F8 0.07293 0.02647 -0.08222
F9 -0.08690 -0.09650 -0.01568
F10 -0.01761 -0.02681 -0.04151
F11 0.25379 0.02283 0.07901
F12 -0.05834 -0.08143 0.01566
F13 -0.01002 -0.04672 0.03137
F14 -0.04906 0.00288 0.02797
F15 -0.44903 0.08594 0.09916
F16 -0.22801 0.13045 -0.07958
F17 0.00382 -0.00434 -0.02270
F18 -0.21826 0.12918 -0.03772
F19 0.04405 -0.00213 -0.02780
F20 -0.06485 0.02241 0.05195
F21 -0.04338 -0.01231 -0.01786
F22 0.01821 0.03285 -0.01429
F23 0.22610 -0.15351 0.02785
F24 0.23079 -0.09713 0.08258
F25 0.08277 0.08042 -0.01841
F26 0.07093 0.08489 0.03110
F27 0.27568 0.03311 0.13354
F28 -0.24273 -0.01891 -0.00628
F29 0.04949 0.03649 0.02942
F30 -0.20769 -0.08029 0.01980
F31 0.00287 -0.00812 0.02019
F32 -0.00913 0.00805 0.01649
F33 -0.01864 0.01315 0.00758
F34 -0.06404 0.05209 -0.04635
F35 0.25334 -0.05714 0.00802
F36 0.00429 -0.05701 -0.03614
Na1 0.00089 0.01763 0.01093
Na2 -0.01469 0.00580 0.00112
Na3 -0.01193 0.00598 0.00269
Na4 0.02160 -0.00563 -0.00404
Si1 -0.06732 -0.01484 -0.02298
Mn1 -0.05315 -0.00284 0.00434
Se1 0.06063 -0.04987 -0.13623
Pt1 -0.00008 0.01993 -0.00573
Pt2 0.00714 -0.01008 0.01481
Pb1 0.04704 -0.02450 0.03642
Pb2 0.04044 0.00956 -0.07345
Pb3 0.12832 -0.05496 0.02656
Pb4 -0.17071 0.00719 -0.00960

strain xx -1%
stress -2.1625 -0.7268 -0.5187 0.0463 -0.1098 0.0711
ε∞ 2.517896 2.503753 2.463700 -0.037452 0.022941 0.017906
C1 -0.11564 0.08967 0.13424
F1 -0.01597 -0.00061 0.01937
F2 0.25161 -0.01594 -0.01873
F3 -0.00527 0.01724 0.01262
F4 0.02357 -0.03822 -0.00276
F5 -0.02645 -0.06775 -0.03090
F6 -0.07215 0.03617 -0.02353
F7 -0.24522 -0.10707 -0.00291
F8 -0.07707 -0.02846 0.08480
F9 0.08591 0.10174 0.01722
F10 0.01993 0.02753 0.04026
F11 -0.27495 -0.02575 -0.08817
F12 0.05778 0.08094 -0.01587
F13 0.01046 0.04747 -0.03164
F14 0.05005 -0.00319 -0.02970
F15 0.48206 -0.09424 -0.10841
F16 0.24332 -0.14268 0.08773
F17 -0.00295 0.00773 0.02128
F18 0.23526 -0.14403 0.04084
F19 -0.04526 0.00068 0.02789
F20 0.06809 -0.02187 -0.05465
F21 0.04777 0.01298 0.02405
F22 -0.01938 -0.03314 0.01388
F23 -0.24026 0.16992 -0.03076
F24 -0.24775 0.10940 -0.09192
F25 -0.08498 -0.08549 0.01870
F26 -0.07127 -0.08574 -0.03253
F27 -0.29259 -0.03196 -0.14232
F28 0.26896 0.02352 0.00854
F29 -0.05273 -0.03770 -0.02780
F30 0.22316 0.08988 -0.02002
F31 -0.00194 0.00966 -0.02156
F32 0.00926 -0.00908 -0.01527
F33 0.01894 -0.01409 -0.00689
F34 0.06642 -0.05518 0.05026
F35 -0.27942 0.06416 -0.01015
F36 -0.00550 0.05953 0.03231
Na1 -0.00345 -0.02027 -0.01197
Na2 0.01832 -0.00632 -0.00117
Na3 0.01382 -0.00575 -0.00394
Na4 -0.02263 0.00904 0.00486
Si1 0.07165 0.01499 0.02748
Mn1 0.05697 0.00756 -0.00309
Se1 -0.06389 0.04601 0.14984
Pt1 -0.00023 -0.02349 0.00685
Pt2 -0.00730 0.01421 -0.01490
Pb1 -0.05101 0.02335 -0.03909
Pb2 -0.04197 -0.01369 0.07698
Pb3 -0.13689 0.05657 -0.02951
Pb4 0.18091 -0.00817 0.01007

strain yy +1%
stress 0.6756 1.8498 0.5811 -0.0303 0.0809 0.1529
ε∞ 2.513718 2.500818 2.447592 -0.038459 0.025060 0.018945
C1 -0.01738 0.19646 0.08612
F1 0.00249 -0.00452 -0.02044
F2 -0.03990 0.02004 -0.00444
F3 -0.00592 0.00783 0.00889
F4 -0.01560 0.26608 -0.02270
F5 0.01075 0.05267 0.01620
F6 0.04791 -0.06939 0.04270
F7 0.06756 0.08019 -0.01552
F8 0.03731 0.18666 -0.11597
F9 -0.13144 -0.21861 -0.02775
F10 -0.00460 -0.11728 -0.09809
F11 0.03086 0.00702 0.01465
F12 -0.13362 -0.23303 0.01678
F13 -0.01349 -0.25655 0.07215
F14 -0.02251 0.05853 0.05308
F15 -0.07499 0.07883 0.04487
F16 -0.07556 0.05384 -0.02881
F17 0.01376 -0.03306 -0.00160
F18 -0.08116 0.06778 -0.00434
F19 0.01705 -0.03291 -0.03769
F20 -0.00031 0.05654 0.04831
F21 0.00295 -0.01273 0.01304
F22 0.01375 0.22033 -0.05116
F23 0.06731 -0.05282 0.00920
F24 0.07498 -0.03465 0.03415
F25 0.13988 0.22353 -0.03533
F26 0.14076 0.23990 0.04674
F27 0.04515 0.07151 0.06195
F28 -0.03258 -0.01634 0.00101
F29 0.01410 0.12404 0.04872
F30 -0.07336 -0.04576 0.00105
F31 0.01416 -0.13632 0.07836
F32 0.01440 -0.00606 0.01044
F33 -0.00829 0.01682 0.00615
F34 -0.07186 0.14938 -0.06789
F35 0.03462 -0.02454 0.00074
F36 0.00918 -0.55613 -0.09000
Na1 -0.01780 -0.00702 -0.01409
Na2 -0.00563 0.02129 -0.00519
Na3 0.02015 0.00886 0.00952
Na4 0.00656 0.00636 0.01611
Si1 0.00024 0.03803 0.02867
Mn1 0.01366 -0.01058 0.01399
Se1 0.03806 -0.13909 -0.08729
Pt1 -0.01440 -0.02886 -0.00594
Pt2 -0.01329 0.01525 0.01720
Pb1 -0.01578 -0.04829 0.02210
Pb2 0.00608 -0.07634 -0.01048
Pb3 0.03082 -0.10195 -0.01433
Pb4 -0.04504 -0.00496 -0.06387

strain yy -1%
stress -0.7251 -1.9775 -0.6234 0.0371 -0.0893 -0.1750
ε∞ 2.528362 2.493170 2.463987 -0.036709 0.024388 0.015700
C1 0.02515 -0.23331 -0.09519
F1 -0.00026 0.00332 0.02003
F2 0.03807 -0.01948 0.00469
F3 0.00669 -0.00800 -0.01050
F4 0.01743 -0.29080 0.02779
F5 -0.00978 -0.04924 -0.01620
F6 -0.05234 0.06976 -0.04484
F7 -0.07153 -0.08305 0.01780
F8 -0.04238 -0.19511 0.12324
F9 0.14262 0.23220 0.02985
F10 0.00552 0.12029 0.09860
F11 -0.03211 -0.00769 -0.01523
F12 0.14749 0.25115 -0.01827
F13 0.01557 0.27342 -0.07895
F14 0.02361 -0.06041 -0.05595
F15 0.07829 -0.07932 -0.04792
F16 0.07821 -0.05315 0.02929
F17 -0.01456 0.03626 0.00094
F18 0.08171 -0.06770 0.00286
F19 -0.01988 0.03150 0.04044
F20 -0.00069 -0.05846 -0.05010
F21 -0.00412 0.01200 -0.01302
F22 -0.01528 -0.23779 0.05829
F23 -0.07085 0.05252 -0.00895
F24 -0.07736 0.03382 -0.03790
F25 -0.15443 -0.24153 0.03835
F26 -0.15391 -0.25517 -0.05002
F27 -0.04755 -0.06909 -0.06319
F28 0.03610 0.01796 -0.00087
F29 -0.01521 -0.12907 -0.05095
F30 0.07863 0.04514 -0.00160
F31 -0.01451 0.15190 -0.08706
F32 -0.01473 0.00673 -0.00973
F33 0.00995 -0.01820 -0.00607
F34 0.07783 -0.15881 0.07485
F35 -0.03414 0.02395 -0.00247
F36 -0.01184 0.60448 0.09480
Na1 0.01866 0.00828 0.01565
Na2 0.00766 -0.02403 0.00566
Na3 -0.02134 -0.00847 -0.01094
Na4 -0.00646 -0.00596 -0.01663
Si1 -0.00116 -0.03697 -0.02397
Mn1 -0.01673 0.01440 -0.01560
Se1 -0.03961 0.14720 0.09361
Pt1 0.01740 0.02888 0.00799
Pt2 0.01144 -0.01569 -0.01701
Pb1 0.01745 0.04891 -0.02486
Pb2 -0.00545 0.08198 0.01050
Pb3 -0.03170 0.10704 0.01095
Pb4 0.04452 0.00348 0.06773

strain zz +1%
stress 0.4873 0.5804 2.0223 0.0170 -0.1012 -0.0605
ε∞ 2.512149 2.486713 2.457638 -0.036818 0.023942 0.016478
C1 -0.08412 -0.10852 0.06115
F1 0.07785 -0.07665 -0.32315
F2 -0.05673 0.00453 0.01213
F3 0.06511 0.04365 -0.35009
F4 0.01242 0.04516 -0.01807
F5 -0.00724 0.02218 0.02206
F6 0.04181 -0.02089 0.05536
F7 0.00968 -0.00343 -0.01062
F8 0.05503 0.16925 -0.38451
F9 0.00486 -0.00281 -0.01302
F10 -0.02163 -0.08386 -0.29566
F11 0.02996 -0.01377 0.02089
F12 0.00886 0.00688 0.00271
F13 -0.01734 -0.07953 0.11715
F14 -0.05747 0.08340 0.19834
F15 -0.10387 0.00840 0.08538
F16 -0.02367 0.01121 -0.01537
F17 -0.00227 0.02251 -0.03384
F18 0.01249 -0.00788 -0.00292
F19 0.04663 -0.04400 -0.17227
F20 -0.04939 0.06289 0.37104
F21 -0.01096 -0.02470 -0.03433
F22 0.00859 0.05867 -0.11407
F23 -0.00391 -0.00379 -0.01331
F24 0.02615 0.00186 0.02369
F25 -0.00224 -0.02601 -0.02593
F26 0.00332 0.01053 0.02712
F27 0.15911 0.02530 0.30145
F28 -0.03814 -0.01186 -0.00929
F29 0.01102 0.04896 0.19776
F30 -0.01461 -0.00160 0.04319
F31 0.00959 -0.00361 0.05051
F32 -0.07065 0.07037 0.34831
F33 -0.08575 -0.02769 0.38607
F34 -0.04481 0.06365 -0.08857
F35 0.04384 -0.01290 -0.00915
F36 -0.02086 -0.08765 -0.04999
Na1 -0.00600 0.00171 0.00615
Na2 -0.01183 -0.00092 0.01200
Na3 0.00723 0.00221 -0.00060
Na4 0.00632 0.00406 -0.00636
Si1 0.05314 0.04433 0.05127
Mn1 0.02459 -0.02791 -0.01979
Se1 0.04068 -0.06034 -0.37337
Pt1 -0.00651 -0.00346 -0.03145
Pt2 -0.01140 0.00191 -0.01496
Pb1 0.00194 -0.03591 0.03064
Pb2 -0.01640 -0.02741 -0.06454
Pb3 0.04149 -0.03551 0.03888
Pb4 -0.03393 0.01899 0.01194

strain zz -1%
stress -0.5188 -0.6242 -2.1955 -0.0222 0.1182 0.0649
ε∞ 2.529881 2.507162 2.454195 -0.038306 0.025501 0.018144
C1 0.10152 0.11806 -0.06624
F1 -0.08752 0.08806 0.35295
F2 0.05518 -0.00369 -0.00902
F3 -0.07525 -0.05107 0.39159
F4 -0.01444 -0.04362 0.01860
F5 0.00908 -0.02284 -0.02191
F6 -0.04504 0.02089 -0.05840
F7 -0.01095 0.00354 0.01165
F8 -0.06046 -0.18505 0.40726
F9 -0.00611 0.00364 0.01365
F10 0.02599 0.09312 0.31545
F11 -0.03091 0.01383 -0.02087
F12 -0.01022 -0.00982 -0.00164
F13 0.01816 0.08250 -0.12090
F14 0.06237 -0.09445 -0.21279
F15 0.10634 -0.00797 -0.08778
F16 0.02439 -0.00986 0.01442
F17 0.00405 -0.02530 0.03598
F18 -0.01529 0.01095 -0.00067
F19 -0.05006 0.05056 0.18537
F20 0.05576 -0.07080 -0.40515
F21 0.00868 0.02744 0.02972
F22 -0.01012 -0.06011 0.11719
F23 0.00226 0.00256 0.01622
F24 -0.02701 -0.00316 -0.02370
F25 0.00195 0.02680 0.02610
F26 -0.00191 -0.00689 -0.02958
F27 -0.17201 -0.02300 -0.31643
F28 0.04262 0.01343 0.00964
F29 -0.01180 -0.05484 -0.21296
F30 0.01498 0.00077 -0.04554
F31 -0.00813 0.00395 -0.05029
F32 0.08008 -0.08095 -0.38606
F33 0.09699 0.03451 -0.43013
F34 0.04751 -0.06720 0.09288
F35 -0.04384 0.01359 0.00799
F36 0.01903 0.09089 0.04643
Na1 0.00561 -0.00223 -0.00734
Na2 0.01503 0.00025 -0.01391
Na3 -0.00676 -0.00214 -0.00006
Na4 -0.00570 -0.00058 0.00942
Si1 -0.05640 -0.04954 -0.05329
Mn1 -0.02730 0.03397 0.02263
Se1 -0.04670 0.06469 0.40717
Pt1 0.00716 0.00035 0.03523
Pt2 0.01077 0.00060 0.02063
Pb1 -0.00191 0.03773 -0.03191
Pb2 0.01779 0.02651 0.07120
Pb3 -0.04106 0.03435 -0.04096
Pb4 0.03364 -0.02250 -0.01171

strain yz +2%
stress -0.1005 -0.1083 -0.0025 1.2210 -0.1427 0.1784
ε∞ 2.520516 2.492887 2.456528 -0.029930 0.023852 0.018936
C1 0.05554 0.24749 -0.23178
F1 0.04981 -0.05137 -0.16559
F2 -0.01452 -0.00151 -0.00134
F3 -0.02513 -0.02132 0.10165
F4 0.00858 -0.11696 0.10009
F5 -0.00778 0.03962 0.03701
F6 -0.09832 0.10927 -0.08746
F7 0.02017 -0.02151 0.01616
F8 -0.07554 -0.31896 0.40267
F9 -0.06312 -0.08090 -0.04219
F10 -0.01759 -0.20912 -0.20733
F11 -0.00199 0.02981 -0.03145
F12 0.02492 0.02770 -0.01564
F13 0.01468 0.17507 -0.19814
F14 -0.05123 0.13699 0.19139
F15 -0.05323 0.10270 0.02439
F16 0.11128 -0.08209 0.04089
F17 -0.01014 0.00423 0.03686
F18 0.06412 -0.03691 -0.02361
F19 0.04008 -0.12034 -0.12831
F20 -0.03321 0.16645 0.13497
F21 -0.01119 0.01482 -0.01779
F22 -0.01981 -0.14870 0.13426
F23 -0.04512 0.02637 -0.02005
F24 -0.07581 0.06918 -0.02023
F25 -0.00988 -0.06544 -0.01814
F26 0.04068 0.08236 0.03754
F27 0.06827 0.14930 0.06227
F28 0.00262 0.00953 -0.03073
F29 -0.00173 0.13809 0.09586
F30 -0.00040 -0.01028 -0.02746
F31 0.00752 0.07335 -0.05985
F32 -0.03660 0.07469 0.17280
F33 0.03051 0.03064 -0.11136
F34 0.11215 -0.17993 0.15899
F35 0.01491 0.00001 -0.03072
F36 0.00432 -0.20514 -0.23552
Na1 -0.01658 -0.04771 0.02895
Na2 0.02496 0.00387 0.00342
Na3 -0.01210 0.03642 -0.00240
Na4 -0.00227 0.02044 -0.02356
Si1 0.02655 0.03042 0.16243
Mn1 0.00269 0.03221 -0.07543
Se1 -0.00020 -0.13078 -0.10684
Pt1 0.00303 0.02879 0.06031
Pt2 -0.05289 0.03880 -0.01756
Pb1 0.00012 0.11774 -0.03825
Pb2 -0.03117 -0.02297 -0.01621
Pb3 0.01670 -0.00406 -0.04746
Pb4 0.02339 -0.14042 0.02962

strain yz -2%
stress 0.0687 0.0267 -0.0810 -1.2133 0.1414 -0.1714
ε∞ 2.521840 2.501343 2.455416 -0.045192 0.025607 0.015677
C1 -0.04152 -0.23928 0.20788
F1 -0.05157 0.05224 0.17526
F2 0.01378 0.00398 0.00049
F3 0.02599 0.01990 -0.10445
F4 -0.00955 0.11098 -0.09586
F5 0.01131 -0.03997 -0.03977
F6 0.08871 -0.10585 0.08367
F7 -0.02115 0.02466 -0.01309
F8 0.06347 0.29911 -0.37593
F9 0.06362 0.07965 0.04178
F10 0.02179 0.22076 0.23077
F11 0.00102 -0.02947 0.03262
F12 -0.02707 -0.03344 0.01430
F13 -0.01078 -0.15400 0.18541
F14 0.05640 -0.14951 -0.21066
F15 0.05685 -0.10579 -0.02364
F16 -0.10749 0.08454 -0.04224
F17 0.01059 -0.00849 -0.02978
F18 -0.06471 0.03923 0.01768
F19 -0.04533 0.13112 0.14561
F20 0.03386 -0.16516 -0.15144
F21 0.01098 -0.01510 0.02037
F22 0.01623 0.13247 -0.12475
F23 0.04286 -0.02913 0.02180
F24 0.07200 -0.07221 0.01764
F25 0.01109 0.07334 0.02353
F26 -0.04080 -0.07868 -0.03853
F27 -0.07718 -0.15457 -0.06638
F28 0.00033 -0.00960 0.03004
F29 0.00067 -0.15077 -0.11520
F30 0.00399 0.00724 0.02517
F31 -0.00903 -0.06425 0.05464
F32 0.03895 -0.07291 -0.17859
F33 -0.02893 -0.03524 0.10836
F34 -0.09998 0.16486 -0.15064
F35 -0.01601 0.00135 0.03114
F36 -0.00398 0.22671 0.23518
Na1 0.01650 0.04393 -0.02779
Na2 -0.02207 -0.00476 -0.00155
Na3 0.01161 -0.03570 0.00164
Na4 0.00147 -0.02071 0.01914
Si1 -0.02899 -0.03854 -0.16150
Mn1 -0.00689 -0.02754 0.07437
Se1 -0.00003 0.12022 0.12441
Pt1 -0.00298 -0.02957 -0.05665
Pt2 0.05271 -0.03781 0.01774
Pb1 -0.00014 -0.11348 0.02618
Pb2 0.02972 0.02917 0.01357
Pb3 -0.01826 0.01726 0.05081
Pb4 -0.02205 0.13883 -0.02277

strain xz +2%
stress 0.1818 0.1535 -0.2421 -0.1426 0.9765 -0.0695
ε∞ 2.524409 2.497975 2.456743 -0.038726 0.030862 0.016590
C1 -0.26835 0.04661 -0.17169
F1 -0.06707 0.04800 0.18556
F2 0.01338 0.00074 -0.14307
F3 -0.07052 -0.02488 0.15436
F4 0.00490 0.01562 0.02526
F5 0.05810 -0.01672 -0.01968
F6 0.07305 -0.08012 0.10544
F7 0.00233 0.00778 0.06240
F8 -0.21361 -0.06744 0.13625
F9 -0.02995 -0.05677 -0.02347
F10 -0.13323 -0.01213 -0.04709
F11 0.06717 0.01752 0.10758
F12 0.01336 0.02442 0.00140
F13 0.07078 0.01159 -0.03196
F14 0.09649 -0.04513 -0.12831
F15 0.24171 -0.06083 -0.26923
F16 -0.16530 0.08563 -0.06701
F17 -0.00194 -0.00200 -0.01511
F18 -0.09113 0.05110 -0.00419
F19 -0.09431 0.04041 0.11504
F20 0.17699 -0.04035 -0.13497
F21 -0.01847 0.00224 -0.00183
F22 -0.07402 0.00445 0.01372
F23 0.08603 -0.05573 0.03865
F24 0.15992 -0.09290 0.08658
F25 -0.01776 -0.01176 0.01179
F26 0.03854 0.05430 0.01598
F27 0.31343 0.06790 0.36265
F28 -0.10144 0.00276 -0.07831
F29 0.10385 -0.00620 0.02070
F30 0.03336 0.00414 -0.06289
F31 0.04464 -0.00272 0.01703
F32 0.05317 -0.04906 -0.17219
F33 0.04291 0.02414 -0.17676
F34 -0.11463 0.10587 -0.10901
F35 -0.03955 0.02054 0.13327
F36 -0.07877 0.00890 -0.04363
Na1 0.02848 -0.01502 -0.01720
Na2 0.00032 0.02118 -0.03333
Na3 0.01591 -0.00463 0.00656
Na4 -0.00475 0.00857 0.00659
Si1 0.06652 -0.00990 0.07988
Mn1 -0.01208 -0.03274 0.02393
Se1 -0.19871 0.00452 0.06647
Pt1 0.00190 0.01832 -0.02469
Pt2 0.03916 -0.00685 -0.03067
Pb1 0.00462 -0.02783 0.01957
Pb2 -0.05446 -0.01035 0.00129
Pb3 0.01172 0.03418 0.02539
Pb4 -0.01263 0.00065 -0.01705

strain xz -2%
stress -0.2301 -0.1868 0.1956 0.1415 -0.9754 0.0754
ε∞ 2.517990 2.496149 2.455303 -0.036474 0.018639 0.017989
C1 0.28839 -0.03414 0.19733
F1 0.06889 -0.04587 -0.17656
F2 -0.00995 0.00099 0.14010
F3 0.07062 0.02531 -0.14885
F4 -0.00548 -0.01335 -0.02694
F5 -0.05513 0.01374 0.01719
F6 -0.07952 0.08656 -0.10857
F7 -0.00473 -0.00752 -0.06202
F8 0.19919 0.05915 -0.11967
F9 0.02904 0.05923 0.02409
F10 0.13466 0.01703 0.05002
F11 -0.08062 -0.01901 -0.10720
F12 -0.01503 -0.02800 -0.00334
F13 -0.06968 -0.01243 0.03453
F14 -0.09202 0.04065 0.12124
F15 -0.21890 0.05804 0.25528
F16 0.17378 -0.09173 0.06803
F17 0.00129 0.00390 0.01454
F18 0.09161 -0.05231 0.00207
F19 0.09158 -0.03803 -0.10939
F20 -0.17703 0.03620 0.12338
F21 0.02007 -0.00023 0.00934
F22 0.07135 -0.00511 -0.01695
F23 -0.08866 0.05706 -0.03499
F24 -0.16838 0.09755 -0.08875
F25 0.01789 0.01261 -0.01147
F26 -0.03595 -0.05053 -0.01821
F27 -0.33995 -0.07446 -0.38933
F28 0.10553 0.00071 0.08283
F29 -0.10656 0.00048 -0.02049
F30 -0.03032 -0.00504 0.06035
F31 -0.04486 0.00585 -0.01918
F32 -0.05227 0.04815 0.16805
F33 -0.04215 -0.02630 0.17178
F34 0.11853 -0.11528 0.11527
F35 0.03514 -0.01961 -0.13388
F36 0.07696 -0.00352 0.03968
Na1 -0.02792 0.01522 0.01743
Na2 0.00228 -0.02216 0.03551
Na3 -0.01561 0.00482 -0.00784
Na4 0.00588 -0.00675 -0.00605
Si1 -0.06790 0.01044 -0.07029
Mn1 0.01097 0.03587 -0.02468
Se1 0.20914 -0.00725 -0.05683
Pt1 -0.00352 -0.02012 0.02370
Pt2 -0.04281 0.00824 0.02778
Pb1 -0.00451 0.02868 -0.01679
Pb2 0.05616 0.01035 -0.00091
Pb3 -0.01729 -0.03028 -0.03206
Pb4 0.01787 -0.00768 0.01177

strain xy +2%
stress -0.1855 0.2775 -0.1412 0.1799 -0.0796 1.3757
ε∞ 2.518622 2.499463 2.456200 -0.035732 0.024321 0.028815
C1 -0.13638 -0.00834 0.02528
F1 -0.02043 0.01006 0.05707
F2 0.05141 -0.14460 -0.00051
F3 -0.00033 -0.00676 -0.03868
F4 0.06581 -0.01907 0.00352
F5 0.07842 0.00255 -0.00895
F6 -0.10363 0.11346 -0.08293
F7 0.20995 0.16915 0.00616
F8 0.07277 0.08652 -0.05272
F9 -0.19413 -0.28094 -0.05412
F10 -0.06163 -0.02389 -0.01886
F11 0.03218 0.05610 0.03004
F12 -0.19525 -0.28356 0.03158
F13 -0.12304 -0.02645 0.00724
F14 0.03133 -0.05234 -0.04775
F15 0.18352 -0.21746 -0.05844
F16 0.29340 -0.18384 0.09715
F17 -0.03632 0.02469 0.00470
F18 0.32420 -0.20370 0.05606
F19 -0.02627 0.05666 0.04636
F20 0.06614 -0.02251 -0.03120
F21 -0.01494 0.00174 -0.01948
F22 0.11799 0.00019 0.00599
F23 -0.34705 0.20195 -0.05659
F24 -0.25451 0.17359 -0.10185
F25 0.18821 0.28056 -0.02218
F26 0.20171 0.31180 0.04917
F27 0.07455 0.12437 0.07422
F28 -0.04313 -0.04959 0.01017
F29 0.09291 0.03339 -0.00342
F30 -0.17824 -0.16280 0.01272
F31 -0.04693 0.01994 0.02198
F32 0.02834 0.01857 -0.04359
F33 0.01207 -0.01514 0.00562
F34 0.13885 -0.17455 0.10931
F35 -0.07665 0.13168 0.01334
F36 -0.18602 0.00876 0.01001
Na1 0.03168 -0.03397 -0.01333
Na2 0.00251 -0.01054 0.02096
Na3 0.01315 0.03533 -0.00377
Na4 -0.01694 0.00874 0.00798
Si1 -0.07945 0.02803 0.01817
Mn1 -0.04762 0.03506 -0.01179
Se1 -0.08567 0.07214 -0.03212
Pt1 -0.01125 -0.06023 0.03821
Pt2 -0.00755 -0.01527 -0.02589
Pb1 -0.01548 -0.00371 -0.03864
Pb2 0.03225 -0.01132 -0.02344
Pb3 -0.07756 0.05173 0.01653
Pb4 0.04308 -0.04617 0.01070

strain xy -2%
stress 0.0846 -0.3783 0.1096 -0.1701 0.0658 -1.3854
ε∞ 2.524160 2.495011 2.455657 -0.039443 0.025209 0.005818
C1 0.13780 0.00884 -0.01946
F1 0.02256 -0.01075 -0.05629
F2 -0.04494 0.14175 -0.00076
F3 0.00097 0.00985 0.03842
F4 -0.06570 0.01871 -0.00156
F5 -0.07995 -0.01159 0.00189
F6 0.09435 -0.10254 0.07411
F7 -0.23284 -0.18463 -0.00685
F8 -0.07377 -0.08538 0.05448
F9 0.21516 0.31729 0.06097
F10 0.06087 0.02104 0.01829
F11 -0.03449 -0.05648 -0.02996
F12 0.21212 0.31375 -0.03381
F13 0.12179 0.02949 -0.00895
F14 -0.02890 0.05185 0.04410
F15 -0.17470 0.20817 0.04945
F16 -0.26784 0.17214 -0.08597
F17 0.02876 -0.01823 -0.00857
F18 -0.29379 0.18750 -0.04939
F19 0.02426 -0.05933 -0.04444
F20 -0.06814 0.02359 0.02968
F21 0.01630 -0.00179 0.01915
F22 -0.11747 -0.00459 -0.00266
F23 0.31501 -0.18670 0.05035
F24 0.22858 -0.16168 0.09037
F25 -0.20997 -0.31712 0.02467
F26 -0.22168 -0.34397 -0.05555
F27 -0.07560 -0.12594 -0.07798
F28 0.04551 0.05234 -0.00803
F29 -0.09325 -0.03259 0.00196
F30 0.20167 0.17861 -0.01294
F31 0.04728 -0.01657 -0.02427
F32 -0.02813 -0.01805 0.04445
F33 -0.01182 0.01276 -0.00385
F34 -0.13199 0.15912 -0.09846
F35 0.07457 -0.12699 -0.01476
F36 0.17801 0.00191 -0.00609
Na1 -0.03024 0.03741 0.01372
Na2 -0.00078 0.00934 -0.02075
Na3 -0.01554 -0.03773 0.00212
Na4 0.01585 -0.00422 -0.00691
Si1 0.07765 -0.03253 -0.01622
Mn1 0.04902 -0.03203 0.01263
Se1 0.08951 -0.08182 0.03239
Pt1 0.00994 0.06020 -0.03903
Pt2 0.00954 0.01815 0.02451
Pb1 0.01787 0.00696 0.03522
Pb2 -0.03637 0.01927 0.02216
Pb3 0.07463 -0.04712 -0.01020
Pb4 -0.03168 0.04024 -0.00146
```

For the strain xx, ε∞ xx has the slope (2.524376 − 2.517896)/0.02 = 0.3240. The slope of the inverse is −ε∞⁻¹ (slope) ε∞⁻¹. Here and for the indices, ε∞ is the unstrained one of the permittivity's run, from a mesh of 3×3×3, whose xx, yy, zz, yz, xz and xy are 2.5269, 2.4987, 2.4571, -0.0377, 0.0252, 0.0172. With the light's pairs xx, yy, zz, yz, xz and xy as rows and the strains as columns, and averaged over the symmetry, p with the atoms held is:

```
-0.050   0.115   0.138   0.005  -0.024   0.023
 0.110  -0.060   0.163   0.032  -0.007  -0.017
 0.132   0.136  -0.029  -0.007  -0.005  -0.003
 0.006   0.016  -0.010  -0.062   0.009  -0.015
-0.030  -0.008   0.012   0.007  -0.049   0.002
 0.009  -0.026   0.011  -0.012   0.005  -0.091
```

The strain's forces shift the atoms by the inverse of the force constants times those forces, and the Raman tensors turn the shifts into a further change of ε∞, 4π/V times their product. That adds:

```
 0.289   0.125   0.114  -0.011   0.018  -0.031
 0.127   0.266   0.122  -0.005   0.014   0.029
 0.126   0.112   0.276   0.030  -0.028  -0.013
-0.008  -0.005   0.018   0.076  -0.019   0.029
 0.018  -0.001  -0.043  -0.034   0.058  -0.015
-0.033   0.012  -0.030   0.010  -0.011   0.081
```

So the whole tensor is:

```
 0.239   0.240   0.252  -0.006  -0.007  -0.008
 0.237   0.205   0.285   0.027   0.007   0.012
 0.258   0.248   0.247   0.023  -0.032  -0.016
-0.002   0.011   0.007   0.014  -0.009   0.015
-0.011  -0.010  -0.031  -0.026   0.010  -0.013
-0.024  -0.015  -0.019  -0.003  -0.006  -0.010
```

The strain zz was repeated from a mesh of 3×3×3, which returned these values of ε∞ for its two senses:

```
2.518090 2.488586 2.459047 -0.036914 0.024364 0.016328
2.535898 2.509131 2.455677 -0.038403 0.025938 0.018005
```

Its largest entry is p₂₃ = 0.285. The tests of the frequencies move the ions' part by up to 0.0043, and the Raman tensors' error by up to 0.0263. That repeat moves its column by up to 0.0008. In quadrature, and rounded up, that is ±0.027. The cutoff and the size of the strains weren't tested.

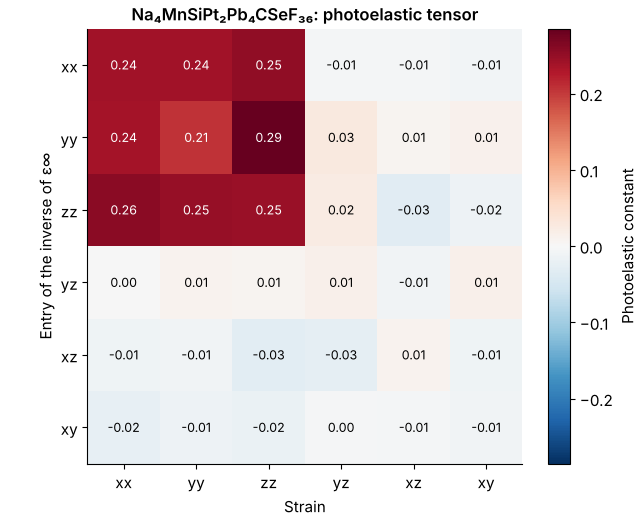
The photoelastic constants of polymorph F1 of Na4MnSiPt2Pb4CSeF36, with the atoms free: the change of each entry of the inverse of ε∞ for each strain.

The same stresses and forces give the elastic constants in GPa, with the atoms free:

```
52.7  25.0  24.6  -0.5   0.5   4.1
25.0  48.8  28.2   1.9  -0.5  -0.8
24.6  28.2  48.7  -4.5   4.4  -0.6
-0.5   1.9  -4.5  16.6  -1.7   1.4
 0.5  -0.5   4.4  -1.7  13.7  -1.7
 4.1  -0.8  -0.6   1.4  -1.7  12.0
```

Their inverse gives the strains for a pressure of 1 GPa as -0.9951, -0.8983, -1.0792, -0.2083, 0.3604, 0.2967%. Through p, ε∞ then changes by 0.04644, 0.04537 and 0.04627 along x, y and z, and over 2n that is 0.01461, 0.01435 and 0.01476 in the index for each GPa.

Sound bends light in proportion to n⁶p²/ρv³. The density ρ is 5396 kg/m³, and the speed v of a compression along each axis, taken as √(C/ρ) with that axis's own constant, is 3126, 3008 and 3004 m/s. With the light's polarisation as rows and the sound's direction as columns, the figures in 10⁻¹⁵ s³/kg are:

```
5.59  6.33  7.01
5.32  4.48  8.68
6.00  6.24  6.20
```

That leaves out the coupling to shear waves along an axis of low symmetry.

The error bars are numerical, and rounded up. They leave out the functional's own error, which is usually the larger, and all effects of temperature.

For polymorph F1 of Na4MnSiPt2Pb4CSeF36, the program warns that its third-order run isn't converged in its k-points, as a finer mesh didn't fit in the GPU's memory, and that the Raman and second-harmonic tensors of that run may each be off by about 4%.

These are this log's own runs. The modes and the unstrained crystal's tensors are from those of the earlier logs, whose wall times name their builds.

```
Our DFT code, r²SCAN+rVV10+U with spin, the stress and forces of a strained cell: 50 atoms (P1 at rest), 4×3×3 k-points, 627 eV, 9 s (median of 12 runs) on one NVIDIA H100 GPU
Our DFT code, HSE06 with spin, ε∞ of a strained cell: 50 atoms (P1 at rest), 2×2×2 k-points, 561 eV, 19 s (median of 12 runs) on one NVIDIA H100 GPU
Our DFT code, HSE06 with spin, ε∞ of a strained cell, from a finer mesh: 50 atoms (P1 at rest), 3×3×3 k-points, 561 eV, 39 s (median of 2 runs) on one NVIDIA H100 GPU
```
